# Simulated properties of KY6AgAuBr21, polymorph F2 (part 2 of 5)

The nominal charges in KY6AgAuBr21 are K +1, Y +3, Ag +1, Au +1 and Br -1. A structure search gave the polymorphs and their orderings their names. “The learned potential” is the interatomic potential of that search. PET-MAD and PET-OMat are open learned potentials, and are named wherever they're used. Our DFT code, like VASP, is a plane-wave DFT code. These logs supplement a report on the compound, whose other calculations supply the inputs that aren't derived here.

F2-1, one ordering of polymorph F2, as relaxed in r²SCAN+rVV10 with no U, in fractional coordinates:
P1; a 10.933, b 12.224, c 15.737, α 82.0, β 83.6, γ 75.7
K 0.104 0.067 0.061
K 0.887 0.259 0.259
Y 0.224 0.357 0.136
Y 0.782 0.302 0.529
Y 0.364 0.255 0.892
Y 0.643 0.399 0.767
Y 0.211 0.688 0.475
Y 0.787 0.644 0.849
Y 0.359 0.600 0.231
Y 0.641 0.724 0.091
Y 0.213 0.007 0.801
Y 0.774 0.966 0.179
Y 0.355 0.926 0.562
Y 0.633 0.065 0.426
Ag 0.961 0.874 0.929
Ag 0.093 0.406 0.363
Au 0.998 0.504 0.514
Au 0.992 0.659 0.652
Br 0.820 0.856 0.801
Br 0.982 0.099 0.880
Br 0.031 0.533 0.784
Br 0.205 0.791 0.863
Br 0.749 0.080 0.573
Br 0.881 0.309 0.682
Br 0.342 0.373 0.286
Br 0.456 0.260 0.052
Br 0.642 0.297 0.388
Br 0.544 0.390 0.611
Br 0.268 0.574 0.079
Br 0.125 0.336 0.983
Br 0.394 0.474 0.835
Br 0.614 0.179 0.826
Br 0.807 0.172 0.102
Br 0.993 0.475 0.210
Br 0.001 0.849 0.105
Br 0.186 0.156 0.219
Br 0.758 0.417 0.909
Br 0.879 0.634 0.011
Br 0.330 0.703 0.618
Br 0.450 0.608 0.388
Br 0.667 0.621 0.706
Br 0.547 0.714 0.936
Br 0.243 0.907 0.415
Br 0.119 0.679 0.316
Br 0.389 0.813 0.160
Br 0.608 0.510 0.166
Br 0.786 0.533 0.468
Br 0.960 0.797 0.525
Br 0.014 0.223 0.443
Br 0.223 0.455 0.536
Br 0.731 0.750 0.244
Br 0.873 0.990 0.334
Br 0.355 0.026 0.938
Br 0.456 0.933 0.714
Br 0.657 0.947 0.035
Br 0.541 0.064 0.268
Br 0.248 0.236 0.750
Br 0.118 0.013 0.643
Br 0.386 0.143 0.495
Br 0.603 0.848 0.487
K has 6 Br at 3.10–3.40 Å; Y has 6 Br at 2.71–2.90 Å; Ag has 3 or 4 Br at 2.70–2.81 Å; Au has 2 Br at 2.42–2.44 Å.
By those neighbours, the K polyhedra share edges with one another and form isolated groups; the Y polyhedra share edges with one another and form chains; no two Ag share an anion; no two Au share an anion. All the bonds between cations and anions together form sheets.

F2-2, an ordering of polymorph F2, as relaxed in r²SCAN+rVV10 with no U, in fractional coordinates:
P1; a 10.908, b 12.232, c 15.801, α 82.3, β 83.5, γ 75.8
K 0.934 0.878 0.931
K 0.092 0.086 0.053
Y 0.216 0.350 0.141
Y 0.788 0.307 0.517
Y 0.367 0.259 0.894
Y 0.644 0.393 0.758
Y 0.209 0.683 0.479
Y 0.774 0.637 0.847
Y 0.354 0.597 0.233
Y 0.635 0.726 0.095
Y 0.223 0.018 0.795
Y 0.780 0.967 0.190
Y 0.356 0.928 0.558
Y 0.635 0.070 0.427
Ag 0.936 0.213 0.268
Ag 0.080 0.428 0.358
Au 0.997 0.504 0.518
Au 0.989 0.657 0.655
Br 0.797 0.845 0.778
Br 0.991 0.117 0.870
Br 0.023 0.529 0.786
Br 0.213 0.804 0.854
Br 0.754 0.087 0.570
Br 0.884 0.311 0.672
Br 0.336 0.369 0.288
Br 0.454 0.266 0.054
Br 0.667 0.292 0.371
Br 0.548 0.386 0.602
Br 0.243 0.573 0.088
Br 0.125 0.342 0.982
Br 0.397 0.475 0.831
Br 0.615 0.176 0.825
Br 0.810 0.184 0.135
Br 0.969 0.439 0.210
Br 0.012 0.862 0.123
Br 0.198 0.138 0.215
Br 0.750 0.412 0.905
Br 0.872 0.635 0.008
Br 0.330 0.706 0.618
Br 0.448 0.603 0.389
Br 0.659 0.616 0.703
Br 0.540 0.718 0.940
Br 0.243 0.901 0.414
Br 0.113 0.668 0.321
Br 0.386 0.811 0.165
Br 0.600 0.512 0.162
Br 0.787 0.539 0.465
Br 0.961 0.795 0.530
Br 0.021 0.226 0.430
Br 0.223 0.452 0.541
Br 0.737 0.747 0.244
Br 0.878 0.981 0.345
Br 0.355 0.032 0.938
Br 0.462 0.940 0.706
Br 0.659 0.952 0.045
Br 0.541 0.060 0.272
Br 0.260 0.244 0.747
Br 0.121 0.022 0.638
Br 0.387 0.147 0.493
Br 0.605 0.851 0.484
K has 6 Br at 3.10–3.30 Å; Y has 6 Br at 2.68–2.88 Å; Ag has 4 or 6 Br at 2.72–3.19 Å; Au has 2 Br at 2.42–2.45 Å.
By those neighbours, the K polyhedra share edges with one another and form isolated groups; the Y polyhedra share edges with one another and form chains; the Ag polyhedra share edges with one another and form isolated groups; no two Au share an anion. All the bonds between cations and anions together form sheets.

A calculation below may use another cell or other axes, or relax the structure again.

## Vibrations at the zone centre, in DFT: polymorph F2 of KY6AgAuBr21

Polymorph F2 of KY6AgAuBr21 has several orderings, and each that is calculated stands for those nearest to it. At 300 K, ordering F2-1 (P1) stands for 68% and ordering F2-2 (P1) stands for 32% of the polymorph.

### Ordering F2-1 (P1)

#### The relaxed cell

Frequencies are curvatures of the energy at its minimum, and a low one moves a lot with a small error in the structure. So the cell and the atoms were relaxed again with the settings that give the forces: r²SCAN+rVV10 in our DFT code, with projector-augmented waves up to 500 eV and a mesh of 2×2×2 k-points through Γ. All the runs here are without spin polarisation or spin–orbit coupling. Our DFT code's steps follow, between which the energy can also shift slightly as the basis follows the cell. The aim was forces under 0.004 eV/Å and stresses under 0.01 GPa.

| Step | Energy above the lowest (meV/atom) | Largest force component (eV/Å) | Pressure (GPa) |
| --- | --- | --- | --- |
| 1 | 0.057 | 0.0208 | -0.051 |
| 2 | 0.054 | 0.0425 | 0.047 |
| 3 | 0.016 | 0.0211 | 0.002 |
| 4 | 0.000 | 0.0043 | 0.000 |
| 5 | 0.000 | 0.0017 | 0.000 |

The volume went from 33.523 to 33.374 Å³ per atom. The total energy at rest is -3471.0258 eV per atom, which compares only with runs of the same build and settings. The space group is P1 and the point group 1. The gap on this mesh is 3.09 eV. The primitive cell that it returned, averaged over that symmetry, has these vectors, as rows in Å. They fix the Cartesian axes x, y and z of every tensor below:

```
10.8929   0.0211   0.0063
 3.0384  11.8446  -0.0017
 1.7576   1.8181  15.5284
```

| Atom | Fractional coordinates in the primitive cell |
| --- | --- |
| K1 | 0.10503 0.06730 0.06164 |
| K2 | 0.88387 0.26166 0.25840 |
| Br1 | 0.82029 0.85671 0.79960 |
| Br2 | 0.98118 0.09928 0.88038 |
| Br3 | 0.03298 0.53189 0.78268 |
| Br4 | 0.20573 0.79028 0.86367 |
| Br5 | 0.74764 0.08012 0.57353 |
| Br6 | 0.88235 0.30880 0.68159 |
| Br7 | 0.34222 0.37307 0.28602 |
| Br8 | 0.45612 0.25882 0.05160 |
| Br9 | 0.64006 0.29757 0.38924 |
| Br10 | 0.54333 0.39039 0.61251 |
| Br11 | 0.26926 0.57376 0.07843 |
| Br12 | 0.12388 0.33633 0.98316 |
| Br13 | 0.39278 0.47420 0.83576 |
| Br14 | 0.61582 0.17942 0.82646 |
| Br15 | 0.80524 0.17246 0.10253 |
| Br16 | 0.99257 0.47636 0.20973 |
| Br17 | 0.00213 0.84917 0.10520 |
| Br18 | 0.18597 0.15672 0.21912 |
| Br19 | 0.75978 0.41778 0.90929 |
| Br20 | 0.88105 0.63505 0.01001 |
| Br21 | 0.32884 0.70231 0.61802 |
| Br22 | 0.45115 0.60869 0.38765 |
| Br23 | 0.66718 0.62112 0.70639 |
| Br24 | 0.54729 0.71465 0.93638 |
| Br25 | 0.24267 0.90582 0.41487 |
| Br26 | 0.11888 0.67886 0.31545 |
| Br27 | 0.38892 0.81332 0.15953 |
| Br28 | 0.61055 0.50978 0.16555 |
| Br29 | 0.78559 0.53266 0.46791 |
| Br30 | 0.95837 0.79644 0.52470 |
| Br31 | 0.01318 0.22193 0.44240 |
| Br32 | 0.22545 0.45333 0.53500 |
| Br33 | 0.73022 0.75109 0.24467 |
| Br34 | 0.87268 0.99163 0.33443 |
| Br35 | 0.35604 0.02545 0.93796 |
| Br36 | 0.45670 0.93219 0.71324 |
| Br37 | 0.65889 0.94684 0.03422 |
| Br38 | 0.54013 0.06385 0.26853 |
| Br39 | 0.24830 0.23495 0.74955 |
| Br40 | 0.11616 0.01185 0.64352 |
| Br41 | 0.38246 0.14288 0.49468 |
| Br42 | 0.60337 0.84808 0.48663 |
| Y1 | 0.22325 0.35783 0.13618 |
| Y2 | 0.78132 0.30178 0.52970 |
| Y3 | 0.36497 0.25446 0.89197 |
| Y4 | 0.64366 0.39914 0.76747 |
| Y5 | 0.20979 0.68672 0.47498 |
| Y6 | 0.78838 0.64402 0.84820 |
| Y7 | 0.35930 0.60016 0.23075 |
| Y8 | 0.64181 0.72487 0.09072 |
| Y9 | 0.21315 0.00657 0.80153 |
| Y10 | 0.77469 0.96678 0.17916 |
| Y11 | 0.35433 0.92484 0.56203 |
| Y12 | 0.63175 0.06522 0.42632 |
| Ag1 | 0.96060 0.87409 0.92934 |
| Ag2 | 0.09321 0.40520 0.36292 |
| Au1 | 0.99905 0.50322 0.51411 |
| Au2 | 0.99201 0.65847 0.65093 |

#### Displaced cells and force constants

Each atom that symmetry doesn't relate to an earlier one was moved by 0.015 Å, in as many directions as its site's symmetry needs, and in both senses unless symmetry turns one into the other. That takes 360 cells, where there would be 360 without symmetry. Our DFT code returned these energies in eV (at zero smearing) and forces along x, y and z in eV/Å, with the shifts in Å:

```
at rest; energy -208261.545113
K1 0.00033 0.00019 0.00006
K2 -0.00031 -0.00045 0.00022
Br1 0.00041 0.00127 0.00003
Br2 -0.00068 -0.00071 0.00052
Br3 0.00019 -0.00035 0.00043
Br4 0.00040 -0.00009 -0.00008
Br5 0.00008 0.00019 -0.00004
Br6 -0.00013 0.00014 0.00004
Br7 0.00037 0.00034 -0.00039
Br8 0.00027 -0.00016 0.00005
Br9 0.00011 0.00000 0.00011
Br10 -0.00025 0.00001 0.00017
Br11 0.00031 0.00042 0.00004
Br12 0.00018 0.00001 0.00024
Br13 -0.00003 -0.00013 0.00007
Br14 0.00010 -0.00028 0.00013
Br15 -0.00012 -0.00014 0.00021
Br16 0.00007 -0.00009 -0.00032
Br17 0.00011 -0.00016 -0.00048
Br18 -0.00010 -0.00034 0.00016
Br19 -0.00004 -0.00025 -0.00008
Br20 -0.00028 -0.00008 0.00021
Br21 0.00002 0.00010 0.00008
Br22 0.00005 -0.00012 -0.00042
Br23 -0.00013 0.00001 -0.00012
Br24 -0.00034 0.00028 0.00001
Br25 0.00016 0.00023 -0.00011
Br26 0.00010 -0.00028 -0.00033
Br27 -0.00006 0.00029 -0.00012
Br28 -0.00030 0.00045 -0.00004
Br29 -0.00003 0.00047 -0.00002
Br30 0.00040 -0.00017 -0.00040
Br31 -0.00020 0.00025 0.00022
Br32 0.00008 0.00008 -0.00017
Br33 -0.00015 -0.00003 -0.00034
Br34 -0.00024 -0.00015 -0.00054
Br35 0.00023 -0.00020 0.00036
Br36 0.00018 -0.00016 0.00027
Br37 -0.00006 0.00027 -0.00017
Br38 -0.00007 0.00003 -0.00043
Br39 -0.00026 -0.00081 0.00041
Br40 0.00010 -0.00010 0.00007
Br41 0.00005 -0.00008 -0.00005
Br42 0.00004 0.00007 0.00002
Y1 -0.00065 0.00018 0.00005
Y2 0.00028 -0.00038 -0.00036
Y3 -0.00063 0.00059 -0.00041
Y4 0.00024 0.00024 0.00001
Y5 0.00005 0.00030 -0.00004
Y6 0.00079 -0.00120 -0.00030
Y7 -0.00010 -0.00100 0.00066
Y8 0.00060 -0.00094 0.00041
Y9 -0.00001 0.00022 -0.00071
Y10 0.00033 0.00052 0.00090
Y11 -0.00029 0.00018 -0.00016
Y12 0.00048 0.00018 0.00034
Ag1 0.00002 0.00122 -0.00033
Ag2 -0.00016 0.00018 -0.00004
Au1 0.00027 -0.00007 0.00129
Au2 -0.00173 0.00001 -0.00083

K1 moved by 0.01500 0.00003 0.00001; energy -208261.544797
K1 -0.04240 -0.01059 0.00627
K2 -0.00121 -0.00145 -0.00099
Br1 0.00023 0.00097 -0.00006
Br2 0.00472 -0.00167 0.00583
Br3 0.00025 -0.00044 0.00044
Br4 0.00124 -0.00003 -0.00033
Br5 0.00013 0.00029 0.00009
Br6 -0.00025 0.00017 0.00000
Br7 0.00020 0.00021 -0.00067
Br8 -0.00049 -0.00072 0.00004
Br9 0.00012 0.00013 0.00025
Br10 -0.00032 0.00004 0.00020
Br11 0.00019 -0.00007 0.00006
Br12 0.00062 0.00021 -0.00002
Br13 -0.00054 -0.00056 0.00045
Br14 -0.00062 -0.00038 0.00049
Br15 0.00989 -0.00555 -0.00104
Br16 0.00058 -0.00056 -0.00056
Br17 0.00627 0.00928 -0.00348
Br18 0.00397 0.00307 0.00779
Br19 -0.00020 -0.00015 -0.00034
Br20 -0.00061 -0.00017 0.00027
Br21 0.00003 0.00010 0.00006
Br22 0.00004 -0.00011 -0.00067
Br23 -0.00025 -0.00003 -0.00018
Br24 -0.00074 0.00042 0.00008
Br25 0.00016 0.00028 -0.00020
Br26 0.00036 -0.00038 -0.00038
Br27 -0.00060 0.00166 -0.00022
Br28 -0.00072 0.00080 0.00001
Br29 0.00001 0.00047 -0.00003
Br30 0.00045 -0.00025 -0.00039
Br31 0.00005 0.00021 0.00008
Br32 0.00013 0.00003 -0.00018
Br33 -0.00103 -0.00092 -0.00029
Br34 -0.00069 0.00001 0.00058
Br35 0.01283 -0.00438 -0.00826
Br36 0.00046 -0.00005 0.00053
Br37 -0.00115 -0.00038 -0.00055
Br38 -0.00090 0.00025 0.00026
Br39 0.00034 -0.00081 0.00115
Br40 0.00034 -0.00015 0.00013
Br41 -0.00017 -0.00003 0.00009
Br42 -0.00013 0.00001 0.00016
Y1 0.00075 0.00432 0.00090
Y2 0.00011 -0.00047 -0.00035
Y3 0.00216 0.00371 -0.00346
Y4 0.00105 0.00036 0.00006
Y5 -0.00024 0.00028 0.00001
Y6 0.00106 -0.00111 -0.00023
Y7 -0.00059 -0.00195 0.00134
Y8 0.00274 -0.00100 0.00017
Y9 -0.00485 0.00003 -0.00228
Y10 0.00758 0.00425 -0.00337
Y11 -0.00026 0.00022 -0.00023
Y12 0.00119 -0.00012 -0.00041
Ag1 0.00046 0.00233 0.00090
Ag2 -0.00024 0.00034 0.00012
Au1 0.00022 -0.00004 0.00130
Au2 -0.00171 0.00013 -0.00092

K1 moved by -0.01500 -0.00003 -0.00001; energy -208261.544785
K1 0.04346 0.01105 -0.00597
K2 0.00060 0.00056 0.00143
Br1 0.00059 0.00157 0.00013
Br2 -0.00612 0.00024 -0.00494
Br3 0.00013 -0.00026 0.00042
Br4 -0.00044 -0.00014 0.00016
Br5 0.00002 0.00008 -0.00016
Br6 -0.00001 0.00012 0.00007
Br7 0.00054 0.00048 -0.00010
Br8 0.00103 0.00039 0.00006
Br9 0.00010 -0.00012 -0.00003
Br10 -0.00018 -0.00002 0.00013
Br11 0.00043 0.00093 0.00001
Br12 -0.00025 -0.00019 0.00050
Br13 0.00047 0.00029 -0.00030
Br14 0.00082 -0.00018 -0.00024
Br15 -0.01076 0.00557 0.00163
Br16 -0.00045 0.00038 -0.00007
Br17 -0.00617 -0.00988 0.00260
Br18 -0.00415 -0.00364 -0.00729
Br19 0.00013 -0.00035 0.00018
Br20 0.00005 0.00001 0.00016
Br21 0.00001 0.00009 0.00011
Br22 0.00006 -0.00012 -0.00017
Br23 -0.00002 0.00004 -0.00006
Br24 0.00006 0.00014 -0.00006
Br25 0.00016 0.00018 -0.00001
Br26 -0.00016 -0.00018 -0.00029
Br27 0.00048 -0.00108 -0.00001
Br28 0.00013 0.00009 -0.00009
Br29 -0.00008 0.00047 0.00000
Br30 0.00035 -0.00009 -0.00042
Br31 -0.00046 0.00030 0.00036
Br32 0.00004 0.00012 -0.00016
Br33 0.00072 0.00086 -0.00039
Br34 0.00022 -0.00030 -0.00167
Br35 -0.01192 0.00382 0.00850
Br36 -0.00009 -0.00027 0.00002
Br37 0.00102 0.00093 0.00020
Br38 0.00076 -0.00018 -0.00112
Br39 -0.00086 -0.00081 -0.00033
Br40 -0.00015 -0.00004 0.00001
Br41 0.00028 -0.00014 -0.00019
Br42 0.00020 0.00013 -0.00013
Y1 -0.00208 -0.00394 -0.00078
Y2 0.00046 -0.00030 -0.00037
Y3 -0.00342 -0.00252 0.00260
Y4 -0.00057 0.00012 -0.00004
Y5 0.00034 0.00033 -0.00009
Y6 0.00052 -0.00129 -0.00038
Y7 0.00038 -0.00005 -0.00001
Y8 -0.00153 -0.00088 0.00065
Y9 0.00482 0.00042 0.00088
Y10 -0.00701 -0.00325 0.00524
Y11 -0.00033 0.00014 -0.00009
Y12 -0.00023 0.00048 0.00110
Ag1 -0.00042 0.00010 -0.00156
Ag2 -0.00009 0.00002 -0.00019
Au1 0.00032 -0.00011 0.00129
Au2 -0.00175 -0.00011 -0.00073

K1 moved by 0.00373 0.01453 0.00000; energy -208261.544843
K1 -0.02054 -0.03205 -0.00559
K2 -0.00151 0.00017 0.00167
Br1 0.00028 0.00091 -0.00005
Br2 0.00025 -0.00019 0.00110
Br3 0.00029 -0.00055 0.00045
Br4 0.00069 -0.00008 -0.00121
Br5 0.00012 0.00030 -0.00002
Br6 -0.00023 0.00017 0.00003
Br7 -0.00017 -0.00041 -0.00076
Br8 -0.00068 -0.00021 0.00028
Br9 0.00019 0.00011 0.00002
Br10 -0.00024 0.00000 0.00024
Br11 -0.00038 -0.00086 -0.00009
Br12 -0.00016 0.00553 -0.00150
Br13 -0.00049 -0.00030 0.00045
Br14 -0.00042 -0.00008 0.00041
Br15 -0.00237 0.00344 0.00035
Br16 0.00026 -0.00090 -0.00094
Br17 0.01048 0.01804 -0.00503
Br18 0.00448 0.00364 0.00829
Br19 -0.00006 -0.00050 0.00010
Br20 -0.00027 -0.00056 -0.00001
Br21 0.00001 0.00010 0.00006
Br22 0.00003 -0.00021 -0.00027
Br23 -0.00023 -0.00020 -0.00013
Br24 -0.00028 0.00013 -0.00028
Br25 0.00018 0.00030 -0.00013
Br26 0.00014 -0.00052 -0.00004
Br27 0.00041 -0.00100 -0.00002
Br28 -0.00026 -0.00007 0.00005
Br29 -0.00002 0.00041 -0.00004
Br30 0.00037 -0.00023 -0.00030
Br31 -0.00001 0.00016 -0.00009
Br32 0.00006 -0.00003 -0.00013
Br33 -0.00042 -0.00018 -0.00009
Br34 -0.00043 0.00030 -0.00006
Br35 -0.00036 0.00075 0.00134
Br36 0.00033 -0.00010 0.00013
Br37 -0.00056 0.00043 -0.00026
Br38 -0.00060 0.00045 -0.00012
Br39 0.00010 -0.00013 0.00084
Br40 0.00012 -0.00006 -0.00016
Br41 -0.00001 0.00006 -0.00006
Br42 0.00004 0.00013 0.00000
Y1 0.00358 0.00614 0.00303
Y2 0.00010 -0.00032 -0.00015
Y3 0.00295 -0.00114 -0.00401
Y4 0.00054 0.00024 -0.00044
Y5 0.00006 0.00028 -0.00043
Y6 0.00081 -0.00005 0.00001
Y7 0.00035 0.00115 0.00015
Y8 0.00008 0.00012 0.00105
Y9 -0.00156 -0.00127 0.00151
Y10 0.00509 -0.00336 -0.00161
Y11 -0.00034 0.00009 0.00010
Y12 0.00075 -0.00017 0.00026
Ag1 0.00104 0.00162 0.00151
Ag2 -0.00006 0.00043 0.00024
Au1 0.00024 -0.00004 0.00129
Au2 -0.00172 0.00019 -0.00098

K1 moved by -0.00373 -0.01453 0.00000; energy -208261.544833
K1 0.02165 0.03282 0.00518
K2 0.00087 -0.00107 -0.00122
Br1 0.00055 0.00162 0.00012
Br2 -0.00159 -0.00124 -0.00001
Br3 0.00009 -0.00015 0.00041
Br4 0.00010 -0.00010 0.00106
Br5 0.00003 0.00007 -0.00005
Br6 -0.00002 0.00011 0.00005
Br7 0.00091 0.00109 -0.00002
Br8 0.00121 -0.00011 -0.00019
Br9 0.00004 -0.00010 0.00020
Br10 -0.00027 0.00001 0.00010
Br11 0.00099 0.00171 0.00015
Br12 0.00064 -0.00512 0.00183
Br13 0.00042 0.00003 -0.00030
Br14 0.00062 -0.00048 -0.00015
Br15 0.00215 -0.00377 0.00008
Br16 -0.00013 0.00072 0.00030
Br17 -0.01097 -0.01924 0.00436
Br18 -0.00456 -0.00425 -0.00773
Br19 -0.00002 -0.00001 -0.00026
Br20 -0.00028 0.00039 0.00043
Br21 0.00003 0.00009 0.00010
Br22 0.00007 -0.00002 -0.00057
Br23 -0.00004 0.00022 -0.00011
Br24 -0.00040 0.00043 0.00029
Br25 0.00014 0.00016 -0.00008
Br26 0.00006 -0.00004 -0.00063
Br27 -0.00054 0.00157 -0.00021
Br28 -0.00033 0.00096 -0.00013
Br29 -0.00005 0.00053 0.00001
Br30 0.00044 -0.00011 -0.00051
Br31 -0.00039 0.00035 0.00054
Br32 0.00011 0.00018 -0.00021
Br33 0.00010 0.00011 -0.00058
Br34 -0.00005 -0.00061 -0.00102
Br35 0.00075 -0.00109 -0.00056
Br36 0.00004 -0.00022 0.00042
Br37 0.00044 0.00011 -0.00009
Br38 0.00045 -0.00039 -0.00075
Br39 -0.00063 -0.00149 -0.00003
Br40 0.00007 -0.00013 0.00030
Br41 0.00011 -0.00022 -0.00004
Br42 0.00004 0.00001 0.00004
Y1 -0.00483 -0.00572 -0.00287
Y2 0.00047 -0.00045 -0.00057
Y3 -0.00418 0.00228 0.00316
Y4 -0.00006 0.00024 0.00045
Y5 0.00005 0.00033 0.00035
Y6 0.00076 -0.00234 -0.00062
Y7 -0.00055 -0.00316 0.00119
Y8 0.00112 -0.00199 -0.00023
Y9 0.00154 0.00175 -0.00291
Y10 -0.00444 0.00442 0.00342
Y11 -0.00025 0.00028 -0.00043
Y12 0.00021 0.00053 0.00043
Ag1 -0.00101 0.00081 -0.00219
Ag2 -0.00027 -0.00008 -0.00032
Au1 0.00030 -0.00010 0.00129
Au2 -0.00173 -0.00017 -0.00068

K1 moved by 0.00168 0.00173 0.01480; energy -208261.544806
K1 0.00013 -0.01185 -0.04013
K2 -0.00171 0.00133 0.00172
Br1 -0.00002 0.00064 -0.00009
Br2 0.00558 -0.00211 0.01092
Br3 0.00019 -0.00037 0.00027
Br4 0.00034 -0.00137 -0.00053
Br5 -0.00006 0.00010 -0.00046
Br6 -0.00026 0.00009 -0.00057
Br7 0.00011 -0.00005 -0.00039
Br8 0.00017 0.00018 0.00153
Br9 0.00009 -0.00010 -0.00032
Br10 -0.00022 -0.00011 -0.00028
Br11 0.00013 -0.00004 0.00044
Br12 0.00004 -0.00094 0.00317
Br13 0.00018 0.00018 0.00000
Br14 0.00027 0.00008 0.00005
Br15 -0.00109 0.00077 0.00109
Br16 0.00016 -0.00078 -0.00028
Br17 -0.00092 -0.00086 0.00052
Br18 0.00764 0.00562 0.01601
Br19 -0.00003 -0.00013 -0.00011
Br20 -0.00041 0.00010 0.00080
Br21 -0.00014 0.00004 -0.00034
Br22 0.00004 -0.00017 -0.00071
Br23 -0.00011 0.00007 -0.00021
Br24 -0.00023 0.00036 0.00058
Br25 -0.00005 0.00028 -0.00079
Br26 0.00009 -0.00028 -0.00066
Br27 -0.00061 0.00091 0.00022
Br28 -0.00050 0.00047 0.00015
Br29 -0.00002 0.00047 -0.00017
Br30 0.00050 -0.00019 -0.00059
Br31 0.00009 -0.00001 -0.00039
Br32 0.00009 0.00011 -0.00032
Br33 -0.00013 0.00009 -0.00008
Br34 0.00073 -0.00020 -0.00115
Br35 -0.00717 0.00302 0.00649
Br36 0.00057 -0.00057 -0.00086
Br37 0.00017 0.00025 0.00054
Br38 -0.00018 0.00006 -0.00058
Br39 0.00024 -0.00020 0.00006
Br40 0.00022 -0.00046 -0.00123
Br41 0.00037 0.00002 -0.00043
Br42 0.00036 0.00017 -0.00038
Y1 0.00150 0.00491 -0.00378
Y2 0.00014 0.00002 0.00109
Y3 -0.00283 -0.00243 -0.00094
Y4 0.00026 -0.00022 0.00062
Y5 -0.00003 0.00011 0.00107
Y6 0.00082 -0.00078 -0.00064
Y7 -0.00015 -0.00140 0.00083
Y8 0.00145 -0.00103 -0.00138
Y9 -0.00284 0.00309 0.00711
Y10 -0.00199 -0.00126 -0.00016
Y11 -0.00042 0.00058 0.00187
Y12 -0.00020 0.00046 0.00183
Ag1 0.00120 0.00296 -0.00122
Ag2 -0.00019 0.00047 0.00039
Au1 0.00033 -0.00006 0.00139
Au2 -0.00168 -0.00002 -0.00060

K1 moved by -0.00168 -0.00173 -0.01480; energy -208261.544802
K1 0.00007 0.01177 0.04053
K2 0.00106 -0.00220 -0.00128
Br1 0.00085 0.00190 0.00015
Br2 -0.00733 0.00071 -0.01054
Br3 0.00020 -0.00033 0.00059
Br4 0.00046 0.00121 0.00037
Br5 0.00021 0.00027 0.00039
Br6 0.00001 0.00020 0.00064
Br7 0.00064 0.00074 -0.00039
Br8 0.00036 -0.00050 -0.00144
Br9 0.00013 0.00011 0.00054
Br10 -0.00028 0.00013 0.00062
Br11 0.00049 0.00089 -0.00036
Br12 0.00033 0.00095 -0.00268
Br13 -0.00025 -0.00045 0.00015
Br14 -0.00006 -0.00064 0.00020
Br15 0.00087 -0.00107 -0.00068
Br16 -0.00002 0.00060 -0.00036
Br17 0.00119 0.00063 -0.00153
Br18 -0.00737 -0.00583 -0.01501
Br19 -0.00005 -0.00037 -0.00005
Br20 -0.00015 -0.00027 -0.00038
Br21 0.00019 0.00015 0.00051
Br22 0.00007 -0.00006 -0.00013
Br23 -0.00016 -0.00005 -0.00003
Br24 -0.00045 0.00020 -0.00057
Br25 0.00036 0.00018 0.00058
Br26 0.00011 -0.00028 -0.00001
Br27 0.00048 -0.00034 -0.00045
Br28 -0.00009 0.00042 -0.00023
Br29 -0.00005 0.00047 0.00014
Br30 0.00030 -0.00015 -0.00021
Br31 -0.00050 0.00051 0.00084
Br32 0.00008 0.00004 -0.00002
Br33 -0.00019 -0.00016 -0.00059
Br34 -0.00119 -0.00010 0.00007
Br35 0.00789 -0.00346 -0.00589
Br36 -0.00020 0.00025 0.00141
Br37 -0.00030 0.00029 -0.00089
Br38 0.00003 0.00001 -0.00027
Br39 -0.00078 -0.00143 0.00075
Br40 -0.00003 0.00027 0.00137
Br41 -0.00027 -0.00018 0.00033
Br42 -0.00028 -0.00003 0.00042
Y1 -0.00280 -0.00453 0.00388
Y2 0.00042 -0.00079 -0.00181
Y3 0.00158 0.00361 0.00013
Y4 0.00021 0.00070 -0.00060
Y5 0.00014 0.00049 -0.00114
Y6 0.00075 -0.00162 0.00004
Y7 -0.00005 -0.00060 0.00049
Y8 -0.00025 -0.00084 0.00220
Y9 0.00284 -0.00269 -0.00866
Y10 0.00266 0.00231 0.00192
Y11 -0.00016 -0.00021 -0.00219
Y12 0.00115 -0.00009 -0.00114
Ag1 -0.00117 -0.00054 0.00057
Ag2 -0.00014 -0.00012 -0.00046
Au1 0.00021 -0.00009 0.00120
Au2 -0.00177 0.00003 -0.00106

K2 moved by 0.01500 0.00003 0.00001; energy -208261.544794
K1 -0.00058 -0.00080 -0.00112
K2 -0.04225 -0.01274 0.00580
Br1 0.00044 0.00121 0.00002
Br2 -0.00045 -0.00076 0.00043
Br3 0.00025 -0.00042 0.00041
Br4 0.00044 -0.00009 -0.00011
Br5 0.00064 0.00016 0.00063
Br6 0.00017 0.00014 0.00014
Br7 -0.00079 -0.00029 -0.00051
Br8 -0.00060 0.00010 0.00074
Br9 0.01158 -0.00358 -0.00822
Br10 0.00000 0.00010 0.00047
Br11 -0.00060 -0.00049 -0.00001
Br12 -0.00025 0.00018 0.00133
Br13 -0.00021 -0.00018 0.00022
Br14 -0.00012 -0.00024 0.00026
Br15 0.00438 0.00383 0.00884
Br16 0.00649 0.00974 -0.00358
Br17 0.00064 -0.00064 -0.00077
Br18 0.00965 -0.00577 -0.00106
Br19 -0.00005 -0.00020 -0.00019
Br20 0.00006 -0.00023 0.00019
Br21 -0.00010 0.00006 0.00003
Br22 -0.00038 0.00005 -0.00033
Br23 -0.00011 0.00003 -0.00014
Br24 -0.00032 0.00027 -0.00027
Br25 0.00004 0.00035 -0.00031
Br26 -0.00029 -0.00038 -0.00031
Br27 -0.00047 0.00064 -0.00007
Br28 -0.00087 0.00182 -0.00009
Br29 0.00050 0.00045 -0.00009
Br30 0.00042 -0.00035 -0.00037
Br31 0.00456 -0.00067 0.00398
Br32 -0.00003 -0.00010 -0.00024
Br33 -0.00023 -0.00052 -0.00027
Br34 0.00025 0.00007 -0.00076
Br35 0.00024 -0.00007 0.00050
Br36 0.00011 -0.00013 0.00031
Br37 -0.00025 0.00015 -0.00047
Br38 -0.00081 -0.00054 -0.00043
Br39 -0.00022 -0.00071 0.00054
Br40 -0.00005 -0.00005 0.00003
Br41 -0.00064 -0.00015 0.00031
Br42 -0.00041 -0.00034 0.00039
Y1 0.00590 0.00347 -0.00396
Y2 -0.00432 -0.00041 -0.00190
Y3 0.00006 0.00026 -0.00112
Y4 0.00030 0.00027 -0.00006
Y5 0.00037 0.00028 0.00004
Y6 0.00044 -0.00120 -0.00025
Y7 0.00229 -0.00107 0.00032
Y8 -0.00003 -0.00189 0.00118
Y9 -0.00017 0.00014 -0.00069
Y10 0.00152 0.00450 0.00165
Y11 0.00043 0.00027 -0.00019
Y12 0.00314 0.00324 -0.00255
Ag1 -0.00004 0.00130 -0.00022
Ag2 0.00192 0.00164 0.00151
Au1 0.00014 0.00013 0.00131
Au2 -0.00169 0.00016 -0.00091

K2 moved by -0.01500 -0.00003 -0.00001; energy -208261.544806
K1 0.00123 0.00119 0.00124
K2 0.04116 0.01175 -0.00551
Br1 0.00038 0.00133 0.00005
Br2 -0.00091 -0.00067 0.00061
Br3 0.00013 -0.00028 0.00045
Br4 0.00036 -0.00008 -0.00006
Br5 -0.00048 0.00021 -0.00070
Br6 -0.00042 0.00015 -0.00007
Br7 0.00154 0.00097 -0.00026
Br8 0.00114 -0.00042 -0.00064
Br9 -0.01174 0.00372 0.00891
Br10 -0.00050 -0.00008 -0.00013
Br11 0.00122 0.00133 0.00008
Br12 0.00061 -0.00016 -0.00085
Br13 0.00014 -0.00009 -0.00007
Br14 0.00032 -0.00032 -0.00001
Br15 -0.00464 -0.00423 -0.00860
Br16 -0.00622 -0.00964 0.00286
Br17 -0.00042 0.00032 -0.00020
Br18 -0.00926 0.00482 0.00125
Br19 -0.00003 -0.00031 0.00003
Br20 -0.00061 0.00007 0.00024
Br21 0.00014 0.00013 0.00014
Br22 0.00048 -0.00029 -0.00051
Br23 -0.00016 -0.00001 -0.00009
Br24 -0.00036 0.00029 0.00029
Br25 0.00028 0.00011 0.00010
Br26 0.00048 -0.00018 -0.00036
Br27 0.00034 -0.00007 -0.00016
Br28 0.00026 -0.00093 0.00002
Br29 -0.00057 0.00050 0.00007
Br30 0.00039 0.00001 -0.00044
Br31 -0.00492 0.00118 -0.00341
Br32 0.00020 0.00025 -0.00010
Br33 -0.00008 0.00045 -0.00040
Br34 -0.00073 -0.00036 -0.00032
Br35 0.00023 -0.00032 0.00022
Br36 0.00026 -0.00019 0.00024
Br37 0.00012 0.00039 0.00013
Br38 0.00067 0.00062 -0.00044
Br39 -0.00031 -0.00091 0.00028
Br40 0.00024 -0.00014 0.00011
Br41 0.00074 -0.00001 -0.00040
Br42 0.00049 0.00048 -0.00036
Y1 -0.00714 -0.00307 0.00401
Y2 0.00489 -0.00036 0.00116
Y3 -0.00132 0.00091 0.00029
Y4 0.00018 0.00021 0.00007
Y5 -0.00027 0.00032 -0.00011
Y6 0.00113 -0.00119 -0.00036
Y7 -0.00250 -0.00092 0.00100
Y8 0.00124 0.00002 -0.00037
Y9 0.00014 0.00031 -0.00072
Y10 -0.00085 -0.00346 0.00014
Y11 -0.00101 0.00009 -0.00014
Y12 -0.00217 -0.00290 0.00327
Ag1 0.00008 0.00113 -0.00044
Ag2 -0.00222 -0.00125 -0.00156
Au1 0.00039 -0.00028 0.00128
Au2 -0.00176 -0.00014 -0.00074

K2 moved by 0.00373 0.01453 0.00000; energy -208261.544822
K1 -0.00087 0.00081 0.00151
K2 -0.02271 -0.03369 -0.00501
Br1 0.00038 0.00108 0.00011
Br2 -0.00052 -0.00082 0.00024
Br3 0.00016 -0.00041 0.00051
Br4 0.00045 -0.00021 -0.00012
Br5 0.00042 0.00083 0.00039
Br6 -0.00006 0.00020 -0.00011
Br7 -0.00021 0.00052 -0.00036
Br8 -0.00028 0.00029 0.00038
Br9 -0.00022 0.00083 0.00090
Br10 -0.00015 0.00008 0.00011
Br11 0.00011 0.00033 0.00026
Br12 0.00000 0.00046 0.00070
Br13 -0.00005 -0.00007 0.00006
Br14 0.00004 -0.00015 0.00013
Br15 0.00500 0.00443 0.00952
Br16 0.01113 0.01838 -0.00556
Br17 0.00036 -0.00106 -0.00117
Br18 -0.00214 0.00314 0.00022
Br19 -0.00001 -0.00016 -0.00011
Br20 -0.00020 -0.00034 0.00055
Br21 -0.00008 -0.00011 0.00007
Br22 0.00013 -0.00028 -0.00075
Br23 -0.00011 0.00004 -0.00013
Br24 -0.00037 0.00017 0.00018
Br25 0.00011 -0.00003 0.00005
Br26 0.00012 -0.00074 -0.00066
Br27 -0.00003 -0.00027 -0.00003
Br28 0.00025 -0.00083 0.00000
Br29 -0.00020 0.00047 -0.00064
Br30 0.00046 -0.00052 -0.00039
Br31 0.00060 0.00086 -0.00006
Br32 0.00001 -0.00014 -0.00023
Br33 -0.00083 -0.00136 -0.00041
Br34 -0.00070 0.00545 -0.00207
Br35 0.00032 -0.00010 0.00027
Br36 0.00020 -0.00016 0.00034
Br37 -0.00068 -0.00060 -0.00059
Br38 -0.00102 -0.00008 -0.00023
Br39 -0.00023 -0.00070 0.00042
Br40 -0.00001 -0.00006 0.00006
Br41 -0.00050 0.00015 0.00026
Br42 -0.00040 -0.00015 0.00040
Y1 0.00341 -0.00364 -0.00214
Y2 -0.00107 -0.00155 0.00111
Y3 -0.00036 0.00023 -0.00049
Y4 0.00020 0.00012 0.00020
Y5 0.00004 0.00133 0.00032
Y6 0.00069 -0.00123 -0.00075
Y7 -0.00084 0.00018 0.00139
Y8 0.00108 0.00139 -0.00018
Y9 -0.00021 0.00032 -0.00053
Y10 0.00422 0.00644 0.00381
Y11 0.00003 0.00020 -0.00059
Y12 0.00423 -0.00130 -0.00343
Ag1 0.00008 0.00145 -0.00008
Ag2 0.00197 0.00034 0.00194
Au1 0.00052 0.00000 0.00140
Au2 -0.00168 0.00022 -0.00102

K2 moved by -0.00373 -0.01453 0.00000; energy -208261.544840
K1 0.00153 -0.00043 -0.00139
K2 0.02163 0.03249 0.00601
Br1 0.00044 0.00146 -0.00004
Br2 -0.00085 -0.00060 0.00080
Br3 0.00022 -0.00030 0.00035
Br4 0.00035 0.00004 -0.00005
Br5 -0.00027 -0.00046 -0.00046
Br6 -0.00019 0.00008 0.00019
Br7 0.00095 0.00017 -0.00042
Br8 0.00082 -0.00061 -0.00028
Br9 0.00051 -0.00086 -0.00074
Br10 -0.00036 -0.00006 0.00024
Br11 0.00051 0.00052 -0.00020
Br12 0.00036 -0.00043 -0.00022
Br13 -0.00002 -0.00020 0.00009
Br14 0.00016 -0.00041 0.00013
Br15 -0.00539 -0.00479 -0.00936
Br16 -0.01029 -0.01774 0.00461
Br17 -0.00014 0.00074 0.00021
Br18 0.00191 -0.00377 0.00011
Br19 -0.00007 -0.00035 -0.00006
Br20 -0.00035 0.00017 -0.00013
Br21 0.00013 0.00030 0.00010
Br22 -0.00002 0.00005 -0.00009
Br23 -0.00016 -0.00002 -0.00011
Br24 -0.00032 0.00039 -0.00016
Br25 0.00021 0.00049 -0.00027
Br26 0.00008 0.00018 -0.00001
Br27 -0.00010 0.00084 -0.00021
Br28 -0.00084 0.00173 -0.00008
Br29 0.00013 0.00048 0.00060
Br30 0.00034 0.00018 -0.00042
Br31 -0.00103 -0.00034 0.00046
Br32 0.00015 0.00030 -0.00011
Br33 0.00052 0.00129 -0.00026
Br34 0.00011 -0.00617 0.00115
Br35 0.00015 -0.00030 0.00045
Br36 0.00017 -0.00016 0.00021
Br37 0.00056 0.00114 0.00025
Br38 0.00088 0.00015 -0.00063
Br39 -0.00030 -0.00092 0.00039
Br40 0.00020 -0.00014 0.00009
Br41 0.00060 -0.00032 -0.00035
Br42 0.00048 0.00028 -0.00037
Y1 -0.00472 0.00399 0.00224
Y2 0.00163 0.00075 -0.00186
Y3 -0.00090 0.00094 -0.00034
Y4 0.00028 0.00036 -0.00019
Y5 0.00007 -0.00072 -0.00039
Y6 0.00088 -0.00117 0.00014
Y7 0.00063 -0.00218 -0.00007
Y8 0.00011 -0.00325 0.00099
Y9 0.00018 0.00013 -0.00089
Y10 -0.00362 -0.00544 -0.00206
Y11 -0.00062 0.00017 0.00026
Y12 -0.00329 0.00169 0.00415
Ag1 -0.00003 0.00098 -0.00058
Ag2 -0.00227 0.00001 -0.00199
Au1 0.00002 -0.00015 0.00118
Au2 -0.00177 -0.00020 -0.00063

K2 moved by 0.00168 0.00173 0.01480; energy -208261.544807
K1 -0.00108 0.00195 0.00156
K2 -0.00047 -0.01219 -0.04000
Br1 0.00040 0.00126 -0.00031
Br2 -0.00043 -0.00097 -0.00007
Br3 0.00033 -0.00041 0.00007
Br4 0.00050 -0.00007 -0.00033
Br5 0.00053 0.00081 -0.00035
Br6 -0.00004 -0.00027 -0.00119
Br7 0.00051 0.00024 0.00039
Br8 0.00015 -0.00012 -0.00010
Br9 -0.00788 0.00322 0.00699
Br10 0.00010 -0.00046 -0.00092
Br11 0.00034 0.00054 0.00029
Br12 0.00105 -0.00003 -0.00029
Br13 0.00027 -0.00003 -0.00030
Br14 0.00040 -0.00018 -0.00023
Br15 0.00833 0.00663 0.01747
Br16 -0.00124 -0.00170 0.00094
Br17 0.00024 -0.00087 -0.00051
Br18 -0.00087 0.00050 0.00116
Br19 -0.00029 -0.00022 -0.00082
Br20 -0.00028 -0.00009 -0.00009
Br21 0.00002 0.00013 0.00004
Br22 0.00018 -0.00007 0.00018
Br23 -0.00026 -0.00002 -0.00057
Br24 -0.00034 0.00022 -0.00031
Br25 0.00017 0.00034 -0.00013
Br26 -0.00006 -0.00013 0.00027
Br27 -0.00029 0.00033 0.00008
Br28 -0.00087 0.00100 0.00040
Br29 -0.00028 -0.00034 -0.00047
Br30 0.00031 -0.00033 -0.00042
Br31 0.00465 -0.00128 0.00863
Br32 -0.00017 -0.00026 -0.00020
Br33 -0.00032 -0.00051 0.00015
Br34 -0.00041 -0.00111 0.00235
Br35 0.00023 -0.00029 -0.00005
Br36 0.00022 -0.00026 -0.00019
Br37 -0.00032 -0.00012 -0.00019
Br38 -0.00013 0.00035 0.00110
Br39 -0.00040 -0.00087 -0.00006
Br40 -0.00009 -0.00012 -0.00052
Br41 0.00021 0.00030 -0.00013
Br42 0.00024 0.00038 -0.00008
Y1 -0.00279 -0.00140 -0.00096
Y2 -0.00195 0.00184 0.00688
Y3 -0.00120 0.00085 0.00104
Y4 0.00019 0.00059 0.00202
Y5 0.00021 0.00058 -0.00044
Y6 0.00057 -0.00132 0.00090
Y7 0.00091 -0.00100 -0.00121
Y8 0.00057 -0.00133 0.00060
Y9 -0.00022 0.00054 0.00073
Y10 0.00237 0.00538 -0.00275
Y11 -0.00024 -0.00025 0.00044
Y12 -0.00170 -0.00295 -0.00032
Ag1 0.00002 0.00137 0.00005
Ag2 0.00157 0.00213 -0.00111
Au1 0.00051 0.00008 0.00149
Au2 -0.00168 0.00002 -0.00063

K2 moved by -0.00168 -0.00173 -0.01480; energy -208261.544802
K1 0.00175 -0.00159 -0.00144
K2 0.00045 0.01184 0.04035
Br1 0.00043 0.00127 0.00037
Br2 -0.00094 -0.00045 0.00111
Br3 0.00005 -0.00030 0.00079
Br4 0.00030 -0.00010 0.00017
Br5 -0.00037 -0.00044 0.00028
Br6 -0.00022 0.00055 0.00127
Br7 0.00024 0.00044 -0.00117
Br8 0.00040 -0.00020 0.00018
Br9 0.00783 -0.00316 -0.00661
Br10 -0.00060 0.00047 0.00126
Br11 0.00027 0.00031 -0.00022
Br12 -0.00070 0.00005 0.00077
Br13 -0.00034 -0.00023 0.00045
Br14 -0.00020 -0.00038 0.00048
Br15 -0.00911 -0.00743 -0.01779
Br16 0.00134 0.00144 -0.00152
Br17 -0.00003 0.00055 -0.00046
Br18 0.00064 -0.00116 -0.00082
Br19 0.00022 -0.00029 0.00065
Br20 -0.00027 -0.00008 0.00051
Br21 0.00002 0.00006 0.00013
Br22 -0.00007 -0.00016 -0.00101
Br23 -0.00001 0.00004 0.00033
Br24 -0.00034 0.00035 0.00032
Br25 0.00015 0.00012 -0.00008
Br26 0.00026 -0.00043 -0.00093
Br27 0.00016 0.00025 -0.00031
Br28 0.00027 -0.00010 -0.00048
Br29 0.00021 0.00128 0.00044
Br30 0.00050 -0.00001 -0.00038
Br31 -0.00475 0.00176 -0.00766
Br32 0.00034 0.00041 -0.00014
Br33 0.00002 0.00045 -0.00083
Br34 -0.00006 0.00083 -0.00345
Br35 0.00023 -0.00010 0.00077
Br36 0.00015 -0.00006 0.00074
Br37 0.00020 0.00066 -0.00016
Br38 -0.00002 -0.00028 -0.00196
Br39 -0.00012 -0.00075 0.00087
Br40 0.00028 -0.00007 0.00066
Br41 -0.00011 -0.00047 0.00004
Br42 -0.00017 -0.00024 0.00011
Y1 0.00146 0.00177 0.00110
Y2 0.00249 -0.00258 -0.00749
Y3 -0.00005 0.00032 -0.00187
Y4 0.00029 -0.00011 -0.00201
Y5 -0.00010 0.00003 0.00035
Y6 0.00100 -0.00107 -0.00150
Y7 -0.00111 -0.00100 0.00253
Y8 0.00062 -0.00054 0.00022
Y9 0.00019 -0.00009 -0.00215
Y10 -0.00172 -0.00434 0.00456
Y11 -0.00035 0.00061 -0.00077
Y12 0.00265 0.00331 0.00100
Ag1 0.00002 0.00106 -0.00071
Ag2 -0.00188 -0.00176 0.00102
Au1 0.00003 -0.00023 0.00110
Au2 -0.00177 0.00000 -0.00102

Br1 moved by 0.01500 0.00003 0.00001; energy -208261.544882
K1 0.00015 0.00010 -0.00035
K2 -0.00028 -0.00049 0.00020
Br1 -0.03125 -0.02515 -0.00548
Br2 0.00251 0.00256 0.00037
Br3 -0.00107 -0.00208 0.00139
Br4 0.00694 0.00008 -0.00095
Br5 0.00011 0.00017 0.00002
Br6 -0.00035 0.00042 0.00027
Br7 0.00041 0.00037 -0.00038
Br8 0.00036 -0.00012 0.00008
Br9 0.00012 0.00004 0.00014
Br10 -0.00012 0.00031 0.00053
Br11 0.00039 0.00051 0.00001
Br12 0.00030 0.00010 0.00033
Br13 0.00041 0.00009 -0.00009
Br14 0.00061 -0.00011 -0.00001
Br15 -0.00018 -0.00004 0.00028
Br16 0.00009 -0.00007 -0.00032
Br17 -0.00011 -0.00014 -0.00155
Br18 -0.00007 -0.00030 0.00020
Br19 0.00199 0.00309 -0.00062
Br20 -0.00302 -0.00198 0.00071
Br21 0.00000 0.00005 0.00012
Br22 0.00010 -0.00014 -0.00045
Br23 0.00150 0.00254 0.00080
Br24 0.00223 0.00140 -0.00419
Br25 0.00022 0.00021 -0.00010
Br26 0.00014 -0.00030 -0.00036
Br27 -0.00001 0.00015 -0.00028
Br28 -0.00033 0.00049 -0.00022
Br29 -0.00015 0.00047 -0.00002
Br30 0.00046 -0.00017 -0.00081
Br31 -0.00029 0.00028 0.00026
Br32 0.00026 -0.00002 -0.00022
Br33 -0.00032 -0.00021 -0.00050
Br34 -0.00026 -0.00014 -0.00051
Br35 0.00055 0.00008 0.00056
Br36 0.00195 -0.00045 0.00027
Br37 -0.00085 -0.00017 0.00016
Br38 -0.00010 0.00005 -0.00036
Br39 0.00023 -0.00047 0.00036
Br40 0.00072 -0.00021 -0.00050
Br41 0.00012 -0.00011 -0.00007
Br42 0.00008 -0.00006 0.00000
Y1 -0.00079 0.00010 -0.00001
Y2 0.00051 -0.00065 -0.00058
Y3 -0.00125 0.00018 -0.00050
Y4 -0.00118 -0.00206 -0.00056
Y5 -0.00008 0.00032 -0.00006
Y6 0.01130 0.01837 -0.00553
Y7 -0.00035 -0.00102 0.00079
Y8 0.00240 -0.00027 0.00232
Y9 -0.00250 -0.00102 0.00128
Y10 0.00047 0.00048 0.00048
Y11 -0.00108 0.00046 -0.00022
Y12 0.00051 0.00027 0.00026
Ag1 0.00927 0.00357 0.01321
Ag2 -0.00017 0.00019 -0.00001
Au1 0.00034 0.00009 0.00143
Au2 -0.00158 0.00031 -0.00103

Br1 moved by -0.01500 -0.00003 -0.00001; energy -208261.544873
K1 0.00051 0.00029 0.00047
K2 -0.00035 -0.00041 0.00024
Br1 0.03139 0.02773 0.00467
Br2 -0.00384 -0.00393 0.00068
Br3 0.00144 0.00137 -0.00053
Br4 -0.00601 -0.00027 0.00078
Br5 0.00005 0.00020 -0.00009
Br6 0.00010 -0.00013 -0.00019
Br7 0.00033 0.00032 -0.00040
Br8 0.00018 -0.00020 0.00001
Br9 0.00011 -0.00004 0.00008
Br10 -0.00038 -0.00029 -0.00019
Br11 0.00023 0.00034 0.00006
Br12 0.00006 -0.00007 0.00015
Br13 -0.00048 -0.00036 0.00024
Br14 -0.00041 -0.00045 0.00026
Br15 -0.00007 -0.00024 0.00015
Br16 0.00005 -0.00011 -0.00031
Br17 0.00033 -0.00019 0.00056
Br18 -0.00014 -0.00038 0.00014
Br19 -0.00206 -0.00356 0.00045
Br20 0.00247 0.00183 -0.00031
Br21 0.00003 0.00013 0.00004
Br22 0.00000 -0.00010 -0.00038
Br23 -0.00178 -0.00256 -0.00103
Br24 -0.00295 -0.00088 0.00427
Br25 0.00010 0.00025 -0.00012
Br26 0.00005 -0.00027 -0.00031
Br27 -0.00012 0.00042 0.00005
Br28 -0.00026 0.00040 0.00015
Br29 0.00009 0.00047 -0.00001
Br30 0.00034 -0.00017 0.00001
Br31 -0.00011 0.00022 0.00018
Br32 -0.00010 0.00017 -0.00011
Br33 0.00002 0.00014 -0.00018
Br34 -0.00021 -0.00016 -0.00057
Br35 -0.00008 -0.00047 0.00016
Br36 -0.00163 0.00013 0.00026
Br37 0.00073 0.00071 -0.00051
Br38 -0.00005 0.00002 -0.00050
Br39 -0.00076 -0.00115 0.00045
Br40 -0.00051 0.00002 0.00063
Br41 -0.00001 -0.00005 -0.00003
Br42 -0.00001 0.00020 0.00003
Y1 -0.00052 0.00026 0.00011
Y2 0.00006 -0.00012 -0.00013
Y3 -0.00001 0.00099 -0.00033
Y4 0.00166 0.00255 0.00056
Y5 0.00020 0.00029 -0.00002
Y6 -0.00955 -0.02101 0.00499
Y7 0.00015 -0.00098 0.00053
Y8 -0.00123 -0.00161 -0.00151
Y9 0.00248 0.00145 -0.00270
Y10 0.00017 0.00058 0.00133
Y11 0.00049 -0.00009 -0.00009
Y12 0.00046 0.00009 0.00043
Ag1 -0.00877 -0.00097 -0.01303
Ag2 -0.00016 0.00016 -0.00006
Au1 0.00020 -0.00024 0.00115
Au2 -0.00188 -0.00029 -0.00060

Br1 moved by 0.00373 0.01453 0.00000; energy -208261.544425
K1 -0.00001 -0.00011 -0.00059
K2 -0.00037 -0.00063 0.00024
Br1 -0.03202 -0.08697 0.02057
Br2 0.00401 0.00365 0.00018
Br3 -0.00302 0.00405 0.00151
Br4 0.00369 -0.00047 -0.00035
Br5 0.00005 0.00082 -0.00072
Br6 -0.00025 0.00064 0.00050
Br7 0.00034 0.00039 -0.00034
Br8 0.00023 0.00004 0.00023
Br9 0.00018 0.00034 0.00000
Br10 -0.00005 0.00056 0.00072
Br11 0.00034 0.00048 0.00002
Br12 0.00003 0.00037 0.00034
Br13 0.00045 0.00067 -0.00016
Br14 0.00014 0.00249 0.00009
Br15 -0.00007 0.00029 0.00026
Br16 -0.00008 0.00009 -0.00042
Br17 -0.00004 -0.00024 -0.00088
Br18 -0.00004 -0.00012 0.00017
Br19 0.00376 0.00766 -0.00108
Br20 -0.00155 -0.00089 -0.00443
Br21 -0.00033 -0.00047 0.00012
Br22 0.00002 -0.00014 -0.00037
Br23 0.00290 0.00294 0.00222
Br24 0.00252 -0.00083 -0.00380
Br25 -0.00011 -0.00014 -0.00027
Br26 0.00009 -0.00035 -0.00018
Br27 0.00006 -0.00010 -0.00028
Br28 -0.00016 0.00032 -0.00025
Br29 0.00008 0.00082 0.00002
Br30 0.00019 -0.00038 0.00042
Br31 -0.00007 0.00058 0.00017
Br32 -0.00029 0.00045 0.00021
Br33 -0.00039 -0.00061 -0.00044
Br34 -0.00013 -0.00014 -0.00035
Br35 0.00074 0.00021 0.00050
Br36 0.00066 -0.00033 -0.00032
Br37 -0.00119 -0.00048 0.00233
Br38 -0.00014 0.00012 -0.00030
Br39 0.00029 0.00009 0.00022
Br40 0.00081 -0.00033 -0.00072
Br41 0.00009 -0.00002 -0.00017
Br42 0.00014 -0.00021 -0.00010
Y1 -0.00040 -0.00023 0.00003
Y2 -0.00009 -0.00199 -0.00050
Y3 -0.00015 -0.00120 -0.00084
Y4 -0.00302 -0.00428 -0.00154
Y5 0.00105 0.00084 -0.00107
Y6 0.02577 0.06697 -0.01976
Y7 -0.00035 -0.00081 0.00067
Y8 0.00112 0.00233 0.00254
Y9 -0.00319 -0.00049 0.00088
Y10 0.00001 0.00012 -0.00058
Y11 -0.00082 0.00143 0.00106
Y12 0.00078 0.00037 0.00087
Ag1 0.00000 0.00134 0.00158
Ag2 -0.00013 -0.00007 -0.00009
Au1 0.00028 -0.00029 0.00114
Au2 -0.00238 0.00184 0.00110

Br1 moved by -0.00373 -0.01453 0.00000; energy -208261.544362
K1 0.00066 0.00050 0.00072
K2 -0.00026 -0.00026 0.00020
Br1 0.03447 0.09402 -0.02225
Br2 -0.00531 -0.00502 0.00087
Br3 0.00346 -0.00482 -0.00066
Br4 -0.00294 0.00027 0.00020
Br5 0.00010 -0.00045 0.00064
Br6 0.00000 -0.00036 -0.00043
Br7 0.00040 0.00029 -0.00043
Br8 0.00031 -0.00036 -0.00013
Br9 0.00004 -0.00033 0.00021
Br10 -0.00046 -0.00055 -0.00040
Br11 0.00028 0.00037 0.00005
Br12 0.00033 -0.00034 0.00015
Br13 -0.00053 -0.00093 0.00031
Br14 0.00003 -0.00300 0.00018
Br15 -0.00018 -0.00058 0.00017
Br16 0.00022 -0.00027 -0.00021
Br17 0.00026 -0.00009 -0.00009
Br18 -0.00016 -0.00056 0.00016
Br19 -0.00389 -0.00829 0.00093
Br20 0.00103 0.00078 0.00486
Br21 0.00037 0.00066 0.00005
Br22 0.00008 -0.00009 -0.00047
Br23 -0.00321 -0.00295 -0.00250
Br24 -0.00322 0.00143 0.00383
Br25 0.00043 0.00060 0.00006
Br26 0.00010 -0.00021 -0.00048
Br27 -0.00019 0.00068 0.00005
Br28 -0.00043 0.00058 0.00018
Br29 -0.00014 0.00013 -0.00005
Br30 0.00061 0.00005 -0.00123
Br31 -0.00034 -0.00008 0.00028
Br32 0.00046 -0.00030 -0.00055
Br33 0.00008 0.00054 -0.00024
Br34 -0.00035 -0.00016 -0.00074
Br35 -0.00027 -0.00061 0.00022
Br36 -0.00028 0.00000 0.00088
Br37 0.00106 0.00101 -0.00269
Br38 -0.00001 -0.00005 -0.00057
Br39 -0.00082 -0.00172 0.00060
Br40 -0.00061 0.00014 0.00086
Br41 0.00001 -0.00014 0.00008
Br42 -0.00007 0.00035 0.00014
Y1 -0.00091 0.00059 0.00007
Y2 0.00065 0.00122 -0.00020
Y3 -0.00109 0.00238 0.00000
Y4 0.00353 0.00478 0.00161
Y5 -0.00093 -0.00024 0.00099
Y6 -0.02598 -0.07380 0.02076
Y7 0.00015 -0.00119 0.00065
Y8 0.00006 -0.00421 -0.00172
Y9 0.00315 0.00099 -0.00230
Y10 0.00064 0.00094 0.00239
Y11 0.00022 -0.00107 -0.00140
Y12 0.00019 0.00000 -0.00018
Ag1 0.00017 0.00108 -0.00207
Ag2 -0.00020 0.00042 0.00002
Au1 0.00025 0.00014 0.00144
Au2 -0.00105 -0.00189 -0.00282

Br1 moved by 0.00168 0.00173 0.01480; energy -208261.544875
K1 0.00018 0.00009 -0.00015
K2 -0.00033 -0.00039 -0.00013
Br1 -0.01174 0.01115 -0.03252
Br2 0.00220 0.00176 -0.00008
Br3 0.00000 0.00172 -0.00158
Br4 0.00387 0.00026 -0.00096
Br5 0.00024 -0.00026 0.00080
Br6 -0.00012 0.00017 -0.00014
Br7 0.00038 0.00027 -0.00010
Br8 0.00022 -0.00014 -0.00007
Br9 0.00020 -0.00006 0.00042
Br10 -0.00023 0.00009 0.00004
Br11 0.00032 0.00035 0.00030
Br12 0.00033 0.00000 0.00006
Br13 0.00018 -0.00004 -0.00015
Br14 0.00037 0.00013 -0.00006
Br15 -0.00003 0.00001 0.00040
Br16 0.00026 -0.00019 0.00015
Br17 0.00033 -0.00001 -0.00126
Br18 -0.00011 -0.00038 0.00032
Br19 -0.00028 -0.00053 -0.00002
Br20 -0.00282 -0.00485 0.00515
Br21 -0.00025 -0.00007 0.00014
Br22 -0.00012 0.00006 0.00019
Br23 0.00079 0.00211 -0.00106
Br24 -0.00178 -0.00073 0.00023
Br25 0.00004 0.00007 0.00008
Br26 -0.00012 -0.00010 0.00036
Br27 -0.00064 0.00016 0.00031
Br28 -0.00088 0.00019 0.00051
Br29 0.00016 0.00065 0.00011
Br30 -0.00055 0.00014 0.00137
Br31 -0.00022 0.00042 0.00044
Br32 -0.00056 0.00077 0.00036
Br33 0.00005 0.00006 0.00027
Br34 -0.00014 -0.00001 0.00013
Br35 0.00039 -0.00005 0.00010
Br36 0.00124 -0.00041 0.00001
Br37 -0.00127 0.00101 0.00353
Br38 -0.00006 0.00028 0.00029
Br39 -0.00008 -0.00055 0.00003
Br40 -0.00003 -0.00022 -0.00034
Br41 -0.00004 -0.00015 0.00009
Br42 -0.00003 -0.00007 0.00010
Y1 -0.00076 0.00048 -0.00035
Y2 0.00036 -0.00027 -0.00053
Y3 -0.00098 0.00028 0.00039
Y4 -0.00003 -0.00071 0.00143
Y5 0.00185 0.00001 -0.00185
Y6 -0.00355 -0.01320 0.00838
Y7 0.00049 -0.00096 -0.00069
Y8 0.00287 -0.00101 -0.00178
Y9 -0.00133 -0.00006 0.00194
Y10 -0.00051 -0.00024 -0.00107
Y11 -0.00036 0.00041 -0.00047
Y12 0.00020 0.00018 -0.00096
Ag1 0.01380 0.00425 0.01710
Ag2 -0.00019 0.00006 -0.00066
Au1 0.00018 -0.00063 0.00095
Au2 -0.00137 -0.00129 0.00054

Br1 moved by -0.00168 -0.00173 -0.01480; energy -208261.544873
K1 0.00047 0.00030 0.00028
K2 -0.00030 -0.00050 0.00057
Br1 0.01140 -0.00912 0.03182
Br2 -0.00354 -0.00315 0.00112
Br3 0.00038 -0.00243 0.00248
Br4 -0.00306 -0.00044 0.00081
Br5 -0.00009 0.00066 -0.00090
Br6 -0.00014 0.00012 0.00023
Br7 0.00036 0.00042 -0.00068
Br8 0.00032 -0.00018 0.00016
Br9 0.00002 0.00007 -0.00020
Br10 -0.00027 -0.00007 0.00030
Br11 0.00030 0.00050 -0.00023
Br12 0.00004 0.00002 0.00042
Br13 -0.00025 -0.00022 0.00030
Br14 -0.00016 -0.00070 0.00031
Br15 -0.00022 -0.00028 0.00002
Br16 -0.00013 0.00000 -0.00079
Br17 -0.00009 -0.00031 0.00027
Br18 -0.00009 -0.00030 0.00001
Br19 0.00024 0.00009 -0.00015
Br20 0.00224 0.00459 -0.00466
Br21 0.00029 0.00026 0.00003
Br22 0.00023 -0.00029 -0.00103
Br23 -0.00107 -0.00212 0.00084
Br24 0.00109 0.00128 -0.00024
Br25 0.00028 0.00039 -0.00029
Br26 0.00031 -0.00046 -0.00103
Br27 0.00051 0.00041 -0.00054
Br28 0.00029 0.00070 -0.00059
Br29 -0.00023 0.00030 -0.00015
Br30 0.00138 -0.00049 -0.00223
Br31 -0.00018 0.00008 0.00001
Br32 0.00074 -0.00063 -0.00070
Br33 -0.00035 -0.00012 -0.00095
Br34 -0.00033 -0.00029 -0.00122
Br35 0.00008 -0.00034 0.00063
Br36 -0.00088 0.00009 0.00054
Br37 0.00110 -0.00044 -0.00379
Br38 -0.00009 -0.00022 -0.00116
Br39 -0.00045 -0.00107 0.00079
Br40 0.00022 0.00003 0.00049
Br41 0.00014 -0.00002 -0.00019
Br42 0.00011 0.00021 -0.00007
Y1 -0.00055 -0.00011 0.00046
Y2 0.00020 -0.00051 -0.00019
Y3 -0.00029 0.00089 -0.00121
Y4 0.00050 0.00119 -0.00145
Y5 -0.00177 0.00061 0.00179
Y6 0.00520 0.01103 -0.00926
Y7 -0.00069 -0.00104 0.00203
Y8 -0.00167 -0.00087 0.00261
Y9 0.00132 0.00052 -0.00338
Y10 0.00115 0.00130 0.00289
Y11 -0.00022 -0.00005 0.00014
Y12 0.00077 0.00018 0.00167
Ag1 -0.01267 -0.00158 -0.01679
Ag2 -0.00014 0.00030 0.00059
Au1 0.00035 0.00049 0.00164
Au2 -0.00210 0.00133 -0.00220

Br2 moved by 0.01500 0.00003 0.00001; energy -208261.544606
K1 0.00576 -0.00025 0.00613
K2 -0.00009 -0.00033 0.00044
Br1 0.00357 0.00526 0.00210
Br2 -0.06730 0.02818 0.02325
Br3 -0.00012 -0.00012 0.00056
Br4 -0.00200 -0.00435 0.00143
Br5 0.00016 0.00034 -0.00013
Br6 0.00033 -0.00050 0.00146
Br7 0.00041 0.00040 -0.00035
Br8 0.00053 0.00011 0.00055
Br9 0.00023 0.00007 0.00009
Br10 0.00004 -0.00002 0.00033
Br11 0.00036 0.00054 0.00010
Br12 0.00053 0.00070 0.00088
Br13 0.00066 0.00008 -0.00012
Br14 0.00325 -0.00105 0.00006
Br15 0.00043 -0.00042 -0.00204
Br16 -0.00008 -0.00001 -0.00029
Br17 -0.00007 0.00030 -0.00304
Br18 -0.00013 -0.00022 0.00029
Br19 0.00037 -0.00094 0.00024
Br20 -0.00027 -0.00014 -0.00001
Br21 -0.00030 -0.00029 -0.00017
Br22 0.00007 -0.00019 -0.00055
Br23 0.00016 0.00001 0.00021
Br24 0.00014 0.00013 -0.00004
Br25 -0.00014 -0.00005 -0.00055
Br26 -0.00004 -0.00028 -0.00058
Br27 0.00014 0.00020 -0.00016
Br28 -0.00010 0.00046 -0.00013
Br29 -0.00003 0.00043 0.00010
Br30 0.00030 -0.00020 -0.00033
Br31 -0.00032 0.00038 0.00021
Br32 -0.00009 0.00014 -0.00017
Br33 0.00006 0.00022 -0.00048
Br34 -0.00012 -0.00025 -0.00106
Br35 0.00518 0.00074 0.00200
Br36 0.00472 -0.00244 -0.00408
Br37 0.00071 0.00058 -0.00064
Br38 0.00019 -0.00011 -0.00095
Br39 0.00443 0.00234 -0.00129
Br40 -0.00122 -0.00043 -0.00220
Br41 0.00042 0.00005 -0.00049
Br42 0.00047 0.00007 -0.00054
Y1 -0.00064 -0.00013 -0.00035
Y2 -0.00007 -0.00067 -0.00095
Y3 -0.00393 -0.00212 -0.00143
Y4 -0.00118 0.00109 -0.00071
Y5 0.00060 0.00064 0.00039
Y6 0.00010 -0.00260 -0.00005
Y7 -0.00017 -0.00104 0.00077
Y8 -0.00018 -0.00140 0.00044
Y9 0.04599 -0.02383 -0.02388
Y10 -0.00084 0.00030 0.00247
Y11 0.00029 0.00102 0.00263
Y12 -0.00026 0.00004 0.00122
Ag1 0.00053 -0.00027 -0.00097
Ag2 -0.00012 0.00010 0.00004
Au1 0.00039 -0.00008 0.00121
Au2 -0.00167 -0.00018 -0.00086

Br2 moved by -0.01500 -0.00003 -0.00001; energy -208261.544636
K1 -0.00507 0.00063 -0.00583
K2 -0.00054 -0.00056 0.00000
Br1 -0.00277 -0.00276 -0.00206
Br2 0.06392 -0.02808 -0.02087
Br3 0.00050 -0.00058 0.00030
Br4 0.00272 0.00420 -0.00156
Br5 -0.00001 0.00004 0.00006
Br6 -0.00057 0.00078 -0.00138
Br7 0.00033 0.00028 -0.00043
Br8 0.00001 -0.00043 -0.00045
Br9 -0.00001 -0.00006 0.00013
Br10 -0.00054 0.00004 0.00001
Br11 0.00025 0.00031 -0.00003
Br12 -0.00017 -0.00067 -0.00039
Br13 -0.00073 -0.00034 0.00027
Br14 -0.00316 0.00053 0.00017
Br15 -0.00066 0.00015 0.00249
Br16 0.00022 -0.00017 -0.00034
Br17 0.00031 -0.00062 0.00205
Br18 -0.00007 -0.00046 0.00004
Br19 -0.00044 0.00045 -0.00040
Br20 -0.00028 -0.00002 0.00043
Br21 0.00034 0.00048 0.00034
Br22 0.00004 -0.00004 -0.00028
Br23 -0.00043 0.00000 -0.00045
Br24 -0.00082 0.00044 0.00006
Br25 0.00045 0.00051 0.00034
Br26 0.00023 -0.00029 -0.00009
Br27 -0.00027 0.00037 -0.00007
Br28 -0.00049 0.00043 0.00006
Br29 -0.00003 0.00052 -0.00013
Br30 0.00051 -0.00014 -0.00048
Br31 -0.00009 0.00012 0.00024
Br32 0.00026 0.00001 -0.00017
Br33 -0.00037 -0.00028 -0.00020
Br34 -0.00036 -0.00005 -0.00003
Br35 -0.00462 -0.00115 -0.00125
Br36 -0.00430 0.00211 0.00460
Br37 -0.00084 -0.00004 0.00031
Br38 -0.00033 0.00018 0.00008
Br39 -0.00488 -0.00393 0.00204
Br40 0.00139 0.00025 0.00236
Br41 -0.00032 -0.00021 0.00039
Br42 -0.00039 0.00007 0.00058
Y1 -0.00065 0.00050 0.00047
Y2 0.00064 -0.00010 0.00023
Y3 0.00271 0.00326 0.00058
Y4 0.00165 -0.00062 0.00073
Y5 -0.00049 -0.00003 -0.00046
Y6 0.00146 0.00021 -0.00056
Y7 -0.00003 -0.00096 0.00055
Y8 0.00137 -0.00046 0.00036
Y9 -0.04409 0.02278 0.02096
Y10 0.00147 0.00076 -0.00067
Y11 -0.00086 -0.00066 -0.00294
Y12 0.00122 0.00032 -0.00052
Ag1 -0.00045 0.00261 0.00034
Ag2 -0.00021 0.00026 -0.00011
Au1 0.00014 -0.00006 0.00138
Au2 -0.00178 0.00020 -0.00080

Br2 moved by 0.00373 0.01453 0.00000; energy -208261.544764
K1 0.00073 0.00085 0.00015
K2 -0.00030 -0.00052 0.00003
Br1 0.00430 0.00575 0.00216
Br2 0.01055 -0.04963 -0.00351
Br3 0.00000 -0.00018 0.00045
Br4 -0.00677 0.00745 0.00256
Br5 -0.00006 -0.00006 -0.00009
Br6 -0.00119 0.00125 -0.00227
Br7 0.00052 0.00056 -0.00026
Br8 0.00049 -0.00011 0.00036
Br9 -0.00004 -0.00014 0.00000
Br10 -0.00037 0.00007 0.00002
Br11 0.00048 0.00079 0.00004
Br12 0.00156 0.00103 0.00134
Br13 0.00001 0.00038 0.00001
Br14 0.00016 -0.00003 0.00015
Br15 -0.00091 -0.00075 0.00178
Br16 -0.00001 0.00010 -0.00017
Br17 0.00041 0.00009 -0.00455
Br18 -0.00002 -0.00028 0.00040
Br19 -0.00035 0.00180 -0.00034
Br20 -0.00028 0.00005 -0.00012
Br21 0.00015 0.00016 0.00026
Br22 0.00001 -0.00004 -0.00039
Br23 0.00015 0.00070 -0.00014
Br24 -0.00041 0.00046 -0.00016
Br25 0.00024 0.00029 0.00006
Br26 0.00004 -0.00014 -0.00042
Br27 0.00001 0.00034 -0.00018
Br28 -0.00028 0.00062 -0.00012
Br29 -0.00001 0.00063 -0.00016
Br30 0.00038 -0.00007 -0.00039
Br31 -0.00010 0.00018 0.00015
Br32 0.00006 0.00029 -0.00015
Br33 -0.00008 -0.00008 -0.00042
Br34 -0.00021 -0.00034 -0.00058
Br35 0.00075 -0.00142 0.00015
Br36 -0.00093 0.00073 0.00163
Br37 0.00043 0.00024 -0.00071
Br38 -0.00002 -0.00013 -0.00045
Br39 0.00357 -0.00050 -0.00115
Br40 -0.00029 -0.00006 0.00135
Br41 -0.00003 -0.00030 0.00008
Br42 -0.00014 -0.00002 0.00024
Y1 -0.00128 -0.00070 -0.00119
Y2 0.00070 0.00008 0.00068
Y3 -0.00246 0.00019 -0.00134
Y4 0.00103 -0.00106 0.00030
Y5 -0.00006 -0.00009 -0.00020
Y6 -0.00005 -0.00443 0.00045
Y7 0.00001 -0.00135 0.00075
Y8 0.00043 -0.00118 0.00082
Y9 -0.01547 0.01695 0.00847
Y10 -0.00027 0.00275 0.00121
Y11 -0.00023 0.00019 -0.00124
Y12 0.00058 0.00054 0.00023
Ag1 0.00648 0.01846 -0.00611
Ag2 -0.00019 0.00012 -0.00004
Au1 0.00028 -0.00023 0.00132
Au2 -0.00168 -0.00029 -0.00078

Br2 moved by -0.00373 -0.01453 0.00000; energy -208261.544782
K1 -0.00011 -0.00046 -0.00008
K2 -0.00033 -0.00038 0.00041
Br1 -0.00356 -0.00329 -0.00216
Br2 -0.01150 0.04955 0.00413
Br3 0.00038 -0.00053 0.00041
Br4 0.00773 -0.00779 -0.00277
Br5 0.00021 0.00043 0.00002
Br6 0.00092 -0.00095 0.00230
Br7 0.00022 0.00013 -0.00051
Br8 0.00005 -0.00022 -0.00027
Br9 0.00026 0.00014 0.00022
Br10 -0.00014 -0.00005 0.00032
Br11 0.00013 0.00006 0.00003
Br12 -0.00115 -0.00097 -0.00083
Br13 -0.00008 -0.00065 0.00014
Br14 0.00004 -0.00054 0.00011
Br15 0.00066 0.00046 -0.00135
Br16 0.00015 -0.00028 -0.00046
Br17 -0.00018 -0.00044 0.00365
Br18 -0.00019 -0.00041 -0.00007
Br19 0.00025 -0.00224 0.00018
Br20 -0.00025 -0.00020 0.00054
Br21 -0.00010 0.00004 -0.00009
Br22 0.00009 -0.00019 -0.00045
Br23 -0.00042 -0.00068 -0.00010
Br24 -0.00027 0.00010 0.00018
Br25 0.00008 0.00017 -0.00027
Br26 0.00015 -0.00042 -0.00025
Br27 -0.00014 0.00023 -0.00005
Br28 -0.00031 0.00028 0.00004
Br29 -0.00006 0.00031 0.00012
Br30 0.00043 -0.00027 -0.00042
Br31 -0.00031 0.00032 0.00030
Br32 0.00011 -0.00014 -0.00019
Br33 -0.00023 0.00001 -0.00026
Br34 -0.00026 0.00004 -0.00050
Br35 -0.00031 0.00101 0.00056
Br36 0.00126 -0.00104 -0.00104
Br37 -0.00056 0.00030 0.00036
Br38 -0.00013 0.00020 -0.00041
Br39 -0.00404 -0.00113 0.00193
Br40 0.00048 -0.00012 -0.00119
Br41 0.00014 0.00013 -0.00017
Br42 0.00021 0.00015 -0.00020
Y1 -0.00003 0.00106 0.00128
Y2 -0.00013 -0.00084 -0.00138
Y3 0.00119 0.00100 0.00050
Y4 -0.00055 0.00154 -0.00028
Y5 0.00017 0.00069 0.00012
Y6 0.00161 0.00201 -0.00107
Y7 -0.00021 -0.00065 0.00058
Y8 0.00076 -0.00069 -0.00001
Y9 0.01556 -0.01623 -0.00994
Y10 0.00093 -0.00169 0.00060
Y11 -0.00035 0.00016 0.00089
Y12 0.00039 -0.00018 0.00046
Ag1 -0.00699 -0.01750 0.00602
Ag2 -0.00014 0.00024 -0.00003
Au1 0.00025 0.00008 0.00126
Au2 -0.00177 0.00030 -0.00087

Br2 moved by 0.00168 0.00173 0.01480; energy -208261.544833
K1 0.00633 -0.00058 0.01111
K2 -0.00038 -0.00071 -0.00033
Br1 0.00100 0.00183 -0.00008
Br2 0.01663 -0.01378 -0.03858
Br3 0.00030 -0.00037 0.00032
Br4 0.00097 0.00204 -0.00259
Br5 0.00015 0.00018 0.00024
Br6 0.00101 -0.00167 0.00250
Br7 0.00047 0.00042 -0.00017
Br8 0.00027 -0.00026 -0.00035
Br9 0.00017 -0.00001 0.00046
Br10 -0.00024 0.00000 0.00008
Br11 0.00042 0.00052 0.00013
Br12 0.00120 0.00057 0.00036
Br13 0.00000 -0.00011 -0.00015
Br14 0.00047 -0.00024 -0.00002
Br15 -0.00182 0.00056 0.00405
Br16 0.00006 0.00003 -0.00010
Br17 -0.00042 -0.00104 0.00287
Br18 0.00031 0.00028 0.00060
Br19 -0.00023 0.00012 -0.00051
Br20 -0.00031 -0.00012 -0.00013
Br21 0.00026 0.00058 0.00034
Br22 0.00005 0.00002 -0.00003
Br23 -0.00020 0.00006 -0.00042
Br24 -0.00043 0.00021 -0.00038
Br25 0.00042 0.00063 0.00055
Br26 0.00019 -0.00023 0.00016
Br27 -0.00007 0.00009 -0.00005
Br28 -0.00040 0.00040 0.00003
Br29 -0.00001 0.00036 0.00013
Br30 0.00038 -0.00008 -0.00040
Br31 -0.00028 0.00021 0.00055
Br32 0.00013 0.00007 -0.00010
Br33 -0.00047 -0.00036 -0.00017
Br34 -0.00041 0.00001 0.00023
Br35 0.00121 -0.00070 -0.00145
Br36 -0.00219 0.00118 0.00306
Br37 -0.00045 -0.00003 0.00000
Br38 -0.00033 0.00022 0.00038
Br39 -0.00317 -0.00264 -0.00003
Br40 -0.00198 0.00195 0.00452
Br41 -0.00043 -0.00028 0.00045
Br42 -0.00062 0.00009 0.00071
Y1 -0.00120 -0.00047 -0.00041
Y2 -0.00007 -0.00033 -0.00126
Y3 -0.00047 0.00061 0.00219
Y4 0.00020 0.00019 0.00122
Y5 -0.00022 -0.00020 -0.00093
Y6 0.00081 -0.00149 0.00072
Y7 -0.00011 -0.00087 0.00000
Y8 0.00091 -0.00029 0.00082
Y9 -0.01889 0.01220 0.01510
Y10 0.00211 0.00086 -0.00088
Y11 0.00108 -0.00119 -0.00294
Y12 0.00102 0.00017 -0.00123
Ag1 -0.00114 0.00124 -0.00024
Ag2 -0.00010 0.00023 -0.00040
Au1 0.00022 -0.00002 0.00124
Au2 -0.00172 -0.00005 -0.00078

Br2 moved by -0.00168 -0.00173 -0.01480; energy -208261.544826
K1 -0.00528 0.00093 -0.01034
K2 -0.00024 -0.00018 0.00077
Br1 -0.00016 0.00072 0.00016
Br2 -0.01883 0.01241 0.03897
Br3 0.00007 -0.00033 0.00054
Br4 -0.00022 -0.00216 0.00245
Br5 0.00001 0.00020 -0.00031
Br6 -0.00128 0.00202 -0.00250
Br7 0.00027 0.00027 -0.00061
Br8 0.00027 -0.00006 0.00044
Br9 0.00005 0.00002 -0.00023
Br10 -0.00027 0.00001 0.00026
Br11 0.00020 0.00033 -0.00006
Br12 -0.00083 -0.00054 0.00012
Br13 -0.00006 -0.00016 0.00030
Br14 -0.00027 -0.00032 0.00027
Br15 0.00152 -0.00080 -0.00350
Br16 0.00008 -0.00021 -0.00054
Br17 0.00064 0.00070 -0.00380
Br18 -0.00050 -0.00095 -0.00027
Br19 0.00016 -0.00063 0.00034
Br20 -0.00025 -0.00004 0.00055
Br21 -0.00022 -0.00039 -0.00017
Br22 0.00006 -0.00025 -0.00081
Br23 -0.00006 -0.00004 0.00018
Br24 -0.00025 0.00035 0.00039
Br25 -0.00010 -0.00017 -0.00077
Br26 0.00001 -0.00033 -0.00083
Br27 -0.00006 0.00048 -0.00018
Br28 -0.00020 0.00049 -0.00010
Br29 -0.00006 0.00058 -0.00016
Br30 0.00042 -0.00026 -0.00041
Br31 -0.00012 0.00030 -0.00010
Br32 0.00003 0.00008 -0.00024
Br33 0.00015 0.00029 -0.00051
Br34 -0.00007 -0.00031 -0.00131
Br35 -0.00076 0.00030 0.00216
Br36 0.00254 -0.00149 -0.00249
Br37 0.00032 0.00057 -0.00036
Br38 0.00018 -0.00015 -0.00124
Br39 0.00265 0.00101 0.00085
Br40 0.00223 -0.00219 -0.00448
Br41 0.00053 0.00012 -0.00054
Br42 0.00070 0.00005 -0.00067
Y1 -0.00012 0.00083 0.00052
Y2 0.00064 -0.00044 0.00053
Y3 -0.00079 0.00056 -0.00301
Y4 0.00027 0.00030 -0.00120
Y5 0.00033 0.00081 0.00085
Y6 0.00076 -0.00092 -0.00132
Y7 -0.00009 -0.00113 0.00133
Y8 0.00029 -0.00158 0.00001
Y9 0.01936 -0.01196 -0.01649
Y10 -0.00145 0.00020 0.00268
Y11 -0.00169 0.00156 0.00261
Y12 -0.00005 0.00019 0.00191
Ag1 0.00120 0.00125 -0.00046
Ag2 -0.00022 0.00012 0.00032
Au1 0.00031 -0.00012 0.00135
Au2 -0.00173 0.00007 -0.00087

Br3 moved by 0.01500 0.00003 0.00001; energy -208261.544702
K1 0.00039 0.00028 0.00004
K2 -0.00025 -0.00049 0.00036
Br1 -0.00083 -0.00175 0.00033
Br2 -0.00099 -0.00083 0.00069
Br3 -0.05486 0.03796 -0.00091
Br4 0.00061 0.00031 0.00015
Br5 0.00007 0.00026 0.00000
Br6 0.00030 0.00100 0.00071
Br7 0.00044 0.00042 -0.00054
Br8 0.00046 -0.00018 0.00015
Br9 0.00009 0.00001 0.00009
Br10 -0.00014 0.00023 0.00059
Br11 0.00035 0.00056 -0.00016
Br12 0.00045 -0.00028 0.00091
Br13 0.00303 -0.00071 0.00039
Br14 0.00049 -0.00015 0.00005
Br15 -0.00017 -0.00010 0.00009
Br16 0.00001 -0.00004 -0.00048
Br17 0.00004 -0.00025 -0.00056
Br18 -0.00009 -0.00035 0.00015
Br19 0.00428 0.00248 -0.00270
Br20 -0.00112 -0.00029 -0.00134
Br21 0.00079 0.00059 -0.00014
Br22 0.00021 -0.00020 -0.00080
Br23 0.00439 0.00076 0.00119
Br24 0.00330 -0.00120 -0.00407
Br25 0.00014 0.00039 -0.00019
Br26 0.00022 -0.00032 -0.00072
Br27 0.00026 0.00028 -0.00056
Br28 -0.00005 0.00057 -0.00039
Br29 -0.00030 0.00034 -0.00003
Br30 -0.00454 0.00082 -0.00125
Br31 -0.00033 0.00016 0.00020
Br32 0.00035 -0.00034 -0.00109
Br33 -0.00036 -0.00020 -0.00075
Br34 -0.00035 -0.00010 -0.00094
Br35 0.00035 -0.00034 0.00061
Br36 0.00047 -0.00032 0.00041
Br37 -0.00024 0.00001 -0.00043
Br38 -0.00007 -0.00005 -0.00062
Br39 0.00034 -0.00276 0.00086
Br40 0.00011 -0.00008 0.00016
Br41 0.00016 -0.00009 -0.00009
Br42 0.00006 0.00007 0.00001
Y1 -0.00085 -0.00007 0.00000
Y2 0.00054 -0.00031 -0.00062
Y3 -0.00148 0.00075 -0.00112
Y4 -0.00145 -0.00186 -0.00071
Y5 -0.00088 -0.00017 0.00168
Y6 0.03414 -0.02317 -0.01215
Y7 -0.00059 -0.00113 0.00150
Y8 0.00124 -0.00032 0.00277
Y9 0.00016 0.00074 -0.00118
Y10 0.00054 0.00079 0.00154
Y11 -0.00070 -0.00025 -0.00030
Y12 0.00054 0.00009 0.00058
Ag1 0.00064 0.00127 -0.00025
Ag2 -0.00010 0.00030 0.00029
Au1 0.00058 0.00025 0.00170
Au2 0.01020 -0.01295 0.01689

Br3 moved by -0.01500 -0.00003 -0.00001; energy -208261.544690
K1 0.00027 0.00011 0.00008
K2 -0.00037 -0.00040 0.00008
Br1 0.00168 0.00428 -0.00029
Br2 -0.00038 -0.00060 0.00036
Br3 0.05649 -0.03963 0.00026
Br4 0.00019 -0.00048 -0.00031
Br5 0.00009 0.00012 -0.00007
Br6 -0.00055 -0.00073 -0.00064
Br7 0.00030 0.00027 -0.00024
Br8 0.00008 -0.00014 -0.00005
Br9 0.00013 0.00000 0.00013
Br10 -0.00037 -0.00022 -0.00025
Br11 0.00026 0.00029 0.00023
Br12 -0.00007 0.00029 -0.00041
Br13 -0.00298 0.00042 -0.00021
Br14 -0.00028 -0.00041 0.00020
Br15 -0.00008 -0.00017 0.00034
Br16 0.00013 -0.00014 -0.00015
Br17 0.00017 -0.00007 -0.00040
Br18 -0.00011 -0.00033 0.00019
Br19 -0.00440 -0.00302 0.00261
Br20 0.00057 0.00013 0.00176
Br21 -0.00076 -0.00040 0.00030
Br22 -0.00011 -0.00003 -0.00003
Br23 -0.00474 -0.00072 -0.00147
Br24 -0.00404 0.00178 0.00413
Br25 0.00017 0.00007 -0.00003
Br26 -0.00003 -0.00024 0.00006
Br27 -0.00039 0.00029 0.00034
Br28 -0.00054 0.00032 0.00032
Br29 0.00024 0.00060 0.00000
Br30 0.00536 -0.00114 0.00045
Br31 -0.00007 0.00035 0.00024
Br32 -0.00021 0.00051 0.00076
Br33 0.00006 0.00014 0.00008
Br34 -0.00013 -0.00020 -0.00014
Br35 0.00012 -0.00005 0.00011
Br36 -0.00010 -0.00001 0.00013
Br37 0.00012 0.00053 0.00008
Br38 -0.00007 0.00012 -0.00024
Br39 -0.00087 0.00110 -0.00004
Br40 0.00008 -0.00011 -0.00002
Br41 -0.00005 -0.00007 0.00000
Br42 0.00002 0.00007 0.00003
Y1 -0.00047 0.00043 0.00008
Y2 0.00001 -0.00046 -0.00011
Y3 0.00020 0.00042 0.00029
Y4 0.00189 0.00236 0.00073
Y5 0.00101 0.00077 -0.00178
Y6 -0.03408 0.02212 0.01244
Y7 0.00039 -0.00087 -0.00019
Y8 -0.00005 -0.00155 -0.00198
Y9 -0.00018 -0.00029 -0.00023
Y10 0.00011 0.00025 0.00025
Y11 0.00011 0.00062 -0.00001
Y12 0.00042 0.00027 0.00011
Ag1 -0.00059 0.00116 -0.00041
Ag2 -0.00022 0.00005 -0.00037
Au1 -0.00004 -0.00039 0.00089
Au2 -0.01335 0.01266 -0.01800

Br3 moved by 0.00373 0.01453 0.00000; energy -208261.544694
K1 0.00026 0.00004 0.00007
K2 -0.00037 -0.00050 0.00021
Br1 -0.00161 0.00542 0.00177
Br2 -0.00054 -0.00062 0.00050
Br3 0.02436 -0.06350 0.05623
Br4 0.00081 0.00035 -0.00007
Br5 0.00021 0.00040 0.00002
Br6 0.00116 0.00110 0.00101
Br7 0.00033 0.00027 -0.00040
Br8 0.00026 -0.00015 -0.00007
Br9 0.00022 0.00015 0.00022
Br10 -0.00017 0.00001 0.00032
Br11 0.00022 0.00032 -0.00005
Br12 -0.00023 0.00106 -0.00142
Br13 -0.00015 0.00016 0.00018
Br14 0.00010 0.00000 0.00009
Br15 -0.00008 0.00002 0.00015
Br16 0.00012 -0.00014 -0.00031
Br17 0.00012 -0.00011 -0.00046
Br18 -0.00008 -0.00027 0.00008
Br19 0.00338 -0.00001 -0.00183
Br20 -0.00031 -0.00021 0.00127
Br21 0.00040 0.00016 -0.00003
Br22 0.00009 -0.00017 -0.00040
Br23 -0.00078 -0.00098 -0.00027
Br24 -0.00169 0.00122 0.00174
Br25 0.00020 0.00021 -0.00007
Br26 0.00018 -0.00046 -0.00040
Br27 -0.00019 0.00025 0.00007
Br28 -0.00035 0.00030 0.00005
Br29 0.00002 0.00046 0.00006
Br30 -0.00051 -0.00140 -0.00683
Br31 -0.00021 0.00037 0.00031
Br32 -0.00005 -0.00013 0.00002
Br33 -0.00011 0.00000 -0.00022
Br34 -0.00039 0.00007 -0.00073
Br35 0.00031 0.00006 0.00029
Br36 0.00011 -0.00006 0.00027
Br37 -0.00002 0.00031 -0.00001
Br38 -0.00012 0.00009 -0.00039
Br39 -0.00124 0.00213 0.00046
Br40 0.00011 -0.00008 0.00008
Br41 0.00003 -0.00002 -0.00005
Br42 0.00000 0.00012 0.00003
Y1 -0.00056 0.00039 0.00045
Y2 -0.00009 -0.00073 -0.00110
Y3 -0.00064 -0.00020 -0.00015
Y4 -0.00024 0.00032 -0.00070
Y5 -0.00047 0.00121 -0.00039
Y6 -0.01340 0.01204 0.00477
Y7 -0.00005 -0.00074 0.00062
Y8 0.00041 -0.00093 -0.00047
Y9 -0.00032 -0.00047 -0.00049
Y10 0.00032 0.00030 0.00089
Y11 -0.00028 0.00013 -0.00014
Y12 0.00063 -0.00011 0.00023
Ag1 -0.00054 0.00087 -0.00089
Ag2 -0.00015 0.00014 -0.00017
Au1 0.00018 -0.00009 0.00099
Au2 -0.00862 0.04163 -0.05491

Br3 moved by -0.00373 -0.01453 0.00000; energy -208261.544702
K1 0.00040 0.00035 0.00006
K2 -0.00026 -0.00040 0.00022
Br1 0.00238 -0.00281 -0.00169
Br2 -0.00083 -0.00080 0.00054
Br3 -0.02330 0.06275 -0.05366
Br4 0.00000 -0.00052 -0.00009
Br5 -0.00006 -0.00003 -0.00009
Br6 -0.00146 -0.00086 -0.00098
Br7 0.00041 0.00042 -0.00038
Br8 0.00028 -0.00017 0.00017
Br9 0.00000 -0.00014 0.00000
Br10 -0.00034 0.00001 0.00001
Br11 0.00039 0.00053 0.00012
Br12 0.00062 -0.00106 0.00196
Br13 0.00008 -0.00043 -0.00003
Br14 0.00010 -0.00056 0.00016
Br15 -0.00017 -0.00030 0.00029
Br16 0.00002 -0.00004 -0.00032
Br17 0.00010 -0.00021 -0.00050
Br18 -0.00012 -0.00041 0.00026
Br19 -0.00352 -0.00049 0.00169
Br20 -0.00023 0.00003 -0.00086
Br21 -0.00036 0.00002 0.00020
Br22 0.00001 -0.00006 -0.00043
Br23 0.00054 0.00102 0.00003
Br24 0.00102 -0.00065 -0.00173
Br25 0.00011 0.00025 -0.00015
Br26 0.00001 -0.00011 -0.00027
Br27 0.00006 0.00032 -0.00030
Br28 -0.00025 0.00059 -0.00013
Br29 -0.00008 0.00049 -0.00009
Br30 0.00130 0.00110 0.00589
Br31 -0.00019 0.00013 0.00013
Br32 0.00021 0.00030 -0.00035
Br33 -0.00020 -0.00007 -0.00045
Br34 -0.00009 -0.00037 -0.00035
Br35 0.00015 -0.00046 0.00044
Br36 0.00026 -0.00027 0.00028
Br37 -0.00010 0.00023 -0.00034
Br38 -0.00003 -0.00002 -0.00047
Br39 0.00076 -0.00387 0.00034
Br40 0.00008 -0.00011 0.00006
Br41 0.00007 -0.00015 -0.00004
Br42 0.00007 0.00001 0.00001
Y1 -0.00076 -0.00004 -0.00037
Y2 0.00065 -0.00004 0.00040
Y3 -0.00064 0.00139 -0.00068
Y4 0.00071 0.00015 0.00073
Y5 0.00058 -0.00061 0.00030
Y6 0.01481 -0.01462 -0.00531
Y7 -0.00016 -0.00126 0.00070
Y8 0.00078 -0.00093 0.00130
Y9 0.00031 0.00094 -0.00093
Y10 0.00033 0.00076 0.00091
Y11 -0.00030 0.00024 -0.00019
Y12 0.00034 0.00048 0.00046
Ag1 0.00058 0.00157 0.00023
Ag2 -0.00017 0.00021 0.00009
Au1 0.00036 -0.00006 0.00160
Au2 0.00472 -0.04137 0.05161

Br3 moved by 0.00168 0.00173 0.01480; energy -208261.544341
K1 0.00033 0.00020 -0.00010
K2 -0.00033 -0.00037 -0.00014
Br1 0.00102 0.00237 -0.00199
Br2 -0.00056 -0.00073 0.00040
Br3 -0.00176 0.04953 -0.10952
Br4 0.00065 0.00032 -0.00032
Br5 0.00017 0.00008 -0.00004
Br6 0.00089 0.00073 -0.00009
Br7 0.00041 0.00031 0.00003
Br8 0.00024 -0.00009 0.00021
Br9 0.00019 0.00002 0.00018
Br10 -0.00033 -0.00014 -0.00045
Br11 0.00033 0.00041 0.00036
Br12 0.00098 -0.00155 0.00317
Br13 0.00060 -0.00023 -0.00009
Br14 0.00010 -0.00033 -0.00006
Br15 -0.00012 -0.00022 0.00049
Br16 0.00007 -0.00002 0.00017
Br17 0.00008 0.00005 -0.00012
Br18 -0.00014 -0.00044 0.00048
Br19 -0.00411 -0.00202 0.00004
Br20 -0.00214 0.00202 0.00430
Br21 -0.00097 -0.00048 0.00033
Br22 -0.00019 0.00002 0.00025
Br23 0.00196 -0.00009 -0.00217
Br24 -0.00193 0.00116 0.00227
Br25 -0.00028 -0.00006 -0.00010
Br26 -0.00026 -0.00016 0.00044
Br27 -0.00062 0.00031 0.00046
Br28 -0.00072 0.00030 0.00043
Br29 0.00038 0.00084 0.00003
Br30 0.00005 -0.00505 0.00522
Br31 0.00007 0.00060 0.00023
Br32 -0.00165 0.00140 0.00196
Br33 0.00004 0.00024 0.00029
Br34 0.00013 -0.00031 0.00035
Br35 0.00021 -0.00017 0.00025
Br36 0.00014 -0.00034 -0.00026
Br37 0.00011 0.00062 0.00011
Br38 -0.00003 0.00017 -0.00003
Br39 -0.00049 -0.00043 0.00014
Br40 0.00005 -0.00026 -0.00045
Br41 0.00003 -0.00010 -0.00006
Br42 0.00011 -0.00006 -0.00001
Y1 -0.00076 0.00008 -0.00111
Y2 -0.00023 -0.00072 0.00009
Y3 -0.00084 0.00070 -0.00035
Y4 0.00086 0.00032 0.00293
Y5 0.00204 -0.00002 -0.00143
Y6 -0.00674 0.00392 0.00589
Y7 0.00052 -0.00103 -0.00089
Y8 0.00169 -0.00208 -0.00199
Y9 -0.00012 0.00020 0.00031
Y10 0.00014 0.00001 -0.00041
Y11 -0.00001 0.00091 0.00063
Y12 0.00011 0.00046 -0.00009
Ag1 -0.00018 0.00069 -0.00046
Ag2 -0.00014 -0.00014 -0.00064
Au1 0.00079 0.00051 0.00289
Au2 0.01018 -0.05184 0.08802

Br3 moved by -0.00168 -0.00173 -0.01480; energy -208261.544306
K1 0.00032 0.00018 0.00023
K2 -0.00030 -0.00052 0.00057
Br1 -0.00019 0.00016 0.00203
Br2 -0.00080 -0.00070 0.00063
Br3 0.00296 -0.05413 0.11533
Br4 0.00015 -0.00049 0.00015
Br5 -0.00002 0.00029 -0.00003
Br6 -0.00116 -0.00046 0.00015
Br7 0.00034 0.00038 -0.00080
Br8 0.00031 -0.00023 -0.00011
Br9 0.00004 -0.00001 0.00004
Br10 -0.00017 0.00015 0.00079
Br11 0.00029 0.00044 -0.00029
Br12 -0.00058 0.00150 -0.00257
Br13 -0.00066 -0.00005 0.00024
Br14 0.00010 -0.00024 0.00031
Br15 -0.00012 -0.00005 -0.00006
Br16 0.00007 -0.00016 -0.00080
Br17 0.00014 -0.00037 -0.00085
Br18 -0.00006 -0.00024 -0.00014
Br19 0.00400 0.00150 -0.00022
Br20 0.00152 -0.00212 -0.00377
Br21 0.00101 0.00066 -0.00016
Br22 0.00029 -0.00025 -0.00108
Br23 -0.00224 0.00012 0.00193
Br24 0.00126 -0.00061 -0.00227
Br25 0.00059 0.00052 -0.00012
Br26 0.00046 -0.00040 -0.00110
Br27 0.00049 0.00027 -0.00069
Br28 0.00012 0.00059 -0.00050
Br29 -0.00044 0.00010 -0.00006
Br30 0.00074 0.00498 -0.00627
Br31 -0.00047 -0.00009 0.00021
Br32 0.00184 -0.00127 -0.00233
Br33 -0.00035 -0.00030 -0.00096
Br34 -0.00060 0.00001 -0.00143
Br35 0.00026 -0.00023 0.00048
Br36 0.00023 0.00002 0.00081
Br37 -0.00024 -0.00008 -0.00046
Br38 -0.00012 -0.00010 -0.00083
Br39 -0.00005 -0.00118 0.00068
Br40 0.00014 0.00007 0.00060
Br41 0.00008 -0.00006 -0.00003
Br42 -0.00004 0.00020 0.00005
Y1 -0.00056 0.00028 0.00121
Y2 0.00080 -0.00006 -0.00081
Y3 -0.00043 0.00048 -0.00048
Y4 -0.00039 0.00016 -0.00289
Y5 -0.00192 0.00064 0.00133
Y6 0.00826 -0.00634 -0.00653
Y7 -0.00072 -0.00097 0.00220
Y8 -0.00046 0.00020 0.00280
Y9 0.00010 0.00025 -0.00172
Y10 0.00051 0.00103 0.00221
Y11 -0.00057 -0.00054 -0.00096
Y12 0.00086 -0.00010 0.00077
Ag1 0.00022 0.00174 -0.00019
Ag2 -0.00019 0.00049 0.00056
Au1 -0.00027 -0.00067 -0.00034
Au2 -0.01434 0.05558 -0.09444

Br4 moved by 0.01500 0.00003 0.00001; energy -208261.544831
K1 0.00117 0.00028 -0.00010
K2 -0.00027 -0.00041 0.00031
Br1 0.00681 0.00302 0.00257
Br2 -0.00302 -0.00755 0.00219
Br3 0.00039 0.00001 0.00061
Br4 -0.03774 -0.00076 0.01553
Br5 0.00015 0.00026 -0.00012
Br6 -0.00001 0.00015 0.00013
Br7 0.00035 0.00038 -0.00040
Br8 0.00035 0.00018 0.00049
Br9 0.00017 0.00003 0.00007
Br10 -0.00012 0.00001 0.00018
Br11 0.00030 0.00042 0.00006
Br12 -0.00010 0.00024 0.00047
Br13 0.00047 -0.00036 -0.00007
Br14 0.00055 -0.00016 -0.00004
Br15 -0.00010 -0.00036 0.00020
Br16 -0.00004 -0.00001 -0.00034
Br17 0.00142 -0.00191 -0.00471
Br18 -0.00017 -0.00033 0.00019
Br19 0.00033 -0.00007 0.00007
Br20 0.00136 0.00021 -0.00028
Br21 -0.00030 -0.00023 -0.00036
Br22 0.00002 -0.00017 -0.00055
Br23 0.00018 0.00027 0.00017
Br24 0.00365 -0.00044 0.00099
Br25 -0.00011 0.00005 -0.00046
Br26 -0.00004 -0.00027 -0.00053
Br27 -0.00002 0.00016 -0.00013
Br28 -0.00018 0.00043 -0.00008
Br29 0.00000 0.00052 0.00000
Br30 0.00027 -0.00016 -0.00031
Br31 -0.00019 0.00031 0.00017
Br32 -0.00006 0.00013 -0.00015
Br33 0.00018 0.00012 -0.00032
Br34 -0.00006 -0.00034 -0.00090
Br35 0.00219 0.00347 0.00123
Br36 0.00267 0.00136 -0.00406
Br37 0.00031 0.00032 0.00004
Br38 0.00013 -0.00012 -0.00075
Br39 0.00098 0.00104 0.00041
Br40 -0.00111 -0.00068 -0.00039
Br41 0.00024 0.00008 -0.00045
Br42 0.00031 0.00004 -0.00034
Y1 -0.00041 -0.00019 -0.00013
Y2 0.00014 -0.00048 -0.00033
Y3 -0.00158 -0.00143 -0.00080
Y4 -0.00054 0.00016 -0.00013
Y5 0.00069 0.00053 0.00032
Y6 -0.00142 -0.00338 0.00032
Y7 0.00006 -0.00095 0.00079
Y8 -0.00074 -0.00073 -0.00014
Y9 0.00828 0.01098 -0.00650
Y10 -0.00139 0.00152 0.00166
Y11 0.00085 0.00054 0.00225
Y12 -0.00008 0.00015 0.00097
Ag1 0.01654 -0.00560 -0.00870
Ag2 -0.00013 0.00010 0.00004
Au1 0.00031 -0.00017 0.00123
Au2 -0.00184 -0.00024 -0.00107

Br4 moved by -0.01500 -0.00003 -0.00001; energy -208261.544812
K1 -0.00051 0.00011 0.00023
K2 -0.00036 -0.00048 0.00013
Br1 -0.00613 -0.00050 -0.00257
Br2 0.00168 0.00617 -0.00115
Br3 -0.00002 -0.00072 0.00024
Br4 0.03986 -0.00010 -0.01645
Br5 0.00001 0.00012 0.00005
Br6 -0.00025 0.00013 -0.00005
Br7 0.00039 0.00030 -0.00038
Br8 0.00019 -0.00050 -0.00040
Br9 0.00006 -0.00002 0.00015
Br10 -0.00039 0.00000 0.00016
Br11 0.00032 0.00043 0.00001
Br12 0.00046 -0.00022 0.00000
Br13 -0.00054 0.00009 0.00022
Br14 -0.00035 -0.00041 0.00029
Br15 -0.00015 0.00009 0.00023
Br16 0.00018 -0.00018 -0.00029
Br17 -0.00121 0.00161 0.00380
Br18 -0.00003 -0.00036 0.00014
Br19 -0.00041 -0.00044 -0.00024
Br20 -0.00193 -0.00039 0.00071
Br21 0.00034 0.00042 0.00054
Br22 0.00009 -0.00006 -0.00028
Br23 -0.00045 -0.00026 -0.00041
Br24 -0.00419 0.00098 -0.00092
Br25 0.00042 0.00041 0.00025
Br26 0.00023 -0.00029 -0.00013
Br27 -0.00011 0.00041 -0.00011
Br28 -0.00041 0.00046 0.00001
Br29 -0.00006 0.00043 -0.00003
Br30 0.00053 -0.00018 -0.00050
Br31 -0.00021 0.00019 0.00028
Br32 0.00023 0.00002 -0.00019
Br33 -0.00049 -0.00018 -0.00035
Br34 -0.00041 0.00004 -0.00018
Br35 -0.00171 -0.00382 -0.00050
Br36 -0.00225 -0.00163 0.00453
Br37 -0.00043 0.00023 -0.00041
Br38 -0.00028 0.00019 -0.00011
Br39 -0.00153 -0.00272 0.00041
Br40 0.00130 0.00048 0.00056
Br41 -0.00014 -0.00025 0.00035
Br42 -0.00024 0.00010 0.00037
Y1 -0.00090 0.00056 0.00023
Y2 0.00043 -0.00029 -0.00039
Y3 0.00033 0.00261 -0.00001
Y4 0.00102 0.00034 0.00015
Y5 -0.00058 0.00008 -0.00040
Y6 0.00298 0.00101 -0.00092
Y7 -0.00026 -0.00105 0.00053
Y8 0.00194 -0.00116 0.00094
Y9 -0.00845 -0.01063 0.00512
Y10 0.00206 -0.00048 0.00015
Y11 -0.00142 -0.00018 -0.00257
Y12 0.00105 0.00021 -0.00028
Ag1 -0.01771 0.00875 0.00877
Ag2 -0.00020 0.00025 -0.00012
Au1 0.00022 0.00002 0.00136
Au2 -0.00161 0.00026 -0.00058

Br4 moved by 0.00373 0.01453 0.00000; energy -208261.544406
K1 0.00059 0.00022 -0.00125
K2 -0.00031 -0.00056 0.00027
Br1 0.00221 0.00131 0.00106
Br2 -0.00547 0.00629 0.00247
Br3 0.00061 0.00007 0.00079
Br4 -0.00997 -0.09552 0.02713
Br5 0.00006 0.00024 -0.00022
Br6 -0.00041 0.00040 -0.00004
Br7 0.00044 0.00068 -0.00068
Br8 0.00043 0.00050 0.00088
Br9 0.00010 0.00008 -0.00003
Br10 -0.00026 0.00015 0.00026
Br11 0.00017 0.00150 -0.00154
Br12 0.00015 0.00062 0.00090
Br13 -0.00015 0.00308 0.00015
Br14 0.00049 0.00052 -0.00005
Br15 -0.00030 -0.00045 0.00055
Br16 0.00010 0.00011 -0.00044
Br17 0.00044 -0.00121 -0.00132
Br18 0.00002 0.00000 0.00015
Br19 0.00022 0.00043 -0.00007
Br20 0.00049 0.00008 -0.00014
Br21 -0.00007 -0.00058 0.00097
Br22 -0.00001 -0.00015 -0.00065
Br23 0.00020 0.00036 0.00010
Br24 -0.00050 0.00026 -0.00017
Br25 -0.00011 -0.00031 -0.00047
Br26 0.00015 -0.00033 -0.00055
Br27 -0.00002 0.00002 -0.00022
Br28 -0.00032 0.00054 -0.00019
Br29 0.00002 0.00065 -0.00007
Br30 0.00040 -0.00025 -0.00029
Br31 -0.00016 0.00046 0.00003
Br32 -0.00002 0.00031 -0.00017
Br33 -0.00025 -0.00024 -0.00056
Br34 -0.00011 -0.00033 -0.00077
Br35 0.00402 0.00413 0.00251
Br36 0.00279 -0.00111 -0.00299
Br37 0.00001 -0.00013 -0.00004
Br38 0.00002 -0.00013 -0.00072
Br39 0.00378 0.00643 0.00054
Br40 -0.00063 -0.00100 -0.00405
Br41 0.00037 -0.00008 -0.00042
Br42 0.00037 -0.00012 -0.00036
Y1 -0.00115 -0.00181 -0.00017
Y2 0.00050 -0.00073 0.00017
Y3 -0.00367 -0.00390 -0.00235
Y4 0.00100 -0.00137 -0.00052
Y5 -0.00013 0.00044 -0.00038
Y6 -0.00038 -0.00266 -0.00099
Y7 0.00047 -0.00069 0.00200
Y8 0.00029 0.00010 0.00148
Y9 0.01741 0.07229 -0.02794
Y10 -0.00034 0.00174 0.00122
Y11 -0.00051 0.00264 0.00216
Y12 0.00003 0.00026 0.00106
Ag1 -0.01112 0.00701 0.00387
Ag2 -0.00024 -0.00002 0.00018
Au1 0.00033 -0.00025 0.00122
Au2 -0.00205 0.00001 -0.00129

Br4 moved by -0.00373 -0.01453 0.00000; energy -208261.544427
K1 0.00007 0.00018 0.00138
K2 -0.00032 -0.00033 0.00017
Br1 -0.00133 0.00126 -0.00097
Br2 0.00402 -0.00767 -0.00139
Br3 -0.00026 -0.00078 0.00006
Br4 0.00966 0.09118 -0.02529
Br5 0.00010 0.00013 0.00015
Br6 0.00016 -0.00012 0.00011
Br7 0.00031 0.00000 -0.00010
Br8 0.00011 -0.00082 -0.00077
Br9 0.00012 -0.00008 0.00025
Br10 -0.00024 -0.00014 0.00008
Br11 0.00046 -0.00066 0.00164
Br12 0.00021 -0.00060 -0.00042
Br13 0.00012 -0.00344 -0.00001
Br14 -0.00028 -0.00109 0.00030
Br15 0.00005 0.00017 -0.00012
Br16 0.00003 -0.00029 -0.00019
Br17 -0.00019 0.00086 0.00029
Br18 -0.00022 -0.00068 0.00018
Br19 -0.00029 -0.00092 -0.00009
Br20 -0.00105 -0.00024 0.00056
Br21 0.00011 0.00077 -0.00080
Br22 0.00012 -0.00009 -0.00018
Br23 -0.00046 -0.00034 -0.00034
Br24 -0.00020 0.00031 0.00019
Br25 0.00042 0.00077 0.00025
Br26 0.00004 -0.00023 -0.00012
Br27 -0.00011 0.00056 -0.00001
Br28 -0.00027 0.00036 0.00012
Br29 -0.00009 0.00029 0.00004
Br30 0.00041 -0.00009 -0.00052
Br31 -0.00025 0.00005 0.00042
Br32 0.00019 -0.00016 -0.00017
Br33 -0.00005 0.00018 -0.00012
Br34 -0.00037 0.00003 -0.00032
Br35 -0.00350 -0.00448 -0.00175
Br36 -0.00240 0.00077 0.00353
Br37 -0.00013 0.00067 -0.00031
Br38 -0.00017 0.00019 -0.00015
Br39 -0.00426 -0.00795 0.00029
Br40 0.00080 0.00078 0.00418
Br41 -0.00026 -0.00009 0.00032
Br42 -0.00029 0.00026 0.00039
Y1 -0.00015 0.00218 0.00027
Y2 0.00007 -0.00003 -0.00087
Y3 0.00240 0.00508 0.00148
Y4 -0.00055 0.00185 0.00054
Y5 0.00024 0.00016 0.00031
Y6 0.00197 0.00021 0.00038
Y7 -0.00068 -0.00132 -0.00068
Y8 0.00091 -0.00198 -0.00066
Y9 -0.01631 -0.06763 0.02449
Y10 0.00097 -0.00067 0.00061
Y11 -0.00008 -0.00227 -0.00248
Y12 0.00093 0.00010 -0.00036
Ag1 0.01107 -0.00467 -0.00451
Ag2 -0.00008 0.00037 -0.00025
Au1 0.00020 0.00010 0.00137
Au2 -0.00140 0.00000 -0.00036

Br4 moved by 0.00168 0.00173 0.01480; energy -208261.544990
K1 0.00019 -0.00090 -0.00040
K2 -0.00033 -0.00049 -0.00001
Br1 0.00031 0.00136 -0.00041
Br2 0.00004 0.00187 -0.00208
Br3 0.00048 -0.00032 0.00024
Br4 0.01182 0.01147 -0.01925
Br5 0.00009 0.00012 0.00018
Br6 -0.00006 0.00007 -0.00013
Br7 0.00037 0.00020 -0.00009
Br8 0.00025 -0.00018 -0.00014
Br9 0.00010 -0.00004 0.00028
Br10 -0.00033 -0.00001 0.00006
Br11 0.00047 -0.00061 0.00164
Br12 0.00022 -0.00001 0.00004
Br13 -0.00004 0.00035 -0.00008
Br14 0.00017 -0.00020 -0.00004
Br15 -0.00014 0.00017 0.00023
Br16 0.00003 -0.00010 -0.00013
Br17 -0.00160 0.00161 0.00407
Br18 -0.00010 -0.00037 0.00034
Br19 -0.00016 -0.00031 -0.00036
Br20 -0.00079 -0.00033 0.00019
Br21 0.00026 0.00068 0.00179
Br22 0.00006 0.00005 0.00015
Br23 -0.00020 0.00000 -0.00044
Br24 0.00086 -0.00005 -0.00006
Br25 0.00040 0.00044 0.00038
Br26 0.00015 -0.00019 0.00020
Br27 -0.00012 0.00011 -0.00009
Br28 -0.00036 0.00035 0.00009
Br29 0.00000 0.00043 0.00001
Br30 0.00044 -0.00009 -0.00042
Br31 -0.00018 0.00011 0.00045
Br32 0.00017 0.00011 -0.00010
Br33 -0.00034 -0.00014 -0.00015
Br34 -0.00039 0.00009 0.00004
Br35 0.00138 0.00219 -0.00081
Br36 -0.00203 -0.00121 0.00215
Br37 -0.00026 0.00028 -0.00028
Br38 -0.00026 0.00026 0.00014
Br39 -0.00160 -0.00306 0.00049
Br40 -0.00037 -0.00195 0.00318
Br41 -0.00040 -0.00028 0.00044
Br42 -0.00041 0.00006 0.00041
Y1 -0.00041 0.00070 -0.00020
Y2 0.00019 -0.00012 -0.00053
Y3 -0.00031 -0.00001 0.00127
Y4 0.00029 0.00018 0.00065
Y5 -0.00060 -0.00027 -0.00129
Y6 0.00077 -0.00084 0.00103
Y7 -0.00034 -0.00092 -0.00057
Y8 0.00081 -0.00090 0.00020
Y9 -0.00341 -0.01139 0.00990
Y10 0.00193 -0.00077 -0.00019
Y11 0.00087 -0.00037 -0.00271
Y12 0.00099 0.00016 -0.00077
Ag1 -0.00671 0.00302 0.00144
Ag2 -0.00010 0.00027 -0.00034
Au1 0.00018 -0.00007 0.00127
Au2 -0.00193 -0.00019 -0.00086

Br4 moved by -0.00168 -0.00173 -0.01480; energy -208261.544992
K1 0.00047 0.00127 0.00053
K2 -0.00029 -0.00041 0.00045
Br1 0.00053 0.00119 0.00049
Br2 -0.00139 -0.00334 0.00310
Br3 -0.00010 -0.00038 0.00062
Br4 -0.01096 -0.01152 0.01896
Br5 0.00007 0.00026 -0.00025
Br6 -0.00019 0.00021 0.00021
Br7 0.00037 0.00048 -0.00069
Br8 0.00029 -0.00015 0.00023
Br9 0.00012 0.00005 -0.00006
Br10 -0.00018 0.00003 0.00028
Br11 0.00015 0.00142 -0.00151
Br12 0.00014 0.00003 0.00043
Br13 -0.00003 -0.00062 0.00023
Br14 0.00003 -0.00036 0.00029
Br15 -0.00010 -0.00044 0.00020
Br16 0.00010 -0.00008 -0.00050
Br17 0.00179 -0.00191 -0.00496
Br18 -0.00010 -0.00031 -0.00001
Br19 0.00009 -0.00020 0.00019
Br20 0.00024 0.00017 0.00023
Br21 -0.00021 -0.00051 -0.00167
Br22 0.00004 -0.00028 -0.00098
Br23 -0.00007 0.00002 0.00021
Br24 -0.00153 0.00061 0.00007
Br25 -0.00008 0.00002 -0.00060
Br26 0.00004 -0.00037 -0.00086
Br27 -0.00001 0.00046 -0.00014
Br28 -0.00023 0.00054 -0.00017
Br29 -0.00006 0.00052 -0.00004
Br30 0.00036 -0.00026 -0.00039
Br31 -0.00023 0.00040 -0.00001
Br32 0.00000 0.00004 -0.00024
Br33 0.00003 0.00007 -0.00053
Br34 -0.00008 -0.00039 -0.00111
Br35 -0.00090 -0.00257 0.00152
Br36 0.00242 0.00091 -0.00160
Br37 0.00013 0.00026 -0.00007
Br38 0.00011 -0.00019 -0.00100
Br39 0.00105 0.00139 0.00031
Br40 0.00057 0.00182 -0.00308
Br41 0.00050 0.00012 -0.00053
Br42 0.00048 0.00008 -0.00037
Y1 -0.00090 -0.00033 0.00031
Y2 0.00037 -0.00065 -0.00019
Y3 -0.00094 0.00119 -0.00208
Y4 0.00018 0.00030 -0.00063
Y5 0.00072 0.00087 0.00122
Y6 0.00079 -0.00157 -0.00163
Y7 0.00013 -0.00107 0.00188
Y8 0.00039 -0.00097 0.00062
Y9 0.00340 0.01173 -0.01110
Y10 -0.00126 0.00181 0.00199
Y11 -0.00147 0.00073 0.00238
Y12 -0.00003 0.00020 0.00145
Ag1 0.00663 -0.00058 -0.00219
Ag2 -0.00023 0.00008 0.00027
Au1 0.00035 -0.00007 0.00131
Au2 -0.00152 0.00021 -0.00079

Br5 moved by 0.01500 0.00003 0.00001; energy -208261.544844
K1 0.00038 0.00022 -0.00008
K2 0.00025 -0.00023 0.00058
Br1 0.00044 0.00123 0.00020
Br2 -0.00060 -0.00087 0.00060
Br3 0.00018 -0.00021 0.00051
Br4 0.00047 -0.00013 -0.00008
Br5 -0.03574 -0.01704 -0.02243
Br6 0.00063 0.00261 0.00201
Br7 0.00061 0.00040 -0.00054
Br8 0.00042 -0.00020 0.00031
Br9 -0.00257 -0.00349 0.00180
Br10 -0.00156 -0.00075 0.00037
Br11 0.00039 0.00046 0.00008
Br12 0.00019 0.00001 0.00036
Br13 -0.00033 -0.00008 0.00029
Br14 -0.00023 -0.00027 0.00035
Br15 -0.00038 -0.00034 0.00048
Br16 0.00017 -0.00009 -0.00081
Br17 -0.00017 0.00007 -0.00019
Br18 0.00003 -0.00058 0.00008
Br19 0.00005 -0.00006 0.00020
Br20 -0.00034 0.00005 0.00039
Br21 0.00041 0.00055 -0.00005
Br22 0.00019 -0.00010 -0.00048
Br23 -0.00012 0.00035 -0.00006
Br24 -0.00039 0.00039 0.00023
Br25 0.00060 0.00064 -0.00007
Br26 0.00025 -0.00020 -0.00045
Br27 -0.00005 0.00040 -0.00011
Br28 -0.00025 0.00042 0.00002
Br29 0.00125 0.00379 -0.00137
Br30 0.00102 -0.00151 -0.00072
Br31 0.00444 0.00283 -0.00350
Br32 0.00049 0.00038 -0.00008
Br33 -0.00008 0.00031 -0.00017
Br34 -0.00184 0.00006 -0.00033
Br35 0.00025 -0.00029 0.00044
Br36 0.00095 -0.00015 -0.00044
Br37 -0.00002 0.00051 0.00014
Br38 0.00151 0.00112 0.00525
Br39 -0.00030 -0.00089 0.00046
Br40 0.00196 -0.00054 0.00002
Br41 0.00486 0.00017 0.00016
Br42 0.00283 0.00301 0.00001
Y1 -0.00111 0.00054 0.00007
Y2 0.00791 0.00915 -0.00092
Y3 -0.00030 0.00065 -0.00095
Y4 0.00152 -0.00090 -0.00111
Y5 -0.00073 -0.00052 0.00029
Y6 0.00091 -0.00152 -0.00065
Y7 -0.00038 -0.00109 0.00070
Y8 0.00060 -0.00129 -0.00006
Y9 -0.00067 0.00055 -0.00081
Y10 0.00186 -0.00068 -0.00061
Y11 -0.00335 -0.00099 0.00201
Y12 0.01632 0.00397 0.01812
Ag1 0.00002 0.00126 -0.00054
Ag2 -0.00100 -0.00083 0.00067
Au1 -0.00008 -0.00004 0.00120
Au2 -0.00173 -0.00019 -0.00081

Br5 moved by -0.01500 -0.00003 -0.00001; energy -208261.544840
K1 0.00027 0.00016 0.00021
K2 -0.00087 -0.00066 -0.00015
Br1 0.00038 0.00130 -0.00013
Br2 -0.00077 -0.00055 0.00044
Br3 0.00020 -0.00049 0.00035
Br4 0.00033 -0.00005 -0.00009
Br5 0.03626 0.01743 0.02336
Br6 -0.00087 -0.00229 -0.00192
Br7 0.00013 0.00029 -0.00024
Br8 0.00012 -0.00012 -0.00022
Br9 0.00283 0.00348 -0.00154
Br10 0.00105 0.00074 -0.00004
Br11 0.00022 0.00039 -0.00001
Br12 0.00018 0.00002 0.00012
Br13 0.00026 -0.00018 -0.00014
Br14 0.00043 -0.00030 -0.00009
Br15 0.00014 0.00007 -0.00005
Br16 -0.00004 -0.00008 0.00017
Br17 0.00039 -0.00039 -0.00078
Br18 -0.00023 -0.00010 0.00024
Br19 -0.00013 -0.00045 -0.00037
Br20 -0.00021 -0.00021 0.00003
Br21 -0.00037 -0.00037 0.00022
Br22 -0.00008 -0.00013 -0.00036
Br23 -0.00015 -0.00033 -0.00018
Br24 -0.00030 0.00017 -0.00022
Br25 -0.00029 -0.00018 -0.00015
Br26 -0.00006 -0.00036 -0.00021
Br27 -0.00008 0.00017 -0.00012
Br28 -0.00034 0.00047 -0.00009
Br29 -0.00131 -0.00287 0.00135
Br30 -0.00022 0.00115 -0.00009
Br31 -0.00478 -0.00226 0.00388
Br32 -0.00033 -0.00023 -0.00026
Br33 -0.00023 -0.00038 -0.00051
Br34 0.00137 -0.00036 -0.00073
Br35 0.00022 -0.00010 0.00028
Br36 -0.00059 -0.00018 0.00100
Br37 -0.00010 0.00003 -0.00049
Br38 -0.00168 -0.00106 -0.00613
Br39 -0.00022 -0.00073 0.00036
Br40 -0.00171 0.00034 0.00014
Br41 -0.00486 -0.00033 -0.00029
Br42 -0.00279 -0.00291 0.00001
Y1 -0.00020 -0.00017 0.00005
Y2 -0.00739 -0.00969 0.00017
Y3 -0.00096 0.00052 0.00013
Y4 -0.00102 0.00139 0.00114
Y5 0.00084 0.00113 -0.00037
Y6 0.00067 -0.00087 0.00005
Y7 0.00017 -0.00091 0.00062
Y8 0.00060 -0.00058 0.00087
Y9 0.00065 -0.00011 -0.00061
Y10 -0.00122 0.00173 0.00241
Y11 0.00276 0.00137 -0.00235
Y12 -0.01568 -0.00383 -0.01834
Ag1 0.00002 0.00117 -0.00012
Ag2 0.00067 0.00117 -0.00074
Au1 0.00062 -0.00010 0.00139
Au2 -0.00172 0.00021 -0.00084

Br5 moved by 0.00373 0.01453 0.00000; energy -208261.544543
K1 0.00044 0.00029 -0.00008
K2 -0.00020 0.00026 0.00085
Br1 0.00041 0.00190 -0.00044
Br2 -0.00052 -0.00103 0.00055
Br3 0.00025 -0.00012 0.00032
Br4 0.00048 -0.00006 -0.00016
Br5 -0.02606 -0.07261 0.01041
Br6 0.00159 0.00278 0.00349
Br7 0.00044 0.00045 -0.00062
Br8 0.00041 -0.00025 0.00021
Br9 -0.00359 0.00013 -0.00681
Br10 -0.00253 0.00528 0.00312
Br11 0.00035 0.00050 0.00001
Br12 0.00015 -0.00004 0.00027
Br13 -0.00055 -0.00019 0.00061
Br14 -0.00026 -0.00062 0.00066
Br15 -0.00035 -0.00061 0.00058
Br16 0.00020 -0.00013 -0.00082
Br17 -0.00016 0.00013 -0.00005
Br18 -0.00002 -0.00068 0.00005
Br19 0.00033 0.00020 0.00048
Br20 -0.00025 0.00014 0.00027
Br21 0.00035 0.00081 -0.00016
Br22 -0.00020 0.00016 -0.00028
Br23 0.00025 0.00075 0.00018
Br24 -0.00034 0.00044 0.00015
Br25 0.00064 0.00061 0.00000
Br26 0.00013 0.00001 -0.00028
Br27 -0.00002 0.00051 -0.00018
Br28 -0.00027 0.00080 -0.00017
Br29 0.00229 0.00733 -0.00252
Br30 -0.00162 0.00428 -0.00005
Br31 0.00424 0.00042 -0.00300
Br32 0.00041 0.00076 -0.00003
Br33 0.00004 0.00045 -0.00018
Br34 -0.00113 0.00059 0.00264
Br35 0.00015 -0.00045 0.00035
Br36 0.00112 -0.00023 -0.00039
Br37 0.00014 0.00065 0.00024
Br38 0.00114 0.00125 0.00434
Br39 -0.00033 -0.00114 0.00045
Br40 0.00082 -0.00033 -0.00027
Br41 0.00269 -0.00084 -0.00040
Br42 0.00452 0.00346 0.00080
Y1 -0.00099 0.00065 0.00036
Y2 0.01632 0.04342 -0.01187
Y3 -0.00028 0.00111 -0.00098
Y4 0.00064 -0.00101 -0.00362
Y5 0.00046 -0.00169 -0.00018
Y6 0.00035 -0.00230 -0.00053
Y7 -0.00001 -0.00156 0.00085
Y8 0.00036 -0.00166 0.00022
Y9 -0.00077 0.00109 -0.00007
Y10 0.00079 -0.00069 -0.00147
Y11 -0.00369 -0.00021 0.00126
Y12 0.00420 0.00685 0.00104
Ag1 0.00013 0.00132 -0.00040
Ag2 -0.00088 -0.00050 0.00061
Au1 -0.00050 -0.00037 0.00084
Au2 -0.00173 -0.00043 -0.00016

Br5 moved by -0.00373 -0.01453 0.00000; energy -208261.544554
K1 0.00021 0.00009 0.00020
K2 -0.00042 -0.00115 -0.00041
Br1 0.00042 0.00064 0.00052
Br2 -0.00085 -0.00040 0.00049
Br3 0.00012 -0.00058 0.00054
Br4 0.00032 -0.00011 0.00000
Br5 0.02498 0.06976 -0.00932
Br6 -0.00180 -0.00245 -0.00336
Br7 0.00030 0.00023 -0.00016
Br8 0.00013 -0.00007 -0.00012
Br9 0.00377 -0.00015 0.00698
Br10 0.00197 -0.00516 -0.00274
Br11 0.00026 0.00035 0.00006
Br12 0.00022 0.00007 0.00021
Br13 0.00047 -0.00008 -0.00045
Br14 0.00046 0.00005 -0.00041
Br15 0.00010 0.00033 -0.00014
Br16 -0.00006 -0.00005 0.00018
Br17 0.00038 -0.00045 -0.00091
Br18 -0.00018 0.00000 0.00028
Br19 -0.00040 -0.00071 -0.00064
Br20 -0.00031 -0.00030 0.00015
Br21 -0.00030 -0.00061 0.00033
Br22 0.00030 -0.00040 -0.00056
Br23 -0.00052 -0.00073 -0.00041
Br24 -0.00034 0.00012 -0.00013
Br25 -0.00033 -0.00014 -0.00022
Br26 0.00006 -0.00057 -0.00039
Br27 -0.00011 0.00006 -0.00006
Br28 -0.00032 0.00010 0.00010
Br29 -0.00232 -0.00628 0.00246
Br30 0.00249 -0.00473 -0.00079
Br31 -0.00461 0.00006 0.00341
Br32 -0.00024 -0.00060 -0.00031
Br33 -0.00035 -0.00051 -0.00050
Br34 0.00065 -0.00087 -0.00369
Br35 0.00031 0.00005 0.00037
Br36 -0.00076 -0.00009 0.00095
Br37 -0.00026 -0.00011 -0.00059
Br38 -0.00128 -0.00119 -0.00515
Br39 -0.00019 -0.00048 0.00036
Br40 -0.00064 0.00014 0.00041
Br41 -0.00254 0.00070 0.00030
Br42 -0.00454 -0.00339 -0.00082
Y1 -0.00033 -0.00028 -0.00025
Y2 -0.01446 -0.04103 0.01020
Y3 -0.00099 0.00007 0.00016
Y4 -0.00015 0.00150 0.00361
Y5 -0.00035 0.00228 0.00011
Y6 0.00122 -0.00011 -0.00008
Y7 -0.00019 -0.00043 0.00048
Y8 0.00084 -0.00021 0.00059
Y9 0.00074 -0.00064 -0.00134
Y10 -0.00013 0.00172 0.00325
Y11 0.00311 0.00053 -0.00159
Y12 -0.00333 -0.00646 -0.00050
Ag1 -0.00008 0.00111 -0.00026
Ag2 0.00054 0.00086 -0.00067
Au1 0.00102 0.00023 0.00174
Au2 -0.00172 0.00045 -0.00149

Br5 moved by 0.00168 0.00173 0.01480; energy -208261.544615
K1 0.00047 0.00019 -0.00040
K2 0.00040 -0.00008 -0.00010
Br1 0.00047 0.00062 0.00093
Br2 -0.00075 -0.00079 0.00082
Br3 0.00023 -0.00027 0.00041
Br4 0.00033 -0.00025 0.00015
Br5 -0.02753 0.00639 -0.06447
Br6 0.00103 0.00301 0.00086
Br7 0.00057 0.00024 -0.00024
Br8 0.00036 -0.00004 0.00081
Br9 0.00052 -0.00740 0.00506
Br10 -0.00100 0.00285 0.00031
Br11 0.00038 0.00041 0.00023
Br12 0.00011 0.00014 0.00075
Br13 -0.00043 -0.00003 0.00041
Br14 -0.00065 0.00031 0.00103
Br15 -0.00041 -0.00045 0.00083
Br16 0.00004 -0.00016 -0.00032
Br17 -0.00032 0.00031 0.00030
Br18 -0.00010 -0.00060 0.00035
Br19 0.00022 -0.00003 0.00041
Br20 -0.00035 0.00007 0.00078
Br21 0.00016 0.00036 -0.00032
Br22 0.00031 -0.00031 -0.00071
Br23 0.00006 0.00051 0.00005
Br24 -0.00037 0.00046 0.00058
Br25 0.00035 0.00039 -0.00051
Br26 0.00018 -0.00031 -0.00066
Br27 -0.00009 0.00033 -0.00003
Br28 -0.00026 0.00022 0.00017
Br29 0.00028 0.00188 -0.00031
Br30 0.00040 0.00062 -0.00048
Br31 -0.00063 -0.00071 -0.00053
Br32 0.00024 0.00013 -0.00024
Br33 0.00007 0.00048 0.00004
Br34 -0.00131 0.00176 0.00380
Br35 0.00026 -0.00027 0.00067
Br36 -0.00020 -0.00033 -0.00012
Br37 0.00018 0.00067 0.00061
Br38 0.00140 0.00139 0.00643
Br39 -0.00024 -0.00084 0.00061
Br40 0.00137 -0.00046 -0.00013
Br41 0.00298 -0.00020 -0.00165
Br42 0.00239 0.00260 -0.00128
Y1 -0.00083 0.00040 -0.00087
Y2 -0.00255 -0.01401 0.01174
Y3 0.00027 0.00031 -0.00197
Y4 0.00059 -0.00156 -0.00196
Y5 -0.00062 0.00014 0.00110
Y6 0.00090 -0.00110 -0.00120
Y7 -0.00037 -0.00069 0.00053
Y8 0.00056 -0.00132 -0.00080
Y9 -0.00015 0.00032 -0.00165
Y10 0.00122 -0.00134 -0.00243
Y11 -0.00232 -0.00004 0.00285
Y12 0.02426 0.00459 0.03985
Ag1 -0.00006 0.00122 -0.00098
Ag2 -0.00045 0.00028 0.00029
Au1 0.00028 -0.00013 0.00135
Au2 -0.00182 0.00013 -0.00076

Br5 moved by -0.00168 -0.00173 -0.01480; energy -208261.544603
K1 0.00018 0.00019 0.00053
K2 -0.00103 -0.00082 0.00053
Br1 0.00036 0.00189 -0.00084
Br2 -0.00061 -0.00063 0.00022
Br3 0.00015 -0.00044 0.00045
Br4 0.00046 0.00008 -0.00031
Br5 0.02967 -0.00547 0.06660
Br6 -0.00126 -0.00267 -0.00080
Br7 0.00017 0.00045 -0.00053
Br8 0.00018 -0.00028 -0.00072
Br9 -0.00032 0.00755 -0.00492
Br10 0.00050 -0.00286 -0.00002
Br11 0.00024 0.00044 -0.00015
Br12 0.00025 -0.00011 -0.00027
Br13 0.00037 -0.00024 -0.00026
Br14 0.00084 -0.00085 -0.00075
Br15 0.00016 0.00017 -0.00040
Br16 0.00010 -0.00002 -0.00030
Br17 0.00055 -0.00063 -0.00126
Br18 -0.00010 -0.00007 -0.00002
Br19 -0.00029 -0.00048 -0.00058
Br20 -0.00020 -0.00024 -0.00036
Br21 -0.00013 -0.00017 0.00049
Br22 -0.00021 0.00008 -0.00012
Br23 -0.00033 -0.00049 -0.00029
Br24 -0.00031 0.00010 -0.00056
Br25 -0.00003 0.00007 0.00029
Br26 0.00001 -0.00025 0.00000
Br27 -0.00005 0.00024 -0.00020
Br28 -0.00033 0.00067 -0.00024
Br29 -0.00037 -0.00100 0.00031
Br30 0.00040 -0.00095 -0.00033
Br31 0.00018 0.00120 0.00102
Br32 -0.00008 0.00002 -0.00010
Br33 -0.00038 -0.00055 -0.00072
Br34 0.00086 -0.00210 -0.00497
Br35 0.00021 -0.00012 0.00006
Br36 0.00056 0.00001 0.00067
Br37 -0.00031 -0.00014 -0.00096
Br38 -0.00156 -0.00133 -0.00740
Br39 -0.00029 -0.00078 0.00020
Br40 -0.00118 0.00026 0.00027
Br41 -0.00289 0.00005 0.00158
Br42 -0.00233 -0.00248 0.00133
Y1 -0.00047 -0.00004 0.00097
Y2 0.00308 0.01316 -0.01226
Y3 -0.00152 0.00086 0.00114
Y4 -0.00010 0.00203 0.00200
Y5 0.00074 0.00047 -0.00118
Y6 0.00068 -0.00128 0.00060
Y7 0.00017 -0.00131 0.00078
Y8 0.00064 -0.00054 0.00161
Y9 0.00013 0.00013 0.00024
Y10 -0.00058 0.00240 0.00426
Y11 0.00174 0.00041 -0.00317
Y12 -0.02519 -0.00474 -0.04142
Ag1 0.00010 0.00121 0.00032
Ag2 0.00014 0.00009 -0.00038
Au1 0.00026 -0.00002 0.00125
Au2 -0.00163 -0.00011 -0.00089

Br6 moved by 0.01500 0.00003 0.00001; energy -208261.544541
K1 0.00021 0.00011 -0.00005
K2 -0.00002 -0.00045 0.00028
Br1 0.00019 0.00119 0.00008
Br2 -0.00024 -0.00192 0.00177
Br3 0.00062 0.00092 0.00129
Br4 0.00052 -0.00041 0.00001
Br5 0.00084 0.00176 0.00087
Br6 -0.07578 0.01850 -0.01840
Br7 0.00050 0.00029 -0.00050
Br8 0.00047 -0.00024 -0.00032
Br9 0.00179 0.00077 0.00156
Br10 0.00783 -0.00219 0.00388
Br11 0.00029 0.00038 -0.00011
Br12 0.00053 0.00000 -0.00013
Br13 0.00467 -0.00040 -0.00186
Br14 0.00323 0.00114 -0.00239
Br15 -0.00018 -0.00007 0.00024
Br16 0.00015 -0.00019 -0.00056
Br17 0.00001 -0.00013 -0.00033
Br18 0.00000 -0.00029 0.00000
Br19 -0.00179 -0.00060 -0.00097
Br20 -0.00040 -0.00013 0.00017
Br21 0.00022 -0.00014 0.00025
Br22 0.00031 -0.00017 -0.00054
Br23 -0.00130 -0.00207 -0.00022
Br24 -0.00046 0.00027 -0.00006
Br25 0.00027 0.00025 -0.00015
Br26 0.00048 -0.00023 -0.00076
Br27 0.00000 0.00028 -0.00017
Br28 -0.00023 0.00038 -0.00007
Br29 -0.00201 0.00014 -0.00093
Br30 0.00043 0.00005 -0.00031
Br31 -0.00174 0.00017 -0.00130
Br32 0.00104 0.00055 -0.00057
Br33 -0.00019 0.00000 -0.00042
Br34 -0.00037 -0.00002 -0.00045
Br35 0.00076 0.00020 0.00046
Br36 0.00055 -0.00025 0.00032
Br37 -0.00011 0.00031 -0.00021
Br38 -0.00005 0.00019 -0.00024
Br39 0.00170 -0.00065 0.00147
Br40 0.00157 -0.00159 -0.00016
Br41 0.00038 0.00008 -0.00020
Br42 0.00037 0.00020 -0.00012
Y1 -0.00104 0.00034 0.00061
Y2 0.02695 0.00226 0.02953
Y3 -0.00327 -0.00087 0.00025
Y4 0.03480 -0.01565 -0.01371
Y5 -0.00121 -0.00051 0.00000
Y6 0.00221 -0.00117 -0.00040
Y7 -0.00045 -0.00077 0.00100
Y8 0.00068 -0.00091 0.00061
Y9 -0.00144 0.00078 -0.00146
Y10 0.00058 0.00030 0.00087
Y11 -0.00149 0.00065 0.00031
Y12 -0.00022 -0.00091 -0.00002
Ag1 0.00019 0.00158 -0.00043
Ag2 -0.00037 0.00040 0.00052
Au1 0.00075 -0.00134 0.00296
Au2 -0.00167 -0.00017 -0.00080

Br6 moved by -0.01500 -0.00003 -0.00001; energy -208261.544536
K1 0.00045 0.00027 0.00018
K2 -0.00061 -0.00044 0.00016
Br1 0.00063 0.00134 -0.00001
Br2 -0.00114 0.00049 -0.00073
Br3 -0.00022 -0.00158 -0.00041
Br4 0.00028 0.00024 -0.00017
Br5 -0.00066 -0.00137 -0.00093
Br6 0.07731 -0.01913 0.01833
Br7 0.00024 0.00039 -0.00028
Br8 0.00007 -0.00008 0.00042
Br9 -0.00154 -0.00075 -0.00130
Br10 -0.00854 0.00227 -0.00364
Br11 0.00033 0.00047 0.00018
Br12 -0.00017 0.00002 0.00061
Br13 -0.00477 0.00012 0.00201
Br14 -0.00305 -0.00172 0.00267
Br15 -0.00006 -0.00021 0.00019
Br16 -0.00002 0.00001 -0.00007
Br17 0.00020 -0.00019 -0.00063
Br18 -0.00020 -0.00039 0.00033
Br19 0.00172 0.00009 0.00079
Br20 -0.00015 -0.00003 0.00025
Br21 -0.00018 0.00034 -0.00008
Br22 -0.00020 -0.00007 -0.00030
Br23 0.00104 0.00206 -0.00004
Br24 -0.00023 0.00029 0.00008
Br25 0.00005 0.00021 -0.00007
Br26 -0.00029 -0.00034 0.00008
Br27 -0.00013 0.00030 -0.00006
Br28 -0.00036 0.00051 0.00000
Br29 0.00193 0.00078 0.00092
Br30 0.00038 -0.00039 -0.00050
Br31 0.00131 0.00034 0.00174
Br32 -0.00085 -0.00039 0.00022
Br33 -0.00011 -0.00007 -0.00025
Br34 -0.00010 -0.00028 -0.00063
Br35 -0.00029 -0.00060 0.00026
Br36 -0.00018 -0.00007 0.00022
Br37 -0.00001 0.00024 -0.00014
Br38 -0.00010 -0.00011 -0.00061
Br39 -0.00214 -0.00099 -0.00062
Br40 -0.00136 0.00137 0.00030
Br41 -0.00026 -0.00024 0.00011
Br42 -0.00029 -0.00006 0.00015
Y1 -0.00027 0.00002 -0.00051
Y2 -0.02656 -0.00317 -0.03132
Y3 0.00199 0.00206 -0.00110
Y4 -0.03578 0.01723 0.01490
Y5 0.00131 0.00110 -0.00007
Y6 -0.00062 -0.00124 -0.00020
Y7 0.00025 -0.00123 0.00032
Y8 0.00052 -0.00096 0.00020
Y9 0.00141 -0.00032 0.00004
Y10 0.00008 0.00074 0.00093
Y11 0.00088 -0.00029 -0.00063
Y12 0.00117 0.00125 0.00069
Ag1 -0.00015 0.00085 -0.00023
Ag2 0.00004 -0.00004 -0.00059
Au1 -0.00022 0.00116 -0.00033
Au2 -0.00177 0.00019 -0.00085

Br6 moved by 0.00373 0.01453 0.00000; energy -208261.544953
K1 0.00032 0.00020 -0.00002
K2 -0.00025 -0.00039 -0.00017
Br1 0.00062 0.00168 -0.00001
Br2 -0.00119 0.00024 -0.00104
Br3 0.00115 0.00074 0.00106
Br4 0.00044 0.00009 -0.00016
Br5 0.00260 0.00256 0.00244
Br6 -0.00096 -0.02184 -0.01804
Br7 0.00041 0.00021 -0.00025
Br8 0.00028 -0.00022 0.00013
Br9 0.00181 0.00100 0.00183
Br10 -0.00001 -0.00227 -0.00096
Br11 0.00030 0.00035 0.00015
Br12 0.00026 -0.00006 0.00032
Br13 -0.00208 0.00024 0.00091
Br14 0.00197 -0.00108 -0.00122
Br15 -0.00014 -0.00017 0.00038
Br16 0.00007 -0.00020 -0.00016
Br17 0.00006 -0.00005 -0.00037
Br18 -0.00018 -0.00044 0.00038
Br19 -0.00015 0.00068 0.00187
Br20 -0.00020 0.00008 0.00053
Br21 0.00009 0.00032 -0.00001
Br22 0.00013 -0.00012 -0.00042
Br23 -0.00129 0.00464 0.00138
Br24 -0.00036 0.00051 0.00045
Br25 0.00026 0.00044 -0.00015
Br26 0.00026 -0.00020 -0.00053
Br27 -0.00012 0.00031 -0.00004
Br28 -0.00034 0.00037 0.00008
Br29 -0.00180 0.00042 -0.00248
Br30 0.00038 -0.00009 -0.00046
Br31 -0.00134 0.00027 0.00203
Br32 0.00060 0.00019 -0.00036
Br33 -0.00008 0.00011 -0.00024
Br34 -0.00032 0.00009 -0.00016
Br35 0.00025 -0.00024 0.00033
Br36 0.00002 -0.00006 0.00006
Br37 0.00000 0.00040 -0.00005
Br38 0.00005 0.00032 0.00017
Br39 -0.00018 -0.00086 0.00040
Br40 -0.00105 0.00150 0.00009
Br41 0.00037 0.00007 -0.00017
Br42 0.00033 0.00054 -0.00008
Y1 -0.00063 0.00038 -0.00041
Y2 0.00666 0.00383 0.01046
Y3 -0.00101 0.00174 -0.00044
Y4 -0.00423 0.00732 0.00495
Y5 -0.00044 -0.00029 0.00017
Y6 -0.00048 -0.00249 -0.00149
Y7 -0.00016 -0.00077 0.00051
Y8 0.00058 -0.00119 -0.00014
Y9 -0.00004 0.00036 -0.00028
Y10 0.00040 0.00015 0.00032
Y11 -0.00018 -0.00046 0.00011
Y12 -0.00086 -0.00110 -0.00115
Ag1 -0.00002 0.00113 -0.00039
Ag2 -0.00001 0.00093 -0.00005
Au1 0.00131 0.00027 0.00110
Au2 -0.00190 -0.00010 -0.00070

Br6 moved by -0.00373 -0.01453 0.00000; energy -208261.544950
K1 0.00033 0.00019 0.00015
K2 -0.00038 -0.00051 0.00061
Br1 0.00020 0.00086 0.00008
Br2 -0.00017 -0.00168 0.00211
Br3 -0.00073 -0.00141 -0.00017
Br4 0.00036 -0.00026 -0.00001
Br5 -0.00250 -0.00223 -0.00257
Br6 0.00053 0.02206 0.01806
Br7 0.00034 0.00047 -0.00052
Br8 0.00026 -0.00010 -0.00004
Br9 -0.00157 -0.00099 -0.00158
Br10 -0.00045 0.00228 0.00131
Br11 0.00031 0.00050 -0.00008
Br12 0.00010 0.00009 0.00016
Br13 0.00205 -0.00051 -0.00078
Br14 -0.00179 0.00052 0.00149
Br15 -0.00011 -0.00010 0.00005
Br16 0.00007 0.00002 -0.00047
Br17 0.00016 -0.00027 -0.00059
Br18 -0.00002 -0.00024 -0.00005
Br19 0.00006 -0.00119 -0.00203
Br20 -0.00035 -0.00024 -0.00011
Br21 -0.00005 -0.00013 0.00017
Br22 -0.00002 -0.00012 -0.00041
Br23 0.00097 -0.00451 -0.00159
Br24 -0.00032 0.00005 -0.00043
Br25 0.00005 0.00002 -0.00006
Br26 -0.00006 -0.00036 -0.00014
Br27 -0.00001 0.00026 -0.00019
Br28 -0.00025 0.00052 -0.00015
Br29 0.00171 0.00053 0.00241
Br30 0.00043 -0.00025 -0.00035
Br31 0.00093 0.00024 -0.00159
Br32 -0.00042 -0.00004 0.00002
Br33 -0.00023 -0.00018 -0.00044
Br34 -0.00016 -0.00039 -0.00092
Br35 0.00021 -0.00015 0.00039
Br36 0.00034 -0.00026 0.00048
Br37 -0.00013 0.00014 -0.00030
Br38 -0.00020 -0.00025 -0.00104
Br39 -0.00034 -0.00076 0.00042
Br40 0.00128 -0.00175 0.00004
Br41 -0.00026 -0.00023 0.00008
Br42 -0.00026 -0.00040 0.00011
Y1 -0.00068 -0.00002 0.00052
Y2 -0.00600 -0.00446 -0.01115
Y3 -0.00027 -0.00058 -0.00038
Y4 0.00476 -0.00697 -0.00494
Y5 0.00055 0.00089 -0.00025
Y6 0.00205 0.00010 0.00088
Y7 -0.00005 -0.00123 0.00081
Y8 0.00062 -0.00068 0.00096
Y9 0.00002 0.00008 -0.00113
Y10 0.00026 0.00089 0.00148
Y11 -0.00041 0.00082 -0.00044
Y12 0.00183 0.00145 0.00186
Ag1 0.00006 0.00130 -0.00026
Ag2 -0.00032 -0.00057 -0.00002
Au1 -0.00076 -0.00041 0.00147
Au2 -0.00155 0.00013 -0.00095

Br6 moved by 0.00168 0.00173 0.01480; energy -208261.544485
K1 0.00028 0.00018 -0.00056
K2 -0.00018 -0.00062 -0.00104
Br1 0.00065 0.00173 -0.00023
Br2 0.00071 -0.00342 0.00312
Br3 0.00101 0.00073 0.00028
Br4 0.00050 -0.00019 -0.00026
Br5 0.00237 0.00358 0.00061
Br6 -0.02334 -0.01458 -0.07999
Br7 0.00052 0.00015 0.00035
Br8 0.00007 0.00014 0.00113
Br9 0.00519 0.00240 0.00552
Br10 0.00365 -0.00254 -0.00420
Br11 0.00042 0.00043 0.00066
Br12 -0.00012 0.00022 0.00128
Br13 -0.00506 0.00043 0.00237
Br14 -0.00359 -0.00168 0.00208
Br15 -0.00020 -0.00030 0.00082
Br16 -0.00018 0.00001 0.00058
Br17 -0.00007 -0.00001 0.00017
Br18 -0.00032 -0.00043 0.00094
Br19 -0.00001 0.00374 0.00479
Br20 -0.00017 0.00033 0.00092
Br21 -0.00010 0.00011 -0.00036
Br22 0.00027 -0.00020 -0.00009
Br23 -0.00003 0.00337 -0.00061
Br24 -0.00038 0.00081 0.00082
Br25 0.00010 0.00025 -0.00041
Br26 -0.00018 -0.00037 0.00008
Br27 -0.00033 0.00013 0.00028
Br28 -0.00058 0.00019 0.00047
Br29 0.00024 -0.00328 0.00313
Br30 0.00036 -0.00052 -0.00084
Br31 -0.00284 0.00167 0.00465
Br32 -0.00047 -0.00042 -0.00030
Br33 -0.00001 -0.00001 0.00032
Br34 -0.00026 0.00034 0.00025
Br35 -0.00013 -0.00063 0.00047
Br36 0.00013 -0.00030 -0.00057
Br37 0.00007 0.00030 0.00037
Br38 0.00006 0.00057 0.00058
Br39 -0.00015 -0.00113 0.00028
Br40 -0.00023 0.00015 -0.00076
Br41 0.00060 0.00034 -0.00042
Br42 0.00064 0.00061 -0.00034
Y1 -0.00019 -0.00028 -0.00253
Y2 0.02598 0.00627 0.04813
Y3 0.00168 0.00152 -0.00220
Y4 -0.00311 0.00536 0.01057
Y5 0.00056 0.00134 0.00069
Y6 -0.00085 -0.00435 -0.00061
Y7 0.00012 -0.00065 -0.00100
Y8 0.00070 -0.00113 -0.00158
Y9 -0.00056 0.00114 0.00104
Y10 0.00063 0.00023 -0.00107
Y11 -0.00063 -0.00027 0.00163
Y12 -0.00135 -0.00285 -0.00074
Ag1 0.00016 0.00160 -0.00070
Ag2 0.00046 0.00089 -0.00093
Au1 -0.00083 -0.00072 0.00309
Au2 -0.00172 -0.00037 -0.00014

Br6 moved by -0.00168 -0.00173 -0.01480; energy -208261.544467
K1 0.00037 0.00020 0.00069
K2 -0.00046 -0.00027 0.00149
Br1 0.00018 0.00081 0.00029
Br2 -0.00205 0.00193 -0.00201
Br3 -0.00061 -0.00142 0.00058
Br4 0.00030 0.00002 0.00009
Br5 -0.00223 -0.00323 -0.00066
Br6 0.02556 0.01512 0.08302
Br7 0.00022 0.00053 -0.00113
Br8 0.00047 -0.00046 -0.00104
Br9 -0.00505 -0.00243 -0.00539
Br10 -0.00414 0.00256 0.00459
Br11 0.00020 0.00042 -0.00059
Br12 0.00048 -0.00020 -0.00081
Br13 0.00500 -0.00070 -0.00221
Br14 0.00378 0.00111 -0.00184
Br15 -0.00005 0.00002 -0.00039
Br16 0.00032 -0.00019 -0.00122
Br17 0.00029 -0.00031 -0.00114
Br18 0.00012 -0.00025 -0.00061
Br19 -0.00011 -0.00415 -0.00482
Br20 -0.00038 -0.00049 -0.00050
Br21 0.00014 0.00008 0.00054
Br22 -0.00016 -0.00003 -0.00074
Br23 -0.00024 -0.00338 0.00034
Br24 -0.00031 -0.00025 -0.00081
Br25 0.00022 0.00021 0.00020
Br26 0.00037 -0.00019 -0.00075
Br27 0.00020 0.00044 -0.00051
Br28 -0.00001 0.00071 -0.00055
Br29 -0.00031 0.00429 -0.00321
Br30 0.00044 0.00018 0.00003
Br31 0.00247 -0.00120 -0.00431
Br32 0.00064 0.00057 -0.00004
Br33 -0.00030 -0.00006 -0.00100
Br34 -0.00021 -0.00065 -0.00133
Br35 0.00060 0.00023 0.00025
Br36 0.00023 -0.00002 0.00112
Br37 -0.00020 0.00024 -0.00072
Br38 -0.00021 -0.00051 -0.00145
Br39 -0.00037 -0.00050 0.00053
Br40 0.00041 -0.00033 0.00091
Br41 -0.00050 -0.00050 0.00033
Br42 -0.00057 -0.00048 0.00038
Y1 -0.00112 0.00064 0.00265
Y2 -0.02749 -0.00754 -0.05193
Y3 -0.00295 -0.00035 0.00139
Y4 0.00317 -0.00466 -0.01043
Y5 -0.00045 -0.00072 -0.00078
Y6 0.00242 0.00194 0.00004
Y7 -0.00032 -0.00135 0.00232
Y8 0.00050 -0.00075 0.00240
Y9 0.00055 -0.00071 -0.00245
Y10 0.00002 0.00082 0.00288
Y11 0.00005 0.00064 -0.00198
Y12 0.00233 0.00325 0.00142
Ag1 -0.00012 0.00083 0.00005
Ag2 -0.00079 -0.00055 0.00085
Au1 0.00140 0.00063 -0.00056
Au2 -0.00173 0.00039 -0.00151

Br7 moved by 0.01500 0.00003 0.00001; energy -208261.544656
K1 0.00016 -0.00033 -0.00013
K2 -0.00148 -0.00074 0.00052
Br1 0.00045 0.00123 0.00004
Br2 -0.00065 -0.00057 0.00060
Br3 0.00026 -0.00041 0.00046
Br4 0.00038 -0.00001 -0.00009
Br5 0.00032 0.00020 0.00014
Br6 0.00000 0.00014 0.00018
Br7 -0.06097 -0.00740 -0.01751
Br8 -0.00109 -0.00005 -0.00034
Br9 0.00594 -0.00140 0.00362
Br10 -0.00012 -0.00001 0.00024
Br11 -0.00240 -0.00134 -0.00014
Br12 0.00131 0.00114 0.00378
Br13 -0.00018 -0.00020 0.00017
Br14 -0.00007 -0.00025 0.00021
Br15 0.00016 0.00008 0.00019
Br16 0.00969 -0.00283 0.00577
Br17 0.00026 -0.00014 -0.00052
Br18 0.00292 0.00414 0.00180
Br19 0.00000 -0.00029 -0.00007
Br20 0.00043 -0.00036 0.00014
Br21 -0.00007 0.00014 0.00026
Br22 0.00086 0.00299 0.00212
Br23 -0.00009 -0.00003 -0.00010
Br24 -0.00020 0.00019 -0.00046
Br25 0.00002 0.00047 -0.00008
Br26 -0.00138 -0.00224 0.00016
Br27 0.00185 0.00283 -0.00190
Br28 0.00471 0.00360 -0.00336
Br29 0.00004 0.00038 -0.00012
Br30 0.00021 -0.00013 -0.00029
Br31 0.00196 0.00014 -0.00090
Br32 -0.00036 -0.00071 -0.00090
Br33 0.00022 0.00007 -0.00019
Br34 0.00001 -0.00015 -0.00059
Br35 0.00018 0.00001 0.00038
Br36 0.00015 -0.00010 0.00039
Br37 0.00041 0.00078 -0.00035
Br38 0.00045 -0.00113 -0.00046
Br39 -0.00029 -0.00066 0.00054
Br40 0.00001 -0.00002 0.00015
Br41 -0.00004 -0.00014 0.00002
Br42 0.00001 0.00011 0.00009
Y1 0.01774 0.00317 0.01711
Y2 -0.00123 -0.00019 -0.00056
Y3 0.00063 0.00001 -0.00097
Y4 0.00026 0.00029 -0.00015
Y5 0.00197 -0.00023 -0.00089
Y6 0.00033 -0.00102 -0.00026
Y7 0.00354 0.00224 0.00078
Y8 -0.00166 -0.00223 0.00200
Y9 0.00007 -0.00006 -0.00081
Y10 -0.00037 0.00032 0.00103
Y11 -0.00009 0.00002 -0.00044
Y12 0.00042 0.00058 0.00012
Ag1 -0.00001 0.00119 -0.00030
Ag2 0.01572 -0.00125 -0.01067
Au1 0.00046 0.00006 0.00147
Au2 -0.00175 0.00009 -0.00091

Br7 moved by -0.01500 -0.00003 -0.00001; energy -208261.544637
K1 0.00050 0.00071 0.00025
K2 0.00085 -0.00015 -0.00009
Br1 0.00037 0.00131 0.00002
Br2 -0.00072 -0.00086 0.00044
Br3 0.00012 -0.00029 0.00039
Br4 0.00042 -0.00016 -0.00007
Br5 -0.00016 0.00018 -0.00021
Br6 -0.00025 0.00014 -0.00010
Br7 0.06322 0.00804 0.01683
Br8 0.00163 -0.00026 0.00045
Br9 -0.00550 0.00136 -0.00326
Br10 -0.00039 0.00003 0.00010
Br11 0.00303 0.00216 0.00024
Br12 -0.00096 -0.00112 -0.00331
Br13 0.00011 -0.00007 -0.00002
Br14 0.00027 -0.00031 0.00004
Br15 -0.00041 -0.00036 0.00024
Br16 -0.00978 0.00274 -0.00655
Br17 -0.00004 -0.00018 -0.00044
Br18 -0.00317 -0.00489 -0.00151
Br19 -0.00008 -0.00021 -0.00010
Br20 -0.00098 0.00020 0.00027
Br21 0.00011 0.00005 -0.00009
Br22 -0.00074 -0.00317 -0.00293
Br23 -0.00018 0.00004 -0.00014
Br24 -0.00048 0.00037 0.00048
Br25 0.00029 -0.00001 -0.00013
Br26 0.00158 0.00168 -0.00083
Br27 -0.00199 -0.00228 0.00169
Br28 -0.00519 -0.00262 0.00321
Br29 -0.00010 0.00056 0.00008
Br30 0.00060 -0.00021 -0.00052
Br31 -0.00240 0.00035 0.00136
Br32 0.00052 0.00086 0.00056
Br33 -0.00053 -0.00013 -0.00049
Br34 -0.00048 -0.00015 -0.00049
Br35 0.00029 -0.00040 0.00034
Br36 0.00022 -0.00022 0.00016
Br37 -0.00053 -0.00023 0.00000
Br38 -0.00060 0.00119 -0.00041
Br39 -0.00023 -0.00096 0.00028
Br40 0.00018 -0.00017 -0.00001
Br41 0.00014 -0.00002 -0.00012
Br42 0.00007 0.00003 -0.00005
Y1 -0.01935 -0.00302 -0.01786
Y2 0.00179 -0.00059 -0.00016
Y3 -0.00190 0.00116 0.00014
Y4 0.00022 0.00020 0.00017
Y5 -0.00184 0.00084 0.00082
Y6 0.00124 -0.00137 -0.00033
Y7 -0.00379 -0.00427 0.00057
Y8 0.00286 0.00033 -0.00118
Y9 -0.00009 0.00051 -0.00060
Y10 0.00102 0.00072 0.00078
Y11 -0.00049 0.00035 0.00011
Y12 0.00055 -0.00022 0.00057
Ag1 0.00005 0.00124 -0.00036
Ag2 -0.01723 0.00186 0.01137
Au1 0.00007 -0.00021 0.00112
Au2 -0.00170 -0.00007 -0.00074

Br7 moved by 0.00373 0.01453 0.00000; energy -208261.544565
K1 0.00016 -0.00066 -0.00026
K2 -0.00122 -0.00019 0.00022
Br1 0.00045 0.00130 -0.00005
Br2 -0.00061 -0.00047 0.00058
Br3 0.00028 -0.00046 0.00041
Br4 0.00043 0.00026 -0.00026
Br5 0.00019 0.00029 -0.00011
Br6 -0.00014 0.00002 -0.00010
Br7 -0.02285 -0.07047 0.00958
Br8 -0.00018 0.00069 0.00269
Br9 0.00017 -0.00036 0.00012
Br10 -0.00006 -0.00014 0.00010
Br11 -0.00267 -0.00063 -0.00543
Br12 0.00113 0.00110 0.00336
Br13 -0.00016 -0.00042 0.00026
Br14 -0.00017 -0.00029 0.00041
Br15 0.00013 0.00020 0.00020
Br16 0.00206 -0.00207 0.00030
Br17 -0.00008 0.00023 -0.00049
Br18 0.00577 0.00536 0.00314
Br19 -0.00009 -0.00045 -0.00013
Br20 0.00029 -0.00031 -0.00015
Br21 0.00026 0.00048 0.00051
Br22 0.00209 0.00329 0.00347
Br23 -0.00019 -0.00015 -0.00017
Br24 -0.00011 0.00011 -0.00060
Br25 0.00042 0.00089 0.00020
Br26 -0.00252 0.00467 0.00241
Br27 0.00354 0.00652 -0.00421
Br28 0.00371 0.00091 -0.00223
Br29 0.00007 0.00016 -0.00008
Br30 0.00006 -0.00013 -0.00002
Br31 0.00145 0.00054 -0.00097
Br32 -0.00010 -0.00034 0.00031
Br33 0.00032 0.00050 -0.00015
Br34 -0.00035 0.00013 -0.00045
Br35 0.00031 0.00024 0.00037
Br36 0.00021 -0.00002 0.00026
Br37 0.00054 0.00096 -0.00030
Br38 -0.00161 0.00303 -0.00019
Br39 -0.00008 -0.00050 0.00072
Br40 0.00006 0.00004 0.00007
Br41 -0.00004 0.00122 -0.00112
Br42 0.00013 0.00043 -0.00007
Y1 0.00458 0.00662 0.00082
Y2 -0.00061 0.00047 0.00037
Y3 -0.00034 -0.00005 -0.00214
Y4 0.00034 0.00063 -0.00006
Y5 0.00090 -0.00045 -0.00328
Y6 0.00045 -0.00079 0.00015
Y7 0.01001 0.03958 -0.01186
Y8 -0.00250 -0.00133 0.00223
Y9 -0.00010 -0.00042 -0.00057
Y10 0.00067 -0.00112 0.00024
Y11 -0.00076 -0.00096 -0.00029
Y12 0.00097 -0.00024 0.00070
Ag1 0.00002 0.00106 -0.00016
Ag2 -0.00295 0.00116 0.00105
Au1 0.00011 0.00017 0.00158
Au2 -0.00178 0.00018 -0.00091

Br7 moved by -0.00373 -0.01453 0.00000; energy -208261.544567
K1 0.00050 0.00103 0.00040
K2 0.00058 -0.00071 0.00021
Br1 0.00038 0.00123 0.00011
Br2 -0.00075 -0.00095 0.00046
Br3 0.00010 -0.00025 0.00045
Br4 0.00036 -0.00044 0.00010
Br5 -0.00003 0.00009 0.00004
Br6 -0.00011 0.00026 0.00017
Br7 0.02271 0.06839 -0.00912
Br8 0.00071 -0.00100 -0.00258
Br9 0.00002 0.00038 0.00009
Br10 -0.00045 0.00015 0.00023
Br11 0.00325 0.00145 0.00546
Br12 -0.00076 -0.00108 -0.00283
Br13 0.00009 0.00015 -0.00011
Br14 0.00036 -0.00027 -0.00016
Br15 -0.00037 -0.00047 0.00022
Br16 -0.00183 0.00188 -0.00087
Br17 0.00029 -0.00056 -0.00047
Br18 -0.00614 -0.00617 -0.00290
Br19 0.00002 -0.00006 -0.00004
Br20 -0.00083 0.00014 0.00057
Br21 -0.00022 -0.00029 -0.00034
Br22 -0.00192 -0.00343 -0.00422
Br23 -0.00007 0.00017 -0.00007
Br24 -0.00057 0.00045 0.00061
Br25 -0.00010 -0.00043 -0.00041
Br26 0.00264 -0.00513 -0.00303
Br27 -0.00360 -0.00583 0.00391
Br28 -0.00424 -0.00002 0.00212
Br29 -0.00014 0.00078 0.00005
Br30 0.00074 -0.00021 -0.00079
Br31 -0.00184 -0.00004 0.00141
Br32 0.00026 0.00047 -0.00066
Br33 -0.00062 -0.00056 -0.00053
Br34 -0.00013 -0.00042 -0.00063
Br35 0.00016 -0.00063 0.00035
Br36 0.00016 -0.00030 0.00029
Br37 -0.00066 -0.00041 -0.00005
Br38 0.00151 -0.00306 -0.00068
Br39 -0.00044 -0.00112 0.00010
Br40 0.00013 -0.00023 0.00007
Br41 0.00015 -0.00140 0.00105
Br42 -0.00005 -0.00029 0.00011
Y1 -0.00591 -0.00622 -0.00084
Y2 0.00116 -0.00124 -0.00108
Y3 -0.00091 0.00121 0.00131
Y4 0.00013 -0.00014 0.00008
Y5 -0.00077 0.00107 0.00317
Y6 0.00111 -0.00160 -0.00075
Y7 -0.00936 -0.03884 0.01214
Y8 0.00364 -0.00053 -0.00139
Y9 0.00008 0.00086 -0.00084
Y10 -0.00002 0.00215 0.00156
Y11 0.00017 0.00132 -0.00004
Y12 0.00000 0.00058 -0.00001
Ag1 0.00002 0.00138 -0.00049
Ag2 0.00265 -0.00081 -0.00118
Au1 0.00042 -0.00031 0.00100
Au2 -0.00167 -0.00016 -0.00074

Br7 moved by 0.00168 0.00173 0.01480; energy -208261.544654
K1 0.00001 -0.00025 0.00007
K2 -0.00064 -0.00038 0.00103
Br1 0.00043 0.00131 0.00030
Br2 -0.00064 -0.00055 0.00073
Br3 0.00006 -0.00034 0.00086
Br4 0.00039 -0.00033 0.00023
Br5 -0.00004 0.00000 0.00015
Br6 -0.00023 0.00029 0.00077
Br7 -0.02358 0.00548 -0.05928
Br8 -0.00033 0.00182 0.00374
Br9 0.00381 -0.00100 0.00188
Br10 -0.00028 0.00016 0.00082
Br11 0.00065 -0.00539 0.00498
Br12 0.00195 0.00173 0.00567
Br13 -0.00053 -0.00030 0.00058
Br14 -0.00046 -0.00030 0.00071
Br15 0.00002 0.00006 -0.00012
Br16 0.00226 -0.00150 -0.00308
Br17 0.00033 -0.00026 -0.00082
Br18 0.00235 0.00286 -0.00099
Br19 0.00003 -0.00031 0.00030
Br20 -0.00024 -0.00012 0.00029
Br21 0.00022 0.00031 0.00040
Br22 0.00149 0.00303 0.00015
Br23 -0.00013 -0.00006 0.00021
Br24 -0.00051 0.00033 0.00010
Br25 0.00027 0.00068 -0.00001
Br26 0.00000 0.00238 -0.00094
Br27 -0.00007 0.00038 0.00004
Br28 -0.00152 -0.00047 0.00013
Br29 -0.00009 0.00053 0.00002
Br30 0.00024 0.00003 -0.00019
Br31 -0.00162 0.00017 0.00070
Br32 -0.00002 0.00202 0.00235
Br33 -0.00025 -0.00014 -0.00072
Br34 -0.00019 -0.00030 -0.00103
Br35 0.00044 0.00020 0.00073
Br36 0.00016 -0.00001 0.00087
Br37 -0.00017 0.00026 -0.00040
Br38 -0.00003 0.00006 -0.00113
Br39 0.00008 -0.00048 0.00127
Br40 0.00010 0.00005 0.00063
Br41 0.00022 -0.00143 0.00115
Br42 0.00004 0.00002 0.00005
Y1 0.01666 0.00198 0.03092
Y2 0.00063 -0.00073 -0.00193
Y3 0.00002 -0.00048 -0.00350
Y4 0.00077 0.00023 -0.00159
Y5 0.00033 -0.00160 -0.00102
Y6 0.00103 -0.00120 -0.00127
Y7 -0.00171 -0.01062 0.01222
Y8 0.00081 -0.00060 0.00084
Y9 -0.00006 -0.00001 -0.00192
Y10 0.00005 0.00052 0.00220
Y11 -0.00014 0.00032 -0.00109
Y12 0.00029 0.00107 0.00088
Ag1 -0.00011 0.00123 -0.00040
Ag2 -0.00100 -0.00034 0.00196
Au1 0.00019 -0.00002 0.00158
Au2 -0.00175 0.00005 -0.00110

Br7 moved by -0.00168 -0.00173 -0.01480; energy -208261.544653
K1 0.00064 0.00065 0.00005
K2 0.00001 -0.00052 -0.00059
Br1 0.00039 0.00122 -0.00024
Br2 -0.00073 -0.00087 0.00031
Br3 0.00032 -0.00036 0.00000
Br4 0.00040 0.00016 -0.00040
Br5 0.00019 0.00037 -0.00023
Br6 -0.00003 -0.00001 -0.00069
Br7 0.02595 -0.00441 0.06028
Br8 0.00088 -0.00218 -0.00373
Br9 -0.00351 0.00098 -0.00165
Br10 -0.00023 -0.00015 -0.00049
Br11 -0.00005 0.00637 -0.00501
Br12 -0.00161 -0.00173 -0.00528
Br13 0.00047 0.00003 -0.00044
Br14 0.00067 -0.00026 -0.00046
Br15 -0.00027 -0.00034 0.00055
Br16 -0.00211 0.00133 0.00251
Br17 -0.00011 -0.00006 -0.00014
Br18 -0.00257 -0.00356 0.00134
Br19 -0.00011 -0.00020 -0.00046
Br20 -0.00032 -0.00004 0.00014
Br21 -0.00018 -0.00012 -0.00024
Br22 -0.00135 -0.00320 -0.00098
Br23 -0.00014 0.00008 -0.00045
Br24 -0.00018 0.00023 -0.00008
Br25 0.00004 -0.00022 -0.00021
Br26 0.00020 -0.00297 0.00024
Br27 -0.00009 0.00014 -0.00023
Br28 0.00091 0.00135 -0.00018
Br29 0.00002 0.00041 -0.00005
Br30 0.00057 -0.00037 -0.00062
Br31 0.00120 0.00033 -0.00025
Br32 0.00018 -0.00182 -0.00261
Br33 -0.00006 0.00007 0.00004
Br34 -0.00029 0.00000 -0.00005
Br35 0.00003 -0.00060 -0.00001
Br36 0.00021 -0.00031 -0.00032
Br37 0.00004 0.00027 0.00005
Br38 -0.00012 0.00002 0.00026
Br39 -0.00060 -0.00115 -0.00046
Br40 0.00009 -0.00024 -0.00048
Br41 -0.00012 0.00123 -0.00121
Br42 0.00004 0.00012 -0.00001
Y1 -0.01950 -0.00200 -0.03266
Y2 -0.00006 -0.00004 0.00121
Y3 -0.00129 0.00167 0.00269
Y4 -0.00029 0.00025 0.00161
Y5 -0.00022 0.00220 0.00097
Y6 0.00055 -0.00120 0.00066
Y7 0.00150 0.00858 -0.01078
Y8 0.00041 -0.00126 -0.00005
Y9 0.00004 0.00046 0.00050
Y10 0.00061 0.00053 -0.00040
Y11 -0.00044 0.00005 0.00077
Y12 0.00067 -0.00070 -0.00018
Ag1 0.00015 0.00120 -0.00026
Ag2 0.00054 0.00071 -0.00208
Au1 0.00034 -0.00011 0.00102
Au2 -0.00170 -0.00003 -0.00055

Br8 moved by 0.01500 0.00003 0.00001; energy -208261.544541
K1 -0.00044 -0.00059 0.00015
K2 -0.00118 -0.00079 0.00023
Br1 0.00050 0.00120 -0.00002
Br2 -0.00042 -0.00055 0.00047
Br3 0.00038 -0.00041 0.00038
Br4 0.00048 0.00006 -0.00013
Br5 0.00023 0.00029 0.00003
Br6 0.00007 0.00010 -0.00018
Br7 -0.00099 0.00023 -0.00083
Br8 -0.07631 0.02470 -0.00729
Br9 0.00022 0.00014 0.00010
Br10 -0.00021 0.00003 -0.00015
Br11 -0.00094 -0.00119 -0.00008
Br12 0.00996 -0.00242 0.00442
Br13 -0.00110 -0.00021 -0.00043
Br14 -0.00027 -0.00050 -0.00283
Br15 0.00433 -0.00154 0.00150
Br16 0.00403 -0.00269 -0.00281
Br17 0.00051 -0.00041 -0.00060
Br18 0.00219 0.00126 -0.00255
Br19 0.00046 0.00016 -0.00029
Br20 0.00009 -0.00037 0.00018
Br21 -0.00004 0.00011 0.00003
Br22 -0.00007 -0.00011 -0.00042
Br23 -0.00003 0.00020 -0.00022
Br24 -0.00034 0.00022 -0.00010
Br25 0.00010 0.00023 -0.00016
Br26 -0.00008 -0.00031 -0.00036
Br27 -0.00034 0.00021 -0.00002
Br28 -0.00042 0.00070 0.00007
Br29 0.00005 0.00051 -0.00011
Br30 0.00040 -0.00023 -0.00036
Br31 0.00008 0.00022 -0.00012
Br32 0.00007 0.00005 -0.00015
Br33 -0.00009 -0.00041 -0.00010
Br34 0.00001 -0.00012 -0.00029
Br35 0.00083 0.00146 0.00139
Br36 0.00010 -0.00005 0.00038
Br37 0.00029 -0.00152 0.00016
Br38 0.00055 -0.00029 0.00088
Br39 0.00120 -0.00006 0.00153
Br40 0.00009 0.00001 0.00018
Br41 -0.00013 -0.00002 0.00009
Br42 -0.00008 -0.00001 0.00020
Y1 0.03713 -0.01877 -0.01661
Y2 -0.00027 -0.00044 0.00003
Y3 0.02016 0.00212 0.02375
Y4 -0.00032 -0.00074 0.00133
Y5 0.00019 0.00033 0.00009
Y6 0.00014 -0.00139 -0.00021
Y7 0.00088 -0.00109 0.00057
Y8 0.00063 -0.00011 0.00021
Y9 -0.00046 -0.00051 -0.00078
Y10 -0.00068 0.00186 -0.00003
Y11 -0.00001 0.00011 -0.00025
Y12 0.00016 -0.00008 -0.00059
Ag1 -0.00020 0.00126 -0.00021
Ag2 0.00036 0.00008 0.00060
Au1 0.00024 -0.00006 0.00129
Au2 -0.00173 0.00012 -0.00095

Br8 moved by -0.01500 -0.00003 -0.00001; energy -208261.544525
K1 0.00108 0.00098 -0.00002
K2 0.00055 -0.00010 0.00020
Br1 0.00032 0.00134 0.00009
Br2 -0.00094 -0.00087 0.00057
Br3 0.00000 -0.00029 0.00048
Br4 0.00032 -0.00023 -0.00004
Br5 -0.00007 0.00008 -0.00010
Br6 -0.00033 0.00018 0.00026
Br7 0.00173 0.00045 0.00005
Br8 0.07839 -0.02613 0.00693
Br9 0.00000 -0.00013 0.00012
Br10 -0.00030 -0.00001 0.00049
Br11 0.00157 0.00201 0.00014
Br12 -0.00987 0.00253 -0.00407
Br13 0.00101 -0.00008 0.00062
Br14 0.00045 -0.00006 0.00306
Br15 -0.00439 0.00120 -0.00101
Br16 -0.00393 0.00253 0.00218
Br17 -0.00029 0.00008 -0.00037
Br18 -0.00241 -0.00196 0.00291
Br19 -0.00053 -0.00066 0.00011
Br20 -0.00064 0.00021 0.00024
Br21 0.00008 0.00009 0.00014
Br22 0.00017 -0.00012 -0.00041
Br23 -0.00025 -0.00018 -0.00002
Br24 -0.00035 0.00035 0.00011
Br25 0.00022 0.00023 -0.00005
Br26 0.00027 -0.00025 -0.00030
Br27 0.00020 0.00037 -0.00021
Br28 -0.00017 0.00021 -0.00014
Br29 -0.00012 0.00043 0.00008
Br30 0.00040 -0.00011 -0.00045
Br31 -0.00048 0.00028 0.00057
Br32 0.00009 0.00010 -0.00019
Br33 -0.00022 0.00034 -0.00058
Br34 -0.00048 -0.00017 -0.00078
Br35 -0.00034 -0.00185 -0.00066
Br36 0.00027 -0.00027 0.00017
Br37 -0.00042 0.00204 -0.00051
Br38 -0.00070 0.00036 -0.00174
Br39 -0.00170 -0.00155 -0.00068
Br40 0.00010 -0.00020 -0.00003
Br41 0.00023 -0.00014 -0.00018
Br42 0.00015 0.00015 -0.00016
Y1 -0.03980 0.02036 0.01794
Y2 0.00084 -0.00033 -0.00076
Y3 -0.02147 -0.00105 -0.02533
Y4 0.00082 0.00121 -0.00131
Y5 -0.00009 0.00027 -0.00017
Y6 0.00143 -0.00102 -0.00038
Y7 -0.00107 -0.00091 0.00076
Y8 0.00057 -0.00177 0.00060
Y9 0.00041 0.00094 -0.00065
Y10 0.00133 -0.00079 0.00182
Y11 -0.00057 0.00025 -0.00008
Y12 0.00080 0.00044 0.00127
Ag1 0.00024 0.00117 -0.00045
Ag2 -0.00069 0.00027 -0.00068
Au1 0.00029 -0.00008 0.00130
Au2 -0.00173 -0.00010 -0.00070

Br8 moved by 0.00373 0.01453 0.00000; energy -208261.544955
K1 -0.00040 0.00008 0.00047
K2 -0.00028 -0.00015 0.00019
Br1 0.00047 0.00145 0.00001
Br2 -0.00036 -0.00068 0.00038
Br3 0.00022 -0.00035 0.00049
Br4 0.00074 0.00053 -0.00021
Br5 0.00008 0.00013 0.00011
Br6 -0.00016 0.00009 0.00029
Br7 0.00013 0.00113 0.00136
Br8 0.00568 -0.02300 -0.01681
Br9 0.00016 -0.00009 0.00027
Br10 -0.00022 -0.00007 0.00037
Br11 -0.00066 0.00639 0.00224
Br12 0.00046 -0.00278 -0.00077
Br13 -0.00045 -0.00042 -0.00228
Br14 -0.00122 -0.00070 0.00222
Br15 -0.00014 -0.00025 0.00007
Br16 -0.00150 0.00149 0.00081
Br17 -0.00008 0.00006 -0.00064
Br18 0.00110 -0.00192 -0.00108
Br19 -0.00005 -0.00030 -0.00020
Br20 -0.00029 0.00000 0.00002
Br21 0.00013 0.00025 0.00024
Br22 0.00016 0.00007 0.00006
Br23 -0.00019 -0.00012 -0.00009
Br24 -0.00036 0.00028 -0.00017
Br25 0.00027 0.00038 0.00008
Br26 0.00006 0.00000 0.00015
Br27 0.00030 0.00074 -0.00033
Br28 0.00007 0.00083 -0.00022
Br29 -0.00006 0.00041 0.00008
Br30 0.00034 -0.00010 -0.00031
Br31 -0.00033 0.00017 0.00040
Br32 0.00007 0.00011 -0.00005
Br33 -0.00013 0.00018 -0.00052
Br34 -0.00027 -0.00015 -0.00054
Br35 0.00324 0.00284 0.00330
Br36 0.00020 0.00007 0.00077
Br37 -0.00083 0.00279 -0.00047
Br38 -0.00024 0.00042 -0.00128
Br39 0.00137 0.00039 0.00198
Br40 0.00021 0.00015 0.00063
Br41 -0.00002 -0.00016 0.00008
Br42 -0.00004 0.00008 0.00012
Y1 -0.00799 0.00848 0.00562
Y2 0.00036 -0.00030 -0.00101
Y3 0.00325 0.00458 0.00694
Y4 0.00019 0.00166 -0.00025
Y5 0.00005 -0.00002 -0.00072
Y6 0.00079 -0.00129 -0.00006
Y7 -0.00167 -0.00242 -0.00123
Y8 0.00017 -0.00202 0.00126
Y9 -0.00159 -0.00093 -0.00200
Y10 0.00049 0.00053 0.00136
Y11 -0.00032 -0.00012 -0.00090
Y12 0.00052 0.00036 0.00003
Ag1 0.00002 0.00103 -0.00012
Ag2 0.00009 0.00026 -0.00052
Au1 0.00022 -0.00006 0.00128
Au2 -0.00174 0.00001 -0.00089

Br8 moved by -0.00373 -0.01453 0.00000; energy -208261.544958
K1 0.00106 0.00029 -0.00034
K2 -0.00035 -0.00075 0.00025
Br1 0.00035 0.00109 0.00005
Br2 -0.00101 -0.00074 0.00066
Br3 0.00016 -0.00035 0.00037
Br4 0.00005 -0.00070 0.00005
Br5 0.00007 0.00024 -0.00018
Br6 -0.00010 0.00019 -0.00021
Br7 0.00060 -0.00045 -0.00212
Br8 -0.00521 0.02273 0.01683
Br9 0.00006 0.00009 -0.00005
Br10 -0.00029 0.00009 -0.00003
Br11 0.00121 -0.00538 -0.00212
Br12 -0.00004 0.00280 0.00126
Br13 0.00038 0.00016 0.00240
Br14 0.00142 0.00015 -0.00197
Br15 -0.00012 -0.00002 0.00036
Br16 0.00168 -0.00169 -0.00146
Br17 0.00030 -0.00038 -0.00033
Br18 -0.00132 0.00125 0.00143
Br19 -0.00002 -0.00021 0.00003
Br20 -0.00026 -0.00017 0.00040
Br21 -0.00009 -0.00006 -0.00007
Br22 -0.00006 -0.00030 -0.00090
Br23 -0.00008 0.00013 -0.00015
Br24 -0.00032 0.00028 0.00019
Br25 0.00005 0.00008 -0.00030
Br26 0.00013 -0.00056 -0.00082
Br27 -0.00043 -0.00016 0.00009
Br28 -0.00065 0.00007 0.00015
Br29 0.00000 0.00053 -0.00011
Br30 0.00047 -0.00024 -0.00050
Br31 -0.00007 0.00033 0.00004
Br32 0.00009 0.00004 -0.00029
Br33 -0.00018 -0.00025 -0.00015
Br34 -0.00020 -0.00015 -0.00054
Br35 -0.00285 -0.00331 -0.00266
Br36 0.00017 -0.00039 -0.00023
Br37 0.00074 -0.00234 0.00012
Br38 0.00010 -0.00035 0.00044
Br39 -0.00186 -0.00200 -0.00113
Br40 -0.00002 -0.00034 -0.00049
Br41 0.00012 -0.00001 -0.00018
Br42 0.00011 0.00005 -0.00009
Y1 0.00666 -0.00825 -0.00547
Y2 0.00021 -0.00046 0.00029
Y3 -0.00443 -0.00333 -0.00772
Y4 0.00030 -0.00118 0.00027
Y5 0.00006 0.00063 0.00064
Y6 0.00078 -0.00110 -0.00054
Y7 0.00146 0.00043 0.00254
Y8 0.00103 0.00015 -0.00044
Y9 0.00157 0.00137 0.00060
Y10 0.00016 0.00052 0.00044
Y11 -0.00027 0.00048 0.00058
Y12 0.00045 0.00000 0.00065
Ag1 0.00002 0.00140 -0.00054
Ag2 -0.00041 0.00010 0.00044
Au1 0.00031 -0.00008 0.00131
Au2 -0.00171 0.00001 -0.00076

Br8 moved by 0.00168 0.00173 0.01480; energy -208261.544565
K1 0.00016 0.00035 0.00157
K2 0.00030 -0.00028 -0.00002
Br1 0.00046 0.00146 -0.00011
Br2 -0.00013 -0.00050 0.00003
Br3 0.00031 -0.00050 0.00060
Br4 0.00088 0.00072 -0.00041
Br5 0.00035 0.00029 0.00071
Br6 -0.00047 0.00031 0.00115
Br7 -0.00018 0.00325 0.00328
Br8 -0.01134 -0.01607 -0.07034
Br9 0.00032 0.00006 0.00079
Br10 -0.00057 0.00025 0.00140
Br11 0.00039 0.00401 -0.00013
Br12 0.00531 -0.00271 -0.00392
Br13 -0.00160 -0.00377 0.00459
Br14 -0.00357 0.00067 0.00576
Br15 0.00118 -0.00072 0.00007
Br16 -0.00388 0.00286 0.00268
Br17 0.00017 -0.00026 -0.00105
Br18 -0.00402 -0.00230 0.00224
Br19 -0.00059 -0.00066 -0.00045
Br20 -0.00022 -0.00026 -0.00055
Br21 0.00026 0.00015 0.00069
Br22 0.00017 0.00026 0.00038
Br23 -0.00065 -0.00061 -0.00005
Br24 -0.00045 0.00016 -0.00081
Br25 0.00037 0.00031 0.00053
Br26 0.00006 0.00026 0.00046
Br27 0.00041 0.00088 -0.00052
Br28 0.00010 0.00114 -0.00037
Br29 -0.00011 0.00039 0.00029
Br30 0.00026 -0.00008 -0.00012
Br31 -0.00080 0.00044 0.00113
Br32 0.00010 0.00012 0.00016
Br33 -0.00020 0.00012 -0.00075
Br34 -0.00026 -0.00019 -0.00031
Br35 0.00304 0.00372 0.00116
Br36 0.00021 0.00032 0.00120
Br37 -0.00023 0.00062 -0.00086
Br38 0.00122 -0.00115 0.00224
Br39 0.00577 0.00253 0.00666
Br40 0.00024 0.00046 0.00107
Br41 -0.00032 -0.00024 0.00047
Br42 -0.00030 -0.00009 0.00055
Y1 -0.00818 0.00607 0.01115
Y2 0.00093 -0.00096 -0.00297
Y3 0.01539 0.00411 0.03629
Y4 0.00365 0.00201 -0.00200
Y5 0.00008 -0.00002 -0.00191
Y6 0.00100 -0.00068 0.00067
Y7 -0.00149 -0.00392 -0.00038
Y8 0.00023 -0.00173 0.00251
Y9 -0.00221 -0.00299 -0.00140
Y10 -0.00016 0.00137 0.00207
Y11 -0.00006 -0.00009 -0.00232
Y12 0.00011 0.00011 -0.00202
Ag1 -0.00017 0.00096 0.00037
Ag2 0.00043 -0.00005 -0.00121
Au1 0.00009 -0.00004 0.00123
Au2 -0.00178 0.00014 -0.00115

Br8 moved by -0.00168 -0.00173 -0.01480; energy -208261.544549
K1 0.00048 0.00002 -0.00145
K2 -0.00093 -0.00061 0.00046
Br1 0.00036 0.00108 0.00018
Br2 -0.00124 -0.00092 0.00102
Br3 0.00007 -0.00020 0.00026
Br4 -0.00009 -0.00090 0.00026
Br5 -0.00020 0.00008 -0.00078
Br6 0.00022 -0.00003 -0.00108
Br7 0.00089 -0.00250 -0.00397
Br8 0.01400 0.01594 0.07322
Br9 -0.00010 -0.00005 -0.00058
Br10 0.00006 -0.00024 -0.00106
Br11 0.00022 -0.00321 0.00016
Br12 -0.00493 0.00274 0.00446
Br13 0.00154 0.00357 -0.00452
Br14 0.00385 -0.00127 -0.00565
Br15 -0.00142 0.00044 0.00035
Br16 0.00405 -0.00306 -0.00331
Br17 0.00005 -0.00006 0.00009
Br18 0.00379 0.00161 -0.00191
Br19 0.00052 0.00016 0.00030
Br20 -0.00033 0.00009 0.00098
Br21 -0.00022 0.00004 -0.00053
Br22 -0.00007 -0.00049 -0.00123
Br23 0.00038 0.00063 -0.00019
Br24 -0.00024 0.00040 0.00084
Br25 -0.00005 0.00016 -0.00075
Br26 0.00014 -0.00082 -0.00113
Br27 -0.00054 -0.00031 0.00028
Br28 -0.00069 -0.00024 0.00029
Br29 0.00004 0.00056 -0.00032
Br30 0.00055 -0.00026 -0.00069
Br31 0.00040 0.00006 -0.00069
Br32 0.00006 0.00004 -0.00050
Br33 -0.00011 -0.00018 0.00007
Br34 -0.00022 -0.00011 -0.00078
Br35 -0.00260 -0.00415 -0.00042
Br36 0.00016 -0.00064 -0.00065
Br37 0.00010 -0.00005 0.00051
Br38 -0.00135 0.00117 -0.00304
Br39 -0.00639 -0.00421 -0.00596
Br40 -0.00005 -0.00066 -0.00093
Br41 0.00043 0.00007 -0.00057
Br42 0.00037 0.00023 -0.00051
Y1 0.00637 -0.00541 -0.01092
Y2 -0.00037 0.00019 0.00226
Y3 -0.01824 -0.00332 -0.03989
Y4 -0.00320 -0.00154 0.00200
Y5 0.00003 0.00062 0.00184
Y6 0.00058 -0.00171 -0.00129
Y7 0.00129 0.00191 0.00175
Y8 0.00097 -0.00015 -0.00170
Y9 0.00220 0.00348 -0.00003
Y10 0.00082 -0.00034 -0.00025
Y11 -0.00052 0.00045 0.00201
Y12 0.00085 0.00026 0.00272
Ag1 0.00022 0.00147 -0.00103
Ag2 -0.00075 0.00040 0.00114
Au1 0.00045 -0.00010 0.00136
Au2 -0.00167 -0.00012 -0.00051

Br9 moved by 0.01500 0.00003 0.00001; energy -208261.544711
K1 0.00034 0.00027 0.00003
K2 0.01153 -0.00389 -0.00887
Br1 0.00042 0.00134 0.00011
Br2 -0.00056 -0.00090 0.00059
Br3 0.00017 -0.00023 0.00050
Br4 0.00045 -0.00012 -0.00009
Br5 -0.00264 -0.00291 0.00103
Br6 0.00155 0.00147 0.00491
Br7 0.00599 -0.00102 0.00277
Br8 0.00038 -0.00014 0.00024
Br9 -0.05383 -0.00481 -0.01791
Br10 -0.00192 0.00011 -0.00027
Br11 0.00041 0.00042 0.00020
Br12 0.00028 0.00004 0.00044
Br13 -0.00030 -0.00012 0.00026
Br14 -0.00015 -0.00037 0.00033
Br15 -0.00052 -0.00039 0.00036
Br16 0.00059 -0.00009 -0.00054
Br17 -0.00010 -0.00001 -0.00029
Br18 0.00032 -0.00036 -0.00002
Br19 -0.00001 -0.00003 0.00019
Br20 -0.00034 0.00002 0.00038
Br21 0.00052 0.00070 -0.00007
Br22 0.00049 -0.00124 -0.00045
Br23 -0.00010 0.00027 -0.00002
Br24 -0.00039 0.00038 0.00021
Br25 0.00054 0.00050 -0.00002
Br26 0.00030 -0.00029 -0.00050
Br27 -0.00009 0.00030 -0.00006
Br28 -0.00035 0.00034 0.00002
Br29 0.00206 0.00294 0.00078
Br30 0.00058 0.00006 -0.00049
Br31 0.00542 -0.00045 0.00064
Br32 0.00029 0.00040 -0.00005
Br33 -0.00018 0.00023 -0.00024
Br34 -0.00137 -0.00097 -0.00040
Br35 0.00023 -0.00028 0.00040
Br36 0.00023 -0.00022 -0.00025
Br37 -0.00008 0.00038 0.00004
Br38 0.00045 0.00254 0.00178
Br39 -0.00024 -0.00091 0.00046
Br40 0.00068 -0.00024 -0.00034
Br41 0.00525 0.00373 -0.00328
Br42 0.00202 0.00263 -0.00161
Y1 -0.00162 -0.00005 -0.00042
Y2 0.02099 0.00136 0.01778
Y3 -0.00049 0.00067 -0.00085
Y4 0.00169 -0.00061 -0.00109
Y5 -0.00084 -0.00028 0.00029
Y6 0.00085 -0.00157 -0.00063
Y7 -0.00007 -0.00056 0.00061
Y8 0.00071 -0.00111 0.00000
Y9 -0.00038 0.00054 -0.00047
Y10 0.00184 -0.00032 -0.00009
Y11 -0.00232 -0.00145 0.00153
Y12 0.00457 0.00342 0.00178
Ag1 0.00002 0.00127 -0.00046
Ag2 -0.00129 -0.00042 0.00069
Au1 -0.00027 0.00008 0.00121
Au2 -0.00171 -0.00010 -0.00076

Br9 moved by -0.01500 -0.00003 -0.00001; energy -208261.544711
K1 0.00032 0.00012 0.00009
K2 -0.01178 0.00285 0.00887
Br1 0.00041 0.00120 -0.00005
Br2 -0.00080 -0.00052 0.00045
Br3 0.00021 -0.00047 0.00036
Br4 0.00034 -0.00006 -0.00007
Br5 0.00276 0.00330 -0.00114
Br6 -0.00178 -0.00118 -0.00480
Br7 -0.00545 0.00176 -0.00368
Br8 0.00016 -0.00018 -0.00015
Br9 0.05326 0.00476 0.01758
Br10 0.00141 -0.00011 0.00058
Br11 0.00020 0.00043 -0.00013
Br12 0.00008 -0.00002 0.00003
Br13 0.00024 -0.00015 -0.00012
Br14 0.00035 -0.00019 -0.00007
Br15 0.00027 0.00011 0.00007
Br16 -0.00047 -0.00009 -0.00009
Br17 0.00032 -0.00031 -0.00067
Br18 -0.00052 -0.00032 0.00035
Br19 -0.00006 -0.00047 -0.00036
Br20 -0.00022 -0.00019 0.00004
Br21 -0.00048 -0.00052 0.00024
Br22 -0.00038 0.00101 -0.00038
Br23 -0.00016 -0.00026 -0.00021
Br24 -0.00029 0.00018 -0.00019
Br25 -0.00023 -0.00004 -0.00020
Br26 -0.00011 -0.00027 -0.00017
Br27 -0.00004 0.00027 -0.00017
Br28 -0.00024 0.00055 -0.00009
Br29 -0.00210 -0.00196 -0.00079
Br30 0.00022 -0.00040 -0.00032
Br31 -0.00570 0.00093 -0.00016
Br32 -0.00012 -0.00025 -0.00029
Br33 -0.00012 -0.00030 -0.00044
Br34 0.00089 0.00069 -0.00067
Br35 0.00023 -0.00012 0.00033
Br36 0.00014 -0.00010 0.00080
Br37 -0.00005 0.00017 -0.00039
Br38 -0.00060 -0.00251 -0.00266
Br39 -0.00029 -0.00072 0.00036
Br40 -0.00048 0.00005 0.00049
Br41 -0.00525 -0.00400 0.00326
Br42 -0.00193 -0.00246 0.00162
Y1 0.00031 0.00042 0.00053
Y2 -0.01985 -0.00195 -0.01743
Y3 -0.00078 0.00050 0.00002
Y4 -0.00120 0.00109 0.00111
Y5 0.00095 0.00088 -0.00037
Y6 0.00072 -0.00083 0.00003
Y7 -0.00014 -0.00144 0.00072
Y8 0.00048 -0.00076 0.00081
Y9 0.00035 -0.00010 -0.00096
Y10 -0.00120 0.00136 0.00188
Y11 0.00172 0.00184 -0.00186
Y12 -0.00358 -0.00306 -0.00109
Ag1 0.00003 0.00117 -0.00020
Ag2 0.00096 0.00077 -0.00077
Au1 0.00080 -0.00022 0.00138
Au2 -0.00174 0.00011 -0.00089

Br9 moved by 0.00373 0.01453 0.00000; energy -208261.544603
K1 0.00045 0.00028 -0.00007
K2 -0.00098 0.00048 0.00136
Br1 0.00045 0.00161 -0.00005
Br2 -0.00059 -0.00091 0.00053
Br3 0.00019 -0.00018 0.00044
Br4 0.00043 -0.00002 -0.00014
Br5 -0.00394 0.00043 -0.00681
Br6 0.00101 0.00127 0.00340
Br7 0.00047 -0.00003 -0.00039
Br8 0.00043 -0.00028 0.00015
Br9 -0.01723 -0.06527 0.00675
Br10 -0.00053 0.00122 0.00497
Br11 0.00025 0.00040 -0.00008
Br12 0.00017 -0.00008 0.00022
Br13 -0.00040 -0.00017 0.00053
Br14 -0.00010 -0.00062 0.00044
Br15 -0.00046 -0.00075 0.00054
Br16 0.00033 -0.00025 -0.00063
Br17 -0.00022 0.00019 0.00002
Br18 0.00003 -0.00077 0.00017
Br19 0.00024 0.00012 0.00040
Br20 -0.00022 0.00011 0.00025
Br21 0.00072 0.00094 0.00000
Br22 -0.00197 0.00354 -0.00049
Br23 0.00006 0.00046 -0.00002
Br24 -0.00032 0.00044 0.00004
Br25 0.00067 0.00100 0.00008
Br26 -0.00006 -0.00001 -0.00036
Br27 -0.00001 0.00065 -0.00024
Br28 -0.00045 0.00175 -0.00111
Br29 0.00390 0.00296 0.00175
Br30 0.00037 0.00043 -0.00047
Br31 0.00184 -0.00115 0.00000
Br32 0.00041 0.00032 -0.00015
Br33 0.00015 0.00065 -0.00001
Br34 -0.00235 0.00336 0.00208
Br35 0.00016 -0.00038 0.00034
Br36 0.00037 -0.00030 -0.00040
Br37 0.00019 0.00074 0.00023
Br38 0.00145 0.00280 0.00330
Br39 -0.00034 -0.00106 0.00040
Br40 0.00064 -0.00027 -0.00046
Br41 0.00498 0.00134 -0.00275
Br42 0.00419 0.00639 -0.00384
Y1 -0.00102 0.00093 0.00036
Y2 0.00354 0.00567 -0.00130
Y3 -0.00040 0.00104 -0.00079
Y4 0.00020 -0.00053 -0.00228
Y5 0.00033 -0.00155 -0.00057
Y6 0.00062 -0.00192 -0.00041
Y7 0.00068 -0.00139 0.00125
Y8 0.00003 -0.00222 0.00032
Y9 -0.00032 0.00070 -0.00009
Y10 0.00095 -0.00098 -0.00231
Y11 -0.00363 -0.00081 0.00188
Y12 0.00757 0.03814 -0.00619
Ag1 0.00005 0.00123 -0.00046
Ag2 -0.00071 0.00013 0.00024
Au1 -0.00054 0.00046 0.00099
Au2 -0.00171 -0.00026 -0.00055

Br9 moved by -0.00373 -0.01453 0.00000; energy -208261.544586
K1 0.00020 0.00010 0.00020
K2 0.00029 -0.00135 -0.00088
Br1 0.00037 0.00093 0.00012
Br2 -0.00078 -0.00051 0.00051
Br3 0.00019 -0.00052 0.00042
Br4 0.00036 -0.00015 -0.00002
Br5 0.00414 -0.00003 0.00680
Br6 -0.00128 -0.00099 -0.00338
Br7 0.00030 0.00071 -0.00036
Br8 0.00011 -0.00004 -0.00005
Br9 0.01841 0.06837 -0.00745
Br10 0.00002 -0.00123 -0.00463
Br11 0.00037 0.00044 0.00015
Br12 0.00019 0.00010 0.00026
Br13 0.00034 -0.00010 -0.00039
Br14 0.00030 0.00006 -0.00019
Br15 0.00022 0.00049 -0.00011
Br16 -0.00020 0.00007 0.00000
Br17 0.00045 -0.00051 -0.00099
Br18 -0.00024 0.00009 0.00016
Br19 -0.00031 -0.00063 -0.00056
Br20 -0.00033 -0.00027 0.00018
Br21 -0.00069 -0.00076 0.00017
Br22 0.00201 -0.00364 -0.00035
Br23 -0.00033 -0.00045 -0.00021
Br24 -0.00037 0.00012 -0.00002
Br25 -0.00036 -0.00054 -0.00030
Br26 0.00026 -0.00056 -0.00031
Br27 -0.00012 -0.00009 0.00001
Br28 -0.00015 -0.00086 0.00102
Br29 -0.00387 -0.00197 -0.00172
Br30 0.00044 -0.00078 -0.00034
Br31 -0.00230 0.00165 0.00044
Br32 -0.00024 -0.00018 -0.00019
Br33 -0.00046 -0.00073 -0.00068
Br34 0.00192 -0.00372 -0.00320
Br35 0.00031 -0.00001 0.00039
Br36 -0.00001 -0.00001 0.00096
Br37 -0.00032 -0.00020 -0.00059
Br38 -0.00164 -0.00279 -0.00423
Br39 -0.00018 -0.00057 0.00042
Br40 -0.00045 0.00009 0.00061
Br41 -0.00495 -0.00150 0.00269
Br42 -0.00419 -0.00637 0.00394
Y1 -0.00028 -0.00057 -0.00027
Y2 -0.00295 -0.00646 0.00068
Y3 -0.00086 0.00013 -0.00003
Y4 0.00027 0.00103 0.00231
Y5 -0.00022 0.00217 0.00050
Y6 0.00095 -0.00047 -0.00020
Y7 -0.00088 -0.00058 0.00008
Y8 0.00117 0.00035 0.00050
Y9 0.00030 -0.00026 -0.00133
Y10 -0.00031 0.00202 0.00414
Y11 0.00309 0.00116 -0.00223
Y12 -0.00743 -0.04084 0.00760
Ag1 -0.00001 0.00120 -0.00020
Ag2 0.00038 0.00023 -0.00031
Au1 0.00106 -0.00059 0.00159
Au2 -0.00174 0.00028 -0.00111

Br9 moved by 0.00168 0.00173 0.01480; energy -208261.544622
K1 0.00049 0.00008 -0.00039
K2 -0.00774 0.00236 0.00695
Br1 0.00045 0.00120 0.00035
Br2 -0.00068 -0.00086 0.00089
Br3 0.00017 -0.00020 0.00050
Br4 0.00036 -0.00022 0.00010
Br5 0.00105 -0.00757 0.00496
Br6 0.00156 0.00177 0.00602
Br7 0.00421 -0.00066 0.00135
Br8 0.00029 0.00000 0.00074
Br9 -0.02489 0.00318 -0.06428
Br10 -0.00085 0.00348 0.00780
Br11 0.00037 0.00035 0.00031
Br12 0.00015 0.00016 0.00088
Br13 -0.00066 -0.00014 0.00080
Br14 -0.00041 -0.00049 0.00066
Br15 -0.00010 0.00026 0.00065
Br16 -0.00001 -0.00032 -0.00036
Br17 -0.00017 0.00017 -0.00003
Br18 -0.00044 -0.00032 0.00028
Br19 0.00039 0.00026 0.00087
Br20 -0.00035 0.00010 0.00080
Br21 0.00002 0.00019 -0.00025
Br22 0.00033 -0.00024 -0.00105
Br23 0.00019 0.00056 0.00020
Br24 -0.00040 0.00046 0.00067
Br25 0.00014 0.00019 -0.00045
Br26 0.00027 -0.00043 -0.00087
Br27 -0.00006 0.00015 -0.00003
Br28 -0.00007 -0.00113 0.00128
Br29 0.00144 0.00259 -0.00035
Br30 0.00069 -0.00015 -0.00051
Br31 0.00235 -0.00053 -0.00181
Br32 0.00040 0.00018 -0.00022
Br33 -0.00009 0.00032 -0.00017
Br34 -0.00076 0.00201 -0.00054
Br35 0.00024 -0.00028 0.00066
Br36 0.00010 -0.00016 0.00014
Br37 0.00004 0.00036 0.00026
Br38 0.00098 0.00296 0.00049
Br39 -0.00020 -0.00090 0.00073
Br40 0.00039 -0.00022 0.00001
Br41 -0.00047 -0.00074 -0.00046
Br42 0.00067 0.00111 -0.00043
Y1 -0.00085 0.00002 -0.00139
Y2 0.02312 0.00050 0.03007
Y3 -0.00011 0.00070 -0.00201
Y4 0.00066 -0.00117 -0.00345
Y5 -0.00062 0.00020 0.00131
Y6 0.00071 -0.00172 -0.00141
Y7 -0.00066 0.00001 0.00092
Y8 0.00094 -0.00054 -0.00083
Y9 -0.00012 0.00051 -0.00132
Y10 0.00086 -0.00121 -0.00070
Y11 -0.00080 0.00026 0.00085
Y12 0.00002 -0.00759 0.01030
Ag1 0.00002 0.00126 -0.00080
Ag2 -0.00079 0.00000 0.00093
Au1 0.00002 -0.00003 0.00117
Au2 -0.00174 -0.00007 -0.00078

Br9 moved by -0.00168 -0.00173 -0.01480; energy -208261.544627
K1 0.00017 0.00030 0.00051
K2 0.00742 -0.00332 -0.00667
Br1 0.00037 0.00134 -0.00028
Br2 -0.00068 -0.00057 0.00015
Br3 0.00022 -0.00050 0.00036
Br4 0.00043 0.00004 -0.00026
Br5 -0.00087 0.00779 -0.00495
Br6 -0.00180 -0.00147 -0.00586
Br7 -0.00354 0.00137 -0.00214
Br8 0.00025 -0.00032 -0.00064
Br9 0.02316 -0.00352 0.06293
Br10 0.00033 -0.00337 -0.00726
Br11 0.00024 0.00050 -0.00024
Br12 0.00021 -0.00013 -0.00040
Br13 0.00059 -0.00013 -0.00065
Br14 0.00061 -0.00007 -0.00041
Br15 -0.00015 -0.00054 -0.00022
Br16 0.00014 0.00014 -0.00028
Br17 0.00039 -0.00049 -0.00093
Br18 0.00024 -0.00036 0.00005
Br19 -0.00047 -0.00076 -0.00103
Br20 -0.00020 -0.00026 -0.00037
Br21 0.00003 0.00001 0.00042
Br22 -0.00022 0.00000 0.00022
Br23 -0.00045 -0.00053 -0.00044
Br24 -0.00028 0.00010 -0.00066
Br25 0.00018 0.00028 0.00024
Br26 -0.00008 -0.00012 0.00021
Br27 -0.00007 0.00043 -0.00020
Br28 -0.00053 0.00206 -0.00140
Br29 -0.00149 -0.00163 0.00031
Br30 0.00012 -0.00019 -0.00030
Br31 -0.00276 0.00102 0.00223
Br32 -0.00023 -0.00003 -0.00012
Br33 -0.00022 -0.00039 -0.00051
Br34 0.00028 -0.00229 -0.00051
Br35 0.00022 -0.00011 0.00006
Br36 0.00028 -0.00016 0.00040
Br37 -0.00017 0.00018 -0.00061
Br38 -0.00116 -0.00295 -0.00135
Br39 -0.00033 -0.00072 0.00008
Br40 -0.00019 0.00002 0.00012
Br41 0.00060 0.00059 0.00034
Br42 -0.00056 -0.00092 0.00043
Y1 -0.00046 0.00035 0.00150
Y2 -0.02089 -0.00101 -0.02919
Y3 -0.00115 0.00048 0.00119
Y4 -0.00017 0.00164 0.00345
Y5 0.00072 0.00041 -0.00139
Y6 0.00086 -0.00068 0.00081
Y7 0.00046 -0.00201 0.00039
Y8 0.00025 -0.00135 0.00165
Y9 0.00009 -0.00006 -0.00009
Y10 -0.00021 0.00226 0.00248
Y11 0.00018 0.00008 -0.00115
Y12 0.00096 0.00807 -0.00972
Ag1 0.00002 0.00117 0.00015
Ag2 0.00046 0.00035 -0.00101
Au1 0.00051 -0.00011 0.00141
Au2 -0.00171 0.00008 -0.00087

Br10 moved by 0.01500 0.00003 0.00001; energy -208261.544488
K1 0.00026 0.00023 0.00010
K2 -0.00006 -0.00040 0.00054
Br1 0.00054 0.00144 0.00002
Br2 -0.00039 -0.00090 0.00052
Br3 0.00030 -0.00029 0.00033
Br4 0.00053 -0.00014 -0.00017
Br5 -0.00123 -0.00178 -0.00040
Br6 0.00816 -0.00177 0.00332
Br7 0.00051 0.00051 -0.00045
Br8 0.00032 -0.00014 -0.00028
Br9 -0.00155 0.00016 -0.00029
Br10 -0.08334 0.02140 -0.00748
Br11 0.00041 0.00053 0.00005
Br12 0.00036 -0.00002 0.00003
Br13 -0.00054 -0.00045 -0.00311
Br14 -0.00116 -0.00046 -0.00011
Br15 -0.00018 -0.00021 0.00023
Br16 0.00021 -0.00008 -0.00065
Br17 0.00014 -0.00018 -0.00047
Br18 0.00003 -0.00029 -0.00011
Br19 0.00193 0.00072 0.00152
Br20 -0.00026 0.00011 0.00039
Br21 0.00052 -0.00160 0.00070
Br22 0.00061 -0.00024 0.00036
Br23 0.00098 0.00217 0.00092
Br24 -0.00046 0.00043 0.00015
Br25 0.00023 -0.00004 0.00011
Br26 0.00029 -0.00031 -0.00010
Br27 -0.00016 0.00024 0.00003
Br28 -0.00044 0.00050 0.00008
Br29 0.00430 0.00289 -0.00297
Br30 0.00069 -0.00028 -0.00043
Br31 0.00501 -0.00098 -0.00314
Br32 0.00475 -0.00082 0.00090
Br33 -0.00019 -0.00003 -0.00036
Br34 -0.00035 -0.00015 -0.00056
Br35 0.00030 -0.00001 0.00026
Br36 0.00016 -0.00020 0.00018
Br37 -0.00010 0.00030 -0.00020
Br38 -0.00016 0.00005 -0.00045
Br39 0.00046 -0.00021 -0.00002
Br40 0.00048 -0.00039 0.00002
Br41 -0.00005 0.00008 0.00006
Br42 -0.00022 0.00003 0.00009
Y1 -0.00113 0.00007 0.00046
Y2 0.04111 -0.01987 -0.01644
Y3 -0.00101 -0.00048 0.00105
Y4 0.02341 0.00229 0.02578
Y5 -0.00139 0.00095 -0.00080
Y6 0.00016 -0.00217 -0.00043
Y7 -0.00036 -0.00129 -0.00008
Y8 0.00085 -0.00107 0.00023
Y9 -0.00073 -0.00006 -0.00059
Y10 0.00043 0.00057 0.00095
Y11 -0.00014 0.00107 -0.00031
Y12 0.00139 -0.00018 0.00053
Ag1 -0.00007 0.00128 -0.00034
Ag2 -0.00086 -0.00061 0.00018
Au1 -0.00149 0.00011 0.00152
Au2 -0.00181 -0.00002 -0.00088

Br10 moved by -0.01500 -0.00003 -0.00001; energy -208261.544505
K1 0.00040 0.00016 0.00003
K2 -0.00056 -0.00049 -0.00010
Br1 0.00028 0.00109 0.00005
Br2 -0.00098 -0.00052 0.00052
Br3 0.00007 -0.00041 0.00053
Br4 0.00026 -0.00004 0.00001
Br5 0.00138 0.00218 0.00035
Br6 -0.00821 0.00199 -0.00315
Br7 0.00024 0.00018 -0.00033
Br8 0.00022 -0.00018 0.00037
Br9 0.00177 -0.00013 0.00054
Br10 0.08093 -0.02036 0.00826
Br11 0.00020 0.00032 0.00002
Br12 0.00000 0.00005 0.00045
Br13 0.00050 0.00018 0.00327
Br14 0.00138 -0.00007 0.00031
Br15 -0.00007 -0.00007 0.00020
Br16 -0.00008 -0.00010 0.00001
Br17 0.00008 -0.00014 -0.00050
Br18 -0.00023 -0.00039 0.00043
Br19 -0.00203 -0.00125 -0.00173
Br20 -0.00030 -0.00028 0.00003
Br21 -0.00048 0.00181 -0.00054
Br22 -0.00050 0.00000 -0.00120
Br23 -0.00127 -0.00216 -0.00116
Br24 -0.00022 0.00013 -0.00014
Br25 0.00009 0.00050 -0.00033
Br26 -0.00009 -0.00025 -0.00057
Br27 0.00004 0.00033 -0.00026
Br28 -0.00015 0.00039 -0.00016
Br29 -0.00435 -0.00191 0.00288
Br30 0.00012 -0.00005 -0.00038
Br31 -0.00537 0.00148 0.00357
Br32 -0.00477 0.00102 -0.00130
Br33 -0.00012 -0.00004 -0.00032
Br34 -0.00012 -0.00015 -0.00052
Br35 0.00017 -0.00038 0.00046
Br36 0.00021 -0.00012 0.00037
Br37 -0.00002 0.00024 -0.00015
Br38 0.00001 0.00002 -0.00042
Br39 -0.00100 -0.00143 0.00086
Br40 -0.00029 0.00020 0.00013
Br41 0.00016 -0.00026 -0.00016
Br42 0.00029 0.00011 -0.00006
Y1 -0.00018 0.00030 -0.00034
Y2 -0.03887 0.01788 0.01442
Y3 -0.00029 0.00166 -0.00189
Y4 -0.02275 -0.00167 -0.02484
Y5 0.00149 -0.00036 0.00073
Y6 0.00143 -0.00021 -0.00016
Y7 0.00015 -0.00070 0.00142
Y8 0.00034 -0.00080 0.00059
Y9 0.00071 0.00051 -0.00084
Y10 0.00023 0.00047 0.00086
Y11 -0.00046 -0.00070 -0.00002
Y12 -0.00044 0.00054 0.00016
Ag1 0.00011 0.00115 -0.00032
Ag2 0.00053 0.00096 -0.00025
Au1 0.00206 -0.00027 0.00105
Au2 -0.00164 0.00004 -0.00077

Br10 moved by 0.00373 0.01453 0.00000; energy -208261.544953
K1 0.00034 0.00019 -0.00005
K2 -0.00017 -0.00039 -0.00017
Br1 0.00073 0.00179 0.00002
Br2 -0.00064 -0.00069 0.00051
Br3 0.00044 -0.00039 0.00024
Br4 0.00043 0.00005 -0.00014
Br5 -0.00095 0.00504 0.00210
Br6 -0.00027 -0.00204 -0.00122
Br7 0.00039 0.00024 -0.00023
Br8 0.00030 -0.00024 0.00022
Br9 -0.00019 0.00124 0.00321
Br10 -0.00035 -0.02187 -0.01864
Br11 0.00032 0.00037 0.00020
Br12 0.00019 -0.00004 0.00043
Br13 -0.00133 -0.00054 0.00230
Br14 -0.00032 -0.00042 -0.00244
Br15 -0.00014 -0.00016 0.00039
Br16 0.00006 -0.00019 -0.00018
Br17 0.00005 -0.00004 -0.00032
Br18 -0.00019 -0.00043 0.00041
Br19 0.00161 0.00100 0.00152
Br20 -0.00013 0.00022 0.00076
Br21 -0.00080 0.00238 -0.00030
Br22 0.00004 0.00005 -0.00068
Br23 0.00358 0.00361 0.00281
Br24 -0.00038 0.00049 0.00044
Br25 0.00021 0.00040 -0.00025
Br26 0.00011 -0.00028 -0.00036
Br27 -0.00014 0.00029 -0.00002
Br28 -0.00035 0.00033 0.00011
Br29 0.00289 0.00030 -0.00171
Br30 0.00030 -0.00003 -0.00054
Br31 -0.00232 0.00145 0.00170
Br32 0.00054 -0.00012 0.00002
Br33 -0.00008 0.00010 -0.00020
Br34 -0.00028 0.00014 -0.00009
Br35 0.00019 -0.00029 0.00037
Br36 0.00015 -0.00016 0.00012
Br37 0.00001 0.00042 -0.00004
Br38 0.00002 0.00025 0.00003
Br39 -0.00015 -0.00079 0.00019
Br40 0.00004 -0.00002 -0.00010
Br41 0.00034 0.00022 -0.00023
Br42 0.00037 0.00047 -0.00015
Y1 -0.00063 0.00035 -0.00054
Y2 -0.00509 0.00577 0.00417
Y3 -0.00080 0.00196 -0.00053
Y4 0.00554 0.00407 0.00927
Y5 0.00009 0.00036 0.00044
Y6 -0.00077 -0.00245 -0.00164
Y7 -0.00012 -0.00079 0.00037
Y8 0.00066 -0.00120 -0.00026
Y9 -0.00004 0.00009 -0.00039
Y10 0.00035 0.00015 0.00027
Y11 -0.00066 -0.00077 0.00048
Y12 -0.00109 -0.00128 -0.00115
Ag1 -0.00001 0.00112 -0.00042
Ag2 -0.00008 0.00072 -0.00017
Au1 -0.00004 0.00007 0.00080
Au2 -0.00181 -0.00010 -0.00070

Br10 moved by -0.00373 -0.01453 0.00000; energy -208261.544955
K1 0.00032 0.00020 0.00017
K2 -0.00046 -0.00050 0.00061
Br1 0.00009 0.00075 0.00005
Br2 -0.00073 -0.00073 0.00053
Br3 -0.00006 -0.00031 0.00062
Br4 0.00036 -0.00022 -0.00003
Br5 0.00117 -0.00479 -0.00222
Br6 -0.00002 0.00233 0.00129
Br7 0.00036 0.00044 -0.00055
Br8 0.00024 -0.00008 -0.00012
Br9 0.00043 -0.00122 -0.00301
Br10 -0.00008 0.02179 0.01899
Br11 0.00029 0.00048 -0.00013
Br12 0.00017 0.00007 0.00005
Br13 0.00127 0.00026 -0.00214
Br14 0.00053 -0.00015 0.00273
Br15 -0.00011 -0.00012 0.00004
Br16 0.00008 0.00000 -0.00045
Br17 0.00017 -0.00028 -0.00064
Br18 -0.00001 -0.00025 -0.00007
Br19 -0.00172 -0.00151 -0.00171
Br20 -0.00043 -0.00039 -0.00033
Br21 0.00080 -0.00211 0.00046
Br22 0.00006 -0.00027 -0.00017
Br23 -0.00375 -0.00351 -0.00296
Br24 -0.00030 0.00008 -0.00043
Br25 0.00011 0.00006 0.00004
Br26 0.00009 -0.00029 -0.00031
Br27 0.00001 0.00028 -0.00021
Br28 -0.00024 0.00056 -0.00018
Br29 -0.00292 0.00064 0.00165
Br30 0.00050 -0.00031 -0.00027
Br31 0.00187 -0.00095 -0.00123
Br32 -0.00036 0.00027 -0.00035
Br33 -0.00023 -0.00017 -0.00048
Br34 -0.00020 -0.00044 -0.00099
Br35 0.00027 -0.00010 0.00035
Br36 0.00022 -0.00016 0.00043
Br37 -0.00013 0.00012 -0.00030
Br38 -0.00017 -0.00018 -0.00090
Br39 -0.00038 -0.00084 0.00063
Br40 0.00015 -0.00017 0.00024
Br41 -0.00024 -0.00039 0.00014
Br42 -0.00030 -0.00033 0.00019
Y1 -0.00068 0.00002 0.00065
Y2 0.00558 -0.00638 -0.00488
Y3 -0.00047 -0.00079 -0.00029
Y4 -0.00514 -0.00371 -0.00927
Y5 0.00001 0.00024 -0.00052
Y6 0.00234 0.00007 0.00102
Y7 -0.00009 -0.00121 0.00096
Y8 0.00054 -0.00068 0.00108
Y9 0.00002 0.00035 -0.00103
Y10 0.00030 0.00089 0.00153
Y11 0.00007 0.00113 -0.00080
Y12 0.00206 0.00163 0.00185
Ag1 0.00005 0.00131 -0.00024
Ag2 -0.00024 -0.00036 0.00010
Au1 0.00058 -0.00021 0.00178
Au2 -0.00164 0.00012 -0.00095

Br10 moved by 0.00168 0.00173 0.01480; energy -208261.544529
K1 0.00036 0.00025 -0.00041
K2 0.00002 -0.00058 -0.00091
Br1 0.00082 0.00183 -0.00020
Br2 -0.00050 -0.00092 0.00043
Br3 0.00065 -0.00030 -0.00028
Br4 0.00042 0.00001 -0.00022
Br5 0.00004 0.00356 0.00001
Br6 0.00424 -0.00239 -0.00444
Br7 0.00045 0.00026 0.00028
Br8 -0.00004 0.00011 0.00128
Br9 -0.00048 0.00509 0.00732
Br10 -0.01583 -0.01819 -0.07561
Br11 0.00051 0.00050 0.00082
Br12 -0.00009 0.00019 0.00119
Br13 -0.00369 0.00110 0.00637
Br14 -0.00118 -0.00400 0.00511
Br15 -0.00017 -0.00033 0.00083
Br16 -0.00020 0.00003 0.00057
Br17 0.00000 0.00002 0.00002
Br18 -0.00035 -0.00047 0.00089
Br19 0.00593 0.00309 0.00627
Br20 -0.00007 0.00055 0.00108
Br21 -0.00011 0.00019 -0.00043
Br22 0.00081 -0.00050 0.00084
Br23 0.00296 0.00421 0.00050
Br24 -0.00034 0.00072 0.00082
Br25 0.00012 0.00023 -0.00041
Br26 0.00001 -0.00031 -0.00003
Br27 -0.00036 0.00012 0.00036
Br28 -0.00061 0.00019 0.00050
Br29 -0.00391 -0.00131 0.00084
Br30 0.00039 -0.00036 -0.00073
Br31 -0.00429 0.00159 0.00349
Br32 0.00154 -0.00055 -0.00015
Br33 0.00000 0.00001 0.00030
Br34 -0.00031 0.00045 0.00028
Br35 -0.00025 -0.00074 0.00040
Br36 0.00008 -0.00028 -0.00053
Br37 0.00009 0.00027 0.00041
Br38 0.00006 0.00053 0.00050
Br39 -0.00085 -0.00120 -0.00003
Br40 0.00010 -0.00030 -0.00072
Br41 0.00049 0.00050 -0.00038
Br42 0.00053 0.00065 -0.00035
Y1 -0.00008 -0.00029 -0.00256
Y2 -0.00632 0.00573 0.01086
Y3 0.00276 0.00230 -0.00216
Y4 0.02025 0.00506 0.03918
Y5 -0.00019 0.00130 0.00078
Y6 -0.00163 -0.00438 -0.00056
Y7 -0.00025 -0.00088 -0.00150
Y8 0.00087 -0.00111 -0.00165
Y9 0.00001 0.00072 0.00060
Y10 0.00045 0.00021 -0.00108
Y11 -0.00065 -0.00041 0.00165
Y12 -0.00115 -0.00328 -0.00048
Ag1 -0.00003 0.00126 -0.00063
Ag2 0.00024 0.00070 -0.00075
Au1 0.00044 -0.00032 0.00279
Au2 -0.00173 -0.00016 -0.00039

Br10 moved by -0.00168 -0.00173 -0.01480; energy -208261.544539
K1 0.00030 0.00013 0.00053
K2 -0.00066 -0.00031 0.00134
Br1 0.00001 0.00072 0.00026
Br2 -0.00087 -0.00051 0.00060
Br3 -0.00026 -0.00040 0.00113
Br4 0.00037 -0.00019 0.00005
Br5 0.00012 -0.00315 -0.00004
Br6 -0.00451 0.00266 0.00446
Br7 0.00029 0.00043 -0.00106
Br8 0.00058 -0.00043 -0.00118
Br9 0.00074 -0.00523 -0.00733
Br10 0.01313 0.01801 0.07335
Br11 0.00011 0.00035 -0.00074
Br12 0.00045 -0.00016 -0.00071
Br13 0.00354 -0.00131 -0.00606
Br14 0.00138 0.00336 -0.00477
Br15 -0.00007 0.00005 -0.00040
Br16 0.00034 -0.00021 -0.00120
Br17 0.00022 -0.00034 -0.00099
Br18 0.00014 -0.00021 -0.00056
Br19 -0.00591 -0.00355 -0.00632
Br20 -0.00048 -0.00071 -0.00065
Br21 0.00016 -0.00002 0.00060
Br22 -0.00072 0.00028 -0.00170
Br23 -0.00321 -0.00415 -0.00075
Br24 -0.00034 -0.00016 -0.00080
Br25 0.00019 0.00023 0.00020
Br26 0.00018 -0.00025 -0.00063
Br27 0.00023 0.00045 -0.00059
Br28 0.00001 0.00070 -0.00056
Br29 0.00385 0.00225 -0.00085
Br30 0.00041 0.00002 -0.00008
Br31 0.00384 -0.00107 -0.00304
Br32 -0.00140 0.00071 -0.00019
Br33 -0.00030 -0.00008 -0.00097
Br34 -0.00016 -0.00075 -0.00135
Br35 0.00072 0.00035 0.00032
Br36 0.00029 -0.00005 0.00108
Br37 -0.00022 0.00027 -0.00076
Br38 -0.00021 -0.00046 -0.00136
Br39 0.00032 -0.00042 0.00083
Br40 0.00009 0.00011 0.00086
Br41 -0.00039 -0.00066 0.00028
Br42 -0.00045 -0.00051 0.00039
Y1 -0.00123 0.00065 0.00265
Y2 0.00736 -0.00672 -0.01167
Y3 -0.00399 -0.00111 0.00136
Y4 -0.01806 -0.00413 -0.03655
Y5 0.00028 -0.00069 -0.00087
Y6 0.00318 0.00194 -0.00002
Y7 0.00005 -0.00113 0.00281
Y8 0.00033 -0.00077 0.00245
Y9 -0.00004 -0.00029 -0.00199
Y10 0.00020 0.00084 0.00287
Y11 0.00007 0.00078 -0.00198
Y12 0.00212 0.00365 0.00113
Ag1 0.00007 0.00117 -0.00003
Ag2 -0.00057 -0.00034 0.00066
Au1 0.00009 0.00019 -0.00020
Au2 -0.00172 0.00018 -0.00126

Br11 moved by 0.01500 0.00003 0.00001; energy -208261.544830
K1 0.00021 -0.00049 -0.00003
K2 -0.00123 -0.00042 0.00036
Br1 0.00049 0.00128 0.00003
Br2 -0.00063 -0.00054 0.00060
Br3 0.00024 -0.00045 0.00046
Br4 0.00039 -0.00023 0.00010
Br5 0.00016 0.00021 0.00002
Br6 -0.00014 0.00014 0.00015
Br7 -0.00235 -0.00201 0.00052
Br8 -0.00099 -0.00078 0.00036
Br9 0.00022 -0.00008 0.00017
Br10 -0.00015 0.00000 0.00036
Br11 -0.03803 -0.02212 -0.01902
Br12 0.00084 0.00219 0.00189
Br13 -0.00035 -0.00013 0.00022
Br14 -0.00017 -0.00021 0.00032
Br15 0.00013 0.00004 0.00014
Br16 0.00674 0.00206 -0.00615
Br17 0.00103 -0.00155 -0.00080
Br18 0.00203 0.00339 -0.00220
Br19 -0.00012 -0.00033 -0.00005
Br20 0.00062 -0.00035 -0.00018
Br21 0.00004 0.00030 0.00036
Br22 0.00171 0.00074 0.00439
Br23 -0.00015 -0.00009 -0.00008
Br24 0.00062 0.00043 -0.00098
Br25 0.00019 0.00055 -0.00001
Br26 -0.00154 -0.00004 0.00009
Br27 0.00277 0.00398 0.00028
Br28 0.00661 0.00026 0.00139
Br29 0.00004 0.00041 -0.00007
Br30 0.00018 -0.00010 -0.00023
Br31 0.00000 0.00024 -0.00017
Br32 -0.00010 -0.00001 -0.00004
Br33 0.00037 0.00037 -0.00024
Br34 -0.00010 -0.00006 -0.00061
Br35 0.00022 0.00015 0.00039
Br36 0.00015 -0.00007 0.00044
Br37 0.00030 0.00074 -0.00034
Br38 -0.00002 0.00005 -0.00049
Br39 -0.00017 -0.00062 0.00066
Br40 0.00005 0.00001 0.00023
Br41 0.00005 -0.00006 -0.00002
Br42 0.00005 0.00019 0.00003
Y1 0.00685 0.01105 -0.00162
Y2 -0.00021 -0.00018 -0.00042
Y3 0.00040 -0.00054 -0.00152
Y4 0.00063 0.00030 -0.00041
Y5 0.00156 -0.00052 -0.00126
Y6 0.00027 -0.00090 -0.00032
Y7 0.01351 0.00484 0.01963
Y8 -0.00224 -0.00223 0.00259
Y9 0.00007 -0.00005 -0.00095
Y10 -0.00027 -0.00012 0.00112
Y11 -0.00029 -0.00017 -0.00049
Y12 0.00037 0.00022 0.00039
Ag1 -0.00011 0.00127 -0.00035
Ag2 0.00080 0.00008 0.00100
Au1 0.00023 -0.00011 0.00126
Au2 -0.00175 0.00011 -0.00095

Br11 moved by -0.01500 -0.00003 -0.00001; energy -208261.544821
K1 0.00045 0.00087 0.00015
K2 0.00060 -0.00047 0.00008
Br1 0.00033 0.00126 0.00003
Br2 -0.00074 -0.00088 0.00044
Br3 0.00014 -0.00025 0.00040
Br4 0.00041 0.00006 -0.00026
Br5 -0.00001 0.00016 -0.00009
Br6 -0.00011 0.00014 -0.00008
Br7 0.00308 0.00272 -0.00134
Br8 0.00153 0.00048 -0.00026
Br9 0.00001 0.00009 0.00005
Br10 -0.00036 0.00002 -0.00002
Br11 0.03849 0.02301 0.01815
Br12 -0.00049 -0.00220 -0.00142
Br13 0.00028 -0.00014 -0.00007
Br14 0.00038 -0.00035 -0.00007
Br15 -0.00038 -0.00031 0.00029
Br16 -0.00674 -0.00231 0.00566
Br17 -0.00082 0.00126 -0.00016
Br18 -0.00224 -0.00405 0.00252
Br19 0.00004 -0.00017 -0.00011
Br20 -0.00120 0.00019 0.00060
Br21 0.00000 -0.00012 -0.00020
Br22 -0.00159 -0.00097 -0.00524
Br23 -0.00012 0.00011 -0.00016
Br24 -0.00128 0.00015 0.00097
Br25 0.00013 -0.00009 -0.00021
Br26 0.00173 -0.00053 -0.00077
Br27 -0.00288 -0.00336 -0.00049
Br28 -0.00704 0.00061 -0.00138
Br29 -0.00011 0.00054 0.00004
Br30 0.00063 -0.00024 -0.00058
Br31 -0.00040 0.00027 0.00062
Br32 0.00027 0.00017 -0.00030
Br33 -0.00068 -0.00044 -0.00044
Br34 -0.00038 -0.00024 -0.00048
Br35 0.00025 -0.00054 0.00034
Br36 0.00022 -0.00025 0.00011
Br37 -0.00042 -0.00019 -0.00001
Br38 -0.00013 0.00002 -0.00037
Br39 -0.00035 -0.00100 0.00015
Br40 0.00014 -0.00020 -0.00008
Br41 0.00006 -0.00010 -0.00008
Br42 0.00003 -0.00005 0.00001
Y1 -0.00811 -0.01097 0.00181
Y2 0.00078 -0.00058 -0.00030
Y3 -0.00167 0.00171 0.00069
Y4 -0.00015 0.00018 0.00042
Y5 -0.00145 0.00113 0.00119
Y6 0.00130 -0.00150 -0.00028
Y7 -0.01360 -0.00662 -0.01761
Y8 0.00344 0.00034 -0.00176
Y9 -0.00010 0.00049 -0.00046
Y10 0.00092 0.00116 0.00068
Y11 -0.00030 0.00054 0.00017
Y12 0.00060 0.00014 0.00030
Ag1 0.00016 0.00116 -0.00032
Ag2 -0.00115 0.00028 -0.00107
Au1 0.00030 -0.00003 0.00133
Au2 -0.00170 -0.00009 -0.00071

Br11 moved by 0.00373 0.01453 0.00000; energy -208261.544578
K1 -0.00018 -0.00113 -0.00022
K2 -0.00142 -0.00031 0.00045
Br1 0.00052 0.00130 -0.00005
Br2 -0.00056 -0.00034 0.00058
Br3 0.00033 -0.00052 0.00043
Br4 0.00039 0.00096 -0.00117
Br5 0.00013 0.00026 -0.00005
Br6 -0.00018 0.00008 0.00009
Br7 -0.00198 -0.00083 -0.00565
Br8 -0.00158 0.00589 0.00309
Br9 0.00013 -0.00003 0.00005
Br10 -0.00013 -0.00007 0.00029
Br11 -0.03035 -0.06576 0.00802
Br12 0.00159 0.00237 0.00312
Br13 -0.00043 -0.00037 0.00076
Br14 -0.00040 -0.00031 0.00062
Br15 0.00012 0.00057 0.00008
Br16 0.00482 -0.00080 -0.00421
Br17 -0.00191 0.00266 -0.00011
Br18 0.00329 0.00721 -0.00438
Br19 -0.00010 -0.00056 -0.00007
Br20 0.00037 -0.00033 -0.00015
Br21 0.00018 0.00047 0.00052
Br22 0.00148 0.00115 0.00458
Br23 -0.00022 -0.00023 -0.00016
Br24 0.00076 0.00024 -0.00092
Br25 0.00030 0.00074 -0.00003
Br26 -0.00119 0.00028 0.00262
Br27 0.00538 0.00531 0.00126
Br28 0.00253 -0.00084 -0.00004
Br29 0.00000 0.00031 -0.00006
Br30 0.00011 -0.00008 -0.00005
Br31 0.00014 0.00011 -0.00028
Br32 -0.00007 -0.00026 -0.00003
Br33 0.00039 0.00024 -0.00013
Br34 -0.00015 0.00009 -0.00046
Br35 0.00051 0.00054 0.00062
Br36 0.00019 -0.00001 0.00036
Br37 0.00021 0.00098 -0.00042
Br38 -0.00038 0.00032 -0.00032
Br39 0.00010 -0.00036 0.00093
Br40 0.00008 0.00006 0.00014
Br41 0.00005 0.00021 -0.00014
Br42 0.00008 0.00031 -0.00003
Y1 0.01407 0.03685 -0.01101
Y2 -0.00017 0.00003 -0.00012
Y3 -0.00039 -0.00053 -0.00408
Y4 0.00064 0.00074 -0.00045
Y5 0.00092 -0.00060 -0.00233
Y6 0.00008 -0.00039 0.00022
Y7 0.00568 0.00655 0.00515
Y8 -0.00307 -0.00102 0.00197
Y9 -0.00034 -0.00087 -0.00082
Y10 0.00088 -0.00141 0.00037
Y11 -0.00047 -0.00052 -0.00025
Y12 0.00063 -0.00017 0.00056
Ag1 0.00018 0.00096 0.00011
Ag2 -0.00005 0.00073 0.00097
Au1 0.00020 -0.00006 0.00124
Au2 -0.00177 0.00017 -0.00097

Br11 moved by -0.00373 -0.01453 0.00000; energy -208261.544549
K1 0.00084 0.00152 0.00036
K2 0.00080 -0.00059 -0.00001
Br1 0.00031 0.00123 0.00012
Br2 -0.00080 -0.00109 0.00046
Br3 0.00005 -0.00019 0.00043
Br4 0.00040 -0.00113 0.00099
Br5 0.00002 0.00011 -0.00002
Br6 -0.00008 0.00020 -0.00001
Br7 0.00274 0.00155 0.00489
Br8 0.00217 -0.00636 -0.00303
Br9 0.00009 0.00004 0.00017
Br10 -0.00038 0.00009 0.00005
Br11 0.03215 0.06944 -0.00936
Br12 -0.00126 -0.00239 -0.00269
Br13 0.00036 0.00011 -0.00061
Br14 0.00060 -0.00025 -0.00037
Br15 -0.00037 -0.00085 0.00035
Br16 -0.00471 0.00066 0.00361
Br17 0.00209 -0.00293 -0.00084
Br18 -0.00355 -0.00803 0.00479
Br19 0.00003 0.00006 -0.00009
Br20 -0.00093 0.00016 0.00058
Br21 -0.00014 -0.00028 -0.00035
Br22 -0.00139 -0.00138 -0.00547
Br23 -0.00005 0.00025 -0.00008
Br24 -0.00143 0.00032 0.00093
Br25 0.00002 -0.00029 -0.00018
Br26 0.00139 -0.00085 -0.00330
Br27 -0.00538 -0.00462 -0.00141
Br28 -0.00318 0.00171 -0.00004
Br29 -0.00007 0.00063 0.00003
Br30 0.00069 -0.00026 -0.00076
Br31 -0.00054 0.00040 0.00073
Br32 0.00024 0.00041 -0.00031
Br33 -0.00070 -0.00032 -0.00055
Br34 -0.00032 -0.00039 -0.00062
Br35 -0.00005 -0.00094 0.00010
Br36 0.00018 -0.00031 0.00019
Br37 -0.00034 -0.00045 0.00007
Br38 0.00023 -0.00025 -0.00054
Br39 -0.00063 -0.00127 -0.00012
Br40 0.00011 -0.00025 0.00001
Br41 0.00005 -0.00037 0.00005
Br42 0.00000 -0.00017 0.00007
Y1 -0.01665 -0.03920 0.01223
Y2 0.00074 -0.00080 -0.00059
Y3 -0.00088 0.00168 0.00329
Y4 -0.00015 -0.00026 0.00046
Y5 -0.00081 0.00122 0.00227
Y6 0.00149 -0.00201 -0.00083
Y7 -0.00578 -0.00861 -0.00359
Y8 0.00426 -0.00081 -0.00115
Y9 0.00032 0.00133 -0.00059
Y10 -0.00024 0.00247 0.00143
Y11 -0.00012 0.00089 -0.00008
Y12 0.00033 0.00052 0.00013
Ag1 -0.00014 0.00147 -0.00077
Ag2 -0.00029 -0.00038 -0.00105
Au1 0.00033 -0.00009 0.00134
Au2 -0.00168 -0.00015 -0.00068

Br11 moved by 0.00168 0.00173 0.01480; energy -208261.544518
K1 0.00028 -0.00015 0.00043
K2 -0.00057 -0.00018 0.00050
Br1 0.00041 0.00126 0.00029
Br2 -0.00060 -0.00067 0.00063
Br3 0.00002 -0.00041 0.00078
Br4 0.00042 -0.00158 0.00154
Br5 0.00014 0.00016 0.00016
Br6 -0.00028 0.00029 0.00067
Br7 -0.00031 -0.00556 0.00476
Br8 -0.00017 0.00279 0.00006
Br9 0.00028 -0.00017 0.00038
Br10 -0.00022 0.00016 0.00096
Br11 -0.02591 0.00365 -0.07852
Br12 0.00114 0.00241 0.00064
Br13 -0.00095 0.00078 0.00149
Br14 -0.00032 -0.00016 0.00046
Br15 -0.00002 -0.00009 -0.00010
Br16 -0.00207 -0.00146 -0.00106
Br17 0.00038 -0.00026 -0.00112
Br18 0.00054 0.00104 -0.00048
Br19 -0.00006 -0.00029 0.00013
Br20 0.00046 -0.00038 -0.00016
Br21 0.00029 0.00053 0.00092
Br22 0.00203 0.00124 0.00707
Br23 -0.00015 -0.00009 0.00022
Br24 -0.00107 0.00006 -0.00021
Br25 0.00038 0.00080 0.00029
Br26 -0.00153 0.00117 0.00316
Br27 0.00240 0.00337 -0.00159
Br28 0.00351 0.00016 -0.00130
Br29 -0.00006 0.00037 0.00011
Br30 -0.00003 0.00005 0.00013
Br31 -0.00031 0.00025 0.00028
Br32 -0.00019 0.00001 0.00014
Br33 0.00009 0.00025 -0.00081
Br34 -0.00024 -0.00021 -0.00085
Br35 0.00036 0.00024 0.00050
Br36 0.00016 0.00003 0.00093
Br37 0.00015 0.00061 -0.00060
Br38 0.00012 -0.00018 -0.00085
Br39 -0.00004 -0.00067 0.00092
Br40 0.00005 0.00008 0.00073
Br41 0.00006 -0.00029 0.00014
Br42 0.00001 0.00017 0.00010
Y1 -0.00605 -0.01549 0.01435
Y2 0.00019 -0.00026 -0.00146
Y3 -0.00048 -0.00124 -0.00239
Y4 0.00137 -0.00010 -0.00165
Y5 0.00148 -0.00127 -0.00337
Y6 0.00102 -0.00135 -0.00137
Y7 0.02620 0.00860 0.05172
Y8 -0.00112 -0.00125 0.00364
Y9 0.00020 0.00064 -0.00186
Y10 -0.00044 0.00039 0.00233
Y11 -0.00039 -0.00032 -0.00148
Y12 0.00032 0.00056 0.00034
Ag1 -0.00040 0.00156 -0.00039
Ag2 0.00110 0.00035 -0.00028
Au1 0.00024 -0.00017 0.00116
Au2 -0.00182 0.00021 -0.00116

Br11 moved by -0.00168 -0.00173 -0.01480; energy -208261.544529
K1 0.00037 0.00053 -0.00031
K2 -0.00007 -0.00071 -0.00005
Br1 0.00042 0.00127 -0.00023
Br2 -0.00077 -0.00076 0.00042
Br3 0.00036 -0.00029 0.00008
Br4 0.00037 0.00146 -0.00176
Br5 0.00002 0.00022 -0.00023
Br6 0.00003 0.00000 -0.00060
Br7 0.00106 0.00612 -0.00545
Br8 0.00071 -0.00307 0.00008
Br9 -0.00006 0.00017 -0.00017
Br10 -0.00029 -0.00015 -0.00062
Br11 0.02450 -0.00359 0.07582
Br12 -0.00079 -0.00243 -0.00014
Br13 0.00090 -0.00109 -0.00139
Br14 0.00052 -0.00040 -0.00021
Br15 -0.00022 -0.00018 0.00053
Br16 0.00224 0.00128 0.00037
Br17 -0.00015 -0.00008 0.00016
Br18 -0.00071 -0.00164 0.00076
Br19 -0.00002 -0.00022 -0.00029
Br20 -0.00102 0.00022 0.00059
Br21 -0.00025 -0.00034 -0.00074
Br22 -0.00190 -0.00146 -0.00779
Br23 -0.00012 0.00011 -0.00045
Br24 0.00040 0.00050 0.00023
Br25 -0.00007 -0.00033 -0.00050
Br26 0.00170 -0.00171 -0.00377
Br27 -0.00252 -0.00278 0.00133
Br28 -0.00409 0.00072 0.00120
Br29 -0.00001 0.00057 -0.00015
Br30 0.00083 -0.00039 -0.00094
Br31 -0.00009 0.00025 0.00016
Br32 0.00036 0.00014 -0.00048
Br33 -0.00039 -0.00031 0.00013
Br34 -0.00024 -0.00009 -0.00023
Br35 0.00011 -0.00063 0.00022
Br36 0.00021 -0.00035 -0.00038
Br37 -0.00028 -0.00006 0.00026
Br38 -0.00027 0.00025 -0.00002
Br39 -0.00048 -0.00096 -0.00010
Br40 0.00014 -0.00027 -0.00059
Br41 0.00005 0.00012 -0.00023
Br42 0.00006 -0.00002 -0.00007
Y1 0.00473 0.01581 -0.01442
Y2 0.00037 -0.00050 0.00075
Y3 -0.00079 0.00243 0.00152
Y4 -0.00091 0.00059 0.00167
Y5 -0.00134 0.00186 0.00327
Y6 0.00055 -0.00105 0.00077
Y7 -0.02445 -0.00977 -0.04749
Y8 0.00231 -0.00062 -0.00284
Y9 -0.00023 -0.00020 0.00044
Y10 0.00108 0.00065 -0.00052
Y11 -0.00020 0.00067 0.00116
Y12 0.00065 -0.00020 0.00036
Ag1 0.00045 0.00086 -0.00027
Ag2 -0.00142 0.00000 0.00022
Au1 0.00030 0.00002 0.00142
Au2 -0.00163 -0.00019 -0.00050

Br12 moved by 0.01500 0.00003 0.00001; energy -208261.544579
K1 0.00075 -0.00033 -0.00008
K2 -0.00075 -0.00052 0.00115
Br1 0.00053 0.00109 0.00019
Br2 -0.00034 0.00058 0.00135
Br3 0.00045 -0.00086 0.00125
Br4 0.00012 -0.00005 -0.00001
Br5 0.00008 0.00015 -0.00011
Br6 0.00023 0.00013 -0.00030
Br7 0.00150 0.00102 0.00120
Br8 0.01032 -0.00249 0.00444
Br9 0.00021 -0.00003 0.00007
Br10 -0.00007 -0.00003 -0.00013
Br11 0.00097 0.00172 0.00078
Br12 -0.07159 0.01338 -0.01288
Br13 0.00251 0.00124 -0.00194
Br14 0.00473 -0.00065 -0.00164
Br15 0.00106 0.00042 -0.00009
Br16 -0.00128 -0.00036 -0.00179
Br17 0.00037 -0.00003 -0.00063
Br18 -0.00181 -0.00084 -0.00039
Br19 0.00177 -0.00021 0.00098
Br20 0.00097 -0.00141 0.00008
Br21 -0.00007 0.00009 0.00005
Br22 0.00007 0.00002 -0.00024
Br23 0.00037 0.00040 -0.00002
Br24 -0.00002 0.00018 0.00002
Br25 0.00010 0.00024 -0.00016
Br26 -0.00010 -0.00022 -0.00027
Br27 0.00019 0.00040 -0.00021
Br28 -0.00005 0.00056 -0.00015
Br29 0.00005 0.00055 -0.00007
Br30 0.00033 -0.00026 -0.00010
Br31 -0.00010 0.00028 0.00005
Br32 -0.00002 0.00019 -0.00009
Br33 -0.00003 -0.00001 -0.00039
Br34 -0.00012 -0.00020 -0.00066
Br35 -0.00088 -0.00196 0.00032
Br36 0.00006 -0.00016 0.00024
Br37 0.00010 0.00002 -0.00009
Br38 0.00016 -0.00005 -0.00045
Br39 -0.00192 -0.00119 -0.00040
Br40 -0.00001 -0.00012 0.00007
Br41 0.00005 -0.00013 -0.00004
Br42 0.00005 0.00003 0.00002
Y1 0.02323 0.00432 0.02427
Y2 -0.00008 -0.00035 0.00002
Y3 0.03114 -0.01256 -0.01404
Y4 -0.00228 -0.00125 0.00062
Y5 0.00042 0.00014 -0.00014
Y6 -0.00028 -0.00075 -0.00105
Y7 -0.00059 -0.00188 0.00026
Y8 -0.00043 -0.00044 0.00083
Y9 0.00136 0.00011 -0.00099
Y10 -0.00050 0.00037 0.00121
Y11 -0.00018 0.00023 -0.00005
Y12 0.00030 0.00034 0.00039
Ag1 0.00002 0.00105 -0.00038
Ag2 0.00041 -0.00004 0.00019
Au1 0.00029 -0.00016 0.00123
Au2 -0.00178 0.00030 -0.00132

Br12 moved by -0.01500 -0.00003 -0.00001; energy -208261.544582
K1 -0.00012 0.00071 0.00020
K2 0.00011 -0.00037 -0.00073
Br1 0.00029 0.00145 -0.00012
Br2 -0.00103 -0.00204 -0.00032
Br3 -0.00007 0.00015 -0.00039
Br4 0.00068 -0.00013 -0.00015
Br5 0.00007 0.00022 0.00003
Br6 -0.00048 0.00015 0.00037
Br7 -0.00077 -0.00035 -0.00201
Br8 -0.00951 0.00210 -0.00422
Br9 0.00001 0.00004 0.00015
Br10 -0.00044 0.00004 0.00046
Br11 -0.00036 -0.00088 -0.00072
Br12 0.07026 -0.01262 0.01357
Br13 -0.00256 -0.00149 0.00207
Br14 -0.00449 0.00009 0.00190
Br15 -0.00133 -0.00072 0.00053
Br16 0.00144 0.00018 0.00115
Br17 -0.00015 -0.00029 -0.00034
Br18 0.00162 0.00018 0.00067
Br19 -0.00192 -0.00028 -0.00118
Br20 -0.00154 0.00127 0.00035
Br21 0.00011 0.00010 0.00012
Br22 0.00004 -0.00026 -0.00060
Br23 -0.00064 -0.00038 -0.00022
Br24 -0.00066 0.00038 0.00000
Br25 0.00022 0.00022 -0.00005
Br26 0.00030 -0.00035 -0.00040
Br27 -0.00032 0.00017 -0.00002
Br28 -0.00055 0.00034 0.00008
Br29 -0.00011 0.00039 0.00003
Br30 0.00048 -0.00008 -0.00071
Br31 -0.00030 0.00023 0.00040
Br32 0.00018 -0.00004 -0.00025
Br33 -0.00028 -0.00006 -0.00028
Br34 -0.00036 -0.00010 -0.00042
Br35 0.00134 0.00158 0.00041
Br36 0.00031 -0.00016 0.00031
Br37 -0.00023 0.00052 -0.00026
Br38 -0.00031 0.00013 -0.00041
Br39 0.00139 -0.00043 0.00122
Br40 0.00020 -0.00007 0.00007
Br41 0.00005 -0.00003 -0.00005
Br42 0.00003 0.00011 0.00002
Y1 -0.02437 -0.00375 -0.02327
Y2 0.00065 -0.00041 -0.00073
Y3 -0.03107 0.01284 0.01210
Y4 0.00277 0.00172 -0.00058
Y5 -0.00032 0.00047 0.00007
Y6 0.00185 -0.00166 0.00045
Y7 0.00040 -0.00010 0.00108
Y8 0.00164 -0.00144 -0.00002
Y9 -0.00140 0.00034 -0.00043
Y10 0.00116 0.00069 0.00058
Y11 -0.00041 0.00013 -0.00027
Y12 0.00067 0.00001 0.00030
Ag1 0.00001 0.00138 -0.00028
Ag2 -0.00074 0.00039 -0.00027
Au1 0.00024 0.00002 0.00135
Au2 -0.00166 -0.00028 -0.00033

Br12 moved by 0.00373 0.01453 0.00000; energy -208261.544922
K1 0.00057 0.00515 -0.00145
K2 -0.00026 -0.00006 0.00035
Br1 0.00052 0.00155 0.00002
Br2 0.00005 0.00043 0.00109
Br3 -0.00003 0.00065 -0.00098
Br4 0.00055 0.00047 -0.00018
Br5 0.00007 0.00012 0.00008
Br6 -0.00005 0.00007 0.00017
Br7 0.00174 0.00132 0.00148
Br8 0.00031 -0.00290 -0.00104
Br9 0.00017 -0.00011 0.00025
Br10 -0.00024 -0.00005 0.00028
Br11 0.00262 0.00260 0.00217
Br12 -0.00468 -0.02509 -0.01438
Br13 0.00158 -0.00093 -0.00103
Br14 -0.00156 0.00005 0.00077
Br15 0.00022 0.00001 -0.00004
Br16 -0.00059 0.00045 0.00149
Br17 0.00042 0.00016 -0.00070
Br18 -0.00130 -0.00167 -0.00159
Br19 0.00005 -0.00034 -0.00002
Br20 -0.00134 0.00149 0.00022
Br21 0.00013 0.00025 0.00022
Br22 0.00021 0.00013 0.00010
Br23 -0.00016 -0.00006 -0.00011
Br24 -0.00050 0.00037 -0.00020
Br25 0.00027 0.00040 0.00004
Br26 0.00007 -0.00005 -0.00001
Br27 0.00018 0.00086 -0.00025
Br28 0.00002 0.00057 -0.00015
Br29 -0.00007 0.00041 0.00008
Br30 0.00040 -0.00004 -0.00045
Br31 -0.00031 0.00014 0.00040
Br32 0.00010 0.00009 -0.00011
Br33 -0.00004 0.00020 -0.00045
Br34 -0.00026 -0.00016 -0.00062
Br35 -0.00083 0.00309 0.00189
Br36 0.00017 0.00010 0.00079
Br37 -0.00002 0.00051 -0.00034
Br38 0.00001 0.00001 -0.00046
Br39 -0.00045 -0.00016 0.00219
Br40 0.00015 0.00006 0.00051
Br41 -0.00003 -0.00014 0.00007
Br42 -0.00005 0.00009 0.00012
Y1 0.00673 0.00676 0.00977
Y2 0.00034 -0.00027 -0.00089
Y3 -0.00238 0.00727 0.00307
Y4 -0.00020 0.00133 -0.00011
Y5 0.00003 -0.00001 -0.00055
Y6 0.00095 -0.00121 0.00002
Y7 -0.00136 -0.00234 -0.00068
Y8 0.00073 -0.00164 0.00074
Y9 -0.00091 -0.00123 -0.00221
Y10 -0.00003 0.00020 0.00143
Y11 -0.00033 -0.00013 -0.00083
Y12 0.00053 0.00035 0.00015
Ag1 -0.00014 0.00076 -0.00014
Ag2 -0.00013 0.00034 -0.00055
Au1 0.00022 -0.00005 0.00130
Au2 -0.00188 -0.00019 -0.00076

Br12 moved by -0.00373 -0.01453 0.00000; energy -208261.544918
K1 -0.00001 -0.00514 0.00174
K2 -0.00037 -0.00083 0.00009
Br1 0.00030 0.00098 0.00005
Br2 -0.00144 -0.00188 -0.00007
Br3 0.00040 -0.00135 0.00181
Br4 0.00025 -0.00065 0.00001
Br5 0.00008 0.00025 -0.00015
Br6 -0.00021 0.00022 -0.00009
Br7 -0.00101 -0.00064 -0.00228
Br8 0.00017 0.00259 0.00111
Br9 0.00006 0.00011 -0.00003
Br10 -0.00027 0.00006 0.00006
Br11 -0.00195 -0.00171 -0.00205
Br12 0.00528 0.02547 0.01462
Br13 -0.00163 0.00065 0.00117
Br14 0.00172 -0.00061 -0.00050
Br15 -0.00047 -0.00029 0.00047
Br16 0.00073 -0.00064 -0.00211
Br17 -0.00021 -0.00049 -0.00026
Br18 0.00110 0.00099 0.00192
Br19 -0.00012 -0.00017 -0.00015
Br20 0.00075 -0.00160 0.00021
Br21 -0.00009 -0.00006 -0.00005
Br22 -0.00010 -0.00037 -0.00093
Br23 -0.00011 0.00007 -0.00013
Br24 -0.00018 0.00019 0.00022
Br25 0.00005 0.00006 -0.00025
Br26 0.00013 -0.00051 -0.00066
Br27 -0.00031 -0.00029 0.00002
Br28 -0.00061 0.00032 0.00008
Br29 0.00001 0.00054 -0.00011
Br30 0.00041 -0.00030 -0.00036
Br31 -0.00010 0.00036 0.00005
Br32 0.00007 0.00007 -0.00023
Br33 -0.00027 -0.00027 -0.00023
Br34 -0.00022 -0.00013 -0.00046
Br35 0.00133 -0.00355 -0.00120
Br36 0.00020 -0.00042 -0.00024
Br37 -0.00010 0.00003 -0.00001
Br38 -0.00016 0.00006 -0.00040
Br39 -0.00007 -0.00146 -0.00138
Br40 0.00004 -0.00025 -0.00037
Br41 0.00013 -0.00003 -0.00016
Br42 0.00012 0.00005 -0.00009
Y1 -0.00805 -0.00650 -0.00955
Y2 0.00023 -0.00050 0.00017
Y3 0.00104 -0.00600 -0.00388
Y4 0.00069 -0.00083 0.00013
Y5 0.00008 0.00062 0.00047
Y6 0.00061 -0.00119 -0.00062
Y7 0.00115 0.00035 0.00198
Y8 0.00047 -0.00023 0.00007
Y9 0.00089 0.00167 0.00080
Y10 0.00069 0.00084 0.00037
Y11 -0.00026 0.00049 0.00050
Y12 0.00044 0.00001 0.00054
Ag1 0.00018 0.00168 -0.00052
Ag2 -0.00020 0.00002 0.00047
Au1 0.00031 -0.00010 0.00129
Au2 -0.00157 0.00021 -0.00089

Br12 moved by 0.00168 0.00173 0.01480; energy -208261.544576
K1 0.00013 -0.00088 0.00301
K2 0.00074 -0.00021 -0.00036
Br1 0.00052 0.00136 -0.00015
Br2 0.00005 0.00047 0.00060
Br3 0.00083 -0.00213 0.00331
Br4 0.00063 0.00060 -0.00038
Br5 0.00019 0.00018 0.00047
Br6 -0.00045 0.00031 0.00110
Br7 0.00415 0.00279 0.00483
Br8 0.00528 -0.00279 -0.00417
Br9 0.00033 -0.00008 0.00075
Br10 -0.00044 0.00024 0.00111
Br11 0.00227 0.00334 0.00024
Br12 -0.02031 -0.01360 -0.06931
Br13 -0.00304 -0.00150 0.00168
Br14 -0.00476 0.00036 0.00221
Br15 -0.00023 -0.00041 0.00003
Br16 -0.00148 0.00222 0.00344
Br17 0.00010 -0.00024 -0.00097
Br18 -0.00039 -0.00407 0.00478
Br19 0.00012 -0.00063 -0.00013
Br20 -0.00046 0.00008 -0.00050
Br21 0.00018 0.00013 0.00061
Br22 0.00021 0.00033 0.00042
Br23 -0.00040 -0.00039 -0.00006
Br24 -0.00038 0.00015 -0.00077
Br25 0.00032 0.00025 0.00052
Br26 0.00013 0.00021 0.00042
Br27 0.00047 0.00082 -0.00048
Br28 0.00016 0.00079 -0.00037
Br29 -0.00009 0.00045 0.00030
Br30 0.00013 -0.00019 0.00025
Br31 -0.00078 0.00045 0.00113
Br32 0.00001 0.00017 0.00013
Br33 -0.00019 0.00012 -0.00066
Br34 -0.00036 -0.00022 -0.00033
Br35 0.00021 0.00266 0.00001
Br36 0.00018 0.00032 0.00107
Br37 -0.00015 0.00034 -0.00065
Br38 0.00021 -0.00004 -0.00020
Br39 -0.00031 0.00248 0.00477
Br40 0.00016 0.00026 0.00083
Br41 -0.00019 -0.00028 0.00038
Br42 -0.00018 -0.00004 0.00035
Y1 0.01969 0.00662 0.03828
Y2 0.00082 -0.00090 -0.00270
Y3 -0.00310 0.00485 0.01023
Y4 0.00229 0.00123 -0.00167
Y5 0.00044 -0.00004 -0.00195
Y6 0.00051 -0.00047 0.00100
Y7 -0.00173 -0.00370 -0.00005
Y8 0.00032 -0.00144 0.00212
Y9 -0.00117 -0.00277 -0.00137
Y10 0.00022 0.00090 0.00161
Y11 -0.00030 -0.00002 -0.00204
Y12 0.00048 0.00047 -0.00105
Ag1 -0.00015 0.00079 0.00038
Ag2 0.00006 0.00002 -0.00147
Au1 0.00012 -0.00014 0.00118
Au2 -0.00158 0.00040 -0.00177

Br12 moved by -0.00168 -0.00173 -0.01480; energy -208261.544581
K1 0.00051 0.00124 -0.00288
K2 -0.00136 -0.00068 0.00081
Br1 0.00030 0.00117 0.00022
Br2 -0.00143 -0.00191 0.00044
Br3 -0.00047 0.00149 -0.00254
Br4 0.00017 -0.00077 0.00022
Br5 -0.00004 0.00019 -0.00054
Br6 0.00020 -0.00002 -0.00101
Br7 -0.00335 -0.00207 -0.00552
Br8 -0.00476 0.00246 0.00421
Br9 -0.00011 0.00009 -0.00053
Br10 -0.00006 -0.00023 -0.00076
Br11 -0.00164 -0.00247 -0.00019
Br12 0.01854 0.01321 0.06753
Br13 0.00298 0.00123 -0.00152
Br14 0.00495 -0.00092 -0.00196
Br15 -0.00001 0.00015 0.00039
Br16 0.00159 -0.00236 -0.00401
Br17 0.00013 -0.00008 0.00000
Br18 0.00018 0.00332 -0.00438
Br19 -0.00019 0.00012 -0.00003
Br20 -0.00008 -0.00025 0.00092
Br21 -0.00014 0.00006 -0.00044
Br22 -0.00010 -0.00056 -0.00125
Br23 0.00013 0.00041 -0.00017
Br24 -0.00030 0.00041 0.00078
Br25 -0.00001 0.00021 -0.00073
Br26 0.00007 -0.00077 -0.00109
Br27 -0.00059 -0.00024 0.00025
Br28 -0.00075 0.00011 0.00029
Br29 0.00002 0.00049 -0.00033
Br30 0.00068 -0.00015 -0.00107
Br31 0.00037 0.00006 -0.00068
Br32 0.00016 -0.00002 -0.00046
Br33 -0.00012 -0.00018 -0.00002
Br34 -0.00011 -0.00008 -0.00075
Br35 0.00026 -0.00303 0.00075
Br36 0.00019 -0.00064 -0.00051
Br37 0.00002 0.00020 0.00029
Br38 -0.00035 0.00010 -0.00067
Br39 -0.00018 -0.00418 -0.00407
Br40 0.00003 -0.00045 -0.00068
Br41 0.00029 0.00011 -0.00047
Br42 0.00026 0.00018 -0.00032
Y1 -0.01932 -0.00564 -0.03570
Y2 -0.00025 0.00013 0.00197
Y3 0.00230 -0.00388 -0.01123
Y4 -0.00181 -0.00074 0.00167
Y5 -0.00033 0.00064 0.00187
Y6 0.00105 -0.00192 -0.00162
Y7 0.00151 0.00167 0.00139
Y8 0.00087 -0.00044 -0.00129
Y9 0.00115 0.00322 -0.00009
Y10 0.00043 0.00014 0.00021
Y11 -0.00029 0.00038 0.00170
Y12 0.00048 -0.00011 0.00175
Ag1 0.00019 0.00164 -0.00104
Ag2 -0.00038 0.00033 0.00138
Au1 0.00041 -0.00001 0.00140
Au2 -0.00188 -0.00038 0.00012

Br13 moved by 0.01500 0.00003 0.00001; energy -208261.544645
K1 -0.00018 -0.00015 0.00038
K2 -0.00049 -0.00041 0.00055
Br1 0.00086 0.00167 0.00016
Br2 0.00001 -0.00084 0.00049
Br3 0.00314 -0.00123 0.00082
Br4 0.00091 -0.00035 -0.00011
Br5 -0.00022 -0.00027 -0.00036
Br6 0.00464 -0.00322 -0.00524
Br7 0.00023 0.00025 -0.00087
Br8 -0.00077 -0.00031 -0.00143
Br9 -0.00016 -0.00031 -0.00046
Br10 -0.00080 -0.00120 -0.00328
Br11 -0.00001 0.00010 -0.00083
Br12 0.00270 0.00100 -0.00318
Br13 -0.06277 0.01112 0.02533
Br14 -0.00288 -0.00561 0.00171
Br15 -0.00005 -0.00013 0.00014
Br16 0.00037 -0.00034 -0.00083
Br17 0.00029 -0.00016 -0.00060
Br18 0.00002 -0.00012 -0.00040
Br19 0.00510 0.00113 0.00224
Br20 -0.00003 0.00021 0.00070
Br21 0.00007 0.00009 0.00011
Br22 -0.00009 -0.00015 -0.00078
Br23 0.00361 0.00314 -0.00115
Br24 -0.00025 0.00089 0.00060
Br25 0.00017 0.00028 -0.00011
Br26 0.00016 -0.00035 -0.00063
Br27 -0.00024 0.00040 -0.00015
Br28 -0.00050 0.00051 -0.00001
Br29 0.00015 0.00067 -0.00027
Br30 0.00046 -0.00018 -0.00037
Br31 0.00027 0.00001 -0.00050
Br32 0.00021 0.00009 -0.00027
Br33 -0.00014 0.00001 -0.00037
Br34 -0.00023 -0.00024 -0.00076
Br35 0.00229 0.00388 -0.00010
Br36 -0.00009 0.00026 0.00074
Br37 -0.00008 0.00041 -0.00021
Br38 -0.00020 -0.00001 -0.00077
Br39 0.00242 0.00291 0.00208
Br40 0.00042 0.00010 0.00064
Br41 -0.00009 -0.00009 0.00000
Br42 -0.00009 0.00015 0.00002
Y1 -0.00055 0.00078 0.00295
Y2 0.00043 0.00074 0.00281
Y3 0.00761 0.00520 -0.00471
Y4 0.03819 -0.01531 -0.01460
Y5 -0.00012 0.00015 0.00029
Y6 -0.00195 -0.00367 -0.00126
Y7 0.00048 -0.00080 0.00172
Y8 0.00076 -0.00133 0.00003
Y9 -0.00165 -0.00162 -0.00173
Y10 0.00029 0.00051 0.00127
Y11 -0.00011 -0.00009 -0.00046
Y12 0.00094 0.00050 0.00103
Ag1 -0.00039 0.00124 -0.00041
Ag2 -0.00033 0.00012 0.00035
Au1 0.00008 -0.00022 0.00135
Au2 -0.00179 0.00023 -0.00130

Br13 moved by -0.01500 -0.00003 -0.00001; energy -208261.544657
K1 0.00083 0.00053 -0.00025
K2 -0.00013 -0.00048 -0.00011
Br1 -0.00003 0.00088 -0.00009
Br2 -0.00137 -0.00059 0.00055
Br3 -0.00287 0.00055 0.00001
Br4 -0.00011 0.00018 -0.00005
Br5 0.00037 0.00064 0.00028
Br6 -0.00481 0.00346 0.00524
Br7 0.00052 0.00044 0.00009
Br8 0.00133 0.00001 0.00148
Br9 0.00038 0.00032 0.00067
Br10 0.00025 0.00122 0.00363
Br11 0.00062 0.00075 0.00090
Br12 -0.00238 -0.00102 0.00372
Br13 0.06042 -0.01007 -0.02397
Br14 0.00303 0.00505 -0.00145
Br15 -0.00020 -0.00015 0.00029
Br16 -0.00023 0.00016 0.00019
Br17 -0.00007 -0.00017 -0.00037
Br18 -0.00021 -0.00056 0.00072
Br19 -0.00507 -0.00163 -0.00237
Br20 -0.00052 -0.00036 -0.00027
Br21 -0.00003 0.00010 0.00007
Br22 0.00020 -0.00008 -0.00006
Br23 -0.00382 -0.00308 0.00088
Br24 -0.00044 -0.00031 -0.00057
Br25 0.00015 0.00018 -0.00010
Br26 0.00004 -0.00022 -0.00004
Br27 0.00011 0.00018 -0.00009
Br28 -0.00010 0.00039 -0.00007
Br29 -0.00022 0.00028 0.00024
Br30 0.00035 -0.00016 -0.00044
Br31 -0.00068 0.00049 0.00094
Br32 -0.00004 0.00006 -0.00007
Br33 -0.00017 -0.00008 -0.00031
Br34 -0.00025 -0.00006 -0.00032
Br35 -0.00182 -0.00423 0.00082
Br36 0.00046 -0.00058 -0.00019
Br37 -0.00004 0.00014 -0.00014
Br38 0.00005 0.00008 -0.00010
Br39 -0.00294 -0.00457 -0.00126
Br40 -0.00022 -0.00029 -0.00050
Br41 0.00020 -0.00008 -0.00009
Br42 0.00016 -0.00001 0.00001
Y1 -0.00080 -0.00041 -0.00283
Y2 0.00017 -0.00150 -0.00350
Y3 -0.00884 -0.00423 0.00394
Y4 -0.03546 0.01467 0.01340
Y5 0.00022 0.00046 -0.00037
Y6 0.00352 0.00124 0.00063
Y7 -0.00068 -0.00120 -0.00039
Y8 0.00045 -0.00055 0.00079
Y9 0.00161 0.00207 0.00029
Y10 0.00037 0.00054 0.00053
Y11 -0.00048 0.00045 0.00014
Y12 0.00002 -0.00013 -0.00033
Ag1 0.00043 0.00120 -0.00025
Ag2 0.00000 0.00023 -0.00042
Au1 0.00045 0.00007 0.00124
Au2 -0.00166 -0.00022 -0.00035

Br13 moved by 0.00373 0.01453 0.00000; energy -208261.544515
K1 -0.00020 0.00005 0.00050
K2 -0.00041 -0.00036 0.00039
Br1 0.00074 0.00211 0.00004
Br2 -0.00031 -0.00028 0.00046
Br3 0.00039 -0.00014 0.00045
Br4 0.00028 0.00320 0.00003
Br5 0.00006 0.00001 -0.00001
Br6 0.00077 -0.00023 -0.00071
Br7 0.00028 0.00005 -0.00063
Br8 -0.00004 -0.00046 -0.00387
Br9 0.00006 -0.00011 -0.00003
Br10 -0.00070 -0.00060 0.00059
Br11 0.00024 0.00011 0.00077
Br12 0.00213 -0.00086 -0.00196
Br13 -0.00434 -0.08041 0.01302
Br14 -0.00578 0.00482 0.00169
Br15 -0.00009 -0.00005 0.00007
Br16 0.00023 -0.00040 -0.00060
Br17 0.00012 -0.00001 -0.00052
Br18 0.00002 -0.00037 -0.00017
Br19 0.00178 -0.00061 0.00050
Br20 -0.00006 0.00008 0.00061
Br21 -0.00008 0.00096 -0.00094
Br22 0.00007 -0.00018 -0.00059
Br23 0.00324 0.00090 -0.00093
Br24 0.00023 0.00096 0.00092
Br25 0.00020 0.00052 -0.00028
Br26 0.00006 -0.00033 -0.00054
Br27 -0.00012 0.00060 -0.00017
Br28 -0.00028 0.00045 0.00001
Br29 -0.00006 0.00036 -0.00006
Br30 0.00042 -0.00015 -0.00051
Br31 -0.00011 0.00008 0.00006
Br32 0.00007 -0.00005 -0.00025
Br33 -0.00005 0.00017 -0.00032
Br34 -0.00028 -0.00014 -0.00070
Br35 0.00316 0.00663 -0.00030
Br36 0.00012 0.00031 0.00091
Br37 -0.00003 0.00068 -0.00031
Br38 -0.00018 0.00005 -0.00067
Br39 0.00301 0.00233 0.00269
Br40 0.00021 0.00033 0.00070
Br41 0.00007 0.00010 -0.00008
Br42 0.00008 0.00030 -0.00002
Y1 -0.00098 0.00223 0.00158
Y2 0.00013 0.00022 0.00002
Y3 0.01274 0.04991 -0.01562
Y4 -0.01284 0.01560 0.00550
Y5 0.00043 0.00055 0.00103
Y6 -0.00096 -0.00287 -0.00156
Y7 -0.00028 -0.00103 0.00059
Y8 0.00027 -0.00185 -0.00046
Y9 -0.00226 -0.00304 -0.00206
Y10 0.00049 0.00020 0.00139
Y11 -0.00063 -0.00130 -0.00050
Y12 0.00057 0.00008 0.00063
Ag1 0.00012 0.00079 -0.00044
Ag2 -0.00019 0.00028 0.00015
Au1 0.00024 -0.00002 0.00132
Au2 -0.00175 -0.00018 -0.00079

Br13 moved by -0.00373 -0.01453 0.00000; energy -208261.544503
K1 0.00086 0.00033 -0.00038
K2 -0.00022 -0.00053 0.00004
Br1 0.00009 0.00042 0.00002
Br2 -0.00106 -0.00114 0.00058
Br3 0.00000 -0.00057 0.00041
Br4 0.00048 -0.00329 -0.00018
Br5 0.00010 0.00037 -0.00006
Br6 -0.00107 0.00055 0.00084
Br7 0.00047 0.00063 -0.00015
Br8 0.00060 0.00016 0.00398
Br9 0.00016 0.00013 0.00026
Br10 0.00017 0.00065 -0.00020
Br11 0.00038 0.00074 -0.00069
Br12 -0.00178 0.00090 0.00246
Br13 0.00549 0.08323 -0.01431
Br14 0.00610 -0.00548 -0.00146
Br15 -0.00016 -0.00022 0.00036
Br16 -0.00010 0.00022 -0.00003
Br17 0.00010 -0.00031 -0.00044
Br18 -0.00022 -0.00031 0.00051
Br19 -0.00190 0.00008 -0.00069
Br20 -0.00049 -0.00025 -0.00019
Br21 0.00012 -0.00076 0.00108
Br22 0.00004 -0.00005 -0.00024
Br23 -0.00345 -0.00089 0.00066
Br24 -0.00088 -0.00038 -0.00089
Br25 0.00012 -0.00005 0.00007
Br26 0.00013 -0.00023 -0.00013
Br27 -0.00001 -0.00003 -0.00006
Br28 -0.00031 0.00044 -0.00008
Br29 -0.00001 0.00057 0.00003
Br30 0.00039 -0.00019 -0.00030
Br31 -0.00031 0.00043 0.00040
Br32 0.00010 0.00019 -0.00009
Br33 -0.00025 -0.00024 -0.00036
Br34 -0.00020 -0.00016 -0.00037
Br35 -0.00273 -0.00714 0.00102
Br36 0.00026 -0.00063 -0.00036
Br37 -0.00009 -0.00014 -0.00003
Br38 0.00003 0.00002 -0.00019
Br39 -0.00359 -0.00399 -0.00191
Br40 -0.00003 -0.00052 -0.00056
Br41 0.00004 -0.00026 -0.00001
Br42 0.00000 -0.00016 0.00006
Y1 -0.00033 -0.00187 -0.00148
Y2 0.00046 -0.00101 -0.00078
Y3 -0.01519 -0.05196 0.01617
Y4 0.01331 -0.01492 -0.00545
Y5 -0.00031 0.00007 -0.00111
Y6 0.00252 0.00051 0.00095
Y7 0.00007 -0.00097 0.00073
Y8 0.00092 -0.00001 0.00126
Y9 0.00226 0.00349 0.00068
Y10 0.00017 0.00084 0.00041
Y11 0.00004 0.00166 0.00018
Y12 0.00039 0.00027 0.00006
Ag1 -0.00007 0.00164 -0.00022
Ag2 -0.00014 0.00007 -0.00023
Au1 0.00029 -0.00012 0.00127
Au2 -0.00171 0.00020 -0.00086

Br13 moved by 0.00168 0.00173 0.01480; energy -208261.544947
K1 0.00059 0.00043 -0.00001
K2 -0.00020 -0.00048 -0.00012
Br1 0.00032 0.00120 -0.00014
Br2 -0.00077 -0.00069 0.00031
Br3 0.00076 -0.00037 0.00027
Br4 0.00028 0.00040 -0.00022
Br5 0.00026 0.00061 0.00020
Br6 -0.00155 0.00118 0.00187
Br7 0.00044 0.00047 0.00002
Br8 -0.00037 -0.00250 0.00438
Br9 0.00027 0.00038 0.00070
Br10 -0.00346 0.00287 0.00607
Br11 0.00041 0.00103 0.00142
Br12 -0.00137 -0.00063 0.00159
Br13 0.01853 -0.00142 -0.02437
Br14 0.00075 0.00096 -0.00234
Br15 -0.00013 -0.00026 0.00035
Br16 -0.00024 0.00014 0.00012
Br17 0.00007 -0.00019 -0.00045
Br18 -0.00040 -0.00053 0.00064
Br19 0.00073 -0.00063 -0.00154
Br20 -0.00034 -0.00014 -0.00003
Br21 0.00008 -0.00044 0.00091
Br22 0.00016 -0.00004 -0.00002
Br23 -0.00186 -0.00124 -0.00016
Br24 -0.00005 0.00031 -0.00009
Br25 0.00019 0.00017 0.00003
Br26 0.00005 -0.00020 0.00002
Br27 -0.00002 0.00024 -0.00005
Br28 -0.00028 0.00046 0.00000
Br29 -0.00026 0.00029 0.00012
Br30 0.00036 -0.00018 -0.00042
Br31 -0.00075 0.00049 0.00088
Br32 -0.00001 -0.00003 -0.00029
Br33 -0.00013 -0.00006 -0.00024
Br34 -0.00024 -0.00006 -0.00026
Br35 -0.00063 -0.00216 0.00078
Br36 0.00024 -0.00025 0.00006
Br37 -0.00002 0.00018 -0.00011
Br38 0.00009 0.00009 0.00003
Br39 0.00021 0.00055 -0.00069
Br40 0.00002 -0.00008 -0.00012
Br41 0.00004 -0.00005 0.00001
Br42 0.00004 0.00005 0.00008
Y1 0.00060 -0.00095 -0.00215
Y2 0.00187 -0.00171 -0.00245
Y3 -0.00286 -0.00295 0.00544
Y4 -0.01189 0.00632 0.00917
Y5 -0.00003 0.00045 -0.00062
Y6 0.00128 -0.00109 0.00104
Y7 -0.00039 -0.00128 -0.00039
Y8 0.00049 -0.00084 0.00036
Y9 0.00033 -0.00006 0.00055
Y10 0.00022 0.00075 0.00043
Y11 -0.00023 0.00034 -0.00018
Y12 0.00021 -0.00026 -0.00047
Ag1 0.00010 0.00120 -0.00019
Ag2 -0.00004 0.00021 -0.00042
Au1 0.00027 0.00001 0.00136
Au2 -0.00172 -0.00001 -0.00067

Br13 moved by -0.00168 -0.00173 -0.01480; energy -208261.544945
K1 0.00006 -0.00005 0.00014
K2 -0.00043 -0.00041 0.00056
Br1 0.00050 0.00134 0.00021
Br2 -0.00059 -0.00073 0.00073
Br3 -0.00038 -0.00033 0.00060
Br4 0.00052 -0.00057 0.00006
Br5 -0.00011 -0.00024 -0.00027
Br6 0.00128 -0.00088 -0.00178
Br7 0.00030 0.00022 -0.00080
Br8 0.00091 0.00211 -0.00420
Br9 -0.00005 -0.00038 -0.00048
Br10 0.00305 -0.00293 -0.00589
Br11 0.00020 -0.00016 -0.00130
Br12 0.00171 0.00064 -0.00111
Br13 -0.01882 0.00099 0.02456
Br14 -0.00057 -0.00148 0.00261
Br15 -0.00012 -0.00001 0.00008
Br16 0.00038 -0.00032 -0.00075
Br17 0.00015 -0.00013 -0.00051
Br18 0.00020 -0.00015 -0.00031
Br19 -0.00080 0.00012 0.00137
Br20 -0.00021 -0.00003 0.00045
Br21 -0.00004 0.00066 -0.00077
Br22 -0.00005 -0.00019 -0.00082
Br23 0.00160 0.00126 -0.00008
Br24 -0.00063 0.00026 0.00011
Br25 0.00013 0.00029 -0.00024
Br26 0.00015 -0.00036 -0.00068
Br27 -0.00011 0.00033 -0.00019
Br28 -0.00031 0.00044 -0.00007
Br29 0.00019 0.00065 -0.00015
Br30 0.00044 -0.00016 -0.00039
Br31 0.00035 0.00001 -0.00044
Br32 0.00018 0.00018 -0.00005
Br33 -0.00018 -0.00001 -0.00044
Br34 -0.00023 -0.00024 -0.00082
Br35 0.00112 0.00181 -0.00006
Br36 0.00013 -0.00007 0.00049
Br37 -0.00011 0.00036 -0.00023
Br38 -0.00023 -0.00002 -0.00089
Br39 -0.00075 -0.00219 0.00150
Br40 0.00017 -0.00011 0.00027
Br41 0.00006 -0.00012 -0.00011
Br42 0.00003 0.00009 -0.00004
Y1 -0.00190 0.00130 0.00226
Y2 -0.00133 0.00095 0.00173
Y3 0.00162 0.00432 -0.00640
Y4 0.01253 -0.00583 -0.00905
Y5 0.00014 0.00015 0.00054
Y6 0.00029 -0.00131 -0.00165
Y7 0.00018 -0.00073 0.00171
Y8 0.00071 -0.00103 0.00045
Y9 -0.00037 0.00049 -0.00197
Y10 0.00043 0.00030 0.00137
Y11 -0.00035 0.00003 -0.00015
Y12 0.00076 0.00062 0.00116
Ag1 -0.00006 0.00123 -0.00046
Ag2 -0.00029 0.00014 0.00035
Au1 0.00026 -0.00015 0.00122
Au2 -0.00173 0.00003 -0.00098

Br14 moved by 0.01500 0.00003 0.00001; energy -208261.544631
K1 -0.00039 -0.00016 0.00035
K2 -0.00053 -0.00045 0.00055
Br1 0.00092 0.00120 0.00025
Br2 0.00256 -0.00148 0.00064
Br3 0.00057 -0.00045 0.00040
Br4 0.00084 0.00020 -0.00010
Br5 -0.00025 -0.00010 -0.00072
Br6 0.00305 0.00130 -0.00423
Br7 0.00021 0.00011 -0.00091
Br8 -0.00007 -0.00143 -0.00352
Br9 -0.00014 -0.00014 -0.00036
Br10 -0.00153 -0.00012 -0.00095
Br11 0.00004 -0.00002 -0.00030
Br12 0.00476 -0.00285 -0.00482
Br13 -0.00296 -0.00549 0.00170
Br14 -0.06398 0.01067 0.02520
Br15 -0.00008 -0.00011 0.00008
Br16 0.00041 -0.00048 -0.00100
Br17 0.00026 -0.00012 -0.00054
Br18 0.00009 -0.00012 -0.00040
Br19 0.00271 0.00369 0.00143
Br20 0.00000 0.00021 0.00079
Br21 0.00005 0.00022 0.00003
Br22 -0.00004 -0.00016 -0.00073
Br23 0.00211 0.00395 -0.00077
Br24 -0.00069 0.00071 0.00048
Br25 0.00018 0.00030 -0.00013
Br26 0.00016 -0.00036 -0.00062
Br27 -0.00022 0.00045 -0.00016
Br28 -0.00043 0.00046 0.00000
Br29 0.00001 0.00068 -0.00033
Br30 0.00052 -0.00018 -0.00042
Br31 0.00019 0.00007 -0.00031
Br32 0.00026 0.00009 -0.00024
Br33 -0.00016 -0.00003 -0.00036
Br34 -0.00024 -0.00023 -0.00079
Br35 0.00494 0.00331 -0.00120
Br36 0.00011 0.00022 0.00072
Br37 -0.00009 0.00028 -0.00012
Br38 -0.00025 0.00000 -0.00080
Br39 0.00451 0.00055 0.00292
Br40 0.00037 0.00012 0.00059
Br41 -0.00014 -0.00004 -0.00001
Br42 -0.00010 0.00014 0.00002
Y1 -0.00058 0.00161 0.00315
Y2 0.00066 0.00001 0.00255
Y3 0.03852 -0.01538 -0.01438
Y4 0.00758 0.00425 -0.00357
Y5 -0.00024 0.00017 0.00039
Y6 -0.00077 -0.00331 -0.00136
Y7 0.00023 -0.00078 0.00143
Y8 0.00089 -0.00125 0.00009
Y9 -0.00283 -0.00200 -0.00178
Y10 0.00038 0.00050 0.00115
Y11 -0.00019 -0.00015 -0.00046
Y12 0.00119 0.00042 0.00130
Ag1 -0.00042 0.00143 -0.00061
Ag2 -0.00030 0.00017 0.00038
Au1 0.00014 -0.00022 0.00145
Au2 -0.00180 0.00007 -0.00102

Br14 moved by -0.01500 -0.00003 -0.00001; energy -208261.544616
K1 0.00105 0.00054 -0.00023
K2 -0.00010 -0.00044 -0.00011
Br1 -0.00010 0.00133 -0.00019
Br2 -0.00384 0.00003 0.00042
Br3 -0.00019 -0.00025 0.00046
Br4 -0.00005 -0.00038 -0.00007
Br5 0.00040 0.00047 0.00065
Br6 -0.00324 -0.00097 0.00422
Br7 0.00054 0.00057 0.00014
Br8 0.00065 0.00111 0.00361
Br9 0.00036 0.00015 0.00059
Br10 0.00101 0.00011 0.00134
Br11 0.00058 0.00087 0.00038
Br12 -0.00447 0.00291 0.00538
Br13 0.00295 0.00523 -0.00156
Br14 0.06663 -0.01259 -0.02620
Br15 -0.00017 -0.00017 0.00035
Br16 -0.00027 0.00030 0.00037
Br17 -0.00005 -0.00020 -0.00042
Br18 -0.00029 -0.00056 0.00073
Br19 -0.00278 -0.00416 -0.00160
Br20 -0.00055 -0.00037 -0.00037
Br21 -0.00001 -0.00003 0.00014
Br22 0.00015 -0.00007 -0.00010
Br23 -0.00239 -0.00398 0.00054
Br24 0.00001 -0.00015 -0.00046
Br25 0.00014 0.00016 -0.00008
Br26 0.00003 -0.00020 -0.00005
Br27 0.00009 0.00012 -0.00008
Br28 -0.00016 0.00044 -0.00007
Br29 -0.00008 0.00026 0.00030
Br30 0.00029 -0.00016 -0.00039
Br31 -0.00060 0.00044 0.00076
Br32 -0.00009 0.00006 -0.00010
Br33 -0.00015 -0.00004 -0.00032
Br34 -0.00024 -0.00007 -0.00029
Br35 -0.00456 -0.00377 0.00198
Br36 0.00027 -0.00055 -0.00017
Br37 -0.00004 0.00026 -0.00023
Br38 0.00010 0.00007 -0.00006
Br39 -0.00514 -0.00218 -0.00214
Br40 -0.00018 -0.00031 -0.00045
Br41 0.00024 -0.00013 -0.00009
Br42 0.00018 0.00000 0.00002
Y1 -0.00075 -0.00125 -0.00308
Y2 -0.00005 -0.00078 -0.00327
Y3 -0.04220 0.01776 0.01480
Y4 -0.00713 -0.00359 0.00353
Y5 0.00034 0.00043 -0.00047
Y6 0.00235 0.00091 0.00078
Y7 -0.00043 -0.00122 -0.00012
Y8 0.00031 -0.00063 0.00072
Y9 0.00281 0.00247 0.00038
Y10 0.00028 0.00055 0.00065
Y11 -0.00041 0.00052 0.00014
Y12 -0.00023 -0.00006 -0.00061
Ag1 0.00047 0.00100 -0.00005
Ag2 -0.00003 0.00018 -0.00046
Au1 0.00039 0.00007 0.00114
Au2 -0.00165 -0.00006 -0.00063

Br14 moved by 0.00373 0.01453 0.00000; energy -208261.544509
K1 0.00005 0.00033 0.00047
K2 -0.00033 -0.00033 0.00038
Br1 0.00071 0.00392 0.00016
Br2 -0.00066 -0.00044 0.00062
Br3 0.00041 -0.00013 0.00033
Br4 0.00063 0.00076 -0.00011
Br5 0.00001 -0.00022 0.00040
Br6 0.00205 -0.00074 -0.00241
Br7 0.00036 0.00027 -0.00055
Br8 -0.00002 -0.00086 0.00015
Br9 -0.00003 -0.00035 -0.00017
Br10 -0.00076 -0.00011 -0.00370
Br11 0.00031 0.00026 0.00007
Br12 0.00099 -0.00030 -0.00044
Br13 -0.00600 0.00506 0.00152
Br14 -0.00530 -0.08200 0.01664
Br15 -0.00019 -0.00026 0.00004
Br16 0.00017 -0.00024 -0.00048
Br17 0.00007 -0.00003 -0.00059
Br18 -0.00012 -0.00046 0.00002
Br19 0.00339 0.00317 0.00208
Br20 -0.00013 0.00047 0.00081
Br21 0.00010 0.00045 -0.00008
Br22 0.00000 -0.00012 -0.00064
Br23 0.00322 0.00698 -0.00114
Br24 -0.00045 0.00076 0.00067
Br25 0.00028 0.00044 -0.00009
Br26 0.00012 -0.00027 -0.00054
Br27 -0.00002 0.00059 -0.00022
Br28 -0.00026 0.00066 -0.00011
Br29 0.00009 0.00045 -0.00015
Br30 0.00046 -0.00011 -0.00051
Br31 -0.00001 -0.00001 -0.00008
Br32 0.00015 0.00012 -0.00021
Br33 -0.00014 0.00024 -0.00057
Br34 -0.00029 -0.00020 -0.00077
Br35 0.00478 0.00100 -0.00108
Br36 0.00039 0.00024 0.00097
Br37 -0.00014 0.00148 -0.00146
Br38 -0.00007 -0.00004 -0.00065
Br39 0.00151 -0.00123 0.00103
Br40 0.00030 0.00005 0.00058
Br41 0.00004 -0.00008 0.00000
Br42 0.00000 0.00030 0.00003
Y1 -0.00089 0.00085 0.00054
Y2 0.00001 0.00141 0.00106
Y3 -0.01383 0.01606 0.00490
Y4 0.01314 0.05116 -0.01577
Y5 -0.00001 0.00008 0.00053
Y6 -0.00158 -0.00480 -0.00195
Y7 -0.00015 -0.00119 0.00101
Y8 0.00033 -0.00255 0.00010
Y9 -0.00162 -0.00135 -0.00237
Y10 0.00081 0.00069 0.00199
Y11 -0.00057 -0.00066 -0.00094
Y12 0.00040 0.00026 0.00033
Ag1 0.00017 0.00066 -0.00027
Ag2 -0.00023 0.00025 0.00016
Au1 0.00021 -0.00011 0.00130
Au2 -0.00182 -0.00022 -0.00083

Br14 moved by -0.00373 -0.01453 0.00000; energy -208261.544532
K1 0.00060 0.00005 -0.00034
K2 -0.00030 -0.00056 0.00006
Br1 0.00014 -0.00145 -0.00009
Br2 -0.00071 -0.00097 0.00042
Br3 -0.00003 -0.00058 0.00053
Br4 0.00017 -0.00093 -0.00005
Br5 0.00014 0.00060 -0.00048
Br6 -0.00229 0.00101 0.00247
Br7 0.00038 0.00041 -0.00024
Br8 0.00058 0.00051 -0.00011
Br9 0.00026 0.00036 0.00039
Br10 0.00024 0.00011 0.00402
Br11 0.00031 0.00058 0.00000
Br12 -0.00058 0.00029 0.00086
Br13 0.00581 -0.00523 -0.00135
Br14 0.00437 0.07847 -0.01498
Br15 -0.00006 -0.00001 0.00039
Br16 -0.00003 0.00006 -0.00017
Br17 0.00015 -0.00029 -0.00038
Br18 -0.00008 -0.00021 0.00031
Br19 -0.00341 -0.00362 -0.00220
Br20 -0.00042 -0.00063 -0.00038
Br21 -0.00006 -0.00026 0.00024
Br22 0.00011 -0.00011 -0.00020
Br23 -0.00343 -0.00685 0.00089
Br24 -0.00023 -0.00020 -0.00064
Br25 0.00004 0.00002 -0.00013
Br26 0.00007 -0.00029 -0.00013
Br27 -0.00011 -0.00002 -0.00001
Br28 -0.00034 0.00023 0.00004
Br29 -0.00015 0.00049 0.00012
Br30 0.00035 -0.00023 -0.00030
Br31 -0.00040 0.00051 0.00052
Br32 0.00002 0.00003 -0.00013
Br33 -0.00016 -0.00030 -0.00010
Br34 -0.00018 -0.00010 -0.00032
Br35 -0.00440 -0.00139 0.00184
Br36 -0.00004 -0.00056 -0.00042
Br37 0.00001 -0.00096 0.00114
Br38 -0.00008 0.00012 -0.00022
Br39 -0.00199 -0.00037 -0.00019
Br40 -0.00011 -0.00024 -0.00043
Br41 0.00006 -0.00008 -0.00010
Br42 0.00008 -0.00016 0.00001
Y1 -0.00043 -0.00045 -0.00039
Y2 0.00056 -0.00218 -0.00177
Y3 0.01259 -0.01510 -0.00576
Y4 -0.01154 -0.04760 0.01442
Y5 0.00012 0.00053 -0.00059
Y6 0.00313 0.00239 0.00131
Y7 -0.00005 -0.00080 0.00032
Y8 0.00087 0.00068 0.00070
Y9 0.00160 0.00176 0.00095
Y10 -0.00016 0.00034 -0.00019
Y11 -0.00001 0.00101 0.00062
Y12 0.00057 0.00009 0.00037
Ag1 -0.00014 0.00177 -0.00039
Ag2 -0.00010 0.00010 -0.00023
Au1 0.00032 -0.00003 0.00128
Au2 -0.00164 0.00024 -0.00082

Br14 moved by 0.00168 0.00173 0.01480; energy -208261.544952
K1 0.00059 0.00037 0.00000
K2 -0.00020 -0.00047 -0.00010
Br1 0.00035 0.00157 -0.00010
Br2 -0.00047 -0.00071 0.00040
Br3 0.00017 -0.00035 0.00025
Br4 0.00030 -0.00010 -0.00022
Br5 0.00026 0.00060 0.00075
Br6 -0.00210 -0.00060 0.00173
Br7 0.00044 0.00058 0.00009
Br8 -0.00275 0.00257 0.00554
Br9 0.00027 0.00022 0.00052
Br10 -0.00062 -0.00255 0.00483
Br11 0.00048 0.00083 0.00027
Br12 -0.00108 0.00083 0.00189
Br13 0.00058 0.00122 -0.00242
Br14 0.01960 0.00077 -0.02406
Br15 -0.00021 -0.00028 0.00020
Br16 -0.00035 0.00029 0.00028
Br17 0.00009 -0.00019 -0.00047
Br18 -0.00039 -0.00055 0.00057
Br19 0.00054 0.00122 -0.00119
Br20 -0.00030 -0.00006 0.00002
Br21 0.00005 0.00000 0.00018
Br22 0.00018 -0.00007 -0.00002
Br23 -0.00108 -0.00184 0.00037
Br24 -0.00026 0.00018 -0.00021
Br25 0.00018 0.00019 -0.00002
Br26 0.00005 -0.00021 -0.00003
Br27 -0.00006 0.00023 -0.00003
Br28 -0.00033 0.00045 0.00005
Br29 -0.00026 0.00030 0.00017
Br30 0.00035 -0.00019 -0.00041
Br31 -0.00060 0.00042 0.00067
Br32 0.00000 -0.00001 -0.00015
Br33 -0.00012 -0.00009 -0.00018
Br34 -0.00025 -0.00005 -0.00020
Br35 -0.00180 -0.00156 0.00037
Br36 0.00031 -0.00027 0.00009
Br37 -0.00006 -0.00061 0.00092
Br38 0.00005 0.00011 -0.00001
Br39 0.00042 -0.00126 -0.00113
Br40 0.00000 -0.00014 -0.00018
Br41 0.00007 -0.00004 -0.00002
Br42 0.00007 0.00005 0.00007
Y1 0.00074 -0.00136 -0.00195
Y2 0.00157 -0.00141 -0.00251
Y3 -0.01304 0.00675 0.00858
Y4 -0.00198 -0.00424 0.00608
Y5 0.00005 0.00053 -0.00049
Y6 0.00100 -0.00139 0.00099
Y7 -0.00025 -0.00131 -0.00018
Y8 0.00064 -0.00073 0.00039
Y9 0.00060 0.00019 0.00057
Y10 0.00014 0.00070 0.00027
Y11 -0.00036 0.00026 -0.00019
Y12 0.00012 -0.00018 -0.00064
Ag1 0.00006 0.00119 -0.00016
Ag2 -0.00005 0.00017 -0.00044
Au1 0.00028 0.00003 0.00133
Au2 -0.00165 -0.00001 -0.00071

Br14 moved by -0.00168 -0.00173 -0.01480; energy -208261.544949
K1 0.00006 0.00001 0.00013
K2 -0.00043 -0.00043 0.00054
Br1 0.00047 0.00096 0.00017
Br2 -0.00089 -0.00071 0.00064
Br3 0.00021 -0.00036 0.00062
Br4 0.00050 -0.00007 0.00005
Br5 -0.00010 -0.00024 -0.00085
Br6 0.00187 0.00090 -0.00166
Br7 0.00030 0.00010 -0.00087
Br8 0.00321 -0.00282 -0.00531
Br9 -0.00005 -0.00021 -0.00030
Br10 0.00011 0.00265 -0.00459
Br11 0.00014 0.00002 -0.00020
Br12 0.00147 -0.00082 -0.00143
Br13 -0.00064 -0.00153 0.00256
Br14 -0.01924 -0.00119 0.02429
Br15 -0.00004 0.00001 0.00023
Br16 0.00048 -0.00047 -0.00091
Br17 0.00012 -0.00013 -0.00049
Br18 0.00018 -0.00013 -0.00025
Br19 -0.00061 -0.00172 0.00102
Br20 -0.00025 -0.00010 0.00041
Br21 -0.00001 0.00019 -0.00001
Br22 -0.00008 -0.00016 -0.00082
Br23 0.00079 0.00182 -0.00061
Br24 -0.00042 0.00038 0.00023
Br25 0.00014 0.00027 -0.00020
Br26 0.00014 -0.00036 -0.00064
Br27 -0.00007 0.00034 -0.00020
Br28 -0.00026 0.00044 -0.00012
Br29 0.00020 0.00065 -0.00020
Br30 0.00045 -0.00015 -0.00039
Br31 0.00020 0.00009 -0.00023
Br32 0.00017 0.00017 -0.00018
Br33 -0.00018 0.00002 -0.00050
Br34 -0.00023 -0.00025 -0.00088
Br35 0.00226 0.00117 0.00034
Br36 0.00006 -0.00005 0.00045
Br37 -0.00007 0.00112 -0.00124
Br38 -0.00020 -0.00004 -0.00086
Br39 -0.00096 -0.00036 0.00195
Br40 0.00019 -0.00005 0.00032
Br41 0.00003 -0.00012 -0.00008
Br42 0.00001 0.00009 -0.00004
Y1 -0.00203 0.00172 0.00207
Y2 -0.00101 0.00065 0.00179
Y3 0.01164 -0.00560 -0.00952
Y4 0.00246 0.00455 -0.00593
Y5 0.00006 0.00007 0.00041
Y6 0.00059 -0.00099 -0.00159
Y7 0.00005 -0.00069 0.00151
Y8 0.00056 -0.00115 0.00043
Y9 -0.00063 0.00026 -0.00199
Y10 0.00051 0.00034 0.00153
Y11 -0.00023 0.00010 -0.00014
Y12 0.00085 0.00055 0.00134
Ag1 -0.00002 0.00125 -0.00050
Ag2 -0.00028 0.00018 0.00036
Au1 0.00025 -0.00018 0.00126
Au2 -0.00180 0.00003 -0.00094

Br15 moved by 0.01500 0.00003 0.00001; energy -208261.544851
K1 0.01096 -0.00495 -0.00159
K2 0.00420 0.00383 0.00816
Br1 0.00036 0.00134 0.00013
Br2 -0.00014 -0.00167 -0.00112
Br3 0.00014 -0.00029 0.00043
Br4 0.00042 -0.00028 -0.00008
Br5 -0.00018 0.00002 -0.00028
Br6 -0.00019 0.00014 -0.00003
Br7 0.00066 0.00053 -0.00029
Br8 0.00455 -0.00127 0.00098
Br9 -0.00028 -0.00025 0.00021
Br10 -0.00031 0.00000 0.00012
Br11 0.00057 0.00062 0.00009
Br12 0.00138 0.00006 -0.00002
Br13 0.00004 -0.00012 0.00006
Br14 0.00014 -0.00036 0.00004
Br15 -0.03487 -0.01827 0.00471
Br16 0.00045 0.00017 -0.00025
Br17 -0.00185 -0.00186 0.00029
Br18 0.00145 0.00054 0.00034
Br19 -0.00012 -0.00014 -0.00023
Br20 -0.00060 0.00024 0.00047
Br21 0.00005 0.00012 0.00005
Br22 0.00017 -0.00012 -0.00044
Br23 -0.00013 0.00011 -0.00014
Br24 -0.00020 0.00068 0.00052
Br25 0.00021 0.00027 -0.00016
Br26 0.00019 -0.00025 -0.00033
Br27 0.00038 0.00034 -0.00026
Br28 0.00010 0.00096 -0.00019
Br29 -0.00009 0.00054 -0.00002
Br30 0.00041 -0.00015 -0.00043
Br31 -0.00022 0.00034 0.00061
Br32 0.00011 0.00011 -0.00018
Br33 0.00183 0.00282 -0.00064
Br34 -0.00199 -0.00091 -0.00022
Br35 0.00071 -0.00015 -0.00005
Br36 0.00031 -0.00026 0.00003
Br37 0.00277 0.00516 0.00104
Br38 0.00215 0.00082 -0.00486
Br39 -0.00012 -0.00076 0.00039
Br40 0.00021 -0.00020 -0.00015
Br41 0.00022 -0.00016 -0.00034
Br42 0.00015 0.00016 -0.00031
Y1 -0.00284 -0.00070 0.00065
Y2 0.00070 -0.00042 -0.00043
Y3 -0.00184 0.00051 -0.00080
Y4 0.00045 0.00029 0.00020
Y5 -0.00009 0.00026 0.00006
Y6 0.00092 -0.00174 -0.00052
Y7 -0.00055 -0.00122 0.00063
Y8 -0.00059 -0.00345 -0.00010
Y9 -0.00063 0.00074 -0.00005
Y10 0.01038 0.01598 -0.00836
Y11 -0.00072 0.00020 0.00029
Y12 0.00208 0.00065 0.00246
Ag1 0.00049 0.00144 -0.00039
Ag2 -0.00038 0.00005 -0.00020
Au1 0.00031 -0.00009 0.00131
Au2 -0.00171 -0.00004 -0.00078

Br15 moved by -0.01500 -0.00003 -0.00001; energy -208261.544857
K1 -0.00969 0.00500 0.00156
K2 -0.00482 -0.00461 -0.00755
Br1 0.00047 0.00120 -0.00006
Br2 -0.00123 0.00023 0.00215
Br3 0.00024 -0.00041 0.00043
Br4 0.00038 0.00010 -0.00008
Br5 0.00034 0.00036 0.00020
Br6 -0.00007 0.00014 0.00011
Br7 0.00009 0.00016 -0.00048
Br8 -0.00417 0.00099 -0.00093
Br9 0.00050 0.00025 0.00001
Br10 -0.00020 0.00001 0.00021
Br11 0.00005 0.00023 -0.00002
Br12 -0.00101 -0.00003 0.00049
Br13 -0.00011 -0.00015 0.00009
Br14 0.00006 -0.00020 0.00021
Br15 0.03406 0.01836 -0.00431
Br16 -0.00032 -0.00034 -0.00038
Br17 0.00205 0.00156 -0.00125
Br18 -0.00163 -0.00121 0.00000
Br19 0.00005 -0.00037 0.00007
Br20 0.00005 -0.00040 -0.00005
Br21 -0.00001 0.00007 0.00012
Br22 -0.00007 -0.00012 -0.00039
Br23 -0.00014 -0.00009 -0.00010
Br24 -0.00049 -0.00012 -0.00050
Br25 0.00011 0.00019 -0.00005
Br26 0.00000 -0.00031 -0.00034
Br27 -0.00051 0.00023 0.00003
Br28 -0.00069 -0.00007 0.00012
Br29 0.00003 0.00040 -0.00001
Br30 0.00039 -0.00019 -0.00038
Br31 -0.00019 0.00017 -0.00016
Br32 0.00005 0.00004 -0.00016
Br33 -0.00212 -0.00284 -0.00005
Br34 0.00151 0.00062 -0.00089
Br35 -0.00024 -0.00025 0.00077
Br36 0.00006 -0.00006 0.00052
Br37 -0.00293 -0.00470 -0.00140
Br38 -0.00233 -0.00078 0.00406
Br39 -0.00041 -0.00086 0.00042
Br40 -0.00002 0.00001 0.00030
Br41 -0.00012 0.00000 0.00025
Br42 -0.00007 -0.00003 0.00034
Y1 0.00152 0.00104 -0.00055
Y2 -0.00013 -0.00035 -0.00028
Y3 0.00057 0.00066 -0.00002
Y4 0.00003 0.00020 -0.00018
Y5 0.00020 0.00034 -0.00014
Y6 0.00065 -0.00067 -0.00009
Y7 0.00035 -0.00078 0.00070
Y8 0.00178 0.00157 0.00090
Y9 0.00060 -0.00029 -0.00136
Y10 -0.00956 -0.01510 0.01022
Y11 0.00013 0.00016 -0.00061
Y12 -0.00114 -0.00029 -0.00176
Ag1 -0.00045 0.00100 -0.00027
Ag2 0.00005 0.00030 0.00012
Au1 0.00023 -0.00005 0.00128
Au2 -0.00175 0.00006 -0.00087

Br15 moved by 0.00373 0.01453 0.00000; energy -208261.544472
K1 -0.00250 0.00396 0.00060
K2 0.00477 0.00426 0.00835
Br1 0.00049 0.00170 0.00014
Br2 -0.00083 -0.00147 0.00089
Br3 0.00021 -0.00019 0.00032
Br4 0.00019 -0.00038 0.00027
Br5 -0.00019 -0.00027 -0.00033
Br6 -0.00007 0.00009 -0.00014
Br7 0.00066 0.00066 -0.00022
Br8 0.00004 -0.00022 -0.00016
Br9 -0.00023 -0.00062 0.00062
Br10 -0.00033 0.00000 -0.00002
Br11 0.00054 0.00114 -0.00001
Br12 0.00104 0.00003 -0.00016
Br13 -0.00001 -0.00005 -0.00006
Br14 0.00014 -0.00043 -0.00002
Br15 -0.02569 -0.08082 0.02435
Br16 0.00053 0.00055 -0.00008
Br17 -0.00357 0.00547 0.00137
Br18 0.00110 -0.00031 0.00044
Br19 -0.00022 0.00134 -0.00202
Br20 -0.00032 0.00061 0.00083
Br21 0.00002 0.00015 -0.00002
Br22 0.00010 0.00000 -0.00035
Br23 -0.00006 0.00043 -0.00034
Br24 -0.00009 0.00097 0.00087
Br25 0.00016 0.00026 -0.00022
Br26 -0.00006 0.00001 -0.00037
Br27 0.00040 0.00097 -0.00035
Br28 -0.00027 0.00296 -0.00028
Br29 -0.00006 0.00067 -0.00003
Br30 0.00041 -0.00003 -0.00051
Br31 -0.00009 0.00030 0.00088
Br32 0.00011 0.00021 -0.00021
Br33 0.00401 0.00772 -0.00110
Br34 -0.00105 -0.00139 -0.00420
Br35 0.00032 -0.00063 0.00036
Br36 0.00026 -0.00027 0.00010
Br37 0.00479 0.00609 0.00237
Br38 0.00203 -0.00158 -0.00359
Br39 -0.00045 -0.00108 0.00020
Br40 0.00022 -0.00022 -0.00007
Br41 0.00033 -0.00030 -0.00035
Br42 0.00029 0.00002 -0.00029
Y1 -0.00191 -0.00139 -0.00060
Y2 0.00040 -0.00042 -0.00076
Y3 -0.00101 0.00160 0.00076
Y4 0.00087 0.00038 0.00129
Y5 0.00011 0.00008 0.00036
Y6 0.00027 -0.00321 -0.00069
Y7 0.00057 -0.00259 0.00029
Y8 -0.00234 -0.00590 -0.00119
Y9 -0.00032 0.00111 -0.00062
Y10 0.01793 0.05669 -0.02738
Y11 -0.00071 0.00031 0.00032
Y12 0.00057 0.00210 0.00230
Ag1 0.00027 0.00128 -0.00193
Ag2 -0.00038 -0.00006 -0.00033
Au1 0.00034 -0.00013 0.00132
Au2 -0.00171 -0.00017 -0.00063

Br15 moved by -0.00373 -0.01453 0.00000; energy -208261.544459
K1 0.00316 -0.00354 -0.00047
K2 -0.00525 -0.00506 -0.00760
Br1 0.00033 0.00084 -0.00008
Br2 -0.00056 0.00007 0.00018
Br3 0.00017 -0.00052 0.00054
Br4 0.00061 0.00022 -0.00044
Br5 0.00034 0.00065 0.00026
Br6 -0.00018 0.00019 0.00022
Br7 0.00008 0.00002 -0.00056
Br8 0.00053 -0.00011 0.00026
Br9 0.00045 0.00063 -0.00040
Br10 -0.00017 0.00001 0.00036
Br11 0.00008 -0.00029 0.00008
Br12 -0.00066 -0.00001 0.00064
Br13 -0.00006 -0.00023 0.00021
Br14 0.00006 -0.00013 0.00028
Br15 0.02665 0.08398 -0.02633
Br16 -0.00038 -0.00074 -0.00056
Br17 0.00385 -0.00588 -0.00234
Br18 -0.00131 -0.00039 -0.00011
Br19 0.00014 -0.00182 0.00181
Br20 -0.00023 -0.00078 -0.00041
Br21 0.00002 0.00005 0.00018
Br22 0.00000 -0.00023 -0.00048
Br23 -0.00021 -0.00041 0.00009
Br24 -0.00059 -0.00041 -0.00086
Br25 0.00016 0.00020 0.00001
Br26 0.00025 -0.00057 -0.00030
Br27 -0.00054 -0.00039 0.00012
Br28 -0.00034 -0.00204 0.00021
Br29 -0.00001 0.00028 0.00000
Br30 0.00040 -0.00031 -0.00030
Br31 -0.00031 0.00020 -0.00043
Br32 0.00006 -0.00006 -0.00013
Br33 -0.00436 -0.00789 0.00042
Br34 0.00059 0.00113 0.00310
Br35 0.00014 0.00023 0.00036
Br36 0.00011 -0.00004 0.00045
Br37 -0.00502 -0.00565 -0.00277
Br38 -0.00218 0.00168 0.00272
Br39 -0.00008 -0.00055 0.00062
Br40 -0.00003 0.00004 0.00022
Br41 -0.00023 0.00014 0.00025
Br42 -0.00022 0.00012 0.00032
Y1 0.00059 0.00179 0.00071
Y2 0.00017 -0.00034 0.00004
Y3 -0.00026 -0.00042 -0.00159
Y4 -0.00038 0.00012 -0.00127
Y5 0.00000 0.00052 -0.00045
Y6 0.00129 0.00080 0.00010
Y7 -0.00075 0.00059 0.00102
Y8 0.00355 0.00403 0.00205
Y9 0.00031 -0.00068 -0.00082
Y10 -0.01857 -0.05903 0.03135
Y11 0.00012 0.00005 -0.00065
Y12 0.00039 -0.00174 -0.00160
Ag1 -0.00023 0.00113 0.00127
Ag2 0.00005 0.00042 0.00025
Au1 0.00019 -0.00001 0.00126
Au2 -0.00174 0.00019 -0.00102

Br15 moved by 0.00168 0.00173 0.01480; energy -208261.544805
K1 -0.00050 0.00072 0.00098
K2 0.00950 0.00812 0.01797
Br1 0.00048 0.00136 0.00023
Br2 -0.00286 0.00126 0.00414
Br3 0.00006 -0.00037 0.00071
Br4 0.00036 0.00020 -0.00006
Br5 0.00028 0.00042 0.00046
Br6 -0.00010 0.00030 0.00059
Br7 0.00040 0.00039 -0.00069
Br8 0.00183 -0.00072 -0.00012
Br9 0.00018 0.00021 0.00056
Br10 -0.00026 0.00018 0.00074
Br11 0.00028 0.00040 -0.00026
Br12 0.00007 -0.00016 0.00004
Br13 -0.00010 -0.00025 0.00021
Br14 -0.00003 -0.00045 0.00012
Br15 -0.00184 0.01306 -0.04311
Br16 0.00052 -0.00007 -0.00078
Br17 0.00044 0.00056 -0.00225
Br18 0.00034 -0.00004 -0.00045
Br19 0.00008 -0.00146 0.00153
Br20 -0.00031 -0.00011 0.00004
Br21 0.00005 0.00006 0.00027
Br22 -0.00001 -0.00013 -0.00054
Br23 -0.00011 -0.00015 0.00020
Br24 -0.00034 0.00034 -0.00013
Br25 0.00019 0.00016 0.00015
Br26 0.00019 -0.00034 -0.00046
Br27 0.00007 0.00040 -0.00036
Br28 -0.00015 0.00078 -0.00027
Br29 0.00003 0.00052 0.00008
Br30 0.00042 -0.00033 -0.00024
Br31 -0.00005 0.00045 0.00066
Br32 0.00011 0.00006 -0.00013
Br33 -0.00131 -0.00209 0.00003
Br34 -0.00097 -0.00229 0.00415
Br35 0.00011 -0.00018 0.00048
Br36 -0.00001 0.00005 0.00091
Br37 0.00175 0.00370 -0.00132
Br38 -0.00225 -0.00087 0.00118
Br39 -0.00030 -0.00090 0.00063
Br40 -0.00002 0.00010 0.00073
Br41 -0.00043 -0.00010 0.00034
Br42 -0.00042 -0.00014 0.00049
Y1 -0.00133 0.00042 0.00195
Y2 0.00010 -0.00099 -0.00173
Y3 -0.00072 0.00072 -0.00100
Y4 -0.00005 0.00031 -0.00134
Y5 -0.00005 0.00053 -0.00033
Y6 0.00116 -0.00084 -0.00066
Y7 -0.00021 -0.00110 0.00139
Y8 0.00060 -0.00190 0.00233
Y9 0.00118 -0.00068 -0.00203
Y10 -0.00642 -0.01930 0.01766
Y11 0.00014 0.00012 -0.00135
Y12 0.00204 -0.00045 -0.00207
Ag1 -0.00001 0.00039 -0.00034
Ag2 -0.00030 0.00000 -0.00001
Au1 0.00019 -0.00005 0.00122
Au2 -0.00171 0.00015 -0.00113

Br15 moved by -0.00168 -0.00173 -0.01480; energy -208261.544803
K1 0.00112 -0.00031 -0.00085
K2 -0.00961 -0.00852 -0.01681
Br1 0.00034 0.00118 -0.00017
Br2 0.00156 -0.00274 -0.00322
Br3 0.00032 -0.00034 0.00015
Br4 0.00044 -0.00038 -0.00010
Br5 -0.00013 -0.00005 -0.00053
Br6 -0.00015 -0.00001 -0.00052
Br7 0.00034 0.00029 -0.00009
Br8 -0.00130 0.00041 0.00022
Br9 0.00004 -0.00020 -0.00034
Br10 -0.00025 -0.00017 -0.00040
Br11 0.00034 0.00045 0.00033
Br12 0.00029 0.00018 0.00044
Br13 0.00003 -0.00002 -0.00007
Br14 0.00023 -0.00011 0.00013
Br15 0.00120 -0.01361 0.04308
Br16 -0.00039 -0.00010 0.00014
Br17 -0.00023 -0.00084 0.00131
Br18 -0.00055 -0.00065 0.00079
Br19 -0.00016 0.00100 -0.00174
Br20 -0.00024 -0.00006 0.00039
Br21 -0.00001 0.00013 -0.00010
Br22 0.00012 -0.00010 -0.00029
Br23 -0.00016 0.00017 -0.00044
Br24 -0.00034 0.00022 0.00015
Br25 0.00013 0.00030 -0.00036
Br26 0.00000 -0.00023 -0.00021
Br27 -0.00020 0.00017 0.00013
Br28 -0.00044 0.00012 0.00020
Br29 -0.00009 0.00043 -0.00011
Br30 0.00039 -0.00001 -0.00057
Br31 -0.00035 0.00005 -0.00022
Br32 0.00006 0.00009 -0.00021
Br33 0.00103 0.00207 -0.00070
Br34 0.00050 0.00193 -0.00515
Br35 0.00036 -0.00021 0.00025
Br36 0.00038 -0.00037 -0.00036
Br37 -0.00190 -0.00319 0.00099
Br38 0.00209 0.00092 -0.00205
Br39 -0.00023 -0.00073 0.00019
Br40 0.00022 -0.00030 -0.00059
Br41 0.00053 -0.00006 -0.00044
Br42 0.00049 0.00028 -0.00045
Y1 0.00003 -0.00006 -0.00185
Y2 0.00047 0.00023 0.00101
Y3 -0.00054 0.00045 0.00017
Y4 0.00054 0.00018 0.00137
Y5 0.00015 0.00007 0.00026
Y6 0.00040 -0.00157 0.00005
Y7 0.00001 -0.00090 -0.00006
Y8 0.00059 0.00002 -0.00154
Y9 -0.00122 0.00114 0.00061
Y10 0.00695 0.02013 -0.01609
Y11 -0.00073 0.00024 0.00104
Y12 -0.00106 0.00081 0.00278
Ag1 0.00005 0.00205 -0.00033
Ag2 -0.00003 0.00035 -0.00006
Au1 0.00034 -0.00009 0.00137
Au2 -0.00174 -0.00014 -0.00052

Br16 moved by 0.01500 0.00003 0.00001; energy -208261.544599
K1 0.00084 0.00026 0.00009
K2 0.00597 0.00883 -0.00286
Br1 0.00043 0.00111 0.00024
Br2 -0.00083 -0.00076 0.00054
Br3 0.00013 -0.00028 0.00043
Br4 0.00029 -0.00002 -0.00011
Br5 0.00018 0.00030 -0.00009
Br6 -0.00004 0.00012 -0.00023
Br7 0.01018 -0.00017 0.00080
Br8 0.00427 -0.00282 -0.00411
Br9 0.00064 0.00014 -0.00004
Br10 -0.00011 -0.00004 -0.00012
Br11 0.00711 0.00364 -0.00334
Br12 -0.00118 -0.00031 -0.00111
Br13 0.00026 -0.00004 -0.00028
Br14 0.00044 -0.00026 -0.00034
Br15 0.00026 0.00023 0.00059
Br16 -0.06886 0.02470 0.00333
Br17 -0.00010 -0.00024 -0.00034
Br18 -0.00197 -0.00358 0.00099
Br19 0.00012 -0.00007 -0.00010
Br20 0.00078 -0.00149 0.00337
Br21 0.00003 0.00009 0.00014
Br22 0.00030 0.00011 0.00006
Br23 0.00006 0.00016 -0.00006
Br24 0.00009 0.00024 0.00018
Br25 0.00021 0.00027 0.00000
Br26 0.00208 0.00286 0.00149
Br27 0.00067 0.00052 -0.00032
Br28 0.00239 -0.00032 -0.00023
Br29 -0.00004 0.00060 -0.00059
Br30 0.00030 -0.00020 -0.00035
Br31 -0.00019 0.00052 -0.00003
Br32 -0.00017 -0.00001 -0.00017
Br33 0.00080 -0.00239 0.00004
Br34 0.00003 0.00010 -0.00067
Br35 0.00004 -0.00047 0.00017
Br36 0.00022 -0.00022 0.00019
Br37 0.00009 0.00000 0.00008
Br38 0.00032 -0.00030 -0.00042
Br39 -0.00053 -0.00098 0.00004
Br40 0.00003 -0.00011 -0.00006
Br41 0.00019 -0.00016 -0.00006
Br42 0.00019 0.00004 -0.00004
Y1 0.03336 -0.02351 -0.01559
Y2 -0.00023 -0.00074 0.00060
Y3 0.00020 0.00113 0.00195
Y4 -0.00044 -0.00001 0.00057
Y5 0.00026 0.00044 -0.00061
Y6 0.00016 -0.00151 -0.00114
Y7 -0.00292 -0.00382 -0.00017
Y8 -0.00117 0.00015 -0.00051
Y9 0.00026 0.00038 -0.00040
Y10 0.00016 0.00126 0.00051
Y11 -0.00044 0.00023 -0.00013
Y12 -0.00024 0.00011 0.00032
Ag1 0.00024 0.00139 -0.00048
Ag2 0.00601 -0.00480 0.01783
Au1 0.00062 -0.00031 0.00131
Au2 -0.00174 0.00002 -0.00075

Br16 moved by -0.01500 -0.00003 -0.00001; energy -208261.544604
K1 -0.00019 0.00013 0.00004
K2 -0.00674 -0.01007 0.00340
Br1 0.00039 0.00143 -0.00018
Br2 -0.00053 -0.00067 0.00050
Br3 0.00025 -0.00042 0.00043
Br4 0.00051 -0.00015 -0.00005
Br5 -0.00002 0.00008 0.00002
Br6 -0.00021 0.00016 0.00030
Br7 -0.00929 0.00082 -0.00152
Br8 -0.00369 0.00249 0.00418
Br9 -0.00042 -0.00013 0.00027
Br10 -0.00040 0.00005 0.00045
Br11 -0.00637 -0.00274 0.00329
Br12 0.00153 0.00034 0.00160
Br13 -0.00033 -0.00023 0.00043
Br14 -0.00024 -0.00030 0.00059
Br15 -0.00051 -0.00051 -0.00016
Br16 0.06762 -0.02320 -0.00340
Br17 0.00032 -0.00009 -0.00062
Br18 0.00174 0.00292 -0.00064
Br19 -0.00020 -0.00044 -0.00007
Br20 -0.00132 0.00134 -0.00298
Br21 0.00001 0.00009 0.00002
Br22 -0.00020 -0.00034 -0.00089
Br23 -0.00033 -0.00014 -0.00019
Br24 -0.00077 0.00032 -0.00017
Br25 0.00011 0.00018 -0.00022
Br26 -0.00189 -0.00337 -0.00213
Br27 -0.00080 0.00006 0.00010
Br28 -0.00306 0.00124 0.00015
Br29 -0.00001 0.00034 0.00057
Br30 0.00051 -0.00014 -0.00046
Br31 -0.00019 0.00001 0.00044
Br32 0.00034 0.00016 -0.00017
Br33 -0.00112 0.00238 -0.00071
Br34 -0.00051 -0.00041 -0.00041
Br35 0.00043 0.00007 0.00055
Br36 0.00015 -0.00010 0.00035
Br37 -0.00021 0.00054 -0.00043
Br38 -0.00047 0.00038 -0.00044
Br39 0.00000 -0.00064 0.00077
Br40 0.00016 -0.00008 0.00020
Br41 -0.00009 -0.00001 -0.00003
Br42 -0.00012 0.00010 0.00008
Y1 -0.03339 0.02251 0.01466
Y2 0.00077 -0.00001 -0.00131
Y3 -0.00145 0.00004 -0.00276
Y4 0.00091 0.00049 -0.00054
Y5 -0.00014 0.00018 0.00055
Y6 0.00141 -0.00088 0.00055
Y7 0.00278 0.00180 0.00145
Y8 0.00237 -0.00205 0.00133
Y9 -0.00028 0.00007 -0.00101
Y10 0.00048 -0.00022 0.00129
Y11 -0.00014 0.00013 -0.00019
Y12 0.00120 0.00025 0.00036
Ag1 -0.00020 0.00104 -0.00018
Ag2 -0.00637 0.00503 -0.01744
Au1 -0.00010 0.00017 0.00127
Au2 -0.00171 0.00000 -0.00090

Br16 moved by 0.00373 0.01453 0.00000; energy -208261.544758
K1 0.00000 -0.00049 -0.00047
K2 0.01030 0.01715 -0.00483
Br1 0.00044 0.00141 -0.00003
Br2 -0.00064 -0.00055 0.00062
Br3 0.00022 -0.00040 0.00050
Br4 0.00045 0.00010 -0.00013
Br5 0.00010 0.00017 -0.00011
Br6 -0.00020 0.00005 0.00009
Br7 0.00006 -0.00107 -0.00103
Br8 -0.00129 0.00142 0.00196
Br9 0.00024 -0.00012 -0.00014
Br10 -0.00021 -0.00010 0.00022
Br11 0.00412 -0.00007 -0.00224
Br12 -0.00042 0.00054 0.00211
Br13 -0.00020 -0.00036 0.00027
Br14 -0.00019 -0.00033 0.00044
Br15 0.00022 0.00054 0.00023
Br16 0.00654 -0.05029 0.00362
Br17 0.00001 0.00004 -0.00040
Br18 -0.00258 0.00554 0.00045
Br19 -0.00011 -0.00043 -0.00004
Br20 -0.00140 0.00069 -0.00230
Br21 0.00028 0.00034 0.00029
Br22 0.00030 -0.00020 -0.00029
Br23 -0.00027 -0.00016 -0.00014
Br24 -0.00038 0.00029 -0.00010
Br25 0.00042 0.00068 -0.00001
Br26 0.00459 0.00363 0.00261
Br27 -0.00002 0.00059 -0.00027
Br28 -0.00009 0.00040 -0.00004
Br29 -0.00038 0.00018 0.00038
Br30 0.00032 -0.00006 -0.00027
Br31 0.00080 0.00102 -0.00137
Br32 0.00009 0.00002 -0.00010
Br33 -0.00133 0.00263 -0.00044
Br34 -0.00004 0.00020 -0.00066
Br35 0.00032 0.00002 0.00055
Br36 0.00018 -0.00007 0.00038
Br37 0.00003 0.00064 -0.00025
Br38 -0.00019 0.00023 -0.00050
Br39 -0.00012 -0.00066 0.00070
Br40 0.00006 -0.00001 0.00013
Br41 0.00013 0.00000 -0.00011
Br42 0.00009 0.00022 -0.00005
Y1 -0.01401 0.01759 0.00766
Y2 0.00006 0.00068 -0.00004
Y3 -0.00032 0.00026 -0.00193
Y4 0.00045 0.00057 -0.00034
Y5 -0.00072 -0.00026 -0.00160
Y6 0.00101 -0.00085 0.00007
Y7 -0.00167 -0.00058 0.00070
Y8 0.00096 -0.00148 0.00079
Y9 -0.00013 -0.00020 -0.00091
Y10 0.00000 -0.00135 0.00108
Y11 -0.00036 -0.00019 -0.00024
Y12 0.00025 0.00000 0.00079
Ag1 -0.00003 0.00102 -0.00025
Ag2 -0.00414 0.00115 -0.00581
Au1 0.00014 0.00021 0.00173
Au2 -0.00175 0.00003 -0.00090

Br16 moved by -0.00373 -0.01453 0.00000; energy -208261.544757
K1 0.00065 0.00087 0.00060
K2 -0.01158 -0.01885 0.00559
Br1 0.00039 0.00113 0.00010
Br2 -0.00072 -0.00087 0.00042
Br3 0.00016 -0.00030 0.00036
Br4 0.00034 -0.00028 -0.00003
Br5 0.00006 0.00020 0.00004
Br6 -0.00005 0.00024 -0.00002
Br7 0.00061 0.00175 0.00026
Br8 0.00180 -0.00173 -0.00184
Br9 -0.00002 0.00013 0.00036
Br10 -0.00030 0.00012 0.00011
Br11 -0.00347 0.00090 0.00228
Br12 0.00079 -0.00052 -0.00163
Br13 0.00013 0.00009 -0.00012
Br14 0.00039 -0.00023 -0.00018
Br15 -0.00046 -0.00080 0.00020
Br16 -0.00611 0.05065 -0.00432
Br17 0.00021 -0.00035 -0.00056
Br18 0.00244 -0.00636 -0.00012
Br19 0.00003 -0.00008 -0.00012
Br20 0.00083 -0.00086 0.00270
Br21 -0.00024 -0.00015 -0.00012
Br22 -0.00019 -0.00004 -0.00054
Br23 0.00000 0.00017 -0.00010
Br24 -0.00030 0.00027 0.00012
Br25 -0.00010 -0.00021 -0.00020
Br26 -0.00427 -0.00409 -0.00318
Br27 -0.00011 -0.00003 0.00004
Br28 -0.00051 0.00049 -0.00003
Br29 0.00032 0.00076 -0.00041
Br30 0.00049 -0.00028 -0.00053
Br31 -0.00120 -0.00051 0.00180
Br32 0.00008 0.00013 -0.00023
Br33 0.00097 -0.00263 -0.00023
Br34 -0.00044 -0.00050 -0.00042
Br35 0.00015 -0.00041 0.00017
Br36 0.00019 -0.00025 0.00017
Br37 -0.00016 -0.00010 -0.00010
Br38 0.00004 -0.00015 -0.00036
Br39 -0.00041 -0.00097 0.00012
Br40 0.00013 -0.00018 0.00001
Br41 -0.00003 -0.00016 0.00001
Br42 -0.00001 -0.00008 0.00008
Y1 0.01301 -0.01714 -0.00771
Y2 0.00050 -0.00144 -0.00067
Y3 -0.00094 0.00090 0.00109
Y4 0.00003 -0.00008 0.00035
Y5 0.00082 0.00087 0.00151
Y6 0.00056 -0.00154 -0.00066
Y7 0.00147 -0.00138 0.00062
Y8 0.00025 -0.00040 0.00003
Y9 0.00011 0.00064 -0.00050
Y10 0.00065 0.00237 0.00073
Y11 -0.00023 0.00054 -0.00009
Y12 0.00072 0.00035 -0.00010
Ag1 0.00007 0.00141 -0.00040
Ag2 0.00377 -0.00068 0.00557
Au1 0.00039 -0.00035 0.00085
Au2 -0.00171 -0.00001 -0.00075

Br16 moved by 0.00168 0.00173 0.01480; energy -208261.544713
K1 0.00009 -0.00046 0.00013
K2 -0.00164 -0.00185 0.00142
Br1 0.00041 0.00116 0.00053
Br2 -0.00066 -0.00056 0.00073
Br3 0.00003 -0.00030 0.00093
Br4 0.00037 -0.00018 0.00011
Br5 -0.00040 -0.00019 0.00004
Br6 -0.00037 0.00035 0.00093
Br7 0.00725 -0.00084 -0.00375
Br8 -0.00207 0.00161 0.00301
Br9 -0.00005 -0.00026 0.00008
Br10 -0.00056 0.00021 0.00105
Br11 -0.00449 -0.00186 -0.00026
Br12 -0.00144 0.00223 0.00395
Br13 -0.00053 -0.00031 0.00058
Br14 -0.00058 -0.00027 0.00080
Br15 0.00001 0.00020 -0.00025
Br16 -0.00214 -0.00069 -0.05369
Br17 0.00023 -0.00015 -0.00078
Br18 0.00014 0.00122 -0.00222
Br19 0.00009 -0.00021 0.00034
Br20 0.00265 -0.00330 0.00616
Br21 0.00024 0.00020 0.00035
Br22 0.00016 -0.00022 -0.00084
Br23 0.00006 0.00004 0.00041
Br24 -0.00028 0.00028 0.00001
Br25 0.00041 0.00047 0.00012
Br26 0.00460 0.00379 0.00074
Br27 0.00017 0.00036 -0.00061
Br28 0.00025 0.00059 -0.00058
Br29 -0.00089 0.00048 0.00123
Br30 0.00039 0.00002 -0.00021
Br31 -0.00237 -0.00294 0.00488
Br32 -0.00007 0.00005 -0.00038
Br33 -0.00057 0.00061 -0.00091
Br34 -0.00033 -0.00029 -0.00099
Br35 0.00041 0.00025 0.00069
Br36 0.00021 -0.00001 0.00076
Br37 -0.00010 0.00030 -0.00049
Br38 -0.00012 -0.00013 -0.00095
Br39 0.00002 -0.00047 0.00115
Br40 0.00031 -0.00004 0.00067
Br41 0.00005 -0.00020 -0.00002
Br42 -0.00002 0.00005 0.00005
Y1 -0.01003 0.00957 0.01063
Y2 0.00264 -0.00054 -0.00255
Y3 0.00065 -0.00054 -0.00324
Y4 0.00079 0.00012 -0.00178
Y5 -0.00081 -0.00023 -0.00141
Y6 0.00053 -0.00150 -0.00203
Y7 -0.00079 -0.00137 0.00508
Y8 0.00008 -0.00060 0.00191
Y9 -0.00021 -0.00016 -0.00191
Y10 0.00015 0.00012 0.00222
Y11 -0.00052 0.00020 -0.00090
Y12 0.00079 0.00075 0.00096
Ag1 0.00007 0.00135 -0.00039
Ag2 0.00915 -0.00599 0.02743
Au1 0.00040 -0.00001 0.00221
Au2 -0.00177 0.00010 -0.00115

Br16 moved by -0.00168 -0.00173 -0.01480; energy -208261.544731
K1 0.00056 0.00084 -0.00001
K2 0.00106 0.00104 -0.00102
Br1 0.00041 0.00137 -0.00046
Br2 -0.00070 -0.00087 0.00031
Br3 0.00035 -0.00040 -0.00007
Br4 0.00042 0.00000 -0.00028
Br5 0.00055 0.00057 -0.00012
Br6 0.00012 -0.00007 -0.00085
Br7 -0.00645 0.00151 0.00295
Br8 0.00259 -0.00191 -0.00290
Br9 0.00027 0.00027 0.00013
Br10 0.00005 -0.00020 -0.00071
Br11 0.00513 0.00272 0.00035
Br12 0.00185 -0.00226 -0.00354
Br13 0.00047 0.00005 -0.00043
Br14 0.00079 -0.00029 -0.00054
Br15 -0.00026 -0.00048 0.00068
Br16 0.00089 0.00102 0.05130
Br17 -0.00001 -0.00018 -0.00018
Br18 -0.00035 -0.00186 0.00256
Br19 -0.00016 -0.00029 -0.00050
Br20 -0.00329 0.00327 -0.00593
Br21 -0.00020 -0.00001 -0.00018
Br22 -0.00006 -0.00001 0.00000
Br23 -0.00033 -0.00002 -0.00065
Br24 -0.00040 0.00028 0.00001
Br25 -0.00010 -0.00001 -0.00033
Br26 -0.00433 -0.00427 -0.00140
Br27 -0.00029 0.00021 0.00037
Br28 -0.00084 0.00030 0.00051
Br29 0.00079 0.00047 -0.00123
Br30 0.00042 -0.00036 -0.00060
Br31 0.00194 0.00337 -0.00436
Br32 0.00023 0.00008 0.00003
Br33 0.00027 -0.00069 0.00022
Br34 -0.00015 -0.00001 -0.00009
Br35 0.00006 -0.00065 0.00004
Br36 0.00016 -0.00031 -0.00021
Br37 -0.00003 0.00024 0.00015
Br38 -0.00002 0.00020 0.00009
Br39 -0.00055 -0.00116 -0.00034
Br40 -0.00011 -0.00015 -0.00053
Br41 0.00005 0.00004 -0.00008
Br42 0.00010 0.00009 -0.00002
Y1 0.00902 -0.00937 -0.01049
Y2 -0.00207 -0.00022 0.00183
Y3 -0.00194 0.00172 0.00242
Y4 -0.00031 0.00036 0.00179
Y5 0.00091 0.00084 0.00133
Y6 0.00105 -0.00089 0.00142
Y7 0.00059 -0.00062 -0.00374
Y8 0.00111 -0.00127 -0.00111
Y9 0.00019 0.00060 0.00049
Y10 0.00050 0.00093 -0.00042
Y11 -0.00007 0.00016 0.00058
Y12 0.00017 -0.00040 -0.00026
Ag1 -0.00003 0.00108 -0.00027
Ag2 -0.00845 0.00576 -0.02560
Au1 0.00013 -0.00012 0.00042
Au2 -0.00168 -0.00008 -0.00050

Br17 moved by 0.01500 0.00003 0.00001; energy -208261.544640
K1 0.00661 0.00987 -0.00287
K2 0.00021 -0.00032 0.00028
Br1 0.00019 0.00117 0.00028
Br2 -0.00089 -0.00037 -0.00002
Br3 0.00012 -0.00032 0.00041
Br4 0.00169 -0.00010 -0.00194
Br5 -0.00020 -0.00002 -0.00042
Br6 -0.00022 0.00011 -0.00013
Br7 0.00052 0.00011 -0.00015
Br8 0.00067 -0.00046 0.00010
Br9 -0.00009 -0.00029 -0.00012
Br10 -0.00022 -0.00006 0.00006
Br11 0.00124 -0.00190 0.00047
Br12 0.00044 0.00027 0.00016
Br13 0.00015 -0.00017 0.00002
Br14 0.00026 -0.00036 0.00010
Br15 -0.00206 -0.00347 0.00116
Br16 -0.00014 -0.00014 -0.00016
Br17 -0.06301 0.01941 0.01661
Br18 0.00022 -0.00001 0.00056
Br19 0.00003 -0.00020 0.00005
Br20 0.00142 0.00292 0.00202
Br21 0.00014 0.00019 0.00008
Br22 0.00046 -0.00017 -0.00024
Br23 -0.00012 0.00001 -0.00008
Br24 -0.00006 0.00058 0.00056
Br25 0.00027 0.00038 -0.00017
Br26 0.00076 -0.00110 0.00161
Br27 0.00231 -0.00049 -0.00031
Br28 0.00045 0.00064 -0.00022
Br29 -0.00017 0.00047 -0.00004
Br30 0.00033 -0.00008 -0.00038
Br31 -0.00034 0.00021 0.00022
Br32 0.00008 0.00000 -0.00007
Br33 0.00610 0.00316 -0.00375
Br34 -0.00148 -0.00059 -0.00204
Br35 0.00084 0.00001 0.00026
Br36 0.00041 -0.00021 -0.00016
Br37 0.00819 0.00016 0.00194
Br38 0.00371 -0.00255 -0.00478
Br39 -0.00010 -0.00061 0.00034
Br40 0.00018 -0.00014 -0.00034
Br41 0.00044 -0.00007 -0.00056
Br42 0.00038 0.00018 -0.00040
Y1 -0.00077 0.00096 -0.00043
Y2 0.00060 -0.00015 0.00006
Y3 -0.00139 0.00042 -0.00050
Y4 0.00007 0.00029 0.00005
Y5 -0.00036 0.00007 -0.00068
Y6 0.00100 -0.00101 -0.00081
Y7 -0.00189 0.00017 -0.00048
Y8 -0.00238 -0.00411 -0.00060
Y9 -0.00086 -0.00082 0.00065
Y10 0.03525 -0.02334 -0.01580
Y11 -0.00099 0.00000 0.00064
Y12 0.00125 0.00076 0.00295
Ag1 0.00221 0.00084 0.00654
Ag2 -0.00009 0.00035 -0.00014
Au1 0.00037 -0.00007 0.00133
Au2 -0.00173 -0.00002 -0.00071

Br17 moved by -0.01500 -0.00003 -0.00001; energy -208261.544629
K1 -0.00583 -0.00915 0.00291
K2 -0.00084 -0.00057 0.00016
Br1 0.00063 0.00137 -0.00022
Br2 -0.00050 -0.00108 0.00109
Br3 0.00026 -0.00038 0.00045
Br4 -0.00092 -0.00008 0.00178
Br5 0.00035 0.00039 0.00035
Br6 -0.00003 0.00017 0.00021
Br7 0.00022 0.00057 -0.00062
Br8 -0.00013 0.00014 -0.00001
Br9 0.00032 0.00030 0.00034
Br10 -0.00028 0.00008 0.00028
Br11 -0.00062 0.00270 -0.00040
Br12 -0.00008 -0.00024 0.00031
Br13 -0.00021 -0.00010 0.00013
Br14 -0.00005 -0.00020 0.00015
Br15 0.00184 0.00318 -0.00074
Br16 0.00027 -0.00004 -0.00047
Br17 0.06465 -0.02139 -0.01856
Br18 -0.00042 -0.00067 -0.00023
Br19 -0.00010 -0.00030 -0.00021
Br20 -0.00196 -0.00313 -0.00163
Br21 -0.00010 0.00000 0.00009
Br22 -0.00035 -0.00006 -0.00059
Br23 -0.00014 0.00001 -0.00016
Br24 -0.00061 -0.00002 -0.00055
Br25 0.00005 0.00008 -0.00004
Br26 -0.00058 0.00053 -0.00225
Br27 -0.00238 0.00104 0.00008
Br28 -0.00104 0.00025 0.00014
Br29 0.00011 0.00047 0.00001
Br30 0.00047 -0.00026 -0.00043
Br31 -0.00006 0.00030 0.00023
Br32 0.00008 0.00015 -0.00027
Br33 -0.00651 -0.00327 0.00318
Br34 0.00102 0.00029 0.00095
Br35 -0.00037 -0.00040 0.00046
Br36 -0.00004 -0.00011 0.00072
Br37 -0.00850 0.00044 -0.00236
Br38 -0.00390 0.00263 0.00393
Br39 -0.00044 -0.00102 0.00047
Br40 0.00001 -0.00005 0.00049
Br41 -0.00034 -0.00009 0.00047
Br42 -0.00031 -0.00004 0.00044
Y1 -0.00053 -0.00059 0.00054
Y2 -0.00004 -0.00062 -0.00078
Y3 0.00013 0.00074 -0.00031
Y4 0.00041 0.00019 -0.00004
Y5 0.00047 0.00053 0.00060
Y6 0.00056 -0.00140 0.00018
Y7 0.00168 -0.00215 0.00179
Y8 0.00352 0.00226 0.00145
Y9 0.00087 0.00127 -0.00208
Y10 -0.03592 0.02580 0.01870
Y11 0.00041 0.00036 -0.00098
Y12 -0.00029 -0.00040 -0.00228
Ag1 -0.00207 0.00159 -0.00727
Ag2 -0.00023 0.00000 0.00006
Au1 0.00016 -0.00007 0.00126
Au2 -0.00172 0.00004 -0.00094

Br17 moved by 0.00373 0.01453 0.00000; energy -208261.544752
K1 0.01145 0.01925 -0.00448
K2 -0.00065 -0.00119 -0.00032
Br1 0.00038 0.00116 0.00024
Br2 -0.00029 -0.00048 -0.00054
Br3 0.00009 -0.00027 0.00063
Br4 -0.00098 -0.00069 0.00145
Br5 0.00023 0.00036 0.00028
Br6 -0.00012 0.00024 0.00013
Br7 0.00043 0.00067 -0.00047
Br8 0.00013 0.00005 -0.00004
Br9 0.00021 0.00024 0.00032
Br10 -0.00026 0.00012 0.00030
Br11 -0.00081 0.00297 -0.00016
Br12 0.00038 0.00037 0.00010
Br13 0.00002 0.00001 0.00001
Br14 0.00018 -0.00019 0.00007
Br15 -0.00230 0.00519 0.00062
Br16 -0.00006 0.00011 -0.00028
Br17 0.00397 -0.05065 -0.00399
Br18 0.00028 0.00043 0.00016
Br19 0.00025 0.00020 0.00006
Br20 0.00470 0.00430 0.00280
Br21 -0.00007 -0.00003 0.00010
Br22 0.00001 -0.00011 -0.00054
Br23 0.00009 0.00025 0.00007
Br24 -0.00011 0.00018 0.00008
Br25 0.00010 0.00005 -0.00002
Br26 -0.00049 0.00020 -0.00179
Br27 0.00015 0.00018 -0.00015
Br28 -0.00027 0.00074 -0.00022
Br29 0.00000 0.00058 -0.00001
Br30 0.00045 -0.00024 -0.00039
Br31 -0.00015 0.00041 0.00031
Br32 0.00009 0.00014 -0.00020
Br33 0.00325 -0.00069 -0.00269
Br34 -0.00088 0.00043 0.00137
Br35 0.00033 -0.00035 0.00005
Br36 0.00015 -0.00025 0.00046
Br37 -0.00021 -0.00152 -0.00094
Br38 -0.00168 0.00160 0.00162
Br39 -0.00033 -0.00091 0.00034
Br40 0.00009 -0.00015 0.00020
Br41 -0.00028 -0.00011 0.00031
Br42 -0.00015 -0.00019 0.00025
Y1 -0.00099 -0.00184 0.00031
Y2 0.00014 -0.00080 -0.00067
Y3 -0.00082 0.00044 0.00010
Y4 0.00017 -0.00012 -0.00011
Y5 0.00018 0.00067 0.00028
Y6 0.00000 -0.00177 -0.00197
Y7 0.00041 -0.00142 0.00120
Y8 -0.00124 -0.00023 0.00066
Y9 0.00009 0.00184 -0.00078
Y10 -0.01402 0.01914 0.01018
Y11 -0.00011 0.00048 -0.00067
Y12 0.00089 -0.00016 -0.00139
Ag1 -0.00041 0.00149 -0.00264
Ag2 -0.00014 -0.00006 0.00006
Au1 0.00027 -0.00009 0.00129
Au2 -0.00173 0.00005 -0.00094

Br17 moved by -0.00373 -0.01453 0.00000; energy -208261.544759
K1 -0.01014 -0.01800 0.00432
K2 0.00002 0.00030 0.00075
Br1 0.00044 0.00138 -0.00019
Br2 -0.00109 -0.00096 0.00159
Br3 0.00029 -0.00043 0.00023
Br4 0.00177 0.00052 -0.00160
Br5 -0.00008 0.00001 -0.00035
Br6 -0.00013 0.00005 -0.00005
Br7 0.00031 0.00001 -0.00030
Br8 0.00041 -0.00037 0.00013
Br9 0.00001 -0.00024 -0.00010
Br10 -0.00024 -0.00010 0.00003
Br11 0.00147 -0.00218 0.00022
Br12 -0.00001 -0.00034 0.00038
Br13 -0.00008 -0.00028 0.00014
Br14 0.00003 -0.00038 0.00018
Br15 0.00200 -0.00536 -0.00018
Br16 0.00019 -0.00030 -0.00035
Br17 -0.00400 0.04967 0.00312
Br18 -0.00049 -0.00112 0.00017
Br19 -0.00033 -0.00071 -0.00023
Br20 -0.00539 -0.00459 -0.00248
Br21 0.00011 0.00023 0.00007
Br22 0.00009 -0.00012 -0.00029
Br23 -0.00036 -0.00024 -0.00031
Br24 -0.00057 0.00039 -0.00006
Br25 0.00021 0.00042 -0.00019
Br26 0.00069 -0.00076 0.00114
Br27 -0.00028 0.00040 -0.00009
Br28 -0.00032 0.00016 0.00015
Br29 -0.00007 0.00036 -0.00002
Br30 0.00036 -0.00010 -0.00042
Br31 -0.00026 0.00009 0.00013
Br32 0.00008 0.00001 -0.00013
Br33 -0.00359 0.00063 0.00204
Br34 0.00040 -0.00073 -0.00245
Br35 0.00014 -0.00005 0.00067
Br36 0.00022 -0.00007 0.00009
Br37 0.00015 0.00207 0.00059
Br38 0.00156 -0.00154 -0.00251
Br39 -0.00020 -0.00072 0.00048
Br40 0.00010 -0.00004 -0.00005
Br41 0.00038 -0.00005 -0.00041
Br42 0.00023 0.00033 -0.00021
Y1 -0.00032 0.00222 -0.00021
Y2 0.00043 0.00004 -0.00005
Y3 -0.00044 0.00074 -0.00092
Y4 0.00032 0.00061 0.00013
Y5 -0.00008 -0.00007 -0.00036
Y6 0.00158 -0.00063 0.00139
Y7 -0.00063 -0.00058 0.00012
Y8 0.00244 -0.00167 0.00014
Y9 -0.00010 -0.00140 -0.00065
Y10 0.01434 -0.01817 -0.00822
Y11 -0.00048 -0.00012 0.00035
Y12 0.00007 0.00052 0.00209
Ag1 0.00049 0.00093 0.00207
Ag2 -0.00018 0.00042 -0.00013
Au1 0.00026 -0.00005 0.00130
Au2 -0.00172 -0.00003 -0.00071

Br17 moved by 0.00168 0.00173 0.01480; energy -208261.544815
K1 -0.00089 -0.00086 0.00115
K2 -0.00059 -0.00116 0.00025
Br1 -0.00063 0.00112 -0.00055
Br2 -0.00314 -0.00415 0.00434
Br3 0.00009 -0.00030 0.00082
Br4 -0.00381 0.00009 0.00486
Br5 0.00036 0.00056 0.00068
Br6 0.00001 0.00022 0.00067
Br7 0.00035 0.00036 -0.00071
Br8 0.00017 -0.00029 -0.00050
Br9 0.00029 0.00048 0.00049
Br10 -0.00024 0.00018 0.00066
Br11 -0.00007 0.00100 -0.00061
Br12 0.00008 -0.00011 -0.00023
Br13 -0.00013 -0.00014 0.00010
Br14 0.00006 -0.00037 0.00015
Br15 0.00022 0.00190 -0.00173
Br16 0.00018 -0.00002 -0.00062
Br17 0.01314 -0.01256 -0.03953
Br18 0.00008 0.00007 -0.00031
Br19 0.00022 0.00000 0.00016
Br20 0.00479 0.00410 0.00052
Br21 0.00027 0.00013 0.00066
Br22 0.00011 -0.00012 -0.00042
Br23 0.00002 0.00010 0.00016
Br24 -0.00028 0.00010 -0.00048
Br25 0.00031 0.00027 0.00036
Br26 0.00189 -0.00220 0.00317
Br27 0.00037 0.00031 -0.00063
Br28 -0.00008 0.00048 -0.00053
Br29 0.00001 0.00044 0.00011
Br30 0.00031 -0.00022 -0.00017
Br31 -0.00017 0.00043 0.00042
Br32 0.00008 -0.00001 0.00007
Br33 -0.00503 -0.00242 -0.00039
Br34 -0.00193 0.00210 0.00315
Br35 -0.00008 -0.00056 0.00018
Br36 -0.00026 -0.00003 0.00140
Br37 0.00364 -0.00088 -0.00345
Br38 -0.00218 0.00166 0.00257
Br39 -0.00085 -0.00135 0.00052
Br40 -0.00004 0.00011 0.00110
Br41 -0.00066 -0.00006 0.00068
Br42 -0.00050 -0.00013 0.00059
Y1 -0.00084 -0.00043 0.00144
Y2 0.00003 -0.00086 -0.00159
Y3 -0.00024 0.00116 0.00032
Y4 0.00014 0.00025 -0.00077
Y5 -0.00040 0.00015 -0.00172
Y6 0.00003 -0.00187 -0.00189
Y7 -0.00057 -0.00053 0.00219
Y8 -0.00019 -0.00041 0.00489
Y9 0.00262 0.00162 -0.00317
Y10 -0.01163 0.01216 0.01326
Y11 0.00024 0.00004 -0.00226
Y12 0.00193 -0.00092 -0.00269
Ag1 0.00505 0.00107 0.01292
Ag2 -0.00006 0.00024 -0.00004
Au1 0.00018 -0.00006 0.00116
Au2 -0.00179 0.00014 -0.00120

Br17 moved by -0.00168 -0.00173 -0.01480; energy -208261.544821
K1 0.00150 0.00116 -0.00100
K2 -0.00004 0.00026 0.00020
Br1 0.00149 0.00144 0.00062
Br2 0.00181 0.00280 -0.00337
Br3 0.00029 -0.00040 0.00004
Br4 0.00470 -0.00028 -0.00513
Br5 -0.00021 -0.00018 -0.00075
Br6 -0.00026 0.00006 -0.00059
Br7 0.00039 0.00032 -0.00006
Br8 0.00037 -0.00003 0.00059
Br9 -0.00007 -0.00047 -0.00027
Br10 -0.00027 -0.00016 -0.00032
Br11 0.00068 -0.00014 0.00068
Br12 0.00028 0.00013 0.00071
Br13 0.00006 -0.00013 0.00005
Br14 0.00014 -0.00019 0.00011
Br15 -0.00046 -0.00221 0.00215
Br16 -0.00004 -0.00016 -0.00001
Br17 -0.01209 0.01222 0.04008
Br18 -0.00029 -0.00075 0.00064
Br19 -0.00029 -0.00050 -0.00033
Br20 -0.00543 -0.00434 -0.00009
Br21 -0.00023 0.00006 -0.00049
Br22 0.00000 -0.00011 -0.00042
Br23 -0.00029 -0.00008 -0.00040
Br24 -0.00041 0.00046 0.00050
Br25 0.00000 0.00019 -0.00058
Br26 -0.00165 0.00157 -0.00373
Br27 -0.00050 0.00027 0.00040
Br28 -0.00051 0.00041 0.00046
Br29 -0.00007 0.00051 -0.00014
Br30 0.00049 -0.00012 -0.00064
Br31 -0.00024 0.00007 0.00003
Br32 0.00009 0.00017 -0.00040
Br33 0.00469 0.00235 -0.00030
Br34 0.00142 -0.00235 -0.00417
Br35 0.00054 0.00017 0.00055
Br36 0.00063 -0.00029 -0.00085
Br37 -0.00377 0.00143 0.00312
Br38 0.00206 -0.00161 -0.00345
Br39 0.00033 -0.00028 0.00029
Br40 0.00023 -0.00030 -0.00096
Br41 0.00077 -0.00010 -0.00078
Br42 0.00057 0.00027 -0.00056
Y1 -0.00046 0.00079 -0.00134
Y2 0.00054 0.00009 0.00088
Y3 -0.00103 0.00002 -0.00116
Y4 0.00034 0.00023 0.00079
Y5 0.00050 0.00045 0.00165
Y6 0.00154 -0.00055 0.00130
Y7 0.00038 -0.00148 -0.00086
Y8 0.00139 -0.00148 -0.00408
Y9 -0.00265 -0.00118 0.00175
Y10 0.01189 -0.01089 -0.01148
Y11 -0.00082 0.00033 0.00194
Y12 -0.00094 0.00128 0.00339
Ag1 -0.00551 0.00136 -0.01513
Ag2 -0.00027 0.00011 -0.00004
Au1 0.00036 -0.00009 0.00142
Au2 -0.00166 -0.00013 -0.00046

Br18 moved by 0.01500 0.00003 0.00001; energy -208261.544855
K1 0.00438 0.00378 0.00672
K2 0.00885 -0.00481 -0.00101
Br1 0.00045 0.00132 0.00001
Br2 -0.00071 -0.00062 0.00093
Br3 0.00020 -0.00033 0.00038
Br4 0.00033 0.00005 -0.00009
Br5 0.00020 0.00024 -0.00006
Br6 -0.00003 0.00003 -0.00019
Br7 0.00344 0.00577 0.00114
Br8 0.00259 0.00051 -0.00428
Br9 0.00053 0.00004 -0.00029
Br10 -0.00012 -0.00012 -0.00008
Br11 0.00244 0.00339 0.00008
Br12 -0.00153 -0.00080 0.00025
Br13 0.00008 -0.00004 -0.00025
Br14 0.00029 -0.00035 -0.00018
Br15 0.00140 0.00070 0.00039
Br16 -0.00178 -0.00220 0.00039
Br17 0.00043 0.00015 -0.00037
Br18 -0.03412 -0.01907 0.00675
Br19 0.00003 -0.00021 -0.00013
Br20 -0.00018 -0.00004 0.00022
Br21 0.00002 0.00019 0.00007
Br22 0.00020 0.00028 0.00010
Br23 -0.00010 0.00004 -0.00016
Br24 -0.00022 0.00028 -0.00001
Br25 0.00014 0.00035 -0.00023
Br26 -0.00019 0.00003 -0.00006
Br27 0.00035 0.00088 -0.00025
Br28 0.00019 0.00046 -0.00017
Br29 -0.00006 0.00036 -0.00002
Br30 0.00036 -0.00011 -0.00040
Br31 0.00031 -0.00066 -0.00153
Br32 0.00000 0.00015 -0.00012
Br33 0.00010 0.00015 -0.00029
Br34 0.00103 -0.00006 -0.00088
Br35 -0.00016 -0.00046 0.00044
Br36 0.00013 -0.00017 0.00022
Br37 0.00020 0.00043 -0.00003
Br38 0.00377 -0.00099 0.00042
Br39 -0.00053 -0.00098 0.00014
Br40 0.00002 -0.00009 0.00000
Br41 0.00012 -0.00017 -0.00013
Br42 0.00011 0.00009 -0.00001
Y1 0.00972 0.01588 -0.01035
Y2 -0.00031 0.00009 0.00033
Y3 0.00079 0.00112 0.00165
Y4 -0.00020 0.00024 0.00046
Y5 0.00021 -0.00023 -0.00025
Y6 0.00064 -0.00125 -0.00021
Y7 -0.00135 -0.00343 0.00010
Y8 0.00015 -0.00112 0.00034
Y9 0.00042 0.00015 -0.00076
Y10 -0.00172 -0.00044 0.00134
Y11 -0.00010 0.00022 0.00003
Y12 -0.00078 0.00017 0.00003
Ag1 -0.00002 0.00107 -0.00050
Ag2 0.00098 0.00026 -0.00020
Au1 0.00032 -0.00006 0.00132
Au2 -0.00172 -0.00004 -0.00076

Br18 moved by -0.01500 -0.00003 -0.00001; energy -208261.544855
K1 -0.00374 -0.00349 -0.00675
K2 -0.01006 0.00422 0.00160
Br1 0.00038 0.00121 0.00005
Br2 -0.00065 -0.00081 0.00011
Br3 0.00018 -0.00037 0.00048
Br4 0.00047 -0.00023 -0.00007
Br5 -0.00005 0.00014 -0.00001
Br6 -0.00022 0.00025 0.00026
Br7 -0.00265 -0.00499 -0.00190
Br8 -0.00202 -0.00080 0.00431
Br9 -0.00031 -0.00003 0.00051
Br10 -0.00038 0.00014 0.00042
Br11 -0.00184 -0.00260 -0.00001
Br12 0.00190 0.00081 0.00026
Br13 -0.00015 -0.00023 0.00040
Br14 -0.00009 -0.00021 0.00043
Br15 -0.00167 -0.00099 0.00004
Br16 0.00193 0.00200 -0.00103
Br17 -0.00021 -0.00048 -0.00060
Br18 0.03445 0.01798 -0.00635
Br19 -0.00010 -0.00030 -0.00004
Br20 -0.00038 -0.00012 0.00020
Br21 0.00002 0.00000 0.00010
Br22 -0.00010 -0.00051 -0.00093
Br23 -0.00017 -0.00002 -0.00008
Br24 -0.00047 0.00028 0.00002
Br25 0.00018 0.00011 0.00001
Br26 0.00038 -0.00060 -0.00061
Br27 -0.00048 -0.00030 0.00002
Br28 -0.00079 0.00043 0.00010
Br29 -0.00001 0.00059 -0.00001
Br30 0.00045 -0.00023 -0.00041
Br31 -0.00071 0.00118 0.00198
Br32 0.00017 0.00000 -0.00022
Br33 -0.00041 -0.00022 -0.00039
Br34 -0.00153 -0.00024 -0.00020
Br35 0.00063 0.00007 0.00028
Br36 0.00024 -0.00015 0.00033
Br37 -0.00033 0.00011 -0.00032
Br38 -0.00378 0.00101 -0.00126
Br39 0.00001 -0.00064 0.00068
Br40 0.00017 -0.00010 0.00015
Br41 -0.00002 0.00001 0.00003
Br42 -0.00004 0.00005 0.00005
Y1 -0.01118 -0.01531 0.01037
Y2 0.00087 -0.00087 -0.00106
Y3 -0.00204 0.00005 -0.00248
Y4 0.00068 0.00024 -0.00045
Y5 -0.00010 0.00084 0.00017
Y6 0.00093 -0.00114 -0.00039
Y7 0.00116 0.00143 0.00125
Y8 0.00105 -0.00075 0.00047
Y9 -0.00044 0.00029 -0.00066
Y10 0.00239 0.00151 0.00047
Y11 -0.00049 0.00014 -0.00036
Y12 0.00175 0.00019 0.00065
Ag1 0.00006 0.00136 -0.00016
Ag2 -0.00130 0.00009 0.00014
Au1 0.00021 -0.00008 0.00127
Au2 -0.00173 0.00006 -0.00089

Br18 moved by 0.00373 0.01453 0.00000; energy -208261.544474
K1 0.00450 0.00417 0.00648
K2 -0.00310 0.00319 0.00073
Br1 0.00046 0.00149 -0.00005
Br2 -0.00057 -0.00066 0.00120
Br3 0.00019 -0.00027 0.00032
Br4 0.00040 0.00029 -0.00016
Br5 -0.00013 -0.00008 -0.00024
Br6 -0.00005 0.00000 -0.00010
Br7 0.00555 0.00638 0.00212
Br8 0.00240 -0.00200 -0.00288
Br9 0.00020 -0.00041 0.00008
Br10 -0.00017 -0.00013 -0.00002
Br11 0.00445 0.00791 0.00018
Br12 -0.00075 -0.00141 -0.00319
Br13 0.00021 -0.00020 -0.00020
Br14 0.00036 -0.00047 -0.00016
Br15 0.00111 -0.00010 0.00049
Br16 -0.00359 0.00620 0.00094
Br17 0.00051 0.00061 -0.00017
Br18 -0.02705 -0.08116 0.02825
Br19 -0.00005 -0.00024 -0.00019
Br20 -0.00048 0.00023 0.00010
Br21 0.00010 0.00049 -0.00011
Br22 0.00028 0.00053 0.00041
Br23 -0.00015 0.00005 -0.00022
Br24 -0.00030 0.00040 0.00006
Br25 0.00010 0.00161 -0.00157
Br26 0.00011 0.00037 0.00030
Br27 0.00010 0.00249 -0.00035
Br28 0.00016 0.00104 -0.00024
Br29 -0.00011 0.00028 0.00011
Br30 0.00044 0.00004 -0.00048
Br31 -0.00062 -0.00051 0.00081
Br32 0.00010 0.00038 -0.00014
Br33 0.00006 0.00072 -0.00038
Br34 0.00073 -0.00009 -0.00103
Br35 -0.00012 -0.00082 0.00090
Br36 0.00010 -0.00017 0.00008
Br37 0.00023 0.00065 0.00003
Br38 -0.00036 0.00003 -0.00065
Br39 -0.00051 -0.00124 0.00012
Br40 0.00013 -0.00016 -0.00009
Br41 0.00014 -0.00024 -0.00020
Br42 0.00008 0.00019 -0.00014
Y1 0.01873 0.05641 -0.03164
Y2 0.00004 0.00033 -0.00014
Y3 -0.00055 0.00251 0.00136
Y4 -0.00015 0.00037 0.00048
Y5 -0.00045 -0.00163 -0.00039
Y6 0.00090 -0.00142 0.00014
Y7 -0.00291 -0.00554 -0.00107
Y8 0.00120 -0.00247 0.00008
Y9 0.00010 0.00004 -0.00107
Y10 -0.00095 -0.00116 0.00015
Y11 0.00021 0.00028 0.00102
Y12 0.00002 0.00113 0.00164
Ag1 -0.00005 0.00090 -0.00061
Ag2 0.00020 0.00111 -0.00134
Au1 0.00028 -0.00008 0.00130
Au2 -0.00170 -0.00017 -0.00064

Br18 moved by -0.00373 -0.01453 0.00000; energy -208261.544502
K1 -0.00399 -0.00386 -0.00662
K2 0.00247 -0.00412 -0.00029
Br1 0.00036 0.00104 0.00011
Br2 -0.00079 -0.00077 -0.00017
Br3 0.00020 -0.00043 0.00054
Br4 0.00040 -0.00046 -0.00001
Br5 0.00028 0.00045 0.00017
Br6 -0.00020 0.00028 0.00017
Br7 -0.00469 -0.00558 -0.00285
Br8 -0.00187 0.00165 0.00298
Br9 0.00003 0.00042 0.00013
Br10 -0.00033 0.00014 0.00035
Br11 -0.00379 -0.00698 -0.00009
Br12 0.00109 0.00140 0.00368
Br13 -0.00028 -0.00007 0.00035
Br14 -0.00016 -0.00009 0.00041
Br15 -0.00135 -0.00016 -0.00005
Br16 0.00365 -0.00627 -0.00157
Br17 -0.00029 -0.00093 -0.00080
Br18 0.02563 0.07730 -0.02555
Br19 -0.00003 -0.00027 0.00003
Br20 -0.00007 -0.00039 0.00032
Br21 -0.00005 -0.00030 0.00028
Br22 -0.00017 -0.00076 -0.00124
Br23 -0.00012 -0.00003 -0.00002
Br24 -0.00038 0.00017 -0.00005
Br25 0.00022 -0.00117 0.00139
Br26 0.00008 -0.00093 -0.00096
Br27 -0.00022 -0.00194 0.00012
Br28 -0.00075 -0.00015 0.00017
Br29 0.00004 0.00066 -0.00014
Br30 0.00036 -0.00038 -0.00032
Br31 0.00023 0.00099 -0.00039
Br32 0.00007 -0.00023 -0.00020
Br33 -0.00037 -0.00078 -0.00029
Br34 -0.00123 -0.00020 -0.00005
Br35 0.00059 0.00043 -0.00018
Br36 0.00027 -0.00015 0.00046
Br37 -0.00036 -0.00010 -0.00038
Br38 0.00019 0.00005 -0.00021
Br39 -0.00002 -0.00038 0.00070
Br40 0.00006 -0.00003 0.00023
Br41 -0.00003 0.00008 0.00011
Br42 -0.00001 -0.00005 0.00017
Y1 -0.01875 -0.05300 0.02956
Y2 0.00051 -0.00108 -0.00055
Y3 -0.00071 -0.00135 -0.00219
Y4 0.00062 0.00012 -0.00045
Y5 0.00056 0.00224 0.00030
Y6 0.00067 -0.00097 -0.00074
Y7 0.00270 0.00355 0.00236
Y8 -0.00002 0.00060 0.00074
Y9 -0.00013 0.00040 -0.00034
Y10 0.00162 0.00218 0.00164
Y11 -0.00081 0.00007 -0.00135
Y12 0.00095 -0.00078 -0.00095
Ag1 0.00010 0.00153 -0.00005
Ag2 -0.00052 -0.00071 0.00129
Au1 0.00026 -0.00007 0.00128
Au2 -0.00175 0.00019 -0.00101

Br18 moved by 0.00168 0.00173 0.01480; energy -208261.544814
K1 0.00836 0.00701 0.01501
K2 -0.00099 -0.00005 0.00125
Br1 0.00045 0.00130 0.00017
Br2 -0.00055 -0.00049 0.00103
Br3 0.00017 -0.00043 0.00074
Br4 0.00042 -0.00005 0.00008
Br5 -0.00002 0.00006 0.00014
Br6 -0.00027 0.00038 0.00077
Br7 0.00288 0.00417 -0.00164
Br8 -0.00197 -0.00090 0.00180
Br9 -0.00003 0.00001 0.00020
Br10 -0.00050 0.00030 0.00085
Br11 -0.00136 -0.00254 0.00017
Br12 -0.00059 -0.00185 0.00462
Br13 -0.00055 -0.00034 0.00058
Br14 -0.00041 -0.00031 0.00054
Br15 0.00032 0.00017 -0.00040
Br16 0.00030 0.00055 -0.00262
Br17 0.00058 -0.00015 -0.00094
Br18 0.00053 0.01447 -0.04209
Br19 0.00000 -0.00032 0.00021
Br20 -0.00018 -0.00014 0.00006
Br21 0.00008 -0.00003 0.00037
Br22 0.00006 -0.00006 -0.00062
Br23 -0.00013 -0.00005 0.00010
Br24 -0.00043 0.00028 -0.00008
Br25 0.00025 -0.00074 0.00116
Br26 0.00011 -0.00029 -0.00057
Br27 0.00005 0.00054 -0.00037
Br28 -0.00017 0.00061 -0.00032
Br29 -0.00010 0.00069 0.00005
Br30 0.00034 -0.00014 -0.00024
Br31 -0.00290 0.00219 0.00468
Br32 0.00012 0.00013 -0.00006
Br33 -0.00018 -0.00005 -0.00065
Br34 -0.00039 -0.00034 -0.00076
Br35 0.00031 0.00003 0.00084
Br36 0.00018 0.00000 0.00088
Br37 -0.00007 0.00034 -0.00049
Br38 0.00126 -0.00049 -0.00066
Br39 -0.00003 -0.00059 0.00100
Br40 0.00016 0.00003 0.00066
Br41 -0.00003 -0.00029 -0.00003
Br42 -0.00004 -0.00005 0.00016
Y1 -0.00766 -0.01877 0.01873
Y2 0.00166 -0.00136 -0.00186
Y3 0.00083 -0.00013 -0.00301
Y4 0.00075 0.00020 -0.00130
Y5 0.00029 0.00068 -0.00033
Y6 0.00081 -0.00103 -0.00072
Y7 0.00005 -0.00202 0.00301
Y8 0.00052 -0.00107 0.00113
Y9 -0.00015 -0.00035 -0.00215
Y10 -0.00031 0.00070 0.00282
Y11 -0.00055 0.00027 -0.00149
Y12 0.00042 0.00038 -0.00009
Ag1 -0.00012 0.00106 -0.00035
Ag2 -0.00006 -0.00105 0.00003
Au1 0.00028 -0.00021 0.00114
Au2 -0.00176 0.00012 -0.00113

Br18 moved by -0.00168 -0.00173 -0.01480; energy -208261.544809
K1 -0.00817 -0.00707 -0.01553
K2 0.00039 -0.00087 -0.00082
Br1 0.00037 0.00124 -0.00010
Br2 -0.00082 -0.00094 0.00001
Br3 0.00021 -0.00027 0.00013
Br4 0.00038 -0.00013 -0.00025
Br5 0.00017 0.00031 -0.00021
Br6 0.00002 -0.00009 -0.00068
Br7 -0.00210 -0.00345 0.00084
Br8 0.00253 0.00060 -0.00170
Br9 0.00025 0.00000 0.00001
Br10 -0.00001 -0.00028 -0.00051
Br11 0.00195 0.00335 -0.00011
Br12 0.00095 0.00193 -0.00422
Br13 0.00048 0.00007 -0.00042
Br14 0.00061 -0.00025 -0.00029
Br15 -0.00056 -0.00044 0.00083
Br16 -0.00015 -0.00077 0.00196
Br17 -0.00035 -0.00017 -0.00002
Br18 -0.00045 -0.01507 0.04284
Br19 -0.00007 -0.00019 -0.00037
Br20 -0.00037 -0.00003 0.00036
Br21 -0.00004 0.00022 -0.00020
Br22 0.00005 -0.00017 -0.00022
Br23 -0.00014 0.00007 -0.00034
Br24 -0.00025 0.00029 0.00010
Br25 0.00007 0.00117 -0.00135
Br26 0.00009 -0.00028 -0.00011
Br27 -0.00018 0.00003 0.00013
Br28 -0.00042 0.00029 0.00025
Br29 0.00003 0.00025 -0.00008
Br30 0.00047 -0.00020 -0.00057
Br31 0.00241 -0.00163 -0.00408
Br32 0.00004 0.00002 -0.00028
Br33 -0.00013 -0.00002 -0.00002
Br34 -0.00009 0.00004 -0.00032
Br35 0.00016 -0.00042 -0.00011
Br36 0.00019 -0.00032 -0.00032
Br37 -0.00006 0.00020 0.00014
Br38 -0.00140 0.00055 -0.00021
Br39 -0.00049 -0.00104 -0.00018
Br40 0.00003 -0.00022 -0.00051
Br41 0.00014 0.00012 -0.00007
Br42 0.00011 0.00019 -0.00012
Y1 0.00653 0.01948 -0.01845
Y2 -0.00108 0.00058 0.00113
Y3 -0.00210 0.00131 0.00217
Y4 -0.00027 0.00028 0.00130
Y5 -0.00018 -0.00006 0.00026
Y6 0.00077 -0.00137 0.00010
Y7 -0.00025 0.00003 -0.00166
Y8 0.00068 -0.00081 -0.00031
Y9 0.00012 0.00080 0.00073
Y10 0.00096 0.00035 -0.00101
Y11 -0.00004 0.00010 0.00116
Y12 0.00054 -0.00002 0.00078
Ag1 0.00016 0.00137 -0.00031
Ag2 -0.00026 0.00139 -0.00009
Au1 0.00026 0.00007 0.00144
Au2 -0.00169 -0.00010 -0.00053

Br19 moved by 0.01500 0.00003 0.00001; energy -208261.544803
K1 0.00016 0.00021 0.00009
K2 -0.00032 -0.00041 -0.00004
Br1 0.00244 0.00469 -0.00085
Br2 -0.00028 -0.00112 0.00032
Br3 0.00458 0.00213 -0.00452
Br4 0.00077 0.00008 -0.00027
Br5 0.00016 0.00054 0.00017
Br6 -0.00188 0.00049 0.00027
Br7 0.00041 0.00027 -0.00031
Br8 0.00076 -0.00031 -0.00055
Br9 0.00014 0.00028 0.00051
Br10 0.00171 0.00122 0.00580
Br11 0.00023 0.00038 0.00003
Br12 0.00206 -0.00038 0.00025
Br13 0.00500 0.00046 0.00018
Br14 0.00284 0.00252 0.00006
Br15 -0.00021 -0.00030 0.00036
Br16 0.00023 -0.00021 -0.00019
Br17 0.00017 0.00013 -0.00026
Br18 -0.00003 -0.00037 0.00020
Br19 -0.04116 -0.01560 -0.03055
Br20 0.00111 0.00422 0.00281
Br21 0.00024 0.00013 0.00017
Br22 0.00017 -0.00012 -0.00021
Br23 -0.00301 -0.00313 0.00095
Br24 -0.00133 -0.00166 -0.00034
Br25 0.00026 0.00027 -0.00003
Br26 0.00011 -0.00030 -0.00021
Br27 -0.00032 0.00037 0.00003
Br28 -0.00060 0.00047 0.00016
Br29 -0.00028 0.00027 0.00009
Br30 0.00030 -0.00011 -0.00086
Br31 -0.00057 0.00033 0.00056
Br32 0.00022 -0.00019 -0.00033
Br33 -0.00014 0.00009 -0.00011
Br34 -0.00032 0.00000 -0.00034
Br35 0.00063 0.00024 0.00019
Br36 0.00031 -0.00015 0.00025
Br37 -0.00018 0.00059 -0.00012
Br38 -0.00014 0.00017 -0.00018
Br39 0.00024 -0.00044 0.00051
Br40 0.00016 -0.00005 0.00004
Br41 0.00006 0.00001 -0.00002
Br42 0.00003 0.00009 0.00007
Y1 -0.00138 0.00048 -0.00001
Y2 0.00201 -0.00144 -0.00198
Y3 -0.00383 -0.00084 0.00170
Y4 0.02195 0.00601 0.02589
Y5 -0.00061 0.00057 0.00007
Y6 0.00543 0.00189 0.00016
Y7 0.00021 -0.00098 0.00027
Y8 0.00229 -0.00217 -0.00040
Y9 -0.00071 -0.00032 -0.00036
Y10 0.00063 0.00026 0.00048
Y11 -0.00045 0.00013 -0.00026
Y12 0.00047 -0.00024 -0.00014
Ag1 -0.00048 0.00081 -0.00035
Ag2 -0.00017 0.00028 -0.00023
Au1 0.00026 0.00015 0.00148
Au2 -0.00036 -0.00040 -0.00006

Br19 moved by -0.01500 -0.00003 -0.00001; energy -208261.544802
K1 0.00049 0.00017 0.00004
K2 -0.00031 -0.00048 0.00048
Br1 -0.00162 -0.00219 0.00093
Br2 -0.00109 -0.00031 0.00072
Br3 -0.00411 -0.00276 0.00526
Br4 0.00003 -0.00026 0.00011
Br5 -0.00001 -0.00017 -0.00024
Br6 0.00164 -0.00020 -0.00017
Br7 0.00033 0.00041 -0.00046
Br8 -0.00022 -0.00002 0.00066
Br9 0.00009 -0.00027 -0.00029
Br10 -0.00224 -0.00121 -0.00548
Br11 0.00039 0.00047 0.00004
Br12 -0.00163 0.00039 0.00026
Br13 -0.00517 -0.00074 -0.00007
Br14 -0.00266 -0.00311 0.00017
Br15 -0.00004 0.00002 0.00006
Br16 -0.00009 0.00003 -0.00044
Br17 0.00005 -0.00045 -0.00070
Br18 -0.00017 -0.00031 0.00013
Br19 0.04145 0.01523 0.03167
Br20 -0.00165 -0.00431 -0.00236
Br21 -0.00020 0.00006 0.00000
Br22 -0.00006 -0.00011 -0.00063
Br23 0.00276 0.00313 -0.00115
Br24 0.00065 0.00220 0.00035
Br25 0.00006 0.00019 -0.00018
Br26 0.00009 -0.00026 -0.00046
Br27 0.00020 0.00020 -0.00027
Br28 0.00001 0.00042 -0.00024
Br29 0.00021 0.00067 -0.00012
Br30 0.00050 -0.00023 0.00005
Br31 0.00016 0.00017 -0.00011
Br32 -0.00005 0.00034 -0.00001
Br33 -0.00017 -0.00016 -0.00057
Br34 -0.00016 -0.00029 -0.00074
Br35 -0.00017 -0.00063 0.00053
Br36 0.00006 -0.00017 0.00030
Br37 0.00005 -0.00005 -0.00023
Br38 -0.00001 -0.00010 -0.00068
Br39 -0.00077 -0.00119 0.00030
Br40 0.00003 -0.00014 0.00011
Br41 0.00005 -0.00017 -0.00008
Br42 0.00004 0.00005 -0.00003
Y1 0.00006 -0.00012 0.00012
Y2 -0.00146 0.00067 0.00126
Y3 0.00257 0.00203 -0.00254
Y4 -0.02191 -0.00582 -0.02707
Y5 0.00071 0.00003 -0.00014
Y6 -0.00387 -0.00417 -0.00079
Y7 -0.00042 -0.00102 0.00106
Y8 -0.00107 0.00030 0.00124
Y9 0.00069 0.00077 -0.00106
Y10 0.00003 0.00079 0.00133
Y11 -0.00014 0.00023 -0.00007
Y12 0.00050 0.00060 0.00082
Ag1 0.00053 0.00162 -0.00030
Ag2 -0.00016 0.00007 0.00016
Au1 0.00027 -0.00029 0.00110
Au2 -0.00306 0.00041 -0.00158

Br19 moved by 0.00373 0.01453 0.00000; energy -208261.544634
K1 0.00038 -0.00008 0.00021
K2 -0.00027 -0.00035 0.00018
Br1 0.00415 0.00934 -0.00170
Br2 -0.00125 0.00136 0.00066
Br3 0.00395 -0.00020 -0.00278
Br4 0.00067 0.00058 -0.00028
Br5 0.00029 0.00068 0.00016
Br6 -0.00090 0.00125 0.00388
Br7 0.00034 0.00014 -0.00040
Br8 0.00079 -0.00035 -0.00053
Br9 0.00033 0.00039 0.00065
Br10 0.00119 0.00132 0.00462
Br11 0.00021 0.00012 0.00004
Br12 0.00067 -0.00017 -0.00013
Br13 0.00258 -0.00066 -0.00033
Br14 0.00453 0.00281 0.00082
Br15 -0.00004 0.00137 -0.00113
Br16 0.00029 -0.00034 -0.00024
Br17 0.00017 0.00036 -0.00024
Br18 -0.00004 -0.00034 0.00010
Br19 -0.02551 -0.05956 0.00282
Br20 0.00258 0.00455 0.00422
Br21 0.00012 0.00016 0.00004
Br22 0.00016 -0.00018 -0.00029
Br23 -0.00345 -0.00128 -0.00528
Br24 -0.00314 0.00713 0.00308
Br25 0.00022 0.00030 -0.00011
Br26 0.00008 -0.00035 -0.00026
Br27 -0.00053 0.00026 0.00036
Br28 -0.00054 0.00006 0.00042
Br29 -0.00022 0.00004 0.00015
Br30 0.00045 -0.00024 -0.00073
Br31 -0.00061 0.00032 0.00072
Br32 0.00019 -0.00026 -0.00032
Br33 0.00013 0.00039 0.00016
Br34 -0.00025 0.00007 -0.00047
Br35 0.00057 0.00055 0.00014
Br36 -0.00001 0.00001 0.00030
Br37 0.00016 0.00098 0.00022
Br38 -0.00009 0.00022 -0.00029
Br39 0.00027 -0.00047 0.00052
Br40 0.00006 0.00005 0.00012
Br41 0.00010 0.00010 -0.00009
Br42 0.00007 0.00032 -0.00005
Y1 -0.00129 0.00113 0.00069
Y2 0.00076 -0.00131 -0.00302
Y3 -0.00399 0.00005 0.00099
Y4 0.00803 0.00743 0.00636
Y5 -0.00045 0.00070 0.00031
Y6 0.00853 0.02620 -0.01127
Y7 0.00016 -0.00052 0.00021
Y8 0.00107 -0.00188 -0.00313
Y9 0.00031 -0.00136 -0.00082
Y10 0.00007 -0.00085 0.00055
Y11 -0.00016 -0.00019 -0.00002
Y12 0.00027 -0.00051 0.00013
Ag1 -0.00107 0.00017 -0.00067
Ag2 -0.00015 0.00036 -0.00021
Au1 0.00023 0.00027 0.00137
Au2 -0.00119 -0.00012 -0.00043

Br19 moved by -0.00373 -0.01453 0.00000; energy -208261.544655
K1 0.00027 0.00046 -0.00008
K2 -0.00036 -0.00054 0.00026
Br1 -0.00327 -0.00666 0.00175
Br2 -0.00009 -0.00283 0.00038
Br3 -0.00353 -0.00052 0.00360
Br4 0.00013 -0.00076 0.00011
Br5 -0.00013 -0.00030 -0.00024
Br6 0.00065 -0.00096 -0.00380
Br7 0.00040 0.00054 -0.00038
Br8 -0.00025 0.00003 0.00063
Br9 -0.00011 -0.00038 -0.00043
Br10 -0.00169 -0.00131 -0.00423
Br11 0.00040 0.00072 0.00003
Br12 -0.00031 0.00020 0.00060
Br13 -0.00261 0.00041 0.00048
Br14 -0.00442 -0.00343 -0.00062
Br15 -0.00021 -0.00166 0.00159
Br16 -0.00015 0.00016 -0.00039
Br17 0.00005 -0.00067 -0.00072
Br18 -0.00016 -0.00034 0.00023
Br19 0.02466 0.05650 -0.00189
Br20 -0.00305 -0.00461 -0.00371
Br21 -0.00008 0.00003 0.00013
Br22 -0.00005 -0.00006 -0.00055
Br23 0.00315 0.00126 0.00501
Br24 0.00237 -0.00641 -0.00302
Br25 0.00010 0.00016 -0.00011
Br26 0.00012 -0.00021 -0.00041
Br27 0.00040 0.00030 -0.00059
Br28 -0.00005 0.00082 -0.00049
Br29 0.00015 0.00090 -0.00018
Br30 0.00036 -0.00010 -0.00008
Br31 0.00020 0.00019 -0.00027
Br32 -0.00003 0.00040 -0.00002
Br33 -0.00044 -0.00046 -0.00084
Br34 -0.00023 -0.00036 -0.00061
Br35 -0.00011 -0.00093 0.00058
Br36 0.00037 -0.00033 0.00025
Br37 -0.00029 -0.00043 -0.00056
Br38 -0.00006 -0.00015 -0.00057
Br39 -0.00079 -0.00115 0.00029
Br40 0.00013 -0.00024 0.00002
Br41 0.00001 -0.00027 -0.00001
Br42 0.00000 -0.00019 0.00008
Y1 -0.00002 -0.00077 -0.00057
Y2 -0.00019 0.00053 0.00229
Y3 0.00274 0.00108 -0.00183
Y4 -0.00764 -0.00684 -0.00653
Y5 0.00056 -0.00009 -0.00039
Y6 -0.00615 -0.02637 0.00969
Y7 -0.00037 -0.00147 0.00112
Y8 0.00014 0.00002 0.00392
Y9 -0.00033 0.00179 -0.00060
Y10 0.00059 0.00189 0.00125
Y11 -0.00042 0.00056 -0.00030
Y12 0.00070 0.00087 0.00056
Ag1 0.00110 0.00226 0.00001
Ag2 -0.00018 -0.00001 0.00013
Au1 0.00030 -0.00041 0.00121
Au2 -0.00226 0.00014 -0.00122

Br19 moved by 0.00168 0.00173 0.01480; energy -208261.544504
K1 0.00006 0.00042 0.00005
K2 -0.00042 -0.00043 -0.00053
Br1 0.00048 0.00158 -0.00001
Br2 -0.00040 -0.00084 0.00010
Br3 -0.00164 -0.00126 0.00023
Br4 0.00061 -0.00002 -0.00041
Br5 0.00039 0.00077 0.00041
Br6 -0.00123 0.00249 0.00511
Br7 0.00039 0.00027 0.00000
Br8 0.00017 -0.00026 -0.00042
Br9 0.00041 0.00049 0.00108
Br10 0.00167 0.00149 0.00708
Br11 0.00032 0.00039 0.00024
Br12 0.00147 -0.00025 0.00004
Br13 0.00296 -0.00012 -0.00167
Br14 0.00235 0.00211 -0.00127
Br15 -0.00027 -0.00191 0.00196
Br16 0.00010 -0.00008 0.00011
Br17 0.00025 0.00004 -0.00022
Br18 -0.00013 -0.00044 0.00047
Br19 -0.03596 0.00209 -0.07776
Br20 0.00198 0.00473 0.00157
Br21 0.00015 -0.00003 0.00040
Br22 0.00008 0.00002 0.00032
Br23 -0.00026 -0.00632 0.00436
Br24 -0.00124 0.00332 -0.00034
Br25 0.00022 0.00019 0.00010
Br26 -0.00005 -0.00018 0.00028
Br27 -0.00047 0.00039 0.00021
Br28 -0.00107 0.00092 0.00084
Br29 -0.00028 0.00023 0.00024
Br30 0.00029 -0.00014 -0.00043
Br31 -0.00077 0.00052 0.00104
Br32 0.00006 -0.00011 -0.00013
Br33 -0.00004 0.00005 0.00018
Br34 -0.00031 0.00005 0.00017
Br35 0.00044 0.00013 -0.00008
Br36 0.00042 -0.00034 -0.00004
Br37 -0.00002 0.00071 -0.00005
Br38 -0.00014 0.00028 0.00029
Br39 -0.00008 -0.00062 -0.00003
Br40 0.00002 -0.00011 -0.00022
Br41 0.00001 -0.00003 0.00007
Br42 0.00001 -0.00008 0.00019
Y1 -0.00085 0.00013 -0.00106
Y2 0.00128 -0.00207 -0.00396
Y3 -0.00277 0.00012 0.00261
Y4 0.03214 0.00733 0.05001
Y5 0.00002 0.00049 -0.00107
Y6 -0.00138 -0.01427 0.01327
Y7 0.00085 -0.00130 -0.00094
Y8 0.00137 -0.00286 -0.00156
Y9 -0.00066 0.00001 0.00069
Y10 0.00080 0.00085 -0.00036
Y11 -0.00041 0.00049 -0.00035
Y12 0.00036 -0.00032 -0.00102
Ag1 -0.00016 0.00098 0.00017
Ag2 -0.00006 0.00025 -0.00067
Au1 0.00029 0.00009 0.00130
Au2 -0.00133 -0.00004 -0.00061

Br19 moved by -0.00168 -0.00173 -0.01480; energy -208261.544493
K1 0.00059 -0.00003 0.00008
K2 -0.00021 -0.00046 0.00097
Br1 0.00031 0.00088 0.00010
Br2 -0.00097 -0.00058 0.00094
Br3 0.00200 0.00054 0.00068
Br4 0.00018 -0.00016 0.00025
Br5 -0.00024 -0.00040 -0.00048
Br6 0.00100 -0.00226 -0.00513
Br7 0.00036 0.00042 -0.00078
Br8 0.00036 -0.00006 0.00051
Br9 -0.00019 -0.00049 -0.00086
Br10 -0.00220 -0.00149 -0.00684
Br11 0.00029 0.00046 -0.00018
Br12 -0.00109 0.00027 0.00043
Br13 -0.00303 -0.00014 0.00184
Br14 -0.00215 -0.00269 0.00154
Br15 0.00002 0.00158 -0.00149
Br16 0.00004 -0.00010 -0.00075
Br17 -0.00003 -0.00036 -0.00075
Br18 -0.00007 -0.00024 -0.00014
Br19 0.03820 -0.00203 0.08023
Br20 -0.00248 -0.00481 -0.00115
Br21 -0.00011 0.00022 -0.00023
Br22 0.00002 -0.00025 -0.00116
Br23 -0.00002 0.00645 -0.00468
Br24 0.00057 -0.00280 0.00030
Br25 0.00010 0.00027 -0.00032
Br26 0.00024 -0.00038 -0.00094
Br27 0.00034 0.00018 -0.00044
Br28 0.00046 -0.00001 -0.00088
Br29 0.00022 0.00071 -0.00027
Br30 0.00051 -0.00020 -0.00037
Br31 0.00037 -0.00002 -0.00060
Br32 0.00010 0.00027 -0.00020
Br33 -0.00027 -0.00012 -0.00087
Br34 -0.00016 -0.00035 -0.00125
Br35 0.00003 -0.00053 0.00080
Br36 -0.00005 0.00002 0.00060
Br37 -0.00011 -0.00017 -0.00030
Br38 -0.00001 -0.00021 -0.00115
Br39 -0.00045 -0.00101 0.00084
Br40 0.00017 -0.00008 0.00037
Br41 0.00009 -0.00014 -0.00016
Br42 0.00006 0.00022 -0.00015
Y1 -0.00046 0.00023 0.00116
Y2 -0.00074 0.00132 0.00326
Y3 0.00151 0.00106 -0.00343
Y4 -0.03400 -0.00750 -0.05264
Y5 0.00010 0.00011 0.00098
Y6 0.00300 0.01200 -0.01372
Y7 -0.00104 -0.00071 0.00226
Y8 -0.00016 0.00097 0.00240
Y9 0.00065 0.00044 -0.00211
Y10 -0.00014 0.00021 0.00216
Y11 -0.00017 -0.00012 0.00002
Y12 0.00061 0.00069 0.00171
Ag1 0.00020 0.00145 -0.00081
Ag2 -0.00026 0.00010 0.00059
Au1 0.00024 -0.00024 0.00128
Au2 -0.00213 0.00006 -0.00106

Br20 moved by 0.01500 0.00003 0.00001; energy -208261.544549
K1 -0.00001 0.00028 -0.00004
K2 0.00002 -0.00046 0.00018
Br1 -0.00234 0.00061 -0.00213
Br2 -0.00068 -0.00073 0.00049
Br3 -0.00066 -0.00017 -0.00135
Br4 0.00206 0.00030 -0.00085
Br5 0.00001 0.00024 -0.00011
Br6 -0.00025 0.00026 0.00015
Br7 0.00107 0.00074 -0.00047
Br8 0.00064 -0.00027 0.00007
Br9 0.00005 0.00008 0.00003
Br10 -0.00023 0.00016 0.00036
Br11 0.00123 0.00086 0.00064
Br12 0.00145 -0.00141 0.00006
Br13 0.00021 0.00002 -0.00004
Br14 0.00038 -0.00020 0.00006
Br15 -0.00045 -0.00009 0.00021
Br16 0.00111 -0.00151 0.00275
Br17 0.00180 0.00467 0.00399
Br18 0.00000 -0.00058 0.00028
Br19 0.00136 0.00231 0.00173
Br20 -0.07458 0.02103 -0.01217
Br21 0.00009 0.00009 0.00003
Br22 0.00028 -0.00020 -0.00085
Br23 0.00102 0.00069 0.00087
Br24 0.00797 -0.00182 0.00453
Br25 0.00018 0.00022 -0.00021
Br26 0.00065 -0.00027 -0.00070
Br27 0.00495 -0.00062 -0.00236
Br28 0.00225 0.00189 -0.00237
Br29 -0.00015 0.00049 0.00001
Br30 0.00051 -0.00009 -0.00059
Br31 -0.00038 0.00016 0.00045
Br32 0.00020 0.00006 -0.00030
Br33 -0.00174 -0.00092 -0.00179
Br34 -0.00047 -0.00013 -0.00047
Br35 0.00043 -0.00046 0.00049
Br36 0.00041 -0.00019 0.00018
Br37 -0.00143 -0.00230 -0.00015
Br38 -0.00026 0.00003 -0.00045
Br39 -0.00013 -0.00083 0.00041
Br40 0.00018 -0.00015 -0.00006
Br41 0.00007 -0.00010 -0.00006
Br42 0.00006 0.00000 -0.00001
Y1 -0.00216 0.00054 -0.00052
Y2 0.00060 -0.00058 -0.00044
Y3 -0.00171 0.00108 -0.00002
Y4 -0.00035 -0.00063 -0.00043
Y5 -0.00050 0.00037 0.00043
Y6 0.02101 -0.00112 0.02156
Y7 -0.00277 -0.00244 0.00188
Y8 0.03877 -0.01820 -0.01429
Y9 -0.00084 -0.00028 -0.00043
Y10 0.00315 0.00037 0.00058
Y11 -0.00047 0.00032 0.00002
Y12 0.00069 0.00017 0.00051
Ag1 -0.00040 -0.00099 0.00050
Ag2 -0.00066 0.00027 -0.00055
Au1 0.00034 -0.00002 0.00136
Au2 -0.00156 -0.00050 -0.00061

Br20 moved by -0.01500 -0.00003 -0.00001; energy -208261.544548
K1 0.00066 0.00010 0.00017
K2 -0.00065 -0.00044 0.00027
Br1 0.00315 0.00188 0.00224
Br2 -0.00069 -0.00070 0.00055
Br3 0.00103 -0.00053 0.00220
Br4 -0.00123 -0.00045 0.00066
Br5 0.00014 0.00014 0.00004
Br6 0.00000 0.00003 -0.00006
Br7 -0.00033 -0.00006 -0.00031
Br8 -0.00009 -0.00005 0.00002
Br9 0.00017 -0.00007 0.00019
Br10 -0.00027 -0.00014 -0.00002
Br11 -0.00058 -0.00002 -0.00055
Br12 -0.00107 0.00139 0.00041
Br13 -0.00027 -0.00029 0.00019
Br14 -0.00017 -0.00035 0.00019
Br15 0.00020 -0.00017 0.00021
Br16 -0.00099 0.00133 -0.00336
Br17 -0.00156 -0.00490 -0.00488
Br18 -0.00020 -0.00010 0.00005
Br19 -0.00142 -0.00282 -0.00190
Br20 0.07592 -0.02240 0.01199
Br21 -0.00005 0.00010 0.00014
Br22 -0.00018 -0.00003 0.00002
Br23 -0.00126 -0.00065 -0.00107
Br24 -0.00888 0.00245 -0.00463
Br25 0.00014 0.00024 0.00000
Br26 -0.00046 -0.00029 0.00004
Br27 -0.00512 0.00120 0.00213
Br28 -0.00286 -0.00102 0.00232
Br29 0.00008 0.00045 -0.00003
Br30 0.00029 -0.00025 -0.00022
Br31 -0.00003 0.00035 0.00000
Br32 -0.00003 0.00009 -0.00004
Br33 0.00144 0.00085 0.00111
Br34 0.00000 -0.00017 -0.00061
Br35 0.00004 0.00007 0.00023
Br36 -0.00004 -0.00013 0.00037
Br37 0.00132 0.00283 -0.00022
Br38 0.00011 0.00004 -0.00041
Br39 -0.00039 -0.00079 0.00041
Br40 0.00001 -0.00004 0.00020
Br41 0.00004 -0.00006 -0.00003
Br42 0.00001 0.00014 0.00005
Y1 0.00084 -0.00016 0.00062
Y2 -0.00003 -0.00019 -0.00029
Y3 0.00043 0.00010 -0.00080
Y4 0.00080 0.00110 0.00042
Y5 0.00061 0.00024 -0.00052
Y6 -0.01948 -0.00132 -0.02287
Y7 0.00256 0.00045 -0.00057
Y8 -0.03925 0.01755 0.01637
Y9 0.00082 0.00071 -0.00098
Y10 -0.00247 0.00066 0.00122
Y11 -0.00012 0.00005 -0.00035
Y12 0.00028 0.00019 0.00017
Ag1 0.00045 0.00341 -0.00115
Ag2 0.00033 0.00008 0.00047
Au1 0.00019 -0.00013 0.00123
Au2 -0.00189 0.00052 -0.00105

Br20 moved by 0.00373 0.01453 0.00000; energy -208261.544923
K1 0.00016 -0.00024 0.00028
K2 -0.00037 -0.00067 0.00025
Br1 -0.00213 0.00075 -0.00493
Br2 -0.00074 -0.00058 0.00047
Br3 -0.00023 -0.00037 0.00204
Br4 0.00110 0.00010 -0.00056
Br5 0.00019 0.00039 0.00006
Br6 -0.00021 0.00034 0.00045
Br7 0.00028 0.00029 -0.00040
Br8 0.00008 -0.00003 -0.00010
Br9 0.00020 0.00019 0.00024
Br10 -0.00006 0.00030 0.00078
Br11 0.00027 0.00036 -0.00006
Br12 -0.00079 0.00151 0.00028
Br13 0.00030 0.00000 -0.00005
Br14 0.00045 0.00021 0.00004
Br15 0.00010 0.00049 0.00008
Br16 -0.00103 0.00069 -0.00275
Br17 0.00351 0.00479 0.00407
Br18 -0.00004 -0.00010 0.00010
Br19 0.00437 0.00385 0.00411
Br20 0.00197 -0.02647 -0.01197
Br21 -0.00001 -0.00002 0.00019
Br22 0.00005 -0.00018 -0.00035
Br23 0.00080 0.00074 0.00086
Br24 0.00000 -0.00190 -0.00088
Br25 0.00014 0.00015 -0.00001
Br26 0.00016 -0.00041 -0.00021
Br27 -0.00161 0.00074 0.00064
Br28 0.00125 -0.00048 -0.00102
Br29 -0.00001 0.00048 0.00004
Br30 0.00041 -0.00030 -0.00028
Br31 -0.00019 0.00038 0.00025
Br32 0.00004 0.00004 -0.00008
Br33 -0.00020 0.00036 0.00073
Br34 -0.00024 0.00010 -0.00005
Br35 0.00026 0.00005 0.00021
Br36 0.00022 -0.00015 0.00024
Br37 -0.00137 0.00421 0.00160
Br38 -0.00015 0.00033 0.00007
Br39 -0.00018 -0.00060 0.00036
Br40 0.00008 -0.00008 0.00003
Br41 -0.00004 -0.00004 0.00004
Br42 -0.00004 0.00003 0.00011
Y1 -0.00047 0.00005 0.00035
Y2 0.00024 -0.00080 -0.00087
Y3 -0.00054 -0.00010 -0.00017
Y4 -0.00133 -0.00082 -0.00180
Y5 0.00018 0.00046 -0.00051
Y6 0.00320 0.00260 0.00348
Y7 -0.00038 0.00026 0.00063
Y8 -0.00736 0.00711 0.00599
Y9 -0.00024 -0.00028 -0.00035
Y10 0.00010 -0.00106 -0.00077
Y11 -0.00022 0.00033 -0.00029
Y12 0.00053 -0.00011 -0.00023
Ag1 0.00131 0.00245 -0.00077
Ag2 -0.00003 0.00012 0.00009
Au1 0.00024 -0.00006 0.00125
Au2 -0.00195 0.00063 -0.00096

Br20 moved by -0.00373 -0.01453 0.00000; energy -208261.544928
K1 0.00049 0.00062 -0.00016
K2 -0.00026 -0.00023 0.00019
Br1 0.00291 0.00179 0.00492
Br2 -0.00063 -0.00086 0.00058
Br3 0.00060 -0.00032 -0.00119
Br4 -0.00029 -0.00027 0.00039
Br5 -0.00003 -0.00002 -0.00013
Br6 -0.00004 -0.00006 -0.00038
Br7 0.00047 0.00040 -0.00038
Br8 0.00046 -0.00029 0.00020
Br9 0.00003 -0.00018 -0.00002
Br10 -0.00045 -0.00029 -0.00045
Br11 0.00035 0.00049 0.00013
Br12 0.00119 -0.00154 0.00019
Br13 -0.00037 -0.00027 0.00020
Br14 -0.00025 -0.00077 0.00021
Br15 -0.00035 -0.00076 0.00035
Br16 0.00118 -0.00086 0.00213
Br17 -0.00317 -0.00497 -0.00489
Br18 -0.00016 -0.00058 0.00023
Br19 -0.00456 -0.00446 -0.00439
Br20 -0.00280 0.02623 0.01230
Br21 0.00005 0.00021 -0.00002
Br22 0.00006 -0.00006 -0.00048
Br23 -0.00104 -0.00071 -0.00107
Br24 -0.00064 0.00246 0.00092
Br25 0.00017 0.00031 -0.00020
Br26 0.00003 -0.00015 -0.00045
Br27 0.00152 -0.00017 -0.00089
Br28 -0.00186 0.00138 0.00096
Br29 -0.00006 0.00046 -0.00007
Br30 0.00040 -0.00004 -0.00052
Br31 -0.00021 0.00012 0.00019
Br32 0.00013 0.00011 -0.00026
Br33 -0.00012 -0.00043 -0.00141
Br34 -0.00024 -0.00039 -0.00103
Br35 0.00020 -0.00045 0.00051
Br36 0.00015 -0.00017 0.00031
Br37 0.00119 -0.00357 -0.00191
Br38 0.00000 -0.00026 -0.00093
Br39 -0.00035 -0.00103 0.00045
Br40 0.00012 -0.00011 0.00012
Br41 0.00014 -0.00013 -0.00013
Br42 0.00011 0.00010 -0.00008
Y1 -0.00084 0.00032 -0.00024
Y2 0.00033 0.00003 0.00015
Y3 -0.00072 0.00128 -0.00065
Y4 0.00182 0.00130 0.00183
Y5 -0.00007 0.00014 0.00043
Y6 -0.00153 -0.00496 -0.00398
Y7 0.00017 -0.00227 0.00070
Y8 0.00860 -0.00914 -0.00517
Y9 0.00022 0.00073 -0.00107
Y10 0.00056 0.00212 0.00257
Y11 -0.00037 0.00004 -0.00004
Y12 0.00044 0.00047 0.00092
Ag1 -0.00119 0.00010 0.00004
Ag2 -0.00030 0.00023 -0.00017
Au1 0.00030 -0.00008 0.00133
Au2 -0.00150 -0.00061 -0.00069

Br20 moved by 0.00168 0.00173 0.01480; energy -208261.544537
K1 0.00034 -0.00009 0.00069
K2 -0.00032 -0.00012 -0.00011
Br1 0.00041 -0.00365 0.00465
Br2 -0.00090 -0.00098 0.00023
Br3 -0.00145 0.00112 0.00446
Br4 0.00013 -0.00027 -0.00014
Br5 0.00026 0.00023 0.00051
Br6 -0.00019 0.00051 0.00077
Br7 0.00036 0.00002 -0.00028
Br8 0.00024 -0.00034 -0.00071
Br9 0.00028 0.00002 0.00068
Br10 -0.00005 0.00056 0.00104
Br11 -0.00001 0.00018 -0.00023
Br12 0.00003 0.00013 -0.00046
Br13 0.00050 0.00018 -0.00028
Br14 0.00073 0.00024 -0.00020
Br15 0.00013 0.00050 -0.00007
Br16 0.00320 -0.00352 0.00582
Br17 0.00246 0.00306 0.00024
Br18 -0.00007 -0.00044 0.00003
Br19 0.00314 0.00381 0.00126
Br20 -0.01712 -0.01075 -0.07424
Br21 0.00012 -0.00002 0.00067
Br22 -0.00018 0.00012 0.00055
Br23 0.00475 0.00323 0.00471
Br24 0.00404 -0.00211 -0.00429
Br25 0.00024 0.00022 0.00041
Br26 -0.00025 -0.00010 0.00072
Br27 -0.00434 0.00128 0.00207
Br28 -0.00332 -0.00069 0.00194
Br29 0.00001 0.00053 0.00028
Br30 0.00008 -0.00014 0.00011
Br31 -0.00053 0.00032 0.00088
Br32 -0.00016 0.00022 0.00022
Br33 0.00015 0.00270 0.00257
Br34 -0.00017 0.00015 0.00016
Br35 0.00013 -0.00011 -0.00011
Br36 0.00041 -0.00020 0.00053
Br37 0.00021 0.00323 -0.00075
Br38 -0.00008 0.00053 0.00032
Br39 -0.00035 -0.00070 0.00012
Br40 -0.00002 -0.00004 0.00027
Br41 -0.00017 -0.00019 0.00028
Br42 -0.00022 -0.00005 0.00040
Y1 -0.00111 0.00112 0.00163
Y2 0.00053 -0.00083 -0.00209
Y3 -0.00101 0.00013 0.00124
Y4 -0.00167 -0.00261 -0.00064
Y5 0.00086 -0.00010 -0.00246
Y6 0.01773 0.00006 0.03865
Y7 0.00214 -0.00027 -0.00110
Y8 -0.00670 0.00448 0.01170
Y9 0.00018 0.00052 -0.00029
Y10 -0.00062 -0.00242 0.00039
Y11 -0.00022 0.00040 -0.00152
Y12 0.00043 0.00006 -0.00140
Ag1 -0.00075 0.00034 0.00157
Ag2 -0.00043 0.00020 -0.00130
Au1 0.00016 -0.00027 0.00109
Au2 -0.00195 0.00063 -0.00123

Br20 moved by -0.00168 -0.00173 -0.01480; energy -208261.544518
K1 0.00032 0.00048 -0.00057
K2 -0.00031 -0.00077 0.00056
Br1 0.00044 0.00630 -0.00464
Br2 -0.00046 -0.00045 0.00081
Br3 0.00186 -0.00186 -0.00370
Br4 0.00066 0.00009 -0.00002
Br5 -0.00011 0.00014 -0.00059
Br6 -0.00006 -0.00023 -0.00070
Br7 0.00039 0.00067 -0.00051
Br8 0.00030 0.00002 0.00081
Br9 -0.00006 -0.00002 -0.00047
Br10 -0.00046 -0.00056 -0.00071
Br11 0.00062 0.00067 0.00030
Br12 0.00032 -0.00009 0.00095
Br13 -0.00058 -0.00045 0.00043
Br14 -0.00054 -0.00081 0.00046
Br15 -0.00038 -0.00078 0.00050
Br16 -0.00298 0.00323 -0.00627
Br17 -0.00221 -0.00335 -0.00123
Br18 -0.00013 -0.00023 0.00030
Br19 -0.00324 -0.00437 -0.00141
Br20 0.01844 0.01063 0.07735
Br21 -0.00008 0.00022 -0.00050
Br22 0.00028 -0.00036 -0.00140
Br23 -0.00510 -0.00327 -0.00504
Br24 -0.00472 0.00268 0.00435
Br25 0.00008 0.00024 -0.00062
Br26 0.00044 -0.00046 -0.00139
Br27 0.00424 -0.00071 -0.00230
Br28 0.00272 0.00158 -0.00202
Br29 -0.00007 0.00042 -0.00032
Br30 0.00073 -0.00020 -0.00092
Br31 0.00012 0.00019 -0.00044
Br32 0.00033 -0.00007 -0.00056
Br33 -0.00048 -0.00270 -0.00318
Br34 -0.00030 -0.00045 -0.00125
Br35 0.00034 -0.00029 0.00084
Br36 -0.00005 -0.00012 0.00002
Br37 -0.00033 -0.00272 0.00037
Br38 -0.00006 -0.00046 -0.00120
Br39 -0.00017 -0.00092 0.00070
Br40 0.00021 -0.00015 -0.00012
Br41 0.00028 0.00002 -0.00037
Br42 0.00029 0.00019 -0.00037
Y1 -0.00019 -0.00077 -0.00151
Y2 0.00004 0.00007 0.00138
Y3 -0.00024 0.00104 -0.00209
Y4 0.00217 0.00314 0.00064
Y5 -0.00076 0.00071 0.00240
Y6 -0.01772 -0.00264 -0.04202
Y7 -0.00234 -0.00173 0.00244
Y8 0.00751 -0.00618 -0.01084
Y9 -0.00020 -0.00007 -0.00115
Y10 0.00126 0.00347 0.00146
Y11 -0.00037 -0.00005 0.00120
Y12 0.00054 0.00030 0.00210
Ag1 0.00081 0.00214 -0.00224
Ag2 0.00010 0.00015 0.00122
Au1 0.00037 0.00012 0.00150
Au2 -0.00150 -0.00062 -0.00042

Br21 moved by 0.01500 0.00003 0.00001; energy -208261.544816
K1 0.00034 0.00018 -0.00010
K2 -0.00043 -0.00053 0.00024
Br1 0.00040 0.00091 -0.00020
Br2 -0.00101 -0.00050 0.00078
Br3 0.00096 -0.00016 -0.00067
Br4 0.00008 -0.00010 0.00019
Br5 0.00046 0.00043 0.00004
Br6 0.00007 0.00017 -0.00011
Br7 0.00028 0.00061 -0.00020
Br8 0.00021 -0.00003 0.00028
Br9 0.00061 0.00061 -0.00002
Br10 0.00024 -0.00095 0.00008
Br11 0.00033 0.00059 0.00029
Br12 0.00009 0.00015 0.00039
Br13 0.00002 -0.00025 0.00014
Br14 0.00013 -0.00020 0.00015
Br15 -0.00009 -0.00015 0.00025
Br16 0.00008 0.00017 -0.00013
Br17 0.00023 -0.00028 -0.00023
Br18 -0.00010 -0.00026 0.00021
Br19 0.00018 -0.00021 0.00002
Br20 -0.00021 -0.00013 0.00031
Br21 -0.03949 -0.01655 -0.02920
Br22 -0.00165 0.00002 -0.00079
Br23 0.00284 -0.00035 0.00114
Br24 -0.00020 0.00026 0.00014
Br25 -0.00281 -0.00260 0.00047
Br26 0.00150 0.00101 0.00473
Br27 -0.00029 0.00017 0.00010
Br28 -0.00056 0.00049 0.00013
Br29 0.00037 0.00084 0.00008
Br30 0.00352 -0.00129 0.00063
Br31 0.00011 0.00051 0.00011
Br32 0.00191 0.00309 0.00068
Br33 -0.00017 -0.00014 -0.00030
Br34 0.00028 -0.00032 -0.00078
Br35 0.00029 0.00003 0.00064
Br36 0.00139 0.00313 0.00271
Br37 -0.00005 0.00019 -0.00014
Br38 0.00000 -0.00004 -0.00095
Br39 -0.00026 -0.00040 0.00051
Br40 -0.00124 -0.00115 0.00029
Br41 0.00214 0.00279 -0.00190
Br42 0.00367 0.00252 -0.00255
Y1 -0.00047 -0.00024 -0.00036
Y2 -0.00056 -0.00101 -0.00004
Y3 -0.00053 0.00028 -0.00082
Y4 -0.00001 0.00040 -0.00003
Y5 0.02074 0.00521 0.02446
Y6 -0.00064 -0.00081 0.00014
Y7 0.00148 -0.00179 -0.00051
Y8 0.00069 -0.00083 0.00001
Y9 0.00147 -0.00113 -0.00197
Y10 -0.00003 0.00084 0.00101
Y11 0.00557 0.00689 -0.00012
Y12 -0.00173 -0.00125 0.00185
Ag1 0.00030 0.00119 -0.00054
Ag2 -0.00037 -0.00044 -0.00026
Au1 -0.00026 -0.00019 0.00101
Au2 0.00017 0.00058 -0.00130

Br21 moved by -0.01500 -0.00003 -0.00001; energy -208261.544813
K1 0.00031 0.00020 0.00023
K2 -0.00020 -0.00037 0.00020
Br1 0.00043 0.00163 0.00027
Br2 -0.00036 -0.00093 0.00026
Br3 -0.00059 -0.00055 0.00155
Br4 0.00072 -0.00008 -0.00036
Br5 -0.00031 -0.00005 -0.00011
Br6 -0.00032 0.00012 0.00019
Br7 0.00046 0.00007 -0.00057
Br8 0.00033 -0.00029 -0.00018
Br9 -0.00039 -0.00059 0.00024
Br10 -0.00075 0.00095 0.00025
Br11 0.00029 0.00026 -0.00022
Br12 0.00027 -0.00013 0.00009
Br13 -0.00008 -0.00002 0.00001
Br14 0.00007 -0.00036 0.00011
Br15 -0.00016 -0.00013 0.00018
Br16 0.00006 -0.00036 -0.00051
Br17 -0.00001 -0.00004 -0.00074
Br18 -0.00010 -0.00042 0.00012
Br19 -0.00026 -0.00030 -0.00019
Br20 -0.00035 -0.00004 0.00011
Br21 0.04002 0.01692 0.03048
Br22 0.00176 -0.00024 -0.00002
Br23 -0.00302 0.00034 -0.00133
Br24 -0.00049 0.00030 -0.00012
Br25 0.00316 0.00304 -0.00065
Br26 -0.00132 -0.00158 -0.00542
Br27 0.00016 0.00040 -0.00033
Br28 -0.00003 0.00040 -0.00021
Br29 -0.00044 0.00011 -0.00011
Br30 -0.00279 0.00098 -0.00150
Br31 -0.00052 -0.00001 0.00034
Br32 -0.00176 -0.00298 -0.00104
Br33 -0.00014 0.00007 -0.00038
Br34 -0.00076 0.00002 -0.00030
Br35 0.00018 -0.00043 0.00008
Br36 -0.00100 -0.00340 -0.00214
Br37 -0.00008 0.00035 -0.00021
Br38 -0.00015 0.00011 0.00008
Br39 -0.00027 -0.00123 0.00030
Br40 0.00143 0.00095 -0.00015
Br41 -0.00204 -0.00298 0.00183
Br42 -0.00354 -0.00233 0.00254
Y1 -0.00084 0.00061 0.00047
Y2 0.00113 0.00024 -0.00068
Y3 -0.00073 0.00090 -0.00001
Y4 0.00049 0.00009 0.00005
Y5 -0.02108 -0.00487 -0.02568
Y6 0.00222 -0.00160 -0.00076
Y7 -0.00169 -0.00021 0.00182
Y8 0.00051 -0.00104 0.00081
Y9 -0.00148 0.00158 0.00057
Y10 0.00069 0.00020 0.00080
Y11 -0.00619 -0.00640 -0.00023
Y12 0.00270 0.00158 -0.00116
Ag1 -0.00026 0.00124 -0.00012
Ag2 0.00004 0.00079 0.00019
Au1 0.00079 0.00005 0.00158
Au2 -0.00371 -0.00059 -0.00032

Br21 moved by 0.00373 0.01453 0.00000; energy -208261.544555
K1 0.00033 0.00019 -0.00004
K2 -0.00038 -0.00066 0.00029
Br1 0.00037 0.00063 -0.00012
Br2 -0.00114 -0.00050 0.00109
Br3 0.00086 -0.00036 -0.00045
Br4 0.00001 -0.00069 0.00068
Br5 0.00062 0.00084 0.00012
Br6 -0.00031 0.00044 0.00001
Br7 0.00039 0.00079 -0.00018
Br8 0.00026 0.00003 0.00014
Br9 0.00083 0.00086 0.00002
Br10 -0.00177 0.00240 0.00013
Br11 0.00052 0.00079 0.00047
Br12 0.00015 0.00020 0.00030
Br13 -0.00002 0.00070 -0.00054
Br14 0.00023 0.00006 -0.00001
Br15 -0.00009 -0.00010 0.00018
Br16 0.00007 0.00022 -0.00019
Br17 0.00024 -0.00035 -0.00038
Br18 -0.00001 0.00005 0.00000
Br19 0.00005 -0.00019 -0.00019
Br20 -0.00026 -0.00020 0.00013
Br21 -0.02644 -0.07071 0.00820
Br22 -0.00059 0.00080 0.00326
Br23 0.00027 0.00008 -0.00028
Br24 -0.00016 0.00017 0.00002
Br25 -0.00349 -0.00107 -0.00589
Br26 0.00109 0.00095 0.00350
Br27 -0.00022 -0.00008 0.00018
Br28 -0.00065 0.00049 0.00034
Br29 0.00054 0.00075 -0.00004
Br30 0.00202 -0.00142 -0.00025
Br31 -0.00007 0.00096 0.00019
Br32 0.00401 0.00383 0.00194
Br33 -0.00024 -0.00028 -0.00036
Br34 0.00029 -0.00035 -0.00094
Br35 0.00049 0.00025 0.00083
Br36 0.00261 0.00338 0.00437
Br37 -0.00011 0.00009 -0.00020
Br38 0.00011 -0.00014 -0.00115
Br39 0.00005 -0.00008 0.00079
Br40 -0.00247 0.00541 0.00297
Br41 0.00413 0.00643 -0.00406
Br42 0.00377 0.00073 -0.00224
Y1 -0.00071 -0.00064 -0.00007
Y2 0.00056 -0.00234 -0.00081
Y3 -0.00110 -0.00056 -0.00068
Y4 0.00072 -0.00026 0.00065
Y5 0.00663 0.00795 0.00494
Y6 -0.00023 -0.00018 0.00067
Y7 0.00027 -0.00172 -0.00162
Y8 0.00074 -0.00051 0.00014
Y9 0.00072 -0.00060 -0.00461
Y10 -0.00001 0.00112 0.00141
Y11 0.01183 0.04139 -0.01412
Y12 -0.00303 -0.00065 0.00232
Ag1 0.00019 0.00136 -0.00049
Ag2 -0.00049 -0.00067 -0.00041
Au1 -0.00057 0.00047 0.00124
Au2 -0.00139 0.00050 -0.00119

Br21 moved by -0.00373 -0.01453 0.00000; energy -208261.544568
K1 0.00032 0.00019 0.00016
K2 -0.00025 -0.00023 0.00015
Br1 0.00045 0.00191 0.00019
Br2 -0.00023 -0.00092 -0.00004
Br3 -0.00048 -0.00035 0.00131
Br4 0.00079 0.00050 -0.00084
Br5 -0.00046 -0.00047 -0.00019
Br6 0.00006 -0.00015 0.00007
Br7 0.00036 -0.00009 -0.00060
Br8 0.00028 -0.00034 -0.00004
Br9 -0.00060 -0.00084 0.00020
Br10 0.00130 -0.00246 0.00021
Br11 0.00010 0.00007 -0.00039
Br12 0.00021 -0.00018 0.00018
Br13 -0.00004 -0.00097 0.00071
Br14 -0.00002 -0.00062 0.00026
Br15 -0.00015 -0.00018 0.00025
Br16 0.00007 -0.00040 -0.00044
Br17 -0.00001 0.00002 -0.00059
Br18 -0.00019 -0.00073 0.00033
Br19 -0.00012 -0.00032 0.00002
Br20 -0.00029 0.00004 0.00029
Br21 0.02549 0.06781 -0.00669
Br22 0.00069 -0.00102 -0.00407
Br23 -0.00055 -0.00006 0.00003
Br24 -0.00052 0.00039 -0.00001
Br25 0.00378 0.00149 0.00564
Br26 -0.00089 -0.00151 -0.00411
Br27 0.00009 0.00065 -0.00041
Br28 0.00005 0.00041 -0.00041
Br29 -0.00061 0.00020 0.00001
Br30 -0.00119 0.00108 -0.00056
Br31 -0.00034 -0.00046 0.00025
Br32 -0.00395 -0.00378 -0.00237
Br33 -0.00007 0.00021 -0.00032
Br34 -0.00076 0.00005 -0.00015
Br35 -0.00002 -0.00065 -0.00011
Br36 -0.00218 -0.00363 -0.00374
Br37 -0.00002 0.00045 -0.00015
Br38 -0.00026 0.00021 0.00028
Br39 -0.00058 -0.00155 0.00003
Br40 0.00259 -0.00548 -0.00279
Br41 -0.00396 -0.00648 0.00391
Br42 -0.00366 -0.00061 0.00225
Y1 -0.00059 0.00100 0.00018
Y2 0.00001 0.00156 0.00009
Y3 -0.00017 0.00172 -0.00015
Y4 -0.00024 0.00072 -0.00063
Y5 -0.00660 -0.00726 -0.00517
Y6 0.00180 -0.00221 -0.00127
Y7 -0.00047 -0.00029 0.00292
Y8 0.00046 -0.00136 0.00068
Y9 -0.00073 0.00106 0.00316
Y10 0.00066 -0.00006 0.00040
Y11 -0.01137 -0.03809 0.01263
Y12 0.00395 0.00102 -0.00160
Ag1 -0.00016 0.00107 -0.00017
Ag2 0.00017 0.00102 0.00034
Au1 0.00111 -0.00063 0.00134
Au2 -0.00205 -0.00048 -0.00046

Br21 moved by 0.00168 0.00173 0.01480; energy -208261.544539
K1 0.00031 0.00017 -0.00038
K2 -0.00038 -0.00048 0.00018
Br1 0.00045 0.00119 0.00004
Br2 -0.00102 -0.00042 0.00086
Br3 0.00012 -0.00040 0.00051
Br4 -0.00013 0.00088 0.00172
Br5 0.00004 0.00007 -0.00038
Br6 0.00003 0.00004 -0.00043
Br7 0.00054 0.00080 -0.00010
Br8 0.00021 0.00004 0.00067
Br9 0.00008 0.00010 -0.00022
Br10 0.00021 -0.00032 -0.00037
Br11 0.00061 0.00085 0.00086
Br12 0.00013 0.00019 0.00077
Br13 0.00000 -0.00110 0.00098
Br14 0.00006 -0.00038 0.00023
Br15 -0.00016 -0.00023 0.00041
Br16 0.00013 0.00016 -0.00005
Br17 0.00012 -0.00017 0.00012
Br18 -0.00011 -0.00048 0.00046
Br19 0.00007 -0.00031 0.00023
Br20 -0.00032 0.00002 0.00079
Br21 -0.03471 0.00584 -0.07391
Br22 -0.00093 0.00236 0.00492
Br23 0.00152 -0.00040 0.00108
Br24 -0.00034 0.00042 0.00063
Br25 0.00030 -0.00597 0.00442
Br26 0.00150 0.00129 0.00568
Br27 -0.00053 0.00007 0.00044
Br28 -0.00087 0.00051 0.00059
Br29 0.00024 0.00059 -0.00016
Br30 0.00245 -0.00096 -0.00186
Br31 0.00012 0.00023 -0.00011
Br32 0.00157 0.00265 -0.00055
Br33 -0.00014 -0.00014 -0.00002
Br34 -0.00001 -0.00022 -0.00060
Br35 0.00036 -0.00005 0.00075
Br36 0.00168 0.00324 0.00110
Br37 -0.00004 0.00018 0.00011
Br38 -0.00014 0.00004 -0.00054
Br39 -0.00018 -0.00042 0.00059
Br40 -0.00057 0.00227 -0.00026
Br41 0.00041 0.00059 -0.00027
Br42 0.00002 -0.00017 -0.00044
Y1 -0.00058 -0.00031 -0.00111
Y2 -0.00042 -0.00034 0.00114
Y3 -0.00040 0.00077 -0.00146
Y4 -0.00027 0.00134 -0.00032
Y5 0.02910 0.00588 0.04552
Y6 0.00020 -0.00149 -0.00155
Y7 0.00066 -0.00234 -0.00272
Y8 0.00106 -0.00090 -0.00109
Y9 0.00060 -0.00149 -0.00223
Y10 0.00029 0.00073 0.00024
Y11 -0.00271 -0.01515 0.01390
Y12 0.00015 0.00016 0.00124
Ag1 0.00044 0.00107 -0.00091
Ag2 -0.00047 -0.00027 0.00005
Au1 0.00019 0.00026 0.00142
Au2 -0.00056 -0.00010 -0.00062

Br21 moved by -0.00168 -0.00173 -0.01480; energy -208261.544523
K1 0.00035 0.00021 0.00051
K2 -0.00025 -0.00041 0.00025
Br1 0.00038 0.00135 0.00002
Br2 -0.00035 -0.00100 0.00017
Br3 0.00026 -0.00031 0.00035
Br4 0.00091 -0.00101 -0.00183
Br5 0.00011 0.00030 0.00030
Br6 -0.00028 0.00024 0.00050
Br7 0.00020 -0.00012 -0.00068
Br8 0.00033 -0.00036 -0.00058
Br9 0.00013 -0.00010 0.00045
Br10 -0.00073 0.00034 0.00070
Br11 0.00000 0.00000 -0.00079
Br12 0.00023 -0.00017 -0.00029
Br13 -0.00006 0.00079 -0.00080
Br14 0.00014 -0.00018 0.00002
Br15 -0.00009 -0.00005 0.00002
Br16 0.00001 -0.00034 -0.00058
Br17 0.00009 -0.00014 -0.00109
Br18 -0.00009 -0.00020 -0.00013
Br19 -0.00015 -0.00020 -0.00039
Br20 -0.00023 -0.00019 -0.00036
Br21 0.03690 -0.00512 0.07644
Br22 0.00107 -0.00264 -0.00587
Br23 -0.00175 0.00041 -0.00131
Br24 -0.00035 0.00014 -0.00062
Br25 0.00000 0.00656 -0.00473
Br26 -0.00131 -0.00187 -0.00643
Br27 0.00040 0.00051 -0.00067
Br28 0.00028 0.00038 -0.00066
Br29 -0.00031 0.00035 0.00013
Br30 -0.00166 0.00063 0.00107
Br31 -0.00053 0.00027 0.00056
Br32 -0.00141 -0.00252 0.00022
Br33 -0.00016 0.00007 -0.00066
Br34 -0.00047 -0.00008 -0.00047
Br35 0.00010 -0.00035 -0.00003
Br36 -0.00128 -0.00350 -0.00057
Br37 -0.00008 0.00036 -0.00046
Br38 -0.00001 0.00003 -0.00031
Br39 -0.00035 -0.00121 0.00022
Br40 0.00077 -0.00249 0.00036
Br41 -0.00034 -0.00082 0.00022
Br42 0.00002 0.00029 0.00049
Y1 -0.00073 0.00068 0.00121
Y2 0.00100 -0.00042 -0.00185
Y3 -0.00085 0.00041 0.00063
Y4 0.00074 -0.00084 0.00035
Y5 -0.03116 -0.00584 -0.04801
Y6 0.00137 -0.00091 0.00094
Y7 -0.00089 0.00035 0.00406
Y8 0.00014 -0.00097 0.00191
Y9 -0.00062 0.00193 0.00085
Y10 0.00037 0.00031 0.00155
Y11 0.00213 0.01552 -0.01402
Y12 0.00085 0.00022 -0.00057
Ag1 -0.00040 0.00136 0.00025
Ag2 0.00014 0.00063 -0.00013
Au1 0.00034 -0.00040 0.00117
Au2 -0.00287 0.00012 -0.00104

Br22 moved by 0.01500 0.00003 0.00001; energy -208261.544542
K1 0.00031 0.00017 0.00005
K2 -0.00075 -0.00026 0.00038
Br1 0.00046 0.00122 -0.00014
Br2 -0.00067 -0.00076 0.00052
Br3 0.00035 -0.00035 0.00017
Br4 0.00037 -0.00015 -0.00006
Br5 0.00022 -0.00010 0.00024
Br6 0.00013 0.00016 0.00023
Br7 0.00119 0.00222 0.00075
Br8 0.00015 -0.00001 0.00017
Br9 0.00054 -0.00216 0.00059
Br10 0.00030 -0.00015 0.00090
Br11 0.00197 0.00150 0.00174
Br12 0.00020 0.00017 0.00038
Br13 -0.00018 -0.00008 0.00019
Br14 0.00000 -0.00031 0.00027
Br15 0.00000 -0.00012 0.00013
Br16 0.00032 0.00009 -0.00026
Br17 0.00052 -0.00031 -0.00046
Br18 0.00005 -0.00014 0.00013
Br19 0.00008 -0.00017 -0.00007
Br20 -0.00005 -0.00014 -0.00004
Br21 -0.00168 -0.00013 -0.00071
Br22 -0.07592 0.01487 -0.01144
Br23 0.00003 0.00016 -0.00016
Br24 -0.00032 0.00028 -0.00037
Br25 -0.00088 -0.00269 -0.00068
Br26 0.00941 -0.00195 0.00344
Br27 -0.00107 0.00006 -0.00037
Br28 -0.00065 0.00021 -0.00293
Br29 0.00283 0.00035 0.00081
Br30 0.00431 -0.00188 -0.00150
Br31 0.00021 0.00011 0.00011
Br32 0.00383 0.00246 -0.00310
Br33 0.00076 0.00084 -0.00133
Br34 0.00010 -0.00042 -0.00059
Br35 0.00019 -0.00016 0.00031
Br36 0.00005 -0.00018 0.00025
Br37 0.00001 0.00048 -0.00035
Br38 -0.00010 0.00002 -0.00056
Br39 -0.00032 -0.00078 0.00035
Br40 -0.00001 -0.00009 0.00002
Br41 -0.00034 -0.00012 0.00008
Br42 0.00017 0.00070 0.00026
Y1 -0.00107 -0.00076 -0.00014
Y2 -0.00124 0.00017 -0.00118
Y3 -0.00035 0.00046 -0.00052
Y4 -0.00003 -0.00001 -0.00066
Y5 0.03496 -0.01242 -0.01449
Y6 0.00020 -0.00118 0.00018
Y7 0.02285 0.00148 0.02699
Y8 0.00040 -0.00181 0.00198
Y9 0.00007 0.00025 -0.00062
Y10 -0.00050 0.00001 0.00119
Y11 0.00099 -0.00004 -0.00016
Y12 0.00067 0.00096 0.00020
Ag1 -0.00003 0.00123 -0.00035
Ag2 -0.00070 -0.00042 0.00004
Au1 -0.00092 -0.00009 0.00076
Au2 -0.00142 -0.00030 -0.00060

Br22 moved by -0.01500 -0.00003 -0.00001; energy -208261.544531
K1 0.00034 0.00021 0.00007
K2 0.00012 -0.00063 0.00007
Br1 0.00036 0.00131 0.00021
Br2 -0.00070 -0.00067 0.00052
Br3 0.00003 -0.00035 0.00069
Br4 0.00043 -0.00003 -0.00010
Br5 -0.00006 0.00048 -0.00031
Br6 -0.00038 0.00013 -0.00015
Br7 -0.00042 -0.00153 -0.00152
Br8 0.00039 -0.00030 -0.00007
Br9 -0.00032 0.00215 -0.00037
Br10 -0.00081 0.00016 -0.00056
Br11 -0.00133 -0.00063 -0.00162
Br12 0.00017 -0.00015 0.00011
Br13 0.00011 -0.00019 -0.00004
Br14 0.00020 -0.00025 -0.00002
Br15 -0.00024 -0.00016 0.00030
Br16 -0.00017 -0.00028 -0.00038
Br17 -0.00030 -0.00001 -0.00051
Br18 -0.00025 -0.00053 0.00020
Br19 -0.00015 -0.00033 -0.00009
Br20 -0.00051 -0.00002 0.00046
Br21 0.00173 0.00031 0.00086
Br22 0.07783 -0.01595 0.01022
Br23 -0.00030 -0.00014 -0.00007
Br24 -0.00037 0.00029 0.00039
Br25 0.00122 0.00313 0.00045
Br26 -0.00947 0.00146 -0.00423
Br27 0.00092 0.00049 0.00019
Br28 0.00004 0.00068 0.00284
Br29 -0.00278 0.00057 -0.00080
Br30 -0.00354 0.00154 0.00069
Br31 -0.00062 0.00039 0.00033
Br32 -0.00368 -0.00235 0.00282
Br33 -0.00105 -0.00089 0.00061
Br34 -0.00057 0.00012 -0.00049
Br35 0.00028 -0.00024 0.00042
Br36 0.00032 -0.00014 0.00030
Br37 -0.00014 0.00006 0.00000
Br38 -0.00005 0.00005 -0.00031
Br39 -0.00021 -0.00085 0.00047
Br40 0.00020 -0.00010 0.00013
Br41 0.00044 -0.00004 -0.00017
Br42 -0.00009 -0.00054 -0.00022
Y1 -0.00026 0.00111 0.00024
Y2 0.00180 -0.00092 0.00046
Y3 -0.00091 0.00071 -0.00032
Y4 0.00051 0.00049 0.00066
Y5 -0.03644 0.01401 0.01567
Y6 0.00137 -0.00122 -0.00080
Y7 -0.02313 -0.00361 -0.02653
Y8 0.00083 -0.00007 -0.00116
Y9 -0.00010 0.00020 -0.00081
Y10 0.00116 0.00103 0.00062
Y11 -0.00155 0.00040 -0.00016
Y12 0.00030 -0.00061 0.00049
Ag1 0.00007 0.00120 -0.00031
Ag2 0.00036 0.00078 -0.00011
Au1 0.00143 -0.00005 0.00182
Au2 -0.00203 0.00032 -0.00106

Br22 moved by 0.00373 0.01453 0.00000; energy -208261.544936
K1 0.00033 0.00009 0.00002
K2 -0.00026 -0.00061 0.00031
Br1 0.00041 0.00124 0.00016
Br2 -0.00075 -0.00063 0.00065
Br3 0.00015 -0.00038 0.00051
Br4 0.00034 -0.00012 0.00009
Br5 0.00012 0.00039 -0.00019
Br6 -0.00011 0.00016 0.00001
Br7 0.00350 0.00336 0.00227
Br8 0.00024 0.00006 0.00042
Br9 -0.00085 0.00327 -0.00022
Br10 -0.00023 0.00016 -0.00004
Br11 0.00156 0.00175 0.00158
Br12 0.00032 0.00027 0.00067
Br13 -0.00011 -0.00018 0.00018
Br14 0.00003 -0.00028 0.00021
Br15 -0.00009 -0.00002 0.00017
Br16 0.00035 -0.00018 -0.00042
Br17 0.00016 -0.00018 -0.00047
Br18 0.00031 0.00026 0.00010
Br19 -0.00001 -0.00029 0.00006
Br20 -0.00030 -0.00014 0.00040
Br21 -0.00029 0.00091 0.00223
Br22 -0.00416 -0.02319 -0.01809
Br23 -0.00013 -0.00007 0.00004
Br24 -0.00034 0.00023 0.00016
Br25 -0.00210 0.00735 0.00221
Br26 0.00055 -0.00258 -0.00117
Br27 -0.00050 -0.00027 -0.00172
Br28 -0.00146 0.00037 0.00194
Br29 0.00016 0.00044 0.00010
Br30 -0.00056 0.00060 -0.00001
Br31 -0.00019 0.00039 0.00009
Br32 0.00311 0.00001 -0.00214
Br33 0.00018 0.00009 -0.00076
Br34 -0.00026 -0.00008 -0.00068
Br35 0.00031 -0.00005 0.00048
Br36 0.00032 0.00001 0.00072
Br37 -0.00011 0.00017 -0.00016
Br38 -0.00012 0.00005 -0.00058
Br39 -0.00018 -0.00068 0.00053
Br40 0.00006 0.00017 0.00058
Br41 0.00039 0.00031 -0.00023
Br42 0.00066 0.00085 -0.00001
Y1 -0.00202 -0.00096 -0.00116
Y2 0.00036 -0.00026 0.00003
Y3 -0.00062 0.00037 -0.00097
Y4 0.00022 0.00040 -0.00030
Y5 -0.00168 0.00501 0.00300
Y6 0.00085 -0.00117 -0.00085
Y7 0.00630 0.00301 0.01117
Y8 0.00063 0.00024 0.00020
Y9 -0.00003 -0.00006 -0.00134
Y10 0.00029 0.00044 0.00118
Y11 -0.00195 -0.00111 -0.00185
Y12 0.00004 -0.00085 0.00099
Ag1 0.00005 0.00123 -0.00045
Ag2 -0.00093 0.00019 0.00033
Au1 -0.00005 0.00028 0.00091
Au2 -0.00190 0.00021 -0.00088

Br22 moved by -0.00373 -0.01453 0.00000; energy -208261.544939
K1 0.00033 0.00030 0.00011
K2 -0.00037 -0.00028 0.00013
Br1 0.00042 0.00130 -0.00010
Br2 -0.00062 -0.00080 0.00039
Br3 0.00023 -0.00032 0.00035
Br4 0.00046 -0.00006 -0.00025
Br5 0.00003 -0.00002 0.00012
Br6 -0.00014 0.00013 0.00007
Br7 -0.00284 -0.00276 -0.00313
Br8 0.00030 -0.00038 -0.00033
Br9 0.00112 -0.00339 0.00044
Br10 -0.00027 -0.00015 0.00038
Br11 -0.00092 -0.00088 -0.00147
Br12 0.00004 -0.00024 -0.00019
Br13 0.00004 -0.00009 -0.00004
Br14 0.00017 -0.00028 0.00004
Br15 -0.00015 -0.00026 0.00026
Br16 -0.00021 0.00000 -0.00022
Br17 0.00006 -0.00014 -0.00049
Br18 -0.00052 -0.00094 0.00022
Br19 -0.00006 -0.00022 -0.00023
Br20 -0.00025 -0.00003 0.00002
Br21 0.00031 -0.00073 -0.00205
Br22 0.00409 0.02296 0.01724
Br23 -0.00014 0.00009 -0.00027
Br24 -0.00034 0.00033 -0.00015
Br25 0.00232 -0.00671 -0.00238
Br26 -0.00031 0.00201 0.00052
Br27 0.00036 0.00085 0.00146
Br28 0.00086 0.00053 -0.00202
Br29 -0.00023 0.00051 -0.00013
Br30 0.00141 -0.00095 -0.00081
Br31 -0.00021 0.00012 0.00035
Br32 -0.00299 0.00014 0.00184
Br33 -0.00048 -0.00015 0.00008
Br34 -0.00021 -0.00022 -0.00040
Br35 0.00016 -0.00034 0.00024
Br36 0.00005 -0.00033 -0.00017
Br37 -0.00001 0.00037 -0.00019
Br38 -0.00003 0.00002 -0.00028
Br39 -0.00035 -0.00095 0.00028
Br40 0.00013 -0.00036 -0.00044
Br41 -0.00029 -0.00047 0.00014
Br42 -0.00057 -0.00069 0.00006
Y1 0.00071 0.00131 0.00129
Y2 0.00021 -0.00050 -0.00075
Y3 -0.00064 0.00080 0.00014
Y4 0.00025 0.00008 0.00032
Y5 0.00193 -0.00452 -0.00313
Y6 0.00072 -0.00122 0.00024
Y7 -0.00640 -0.00488 -0.00981
Y8 0.00056 -0.00212 0.00061
Y9 0.00000 0.00050 -0.00008
Y10 0.00036 0.00061 0.00062
Y11 0.00136 0.00148 0.00151
Y12 0.00092 0.00121 -0.00030
Ag1 0.00000 0.00121 -0.00021
Ag2 0.00060 0.00015 -0.00040
Au1 0.00058 -0.00043 0.00168
Au2 -0.00155 -0.00019 -0.00077

Br22 moved by 0.00168 0.00173 0.01480; energy -208261.544530
K1 0.00008 0.00040 -0.00023
K2 -0.00025 -0.00081 0.00086
Br1 0.00038 0.00132 0.00063
Br2 -0.00082 -0.00064 0.00093
Br3 -0.00018 -0.00024 0.00111
Br4 0.00026 -0.00030 0.00054
Br5 0.00003 0.00035 -0.00034
Br6 -0.00022 0.00017 0.00038
Br7 0.00329 0.00413 -0.00006
Br8 0.00025 0.00037 0.00085
Br9 -0.00001 0.00017 -0.00052
Br10 0.00057 -0.00046 0.00145
Br11 0.00529 0.00454 0.00673
Br12 0.00038 0.00053 0.00106
Br13 -0.00041 -0.00022 0.00054
Br14 -0.00023 -0.00043 0.00060
Br15 -0.00013 -0.00005 0.00007
Br16 0.00059 -0.00008 -0.00079
Br17 0.00032 -0.00035 -0.00048
Br18 0.00046 0.00045 -0.00019
Br19 0.00018 -0.00017 0.00064
Br20 -0.00069 0.00009 0.00121
Br21 -0.00057 0.00406 0.00534
Br22 -0.01625 -0.01673 -0.07397
Br23 -0.00003 -0.00001 0.00055
Br24 -0.00074 0.00053 0.00121
Br25 -0.00044 0.00414 -0.00063
Br26 0.00554 -0.00253 -0.00454
Br27 -0.00144 -0.00289 0.00396
Br28 -0.00377 0.00197 0.00507
Br29 0.00064 0.00036 0.00022
Br30 -0.00377 0.00211 0.00108
Br31 -0.00011 -0.00004 -0.00027
Br32 -0.00409 -0.00161 0.00110
Br33 -0.00094 -0.00060 -0.00055
Br34 -0.00020 -0.00036 -0.00135
Br35 0.00040 -0.00023 0.00099
Br36 0.00034 0.00025 0.00113
Br37 -0.00053 -0.00028 -0.00007
Br38 -0.00020 -0.00012 -0.00131
Br39 -0.00003 -0.00078 0.00105
Br40 0.00001 0.00043 0.00088
Br41 0.00049 0.00047 -0.00042
Br42 0.00061 0.00107 -0.00021
Y1 -0.00291 -0.00330 -0.00005
Y2 -0.00006 0.00051 0.00030
Y3 -0.00049 0.00045 -0.00237
Y4 0.00008 0.00021 -0.00214
Y5 -0.00340 0.00320 0.01200
Y6 0.00157 -0.00181 -0.00286
Y7 0.02061 0.00385 0.04101
Y8 0.00377 0.00051 -0.00179
Y9 0.00002 0.00004 -0.00262
Y10 0.00044 0.00130 0.00205
Y11 -0.00180 -0.00320 -0.00105
Y12 0.00018 -0.00066 0.00229
Ag1 0.00004 0.00129 -0.00090
Ag2 -0.00090 0.00031 0.00147
Au1 0.00067 -0.00096 0.00160
Au2 -0.00187 0.00028 -0.00122

Br22 moved by -0.00168 -0.00173 -0.01480; energy -208261.544527
K1 0.00058 -0.00001 0.00036
K2 -0.00037 -0.00008 -0.00043
Br1 0.00045 0.00121 -0.00057
Br2 -0.00054 -0.00079 0.00011
Br3 0.00057 -0.00046 -0.00025
Br4 0.00054 0.00013 -0.00071
Br5 0.00012 0.00003 0.00026
Br6 -0.00003 0.00011 -0.00031
Br7 -0.00257 -0.00348 -0.00069
Br8 0.00029 -0.00069 -0.00076
Br9 0.00022 -0.00013 0.00073
Br10 -0.00107 0.00045 -0.00109
Br11 -0.00475 -0.00376 -0.00678
Br12 -0.00001 -0.00051 -0.00058
Br13 0.00035 -0.00005 -0.00040
Br14 0.00043 -0.00013 -0.00035
Br15 -0.00011 -0.00023 0.00036
Br16 -0.00045 -0.00010 0.00017
Br17 -0.00011 0.00003 -0.00048
Br18 -0.00067 -0.00114 0.00052
Br19 -0.00025 -0.00034 -0.00081
Br20 0.00014 -0.00025 -0.00079
Br21 0.00056 -0.00377 -0.00501
Br22 0.01864 0.01682 0.07599
Br23 -0.00024 0.00003 -0.00079
Br24 0.00006 0.00003 -0.00120
Br25 0.00076 -0.00373 0.00037
Br26 -0.00534 0.00197 0.00393
Br27 0.00132 0.00353 -0.00426
Br28 0.00324 -0.00113 -0.00527
Br29 -0.00069 0.00058 -0.00025
Br30 0.00459 -0.00245 -0.00188
Br31 -0.00030 0.00054 0.00072
Br32 0.00424 0.00176 -0.00146
Br33 0.00064 0.00053 -0.00011
Br34 -0.00027 0.00006 0.00028
Br35 0.00006 -0.00016 -0.00027
Br36 0.00003 -0.00057 -0.00059
Br37 0.00041 0.00083 -0.00027
Br38 0.00006 0.00019 0.00045
Br39 -0.00050 -0.00084 -0.00024
Br40 0.00018 -0.00062 -0.00074
Br41 -0.00039 -0.00064 0.00033
Br42 -0.00053 -0.00092 0.00025
Y1 0.00163 0.00371 0.00013
Y2 0.00064 -0.00128 -0.00100
Y3 -0.00077 0.00072 0.00155
Y4 0.00039 0.00028 0.00217
Y5 0.00306 -0.00240 -0.01193
Y6 0.00000 -0.00059 0.00227
Y7 -0.02260 -0.00633 -0.04261
Y8 -0.00260 -0.00240 0.00259
Y9 -0.00005 0.00040 0.00121
Y10 0.00022 -0.00025 -0.00027
Y11 0.00122 0.00355 0.00077
Y12 0.00078 0.00101 -0.00160
Ag1 0.00001 0.00114 0.00024
Ag2 0.00057 0.00004 -0.00156
Au1 -0.00013 0.00081 0.00099
Au2 -0.00157 -0.00026 -0.00044

Br23 moved by 0.01500 0.00003 0.00001; energy -208261.544806
K1 0.00021 0.00012 0.00011
K2 -0.00029 -0.00043 0.00009
Br1 0.00206 0.00402 0.00048
Br2 -0.00039 -0.00049 0.00039
Br3 0.00482 -0.00223 0.00230
Br4 0.00072 0.00017 -0.00021
Br5 0.00009 0.00058 0.00011
Br6 -0.00130 -0.00070 0.00039
Br7 0.00041 0.00027 -0.00038
Br8 0.00038 -0.00025 -0.00048
Br9 0.00014 0.00020 0.00041
Br10 0.00086 0.00349 0.00275
Br11 0.00029 0.00034 0.00003
Br12 0.00069 -0.00014 -0.00007
Br13 0.00366 0.00233 -0.00237
Br14 0.00236 0.00260 -0.00142
Br15 -0.00012 -0.00006 0.00023
Br16 0.00026 -0.00027 -0.00012
Br17 0.00012 0.00007 -0.00035
Br18 -0.00006 -0.00036 0.00017
Br19 -0.00294 -0.00292 0.00040
Br20 0.00087 0.00058 0.00502
Br21 0.00290 -0.00022 0.00142
Br22 0.00022 -0.00016 -0.00033
Br23 -0.04083 -0.01529 -0.02774
Br24 -0.00199 0.00031 -0.00034
Br25 0.00039 0.00032 0.00001
Br26 0.00019 -0.00033 -0.00026
Br27 -0.00029 0.00033 0.00003
Br28 -0.00049 0.00035 0.00015
Br29 -0.00045 0.00029 -0.00016
Br30 0.00114 -0.00008 -0.00136
Br31 -0.00058 0.00034 0.00052
Br32 0.00020 -0.00033 -0.00049
Br33 -0.00014 0.00011 -0.00014
Br34 -0.00034 -0.00001 -0.00042
Br35 0.00072 0.00037 0.00018
Br36 0.00066 -0.00116 0.00026
Br37 -0.00012 0.00052 -0.00004
Br38 -0.00013 0.00015 -0.00023
Br39 0.00016 -0.00063 0.00053
Br40 0.00022 -0.00011 0.00002
Br41 0.00007 -0.00003 -0.00001
Br42 0.00005 -0.00005 0.00011
Y1 -0.00110 0.00056 0.00030
Y2 0.00201 -0.00165 -0.00171
Y3 -0.00294 -0.00084 0.00104
Y4 0.00562 0.00595 -0.00026
Y5 -0.00172 0.00059 0.00071
Y6 0.02178 0.00460 0.02305
Y7 -0.00002 -0.00090 0.00039
Y8 0.00207 -0.00177 -0.00058
Y9 -0.00072 -0.00020 -0.00045
Y10 0.00049 0.00011 0.00060
Y11 -0.00049 0.00033 -0.00032
Y12 0.00059 -0.00009 -0.00006
Ag1 -0.00067 0.00077 -0.00059
Ag2 -0.00015 0.00029 -0.00017
Au1 0.00056 0.00013 0.00157
Au2 0.00028 0.00055 -0.00275

Br23 moved by -0.01500 -0.00003 -0.00001; energy -208261.544813
K1 0.00044 0.00026 0.00002
K2 -0.00034 -0.00046 0.00035
Br1 -0.00122 -0.00146 -0.00040
Br2 -0.00098 -0.00093 0.00065
Br3 -0.00432 0.00148 -0.00136
Br4 0.00008 -0.00034 0.00005
Br5 0.00006 -0.00021 -0.00018
Br6 0.00105 0.00101 -0.00030
Br7 0.00033 0.00042 -0.00040
Br8 0.00016 -0.00007 0.00057
Br9 0.00008 -0.00019 -0.00019
Br10 -0.00138 -0.00353 -0.00244
Br11 0.00033 0.00051 0.00004
Br12 -0.00033 0.00016 0.00055
Br13 -0.00378 -0.00266 0.00256
Br14 -0.00215 -0.00313 0.00166
Br15 -0.00013 -0.00021 0.00019
Br16 -0.00012 0.00009 -0.00051
Br17 0.00010 -0.00039 -0.00061
Br18 -0.00014 -0.00032 0.00016
Br19 0.00283 0.00243 -0.00061
Br20 -0.00140 -0.00074 -0.00457
Br21 -0.00295 0.00043 -0.00130
Br22 -0.00011 -0.00008 -0.00051
Br23 0.03998 0.01510 0.02645
Br24 0.00130 0.00024 0.00033
Br25 -0.00007 0.00014 -0.00023
Br26 0.00001 -0.00023 -0.00041
Br27 0.00016 0.00025 -0.00026
Br28 -0.00010 0.00054 -0.00022
Br29 0.00038 0.00066 0.00014
Br30 -0.00032 -0.00025 0.00053
Br31 0.00017 0.00017 -0.00007
Br32 -0.00004 0.00048 0.00015
Br33 -0.00017 -0.00018 -0.00054
Br34 -0.00013 -0.00029 -0.00066
Br35 -0.00025 -0.00076 0.00054
Br36 -0.00029 0.00084 0.00029
Br37 -0.00001 0.00002 -0.00031
Br38 -0.00002 -0.00008 -0.00063
Br39 -0.00068 -0.00100 0.00029
Br40 -0.00003 -0.00008 0.00012
Br41 0.00003 -0.00013 -0.00009
Br42 0.00002 0.00019 -0.00007
Y1 -0.00021 -0.00019 -0.00020
Y2 -0.00146 0.00088 0.00097
Y3 0.00167 0.00204 -0.00186
Y4 -0.00511 -0.00558 0.00029
Y5 0.00181 0.00003 -0.00077
Y6 -0.01974 -0.00668 -0.02257
Y7 -0.00018 -0.00109 0.00093
Y8 -0.00086 -0.00010 0.00141
Y9 0.00069 0.00064 -0.00097
Y10 0.00016 0.00093 0.00121
Y11 -0.00010 0.00003 -0.00001
Y12 0.00037 0.00045 0.00075
Ag1 0.00071 0.00166 -0.00007
Ag2 -0.00017 0.00006 0.00010
Au1 -0.00001 -0.00028 0.00101
Au2 -0.00363 -0.00050 0.00103

Br23 moved by 0.00373 0.01453 0.00000; energy -208261.544593
K1 0.00026 -0.00003 0.00016
K2 -0.00029 -0.00042 0.00015
Br1 0.00332 0.00427 0.00170
Br2 -0.00060 0.00003 0.00046
Br3 0.00203 -0.00200 0.00084
Br4 0.00073 0.00026 -0.00019
Br5 0.00041 0.00094 0.00038
Br6 -0.00241 0.00497 0.00305
Br7 0.00035 0.00018 -0.00043
Br8 0.00048 -0.00035 -0.00069
Br9 0.00037 0.00044 0.00064
Br10 0.00208 0.00386 0.00429
Br11 0.00021 0.00019 -0.00003
Br12 0.00069 -0.00019 -0.00025
Br13 0.00388 0.00062 -0.00211
Br14 0.00446 0.00630 -0.00316
Br15 -0.00003 0.00028 0.00001
Br16 0.00026 -0.00034 -0.00023
Br17 0.00011 0.00014 -0.00039
Br18 -0.00007 -0.00031 0.00010
Br19 -0.00376 -0.00138 -0.00581
Br20 0.00065 0.00065 0.00444
Br21 0.00042 0.00016 0.00005
Br22 0.00024 -0.00024 -0.00042
Br23 -0.02430 -0.06480 0.00721
Br24 -0.00103 0.00116 0.00380
Br25 0.00024 0.00032 -0.00019
Br26 0.00010 -0.00042 -0.00041
Br27 -0.00041 0.00031 0.00025
Br28 -0.00045 0.00010 0.00025
Br29 -0.00038 0.00015 0.00077
Br30 0.00101 -0.00033 -0.00111
Br31 -0.00076 0.00032 0.00080
Br32 0.00019 -0.00050 -0.00043
Br33 0.00004 0.00032 0.00007
Br34 -0.00027 0.00005 -0.00051
Br35 0.00093 0.00064 0.00021
Br36 -0.00170 0.00262 0.00020
Br37 0.00001 0.00074 -0.00001
Br38 -0.00007 0.00021 -0.00037
Br39 0.00032 -0.00018 0.00064
Br40 -0.00023 0.00017 0.00015
Br41 0.00016 0.00024 -0.00017
Br42 0.00005 0.00093 -0.00060
Y1 -0.00106 0.00086 0.00073
Y2 0.00113 -0.00160 -0.00419
Y3 -0.00430 -0.00039 0.00153
Y4 0.01046 0.03697 -0.01404
Y5 -0.00110 0.00113 0.00112
Y6 0.00822 0.00654 0.00457
Y7 0.00006 -0.00058 0.00048
Y8 0.00098 -0.00182 -0.00181
Y9 0.00042 -0.00144 -0.00125
Y10 0.00025 -0.00036 0.00085
Y11 0.00037 -0.00027 0.00049
Y12 0.00000 -0.00097 0.00010
Ag1 -0.00085 0.00057 -0.00088
Ag2 -0.00011 0.00039 -0.00016
Au1 0.00033 0.00047 0.00135
Au2 -0.00202 0.00043 -0.00197

Br23 moved by -0.00373 -0.01453 0.00000; energy -208261.544577
K1 0.00039 0.00041 -0.00003
K2 -0.00034 -0.00047 0.00029
Br1 -0.00243 -0.00171 -0.00157
Br2 -0.00076 -0.00146 0.00058
Br3 -0.00168 0.00129 0.00002
Br4 0.00007 -0.00044 0.00002
Br5 -0.00025 -0.00057 -0.00045
Br6 0.00221 -0.00478 -0.00301
Br7 0.00039 0.00051 -0.00034
Br8 0.00006 0.00004 0.00079
Br9 -0.00015 -0.00043 -0.00043
Br10 -0.00265 -0.00393 -0.00402
Br11 0.00041 0.00066 0.00010
Br12 -0.00033 0.00021 0.00073
Br13 -0.00399 -0.00087 0.00228
Br14 -0.00432 -0.00698 0.00346
Br15 -0.00022 -0.00055 0.00042
Br16 -0.00013 0.00016 -0.00040
Br17 0.00011 -0.00046 -0.00057
Br18 -0.00014 -0.00037 0.00023
Br19 0.00372 0.00092 0.00567
Br20 -0.00121 -0.00080 -0.00405
Br21 -0.00037 0.00002 0.00013
Br22 -0.00013 0.00001 -0.00042
Br23 0.02497 0.06785 -0.00890
Br24 0.00034 -0.00061 -0.00380
Br25 0.00007 0.00014 -0.00002
Br26 0.00009 -0.00014 -0.00025
Br27 0.00028 0.00026 -0.00048
Br28 -0.00014 0.00079 -0.00032
Br29 0.00031 0.00081 -0.00080
Br30 -0.00020 -0.00001 0.00030
Br31 0.00036 0.00019 -0.00036
Br32 -0.00002 0.00066 0.00009
Br33 -0.00035 -0.00039 -0.00075
Br34 -0.00021 -0.00035 -0.00057
Br35 -0.00047 -0.00104 0.00051
Br36 0.00202 -0.00285 0.00035
Br37 -0.00014 -0.00021 -0.00033
Br38 -0.00007 -0.00014 -0.00050
Br39 -0.00085 -0.00145 0.00017
Br40 0.00043 -0.00036 -0.00001
Br41 -0.00006 -0.00040 0.00008
Br42 0.00002 -0.00078 0.00062
Y1 -0.00024 -0.00050 -0.00063
Y2 -0.00058 0.00081 0.00351
Y3 0.00308 0.00155 -0.00238
Y4 -0.01095 -0.03932 0.01531
Y5 0.00121 -0.00053 -0.00121
Y6 -0.00652 -0.00900 -0.00497
Y7 -0.00026 -0.00143 0.00085
Y8 0.00022 -0.00004 0.00264
Y9 -0.00045 0.00190 -0.00016
Y10 0.00041 0.00141 0.00095
Y11 -0.00096 0.00065 -0.00082
Y12 0.00097 0.00133 0.00059
Ag1 0.00089 0.00187 0.00021
Ag2 -0.00021 -0.00004 0.00009
Au1 0.00021 -0.00062 0.00124
Au2 -0.00145 -0.00041 0.00033

Br23 moved by 0.00168 0.00173 0.01480; energy -208261.544562
K1 0.00025 0.00017 0.00000
K2 -0.00033 -0.00045 -0.00024
Br1 0.00179 0.00403 -0.00105
Br2 -0.00032 -0.00071 0.00017
Br3 0.00210 -0.00120 -0.00152
Br4 0.00075 0.00013 -0.00048
Br5 0.00018 0.00059 0.00016
Br6 -0.00059 0.00220 -0.00020
Br7 0.00039 0.00026 -0.00006
Br8 0.00021 -0.00014 -0.00001
Br9 0.00024 0.00015 0.00050
Br10 0.00112 0.00341 0.00108
Br11 0.00033 0.00034 0.00036
Br12 0.00038 -0.00004 0.00020
Br13 -0.00024 -0.00038 -0.00027
Br14 0.00019 -0.00009 0.00025
Br15 -0.00013 -0.00029 0.00054
Br16 0.00017 -0.00017 0.00023
Br17 0.00015 0.00008 -0.00021
Br18 -0.00013 -0.00043 0.00039
Br19 0.00033 -0.00618 0.00437
Br20 0.00088 0.00081 0.00583
Br21 0.00151 -0.00039 0.00130
Br22 0.00004 0.00003 0.00024
Br23 -0.03410 0.00565 -0.07146
Br24 -0.00114 0.00278 0.00579
Br25 0.00020 0.00011 0.00018
Br26 0.00002 -0.00016 0.00034
Br27 -0.00064 0.00030 0.00054
Br28 -0.00078 0.00023 0.00054
Br29 -0.00056 0.00181 0.00211
Br30 0.00017 -0.00021 -0.00020
Br31 -0.00052 0.00050 0.00060
Br32 0.00013 0.00000 -0.00023
Br33 0.00015 0.00033 0.00054
Br34 -0.00028 0.00003 0.00004
Br35 0.00018 -0.00013 0.00005
Br36 0.00057 -0.00043 -0.00033
Br37 0.00016 0.00075 0.00020
Br38 -0.00012 0.00023 0.00023
Br39 -0.00031 -0.00090 0.00001
Br40 0.00018 -0.00026 -0.00038
Br41 0.00001 -0.00019 0.00007
Br42 0.00003 -0.00088 0.00088
Y1 -0.00073 0.00040 -0.00067
Y2 0.00094 -0.00219 -0.00165
Y3 -0.00075 0.00051 0.00040
Y4 -0.00193 -0.01489 0.01410
Y5 -0.00023 0.00002 -0.00156
Y6 0.02924 0.00525 0.04257
Y7 0.00043 -0.00094 -0.00094
Y8 0.00119 -0.00232 -0.00305
Y9 -0.00070 0.00020 0.00089
Y10 0.00036 0.00005 -0.00037
Y11 -0.00074 0.00138 -0.00036
Y12 0.00071 0.00042 -0.00075
Ag1 -0.00057 0.00079 -0.00035
Ag2 -0.00009 0.00014 -0.00062
Au1 0.00074 -0.00004 0.00140
Au2 -0.00043 -0.00008 -0.00013

Br23 moved by -0.00168 -0.00173 -0.01480; energy -208261.544577
K1 0.00041 0.00021 0.00013
K2 -0.00030 -0.00044 0.00068
Br1 -0.00096 -0.00147 0.00110
Br2 -0.00104 -0.00072 0.00087
Br3 -0.00172 0.00049 0.00236
Br4 0.00005 -0.00030 0.00032
Br5 -0.00002 -0.00022 -0.00022
Br6 0.00033 -0.00189 0.00032
Br7 0.00035 0.00042 -0.00072
Br8 0.00033 -0.00019 0.00010
Br9 -0.00001 -0.00014 -0.00027
Br10 -0.00166 -0.00345 -0.00073
Br11 0.00028 0.00051 -0.00029
Br12 -0.00001 0.00006 0.00027
Br13 0.00021 0.00014 0.00039
Br14 0.00005 -0.00041 -0.00003
Br15 -0.00012 0.00002 -0.00011
Br16 -0.00003 -0.00001 -0.00087
Br17 0.00007 -0.00040 -0.00076
Br18 -0.00007 -0.00025 -0.00006
Br19 -0.00039 0.00555 -0.00445
Br20 -0.00143 -0.00096 -0.00533
Br21 -0.00150 0.00059 -0.00114
Br22 0.00006 -0.00027 -0.00108
Br23 0.03189 -0.00612 0.06919
Br24 0.00044 -0.00216 -0.00565
Br25 0.00012 0.00035 -0.00039
Br26 0.00017 -0.00040 -0.00101
Br27 0.00051 0.00027 -0.00077
Br28 0.00018 0.00066 -0.00061
Br29 0.00051 -0.00093 -0.00224
Br30 0.00064 -0.00013 -0.00061
Br31 0.00012 0.00000 -0.00015
Br32 0.00003 0.00016 -0.00011
Br33 -0.00045 -0.00040 -0.00122
Br34 -0.00019 -0.00033 -0.00112
Br35 0.00030 -0.00025 0.00067
Br36 -0.00019 0.00010 0.00088
Br37 -0.00028 -0.00021 -0.00055
Br38 -0.00002 -0.00016 -0.00109
Br39 -0.00021 -0.00072 0.00081
Br40 0.00001 0.00008 0.00053
Br41 0.00010 0.00003 -0.00016
Br42 0.00004 0.00105 -0.00087
Y1 -0.00058 -0.00003 0.00079
Y2 -0.00038 0.00143 0.00090
Y3 -0.00054 0.00065 -0.00120
Y4 0.00238 0.01530 -0.01428
Y5 0.00034 0.00059 0.00149
Y6 -0.02568 -0.00706 -0.04104
Y7 -0.00063 -0.00106 0.00227
Y8 0.00003 0.00043 0.00386
Y9 0.00067 0.00024 -0.00231
Y10 0.00030 0.00099 0.00218
Y11 0.00016 -0.00103 0.00002
Y12 0.00025 -0.00007 0.00143
Ag1 0.00061 0.00163 -0.00031
Ag2 -0.00024 0.00022 0.00054
Au1 -0.00021 -0.00010 0.00118
Au2 -0.00304 0.00010 -0.00151

Br24 moved by 0.01500 0.00003 0.00001; energy -208261.544485
K1 -0.00007 0.00036 0.00020
K2 -0.00029 -0.00048 0.00023
Br1 0.00301 0.00357 -0.00200
Br2 -0.00021 -0.00090 0.00040
Br3 0.00388 -0.00270 -0.00133
Br4 0.00424 -0.00122 0.00080
Br5 0.00003 0.00020 -0.00007
Br6 -0.00024 0.00015 0.00002
Br7 0.00051 0.00055 -0.00059
Br8 0.00028 -0.00018 -0.00006
Br9 0.00006 0.00004 0.00005
Br10 -0.00037 0.00000 0.00018
Br11 0.00124 0.00130 -0.00090
Br12 0.00050 -0.00024 0.00019
Br13 0.00006 0.00041 0.00029
Br14 -0.00024 -0.00031 0.00025
Br15 0.00002 0.00008 0.00017
Br16 0.00050 -0.00024 -0.00028
Br17 0.00038 0.00001 -0.00046
Br18 0.00002 -0.00034 0.00006
Br19 -0.00103 -0.00282 -0.00057
Br20 0.00826 -0.00195 0.00396
Br21 0.00017 0.00024 0.00006
Br22 0.00008 -0.00012 -0.00082
Br23 -0.00178 -0.00027 -0.00068
Br24 -0.08369 0.01633 -0.01295
Br25 0.00028 0.00033 -0.00009
Br26 0.00034 -0.00033 -0.00062
Br27 -0.00029 0.00005 -0.00290
Br28 -0.00121 0.00033 -0.00044
Br29 -0.00009 0.00040 -0.00003
Br30 0.00056 -0.00018 -0.00066
Br31 -0.00022 0.00017 0.00023
Br32 0.00023 0.00001 -0.00031
Br33 0.00148 0.00097 0.00139
Br34 -0.00023 0.00002 -0.00042
Br35 0.00067 -0.00212 0.00079
Br36 0.00068 -0.00025 0.00099
Br37 0.00091 0.00237 0.00109
Br38 -0.00019 0.00017 -0.00033
Br39 -0.00012 -0.00111 0.00070
Br40 0.00030 -0.00012 0.00031
Br41 -0.00004 -0.00012 0.00009
Br42 -0.00011 0.00012 0.00014
Y1 -0.00156 -0.00033 0.00038
Y2 0.00042 -0.00033 -0.00029
Y3 -0.00047 0.00132 -0.00064
Y4 0.00142 -0.00015 -0.00020
Y5 -0.00062 0.00026 0.00048
Y6 0.04117 -0.01500 -0.01791
Y7 -0.00045 -0.00191 0.00237
Y8 0.02576 0.00246 0.03044
Y9 -0.00121 0.00105 -0.00153
Y10 -0.00015 -0.00040 0.00075
Y11 -0.00054 -0.00006 -0.00086
Y12 0.00075 0.00005 0.00025
Ag1 -0.00122 0.00082 -0.00017
Ag2 -0.00033 0.00026 -0.00003
Au1 0.00028 0.00004 0.00138
Au2 -0.00152 -0.00026 -0.00048

Br24 moved by -0.01500 -0.00003 -0.00001; energy -208261.544504
K1 0.00073 0.00003 -0.00008
K2 -0.00033 -0.00042 0.00022
Br1 -0.00217 -0.00101 0.00204
Br2 -0.00116 -0.00052 0.00065
Br3 -0.00346 0.00198 0.00218
Br4 -0.00360 0.00110 -0.00101
Br5 0.00012 0.00017 -0.00001
Br6 -0.00001 0.00013 0.00006
Br7 0.00023 0.00014 -0.00018
Br8 0.00027 -0.00014 0.00015
Br9 0.00016 -0.00004 0.00017
Br10 -0.00014 0.00002 0.00015
Br11 -0.00065 -0.00047 0.00101
Br12 -0.00014 0.00026 0.00029
Br13 -0.00013 -0.00070 -0.00015
Br14 0.00045 -0.00026 0.00000
Br15 -0.00027 -0.00036 0.00025
Br16 -0.00037 0.00006 -0.00035
Br17 -0.00017 -0.00033 -0.00050
Br18 -0.00023 -0.00035 0.00027
Br19 0.00094 0.00233 0.00042
Br20 -0.00859 0.00172 -0.00343
Br21 -0.00013 -0.00005 0.00011
Br22 0.00003 -0.00011 -0.00001
Br23 0.00151 0.00029 0.00046
Br24 0.08114 -0.01494 0.01335
Br25 0.00004 0.00013 -0.00012
Br26 -0.00015 -0.00023 -0.00004
Br27 0.00018 0.00053 0.00269
Br28 0.00064 0.00058 0.00032
Br29 0.00002 0.00055 0.00000
Br30 0.00025 -0.00016 -0.00015
Br31 -0.00019 0.00034 0.00021
Br32 -0.00007 0.00014 -0.00003
Br33 -0.00180 -0.00105 -0.00212
Br34 -0.00025 -0.00032 -0.00067
Br35 -0.00019 0.00174 -0.00006
Br36 -0.00031 -0.00007 -0.00045
Br37 -0.00105 -0.00183 -0.00144
Br38 0.00004 -0.00011 -0.00054
Br39 -0.00041 -0.00051 0.00011
Br40 -0.00011 -0.00007 -0.00017
Br41 0.00015 -0.00004 -0.00018
Br42 0.00019 0.00002 -0.00010
Y1 0.00025 0.00071 -0.00029
Y2 0.00015 -0.00044 -0.00042
Y3 -0.00080 -0.00014 -0.00019
Y4 -0.00097 0.00064 0.00021
Y5 0.00072 0.00035 -0.00055
Y6 -0.03790 0.01163 0.01597
Y7 0.00022 -0.00009 -0.00105
Y8 -0.02447 -0.00419 -0.02869
Y9 0.00119 -0.00063 0.00012
Y10 0.00082 0.00146 0.00107
Y11 -0.00005 0.00042 0.00054
Y12 0.00021 0.00031 0.00045
Ag1 0.00127 0.00161 -0.00050
Ag2 0.00001 0.00010 -0.00005
Au1 0.00026 -0.00019 0.00121
Au2 -0.00193 0.00027 -0.00117

Br24 moved by 0.00373 0.01453 0.00000; energy -208261.544944
K1 0.00037 0.00005 0.00018
K2 -0.00032 -0.00056 0.00017
Br1 0.00217 0.00042 -0.00143
Br2 -0.00072 -0.00054 0.00041
Br3 -0.00036 0.00038 0.00088
Br4 0.00069 -0.00022 -0.00012
Br5 0.00017 0.00032 0.00011
Br6 -0.00016 0.00038 0.00052
Br7 0.00032 0.00025 -0.00036
Br8 0.00021 -0.00015 -0.00009
Br9 0.00019 0.00015 0.00024
Br10 -0.00014 0.00017 0.00057
Br11 0.00067 0.00057 -0.00042
Br12 0.00016 0.00006 0.00010
Br13 0.00056 0.00051 0.00002
Br14 0.00043 0.00008 -0.00003
Br15 0.00030 0.00051 0.00015
Br16 0.00014 -0.00010 -0.00031
Br17 0.00047 -0.00030 -0.00067
Br18 -0.00007 -0.00022 0.00012
Br19 -0.00212 0.00627 0.00214
Br20 -0.00027 -0.00219 -0.00080
Br21 0.00004 0.00003 0.00023
Br22 0.00005 -0.00016 -0.00026
Br23 -0.00050 0.00082 0.00205
Br24 -0.00551 -0.02202 -0.01948
Br25 0.00017 0.00019 0.00004
Br26 0.00006 -0.00033 -0.00014
Br27 -0.00124 0.00013 0.00178
Br28 -0.00069 -0.00007 -0.00150
Br29 -0.00004 0.00048 0.00008
Br30 0.00036 -0.00020 -0.00031
Br31 -0.00026 0.00034 0.00036
Br32 0.00006 0.00005 -0.00010
Br33 0.00114 0.00130 0.00138
Br34 -0.00008 0.00014 -0.00004
Br35 -0.00072 0.00294 0.00008
Br36 0.00020 0.00003 0.00005
Br37 0.00349 0.00400 0.00316
Br38 -0.00010 0.00027 -0.00002
Br39 -0.00024 -0.00067 0.00026
Br40 0.00010 -0.00009 0.00008
Br41 -0.00003 -0.00008 0.00005
Br42 -0.00005 0.00003 0.00015
Y1 -0.00070 0.00007 0.00033
Y2 0.00025 -0.00070 -0.00095
Y3 -0.00101 -0.00033 0.00021
Y4 -0.00146 -0.00103 -0.00164
Y5 0.00015 0.00035 -0.00058
Y6 -0.00081 0.00370 0.00249
Y7 -0.00005 0.00023 0.00049
Y8 0.00797 0.00320 0.01209
Y9 -0.00001 0.00046 -0.00045
Y10 -0.00132 -0.00076 -0.00052
Y11 -0.00031 0.00031 -0.00052
Y12 0.00050 -0.00005 -0.00029
Ag1 -0.00045 0.00125 -0.00007
Ag2 -0.00014 0.00017 -0.00015
Au1 0.00026 -0.00007 0.00125
Au2 -0.00178 0.00023 -0.00095

Br24 moved by -0.00373 -0.01453 0.00000; energy -208261.544938
K1 0.00029 0.00034 -0.00005
K2 -0.00031 -0.00033 0.00027
Br1 -0.00133 0.00211 0.00147
Br2 -0.00065 -0.00088 0.00063
Br3 0.00070 -0.00107 0.00000
Br4 0.00011 0.00005 -0.00004
Br5 -0.00002 0.00005 -0.00018
Br6 -0.00009 -0.00009 -0.00045
Br7 0.00042 0.00044 -0.00041
Br8 0.00033 -0.00017 0.00019
Br9 0.00003 -0.00014 -0.00002
Br10 -0.00037 -0.00016 -0.00023
Br11 -0.00007 0.00027 0.00050
Br12 0.00020 -0.00004 0.00038
Br13 -0.00065 -0.00080 0.00012
Br14 -0.00023 -0.00065 0.00029
Br15 -0.00054 -0.00079 0.00028
Br16 0.00000 -0.00007 -0.00032
Br17 -0.00025 -0.00002 -0.00030
Br18 -0.00013 -0.00046 0.00021
Br19 0.00213 -0.00694 -0.00235
Br20 -0.00033 0.00203 0.00121
Br21 0.00000 0.00016 -0.00006
Br22 0.00005 -0.00007 -0.00057
Br23 0.00025 -0.00080 -0.00230
Br24 0.00506 0.02258 0.01944
Br25 0.00014 0.00027 -0.00025
Br26 0.00013 -0.00023 -0.00053
Br27 0.00111 0.00044 -0.00200
Br28 0.00011 0.00096 0.00145
Br29 -0.00002 0.00046 -0.00011
Br30 0.00044 -0.00014 -0.00050
Br31 -0.00014 0.00017 0.00009
Br32 0.00011 0.00010 -0.00023
Br33 -0.00147 -0.00138 -0.00209
Br34 -0.00040 -0.00044 -0.00103
Br35 0.00114 -0.00322 0.00064
Br36 0.00017 -0.00035 0.00049
Br37 -0.00352 -0.00336 -0.00341
Br38 -0.00005 -0.00020 -0.00084
Br39 -0.00028 -0.00095 0.00055
Br40 0.00010 -0.00010 0.00006
Br41 0.00013 -0.00009 -0.00015
Br42 0.00012 0.00011 -0.00011
Y1 -0.00061 0.00030 -0.00022
Y2 0.00032 -0.00007 0.00023
Y3 -0.00025 0.00150 -0.00104
Y4 0.00194 0.00151 0.00167
Y5 -0.00004 0.00026 0.00050
Y6 0.00220 -0.00599 -0.00302
Y7 -0.00016 -0.00223 0.00083
Y8 -0.00688 -0.00523 -0.01129
Y9 -0.00002 -0.00003 -0.00096
Y10 0.00197 0.00182 0.00230
Y11 -0.00028 0.00006 0.00020
Y12 0.00047 0.00041 0.00098
Ag1 0.00049 0.00118 -0.00059
Ag2 -0.00018 0.00018 0.00008
Au1 0.00027 -0.00007 0.00133
Au2 -0.00167 -0.00021 -0.00070

Br24 moved by 0.00168 0.00173 0.01480; energy -208261.544501
K1 0.00036 -0.00012 0.00070
K2 -0.00059 -0.00021 -0.00010
Br1 -0.00334 -0.00146 0.00074
Br2 -0.00069 -0.00087 0.00013
Br3 -0.00364 0.00236 0.00274
Br4 0.00170 -0.00062 -0.00014
Br5 0.00031 0.00029 0.00052
Br6 -0.00021 0.00063 0.00086
Br7 -0.00009 -0.00015 -0.00020
Br8 0.00016 -0.00032 -0.00077
Br9 0.00032 0.00001 0.00077
Br10 -0.00011 0.00043 0.00097
Br11 -0.00053 -0.00018 -0.00013
Br12 0.00022 -0.00022 -0.00053
Br13 0.00062 0.00076 -0.00017
Br14 0.00058 0.00031 -0.00022
Br15 0.00044 0.00071 -0.00009
Br16 0.00028 -0.00026 -0.00032
Br17 0.00073 -0.00024 -0.00105
Br18 -0.00010 -0.00027 0.00005
Br19 -0.00072 0.00354 -0.00049
Br20 0.00494 -0.00257 -0.00422
Br21 0.00017 0.00008 0.00071
Br22 -0.00032 0.00013 0.00079
Br23 -0.00063 0.00399 0.00530
Br24 -0.02189 -0.01782 -0.07866
Br25 0.00034 0.00028 0.00060
Br26 -0.00036 -0.00015 0.00073
Br27 -0.00356 0.00162 0.00513
Br28 -0.00162 -0.00262 0.00401
Br29 0.00004 0.00050 0.00032
Br30 0.00007 -0.00009 0.00012
Br31 -0.00036 0.00042 0.00066
Br32 -0.00010 0.00013 0.00017
Br33 0.00467 0.00388 0.00672
Br34 -0.00002 0.00038 0.00033
Br35 0.00014 0.00001 -0.00026
Br36 0.00108 -0.00058 0.00165
Br37 0.00300 0.00482 0.00045
Br38 -0.00007 0.00057 0.00042
Br39 -0.00033 -0.00066 0.00009
Br40 0.00007 -0.00003 0.00035
Br41 -0.00027 -0.00022 0.00043
Br42 -0.00035 -0.00001 0.00052
Y1 -0.00058 0.00095 0.00110
Y2 0.00021 -0.00085 -0.00215
Y3 -0.00096 -0.00019 0.00147
Y4 -0.00138 -0.00327 -0.00079
Y5 0.00090 -0.00015 -0.00258
Y6 -0.00350 0.00182 0.01094
Y7 0.00320 0.00062 -0.00156
Y8 0.02580 0.00529 0.04692
Y9 -0.00036 0.00088 -0.00005
Y10 -0.00219 -0.00299 0.00053
Y11 -0.00052 0.00013 -0.00234
Y12 0.00063 -0.00001 -0.00166
Ag1 0.00006 0.00136 0.00146
Ag2 -0.00001 0.00018 -0.00065
Au1 0.00015 -0.00023 0.00108
Au2 -0.00178 0.00026 -0.00132

Br24 moved by -0.00168 -0.00173 -0.01480; energy -208261.544517
K1 0.00029 0.00050 -0.00056
K2 -0.00004 -0.00068 0.00054
Br1 0.00416 0.00400 -0.00065
Br2 -0.00067 -0.00056 0.00091
Br3 0.00400 -0.00305 -0.00189
Br4 -0.00091 0.00045 -0.00002
Br5 -0.00015 0.00009 -0.00059
Br6 -0.00005 -0.00035 -0.00078
Br7 0.00083 0.00083 -0.00058
Br8 0.00038 0.00000 0.00086
Br9 -0.00009 0.00000 -0.00054
Br10 -0.00040 -0.00042 -0.00062
Br11 0.00114 0.00103 0.00019
Br12 0.00014 0.00024 0.00101
Br13 -0.00069 -0.00104 0.00032
Br14 -0.00038 -0.00087 0.00047
Br15 -0.00068 -0.00098 0.00051
Br16 -0.00014 0.00008 -0.00032
Br17 -0.00050 -0.00009 0.00008
Br18 -0.00010 -0.00041 0.00027
Br19 0.00064 -0.00400 0.00037
Br20 -0.00550 0.00239 0.00459
Br21 -0.00012 0.00011 -0.00054
Br22 0.00042 -0.00036 -0.00162
Br23 0.00041 -0.00408 -0.00570
Br24 0.01877 0.01800 0.07571
Br25 -0.00003 0.00018 -0.00081
Br26 0.00055 -0.00041 -0.00139
Br27 0.00337 -0.00100 -0.00524
Br28 0.00102 0.00346 -0.00402
Br29 -0.00010 0.00043 -0.00035
Br30 0.00073 -0.00025 -0.00093
Br31 -0.00005 0.00009 -0.00021
Br32 0.00026 0.00002 -0.00051
Br33 -0.00492 -0.00388 -0.00728
Br34 -0.00045 -0.00068 -0.00140
Br35 0.00034 -0.00044 0.00099
Br36 -0.00072 0.00028 -0.00113
Br37 -0.00311 -0.00423 -0.00082
Br38 -0.00008 -0.00050 -0.00128
Br39 -0.00020 -0.00096 0.00073
Br40 0.00012 -0.00015 -0.00020
Br41 0.00037 0.00006 -0.00052
Br42 0.00042 0.00015 -0.00049
Y1 -0.00073 -0.00059 -0.00097
Y2 0.00035 0.00009 0.00142
Y3 -0.00029 0.00137 -0.00230
Y4 0.00185 0.00377 0.00076
Y5 -0.00078 0.00076 0.00249
Y6 0.00556 -0.00442 -0.01169
Y7 -0.00337 -0.00260 0.00290
Y8 -0.02266 -0.00662 -0.04306
Y9 0.00033 -0.00043 -0.00139
Y10 0.00282 0.00400 0.00130
Y11 -0.00007 0.00023 0.00200
Y12 0.00034 0.00036 0.00234
Ag1 -0.00002 0.00107 -0.00211
Ag2 -0.00031 0.00017 0.00057
Au1 0.00038 0.00009 0.00151
Au2 -0.00168 -0.00024 -0.00033

Br25 moved by 0.01500 0.00003 0.00001; energy -208261.544823
K1 0.00032 0.00021 -0.00015
K2 -0.00044 -0.00047 0.00025
Br1 0.00047 0.00097 -0.00006
Br2 -0.00098 -0.00055 0.00080
Br3 0.00018 -0.00031 -0.00001
Br4 0.00013 -0.00029 0.00022
Br5 0.00053 0.00058 0.00006
Br6 -0.00002 0.00022 -0.00004
Br7 0.00024 0.00065 -0.00029
Br8 0.00021 -0.00003 0.00025
Br9 0.00050 0.00044 0.00000
Br10 -0.00019 0.00004 0.00012
Br11 0.00034 0.00056 0.00025
Br12 0.00012 0.00014 0.00040
Br13 -0.00002 -0.00009 0.00010
Br14 0.00012 -0.00016 0.00013
Br15 -0.00007 -0.00015 0.00024
Br16 0.00012 0.00017 -0.00010
Br17 0.00022 -0.00025 -0.00033
Br18 -0.00012 -0.00040 0.00026
Br19 0.00006 -0.00022 -0.00004
Br20 -0.00026 -0.00010 0.00029
Br21 -0.00298 -0.00289 0.00090
Br22 -0.00100 -0.00211 -0.00066
Br23 0.00009 0.00004 -0.00011
Br24 -0.00022 0.00027 0.00019
Br25 -0.03874 -0.01835 -0.02272
Br26 0.00110 0.00319 0.00180
Br27 -0.00033 0.00028 0.00007
Br28 -0.00055 0.00053 0.00011
Br29 0.00037 0.00075 0.00001
Br30 0.00559 0.00284 -0.00471
Br31 0.00014 -0.00003 0.00009
Br32 0.00101 0.00356 -0.00136
Br33 -0.00023 -0.00010 -0.00033
Br34 0.00109 -0.00044 -0.00068
Br35 0.00027 0.00007 0.00069
Br36 0.00233 0.00083 0.00556
Br37 -0.00005 0.00019 -0.00012
Br38 0.00032 -0.00006 -0.00100
Br39 -0.00020 -0.00046 0.00055
Br40 -0.00162 0.00021 0.00014
Br41 0.00280 0.00291 0.00002
Br42 0.00573 0.00056 0.00039
Y1 -0.00043 -0.00017 -0.00032
Y2 -0.00035 -0.00113 -0.00013
Y3 -0.00065 0.00016 -0.00078
Y4 0.00008 0.00016 0.00002
Y5 0.00856 0.00792 -0.00108
Y6 0.00011 -0.00082 -0.00011
Y7 0.00142 -0.00208 -0.00021
Y8 0.00084 -0.00089 0.00003
Y9 0.00148 -0.00066 -0.00222
Y10 -0.00023 0.00079 0.00086
Y11 0.01586 0.00489 0.01994
Y12 -0.00235 -0.00122 0.00237
Ag1 0.00015 0.00123 -0.00053
Ag2 -0.00028 -0.00041 -0.00012
Au1 -0.00005 -0.00014 0.00125
Au2 -0.00055 -0.00042 -0.00017

Br25 moved by -0.01500 -0.00003 -0.00001; energy -208261.544820
K1 0.00033 0.00017 0.00028
K2 -0.00019 -0.00043 0.00019
Br1 0.00035 0.00156 0.00013
Br2 -0.00038 -0.00087 0.00024
Br3 0.00021 -0.00040 0.00088
Br4 0.00067 0.00012 -0.00038
Br5 -0.00037 -0.00020 -0.00013
Br6 -0.00024 0.00006 0.00012
Br7 0.00051 0.00004 -0.00048
Br8 0.00033 -0.00029 -0.00016
Br9 -0.00027 -0.00043 0.00022
Br10 -0.00032 -0.00003 0.00022
Br11 0.00028 0.00029 -0.00017
Br12 0.00025 -0.00012 0.00008
Br13 -0.00004 -0.00017 0.00005
Br14 0.00008 -0.00040 0.00012
Br15 -0.00018 -0.00012 0.00019
Br16 0.00002 -0.00035 -0.00054
Br17 0.00000 -0.00007 -0.00064
Br18 -0.00008 -0.00028 0.00007
Br19 -0.00014 -0.00029 -0.00013
Br20 -0.00030 -0.00006 0.00013
Br21 0.00300 0.00310 -0.00077
Br22 0.00110 0.00189 -0.00017
Br23 -0.00036 -0.00002 -0.00013
Br24 -0.00046 0.00030 -0.00017
Br25 0.03878 0.01880 0.02145
Br26 -0.00092 -0.00381 -0.00249
Br27 0.00020 0.00029 -0.00030
Br28 -0.00005 0.00036 -0.00018
Br29 -0.00044 0.00019 -0.00004
Br30 -0.00491 -0.00328 0.00401
Br31 -0.00055 0.00054 0.00036
Br32 -0.00085 -0.00340 0.00101
Br33 -0.00008 0.00003 -0.00035
Br34 -0.00161 0.00015 -0.00042
Br35 0.00020 -0.00047 0.00003
Br36 -0.00194 -0.00115 -0.00500
Br37 -0.00008 0.00035 -0.00023
Br38 -0.00046 0.00013 0.00013
Br39 -0.00032 -0.00117 0.00027
Br40 0.00181 -0.00041 -0.00002
Br41 -0.00266 -0.00303 -0.00010
Br42 -0.00552 -0.00043 -0.00031
Y1 -0.00088 0.00053 0.00043
Y2 0.00092 0.00036 -0.00059
Y3 -0.00061 0.00101 -0.00005
Y4 0.00040 0.00032 0.00000
Y5 -0.00841 -0.00749 0.00104
Y6 0.00147 -0.00157 -0.00050
Y7 -0.00165 0.00008 0.00152
Y8 0.00036 -0.00098 0.00078
Y9 -0.00150 0.00110 0.00080
Y10 0.00088 0.00026 0.00094
Y11 -0.01614 -0.00428 -0.01936
Y12 0.00331 0.00156 -0.00167
Ag1 -0.00011 0.00120 -0.00013
Ag2 -0.00005 0.00076 0.00004
Au1 0.00058 0.00000 0.00134
Au2 -0.00293 0.00045 -0.00149

Br25 moved by 0.00373 0.01453 0.00000; energy -208261.544583
K1 0.00038 0.00026 0.00004
K2 -0.00023 -0.00074 0.00036
Br1 0.00041 0.00083 -0.00010
Br2 -0.00102 -0.00055 0.00099
Br3 0.00034 -0.00040 0.00003
Br4 0.00016 -0.00064 0.00027
Br5 0.00058 0.00055 0.00007
Br6 -0.00008 0.00037 0.00001
Br7 0.00057 0.00102 -0.00002
Br8 0.00026 0.00002 0.00015
Br9 0.00046 0.00081 -0.00007
Br10 -0.00050 0.00025 0.00017
Br11 0.00063 0.00089 0.00055
Br12 0.00017 0.00021 0.00028
Br13 0.00001 0.00015 -0.00001
Br14 0.00017 -0.00006 0.00006
Br15 -0.00007 -0.00012 0.00015
Br16 0.00012 0.00041 -0.00008
Br17 0.00029 -0.00041 -0.00039
Br18 0.00001 0.00101 -0.00094
Br19 0.00003 -0.00019 -0.00012
Br20 -0.00028 -0.00016 0.00023
Br21 -0.00343 -0.00120 -0.00546
Br22 -0.00300 0.00706 0.00277
Br23 0.00001 0.00009 -0.00025
Br24 -0.00022 0.00021 0.00010
Br25 -0.02682 -0.06575 0.00905
Br26 0.00232 0.00356 0.00325
Br27 -0.00029 -0.00019 0.00036
Br28 -0.00077 0.00045 0.00046
Br29 0.00034 0.00102 -0.00004
Br30 0.00482 0.00022 -0.00316
Br31 -0.00078 0.00229 0.00043
Br32 0.00165 0.00656 -0.00214
Br33 -0.00024 -0.00036 -0.00029
Br34 0.00021 -0.00033 -0.00086
Br35 0.00046 0.00023 0.00082
Br36 0.00185 0.00106 0.00484
Br37 -0.00012 0.00004 -0.00020
Br38 0.00045 -0.00011 -0.00100
Br39 -0.00007 -0.00030 0.00054
Br40 -0.00061 0.00099 0.00402
Br41 0.00489 0.00360 0.00081
Br42 0.00269 -0.00058 -0.00023
Y1 -0.00094 -0.00118 -0.00020
Y2 0.00063 -0.00221 -0.00063
Y3 -0.00086 -0.00016 -0.00054
Y4 0.00034 -0.00019 0.00027
Y5 0.01396 0.03631 -0.01347
Y6 0.00018 -0.00064 0.00020
Y7 0.00035 -0.00183 -0.00312
Y8 0.00079 -0.00041 -0.00003
Y9 0.00036 -0.00045 -0.00340
Y10 -0.00023 0.00147 0.00152
Y11 0.00449 0.00703 0.00233
Y12 -0.00285 -0.00023 0.00167
Ag1 0.00016 0.00134 -0.00050
Ag2 -0.00069 -0.00103 -0.00014
Au1 -0.00028 0.00029 0.00127
Au2 -0.00111 -0.00020 -0.00066

Br25 moved by -0.00373 -0.01453 0.00000; energy -208261.544559
K1 0.00028 0.00013 0.00008
K2 -0.00040 -0.00015 0.00008
Br1 0.00041 0.00171 0.00017
Br2 -0.00034 -0.00088 0.00004
Br3 0.00004 -0.00030 0.00084
Br4 0.00064 0.00046 -0.00044
Br5 -0.00043 -0.00018 -0.00014
Br6 -0.00017 -0.00008 0.00007
Br7 0.00018 -0.00033 -0.00076
Br8 0.00028 -0.00034 -0.00006
Br9 -0.00024 -0.00081 0.00029
Br10 -0.00001 -0.00024 0.00018
Br11 -0.00001 -0.00004 -0.00049
Br12 0.00019 -0.00019 0.00020
Br13 -0.00008 -0.00042 0.00016
Br14 0.00003 -0.00051 0.00020
Br15 -0.00018 -0.00016 0.00028
Br16 0.00001 -0.00059 -0.00056
Br17 -0.00007 0.00008 -0.00057
Br18 -0.00021 -0.00168 0.00124
Br19 -0.00010 -0.00032 -0.00005
Br20 -0.00027 0.00000 0.00020
Br21 0.00351 0.00144 0.00566
Br22 0.00319 -0.00746 -0.00365
Br23 -0.00028 -0.00007 0.00001
Br24 -0.00047 0.00035 -0.00008
Br25 0.02819 0.06923 -0.01064
Br26 -0.00219 -0.00421 -0.00399
Br27 0.00016 0.00077 -0.00059
Br28 0.00018 0.00045 -0.00054
Br29 -0.00041 -0.00008 0.00001
Br30 -0.00406 -0.00054 0.00237
Br31 0.00035 -0.00174 0.00003
Br32 -0.00150 -0.00651 0.00182
Br33 -0.00007 0.00029 -0.00038
Br34 -0.00067 0.00002 -0.00022
Br35 0.00001 -0.00062 -0.00010
Br36 -0.00149 -0.00138 -0.00434
Br37 0.00000 0.00051 -0.00015
Br38 -0.00060 0.00018 0.00013
Br39 -0.00046 -0.00133 0.00027
Br40 0.00080 -0.00120 -0.00389
Br41 -0.00467 -0.00369 -0.00085
Br42 -0.00266 0.00070 0.00027
Y1 -0.00037 0.00155 0.00031
Y2 -0.00006 0.00145 -0.00010
Y3 -0.00040 0.00134 -0.00029
Y4 0.00013 0.00067 -0.00026
Y5 -0.01499 -0.03850 0.01462
Y6 0.00140 -0.00176 -0.00081
Y7 -0.00056 -0.00019 0.00446
Y8 0.00041 -0.00147 0.00085
Y9 -0.00039 0.00090 0.00200
Y10 0.00088 -0.00042 0.00027
Y11 -0.00499 -0.00673 -0.00248
Y12 0.00380 0.00064 -0.00097
Ag1 -0.00012 0.00109 -0.00016
Ag2 0.00037 0.00139 0.00007
Au1 0.00083 -0.00044 0.00132
Au2 -0.00235 0.00021 -0.00098

Br25 moved by 0.00168 0.00173 0.01480; energy -208261.544552
K1 0.00024 0.00020 -0.00063
K2 -0.00052 -0.00027 0.00021
Br1 0.00043 0.00102 0.00021
Br2 -0.00119 -0.00039 0.00128
Br3 0.00013 -0.00029 0.00035
Br4 -0.00001 -0.00045 0.00055
Br5 0.00022 0.00036 -0.00043
Br6 -0.00015 0.00014 -0.00027
Br7 0.00041 0.00076 -0.00027
Br8 0.00021 0.00008 0.00070
Br9 0.00027 0.00031 -0.00029
Br10 -0.00006 -0.00016 -0.00014
Br11 0.00045 0.00055 0.00049
Br12 0.00012 0.00021 0.00087
Br13 -0.00003 -0.00027 0.00022
Br14 0.00008 -0.00021 0.00021
Br15 -0.00017 -0.00024 0.00048
Br16 0.00019 0.00006 -0.00007
Br17 0.00007 -0.00009 0.00001
Br18 -0.00021 -0.00164 0.00147
Br19 0.00005 -0.00026 0.00012
Br20 -0.00038 0.00003 0.00073
Br21 -0.00007 -0.00639 0.00475
Br22 -0.00097 0.00309 -0.00076
Br23 0.00002 -0.00010 0.00015
Br24 -0.00030 0.00041 0.00072
Br25 -0.02909 0.00599 -0.07359
Br26 0.00178 0.00365 0.00045
Br27 -0.00080 0.00080 0.00076
Br28 -0.00068 0.00057 0.00026
Br29 0.00007 0.00050 -0.00013
Br30 -0.00117 -0.00089 -0.00078
Br31 0.00004 0.00012 -0.00015
Br32 0.00009 0.00048 -0.00008
Br33 -0.00016 -0.00008 -0.00014
Br34 0.00082 -0.00035 -0.00076
Br35 0.00051 0.00028 0.00122
Br36 0.00247 0.00119 0.00736
Br37 -0.00003 0.00020 0.00017
Br38 -0.00023 -0.00006 -0.00084
Br39 0.00003 -0.00027 0.00084
Br40 -0.00102 0.00241 0.00518
Br41 0.00220 0.00226 -0.00136
Br42 0.00288 0.00010 -0.00149
Y1 -0.00025 0.00038 -0.00110
Y2 -0.00026 -0.00052 0.00093
Y3 -0.00077 0.00008 -0.00166
Y4 0.00006 0.00050 -0.00014
Y5 -0.00277 -0.01482 0.01492
Y6 0.00056 -0.00098 -0.00118
Y7 0.00046 -0.00283 -0.00129
Y8 0.00143 -0.00124 -0.00110
Y9 0.00097 -0.00107 -0.00430
Y10 0.00023 0.00045 -0.00012
Y11 0.02607 0.00593 0.04433
Y12 -0.00132 -0.00019 0.00315
Ag1 0.00025 0.00123 -0.00094
Ag2 -0.00027 -0.00007 0.00028
Au1 0.00040 -0.00006 0.00134
Au2 -0.00135 -0.00010 -0.00068

Br25 moved by -0.00168 -0.00173 -0.01480; energy -208261.544567
K1 0.00041 0.00018 0.00076
K2 -0.00011 -0.00063 0.00023
Br1 0.00039 0.00151 -0.00015
Br2 -0.00018 -0.00103 -0.00023
Br3 0.00025 -0.00041 0.00050
Br4 0.00080 0.00027 -0.00071
Br5 -0.00006 0.00001 0.00036
Br6 -0.00010 0.00014 0.00034
Br7 0.00034 -0.00007 -0.00050
Br8 0.00033 -0.00040 -0.00061
Br9 -0.00005 -0.00030 0.00052
Br10 -0.00045 0.00018 0.00048
Br11 0.00017 0.00031 -0.00042
Br12 0.00024 -0.00018 -0.00039
Br13 -0.00003 0.00001 -0.00008
Br14 0.00012 -0.00035 0.00005
Br15 -0.00008 -0.00004 -0.00005
Br16 -0.00005 -0.00024 -0.00057
Br17 0.00015 -0.00023 -0.00097
Br18 0.00001 0.00101 -0.00117
Br19 -0.00013 -0.00024 -0.00029
Br20 -0.00017 -0.00020 -0.00031
Br21 0.00013 0.00646 -0.00449
Br22 0.00107 -0.00328 -0.00002
Br23 -0.00029 0.00012 -0.00039
Br24 -0.00038 0.00015 -0.00070
Br25 0.02742 -0.00606 0.07101
Br26 -0.00163 -0.00428 -0.00110
Br27 0.00068 -0.00026 -0.00102
Br28 0.00008 0.00033 -0.00033
Br29 -0.00014 0.00045 0.00010
Br30 0.00201 0.00057 -0.00008
Br31 -0.00045 0.00038 0.00059
Br32 0.00009 -0.00026 -0.00028
Br33 -0.00015 0.00001 -0.00054
Br34 -0.00131 0.00006 -0.00032
Br35 -0.00004 -0.00067 -0.00049
Br36 -0.00207 -0.00150 -0.00671
Br37 -0.00009 0.00035 -0.00051
Br38 0.00009 0.00013 -0.00002
Br39 -0.00055 -0.00135 -0.00003
Br40 0.00118 -0.00254 -0.00494
Br41 -0.00209 -0.00241 0.00125
Br42 -0.00280 0.00002 0.00150
Y1 -0.00107 -0.00003 0.00121
Y2 0.00082 -0.00025 -0.00165
Y3 -0.00049 0.00109 0.00084
Y4 0.00041 -0.00002 0.00017
Y5 0.00287 0.01535 -0.01519
Y6 0.00100 -0.00141 0.00059
Y7 -0.00068 0.00085 0.00258
Y8 -0.00025 -0.00063 0.00192
Y9 -0.00097 0.00150 0.00287
Y10 0.00043 0.00060 0.00193
Y11 -0.02470 -0.00499 -0.04227
Y12 0.00228 0.00055 -0.00247
Ag1 -0.00021 0.00120 0.00028
Ag2 -0.00006 0.00042 -0.00036
Au1 0.00013 -0.00008 0.00125
Au2 -0.00208 0.00011 -0.00096

Br26 moved by 0.01500 0.00003 0.00001; energy -208261.544531
K1 0.00058 0.00017 0.00003
K2 -0.00070 -0.00033 0.00009
Br1 0.00046 0.00125 -0.00019
Br2 -0.00082 -0.00073 0.00063
Br3 0.00032 -0.00030 0.00004
Br4 0.00026 0.00000 -0.00002
Br5 0.00023 0.00018 0.00003
Br6 0.00026 0.00021 -0.00029
Br7 -0.00111 -0.00192 -0.00004
Br8 0.00009 -0.00015 0.00003
Br9 0.00032 -0.00021 0.00029
Br10 -0.00006 -0.00003 0.00007
Br11 -0.00133 -0.00048 -0.00130
Br12 -0.00002 0.00003 0.00029
Br13 0.00003 -0.00019 0.00002
Br14 0.00017 -0.00027 0.00007
Br15 -0.00003 -0.00032 0.00032
Br16 0.00204 0.00394 0.00348
Br17 0.00078 -0.00094 0.00132
Br18 -0.00038 -0.00026 0.00020
Br19 -0.00003 -0.00028 -0.00023
Br20 0.00028 -0.00016 -0.00019
Br21 0.00142 0.00075 0.00125
Br22 0.00962 -0.00213 0.00431
Br23 -0.00005 -0.00001 -0.00021
Br24 -0.00009 0.00018 -0.00047
Br25 0.00116 0.00231 0.00127
Br26 -0.07804 0.01882 -0.00939
Br27 0.00216 0.00178 -0.00221
Br28 0.00490 -0.00087 -0.00204
Br29 0.00110 0.00106 -0.00017
Br30 -0.00039 -0.00065 -0.00308
Br31 -0.00033 0.00011 0.00041
Br32 -0.00150 -0.00028 -0.00065
Br33 0.00072 0.00034 0.00021
Br34 0.00071 -0.00100 -0.00064
Br35 0.00019 -0.00010 0.00027
Br36 0.00023 -0.00001 0.00047
Br37 0.00048 0.00069 -0.00019
Br38 0.00023 -0.00004 -0.00036
Br39 -0.00032 -0.00074 0.00032
Br40 -0.00006 0.00005 0.00018
Br41 0.00029 0.00002 -0.00010
Br42 0.00026 0.00023 -0.00009
Y1 0.00159 0.00008 -0.00049
Y2 -0.00070 -0.00103 -0.00043
Y3 -0.00049 0.00052 -0.00019
Y4 -0.00011 0.00044 0.00035
Y5 0.02022 0.00208 0.02275
Y6 0.00016 -0.00104 0.00032
Y7 0.04024 -0.01721 -0.01655
Y8 -0.00189 -0.00220 0.00167
Y9 0.00025 0.00001 -0.00072
Y10 -0.00095 0.00081 0.00032
Y11 -0.00087 -0.00076 -0.00061
Y12 -0.00047 0.00055 0.00055
Ag1 0.00000 0.00112 -0.00068
Ag2 -0.00021 -0.00220 -0.00011
Au1 0.00077 -0.00052 0.00039
Au2 -0.00159 -0.00036 -0.00031

Br26 moved by -0.01500 -0.00003 -0.00001; energy -208261.544538
K1 0.00007 0.00022 0.00010
K2 0.00007 -0.00056 0.00035
Br1 0.00036 0.00128 0.00025
Br2 -0.00054 -0.00069 0.00041
Br3 0.00006 -0.00041 0.00082
Br4 0.00053 -0.00018 -0.00015
Br5 -0.00008 0.00019 -0.00010
Br6 -0.00051 0.00007 0.00037
Br7 0.00184 0.00263 -0.00072
Br8 0.00045 -0.00017 0.00006
Br9 -0.00010 0.00022 -0.00007
Br10 -0.00045 0.00005 0.00027
Br11 0.00194 0.00134 0.00138
Br12 0.00038 -0.00001 0.00019
Br13 -0.00010 -0.00008 0.00013
Br14 0.00004 -0.00029 0.00018
Br15 -0.00022 0.00005 0.00011
Br16 -0.00193 -0.00421 -0.00418
Br17 -0.00056 0.00062 -0.00229
Br18 0.00018 -0.00043 0.00013
Br19 -0.00005 -0.00023 0.00006
Br20 -0.00083 0.00000 0.00061
Br21 -0.00141 -0.00058 -0.00113
Br22 -0.00927 0.00184 -0.00503
Br23 -0.00022 0.00003 -0.00003
Br24 -0.00059 0.00038 0.00048
Br25 -0.00087 -0.00185 -0.00149
Br26 0.07625 -0.01834 0.00934
Br27 -0.00228 -0.00119 0.00196
Br28 -0.00544 0.00176 0.00197
Br29 -0.00119 -0.00013 0.00015
Br30 0.00122 0.00032 0.00228
Br31 -0.00007 0.00040 0.00004
Br32 0.00169 0.00045 0.00029
Br33 -0.00106 -0.00040 -0.00091
Br34 -0.00119 0.00072 -0.00043
Br35 0.00028 -0.00029 0.00045
Br36 0.00014 -0.00031 0.00007
Br37 -0.00060 -0.00015 -0.00016
Br38 -0.00038 0.00011 -0.00050
Br39 -0.00021 -0.00088 0.00049
Br40 0.00025 -0.00024 -0.00004
Br41 -0.00019 -0.00019 0.00001
Br42 -0.00020 -0.00009 0.00012
Y1 -0.00293 0.00030 0.00060
Y2 0.00126 0.00027 -0.00029
Y3 -0.00077 0.00065 -0.00063
Y4 0.00059 0.00004 -0.00033
Y5 -0.02004 -0.00138 -0.02207
Y6 0.00141 -0.00135 -0.00092
Y7 -0.03871 0.01410 0.01653
Y8 0.00309 0.00032 -0.00084
Y9 -0.00028 0.00044 -0.00069
Y10 0.00161 0.00023 0.00148
Y11 0.00031 0.00114 0.00031
Y12 0.00145 -0.00019 0.00013
Ag1 0.00004 0.00132 0.00003
Ag2 -0.00012 0.00258 0.00003
Au1 -0.00022 0.00039 0.00218
Au2 -0.00186 0.00038 -0.00134

Br26 moved by 0.00373 0.01453 0.00000; energy -208261.544935
K1 0.00029 -0.00003 0.00009
K2 -0.00050 -0.00085 0.00039
Br1 0.00041 0.00119 0.00017
Br2 -0.00071 -0.00058 0.00058
Br3 0.00018 -0.00050 0.00048
Br4 0.00037 -0.00012 0.00003
Br5 0.00019 0.00046 -0.00009
Br6 0.00002 0.00022 -0.00014
Br7 -0.00186 0.00510 0.00188
Br8 0.00020 0.00012 0.00054
Br9 0.00015 0.00023 -0.00003
Br10 -0.00023 0.00001 0.00011
Br11 0.00014 0.00071 0.00103
Br12 0.00020 0.00023 0.00070
Br13 -0.00008 -0.00018 0.00015
Br14 0.00004 -0.00025 0.00019
Br15 -0.00007 0.00010 0.00015
Br16 0.00351 0.00395 0.00381
Br17 -0.00052 0.00032 -0.00188
Br18 0.00013 0.00025 0.00007
Br19 -0.00005 -0.00033 -0.00001
Br20 -0.00013 -0.00024 0.00030
Br21 0.00161 0.00116 0.00167
Br22 0.00072 -0.00248 -0.00107
Br23 -0.00016 -0.00012 0.00000
Br24 -0.00033 0.00022 0.00003
Br25 0.00384 0.00380 0.00343
Br26 -0.00089 -0.02388 -0.01794
Br27 0.00149 -0.00064 -0.00112
Br28 -0.00128 0.00093 0.00037
Br29 0.00067 0.00060 -0.00015
Br30 -0.00064 -0.00005 0.00228
Br31 -0.00027 0.00005 0.00020
Br32 -0.00138 -0.00047 -0.00197
Br33 -0.00015 -0.00006 -0.00041
Br34 -0.00085 0.00078 -0.00053
Br35 0.00031 -0.00002 0.00047
Br36 0.00041 0.00016 0.00091
Br37 -0.00006 0.00026 -0.00021
Br38 -0.00027 0.00021 -0.00058
Br39 -0.00016 -0.00062 0.00051
Br40 0.00000 0.00015 0.00049
Br41 0.00041 0.00045 -0.00017
Br42 0.00037 0.00024 -0.00012
Y1 -0.00102 -0.00115 -0.00163
Y2 -0.00006 -0.00092 -0.00012
Y3 -0.00062 0.00030 -0.00094
Y4 0.00020 0.00047 -0.00003
Y5 0.00362 0.00413 0.00614
Y6 0.00081 -0.00104 -0.00070
Y7 -0.00648 0.00577 0.00578
Y8 0.00010 0.00011 0.00053
Y9 0.00002 -0.00014 -0.00126
Y10 0.00052 0.00032 0.00115
Y11 -0.00188 -0.00116 -0.00187
Y12 0.00053 -0.00053 0.00066
Ag1 0.00004 0.00124 -0.00026
Ag2 -0.00012 0.00117 -0.00039
Au1 0.00124 0.00019 -0.00079
Au2 -0.00196 0.00074 -0.00089

Br26 moved by -0.00373 -0.01453 0.00000; energy -208261.544942
K1 0.00036 0.00041 0.00003
K2 -0.00012 -0.00004 0.00005
Br1 0.00041 0.00134 -0.00010
Br2 -0.00065 -0.00084 0.00046
Br3 0.00020 -0.00020 0.00039
Br4 0.00043 -0.00006 -0.00019
Br5 -0.00004 -0.00008 0.00001
Br6 -0.00028 0.00006 0.00022
Br7 0.00270 -0.00454 -0.00271
Br8 0.00034 -0.00045 -0.00045
Br9 0.00007 -0.00022 0.00025
Br10 -0.00027 0.00001 0.00022
Br11 0.00049 0.00015 -0.00096
Br12 0.00017 -0.00021 -0.00022
Br13 0.00001 -0.00009 0.00000
Br14 0.00016 -0.00032 0.00006
Br15 -0.00018 -0.00037 0.00028
Br16 -0.00349 -0.00425 -0.00459
Br17 0.00073 -0.00065 0.00090
Br18 -0.00034 -0.00094 0.00026
Br19 -0.00002 -0.00018 -0.00016
Br20 -0.00043 0.00007 0.00012
Br21 -0.00159 -0.00098 -0.00153
Br22 -0.00067 0.00225 0.00021
Br23 -0.00011 0.00014 -0.00023
Br24 -0.00036 0.00035 -0.00001
Br25 -0.00343 -0.00326 -0.00356
Br26 0.00136 0.02348 0.01726
Br27 -0.00160 0.00120 0.00088
Br28 0.00063 -0.00003 -0.00042
Br29 -0.00075 0.00034 0.00013
Br30 0.00145 -0.00030 -0.00307
Br31 -0.00012 0.00047 0.00024
Br32 0.00157 0.00062 0.00166
Br33 -0.00016 -0.00001 -0.00027
Br34 0.00035 -0.00104 -0.00055
Br35 0.00015 -0.00038 0.00025
Br36 -0.00004 -0.00048 -0.00035
Br37 -0.00006 0.00028 -0.00014
Br38 0.00013 -0.00014 -0.00028
Br39 -0.00036 -0.00100 0.00031
Br40 0.00019 -0.00034 -0.00035
Br41 -0.00031 -0.00061 0.00008
Br42 -0.00030 -0.00010 0.00016
Y1 -0.00029 0.00151 0.00175
Y2 0.00062 0.00015 -0.00060
Y3 -0.00064 0.00087 0.00012
Y4 0.00028 0.00001 0.00005
Y5 -0.00359 -0.00361 -0.00621
Y6 0.00076 -0.00136 0.00010
Y7 0.00619 -0.00762 -0.00444
Y8 0.00111 -0.00197 0.00028
Y9 -0.00004 0.00059 -0.00016
Y10 0.00014 0.00073 0.00066
Y11 0.00129 0.00153 0.00152
Y12 0.00043 0.00089 0.00002
Ag1 0.00000 0.00119 -0.00040
Ag2 -0.00025 -0.00093 0.00038
Au1 -0.00072 -0.00033 0.00342
Au2 -0.00149 -0.00072 -0.00077

Br26 moved by 0.00168 0.00173 0.01480; energy -208261.544529
K1 0.00030 0.00048 -0.00030
K2 -0.00034 -0.00082 0.00087
Br1 0.00039 0.00142 0.00071
Br2 -0.00094 -0.00072 0.00106
Br3 -0.00018 -0.00034 0.00122
Br4 0.00019 -0.00025 0.00051
Br5 -0.00001 0.00030 -0.00036
Br6 -0.00049 0.00006 0.00046
Br7 0.00045 0.00340 -0.00102
Br8 0.00021 0.00038 0.00085
Br9 -0.00003 0.00003 -0.00042
Br10 0.00000 -0.00008 0.00044
Br11 0.00059 0.00326 0.00308
Br12 0.00023 0.00036 0.00101
Br13 -0.00033 -0.00028 0.00048
Br14 -0.00018 -0.00041 0.00048
Br15 -0.00010 -0.00016 0.00010
Br16 0.00241 0.00320 0.00108
Br17 0.00198 -0.00212 0.00292
Br18 0.00017 0.00031 -0.00017
Br19 0.00009 -0.00022 0.00051
Br20 -0.00058 0.00011 0.00126
Br21 0.00537 0.00290 0.00561
Br22 0.00470 -0.00240 -0.00459
Br23 -0.00005 -0.00011 0.00057
Br24 -0.00061 0.00054 0.00103
Br25 0.00279 0.00398 0.00058
Br26 -0.01651 -0.01731 -0.07507
Br27 -0.00295 -0.00101 0.00177
Br28 -0.00492 0.00182 0.00205
Br29 -0.00067 0.00003 -0.00005
Br30 -0.00201 0.00220 0.00494
Br31 -0.00014 -0.00007 -0.00032
Br32 0.00028 -0.00288 0.00213
Br33 -0.00044 -0.00027 -0.00061
Br34 -0.00023 -0.00024 -0.00130
Br35 0.00037 -0.00020 0.00092
Br36 0.00041 0.00039 0.00119
Br37 -0.00027 -0.00011 -0.00005
Br38 -0.00013 -0.00012 -0.00125
Br39 -0.00006 -0.00080 0.00104
Br40 0.00005 0.00032 0.00081
Br41 0.00067 0.00045 -0.00044
Br42 0.00053 0.00045 -0.00035
Y1 -0.00146 -0.00299 -0.00049
Y2 0.00057 0.00049 0.00029
Y3 -0.00061 0.00050 -0.00224
Y4 0.00044 0.00045 -0.00155
Y5 0.01872 0.00599 0.04045
Y6 0.00153 -0.00183 -0.00292
Y7 -0.00656 0.00330 0.01166
Y8 0.00275 -0.00017 -0.00144
Y9 0.00026 0.00005 -0.00258
Y10 -0.00015 0.00149 0.00231
Y11 -0.00219 -0.00292 -0.00078
Y12 0.00013 -0.00032 0.00220
Ag1 -0.00002 0.00118 -0.00138
Ag2 -0.00073 -0.00045 0.00161
Au1 -0.00050 -0.00076 0.00282
Au2 -0.00216 0.00052 -0.00135

Br26 moved by -0.00168 -0.00173 -0.01480; energy -208261.544554
K1 0.00035 -0.00009 0.00042
K2 -0.00029 -0.00007 -0.00043
Br1 0.00043 0.00112 -0.00064
Br2 -0.00043 -0.00070 -0.00002
Br3 0.00056 -0.00037 -0.00036
Br4 0.00061 0.00008 -0.00067
Br5 0.00017 0.00007 0.00029
Br6 0.00024 0.00022 -0.00039
Br7 0.00027 -0.00267 0.00028
Br8 0.00033 -0.00070 -0.00075
Br9 0.00026 -0.00002 0.00063
Br10 -0.00050 0.00010 -0.00011
Br11 0.00006 -0.00248 -0.00309
Br12 0.00013 -0.00033 -0.00053
Br13 0.00026 0.00001 -0.00033
Br14 0.00038 -0.00015 -0.00023
Br15 -0.00014 -0.00011 0.00033
Br16 -0.00231 -0.00343 -0.00170
Br17 -0.00180 0.00186 -0.00398
Br18 -0.00037 -0.00099 0.00050
Br19 -0.00016 -0.00028 -0.00067
Br20 0.00003 -0.00028 -0.00083
Br21 -0.00524 -0.00266 -0.00534
Br22 -0.00459 0.00216 0.00370
Br23 -0.00022 0.00013 -0.00080
Br24 -0.00008 0.00003 -0.00101
Br25 -0.00246 -0.00348 -0.00081
Br26 0.01480 0.01647 0.07170
Br27 0.00283 0.00158 -0.00200
Br28 0.00431 -0.00093 -0.00214
Br29 0.00060 0.00091 0.00002
Br30 0.00276 -0.00246 -0.00560
Br31 -0.00027 0.00057 0.00076
Br32 -0.00010 0.00297 -0.00243
Br33 0.00013 0.00021 -0.00006
Br34 -0.00023 -0.00007 0.00021
Br35 0.00009 -0.00020 -0.00020
Br36 -0.00004 -0.00071 -0.00064
Br37 0.00014 0.00065 -0.00029
Br38 -0.00002 0.00019 0.00038
Br39 -0.00047 -0.00082 -0.00023
Br40 0.00014 -0.00050 -0.00066
Br41 -0.00056 -0.00061 0.00034
Br42 -0.00045 -0.00031 0.00038
Y1 0.00016 0.00335 0.00056
Y2 -0.00001 -0.00126 -0.00100
Y3 -0.00065 0.00068 0.00141
Y4 0.00003 0.00004 0.00157
Y5 -0.01704 -0.00494 -0.03784
Y6 0.00004 -0.00057 0.00230
Y7 0.00676 -0.00546 -0.01040
Y8 -0.00156 -0.00170 0.00224
Y9 -0.00028 0.00039 0.00115
Y10 0.00079 -0.00044 -0.00052
Y11 0.00159 0.00325 0.00047
Y12 0.00083 0.00067 -0.00149
Ag1 0.00006 0.00126 0.00072
Ag2 0.00039 0.00077 -0.00169
Au1 0.00101 0.00059 -0.00021
Au2 -0.00129 -0.00050 -0.00030

Br27 moved by 0.01500 0.00003 0.00001; energy -208261.544703
K1 -0.00022 0.00082 -0.00051
K2 -0.00072 -0.00031 0.00002
Br1 0.00047 0.00138 -0.00057
Br2 -0.00048 -0.00069 0.00048
Br3 0.00051 -0.00056 -0.00015
Br4 0.00044 -0.00005 -0.00015
Br5 0.00010 0.00023 -0.00006
Br6 -0.00007 0.00007 -0.00023
Br7 0.00229 0.00357 -0.00098
Br8 0.00000 0.00029 0.00051
Br9 0.00008 0.00007 0.00011
Br10 -0.00036 -0.00004 -0.00011
Br11 0.00313 0.00524 0.00165
Br12 0.00044 0.00020 0.00073
Br13 -0.00020 -0.00014 0.00014
Br14 -0.00005 -0.00019 0.00014
Br15 0.00032 0.00024 0.00025
Br16 0.00081 -0.00023 -0.00015
Br17 0.00243 -0.00054 -0.00026
Br18 0.00031 -0.00028 0.00023
Br19 -0.00030 -0.00067 -0.00042
Br20 0.00481 -0.00301 -0.00439
Br21 -0.00020 -0.00001 -0.00035
Br22 -0.00094 -0.00030 -0.00170
Br23 -0.00036 -0.00029 -0.00064
Br24 -0.00059 -0.00087 -0.00334
Br25 -0.00010 0.00007 -0.00081
Br26 0.00231 0.00072 -0.00361
Br27 -0.05488 0.00463 0.02143
Br28 -0.00243 -0.00403 0.00186
Br29 0.00012 0.00046 -0.00009
Br30 0.00065 -0.00028 -0.00075
Br31 -0.00001 0.00019 0.00012
Br32 0.00017 0.00016 -0.00047
Br33 0.00677 0.00092 0.00258
Br34 -0.00001 0.00014 -0.00010
Br35 0.00017 -0.00031 0.00057
Br36 0.00002 -0.00019 -0.00005
Br37 0.00465 0.00350 -0.00199
Br38 -0.00018 0.00047 -0.00002
Br39 -0.00025 -0.00079 0.00039
Br40 0.00010 -0.00018 -0.00019
Br41 -0.00010 0.00000 -0.00007
Br42 -0.00016 0.00012 0.00006
Y1 -0.00205 -0.00154 -0.00066
Y2 0.00010 -0.00040 0.00003
Y3 -0.00039 0.00039 -0.00074
Y4 0.00068 0.00058 0.00068
Y5 0.00009 0.00053 0.00247
Y6 0.00055 -0.00020 0.00264
Y7 0.00832 0.00615 -0.00508
Y8 0.02840 -0.01445 -0.00931
Y9 -0.00013 0.00016 -0.00042
Y10 -0.00224 -0.00193 0.00007
Y11 0.00039 0.00043 0.00076
Y12 0.00065 -0.00012 0.00009
Ag1 -0.00064 0.00098 -0.00035
Ag2 -0.00078 0.00000 0.00008
Au1 0.00019 -0.00002 0.00132
Au2 -0.00164 -0.00010 -0.00066

Br27 moved by -0.01500 -0.00003 -0.00001; energy -208261.544715
K1 0.00086 -0.00043 0.00063
K2 0.00009 -0.00058 0.00042
Br1 0.00035 0.00115 0.00063
Br2 -0.00088 -0.00074 0.00055
Br3 -0.00013 -0.00014 0.00100
Br4 0.00036 -0.00012 -0.00001
Br5 0.00006 0.00015 -0.00001
Br6 -0.00019 0.00022 0.00030
Br7 -0.00154 -0.00283 0.00019
Br8 0.00054 -0.00061 -0.00041
Br9 0.00014 -0.00006 0.00011
Br10 -0.00015 0.00006 0.00045
Br11 -0.00251 -0.00444 -0.00158
Br12 -0.00007 -0.00018 -0.00025
Br13 0.00014 -0.00013 0.00001
Br14 0.00025 -0.00037 0.00012
Br15 -0.00057 -0.00051 0.00018
Br16 -0.00066 0.00005 -0.00048
Br17 -0.00225 0.00022 -0.00071
Br18 -0.00051 -0.00040 0.00010
Br19 0.00022 0.00016 0.00025
Br20 -0.00528 0.00281 0.00476
Br21 0.00025 0.00020 0.00052
Br22 0.00105 0.00008 0.00083
Br23 0.00009 0.00031 0.00040
Br24 -0.00013 0.00143 0.00335
Br25 0.00042 0.00039 0.00059
Br26 -0.00214 -0.00132 0.00300
Br27 0.05276 -0.00284 -0.02075
Br28 0.00179 0.00491 -0.00192
Br29 -0.00019 0.00048 0.00006
Br30 0.00016 -0.00006 -0.00006
Br31 -0.00040 0.00031 0.00032
Br32 0.00000 -0.00001 0.00013
Br33 -0.00690 -0.00100 -0.00318
Br34 -0.00047 -0.00043 -0.00098
Br35 0.00030 -0.00009 0.00016
Br36 0.00035 -0.00013 0.00060
Br37 -0.00469 -0.00290 0.00159
Br38 0.00002 -0.00040 -0.00084
Br39 -0.00028 -0.00083 0.00042
Br40 0.00009 -0.00001 0.00033
Br41 0.00021 -0.00016 -0.00003
Br42 0.00023 0.00002 -0.00003
Y1 0.00073 0.00190 0.00076
Y2 0.00047 -0.00037 -0.00074
Y3 -0.00087 0.00078 -0.00008
Y4 -0.00020 -0.00010 -0.00066
Y5 -0.00002 0.00008 -0.00254
Y6 0.00104 -0.00219 -0.00322
Y7 -0.00844 -0.00832 0.00648
Y8 -0.02548 0.01155 0.00918
Y9 0.00010 0.00028 -0.00099
Y10 0.00291 0.00294 0.00172
Y11 -0.00098 -0.00007 -0.00107
Y12 0.00032 0.00047 0.00060
Ag1 0.00067 0.00145 -0.00030
Ag2 0.00045 0.00035 -0.00015
Au1 0.00035 -0.00012 0.00126
Au2 -0.00181 0.00011 -0.00099

Br27 moved by 0.00373 0.01453 0.00000; energy -208261.544522
K1 0.00153 -0.00128 0.00058
K2 -0.00007 -0.00106 0.00025
Br1 0.00030 0.00094 -0.00018
Br2 -0.00072 -0.00063 0.00032
Br3 0.00026 -0.00044 0.00031
Br4 0.00029 -0.00032 -0.00023
Br5 0.00019 0.00040 -0.00003
Br6 -0.00012 0.00015 -0.00018
Br7 0.00329 0.00663 -0.00134
Br8 0.00012 0.00042 0.00069
Br9 0.00012 0.00039 -0.00007
Br10 -0.00032 0.00001 -0.00006
Br11 0.00451 0.00563 0.00255
Br12 0.00035 0.00061 0.00080
Br13 0.00003 0.00015 0.00000
Br14 0.00022 0.00001 0.00003
Br15 0.00004 0.00062 0.00025
Br16 0.00047 0.00013 -0.00026
Br17 -0.00004 -0.00018 -0.00033
Br18 0.00056 0.00176 0.00012
Br19 -0.00002 -0.00039 -0.00006
Br20 0.00006 -0.00010 0.00009
Br21 -0.00014 -0.00027 -0.00019
Br22 -0.00039 -0.00066 -0.00379
Br23 -0.00015 -0.00005 -0.00023
Br24 -0.00064 -0.00009 0.00052
Br25 0.00009 -0.00029 0.00030
Br26 0.00209 -0.00131 -0.00243
Br27 -0.00916 -0.07873 0.01983
Br28 -0.00524 0.00518 0.00080
Br29 0.00001 0.00050 -0.00009
Br30 0.00058 -0.00039 -0.00060
Br31 -0.00006 0.00035 0.00010
Br32 0.00022 -0.00003 -0.00036
Br33 0.00155 -0.00096 0.00040
Br34 -0.00006 0.00004 -0.00011
Br35 0.00017 0.00117 -0.00135
Br36 0.00019 -0.00027 -0.00002
Br37 0.00408 0.00090 -0.00167
Br38 0.00023 0.00054 0.00037
Br39 -0.00030 -0.00047 0.00012
Br40 0.00005 -0.00014 -0.00020
Br41 0.00000 0.00018 -0.00007
Br42 0.00004 0.00006 0.00005
Y1 -0.00280 -0.00364 -0.00091
Y2 0.00033 -0.00060 0.00022
Y3 -0.00104 -0.00130 -0.00058
Y4 0.00021 0.00004 0.00034
Y5 -0.00037 0.00200 0.00147
Y6 0.00058 -0.00063 -0.00008
Y7 0.01355 0.04982 -0.01985
Y8 -0.01134 0.01462 0.00447
Y9 0.00059 0.00053 0.00055
Y10 -0.00108 -0.00084 -0.00060
Y11 -0.00040 0.00032 -0.00009
Y12 0.00024 -0.00064 -0.00049
Ag1 -0.00016 0.00147 0.00002
Ag2 -0.00104 0.00013 0.00036
Au1 0.00026 -0.00001 0.00133
Au2 -0.00171 0.00005 -0.00078

Br27 moved by -0.00373 -0.01453 0.00000; energy -208261.544498
K1 -0.00086 0.00166 -0.00044
K2 -0.00056 0.00016 0.00019
Br1 0.00052 0.00159 0.00025
Br2 -0.00065 -0.00079 0.00072
Br3 0.00011 -0.00026 0.00055
Br4 0.00051 0.00014 0.00007
Br5 -0.00003 -0.00002 -0.00004
Br6 -0.00013 0.00014 0.00026
Br7 -0.00259 -0.00604 0.00057
Br8 0.00042 -0.00074 -0.00060
Br9 0.00010 -0.00038 0.00029
Br10 -0.00019 0.00001 0.00040
Br11 -0.00398 -0.00487 -0.00253
Br12 0.00001 -0.00058 -0.00033
Br13 -0.00010 -0.00042 0.00015
Br14 -0.00002 -0.00057 0.00023
Br15 -0.00029 -0.00090 0.00018
Br16 -0.00034 -0.00031 -0.00038
Br17 0.00027 -0.00015 -0.00063
Br18 -0.00077 -0.00241 0.00021
Br19 -0.00005 -0.00010 -0.00010
Br20 -0.00068 -0.00002 0.00038
Br21 0.00019 0.00046 0.00036
Br22 0.00051 0.00045 0.00297
Br23 -0.00011 0.00007 0.00001
Br24 -0.00007 0.00068 -0.00045
Br25 0.00023 0.00075 -0.00051
Br26 -0.00191 0.00076 0.00177
Br27 0.01010 0.08234 -0.02174
Br28 0.00474 -0.00437 -0.00089
Br29 -0.00008 0.00044 0.00006
Br30 0.00023 0.00005 -0.00021
Br31 -0.00034 0.00016 0.00035
Br32 -0.00005 0.00018 0.00002
Br33 -0.00191 0.00086 -0.00110
Br34 -0.00041 -0.00034 -0.00098
Br35 0.00029 -0.00156 0.00204
Br36 0.00018 -0.00005 0.00057
Br37 -0.00414 -0.00037 0.00128
Br38 -0.00035 -0.00047 -0.00123
Br39 -0.00023 -0.00116 0.00069
Br40 0.00014 -0.00005 0.00035
Br41 0.00010 -0.00034 -0.00002
Br42 0.00004 0.00008 -0.00001
Y1 0.00151 0.00400 0.00105
Y2 0.00024 -0.00017 -0.00094
Y3 -0.00023 0.00246 -0.00023
Y4 0.00026 0.00043 -0.00033
Y5 0.00048 -0.00139 -0.00156
Y6 0.00101 -0.00179 -0.00057
Y7 -0.01488 -0.05483 0.02290
Y8 0.01265 -0.01636 -0.00368
Y9 -0.00061 -0.00007 -0.00197
Y10 0.00173 0.00193 0.00240
Y11 -0.00019 0.00005 -0.00025
Y12 0.00072 0.00101 0.00117
Ag1 0.00020 0.00097 -0.00068
Ag2 0.00072 0.00022 -0.00044
Au1 0.00028 -0.00014 0.00126
Au2 -0.00174 -0.00003 -0.00087

Br27 moved by 0.00168 0.00173 0.01480; energy -208261.544944
K1 0.00032 0.00019 0.00041
K2 -0.00028 -0.00043 0.00039
Br1 0.00024 0.00111 0.00042
Br2 -0.00072 -0.00075 0.00057
Br3 -0.00022 -0.00008 0.00096
Br4 0.00038 -0.00022 -0.00007
Br5 0.00010 0.00015 0.00005
Br6 -0.00018 0.00023 0.00038
Br7 -0.00088 -0.00231 0.00022
Br8 0.00033 -0.00029 -0.00022
Br9 0.00017 -0.00009 0.00018
Br10 -0.00012 0.00006 0.00057
Br11 0.00142 0.00270 -0.00118
Br12 0.00013 -0.00002 0.00001
Br13 -0.00007 -0.00014 0.00015
Br14 0.00006 -0.00034 0.00022
Br15 -0.00021 -0.00022 0.00002
Br16 -0.00003 -0.00018 -0.00075
Br17 0.00009 -0.00018 -0.00094
Br18 -0.00012 -0.00028 -0.00005
Br19 0.00009 0.00014 0.00015
Br20 -0.00205 0.00103 0.00211
Br21 0.00020 0.00029 0.00052
Br22 -0.00036 -0.00178 0.00344
Br23 -0.00001 0.00031 0.00042
Br24 -0.00312 0.00274 0.00491
Br25 0.00031 0.00060 0.00071
Br26 -0.00155 -0.00082 0.00133
Br27 0.01510 0.00684 -0.02521
Br28 0.00080 0.00102 -0.00231
Br29 -0.00010 0.00043 0.00006
Br30 0.00010 -0.00004 -0.00011
Br31 -0.00028 0.00024 0.00026
Br32 -0.00018 -0.00001 0.00009
Br33 0.00192 -0.00033 -0.00138
Br34 -0.00031 -0.00021 -0.00080
Br35 0.00025 -0.00116 0.00167
Br36 0.00030 -0.00006 0.00073
Br37 -0.00241 -0.00110 0.00000
Br38 0.00005 -0.00008 -0.00066
Br39 -0.00020 -0.00091 0.00063
Br40 0.00009 0.00003 0.00048
Br41 0.00009 -0.00013 0.00002
Br42 0.00005 0.00013 0.00003
Y1 -0.00043 0.00010 0.00169
Y2 0.00025 -0.00023 -0.00090
Y3 -0.00053 0.00102 -0.00046
Y4 0.00006 -0.00014 -0.00083
Y5 0.00135 -0.00052 -0.00230
Y6 0.00235 -0.00232 -0.00236
Y7 -0.00387 -0.00975 0.00893
Y8 -0.00769 0.00330 0.00769
Y9 -0.00025 0.00032 -0.00156
Y10 0.00084 0.00047 0.00263
Y11 -0.00066 -0.00022 -0.00124
Y12 0.00041 0.00029 0.00039
Ag1 0.00022 0.00135 -0.00028
Ag2 0.00027 0.00033 -0.00004
Au1 0.00027 -0.00016 0.00124
Au2 -0.00180 0.00011 -0.00101

Br27 moved by -0.00168 -0.00173 -0.01480; energy -208261.544946
K1 0.00033 0.00019 -0.00028
K2 -0.00035 -0.00047 0.00005
Br1 0.00058 0.00143 -0.00035
Br2 -0.00065 -0.00067 0.00047
Br3 0.00060 -0.00062 -0.00010
Br4 0.00042 0.00004 -0.00009
Br5 0.00006 0.00022 -0.00013
Br6 -0.00008 0.00006 -0.00031
Br7 0.00164 0.00302 -0.00099
Br8 0.00021 -0.00003 0.00032
Br9 0.00006 0.00010 0.00003
Br10 -0.00038 -0.00005 -0.00023
Br11 -0.00082 -0.00187 0.00125
Br12 0.00023 0.00004 0.00047
Br13 0.00000 -0.00012 0.00000
Br14 0.00014 -0.00022 0.00004
Br15 -0.00004 -0.00005 0.00041
Br16 0.00017 0.00000 0.00011
Br17 0.00012 -0.00015 -0.00003
Br18 -0.00008 -0.00038 0.00038
Br19 -0.00016 -0.00065 -0.00031
Br20 0.00147 -0.00118 -0.00167
Br21 -0.00016 -0.00010 -0.00035
Br22 0.00046 0.00148 -0.00419
Br23 -0.00026 -0.00030 -0.00066
Br24 0.00252 -0.00225 -0.00502
Br25 0.00000 -0.00013 -0.00090
Br26 0.00173 0.00024 -0.00199
Br27 -0.01537 -0.00624 0.02511
Br28 -0.00140 -0.00009 0.00224
Br29 0.00003 0.00052 -0.00009
Br30 0.00071 -0.00030 -0.00070
Br31 -0.00012 0.00026 0.00018
Br32 0.00034 0.00016 -0.00042
Br33 -0.00222 0.00025 0.00070
Br34 -0.00016 -0.00009 -0.00028
Br35 0.00022 0.00080 -0.00099
Br36 0.00007 -0.00026 -0.00018
Br37 0.00230 0.00164 -0.00035
Br38 -0.00020 0.00015 -0.00020
Br39 -0.00033 -0.00071 0.00019
Br40 0.00010 -0.00021 -0.00033
Br41 0.00001 -0.00003 -0.00012
Br42 0.00002 0.00001 0.00000
Y1 -0.00089 0.00025 -0.00159
Y2 0.00031 -0.00054 0.00019
Y3 -0.00074 0.00015 -0.00037
Y4 0.00042 0.00063 0.00085
Y5 -0.00124 0.00112 0.00222
Y6 -0.00080 -0.00007 0.00175
Y7 0.00363 0.00778 -0.00776
Y8 0.00903 -0.00518 -0.00681
Y9 0.00022 0.00013 0.00014
Y10 -0.00018 0.00058 -0.00083
Y11 0.00007 0.00058 0.00092
Y12 0.00056 0.00007 0.00030
Ag1 -0.00018 0.00109 -0.00037
Ag2 -0.00060 0.00002 -0.00004
Au1 0.00026 0.00002 0.00134
Au2 -0.00165 -0.00009 -0.00065

Br28 moved by 0.01500 0.00003 0.00001; energy -208261.544679
K1 -0.00010 0.00034 -0.00011
K2 -0.00087 0.00025 -0.00037
Br1 0.00038 0.00142 -0.00057
Br2 -0.00049 -0.00075 0.00040
Br3 0.00044 -0.00047 -0.00001
Br4 0.00051 -0.00014 -0.00016
Br5 0.00012 0.00020 -0.00001
Br6 -0.00006 0.00008 -0.00025
Br7 0.00528 0.00315 -0.00249
Br8 0.00015 0.00024 0.00041
Br9 0.00006 -0.00013 0.00036
Br10 -0.00040 -0.00001 -0.00013
Br11 0.00705 0.00163 0.00294
Br12 0.00043 0.00027 0.00064
Br13 -0.00023 -0.00007 0.00011
Br14 -0.00004 -0.00021 0.00010
Br15 0.00027 -0.00020 0.00032
Br16 0.00282 -0.00058 -0.00001
Br17 0.00085 -0.00032 -0.00033
Br18 0.00039 0.00000 0.00020
Br19 -0.00034 -0.00043 -0.00080
Br20 0.00230 0.00088 -0.00328
Br21 -0.00024 -0.00020 -0.00043
Br22 -0.00027 -0.00123 -0.00379
Br23 -0.00033 -0.00010 -0.00057
Br24 -0.00127 0.00010 -0.00119
Br25 -0.00009 -0.00020 -0.00041
Br26 0.00523 -0.00258 -0.00529
Br27 -0.00215 -0.00431 0.00177
Br28 -0.05718 0.00912 0.02115
Br29 0.00014 0.00049 -0.00012
Br30 0.00074 -0.00039 -0.00093
Br31 0.00010 0.00025 0.00020
Br32 0.00026 0.00012 -0.00048
Br33 0.00260 0.00477 0.00121
Br34 -0.00002 0.00007 -0.00002
Br35 0.00020 -0.00015 0.00035
Br36 0.00008 -0.00021 -0.00001
Br37 0.00175 0.00373 -0.00060
Br38 -0.00036 0.00047 0.00003
Br39 -0.00026 -0.00078 0.00035
Br40 0.00011 -0.00019 -0.00016
Br41 -0.00014 0.00001 -0.00002
Br42 -0.00014 0.00003 0.00011
Y1 -0.00316 -0.00230 -0.00051
Y2 0.00005 -0.00050 -0.00018
Y3 -0.00047 0.00032 -0.00057
Y4 0.00092 0.00048 0.00097
Y5 -0.00017 0.00132 0.00283
Y6 0.00094 -0.00091 0.00221
Y7 0.03014 -0.01663 -0.00925
Y8 0.00817 0.00344 -0.00420
Y9 -0.00018 0.00025 -0.00028
Y10 -0.00107 -0.00108 0.00007
Y11 0.00017 0.00053 0.00047
Y12 0.00079 0.00006 -0.00012
Ag1 -0.00042 0.00096 -0.00014
Ag2 -0.00147 0.00018 -0.00009
Au1 0.00014 -0.00001 0.00134
Au2 -0.00163 -0.00010 -0.00066

Br28 moved by -0.01500 -0.00003 -0.00001; energy -208261.544677
K1 0.00075 0.00005 0.00024
K2 0.00026 -0.00116 0.00082
Br1 0.00044 0.00112 0.00064
Br2 -0.00088 -0.00068 0.00064
Br3 -0.00006 -0.00023 0.00087
Br4 0.00028 -0.00003 -0.00001
Br5 0.00003 0.00017 -0.00006
Br6 -0.00019 0.00021 0.00033
Br7 -0.00462 -0.00251 0.00177
Br8 0.00040 -0.00057 -0.00032
Br9 0.00016 0.00015 -0.00015
Br10 -0.00011 0.00003 0.00047
Br11 -0.00660 -0.00077 -0.00294
Br12 -0.00007 -0.00025 -0.00017
Br13 0.00017 -0.00020 0.00004
Br14 0.00024 -0.00036 0.00015
Br15 -0.00052 -0.00008 0.00010
Br16 -0.00263 0.00039 -0.00062
Br17 -0.00064 0.00000 -0.00063
Br18 -0.00059 -0.00069 0.00013
Br19 0.00026 -0.00008 0.00064
Br20 -0.00282 -0.00101 0.00364
Br21 0.00028 0.00039 0.00060
Br22 0.00041 0.00099 0.00296
Br23 0.00006 0.00012 0.00033
Br24 0.00058 0.00045 0.00125
Br25 0.00041 0.00066 0.00020
Br26 -0.00512 0.00204 0.00468
Br27 0.00207 0.00489 -0.00201
Br28 0.05871 -0.00958 -0.02219
Br29 -0.00021 0.00046 0.00009
Br30 0.00006 0.00005 0.00012
Br31 -0.00051 0.00025 0.00025
Br32 -0.00009 0.00003 0.00015
Br33 -0.00290 -0.00479 -0.00188
Br34 -0.00046 -0.00037 -0.00106
Br35 0.00027 -0.00024 0.00037
Br36 0.00029 -0.00011 0.00056
Br37 -0.00188 -0.00324 0.00025
Br38 0.00021 -0.00040 -0.00090
Br39 -0.00026 -0.00085 0.00046
Br40 0.00008 0.00000 0.00030
Br41 0.00025 -0.00017 -0.00007
Br42 0.00021 0.00011 -0.00007
Y1 0.00184 0.00270 0.00063
Y2 0.00052 -0.00027 -0.00054
Y3 -0.00080 0.00085 -0.00027
Y4 -0.00044 0.00000 -0.00096
Y5 0.00025 -0.00072 -0.00293
Y6 0.00067 -0.00149 -0.00282
Y7 -0.03226 0.01581 0.01158
Y8 -0.00702 -0.00515 0.00495
Y9 0.00015 0.00019 -0.00114
Y10 0.00174 0.00213 0.00175
Y11 -0.00076 -0.00017 -0.00080
Y12 0.00018 0.00030 0.00081
Ag1 0.00047 0.00146 -0.00051
Ag2 0.00115 0.00018 0.00001
Au1 0.00039 -0.00013 0.00125
Au2 -0.00182 0.00012 -0.00099

Br28 moved by 0.00373 0.01453 0.00000; energy -208261.544578
K1 0.00056 -0.00037 0.00007
K2 0.00087 -0.00190 0.00064
Br1 0.00045 0.00116 -0.00036
Br2 -0.00062 -0.00056 0.00043
Br3 0.00038 -0.00056 0.00018
Br4 0.00041 -0.00001 -0.00020
Br5 0.00007 0.00055 -0.00028
Br6 -0.00017 0.00006 -0.00027
Br7 0.00458 0.00074 -0.00210
Br8 0.00047 0.00025 0.00075
Br9 0.00000 0.00130 -0.00152
Br10 -0.00024 -0.00012 -0.00015
Br11 0.00186 -0.00049 0.00067
Br12 0.00035 0.00018 0.00065
Br13 -0.00003 -0.00013 0.00009
Br14 0.00008 -0.00005 0.00010
Br15 0.00048 0.00220 0.00023
Br16 -0.00001 -0.00005 -0.00004
Br17 0.00048 0.00004 -0.00046
Br18 0.00004 0.00034 0.00026
Br19 -0.00009 -0.00068 0.00023
Br20 0.00178 -0.00115 -0.00178
Br21 0.00000 0.00005 0.00001
Br22 -0.00025 -0.00042 0.00026
Br23 -0.00028 -0.00034 -0.00040
Br24 -0.00070 -0.00026 -0.00321
Br25 0.00018 0.00010 -0.00007
Br26 0.00013 -0.00006 -0.00020
Br27 -0.00498 0.00507 0.00071
Br28 -0.00598 -0.07295 0.01771
Br29 -0.00014 0.00034 -0.00012
Br30 0.00043 -0.00028 -0.00043
Br31 -0.00013 0.00027 -0.00004
Br32 0.00006 -0.00015 -0.00026
Br33 0.00402 0.00513 0.00206
Br34 -0.00006 0.00048 0.00003
Br35 0.00024 0.00017 0.00018
Br36 0.00012 -0.00016 0.00004
Br37 0.00271 0.00698 -0.00075
Br38 -0.00019 0.00060 0.00021
Br39 -0.00018 -0.00062 0.00038
Br40 0.00006 -0.00008 -0.00012
Br41 0.00015 0.00023 -0.00015
Br42 0.00009 0.00035 -0.00005
Y1 -0.00181 -0.00101 -0.00138
Y2 0.00086 -0.00004 0.00100
Y3 -0.00084 -0.00022 -0.00106
Y4 0.00013 0.00039 0.00013
Y5 -0.00011 0.00076 0.00004
Y6 0.00029 0.00036 0.00123
Y7 -0.01294 0.01464 0.00465
Y8 0.01232 0.04326 -0.01825
Y9 0.00008 -0.00003 -0.00012
Y10 -0.00205 -0.00337 -0.00031
Y11 -0.00029 -0.00004 0.00016
Y12 0.00008 -0.00166 0.00006
Ag1 -0.00034 0.00114 -0.00003
Ag2 -0.00095 0.00061 0.00040
Au1 0.00030 -0.00001 0.00133
Au2 -0.00172 0.00006 -0.00078

Br28 moved by -0.00373 -0.01453 0.00000; energy -208261.544580
K1 0.00009 0.00076 0.00005
K2 -0.00151 0.00100 -0.00021
Br1 0.00038 0.00137 0.00042
Br2 -0.00074 -0.00087 0.00061
Br3 0.00000 -0.00015 0.00067
Br4 0.00039 -0.00017 0.00004
Br5 0.00009 -0.00017 0.00022
Br6 -0.00008 0.00022 0.00035
Br7 -0.00390 -0.00005 0.00136
Br8 0.00005 -0.00058 -0.00066
Br9 0.00023 -0.00130 0.00177
Br10 -0.00027 0.00014 0.00048
Br11 -0.00119 0.00137 -0.00057
Br12 0.00002 -0.00015 -0.00017
Br13 -0.00004 -0.00014 0.00006
Br14 0.00013 -0.00051 0.00015
Br15 -0.00071 -0.00251 0.00020
Br16 0.00015 -0.00012 -0.00060
Br17 -0.00026 -0.00036 -0.00050
Br18 -0.00023 -0.00101 0.00007
Br19 0.00001 0.00017 -0.00041
Br20 -0.00232 0.00097 0.00219
Br21 0.00004 0.00014 0.00015
Br22 0.00037 0.00017 -0.00115
Br23 0.00001 0.00035 0.00016
Br24 0.00000 0.00080 0.00321
Br25 0.00014 0.00035 -0.00014
Br26 0.00012 -0.00053 -0.00052
Br27 0.00475 -0.00441 -0.00093
Br28 0.00448 0.07129 -0.01632
Br29 0.00007 0.00061 0.00009
Br30 0.00039 -0.00007 -0.00039
Br31 -0.00027 0.00024 0.00049
Br32 0.00011 0.00030 -0.00008
Br33 -0.00425 -0.00510 -0.00269
Br34 -0.00041 -0.00078 -0.00110
Br35 0.00023 -0.00056 0.00054
Br36 0.00025 -0.00016 0.00050
Br37 -0.00280 -0.00634 0.00040
Br38 0.00004 -0.00052 -0.00107
Br39 -0.00035 -0.00101 0.00043
Br40 0.00014 -0.00011 0.00026
Br41 -0.00005 -0.00039 0.00006
Br42 -0.00002 -0.00021 0.00009
Y1 0.00051 0.00134 0.00149
Y2 -0.00030 -0.00074 -0.00172
Y3 -0.00042 0.00139 0.00025
Y4 0.00035 0.00010 -0.00011
Y5 0.00020 -0.00013 -0.00008
Y6 0.00128 -0.00275 -0.00183
Y7 0.01262 -0.01680 -0.00330
Y8 -0.01016 -0.04259 0.01754
Y9 -0.00010 0.00048 -0.00130
Y10 0.00269 0.00443 0.00208
Y11 -0.00029 0.00041 -0.00047
Y12 0.00088 0.00203 0.00062
Ag1 0.00038 0.00129 -0.00062
Ag2 0.00063 -0.00026 -0.00048
Au1 0.00024 -0.00013 0.00125
Au2 -0.00173 -0.00004 -0.00087

Br28 moved by 0.00168 0.00173 0.01480; energy -208261.544944
K1 0.00037 0.00022 0.00023
K2 -0.00028 -0.00051 0.00066
Br1 0.00023 0.00110 0.00052
Br2 -0.00075 -0.00076 0.00058
Br3 -0.00012 -0.00020 0.00085
Br4 0.00036 -0.00023 0.00005
Br5 0.00013 0.00008 0.00015
Br6 -0.00016 0.00025 0.00048
Br7 -0.00196 -0.00076 -0.00009
Br8 0.00039 -0.00030 -0.00016
Br9 0.00015 -0.00097 0.00142
Br10 -0.00015 0.00011 0.00061
Br11 0.00241 0.00006 -0.00101
Br12 0.00011 -0.00003 0.00001
Br13 -0.00002 -0.00009 0.00011
Br14 0.00012 -0.00033 0.00021
Br15 -0.00018 -0.00008 0.00003
Br16 0.00010 -0.00008 -0.00079
Br17 0.00004 -0.00029 -0.00093
Br18 -0.00018 -0.00040 -0.00007
Br19 0.00013 0.00009 0.00068
Br20 -0.00213 -0.00053 0.00198
Br21 0.00016 0.00040 0.00060
Br22 -0.00291 0.00254 0.00462
Br23 0.00001 0.00020 0.00034
Br24 -0.00083 -0.00118 0.00371
Br25 0.00028 0.00065 0.00010
Br26 -0.00144 0.00046 0.00148
Br27 0.00106 0.00084 -0.00239
Br28 0.01575 0.00443 -0.02503
Br29 -0.00008 0.00043 -0.00004
Br30 -0.00003 0.00009 -0.00001
Br31 -0.00026 0.00024 0.00027
Br32 -0.00013 0.00002 0.00002
Br33 0.00097 0.00221 -0.00153
Br34 -0.00027 -0.00021 -0.00082
Br35 0.00029 -0.00028 0.00044
Br36 0.00031 -0.00009 0.00070
Br37 -0.00132 -0.00276 0.00030
Br38 -0.00002 -0.00011 -0.00075
Br39 -0.00023 -0.00085 0.00054
Br40 0.00009 0.00000 0.00040
Br41 0.00002 -0.00015 0.00003
Br42 0.00000 0.00008 0.00009
Y1 -0.00035 0.00001 0.00165
Y2 0.00002 -0.00036 -0.00122
Y3 -0.00071 0.00070 -0.00049
Y4 -0.00009 -0.00014 -0.00109
Y5 0.00170 -0.00089 -0.00187
Y6 0.00204 -0.00206 -0.00262
Y7 -0.01000 0.00414 0.00850
Y8 -0.00241 -0.00767 0.00792
Y9 -0.00004 0.00042 -0.00134
Y10 0.00067 0.00052 0.00271
Y11 -0.00050 -0.00021 -0.00101
Y12 0.00061 0.00066 0.00041
Ag1 0.00026 0.00145 -0.00036
Ag2 0.00035 0.00016 -0.00001
Au1 0.00024 -0.00015 0.00121
Au2 -0.00180 0.00010 -0.00101

Br28 moved by -0.00168 -0.00173 -0.01480; energy -208261.544945
K1 0.00028 0.00017 -0.00010
K2 -0.00036 -0.00038 -0.00023
Br1 0.00059 0.00144 -0.00046
Br2 -0.00061 -0.00067 0.00046
Br3 0.00050 -0.00050 0.00001
Br4 0.00044 0.00005 -0.00021
Br5 0.00002 0.00029 -0.00022
Br6 -0.00009 0.00003 -0.00040
Br7 0.00269 0.00145 -0.00069
Br8 0.00015 -0.00003 0.00025
Br9 0.00007 0.00094 -0.00115
Br10 -0.00036 -0.00009 -0.00027
Br11 -0.00181 0.00079 0.00108
Br12 0.00026 0.00006 0.00047
Br13 -0.00005 -0.00018 0.00004
Br14 0.00008 -0.00023 0.00004
Br15 -0.00007 -0.00021 0.00040
Br16 0.00004 -0.00009 0.00015
Br17 0.00018 -0.00003 -0.00004
Br18 -0.00002 -0.00028 0.00040
Br19 -0.00020 -0.00061 -0.00086
Br20 0.00160 0.00039 -0.00156
Br21 -0.00012 -0.00021 -0.00043
Br22 0.00293 -0.00270 -0.00533
Br23 -0.00028 -0.00018 -0.00057
Br24 0.00015 0.00180 -0.00377
Br25 0.00004 -0.00019 -0.00031
Br26 0.00167 -0.00104 -0.00216
Br27 -0.00117 -0.00030 0.00216
Br28 -0.01623 -0.00359 0.02489
Br29 0.00001 0.00051 0.00001
Br30 0.00084 -0.00043 -0.00080
Br31 -0.00015 0.00026 0.00018
Br32 0.00029 0.00013 -0.00036
Br33 -0.00127 -0.00226 0.00085
Br34 -0.00020 -0.00009 -0.00026
Br35 0.00018 -0.00011 0.00028
Br36 0.00006 -0.00023 -0.00016
Br37 0.00118 0.00327 -0.00066
Br38 -0.00013 0.00018 -0.00012
Br39 -0.00029 -0.00077 0.00027
Br40 0.00010 -0.00019 -0.00026
Br41 0.00008 -0.00002 -0.00013
Br42 0.00008 0.00006 -0.00005
Y1 -0.00096 0.00035 -0.00154
Y2 0.00055 -0.00041 0.00050
Y3 -0.00055 0.00047 -0.00034
Y4 0.00057 0.00063 0.00111
Y5 -0.00157 0.00149 0.00180
Y6 -0.00048 -0.00033 0.00202
Y7 0.00967 -0.00615 -0.00726
Y8 0.00365 0.00580 -0.00699
Y9 0.00001 0.00002 -0.00008
Y10 -0.00001 0.00054 -0.00091
Y11 -0.00009 0.00058 0.00068
Y12 0.00036 -0.00029 0.00028
Ag1 -0.00022 0.00098 -0.00030
Ag2 -0.00067 0.00019 -0.00007
Au1 0.00030 0.00001 0.00137
Au2 -0.00166 -0.00008 -0.00064

Br29 moved by 0.01500 0.00003 0.00001; energy -208261.544073
K1 0.00037 0.00020 0.00007
K2 0.00022 -0.00075 -0.00005
Br1 0.00029 0.00141 0.00023
Br2 -0.00068 -0.00069 0.00054
Br3 -0.00008 -0.00023 0.00086
Br4 0.00043 -0.00004 -0.00006
Br5 0.00137 0.00226 -0.00009
Br6 -0.00209 -0.00117 0.00069
Br7 0.00044 0.00043 -0.00046
Br8 0.00036 -0.00021 -0.00003
Br9 0.00217 0.00345 0.00095
Br10 0.00403 0.00187 -0.00441
Br11 0.00038 0.00044 0.00000
Br12 0.00026 -0.00005 0.00018
Br13 0.00015 -0.00020 -0.00016
Br14 0.00015 -0.00017 -0.00012
Br15 -0.00018 -0.00015 0.00028
Br16 0.00005 -0.00045 -0.00112
Br17 -0.00003 -0.00009 -0.00043
Br18 -0.00013 -0.00041 0.00011
Br19 -0.00028 -0.00038 -0.00030
Br20 -0.00039 -0.00002 0.00026
Br21 0.00042 0.00058 0.00026
Br22 0.00279 -0.00062 -0.00003
Br23 -0.00054 -0.00025 -0.00058
Br24 -0.00039 0.00028 0.00009
Br25 0.00056 0.00052 -0.00008
Br26 0.00124 0.00016 -0.00116
Br27 0.00009 0.00030 -0.00020
Br28 -0.00012 0.00029 -0.00009
Br29 -0.13994 0.01372 -0.03354
Br30 0.00160 0.00219 -0.00042
Br31 -0.00275 -0.00336 0.00086
Br32 0.00890 0.00132 0.00386
Br33 -0.00013 -0.00015 -0.00005
Br34 -0.00053 0.00002 -0.00045
Br35 0.00029 -0.00018 0.00038
Br36 0.00034 -0.00015 0.00029
Br37 -0.00006 0.00026 -0.00006
Br38 0.00001 0.00025 -0.00011
Br39 -0.00015 -0.00080 0.00046
Br40 0.00023 -0.00008 0.00013
Br41 0.00056 -0.00005 -0.00024
Br42 0.00055 -0.00033 -0.00016
Y1 -0.00100 0.00039 0.00048
Y2 0.00329 -0.00103 -0.00006
Y3 -0.00106 0.00056 -0.00024
Y4 0.00134 0.00033 0.00165
Y5 -0.00119 -0.00130 0.00101
Y6 0.00175 -0.00122 -0.00057
Y7 -0.00096 -0.00081 0.00091
Y8 0.00046 -0.00097 0.00001
Y9 -0.00014 0.00019 -0.00078
Y10 0.00069 0.00058 0.00065
Y11 -0.00124 -0.00009 -0.00007
Y12 -0.00030 -0.00149 0.00011
Ag1 0.00001 0.00118 -0.00038
Ag2 0.00121 0.00021 -0.00134
Au1 0.11803 -0.01629 0.03189
Au2 -0.00068 0.00081 0.00066

Br29 moved by -0.01500 -0.00003 -0.00001; energy -208261.544116
K1 0.00028 0.00018 0.00005
K2 -0.00086 -0.00014 0.00049
Br1 0.00053 0.00112 -0.00017
Br2 -0.00068 -0.00074 0.00050
Br3 0.00046 -0.00047 0.00000
Br4 0.00037 -0.00013 -0.00010
Br5 -0.00120 -0.00186 0.00002
Br6 0.00185 0.00145 -0.00061
Br7 0.00029 0.00025 -0.00031
Br8 0.00018 -0.00011 0.00013
Br9 -0.00198 -0.00352 -0.00074
Br10 -0.00461 -0.00192 0.00487
Br11 0.00023 0.00040 0.00007
Br12 0.00010 0.00007 0.00030
Br13 -0.00022 -0.00007 0.00032
Br14 0.00006 -0.00040 0.00038
Br15 -0.00006 -0.00013 0.00015
Br16 0.00008 0.00027 0.00049
Br17 0.00025 -0.00023 -0.00053
Br18 -0.00008 -0.00027 0.00022
Br19 0.00021 -0.00013 0.00013
Br20 -0.00016 -0.00014 0.00016
Br21 -0.00038 -0.00039 -0.00009
Br22 -0.00282 0.00041 -0.00086
Br23 0.00028 0.00026 0.00034
Br24 -0.00029 0.00028 -0.00007
Br25 -0.00025 -0.00006 -0.00013
Br26 -0.00105 -0.00072 0.00049
Br27 -0.00022 0.00028 -0.00003
Br28 -0.00047 0.00060 0.00001
Br29 0.13166 -0.01177 0.03061
Br30 -0.00079 -0.00250 -0.00038
Br31 0.00236 0.00386 -0.00042
Br32 -0.00826 -0.00127 -0.00407
Br33 -0.00018 0.00008 -0.00063
Br34 0.00006 -0.00032 -0.00063
Br35 0.00017 -0.00021 0.00034
Br36 0.00003 -0.00017 0.00027
Br37 -0.00007 0.00028 -0.00029
Br38 -0.00016 -0.00018 -0.00076
Br39 -0.00037 -0.00082 0.00036
Br40 -0.00005 -0.00011 0.00001
Br41 -0.00046 -0.00011 0.00015
Br42 -0.00048 0.00047 0.00020
Y1 -0.00030 -0.00003 -0.00038
Y2 -0.00275 0.00044 -0.00074
Y3 -0.00020 0.00062 -0.00059
Y4 -0.00090 0.00015 -0.00166
Y5 0.00136 0.00190 -0.00110
Y6 -0.00019 -0.00118 -0.00003
Y7 0.00077 -0.00118 0.00042
Y8 0.00073 -0.00090 0.00081
Y9 0.00012 0.00026 -0.00064
Y10 -0.00004 0.00046 0.00115
Y11 0.00067 0.00044 -0.00026
Y12 0.00126 0.00187 0.00057
Ag1 0.00003 0.00126 -0.00027
Ag2 -0.00150 0.00011 0.00122
Au1 -0.10961 0.01515 -0.02646
Au2 -0.00276 -0.00077 -0.00229

Br29 moved by 0.00373 0.01453 0.00000; energy -208261.544657
K1 0.00034 0.00013 0.00007
K2 -0.00021 -0.00053 -0.00064
Br1 0.00038 0.00165 0.00021
Br2 -0.00073 -0.00054 0.00040
Br3 0.00000 -0.00030 0.00091
Br4 0.00045 0.00009 -0.00014
Br5 0.00358 0.00662 0.00029
Br6 -0.00091 -0.00015 -0.00347
Br7 0.00030 0.00007 -0.00031
Br8 0.00033 -0.00024 -0.00005
Br9 0.00297 0.00271 0.00189
Br10 0.00313 -0.00028 -0.00288
Br11 0.00026 0.00029 -0.00005
Br12 0.00028 -0.00009 0.00021
Br13 0.00020 -0.00031 -0.00017
Br14 0.00031 -0.00032 -0.00012
Br15 -0.00007 0.00004 0.00025
Br16 0.00019 -0.00050 -0.00048
Br17 0.00008 -0.00003 -0.00052
Br18 -0.00022 -0.00051 0.00040
Br19 -0.00029 -0.00067 -0.00031
Br20 -0.00029 -0.00007 0.00027
Br21 0.00047 0.00040 0.00018
Br22 0.00063 -0.00025 -0.00041
Br23 -0.00041 -0.00034 0.00117
Br24 -0.00043 0.00031 0.00007
Br25 0.00052 0.00078 -0.00016
Br26 0.00095 -0.00019 -0.00103
Br27 -0.00004 0.00032 -0.00018
Br28 -0.00024 0.00027 -0.00007
Br29 -0.02077 -0.05742 0.01420
Br30 0.00179 0.00217 -0.00041
Br31 -0.00403 0.00389 0.00192
Br32 0.00072 -0.00374 0.00106
Br33 -0.00023 0.00058 -0.00117
Br34 -0.00035 0.00022 -0.00018
Br35 0.00024 -0.00016 0.00031
Br36 0.00025 -0.00009 0.00030
Br37 -0.00002 0.00046 -0.00023
Br38 0.00005 0.00039 0.00013
Br39 -0.00024 -0.00082 0.00036
Br40 -0.00008 0.00007 0.00004
Br41 0.00040 0.00032 -0.00019
Br42 -0.00024 0.00328 0.00012
Y1 -0.00087 0.00077 0.00010
Y2 0.00643 0.03582 -0.01400
Y3 -0.00104 0.00069 -0.00010
Y4 0.00019 0.00210 0.00166
Y5 -0.00228 -0.00058 0.00031
Y6 0.00117 -0.00135 -0.00110
Y7 -0.00064 -0.00034 0.00113
Y8 0.00080 -0.00084 0.00075
Y9 0.00012 0.00000 -0.00044
Y10 0.00020 -0.00040 0.00067
Y11 -0.00021 -0.00077 -0.00039
Y12 -0.00156 -0.00242 -0.00133
Ag1 -0.00006 0.00108 -0.00030
Ag2 -0.00100 0.00236 0.00069
Au1 0.01090 0.00588 0.00062
Au2 -0.00119 0.00050 0.00017

Br29 moved by -0.00373 -0.01453 0.00000; energy -208261.544629
K1 0.00031 0.00025 0.00006
K2 -0.00043 -0.00037 0.00108
Br1 0.00044 0.00088 -0.00015
Br2 -0.00064 -0.00089 0.00064
Br3 0.00039 -0.00040 -0.00006
Br4 0.00035 -0.00027 -0.00002
Br5 -0.00348 -0.00636 -0.00037
Br6 0.00069 0.00046 0.00357
Br7 0.00044 0.00061 -0.00047
Br8 0.00021 -0.00008 0.00015
Br9 -0.00280 -0.00274 -0.00170
Br10 -0.00368 0.00031 0.00326
Br11 0.00035 0.00056 0.00012
Br12 0.00008 0.00011 0.00027
Br13 -0.00027 0.00004 0.00032
Br14 -0.00011 -0.00024 0.00038
Br15 -0.00018 -0.00031 0.00018
Br16 -0.00006 0.00033 -0.00014
Br17 0.00014 -0.00029 -0.00045
Br18 0.00002 -0.00016 -0.00007
Br19 0.00021 0.00016 0.00014
Br20 -0.00027 -0.00010 0.00015
Br21 -0.00044 -0.00021 -0.00001
Br22 -0.00054 0.00002 -0.00042
Br23 0.00015 0.00036 -0.00140
Br24 -0.00025 0.00025 -0.00005
Br25 -0.00021 -0.00032 -0.00005
Br26 -0.00077 -0.00037 0.00037
Br27 -0.00010 0.00025 -0.00005
Br28 -0.00036 0.00063 0.00000
Br29 0.02179 0.06104 -0.01529
Br30 -0.00097 -0.00251 -0.00039
Br31 0.00371 -0.00345 -0.00151
Br32 -0.00055 0.00380 -0.00142
Br33 -0.00009 -0.00064 0.00047
Br34 -0.00012 -0.00053 -0.00091
Br35 0.00023 -0.00023 0.00041
Br36 0.00012 -0.00023 0.00026
Br37 -0.00010 0.00008 -0.00012
Br38 -0.00020 -0.00032 -0.00100
Br39 -0.00028 -0.00080 0.00046
Br40 0.00027 -0.00026 0.00011
Br41 -0.00030 -0.00048 0.00010
Br42 0.00027 -0.00305 -0.00008
Y1 -0.00042 -0.00042 0.00000
Y2 -0.00645 -0.03913 0.01441
Y3 -0.00022 0.00048 -0.00073
Y4 0.00028 -0.00163 -0.00165
Y5 0.00241 0.00121 -0.00040
Y6 0.00039 -0.00105 0.00051
Y7 0.00045 -0.00166 0.00020
Y8 0.00039 -0.00102 0.00007
Y9 -0.00014 0.00045 -0.00098
Y10 0.00046 0.00145 0.00114
Y11 -0.00036 0.00114 0.00006
Y12 0.00255 0.00279 0.00205
Ag1 0.00010 0.00135 -0.00036
Ag2 0.00070 -0.00203 -0.00078
Au1 -0.01083 -0.00599 0.00191
Au2 -0.00228 -0.00048 -0.00183

Br29 moved by 0.00168 0.00173 0.01480; energy -208261.544863
K1 0.00031 0.00016 -0.00008
K2 -0.00034 -0.00109 -0.00028
Br1 0.00040 0.00136 0.00020
Br2 -0.00057 -0.00086 0.00066
Br3 0.00013 -0.00026 0.00056
Br4 0.00042 -0.00012 -0.00006
Br5 -0.00072 -0.00105 0.00010
Br6 -0.00129 -0.00228 0.00323
Br7 0.00027 0.00027 -0.00033
Br8 0.00019 -0.00005 0.00032
Br9 0.00139 0.00216 -0.00020
Br10 -0.00238 -0.00084 0.00069
Br11 0.00026 0.00038 0.00016
Br12 0.00015 0.00011 0.00054
Br13 -0.00024 -0.00014 0.00019
Br14 -0.00018 -0.00033 0.00031
Br15 -0.00012 -0.00013 0.00032
Br16 -0.00048 0.00037 0.00081
Br17 0.00007 -0.00013 -0.00036
Br18 -0.00013 -0.00023 0.00024
Br19 0.00001 -0.00017 0.00010
Br20 -0.00027 -0.00002 0.00051
Br21 0.00020 0.00012 -0.00004
Br22 0.00113 -0.00026 -0.00023
Br23 -0.00036 0.00080 0.00213
Br24 -0.00037 0.00038 0.00035
Br25 0.00025 0.00029 -0.00022
Br26 0.00013 -0.00034 -0.00049
Br27 -0.00012 0.00023 -0.00004
Br28 -0.00038 0.00034 -0.00005
Br29 -0.04577 0.01760 -0.03055
Br30 0.00112 0.00083 -0.00074
Br31 -0.00055 0.00123 -0.00104
Br32 0.00071 0.00065 -0.00333
Br33 -0.00004 -0.00056 0.00057
Br34 -0.00030 -0.00007 -0.00057
Br35 0.00024 -0.00022 0.00044
Br36 0.00018 -0.00020 0.00012
Br37 -0.00005 0.00023 -0.00001
Br38 -0.00009 0.00012 -0.00037
Br39 -0.00023 -0.00085 0.00050
Br40 0.00021 -0.00017 -0.00010
Br41 0.00019 -0.00006 -0.00019
Br42 0.00009 0.00030 -0.00014
Y1 -0.00013 -0.00029 -0.00059
Y2 -0.00078 -0.01032 0.00719
Y3 -0.00044 0.00056 -0.00092
Y4 0.00147 -0.00023 -0.00070
Y5 -0.00027 0.00048 0.00073
Y6 0.00076 -0.00152 -0.00108
Y7 -0.00005 -0.00085 0.00046
Y8 0.00053 -0.00094 -0.00022
Y9 -0.00018 0.00040 -0.00068
Y10 0.00049 0.00059 0.00064
Y11 -0.00070 0.00023 0.00040
Y12 0.00071 -0.00034 0.00110
Ag1 0.00001 0.00126 -0.00050
Ag2 0.00010 -0.00007 -0.00027
Au1 0.04643 -0.00727 0.02031
Au2 -0.00100 0.00079 0.00050

Br29 moved by -0.00168 -0.00173 -0.01480; energy -208261.544861
K1 0.00034 0.00022 0.00021
K2 -0.00029 0.00021 0.00072
Br1 0.00043 0.00117 -0.00013
Br2 -0.00079 -0.00056 0.00038
Br3 0.00025 -0.00045 0.00030
Br4 0.00037 -0.00006 -0.00010
Br5 0.00090 0.00146 -0.00016
Br6 0.00105 0.00252 -0.00311
Br7 0.00047 0.00041 -0.00045
Br8 0.00035 -0.00027 -0.00023
Br9 -0.00119 -0.00219 0.00043
Br10 0.00187 0.00086 -0.00038
Br11 0.00036 0.00047 -0.00009
Br12 0.00021 -0.00008 -0.00006
Br13 0.00018 -0.00012 -0.00004
Br14 0.00038 -0.00023 -0.00006
Br15 -0.00012 -0.00014 0.00011
Br16 0.00064 -0.00057 -0.00148
Br17 0.00015 -0.00019 -0.00061
Br18 -0.00008 -0.00045 0.00010
Br19 -0.00009 -0.00034 -0.00027
Br20 -0.00029 -0.00014 -0.00009
Br21 -0.00016 0.00007 0.00021
Br22 -0.00106 0.00003 -0.00061
Br23 0.00008 -0.00075 -0.00228
Br24 -0.00031 0.00018 -0.00033
Br25 0.00006 0.00018 0.00001
Br26 0.00006 -0.00023 -0.00017
Br27 -0.00001 0.00034 -0.00019
Br28 -0.00021 0.00056 -0.00003
Br29 0.04488 -0.01663 0.03087
Br30 -0.00032 -0.00117 -0.00007
Br31 0.00015 -0.00072 0.00151
Br32 -0.00048 -0.00053 0.00293
Br33 -0.00028 0.00052 -0.00129
Br34 -0.00017 -0.00023 -0.00051
Br35 0.00023 -0.00017 0.00028
Br36 0.00019 -0.00012 0.00043
Br37 -0.00008 0.00031 -0.00034
Br38 -0.00006 -0.00005 -0.00049
Br39 -0.00029 -0.00078 0.00031
Br40 -0.00002 -0.00002 0.00025
Br41 -0.00009 -0.00010 0.00009
Br42 -0.00001 -0.00016 0.00018
Y1 -0.00119 0.00066 0.00070
Y2 0.00133 0.00963 -0.00812
Y3 -0.00082 0.00061 0.00010
Y4 -0.00098 0.00071 0.00074
Y5 0.00040 0.00013 -0.00083
Y6 0.00081 -0.00087 0.00048
Y7 -0.00015 -0.00114 0.00088
Y8 0.00067 -0.00093 0.00104
Y9 0.00015 0.00004 -0.00073
Y10 0.00016 0.00045 0.00116
Y11 0.00012 0.00013 -0.00073
Y12 0.00024 0.00070 -0.00043
Ag1 0.00003 0.00117 -0.00015
Ag2 -0.00045 0.00043 0.00020
Au1 -0.04506 0.00701 -0.01789
Au2 -0.00244 -0.00077 -0.00214

Br30 moved by 0.01500 0.00003 0.00001; energy -208261.544670
K1 0.00038 0.00014 0.00016
K2 -0.00030 -0.00039 0.00011
Br1 0.00047 0.00103 -0.00093
Br2 -0.00079 -0.00071 0.00051
Br3 -0.00475 -0.00002 0.00060
Br4 0.00027 -0.00006 -0.00003
Br5 0.00070 -0.00206 0.00016
Br6 -0.00010 0.00011 0.00000
Br7 0.00018 0.00004 -0.00050
Br8 0.00027 -0.00023 -0.00010
Br9 0.00029 -0.00008 0.00039
Br10 0.00003 -0.00017 0.00015
Br11 0.00008 0.00018 -0.00035
Br12 0.00010 0.00003 -0.00004
Br13 0.00002 -0.00014 0.00003
Br14 0.00022 -0.00026 0.00006
Br15 -0.00011 -0.00014 0.00023
Br16 -0.00003 -0.00015 -0.00032
Br17 0.00004 -0.00010 -0.00058
Br18 -0.00015 -0.00029 0.00010
Br19 -0.00014 -0.00018 -0.00019
Br20 -0.00017 -0.00011 -0.00013
Br21 0.00320 0.00094 0.00172
Br22 0.00402 -0.00215 -0.00488
Br23 0.00060 0.00045 -0.00050
Br24 -0.00018 0.00020 -0.00034
Br25 0.00544 0.00350 -0.00274
Br26 -0.00072 -0.00115 -0.00255
Br27 0.00018 0.00040 -0.00047
Br28 0.00004 0.00038 -0.00051
Br29 0.00116 0.00159 0.00045
Br30 -0.05977 0.03872 0.00352
Br31 -0.00026 0.00046 0.00039
Br32 -0.00120 -0.00175 0.00058
Br33 -0.00011 0.00009 -0.00051
Br34 -0.00007 -0.00063 0.00036
Br35 0.00023 -0.00016 0.00033
Br36 0.00035 0.00005 0.00063
Br37 0.00001 0.00035 -0.00029
Br38 0.00012 0.00004 -0.00028
Br39 -0.00027 -0.00073 0.00042
Br40 0.00032 0.00050 0.00054
Br41 0.00044 0.00005 -0.00014
Br42 0.00446 -0.00088 0.00033
Y1 -0.00042 0.00040 0.00042
Y2 0.00015 -0.00019 -0.00052
Y3 -0.00063 0.00050 -0.00017
Y4 -0.00013 -0.00009 0.00017
Y5 0.03994 -0.02390 -0.01054
Y6 0.00022 -0.00169 0.00095
Y7 0.00050 -0.00024 0.00307
Y8 0.00010 -0.00107 0.00112
Y9 0.00014 0.00009 -0.00083
Y10 0.00020 0.00028 0.00075
Y11 -0.00225 -0.00172 -0.00099
Y12 -0.00016 0.00028 -0.00036
Ag1 0.00030 0.00126 -0.00004
Ag2 0.00019 0.00022 -0.00035
Au1 -0.00050 -0.00141 0.00111
Au2 0.00784 -0.00946 0.01077

Br30 moved by -0.01500 -0.00003 -0.00001; energy -208261.544667
K1 0.00028 0.00024 -0.00004
K2 -0.00033 -0.00051 0.00033
Br1 0.00036 0.00150 0.00098
Br2 -0.00058 -0.00072 0.00053
Br3 0.00515 -0.00068 0.00027
Br4 0.00053 -0.00012 -0.00013
Br5 -0.00054 0.00247 -0.00023
Br6 -0.00015 0.00017 0.00008
Br7 0.00056 0.00064 -0.00028
Br8 0.00027 -0.00009 0.00019
Br9 -0.00007 0.00009 -0.00017
Br10 -0.00054 0.00018 0.00019
Br11 0.00053 0.00066 0.00041
Br12 0.00026 0.00000 0.00051
Br13 -0.00009 -0.00013 0.00012
Br14 -0.00002 -0.00030 0.00019
Br15 -0.00013 -0.00014 0.00020
Br16 0.00017 -0.00003 -0.00032
Br17 0.00018 -0.00022 -0.00039
Br18 -0.00005 -0.00039 0.00023
Br19 0.00007 -0.00032 0.00003
Br20 -0.00039 -0.00006 0.00055
Br21 -0.00310 -0.00075 -0.00153
Br22 -0.00384 0.00190 0.00399
Br23 -0.00086 -0.00043 0.00026
Br24 -0.00050 0.00036 0.00035
Br25 -0.00505 -0.00298 0.00244
Br26 0.00089 0.00059 0.00188
Br27 -0.00031 0.00017 0.00023
Br28 -0.00063 0.00051 0.00043
Br29 -0.00123 -0.00066 -0.00048
Br30 0.05885 -0.03800 -0.00281
Br31 -0.00014 0.00005 0.00005
Br32 0.00133 0.00189 -0.00090
Br33 -0.00020 -0.00016 -0.00017
Br34 -0.00042 0.00033 -0.00146
Br35 0.00023 -0.00024 0.00039
Br36 0.00002 -0.00036 -0.00008
Br37 -0.00014 0.00019 -0.00007
Br38 -0.00027 0.00003 -0.00059
Br39 -0.00026 -0.00090 0.00039
Br40 -0.00014 -0.00067 -0.00039
Br41 -0.00034 -0.00021 0.00005
Br42 -0.00458 0.00106 -0.00033
Y1 -0.00088 -0.00004 -0.00030
Y2 0.00040 -0.00059 -0.00020
Y3 -0.00063 0.00067 -0.00065
Y4 0.00060 0.00057 -0.00016
Y5 -0.03788 0.02296 0.00969
Y6 0.00133 -0.00071 -0.00154
Y7 -0.00069 -0.00175 -0.00172
Y8 0.00109 -0.00081 -0.00029
Y9 -0.00016 0.00035 -0.00058
Y10 0.00046 0.00077 0.00107
Y11 0.00169 0.00206 0.00066
Y12 0.00114 0.00008 0.00105
Ag1 -0.00026 0.00118 -0.00061
Ag2 -0.00051 0.00013 0.00027
Au1 0.00105 0.00130 0.00149
Au2 -0.01154 0.00983 -0.01308

Br30 moved by 0.00373 0.01453 0.00000; energy -208261.544593
K1 0.00026 0.00014 0.00009
K2 -0.00048 -0.00074 0.00010
Br1 0.00043 0.00099 0.00012
Br2 -0.00074 -0.00060 0.00060
Br3 -0.00006 -0.00176 -0.00431
Br4 0.00038 -0.00017 0.00002
Br5 -0.00109 0.00453 0.00038
Br6 0.00009 0.00016 -0.00034
Br7 0.00036 0.00030 -0.00023
Br8 0.00021 -0.00009 0.00010
Br9 0.00038 0.00053 0.00011
Br10 -0.00029 0.00013 -0.00003
Br11 0.00032 0.00044 0.00014
Br12 0.00008 0.00016 0.00014
Br13 -0.00003 -0.00011 0.00005
Br14 0.00012 -0.00021 0.00009
Br15 -0.00010 0.00000 0.00004
Br16 0.00001 0.00002 -0.00014
Br17 0.00018 -0.00024 -0.00055
Br18 -0.00005 -0.00013 0.00015
Br19 -0.00001 -0.00032 -0.00008
Br20 -0.00017 -0.00024 0.00016
Br21 -0.00031 -0.00067 -0.00005
Br22 -0.00064 0.00059 0.00078
Br23 0.00013 -0.00006 -0.00024
Br24 -0.00032 0.00023 0.00000
Br25 0.00446 0.00065 -0.00177
Br26 -0.00058 -0.00024 0.00143
Br27 -0.00011 0.00012 -0.00004
Br28 -0.00043 0.00038 0.00014
Br29 0.00249 0.00249 0.00061
Br30 0.02265 -0.07714 0.06083
Br31 0.00043 0.00120 0.00037
Br32 -0.00261 0.00204 0.00048
Br33 -0.00027 -0.00018 -0.00047
Br34 -0.00112 0.00193 -0.00378
Br35 0.00032 -0.00006 0.00044
Br36 0.00027 -0.00010 0.00057
Br37 -0.00014 0.00018 -0.00024
Br38 -0.00012 0.00007 -0.00058
Br39 -0.00017 -0.00059 0.00043
Br40 0.00091 0.00051 0.00087
Br41 0.00005 0.00035 -0.00009
Br42 0.00000 0.00039 0.00017
Y1 -0.00054 -0.00013 -0.00015
Y2 -0.00115 -0.00239 0.00042
Y3 -0.00054 0.00034 -0.00045
Y4 0.00015 0.00047 0.00026
Y5 -0.01763 0.01428 0.00467
Y6 0.00031 -0.00035 -0.00074
Y7 -0.00015 -0.00083 0.00002
Y8 0.00064 -0.00062 0.00042
Y9 -0.00022 -0.00007 -0.00151
Y10 0.00057 0.00085 0.00163
Y11 -0.00089 -0.00015 -0.00126
Y12 0.00061 -0.00121 0.00059
Ag1 -0.00001 0.00123 -0.00041
Ag2 -0.00013 -0.00030 -0.00067
Au1 0.00158 0.00601 0.00387
Au2 -0.00730 0.04802 -0.06314

Br30 moved by -0.00373 -0.01453 0.00000; energy -208261.544592
K1 0.00039 0.00025 0.00004
K2 -0.00015 -0.00016 0.00035
Br1 0.00040 0.00154 -0.00006
Br2 -0.00063 -0.00082 0.00044
Br3 0.00049 0.00106 0.00532
Br4 0.00042 -0.00001 -0.00019
Br5 0.00119 -0.00401 -0.00042
Br6 -0.00034 0.00013 0.00042
Br7 0.00038 0.00039 -0.00055
Br8 0.00033 -0.00023 0.00000
Br9 -0.00015 -0.00052 0.00011
Br10 -0.00022 -0.00011 0.00037
Br11 0.00029 0.00041 -0.00007
Br12 0.00028 -0.00014 0.00034
Br13 -0.00004 -0.00016 0.00010
Br14 0.00008 -0.00035 0.00017
Br15 -0.00015 -0.00027 0.00038
Br16 0.00012 -0.00019 -0.00049
Br17 0.00004 -0.00008 -0.00041
Br18 -0.00015 -0.00055 0.00018
Br19 -0.00007 -0.00018 -0.00009
Br20 -0.00038 0.00007 0.00026
Br21 0.00033 0.00085 0.00022
Br22 0.00072 -0.00082 -0.00159
Br23 -0.00040 0.00008 0.00000
Br24 -0.00037 0.00033 0.00001
Br25 -0.00407 -0.00019 0.00153
Br26 0.00076 -0.00030 -0.00208
Br27 -0.00002 0.00045 -0.00019
Br28 -0.00017 0.00052 -0.00021
Br29 -0.00263 -0.00159 -0.00066
Br30 -0.02240 0.07752 -0.06403
Br31 -0.00084 -0.00070 0.00007
Br32 0.00282 -0.00193 -0.00081
Br33 -0.00004 0.00011 -0.00021
Br34 0.00060 -0.00220 0.00260
Br35 0.00015 -0.00034 0.00029
Br36 0.00010 -0.00022 -0.00002
Br37 0.00001 0.00036 -0.00011
Br38 -0.00003 0.00000 -0.00029
Br39 -0.00035 -0.00103 0.00039
Br40 -0.00069 -0.00068 -0.00070
Br41 0.00005 -0.00051 0.00000
Br42 0.00007 -0.00025 -0.00013
Y1 -0.00077 0.00049 0.00025
Y2 0.00171 0.00161 -0.00114
Y3 -0.00072 0.00083 -0.00038
Y4 0.00033 0.00001 -0.00025
Y5 0.01792 -0.01347 -0.00480
Y6 0.00125 -0.00204 0.00016
Y7 -0.00004 -0.00117 0.00128
Y8 0.00056 -0.00125 0.00039
Y9 0.00019 0.00052 0.00007
Y10 0.00010 0.00022 0.00020
Y11 0.00030 0.00054 0.00092
Y12 0.00039 0.00155 0.00010
Ag1 0.00005 0.00121 -0.00024
Ag2 -0.00020 0.00065 0.00060
Au1 -0.00108 -0.00635 -0.00132
Au2 0.00425 -0.04884 0.06387

Br30 moved by 0.00168 0.00173 0.01480; energy -208261.544377
K1 0.00034 0.00028 -0.00013
K2 -0.00030 -0.00047 0.00017
Br1 0.00001 0.00217 0.00171
Br2 -0.00063 -0.00070 0.00053
Br3 -0.00106 -0.00688 0.00656
Br4 0.00048 0.00000 -0.00010
Br5 -0.00032 0.00097 -0.00007
Br6 0.00000 0.00006 -0.00045
Br7 0.00047 0.00068 -0.00022
Br8 0.00031 -0.00007 0.00031
Br9 0.00008 0.00002 0.00005
Br10 -0.00026 -0.00012 -0.00016
Br11 0.00047 0.00072 0.00049
Br12 0.00047 -0.00009 0.00085
Br13 0.00001 -0.00025 0.00006
Br14 0.00009 -0.00037 0.00012
Br15 -0.00015 -0.00022 0.00037
Br16 0.00011 0.00004 -0.00012
Br17 0.00014 -0.00015 -0.00026
Br18 -0.00009 -0.00039 0.00033
Br19 -0.00049 -0.00048 -0.00005
Br20 -0.00044 0.00007 0.00069
Br21 0.00129 -0.00004 -0.00137
Br22 -0.00080 0.00049 0.00090
Br23 -0.00097 -0.00045 0.00020
Br24 -0.00057 0.00043 0.00051
Br25 -0.00319 -0.00117 -0.00017
Br26 -0.00266 0.00301 0.00479
Br27 -0.00039 0.00016 0.00021
Br28 -0.00080 0.00054 0.00039
Br29 0.00035 0.00080 -0.00023
Br30 0.00117 0.05846 -0.10661
Br31 -0.00030 0.00005 0.00029
Br32 0.00124 0.00012 -0.00101
Br33 -0.00020 -0.00007 -0.00022
Br34 0.00057 -0.00272 0.00344
Br35 0.00024 -0.00027 0.00041
Br36 0.00012 -0.00026 -0.00009
Br37 -0.00005 0.00027 0.00009
Br38 -0.00014 0.00008 -0.00037
Br39 -0.00021 -0.00100 0.00043
Br40 0.00071 0.00023 0.00010
Br41 0.00000 -0.00016 -0.00014
Br42 0.00071 -0.00006 -0.00012
Y1 -0.00089 -0.00025 -0.00079
Y2 0.00025 -0.00024 0.00011
Y3 -0.00095 0.00092 -0.00073
Y4 0.00045 0.00091 0.00054
Y5 -0.00665 0.00400 0.00455
Y6 0.00255 -0.00210 -0.00141
Y7 0.00117 -0.00193 -0.00099
Y8 0.00103 -0.00099 -0.00058
Y9 -0.00011 0.00035 -0.00055
Y10 0.00028 0.00055 0.00048
Y11 0.00017 0.00023 0.00174
Y12 0.00055 0.00005 0.00015
Ag1 -0.00020 0.00113 -0.00070
Ag2 -0.00032 0.00002 0.00001
Au1 -0.00029 -0.00036 0.00045
Au2 0.00763 -0.05553 0.08556

Br30 moved by -0.00168 -0.00173 -0.01480; energy -208261.544405
K1 0.00031 0.00010 0.00026
K2 -0.00033 -0.00043 0.00027
Br1 0.00081 0.00038 -0.00162
Br2 -0.00074 -0.00072 0.00051
Br3 0.00148 0.00594 -0.00546
Br4 0.00031 -0.00017 -0.00006
Br5 0.00048 -0.00060 -0.00001
Br6 -0.00025 0.00022 0.00052
Br7 0.00027 0.00001 -0.00056
Br8 0.00023 -0.00025 -0.00021
Br9 0.00015 -0.00001 0.00017
Br10 -0.00025 0.00014 0.00050
Br11 0.00015 0.00012 -0.00043
Br12 -0.00010 0.00011 -0.00037
Br13 -0.00007 -0.00002 0.00008
Br14 0.00011 -0.00019 0.00013
Br15 -0.00010 -0.00005 0.00005
Br16 0.00002 -0.00022 -0.00052
Br17 0.00008 -0.00017 -0.00070
Br18 -0.00011 -0.00028 0.00000
Br19 0.00042 -0.00003 -0.00012
Br20 -0.00012 -0.00023 -0.00027
Br21 -0.00124 0.00022 0.00154
Br22 0.00088 -0.00071 -0.00170
Br23 0.00070 0.00046 -0.00044
Br24 -0.00011 0.00013 -0.00050
Br25 0.00353 0.00163 -0.00002
Br26 0.00294 -0.00368 -0.00561
Br27 0.00026 0.00041 -0.00045
Br28 0.00021 0.00035 -0.00046
Br29 -0.00042 0.00014 0.00020
Br30 -0.00058 -0.05508 0.10184
Br31 -0.00010 0.00046 0.00016
Br32 -0.00108 0.00003 0.00068
Br33 -0.00010 0.00000 -0.00046
Br34 -0.00109 0.00254 -0.00468
Br35 0.00023 -0.00012 0.00031
Br36 0.00025 -0.00006 0.00064
Br37 -0.00008 0.00027 -0.00044
Br38 -0.00001 -0.00001 -0.00050
Br39 -0.00031 -0.00062 0.00039
Br40 -0.00051 -0.00040 0.00005
Br41 0.00010 0.00000 0.00004
Br42 -0.00065 0.00021 0.00016
Y1 -0.00042 0.00061 0.00089
Y2 0.00031 -0.00054 -0.00083
Y3 -0.00031 0.00025 -0.00009
Y4 0.00003 -0.00043 -0.00052
Y5 0.00664 -0.00327 -0.00456
Y6 -0.00098 -0.00031 0.00082
Y7 -0.00139 -0.00006 0.00231
Y8 0.00016 -0.00088 0.00140
Y9 0.00008 0.00010 -0.00087
Y10 0.00038 0.00051 0.00133
Y11 -0.00075 0.00014 -0.00208
Y12 0.00042 0.00029 0.00055
Ag1 0.00025 0.00131 0.00005
Ag2 -0.00001 0.00033 -0.00010
Au1 0.00084 0.00028 0.00215
Au2 -0.01083 0.05183 -0.08336

Br31 moved by 0.01500 0.00003 0.00001; energy -208261.544627
K1 0.00059 0.00032 0.00031
K2 0.00440 -0.00081 0.00441
Br1 0.00032 0.00143 0.00000
Br2 -0.00080 -0.00058 0.00044
Br3 0.00006 -0.00033 0.00071
Br4 0.00041 -0.00004 -0.00006
Br5 0.00464 0.00355 -0.00134
Br6 -0.00164 -0.00064 -0.00239
Br7 0.00257 0.00149 -0.00222
Br8 0.00055 -0.00037 -0.00057
Br9 0.00561 0.00072 0.00197
Br10 0.00491 -0.00347 -0.00411
Br11 0.00051 0.00072 -0.00013
Br12 0.00028 -0.00013 -0.00034
Br13 0.00044 -0.00015 -0.00054
Br14 0.00050 -0.00018 -0.00033
Br15 -0.00014 -0.00002 0.00036
Br16 0.00006 0.00094 -0.00260
Br17 -0.00003 -0.00007 -0.00044
Br18 0.00040 -0.00092 -0.00252
Br19 -0.00040 -0.00058 -0.00058
Br20 -0.00045 -0.00003 -0.00010
Br21 0.00033 0.00016 0.00037
Br22 0.00047 -0.00021 -0.00036
Br23 -0.00051 -0.00047 -0.00034
Br24 -0.00035 0.00022 -0.00014
Br25 0.00050 -0.00044 0.00018
Br26 -0.00004 -0.00033 -0.00025
Br27 0.00013 0.00038 -0.00023
Br28 0.00001 0.00044 -0.00013
Br29 -0.00258 -0.00286 0.00031
Br30 0.00034 0.00050 -0.00058
Br31 -0.06436 0.01414 0.02975
Br32 0.00182 0.00166 0.00056
Br33 -0.00008 0.00015 -0.00029
Br34 0.00023 0.00071 0.00026
Br35 0.00031 -0.00015 0.00026
Br36 0.00044 -0.00018 0.00040
Br37 0.00001 0.00039 -0.00013
Br38 0.00025 0.00029 0.00017
Br39 -0.00021 -0.00074 0.00027
Br40 0.00036 -0.00065 0.00115
Br41 0.00319 -0.00098 -0.00005
Br42 0.00065 0.00035 -0.00016
Y1 -0.00156 0.00004 0.00204
Y2 0.03875 -0.01659 -0.02127
Y3 -0.00139 0.00052 0.00060
Y4 0.00079 0.00127 0.00285
Y5 -0.00060 -0.00056 0.00007
Y6 0.00142 -0.00098 0.00003
Y7 -0.00090 -0.00215 0.00071
Y8 0.00056 -0.00110 0.00058
Y9 -0.00019 0.00000 -0.00089
Y10 0.00023 0.00011 0.00038
Y11 -0.00125 0.00075 -0.00086
Y12 -0.00297 -0.00260 -0.00096
Ag1 0.00006 0.00113 -0.00023
Ag2 0.00449 0.00590 -0.00656
Au1 0.00056 0.00129 0.00330
Au2 -0.00169 -0.00030 -0.00075

Br31 moved by -0.01500 -0.00003 -0.00001; energy -208261.544624
K1 0.00007 0.00006 -0.00019
K2 -0.00507 -0.00007 -0.00412
Br1 0.00050 0.00110 0.00006
Br2 -0.00057 -0.00085 0.00061
Br3 0.00032 -0.00038 0.00014
Br4 0.00039 -0.00013 -0.00010
Br5 -0.00457 -0.00323 0.00132
Br6 0.00141 0.00092 0.00246
Br7 -0.00178 -0.00079 0.00140
Br8 -0.00001 0.00005 0.00066
Br9 -0.00550 -0.00070 -0.00178
Br10 -0.00548 0.00351 0.00448
Br11 0.00011 0.00013 0.00020
Br12 0.00008 0.00015 0.00082
Br13 -0.00051 -0.00012 0.00069
Br14 -0.00030 -0.00038 0.00059
Br15 -0.00010 -0.00026 0.00008
Br16 0.00006 -0.00112 0.00201
Br17 0.00025 -0.00025 -0.00052
Br18 -0.00062 0.00023 0.00283
Br19 0.00033 0.00007 0.00042
Br20 -0.00010 -0.00014 0.00053
Br21 -0.00030 0.00003 -0.00020
Br22 -0.00036 -0.00002 -0.00048
Br23 0.00024 0.00049 0.00011
Br24 -0.00033 0.00034 0.00016
Br25 -0.00019 0.00090 -0.00040
Br26 0.00023 -0.00024 -0.00042
Br27 -0.00026 0.00019 0.00000
Br28 -0.00060 0.00045 0.00005
Br29 0.00254 0.00380 -0.00034
Br30 0.00046 -0.00084 -0.00023
Br31 0.06575 -0.01521 -0.03040
Br32 -0.00163 -0.00149 -0.00088
Br33 -0.00022 -0.00021 -0.00039
Br34 -0.00070 -0.00102 -0.00135
Br35 0.00015 -0.00025 0.00047
Br36 -0.00008 -0.00014 0.00015
Br37 -0.00014 0.00016 -0.00022
Br38 -0.00040 -0.00023 -0.00104
Br39 -0.00032 -0.00089 0.00055
Br40 -0.00018 0.00046 -0.00102
Br41 -0.00299 0.00078 -0.00003
Br42 -0.00058 -0.00022 0.00020
Y1 0.00028 0.00031 -0.00193
Y2 -0.03996 0.01703 0.02206
Y3 0.00013 0.00065 -0.00144
Y4 -0.00033 -0.00079 -0.00286
Y5 0.00072 0.00115 -0.00014
Y6 0.00015 -0.00142 -0.00064
Y7 0.00071 0.00013 0.00062
Y8 0.00063 -0.00078 0.00023
Y9 0.00018 0.00045 -0.00053
Y10 0.00041 0.00093 0.00141
Y11 0.00068 -0.00038 0.00053
Y12 0.00392 0.00299 0.00168
Ag1 -0.00002 0.00130 -0.00043
Ag2 -0.00471 -0.00509 0.00620
Au1 -0.00005 -0.00146 -0.00073
Au2 -0.00176 0.00031 -0.00091

Br31 moved by 0.00373 0.01453 0.00000; energy -208261.544755
K1 0.00035 0.00014 -0.00011
K2 -0.00002 0.00028 -0.00019
Br1 0.00042 0.00163 0.00015
Br2 -0.00059 -0.00078 0.00045
Br3 0.00006 -0.00020 0.00083
Br4 0.00046 0.00012 -0.00025
Br5 0.00365 0.00058 -0.00151
Br6 -0.00059 -0.00002 0.00084
Br7 0.00081 0.00094 -0.00094
Br8 0.00031 -0.00028 0.00010
Br9 0.00084 -0.00104 0.00004
Br10 -0.00013 0.00063 0.00034
Br11 0.00034 0.00035 0.00001
Br12 0.00023 -0.00014 0.00030
Br13 -0.00015 -0.00025 0.00019
Br14 0.00002 -0.00047 0.00022
Br15 -0.00004 -0.00007 0.00043
Br16 0.00031 0.00088 -0.00412
Br17 0.00003 0.00003 -0.00031
Br18 -0.00086 -0.00099 0.00153
Br19 -0.00005 -0.00029 0.00004
Br20 -0.00041 0.00008 0.00019
Br21 0.00035 0.00075 0.00004
Br22 0.00002 0.00003 -0.00069
Br23 -0.00015 -0.00007 0.00006
Br24 -0.00043 0.00037 0.00013
Br25 -0.00002 0.00212 -0.00038
Br26 -0.00008 -0.00047 -0.00059
Br27 -0.00007 0.00042 -0.00016
Br28 -0.00022 0.00046 -0.00007
Br29 -0.00423 0.00426 0.00089
Br30 0.00059 0.00090 -0.00078
Br31 -0.00261 -0.04899 0.00673
Br32 0.00244 0.00179 0.00052
Br33 0.00000 0.00031 -0.00032
Br34 0.00114 0.00100 0.00050
Br35 0.00010 -0.00033 0.00029
Br36 0.00009 -0.00010 0.00013
Br37 0.00010 0.00050 -0.00001
Br38 0.00013 0.00011 -0.00012
Br39 -0.00035 -0.00101 0.00039
Br40 -0.00104 0.00097 -0.00191
Br41 0.00020 0.00008 -0.00005
Br42 0.00010 0.00061 -0.00006
Y1 -0.00112 0.00183 0.00006
Y2 -0.01456 0.01167 0.00977
Y3 -0.00062 0.00090 -0.00058
Y4 0.00045 0.00049 -0.00057
Y5 -0.00148 -0.00229 0.00123
Y6 0.00117 -0.00160 -0.00078
Y7 -0.00013 -0.00120 0.00095
Y8 0.00074 -0.00128 0.00030
Y9 0.00033 0.00054 0.00024
Y10 -0.00019 -0.00025 -0.00024
Y11 0.00040 -0.00107 -0.00001
Y12 -0.00128 -0.00045 -0.00037
Ag1 -0.00007 0.00114 -0.00038
Ag2 0.01555 0.02214 -0.01666
Au1 0.00145 0.00504 0.00482
Au2 -0.00168 -0.00046 -0.00054

Br31 moved by -0.00373 -0.01453 0.00000; energy -208261.544756
K1 0.00031 0.00024 0.00024
K2 -0.00058 -0.00119 0.00067
Br1 0.00041 0.00090 -0.00008
Br2 -0.00078 -0.00065 0.00059
Br3 0.00032 -0.00050 0.00003
Br4 0.00034 -0.00029 0.00008
Br5 -0.00357 -0.00020 0.00147
Br6 0.00034 0.00029 -0.00078
Br7 -0.00007 -0.00025 0.00016
Br8 0.00023 -0.00004 0.00000
Br9 -0.00059 0.00107 0.00019
Br10 -0.00032 -0.00065 -0.00005
Br11 0.00027 0.00049 0.00006
Br12 0.00013 0.00016 0.00019
Br13 0.00008 -0.00002 -0.00005
Br14 0.00018 -0.00009 0.00003
Br15 -0.00020 -0.00019 0.00000
Br16 -0.00018 -0.00103 0.00344
Br17 0.00019 -0.00035 -0.00065
Br18 0.00066 0.00033 -0.00120
Br19 -0.00002 -0.00022 -0.00021
Br20 -0.00014 -0.00025 0.00023
Br21 -0.00031 -0.00057 0.00013
Br22 0.00008 -0.00026 -0.00015
Br23 -0.00012 0.00008 -0.00029
Br24 -0.00025 0.00019 -0.00011
Br25 0.00036 -0.00172 0.00016
Br26 0.00026 -0.00011 -0.00008
Br27 -0.00006 0.00015 -0.00007
Br28 -0.00037 0.00043 0.00000
Br29 0.00405 -0.00322 -0.00090
Br30 0.00022 -0.00123 -0.00004
Br31 0.00114 0.04835 -0.00528
Br32 -0.00222 -0.00161 -0.00083
Br33 -0.00032 -0.00038 -0.00036
Br34 -0.00166 -0.00134 -0.00162
Br35 0.00037 -0.00007 0.00043
Br36 0.00028 -0.00022 0.00042
Br37 -0.00022 0.00004 -0.00034
Br38 -0.00028 -0.00004 -0.00075
Br39 -0.00018 -0.00061 0.00043
Br40 0.00125 -0.00116 0.00209
Br41 -0.00009 -0.00024 -0.00005
Br42 -0.00003 -0.00047 0.00010
Y1 -0.00019 -0.00149 0.00002
Y2 0.01517 -0.01272 -0.01054
Y3 -0.00064 0.00026 -0.00025
Y4 0.00003 0.00000 0.00060
Y5 0.00159 0.00291 -0.00128
Y6 0.00040 -0.00079 0.00017
Y7 -0.00006 -0.00078 0.00037
Y8 0.00046 -0.00059 0.00051
Y9 -0.00036 -0.00010 -0.00167
Y10 0.00085 0.00130 0.00207
Y11 -0.00100 0.00144 -0.00032
Y12 0.00225 0.00079 0.00107
Ag1 0.00011 0.00129 -0.00028
Ag2 -0.01489 -0.02052 0.01552
Au1 -0.00088 -0.00504 -0.00214
Au2 -0.00177 0.00047 -0.00112

Br31 moved by 0.00168 0.00173 0.01480; energy -208261.544820
K1 0.00021 -0.00009 -0.00050
K2 0.00360 -0.00157 0.00813
Br1 0.00045 0.00126 0.00026
Br2 -0.00070 -0.00078 0.00084
Br3 0.00014 -0.00024 0.00050
Br4 0.00035 -0.00024 0.00016
Br5 -0.00276 -0.00182 -0.00041
Br6 -0.00184 0.00232 0.00438
Br7 -0.00051 -0.00042 0.00011
Br8 -0.00005 0.00008 0.00092
Br9 0.00106 -0.00039 -0.00177
Br10 -0.00313 0.00214 0.00321
Br11 -0.00006 0.00003 0.00017
Br12 0.00002 0.00021 0.00110
Br13 -0.00072 -0.00014 0.00078
Br14 -0.00041 -0.00046 0.00063
Br15 0.00026 0.00044 0.00058
Br16 -0.00013 -0.00144 0.00385
Br17 0.00008 -0.00004 -0.00027
Br18 -0.00186 0.00057 0.00450
Br19 0.00026 0.00014 0.00063
Br20 -0.00009 -0.00008 0.00082
Br21 -0.00003 0.00018 -0.00022
Br22 -0.00002 -0.00021 -0.00091
Br23 0.00012 0.00048 0.00017
Br24 -0.00034 0.00042 0.00043
Br25 0.00003 0.00064 -0.00050
Br26 0.00025 -0.00037 -0.00091
Br27 -0.00015 0.00020 -0.00007
Br28 -0.00029 0.00018 0.00003
Br29 -0.00010 0.00222 -0.00142
Br30 0.00059 0.00012 -0.00043
Br31 0.02431 -0.00602 -0.04178
Br32 0.00047 0.00033 -0.00034
Br33 -0.00007 0.00000 -0.00027
Br34 0.00077 0.00047 -0.00049
Br35 0.00029 -0.00020 0.00072
Br36 0.00017 -0.00015 0.00022
Br37 0.00004 0.00033 0.00001
Br38 -0.00013 -0.00006 -0.00088
Br39 -0.00019 -0.00083 0.00073
Br40 0.00131 -0.00182 0.00232
Br41 0.00030 0.00005 -0.00023
Br42 0.00003 0.00012 -0.00021
Y1 0.00129 0.00042 -0.00207
Y2 -0.01958 0.00999 0.01560
Y3 -0.00005 0.00057 -0.00206
Y4 0.00136 -0.00105 -0.00282
Y5 -0.00047 -0.00023 0.00110
Y6 0.00055 -0.00170 -0.00138
Y7 0.00017 0.00002 0.00122
Y8 0.00051 -0.00072 -0.00024
Y9 -0.00030 0.00031 -0.00163
Y10 -0.00008 -0.00004 0.00058
Y11 -0.00042 0.00001 0.00098
Y12 0.00090 0.00019 0.00297
Ag1 0.00006 0.00130 -0.00070
Ag2 -0.00474 -0.00504 0.00346
Au1 0.00099 0.00048 0.00117
Au2 -0.00174 -0.00006 -0.00077

Br31 moved by -0.00168 -0.00173 -0.01480; energy -208261.544810
K1 0.00044 0.00048 0.00063
K2 -0.00454 0.00072 -0.00821
Br1 0.00038 0.00128 -0.00020
Br2 -0.00067 -0.00065 0.00020
Br3 0.00024 -0.00047 0.00035
Br4 0.00045 0.00007 -0.00032
Br5 0.00290 0.00219 0.00034
Br6 0.00153 -0.00198 -0.00420
Br7 0.00126 0.00110 -0.00088
Br8 0.00059 -0.00040 -0.00083
Br9 -0.00082 0.00040 0.00199
Br10 0.00263 -0.00213 -0.00287
Br11 0.00067 0.00082 -0.00010
Br12 0.00034 -0.00018 -0.00062
Br13 0.00065 -0.00013 -0.00063
Br14 0.00061 -0.00010 -0.00038
Br15 -0.00052 -0.00073 -0.00015
Br16 0.00027 0.00128 -0.00453
Br17 0.00013 -0.00029 -0.00069
Br18 0.00172 -0.00129 -0.00429
Br19 -0.00034 -0.00064 -0.00079
Br20 -0.00047 -0.00008 -0.00040
Br21 0.00007 0.00001 0.00038
Br22 0.00013 -0.00002 0.00008
Br23 -0.00039 -0.00046 -0.00041
Br24 -0.00034 0.00014 -0.00041
Br25 0.00028 -0.00018 0.00029
Br26 -0.00005 -0.00019 0.00025
Br27 0.00002 0.00037 -0.00016
Br28 -0.00030 0.00071 -0.00010
Br29 0.00005 -0.00130 0.00137
Br30 0.00022 -0.00047 -0.00038
Br31 -0.02396 0.00621 0.04268
Br32 -0.00030 -0.00019 0.00000
Br33 -0.00024 -0.00007 -0.00041
Br34 -0.00126 -0.00078 -0.00059
Br35 0.00017 -0.00019 0.00000
Br36 0.00020 -0.00017 0.00033
Br37 -0.00017 0.00021 -0.00036
Br38 -0.00002 0.00013 0.00002
Br39 -0.00034 -0.00080 0.00008
Br40 -0.00110 0.00157 -0.00212
Br41 -0.00019 -0.00022 0.00013
Br42 0.00004 0.00001 0.00025
Y1 -0.00260 -0.00007 0.00217
Y2 0.01956 -0.01052 -0.01627
Y3 -0.00120 0.00061 0.00124
Y4 -0.00087 0.00152 0.00284
Y5 0.00058 0.00084 -0.00119
Y6 0.00101 -0.00070 0.00078
Y7 -0.00037 -0.00202 0.00010
Y8 0.00069 -0.00115 0.00105
Y9 0.00027 0.00014 0.00023
Y10 0.00074 0.00109 0.00121
Y11 -0.00016 0.00035 -0.00131
Y12 0.00006 0.00017 -0.00229
Ag1 -0.00001 0.00114 0.00004
Ag2 0.00451 0.00554 -0.00346
Au1 -0.00045 -0.00064 0.00139
Au2 -0.00172 0.00008 -0.00088

Br32 moved by 0.01500 0.00003 0.00001; energy -208261.544070
K1 0.00037 0.00015 0.00006
K2 -0.00043 -0.00049 -0.00002
Br1 0.00059 0.00083 -0.00060
Br2 -0.00086 -0.00069 0.00059
Br3 0.00047 -0.00056 -0.00133
Br4 0.00025 -0.00016 0.00003
Br5 0.00049 0.00042 0.00006
Br6 0.00082 0.00042 -0.00066
Br7 -0.00007 0.00027 -0.00042
Br8 0.00026 -0.00017 0.00007
Br9 0.00032 0.00028 0.00038
Br10 0.00462 -0.00077 0.00125
Br11 0.00012 0.00031 -0.00021
Br12 0.00008 0.00006 0.00017
Br13 0.00009 -0.00018 -0.00003
Br14 0.00027 -0.00026 0.00002
Br15 -0.00009 -0.00012 0.00024
Br16 -0.00019 -0.00002 -0.00045
Br17 0.00011 -0.00016 -0.00049
Br18 -0.00019 -0.00030 0.00021
Br19 0.00010 -0.00017 -0.00013
Br20 -0.00016 -0.00016 -0.00004
Br21 0.00186 0.00378 0.00097
Br22 0.00384 0.00210 -0.00538
Br23 -0.00001 0.00009 -0.00009
Br24 -0.00019 0.00022 -0.00018
Br25 0.00108 0.00162 -0.00038
Br26 -0.00150 -0.00139 0.00017
Br27 0.00002 0.00040 -0.00040
Br28 -0.00012 0.00038 -0.00026
Br29 0.00832 -0.00105 -0.00028
Br30 -0.00086 -0.00263 0.00120
Br31 0.00153 0.00222 0.00018
Br32 -0.13770 0.02727 -0.01880
Br33 -0.00007 0.00002 -0.00038
Br34 -0.00002 -0.00017 -0.00040
Br35 0.00026 -0.00021 0.00046
Br36 0.00035 0.00005 0.00061
Br37 -0.00001 0.00029 -0.00022
Br38 0.00007 0.00001 -0.00046
Br39 -0.00024 -0.00085 0.00062
Br40 -0.00017 0.00011 0.00026
Br41 0.00052 -0.00066 -0.00025
Br42 0.00045 0.00001 -0.00012
Y1 -0.00019 0.00025 0.00006
Y2 -0.00091 -0.00172 0.00074
Y3 -0.00091 0.00047 -0.00072
Y4 -0.00032 0.00031 0.00016
Y5 0.00280 -0.00316 0.00065
Y6 -0.00025 -0.00115 0.00053
Y7 0.00110 -0.00079 0.00250
Y8 0.00020 -0.00094 0.00080
Y9 0.00035 0.00038 -0.00107
Y10 0.00016 0.00048 0.00087
Y11 -0.00103 -0.00114 -0.00031
Y12 -0.00063 0.00025 0.00039
Ag1 0.00022 0.00126 -0.00021
Ag2 0.00097 0.00059 0.00239
Au1 0.11525 -0.02126 0.02267
Au2 -0.00122 -0.00394 -0.00500

Br32 moved by -0.01500 -0.00003 -0.00001; energy -208261.544025
K1 0.00028 0.00023 0.00006
K2 -0.00020 -0.00040 0.00046
Br1 0.00023 0.00170 0.00065
Br2 -0.00051 -0.00073 0.00045
Br3 -0.00009 -0.00014 0.00220
Br4 0.00054 -0.00002 -0.00019
Br5 -0.00033 -0.00005 -0.00013
Br6 -0.00108 -0.00015 0.00075
Br7 0.00081 0.00042 -0.00035
Br8 0.00028 -0.00015 0.00003
Br9 -0.00009 -0.00028 -0.00016
Br10 -0.00491 0.00074 -0.00083
Br11 0.00049 0.00054 0.00028
Br12 0.00028 -0.00003 0.00031
Br13 -0.00016 -0.00009 0.00018
Br14 -0.00007 -0.00031 0.00023
Br15 -0.00015 -0.00015 0.00019
Br16 0.00033 -0.00016 -0.00018
Br17 0.00011 -0.00017 -0.00047
Br18 -0.00002 -0.00038 0.00012
Br19 -0.00017 -0.00033 -0.00004
Br20 -0.00039 -0.00001 0.00046
Br21 -0.00181 -0.00352 -0.00079
Br22 -0.00368 -0.00227 0.00442
Br23 -0.00025 -0.00006 -0.00015
Br24 -0.00049 0.00035 0.00020
Br25 -0.00078 -0.00118 0.00016
Br26 0.00168 0.00083 -0.00083
Br27 -0.00015 0.00017 0.00017
Br28 -0.00047 0.00051 0.00019
Br29 -0.00885 0.00205 0.00010
Br30 0.00166 0.00232 -0.00201
Br31 -0.00193 -0.00171 0.00026
Br32 0.14649 -0.02927 0.01983
Br33 -0.00024 -0.00009 -0.00030
Br34 -0.00045 -0.00013 -0.00068
Br35 0.00021 -0.00018 0.00027
Br36 0.00002 -0.00036 -0.00006
Br37 -0.00011 0.00025 -0.00013
Br38 -0.00021 0.00006 -0.00040
Br39 -0.00028 -0.00077 0.00020
Br40 0.00036 -0.00029 -0.00011
Br41 -0.00041 0.00050 0.00015
Br42 -0.00037 0.00013 0.00015
Y1 -0.00110 0.00011 0.00004
Y2 0.00142 0.00098 -0.00145
Y3 -0.00036 0.00070 -0.00012
Y4 0.00078 0.00017 -0.00016
Y5 -0.00262 0.00349 -0.00062
Y6 0.00180 -0.00125 -0.00112
Y7 -0.00127 -0.00120 -0.00115
Y8 0.00099 -0.00093 0.00002
Y9 -0.00037 0.00007 -0.00035
Y10 0.00049 0.00056 0.00093
Y11 0.00045 0.00150 0.00000
Y12 0.00158 0.00012 0.00031
Ag1 -0.00018 0.00117 -0.00045
Ag2 -0.00129 -0.00026 -0.00253
Au1 -0.12322 0.02339 -0.02136
Au2 -0.00221 0.00397 0.00336

Br32 moved by 0.00373 0.01453 0.00000; energy -208261.544624
K1 0.00029 0.00009 0.00011
K2 -0.00051 -0.00063 -0.00013
Br1 0.00036 0.00156 0.00053
Br2 -0.00066 -0.00051 0.00050
Br3 -0.00015 -0.00051 0.00135
Br4 0.00042 0.00012 -0.00005
Br5 0.00047 0.00085 -0.00006
Br6 0.00057 0.00021 -0.00068
Br7 -0.00049 0.00012 0.00159
Br8 0.00025 -0.00012 0.00009
Br9 0.00048 0.00025 0.00023
Br10 0.00004 -0.00015 -0.00009
Br11 0.00018 0.00008 -0.00004
Br12 0.00027 0.00000 0.00031
Br13 0.00002 -0.00027 -0.00004
Br14 0.00016 -0.00023 0.00001
Br15 -0.00008 -0.00001 0.00019
Br16 -0.00008 -0.00010 -0.00035
Br17 0.00003 -0.00007 -0.00057
Br18 -0.00005 -0.00004 0.00019
Br19 -0.00025 -0.00050 -0.00022
Br20 -0.00027 -0.00014 0.00030
Br21 0.00344 0.00409 0.00218
Br22 0.00333 -0.00024 -0.00349
Br23 -0.00050 -0.00045 -0.00009
Br24 -0.00036 0.00025 0.00002
Br25 0.00378 0.00630 -0.00086
Br26 -0.00066 -0.00102 -0.00300
Br27 0.00004 0.00019 -0.00026
Br28 -0.00021 0.00019 -0.00012
Br29 0.00336 -0.00401 0.00084
Br30 -0.00170 0.00166 -0.00004
Br31 0.00175 0.00206 0.00014
Br32 -0.00827 -0.06576 0.01740
Br33 -0.00013 -0.00003 -0.00034
Br34 -0.00035 0.00008 -0.00054
Br35 0.00027 0.00006 0.00025
Br36 0.00039 0.00023 0.00081
Br37 -0.00008 0.00030 -0.00016
Br38 -0.00006 0.00013 -0.00038
Br39 -0.00035 0.00015 -0.00094
Br40 -0.00006 0.00025 0.00049
Br41 -0.00022 0.00367 0.00021
Br42 0.00037 0.00052 -0.00015
Y1 -0.00092 0.00000 -0.00078
Y2 -0.00141 -0.00160 0.00012
Y3 -0.00044 0.00069 0.00007
Y4 0.00005 0.00117 0.00098
Y5 0.00456 0.04436 -0.01510
Y6 0.00143 -0.00087 -0.00107
Y7 0.00004 0.00091 0.00187
Y8 0.00041 -0.00081 0.00045
Y9 -0.00018 -0.00081 -0.00101
Y10 0.00046 0.00036 0.00100
Y11 -0.00256 -0.00267 -0.00152
Y12 0.00055 -0.00076 0.00010
Ag1 -0.00005 0.00112 -0.00037
Ag2 -0.00109 -0.00041 -0.00122
Au1 -0.00202 0.00809 -0.00070
Au2 -0.00359 0.00263 0.00206

Br32 moved by -0.00373 -0.01453 0.00000; energy -208261.544636
K1 0.00036 0.00029 0.00002
K2 -0.00012 -0.00026 0.00057
Br1 0.00046 0.00098 -0.00047
Br2 -0.00071 -0.00091 0.00054
Br3 0.00053 -0.00020 -0.00050
Br4 0.00038 -0.00029 -0.00011
Br5 -0.00031 -0.00047 -0.00001
Br6 -0.00081 0.00008 0.00074
Br7 0.00125 0.00057 -0.00238
Br8 0.00029 -0.00020 0.00001
Br9 -0.00025 -0.00024 -0.00001
Br10 -0.00054 0.00016 0.00043
Br11 0.00044 0.00076 0.00011
Br12 0.00009 0.00002 0.00017
Br13 -0.00008 0.00000 0.00019
Br14 0.00004 -0.00033 0.00025
Br15 -0.00016 -0.00027 0.00024
Br16 0.00022 -0.00008 -0.00028
Br17 0.00019 -0.00025 -0.00039
Br18 -0.00015 -0.00064 0.00014
Br19 0.00018 -0.00001 0.00005
Br20 -0.00029 -0.00003 0.00012
Br21 -0.00333 -0.00383 -0.00196
Br22 -0.00319 0.00000 0.00263
Br23 0.00023 0.00047 -0.00015
Br24 -0.00032 0.00031 -0.00001
Br25 -0.00340 -0.00574 0.00064
Br26 0.00083 0.00044 0.00231
Br27 -0.00017 0.00038 0.00003
Br28 -0.00038 0.00070 0.00005
Br29 -0.00342 0.00495 -0.00090
Br30 0.00246 -0.00198 -0.00076
Br31 -0.00216 -0.00154 0.00030
Br32 0.00735 0.06311 -0.01668
Br33 -0.00018 -0.00004 -0.00034
Br34 -0.00013 -0.00038 -0.00054
Br35 0.00019 -0.00045 0.00047
Br36 -0.00001 -0.00055 -0.00025
Br37 -0.00005 0.00024 -0.00019
Br38 -0.00009 -0.00006 -0.00048
Br39 -0.00017 -0.00178 0.00178
Br40 0.00025 -0.00043 -0.00034
Br41 0.00037 -0.00395 -0.00033
Br42 -0.00029 -0.00038 0.00018
Y1 -0.00038 0.00036 0.00089
Y2 0.00196 0.00081 -0.00083
Y3 -0.00082 0.00047 -0.00090
Y4 0.00042 -0.00069 -0.00097
Y5 -0.00413 -0.04094 0.01384
Y6 0.00013 -0.00152 0.00047
Y7 -0.00024 -0.00290 -0.00055
Y8 0.00078 -0.00106 0.00036
Y9 0.00016 0.00126 -0.00041
Y10 0.00019 0.00069 0.00080
Y11 0.00196 0.00303 0.00116
Y12 0.00040 0.00111 0.00059
Ag1 0.00009 0.00131 -0.00028
Ag2 0.00077 0.00074 0.00114
Au1 0.00320 -0.00825 0.00345
Au2 0.00010 -0.00261 -0.00369

Br32 moved by 0.00168 0.00173 0.01480; energy -208261.544925
K1 0.00032 0.00022 -0.00009
K2 -0.00042 -0.00051 0.00014
Br1 0.00037 0.00167 0.00053
Br2 -0.00070 -0.00067 0.00059
Br3 -0.00076 0.00004 0.00262
Br4 0.00041 -0.00007 0.00000
Br5 0.00024 0.00040 -0.00012
Br6 -0.00036 0.00008 -0.00018
Br7 -0.00047 0.00098 0.00228
Br8 0.00028 -0.00004 0.00037
Br9 0.00029 0.00004 0.00008
Br10 0.00128 -0.00017 0.00014
Br11 0.00041 0.00048 0.00029
Br12 0.00026 0.00006 0.00052
Br13 -0.00012 -0.00021 -0.00005
Br14 0.00005 -0.00030 0.00013
Br15 -0.00013 -0.00016 0.00026
Br16 0.00003 -0.00002 -0.00054
Br17 0.00020 -0.00021 -0.00026
Br18 -0.00006 -0.00028 0.00027
Br19 -0.00021 -0.00039 -0.00004
Br20 -0.00039 0.00003 0.00059
Br21 0.00143 0.00286 -0.00032
Br22 -0.00216 -0.00123 0.00058
Br23 -0.00048 -0.00022 -0.00012
Br24 -0.00047 0.00038 0.00034
Br25 -0.00051 -0.00068 0.00021
Br26 -0.00059 -0.00217 0.00191
Br27 -0.00034 0.00017 0.00015
Br28 -0.00058 0.00040 0.00016
Br29 0.00496 0.00007 -0.00354
Br30 0.00079 0.00031 -0.00122
Br31 0.00088 0.00113 -0.00010
Br32 -0.03168 0.01701 -0.02366
Br33 -0.00016 -0.00008 -0.00019
Br34 -0.00016 -0.00015 -0.00070
Br35 0.00028 -0.00023 0.00052
Br36 0.00020 -0.00007 0.00030
Br37 -0.00006 0.00024 -0.00004
Br38 -0.00010 0.00002 -0.00054
Br39 -0.00016 -0.00175 0.00181
Br40 0.00006 -0.00005 0.00004
Br41 0.00013 0.00053 -0.00017
Br42 0.00016 0.00003 -0.00010
Y1 -0.00106 -0.00010 -0.00081
Y2 -0.00004 -0.00123 0.00050
Y3 -0.00085 0.00055 -0.00088
Y4 0.00055 0.00055 0.00034
Y5 -0.00083 -0.01015 0.00601
Y6 0.00202 -0.00155 -0.00148
Y7 0.00094 -0.00109 -0.00040
Y8 0.00088 -0.00096 -0.00027
Y9 0.00008 0.00022 -0.00087
Y10 0.00028 0.00070 0.00078
Y11 -0.00026 -0.00024 0.00072
Y12 0.00010 0.00023 0.00077
Ag1 -0.00008 0.00116 -0.00061
Ag2 0.00042 0.00042 0.00171
Au1 0.02853 -0.00749 0.01161
Au2 -0.00265 0.00149 0.00000

Br32 moved by -0.00168 -0.00173 -0.01480; energy -208261.544932
K1 0.00033 0.00016 0.00021
K2 -0.00021 -0.00038 0.00030
Br1 0.00046 0.00087 -0.00047
Br2 -0.00067 -0.00076 0.00045
Br3 0.00111 -0.00073 -0.00171
Br4 0.00039 -0.00010 -0.00017
Br5 -0.00009 -0.00003 0.00005
Br6 0.00011 0.00021 0.00025
Br7 0.00126 -0.00032 -0.00315
Br8 0.00025 -0.00028 -0.00027
Br9 -0.00007 -0.00003 0.00013
Br10 -0.00174 0.00018 0.00021
Br11 0.00021 0.00036 -0.00022
Br12 0.00010 -0.00003 -0.00004
Br13 0.00005 -0.00006 0.00020
Br14 0.00015 -0.00026 0.00012
Br15 -0.00012 -0.00012 0.00017
Br16 0.00011 -0.00016 -0.00009
Br17 0.00002 -0.00011 -0.00070
Br18 -0.00015 -0.00040 0.00006
Br19 0.00013 -0.00011 -0.00013
Br20 -0.00016 -0.00020 -0.00017
Br21 -0.00137 -0.00264 0.00048
Br22 0.00228 0.00100 -0.00140
Br23 0.00021 0.00024 -0.00012
Br24 -0.00021 0.00019 -0.00032
Br25 0.00081 0.00110 -0.00043
Br26 0.00078 0.00165 -0.00261
Br27 0.00021 0.00041 -0.00038
Br28 -0.00001 0.00049 -0.00023
Br29 -0.00508 0.00087 0.00349
Br30 0.00003 -0.00066 0.00041
Br31 -0.00129 -0.00063 0.00054
Br32 0.03165 -0.01676 0.02281
Br33 -0.00015 0.00001 -0.00048
Br34 -0.00031 -0.00014 -0.00038
Br35 0.00019 -0.00017 0.00020
Br36 0.00017 -0.00026 0.00025
Br37 -0.00006 0.00030 -0.00030
Br38 -0.00005 0.00005 -0.00032
Br39 -0.00036 0.00008 -0.00094
Br40 0.00013 -0.00014 0.00010
Br41 -0.00002 -0.00070 0.00008
Br42 -0.00008 0.00011 0.00014
Y1 -0.00023 0.00046 0.00091
Y2 0.00060 0.00047 -0.00120
Y3 -0.00042 0.00061 0.00004
Y4 -0.00007 -0.00007 -0.00034
Y5 0.00096 0.01068 -0.00591
Y6 -0.00044 -0.00086 0.00087
Y7 -0.00115 -0.00091 0.00170
Y8 0.00031 -0.00091 0.00108
Y9 -0.00010 0.00023 -0.00055
Y10 0.00038 0.00034 0.00102
Y11 -0.00032 0.00061 -0.00103
Y12 0.00086 0.00013 -0.00008
Ag1 0.00012 0.00127 -0.00005
Ag2 -0.00082 -0.00010 -0.00188
Au1 -0.02776 0.00740 -0.00852
Au2 -0.00081 -0.00148 -0.00169

Br33 moved by 0.01500 0.00003 0.00001; energy -208261.544839
K1 -0.00055 0.00014 0.00020
K2 -0.00039 -0.00113 0.00014
Br1 0.00024 0.00107 0.00028
Br2 -0.00047 -0.00069 0.00018
Br3 -0.00002 -0.00025 0.00064
Br4 0.00073 -0.00028 -0.00029
Br5 0.00015 0.00037 0.00017
Br6 -0.00017 0.00023 0.00018
Br7 0.00075 0.00073 -0.00057
Br8 0.00034 -0.00015 -0.00001
Br9 0.00008 0.00033 0.00014
Br10 -0.00029 0.00009 0.00032
Br11 0.00083 0.00085 0.00017
Br12 0.00031 0.00009 0.00018
Br13 -0.00002 -0.00004 0.00008
Br14 0.00010 -0.00027 0.00016
Br15 0.00186 0.00368 -0.00164
Br16 0.00103 -0.00153 -0.00069
Br17 0.00648 0.00178 -0.00641
Br18 0.00016 -0.00019 0.00009
Br19 -0.00003 0.00004 0.00000
Br20 -0.00187 0.00029 0.00068
Br21 0.00001 0.00001 0.00010
Br22 0.00095 -0.00002 -0.00132
Br23 -0.00012 0.00021 0.00016
Br24 0.00129 0.00122 0.00459
Br25 0.00008 0.00016 -0.00009
Br26 0.00100 -0.00051 -0.00069
Br27 0.00669 0.00032 0.00116
Br28 0.00245 0.00399 0.00036
Br29 -0.00001 0.00039 0.00011
Br30 0.00045 -0.00030 -0.00044
Br31 -0.00013 0.00040 0.00029
Br32 0.00017 0.00008 -0.00018
Br33 -0.03629 -0.02022 -0.01648
Br34 0.00043 0.00226 0.00105
Br35 0.00035 -0.00027 0.00043
Br36 0.00030 -0.00016 0.00044
Br37 -0.00273 -0.00240 0.00067
Br38 -0.00116 -0.00086 -0.00032
Br39 -0.00017 -0.00078 0.00047
Br40 0.00009 -0.00009 0.00015
Br41 -0.00020 0.00000 0.00012
Br42 -0.00025 0.00006 0.00013
Y1 -0.00125 -0.00041 0.00031
Y2 0.00036 -0.00064 -0.00058
Y3 -0.00075 0.00064 -0.00041
Y4 0.00025 -0.00009 -0.00028
Y5 -0.00052 0.00060 -0.00002
Y6 0.00223 -0.00193 -0.00153
Y7 -0.00291 -0.00244 0.00274
Y8 0.01303 0.00417 0.01713
Y9 -0.00054 0.00036 -0.00074
Y10 0.00752 0.01001 -0.00102
Y11 0.00003 0.00023 -0.00052
Y12 0.00163 -0.00090 -0.00067
Ag1 0.00039 0.00146 0.00065
Ag2 -0.00036 0.00020 0.00000
Au1 0.00020 -0.00002 0.00120
Au2 -0.00172 0.00010 -0.00096

Br33 moved by -0.01500 -0.00003 -0.00001; energy -208261.544843
K1 0.00121 0.00023 -0.00007
K2 -0.00024 0.00023 0.00031
Br1 0.00058 0.00147 -0.00021
Br2 -0.00090 -0.00073 0.00086
Br3 0.00040 -0.00045 0.00022
Br4 0.00007 0.00010 0.00012
Br5 0.00001 0.00001 -0.00024
Br6 -0.00009 0.00006 -0.00010
Br7 0.00000 -0.00005 -0.00020
Br8 0.00020 -0.00017 0.00010
Br9 0.00014 -0.00032 0.00008
Br10 -0.00022 -0.00008 0.00002
Br11 -0.00022 -0.00001 -0.00010
Br12 0.00006 -0.00007 0.00030
Br13 -0.00005 -0.00023 0.00006
Br14 0.00011 -0.00029 0.00010
Br15 -0.00210 -0.00398 0.00208
Br16 -0.00088 0.00132 0.00005
Br17 -0.00614 -0.00204 0.00531
Br18 -0.00036 -0.00049 0.00024
Br19 -0.00005 -0.00055 -0.00016
Br20 0.00132 -0.00045 -0.00025
Br21 0.00003 0.00018 0.00006
Br22 -0.00087 -0.00023 0.00051
Br23 -0.00015 -0.00019 -0.00040
Br24 -0.00198 -0.00065 -0.00456
Br25 0.00023 0.00030 -0.00012
Br26 -0.00078 -0.00006 0.00003
Br27 -0.00699 0.00026 -0.00147
Br28 -0.00306 -0.00315 -0.00046
Br29 -0.00006 0.00055 -0.00014
Br30 0.00036 -0.00004 -0.00036
Br31 -0.00027 0.00011 0.00016
Br32 0.00000 0.00007 -0.00016
Br33 0.03615 0.02014 0.01667
Br34 -0.00090 -0.00252 -0.00213
Br35 0.00012 -0.00013 0.00030
Br36 0.00007 -0.00016 0.00011
Br37 0.00262 0.00292 -0.00098
Br38 0.00102 0.00091 -0.00056
Br39 -0.00035 -0.00084 0.00035
Br40 0.00010 -0.00010 0.00000
Br41 0.00031 -0.00016 -0.00022
Br42 0.00032 0.00008 -0.00010
Y1 -0.00005 0.00078 -0.00020
Y2 0.00021 -0.00013 -0.00014
Y3 -0.00052 0.00053 -0.00042
Y4 0.00022 0.00057 0.00030
Y5 0.00063 0.00000 -0.00006
Y6 -0.00066 -0.00047 0.00091
Y7 0.00270 0.00045 -0.00143
Y8 -0.01192 -0.00624 -0.01696
Y9 0.00051 0.00009 -0.00068
Y10 -0.00692 -0.00871 0.00276
Y11 -0.00062 0.00013 0.00019
Y12 -0.00065 0.00126 0.00137
Ag1 -0.00034 0.00098 -0.00130
Ag2 0.00003 0.00016 -0.00007
Au1 0.00033 -0.00012 0.00139
Au2 -0.00173 -0.00008 -0.00069

Br33 moved by 0.00373 0.01453 0.00000; energy -208261.544592
K1 -0.00076 0.00026 0.00031
K2 -0.00081 -0.00183 -0.00008
Br1 0.00020 0.00069 0.00027
Br2 -0.00038 -0.00081 0.00010
Br3 -0.00003 -0.00025 0.00076
Br4 0.00063 -0.00038 -0.00023
Br5 0.00043 0.00063 0.00044
Br6 -0.00010 0.00030 0.00008
Br7 0.00056 0.00095 -0.00061
Br8 -0.00008 0.00015 0.00019
Br9 0.00036 0.00071 0.00037
Br10 -0.00026 0.00016 0.00024
Br11 0.00083 0.00071 0.00028
Br12 0.00023 0.00026 0.00034
Br13 0.00001 0.00008 0.00002
Br14 0.00011 -0.00001 0.00005
Br15 0.00312 0.00799 -0.00346
Br16 -0.00199 0.00275 0.00011
Br17 0.00480 -0.00117 -0.00447
Br18 0.00014 0.00040 0.00003
Br19 0.00008 0.00022 -0.00004
Br20 -0.00154 0.00063 0.00300
Br21 -0.00008 -0.00014 0.00002
Br22 0.00111 -0.00018 -0.00127
Br23 0.00001 0.00038 0.00026
Br24 0.00104 0.00160 0.00474
Br25 0.00008 -0.00010 -0.00011
Br26 0.00067 -0.00045 -0.00069
Br27 0.00259 -0.00085 -0.00004
Br28 0.00494 0.00520 0.00124
Br29 -0.00014 0.00109 -0.00057
Br30 0.00053 -0.00038 -0.00045
Br31 -0.00001 0.00059 0.00022
Br32 0.00016 0.00006 -0.00022
Br33 -0.02911 -0.06467 0.00989
Br34 0.00129 0.00255 0.00227
Br35 0.00026 -0.00020 0.00030
Br36 0.00030 -0.00022 0.00037
Br37 -0.00290 -0.00153 -0.00544
Br38 -0.00198 0.00642 0.00255
Br39 -0.00022 -0.00074 0.00039
Br40 0.00008 -0.00014 0.00007
Br41 -0.00044 -0.00009 0.00045
Br42 -0.00035 -0.00021 0.00073
Y1 0.00001 -0.00173 -0.00048
Y2 -0.00006 -0.00138 -0.00051
Y3 -0.00047 0.00024 -0.00022
Y4 0.00008 -0.00043 -0.00001
Y5 -0.00063 0.00118 0.00052
Y6 0.00157 -0.00186 -0.00253
Y7 -0.00366 -0.00108 0.00201
Y8 0.00624 0.00706 0.00426
Y9 -0.00048 0.00058 -0.00048
Y10 0.01430 0.03520 -0.01230
Y11 0.00005 0.00067 -0.00054
Y12 0.00077 -0.00075 -0.00342
Ag1 0.00015 0.00181 0.00053
Ag2 0.00000 -0.00014 0.00044
Au1 0.00044 -0.00001 0.00131
Au2 -0.00172 0.00018 -0.00097

Br33 moved by -0.00373 -0.01453 0.00000; energy -208261.544607
K1 0.00140 0.00013 -0.00018
K2 0.00017 0.00093 0.00051
Br1 0.00062 0.00185 -0.00020
Br2 -0.00098 -0.00062 0.00094
Br3 0.00041 -0.00045 0.00010
Br4 0.00017 0.00021 0.00006
Br5 -0.00027 -0.00025 -0.00051
Br6 -0.00015 -0.00002 0.00000
Br7 0.00018 -0.00026 -0.00017
Br8 0.00061 -0.00047 -0.00009
Br9 -0.00014 -0.00070 -0.00014
Br10 -0.00025 -0.00015 0.00010
Br11 -0.00021 0.00014 -0.00021
Br12 0.00013 -0.00024 0.00013
Br13 -0.00008 -0.00035 0.00012
Br14 0.00009 -0.00055 0.00020
Br15 -0.00332 -0.00813 0.00383
Br16 0.00217 -0.00299 -0.00076
Br17 -0.00456 0.00080 0.00348
Br18 -0.00034 -0.00108 0.00030
Br19 -0.00016 -0.00072 -0.00013
Br20 0.00097 -0.00078 -0.00257
Br21 0.00012 0.00033 0.00015
Br22 -0.00101 -0.00005 0.00045
Br23 -0.00028 -0.00036 -0.00049
Br24 -0.00172 -0.00104 -0.00467
Br25 0.00024 0.00056 -0.00011
Br26 -0.00048 -0.00011 0.00002
Br27 -0.00267 0.00144 -0.00019
Br28 -0.00567 -0.00443 -0.00138
Br29 0.00008 -0.00015 0.00055
Br30 0.00027 0.00004 -0.00036
Br31 -0.00039 -0.00008 0.00023
Br32 0.00001 0.00009 -0.00012
Br33 0.02777 0.06203 -0.00912
Br34 -0.00173 -0.00280 -0.00331
Br35 0.00021 -0.00019 0.00042
Br36 0.00007 -0.00010 0.00018
Br37 0.00275 0.00203 0.00508
Br38 0.00177 -0.00619 -0.00338
Br39 -0.00031 -0.00089 0.00043
Br40 0.00011 -0.00005 0.00007
Br41 0.00054 -0.00008 -0.00053
Br42 0.00042 0.00034 -0.00069
Y1 -0.00131 0.00208 0.00059
Y2 0.00063 0.00060 -0.00021
Y3 -0.00079 0.00094 -0.00060
Y4 0.00040 0.00091 0.00003
Y5 0.00074 -0.00057 -0.00059
Y6 0.00001 -0.00055 0.00191
Y7 0.00346 -0.00097 -0.00069
Y8 -0.00513 -0.00888 -0.00368
Y9 0.00045 -0.00013 -0.00094
Y10 -0.01252 -0.03171 0.01292
Y11 -0.00064 -0.00030 0.00022
Y12 0.00021 0.00112 0.00408
Ag1 -0.00011 0.00063 -0.00119
Ag2 -0.00032 0.00049 -0.00052
Au1 0.00009 -0.00013 0.00128
Au2 -0.00173 -0.00016 -0.00068

Br33 moved by 0.00168 0.00173 0.01480; energy -208261.544540
K1 0.00018 0.00044 0.00032
K2 -0.00031 -0.00076 0.00067
Br1 0.00021 0.00113 0.00071
Br2 -0.00077 -0.00076 0.00064
Br3 -0.00026 -0.00011 0.00113
Br4 0.00046 -0.00036 0.00010
Br5 0.00029 0.00037 0.00038
Br6 -0.00021 0.00029 0.00071
Br7 0.00057 0.00060 -0.00084
Br8 0.00047 -0.00037 -0.00035
Br9 0.00023 0.00043 0.00026
Br10 -0.00028 0.00018 0.00081
Br11 0.00051 0.00068 -0.00043
Br12 0.00015 -0.00005 -0.00005
Br13 -0.00006 -0.00007 0.00017
Br14 0.00008 -0.00048 0.00031
Br15 0.00012 0.00040 0.00013
Br16 0.00026 -0.00006 -0.00088
Br17 -0.00225 -0.00165 -0.00089
Br18 -0.00001 -0.00030 -0.00017
Br19 0.00020 0.00027 0.00038
Br20 -0.00198 0.00148 0.00342
Br21 0.00005 0.00003 0.00040
Br22 -0.00071 -0.00030 -0.00068
Br23 0.00008 0.00043 0.00076
Br24 0.00167 0.00183 0.00753
Br25 0.00015 0.00023 0.00009
Br26 0.00080 -0.00053 -0.00072
Br27 0.00365 0.00019 -0.00135
Br28 0.00208 0.00333 -0.00144
Br29 0.00024 -0.00039 0.00095
Br30 0.00026 -0.00029 -0.00026
Br31 -0.00012 0.00031 0.00029
Br32 0.00006 0.00008 -0.00003
Br33 -0.02194 0.00493 -0.07455
Br34 0.00081 0.00241 -0.00031
Br35 0.00040 -0.00037 0.00065
Br36 0.00021 0.00002 0.00114
Br37 -0.00058 -0.00559 0.00464
Br38 -0.00053 0.00280 -0.00073
Br39 -0.00019 -0.00086 0.00067
Br40 -0.00003 0.00009 0.00071
Br41 -0.00034 0.00008 0.00025
Br42 -0.00097 0.00119 0.00164
Y1 -0.00135 0.00008 0.00153
Y2 0.00043 -0.00014 -0.00139
Y3 -0.00079 0.00101 -0.00057
Y4 0.00014 -0.00021 -0.00137
Y5 0.00020 0.00013 -0.00105
Y6 0.00236 -0.00276 -0.00381
Y7 -0.00173 -0.00139 0.00400
Y8 0.02267 0.00655 0.04560
Y9 -0.00006 0.00042 -0.00198
Y10 -0.00430 -0.01454 0.01669
Y11 0.00084 -0.00027 -0.00190
Y12 0.00067 -0.00180 -0.00142
Ag1 0.00054 0.00147 -0.00039
Ag2 -0.00038 0.00038 0.00002
Au1 -0.00014 -0.00006 0.00106
Au2 -0.00178 0.00021 -0.00120

Br33 moved by -0.00168 -0.00173 -0.01480; energy -208261.544536
K1 0.00049 -0.00005 -0.00020
K2 -0.00031 -0.00013 -0.00022
Br1 0.00061 0.00142 -0.00065
Br2 -0.00060 -0.00066 0.00041
Br3 0.00064 -0.00059 -0.00027
Br4 0.00033 0.00019 -0.00026
Br5 -0.00014 0.00000 -0.00046
Br6 -0.00004 -0.00001 -0.00063
Br7 0.00017 0.00008 0.00007
Br8 0.00007 0.00005 0.00045
Br9 -0.00001 -0.00042 -0.00005
Br10 -0.00023 -0.00017 -0.00047
Br11 0.00010 0.00017 0.00050
Br12 0.00022 0.00007 0.00054
Br13 -0.00001 -0.00020 -0.00002
Br14 0.00012 -0.00008 -0.00006
Br15 -0.00040 -0.00076 0.00034
Br16 -0.00014 -0.00010 0.00024
Br17 0.00244 0.00133 -0.00003
Br18 -0.00020 -0.00038 0.00050
Br19 -0.00028 -0.00079 -0.00054
Br20 0.00145 -0.00167 -0.00305
Br21 -0.00001 0.00016 -0.00023
Br22 0.00080 0.00006 -0.00015
Br23 -0.00035 -0.00042 -0.00100
Br24 -0.00238 -0.00129 -0.00764
Br25 0.00016 0.00023 -0.00031
Br26 -0.00060 -0.00003 0.00005
Br27 -0.00379 0.00039 0.00114
Br28 -0.00268 -0.00246 0.00139
Br29 -0.00030 0.00130 -0.00095
Br30 0.00055 -0.00005 -0.00055
Br31 -0.00028 0.00019 0.00015
Br32 0.00011 0.00007 -0.00031
Br33 0.02351 -0.00435 0.07660
Br34 -0.00126 -0.00267 -0.00079
Br35 0.00007 -0.00002 0.00007
Br36 0.00015 -0.00034 -0.00059
Br37 0.00045 0.00625 -0.00507
Br38 0.00038 -0.00277 -0.00018
Br39 -0.00034 -0.00076 0.00015
Br40 0.00022 -0.00028 -0.00056
Br41 0.00045 -0.00024 -0.00035
Br42 0.00102 -0.00101 -0.00155
Y1 0.00005 0.00028 -0.00143
Y2 0.00014 -0.00062 0.00067
Y3 -0.00047 0.00016 -0.00027
Y4 0.00034 0.00070 0.00138
Y5 -0.00009 0.00047 0.00097
Y6 -0.00082 0.00038 0.00323
Y7 0.00153 -0.00061 -0.00266
Y8 -0.02331 -0.00921 -0.04759
Y9 0.00005 0.00002 0.00055
Y10 0.00500 0.01572 -0.01474
Y11 -0.00141 0.00063 0.00158
Y12 0.00030 0.00214 0.00214
Ag1 -0.00050 0.00096 -0.00028
Ag2 0.00006 -0.00003 -0.00009
Au1 0.00067 -0.00008 0.00153
Au2 -0.00167 -0.00019 -0.00046

Br34 moved by 0.01500 0.00003 0.00001; energy -208261.544588
K1 -0.00012 0.00011 0.00110
K2 0.00018 -0.00098 0.00005
Br1 0.00039 0.00139 0.00012
Br2 -0.00057 -0.00072 0.00034
Br3 0.00008 -0.00048 0.00083
Br4 0.00057 0.00000 -0.00027
Br5 -0.00152 -0.00032 -0.00089
Br6 -0.00026 0.00010 0.00004
Br7 0.00062 0.00017 -0.00035
Br8 0.00052 -0.00026 0.00001
Br9 -0.00101 -0.00191 -0.00007
Br10 -0.00037 0.00000 0.00011
Br11 0.00045 0.00048 0.00001
Br12 0.00030 -0.00004 0.00010
Br13 -0.00002 -0.00018 0.00007
Br14 0.00010 -0.00034 0.00013
Br15 -0.00187 -0.00055 -0.00026
Br16 0.00033 0.00005 -0.00046
Br17 -0.00115 -0.00050 -0.00199
Br18 0.00119 0.00035 -0.00022
Br19 -0.00012 -0.00024 -0.00015
Br20 -0.00051 -0.00002 0.00030
Br21 0.00054 0.00050 0.00022
Br22 0.00039 -0.00023 -0.00041
Br23 -0.00024 0.00000 -0.00015
Br24 -0.00033 0.00045 0.00021
Br25 0.00153 0.00033 0.00082
Br26 0.00105 -0.00115 -0.00034
Br27 0.00017 0.00041 -0.00024
Br28 -0.00007 0.00058 -0.00011
Br29 -0.00033 0.00043 -0.00004
Br30 0.00058 -0.00109 0.00052
Br31 0.00027 0.00160 0.00105
Br32 0.00030 -0.00009 -0.00010
Br33 0.00052 0.00136 0.00048
Br34 -0.06943 0.01199 -0.00946
Br35 0.00034 -0.00024 0.00032
Br36 0.00038 -0.00019 -0.00007
Br37 0.00135 0.00109 0.00128
Br38 0.01020 -0.00209 0.00392
Br39 -0.00026 -0.00086 0.00032
Br40 0.00048 -0.00012 -0.00028
Br41 0.00497 -0.00082 -0.00206
Br42 0.00221 0.00154 -0.00181
Y1 -0.00151 -0.00006 0.00041
Y2 0.00179 -0.00034 -0.00062
Y3 -0.00081 0.00077 -0.00034
Y4 0.00038 0.00030 0.00014
Y5 -0.00114 0.00076 -0.00066
Y6 0.00119 -0.00142 -0.00043
Y7 -0.00105 -0.00061 0.00102
Y8 0.00014 -0.00195 0.00002
Y9 -0.00039 0.00022 -0.00027
Y10 0.02143 0.00408 0.02083
Y11 -0.00276 -0.00133 0.00065
Y12 0.03259 -0.01160 -0.01338
Ag1 0.00017 0.00115 0.00005
Ag2 -0.00045 0.00011 0.00004
Au1 0.00028 0.00003 0.00134
Au2 -0.00167 0.00039 -0.00142

Br34 moved by -0.01500 -0.00003 -0.00001; energy -208261.544586
K1 0.00078 0.00027 -0.00096
K2 -0.00080 0.00009 0.00039
Br1 0.00044 0.00115 -0.00005
Br2 -0.00080 -0.00071 0.00071
Br3 0.00030 -0.00023 0.00003
Br4 0.00022 -0.00017 0.00010
Br5 0.00168 0.00069 0.00081
Br6 0.00001 0.00019 0.00004
Br7 0.00013 0.00052 -0.00043
Br8 0.00003 -0.00006 0.00008
Br9 0.00124 0.00190 0.00028
Br10 -0.00014 0.00002 0.00023
Br11 0.00017 0.00037 0.00006
Br12 0.00006 0.00006 0.00037
Br13 -0.00004 -0.00009 0.00007
Br14 0.00010 -0.00023 0.00013
Br15 0.00162 0.00025 0.00074
Br16 -0.00020 -0.00023 -0.00018
Br17 0.00135 0.00018 0.00103
Br18 -0.00137 -0.00101 0.00054
Br19 0.00004 -0.00026 -0.00001
Br20 -0.00004 -0.00015 0.00013
Br21 -0.00050 -0.00031 -0.00004
Br22 -0.00028 0.00000 -0.00043
Br23 -0.00003 0.00002 -0.00009
Br24 -0.00035 0.00012 -0.00018
Br25 -0.00117 0.00012 -0.00101
Br26 -0.00085 0.00057 -0.00033
Br27 -0.00029 0.00016 0.00000
Br28 -0.00051 0.00032 0.00004
Br29 0.00026 0.00051 0.00001
Br30 0.00023 0.00077 -0.00134
Br31 -0.00066 -0.00106 -0.00059
Br32 -0.00014 0.00024 -0.00024
Br33 -0.00082 -0.00142 -0.00115
Br34 0.07079 -0.01305 0.00797
Br35 0.00013 -0.00015 0.00041
Br36 -0.00001 -0.00013 0.00063
Br37 -0.00146 -0.00053 -0.00159
Br38 -0.01063 0.00224 -0.00491
Br39 -0.00027 -0.00077 0.00050
Br40 -0.00029 -0.00007 0.00043
Br41 -0.00491 0.00065 0.00197
Br42 -0.00215 -0.00141 0.00186
Y1 0.00019 0.00041 -0.00029
Y2 -0.00120 -0.00043 -0.00010
Y3 -0.00046 0.00041 -0.00049
Y4 0.00010 0.00018 -0.00013
Y5 0.00125 -0.00014 0.00058
Y6 0.00038 -0.00098 -0.00019
Y7 0.00083 -0.00139 0.00032
Y8 0.00104 0.00006 0.00078
Y9 0.00037 0.00022 -0.00115
Y10 -0.02092 -0.00323 -0.01982
Y11 0.00216 0.00170 -0.00099
Y12 -0.03308 0.01284 0.01528
Ag1 -0.00013 0.00127 -0.00071
Ag2 0.00012 0.00024 -0.00011
Au1 0.00025 -0.00017 0.00125
Au2 -0.00179 -0.00037 -0.00023

Br34 moved by 0.00373 0.01453 0.00000; energy -208261.544915
K1 0.00036 0.00059 0.00020
K2 0.00006 0.00538 -0.00156
Br1 0.00042 0.00131 0.00019
Br2 -0.00075 -0.00088 0.00066
Br3 0.00021 -0.00017 0.00034
Br4 0.00026 -0.00020 0.00014
Br5 -0.00013 0.00073 0.00155
Br6 -0.00003 0.00034 0.00048
Br7 0.00043 0.00057 -0.00055
Br8 0.00036 -0.00019 0.00000
Br9 -0.00100 0.00331 0.00184
Br10 -0.00028 0.00029 0.00071
Br11 0.00043 0.00066 -0.00007
Br12 0.00016 0.00000 0.00015
Br13 -0.00012 -0.00011 0.00017
Br14 0.00002 -0.00032 0.00023
Br15 -0.00130 -0.00131 -0.00177
Br16 0.00039 0.00023 -0.00055
Br17 -0.00063 0.00045 0.00128
Br18 0.00031 -0.00014 -0.00013
Br19 0.00008 -0.00007 0.00006
Br20 -0.00032 0.00017 0.00050
Br21 -0.00001 0.00004 0.00008
Br22 -0.00012 0.00000 -0.00061
Br23 -0.00003 0.00017 0.00001
Br24 -0.00017 0.00057 0.00053
Br25 0.00021 0.00016 -0.00004
Br26 -0.00049 0.00061 -0.00045
Br27 0.00027 0.00044 -0.00025
Br28 -0.00003 0.00105 -0.00021
Br29 0.00006 0.00079 0.00000
Br30 -0.00001 0.00177 -0.00293
Br31 0.00076 0.00156 0.00084
Br32 0.00012 0.00027 -0.00018
Br33 0.00229 0.00237 0.00183
Br34 -0.00561 -0.02557 -0.01166
Br35 0.00028 -0.00032 0.00049
Br36 0.00018 -0.00021 0.00038
Br37 0.00157 0.00145 0.00172
Br38 0.00017 -0.00267 -0.00134
Br39 -0.00027 -0.00088 0.00053
Br40 0.00022 -0.00017 0.00019
Br41 -0.00116 0.00030 0.00048
Br42 0.00129 -0.00073 -0.00087
Y1 -0.00101 -0.00016 0.00062
Y2 -0.00067 -0.00173 -0.00207
Y3 -0.00057 0.00077 -0.00059
Y4 0.00019 -0.00006 -0.00062
Y5 0.00031 0.00031 0.00014
Y6 0.00076 -0.00155 -0.00081
Y7 -0.00005 -0.00170 0.00102
Y8 -0.00070 -0.00244 -0.00089
Y9 0.00005 0.00043 -0.00123
Y10 0.00672 0.00664 0.00889
Y11 -0.00074 0.00112 -0.00026
Y12 -0.00069 0.00628 0.00352
Ag1 0.00008 0.00126 -0.00091
Ag2 -0.00037 -0.00029 0.00019
Au1 0.00029 -0.00017 0.00127
Au2 -0.00203 -0.00034 -0.00068

Br34 moved by -0.00373 -0.01453 0.00000; energy -208261.544924
K1 0.00029 -0.00021 -0.00008
K2 -0.00059 -0.00587 0.00182
Br1 0.00041 0.00123 -0.00012
Br2 -0.00061 -0.00055 0.00038
Br3 0.00017 -0.00053 0.00052
Br4 0.00054 0.00002 -0.00031
Br5 0.00027 -0.00037 -0.00161
Br6 -0.00022 -0.00006 -0.00041
Br7 0.00031 0.00011 -0.00022
Br8 0.00019 -0.00013 0.00010
Br9 0.00118 -0.00324 -0.00159
Br10 -0.00023 -0.00028 -0.00037
Br11 0.00019 0.00019 0.00014
Br12 0.00020 0.00002 0.00033
Br13 0.00005 -0.00016 -0.00002
Br14 0.00018 -0.00024 0.00002
Br15 0.00105 0.00103 0.00220
Br16 -0.00024 -0.00041 -0.00009
Br17 0.00085 -0.00077 -0.00226
Br18 -0.00050 -0.00054 0.00046
Br19 -0.00016 -0.00043 -0.00022
Br20 -0.00024 -0.00034 -0.00008
Br21 0.00006 0.00015 0.00008
Br22 0.00023 -0.00023 -0.00023
Br23 -0.00024 -0.00015 -0.00025
Br24 -0.00051 -0.00001 -0.00052
Br25 0.00011 0.00031 -0.00018
Br26 0.00070 -0.00121 -0.00022
Br27 -0.00040 0.00014 0.00002
Br28 -0.00057 -0.00016 0.00013
Br29 -0.00013 0.00015 -0.00003
Br30 0.00084 -0.00213 0.00217
Br31 -0.00114 -0.00102 -0.00037
Br32 0.00005 -0.00011 -0.00016
Br33 -0.00266 -0.00249 -0.00256
Br34 0.00487 0.02490 0.01085
Br35 0.00019 -0.00008 0.00023
Br36 0.00019 -0.00011 0.00017
Br37 -0.00168 -0.00090 -0.00205
Br38 -0.00026 0.00274 0.00050
Br39 -0.00026 -0.00075 0.00029
Br40 -0.00003 -0.00002 -0.00004
Br41 0.00131 -0.00047 -0.00059
Br42 -0.00123 0.00088 0.00092
Y1 -0.00030 0.00053 -0.00050
Y2 0.00124 0.00096 0.00134
Y3 -0.00069 0.00040 -0.00024
Y4 0.00029 0.00055 0.00064
Y5 -0.00020 0.00030 -0.00022
Y6 0.00081 -0.00085 0.00021
Y7 -0.00015 -0.00030 0.00031
Y8 0.00190 0.00056 0.00172
Y9 -0.00007 0.00001 -0.00018
Y10 -0.00606 -0.00551 -0.00722
Y11 0.00014 -0.00077 -0.00006
Y12 0.00178 -0.00602 -0.00287
Ag1 -0.00004 0.00117 0.00025
Ag2 0.00004 0.00064 -0.00026
Au1 0.00024 0.00002 0.00132
Au2 -0.00142 0.00036 -0.00097

Br34 moved by 0.00168 0.00173 0.01480; energy -208261.544608
K1 0.00140 0.00043 -0.00060
K2 -0.00045 -0.00140 0.00311
Br1 0.00044 0.00147 0.00070
Br2 -0.00119 -0.00065 0.00134
Br3 -0.00021 -0.00043 0.00140
Br4 0.00004 -0.00023 0.00056
Br5 0.00010 0.00342 0.00413
Br6 -0.00004 0.00053 0.00082
Br7 0.00034 0.00046 -0.00090
Br8 0.00054 -0.00023 0.00025
Br9 0.00002 0.00289 -0.00006
Br10 -0.00029 0.00051 0.00099
Br11 0.00027 0.00055 -0.00029
Br12 0.00007 -0.00005 0.00045
Br13 -0.00026 -0.00025 0.00040
Br14 -0.00015 -0.00046 0.00053
Br15 -0.00008 -0.00408 0.00495
Br16 0.00000 -0.00014 -0.00077
Br17 -0.00155 0.00219 0.00313
Br18 -0.00028 -0.00068 -0.00003
Br19 0.00016 -0.00021 0.00061
Br20 -0.00024 0.00043 0.00089
Br21 -0.00017 -0.00022 0.00010
Br22 0.00001 -0.00024 -0.00123
Br23 -0.00002 0.00003 0.00046
Br24 -0.00020 0.00080 0.00088
Br25 0.00015 -0.00007 -0.00020
Br26 0.00000 -0.00020 -0.00109
Br27 0.00043 0.00065 -0.00049
Br28 0.00026 0.00097 -0.00045
Br29 0.00004 0.00086 -0.00009
Br30 0.00128 -0.00354 0.00379
Br31 0.00074 0.00139 0.00022
Br32 0.00024 0.00005 -0.00034
Br33 0.00175 0.00280 -0.00023
Br34 -0.01421 -0.01121 -0.06424
Br35 0.00041 -0.00033 0.00098
Br36 -0.00002 0.00003 0.00124
Br37 0.00432 0.00315 0.00496
Br38 0.00484 -0.00240 -0.00461
Br39 -0.00014 -0.00086 0.00098
Br40 -0.00015 0.00005 0.00107
Br41 -0.00464 0.00081 0.00218
Br42 -0.00244 -0.00137 0.00150
Y1 -0.00074 0.00056 0.00078
Y2 -0.00102 -0.00336 -0.00120
Y3 -0.00064 0.00091 -0.00185
Y4 0.00022 0.00008 -0.00192
Y5 -0.00048 0.00097 0.00148
Y6 0.00129 -0.00179 -0.00232
Y7 -0.00043 -0.00156 0.00245
Y8 -0.00105 -0.00390 -0.00006
Y9 0.00059 0.00005 -0.00310
Y10 0.01503 0.00521 0.03045
Y11 0.00155 0.00114 -0.00187
Y12 -0.00426 0.00509 0.01191
Ag1 0.00015 0.00103 -0.00182
Ag2 -0.00034 -0.00026 0.00081
Au1 0.00027 0.00006 0.00124
Au2 -0.00126 0.00051 -0.00199

Br34 moved by -0.00168 -0.00173 -0.01480; energy -208261.544615
K1 -0.00075 -0.00006 0.00072
K2 -0.00017 0.00052 -0.00268
Br1 0.00039 0.00106 -0.00064
Br2 -0.00017 -0.00078 -0.00030
Br3 0.00059 -0.00027 -0.00054
Br4 0.00076 0.00006 -0.00073
Br5 0.00003 -0.00298 -0.00409
Br6 -0.00021 -0.00024 -0.00075
Br7 0.00040 0.00022 0.00012
Br8 -0.00001 -0.00008 -0.00015
Br9 0.00020 -0.00290 0.00025
Br10 -0.00022 -0.00049 -0.00066
Br11 0.00035 0.00029 0.00037
Br12 0.00030 0.00007 0.00003
Br13 0.00019 -0.00002 -0.00026
Br14 0.00035 -0.00010 -0.00027
Br15 -0.00018 0.00388 -0.00461
Br16 0.00014 -0.00005 0.00015
Br17 0.00179 -0.00255 -0.00415
Br18 0.00008 -0.00001 0.00037
Br19 -0.00024 -0.00030 -0.00078
Br20 -0.00032 -0.00060 -0.00047
Br21 0.00022 0.00041 0.00007
Br22 0.00010 0.00001 0.00040
Br23 -0.00025 -0.00001 -0.00070
Br24 -0.00048 -0.00024 -0.00087
Br25 0.00017 0.00053 -0.00002
Br26 0.00019 -0.00035 0.00043
Br27 -0.00056 -0.00008 0.00026
Br28 -0.00086 -0.00008 0.00038
Br29 -0.00011 0.00009 0.00006
Br30 -0.00045 0.00311 -0.00448
Br31 -0.00114 -0.00088 0.00022
Br32 -0.00008 0.00010 0.00000
Br33 -0.00207 -0.00289 -0.00043
Br34 0.01568 0.01133 0.06512
Br35 0.00005 -0.00007 -0.00026
Br36 0.00039 -0.00036 -0.00070
Br37 -0.00451 -0.00264 -0.00540
Br38 -0.00496 0.00247 0.00380
Br39 -0.00039 -0.00077 -0.00017
Br40 0.00034 -0.00024 -0.00094
Br41 0.00476 -0.00097 -0.00226
Br42 0.00252 0.00151 -0.00147
Y1 -0.00056 -0.00019 -0.00069
Y2 0.00158 0.00258 0.00052
Y3 -0.00062 0.00025 0.00102
Y4 0.00026 0.00041 0.00194
Y5 0.00059 -0.00037 -0.00154
Y6 0.00028 -0.00060 0.00172
Y7 0.00024 -0.00043 -0.00114
Y8 0.00226 0.00206 0.00085
Y9 -0.00062 0.00040 0.00169
Y10 -0.01582 -0.00474 -0.03084
Y11 -0.00214 -0.00078 0.00157
Y12 0.00473 -0.00453 -0.01106
Ag1 -0.00011 0.00140 0.00118
Ag2 0.00001 0.00061 -0.00088
Au1 0.00027 -0.00021 0.00134
Au2 -0.00218 -0.00050 0.00033

Br35 moved by 0.01500 0.00003 0.00001; energy -208261.544709
K1 0.01249 -0.00347 -0.00830
K2 -0.00031 -0.00036 0.00021
Br1 0.00072 0.00171 0.00010
Br2 0.00416 -0.00141 0.00103
Br3 0.00030 -0.00030 0.00039
Br4 0.00234 0.00328 0.00045
Br5 0.00009 0.00010 0.00000
Br6 0.00040 0.00003 -0.00038
Br7 0.00032 0.00043 -0.00019
Br8 0.00086 0.00286 0.00250
Br9 0.00011 -0.00007 0.00013
Br10 -0.00019 -0.00005 -0.00032
Br11 0.00029 0.00072 0.00013
Br12 -0.00093 -0.00082 0.00044
Br13 0.00202 0.00237 -0.00134
Br14 0.00489 0.00329 -0.00291
Br15 0.00035 -0.00017 0.00004
Br16 -0.00013 0.00005 -0.00013
Br17 0.00072 -0.00022 -0.00086
Br18 -0.00050 -0.00060 0.00031
Br19 0.00036 0.00000 0.00005
Br20 -0.00008 -0.00010 0.00009
Br21 0.00008 0.00035 0.00018
Br22 0.00001 -0.00002 -0.00025
Br23 0.00035 0.00061 -0.00030
Br24 0.00009 -0.00078 -0.00001
Br25 0.00019 0.00046 0.00014
Br26 0.00005 -0.00019 -0.00020
Br27 -0.00013 0.00025 -0.00009
Br28 -0.00033 0.00046 0.00002
Br29 0.00003 0.00046 -0.00002
Br30 0.00040 -0.00008 -0.00041
Br31 -0.00012 0.00010 0.00029
Br32 0.00011 0.00011 -0.00013
Br33 -0.00004 -0.00003 -0.00018
Br34 -0.00013 -0.00013 -0.00037
Br35 -0.05385 -0.00769 -0.01599
Br36 -0.00134 -0.00013 -0.00009
Br37 0.00592 -0.00145 0.00342
Br38 0.00004 0.00005 -0.00025
Br39 -0.00294 -0.00383 0.00161
Br40 0.00110 0.00052 0.00495
Br41 -0.00019 -0.00017 0.00015
Br42 -0.00022 0.00009 0.00021
Y1 0.00104 -0.00076 -0.00096
Y2 -0.00011 -0.00007 -0.00009
Y3 0.00352 0.00484 0.00018
Y4 -0.00187 -0.00141 0.00152
Y5 -0.00001 -0.00006 -0.00028
Y6 0.00013 -0.00178 -0.00010
Y7 0.00001 -0.00117 0.00033
Y8 0.00076 -0.00041 0.00036
Y9 0.02090 0.00404 0.01528
Y10 -0.00083 0.00030 0.00043
Y11 0.00122 -0.00067 -0.00124
Y12 0.00062 0.00026 -0.00004
Ag1 -0.00110 0.00063 0.00022
Ag2 -0.00009 0.00022 -0.00016
Au1 0.00023 -0.00009 0.00128
Au2 -0.00176 -0.00008 -0.00082

Br35 moved by -0.01500 -0.00003 -0.00001; energy -208261.544698
K1 -0.01226 0.00402 0.00887
K2 -0.00032 -0.00053 0.00023
Br1 0.00010 0.00082 -0.00004
Br2 -0.00564 0.00001 -0.00002
Br3 0.00008 -0.00041 0.00047
Br4 -0.00156 -0.00350 -0.00063
Br5 0.00006 0.00027 -0.00007
Br6 -0.00065 0.00026 0.00045
Br7 0.00043 0.00025 -0.00059
Br8 -0.00032 -0.00314 -0.00239
Br9 0.00011 0.00008 0.00009
Br10 -0.00032 0.00006 0.00066
Br11 0.00032 0.00013 -0.00006
Br12 0.00129 0.00083 0.00003
Br13 -0.00210 -0.00268 0.00151
Br14 -0.00460 -0.00375 0.00310
Br15 -0.00060 -0.00011 0.00039
Br16 0.00027 -0.00023 -0.00050
Br17 -0.00049 -0.00010 -0.00011
Br18 0.00030 -0.00008 0.00001
Br19 -0.00044 -0.00050 -0.00022
Br20 -0.00047 -0.00006 0.00034
Br21 -0.00004 -0.00016 -0.00001
Br22 0.00010 -0.00021 -0.00058
Br23 -0.00062 -0.00059 0.00007
Br24 -0.00077 0.00134 0.00003
Br25 0.00013 0.00000 -0.00035
Br26 0.00014 -0.00038 -0.00047
Br27 0.00000 0.00033 -0.00015
Br28 -0.00026 0.00043 -0.00010
Br29 -0.00009 0.00048 -0.00001
Br30 0.00040 -0.00026 -0.00040
Br31 -0.00028 0.00041 0.00015
Br32 0.00006 0.00004 -0.00021
Br33 -0.00027 -0.00003 -0.00049
Br34 -0.00034 -0.00017 -0.00071
Br35 0.05522 0.00746 0.01723
Br36 0.00172 -0.00018 0.00066
Br37 -0.00582 0.00193 -0.00363
Br38 -0.00019 0.00002 -0.00061
Br39 0.00244 0.00219 -0.00076
Br40 -0.00093 -0.00071 -0.00484
Br41 0.00029 0.00001 -0.00025
Br42 0.00030 0.00005 -0.00017
Y1 -0.00233 0.00113 0.00108
Y2 0.00068 -0.00070 -0.00062
Y3 -0.00482 -0.00369 -0.00099
Y4 0.00236 0.00187 -0.00151
Y5 0.00012 0.00066 0.00021
Y6 0.00144 -0.00062 -0.00051
Y7 -0.00021 -0.00083 0.00100
Y8 0.00044 -0.00147 0.00046
Y9 -0.02156 -0.00387 -0.01775
Y10 0.00148 0.00075 0.00137
Y11 -0.00182 0.00104 0.00092
Y12 0.00035 0.00010 0.00074
Ag1 0.00114 0.00181 -0.00088
Ag2 -0.00024 0.00013 0.00009
Au1 0.00030 -0.00005 0.00131
Au2 -0.00169 0.00010 -0.00084

Br35 moved by 0.00373 0.01453 0.00000; energy -208261.544536
K1 -0.00054 0.00119 0.00131
K2 -0.00019 -0.00035 0.00010
Br1 0.00076 0.00172 0.00012
Br2 0.00148 -0.00234 0.00023
Br3 0.00008 -0.00004 0.00043
Br4 0.00436 0.00411 0.00156
Br5 -0.00001 -0.00006 -0.00006
Br6 0.00040 -0.00004 -0.00052
Br7 0.00056 0.00075 -0.00001
Br8 0.00203 0.00329 0.00406
Br9 0.00003 -0.00018 0.00006
Br10 -0.00006 -0.00015 -0.00049
Br11 0.00064 0.00115 0.00037
Br12 -0.00184 0.00360 0.00285
Br13 0.00443 0.00643 -0.00339
Br14 0.00474 0.00091 -0.00241
Br15 0.00005 -0.00059 0.00023
Br16 -0.00024 0.00022 0.00017
Br17 0.00046 -0.00037 -0.00093
Br18 -0.00046 -0.00097 0.00051
Br19 0.00049 0.00044 0.00015
Br20 -0.00049 0.00023 0.00026
Br21 0.00026 0.00055 0.00018
Br22 0.00008 0.00004 -0.00043
Br23 0.00053 0.00086 -0.00025
Br24 -0.00209 0.00352 0.00002
Br25 0.00043 0.00065 0.00035
Br26 0.00018 -0.00010 -0.00033
Br27 -0.00019 0.00167 -0.00121
Br28 -0.00026 0.00081 -0.00015
Br29 0.00000 0.00050 -0.00005
Br30 0.00044 -0.00002 -0.00050
Br31 -0.00013 0.00007 0.00025
Br32 0.00008 0.00034 -0.00022
Br33 -0.00019 -0.00002 -0.00047
Br34 -0.00025 -0.00025 -0.00061
Br35 -0.02096 -0.07441 0.01014
Br36 -0.00019 0.00097 0.00466
Br37 -0.00009 -0.00014 -0.00028
Br38 0.00009 -0.00009 -0.00036
Br39 -0.00429 -0.00085 -0.00636
Br40 0.00101 0.00050 0.00415
Br41 -0.00015 -0.00043 0.00026
Br42 -0.00034 0.00004 0.00047
Y1 0.00008 -0.00144 -0.00331
Y2 -0.00005 0.00018 0.00028
Y3 0.00842 0.04609 -0.01186
Y4 -0.00330 -0.00071 0.00195
Y5 -0.00030 -0.00042 -0.00003
Y6 0.00125 -0.00297 -0.00094
Y7 -0.00067 -0.00230 0.00063
Y8 0.00139 -0.00141 0.00093
Y9 0.00479 0.00739 -0.00087
Y10 -0.00013 0.00138 0.00132
Y11 -0.00009 -0.00067 -0.00254
Y12 0.00071 0.00062 0.00002
Ag1 -0.00117 0.00128 0.00008
Ag2 -0.00013 0.00022 -0.00016
Au1 0.00035 -0.00015 0.00129
Au2 -0.00175 -0.00025 -0.00067

Br35 moved by -0.00373 -0.01453 0.00000; energy -208261.544557
K1 0.00125 -0.00083 -0.00122
K2 -0.00044 -0.00054 0.00033
Br1 0.00007 0.00082 -0.00006
Br2 -0.00280 0.00092 0.00082
Br3 0.00030 -0.00066 0.00043
Br4 -0.00366 -0.00437 -0.00179
Br5 0.00017 0.00044 -0.00001
Br6 -0.00064 0.00032 0.00059
Br7 0.00019 -0.00006 -0.00076
Br8 -0.00145 -0.00353 -0.00389
Br9 0.00019 0.00018 0.00016
Br10 -0.00044 0.00016 0.00082
Br11 -0.00002 -0.00030 -0.00030
Br12 0.00216 -0.00351 -0.00234
Br13 -0.00442 -0.00658 0.00348
Br14 -0.00448 -0.00148 0.00263
Br15 -0.00029 0.00031 0.00020
Br16 0.00038 -0.00040 -0.00080
Br17 -0.00024 0.00006 -0.00003
Br18 0.00025 0.00027 -0.00018
Br19 -0.00055 -0.00095 -0.00031
Br20 -0.00007 -0.00039 0.00016
Br21 -0.00021 -0.00036 -0.00001
Br22 0.00002 -0.00027 -0.00040
Br23 -0.00080 -0.00084 0.00001
Br24 0.00146 -0.00307 0.00000
Br25 -0.00011 -0.00018 -0.00056
Br26 0.00002 -0.00046 -0.00034
Br27 0.00006 -0.00110 0.00100
Br28 -0.00033 0.00009 0.00008
Br29 -0.00006 0.00044 0.00002
Br30 0.00036 -0.00032 -0.00031
Br31 -0.00027 0.00043 0.00020
Br32 0.00009 -0.00019 -0.00012
Br33 -0.00011 -0.00004 -0.00021
Br34 -0.00022 -0.00005 -0.00047
Br35 0.02055 0.07082 -0.00815
Br36 0.00057 -0.00128 -0.00411
Br37 -0.00007 0.00069 -0.00009
Br38 -0.00024 0.00016 -0.00050
Br39 0.00372 -0.00081 0.00713
Br40 -0.00081 -0.00069 -0.00397
Br41 0.00025 0.00027 -0.00035
Br42 0.00041 0.00010 -0.00044
Y1 -0.00137 0.00181 0.00339
Y2 0.00061 -0.00095 -0.00099
Y3 -0.00882 -0.04172 0.01005
Y4 0.00373 0.00121 -0.00190
Y5 0.00041 0.00102 -0.00005
Y6 0.00032 0.00056 0.00034
Y7 0.00047 0.00029 0.00069
Y8 -0.00019 -0.00049 -0.00011
Y9 -0.00492 -0.00693 -0.00073
Y10 0.00079 -0.00033 0.00049
Y11 -0.00049 0.00102 0.00220
Y12 0.00026 -0.00025 0.00067
Ag1 0.00122 0.00113 -0.00074
Ag2 -0.00020 0.00014 0.00009
Au1 0.00018 0.00000 0.00129
Au2 -0.00170 0.00027 -0.00098

Br35 moved by 0.00168 0.00173 0.01480; energy -208261.544655
K1 -0.00718 0.00312 0.00633
K2 -0.00016 -0.00055 -0.00021
Br1 0.00068 0.00145 -0.00025
Br2 0.00158 -0.00158 -0.00137
Br3 0.00043 -0.00045 0.00030
Br4 0.00188 0.00264 -0.00132
Br5 0.00015 0.00012 0.00027
Br6 0.00008 0.00006 0.00005
Br7 0.00040 0.00040 0.00004
Br8 0.00154 0.00330 0.00108
Br9 0.00014 -0.00006 0.00041
Br10 -0.00032 0.00002 0.00010
Br11 0.00037 0.00079 0.00019
Br12 -0.00019 0.00194 0.00000
Br13 0.00019 0.00026 0.00010
Br14 -0.00054 -0.00095 -0.00009
Br15 -0.00047 -0.00009 0.00035
Br16 -0.00017 0.00020 0.00007
Br17 0.00010 -0.00048 -0.00071
Br18 -0.00010 0.00010 0.00062
Br19 -0.00011 -0.00034 -0.00045
Br20 -0.00016 -0.00024 -0.00026
Br21 0.00033 0.00058 0.00042
Br22 0.00000 0.00004 0.00022
Br23 -0.00020 0.00005 -0.00042
Br24 -0.00010 0.00020 -0.00062
Br25 0.00052 0.00068 0.00074
Br26 0.00001 -0.00012 0.00023
Br27 0.00012 -0.00136 0.00129
Br28 -0.00030 0.00030 0.00006
Br29 0.00000 0.00041 0.00006
Br30 0.00038 -0.00006 -0.00037
Br31 -0.00029 0.00018 0.00061
Br32 0.00018 -0.00003 -0.00001
Br33 -0.00009 -0.00011 -0.00005
Br34 -0.00028 -0.00002 0.00007
Br35 -0.02219 0.00425 -0.05989
Br36 -0.00028 0.00274 0.00690
Br37 0.00374 -0.00096 0.00180
Br38 -0.00004 0.00018 0.00025
Br39 0.00089 -0.00809 0.00590
Br40 0.00101 0.00065 0.00531
Br41 -0.00043 -0.00029 0.00048
Br42 -0.00053 0.00006 0.00070
Y1 0.00001 -0.00166 -0.00145
Y2 0.00018 -0.00023 -0.00101
Y3 -0.00159 -0.00968 0.01029
Y4 0.00005 0.00038 0.00081
Y5 -0.00010 -0.00015 -0.00110
Y6 0.00033 -0.00122 0.00101
Y7 0.00029 -0.00052 -0.00053
Y8 0.00019 0.00016 0.00067
Y9 0.02125 0.00320 0.02710
Y10 0.00000 0.00039 -0.00055
Y11 0.00016 -0.00114 -0.00344
Y12 0.00095 0.00025 -0.00122
Ag1 -0.00056 0.00113 0.00055
Ag2 -0.00007 0.00018 -0.00051
Au1 0.00011 -0.00004 0.00126
Au2 -0.00175 -0.00004 -0.00082

Br35 moved by -0.00168 -0.00173 -0.01480; energy -208261.544636
K1 0.00756 -0.00268 -0.00609
K2 -0.00046 -0.00034 0.00065
Br1 0.00015 0.00109 0.00031
Br2 -0.00294 0.00017 0.00244
Br3 -0.00005 -0.00025 0.00056
Br4 -0.00109 -0.00283 0.00117
Br5 0.00001 0.00026 -0.00033
Br6 -0.00034 0.00023 0.00003
Br7 0.00034 0.00028 -0.00082
Br8 -0.00097 -0.00356 -0.00098
Br9 0.00009 0.00007 -0.00019
Br10 -0.00018 -0.00001 0.00024
Br11 0.00025 0.00005 -0.00012
Br12 0.00056 -0.00194 0.00045
Br13 -0.00030 -0.00059 0.00008
Br14 0.00071 0.00037 0.00037
Br15 0.00022 -0.00018 0.00008
Br16 0.00031 -0.00038 -0.00071
Br17 0.00012 0.00016 -0.00025
Br18 -0.00010 -0.00077 -0.00029
Br19 0.00003 -0.00017 0.00028
Br20 -0.00040 0.00007 0.00068
Br21 -0.00029 -0.00039 -0.00025
Br22 0.00011 -0.00028 -0.00105
Br23 -0.00008 -0.00004 0.00019
Br24 -0.00059 0.00037 0.00063
Br25 -0.00020 -0.00023 -0.00095
Br26 0.00018 -0.00045 -0.00090
Br27 -0.00025 0.00188 -0.00148
Br28 -0.00029 0.00059 -0.00013
Br29 -0.00006 0.00053 -0.00009
Br30 0.00043 -0.00028 -0.00044
Br31 -0.00011 0.00033 -0.00016
Br32 -0.00001 0.00018 -0.00033
Br33 -0.00022 0.00005 -0.00063
Br34 -0.00020 -0.00028 -0.00115
Br35 0.02449 -0.00420 0.06199
Br36 0.00067 -0.00315 -0.00653
Br37 -0.00380 0.00147 -0.00214
Br38 -0.00010 -0.00011 -0.00111
Br39 -0.00145 0.00662 -0.00519
Br40 -0.00082 -0.00085 -0.00523
Br41 0.00054 0.00013 -0.00057
Br42 0.00061 0.00008 -0.00067
Y1 -0.00131 0.00202 0.00158
Y2 0.00039 -0.00054 0.00028
Y3 0.00033 0.01075 -0.01095
Y4 0.00046 0.00012 -0.00082
Y5 0.00021 0.00077 0.00102
Y6 0.00125 -0.00117 -0.00161
Y7 -0.00049 -0.00147 0.00186
Y8 0.00100 -0.00203 0.00016
Y9 -0.02287 -0.00314 -0.02996
Y10 0.00066 0.00065 0.00234
Y11 -0.00076 0.00151 0.00312
Y12 0.00001 0.00010 0.00191
Ag1 0.00061 0.00130 -0.00120
Ag2 -0.00026 0.00017 0.00044
Au1 0.00042 -0.00011 0.00133
Au2 -0.00170 0.00006 -0.00083

Br36 moved by 0.01500 0.00003 0.00001; energy -208261.544540
K1 0.00060 0.00027 0.00041
K2 -0.00039 -0.00041 0.00026
Br1 0.00224 0.00129 0.00091
Br2 0.00380 -0.00299 -0.00210
Br3 0.00047 -0.00050 0.00036
Br4 0.00285 0.00195 -0.00284
Br5 0.00085 0.00097 -0.00061
Br6 0.00024 -0.00012 -0.00003
Br7 0.00033 0.00038 -0.00041
Br8 0.00018 -0.00013 0.00008
Br9 0.00015 0.00019 -0.00001
Br10 -0.00028 -0.00003 0.00007
Br11 0.00028 0.00044 0.00001
Br12 0.00006 0.00003 0.00025
Br13 -0.00031 -0.00013 0.00016
Br14 0.00002 -0.00003 0.00024
Br15 0.00000 -0.00010 0.00000
Br16 0.00010 -0.00010 -0.00029
Br17 0.00034 -0.00025 -0.00095
Br18 -0.00015 -0.00041 0.00018
Br19 0.00009 -0.00048 0.00017
Br20 -0.00006 -0.00010 0.00042
Br21 0.00123 0.00227 0.00120
Br22 -0.00008 0.00006 -0.00026
Br23 0.00034 -0.00204 0.00045
Br24 0.00015 0.00017 0.00089
Br25 0.00230 0.00142 0.00184
Br26 0.00015 -0.00006 -0.00013
Br27 -0.00023 0.00033 0.00002
Br28 -0.00040 0.00041 0.00011
Br29 0.00013 0.00050 -0.00005
Br30 0.00057 -0.00012 -0.00050
Br31 0.00006 0.00009 0.00019
Br32 0.00025 0.00024 -0.00019
Br33 -0.00004 0.00005 -0.00033
Br34 -0.00005 -0.00020 -0.00077
Br35 -0.00129 -0.00020 0.00005
Br36 -0.07630 0.01333 -0.01555
Br37 0.00003 0.00040 -0.00018
Br38 -0.00004 0.00005 -0.00078
Br39 -0.00130 -0.00281 -0.00006
Br40 0.00754 -0.00193 0.00333
Br41 -0.00124 -0.00039 -0.00022
Br42 -0.00060 -0.00013 -0.00290
Y1 -0.00055 0.00018 0.00007
Y2 -0.00058 -0.00086 -0.00019
Y3 0.00028 0.00008 -0.00046
Y4 0.00041 0.00113 -0.00026
Y5 -0.00085 -0.00094 -0.00024
Y6 -0.00078 -0.00042 -0.00122
Y7 0.00017 -0.00114 0.00048
Y8 0.00031 -0.00118 -0.00037
Y9 0.03469 -0.01161 -0.01354
Y10 -0.00024 0.00047 0.00126
Y11 0.02711 0.00300 0.03004
Y12 0.00026 -0.00087 0.00190
Ag1 -0.00092 0.00077 -0.00029
Ag2 -0.00015 0.00019 -0.00005
Au1 0.00014 -0.00001 0.00126
Au2 -0.00188 0.00001 -0.00084

Br36 moved by -0.01500 -0.00003 -0.00001; energy -208261.544524
K1 0.00005 0.00011 -0.00029
K2 -0.00024 -0.00048 0.00018
Br1 -0.00135 0.00123 -0.00082
Br2 -0.00522 0.00158 0.00316
Br3 -0.00009 -0.00021 0.00049
Br4 -0.00207 -0.00214 0.00270
Br5 -0.00068 -0.00058 0.00051
Br6 -0.00049 0.00040 0.00010
Br7 0.00041 0.00030 -0.00036
Br8 0.00035 -0.00019 0.00002
Br9 0.00007 -0.00018 0.00023
Br10 -0.00023 0.00004 0.00027
Br11 0.00034 0.00041 0.00006
Br12 0.00030 -0.00001 0.00023
Br13 0.00024 -0.00013 -0.00001
Br14 0.00018 -0.00052 0.00002
Br15 -0.00025 -0.00018 0.00043
Br16 0.00004 -0.00008 -0.00034
Br17 -0.00012 -0.00007 -0.00002
Br18 -0.00005 -0.00027 0.00015
Br19 -0.00017 -0.00002 -0.00034
Br20 -0.00050 -0.00006 0.00001
Br21 -0.00117 -0.00208 -0.00103
Br22 0.00019 -0.00029 -0.00057
Br23 -0.00061 0.00203 -0.00069
Br24 -0.00084 0.00039 -0.00086
Br25 -0.00197 -0.00094 -0.00202
Br26 0.00005 -0.00050 -0.00053
Br27 0.00010 0.00024 -0.00025
Br28 -0.00019 0.00049 -0.00018
Br29 -0.00019 0.00044 0.00001
Br30 0.00024 -0.00022 -0.00031
Br31 -0.00046 0.00042 0.00025
Br32 -0.00008 -0.00009 -0.00015
Br33 -0.00026 -0.00012 -0.00035
Br34 -0.00043 -0.00010 -0.00031
Br35 0.00176 -0.00020 0.00065
Br36 0.07860 -0.01441 0.01599
Br37 -0.00015 0.00014 -0.00016
Br38 -0.00011 0.00002 -0.00008
Br39 0.00078 0.00116 0.00086
Br40 -0.00754 0.00180 -0.00328
Br41 0.00133 0.00020 0.00017
Br42 0.00065 0.00027 0.00292
Y1 -0.00075 0.00019 0.00004
Y2 0.00115 0.00007 -0.00052
Y3 -0.00152 0.00109 -0.00036
Y4 0.00007 -0.00065 0.00028
Y5 0.00093 0.00153 0.00015
Y6 0.00234 -0.00195 0.00061
Y7 -0.00037 -0.00086 0.00084
Y8 0.00089 -0.00070 0.00117
Y9 -0.03626 0.01298 0.01332
Y10 0.00089 0.00057 0.00053
Y11 -0.02791 -0.00279 -0.03145
Y12 0.00073 0.00122 -0.00120
Ag1 0.00095 0.00166 -0.00037
Ag2 -0.00018 0.00016 -0.00002
Au1 0.00039 -0.00013 0.00133
Au2 -0.00158 0.00001 -0.00081

Br36 moved by 0.00373 0.01453 0.00000; energy -208261.544955
K1 0.00050 0.00025 -0.00026
K2 -0.00030 -0.00045 0.00012
Br1 0.00058 0.00118 0.00005
Br2 -0.00175 0.00016 0.00124
Br3 0.00011 -0.00024 0.00023
Br4 0.00245 -0.00089 -0.00181
Br5 0.00029 0.00030 -0.00034
Br6 -0.00012 0.00020 -0.00012
Br7 0.00042 0.00048 -0.00027
Br8 0.00036 0.00005 0.00049
Br9 0.00006 -0.00008 0.00010
Br10 -0.00030 0.00001 0.00003
Br11 0.00039 0.00055 0.00019
Br12 0.00015 0.00027 0.00069
Br13 0.00030 0.00023 -0.00008
Br14 0.00046 0.00009 -0.00003
Br15 -0.00019 -0.00022 0.00039
Br16 0.00002 0.00001 -0.00017
Br17 0.00012 -0.00026 -0.00046
Br18 -0.00013 -0.00036 0.00033
Br19 0.00000 -0.00014 -0.00021
Br20 -0.00025 -0.00007 0.00022
Br21 0.00343 0.00329 0.00296
Br22 0.00000 0.00011 0.00000
Br23 -0.00097 0.00244 -0.00048
Br24 -0.00030 0.00046 -0.00021
Br25 0.00166 0.00150 0.00148
Br26 0.00025 0.00005 0.00020
Br27 -0.00014 0.00020 0.00003
Br28 -0.00037 0.00045 0.00007
Br29 0.00001 0.00055 -0.00007
Br30 0.00064 -0.00015 -0.00055
Br31 -0.00015 0.00027 0.00022
Br32 0.00032 0.00046 -0.00014
Br33 -0.00012 -0.00007 -0.00016
Br34 -0.00022 -0.00021 -0.00040
Br35 -0.00013 0.00092 0.00305
Br36 -0.00569 -0.02014 -0.01866
Br37 -0.00001 0.00019 -0.00002
Br38 -0.00003 -0.00005 -0.00030
Br39 -0.00162 0.00485 0.00269
Br40 0.00009 -0.00213 -0.00109
Br41 -0.00046 -0.00036 -0.00230
Br42 -0.00120 -0.00036 0.00207
Y1 -0.00063 -0.00016 -0.00057
Y2 0.00020 -0.00057 -0.00005
Y3 -0.00227 -0.00072 -0.00194
Y4 -0.00016 -0.00066 0.00063
Y5 -0.00159 -0.00101 -0.00143
Y6 0.00076 -0.00088 0.00006
Y7 -0.00003 -0.00125 -0.00002
Y8 0.00056 -0.00079 0.00001
Y9 -0.00138 0.00414 0.00165
Y10 0.00029 0.00067 0.00039
Y11 0.00755 0.00465 0.01200
Y12 0.00034 0.00153 0.00036
Ag1 -0.00016 0.00175 -0.00039
Ag2 -0.00017 0.00007 -0.00012
Au1 0.00029 -0.00007 0.00132
Au2 -0.00171 -0.00007 -0.00065

Br36 moved by -0.00373 -0.01453 0.00000; energy -208261.544959
K1 0.00016 0.00014 0.00039
K2 -0.00033 -0.00045 0.00031
Br1 0.00025 0.00135 0.00002
Br2 0.00042 -0.00160 -0.00023
Br3 0.00027 -0.00046 0.00063
Br4 -0.00168 0.00072 0.00167
Br5 -0.00012 0.00007 0.00026
Br6 -0.00013 0.00008 0.00020
Br7 0.00032 0.00021 -0.00051
Br8 0.00018 -0.00037 -0.00039
Br9 0.00016 0.00009 0.00012
Br10 -0.00021 0.00000 0.00030
Br11 0.00023 0.00029 -0.00012
Br12 0.00021 -0.00025 -0.00020
Br13 -0.00037 -0.00050 0.00023
Br14 -0.00025 -0.00064 0.00029
Br15 -0.00006 -0.00006 0.00004
Br16 0.00012 -0.00020 -0.00047
Br17 0.00010 -0.00006 -0.00050
Br18 -0.00008 -0.00032 0.00000
Br19 -0.00008 -0.00037 0.00005
Br20 -0.00030 -0.00009 0.00020
Br21 -0.00347 -0.00318 -0.00287
Br22 0.00011 -0.00034 -0.00084
Br23 0.00074 -0.00252 0.00024
Br24 -0.00038 0.00010 0.00024
Br25 -0.00131 -0.00103 -0.00166
Br26 -0.00006 -0.00061 -0.00087
Br27 0.00001 0.00037 -0.00026
Br28 -0.00022 0.00044 -0.00014
Br29 -0.00008 0.00040 0.00004
Br30 0.00016 -0.00019 -0.00026
Br31 -0.00025 0.00023 0.00022
Br32 -0.00016 -0.00031 -0.00020
Br33 -0.00019 0.00000 -0.00052
Br34 -0.00025 -0.00009 -0.00068
Br35 0.00059 -0.00132 -0.00231
Br36 0.00584 0.01979 0.01923
Br37 -0.00011 0.00035 -0.00033
Br38 -0.00011 0.00012 -0.00057
Br39 0.00103 -0.00633 -0.00183
Br40 0.00014 0.00193 0.00125
Br41 0.00056 0.00020 0.00218
Br42 0.00127 0.00051 -0.00204
Y1 -0.00068 0.00052 0.00067
Y2 0.00037 -0.00020 -0.00066
Y3 0.00100 0.00190 0.00111
Y4 0.00064 0.00115 -0.00061
Y5 0.00170 0.00161 0.00137
Y6 0.00082 -0.00151 -0.00067
Y7 -0.00017 -0.00075 0.00134
Y8 0.00064 -0.00109 0.00080
Y9 0.00151 -0.00379 -0.00312
Y10 0.00036 0.00037 0.00141
Y11 -0.00804 -0.00413 -0.01230
Y12 0.00062 -0.00117 0.00033
Ag1 0.00020 0.00068 -0.00027
Ag2 -0.00016 0.00028 0.00004
Au1 0.00024 -0.00008 0.00126
Au2 -0.00174 0.00009 -0.00100

Br36 moved by 0.00168 0.00173 0.01480; energy -208261.544498
K1 0.00063 -0.00001 -0.00108
K2 -0.00028 -0.00038 -0.00026
Br1 0.00059 0.00065 -0.00009
Br2 -0.00472 0.00166 0.00337
Br3 0.00034 -0.00039 -0.00014
Br4 -0.00340 -0.00225 0.00210
Br5 -0.00054 -0.00024 -0.00037
Br6 -0.00005 -0.00010 -0.00081
Br7 0.00048 0.00032 0.00021
Br8 0.00038 0.00035 0.00095
Br9 -0.00040 -0.00055 0.00010
Br10 -0.00035 -0.00013 -0.00063
Br11 0.00048 0.00049 0.00068
Br12 0.00013 0.00058 0.00102
Br13 0.00045 0.00044 -0.00027
Br14 0.00057 0.00038 -0.00018
Br15 -0.00036 -0.00026 0.00089
Br16 -0.00002 0.00005 0.00018
Br17 -0.00031 0.00012 0.00062
Br18 -0.00016 -0.00053 0.00081
Br19 -0.00005 -0.00023 -0.00040
Br20 -0.00035 -0.00010 0.00050
Br21 0.00291 0.00416 0.00069
Br22 0.00001 0.00038 0.00045
Br23 -0.00022 0.00007 -0.00071
Br24 0.00042 -0.00013 0.00143
Br25 0.00567 0.00379 0.00624
Br26 0.00031 0.00037 0.00057
Br27 -0.00040 0.00006 0.00043
Br28 -0.00060 0.00028 0.00047
Br29 -0.00001 0.00050 -0.00019
Br30 0.00079 0.00004 -0.00085
Br31 -0.00005 0.00006 0.00018
Br32 0.00045 0.00059 -0.00023
Br33 0.00002 0.00002 0.00052
Br34 -0.00056 0.00004 0.00044
Br35 -0.00034 0.00457 0.00699
Br36 -0.02111 -0.01660 -0.07841
Br37 0.00009 0.00024 0.00048
Br38 -0.00038 0.00031 0.00087
Br39 -0.00061 0.00269 0.00034
Br40 0.00440 -0.00254 -0.00447
Br41 -0.00131 -0.00356 0.00439
Br42 -0.00350 0.00108 0.00600
Y1 -0.00049 -0.00010 -0.00196
Y2 0.00032 0.00017 0.00098
Y3 -0.00220 -0.00285 -0.00116
Y4 -0.00017 -0.00037 0.00183
Y5 -0.00238 -0.00325 -0.00042
Y6 0.00008 0.00007 0.00056
Y7 0.00016 -0.00116 -0.00154
Y8 0.00039 -0.00091 -0.00188
Y9 -0.00357 0.00288 0.00903
Y10 0.00102 -0.00004 -0.00172
Y11 0.02462 0.00595 0.04545
Y12 0.00390 0.00200 -0.00168
Ag1 0.00092 0.00124 -0.00104
Ag2 -0.00027 0.00030 -0.00040
Au1 0.00025 -0.00003 0.00143
Au2 -0.00164 -0.00019 -0.00029

Br36 moved by -0.00168 -0.00173 -0.01480; energy -208261.544474
K1 0.00003 0.00039 0.00121
K2 -0.00035 -0.00051 0.00070
Br1 0.00024 0.00189 0.00016
Br2 0.00338 -0.00310 -0.00232
Br3 0.00004 -0.00031 0.00100
Br4 0.00418 0.00207 -0.00227
Br5 0.00070 0.00061 0.00031
Br6 -0.00021 0.00038 0.00089
Br7 0.00026 0.00037 -0.00099
Br8 0.00016 -0.00067 -0.00086
Br9 0.00063 0.00056 0.00013
Br10 -0.00015 0.00015 0.00097
Br11 0.00014 0.00036 -0.00061
Br12 0.00023 -0.00056 -0.00055
Br13 -0.00051 -0.00071 0.00041
Br14 -0.00037 -0.00094 0.00043
Br15 0.00011 -0.00001 -0.00046
Br16 0.00015 -0.00023 -0.00081
Br17 0.00053 -0.00045 -0.00159
Br18 -0.00004 -0.00015 -0.00048
Br19 -0.00003 -0.00028 0.00023
Br20 -0.00020 -0.00007 -0.00008
Br21 -0.00288 -0.00400 -0.00050
Br22 0.00009 -0.00062 -0.00129
Br23 -0.00006 -0.00003 0.00047
Br24 -0.00110 0.00067 -0.00138
Br25 -0.00543 -0.00339 -0.00656
Br26 -0.00012 -0.00093 -0.00124
Br27 0.00028 0.00051 -0.00066
Br28 0.00001 0.00061 -0.00054
Br29 -0.00006 0.00044 0.00016
Br30 0.00001 -0.00039 0.00005
Br31 -0.00036 0.00044 0.00027
Br32 -0.00029 -0.00044 -0.00010
Br33 -0.00033 -0.00009 -0.00120
Br34 0.00009 -0.00034 -0.00152
Br35 0.00077 -0.00483 -0.00605
Br36 0.02402 0.01657 0.08189
Br37 -0.00022 0.00031 -0.00083
Br38 0.00023 -0.00024 -0.00174
Br39 0.00008 -0.00435 0.00043
Br40 -0.00419 0.00236 0.00467
Br41 0.00142 0.00346 -0.00456
Br42 0.00364 -0.00099 -0.00611
Y1 -0.00082 0.00046 0.00208
Y2 0.00025 -0.00093 -0.00171
Y3 0.00095 0.00400 0.00038
Y4 0.00065 0.00084 -0.00181
Y5 0.00251 0.00390 0.00032
Y6 0.00150 -0.00247 -0.00115
Y7 -0.00036 -0.00083 0.00287
Y8 0.00080 -0.00096 0.00270
Y9 0.00311 -0.00225 -0.01033
Y10 -0.00037 0.00109 0.00354
Y11 -0.02729 -0.00608 -0.04880
Y12 -0.00296 -0.00166 0.00235
Ag1 -0.00088 0.00119 0.00039
Ag2 -0.00006 0.00006 0.00032
Au1 0.00028 -0.00011 0.00115
Au2 -0.00181 0.00021 -0.00136

Br37 moved by 0.01500 0.00003 0.00001; energy -208261.544759
K1 -0.00076 -0.00005 0.00045
K2 -0.00050 -0.00104 0.00005
Br1 -0.00038 0.00030 -0.00097
Br2 0.00009 -0.00040 0.00000
Br3 0.00001 -0.00026 0.00062
Br4 0.00076 -0.00011 -0.00032
Br5 0.00011 0.00038 0.00018
Br6 -0.00017 0.00022 0.00017
Br7 0.00084 0.00084 -0.00061
Br8 0.00063 -0.00105 -0.00005
Br9 0.00010 0.00027 0.00019
Br10 -0.00029 0.00009 0.00032
Br11 0.00067 0.00062 0.00019
Br12 0.00034 0.00001 0.00013
Br13 -0.00005 -0.00010 0.00012
Br14 0.00007 -0.00035 0.00015
Br15 0.00275 0.00424 0.00125
Br16 0.00021 -0.00003 -0.00038
Br17 0.00857 -0.00252 0.00265
Br18 0.00017 -0.00010 0.00010
Br19 -0.00015 0.00001 -0.00005
Br20 -0.00166 -0.00104 0.00076
Br21 0.00004 0.00004 0.00011
Br22 0.00013 -0.00019 -0.00089
Br23 -0.00019 0.00010 0.00010
Br24 0.00063 0.00363 0.00260
Br25 0.00018 0.00016 -0.00007
Br26 0.00064 -0.00042 -0.00058
Br27 0.00457 0.00329 -0.00336
Br28 0.00153 0.00286 -0.00181
Br29 -0.00003 0.00051 0.00000
Br30 0.00047 -0.00027 -0.00038
Br31 -0.00013 0.00040 0.00030
Br32 0.00013 0.00005 -0.00017
Br33 -0.00284 -0.00226 -0.00032
Br34 0.00117 0.00118 0.00363
Br35 0.00600 -0.00169 0.00363
Br36 0.00027 -0.00013 0.00042
Br37 -0.04707 -0.01694 -0.03039
Br38 -0.00141 0.00034 -0.00032
Br39 -0.00013 -0.00086 0.00061
Br40 0.00017 -0.00009 0.00027
Br41 -0.00019 -0.00004 0.00012
Br42 -0.00016 -0.00003 0.00020
Y1 -0.00117 -0.00017 0.00025
Y2 0.00031 -0.00072 -0.00061
Y3 -0.00051 0.00102 -0.00037
Y4 0.00040 0.00008 -0.00029
Y5 -0.00032 0.00053 0.00005
Y6 0.00256 -0.00181 -0.00148
Y7 -0.00225 -0.00249 0.00221
Y8 0.00584 0.00705 -0.00059
Y9 -0.00108 0.00000 -0.00110
Y10 0.02027 0.00546 0.02449
Y11 -0.00018 0.00024 -0.00050
Y12 0.00178 -0.00047 -0.00071
Ag1 0.00100 0.00152 -0.00035
Ag2 -0.00031 0.00014 0.00003
Au1 0.00025 -0.00005 0.00128
Au2 -0.00172 0.00011 -0.00095

Br37 moved by -0.01500 -0.00003 -0.00001; energy -208261.544763
K1 0.00141 0.00043 -0.00032
K2 -0.00013 0.00015 0.00039
Br1 0.00120 0.00222 0.00102
Br2 -0.00145 -0.00102 0.00103
Br3 0.00037 -0.00044 0.00024
Br4 0.00003 -0.00006 0.00016
Br5 0.00004 -0.00001 -0.00026
Br6 -0.00008 0.00006 -0.00010
Br7 -0.00010 -0.00016 -0.00017
Br8 -0.00009 0.00074 0.00015
Br9 0.00013 -0.00026 0.00003
Br10 -0.00021 -0.00007 0.00002
Br11 -0.00005 0.00023 -0.00012
Br12 0.00002 0.00001 0.00035
Br13 -0.00002 -0.00017 0.00003
Br14 0.00013 -0.00021 0.00011
Br15 -0.00296 -0.00445 -0.00080
Br16 -0.00008 -0.00015 -0.00026
Br17 -0.00813 0.00214 -0.00350
Br18 -0.00037 -0.00058 0.00023
Br19 0.00008 -0.00052 -0.00011
Br20 0.00110 0.00088 -0.00033
Br21 0.00001 0.00015 0.00006
Br22 -0.00003 -0.00005 0.00006
Br23 -0.00008 -0.00008 -0.00034
Br24 -0.00132 -0.00312 -0.00260
Br25 0.00014 0.00030 -0.00014
Br26 -0.00044 -0.00014 -0.00008
Br27 -0.00478 -0.00280 0.00320
Br28 -0.00211 -0.00193 0.00171
Br29 -0.00004 0.00043 -0.00003
Br30 0.00033 -0.00007 -0.00043
Br31 -0.00028 0.00011 0.00014
Br32 0.00003 0.00010 -0.00017
Br33 0.00251 0.00221 -0.00040
Br34 -0.00163 -0.00147 -0.00470
Br35 -0.00575 0.00135 -0.00304
Br36 0.00010 -0.00019 0.00013
Br37 0.04650 0.01726 0.02910
Br38 0.00125 -0.00027 -0.00055
Br39 -0.00040 -0.00077 0.00021
Br40 0.00002 -0.00010 -0.00012
Br41 0.00030 -0.00012 -0.00022
Br42 0.00024 0.00017 -0.00016
Y1 -0.00014 0.00054 -0.00014
Y2 0.00026 -0.00005 -0.00010
Y3 -0.00075 0.00016 -0.00046
Y4 0.00008 0.00041 0.00031
Y5 0.00043 0.00007 -0.00013
Y6 -0.00100 -0.00059 0.00086
Y7 0.00204 0.00052 -0.00089
Y8 -0.00455 -0.00895 0.00140
Y9 0.00105 0.00045 -0.00032
Y10 -0.01926 -0.00415 -0.02167
Y11 -0.00041 0.00013 0.00017
Y12 -0.00081 0.00083 0.00141
Ag1 -0.00089 0.00088 -0.00037
Ag2 -0.00002 0.00022 -0.00010
Au1 0.00028 -0.00010 0.00131
Au2 -0.00173 -0.00009 -0.00070

Br37 moved by 0.00373 0.01453 0.00000; energy -208261.544509
K1 -0.00058 0.00046 0.00018
K2 -0.00047 -0.00143 -0.00010
Br1 -0.00021 0.00041 0.00063
Br2 -0.00019 -0.00075 0.00008
Br3 -0.00011 -0.00022 0.00083
Br4 0.00054 -0.00051 -0.00009
Br5 0.00032 0.00055 0.00035
Br6 -0.00010 0.00029 0.00008
Br7 0.00097 0.00102 -0.00057
Br8 -0.00139 0.00267 0.00020
Br9 0.00021 0.00051 0.00015
Br10 -0.00024 0.00017 0.00018
Br11 0.00084 0.00107 0.00028
Br12 -0.00002 0.00031 0.00027
Br13 0.00009 0.00025 -0.00006
Br14 0.00010 0.00093 -0.00088
Br15 0.00542 0.00565 0.00281
Br16 -0.00015 0.00036 -0.00032
Br17 0.00201 -0.00250 -0.00065
Br18 0.00012 0.00005 0.00016
Br19 0.00024 0.00044 0.00025
Br20 -0.00308 0.00416 0.00300
Br21 -0.00005 -0.00008 0.00003
Br22 0.00027 -0.00029 -0.00108
Br23 0.00010 0.00044 0.00033
Br24 0.00189 0.00423 0.00445
Br25 0.00009 0.00000 -0.00014
Br26 0.00064 -0.00043 -0.00080
Br27 0.00417 0.00089 -0.00259
Br28 0.00349 0.00677 -0.00446
Br29 -0.00004 0.00067 -0.00007
Br30 0.00050 -0.00030 -0.00040
Br31 -0.00007 0.00049 0.00026
Br32 0.00011 0.00009 -0.00020
Br33 -0.00338 -0.00169 -0.00570
Br34 0.00089 0.00115 0.00311
Br35 0.00007 -0.00058 0.00019
Br36 0.00034 -0.00026 0.00027
Br37 -0.02763 -0.07562 0.00990
Br38 -0.00045 0.00102 0.00267
Br39 -0.00028 -0.00077 0.00029
Br40 0.00010 -0.00018 -0.00004
Br41 -0.00029 -0.00007 0.00033
Br42 -0.00014 -0.00030 0.00027
Y1 0.00000 -0.00176 -0.00064
Y2 0.00013 -0.00103 -0.00036
Y3 0.00003 0.00010 0.00035
Y4 -0.00030 -0.00095 -0.00014
Y5 -0.00027 0.00079 0.00043
Y6 0.00187 -0.00182 -0.00383
Y7 -0.00349 -0.00167 0.00260
Y8 0.01322 0.04555 -0.01499
Y9 -0.00049 0.00095 -0.00021
Y10 0.00647 0.00810 0.00472
Y11 -0.00014 0.00061 -0.00035
Y12 0.00078 -0.00048 -0.00193
Ag1 -0.00078 0.00244 0.00042
Ag2 -0.00025 -0.00002 0.00018
Au1 0.00034 -0.00007 0.00130
Au2 -0.00175 0.00017 -0.00095

Br37 moved by -0.00373 -0.01453 0.00000; energy -208261.544485
K1 0.00124 -0.00007 -0.00005
K2 -0.00016 0.00055 0.00053
Br1 0.00104 0.00216 -0.00054
Br2 -0.00118 -0.00068 0.00097
Br3 0.00049 -0.00048 0.00002
Br4 0.00026 0.00034 -0.00007
Br5 -0.00016 -0.00018 -0.00042
Br6 -0.00015 0.00000 0.00000
Br7 -0.00024 -0.00034 -0.00020
Br8 0.00189 -0.00290 -0.00010
Br9 0.00001 -0.00051 0.00007
Br10 -0.00027 -0.00016 0.00015
Br11 -0.00023 -0.00023 -0.00021
Br12 0.00039 -0.00030 0.00020
Br13 -0.00016 -0.00052 0.00021
Br14 0.00010 -0.00147 0.00110
Br15 -0.00552 -0.00580 -0.00229
Br16 0.00029 -0.00054 -0.00031
Br17 -0.00187 0.00219 -0.00036
Br18 -0.00032 -0.00074 0.00017
Br19 -0.00032 -0.00095 -0.00042
Br20 0.00259 -0.00441 -0.00262
Br21 0.00010 0.00027 0.00014
Br22 -0.00017 0.00006 0.00025
Br23 -0.00036 -0.00042 -0.00057
Br24 -0.00264 -0.00376 -0.00452
Br25 0.00023 0.00046 -0.00008
Br26 -0.00045 -0.00013 0.00014
Br27 -0.00435 -0.00030 0.00239
Br28 -0.00415 -0.00600 0.00446
Br29 -0.00002 0.00027 0.00004
Br30 0.00031 -0.00004 -0.00041
Br31 -0.00033 0.00002 0.00019
Br32 0.00005 0.00006 -0.00014
Br33 0.00310 0.00166 0.00505
Br34 -0.00138 -0.00145 -0.00423
Br35 0.00043 0.00017 0.00055
Br36 0.00003 -0.00006 0.00028
Br37 0.02846 0.07951 -0.01175
Br38 0.00031 -0.00096 -0.00354
Br39 -0.00025 -0.00086 0.00053
Br40 0.00009 -0.00001 0.00019
Br41 0.00040 -0.00009 -0.00042
Br42 0.00021 0.00044 -0.00024
Y1 -0.00130 0.00214 0.00075
Y2 0.00043 0.00026 -0.00036
Y3 -0.00129 0.00109 -0.00118
Y4 0.00078 0.00144 0.00017
Y5 0.00038 -0.00019 -0.00051
Y6 -0.00032 -0.00061 0.00326
Y7 0.00334 -0.00035 -0.00130
Y8 -0.01305 -0.05071 0.01712
Y9 0.00047 -0.00051 -0.00122
Y10 -0.00574 -0.00710 -0.00274
Y11 -0.00045 -0.00025 0.00002
Y12 0.00018 0.00085 0.00263
Ag1 0.00083 -0.00002 -0.00109
Ag2 -0.00007 0.00037 -0.00025
Au1 0.00019 -0.00008 0.00129
Au2 -0.00171 -0.00016 -0.00070

Br37 moved by 0.00168 0.00173 0.01480; energy -208261.544552
K1 -0.00024 0.00021 0.00086
K2 -0.00064 -0.00097 0.00023
Br1 0.00060 0.00353 0.00331
Br2 -0.00103 -0.00111 0.00070
Br3 -0.00011 -0.00010 0.00078
Br4 0.00067 -0.00006 -0.00024
Br5 0.00042 0.00059 0.00074
Br6 -0.00016 0.00030 0.00059
Br7 0.00032 0.00038 -0.00062
Br8 0.00044 -0.00029 -0.00062
Br9 0.00033 0.00045 0.00049
Br10 -0.00028 0.00017 0.00075
Br11 0.00025 0.00031 -0.00031
Br12 0.00025 -0.00014 -0.00022
Br13 -0.00006 -0.00022 0.00014
Br14 0.00015 -0.00146 0.00122
Br15 0.00197 0.00322 -0.00097
Br16 0.00030 -0.00017 -0.00066
Br17 0.00315 -0.00197 -0.00363
Br18 0.00009 -0.00010 -0.00019
Br19 0.00004 0.00024 0.00003
Br20 -0.00071 0.00214 -0.00016
Br21 0.00005 0.00003 0.00036
Br22 -0.00008 -0.00008 -0.00043
Br23 0.00003 0.00020 0.00030
Br24 0.00123 0.00403 0.00090
Br25 0.00021 0.00015 0.00023
Br26 0.00019 -0.00034 -0.00029
Br27 -0.00092 -0.00044 -0.00020
Br28 -0.00009 0.00096 -0.00015
Br29 0.00008 0.00041 0.00014
Br30 0.00031 -0.00024 -0.00012
Br31 -0.00014 0.00045 0.00040
Br32 0.00004 0.00010 -0.00004
Br33 0.00007 -0.00605 0.00449
Br34 0.00143 0.00168 0.00512
Br35 0.00414 -0.00134 0.00230
Br36 0.00020 -0.00001 0.00093
Br37 -0.03756 0.00789 -0.07273
Br38 -0.00069 0.00205 0.00339
Br39 -0.00025 -0.00097 0.00073
Br40 0.00005 0.00005 0.00075
Br41 -0.00052 -0.00007 0.00056
Br42 -0.00046 -0.00012 0.00055
Y1 -0.00108 0.00021 0.00143
Y2 0.00016 -0.00084 -0.00149
Y3 -0.00080 0.00182 -0.00031
Y4 0.00044 0.00034 -0.00094
Y5 0.00018 0.00042 -0.00085
Y6 0.00127 -0.00345 -0.00150
Y7 -0.00015 -0.00083 0.00134
Y8 -0.00202 -0.01625 0.01456
Y9 -0.00026 -0.00019 -0.00231
Y10 0.02768 0.00577 0.04559
Y11 0.00019 0.00016 -0.00171
Y12 0.00122 -0.00091 -0.00290
Ag1 0.00187 0.00050 -0.00023
Ag2 -0.00017 0.00011 -0.00006
Au1 0.00011 -0.00011 0.00116
Au2 -0.00169 -0.00003 -0.00119

Br37 moved by -0.00168 -0.00173 -0.01480; energy -208261.544568
K1 0.00089 0.00018 -0.00074
K2 0.00001 0.00007 0.00022
Br1 0.00024 -0.00105 -0.00334
Br2 -0.00033 -0.00031 0.00033
Br3 0.00049 -0.00060 0.00008
Br4 0.00013 -0.00012 0.00008
Br5 -0.00027 -0.00021 -0.00081
Br6 -0.00009 -0.00002 -0.00051
Br7 0.00043 0.00031 -0.00016
Br8 0.00011 -0.00004 0.00072
Br9 -0.00011 -0.00044 -0.00027
Br10 -0.00023 -0.00016 -0.00042
Br11 0.00037 0.00055 0.00038
Br12 0.00011 0.00017 0.00070
Br13 -0.00001 -0.00005 0.00001
Br14 0.00005 0.00094 -0.00100
Br15 -0.00221 -0.00348 0.00138
Br16 -0.00016 -0.00001 0.00002
Br17 -0.00294 0.00163 0.00264
Br18 -0.00029 -0.00058 0.00052
Br19 -0.00011 -0.00074 -0.00020
Br20 0.00013 -0.00228 0.00062
Br21 -0.00001 0.00016 -0.00020
Br22 0.00019 -0.00015 -0.00042
Br23 -0.00029 -0.00018 -0.00054
Br24 -0.00196 -0.00353 -0.00087
Br25 0.00011 0.00031 -0.00045
Br26 0.00001 -0.00022 -0.00039
Br27 0.00083 0.00103 -0.00006
Br28 -0.00047 0.00000 0.00003
Br29 -0.00015 0.00053 -0.00018
Br30 0.00050 -0.00011 -0.00069
Br31 -0.00027 0.00006 0.00005
Br32 0.00012 0.00005 -0.00030
Br33 -0.00037 0.00586 -0.00507
Br34 -0.00189 -0.00196 -0.00612
Br35 -0.00374 0.00097 -0.00159
Br36 0.00017 -0.00031 -0.00038
Br37 0.03553 -0.00788 0.07026
Br38 0.00053 -0.00194 -0.00418
Br39 -0.00028 -0.00065 0.00009
Br40 0.00014 -0.00024 -0.00061
Br41 0.00062 -0.00009 -0.00065
Br42 0.00053 0.00025 -0.00051
Y1 -0.00023 0.00015 -0.00132
Y2 0.00041 0.00006 0.00078
Y3 -0.00046 -0.00066 -0.00053
Y4 0.00004 0.00014 0.00095
Y5 -0.00008 0.00019 0.00079
Y6 0.00030 0.00107 0.00086
Y7 -0.00009 -0.00119 0.00002
Y8 0.00322 0.01438 -0.01394
Y9 0.00023 0.00064 0.00090
Y10 -0.02505 -0.00416 -0.04149
Y11 -0.00077 0.00020 0.00139
Y12 -0.00024 0.00126 0.00357
Ag1 -0.00183 0.00194 -0.00043
Ag2 -0.00016 0.00024 -0.00001
Au1 0.00042 -0.00003 0.00143
Au2 -0.00176 0.00005 -0.00046

Br38 moved by 0.01500 0.00003 0.00001; energy -208261.544556
K1 -0.00050 -0.00014 0.00010
K2 -0.00105 -0.00124 0.00034
Br1 0.00039 0.00121 0.00006
Br2 -0.00042 -0.00073 0.00024
Br3 0.00019 -0.00040 0.00048
Br4 0.00060 -0.00004 -0.00030
Br5 0.00166 0.00103 0.00117
Br6 -0.00010 0.00026 0.00016
Br7 0.00090 -0.00139 -0.00020
Br8 0.00090 -0.00050 0.00131
Br9 0.00063 0.00146 0.00097
Br10 -0.00034 0.00013 0.00030
Br11 0.00037 0.00009 0.00026
Br12 0.00042 0.00004 0.00049
Br13 -0.00016 -0.00021 0.00026
Br14 -0.00008 -0.00023 0.00027
Br15 0.00213 0.00146 -0.00244
Br16 0.00046 -0.00031 -0.00039
Br17 0.00393 -0.00281 -0.00275
Br18 0.00360 -0.00156 0.00121
Br19 -0.00010 -0.00025 -0.00014
Br20 -0.00046 -0.00012 0.00023
Br21 0.00010 0.00027 -0.00001
Br22 0.00003 -0.00016 -0.00054
Br23 -0.00019 0.00002 -0.00016
Br24 -0.00046 0.00028 0.00003
Br25 0.00054 0.00067 -0.00036
Br26 0.00040 -0.00057 -0.00039
Br27 -0.00017 0.00060 -0.00002
Br28 -0.00058 0.00040 0.00005
Br29 0.00005 0.00057 -0.00005
Br30 0.00060 -0.00027 -0.00048
Br31 0.00012 0.00038 0.00012
Br32 0.00022 0.00006 -0.00021
Br33 -0.00125 -0.00166 -0.00047
Br34 0.01033 -0.00265 0.00359
Br35 0.00035 -0.00006 0.00036
Br36 0.00022 -0.00013 -0.00004
Br37 -0.00139 0.00022 -0.00062
Br38 -0.07438 0.02198 -0.01287
Br39 -0.00011 -0.00071 0.00047
Br40 0.00028 -0.00015 -0.00013
Br41 -0.00043 -0.00023 -0.00293
Br42 -0.00102 -0.00015 -0.00043
Y1 -0.00160 0.00141 -0.00082
Y2 -0.00025 -0.00125 -0.00047
Y3 -0.00092 0.00032 -0.00131
Y4 0.00052 0.00018 -0.00010
Y5 -0.00060 0.00004 0.00014
Y6 0.00093 -0.00115 -0.00021
Y7 -0.00002 -0.00035 0.00052
Y8 0.00154 -0.00109 0.00025
Y9 -0.00055 0.00009 -0.00034
Y10 0.03439 -0.01575 -0.01449
Y11 -0.00069 -0.00073 0.00105
Y12 0.02305 0.00212 0.02845
Ag1 0.00013 0.00127 0.00031
Ag2 -0.00065 0.00028 0.00019
Au1 0.00018 0.00000 0.00129
Au2 -0.00168 0.00013 -0.00098

Br38 moved by -0.01500 -0.00003 -0.00001; energy -208261.544565
K1 0.00116 0.00052 0.00004
K2 0.00043 0.00035 0.00009
Br1 0.00043 0.00133 0.00001
Br2 -0.00094 -0.00070 0.00080
Br3 0.00019 -0.00030 0.00037
Br4 0.00019 -0.00013 0.00014
Br5 -0.00154 -0.00067 -0.00128
Br6 -0.00015 0.00002 -0.00009
Br7 -0.00015 0.00209 -0.00058
Br8 -0.00036 0.00018 -0.00123
Br9 -0.00043 -0.00147 -0.00075
Br10 -0.00017 -0.00012 0.00003
Br11 0.00025 0.00075 -0.00019
Br12 -0.00005 -0.00002 -0.00002
Br13 0.00009 -0.00006 -0.00011
Br14 0.00028 -0.00033 -0.00002
Br15 -0.00236 -0.00172 0.00284
Br16 -0.00033 0.00013 -0.00025
Br17 -0.00368 0.00248 0.00178
Br18 -0.00395 0.00094 -0.00093
Br19 0.00003 -0.00025 -0.00003
Br20 -0.00009 -0.00005 0.00020
Br21 -0.00005 -0.00008 0.00018
Br22 0.00008 -0.00007 -0.00029
Br23 -0.00008 0.00000 -0.00007
Br24 -0.00022 0.00028 -0.00001
Br25 -0.00023 -0.00022 0.00016
Br26 -0.00021 0.00000 -0.00027
Br27 0.00004 -0.00005 -0.00022
Br28 -0.00001 0.00049 -0.00013
Br29 -0.00013 0.00037 0.00002
Br30 0.00021 -0.00007 -0.00033
Br31 -0.00053 0.00012 0.00033
Br32 -0.00006 0.00009 -0.00013
Br33 0.00093 0.00163 -0.00019
Br34 -0.01051 0.00227 -0.00455
Br35 0.00012 -0.00034 0.00036
Br36 0.00015 -0.00019 0.00059
Br37 0.00127 0.00032 0.00028
Br38 0.07284 -0.02099 0.01227
Br39 -0.00041 -0.00091 0.00034
Br40 -0.00009 -0.00004 0.00028
Br41 0.00056 0.00007 0.00285
Br42 0.00111 0.00031 0.00043
Y1 0.00029 -0.00107 0.00094
Y2 0.00084 0.00050 -0.00024
Y3 -0.00034 0.00085 0.00050
Y4 -0.00004 0.00031 0.00012
Y5 0.00071 0.00058 -0.00022
Y6 0.00065 -0.00125 -0.00039
Y7 -0.00019 -0.00164 0.00080
Y8 -0.00036 -0.00077 0.00056
Y9 0.00052 0.00036 -0.00107
Y10 -0.03256 0.01576 0.01520
Y11 0.00008 0.00110 -0.00139
Y12 -0.02204 -0.00166 -0.02693
Ag1 -0.00009 0.00116 -0.00096
Ag2 0.00033 0.00007 -0.00027
Au1 0.00036 -0.00015 0.00130
Au2 -0.00177 -0.00011 -0.00067

Br38 moved by 0.00373 0.01453 0.00000; energy -208261.544962
K1 0.00033 0.00048 0.00003
K2 -0.00106 -0.00061 0.00062
Br1 0.00042 0.00133 0.00027
Br2 -0.00076 -0.00085 0.00067
Br3 0.00011 -0.00028 0.00057
Br4 0.00030 -0.00020 0.00012
Br5 0.00151 0.00134 0.00135
Br6 0.00002 0.00042 0.00056
Br7 -0.00065 0.00329 -0.00057
Br8 0.00011 0.00022 -0.00080
Br9 0.00271 0.00256 0.00273
Br10 -0.00026 0.00025 0.00067
Br11 0.00034 0.00063 -0.00015
Br12 0.00015 0.00001 0.00024
Br13 -0.00011 -0.00013 0.00018
Br14 0.00003 -0.00034 0.00025
Br15 0.00122 -0.00157 -0.00121
Br16 -0.00016 0.00013 -0.00050
Br17 -0.00147 0.00140 0.00059
Br18 -0.00013 -0.00041 0.00000
Br19 0.00007 -0.00010 0.00011
Br20 -0.00033 0.00021 0.00066
Br21 -0.00003 -0.00002 0.00009
Br22 0.00003 -0.00011 -0.00060
Br23 -0.00004 0.00016 0.00003
Br24 -0.00024 0.00048 0.00050
Br25 0.00016 0.00022 -0.00024
Br26 0.00010 -0.00016 -0.00051
Br27 0.00033 0.00076 -0.00030
Br28 0.00005 0.00088 -0.00026
Br29 0.00020 0.00080 0.00000
Br30 0.00045 -0.00016 -0.00038
Br31 0.00013 0.00029 0.00007
Br32 0.00009 0.00017 -0.00020
Br33 -0.00126 0.00600 0.00167
Br34 0.00023 -0.00292 -0.00143
Br35 0.00028 -0.00029 0.00052
Br36 0.00021 -0.00024 0.00047
Br37 -0.00010 0.00117 0.00152
Br38 0.00256 -0.02135 -0.01707
Br39 -0.00025 -0.00087 0.00058
Br40 0.00010 -0.00015 0.00030
Br41 -0.00123 -0.00047 0.00205
Br42 -0.00047 -0.00039 -0.00216
Y1 -0.00052 0.00023 0.00054
Y2 -0.00127 -0.00149 -0.00172
Y3 -0.00061 0.00078 -0.00076
Y4 0.00021 -0.00003 -0.00069
Y5 0.00000 0.00022 0.00021
Y6 0.00081 -0.00157 -0.00100
Y7 -0.00060 -0.00211 0.00153
Y8 -0.00090 -0.00243 -0.00137
Y9 0.00005 0.00039 -0.00136
Y10 -0.00464 0.00736 0.00512
Y11 -0.00035 0.00155 -0.00040
Y12 0.00537 0.00435 0.00919
Ag1 0.00014 0.00125 -0.00084
Ag2 0.00003 -0.00003 0.00014
Au1 0.00029 -0.00007 0.00126
Au2 -0.00172 0.00001 -0.00088

Br38 moved by -0.00373 -0.01453 0.00000; energy -208261.544962
K1 0.00033 -0.00009 0.00009
K2 0.00043 -0.00028 -0.00018
Br1 0.00041 0.00120 -0.00021
Br2 -0.00060 -0.00058 0.00038
Br3 0.00027 -0.00042 0.00029
Br4 0.00050 0.00002 -0.00028
Br5 -0.00139 -0.00098 -0.00146
Br6 -0.00028 -0.00014 -0.00048
Br7 0.00135 -0.00250 -0.00019
Br8 0.00042 -0.00054 0.00088
Br9 -0.00243 -0.00250 -0.00243
Br10 -0.00025 -0.00023 -0.00033
Br11 0.00028 0.00022 0.00022
Br12 0.00021 0.00001 0.00023
Br13 0.00004 -0.00014 -0.00003
Br14 0.00017 -0.00022 0.00000
Br15 -0.00145 0.00129 0.00162
Br16 0.00030 -0.00031 -0.00014
Br17 0.00166 -0.00171 -0.00153
Br18 -0.00007 -0.00027 0.00033
Br19 -0.00015 -0.00040 -0.00028
Br20 -0.00022 -0.00037 -0.00024
Br21 0.00007 0.00021 0.00007
Br22 0.00007 -0.00012 -0.00024
Br23 -0.00023 -0.00014 -0.00027
Br24 -0.00045 0.00008 -0.00048
Br25 0.00015 0.00024 0.00003
Br26 0.00009 -0.00040 -0.00015
Br27 -0.00047 -0.00020 0.00006
Br28 -0.00065 0.00001 0.00019
Br29 -0.00026 0.00015 -0.00003
Br30 0.00035 -0.00018 -0.00043
Br31 -0.00054 0.00021 0.00038
Br32 0.00007 -0.00002 -0.00014
Br33 0.00102 -0.00623 -0.00239
Br34 -0.00076 0.00263 0.00034
Br35 0.00019 -0.00010 0.00020
Br36 0.00016 -0.00008 0.00008
Br37 -0.00002 -0.00063 -0.00188
Br38 -0.00258 0.02143 0.01633
Br39 -0.00028 -0.00076 0.00024
Br40 0.00009 -0.00004 -0.00016
Br41 0.00134 0.00029 -0.00215
Br42 0.00055 0.00052 0.00222
Y1 -0.00080 0.00013 -0.00042
Y2 0.00183 0.00074 0.00098
Y3 -0.00065 0.00040 -0.00006
Y4 0.00027 0.00051 0.00070
Y5 0.00011 0.00038 -0.00029
Y6 0.00076 -0.00082 0.00039
Y7 0.00040 0.00011 -0.00020
Y8 0.00211 0.00056 0.00220
Y9 -0.00007 0.00006 -0.00006
Y10 0.00529 -0.00621 -0.00335
Y11 -0.00024 -0.00119 0.00008
Y12 -0.00451 -0.00409 -0.00859
Ag1 -0.00010 0.00118 0.00018
Ag2 -0.00036 0.00039 -0.00022
Au1 0.00024 -0.00008 0.00132
Au2 -0.00173 0.00000 -0.00077

Br38 moved by 0.00168 0.00173 0.01480; energy -208261.544502
K1 0.00094 0.00034 -0.00019
K2 -0.00046 -0.00032 0.00179
Br1 0.00048 0.00139 0.00076
Br2 -0.00118 -0.00062 0.00137
Br3 -0.00001 -0.00026 0.00086
Br4 0.00009 -0.00030 0.00056
Br5 0.00603 0.00382 0.00617
Br6 0.00008 0.00076 0.00104
Br7 0.00028 0.00079 -0.00112
Br8 0.00159 -0.00132 0.00265
Br9 0.00265 0.00372 0.00077
Br10 -0.00028 0.00053 0.00112
Br11 0.00026 0.00055 -0.00039
Br12 0.00018 -0.00001 0.00051
Br13 -0.00038 -0.00030 0.00062
Br14 -0.00029 -0.00041 0.00064
Br15 -0.00417 -0.00226 0.00219
Br16 0.00008 -0.00016 -0.00085
Br17 -0.00408 0.00302 0.00258
Br18 0.00104 -0.00089 -0.00003
Br19 0.00022 -0.00016 0.00062
Br20 -0.00032 0.00046 0.00097
Br21 -0.00049 -0.00050 0.00009
Br22 -0.00007 -0.00024 -0.00131
Br23 0.00007 0.00004 0.00053
Br24 -0.00024 0.00070 0.00086
Br25 -0.00037 -0.00016 -0.00045
Br26 0.00019 -0.00046 -0.00116
Br27 0.00038 0.00108 -0.00049
Br28 0.00018 0.00103 -0.00048
Br29 0.00032 0.00101 -0.00005
Br30 0.00058 -0.00036 -0.00034
Br31 0.00046 0.00043 -0.00035
Br32 0.00007 0.00014 -0.00029
Br33 -0.00026 0.00357 -0.00073
Br34 0.00503 -0.00274 -0.00480
Br35 0.00043 -0.00017 0.00104
Br36 -0.00016 0.00006 0.00159
Br37 -0.00005 0.00348 0.00335
Br38 -0.01933 -0.01471 -0.07877
Br39 0.00004 -0.00072 0.00125
Br40 -0.00022 0.00008 0.00118
Br41 -0.00378 0.00106 0.00583
Br42 -0.00164 -0.00373 0.00437
Y1 -0.00126 0.00112 0.00120
Y2 -0.00212 -0.00392 -0.00115
Y3 -0.00102 0.00049 -0.00289
Y4 0.00045 0.00001 -0.00220
Y5 0.00016 0.00089 0.00103
Y6 0.00090 -0.00168 -0.00229
Y7 -0.00057 -0.00185 0.00291
Y8 -0.00079 -0.00412 -0.00049
Y9 0.00067 -0.00007 -0.00343
Y10 -0.00409 0.00410 0.01036
Y11 0.00307 0.00196 -0.00243
Y12 0.02233 0.00483 0.04676
Ag1 0.00025 0.00104 -0.00164
Ag2 -0.00028 -0.00017 0.00076
Au1 0.00024 -0.00004 0.00118
Au2 -0.00178 0.00016 -0.00117

Br38 moved by -0.00168 -0.00173 -0.01480; energy -208261.544531
K1 -0.00028 0.00004 0.00031
K2 -0.00016 -0.00056 -0.00134
Br1 0.00035 0.00114 -0.00070
Br2 -0.00019 -0.00081 -0.00033
Br3 0.00039 -0.00045 0.00000
Br4 0.00071 0.00013 -0.00072
Br5 -0.00579 -0.00339 -0.00613
Br6 -0.00033 -0.00047 -0.00096
Br7 0.00048 -0.00012 0.00034
Br8 -0.00107 0.00106 -0.00262
Br9 -0.00241 -0.00368 -0.00056
Br10 -0.00023 -0.00051 -0.00078
Br11 0.00036 0.00030 0.00046
Br12 0.00018 0.00004 -0.00002
Br13 0.00031 0.00003 -0.00047
Br14 0.00049 -0.00015 -0.00038
Br15 0.00395 0.00199 -0.00175
Br16 0.00005 -0.00002 0.00022
Br17 0.00428 -0.00334 -0.00355
Br18 -0.00124 0.00021 0.00037
Br19 -0.00029 -0.00035 -0.00078
Br20 -0.00023 -0.00063 -0.00054
Br21 0.00053 0.00069 0.00007
Br22 0.00018 0.00001 0.00047
Br23 -0.00034 -0.00002 -0.00077
Br24 -0.00045 -0.00013 -0.00084
Br25 0.00068 0.00063 0.00022
Br26 0.00000 -0.00010 0.00049
Br27 -0.00051 -0.00051 0.00026
Br28 -0.00077 -0.00013 0.00041
Br29 -0.00039 -0.00006 0.00002
Br30 0.00023 0.00002 -0.00047
Br31 -0.00086 0.00007 0.00079
Br32 0.00010 0.00001 -0.00005
Br33 -0.00004 -0.00360 0.00009
Br34 -0.00553 0.00244 0.00365
Br35 0.00004 -0.00023 -0.00031
Br36 0.00053 -0.00038 -0.00104
Br37 -0.00004 -0.00301 -0.00379
Br38 0.01687 0.01458 0.07486
Br39 -0.00057 -0.00090 -0.00044
Br40 0.00041 -0.00027 -0.00103
Br41 0.00381 -0.00117 -0.00578
Br42 0.00170 0.00381 -0.00427
Y1 -0.00006 -0.00074 -0.00111
Y2 0.00267 0.00311 0.00045
Y3 -0.00024 0.00068 0.00205
Y4 0.00003 0.00047 0.00221
Y5 -0.00005 -0.00029 -0.00109
Y6 0.00067 -0.00071 0.00167
Y7 0.00037 -0.00014 -0.00159
Y8 0.00199 0.00226 0.00126
Y9 -0.00069 0.00052 0.00200
Y10 0.00523 -0.00334 -0.00872
Y11 -0.00363 -0.00157 0.00212
Y12 -0.01955 -0.00409 -0.04297
Ag1 -0.00021 0.00139 0.00097
Ag2 -0.00005 0.00052 -0.00082
Au1 0.00029 -0.00011 0.00140
Au2 -0.00167 -0.00014 -0.00048

Br39 moved by 0.01500 0.00003 0.00001; energy -208261.544814
K1 0.00092 0.00042 0.00049
K2 -0.00027 -0.00042 0.00007
Br1 0.00090 0.00171 0.00011
Br2 0.00393 0.00198 -0.00324
Br3 0.00080 -0.00152 0.00028
Br4 0.00164 0.00377 -0.00203
Br5 0.00004 0.00013 0.00000
Br6 0.00176 -0.00026 -0.00003
Br7 0.00034 0.00054 -0.00006
Br8 0.00172 0.00114 0.00592
Br9 0.00014 -0.00009 0.00019
Br10 0.00048 -0.00006 -0.00050
Br11 0.00039 0.00078 0.00021
Br12 -0.00148 0.00024 0.00034
Br13 0.00266 0.00261 -0.00005
Br14 0.00498 0.00028 0.00023
Br15 0.00002 -0.00037 0.00019
Br16 -0.00020 0.00013 -0.00002
Br17 0.00028 -0.00027 -0.00108
Br18 -0.00037 -0.00052 0.00045
Br19 0.00047 0.00016 0.00000
Br20 -0.00015 -0.00003 0.00010
Br21 0.00003 0.00042 0.00013
Br22 0.00000 -0.00002 -0.00019
Br23 0.00028 0.00051 -0.00028
Br24 -0.00020 0.00027 -0.00007
Br25 0.00022 0.00042 0.00016
Br26 0.00004 -0.00016 -0.00013
Br27 -0.00005 0.00025 -0.00005
Br28 -0.00029 0.00054 -0.00002
Br29 0.00008 0.00047 0.00000
Br30 0.00040 -0.00008 -0.00037
Br31 -0.00015 0.00015 0.00031
Br32 0.00010 -0.00002 -0.00006
Br33 -0.00006 -0.00001 -0.00027
Br34 -0.00023 -0.00016 -0.00041
Br35 -0.00247 -0.00364 0.00222
Br36 -0.00086 -0.00124 0.00019
Br37 0.00007 0.00022 -0.00017
Br38 0.00008 0.00001 -0.00013
Br39 -0.03955 -0.01451 -0.02998
Br40 0.00089 0.00263 0.00222
Br41 -0.00029 -0.00006 0.00018
Br42 -0.00025 0.00013 0.00023
Y1 0.00105 -0.00117 -0.00152
Y2 -0.00055 -0.00009 -0.00046
Y3 0.02050 0.00654 0.02427
Y4 -0.00307 -0.00113 0.00213
Y5 0.00012 0.00008 -0.00038
Y6 0.00000 -0.00194 0.00006
Y7 -0.00008 -0.00129 0.00018
Y8 0.00038 -0.00089 0.00042
Y9 0.00532 0.00282 0.00075
Y10 -0.00023 0.00092 0.00081
Y11 0.00114 -0.00106 -0.00122
Y12 0.00083 0.00021 -0.00022
Ag1 -0.00050 0.00041 0.00012
Ag2 -0.00009 0.00020 -0.00027
Au1 0.00014 0.00002 0.00114
Au2 -0.00177 -0.00009 -0.00089

Br39 moved by -0.01500 -0.00003 -0.00001; energy -208261.544824
K1 -0.00027 -0.00004 -0.00036
K2 -0.00036 -0.00047 0.00037
Br1 -0.00008 0.00082 -0.00005
Br2 -0.00538 -0.00349 0.00436
Br3 -0.00041 0.00083 0.00058
Br4 -0.00085 -0.00392 0.00185
Br5 0.00011 0.00025 -0.00007
Br6 -0.00208 0.00056 0.00008
Br7 0.00040 0.00015 -0.00071
Br8 -0.00116 -0.00146 -0.00580
Br9 0.00009 0.00009 0.00004
Br10 -0.00098 0.00008 0.00083
Br11 0.00022 0.00007 -0.00014
Br12 0.00184 -0.00022 0.00012
Br13 -0.00271 -0.00284 0.00022
Br14 -0.00468 -0.00084 0.00006
Br15 -0.00027 0.00009 0.00024
Br16 0.00033 -0.00031 -0.00061
Br17 -0.00006 -0.00005 0.00012
Br18 0.00017 -0.00016 -0.00012
Br19 -0.00054 -0.00067 -0.00017
Br20 -0.00041 -0.00014 0.00032
Br21 0.00002 -0.00023 0.00003
Br22 0.00011 -0.00022 -0.00065
Br23 -0.00055 -0.00049 0.00004
Br24 -0.00049 0.00030 0.00009
Br25 0.00010 0.00005 -0.00037
Br26 0.00015 -0.00040 -0.00053
Br27 -0.00008 0.00033 -0.00018
Br28 -0.00030 0.00036 -0.00006
Br29 -0.00014 0.00048 -0.00003
Br30 0.00041 -0.00027 -0.00044
Br31 -0.00026 0.00035 0.00014
Br32 0.00006 0.00017 -0.00027
Br33 -0.00025 -0.00006 -0.00040
Br34 -0.00024 -0.00014 -0.00067
Br35 0.00291 0.00326 -0.00154
Br36 0.00123 0.00094 0.00038
Br37 -0.00020 0.00032 -0.00018
Br38 -0.00023 0.00006 -0.00073
Br39 0.03867 0.01277 0.02957
Br40 -0.00071 -0.00287 -0.00210
Br41 0.00040 -0.00011 -0.00027
Br42 0.00032 0.00001 -0.00019
Y1 -0.00235 0.00153 0.00163
Y2 0.00112 -0.00067 -0.00025
Y3 -0.02133 -0.00507 -0.02398
Y4 0.00355 0.00160 -0.00210
Y5 -0.00001 0.00052 0.00030
Y6 0.00157 -0.00046 -0.00067
Y7 -0.00013 -0.00071 0.00115
Y8 0.00082 -0.00098 0.00040
Y9 -0.00534 -0.00255 -0.00214
Y10 0.00089 0.00013 0.00099
Y11 -0.00175 0.00142 0.00088
Y12 0.00014 0.00015 0.00090
Ag1 0.00054 0.00204 -0.00077
Ag2 -0.00024 0.00016 0.00020
Au1 0.00039 -0.00017 0.00145
Au2 -0.00168 0.00011 -0.00077

Br39 moved by 0.00373 0.01453 0.00000; energy -208261.544666
K1 0.00047 0.00093 0.00070
K2 -0.00021 -0.00035 0.00010
Br1 0.00086 0.00220 0.00018
Br2 0.00349 -0.00048 -0.00249
Br3 -0.00156 0.00288 0.00057
Br4 0.00250 0.00752 -0.00371
Br5 -0.00001 -0.00014 -0.00001
Br6 0.00052 -0.00005 -0.00030
Br7 0.00051 0.00066 -0.00003
Br8 0.00134 0.00118 0.00458
Br9 0.00002 -0.00024 0.00008
Br10 0.00052 -0.00014 -0.00043
Br11 0.00051 0.00092 0.00015
Br12 -0.00060 0.00080 0.00348
Br13 0.00429 0.00280 0.00074
Br14 0.00261 -0.00092 -0.00035
Br15 -0.00004 -0.00047 0.00015
Br16 -0.00016 0.00016 0.00009
Br17 0.00035 -0.00033 -0.00116
Br18 -0.00033 -0.00077 0.00052
Br19 0.00045 0.00009 0.00006
Br20 -0.00027 0.00015 0.00027
Br21 0.00042 0.00081 0.00036
Br22 0.00007 0.00004 -0.00035
Br23 0.00015 0.00072 -0.00034
Br24 -0.00059 0.00050 0.00014
Br25 0.00052 0.00071 0.00040
Br26 0.00015 -0.00008 -0.00031
Br27 -0.00004 0.00062 -0.00024
Br28 -0.00026 0.00065 -0.00009
Br29 0.00000 0.00046 -0.00004
Br30 0.00049 0.00005 -0.00061
Br31 -0.00012 0.00001 0.00025
Br32 0.00005 0.00103 -0.00117
Br33 -0.00010 0.00004 -0.00038
Br34 -0.00028 -0.00021 -0.00054
Br35 -0.00333 -0.00032 -0.00612
Br36 -0.00197 0.00559 0.00319
Br37 -0.00007 0.00032 -0.00033
Br38 0.00006 -0.00005 -0.00027
Br39 -0.02268 -0.05432 0.00176
Br40 0.00181 0.00271 0.00348
Br41 -0.00029 -0.00037 0.00046
Br42 -0.00045 0.00003 0.00053
Y1 -0.00023 -0.00109 -0.00229
Y2 -0.00044 0.00054 0.00018
Y3 0.00675 0.00820 0.00558
Y4 -0.00315 -0.00010 0.00136
Y5 -0.00052 -0.00079 -0.00017
Y6 0.00140 -0.00304 -0.00068
Y7 -0.00031 -0.00165 0.00060
Y8 0.00072 -0.00141 0.00061
Y9 0.00851 0.02264 -0.00664
Y10 -0.00010 0.00107 0.00121
Y11 0.00003 -0.00102 -0.00369
Y12 0.00088 0.00063 -0.00019
Ag1 -0.00100 0.00091 0.00023
Ag2 -0.00008 0.00029 -0.00011
Au1 0.00047 -0.00013 0.00130
Au2 -0.00171 -0.00039 -0.00025

Br39 moved by -0.00373 -0.01453 0.00000; energy -208261.544679
K1 0.00018 -0.00055 -0.00057
K2 -0.00042 -0.00054 0.00034
Br1 -0.00004 0.00033 -0.00011
Br2 -0.00490 -0.00092 0.00356
Br3 0.00189 -0.00349 0.00030
Br4 -0.00173 -0.00784 0.00361
Br5 0.00016 0.00051 -0.00006
Br6 -0.00077 0.00033 0.00037
Br7 0.00023 0.00002 -0.00075
Br8 -0.00081 -0.00149 -0.00453
Br9 0.00020 0.00025 0.00014
Br10 -0.00103 0.00015 0.00077
Br11 0.00010 -0.00008 -0.00008
Br12 0.00096 -0.00080 -0.00301
Br13 -0.00427 -0.00302 -0.00054
Br14 -0.00244 0.00034 0.00061
Br15 -0.00021 0.00020 0.00028
Br16 0.00030 -0.00034 -0.00073
Br17 -0.00013 0.00001 0.00020
Br18 0.00013 0.00010 -0.00019
Br19 -0.00052 -0.00060 -0.00023
Br20 -0.00029 -0.00032 0.00015
Br21 -0.00038 -0.00062 -0.00019
Br22 0.00003 -0.00027 -0.00049
Br23 -0.00042 -0.00071 0.00010
Br24 -0.00009 0.00007 -0.00012
Br25 -0.00020 -0.00025 -0.00062
Br26 0.00004 -0.00048 -0.00036
Br27 -0.00009 -0.00004 0.00001
Br28 -0.00033 0.00024 0.00002
Br29 -0.00007 0.00049 0.00001
Br30 0.00032 -0.00040 -0.00020
Br31 -0.00029 0.00050 0.00020
Br32 0.00011 -0.00087 0.00080
Br33 -0.00021 -0.00011 -0.00030
Br34 -0.00020 -0.00009 -0.00054
Br35 0.00383 -0.00005 0.00689
Br36 0.00241 -0.00605 -0.00269
Br37 -0.00005 0.00022 -0.00002
Br38 -0.00021 0.00012 -0.00059
Br39 0.02297 0.05506 -0.00192
Br40 -0.00167 -0.00296 -0.00340
Br41 0.00039 0.00021 -0.00056
Br42 0.00053 0.00011 -0.00050
Y1 -0.00109 0.00148 0.00242
Y2 0.00100 -0.00131 -0.00091
Y3 -0.00791 -0.00711 -0.00620
Y4 0.00362 0.00062 -0.00134
Y5 0.00063 0.00141 0.00010
Y6 0.00017 0.00066 0.00007
Y7 0.00011 -0.00034 0.00073
Y8 0.00048 -0.00047 0.00019
Y9 -0.00942 -0.02433 0.00596
Y10 0.00077 -0.00003 0.00059
Y11 -0.00063 0.00137 0.00339
Y12 0.00009 -0.00028 0.00088
Ag1 0.00105 0.00151 -0.00090
Ag2 -0.00025 0.00006 0.00004
Au1 0.00006 -0.00001 0.00129
Au2 -0.00175 0.00041 -0.00140

Br39 moved by 0.00168 0.00173 0.01480; energy -208261.544542
K1 0.00112 0.00056 -0.00028
K2 -0.00017 -0.00045 -0.00028
Br1 0.00046 0.00124 -0.00029
Br2 -0.00142 -0.00160 -0.00029
Br3 0.00048 -0.00013 0.00012
Br4 0.00076 0.00131 -0.00062
Br5 0.00011 0.00018 0.00017
Br6 0.00114 -0.00019 -0.00021
Br7 0.00051 0.00068 0.00050
Br8 0.00160 0.00142 0.00715
Br9 0.00016 -0.00006 0.00044
Br10 -0.00053 -0.00013 -0.00032
Br11 0.00059 0.00098 0.00049
Br12 -0.00086 0.00217 0.00495
Br13 0.00235 0.00237 -0.00137
Br14 0.00330 -0.00033 -0.00176
Br15 -0.00012 -0.00041 0.00045
Br16 -0.00034 0.00035 0.00050
Br17 0.00009 -0.00025 -0.00049
Br18 -0.00042 -0.00064 0.00088
Br19 0.00017 -0.00009 -0.00051
Br20 -0.00027 -0.00010 -0.00008
Br21 0.00017 0.00057 0.00025
Br22 -0.00001 0.00005 0.00025
Br23 0.00005 0.00035 -0.00059
Br24 -0.00007 0.00008 -0.00031
Br25 0.00035 0.00041 0.00038
Br26 0.00001 -0.00012 0.00032
Br27 -0.00007 0.00003 0.00013
Br28 -0.00035 0.00047 0.00010
Br29 0.00003 0.00041 0.00008
Br30 0.00043 -0.00012 -0.00041
Br31 -0.00033 0.00023 0.00057
Br32 0.00029 -0.00123 0.00122
Br33 -0.00008 -0.00006 -0.00009
Br34 -0.00033 -0.00001 0.00004
Br35 0.00078 -0.00774 0.00604
Br36 -0.00062 0.00287 0.00037
Br37 0.00014 0.00010 0.00013
Br38 0.00002 0.00018 0.00043
Br39 -0.03670 0.00065 -0.07371
Br40 0.00138 0.00302 0.00117
Br41 -0.00074 0.00048 0.00088
Br42 -0.00037 0.00017 0.00037
Y1 0.00034 -0.00185 -0.00367
Y2 0.00007 -0.00048 -0.00128
Y3 0.03106 0.00835 0.04838
Y4 -0.00205 -0.00017 0.00323
Y5 0.00015 0.00058 -0.00101
Y6 0.00008 -0.00126 0.00104
Y7 -0.00011 -0.00130 -0.00078
Y8 0.00040 -0.00053 0.00017
Y9 -0.00208 -0.01166 0.01121
Y10 0.00010 0.00074 -0.00019
Y11 0.00019 -0.00171 -0.00215
Y12 0.00142 -0.00015 -0.00136
Ag1 -0.00016 0.00127 0.00001
Ag2 -0.00013 0.00018 -0.00074
Au1 -0.00018 0.00017 0.00119
Au2 -0.00182 0.00014 -0.00079

Br39 moved by -0.00168 -0.00173 -0.01480; energy -208261.544548
K1 -0.00046 -0.00017 0.00042
K2 -0.00046 -0.00044 0.00072
Br1 0.00037 0.00131 0.00036
Br2 0.00009 0.00019 0.00130
Br3 -0.00009 -0.00059 0.00074
Br4 0.00005 -0.00141 0.00042
Br5 0.00004 0.00020 -0.00024
Br6 -0.00140 0.00048 0.00029
Br7 0.00023 0.00001 -0.00127
Br8 -0.00106 -0.00173 -0.00696
Br9 0.00007 0.00007 -0.00022
Br10 0.00003 0.00014 0.00066
Br11 0.00003 -0.00013 -0.00042
Br12 0.00121 -0.00211 -0.00438
Br13 -0.00241 -0.00262 0.00151
Br14 -0.00309 -0.00024 0.00199
Br15 -0.00013 0.00013 -0.00002
Br16 0.00047 -0.00053 -0.00113
Br17 0.00013 -0.00008 -0.00049
Br18 0.00021 -0.00005 -0.00055
Br19 -0.00024 -0.00042 0.00035
Br20 -0.00029 -0.00007 0.00050
Br21 -0.00013 -0.00038 -0.00008
Br22 0.00011 -0.00028 -0.00109
Br23 -0.00032 -0.00032 0.00036
Br24 -0.00062 0.00048 0.00033
Br25 -0.00003 0.00006 -0.00060
Br26 0.00018 -0.00044 -0.00099
Br27 -0.00005 0.00054 -0.00036
Br28 -0.00024 0.00043 -0.00017
Br29 -0.00010 0.00054 -0.00011
Br30 0.00038 -0.00022 -0.00040
Br31 -0.00008 0.00028 -0.00012
Br32 -0.00013 0.00143 -0.00160
Br33 -0.00023 -0.00001 -0.00060
Br34 -0.00015 -0.00029 -0.00112
Br35 -0.00028 0.00720 -0.00523
Br36 0.00099 -0.00317 0.00023
Br37 -0.00027 0.00044 -0.00048
Br38 -0.00016 -0.00011 -0.00130
Br39 0.03392 -0.00285 0.07203
Br40 -0.00122 -0.00327 -0.00102
Br41 0.00086 -0.00066 -0.00100
Br42 0.00044 -0.00004 -0.00033
Y1 -0.00163 0.00219 0.00376
Y2 0.00050 -0.00028 0.00056
Y3 -0.03011 -0.00652 -0.04669
Y4 0.00252 0.00065 -0.00322
Y5 -0.00005 0.00001 0.00093
Y6 0.00149 -0.00115 -0.00164
Y7 -0.00010 -0.00070 0.00211
Y8 0.00079 -0.00135 0.00065
Y9 0.00204 0.01204 -0.01276
Y10 0.00054 0.00031 0.00201
Y11 -0.00080 0.00208 0.00179
Y12 -0.00047 0.00052 0.00205
Ag1 0.00019 0.00115 -0.00066
Ag2 -0.00020 0.00017 0.00066
Au1 0.00072 -0.00032 0.00140
Au2 -0.00163 -0.00012 -0.00087

Br40 moved by 0.01500 0.00003 0.00001; energy -208261.544508
K1 0.00057 0.00015 0.00017
K2 -0.00046 -0.00052 0.00006
Br1 0.00102 0.00183 -0.00022
Br2 -0.00198 -0.00077 -0.00144
Br3 0.00021 -0.00034 0.00038
Br4 -0.00080 -0.00051 -0.00039
Br5 0.00187 0.00048 0.00100
Br6 0.00133 -0.00142 -0.00026
Br7 0.00029 0.00033 -0.00038
Br8 0.00026 -0.00004 0.00018
Br9 0.00069 0.00042 0.00029
Br10 0.00013 -0.00014 0.00015
Br11 0.00026 0.00042 -0.00001
Br12 0.00008 0.00009 0.00031
Br13 0.00028 -0.00009 -0.00005
Br14 0.00037 -0.00014 -0.00002
Br15 -0.00001 -0.00004 0.00007
Br16 0.00000 -0.00011 -0.00010
Br17 0.00020 -0.00019 -0.00063
Br18 -0.00018 -0.00029 0.00023
Br19 0.00003 -0.00031 -0.00016
Br20 -0.00019 -0.00012 0.00009
Br21 -0.00131 -0.00215 -0.00017
Br22 -0.00005 -0.00013 -0.00049
Br23 -0.00001 -0.00036 0.00000
Br24 -0.00014 0.00023 -0.00003
Br25 -0.00156 -0.00005 -0.00098
Br26 -0.00006 -0.00034 -0.00035
Br27 -0.00006 0.00024 -0.00012
Br28 -0.00028 0.00040 -0.00004
Br29 0.00011 0.00026 0.00011
Br30 0.00063 0.00058 0.00009
Br31 0.00007 -0.00100 0.00156
Br32 -0.00018 -0.00002 -0.00016
Br33 -0.00016 -0.00005 -0.00046
Br34 0.00015 -0.00012 -0.00084
Br35 0.00124 0.00048 0.00108
Br36 0.00782 -0.00215 0.00405
Br37 0.00001 0.00026 -0.00022
Br38 0.00011 -0.00001 -0.00077
Br39 0.00053 0.00078 0.00145
Br40 -0.08112 0.02486 -0.00951
Br41 0.00284 0.00149 -0.00244
Br42 0.00516 -0.00029 -0.00250
Y1 -0.00040 0.00006 -0.00005
Y2 -0.00155 0.00046 -0.00128
Y3 -0.00114 -0.00018 -0.00063
Y4 -0.00093 0.00090 0.00061
Y5 0.00144 0.00024 -0.00001
Y6 0.00012 -0.00145 -0.00020
Y7 0.00002 -0.00092 0.00077
Y8 0.00045 -0.00081 0.00052
Y9 0.02434 0.00074 0.02711
Y10 -0.00005 0.00053 0.00131
Y11 0.04352 -0.02050 -0.01803
Y12 -0.00218 -0.00155 0.00099
Ag1 -0.00002 0.00086 0.00020
Ag2 0.00024 0.00054 -0.00027
Au1 0.00028 -0.00011 0.00115
Au2 -0.00185 -0.00040 -0.00071

Br40 moved by -0.01500 -0.00003 -0.00001; energy -208261.544515
K1 0.00008 0.00023 -0.00004
K2 -0.00017 -0.00037 0.00038
Br1 -0.00020 0.00069 0.00030
Br2 0.00064 -0.00065 0.00249
Br3 0.00018 -0.00036 0.00048
Br4 0.00161 0.00036 0.00019
Br5 -0.00179 -0.00009 -0.00110
Br6 -0.00160 0.00173 0.00035
Br7 0.00046 0.00036 -0.00040
Br8 0.00027 -0.00028 -0.00010
Br9 -0.00047 -0.00041 -0.00007
Br10 -0.00064 0.00016 0.00019
Br11 0.00035 0.00043 0.00007
Br12 0.00028 -0.00007 0.00017
Br13 -0.00036 -0.00018 0.00020
Br14 -0.00018 -0.00043 0.00028
Br15 -0.00024 -0.00023 0.00036
Br16 0.00014 -0.00008 -0.00054
Br17 0.00002 -0.00013 -0.00034
Br18 -0.00003 -0.00039 0.00010
Br19 -0.00011 -0.00020 0.00000
Br20 -0.00036 -0.00004 0.00033
Br21 0.00134 0.00237 0.00035
Br22 0.00016 -0.00011 -0.00035
Br23 -0.00026 0.00038 -0.00023
Br24 -0.00055 0.00033 0.00005
Br25 0.00187 0.00052 0.00078
Br26 0.00025 -0.00022 -0.00032
Br27 -0.00007 0.00034 -0.00012
Br28 -0.00031 0.00049 -0.00003
Br29 -0.00018 0.00069 -0.00014
Br30 0.00017 -0.00095 -0.00091
Br31 -0.00047 0.00151 -0.00112
Br32 0.00035 0.00017 -0.00017
Br33 -0.00015 -0.00002 -0.00022
Br34 -0.00062 -0.00018 -0.00025
Br35 -0.00080 -0.00089 -0.00039
Br36 -0.00726 0.00177 -0.00340
Br37 -0.00013 0.00029 -0.00013
Br38 -0.00026 0.00008 -0.00010
Br39 -0.00107 -0.00241 -0.00064
Br40 0.07930 -0.02386 0.01015
Br41 -0.00272 -0.00163 0.00232
Br42 -0.00504 0.00043 0.00252
Y1 -0.00091 0.00030 0.00017
Y2 0.00213 -0.00125 0.00057
Y3 -0.00010 0.00137 -0.00018
Y4 0.00143 -0.00042 -0.00061
Y5 -0.00136 0.00037 -0.00007
Y6 0.00146 -0.00094 -0.00042
Y7 -0.00022 -0.00107 0.00056
Y8 0.00075 -0.00107 0.00029
Y9 -0.02426 -0.00023 -0.02767
Y10 0.00070 0.00051 0.00050
Y11 -0.04234 0.01959 0.01635
Y12 0.00316 0.00189 -0.00028
Ag1 0.00005 0.00158 -0.00086
Ag2 -0.00057 -0.00019 0.00020
Au1 0.00025 -0.00003 0.00143
Au2 -0.00160 0.00043 -0.00095

Br40 moved by 0.00373 0.01453 0.00000; energy -208261.544968
K1 0.00033 0.00023 -0.00027
K2 -0.00031 -0.00043 0.00015
Br1 0.00045 0.00120 -0.00012
Br2 -0.00133 -0.00062 0.00209
Br3 0.00020 -0.00033 0.00026
Br4 -0.00045 -0.00094 -0.00185
Br5 0.00010 0.00013 -0.00007
Br6 -0.00121 0.00177 0.00013
Br7 0.00042 0.00045 -0.00027
Br8 0.00037 0.00009 0.00059
Br9 0.00011 -0.00004 0.00007
Br10 -0.00044 0.00012 -0.00002
Br11 0.00039 0.00056 0.00017
Br12 0.00013 0.00020 0.00058
Br13 0.00023 0.00025 0.00000
Br14 0.00038 -0.00016 0.00001
Br15 -0.00019 -0.00022 0.00040
Br16 0.00004 -0.00001 -0.00022
Br17 0.00009 -0.00021 -0.00031
Br18 -0.00011 -0.00039 0.00031
Br19 0.00002 -0.00013 -0.00014
Br20 -0.00031 -0.00007 0.00024
Br21 -0.00131 0.00518 0.00179
Br22 0.00003 0.00015 0.00004
Br23 -0.00012 0.00019 -0.00029
Br24 -0.00031 0.00028 0.00006
Br25 0.00004 0.00118 0.00194
Br26 0.00020 -0.00009 0.00002
Br27 -0.00015 0.00025 0.00001
Br28 -0.00039 0.00047 0.00007
Br29 0.00001 0.00058 -0.00008
Br30 0.00102 0.00046 -0.00009
Br31 -0.00068 0.00115 -0.00121
Br32 0.00021 0.00034 -0.00018
Br33 -0.00015 -0.00008 -0.00018
Br34 -0.00017 -0.00021 -0.00047
Br35 0.00107 0.00041 0.00114
Br36 0.00024 -0.00221 -0.00082
Br37 -0.00004 0.00018 -0.00004
Br38 -0.00008 -0.00002 -0.00033
Br39 0.00262 0.00177 0.00323
Br40 0.00391 -0.02082 -0.01594
Br41 0.00177 -0.00094 -0.00122
Br42 -0.00194 0.00052 0.00105
Y1 -0.00060 -0.00010 -0.00050
Y2 0.00038 -0.00032 0.00000
Y3 -0.00184 -0.00028 -0.00188
Y4 0.00036 -0.00031 0.00032
Y5 -0.00150 -0.00110 -0.00139
Y6 0.00071 -0.00123 -0.00004
Y7 -0.00012 -0.00127 0.00003
Y8 0.00069 -0.00084 0.00010
Y9 0.00455 0.00449 0.00727
Y10 0.00040 0.00066 0.00042
Y11 -0.00603 0.00755 0.00481
Y12 0.00020 0.00137 0.00031
Ag1 -0.00002 0.00165 -0.00030
Ag2 -0.00021 0.00006 -0.00009
Au1 0.00029 -0.00017 0.00135
Au2 -0.00193 -0.00034 -0.00068

Br40 moved by -0.00373 -0.01453 0.00000; energy -208261.544970
K1 0.00032 0.00015 0.00040
K2 -0.00032 -0.00046 0.00029
Br1 0.00037 0.00133 0.00019
Br2 -0.00003 -0.00081 -0.00104
Br3 0.00018 -0.00037 0.00060
Br4 0.00126 0.00076 0.00170
Br5 0.00005 0.00024 -0.00001
Br6 0.00092 -0.00143 -0.00004
Br7 0.00032 0.00023 -0.00051
Br8 0.00017 -0.00041 -0.00050
Br9 0.00011 0.00004 0.00015
Br10 -0.00006 -0.00010 0.00036
Br11 0.00022 0.00029 -0.00010
Br12 0.00023 -0.00017 -0.00011
Br13 -0.00030 -0.00052 0.00015
Br14 -0.00018 -0.00041 0.00024
Br15 -0.00005 -0.00006 0.00003
Br16 0.00010 -0.00017 -0.00042
Br17 0.00013 -0.00011 -0.00065
Br18 -0.00009 -0.00029 0.00002
Br19 -0.00009 -0.00038 -0.00003
Br20 -0.00025 -0.00010 0.00019
Br21 0.00141 -0.00512 -0.00165
Br22 0.00007 -0.00038 -0.00088
Br23 -0.00015 -0.00017 0.00005
Br24 -0.00037 0.00028 -0.00004
Br25 0.00029 -0.00072 -0.00217
Br26 -0.00001 -0.00047 -0.00069
Br27 0.00002 0.00032 -0.00025
Br28 -0.00021 0.00042 -0.00014
Br29 -0.00008 0.00036 0.00005
Br30 -0.00023 -0.00082 -0.00073
Br31 0.00026 -0.00063 0.00162
Br32 -0.00005 -0.00019 -0.00016
Br33 -0.00016 0.00002 -0.00049
Br34 -0.00031 -0.00009 -0.00062
Br35 -0.00063 -0.00082 -0.00045
Br36 0.00009 0.00190 0.00136
Br37 -0.00008 0.00036 -0.00031
Br38 -0.00007 0.00009 -0.00053
Br39 -0.00308 -0.00334 -0.00235
Br40 -0.00350 0.02056 0.01622
Br41 -0.00164 0.00077 0.00111
Br42 0.00197 -0.00038 -0.00100
Y1 -0.00071 0.00046 0.00061
Y2 0.00019 -0.00045 -0.00072
Y3 0.00058 0.00147 0.00104
Y4 0.00011 0.00080 -0.00031
Y5 0.00162 0.00170 0.00133
Y6 0.00086 -0.00117 -0.00056
Y7 -0.00008 -0.00073 0.00130
Y8 0.00051 -0.00103 0.00072
Y9 -0.00471 -0.00413 -0.00881
Y10 0.00026 0.00038 0.00139
Y11 0.00534 -0.00700 -0.00512
Y12 0.00078 -0.00099 0.00038
Ag1 0.00006 0.00078 -0.00036
Ag2 -0.00012 0.00029 0.00001
Au1 0.00025 0.00002 0.00123
Au2 -0.00152 0.00036 -0.00097

Br40 moved by 0.00168 0.00173 0.01480; energy -208261.544525
K1 0.00041 -0.00006 -0.00125
K2 -0.00036 -0.00046 -0.00039
Br1 -0.00009 0.00065 -0.00029
Br2 -0.00315 0.00119 0.00513
Br3 0.00028 -0.00036 -0.00013
Br4 -0.00027 -0.00433 0.00337
Br5 0.00017 -0.00013 -0.00010
Br6 -0.00035 0.00028 -0.00080
Br7 0.00045 0.00033 0.00018
Br8 0.00039 0.00042 0.00105
Br9 -0.00025 -0.00040 0.00016
Br10 -0.00030 -0.00015 -0.00062
Br11 0.00047 0.00047 0.00069
Br12 0.00017 0.00049 0.00099
Br13 0.00059 0.00042 -0.00027
Br14 0.00068 0.00013 -0.00025
Br15 -0.00035 -0.00023 0.00093
Br16 -0.00007 0.00002 0.00032
Br17 -0.00030 0.00007 0.00058
Br18 -0.00018 -0.00048 0.00080
Br19 -0.00006 -0.00018 -0.00039
Br20 -0.00040 -0.00010 0.00041
Br21 -0.00004 0.00342 -0.00038
Br22 -0.00001 0.00045 0.00039
Br23 -0.00017 0.00009 -0.00059
Br24 -0.00008 0.00023 0.00026
Br25 0.00009 0.00429 0.00458
Br26 0.00020 0.00014 0.00038
Br27 -0.00033 0.00006 0.00036
Br28 -0.00053 0.00031 0.00035
Br29 0.00004 0.00041 -0.00019
Br30 0.00094 0.00064 -0.00044
Br31 0.00083 -0.00203 0.00250
Br32 0.00026 0.00047 -0.00026
Br33 -0.00008 -0.00006 0.00030
Br34 -0.00055 0.00005 0.00047
Br35 0.00528 0.00286 0.00494
Br36 0.00407 -0.00260 -0.00427
Br37 0.00014 0.00009 0.00052
Br38 -0.00026 0.00031 0.00065
Br39 0.00228 0.00259 0.00133
Br40 -0.01682 -0.01453 -0.07631
Br41 -0.00331 -0.00138 0.00188
Br42 -0.00441 0.00065 0.00255
Y1 -0.00030 -0.00009 -0.00195
Y2 -0.00019 0.00055 0.00135
Y3 -0.00246 -0.00246 -0.00131
Y4 -0.00018 -0.00031 0.00174
Y5 -0.00154 -0.00313 -0.00035
Y6 0.00060 -0.00045 0.00051
Y7 -0.00004 -0.00116 -0.00138
Y8 0.00072 -0.00060 -0.00114
Y9 0.02188 0.00378 0.04453
Y10 0.00094 0.00003 -0.00160
Y11 -0.00708 0.00678 0.01249
Y12 0.00269 0.00107 -0.00150
Ag1 0.00132 0.00180 -0.00125
Ag2 0.00004 0.00056 -0.00051
Au1 0.00028 -0.00009 0.00141
Au2 -0.00168 -0.00035 -0.00016

Br40 moved by -0.00168 -0.00173 -0.01480; energy -208261.544539
K1 0.00025 0.00044 0.00137
K2 -0.00027 -0.00043 0.00082
Br1 0.00091 0.00189 0.00034
Br2 0.00174 -0.00257 -0.00399
Br3 0.00010 -0.00034 0.00099
Br4 0.00106 0.00408 -0.00348
Br5 -0.00002 0.00050 0.00004
Br6 0.00012 -0.00001 0.00087
Br7 0.00030 0.00035 -0.00095
Br8 0.00015 -0.00074 -0.00095
Br9 0.00047 0.00041 0.00006
Br10 -0.00021 0.00016 0.00095
Br11 0.00015 0.00038 -0.00061
Br12 0.00020 -0.00047 -0.00051
Br13 -0.00065 -0.00068 0.00041
Br14 -0.00047 -0.00069 0.00050
Br15 0.00010 -0.00005 -0.00049
Br16 0.00021 -0.00019 -0.00095
Br17 0.00052 -0.00039 -0.00153
Br18 -0.00002 -0.00020 -0.00047
Br19 -0.00001 -0.00033 0.00022
Br20 -0.00015 -0.00007 0.00001
Br21 0.00008 -0.00319 0.00059
Br22 0.00012 -0.00068 -0.00122
Br23 -0.00010 -0.00007 0.00035
Br24 -0.00060 0.00033 -0.00025
Br25 0.00027 -0.00392 -0.00493
Br26 -0.00001 -0.00070 -0.00104
Br27 0.00020 0.00051 -0.00059
Br28 -0.00006 0.00058 -0.00042
Br29 -0.00011 0.00053 0.00016
Br30 -0.00015 -0.00100 -0.00038
Br31 -0.00125 0.00260 -0.00212
Br32 -0.00009 -0.00032 -0.00007
Br33 -0.00023 -0.00001 -0.00098
Br34 0.00007 -0.00035 -0.00154
Br35 -0.00473 -0.00320 -0.00414
Br36 -0.00372 0.00228 0.00477
Br37 -0.00026 0.00045 -0.00086
Br38 0.00011 -0.00024 -0.00151
Br39 -0.00279 -0.00419 -0.00053
Br40 0.01479 0.01424 0.07364
Br41 0.00342 0.00122 -0.00196
Br42 0.00445 -0.00051 -0.00251
Y1 -0.00101 0.00045 0.00204
Y2 0.00074 -0.00130 -0.00208
Y3 0.00118 0.00359 0.00050
Y4 0.00064 0.00079 -0.00170
Y5 0.00165 0.00375 0.00023
Y6 0.00096 -0.00195 -0.00110
Y7 -0.00016 -0.00083 0.00270
Y8 0.00048 -0.00127 0.00195
Y9 -0.02015 -0.00307 -0.04302
Y10 -0.00028 0.00101 0.00338
Y11 0.00695 -0.00663 -0.01288
Y12 -0.00172 -0.00071 0.00217
Ag1 -0.00127 0.00064 0.00059
Ag2 -0.00037 -0.00021 0.00043
Au1 0.00025 -0.00005 0.00117
Au2 -0.00178 0.00036 -0.00149

Br41 moved by 0.01500 0.00003 0.00001; energy -208261.544635
K1 0.00010 0.00019 0.00041
K2 -0.00101 -0.00084 0.00051
Br1 0.00048 0.00129 -0.00007
Br2 -0.00031 -0.00090 0.00001
Br3 0.00029 -0.00040 0.00040
Br4 0.00059 0.00019 -0.00059
Br5 0.00498 0.00164 0.00224
Br6 0.00019 0.00039 0.00054
Br7 0.00028 0.00027 -0.00020
Br8 0.00009 -0.00018 -0.00031
Br9 0.00541 0.00382 -0.00150
Br10 -0.00036 0.00034 0.00059
Br11 0.00030 0.00042 0.00004
Br12 0.00018 -0.00007 0.00000
Br13 -0.00018 -0.00008 0.00007
Br14 -0.00009 -0.00024 0.00016
Br15 0.00005 0.00011 -0.00032
Br16 0.00021 -0.00004 -0.00034
Br17 0.00050 -0.00060 -0.00120
Br18 -0.00003 -0.00027 0.00006
Br19 -0.00003 -0.00021 -0.00013
Br20 -0.00026 -0.00018 -0.00001
Br21 0.00211 0.00376 -0.00020
Br22 -0.00033 0.00034 0.00002
Br23 -0.00012 0.00012 -0.00018
Br24 -0.00044 0.00023 -0.00030
Br25 0.00288 0.00445 0.00126
Br26 0.00034 0.00003 0.00023
Br27 -0.00022 0.00028 -0.00006
Br28 -0.00049 0.00060 -0.00006
Br29 0.00047 0.00071 0.00004
Br30 0.00079 -0.00027 -0.00049
Br31 0.00285 -0.00038 0.00019
Br32 0.00055 -0.00034 -0.00010
Br33 -0.00041 -0.00047 -0.00066
Br34 0.00474 -0.00271 -0.00560
Br35 -0.00001 -0.00034 -0.00009
Br36 -0.00109 -0.00035 -0.00097
Br37 -0.00031 -0.00002 -0.00070
Br38 -0.00058 -0.00116 -0.00407
Br39 -0.00061 -0.00108 -0.00034
Br40 0.00285 0.00093 -0.00374
Br41 -0.06418 0.01247 0.02696
Br42 -0.00262 -0.00535 0.00174
Y1 -0.00061 0.00011 0.00024
Y2 -0.00275 -0.00281 -0.00154
Y3 0.00011 0.00086 0.00056
Y4 0.00034 -0.00002 -0.00021
Y5 -0.00158 -0.00179 -0.00100
Y6 0.00068 -0.00125 0.00012
Y7 0.00025 -0.00122 0.00031
Y8 0.00098 -0.00066 0.00111
Y9 0.00031 0.00044 0.00213
Y10 0.00036 0.00196 0.00391
Y11 0.00697 0.00358 -0.00402
Y12 0.03995 -0.01723 -0.01471
Ag1 -0.00020 0.00121 0.00010
Ag2 -0.00040 0.00045 -0.00043
Au1 -0.00025 0.00018 0.00117
Au2 -0.00172 0.00009 -0.00100

Br41 moved by -0.01500 -0.00003 -0.00001; energy -208261.544645
K1 0.00055 0.00019 -0.00028
K2 0.00037 -0.00006 -0.00006
Br1 0.00035 0.00124 0.00014
Br2 -0.00105 -0.00053 0.00103
Br3 0.00009 -0.00030 0.00046
Br4 0.00021 -0.00037 0.00042
Br5 -0.00473 -0.00126 -0.00227
Br6 -0.00045 -0.00010 -0.00045
Br7 0.00046 0.00041 -0.00057
Br8 0.00045 -0.00014 0.00040
Br9 -0.00509 -0.00374 0.00166
Br10 -0.00015 -0.00032 -0.00025
Br11 0.00031 0.00042 0.00003
Br12 0.00018 0.00009 0.00047
Br13 0.00011 -0.00019 0.00007
Br14 0.00029 -0.00032 0.00009
Br15 -0.00029 -0.00038 0.00074
Br16 -0.00007 -0.00014 -0.00030
Br17 -0.00028 0.00028 0.00023
Br18 -0.00017 -0.00041 0.00027
Br19 -0.00004 -0.00030 -0.00004
Br20 -0.00029 0.00002 0.00043
Br21 -0.00206 -0.00353 0.00036
Br22 0.00044 -0.00057 -0.00085
Br23 -0.00015 -0.00010 -0.00006
Br24 -0.00025 0.00034 0.00032
Br25 -0.00257 -0.00404 -0.00148
Br26 -0.00014 -0.00059 -0.00089
Br27 0.00009 0.00030 -0.00017
Br28 -0.00010 0.00029 -0.00001
Br29 -0.00054 0.00024 -0.00007
Br30 0.00002 -0.00007 -0.00032
Br31 -0.00334 0.00091 0.00024
Br32 -0.00038 0.00049 -0.00024
Br33 0.00010 0.00040 -0.00002
Br34 -0.00514 0.00238 0.00445
Br35 0.00048 -0.00006 0.00081
Br36 0.00147 0.00005 0.00147
Br37 0.00018 0.00056 0.00034
Br38 0.00040 0.00124 0.00321
Br39 0.00008 -0.00055 0.00115
Br40 -0.00271 -0.00117 0.00396
Br41 0.06196 -0.01129 -0.02581
Br42 0.00265 0.00548 -0.00170
Y1 -0.00071 0.00026 -0.00013
Y2 0.00332 0.00201 0.00080
Y3 -0.00137 0.00031 -0.00137
Y4 0.00014 0.00050 0.00023
Y5 0.00168 0.00240 0.00091
Y6 0.00090 -0.00115 -0.00072
Y7 -0.00045 -0.00078 0.00102
Y8 0.00022 -0.00122 -0.00029
Y9 -0.00037 0.00001 -0.00355
Y10 0.00031 -0.00091 -0.00208
Y11 -0.00753 -0.00337 0.00375
Y12 -0.03673 0.01639 0.01416
Ag1 0.00024 0.00122 -0.00076
Ag2 0.00007 -0.00009 0.00036
Au1 0.00078 -0.00032 0.00142
Au2 -0.00173 -0.00007 -0.00065

Br41 moved by 0.00373 0.01453 0.00000; energy -208261.544541
K1 0.00033 0.00032 0.00023
K2 -0.00055 -0.00028 0.00065
Br1 0.00040 0.00135 -0.00006
Br2 -0.00046 -0.00100 0.00022
Br3 0.00020 -0.00029 0.00040
Br4 0.00060 -0.00005 -0.00042
Br5 0.00151 -0.00030 0.00046
Br6 0.00011 0.00031 0.00054
Br7 0.00029 0.00166 -0.00182
Br8 0.00028 -0.00026 -0.00019
Br9 0.00521 0.00141 -0.00144
Br10 -0.00011 0.00035 0.00080
Br11 0.00032 0.00071 -0.00020
Br12 0.00013 -0.00005 0.00000
Br13 -0.00008 0.00006 0.00009
Br14 0.00010 -0.00028 0.00017
Br15 -0.00016 -0.00028 0.00010
Br16 0.00003 0.00002 -0.00044
Br17 0.00021 -0.00030 -0.00063
Br18 -0.00017 -0.00046 -0.00003
Br19 0.00005 -0.00008 -0.00007
Br20 -0.00029 -0.00006 0.00005
Br21 0.00330 0.00669 -0.00028
Br22 -0.00008 0.00039 0.00019
Br23 -0.00008 0.00035 -0.00029
Br24 -0.00040 0.00028 -0.00020
Br25 0.00367 0.00416 0.00184
Br26 0.00026 0.00030 0.00025
Br27 -0.00002 0.00053 -0.00019
Br28 -0.00026 0.00077 -0.00015
Br29 0.00012 0.00092 -0.00003
Br30 0.00062 0.00020 -0.00057
Br31 -0.00028 0.00047 0.00040
Br32 -0.00039 0.00399 0.00006
Br33 -0.00014 -0.00016 -0.00027
Br34 0.00025 -0.00020 -0.00087
Br35 0.00009 -0.00056 0.00010
Br36 -0.00041 -0.00041 -0.00341
Br37 -0.00009 0.00020 -0.00029
Br38 -0.00036 -0.00059 -0.00016
Br39 -0.00032 -0.00117 0.00082
Br40 0.00229 -0.00107 -0.00218
Br41 -0.00349 -0.07719 0.01569
Br42 -0.00568 0.00555 0.00142
Y1 -0.00022 0.00036 0.00116
Y2 -0.00133 -0.00163 -0.00236
Y3 -0.00072 0.00074 -0.00041
Y4 0.00000 -0.00051 -0.00066
Y5 -0.00229 -0.00329 -0.00150
Y6 0.00092 -0.00142 0.00016
Y7 -0.00038 -0.00263 0.00037
Y8 0.00057 -0.00115 0.00070
Y9 -0.00042 0.00173 0.00096
Y10 0.00009 0.00109 0.00121
Y11 0.01031 0.04471 -0.01599
Y12 -0.01225 0.01561 0.00542
Ag1 -0.00011 0.00127 -0.00012
Ag2 0.00036 -0.00057 0.00018
Au1 0.00061 -0.00006 0.00131
Au2 -0.00171 -0.00022 -0.00072

Br41 moved by -0.00373 -0.01453 0.00000; energy -208261.544529
K1 0.00033 0.00007 -0.00011
K2 -0.00007 -0.00060 -0.00021
Br1 0.00042 0.00119 0.00013
Br2 -0.00090 -0.00042 0.00083
Br3 0.00017 -0.00041 0.00046
Br4 0.00019 -0.00012 0.00026
Br5 -0.00140 0.00065 -0.00055
Br6 -0.00036 -0.00003 -0.00047
Br7 0.00045 -0.00096 0.00100
Br8 0.00026 -0.00006 0.00029
Br9 -0.00489 -0.00139 0.00161
Br10 -0.00039 -0.00034 -0.00046
Br11 0.00029 0.00014 0.00027
Br12 0.00023 0.00007 0.00048
Br13 0.00001 -0.00033 0.00006
Br14 0.00010 -0.00028 0.00009
Br15 -0.00009 0.00000 0.00034
Br16 0.00011 -0.00020 -0.00019
Br17 0.00000 -0.00002 -0.00032
Br18 -0.00003 -0.00023 0.00037
Br19 -0.00013 -0.00043 -0.00009
Br20 -0.00026 -0.00010 0.00037
Br21 -0.00330 -0.00660 0.00045
Br22 0.00019 -0.00063 -0.00103
Br23 -0.00018 -0.00033 0.00005
Br24 -0.00028 0.00028 0.00022
Br25 -0.00342 -0.00376 -0.00209
Br26 -0.00007 -0.00086 -0.00093
Br27 -0.00011 0.00005 -0.00004
Br28 -0.00033 0.00012 0.00007
Br29 -0.00019 0.00002 0.00000
Br30 0.00018 -0.00054 -0.00024
Br31 -0.00012 0.00003 0.00005
Br32 0.00051 -0.00371 -0.00038
Br33 -0.00017 0.00010 -0.00041
Br34 -0.00078 -0.00007 -0.00015
Br35 0.00038 0.00016 0.00063
Br36 0.00080 0.00010 0.00398
Br37 -0.00004 0.00035 -0.00005
Br38 0.00019 0.00069 -0.00064
Br39 -0.00020 -0.00045 0.00001
Br40 -0.00212 0.00089 0.00234
Br41 0.00460 0.07968 -0.01726
Br42 0.00587 -0.00553 -0.00140
Y1 -0.00109 0.00002 -0.00105
Y2 0.00189 0.00090 0.00163
Y3 -0.00054 0.00044 -0.00043
Y4 0.00048 0.00100 0.00067
Y5 0.00242 0.00389 0.00146
Y6 0.00065 -0.00098 -0.00077
Y7 0.00018 0.00062 0.00096
Y8 0.00062 -0.00073 0.00011
Y9 0.00040 -0.00129 -0.00239
Y10 0.00058 -0.00008 0.00055
Y11 -0.01192 -0.04715 0.01711
Y12 0.01323 -0.01505 -0.00471
Ag1 0.00015 0.00116 -0.00054
Ag2 -0.00068 0.00093 -0.00025
Au1 -0.00007 -0.00008 0.00127
Au2 -0.00174 0.00024 -0.00093

Br41 moved by 0.00168 0.00173 0.01480; energy -208261.544942
K1 0.00045 0.00016 -0.00028
K2 -0.00005 -0.00024 0.00014
Br1 0.00040 0.00116 0.00017
Br2 -0.00106 -0.00053 0.00096
Br3 0.00016 -0.00034 0.00041
Br4 0.00004 -0.00034 0.00040
Br5 0.00088 -0.00017 -0.00138
Br6 -0.00022 0.00009 -0.00021
Br7 0.00043 -0.00061 0.00074
Br8 0.00039 -0.00007 0.00048
Br9 -0.00208 -0.00147 -0.00001
Br10 -0.00014 -0.00014 -0.00004
Br11 0.00034 0.00035 0.00020
Br12 0.00018 0.00012 0.00060
Br13 0.00000 -0.00016 0.00014
Br14 0.00012 -0.00024 0.00015
Br15 -0.00040 -0.00036 0.00060
Br16 0.00006 -0.00013 -0.00030
Br17 -0.00036 0.00028 0.00017
Br18 -0.00018 -0.00049 0.00018
Br19 0.00000 -0.00028 0.00003
Br20 -0.00029 0.00001 0.00049
Br21 -0.00124 -0.00239 0.00040
Br22 0.00013 -0.00024 -0.00067
Br23 -0.00009 -0.00008 -0.00002
Br24 -0.00022 0.00034 0.00041
Br25 0.00086 0.00187 -0.00117
Br26 0.00008 -0.00030 -0.00059
Br27 -0.00009 0.00029 -0.00005
Br28 -0.00028 0.00039 0.00004
Br29 -0.00017 0.00045 -0.00012
Br30 0.00037 -0.00015 -0.00051
Br31 0.00003 0.00023 0.00006
Br32 -0.00013 0.00083 -0.00028
Br33 -0.00001 0.00037 -0.00013
Br34 -0.00177 0.00070 0.00133
Br35 0.00039 0.00001 0.00077
Br36 -0.00018 -0.00248 0.00454
Br37 0.00008 0.00057 0.00031
Br38 -0.00297 0.00270 0.00502
Br39 -0.00008 -0.00041 0.00127
Br40 -0.00177 -0.00072 0.00174
Br41 0.02034 0.00163 -0.02553
Br42 0.00076 0.00147 -0.00258
Y1 -0.00087 0.00036 -0.00063
Y2 0.00090 -0.00042 0.00106
Y3 -0.00102 0.00019 -0.00146
Y4 0.00015 0.00031 -0.00007
Y5 0.00051 0.00013 0.00148
Y6 0.00068 -0.00100 -0.00078
Y7 -0.00006 -0.00071 0.00068
Y8 0.00042 -0.00129 -0.00041
Y9 0.00116 -0.00055 -0.00297
Y10 0.00169 -0.00103 -0.00114
Y11 -0.00281 -0.00539 0.00669
Y12 -0.01201 0.00640 0.00956
Ag1 0.00019 0.00118 -0.00077
Ag2 -0.00031 0.00025 0.00020
Au1 0.00040 -0.00010 0.00136
Au2 -0.00168 -0.00002 -0.00073

Br41 moved by -0.00168 -0.00173 -0.01480; energy -208261.544943
K1 0.00021 0.00022 0.00041
K2 -0.00058 -0.00065 0.00029
Br1 0.00043 0.00138 -0.00011
Br2 -0.00030 -0.00090 0.00008
Br3 0.00022 -0.00036 0.00044
Br4 0.00075 0.00016 -0.00056
Br5 -0.00071 0.00054 0.00131
Br6 -0.00003 0.00019 0.00029
Br7 0.00032 0.00133 -0.00156
Br8 0.00015 -0.00025 -0.00039
Br9 0.00231 0.00147 0.00024
Br10 -0.00037 0.00016 0.00038
Br11 0.00027 0.00050 -0.00013
Br12 0.00018 -0.00009 -0.00012
Br13 -0.00006 -0.00011 0.00001
Br14 0.00008 -0.00033 0.00010
Br15 0.00016 0.00009 -0.00017
Br16 0.00008 -0.00005 -0.00034
Br17 0.00058 -0.00061 -0.00114
Br18 -0.00002 -0.00019 0.00015
Br19 -0.00008 -0.00023 -0.00020
Br20 -0.00026 -0.00017 -0.00007
Br21 0.00130 0.00261 -0.00023
Br22 -0.00002 0.00001 -0.00016
Br23 -0.00018 0.00010 -0.00022
Br24 -0.00046 0.00022 -0.00040
Br25 -0.00055 -0.00142 0.00096
Br26 0.00012 -0.00026 -0.00008
Br27 -0.00004 0.00028 -0.00018
Br28 -0.00031 0.00051 -0.00011
Br29 0.00010 0.00049 0.00009
Br30 0.00043 -0.00018 -0.00030
Br31 -0.00044 0.00028 0.00038
Br32 0.00030 -0.00067 -0.00006
Br33 -0.00030 -0.00044 -0.00055
Br34 0.00127 -0.00098 -0.00240
Br35 0.00008 -0.00040 -0.00004
Br36 0.00055 0.00208 -0.00390
Br37 -0.00021 -0.00003 -0.00066
Br38 0.00290 -0.00270 -0.00602
Br39 -0.00045 -0.00120 -0.00043
Br40 0.00194 0.00051 -0.00159
Br41 -0.02040 -0.00182 0.02549
Br42 -0.00071 -0.00129 0.00262
Y1 -0.00044 0.00001 0.00074
Y2 -0.00032 -0.00034 -0.00178
Y3 -0.00024 0.00097 0.00064
Y4 0.00032 0.00017 0.00009
Y5 -0.00042 0.00046 -0.00157
Y6 0.00089 -0.00140 0.00018
Y7 -0.00014 -0.00129 0.00064
Y8 0.00078 -0.00058 0.00122
Y9 -0.00117 0.00098 0.00155
Y10 -0.00105 0.00209 0.00294
Y11 0.00220 0.00584 -0.00714
Y12 0.01315 -0.00604 -0.00877
Ag1 -0.00015 0.00125 0.00011
Ag2 -0.00001 0.00011 -0.00027
Au1 0.00014 -0.00004 0.00122
Au2 -0.00177 0.00003 -0.00092

Br42 moved by 0.01500 0.00003 0.00001; energy -208261.544686
K1 0.00016 0.00023 0.00040
K2 -0.00076 -0.00079 0.00052
Br1 0.00046 0.00137 -0.00005
Br2 -0.00025 -0.00101 -0.00016
Br3 0.00021 -0.00039 0.00051
Br4 0.00067 0.00018 -0.00059
Br5 0.00289 0.00417 0.00158
Br6 0.00020 0.00037 0.00059
Br7 0.00034 0.00045 -0.00040
Br8 0.00015 -0.00021 -0.00027
Br9 0.00208 0.00381 0.00007
Br10 -0.00051 0.00042 0.00065
Br11 0.00032 0.00046 0.00000
Br12 0.00019 -0.00008 0.00003
Br13 -0.00016 -0.00006 0.00008
Br14 -0.00004 -0.00029 0.00017
Br15 -0.00002 0.00009 -0.00029
Br16 0.00022 -0.00008 -0.00040
Br17 0.00045 -0.00044 -0.00103
Br18 -0.00003 -0.00031 0.00008
Br19 -0.00004 -0.00022 -0.00011
Br20 -0.00026 -0.00016 -0.00004
Br21 0.00359 0.00299 -0.00065
Br22 0.00019 0.00048 0.00008
Br23 -0.00012 0.00002 -0.00013
Br24 -0.00049 0.00023 -0.00036
Br25 0.00571 0.00155 0.00196
Br26 0.00033 0.00001 0.00010
Br27 -0.00026 0.00033 -0.00008
Br28 -0.00047 0.00055 -0.00007
Br29 0.00048 0.00008 0.00002
Br30 0.00500 -0.00138 -0.00007
Br31 0.00042 0.00016 0.00016
Br32 0.00049 0.00031 -0.00012
Br33 -0.00044 -0.00036 -0.00127
Br34 0.00196 0.00061 -0.00341
Br35 -0.00002 -0.00052 -0.00015
Br36 -0.00041 -0.00128 -0.00314
Br37 -0.00026 0.00014 -0.00063
Br38 -0.00115 -0.00023 -0.00196
Br39 -0.00054 -0.00124 0.00008
Br40 0.00517 -0.00340 -0.00457
Br41 -0.00256 -0.00535 0.00161
Br42 -0.05659 0.00724 0.02361
Y1 -0.00069 0.00014 0.00042
Y2 -0.00144 -0.00237 -0.00141
Y3 -0.00018 0.00093 0.00025
Y4 0.00039 -0.00003 -0.00025
Y5 -0.00293 -0.00211 -0.00086
Y6 0.00086 -0.00134 0.00001
Y7 0.00006 -0.00133 0.00033
Y8 0.00120 -0.00069 0.00143
Y9 0.00000 0.00111 0.00244
Y10 0.00032 0.00108 0.00354
Y11 0.02956 -0.01257 -0.01287
Y12 0.00901 0.00694 -0.00516
Ag1 -0.00025 0.00118 0.00006
Ag2 -0.00030 0.00013 -0.00013
Au1 -0.00018 0.00021 0.00113
Au2 -0.00172 0.00027 -0.00127

Br42 moved by -0.01500 -0.00003 -0.00001; energy -208261.544676
K1 0.00049 0.00015 -0.00028
K2 0.00014 -0.00011 -0.00008
Br1 0.00037 0.00117 0.00012
Br2 -0.00111 -0.00042 0.00120
Br3 0.00017 -0.00031 0.00036
Br4 0.00012 -0.00036 0.00043
Br5 -0.00273 -0.00376 -0.00165
Br6 -0.00045 -0.00008 -0.00052
Br7 0.00040 0.00024 -0.00038
Br8 0.00039 -0.00011 0.00037
Br9 -0.00186 -0.00385 0.00015
Br10 0.00000 -0.00040 -0.00031
Br11 0.00030 0.00038 0.00007
Br12 0.00017 0.00010 0.00046
Br13 0.00009 -0.00021 0.00007
Br14 0.00024 -0.00027 0.00008
Br15 -0.00023 -0.00037 0.00072
Br16 -0.00008 -0.00010 -0.00024
Br17 -0.00024 0.00012 0.00007
Br18 -0.00017 -0.00037 0.00025
Br19 -0.00003 -0.00029 -0.00005
Br20 -0.00030 0.00000 0.00046
Br21 -0.00361 -0.00284 0.00085
Br22 -0.00007 -0.00072 -0.00092
Br23 -0.00015 0.00000 -0.00011
Br24 -0.00019 0.00033 0.00038
Br25 -0.00553 -0.00109 -0.00221
Br26 -0.00013 -0.00057 -0.00077
Br27 0.00013 0.00024 -0.00015
Br28 -0.00012 0.00034 0.00000
Br29 -0.00055 0.00086 -0.00005
Br30 -0.00403 0.00101 -0.00071
Br31 -0.00082 0.00034 0.00029
Br32 -0.00033 -0.00017 -0.00022
Br33 0.00013 0.00029 0.00060
Br34 -0.00241 -0.00087 0.00228
Br35 0.00049 0.00013 0.00088
Br36 0.00082 0.00096 0.00368
Br37 0.00014 0.00040 0.00029
Br38 0.00098 0.00028 0.00114
Br39 0.00002 -0.00038 0.00074
Br40 -0.00505 0.00325 0.00478
Br41 0.00271 0.00519 -0.00171
Br42 0.05859 -0.00829 -0.02473
Y1 -0.00063 0.00023 -0.00032
Y2 0.00202 0.00160 0.00071
Y3 -0.00109 0.00024 -0.00109
Y4 0.00009 0.00051 0.00027
Y5 0.00304 0.00276 0.00080
Y6 0.00071 -0.00106 -0.00062
Y7 -0.00027 -0.00066 0.00099
Y8 0.00000 -0.00119 -0.00063
Y9 -0.00004 -0.00067 -0.00388
Y10 0.00037 -0.00004 -0.00174
Y11 -0.03204 0.01393 0.01370
Y12 -0.00809 -0.00639 0.00579
Ag1 0.00030 0.00125 -0.00072
Ag2 -0.00003 0.00023 0.00005
Au1 0.00071 -0.00035 0.00145
Au2 -0.00173 -0.00025 -0.00039

Br42 moved by 0.00373 0.01453 0.00000; energy -208261.544481
K1 0.00023 0.00027 0.00025
K2 -0.00082 -0.00064 0.00066
Br1 0.00030 0.00105 -0.00008
Br2 -0.00057 -0.00087 0.00037
Br3 0.00020 -0.00031 0.00032
Br4 0.00044 -0.00020 -0.00020
Br5 0.00366 0.00389 0.00224
Br6 0.00008 0.00063 0.00065
Br7 0.00040 0.00072 -0.00049
Br8 0.00016 -0.00014 -0.00019
Br9 0.00308 0.00675 0.00015
Br10 -0.00036 0.00052 0.00082
Br11 0.00042 0.00065 0.00008
Br12 0.00014 0.00002 0.00008
Br13 0.00002 0.00009 0.00003
Br14 0.00013 -0.00007 0.00009
Br15 0.00000 -0.00015 -0.00012
Br16 0.00007 0.00007 -0.00037
Br17 0.00030 -0.00052 -0.00079
Br18 -0.00006 -0.00022 0.00001
Br19 -0.00002 0.00001 -0.00027
Br20 -0.00034 -0.00012 0.00004
Br21 0.00324 0.00089 -0.00059
Br22 0.00067 0.00064 0.00054
Br23 -0.00024 0.00089 -0.00115
Br24 -0.00033 0.00021 -0.00017
Br25 0.00206 -0.00019 0.00049
Br26 0.00031 -0.00008 0.00012
Br27 -0.00006 0.00027 -0.00005
Br28 -0.00038 0.00076 -0.00007
Br29 -0.00028 0.00359 -0.00012
Br30 0.00058 0.00010 -0.00042
Br31 0.00023 0.00070 0.00017
Br32 0.00012 0.00061 -0.00024
Br33 -0.00024 -0.00038 0.00053
Br34 0.00174 -0.00115 -0.00269
Br35 0.00019 -0.00032 0.00022
Br36 -0.00015 -0.00084 0.00048
Br37 -0.00021 -0.00010 -0.00042
Br38 -0.00057 -0.00043 -0.00446
Br39 -0.00028 -0.00098 0.00043
Br40 0.00104 -0.00040 -0.00057
Br41 -0.00592 0.00555 0.00152
Br42 -0.00723 -0.08570 0.01613
Y1 -0.00050 -0.00019 0.00052
Y2 -0.00218 -0.00381 -0.00193
Y3 -0.00055 0.00050 -0.00012
Y4 -0.00012 -0.00124 -0.00022
Y5 -0.00168 -0.00125 -0.00129
Y6 0.00124 -0.00087 0.00071
Y7 -0.00040 -0.00189 -0.00031
Y8 0.00046 -0.00090 0.00025
Y9 -0.00027 0.00076 -0.00026
Y10 -0.00002 0.00265 0.00253
Y11 -0.01289 0.01504 0.00557
Y12 0.01618 0.05543 -0.01897
Ag1 -0.00001 0.00131 -0.00013
Ag2 -0.00007 -0.00033 -0.00006
Au1 0.00061 -0.00013 0.00139
Au2 -0.00156 -0.00015 -0.00063

Br42 moved by -0.00373 -0.01453 0.00000; energy -208261.544496
K1 0.00043 0.00011 -0.00012
K2 0.00019 -0.00025 -0.00021
Br1 0.00053 0.00149 0.00015
Br2 -0.00079 -0.00056 0.00066
Br3 0.00018 -0.00040 0.00054
Br4 0.00036 0.00003 0.00003
Br5 -0.00345 -0.00346 -0.00227
Br6 -0.00033 -0.00035 -0.00056
Br7 0.00034 -0.00004 -0.00029
Br8 0.00038 -0.00018 0.00028
Br9 -0.00281 -0.00665 0.00008
Br10 -0.00015 -0.00051 -0.00047
Br11 0.00019 0.00020 -0.00001
Br12 0.00022 0.00000 0.00040
Br13 -0.00009 -0.00036 0.00012
Br14 0.00007 -0.00050 0.00017
Br15 -0.00024 -0.00012 0.00055
Br16 0.00006 -0.00025 -0.00026
Br17 -0.00008 0.00019 -0.00017
Br18 -0.00014 -0.00046 0.00032
Br19 -0.00006 -0.00051 0.00011
Br20 -0.00022 -0.00004 0.00038
Br21 -0.00325 -0.00069 0.00078
Br22 -0.00059 -0.00089 -0.00139
Br23 -0.00002 -0.00088 0.00093
Br24 -0.00036 0.00035 0.00018
Br25 -0.00169 0.00068 -0.00069
Br26 -0.00012 -0.00048 -0.00078
Br27 -0.00007 0.00030 -0.00018
Br28 -0.00021 0.00014 -0.00001
Br29 0.00025 -0.00275 0.00009
Br30 0.00021 -0.00043 -0.00039
Br31 -0.00063 -0.00020 0.00027
Br32 0.00005 -0.00045 -0.00009
Br33 -0.00007 0.00032 -0.00122
Br34 -0.00220 0.00083 0.00159
Br35 0.00027 -0.00008 0.00050
Br36 0.00055 0.00049 0.00001
Br37 0.00008 0.00064 0.00007
Br38 0.00040 0.00048 0.00357
Br39 -0.00025 -0.00066 0.00038
Br40 -0.00079 0.00017 0.00067
Br41 0.00591 -0.00561 -0.00159
Br42 0.00609 0.08268 -0.01452
Y1 -0.00081 0.00056 -0.00041
Y2 0.00273 0.00305 0.00117
Y3 -0.00071 0.00068 -0.00070
Y4 0.00060 0.00173 0.00023
Y5 0.00179 0.00182 0.00122
Y6 0.00033 -0.00154 -0.00132
Y7 0.00020 -0.00011 0.00165
Y8 0.00074 -0.00097 0.00058
Y9 0.00022 -0.00030 -0.00112
Y10 0.00068 -0.00161 -0.00071
Y11 0.01226 -0.01486 -0.00591
Y12 -0.01399 -0.05178 0.01812
Ag1 0.00005 0.00112 -0.00053
Ag2 -0.00025 0.00068 -0.00001
Au1 -0.00008 -0.00002 0.00119
Au2 -0.00189 0.00016 -0.00102

Br42 moved by 0.00168 0.00173 0.01480; energy -208261.544940
K1 0.00044 0.00015 -0.00029
K2 -0.00004 -0.00020 0.00013
Br1 0.00038 0.00113 0.00011
Br2 -0.00119 -0.00039 0.00116
Br3 0.00018 -0.00034 0.00039
Br4 0.00007 -0.00037 0.00033
Br5 0.00073 0.00178 -0.00104
Br6 -0.00021 0.00016 -0.00019
Br7 0.00044 0.00029 -0.00037
Br8 0.00042 -0.00010 0.00050
Br9 -0.00097 -0.00245 0.00028
Br10 -0.00021 -0.00009 -0.00007
Br11 0.00033 0.00040 0.00013
Br12 0.00018 0.00011 0.00052
Br13 -0.00003 -0.00015 0.00013
Br14 0.00009 -0.00024 0.00018
Br15 -0.00042 -0.00035 0.00067
Br16 0.00002 -0.00012 -0.00028
Br17 -0.00026 0.00011 0.00002
Br18 -0.00012 -0.00047 0.00030
Br19 0.00001 -0.00030 0.00007
Br20 -0.00031 0.00001 0.00055
Br21 -0.00181 -0.00122 -0.00005
Br22 0.00037 -0.00008 -0.00051
Br23 -0.00006 -0.00054 0.00071
Br24 -0.00023 0.00037 0.00044
Br25 0.00118 -0.00005 -0.00136
Br26 0.00004 -0.00035 -0.00059
Br27 -0.00004 0.00031 -0.00010
Br28 -0.00023 0.00040 0.00003
Br29 -0.00020 0.00096 -0.00018
Br30 0.00112 -0.00017 -0.00057
Br31 -0.00028 0.00026 0.00001
Br32 -0.00001 0.00003 -0.00026
Br33 -0.00007 0.00058 0.00116
Br34 -0.00163 -0.00065 0.00071
Br35 0.00039 0.00018 0.00092
Br36 -0.00283 0.00254 0.00615
Br37 0.00008 0.00043 0.00025
Br38 -0.00064 -0.00213 0.00354
Br39 -0.00008 -0.00039 0.00066
Br40 -0.00185 0.00127 0.00223
Br41 0.00084 0.00113 -0.00264
Br42 0.01851 0.00020 -0.02555
Y1 -0.00074 0.00040 -0.00043
Y2 0.00075 -0.00068 0.00106
Y3 -0.00091 0.00012 -0.00123
Y4 0.00030 0.00041 -0.00002
Y5 0.00071 0.00036 0.00141
Y6 0.00059 -0.00104 -0.00089
Y7 -0.00024 -0.00092 0.00063
Y8 0.00025 -0.00127 -0.00069
Y9 0.00149 -0.00091 -0.00301
Y10 0.00153 -0.00049 -0.00132
Y11 -0.01196 0.00606 0.00876
Y12 -0.00244 -0.00498 0.00746
Ag1 0.00019 0.00122 -0.00075
Ag2 -0.00020 0.00018 0.00011
Au1 0.00039 -0.00012 0.00138
Au2 -0.00182 -0.00001 -0.00069

Br42 moved by -0.00168 -0.00173 -0.01480; energy -208261.544939
K1 0.00021 0.00023 0.00042
K2 -0.00059 -0.00069 0.00031
Br1 0.00044 0.00140 -0.00005
Br2 -0.00018 -0.00104 -0.00011
Br3 0.00020 -0.00037 0.00047
Br4 0.00072 0.00020 -0.00049
Br5 -0.00057 -0.00139 0.00096
Br6 -0.00004 0.00013 0.00026
Br7 0.00030 0.00040 -0.00041
Br8 0.00012 -0.00022 -0.00040
Br9 0.00118 0.00243 -0.00006
Br10 -0.00029 0.00010 0.00040
Br11 0.00028 0.00045 -0.00006
Br12 0.00018 -0.00009 -0.00004
Br13 -0.00004 -0.00012 0.00001
Br14 0.00011 -0.00032 0.00007
Br15 0.00017 0.00007 -0.00024
Br16 0.00012 -0.00006 -0.00035
Br17 0.00048 -0.00044 -0.00098
Br18 -0.00008 -0.00021 0.00003
Br19 -0.00009 -0.00021 -0.00023
Br20 -0.00024 -0.00017 -0.00012
Br21 0.00184 0.00141 0.00022
Br22 -0.00027 -0.00016 -0.00033
Br23 -0.00021 0.00053 -0.00092
Br24 -0.00045 0.00019 -0.00042
Br25 -0.00087 0.00052 0.00114
Br26 0.00016 -0.00021 -0.00008
Br27 -0.00009 0.00027 -0.00013
Br28 -0.00036 0.00050 -0.00010
Br29 0.00014 -0.00002 0.00015
Br30 -0.00032 -0.00017 -0.00024
Br31 -0.00013 0.00024 0.00044
Br32 0.00018 0.00012 -0.00007
Br33 -0.00023 -0.00067 -0.00190
Br34 0.00117 0.00036 -0.00179
Br35 0.00007 -0.00057 -0.00020
Br36 0.00312 -0.00279 -0.00544
Br37 -0.00020 0.00011 -0.00059
Br38 0.00050 0.00227 -0.00449
Br39 -0.00044 -0.00123 0.00016
Br40 0.00206 -0.00147 -0.00209
Br41 -0.00072 -0.00133 0.00253
Br42 -0.01815 0.00002 0.02548
Y1 -0.00057 -0.00004 0.00053
Y2 -0.00017 -0.00007 -0.00177
Y3 -0.00035 0.00105 0.00041
Y4 0.00018 0.00008 0.00005
Y5 -0.00060 0.00024 -0.00148
Y6 0.00098 -0.00136 0.00029
Y7 0.00004 -0.00107 0.00069
Y8 0.00095 -0.00061 0.00150
Y9 -0.00149 0.00135 0.00159
Y10 -0.00088 0.00155 0.00312
Y11 0.01112 -0.00567 -0.00915
Y12 0.00340 0.00517 -0.00662
Ag1 -0.00015 0.00121 0.00009
Ag2 -0.00013 0.00017 -0.00019
Au1 0.00014 -0.00003 0.00121
Au2 -0.00164 0.00003 -0.00097

Y1 moved by 0.01500 0.00003 0.00001; energy -208261.544196
K1 0.00175 0.00418 0.00162
K2 0.00618 0.00205 -0.00294
Br1 0.00028 0.00156 -0.00009
Br2 -0.00068 -0.00136 0.00005
Br3 0.00000 -0.00020 0.00033
Br4 0.00065 -0.00067 0.00021
Br5 -0.00038 -0.00004 -0.00014
Br6 -0.00052 0.00027 0.00054
Br7 0.01905 0.00110 0.01612
Br8 0.03943 -0.01814 -0.01017
Br9 -0.00086 -0.00013 0.00003
Br10 -0.00073 0.00016 0.00079
Br11 0.00775 0.01452 -0.00796
Br12 0.02389 0.00146 0.01678
Br13 0.00009 -0.00050 0.00137
Br14 0.00019 -0.00054 0.00155
Br15 -0.00230 -0.00086 -0.00014
Br16 0.03277 -0.02193 -0.01060
Br17 -0.00001 -0.00048 -0.00062
Br18 0.01040 0.01633 -0.01017
Br19 -0.00076 -0.00072 -0.00014
Br20 -0.00177 0.00049 -0.00014
Br21 0.00021 -0.00002 0.00015
Br22 -0.00035 -0.00143 -0.00253
Br23 -0.00057 -0.00030 -0.00011
Br24 -0.00124 0.00046 0.00017
Br25 0.00039 -0.00012 0.00032
Br26 0.00236 -0.00124 -0.00130
Br27 -0.00145 -0.00160 0.00050
Br28 -0.00279 -0.00012 0.00062
Br29 -0.00038 0.00033 0.00058
Br30 0.00063 -0.00011 -0.00067
Br31 -0.00113 0.00001 0.00233
Br32 0.00054 -0.00032 -0.00060
Br33 -0.00076 0.00080 -0.00108
Br34 -0.00109 -0.00030 -0.00052
Br35 0.00192 0.00012 0.00080
Br36 0.00029 -0.00016 0.00043
Br37 -0.00058 0.00107 -0.00064
Br38 -0.00103 0.00043 -0.00098
Br39 0.00144 -0.00081 0.00121
Br40 0.00035 -0.00011 0.00040
Br41 0.00010 0.00036 -0.00032
Br42 0.00001 0.00024 -0.00009
Y1 -0.12158 -0.00938 0.01398
Y2 0.00277 -0.00039 -0.00167
Y3 -0.01914 0.00149 -0.01088
Y4 0.00228 0.00097 -0.00157
Y5 -0.00124 0.00155 0.00040
Y6 0.00281 -0.00136 0.00054
Y7 0.00659 0.01213 0.00720
Y8 0.00427 -0.00177 0.00041
Y9 -0.00085 0.00108 -0.00112
Y10 0.00236 -0.00056 0.00189
Y11 -0.00098 -0.00014 -0.00067
Y12 0.00209 -0.00030 0.00135
Ag1 -0.00022 0.00126 -0.00028
Ag2 -0.00873 0.00199 -0.00525
Au1 0.00007 -0.00003 0.00130
Au2 -0.00176 -0.00025 -0.00058

Y1 moved by -0.01500 -0.00003 -0.00001; energy -208261.544216
K1 -0.00108 -0.00381 -0.00149
K2 -0.00687 -0.00298 0.00344
Br1 0.00055 0.00097 0.00016
Br2 -0.00069 -0.00006 0.00099
Br3 0.00038 -0.00050 0.00053
Br4 0.00015 0.00049 -0.00037
Br5 0.00053 0.00041 0.00007
Br6 0.00026 0.00001 -0.00046
Br7 -0.01805 -0.00025 -0.01618
Br8 -0.03748 0.01670 0.00917
Br9 0.00108 0.00014 0.00018
Br10 0.00022 -0.00014 -0.00045
Br11 -0.00721 -0.01347 0.00798
Br12 -0.02372 -0.00163 -0.01703
Br13 -0.00016 0.00022 -0.00121
Br14 0.00001 -0.00002 -0.00130
Br15 0.00205 0.00061 0.00057
Br16 -0.03397 0.02303 0.01096
Br17 0.00022 0.00016 -0.00034
Br18 -0.01050 -0.01715 0.01056
Br19 0.00068 0.00022 -0.00002
Br20 0.00123 -0.00066 0.00058
Br21 -0.00017 0.00021 0.00002
Br22 0.00046 0.00119 0.00169
Br23 0.00031 0.00032 -0.00013
Br24 0.00056 0.00010 -0.00015
Br25 -0.00007 0.00058 -0.00054
Br26 -0.00217 0.00067 0.00063
Br27 0.00133 0.00216 -0.00073
Br28 0.00221 0.00099 -0.00069
Br29 0.00031 0.00061 -0.00061
Br30 0.00017 -0.00023 -0.00014
Br31 0.00072 0.00050 -0.00188
Br32 -0.00037 0.00047 0.00026
Br33 0.00045 -0.00086 0.00040
Br34 0.00061 0.00000 -0.00057
Br35 -0.00145 -0.00050 -0.00007
Br36 0.00009 -0.00016 0.00012
Br37 0.00045 -0.00053 0.00029
Br38 0.00087 -0.00035 0.00011
Br39 -0.00196 -0.00082 -0.00039
Br40 -0.00016 -0.00008 -0.00026
Br41 0.00000 -0.00052 0.00023
Br42 0.00007 -0.00010 0.00012
Y1 0.12022 0.00951 -0.01386
Y2 -0.00220 -0.00037 0.00095
Y3 0.01780 -0.00031 0.01004
Y4 -0.00180 -0.00049 0.00158
Y5 0.00135 -0.00094 -0.00048
Y6 -0.00124 -0.00104 -0.00116
Y7 -0.00680 -0.01402 -0.00586
Y8 -0.00308 -0.00009 0.00040
Y9 0.00083 -0.00063 -0.00030
Y10 -0.00169 0.00159 -0.00008
Y11 0.00039 0.00050 0.00034
Y12 -0.00112 0.00066 -0.00064
Ag1 0.00027 0.00117 -0.00038
Ag2 0.00842 -0.00165 0.00518
Au1 0.00047 -0.00011 0.00129
Au2 -0.00169 0.00027 -0.00107

Y1 moved by 0.00373 0.01453 0.00000; energy -208261.544023
K1 0.00464 0.00606 0.00404
K2 0.00448 -0.00444 -0.00194
Br1 0.00030 0.00095 0.00035
Br2 -0.00098 -0.00168 -0.00010
Br3 -0.00010 -0.00004 0.00030
Br4 0.00010 -0.00214 0.00076
Br5 0.00030 0.00051 0.00007
Br6 -0.00007 0.00034 -0.00033
Br7 0.00793 0.00614 0.00453
Br8 -0.00915 0.00879 0.00387
Br9 -0.00035 0.00077 -0.00014
Br10 -0.00048 0.00024 -0.00015
Br11 0.01341 0.04058 -0.02324
Br12 0.00997 0.00605 0.00930
Br13 0.00057 0.00168 -0.00100
Br14 0.00152 -0.00005 -0.00123
Br15 -0.00150 -0.00170 0.00062
Br16 -0.01404 0.01736 0.00617
Br17 0.00085 -0.00247 -0.00094
Br18 0.01686 0.05305 -0.02777
Br19 0.00007 0.00051 -0.00029
Br20 -0.00031 -0.00016 0.00103
Br21 -0.00034 -0.00065 -0.00025
Br22 -0.00095 -0.00135 -0.00419
Br23 0.00012 0.00052 -0.00001
Br24 -0.00107 0.00034 0.00086
Br25 -0.00012 -0.00113 0.00038
Br26 0.00056 -0.00182 -0.00353
Br27 -0.00207 -0.00357 0.00055
Br28 -0.00336 -0.00024 0.00029
Br29 0.00008 0.00098 -0.00042
Br30 0.00068 -0.00052 -0.00088
Br31 -0.00056 0.00188 0.00080
Br32 0.00026 -0.00022 -0.00053
Br33 -0.00088 -0.00158 -0.00035
Br34 -0.00067 -0.00047 -0.00011
Br35 -0.00026 -0.00152 -0.00107
Br36 0.00021 -0.00050 0.00008
Br37 -0.00053 -0.00140 -0.00001
Br38 0.00089 -0.00013 0.00024
Br39 -0.00115 -0.00177 -0.00112
Br40 0.00004 -0.00035 -0.00007
Br41 -0.00001 0.00022 0.00004
Br42 -0.00001 -0.00025 0.00025
Y1 -0.03951 -0.13984 0.00194
Y2 0.00099 -0.00179 0.00038
Y3 -0.00375 0.00196 0.00991
Y4 -0.00006 -0.00120 0.00123
Y5 0.00047 0.00354 0.00314
Y6 0.00128 -0.00293 -0.00240
Y7 0.01538 0.01172 0.01951
Y8 0.00247 0.00304 -0.00064
Y9 0.00123 0.00353 0.00018
Y10 -0.00021 0.00598 0.00174
Y11 -0.00065 0.00069 -0.00085
Y12 0.00033 -0.00128 -0.00184
Ag1 -0.00026 0.00232 -0.00075
Ag2 -0.00125 -0.00232 0.00285
Au1 0.00039 -0.00013 0.00122
Au2 -0.00171 -0.00011 -0.00051

Y1 moved by -0.00373 -0.01453 0.00000; energy -208261.544021
K1 -0.00404 -0.00573 -0.00395
K2 -0.00512 0.00357 0.00239
Br1 0.00052 0.00159 -0.00028
Br2 -0.00038 0.00025 0.00115
Br3 0.00048 -0.00066 0.00056
Br4 0.00070 0.00195 -0.00092
Br5 -0.00015 -0.00014 -0.00015
Br6 -0.00018 -0.00005 0.00040
Br7 -0.00725 -0.00549 -0.00538
Br8 0.00967 -0.00901 -0.00378
Br9 0.00058 -0.00077 0.00036
Br10 -0.00003 -0.00022 0.00049
Br11 -0.01154 -0.03695 0.02212
Br12 -0.00962 -0.00597 -0.00889
Br13 -0.00063 -0.00194 0.00114
Br14 -0.00130 -0.00051 0.00147
Br15 0.00126 0.00141 -0.00018
Br16 0.01400 -0.01764 -0.00669
Br17 -0.00061 0.00213 -0.00002
Br18 -0.01839 -0.05694 0.03026
Br19 -0.00014 -0.00101 0.00012
Br20 -0.00024 0.00000 -0.00061
Br21 0.00038 0.00084 0.00042
Br22 0.00105 0.00111 0.00332
Br23 -0.00039 -0.00050 -0.00022
Br24 0.00038 0.00022 -0.00083
Br25 0.00044 0.00159 -0.00060
Br26 -0.00036 0.00126 0.00284
Br27 0.00193 0.00415 -0.00078
Br28 0.00273 0.00114 -0.00037
Br29 -0.00015 -0.00003 0.00039
Br30 0.00013 0.00018 0.00006
Br31 0.00016 -0.00139 -0.00036
Br32 -0.00009 0.00037 0.00020
Br33 0.00057 0.00151 -0.00033
Br34 0.00020 0.00017 -0.00098
Br35 0.00072 0.00111 0.00179
Br36 0.00016 0.00018 0.00047
Br37 0.00041 0.00193 -0.00034
Br38 -0.00105 0.00020 -0.00110
Br39 0.00061 0.00013 0.00192
Br40 0.00015 0.00016 0.00021
Br41 0.00011 -0.00038 -0.00014
Br42 0.00009 0.00039 -0.00022
Y1 0.03842 0.14050 -0.00291
Y2 -0.00042 0.00102 -0.00109
Y3 0.00249 -0.00073 -0.01066
Y4 0.00054 0.00167 -0.00121
Y5 -0.00037 -0.00293 -0.00320
Y6 0.00030 0.00052 0.00178
Y7 -0.01538 -0.01357 -0.01796
Y8 -0.00125 -0.00491 0.00145
Y9 -0.00125 -0.00306 -0.00161
Y10 0.00085 -0.00493 0.00006
Y11 0.00006 -0.00032 0.00053
Y12 0.00064 0.00164 0.00255
Ag1 0.00030 0.00011 0.00008
Ag2 0.00093 0.00266 -0.00297
Au1 0.00015 -0.00001 0.00136
Au2 -0.00175 0.00013 -0.00114

Y1 moved by 0.00168 0.00173 0.01480; energy -208261.544165
K1 0.00179 0.00401 -0.00357
K2 -0.00313 -0.00194 -0.00075
Br1 0.00033 0.00125 -0.00034
Br2 -0.00112 -0.00203 0.00012
Br3 0.00010 0.00012 -0.00080
Br4 0.00021 -0.00055 -0.00018
Br5 0.00008 0.00051 -0.00098
Br6 0.00041 -0.00044 -0.00255
Br7 0.02079 -0.00229 0.03277
Br8 -0.01461 0.00940 0.01147
Br9 -0.00049 0.00053 -0.00137
Br10 0.00008 -0.00066 -0.00238
Br11 0.00069 -0.00531 0.01267
Br12 0.02590 0.00439 0.03532
Br13 0.00289 0.00088 -0.00257
Br14 0.00334 -0.00059 -0.00223
Br15 0.00012 -0.00120 0.00216
Br16 -0.01393 0.01189 0.01047
Br17 -0.00029 -0.00007 0.00085
Br18 -0.00739 -0.02108 0.01884
Br19 -0.00015 0.00045 -0.00129
Br20 -0.00096 0.00039 0.00186
Br21 -0.00042 -0.00002 -0.00106
Br22 -0.00029 -0.00157 -0.00096
Br23 0.00010 0.00067 -0.00094
Br24 -0.00017 0.00050 0.00109
Br25 -0.00022 -0.00013 -0.00111
Br26 -0.00019 -0.00213 -0.00107
Br27 -0.00112 -0.00116 0.00183
Br28 -0.00143 -0.00101 0.00188
Br29 0.00038 0.00046 -0.00070
Br30 0.00081 -0.00050 -0.00133
Br31 0.00164 -0.00006 -0.00181
Br32 0.00016 -0.00085 -0.00101
Br33 -0.00004 -0.00075 0.00112
Br34 -0.00002 0.00028 0.00016
Br35 -0.00069 -0.00348 -0.00080
Br36 0.00021 -0.00084 -0.00168
Br37 0.00003 -0.00062 0.00125
Br38 -0.00091 0.00076 0.00077
Br39 -0.00178 -0.00292 -0.00301
Br40 0.00001 -0.00066 -0.00184
Br41 0.00023 0.00107 -0.00089
Br42 0.00039 0.00043 -0.00053
Y1 -0.00131 -0.01804 -0.12562
Y2 -0.00138 0.00073 0.00538
Y3 -0.01110 0.01096 0.01879
Y4 -0.00260 0.00003 0.00571
Y5 -0.00004 0.00234 0.00375
Y6 0.00087 -0.00320 0.00052
Y7 0.00513 0.01500 -0.01164
Y8 0.00164 0.00062 -0.00469
Y9 0.00108 0.00331 0.00293
Y10 0.00118 0.00164 -0.00401
Y11 -0.00051 -0.00020 0.00374
Y12 0.00096 -0.00194 0.00171
Ag1 0.00031 0.00170 -0.00100
Ag2 -0.00434 0.00227 0.00546
Au1 0.00033 0.00019 0.00154
Au2 -0.00156 -0.00054 0.00056

Y1 moved by -0.00168 -0.00173 -0.01480; energy -208261.544160
K1 -0.00114 -0.00364 0.00373
K2 0.00252 0.00105 0.00117
Br1 0.00049 0.00128 0.00040
Br2 -0.00024 0.00061 0.00092
Br3 0.00029 -0.00084 0.00166
Br4 0.00059 0.00039 0.00001
Br5 0.00008 -0.00014 0.00091
Br6 -0.00066 0.00073 0.00263
Br7 -0.01858 0.00335 -0.03158
Br8 0.01546 -0.00993 -0.01144
Br9 0.00072 -0.00052 0.00159
Br10 -0.00058 0.00068 0.00272
Br11 -0.00014 0.00595 -0.01244
Br12 -0.02723 -0.00499 -0.03740
Br13 -0.00298 -0.00114 0.00272
Br14 -0.00316 0.00004 0.00250
Br15 -0.00037 0.00093 -0.00174
Br16 0.01383 -0.01193 -0.01107
Br17 0.00051 -0.00024 -0.00181
Br18 0.00706 0.02017 -0.01873
Br19 0.00007 -0.00096 0.00113
Br20 0.00042 -0.00057 -0.00144
Br21 0.00046 0.00021 0.00123
Br22 0.00039 0.00134 0.00014
Br23 -0.00037 -0.00065 0.00070
Br24 -0.00051 0.00006 -0.00108
Br25 0.00054 0.00059 0.00090
Br26 0.00039 0.00157 0.00041
Br27 0.00099 0.00172 -0.00206
Br28 0.00083 0.00189 -0.00194
Br29 -0.00044 0.00048 0.00067
Br30 -0.00001 0.00016 0.00052
Br31 -0.00204 0.00056 0.00227
Br32 0.00001 0.00099 0.00067
Br33 -0.00027 0.00069 -0.00180
Br34 -0.00046 -0.00058 -0.00123
Br35 0.00116 0.00310 0.00153
Br36 0.00016 0.00052 0.00223
Br37 -0.00016 0.00116 -0.00160
Br38 0.00075 -0.00068 -0.00163
Br39 0.00125 0.00131 0.00383
Br40 0.00019 0.00047 0.00198
Br41 -0.00013 -0.00123 0.00079
Br42 -0.00032 -0.00029 0.00056
Y1 0.00027 0.01917 0.12662
Y2 0.00194 -0.00150 -0.00610
Y3 0.00998 -0.00993 -0.01981
Y4 0.00309 0.00046 -0.00569
Y5 0.00016 -0.00173 -0.00385
Y6 0.00069 0.00082 -0.00112
Y7 -0.00531 -0.01691 0.01286
Y8 -0.00046 -0.00249 0.00552
Y9 -0.00111 -0.00288 -0.00435
Y10 -0.00052 -0.00060 0.00581
Y11 -0.00008 0.00056 -0.00408
Y12 0.00001 0.00230 -0.00103
Ag1 -0.00026 0.00073 0.00035
Ag2 0.00395 -0.00187 -0.00552
Au1 0.00020 -0.00033 0.00104
Au2 -0.00189 0.00056 -0.00221

Y2 moved by 0.01500 0.00003 0.00001; energy -208261.544157
K1 0.00016 0.00004 -0.00004
K2 -0.00493 -0.00066 -0.00147
Br1 0.00064 0.00082 0.00014
Br2 -0.00104 -0.00019 0.00014
Br3 0.00046 -0.00080 -0.00007
Br4 0.00025 0.00017 -0.00019
Br5 0.00776 0.01410 -0.00541
Br6 0.02676 -0.00009 0.02462
Br7 -0.00114 -0.00018 0.00020
Br8 -0.00029 0.00006 0.00074
Br9 0.02025 -0.00195 0.01982
Br10 0.03888 -0.01520 -0.00885
Br11 -0.00018 0.00008 0.00004
Br12 -0.00018 0.00017 0.00080
Br13 0.00009 -0.00033 0.00170
Br14 0.00046 -0.00065 0.00142
Br15 0.00029 -0.00012 -0.00002
Br16 -0.00043 -0.00019 0.00214
Br17 0.00043 -0.00040 -0.00075
Br18 -0.00069 -0.00043 0.00162
Br19 0.00169 -0.00021 0.00074
Br20 0.00004 -0.00021 0.00044
Br21 -0.00083 0.00059 -0.00060
Br22 -0.00146 0.00035 -0.00065
Br23 0.00159 0.00044 0.00029
Br24 -0.00021 0.00021 -0.00007
Br25 -0.00048 0.00075 -0.00064
Br26 -0.00089 -0.00038 0.00009
Br27 -0.00025 0.00038 -0.00014
Br28 -0.00053 0.00111 -0.00035
Br29 0.00296 0.00635 -0.00210
Br30 0.00028 -0.00163 -0.00025
Br31 0.04013 -0.02581 -0.02182
Br32 -0.00106 -0.00138 -0.00018
Br33 -0.00008 -0.00041 -0.00016
Br34 0.00126 -0.00152 -0.00187
Br35 -0.00016 -0.00044 0.00033
Br36 -0.00068 -0.00003 0.00039
Br37 -0.00004 0.00011 -0.00029
Br38 -0.00062 -0.00143 -0.00264
Br39 -0.00109 -0.00134 0.00035
Br40 -0.00175 0.00048 -0.00026
Br41 -0.00299 -0.00096 0.00102
Br42 -0.00170 -0.00202 0.00092
Y1 0.00183 0.00027 -0.00192
Y2 -0.12766 0.00569 0.00229
Y3 0.00143 0.00136 -0.00205
Y4 -0.01985 0.00107 -0.01102
Y5 0.00418 0.00158 0.00005
Y6 -0.00034 -0.00043 -0.00023
Y7 0.00217 -0.00107 0.00125
Y8 0.00011 -0.00118 0.00045
Y9 0.00211 0.00001 0.00022
Y10 -0.00051 0.00191 0.00205
Y11 0.00339 -0.00051 -0.00058
Y12 0.00861 0.01461 0.00454
Ag1 -0.00022 0.00096 -0.00031
Ag2 0.00432 0.00552 -0.00397
Au1 0.00138 0.00230 0.00099
Au2 -0.00163 0.00068 -0.00090

Y2 moved by -0.01500 -0.00003 -0.00001; energy -208261.544149
K1 0.00050 0.00034 0.00016
K2 0.00429 -0.00023 0.00192
Br1 0.00019 0.00171 -0.00008
Br2 -0.00032 -0.00124 0.00090
Br3 -0.00008 0.00010 0.00093
Br4 0.00054 -0.00035 0.00002
Br5 -0.00754 -0.01389 0.00534
Br6 -0.02677 0.00053 -0.02362
Br7 0.00188 0.00087 -0.00097
Br8 0.00083 -0.00038 -0.00064
Br9 -0.02060 0.00180 -0.02060
Br10 -0.04108 0.01631 0.01035
Br11 0.00080 0.00077 0.00003
Br12 0.00055 -0.00014 -0.00032
Br13 -0.00017 0.00007 -0.00155
Br14 -0.00026 0.00009 -0.00118
Br15 -0.00054 -0.00015 0.00045
Br16 0.00057 0.00001 -0.00277
Br17 -0.00021 0.00007 -0.00021
Br18 0.00049 -0.00025 -0.00130
Br19 -0.00177 -0.00029 -0.00090
Br20 -0.00059 0.00005 -0.00001
Br21 0.00087 -0.00041 0.00077
Br22 0.00158 -0.00058 -0.00018
Br23 -0.00187 -0.00043 -0.00054
Br24 -0.00048 0.00036 0.00009
Br25 0.00079 -0.00029 0.00043
Br26 0.00108 -0.00018 -0.00075
Br27 0.00012 0.00019 -0.00009
Br28 -0.00006 -0.00022 0.00028
Br29 -0.00306 -0.00552 0.00214
Br30 0.00053 0.00127 -0.00056
Br31 -0.03862 0.02505 0.02076
Br32 0.00127 0.00151 -0.00014
Br33 -0.00023 0.00035 -0.00052
Br34 -0.00173 0.00123 0.00079
Br35 0.00063 0.00004 0.00039
Br36 0.00105 -0.00029 0.00015
Br37 -0.00008 0.00043 -0.00006
Br38 0.00047 0.00150 0.00177
Br39 0.00057 -0.00028 0.00047
Br40 0.00193 -0.00066 0.00039
Br41 0.00308 0.00082 -0.00111
Br42 0.00177 0.00217 -0.00089
Y1 -0.00314 0.00009 0.00201
Y2 0.12826 -0.00594 -0.00265
Y3 -0.00269 -0.00018 0.00122
Y4 0.02044 -0.00061 0.01103
Y5 -0.00406 -0.00094 -0.00012
Y6 0.00191 -0.00197 -0.00037
Y7 -0.00237 -0.00093 0.00006
Y8 0.00109 -0.00069 0.00036
Y9 -0.00214 0.00044 -0.00163
Y10 0.00117 -0.00087 -0.00025
Y11 -0.00396 0.00086 0.00026
Y12 -0.00763 -0.01435 -0.00384
Ag1 0.00026 0.00147 -0.00035
Ag2 -0.00466 -0.00516 0.00389
Au1 -0.00094 -0.00243 0.00157
Au2 -0.00182 -0.00066 -0.00075

Y2 moved by 0.00373 0.01453 0.00000; energy -208261.544276
K1 0.00020 0.00024 0.00043
K2 -0.00148 -0.00164 0.00212
Br1 0.00021 -0.00038 0.00038
Br2 -0.00105 -0.00006 0.00045
Br3 0.00033 -0.00083 0.00001
Br4 0.00027 -0.00035 0.00020
Br5 0.01040 0.04189 -0.01991
Br6 0.00909 0.00348 0.01205
Br7 0.00019 0.00102 -0.00070
Br8 0.00008 -0.00001 -0.00035
Br9 0.00681 0.00520 0.00508
Br10 -0.00855 0.00675 0.00466
Br11 0.00038 0.00071 0.00009
Br12 0.00012 0.00016 -0.00014
Br13 0.00107 0.00016 -0.00098
Br14 0.00056 0.00132 -0.00079
Br15 -0.00006 -0.00017 -0.00043
Br16 -0.00041 0.00104 0.00004
Br17 0.00042 -0.00070 -0.00098
Br18 0.00022 0.00022 -0.00054
Br19 -0.00062 -0.00089 -0.00134
Br20 -0.00039 -0.00047 -0.00011
Br21 -0.00079 -0.00157 0.00023
Br22 0.00020 -0.00001 0.00035
Br23 -0.00093 -0.00076 -0.00156
Br24 -0.00025 -0.00007 -0.00044
Br25 -0.00072 -0.00129 -0.00010
Br26 -0.00078 -0.00068 0.00075
Br27 -0.00012 0.00010 0.00006
Br28 -0.00047 0.00099 -0.00012
Br29 0.00023 0.04094 -0.01520
Br30 0.00056 -0.00258 0.00000
Br31 -0.00681 0.01043 0.00497
Br32 -0.00150 -0.00116 -0.00076
Br33 -0.00038 -0.00105 0.00008
Br34 0.00019 -0.00185 -0.00362
Br35 0.00044 0.00023 0.00041
Br36 -0.00048 -0.00020 0.00090
Br37 -0.00038 -0.00033 -0.00054
Br38 -0.00105 -0.00123 -0.00421
Br39 -0.00019 -0.00009 0.00017
Br40 0.00046 -0.00010 0.00082
Br41 -0.00302 -0.00097 0.00052
Br42 -0.00231 -0.00339 0.00051
Y1 -0.00004 -0.00120 0.00083
Y2 -0.02525 -0.10827 -0.01555
Y3 -0.00061 -0.00066 0.00077
Y4 -0.00320 0.00088 0.00945
Y5 0.00239 0.00591 -0.00074
Y6 0.00177 0.00175 0.00155
Y7 0.00050 -0.00250 -0.00089
Y8 0.00037 -0.00070 0.00032
Y9 0.00046 -0.00135 -0.00299
Y10 0.00065 0.00343 0.00390
Y11 0.00154 0.00410 -0.00059
Y12 0.01627 0.01048 0.01792
Ag1 -0.00017 0.00107 -0.00037
Ag2 0.00054 -0.00512 -0.00107
Au1 0.00679 -0.00078 0.00649
Au2 -0.00170 0.00092 -0.00147

Y2 moved by -0.00373 -0.01453 0.00000; energy -208261.544279
K1 0.00045 0.00015 -0.00031
K2 0.00085 0.00076 -0.00165
Br1 0.00061 0.00292 -0.00033
Br2 -0.00031 -0.00138 0.00059
Br3 0.00005 0.00013 0.00084
Br4 0.00053 0.00017 -0.00036
Br5 -0.01154 -0.04482 0.02083
Br6 -0.00943 -0.00331 -0.01203
Br7 0.00056 -0.00033 -0.00008
Br8 0.00046 -0.00031 0.00045
Br9 -0.00650 -0.00518 -0.00474
Br10 0.00816 -0.00695 -0.00440
Br11 0.00024 0.00014 -0.00002
Br12 0.00024 -0.00013 0.00062
Br13 -0.00116 -0.00042 0.00115
Br14 -0.00037 -0.00189 0.00106
Br15 -0.00019 -0.00012 0.00086
Br16 0.00055 -0.00121 -0.00068
Br17 -0.00020 0.00038 0.00002
Br18 -0.00042 -0.00090 0.00087
Br19 0.00056 0.00040 0.00119
Br20 -0.00017 0.00031 0.00053
Br21 0.00083 0.00176 -0.00006
Br22 -0.00009 -0.00022 -0.00117
Br23 0.00066 0.00080 0.00131
Br24 -0.00043 0.00063 0.00045
Br25 0.00103 0.00175 -0.00011
Br26 0.00096 0.00012 -0.00140
Br27 -0.00001 0.00048 -0.00029
Br28 -0.00013 -0.00010 0.00005
Br29 0.00027 -0.03733 0.01408
Br30 0.00022 0.00225 -0.00081
Br31 0.00622 -0.00969 -0.00441
Br32 0.00169 0.00130 0.00042
Br33 0.00008 0.00098 -0.00076
Br34 -0.00066 0.00155 0.00256
Br35 0.00002 -0.00063 0.00031
Br36 0.00086 -0.00012 -0.00036
Br37 0.00025 0.00088 0.00019
Br38 0.00091 0.00130 0.00337
Br39 -0.00034 -0.00154 0.00065
Br40 -0.00028 -0.00009 -0.00068
Br41 0.00315 0.00080 -0.00061
Br42 0.00239 0.00352 -0.00047
Y1 -0.00126 0.00156 -0.00072
Y2 0.02671 0.10842 0.01492
Y3 -0.00065 0.00184 -0.00161
Y4 0.00370 -0.00048 -0.00950
Y5 -0.00225 -0.00529 0.00066
Y6 -0.00021 -0.00417 -0.00214
Y7 -0.00069 0.00049 0.00220
Y8 0.00083 -0.00118 0.00048
Y9 -0.00049 0.00181 0.00158
Y10 0.00000 -0.00238 -0.00211
Y11 -0.00214 -0.00374 0.00027
Y12 -0.01548 -0.01019 -0.01741
Ag1 0.00022 0.00137 -0.00028
Ag2 -0.00089 0.00542 0.00101
Au1 -0.00623 0.00062 -0.00385
Au2 -0.00176 -0.00091 -0.00018

Y2 moved by 0.00168 0.00173 0.01480; energy -208261.544057
K1 0.00031 0.00040 0.00153
K2 -0.00233 0.00128 0.00738
Br1 0.00019 0.00094 -0.00004
Br2 -0.00134 0.00061 -0.00049
Br3 -0.00002 -0.00114 0.00090
Br4 0.00040 0.00043 -0.00029
Br5 0.00153 -0.00445 0.01037
Br6 0.03424 0.00411 0.05127
Br7 0.00003 0.00117 -0.00202
Br8 0.00059 -0.00089 -0.00251
Br9 0.01915 -0.00511 0.02979
Br10 -0.01334 0.00813 0.01194
Br11 0.00022 0.00068 -0.00109
Br12 0.00052 -0.00059 -0.00206
Br13 0.00324 -0.00051 -0.00233
Br14 0.00307 0.00058 -0.00244
Br15 -0.00015 -0.00052 -0.00120
Br16 0.00091 0.00011 -0.00238
Br17 0.00059 -0.00067 -0.00180
Br18 0.00057 -0.00025 -0.00138
Br19 -0.00156 -0.00263 -0.00333
Br20 -0.00033 -0.00064 -0.00148
Br21 0.00018 -0.00060 0.00157
Br22 -0.00086 0.00053 0.00032
Br23 -0.00140 -0.00365 -0.00096
Br24 -0.00025 -0.00038 -0.00178
Br25 0.00023 -0.00024 0.00115
Br26 -0.00015 -0.00007 0.00045
Br27 0.00029 0.00077 -0.00074
Br28 -0.00016 0.00190 -0.00110
Br29 0.00058 -0.00901 0.00748
Br30 0.00025 0.00027 0.00005
Br31 -0.01888 0.01509 0.01550
Br32 0.00089 0.00002 0.00047
Br33 -0.00039 -0.00029 -0.00127
Br34 -0.00031 -0.00213 -0.00166
Br35 0.00049 0.00042 -0.00038
Br36 0.00019 0.00012 0.00166
Br37 -0.00035 0.00025 -0.00134
Br38 -0.00035 -0.00158 -0.00170
Br39 -0.00042 -0.00019 -0.00060
Br40 -0.00093 0.00056 0.00189
Br41 -0.00171 -0.00199 0.00186
Br42 -0.00143 -0.00182 0.00183
Y1 -0.00168 0.00111 0.00575
Y2 -0.01117 -0.02923 -0.13783
Y3 -0.00339 0.00037 0.00492
Y4 -0.01169 0.01288 0.02111
Y5 0.00091 0.00059 -0.00368
Y6 0.00246 0.00216 0.00253
Y7 0.00050 -0.00355 0.00249
Y8 0.00010 -0.00160 0.00418
Y9 0.00118 -0.00250 -0.00099
Y10 0.00001 0.00234 0.00492
Y11 0.00155 0.00197 -0.00542
Y12 0.00543 0.01757 -0.00809
Ag1 -0.00019 0.00056 0.00078
Ag2 -0.00226 -0.00412 0.00113
Au1 -0.00194 0.00194 -0.00132
Au2 -0.00176 0.00050 -0.00149

Y2 moved by -0.00168 -0.00173 -0.01480; energy -208261.544077
K1 0.00035 -0.00001 -0.00140
K2 0.00174 -0.00221 -0.00705
Br1 0.00064 0.00159 0.00012
Br2 -0.00003 -0.00203 0.00153
Br3 0.00040 0.00044 -0.00003
Br4 0.00040 -0.00060 0.00013
Br5 -0.00129 0.00512 -0.01061
Br6 -0.03238 -0.00331 -0.04806
Br7 0.00072 -0.00048 0.00124
Br8 -0.00005 0.00057 0.00260
Br9 -0.02055 0.00487 -0.03131
Br10 0.01257 -0.00797 -0.01155
Br11 0.00040 0.00017 0.00116
Br12 -0.00015 0.00061 0.00254
Br13 -0.00328 0.00024 0.00246
Br14 -0.00284 -0.00115 0.00268
Br15 -0.00009 0.00026 0.00163
Br16 -0.00078 -0.00029 0.00174
Br17 -0.00037 0.00035 0.00083
Br18 -0.00078 -0.00043 0.00170
Br19 0.00149 0.00211 0.00316
Br20 -0.00022 0.00048 0.00190
Br21 -0.00013 0.00080 -0.00140
Br22 0.00097 -0.00077 -0.00116
Br23 0.00113 0.00364 0.00072
Br24 -0.00043 0.00095 0.00179
Br25 0.00009 0.00070 -0.00137
Br26 0.00035 -0.00049 -0.00112
Br27 -0.00042 -0.00019 0.00051
Br28 -0.00043 -0.00101 0.00103
Br29 -0.00062 0.00981 -0.00732
Br30 0.00056 -0.00060 -0.00086
Br31 0.01903 -0.01481 -0.01513
Br32 -0.00070 0.00013 -0.00080
Br33 0.00009 0.00022 0.00059
Br34 -0.00016 0.00184 0.00057
Br35 -0.00002 -0.00081 0.00110
Br36 0.00018 -0.00044 -0.00110
Br37 0.00022 0.00030 0.00099
Br38 0.00020 0.00165 0.00082
Br39 -0.00010 -0.00143 0.00142
Br40 0.00111 -0.00074 -0.00174
Br41 0.00182 0.00184 -0.00196
Br42 0.00151 0.00197 -0.00180
Y1 0.00036 -0.00074 -0.00563
Y2 0.01102 0.02809 0.13551
Y3 0.00211 0.00081 -0.00574
Y4 0.01200 -0.01221 -0.02081
Y5 -0.00083 0.00001 0.00362
Y6 -0.00087 -0.00454 -0.00313
Y7 -0.00071 0.00156 -0.00115
Y8 0.00110 -0.00027 -0.00336
Y9 -0.00119 0.00293 -0.00044
Y10 0.00064 -0.00130 -0.00311
Y11 -0.00213 -0.00161 0.00508
Y12 -0.00448 -0.01730 0.00888
Ag1 0.00023 0.00187 -0.00144
Ag2 0.00191 0.00446 -0.00118
Au1 0.00242 -0.00210 0.00389
Au2 -0.00169 -0.00048 -0.00016

Y3 moved by 0.01500 0.00003 0.00001; energy -208261.544131
K1 0.00311 0.00314 -0.00283
K2 0.00037 -0.00035 -0.00045
Br1 -0.00021 0.00191 -0.00032
Br2 -0.00401 -0.00173 0.00119
Br3 -0.00064 -0.00015 0.00029
Br4 -0.00056 -0.00298 0.00068
Br5 0.00041 0.00047 0.00080
Br6 -0.00276 0.00043 0.00265
Br7 0.00163 0.00031 0.00013
Br8 0.02115 -0.00148 0.01517
Br9 0.00026 0.00020 0.00060
Br10 -0.00061 -0.00007 0.00365
Br11 0.00134 0.00041 0.00007
Br12 0.03058 -0.00932 -0.00436
Br13 0.00815 0.01226 -0.00460
Br14 0.04172 -0.02487 -0.01476
Br15 -0.00133 -0.00021 0.00027
Br16 0.00089 0.00002 0.00089
Br17 -0.00065 -0.00016 0.00001
Br18 0.00131 -0.00061 0.00151
Br19 -0.00323 -0.00292 -0.00158
Br20 -0.00134 0.00028 -0.00011
Br21 0.00012 -0.00042 0.00036
Br22 0.00033 -0.00017 -0.00030
Br23 -0.00244 -0.00322 0.00042
Br24 -0.00017 -0.00016 -0.00030
Br25 0.00014 -0.00001 -0.00022
Br26 0.00024 -0.00031 -0.00033
Br27 0.00018 -0.00020 0.00002
Br28 -0.00013 0.00018 -0.00011
Br29 -0.00047 0.00016 0.00026
Br30 0.00040 -0.00008 -0.00074
Br31 -0.00096 0.00046 0.00087
Br32 -0.00020 0.00034 -0.00038
Br33 -0.00027 0.00016 -0.00051
Br34 -0.00041 -0.00004 -0.00054
Br35 0.00443 0.00776 -0.00205
Br36 0.00109 -0.00208 -0.00121
Br37 0.00006 0.00092 -0.00044
Br38 -0.00036 0.00013 -0.00081
Br39 0.02044 0.00127 0.02822
Br40 -0.00043 -0.00122 -0.00159
Br41 0.00079 -0.00036 -0.00050
Br42 0.00049 0.00004 -0.00031
Y1 -0.01909 0.00170 -0.00869
Y2 0.00235 -0.00090 -0.00332
Y3 -0.13047 -0.01186 0.00014
Y4 0.01755 0.01792 -0.01279
Y5 -0.00044 0.00020 -0.00026
Y6 0.00387 -0.00026 0.00070
Y7 -0.00045 -0.00029 0.00067
Y8 0.00043 -0.00172 0.00039
Y9 0.00767 0.01433 0.00068
Y10 0.00198 -0.00016 0.00134
Y11 -0.00070 0.00196 0.00127
Y12 -0.00073 -0.00010 0.00033
Ag1 0.00098 0.00157 -0.00027
Ag2 -0.00040 0.00035 -0.00041
Au1 0.00070 -0.00003 0.00139
Au2 -0.00167 -0.00046 0.00010

Y3 moved by -0.01500 -0.00003 -0.00001; energy -208261.544154
K1 -0.00246 -0.00278 0.00298
K2 -0.00100 -0.00055 0.00089
Br1 0.00104 0.00063 0.00039
Br2 0.00264 0.00034 -0.00014
Br3 0.00103 -0.00057 0.00058
Br4 0.00135 0.00281 -0.00085
Br5 -0.00025 -0.00010 -0.00087
Br6 0.00251 -0.00015 -0.00257
Br7 -0.00090 0.00038 -0.00091
Br8 -0.02050 0.00125 -0.01453
Br9 -0.00003 -0.00020 -0.00037
Br10 0.00011 0.00007 -0.00330
Br11 -0.00073 0.00044 0.00000
Br12 -0.03162 0.01015 0.00586
Br13 -0.00827 -0.01252 0.00471
Br14 -0.03903 0.02307 0.01376
Br15 0.00108 -0.00006 0.00016
Br16 -0.00076 -0.00020 -0.00152
Br17 0.00087 -0.00016 -0.00097
Br18 -0.00152 -0.00007 -0.00119
Br19 0.00316 0.00239 0.00142
Br20 0.00079 -0.00045 0.00052
Br21 -0.00008 0.00060 -0.00019
Br22 -0.00022 -0.00006 -0.00054
Br23 0.00216 0.00322 -0.00065
Br24 -0.00050 0.00071 0.00031
Br25 0.00018 0.00047 0.00001
Br26 -0.00005 -0.00025 -0.00034
Br27 -0.00030 0.00077 -0.00025
Br28 -0.00046 0.00071 0.00003
Br29 0.00040 0.00078 -0.00029
Br30 0.00040 -0.00026 -0.00007
Br31 0.00056 0.00005 -0.00042
Br32 0.00036 -0.00019 0.00005
Br33 -0.00004 -0.00023 -0.00017
Br34 -0.00006 -0.00026 -0.00054
Br35 -0.00390 -0.00805 0.00271
Br36 -0.00072 0.00176 0.00175
Br37 -0.00019 -0.00037 0.00008
Br38 0.00022 -0.00006 -0.00005
Br39 -0.02140 -0.00318 -0.02855
Br40 0.00061 0.00103 0.00173
Br41 -0.00069 0.00020 0.00040
Br42 -0.00042 0.00010 0.00035
Y1 0.01785 -0.00135 0.00878
Y2 -0.00178 0.00013 0.00260
Y3 0.12824 0.01345 0.00010
Y4 -0.01693 -0.01722 0.01263
Y5 0.00056 0.00041 0.00018
Y6 -0.00231 -0.00212 -0.00130
Y7 0.00025 -0.00171 0.00065
Y8 0.00075 -0.00016 0.00043
Y9 -0.00766 -0.01396 -0.00210
Y10 -0.00133 0.00121 0.00047
Y11 0.00011 -0.00160 -0.00159
Y12 0.00169 0.00046 0.00036
Ag1 -0.00094 0.00085 -0.00039
Ag2 0.00007 0.00001 0.00033
Au1 -0.00016 -0.00011 0.00120
Au2 -0.00178 0.00048 -0.00176

Y3 moved by 0.00373 0.01453 0.00000; energy -208261.544130
K1 0.00403 -0.00155 -0.00366
K2 -0.00045 -0.00070 0.00037
Br1 -0.00013 -0.00026 -0.00011
Br2 -0.00410 -0.00071 0.00098
Br3 0.00015 -0.00114 0.00059
Br4 -0.00178 -0.00480 0.00021
Br5 0.00022 0.00076 -0.00017
Br6 -0.00221 0.00175 0.00159
Br7 0.00014 -0.00015 -0.00119
Br8 0.00692 0.00303 0.00672
Br9 0.00023 0.00048 0.00028
Br10 -0.00139 0.00164 0.00264
Br11 -0.00052 -0.00039 -0.00154
Br12 -0.00435 0.00731 0.00347
Br13 0.00710 0.05440 -0.01166
Br14 -0.00606 0.01359 0.00220
Br15 -0.00049 0.00087 0.00025
Br16 0.00080 -0.00051 -0.00113
Br17 -0.00023 -0.00028 0.00023
Br18 0.00076 0.00138 -0.00047
Br19 -0.00223 -0.00107 -0.00074
Br20 -0.00007 -0.00080 -0.00028
Br21 -0.00025 -0.00110 0.00049
Br22 0.00000 -0.00031 -0.00049
Br23 -0.00210 -0.00140 0.00017
Br24 0.00040 -0.00092 -0.00079
Br25 -0.00026 -0.00047 -0.00051
Br26 0.00007 -0.00056 -0.00038
Br27 -0.00019 -0.00166 0.00058
Br28 -0.00051 -0.00036 0.00018
Br29 -0.00017 0.00051 0.00002
Br30 0.00032 -0.00037 -0.00013
Br31 -0.00046 0.00064 0.00034
Br32 -0.00010 0.00028 -0.00026
Br33 -0.00013 -0.00035 0.00007
Br34 -0.00011 0.00002 -0.00025
Br35 0.00489 0.04296 -0.01523
Br36 -0.00007 -0.00182 -0.00325
Br37 0.00038 -0.00017 0.00100
Br38 -0.00040 0.00031 -0.00061
Br39 0.01054 0.00600 0.01336
Br40 -0.00078 -0.00106 -0.00313
Br41 0.00050 -0.00007 -0.00058
Br42 0.00048 -0.00012 -0.00053
Y1 -0.00438 0.00164 0.00786
Y2 0.00155 -0.00195 -0.00123
Y3 -0.04485 -0.12427 -0.00279
Y4 0.02165 -0.01162 -0.01048
Y5 -0.00003 0.00054 -0.00085
Y6 0.00111 0.00326 0.00120
Y7 0.00147 0.00159 0.00160
Y8 -0.00019 0.00245 -0.00012
Y9 0.01549 0.01112 0.01300
Y10 0.00021 -0.00120 -0.00101
Y11 0.00054 0.00304 0.00330
Y12 -0.00013 -0.00020 0.00112
Ag1 0.00060 0.00223 -0.00052
Ag2 -0.00021 0.00007 0.00024
Au1 0.00044 -0.00019 0.00133
Au2 -0.00162 0.00064 -0.00132

Y3 moved by -0.00373 -0.01453 0.00000; energy -208261.544118
K1 -0.00340 0.00195 0.00381
K2 -0.00017 -0.00020 0.00006
Br1 0.00096 0.00279 0.00018
Br2 0.00276 -0.00072 0.00007
Br3 0.00024 0.00043 0.00028
Br4 0.00259 0.00462 -0.00037
Br5 -0.00007 -0.00039 0.00009
Br6 0.00195 -0.00145 -0.00151
Br7 0.00061 0.00085 0.00042
Br8 -0.00647 -0.00340 -0.00673
Br9 0.00000 -0.00048 -0.00006
Br10 0.00087 -0.00161 -0.00229
Br11 0.00114 0.00126 0.00160
Br12 0.00482 -0.00744 -0.00305
Br13 -0.00596 -0.05130 0.01049
Br14 0.00601 -0.01389 -0.00186
Br15 0.00025 -0.00115 0.00018
Br16 -0.00067 0.00034 0.00051
Br17 0.00045 -0.00005 -0.00120
Br18 -0.00097 -0.00208 0.00081
Br19 0.00214 0.00057 0.00057
Br20 -0.00049 0.00064 0.00070
Br21 0.00029 0.00129 -0.00031
Br22 0.00011 0.00008 -0.00035
Br23 0.00183 0.00142 -0.00041
Br24 -0.00110 0.00149 0.00080
Br25 0.00057 0.00094 0.00030
Br26 0.00013 0.00000 -0.00029
Br27 0.00006 0.00225 -0.00082
Br28 -0.00008 0.00126 -0.00025
Br29 0.00010 0.00044 -0.00005
Br30 0.00049 0.00003 -0.00068
Br31 0.00005 -0.00014 0.00012
Br32 0.00026 -0.00013 -0.00008
Br33 -0.00018 0.00028 -0.00075
Br34 -0.00037 -0.00032 -0.00083
Br35 -0.00530 -0.04666 0.01696
Br36 0.00045 0.00150 0.00382
Br37 -0.00052 0.00071 -0.00136
Br38 0.00026 -0.00025 -0.00025
Br39 -0.01106 -0.00753 -0.01257
Br40 0.00098 0.00087 0.00330
Br41 -0.00040 -0.00010 0.00049
Br42 -0.00041 0.00026 0.00057
Y1 0.00307 -0.00136 -0.00781
Y2 -0.00098 0.00118 0.00051
Y3 0.04353 0.12541 0.00255
Y4 -0.02103 0.01199 0.01042
Y5 0.00013 0.00006 0.00077
Y6 0.00047 -0.00567 -0.00180
Y7 -0.00167 -0.00361 -0.00026
Y8 0.00140 -0.00434 0.00095
Y9 -0.01568 -0.01073 -0.01459
Y10 0.00045 0.00227 0.00282
Y11 -0.00113 -0.00267 -0.00365
Y12 0.00109 0.00057 -0.00044
Ag1 -0.00056 0.00020 -0.00013
Ag2 -0.00012 0.00028 -0.00032
Au1 0.00010 0.00004 0.00126
Au2 -0.00183 -0.00062 -0.00034

Y3 moved by 0.00168 0.00173 0.01480; energy -208261.544117
K1 -0.00199 -0.00267 -0.00049
K2 -0.00098 -0.00037 0.00170
Br1 0.00021 0.00073 0.00084
Br2 -0.00235 -0.00147 0.00342
Br3 -0.00057 0.00002 0.00053
Br4 -0.00033 -0.00273 0.00195
Br5 -0.00041 -0.00017 -0.00143
Br6 0.00008 0.00015 -0.00142
Br7 -0.00010 -0.00134 -0.00329
Br8 0.02781 0.00159 0.03867
Br9 -0.00029 -0.00020 -0.00135
Br10 0.00103 -0.00030 -0.00113
Br11 -0.00079 -0.00317 -0.00158
Br12 -0.01087 0.00702 0.01164
Br13 -0.00285 -0.00802 0.00664
Br14 -0.01164 0.00851 0.00884
Br15 -0.00066 0.00127 -0.00047
Br16 0.00256 -0.00227 -0.00317
Br17 -0.00009 0.00037 0.00033
Br18 0.00216 0.00113 -0.00278
Br19 0.00154 0.00034 0.00240
Br20 0.00004 0.00001 0.00174
Br21 -0.00040 -0.00026 -0.00083
Br22 -0.00003 -0.00068 -0.00230
Br23 0.00088 0.00121 0.00041
Br24 -0.00046 0.00080 0.00172
Br25 -0.00025 0.00009 -0.00137
Br26 0.00032 -0.00091 -0.00212
Br27 -0.00039 -0.00008 -0.00002
Br28 -0.00046 -0.00030 0.00000
Br29 0.00009 0.00072 -0.00055
Br30 0.00063 -0.00028 -0.00073
Br31 0.00072 -0.00011 -0.00143
Br32 -0.00026 0.00069 -0.00069
Br33 -0.00015 0.00014 -0.00048
Br34 -0.00016 -0.00032 -0.00193
Br35 0.00180 -0.00534 0.01005
Br36 0.00018 -0.00205 -0.00086
Br37 0.00004 0.00105 -0.00004
Br38 -0.00103 -0.00005 -0.00284
Br39 0.02544 -0.00024 0.04779
Br40 -0.00027 -0.00173 -0.00116
Br41 0.00112 -0.00033 -0.00128
Br42 0.00079 0.00017 -0.00099
Y1 -0.01305 0.01371 0.01932
Y2 -0.00101 0.00101 0.00463
Y3 -0.01602 -0.01815 -0.13024
Y4 -0.00788 -0.00736 -0.00016
Y5 -0.00022 -0.00005 0.00338
Y6 0.00127 -0.00127 -0.00458
Y7 0.00098 0.00181 0.00476
Y8 0.00046 -0.00114 -0.00134
Y9 0.00533 0.01834 -0.01111
Y10 0.00153 -0.00218 0.00250
Y11 -0.00047 0.00194 0.00421
Y12 0.00025 0.00092 0.00564
Ag1 0.00050 0.00188 -0.00200
Ag2 -0.00060 0.00039 0.00208
Au1 0.00097 -0.00033 0.00138
Au2 -0.00170 -0.00010 -0.00042

Y3 moved by -0.00168 -0.00173 -0.01480; energy -208261.544132
K1 0.00264 0.00303 0.00060
K2 0.00034 -0.00053 -0.00126
Br1 0.00061 0.00180 -0.00078
Br2 0.00099 0.00006 -0.00238
Br3 0.00097 -0.00073 0.00033
Br4 0.00113 0.00257 -0.00211
Br5 0.00056 0.00054 0.00135
Br6 -0.00032 0.00012 0.00147
Br7 0.00084 0.00202 0.00251
Br8 -0.02563 -0.00150 -0.03577
Br9 0.00051 0.00021 0.00157
Br10 -0.00155 0.00031 0.00144
Br11 0.00140 0.00399 0.00164
Br12 0.01094 -0.00685 -0.01108
Br13 0.00274 0.00754 -0.00630
Br14 0.01200 -0.00908 -0.00854
Br15 0.00040 -0.00154 0.00090
Br16 -0.00240 0.00208 0.00251
Br17 0.00031 -0.00069 -0.00129
Br18 -0.00234 -0.00181 0.00310
Br19 -0.00160 -0.00084 -0.00255
Br20 -0.00060 -0.00017 -0.00131
Br21 0.00044 0.00045 0.00099
Br22 0.00013 0.00045 0.00146
Br23 -0.00113 -0.00118 -0.00065
Br24 -0.00021 -0.00023 -0.00169
Br25 0.00057 0.00037 0.00115
Br26 -0.00013 0.00035 0.00145
Br27 0.00025 0.00065 -0.00021
Br28 -0.00014 0.00119 -0.00007
Br29 -0.00016 0.00022 0.00051
Br30 0.00018 -0.00006 -0.00008
Br31 -0.00112 0.00061 0.00187
Br32 0.00043 -0.00055 0.00035
Br33 -0.00015 -0.00020 -0.00019
Br34 -0.00031 0.00002 0.00084
Br35 -0.00129 0.00529 -0.00948
Br36 0.00019 0.00174 0.00140
Br37 -0.00017 -0.00049 -0.00031
Br38 0.00088 0.00012 0.00197
Br39 -0.02817 -0.00204 -0.04967
Br40 0.00046 0.00154 0.00130
Br41 -0.00102 0.00018 0.00118
Br42 -0.00071 -0.00003 0.00102
Y1 0.01159 -0.01318 -0.01898
Y2 0.00159 -0.00178 -0.00532
Y3 0.01565 0.01926 0.12884
Y4 0.00829 0.00781 0.00028
Y5 0.00033 0.00067 -0.00345
Y6 0.00029 -0.00113 0.00397
Y7 -0.00117 -0.00379 -0.00343
Y8 0.00073 -0.00073 0.00213
Y9 -0.00538 -0.01797 0.00976
Y10 -0.00087 0.00321 -0.00070
Y11 -0.00013 -0.00158 -0.00452
Y12 0.00072 -0.00056 -0.00494
Ag1 -0.00045 0.00055 0.00133
Ag2 0.00027 -0.00003 -0.00215
Au1 -0.00044 0.00018 0.00121
Au2 -0.00175 0.00012 -0.00123

Y4 moved by 0.01500 0.00003 0.00001; energy -208261.544119
K1 0.00113 0.00029 -0.00001
K2 -0.00025 -0.00050 0.00017
Br1 -0.00100 -0.00175 0.00028
Br2 -0.00210 0.00047 0.00050
Br3 -0.00148 -0.00042 0.00126
Br4 -0.00039 0.00091 -0.00005
Br5 0.00135 0.00027 0.00016
Br6 0.03592 -0.01404 -0.00606
Br7 0.00039 0.00045 0.00013
Br8 -0.00030 -0.00006 0.00356
Br9 0.00156 -0.00041 0.00041
Br10 0.02274 -0.00044 0.01669
Br11 0.00069 0.00073 0.00111
Br12 -0.00235 0.00021 0.00258
Br13 0.03565 -0.02248 -0.01317
Br14 0.00746 0.01066 -0.00422
Br15 0.00008 0.00046 -0.00018
Br16 -0.00061 0.00030 0.00027
Br17 -0.00006 -0.00020 -0.00056
Br18 -0.00054 -0.00062 0.00076
Br19 0.02213 0.00237 0.03128
Br20 -0.00085 -0.00156 -0.00150
Br21 -0.00023 0.00065 -0.00046
Br22 -0.00022 -0.00006 -0.00055
Br23 0.00519 0.00975 -0.00406
Br24 0.00086 -0.00179 -0.00153
Br25 0.00000 0.00038 -0.00028
Br26 -0.00025 -0.00023 -0.00009
Br27 0.00037 0.00015 -0.00033
Br28 0.00039 0.00016 -0.00042
Br29 0.00108 0.00014 0.00114
Br30 0.00004 -0.00017 -0.00015
Br31 0.00036 0.00032 0.00127
Br32 -0.00046 0.00002 0.00021
Br33 -0.00014 -0.00020 -0.00042
Br34 -0.00009 -0.00024 -0.00057
Br35 -0.00187 -0.00328 0.00075
Br36 0.00035 -0.00061 -0.00011
Br37 0.00010 -0.00033 0.00008
Br38 0.00021 -0.00007 -0.00024
Br39 -0.00356 -0.00345 -0.00123
Br40 -0.00108 0.00034 -0.00026
Br41 0.00015 -0.00036 -0.00011
Br42 0.00019 -0.00035 0.00011
Y1 0.00139 -0.00065 -0.00296
Y2 -0.01989 0.00124 -0.01022
Y3 0.01654 0.01806 -0.01255
Y4 -0.13263 -0.01313 -0.00405
Y5 0.00252 0.00032 0.00016
Y6 0.00968 0.01525 0.00228
Y7 -0.00110 -0.00124 0.00006
Y8 -0.00002 0.00107 0.00184
Y9 0.00334 0.00075 0.00054
Y10 -0.00043 0.00019 0.00074
Y11 -0.00041 -0.00058 -0.00019
Y12 0.00013 0.00115 0.00012
Ag1 0.00064 0.00092 -0.00024
Ag2 0.00031 0.00018 -0.00056
Au1 0.00101 0.00070 -0.00034
Au2 -0.00161 0.00036 -0.00081

Y4 moved by -0.01500 -0.00003 -0.00001; energy -208261.544108
K1 -0.00048 0.00009 0.00014
K2 -0.00038 -0.00039 0.00027
Br1 0.00183 0.00429 -0.00021
Br2 0.00073 -0.00188 0.00053
Br3 0.00187 -0.00030 -0.00040
Br4 0.00119 -0.00109 -0.00011
Br5 -0.00119 0.00011 -0.00023
Br6 -0.03464 0.01333 0.00506
Br7 0.00035 0.00024 -0.00091
Br8 0.00084 -0.00025 -0.00348
Br9 -0.00133 0.00041 -0.00019
Br10 -0.02344 0.00034 -0.01702
Br11 -0.00008 0.00011 -0.00104
Br12 0.00271 -0.00018 -0.00211
Br13 -0.03803 0.02337 0.01453
Br14 -0.00722 -0.01121 0.00451
Br15 -0.00033 -0.00073 0.00061
Br16 0.00075 -0.00048 -0.00090
Br17 0.00028 -0.00013 -0.00040
Br18 0.00034 -0.00006 -0.00043
Br19 -0.02174 -0.00260 -0.03024
Br20 0.00030 0.00140 0.00192
Br21 0.00027 -0.00047 0.00064
Br22 0.00032 -0.00017 -0.00028
Br23 -0.00552 -0.00972 0.00385
Br24 -0.00154 0.00235 0.00155
Br25 0.00032 0.00008 0.00007
Br26 0.00044 -0.00033 -0.00057
Br27 -0.00051 0.00042 0.00010
Br28 -0.00098 0.00074 0.00034
Br29 -0.00115 0.00079 -0.00117
Br30 0.00077 -0.00017 -0.00066
Br31 -0.00076 0.00018 -0.00083
Br32 0.00063 0.00012 -0.00055
Br33 -0.00017 0.00014 -0.00026
Br34 -0.00038 -0.00006 -0.00051
Br35 0.00235 0.00290 -0.00003
Br36 0.00001 0.00030 0.00066
Br37 -0.00022 0.00087 -0.00043
Br38 -0.00036 0.00014 -0.00062
Br39 0.00304 0.00185 0.00204
Br40 0.00127 -0.00052 0.00040
Br41 -0.00005 0.00019 0.00002
Br42 -0.00012 0.00049 -0.00008
Y1 -0.00270 0.00102 0.00308
Y2 0.02040 -0.00198 0.00952
Y3 -0.01794 -0.01710 0.01189
Y4 0.13385 0.01332 0.00316
Y5 -0.00241 0.00029 -0.00024
Y6 -0.00813 -0.01755 -0.00288
Y7 0.00091 -0.00076 0.00127
Y8 0.00122 -0.00295 -0.00103
Y9 -0.00335 -0.00032 -0.00197
Y10 0.00108 0.00085 0.00106
Y11 -0.00017 0.00095 -0.00014
Y12 0.00083 -0.00079 0.00057
Ag1 -0.00061 0.00151 -0.00041
Ag2 -0.00064 0.00017 0.00048
Au1 -0.00048 -0.00085 0.00293
Au2 -0.00184 -0.00033 -0.00085

Y4 moved by 0.00373 0.01453 0.00000; energy -208261.544151
K1 0.00064 0.00019 -0.00041
K2 -0.00027 -0.00059 0.00056
Br1 -0.00217 -0.00343 -0.00012
Br2 -0.00021 -0.00193 0.00054
Br3 -0.00228 0.00025 0.00087
Br4 0.00012 -0.00142 0.00006
Br5 -0.00072 -0.00077 -0.00150
Br6 -0.00733 0.00806 0.00407
Br7 0.00042 0.00074 -0.00032
Br8 -0.00081 0.00152 0.00257
Br9 -0.00036 -0.00067 -0.00104
Br10 0.00743 0.00335 0.00828
Br11 0.00046 0.00099 -0.00009
Br12 -0.00188 0.00150 0.00178
Br13 -0.00531 0.01303 0.00197
Br14 0.00509 0.04924 -0.01071
Br15 -0.00003 0.00013 0.00016
Br16 -0.00034 0.00039 -0.00031
Br17 0.00011 -0.00055 -0.00045
Br18 -0.00021 -0.00029 0.00026
Br19 0.01111 0.00598 0.01351
Br20 -0.00126 -0.00130 -0.00285
Br21 0.00011 -0.00029 0.00106
Br22 -0.00026 0.00012 -0.00049
Br23 0.00724 0.04062 -0.02148
Br24 -0.00043 -0.00141 -0.00366
Br25 0.00004 -0.00015 0.00016
Br26 0.00021 -0.00008 -0.00012
Br27 0.00037 -0.00003 -0.00056
Br28 0.00011 0.00046 -0.00055
Br29 0.00033 0.00224 -0.00042
Br30 -0.00001 0.00015 0.00031
Br31 0.00094 0.00026 -0.00089
Br32 0.00002 0.00098 0.00011
Br33 -0.00047 -0.00066 -0.00070
Br34 -0.00014 -0.00049 -0.00068
Br35 -0.00188 -0.00152 0.00083
Br36 0.00110 -0.00140 -0.00038
Br37 -0.00018 -0.00103 0.00014
Br38 -0.00006 -0.00025 -0.00057
Br39 -0.00239 -0.00150 -0.00025
Br40 0.00045 -0.00071 -0.00054
Br41 -0.00018 -0.00084 0.00011
Br42 -0.00019 -0.00146 0.00040
Y1 0.00056 -0.00164 -0.00080
Y2 -0.00391 0.00053 0.00937
Y3 0.02063 -0.01116 -0.01089
Y4 -0.04556 -0.12103 -0.00679
Y5 0.00065 -0.00133 -0.00242
Y6 0.01894 0.01327 0.01493
Y7 -0.00062 -0.00131 0.00127
Y8 0.00128 0.00207 0.00392
Y9 0.00001 0.00445 0.00088
Y10 -0.00020 0.00102 0.00037
Y11 -0.00121 0.00323 -0.00055
Y12 0.00195 0.00276 0.00141
Ag1 0.00049 0.00264 -0.00016
Ag2 -0.00020 -0.00031 0.00015
Au1 0.00084 -0.00101 0.00118
Au2 -0.00054 0.00039 -0.00053

Y4 moved by -0.00373 -0.01453 0.00000; energy -208261.544142
K1 0.00001 0.00020 0.00054
K2 -0.00036 -0.00031 -0.00012
Br1 0.00298 0.00598 0.00018
Br2 -0.00117 0.00051 0.00050
Br3 0.00264 -0.00094 -0.00002
Br4 0.00068 0.00125 -0.00023
Br5 0.00087 0.00112 0.00144
Br6 0.00700 -0.00760 -0.00397
Br7 0.00032 -0.00006 -0.00046
Br8 0.00137 -0.00185 -0.00249
Br9 0.00057 0.00066 0.00124
Br10 -0.00785 -0.00326 -0.00786
Br11 0.00016 -0.00014 0.00017
Br12 0.00226 -0.00149 -0.00131
Br13 0.00547 -0.01354 -0.00191
Br14 -0.00601 -0.05301 0.01228
Br15 -0.00022 -0.00041 0.00027
Br16 0.00048 -0.00057 -0.00033
Br17 0.00010 0.00022 -0.00052
Br18 0.00001 -0.00040 0.00007
Br19 -0.01119 -0.00660 -0.01366
Br20 0.00070 0.00113 0.00325
Br21 -0.00006 0.00048 -0.00088
Br22 0.00036 -0.00035 -0.00035
Br23 -0.00649 -0.03765 0.01998
Br24 -0.00027 0.00197 0.00365
Br25 0.00028 0.00061 -0.00037
Br26 -0.00001 -0.00048 -0.00055
Br27 -0.00050 0.00060 0.00032
Br28 -0.00070 0.00044 0.00047
Br29 -0.00040 -0.00128 0.00039
Br30 0.00082 -0.00048 -0.00112
Br31 -0.00133 0.00024 0.00133
Br32 0.00015 -0.00082 -0.00045
Br33 0.00016 0.00059 0.00002
Br34 -0.00033 0.00019 -0.00041
Br35 0.00235 0.00112 -0.00010
Br36 -0.00072 0.00108 0.00093
Br37 0.00006 0.00158 -0.00049
Br38 -0.00008 0.00032 -0.00029
Br39 0.00188 -0.00014 0.00107
Br40 -0.00025 0.00052 0.00068
Br41 0.00028 0.00067 -0.00020
Br42 0.00026 0.00159 -0.00036
Y1 -0.00187 0.00201 0.00091
Y2 0.00448 -0.00122 -0.01003
Y3 -0.02203 0.01245 0.01014
Y4 0.04586 0.12161 0.00650
Y5 -0.00055 0.00192 0.00233
Y6 -0.01714 -0.01555 -0.01535
Y7 0.00042 -0.00069 0.00006
Y8 -0.00008 -0.00395 -0.00308
Y9 -0.00004 -0.00400 -0.00230
Y10 0.00086 0.00004 0.00145
Y11 0.00061 -0.00286 0.00020
Y12 -0.00098 -0.00238 -0.00072
Ag1 -0.00044 -0.00021 -0.00050
Ag2 -0.00013 0.00066 -0.00022
Au1 -0.00030 0.00086 0.00141
Au2 -0.00292 -0.00037 -0.00111

Y4 moved by 0.00168 0.00173 0.01480; energy -208261.544064
K1 0.00048 -0.00027 0.00065
K2 -0.00037 -0.00025 0.00225
Br1 -0.00057 -0.00101 0.00171
Br2 -0.00146 -0.00028 0.00175
Br3 -0.00096 -0.00084 0.00361
Br4 0.00016 -0.00066 0.00065
Br5 -0.00102 -0.00331 -0.00165
Br6 -0.01207 0.00855 0.01112
Br7 0.00022 0.00037 -0.00191
Br8 0.00140 -0.00055 -0.00143
Br9 -0.00090 -0.00217 -0.00308
Br10 0.02664 0.00320 0.03587
Br11 -0.00005 0.00016 -0.00146
Br12 0.00031 -0.00007 -0.00108
Br13 -0.01157 0.00870 0.00876
Br14 -0.00210 -0.00767 0.00641
Br15 0.00009 0.00121 -0.00135
Br16 0.00051 -0.00049 -0.00205
Br17 0.00014 -0.00034 -0.00125
Br18 0.00030 0.00000 -0.00117
Br19 0.03038 0.00091 0.05386
Br20 -0.00086 -0.00209 -0.00068
Br21 -0.00003 0.00075 -0.00025
Br22 -0.00065 -0.00024 -0.00250
Br23 0.00086 -0.00950 0.01315
Br24 -0.00046 -0.00173 -0.00112
Br25 0.00014 0.00046 -0.00028
Br26 0.00042 -0.00038 -0.00187
Br27 0.00068 0.00041 -0.00112
Br28 0.00076 0.00030 -0.00132
Br29 0.00172 0.00192 -0.00102
Br30 0.00049 0.00008 0.00019
Br31 0.00279 -0.00105 -0.00281
Br32 0.00019 0.00112 0.00011
Br33 -0.00048 -0.00007 -0.00174
Br34 -0.00008 -0.00087 -0.00242
Br35 0.00129 0.00096 0.00091
Br36 0.00004 0.00035 0.00193
Br37 -0.00036 -0.00002 -0.00102
Br38 -0.00015 -0.00069 -0.00255
Br39 0.00129 -0.00027 0.00308
Br40 0.00064 0.00004 0.00160
Br41 -0.00018 -0.00081 -0.00002
Br42 -0.00023 -0.00031 0.00008
Y1 -0.00191 0.00154 0.00538
Y2 -0.01269 0.01221 0.02057
Y3 -0.00917 -0.00680 -0.00065
Y4 -0.02011 -0.02122 -0.13697
Y5 0.00083 -0.00188 0.00136
Y6 0.00763 0.01781 -0.01308
Y7 -0.00079 -0.00048 0.00584
Y8 0.00042 0.00083 0.00500
Y9 0.00033 0.00047 -0.00553
Y10 -0.00029 -0.00018 0.00487
Y11 -0.00055 -0.00004 -0.00163
Y12 0.00191 0.00343 0.00432
Ag1 0.00016 0.00132 -0.00030
Ag2 -0.00064 -0.00007 0.00183
Au1 0.00009 -0.00096 0.00063
Au2 -0.00263 0.00043 -0.00219

Y4 moved by -0.00168 -0.00173 -0.01480; energy -208261.544061
K1 0.00018 0.00065 -0.00053
K2 -0.00026 -0.00064 -0.00181
Br1 0.00139 0.00353 -0.00164
Br2 0.00008 -0.00113 -0.00071
Br3 0.00133 0.00013 -0.00274
Br4 0.00063 0.00049 -0.00082
Br5 0.00117 0.00371 0.00158
Br6 0.01211 -0.00841 -0.01110
Br7 0.00052 0.00032 0.00114
Br8 -0.00085 0.00023 0.00155
Br9 0.00113 0.00219 0.00331
Br10 -0.02891 -0.00364 -0.03818
Br11 0.00067 0.00069 0.00153
Br12 0.00004 0.00009 0.00158
Br13 0.01133 -0.00895 -0.00865
Br14 0.00233 0.00731 -0.00632
Br15 -0.00034 -0.00147 0.00178
Br16 -0.00038 0.00032 0.00143
Br17 0.00008 0.00002 0.00029
Br18 -0.00050 -0.00068 0.00150
Br19 -0.02812 -0.00077 -0.05120
Br20 0.00030 0.00193 0.00111
Br21 0.00007 -0.00058 0.00042
Br22 0.00076 0.00000 0.00167
Br23 -0.00115 0.00933 -0.01319
Br24 -0.00023 0.00228 0.00113
Br25 0.00017 0.00000 0.00006
Br26 -0.00023 -0.00018 0.00120
Br27 -0.00082 0.00016 0.00089
Br28 -0.00135 0.00059 0.00125
Br29 -0.00181 -0.00099 0.00099
Br30 0.00032 -0.00043 -0.00100
Br31 -0.00322 0.00157 0.00328
Br32 -0.00001 -0.00098 -0.00045
Br33 0.00017 0.00000 0.00106
Br34 -0.00039 0.00057 0.00134
Br35 -0.00084 -0.00137 -0.00018
Br36 0.00033 -0.00067 -0.00139
Br37 0.00024 0.00056 0.00067
Br38 0.00001 0.00076 0.00169
Br39 -0.00183 -0.00136 -0.00228
Br40 -0.00045 -0.00023 -0.00146
Br41 0.00029 0.00066 -0.00008
Br42 0.00031 0.00045 -0.00005
Y1 0.00059 -0.00118 -0.00529
Y2 0.01345 -0.01318 -0.02159
Y3 0.00797 0.00800 -0.00027
Y4 0.01969 0.02173 0.13727
Y5 -0.00074 0.00249 -0.00144
Y6 -0.00603 -0.02013 0.01239
Y7 0.00058 -0.00152 -0.00452
Y8 0.00079 -0.00270 -0.00419
Y9 -0.00035 -0.00003 0.00412
Y10 0.00094 0.00121 -0.00308
Y11 -0.00003 0.00041 0.00132
Y12 -0.00095 -0.00309 -0.00364
Ag1 -0.00012 0.00111 -0.00036
Ag2 0.00032 0.00042 -0.00191
Au1 0.00044 0.00081 0.00197
Au2 -0.00083 -0.00041 0.00054

Y5 moved by 0.01500 0.00003 0.00001; energy -208261.544225
K1 0.00004 0.00027 0.00000
K2 0.00001 -0.00054 0.00035
Br1 0.00027 0.00233 0.00176
Br2 -0.00013 -0.00097 0.00021
Br3 -0.00075 -0.00065 0.00258
Br4 0.00103 -0.00044 -0.00078
Br5 -0.00071 0.00081 -0.00071
Br6 -0.00138 -0.00005 0.00071
Br7 0.00228 0.00071 -0.00037
Br8 0.00041 -0.00020 0.00006
Br9 -0.00078 0.00052 -0.00053
Br10 -0.00169 0.00042 0.00004
Br11 0.00181 0.00093 0.00124
Br12 0.00055 -0.00011 0.00060
Br13 -0.00021 0.00029 -0.00004
Br14 -0.00019 -0.00027 0.00015
Br15 -0.00027 -0.00004 0.00012
Br16 0.00027 -0.00094 -0.00111
Br17 -0.00031 0.00008 -0.00092
Br18 0.00006 -0.00090 0.00046
Br19 -0.00070 -0.00060 0.00000
Br20 -0.00083 0.00019 0.00106
Br21 0.02116 0.00170 0.02865
Br22 0.03657 -0.01158 -0.00698
Br23 -0.00190 -0.00073 -0.00013
Br24 -0.00101 0.00055 0.00090
Br25 0.00857 0.01312 -0.00544
Br26 0.02019 -0.00176 0.01542
Br27 -0.00001 -0.00017 0.00124
Br28 -0.00050 0.00034 0.00165
Br29 -0.00131 -0.00161 0.00003
Br30 0.03831 -0.02773 -0.00782
Br31 -0.00087 -0.00116 -0.00006
Br32 0.00276 0.00405 -0.00189
Br33 -0.00073 -0.00059 -0.00006
Br34 -0.00143 0.00042 -0.00100
Br35 0.00017 -0.00055 0.00025
Br36 -0.00070 -0.00163 -0.00193
Br37 -0.00044 0.00004 0.00003
Br38 -0.00073 0.00015 -0.00026
Br39 -0.00020 -0.00143 0.00057
Br40 0.00150 -0.00207 -0.00147
Br41 -0.00158 -0.00210 0.00084
Br42 -0.00295 -0.00097 0.00114
Y1 -0.00195 0.00095 0.00002
Y2 0.00440 0.00095 -0.00010
Y3 -0.00113 0.00063 -0.00064
Y4 0.00270 0.00023 0.00053
Y5 -0.11834 0.00288 -0.01246
Y6 0.00515 -0.00191 -0.00401
Y7 -0.01825 -0.00119 -0.01182
Y8 0.00251 -0.00048 -0.00165
Y9 -0.00075 0.00209 0.00092
Y10 0.00214 0.00068 0.00123
Y11 0.00903 0.01711 0.00354
Y12 0.00405 -0.00031 0.00044
Ag1 -0.00081 0.00121 -0.00039
Ag2 -0.00027 0.00275 0.00137
Au1 0.00136 0.00399 0.00030
Au2 -0.00348 0.00329 -0.00581

Y5 moved by -0.01500 -0.00003 -0.00001; energy -208261.544222
K1 0.00062 0.00012 0.00012
K2 -0.00063 -0.00036 0.00009
Br1 0.00056 0.00020 -0.00170
Br2 -0.00123 -0.00045 0.00083
Br3 0.00114 -0.00005 -0.00172
Br4 -0.00024 0.00027 0.00062
Br5 0.00087 -0.00042 0.00064
Br6 0.00114 0.00033 -0.00064
Br7 -0.00153 -0.00002 -0.00041
Br8 0.00013 -0.00012 0.00003
Br9 0.00101 -0.00050 0.00075
Br10 0.00118 -0.00040 0.00028
Br11 -0.00119 -0.00008 -0.00116
Br12 -0.00019 0.00014 -0.00012
Br13 0.00014 -0.00056 0.00019
Br14 0.00039 -0.00029 0.00010
Br15 0.00002 -0.00023 0.00031
Br16 -0.00013 0.00076 0.00048
Br17 0.00052 -0.00040 -0.00004
Br18 -0.00026 0.00023 -0.00013
Br19 0.00062 0.00010 -0.00016
Br20 0.00028 -0.00035 -0.00064
Br21 -0.02067 -0.00127 -0.02737
Br22 -0.03482 0.01044 0.00506
Br23 0.00163 0.00074 -0.00011
Br24 0.00033 0.00001 -0.00088
Br25 -0.00837 -0.01252 0.00522
Br26 -0.02009 0.00111 -0.01662
Br27 -0.00012 0.00073 -0.00147
Br28 -0.00009 0.00055 -0.00173
Br29 0.00123 0.00259 -0.00007
Br30 -0.03953 0.02890 0.00782
Br31 0.00046 0.00168 0.00051
Br32 -0.00263 -0.00368 0.00148
Br33 0.00042 0.00052 -0.00061
Br34 0.00096 -0.00072 -0.00007
Br35 0.00030 0.00015 0.00047
Br36 0.00108 0.00131 0.00249
Br37 0.00031 0.00051 -0.00038
Br38 0.00058 -0.00008 -0.00060
Br39 -0.00033 -0.00020 0.00024
Br40 -0.00131 0.00188 0.00162
Br41 0.00169 0.00193 -0.00094
Br42 0.00303 0.00109 -0.00111
Y1 0.00064 -0.00059 0.00010
Y2 -0.00384 -0.00175 -0.00061
Y3 -0.00013 0.00054 -0.00019
Y4 -0.00223 0.00026 -0.00050
Y5 0.11878 -0.00340 0.01201
Y6 -0.00358 -0.00049 0.00341
Y7 0.01797 -0.00080 0.01313
Y8 -0.00131 -0.00140 0.00246
Y9 0.00072 -0.00165 -0.00234
Y10 -0.00148 0.00036 0.00057
Y11 -0.00962 -0.01663 -0.00384
Y12 -0.00310 0.00067 0.00025
Ag1 0.00085 0.00122 -0.00026
Ag2 -0.00004 -0.00239 -0.00145
Au1 -0.00086 -0.00427 0.00234
Au2 -0.00004 -0.00330 0.00426

Y5 moved by 0.00373 0.01453 0.00000; energy -208261.544237
K1 0.00023 0.00019 -0.00013
K2 -0.00026 0.00056 0.00040
Br1 0.00039 0.00207 0.00010
Br2 -0.00022 -0.00125 -0.00003
Br3 -0.00050 0.00060 0.00058
Br4 0.00078 -0.00008 -0.00085
Br5 -0.00091 -0.00144 -0.00007
Br6 -0.00121 -0.00029 0.00134
Br7 0.00033 -0.00021 -0.00211
Br8 0.00034 -0.00051 -0.00023
Br9 -0.00067 -0.00159 0.00012
Br10 0.00002 0.00000 0.00105
Br11 -0.00012 -0.00016 -0.00104
Br12 0.00012 -0.00030 0.00005
Br13 -0.00023 0.00025 0.00018
Br14 -0.00010 -0.00048 0.00040
Br15 -0.00020 -0.00032 0.00045
Br16 0.00025 -0.00090 -0.00098
Br17 -0.00022 0.00033 -0.00076
Br18 -0.00058 -0.00229 0.00087
Br19 0.00006 -0.00001 0.00006
Br20 -0.00035 0.00013 0.00000
Br21 0.01006 0.00677 0.01147
Br22 -0.00397 0.00525 0.00139
Br23 -0.00031 0.00058 -0.00051
Br24 -0.00056 0.00041 -0.00022
Br25 0.01023 0.04037 -0.02186
Br26 0.00679 0.00284 0.00844
Br27 0.00016 0.00182 -0.00081
Br28 0.00064 0.00061 -0.00092
Br29 -0.00190 -0.00054 0.00040
Br30 -0.01266 0.01239 0.00150
Br31 -0.00118 -0.00249 0.00000
Br32 -0.00271 0.04308 -0.01496
Br33 -0.00001 0.00063 -0.00056
Br34 -0.00009 -0.00011 -0.00003
Br35 -0.00013 -0.00091 -0.00001
Br36 -0.00124 -0.00153 -0.00354
Br37 0.00007 0.00064 -0.00009
Br38 -0.00051 0.00005 0.00022
Br39 -0.00046 -0.00201 0.00087
Br40 0.00038 -0.00197 -0.00353
Br41 -0.00238 -0.00365 0.00060
Br42 -0.00307 -0.00111 0.00073
Y1 0.00022 0.00331 0.00155
Y2 0.00250 0.00523 -0.00076
Y3 -0.00085 0.00087 -0.00084
Y4 0.00087 -0.00138 -0.00181
Y5 -0.02650 -0.11411 -0.00935
Y6 0.00188 -0.00205 -0.00020
Y7 -0.00352 -0.00126 0.00834
Y8 0.00078 -0.00205 0.00127
Y9 0.00033 0.00286 0.00301
Y10 0.00066 -0.00125 -0.00091
Y11 0.01802 0.01419 0.01768
Y12 0.00252 0.00412 -0.00029
Ag1 -0.00031 0.00126 0.00011
Ag2 0.00202 0.00342 0.00271
Au1 0.00741 -0.00449 0.00041
Au2 -0.00015 -0.00409 0.00112

Y5 moved by -0.00373 -0.01453 0.00000; energy -208261.544229
K1 0.00042 0.00019 0.00026
K2 -0.00038 -0.00145 0.00003
Br1 0.00043 0.00047 -0.00004
Br2 -0.00115 -0.00018 0.00107
Br3 0.00088 -0.00131 0.00029
Br4 0.00002 -0.00008 0.00068
Br5 0.00107 0.00181 -0.00001
Br6 0.00097 0.00058 -0.00128
Br7 0.00041 0.00087 0.00134
Br8 0.00020 0.00018 0.00032
Br9 0.00089 0.00159 0.00011
Br10 -0.00053 0.00001 -0.00072
Br11 0.00073 0.00100 0.00109
Br12 0.00025 0.00032 0.00043
Br13 0.00016 -0.00052 -0.00003
Br14 0.00030 -0.00009 -0.00015
Br15 -0.00005 0.00005 -0.00002
Br16 -0.00011 0.00071 0.00035
Br17 0.00043 -0.00065 -0.00020
Br18 0.00037 0.00160 -0.00053
Br19 -0.00013 -0.00050 -0.00022
Br20 -0.00020 -0.00029 0.00042
Br21 -0.01004 -0.00667 -0.01132
Br22 0.00390 -0.00537 -0.00212
Br23 0.00003 -0.00057 0.00028
Br24 -0.00013 0.00015 0.00023
Br25 -0.00881 -0.03699 0.02040
Br26 -0.00652 -0.00333 -0.00903
Br27 -0.00029 -0.00123 0.00057
Br28 -0.00122 0.00028 0.00083
Br29 0.00184 0.00149 -0.00044
Br30 0.01343 -0.01293 -0.00228
Br31 0.00080 0.00299 0.00045
Br32 0.00253 -0.04579 0.01577
Br33 -0.00030 -0.00069 -0.00011
Br34 -0.00038 -0.00018 -0.00104
Br35 0.00060 0.00052 0.00072
Br36 0.00159 0.00120 0.00407
Br37 -0.00019 -0.00010 -0.00026
Br38 0.00035 0.00002 -0.00108
Br39 -0.00007 0.00038 -0.00006
Br40 -0.00020 0.00178 0.00364
Br41 0.00247 0.00349 -0.00069
Br42 0.00312 0.00126 -0.00070
Y1 -0.00153 -0.00293 -0.00146
Y2 -0.00197 -0.00601 0.00005
Y3 -0.00041 0.00031 0.00002
Y4 -0.00040 0.00189 0.00184
Y5 0.02595 0.11460 0.00899
Y6 -0.00030 -0.00035 -0.00043
Y7 0.00330 -0.00067 -0.00695
Y8 0.00042 0.00017 -0.00045
Y9 -0.00036 -0.00242 -0.00440
Y10 0.00000 0.00228 0.00270
Y11 -0.01836 -0.01369 -0.01779
Y12 -0.00154 -0.00376 0.00097
Ag1 0.00035 0.00116 -0.00076
Ag2 -0.00235 -0.00305 -0.00281
Au1 -0.00701 0.00433 0.00222
Au2 -0.00330 0.00411 -0.00281

Y5 moved by 0.00168 0.00173 0.01480; energy -208261.544155
K1 0.00034 -0.00021 0.00118
K2 -0.00021 0.00001 -0.00019
Br1 0.00038 0.00040 -0.00151
Br2 -0.00016 -0.00107 -0.00047
Br3 0.00175 -0.00106 -0.00086
Br4 0.00085 -0.00056 -0.00147
Br5 0.00022 -0.00019 0.00103
Br6 -0.00033 0.00028 0.00097
Br7 -0.00032 -0.00275 -0.00114
Br8 0.00042 -0.00093 -0.00179
Br9 0.00027 -0.00077 0.00144
Br10 -0.00110 0.00073 0.00110
Br11 -0.00082 -0.00163 -0.00294
Br12 0.00010 -0.00053 -0.00159
Br13 0.00025 0.00096 -0.00066
Br14 0.00048 0.00016 -0.00039
Br15 -0.00005 0.00024 -0.00012
Br16 -0.00046 -0.00169 -0.00160
Br17 -0.00059 0.00040 -0.00222
Br18 -0.00035 -0.00091 0.00003
Br19 0.00003 0.00008 -0.00113
Br20 0.00014 -0.00063 -0.00216
Br21 0.02874 0.00012 0.04914
Br22 -0.01222 0.00648 0.01210
Br23 0.00044 0.00102 -0.00189
Br24 0.00009 -0.00037 -0.00245
Br25 0.00093 -0.00823 0.01385
Br26 0.02386 0.00039 0.03723
Br27 0.00243 0.00134 -0.00273
Br28 0.00263 -0.00021 -0.00207
Br29 0.00067 0.00027 0.00068
Br30 -0.00794 0.00637 0.00397
Br31 -0.00027 0.00106 0.00116
Br32 0.00063 -0.00913 0.00541
Br33 -0.00016 0.00056 -0.00142
Br34 -0.00093 0.00024 0.00102
Br35 -0.00006 -0.00024 -0.00073
Br36 -0.00025 -0.00182 -0.00054
Br37 0.00001 0.00075 -0.00103
Br38 0.00000 0.00025 0.00067
Br39 -0.00061 -0.00106 -0.00045
Br40 0.00027 -0.00188 -0.00061
Br41 -0.00131 -0.00195 0.00189
Br42 -0.00140 -0.00123 0.00186
Y1 -0.00023 0.00373 0.00362
Y2 0.00098 -0.00034 -0.00397
Y3 -0.00092 -0.00015 0.00304
Y4 0.00072 -0.00243 0.00149
Y5 -0.02532 -0.01932 -0.12417
Y6 -0.00167 0.00052 0.00684
Y7 -0.01215 0.00935 0.01960
Y8 -0.00168 -0.00088 0.00565
Y9 -0.00027 0.00207 0.00286
Y10 0.00113 -0.00188 0.00139
Y11 0.00570 0.01914 -0.01268
Y12 0.00188 0.00185 -0.00404
Ag1 -0.00009 0.00149 0.00183
Ag2 0.00126 0.00299 -0.00271
Au1 -0.00196 -0.00005 0.00022
Au2 -0.00376 0.00085 0.00045

Y5 moved by -0.00168 -0.00173 -0.01480; energy -208261.544153
K1 0.00031 0.00060 -0.00106
K2 -0.00042 -0.00090 0.00063
Br1 0.00044 0.00213 0.00158
Br2 -0.00120 -0.00036 0.00152
Br3 -0.00135 0.00035 0.00172
Br4 -0.00006 0.00038 0.00131
Br5 -0.00007 0.00057 -0.00111
Br6 0.00007 0.00000 -0.00088
Br7 0.00106 0.00346 0.00036
Br8 0.00012 0.00061 0.00189
Br9 -0.00005 0.00078 -0.00123
Br10 0.00058 -0.00070 -0.00075
Br11 0.00144 0.00249 0.00302
Br12 0.00026 0.00056 0.00207
Br13 -0.00032 -0.00122 0.00080
Br14 -0.00028 -0.00072 0.00064
Br15 -0.00020 -0.00051 0.00054
Br16 0.00060 0.00152 0.00097
Br17 0.00082 -0.00072 0.00126
Br18 0.00015 0.00024 0.00029
Br19 -0.00010 -0.00058 0.00097
Br20 -0.00069 0.00047 0.00258
Br21 -0.02656 0.00062 -0.04638
Br22 0.01264 -0.00686 -0.01300
Br23 -0.00069 -0.00100 0.00165
Br24 -0.00077 0.00093 0.00247
Br25 -0.00067 0.00852 -0.01388
Br26 -0.02525 -0.00138 -0.04062
Br27 -0.00258 -0.00077 0.00251
Br28 -0.00325 0.00111 0.00201
Br29 -0.00076 0.00067 -0.00072
Br30 0.00877 -0.00677 -0.00483
Br31 -0.00014 -0.00056 -0.00071
Br32 -0.00049 0.00945 -0.00592
Br33 -0.00015 -0.00063 0.00074
Br34 0.00046 -0.00055 -0.00211
Br35 0.00052 -0.00015 0.00146
Br36 0.00062 0.00150 0.00110
Br37 -0.00014 -0.00021 0.00068
Br38 -0.00015 -0.00019 -0.00154
Br39 0.00009 -0.00056 0.00127
Br40 -0.00009 0.00168 0.00076
Br41 0.00142 0.00177 -0.00197
Br42 0.00147 0.00136 -0.00182
Y1 -0.00108 -0.00339 -0.00351
Y2 -0.00040 -0.00042 0.00324
Y3 -0.00035 0.00131 -0.00388
Y4 -0.00024 0.00290 -0.00149
Y5 0.02447 0.02005 0.12455
Y6 0.00324 -0.00291 -0.00744
Y7 0.01213 -0.01151 -0.01852
Y8 0.00289 -0.00099 -0.00485
Y9 0.00025 -0.00162 -0.00429
Y10 -0.00048 0.00295 0.00043
Y11 -0.00625 -0.01870 0.01226
Y12 -0.00092 -0.00150 0.00476
Ag1 0.00013 0.00094 -0.00249
Ag2 -0.00159 -0.00264 0.00267
Au1 0.00254 -0.00010 0.00234
Au2 0.00020 -0.00079 -0.00204

Y6 moved by 0.01500 0.00003 0.00001; energy -208261.544231
K1 0.00060 0.00015 0.00007
K2 -0.00066 -0.00045 0.00004
Br1 0.01076 0.02554 -0.00846
Br2 -0.00136 -0.00140 0.00070
Br3 0.03510 -0.02430 -0.00874
Br4 -0.00180 -0.00075 0.00024
Br5 0.00020 -0.00029 0.00012
Br6 0.00129 -0.00153 -0.00159
Br7 -0.00008 0.00012 -0.00007
Br8 -0.00038 0.00002 0.00031
Br9 0.00018 -0.00019 0.00005
Br10 -0.00089 -0.00144 -0.00204
Br11 -0.00020 -0.00017 0.00040
Br12 -0.00089 0.00046 0.00003
Br13 -0.00278 -0.00122 0.00102
Br14 -0.00147 -0.00232 0.00075
Br15 0.00001 -0.00070 0.00065
Br16 -0.00056 0.00030 -0.00056
Br17 0.00033 -0.00103 -0.00117
Br18 -0.00024 -0.00019 0.00018
Br19 0.00463 0.00618 -0.00362
Br20 0.02001 -0.00279 0.01648
Br21 -0.00141 -0.00058 -0.00026
Br22 -0.00053 0.00010 0.00042
Br23 0.02041 0.00219 0.02458
Br24 0.03831 -0.01096 -0.00708
Br25 -0.00052 -0.00022 -0.00020
Br26 -0.00053 -0.00010 0.00047
Br27 -0.00031 0.00013 0.00152
Br28 -0.00016 -0.00009 0.00128
Br29 0.00094 0.00062 -0.00017
Br30 -0.00015 -0.00051 0.00149
Br31 0.00043 0.00049 -0.00011
Br32 -0.00095 0.00101 0.00109
Br33 0.00128 0.00040 0.00105
Br34 0.00017 -0.00028 -0.00006
Br35 -0.00042 0.00044 -0.00011
Br36 -0.00137 0.00020 -0.00031
Br37 0.00171 0.00094 0.00003
Br38 0.00007 0.00003 -0.00034
Br39 -0.00105 0.00002 -0.00031
Br40 -0.00057 0.00000 -0.00004
Br41 -0.00006 0.00008 -0.00016
Br42 0.00011 0.00052 -0.00024
Y1 0.00137 0.00016 -0.00008
Y2 -0.00084 0.00093 0.00131
Y3 0.00247 0.00013 -0.00022
Y4 0.00914 0.01656 0.00402
Y5 0.00442 0.00031 -0.00301
Y6 -0.11828 -0.01244 -0.00175
Y7 0.00175 -0.00038 -0.00161
Y8 -0.01782 -0.00088 -0.01273
Y9 0.00278 -0.00021 -0.00048
Y10 -0.00098 0.00138 0.00052
Y11 0.00177 0.00021 0.00128
Y12 -0.00028 -0.00002 0.00007
Ag1 0.00285 0.00359 0.00084
Ag2 0.00001 -0.00029 -0.00028
Au1 -0.00049 -0.00104 0.00046
Au2 -0.00506 0.00357 -0.00566

Y6 moved by -0.01500 -0.00003 -0.00001; energy -208261.544204
K1 0.00005 0.00024 0.00005
K2 0.00003 -0.00044 0.00039
Br1 -0.01009 -0.02275 0.00846
Br2 0.00000 -0.00002 0.00034
Br3 -0.03312 0.02229 0.00871
Br4 0.00261 0.00055 -0.00040
Br5 -0.00004 0.00067 -0.00019
Br6 -0.00154 0.00182 0.00166
Br7 0.00083 0.00057 -0.00071
Br8 0.00092 -0.00033 -0.00022
Br9 0.00005 0.00020 0.00017
Br10 0.00038 0.00146 0.00237
Br11 0.00082 0.00102 -0.00033
Br12 0.00125 -0.00044 0.00044
Br13 0.00271 0.00097 -0.00087
Br14 0.00166 0.00176 -0.00050
Br15 -0.00026 0.00042 -0.00022
Br16 0.00070 -0.00048 -0.00007
Br17 -0.00011 0.00072 0.00020
Br18 0.00004 -0.00049 0.00015
Br19 -0.00466 -0.00667 0.00341
Br20 -0.02049 0.00269 -0.01552
Br21 0.00145 0.00077 0.00044
Br22 0.00064 -0.00033 -0.00125
Br23 -0.02112 -0.00243 -0.02587
Br24 -0.04075 0.01242 0.00830
Br25 0.00084 0.00069 -0.00001
Br26 0.00072 -0.00046 -0.00113
Br27 0.00018 0.00045 -0.00175
Br28 -0.00043 0.00099 -0.00136
Br29 -0.00100 0.00032 0.00014
Br30 0.00095 0.00018 -0.00230
Br31 -0.00083 0.00002 0.00056
Br32 0.00111 -0.00086 -0.00142
Br33 -0.00160 -0.00047 -0.00173
Br34 -0.00064 -0.00002 -0.00102
Br35 0.00089 -0.00085 0.00083
Br36 0.00175 -0.00053 0.00087
Br37 -0.00185 -0.00041 -0.00038
Br38 -0.00021 0.00004 -0.00053
Br39 0.00052 -0.00164 0.00113
Br40 0.00077 -0.00019 0.00019
Br41 0.00016 -0.00025 0.00007
Br42 -0.00004 -0.00039 0.00028
Y1 -0.00268 0.00020 0.00020
Y2 0.00141 -0.00170 -0.00203
Y3 -0.00372 0.00104 -0.00061
Y4 -0.00867 -0.01620 -0.00402
Y5 -0.00431 0.00030 0.00294
Y6 0.12044 0.01048 0.00154
Y7 -0.00195 -0.00162 0.00294
Y8 0.01912 -0.00100 0.01355
Y9 -0.00282 0.00068 -0.00094
Y10 0.00164 -0.00034 0.00128
Y11 -0.00236 0.00015 -0.00162
Y12 0.00125 0.00038 0.00062
Ag1 -0.00287 -0.00117 -0.00153
Ag2 -0.00034 0.00065 0.00020
Au1 0.00102 0.00090 0.00213
Au2 0.00161 -0.00353 0.00398

Y6 moved by 0.00373 0.01453 0.00000; energy -208261.544050
K1 0.00048 0.00130 0.00034
K2 -0.00040 -0.00048 0.00006
Br1 0.02287 0.07506 -0.02462
Br2 -0.00222 -0.00375 0.00078
Br3 -0.01324 0.01290 0.00353
Br4 -0.00228 -0.00113 0.00070
Br5 -0.00021 -0.00095 0.00025
Br6 0.00026 -0.00157 -0.00329
Br7 0.00043 0.00065 -0.00037
Br8 -0.00007 -0.00017 0.00064
Br9 -0.00023 -0.00068 -0.00030
Br10 -0.00135 -0.00137 -0.00324
Br11 0.00047 0.00100 -0.00014
Br12 0.00035 0.00000 0.00086
Br13 -0.00308 -0.00149 0.00082
Br14 -0.00232 -0.00386 0.00067
Br15 -0.00060 -0.00214 0.00095
Br16 -0.00039 0.00043 -0.00069
Br17 0.00036 -0.00100 -0.00125
Br18 -0.00019 -0.00052 0.00037
Br19 0.00361 0.02573 -0.01669
Br20 0.00480 0.00299 0.00495
Br21 0.00005 0.00084 -0.00044
Br22 -0.00007 -0.00004 -0.00081
Br23 0.01045 0.00700 0.01077
Br24 -0.00332 0.00549 0.00162
Br25 0.00035 0.00059 -0.00002
Br26 0.00009 -0.00011 -0.00079
Br27 0.00083 0.00058 -0.00095
Br28 0.00001 0.00179 -0.00076
Br29 0.00019 0.00036 -0.00035
Br30 -0.00021 0.00071 -0.00087
Br31 0.00016 -0.00015 -0.00032
Br32 -0.00012 0.00062 -0.00024
Br33 -0.00050 -0.00039 -0.00139
Br34 -0.00035 -0.00048 -0.00095
Br35 -0.00049 -0.00165 0.00047
Br36 0.00054 0.00006 0.00128
Br37 -0.00021 0.00000 -0.00223
Br38 0.00001 -0.00035 -0.00084
Br39 -0.00117 -0.00227 0.00045
Br40 -0.00032 -0.00003 0.00081
Br41 -0.00002 -0.00024 0.00015
Br42 -0.00008 0.00055 0.00009
Y1 -0.00031 -0.00149 -0.00173
Y2 0.00074 0.00271 0.00292
Y3 0.00102 0.00471 -0.00103
Y4 0.01818 0.01458 0.01651
Y5 0.00045 -0.00037 0.00107
Y6 -0.04022 -0.13540 -0.00315
Y7 -0.00010 -0.00203 0.00173
Y8 -0.00295 -0.00174 0.00806
Y9 0.00184 0.00423 -0.00176
Y10 0.00128 0.00401 0.00306
Y11 -0.00006 -0.00173 -0.00207
Y12 0.00018 0.00030 0.00006
Ag1 0.00690 0.00408 0.00524
Ag2 -0.00012 0.00019 0.00046
Au1 0.00015 -0.00051 0.00121
Au2 0.00016 -0.00539 0.00038

Y6 moved by -0.00373 -0.01453 0.00000; energy -208261.544091
K1 0.00018 -0.00092 -0.00020
K2 -0.00022 -0.00041 0.00038
Br1 -0.02025 -0.06793 0.02302
Br2 0.00083 0.00233 0.00027
Br3 0.01371 -0.01343 -0.00272
Br4 0.00306 0.00096 -0.00086
Br5 0.00036 0.00132 -0.00031
Br6 -0.00051 0.00186 0.00340
Br7 0.00032 0.00003 -0.00040
Br8 0.00061 -0.00016 -0.00055
Br9 0.00046 0.00069 0.00052
Br10 0.00086 0.00139 0.00361
Br11 0.00014 -0.00016 0.00021
Br12 0.00001 0.00002 -0.00039
Br13 0.00304 0.00121 -0.00066
Br14 0.00254 0.00329 -0.00042
Br15 0.00036 0.00188 -0.00053
Br16 0.00053 -0.00062 0.00006
Br17 -0.00014 0.00068 0.00029
Br18 -0.00001 -0.00017 -0.00004
Br19 -0.00450 -0.02853 0.01748
Br20 -0.00544 -0.00315 -0.00473
Br21 0.00000 -0.00065 0.00061
Br22 0.00018 -0.00019 -0.00002
Br23 -0.01075 -0.00689 -0.01108
Br24 0.00284 -0.00501 -0.00169
Br25 -0.00003 -0.00012 -0.00020
Br26 0.00010 -0.00045 0.00012
Br27 -0.00097 0.00000 0.00074
Br28 -0.00061 -0.00091 0.00069
Br29 -0.00026 0.00057 0.00032
Br30 0.00102 -0.00105 0.00006
Br31 -0.00057 0.00065 0.00077
Br32 0.00029 -0.00047 -0.00010
Br33 0.00020 0.00034 0.00073
Br34 -0.00013 0.00018 -0.00014
Br35 0.00095 0.00126 0.00025
Br36 -0.00016 -0.00038 -0.00072
Br37 0.00009 0.00057 0.00186
Br38 -0.00016 0.00042 -0.00002
Br39 0.00065 0.00064 0.00036
Br40 0.00051 -0.00015 -0.00066
Br41 0.00013 0.00008 -0.00024
Br42 0.00016 -0.00041 -0.00005
Y1 -0.00101 0.00188 0.00185
Y2 -0.00017 -0.00348 -0.00367
Y3 -0.00230 -0.00354 0.00021
Y4 -0.01795 -0.01424 -0.01671
Y5 -0.00035 0.00098 -0.00113
Y6 0.04086 0.13071 0.00380
Y7 -0.00009 0.00004 -0.00042
Y8 0.00414 -0.00022 -0.00734
Y9 -0.00184 -0.00379 0.00033
Y10 -0.00063 -0.00299 -0.00124
Y11 -0.00053 0.00207 0.00173
Y12 0.00078 0.00005 0.00062
Ag1 -0.00684 -0.00166 -0.00586
Ag2 -0.00021 0.00017 -0.00054
Au1 0.00039 0.00037 0.00137
Au2 -0.00363 0.00539 -0.00199

Y6 moved by 0.00168 0.00173 0.01480; energy -208261.544154
K1 0.00044 0.00062 -0.00029
K2 -0.00030 -0.00092 0.00143
Br1 -0.00137 -0.00771 0.00830
Br2 -0.00066 -0.00041 0.00147
Br3 -0.01071 0.00754 0.00672
Br4 0.00052 -0.00112 0.00140
Br5 -0.00029 -0.00013 -0.00083
Br6 -0.00006 -0.00138 -0.00067
Br7 0.00037 0.00081 -0.00138
Br8 0.00026 0.00008 0.00109
Br9 -0.00025 -0.00011 -0.00102
Br10 -0.00057 -0.00160 -0.00052
Br11 0.00027 0.00099 -0.00109
Br12 -0.00063 0.00057 0.00164
Br13 -0.00155 -0.00142 0.00181
Br14 -0.00137 -0.00225 0.00181
Br15 -0.00038 -0.00077 0.00005
Br16 -0.00088 0.00059 -0.00209
Br17 -0.00033 -0.00193 -0.00199
Br18 -0.00004 0.00008 -0.00028
Br19 0.00133 -0.00718 0.01222
Br20 0.02470 -0.00165 0.04157
Br21 0.00034 0.00100 -0.00141
Br22 0.00047 -0.00077 -0.00294
Br23 0.02435 -0.00016 0.04147
Br24 -0.01435 0.00712 0.01200
Br25 0.00031 0.00069 -0.00107
Br26 0.00066 -0.00081 -0.00294
Br27 0.00292 -0.00019 -0.00241
Br28 0.00224 0.00148 -0.00272
Br29 -0.00019 -0.00028 -0.00073
Br30 0.00151 -0.00086 -0.00147
Br31 0.00023 -0.00035 -0.00093
Br32 0.00079 -0.00077 -0.00122
Br33 -0.00128 -0.00200 -0.00351
Br34 -0.00033 -0.00069 -0.00250
Br35 0.00030 -0.00102 0.00170
Br36 -0.00081 0.00050 0.00123
Br37 -0.00109 -0.00304 -0.00106
Br38 0.00004 -0.00074 -0.00238
Br39 -0.00007 -0.00139 0.00171
Br40 0.00010 0.00016 0.00091
Br41 0.00045 0.00028 -0.00060
Br42 0.00034 0.00112 -0.00073
Y1 0.00040 -0.00237 0.00083
Y2 0.00030 0.00196 0.00278
Y3 0.00081 0.00231 -0.00502
Y4 0.00564 0.01805 -0.01240
Y5 -0.00320 0.00128 0.00727
Y6 -0.01501 -0.02099 -0.12514
Y7 -0.00263 -0.00110 0.00628
Y8 -0.01150 0.01063 0.02117
Y9 0.00100 0.00141 -0.00504
Y10 0.00083 0.00423 0.00485
Y11 0.00014 -0.00225 0.00115
Y12 0.00023 -0.00045 0.00395
Ag1 0.00048 0.00428 -0.00441
Ag2 0.00000 0.00040 0.00240
Au1 0.00027 0.00076 0.00195
Au2 -0.00320 -0.00011 -0.00037

Y6 moved by -0.00168 -0.00173 -0.01480; energy -208261.544168
K1 0.00022 -0.00024 0.00041
K2 -0.00033 0.00002 -0.00099
Br1 0.00211 0.00991 -0.00798
Br2 -0.00069 -0.00100 -0.00043
Br3 0.01120 -0.00827 -0.00584
Br4 0.00030 0.00095 -0.00156
Br5 0.00044 0.00051 0.00076
Br6 -0.00019 0.00167 0.00074
Br7 0.00037 -0.00012 0.00061
Br8 0.00028 -0.00040 -0.00099
Br9 0.00047 0.00012 0.00124
Br10 0.00006 0.00161 0.00085
Br11 0.00035 -0.00014 0.00116
Br12 0.00099 -0.00054 -0.00115
Br13 0.00149 0.00116 -0.00167
Br14 0.00157 0.00170 -0.00156
Br15 0.00013 0.00049 0.00038
Br16 0.00101 -0.00077 0.00145
Br17 0.00054 0.00160 0.00102
Br18 -0.00017 -0.00076 0.00061
Br19 -0.00136 0.00688 -0.01255
Br20 -0.02369 0.00168 -0.03835
Br21 -0.00031 -0.00082 0.00157
Br22 -0.00037 0.00054 0.00210
Br23 -0.02659 -0.00041 -0.04401
Br24 0.01335 -0.00642 -0.01190
Br25 0.00000 -0.00024 0.00085
Br26 -0.00047 0.00025 0.00227
Br27 -0.00303 0.00075 0.00217
Br28 -0.00282 -0.00059 0.00264
Br29 0.00012 0.00123 0.00070
Br30 -0.00071 0.00054 0.00065
Br31 -0.00063 0.00085 0.00137
Br32 -0.00062 0.00093 0.00088
Br33 0.00097 0.00192 0.00282
Br34 -0.00014 0.00039 0.00142
Br35 0.00017 0.00063 -0.00098
Br36 0.00118 -0.00083 -0.00068
Br37 0.00096 0.00356 0.00071
Br38 -0.00018 0.00081 0.00151
Br39 -0.00045 -0.00024 -0.00089
Br40 0.00009 -0.00035 -0.00078
Br41 -0.00034 -0.00044 0.00051
Br42 -0.00026 -0.00098 0.00077
Y1 -0.00170 0.00272 -0.00072
Y2 0.00025 -0.00273 -0.00349
Y3 -0.00207 -0.00114 0.00417
Y4 -0.00518 -0.01762 0.01248
Y5 0.00333 -0.00068 -0.00736
Y6 0.01742 0.01898 0.12363
Y7 0.00242 -0.00090 -0.00494
Y8 0.01250 -0.01233 -0.02007
Y9 -0.00104 -0.00097 0.00363
Y10 -0.00017 -0.00317 -0.00305
Y11 -0.00074 0.00262 -0.00146
Y12 0.00074 0.00082 -0.00325
Ag1 -0.00049 -0.00186 0.00369
Ag2 -0.00033 -0.00005 -0.00247
Au1 0.00026 -0.00090 0.00063
Au2 -0.00020 0.00008 -0.00126

Y7 moved by 0.01500 0.00003 0.00001; energy -208261.544184
K1 -0.00015 0.00078 0.00000
K2 0.00209 -0.00183 0.00113
Br1 0.00016 0.00107 0.00068
Br2 -0.00076 -0.00058 0.00051
Br3 -0.00030 -0.00017 0.00109
Br4 0.00055 0.00047 -0.00040
Br5 -0.00020 0.00035 -0.00030
Br6 -0.00047 0.00017 0.00030
Br7 0.00407 0.00949 -0.00352
Br8 0.00125 -0.00204 -0.00126
Br9 0.00014 0.00081 -0.00056
Br10 -0.00051 0.00006 0.00004
Br11 0.01381 0.00278 0.02354
Br12 -0.00031 -0.00116 -0.00121
Br13 0.00055 -0.00047 -0.00025
Br14 0.00043 -0.00042 -0.00005
Br15 -0.00058 0.00066 0.00006
Br16 -0.00280 -0.00096 -0.00058
Br17 -0.00167 0.00083 -0.00087
Br18 -0.00136 -0.00293 0.00076
Br19 0.00028 -0.00006 0.00081
Br20 -0.00295 0.00032 0.00274
Br21 0.00160 0.00007 0.00069
Br22 0.02309 0.00062 0.01912
Br23 -0.00006 0.00016 0.00039
Br24 -0.00068 0.00043 0.00337
Br25 0.00169 0.00030 0.00028
Br26 0.03867 -0.01640 -0.00896
Br27 0.00826 0.01290 -0.00637
Br28 0.03191 -0.02133 -0.01156
Br29 -0.00090 0.00013 0.00017
Br30 0.00100 -0.00038 0.00085
Br31 -0.00101 0.00042 0.00057
Br32 0.00127 -0.00008 0.00077
Br33 -0.00296 -0.00301 -0.00132
Br34 -0.00117 0.00014 -0.00081
Br35 0.00035 -0.00082 0.00081
Br36 0.00046 -0.00016 0.00050
Br37 -0.00221 -0.00271 0.00039
Br38 0.00001 -0.00051 -0.00086
Br39 -0.00024 -0.00104 0.00042
Br40 0.00022 -0.00015 0.00012
Br41 0.00040 -0.00047 0.00000
Br42 0.00021 -0.00029 -0.00010
Y1 0.00607 0.01435 0.00292
Y2 0.00255 -0.00035 0.00000
Y3 -0.00098 0.00230 0.00053
Y4 -0.00077 -0.00004 -0.00054
Y5 -0.01803 0.00143 -0.01039
Y6 0.00263 -0.00168 -0.00302
Y7 -0.12375 -0.01164 0.00457
Y8 0.01662 0.01425 -0.01431
Y9 -0.00056 -0.00014 -0.00114
Y10 0.00395 0.00145 0.00162
Y11 -0.00091 0.00090 -0.00027
Y12 0.00026 -0.00050 0.00054
Ag1 0.00070 0.00128 0.00012
Ag2 0.00236 0.00270 -0.00178
Au1 0.00056 0.00041 0.00117
Au2 -0.00191 0.00028 -0.00116

Y7 moved by -0.01500 -0.00003 -0.00001; energy -208261.544189
K1 0.00082 -0.00040 0.00013
K2 -0.00271 0.00092 -0.00069
Br1 0.00066 0.00146 -0.00061
Br2 -0.00061 -0.00084 0.00054
Br3 0.00068 -0.00053 -0.00023
Br4 0.00024 -0.00064 0.00024
Br5 0.00035 0.00003 0.00023
Br6 0.00022 0.00011 -0.00022
Br7 -0.00324 -0.00875 0.00273
Br8 -0.00071 0.00171 0.00136
Br9 0.00008 -0.00079 0.00077
Br10 0.00000 -0.00004 0.00029
Br11 -0.01331 -0.00215 -0.02418
Br12 0.00067 0.00118 0.00169
Br13 -0.00062 0.00019 0.00039
Br14 -0.00023 -0.00015 0.00030
Br15 0.00033 -0.00093 0.00037
Br16 0.00292 0.00081 -0.00005
Br17 0.00190 -0.00116 -0.00008
Br18 0.00115 0.00225 -0.00043
Br19 -0.00035 -0.00045 -0.00097
Br20 0.00239 -0.00049 -0.00231
Br21 -0.00157 0.00012 -0.00052
Br22 -0.02291 -0.00073 -0.01933
Br23 -0.00021 -0.00014 -0.00063
Br24 0.00000 0.00013 -0.00334
Br25 -0.00138 0.00016 -0.00050
Br26 -0.04029 0.01691 0.00957
Br27 -0.00848 -0.01231 0.00610
Br28 -0.03052 0.02103 0.01046
Br29 0.00083 0.00082 -0.00021
Br30 -0.00019 0.00004 -0.00165
Br31 0.00060 0.00008 -0.00012
Br32 -0.00110 0.00023 -0.00111
Br33 0.00265 0.00291 0.00065
Br34 0.00070 -0.00045 -0.00028
Br35 0.00012 0.00042 -0.00009
Br36 -0.00009 -0.00016 0.00004
Br37 0.00208 0.00324 -0.00073
Br38 -0.00015 0.00057 -0.00001
Br39 -0.00029 -0.00059 0.00039
Br40 -0.00003 -0.00004 0.00002
Br41 -0.00029 0.00030 -0.00009
Br42 -0.00013 0.00043 0.00014
Y1 -0.00733 -0.01405 -0.00286
Y2 -0.00199 -0.00041 -0.00070
Y3 -0.00028 -0.00113 -0.00135
Y4 0.00124 0.00052 0.00056
Y5 0.01820 -0.00083 0.01032
Y6 -0.00106 -0.00072 0.00240
Y7 0.12320 0.00975 -0.00316
Y8 -0.01531 -0.01594 0.01493
Y9 0.00054 0.00058 -0.00028
Y10 -0.00331 -0.00037 0.00019
Y11 0.00032 -0.00054 -0.00006
Y12 0.00069 0.00086 0.00015
Ag1 -0.00066 0.00115 -0.00078
Ag2 -0.00265 -0.00236 0.00171
Au1 -0.00002 -0.00055 0.00141
Au2 -0.00154 -0.00026 -0.00049

Y7 moved by 0.00373 0.01453 0.00000; energy -208261.544131
K1 -0.00072 0.00273 -0.00052
K2 0.00020 0.00041 0.00031
Br1 0.00033 0.00142 0.00021
Br2 -0.00074 -0.00102 0.00069
Br3 -0.00006 -0.00001 0.00054
Br4 0.00049 0.00035 -0.00013
Br5 -0.00007 -0.00032 0.00027
Br6 0.00001 0.00032 0.00040
Br7 0.00396 0.03958 -0.01490
Br8 0.00043 -0.00203 -0.00295
Br9 0.00054 -0.00031 0.00094
Br10 -0.00060 0.00030 0.00026
Br11 0.00920 0.00725 0.01358
Br12 -0.00079 -0.00140 -0.00252
Br13 0.00031 -0.00030 -0.00029
Br14 0.00039 -0.00056 -0.00021
Br15 -0.00044 -0.00148 0.00028
Br16 -0.00335 0.00078 -0.00057
Br17 0.00080 -0.00063 -0.00016
Br18 -0.00275 -0.00492 0.00004
Br19 0.00006 0.00027 -0.00021
Br20 -0.00235 0.00164 0.00153
Br21 -0.00034 -0.00042 -0.00093
Br22 0.00818 0.00332 0.00865
Br23 -0.00002 0.00045 0.00001
Br24 -0.00131 0.00178 0.00236
Br25 -0.00050 -0.00029 -0.00164
Br26 -0.00519 0.00608 0.00210
Br27 0.00952 0.05555 -0.01783
Br28 -0.00833 0.01505 0.00176
Br29 -0.00007 0.00099 0.00009
Br30 0.00128 -0.00024 -0.00109
Br31 -0.00150 0.00036 0.00142
Br32 0.00057 0.00188 -0.00026
Br33 -0.00226 -0.00046 -0.00085
Br34 -0.00010 -0.00087 -0.00111
Br35 0.00010 -0.00160 0.00111
Br36 0.00012 -0.00037 0.00021
Br37 -0.00205 -0.00076 0.00034
Br38 0.00057 -0.00137 -0.00130
Br39 -0.00054 -0.00145 0.00022
Br40 0.00020 -0.00040 -0.00005
Br41 -0.00007 -0.00174 0.00045
Br42 -0.00024 -0.00082 0.00019
Y1 0.01354 0.01305 0.01379
Y2 0.00078 -0.00185 -0.00259
Y3 -0.00004 0.00344 0.00219
Y4 -0.00024 -0.00008 0.00044
Y5 -0.00462 0.00030 0.00762
Y6 0.00185 -0.00251 -0.00100
Y7 -0.04102 -0.12365 -0.00006
Y8 0.01967 -0.01476 -0.00927
Y9 -0.00054 0.00037 -0.00152
Y10 0.00094 0.00490 0.00232
Y11 0.00129 0.00274 0.00097
Y12 -0.00020 0.00343 0.00018
Ag1 0.00033 0.00102 -0.00098
Ag2 0.00642 -0.00264 -0.00327
Au1 0.00056 -0.00020 0.00132
Au2 -0.00158 -0.00034 -0.00062

Y7 moved by -0.00373 -0.01453 0.00000; energy -208261.544162
K1 0.00137 -0.00234 0.00064
K2 -0.00084 -0.00130 0.00012
Br1 0.00049 0.00112 -0.00015
Br2 -0.00063 -0.00041 0.00035
Br3 0.00044 -0.00069 0.00032
Br4 0.00031 -0.00052 -0.00003
Br5 0.00023 0.00069 -0.00035
Br6 -0.00026 -0.00004 -0.00032
Br7 -0.00404 -0.04175 0.01520
Br8 0.00011 0.00171 0.00307
Br9 -0.00033 0.00032 -0.00073
Br10 0.00010 -0.00029 0.00008
Br11 -0.00858 -0.00630 -0.01355
Br12 0.00117 0.00143 0.00302
Br13 -0.00038 0.00002 0.00044
Br14 -0.00020 0.00000 0.00047
Br15 0.00020 0.00120 0.00015
Br16 0.00352 -0.00097 -0.00006
Br17 -0.00057 0.00030 -0.00080
Br18 0.00256 0.00424 0.00030
Br19 -0.00013 -0.00077 0.00004
Br20 0.00179 -0.00180 -0.00110
Br21 0.00040 0.00063 0.00111
Br22 -0.00815 -0.00364 -0.00952
Br23 -0.00024 -0.00043 -0.00025
Br24 0.00062 -0.00121 -0.00233
Br25 0.00082 0.00078 0.00141
Br26 0.00554 -0.00681 -0.00284
Br27 -0.00850 -0.05177 0.01590
Br28 0.00761 -0.01393 -0.00179
Br29 0.00000 -0.00006 -0.00012
Br30 -0.00048 -0.00010 0.00029
Br31 0.00111 0.00014 -0.00098
Br32 -0.00041 -0.00175 -0.00008
Br33 0.00193 0.00040 0.00016
Br34 -0.00038 0.00058 0.00003
Br35 0.00037 0.00121 -0.00038
Br36 0.00025 0.00005 0.00034
Br37 0.00193 0.00130 -0.00069
Br38 -0.00073 0.00144 0.00043
Br39 0.00001 -0.00017 0.00060
Br40 -0.00001 0.00021 0.00020
Br41 0.00018 0.00158 -0.00055
Br42 0.00032 0.00097 -0.00016
Y1 -0.01505 -0.01280 -0.01390
Y2 -0.00022 0.00110 0.00189
Y3 -0.00122 -0.00226 -0.00304
Y4 0.00072 0.00057 -0.00042
Y5 0.00475 0.00023 -0.00779
Y6 -0.00028 0.00011 0.00039
Y7 0.04066 0.12141 0.00238
Y8 -0.01839 0.01277 0.01003
Y9 0.00051 0.00007 0.00009
Y10 -0.00027 -0.00386 -0.00052
Y11 -0.00188 -0.00240 -0.00129
Y12 0.00117 -0.00308 0.00052
Ag1 -0.00029 0.00141 0.00032
Ag2 -0.00679 0.00303 0.00322
Au1 -0.00003 0.00006 0.00126
Au2 -0.00188 0.00036 -0.00104

Y7 moved by 0.00168 0.00173 0.01480; energy -208261.544070
K1 0.00083 -0.00016 0.00017
K2 -0.00039 0.00037 -0.00162
Br1 0.00051 0.00125 -0.00127
Br2 -0.00059 -0.00068 -0.00015
Br3 0.00096 -0.00055 -0.00112
Br4 0.00055 0.00134 -0.00151
Br5 0.00008 0.00032 -0.00017
Br6 0.00020 -0.00007 -0.00157
Br7 0.00128 -0.00619 0.01041
Br8 0.00028 -0.00243 -0.00125
Br9 0.00011 0.00065 0.00036
Br10 -0.00106 -0.00007 -0.00189
Br11 0.01989 0.00079 0.04964
Br12 -0.00037 -0.00151 -0.00074
Br13 0.00110 -0.00052 -0.00112
Br14 0.00093 -0.00017 -0.00088
Br15 -0.00023 -0.00060 0.00098
Br16 -0.00137 0.00020 0.00409
Br17 -0.00108 0.00070 0.00108
Br18 -0.00108 -0.00269 0.00278
Br19 -0.00039 -0.00054 -0.00154
Br20 0.00047 -0.00019 -0.00130
Br21 -0.00104 -0.00199 -0.00302
Br22 0.03022 0.00454 0.04212
Br23 -0.00038 -0.00005 -0.00162
Br24 0.00120 -0.00014 -0.00180
Br25 -0.00064 -0.00349 -0.00168
Br26 -0.01379 0.00858 0.01101
Br27 -0.00397 -0.01261 0.00882
Br28 -0.00893 0.00713 0.00756
Br29 0.00013 0.00092 -0.00027
Br30 0.00294 -0.00145 -0.00216
Br31 -0.00039 0.00056 0.00092
Br32 0.00205 0.00105 -0.00145
Br33 0.00143 0.00052 0.00253
Br34 0.00004 0.00007 0.00110
Br35 -0.00010 -0.00036 -0.00068
Br36 0.00002 -0.00083 -0.00182
Br37 0.00106 0.00151 0.00023
Br38 -0.00013 0.00074 0.00159
Br39 -0.00077 -0.00085 -0.00102
Br40 0.00022 -0.00081 -0.00191
Br41 -0.00029 -0.00052 0.00011
Br42 -0.00031 -0.00099 0.00014
Y1 0.00800 0.02027 -0.01303
Y2 0.00112 -0.00228 0.00136
Y3 -0.00059 0.00201 0.00396
Y4 -0.00050 0.00095 0.00518
Y5 -0.01442 0.01143 0.01932
Y6 -0.00119 0.00028 0.00507
Y7 -0.01105 -0.01881 -0.13800
Y8 -0.00997 -0.00712 0.00237
Y9 -0.00030 -0.00061 0.00340
Y10 0.00076 0.00001 -0.00407
Y11 0.00126 0.00381 0.00413
Y12 0.00035 0.00010 -0.00178
Ag1 0.00039 0.00068 0.00036
Ag2 -0.00189 -0.00155 -0.00196
Au1 0.00020 0.00051 0.00162
Au2 -0.00136 -0.00047 0.00003

Y7 moved by -0.00168 -0.00173 -0.01480; energy -208261.544056
K1 -0.00017 0.00054 -0.00003
K2 -0.00024 -0.00126 0.00206
Br1 0.00031 0.00129 0.00133
Br2 -0.00078 -0.00075 0.00118
Br3 -0.00058 -0.00016 0.00197
Br4 0.00025 -0.00152 0.00135
Br5 0.00008 0.00006 0.00010
Br6 -0.00045 0.00036 0.00164
Br7 -0.00051 0.00712 -0.01133
Br8 0.00026 0.00213 0.00135
Br9 0.00011 -0.00063 -0.00014
Br10 0.00055 0.00008 0.00223
Br11 -0.02118 -0.00075 -0.05263
Br12 0.00074 0.00153 0.00122
Br13 -0.00117 0.00025 0.00127
Br14 -0.00073 -0.00039 0.00113
Br15 -0.00001 0.00032 -0.00055
Br16 0.00153 -0.00036 -0.00475
Br17 0.00131 -0.00104 -0.00204
Br18 0.00089 0.00203 -0.00246
Br19 0.00032 0.00003 0.00137
Br20 -0.00101 0.00002 0.00170
Br21 0.00108 0.00218 0.00318
Br22 -0.02830 -0.00426 -0.03993
Br23 0.00011 0.00007 0.00138
Br24 -0.00190 0.00070 0.00180
Br25 0.00096 0.00392 0.00145
Br26 0.01369 -0.00902 -0.01163
Br27 0.00386 0.01315 -0.00887
Br28 0.00842 -0.00623 -0.00759
Br29 -0.00020 0.00002 0.00024
Br30 -0.00211 0.00110 0.00134
Br31 -0.00003 -0.00006 -0.00047
Br32 -0.00186 -0.00089 0.00110
Br33 -0.00172 -0.00058 -0.00319
Br34 -0.00052 -0.00036 -0.00217
Br35 0.00057 -0.00003 0.00139
Br36 0.00034 0.00051 0.00237
Br37 -0.00117 -0.00095 -0.00058
Br38 -0.00002 -0.00067 -0.00245
Br39 0.00025 -0.00078 0.00183
Br40 -0.00003 0.00062 0.00205
Br41 0.00039 0.00036 -0.00020
Br42 0.00038 0.00112 -0.00011
Y1 -0.00935 -0.02001 0.01323
Y2 -0.00054 0.00151 -0.00208
Y3 -0.00068 -0.00085 -0.00478
Y4 0.00099 -0.00047 -0.00515
Y5 0.01435 -0.01068 -0.01916
Y6 0.00276 -0.00268 -0.00566
Y7 0.01125 0.01674 0.13893
Y8 0.01114 0.00524 -0.00146
Y9 0.00028 0.00107 -0.00481
Y10 -0.00012 0.00103 0.00587
Y11 -0.00183 -0.00344 -0.00445
Y12 0.00061 0.00026 0.00246
Ag1 -0.00036 0.00175 -0.00101
Ag2 0.00159 0.00190 0.00187
Au1 0.00033 -0.00065 0.00097
Au2 -0.00209 0.00049 -0.00168

Y8 moved by 0.01500 0.00003 0.00001; energy -208261.544219
K1 0.00246 -0.00089 0.00080
K2 -0.00096 0.00022 0.00019
Br1 0.00223 0.00135 0.00212
Br2 -0.00146 -0.00068 0.00092
Br3 0.00084 -0.00071 0.00148
Br4 -0.00094 -0.00006 0.00029
Br5 0.00008 -0.00006 -0.00005
Br6 -0.00005 0.00010 0.00013
Br7 -0.00188 -0.00224 0.00037
Br8 0.00030 -0.00061 -0.00028
Br9 0.00023 -0.00061 0.00052
Br10 0.00000 0.00000 0.00041
Br11 -0.00252 -0.00262 -0.00103
Br12 -0.00085 0.00041 0.00004
Br13 0.00012 -0.00051 -0.00001
Br14 0.00039 -0.00064 0.00018
Br15 -0.00130 -0.00289 0.00068
Br16 -0.00170 0.00073 -0.00074
Br17 -0.00284 -0.00132 -0.00081
Br18 -0.00055 0.00040 0.00005
Br19 0.00164 -0.00020 0.00050
Br20 0.03962 -0.01891 -0.00989
Br21 0.00011 0.00021 0.00052
Br22 -0.00017 -0.00002 0.00281
Br23 0.00133 0.00002 0.00030
Br24 0.02473 0.00145 0.02123
Br25 0.00040 0.00036 0.00070
Br26 -0.00239 -0.00016 0.00211
Br27 0.02600 -0.01846 -0.00890
Br28 0.00732 0.01017 -0.00510
Br29 -0.00017 0.00072 -0.00010
Br30 -0.00009 0.00000 0.00007
Br31 -0.00024 0.00041 0.00011
Br32 -0.00031 -0.00002 0.00017
Br33 0.01237 0.00276 0.02158
Br34 -0.00069 -0.00138 -0.00202
Br35 0.00039 0.00057 -0.00015
Br36 -0.00010 -0.00013 0.00010
Br37 0.00506 0.01257 -0.00486
Br38 0.00088 -0.00177 -0.00174
Br39 -0.00048 -0.00063 0.00022
Br40 -0.00005 0.00003 0.00020
Br41 0.00043 -0.00020 -0.00026
Br42 0.00064 -0.00023 -0.00037
Y1 0.00302 0.00115 0.00058
Y2 -0.00021 -0.00050 -0.00080
Y3 -0.00079 -0.00018 -0.00045
Y4 -0.00038 0.00112 -0.00020
Y5 0.00196 0.00000 -0.00253
Y6 -0.01772 -0.00011 -0.01045
Y7 0.01580 0.01443 -0.01357
Y8 -0.11974 -0.01315 0.00214
Y9 0.00207 -0.00001 -0.00061
Y10 0.00728 0.01557 0.00446
Y11 -0.00130 -0.00006 -0.00044
Y12 0.00006 0.00185 0.00147
Ag1 0.00243 0.00325 -0.00285
Ag2 0.00112 0.00000 0.00050
Au1 0.00050 -0.00021 0.00130
Au2 -0.00194 0.00031 -0.00103

Y8 moved by -0.01500 -0.00003 -0.00001; energy -208261.544199
K1 -0.00181 0.00128 -0.00068
K2 0.00032 -0.00111 0.00025
Br1 -0.00141 0.00118 -0.00205
Br2 0.00009 -0.00074 0.00012
Br3 -0.00046 0.00001 -0.00063
Br4 0.00174 -0.00011 -0.00044
Br5 0.00008 0.00043 -0.00002
Br6 -0.00020 0.00018 -0.00006
Br7 0.00263 0.00294 -0.00116
Br8 0.00023 0.00030 0.00038
Br9 0.00000 0.00062 -0.00029
Br10 -0.00051 0.00001 -0.00008
Br11 0.00314 0.00350 0.00109
Br12 0.00121 -0.00038 0.00045
Br13 -0.00019 0.00024 0.00016
Br14 -0.00019 0.00008 0.00008
Br15 0.00106 0.00261 -0.00025
Br16 0.00183 -0.00090 0.00009
Br17 0.00306 0.00096 -0.00016
Br18 0.00035 -0.00108 0.00028
Br19 -0.00171 -0.00030 -0.00065
Br20 -0.03840 0.01756 0.00906
Br21 -0.00007 -0.00002 -0.00036
Br22 0.00026 -0.00021 -0.00366
Br23 -0.00159 0.00000 -0.00054
Br24 -0.02552 -0.00103 -0.02193
Br25 -0.00008 0.00010 -0.00092
Br26 0.00259 -0.00040 -0.00279
Br27 -0.02791 0.02009 0.00962
Br28 -0.00784 -0.00928 0.00505
Br29 0.00010 0.00022 0.00007
Br30 0.00090 -0.00034 -0.00088
Br31 -0.00016 0.00010 0.00033
Br32 0.00048 0.00017 -0.00051
Br33 -0.01258 -0.00263 -0.02161
Br34 0.00022 0.00108 0.00095
Br35 0.00007 -0.00098 0.00088
Br36 0.00047 -0.00019 0.00046
Br37 -0.00531 -0.01204 0.00454
Br38 -0.00103 0.00184 0.00088
Br39 -0.00004 -0.00100 0.00060
Br40 0.00024 -0.00022 -0.00005
Br41 -0.00033 0.00004 0.00017
Br42 -0.00057 0.00037 0.00040
Y1 -0.00432 -0.00082 -0.00048
Y2 0.00077 -0.00027 0.00008
Y3 -0.00046 0.00136 -0.00038
Y4 0.00086 -0.00063 0.00022
Y5 -0.00186 0.00061 0.00246
Y6 0.01923 -0.00227 0.00985
Y7 -0.01613 -0.01660 0.01509
Y8 0.12123 0.01143 -0.00122
Y9 -0.00209 0.00046 -0.00082
Y10 -0.00669 -0.01444 -0.00262
Y11 0.00072 0.00042 0.00012
Y12 0.00090 -0.00150 -0.00079
Ag1 -0.00240 -0.00081 0.00218
Ag2 -0.00145 0.00035 -0.00056
Au1 0.00003 0.00007 0.00128
Au2 -0.00151 -0.00029 -0.00062

Y8 moved by 0.00373 0.01453 0.00000; energy -208261.544107
K1 0.00080 0.00099 0.00004
K2 -0.00140 0.00227 -0.00037
Br1 0.00151 0.00441 0.00004
Br2 -0.00133 -0.00083 0.00132
Br3 0.00095 -0.00060 -0.00048
Br4 0.00027 0.00091 -0.00009
Br5 -0.00027 -0.00051 -0.00031
Br6 -0.00008 -0.00013 -0.00009
Br7 -0.00143 -0.00039 0.00027
Br8 0.00109 -0.00157 -0.00074
Br9 -0.00003 -0.00139 0.00077
Br10 -0.00032 -0.00022 0.00010
Br11 -0.00163 -0.00012 -0.00042
Br12 0.00042 -0.00072 -0.00026
Br13 -0.00037 -0.00105 0.00029
Br14 -0.00013 -0.00191 0.00056
Br15 -0.00284 -0.00516 0.00017
Br16 0.00069 -0.00070 -0.00012
Br17 -0.00373 0.00107 0.00013
Br18 -0.00039 -0.00164 0.00020
Br19 -0.00082 -0.00089 -0.00160
Br20 -0.00794 0.00804 0.00358
Br21 0.00014 0.00053 0.00017
Br22 -0.00084 0.00130 0.00174
Br23 -0.00058 -0.00068 -0.00120
Br24 0.00914 0.00404 0.01045
Br25 0.00026 0.00078 -0.00027
Br26 -0.00174 0.00110 0.00100
Br27 -0.00592 0.01413 0.00095
Br28 0.00520 0.04337 -0.01255
Br29 -0.00010 0.00063 -0.00005
Br30 0.00015 0.00022 -0.00037
Br31 -0.00037 -0.00001 0.00046
Br32 -0.00002 0.00018 -0.00013
Br33 0.00796 0.00727 0.01140
Br34 -0.00133 -0.00171 -0.00359
Br35 0.00079 -0.00060 0.00132
Br36 -0.00012 0.00006 0.00026
Br37 0.00942 0.05118 -0.02335
Br38 0.00001 -0.00187 -0.00372
Br39 -0.00027 -0.00125 0.00081
Br40 0.00019 0.00000 0.00041
Br41 0.00042 -0.00039 -0.00045
Br42 0.00043 -0.00003 -0.00043
Y1 -0.00057 0.00461 0.00132
Y2 -0.00008 -0.00011 -0.00113
Y3 -0.00144 0.00399 -0.00096
Y4 0.00202 0.00298 0.00117
Y5 0.00098 -0.00099 -0.00051
Y6 -0.00376 -0.00167 0.00856
Y7 0.01848 -0.01461 -0.00854
Y8 -0.04119 -0.12735 -0.00180
Y9 0.00009 -0.00135 -0.00262
Y10 0.01804 0.01531 0.01739
Y11 -0.00080 -0.00014 0.00042
Y12 0.00107 0.00296 0.00348
Ag1 0.00224 -0.00127 -0.00259
Ag2 0.00029 0.00013 -0.00083
Au1 0.00039 -0.00012 0.00136
Au2 -0.00162 -0.00044 -0.00060

Y8 moved by -0.00373 -0.01453 0.00000; energy -208261.544135
K1 -0.00014 -0.00061 0.00009
K2 0.00078 -0.00317 0.00081
Br1 -0.00068 -0.00184 0.00002
Br2 -0.00004 -0.00059 -0.00027
Br3 -0.00056 -0.00011 0.00133
Br4 0.00053 -0.00107 -0.00007
Br5 0.00042 0.00089 0.00023
Br6 -0.00017 0.00041 0.00017
Br7 0.00217 0.00107 -0.00105
Br8 -0.00054 0.00124 0.00085
Br9 0.00025 0.00140 -0.00056
Br10 -0.00019 0.00023 0.00023
Br11 0.00226 0.00097 0.00049
Br12 -0.00005 0.00074 0.00074
Br13 0.00030 0.00078 -0.00013
Br14 0.00033 0.00134 -0.00030
Br15 0.00258 0.00488 0.00025
Br16 -0.00056 0.00052 -0.00052
Br17 0.00391 -0.00138 -0.00110
Br18 0.00019 0.00096 0.00013
Br19 0.00074 0.00036 0.00145
Br20 0.00732 -0.00802 -0.00314
Br21 -0.00010 -0.00033 0.00000
Br22 0.00096 -0.00154 -0.00259
Br23 0.00030 0.00068 0.00095
Br24 -0.00974 -0.00336 -0.01040
Br25 0.00005 -0.00032 0.00006
Br26 0.00194 -0.00167 -0.00168
Br27 0.00592 -0.01373 -0.00123
Br28 -0.00676 -0.04518 0.01394
Br29 0.00003 0.00031 0.00002
Br30 0.00065 -0.00056 -0.00045
Br31 -0.00004 0.00051 -0.00001
Br32 0.00018 -0.00003 -0.00021
Br33 -0.00827 -0.00742 -0.01205
Br34 0.00084 0.00140 0.00248
Br35 -0.00031 0.00020 -0.00059
Br36 0.00049 -0.00037 0.00029
Br37 -0.00852 -0.04722 0.02161
Br38 -0.00016 0.00194 0.00283
Br39 -0.00025 -0.00038 0.00001
Br40 0.00000 -0.00019 -0.00026
Br41 -0.00031 0.00023 0.00035
Br42 -0.00035 0.00018 0.00046
Y1 -0.00075 -0.00424 -0.00121
Y2 0.00065 -0.00066 0.00042
Y3 0.00017 -0.00281 0.00012
Y4 -0.00155 -0.00247 -0.00116
Y5 -0.00087 0.00160 0.00044
Y6 0.00530 -0.00066 -0.00907
Y7 -0.01877 0.01272 0.00992
Y8 0.04207 0.12447 0.00219
Y9 -0.00011 0.00177 0.00119
Y10 -0.01714 -0.01410 -0.01535
Y11 0.00021 0.00050 -0.00074
Y12 -0.00010 -0.00260 -0.00277
Ag1 -0.00220 0.00367 0.00193
Ag2 -0.00062 0.00023 0.00075
Au1 0.00015 -0.00002 0.00123
Au2 -0.00183 0.00046 -0.00105

Y8 moved by 0.00168 0.00173 0.01480; energy -208261.544055
K1 0.00032 0.00091 -0.00172
K2 0.00027 -0.00086 0.00034
Br1 0.00257 0.00332 -0.00240
Br2 -0.00079 -0.00031 0.00100
Br3 0.00268 -0.00191 -0.00207
Br4 -0.00026 0.00126 -0.00034
Br5 -0.00042 0.00001 -0.00122
Br6 0.00009 -0.00051 -0.00191
Br7 0.00153 0.00148 -0.00014
Br8 0.00017 0.00055 0.00195
Br9 -0.00029 -0.00020 -0.00097
Br10 -0.00042 -0.00066 -0.00177
Br11 0.00198 0.00115 0.00277
Br12 0.00054 0.00019 0.00179
Br13 -0.00043 -0.00105 0.00018
Br14 -0.00021 -0.00073 0.00022
Br15 -0.00104 -0.00249 0.00242
Br16 -0.00092 0.00054 0.00121
Br17 -0.00161 0.00041 0.00411
Br18 -0.00024 -0.00075 0.00093
Br19 -0.00080 -0.00370 -0.00170
Br20 -0.01299 0.00888 0.01168
Br21 -0.00035 -0.00002 -0.00130
Br22 0.00149 -0.00055 -0.00218
Br23 -0.00104 -0.00209 -0.00332
Br24 0.03103 0.00499 0.04261
Br25 -0.00018 -0.00005 -0.00149
Br26 0.00091 -0.00029 -0.00192
Br27 -0.00773 0.00686 0.00676
Br28 -0.00346 -0.01054 0.00786
Br29 -0.00045 0.00096 -0.00066
Br30 0.00103 -0.00027 -0.00141
Br31 -0.00005 0.00008 -0.00040
Br32 0.00042 0.00003 -0.00085
Br33 0.01954 0.00120 0.04902
Br34 -0.00078 -0.00167 -0.00129
Br35 0.00026 0.00036 0.00063
Br36 -0.00063 -0.00034 -0.00192
Br37 0.00046 -0.00907 0.01310
Br38 -0.00014 -0.00213 -0.00158
Br39 -0.00027 -0.00064 0.00017
Br40 0.00021 -0.00042 -0.00140
Br41 0.00082 0.00000 -0.00102
Br42 0.00115 -0.00040 -0.00123
Y1 -0.00032 -0.00028 -0.00474
Y2 0.00024 -0.00046 0.00329
Y3 -0.00076 0.00039 -0.00214
Y4 0.00180 0.00384 0.00419
Y5 -0.00172 0.00153 0.00501
Y6 -0.01419 0.00994 0.02057
Y7 -0.01098 -0.00748 0.00261
Y8 -0.01260 -0.01939 -0.13943
Y9 0.00079 -0.00189 0.00137
Y10 0.00852 0.02059 -0.01314
Y11 -0.00083 0.00100 0.00501
Y12 0.00057 0.00178 0.00458
Ag1 -0.00142 -0.00080 -0.00220
Ag2 -0.00047 -0.00004 0.00060
Au1 0.00091 0.00016 0.00179
Au2 -0.00151 -0.00043 0.00014

Y8 moved by -0.00168 -0.00173 -0.01480; energy -208261.544041
K1 0.00033 -0.00053 0.00186
K2 -0.00090 -0.00003 0.00010
Br1 -0.00177 -0.00080 0.00247
Br2 -0.00058 -0.00111 0.00004
Br3 -0.00231 0.00122 0.00294
Br4 0.00106 -0.00144 0.00018
Br5 0.00058 0.00036 0.00115
Br6 -0.00034 0.00079 0.00199
Br7 -0.00080 -0.00080 -0.00063
Br8 0.00036 -0.00087 -0.00185
Br9 0.00051 0.00021 0.00120
Br10 -0.00009 0.00067 0.00211
Br11 -0.00137 -0.00030 -0.00271
Br12 -0.00018 -0.00017 -0.00132
Br13 0.00037 0.00078 -0.00003
Br14 0.00042 0.00017 0.00003
Br15 0.00079 0.00220 -0.00198
Br16 0.00104 -0.00070 -0.00185
Br17 0.00181 -0.00075 -0.00505
Br18 0.00004 0.00008 -0.00059
Br19 0.00072 0.00321 0.00155
Br20 0.01271 -0.00918 -0.01130
Br21 0.00039 0.00021 0.00147
Br22 -0.00137 0.00032 0.00136
Br23 0.00077 0.00211 0.00309
Br24 -0.03367 -0.00499 -0.04575
Br25 0.00050 0.00051 0.00127
Br26 -0.00073 -0.00026 0.00127
Br27 0.00751 -0.00628 -0.00703
Br28 0.00284 0.01145 -0.00808
Br29 0.00038 -0.00001 0.00063
Br30 -0.00023 -0.00007 0.00060
Br31 -0.00036 0.00043 0.00085
Br32 -0.00026 0.00013 0.00051
Br33 -0.01807 -0.00051 -0.04676
Br34 0.00030 0.00137 0.00022
Br35 0.00021 -0.00076 0.00009
Br36 0.00101 0.00002 0.00247
Br37 -0.00061 0.00939 -0.01325
Br38 -0.00001 0.00218 0.00072
Br39 -0.00025 -0.00099 0.00064
Br40 -0.00002 0.00023 0.00154
Br41 -0.00072 -0.00016 0.00093
Br42 -0.00108 0.00053 0.00126
Y1 -0.00097 0.00064 0.00484
Y2 0.00032 -0.00032 -0.00401
Y3 -0.00050 0.00078 0.00133
Y4 -0.00134 -0.00337 -0.00418
Y5 0.00182 -0.00092 -0.00510
Y6 0.01594 -0.01249 -0.02143
Y7 0.01080 0.00549 -0.00137
Y8 0.01371 0.01771 0.14085
Y9 -0.00082 0.00234 -0.00278
Y10 -0.00782 -0.01943 0.01483
Y11 0.00024 -0.00063 -0.00534
Y12 0.00041 -0.00141 -0.00389
Ag1 0.00145 0.00323 0.00156
Ag2 0.00015 0.00039 -0.00068
Au1 -0.00037 -0.00031 0.00080
Au2 -0.00194 0.00045 -0.00180

Y9 moved by 0.01500 0.00003 0.00001; energy -208261.544169
K1 -0.00451 -0.00018 -0.00222
K2 -0.00047 -0.00061 0.00005
Br1 -0.00208 -0.00136 -0.00073
Br2 0.04333 -0.02752 -0.01996
Br3 0.00036 -0.00072 0.00034
Br4 0.00880 0.01536 -0.00630
Br5 -0.00058 -0.00042 -0.00003
Br6 -0.00155 0.00048 -0.00040
Br7 0.00045 0.00022 -0.00044
Br8 -0.00016 -0.00168 -0.00197
Br9 -0.00025 -0.00022 0.00007
Br10 -0.00098 0.00016 0.00026
Br11 0.00039 0.00006 0.00029
Br12 0.00156 -0.00128 -0.00095
Br13 -0.00166 -0.00206 0.00084
Br14 -0.00272 -0.00123 0.00118
Br15 -0.00074 -0.00030 0.00152
Br16 0.00034 -0.00028 -0.00053
Br17 -0.00076 0.00017 0.00226
Br18 0.00033 -0.00033 -0.00003
Br19 -0.00074 0.00026 -0.00073
Br20 -0.00111 -0.00011 0.00050
Br21 0.00149 0.00047 0.00049
Br22 0.00014 -0.00016 -0.00039
Br23 -0.00084 0.00064 -0.00080
Br24 -0.00154 0.00059 -0.00024
Br25 0.00165 0.00023 0.00070
Br26 0.00036 -0.00032 -0.00009
Br27 -0.00018 0.00094 -0.00042
Br28 -0.00046 0.00058 -0.00006
Br29 -0.00016 0.00064 -0.00019
Br30 0.00055 -0.00042 -0.00049
Br31 -0.00039 0.00066 -0.00009
Br32 0.00045 -0.00020 -0.00008
Br33 -0.00068 -0.00038 -0.00030
Br34 -0.00062 0.00001 0.00009
Br35 0.02179 -0.00049 0.02088
Br36 0.03643 -0.01116 -0.00640
Br37 -0.00113 0.00005 -0.00029
Br38 -0.00061 0.00023 0.00029
Br39 0.00503 0.00714 -0.00322
Br40 0.02432 -0.00157 0.01842
Br41 0.00039 -0.00059 0.00116
Br42 0.00006 -0.00019 0.00155
Y1 -0.00149 0.00169 0.00109
Y2 0.00241 -0.00044 0.00060
Y3 0.00704 0.01479 0.00253
Y4 0.00358 -0.00058 0.00007
Y5 -0.00068 0.00086 -0.00028
Y6 0.00359 -0.00002 0.00027
Y7 -0.00066 -0.00141 0.00047
Y8 0.00268 -0.00137 0.00105
Y9 -0.12585 0.00108 0.00755
Y10 0.00334 0.00055 -0.00090
Y11 -0.02056 0.00115 -0.01200
Y12 0.00229 0.00099 -0.00132
Ag1 0.00303 0.00714 -0.00327
Ag2 -0.00047 0.00003 0.00000
Au1 0.00003 0.00000 0.00148
Au2 -0.00158 0.00042 -0.00089

Y9 moved by -0.01500 -0.00003 -0.00001; energy -208261.544169
K1 0.00516 0.00055 0.00233
K2 -0.00016 -0.00028 0.00039
Br1 0.00289 0.00392 0.00077
Br2 -0.04677 0.02758 0.02249
Br3 0.00001 0.00002 0.00052
Br4 -0.00791 -0.01540 0.00613
Br5 0.00073 0.00079 -0.00004
Br6 0.00131 -0.00020 0.00048
Br7 0.00029 0.00046 -0.00034
Br8 0.00070 0.00136 0.00206
Br9 0.00048 0.00023 0.00015
Br10 0.00047 -0.00015 0.00008
Br11 0.00022 0.00079 -0.00021
Br12 -0.00120 0.00129 0.00143
Br13 0.00160 0.00178 -0.00069
Br14 0.00292 0.00065 -0.00093
Br15 0.00049 0.00003 -0.00109
Br16 -0.00020 0.00010 -0.00010
Br17 0.00097 -0.00048 -0.00321
Br18 -0.00053 -0.00035 0.00036
Br19 0.00066 -0.00076 0.00056
Br20 0.00055 -0.00005 -0.00008
Br21 -0.00144 -0.00027 -0.00032
Br22 -0.00003 -0.00008 -0.00045
Br23 0.00057 -0.00062 0.00056
Br24 0.00085 -0.00003 0.00025
Br25 -0.00132 0.00023 -0.00091
Br26 -0.00017 -0.00024 -0.00058
Br27 0.00005 -0.00036 0.00018
Br28 -0.00013 0.00031 -0.00001
Br29 0.00009 0.00031 0.00016
Br30 0.00025 0.00008 -0.00032
Br31 -0.00002 -0.00015 0.00054
Br32 -0.00028 0.00035 -0.00025
Br33 0.00037 0.00031 -0.00038
Br34 0.00014 -0.00031 -0.00117
Br35 -0.02069 0.00033 -0.01915
Br36 -0.03450 0.01002 0.00591
Br37 0.00100 0.00049 -0.00007
Br38 0.00046 -0.00016 -0.00115
Br39 -0.00562 -0.00872 0.00406
Br40 -0.02429 0.00130 -0.01903
Br41 -0.00029 0.00042 -0.00124
Br42 0.00002 0.00032 -0.00152
Y1 0.00019 -0.00132 -0.00098
Y2 -0.00184 -0.00033 -0.00133
Y3 -0.00829 -0.01351 -0.00334
Y4 -0.00311 0.00107 -0.00005
Y5 0.00079 -0.00024 0.00021
Y6 -0.00201 -0.00240 -0.00088
Y7 0.00045 -0.00060 0.00085
Y8 -0.00148 -0.00051 -0.00022
Y9 0.12590 -0.00169 -0.00969
Y10 -0.00268 0.00050 0.00271
Y11 0.01983 -0.00077 0.01167
Y12 -0.00132 -0.00063 0.00201
Ag1 -0.00294 -0.00475 0.00263
Ag2 0.00015 0.00033 -0.00008
Au1 0.00050 -0.00015 0.00111
Au2 -0.00187 -0.00040 -0.00076

Y9 moved by 0.00373 0.01453 0.00000; energy -208261.544160
K1 -0.00107 -0.00137 0.00251
K2 -0.00044 -0.00037 0.00048
Br1 -0.00139 0.00017 -0.00026
Br2 -0.01205 0.01465 0.00702
Br3 0.00074 -0.00129 0.00043
Br4 0.01227 0.06883 -0.02105
Br5 0.00023 0.00082 -0.00007
Br6 0.00005 0.00023 0.00078
Br7 0.00011 -0.00026 -0.00053
Br8 -0.00054 -0.00151 -0.00345
Br9 0.00033 0.00035 0.00030
Br10 -0.00071 -0.00001 0.00073
Br11 0.00007 -0.00070 0.00066
Br12 0.00042 -0.00173 -0.00283
Br13 -0.00223 -0.00341 0.00052
Br14 -0.00277 -0.00151 0.00071
Br15 0.00022 0.00059 -0.00050
Br16 0.00029 -0.00060 -0.00071
Br17 -0.00112 0.00180 0.00146
Br18 -0.00006 -0.00050 -0.00042
Br19 -0.00074 -0.00156 -0.00023
Br20 -0.00096 -0.00047 0.00067
Br21 -0.00093 -0.00032 -0.00128
Br22 0.00010 -0.00041 -0.00056
Br23 -0.00071 -0.00141 -0.00008
Br24 0.00017 0.00040 0.00049
Br25 -0.00033 -0.00023 -0.00102
Br26 -0.00005 -0.00060 -0.00038
Br27 -0.00015 0.00076 -0.00013
Br28 -0.00031 0.00022 0.00018
Br29 -0.00010 0.00030 0.00015
Br30 0.00031 -0.00050 -0.00026
Br31 -0.00046 0.00073 0.00021
Br32 0.00033 -0.00107 -0.00004
Br33 -0.00016 0.00020 -0.00018
Br34 -0.00033 0.00010 -0.00058
Br35 0.00932 0.00586 0.00728
Br36 -0.00301 0.00428 0.00184
Br37 -0.00054 0.00100 -0.00068
Br38 -0.00034 0.00028 -0.00055
Br39 0.00406 0.02508 -0.01547
Br40 0.00664 0.00375 0.00757
Br41 0.00035 0.00125 -0.00070
Br42 0.00091 0.00031 -0.00085
Y1 -0.00005 0.00364 0.00291
Y2 0.00061 -0.00193 -0.00259
Y3 0.01504 0.01155 0.01580
Y4 0.00159 0.00413 -0.00027
Y5 0.00168 0.00263 0.00125
Y6 0.00104 0.00322 0.00057
Y7 -0.00059 -0.00086 -0.00019
Y8 0.00089 -0.00254 -0.00130
Y9 -0.02962 -0.12345 -0.00402
Y10 0.00187 -0.00169 0.00116
Y11 -0.00357 -0.00010 0.00810
Y12 0.00052 -0.00092 0.00093
Ag1 0.00728 -0.00691 -0.00360
Ag2 -0.00027 0.00011 -0.00013
Au1 -0.00024 0.00036 0.00132
Au2 -0.00159 0.00065 -0.00114

Y9 moved by -0.00373 -0.01453 0.00000; energy -208261.544142
K1 0.00171 0.00174 -0.00240
K2 -0.00019 -0.00052 -0.00004
Br1 0.00223 0.00236 0.00032
Br2 0.01075 -0.01642 -0.00600
Br3 -0.00035 0.00057 0.00044
Br4 -0.01260 -0.07337 0.02286
Br5 -0.00008 -0.00044 -0.00001
Br6 -0.00030 0.00006 -0.00070
Br7 0.00063 0.00094 -0.00025
Br8 0.00107 0.00119 0.00351
Br9 -0.00011 -0.00034 -0.00008
Br10 0.00020 0.00003 -0.00039
Br11 0.00055 0.00155 -0.00060
Br12 -0.00005 0.00175 0.00328
Br13 0.00215 0.00315 -0.00037
Br14 0.00295 0.00096 -0.00046
Br15 -0.00047 -0.00087 0.00093
Br16 -0.00015 0.00042 0.00007
Br17 0.00135 -0.00213 -0.00243
Br18 -0.00014 -0.00018 0.00075
Br19 0.00066 0.00106 0.00006
Br20 0.00041 0.00031 -0.00025
Br21 0.00097 0.00048 0.00146
Br22 0.00001 0.00018 -0.00028
Br23 0.00045 0.00142 -0.00015
Br24 -0.00086 0.00017 -0.00048
Br25 0.00063 0.00067 0.00079
Br26 0.00024 0.00004 -0.00029
Br27 0.00002 -0.00019 -0.00011
Br28 -0.00028 0.00067 -0.00026
Br29 0.00003 0.00065 -0.00018
Br30 0.00049 0.00015 -0.00055
Br31 0.00006 -0.00022 0.00024
Br32 -0.00016 0.00121 -0.00029
Br33 -0.00015 -0.00027 -0.00050
Br34 -0.00014 -0.00040 -0.00050
Br35 -0.00885 -0.00630 -0.00654
Br36 0.00318 -0.00449 -0.00117
Br37 0.00042 -0.00046 0.00033
Br38 0.00019 -0.00021 -0.00032
Br39 -0.00373 -0.02449 0.01552
Br40 -0.00635 -0.00391 -0.00733
Br41 -0.00024 -0.00140 0.00059
Br42 -0.00082 -0.00018 0.00087
Y1 -0.00126 -0.00328 -0.00277
Y2 -0.00004 0.00114 0.00186
Y3 -0.01612 -0.01030 -0.01645
Y4 -0.00110 -0.00365 0.00028
Y5 -0.00157 -0.00200 -0.00134
Y6 0.00052 -0.00561 -0.00119
Y7 0.00038 -0.00113 0.00153
Y8 0.00031 0.00068 0.00213
Y9 0.02983 0.12613 0.00099
Y10 -0.00122 0.00275 0.00065
Y11 0.00295 0.00056 -0.00834
Y12 0.00044 0.00127 -0.00022
Ag1 -0.00729 0.00941 0.00296
Ag2 -0.00006 0.00024 0.00006
Au1 0.00076 -0.00050 0.00126
Au2 -0.00187 -0.00062 -0.00052

Y9 moved by 0.00168 0.00173 0.01480; energy -208261.544089
K1 -0.00182 0.00265 0.00798
K2 -0.00033 -0.00027 0.00165
Br1 0.00195 0.00204 0.00224
Br2 -0.02073 0.01404 0.01609
Br3 -0.00020 -0.00015 0.00144
Br4 -0.00315 -0.01551 0.01076
Br5 -0.00006 0.00088 -0.00105
Br6 -0.00096 0.00080 0.00184
Br7 0.00025 0.00042 -0.00163
Br8 0.00008 -0.00175 -0.00105
Br9 0.00035 0.00059 -0.00058
Br10 -0.00024 0.00031 0.00148
Br11 0.00005 0.00021 -0.00098
Br12 0.00005 -0.00177 -0.00066
Br13 -0.00142 -0.00183 0.00170
Br14 -0.00154 -0.00193 0.00185
Br15 0.00051 -0.00013 -0.00115
Br16 0.00042 -0.00045 -0.00158
Br17 0.00124 -0.00031 -0.00258
Br18 -0.00011 -0.00073 -0.00131
Br19 0.00017 -0.00057 0.00123
Br20 -0.00016 0.00016 0.00065
Br21 -0.00121 -0.00354 -0.00101
Br22 0.00016 -0.00082 -0.00228
Br23 0.00000 -0.00073 0.00147
Br24 -0.00120 0.00079 0.00075
Br25 -0.00126 -0.00218 -0.00328
Br26 0.00009 -0.00088 -0.00211
Br27 0.00019 0.00161 -0.00117
Br28 0.00011 0.00092 -0.00074
Br29 -0.00012 0.00075 -0.00001
Br30 0.00029 -0.00100 -0.00013
Br31 -0.00043 0.00136 -0.00083
Br32 -0.00021 -0.00030 -0.00024
Br33 -0.00023 0.00021 -0.00160
Br34 0.00016 -0.00075 -0.00286
Br35 0.02015 -0.00356 0.03081
Br36 -0.01042 0.00528 0.01042
Br37 -0.00059 0.00095 -0.00187
Br38 0.00021 -0.00067 -0.00305
Br39 0.00203 -0.00411 0.01093
Br40 0.02897 0.00138 0.04157
Br41 0.00290 0.00102 -0.00271
Br42 0.00325 -0.00028 -0.00256
Y1 -0.00106 0.00174 0.00404
Y2 0.00141 -0.00313 -0.00062
Y3 0.00321 0.01679 -0.01047
Y4 0.00191 0.00194 -0.00513
Y5 0.00178 0.00398 0.00309
Y6 0.00128 -0.00170 -0.00438
Y7 -0.00063 -0.00173 0.00477
Y8 0.00091 -0.00313 0.00254
Y9 -0.00513 -0.01936 -0.13445
Y10 -0.00090 0.00175 0.00655
Y11 -0.01336 0.01254 0.02191
Y12 -0.00214 -0.00012 0.00579
Ag1 -0.00251 -0.00179 -0.00025
Ag2 -0.00052 -0.00046 0.00127
Au1 0.00041 -0.00008 0.00123
Au2 -0.00184 0.00061 -0.00175

Y9 moved by -0.00168 -0.00173 -0.01480; energy -208261.544100
K1 0.00244 -0.00223 -0.00774
K2 -0.00030 -0.00062 -0.00122
Br1 -0.00114 0.00050 -0.00218
Br2 0.01891 -0.01527 -0.01505
Br3 0.00058 -0.00056 -0.00059
Br4 0.00391 0.01548 -0.01119
Br5 0.00021 -0.00051 0.00098
Br6 0.00072 -0.00053 -0.00177
Br7 0.00050 0.00026 0.00085
Br8 0.00046 0.00144 0.00116
Br9 -0.00013 -0.00059 0.00080
Br10 -0.00027 -0.00030 -0.00115
Br11 0.00057 0.00064 0.00105
Br12 0.00031 0.00179 0.00114
Br13 0.00136 0.00155 -0.00155
Br14 0.00173 0.00136 -0.00160
Br15 -0.00076 -0.00015 0.00158
Br16 -0.00028 0.00027 0.00095
Br17 -0.00102 -0.00001 0.00164
Br18 -0.00010 0.00004 0.00164
Br19 -0.00024 0.00006 -0.00140
Br20 -0.00040 -0.00033 -0.00023
Br21 0.00126 0.00376 0.00119
Br22 -0.00005 0.00059 0.00145
Br23 -0.00027 0.00075 -0.00171
Br24 0.00051 -0.00022 -0.00073
Br25 0.00158 0.00266 0.00308
Br26 0.00010 0.00032 0.00145
Br27 -0.00033 -0.00104 0.00094
Br28 -0.00070 -0.00003 0.00067
Br29 0.00006 0.00019 -0.00002
Br30 0.00052 0.00067 -0.00068
Br31 0.00003 -0.00086 0.00128
Br32 0.00038 0.00045 -0.00010
Br33 -0.00008 -0.00028 0.00093
Br34 -0.00063 0.00046 0.00179
Br35 -0.01811 0.00355 -0.02849
Br36 0.01102 -0.00570 -0.00993
Br37 0.00047 -0.00041 0.00153
Br38 -0.00036 0.00075 0.00220
Br39 -0.00264 0.00225 -0.01001
Br40 -0.03061 -0.00185 -0.04441
Br41 -0.00282 -0.00118 0.00263
Br42 -0.00320 0.00043 0.00261
Y1 -0.00024 -0.00137 -0.00394
Y2 -0.00085 0.00237 -0.00009
Y3 -0.00445 -0.01556 0.00959
Y4 -0.00144 -0.00145 0.00517
Y5 -0.00169 -0.00339 -0.00318
Y6 0.00030 -0.00070 0.00378
Y7 0.00043 -0.00027 -0.00346
Y8 0.00030 0.00126 -0.00174
Y9 0.00552 0.01977 0.13485
Y10 0.00157 -0.00071 -0.00477
Y11 0.01298 -0.01237 -0.02257
Y12 0.00312 0.00048 -0.00512
Ag1 0.00260 0.00423 -0.00045
Ag2 0.00020 0.00082 -0.00135
Au1 0.00012 -0.00006 0.00136
Au2 -0.00161 -0.00060 0.00011

Y10 moved by 0.01500 0.00003 0.00001; energy -208261.544207
K1 0.00766 0.00325 -0.00351
K2 0.00086 0.00332 0.00172
Br1 0.00057 0.00090 -0.00079
Br2 -0.00183 -0.00104 0.00249
Br3 0.00041 -0.00041 0.00022
Br4 -0.00132 -0.00032 0.00175
Br5 0.00161 0.00026 0.00069
Br6 0.00012 0.00015 0.00032
Br7 -0.00032 0.00088 -0.00066
Br8 -0.00073 0.00026 -0.00038
Br9 0.00162 0.00026 0.00045
Br10 -0.00015 0.00000 0.00028
Br11 -0.00029 0.00115 -0.00075
Br12 -0.00064 -0.00015 0.00025
Br13 -0.00008 0.00004 -0.00005
Br14 0.00015 0.00021 -0.00013
Br15 0.00978 0.01628 -0.00966
Br16 -0.00009 -0.00039 -0.00044
Br17 0.03640 -0.02459 -0.01417
Br18 -0.00216 -0.00115 -0.00015
Br19 0.00026 -0.00060 0.00040
Br20 0.00254 -0.00104 -0.00095
Br21 -0.00034 -0.00015 0.00012
Br22 -0.00078 0.00006 -0.00023
Br23 0.00003 -0.00012 -0.00009
Br24 -0.00083 -0.00129 -0.00230
Br25 -0.00040 -0.00020 -0.00010
Br26 -0.00119 0.00025 -0.00073
Br27 -0.00265 -0.00050 0.00079
Br28 -0.00170 -0.00164 0.00071
Br29 0.00033 0.00024 0.00014
Br30 0.00027 0.00011 -0.00048
Br31 -0.00029 -0.00027 -0.00012
Br32 -0.00008 0.00026 -0.00022
Br33 0.00711 0.01194 -0.00728
Br34 0.02103 0.00112 0.01287
Br35 -0.00092 -0.00037 0.00018
Br36 -0.00038 -0.00005 0.00103
Br37 0.01955 0.00141 0.02370
Br38 0.03279 -0.01320 -0.00684
Br39 -0.00082 -0.00112 0.00028
Br40 -0.00028 0.00007 0.00071
Br41 0.00008 -0.00034 0.00136
Br42 0.00001 -0.00028 0.00127
Y1 0.00136 -0.00087 0.00081
Y2 -0.00055 0.00018 -0.00064
Y3 0.00102 0.00004 0.00067
Y4 -0.00051 -0.00011 -0.00048
Y5 0.00186 0.00018 0.00059
Y6 -0.00053 0.00013 0.00020
Y7 0.00354 -0.00131 0.00073
Y8 0.00758 0.01541 0.00599
Y9 0.00299 0.00104 -0.00239
Y10 -0.12112 -0.01060 0.01026
Y11 0.00159 0.00077 -0.00185
Y12 -0.01749 0.00095 -0.00983
Ag1 -0.00301 0.00130 -0.00626
Ag2 0.00022 0.00008 -0.00016
Au1 0.00004 -0.00018 0.00119
Au2 -0.00190 -0.00019 -0.00053

Y10 moved by -0.01500 -0.00003 -0.00001; energy -208261.544198
K1 -0.00693 -0.00282 0.00357
K2 -0.00151 -0.00420 -0.00129
Br1 0.00026 0.00164 0.00085
Br2 0.00047 -0.00040 -0.00145
Br3 -0.00003 -0.00029 0.00064
Br4 0.00212 0.00015 -0.00191
Br5 -0.00146 0.00011 -0.00076
Br6 -0.00037 0.00013 -0.00024
Br7 0.00107 -0.00019 -0.00012
Br8 0.00128 -0.00059 0.00049
Br9 -0.00141 -0.00026 -0.00023
Br10 -0.00035 0.00001 0.00005
Br11 0.00091 -0.00030 0.00082
Br12 0.00101 0.00017 0.00023
Br13 0.00001 -0.00031 0.00020
Br14 0.00005 -0.00077 0.00038
Br15 -0.01015 -0.01647 0.01005
Br16 0.00023 0.00021 -0.00019
Br17 -0.03476 0.02288 0.01210
Br18 0.00196 0.00045 0.00048
Br19 -0.00034 0.00010 -0.00057
Br20 -0.00309 0.00089 0.00138
Br21 0.00038 0.00034 0.00005
Br22 0.00088 -0.00029 -0.00061
Br23 -0.00030 0.00014 -0.00014
Br24 0.00014 0.00186 0.00232
Br25 0.00071 0.00066 -0.00012
Br26 0.00138 -0.00080 0.00005
Br27 0.00251 0.00109 -0.00102
Br28 0.00111 0.00254 -0.00078
Br29 -0.00040 0.00070 -0.00017
Br30 0.00054 -0.00045 -0.00034
Br31 -0.00011 0.00077 0.00057
Br32 0.00025 -0.00010 -0.00012
Br33 -0.00733 -0.01214 0.00663
Br34 -0.02134 -0.00125 -0.01334
Br35 0.00139 -0.00002 0.00055
Br36 0.00075 -0.00027 -0.00048
Br37 -0.02000 -0.00111 -0.02501
Br38 -0.03414 0.01421 0.00695
Br39 0.00030 -0.00051 0.00053
Br40 0.00047 -0.00026 -0.00056
Br41 0.00002 0.00018 -0.00145
Br42 0.00006 0.00042 -0.00125
Y1 -0.00268 0.00125 -0.00071
Y2 0.00112 -0.00095 -0.00008
Y3 -0.00229 0.00114 -0.00151
Y4 0.00100 0.00060 0.00051
Y5 -0.00176 0.00043 -0.00065
Y6 0.00210 -0.00253 -0.00081
Y7 -0.00373 -0.00071 0.00059
Y8 -0.00638 -0.01741 -0.00521
Y9 -0.00302 -0.00060 0.00097
Y10 0.12165 0.01231 -0.00786
Y11 -0.00218 -0.00041 0.00153
Y12 0.01853 -0.00060 0.01053
Ag1 0.00304 0.00113 0.00560
Ag2 -0.00055 0.00027 0.00009
Au1 0.00049 0.00003 0.00139
Au2 -0.00155 0.00021 -0.00113

Y10 moved by 0.00373 0.01453 0.00000; energy -208261.544006
K1 0.00579 -0.00389 -0.00242
K2 0.00384 0.00547 0.00437
Br1 0.00040 0.00077 -0.00087
Br2 -0.00121 0.00149 0.00110
Br3 0.00051 -0.00067 -0.00011
Br4 0.00094 0.00081 -0.00112
Br5 -0.00070 -0.00070 -0.00144
Br6 -0.00028 -0.00017 -0.00012
Br7 0.00001 -0.00111 -0.00025
Br8 0.00131 -0.00038 0.00068
Br9 -0.00031 -0.00121 -0.00127
Br10 -0.00018 -0.00037 -0.00008
Br11 -0.00046 -0.00118 -0.00001
Br12 -0.00018 -0.00031 0.00066
Br13 -0.00006 -0.00041 0.00031
Br14 0.00009 0.00002 0.00022
Br15 0.01799 0.05970 -0.03068
Br16 0.00074 -0.00220 -0.00059
Br17 -0.01476 0.01876 0.00729
Br18 -0.00156 -0.00196 0.00053
Br19 -0.00022 -0.00164 0.00053
Br20 0.00028 -0.00188 -0.00276
Br21 0.00024 0.00054 0.00021
Br22 -0.00065 -0.00003 0.00044
Br23 -0.00049 -0.00080 -0.00044
Br24 -0.00136 -0.00116 -0.00375
Br25 0.00028 0.00100 -0.00031
Br26 0.00006 -0.00043 0.00052
Br27 -0.00305 -0.00069 0.00041
Br28 -0.00219 -0.00358 0.00072
Br29 0.00012 -0.00052 0.00019
Br30 0.00013 0.00028 -0.00042
Br31 -0.00062 -0.00055 -0.00030
Br32 0.00001 -0.00004 0.00001
Br33 0.01011 0.03282 -0.02099
Br34 0.00855 0.00529 0.00660
Br35 -0.00027 0.00067 0.00011
Br36 -0.00001 0.00003 -0.00010
Br37 0.00949 0.00703 0.00946
Br38 -0.00700 0.00729 0.00197
Br39 -0.00002 -0.00043 0.00049
Br40 0.00001 0.00008 -0.00026
Br41 0.00144 0.00008 -0.00141
Br42 0.00057 0.00196 -0.00096
Y1 -0.00120 0.00564 0.00080
Y2 0.00141 0.00230 0.00091
Y3 -0.00088 -0.00112 -0.00253
Y4 -0.00027 0.00072 -0.00083
Y5 0.00066 -0.00153 -0.00206
Y6 0.00129 0.00242 0.00297
Y7 0.00167 0.00308 -0.00040
Y8 0.01672 0.01403 0.01839
Y9 0.00076 -0.00180 0.00033
Y10 -0.04089 -0.14267 0.00124
Y11 -0.00047 -0.00121 0.00104
Y12 -0.00292 0.00103 0.01038
Ag1 -0.00089 0.00029 0.00332
Ag2 -0.00030 0.00124 -0.00048
Au1 -0.00020 -0.00011 0.00118
Au2 -0.00184 -0.00014 -0.00042

Y10 moved by -0.00373 -0.01453 0.00000; energy -208261.543993
K1 -0.00512 0.00425 0.00254
K2 -0.00442 -0.00630 -0.00389
Br1 0.00042 0.00175 0.00094
Br2 -0.00017 -0.00290 -0.00004
Br3 -0.00013 -0.00004 0.00098
Br4 -0.00014 -0.00099 0.00095
Br5 0.00086 0.00108 0.00138
Br6 0.00003 0.00045 0.00020
Br7 0.00073 0.00180 -0.00053
Br8 -0.00076 0.00006 -0.00057
Br9 0.00054 0.00124 0.00148
Br10 -0.00033 0.00039 0.00041
Br11 0.00107 0.00203 0.00008
Br12 0.00054 0.00033 -0.00018
Br13 -0.00001 0.00014 -0.00016
Br14 0.00011 -0.00058 0.00004
Br15 -0.01691 -0.05644 0.02897
Br16 -0.00062 0.00203 -0.00005
Br17 0.01521 -0.01897 -0.00839
Br18 0.00135 0.00129 -0.00020
Br19 0.00015 0.00113 -0.00069
Br20 -0.00084 0.00171 0.00320
Br21 -0.00020 -0.00036 -0.00004
Br22 0.00076 -0.00020 -0.00128
Br23 0.00022 0.00082 0.00020
Br24 0.00068 0.00174 0.00380
Br25 0.00004 -0.00055 0.00010
Br26 0.00013 -0.00014 -0.00119
Br27 0.00294 0.00126 -0.00064
Br28 0.00161 0.00446 -0.00079
Br29 -0.00019 0.00147 -0.00023
Br30 0.00068 -0.00062 -0.00039
Br31 0.00021 0.00106 0.00074
Br32 0.00016 0.00019 -0.00035
Br33 -0.01153 -0.03542 0.02151
Br34 -0.00902 -0.00563 -0.00763
Br35 0.00074 -0.00106 0.00062
Br36 0.00038 -0.00035 0.00065
Br37 -0.00959 -0.00642 -0.00980
Br38 0.00691 -0.00730 -0.00285
Br39 -0.00050 -0.00119 0.00032
Br40 0.00018 -0.00027 0.00041
Br41 -0.00135 -0.00025 0.00132
Br42 -0.00050 -0.00184 0.00100
Y1 -0.00010 -0.00528 -0.00069
Y2 -0.00085 -0.00309 -0.00162
Y3 -0.00038 0.00229 0.00169
Y4 0.00074 -0.00024 0.00084
Y5 -0.00056 0.00215 0.00199
Y6 0.00029 -0.00482 -0.00359
Y7 -0.00189 -0.00508 0.00173
Y8 -0.01575 -0.01607 -0.01782
Y9 -0.00079 0.00224 -0.00176
Y10 0.04115 0.14281 0.00176
Y11 -0.00012 0.00158 -0.00137
Y12 0.00389 -0.00072 -0.00976
Ag1 0.00093 0.00214 -0.00395
Ag2 -0.00003 -0.00089 0.00041
Au1 0.00074 -0.00004 0.00140
Au2 -0.00161 0.00016 -0.00124

Y10 moved by 0.00168 0.00173 0.01480; energy -208261.544150
K1 -0.00268 -0.00152 -0.00090
K2 0.00102 0.00338 -0.00325
Br1 0.00001 -0.00023 -0.00191
Br2 0.00071 -0.00056 -0.00120
Br3 0.00089 -0.00057 -0.00102
Br4 0.00107 0.00012 -0.00125
Br5 -0.00138 -0.00194 -0.00309
Br6 -0.00015 -0.00048 -0.00187
Br7 0.00039 -0.00049 0.00097
Br8 -0.00060 0.00055 0.00127
Br9 -0.00078 -0.00317 -0.00115
Br10 -0.00019 -0.00069 -0.00176
Br11 0.00038 -0.00030 0.00144
Br12 0.00038 0.00042 0.00090
Br13 0.00032 0.00025 -0.00047
Br14 0.00035 0.00083 -0.00066
Br15 -0.00632 -0.01937 0.01711
Br16 -0.00025 -0.00009 0.00098
Br17 -0.01564 0.01377 0.01205
Br18 -0.00001 -0.00147 0.00216
Br19 -0.00045 -0.00070 -0.00116
Br20 -0.00030 -0.00200 -0.00055
Br21 0.00012 0.00062 -0.00062
Br22 0.00018 0.00012 0.00081
Br23 -0.00046 -0.00007 -0.00140
Br24 -0.00066 -0.00142 -0.00084
Br25 0.00009 0.00093 -0.00123
Br26 -0.00059 0.00015 0.00117
Br27 -0.00144 -0.00121 0.00199
Br28 -0.00147 -0.00120 0.00213
Br29 -0.00023 0.00015 -0.00019
Br30 0.00020 0.00068 -0.00092
Br31 -0.00077 -0.00094 0.00000
Br32 0.00003 0.00019 -0.00028
Br33 -0.00010 -0.00726 0.01384
Br34 0.02332 0.00396 0.03052
Br35 -0.00038 0.00043 -0.00114
Br36 0.00048 -0.00074 -0.00231
Br37 0.02450 -0.00113 0.04295
Br38 -0.01296 0.00796 0.00959
Br39 -0.00036 -0.00046 -0.00073
Br40 0.00046 -0.00066 -0.00239
Br41 0.00318 -0.00051 -0.00243
Br42 0.00272 0.00125 -0.00263
Y1 0.00042 0.00136 -0.00489
Y2 0.00148 0.00276 0.00334
Y3 -0.00010 -0.00172 0.00122
Y4 -0.00004 -0.00023 0.00393
Y5 0.00061 -0.00185 0.00044
Y6 0.00035 0.00163 0.00386
Y7 0.00112 0.00073 -0.00466
Y8 0.00656 0.01794 -0.01316
Y9 -0.00146 0.00077 0.00506
Y10 -0.00532 -0.02021 -0.12806
Y11 -0.00278 0.00005 0.00541
Y12 -0.00992 0.00972 0.01962
Ag1 -0.00209 0.00248 0.00398
Ag2 -0.00015 0.00083 -0.00087
Au1 0.00046 -0.00021 0.00158
Au2 -0.00178 -0.00065 0.00067

Y10 moved by -0.00168 -0.00173 -0.01480; energy -208261.544122
K1 0.00331 0.00190 0.00105
K2 -0.00164 -0.00425 0.00365
Br1 0.00082 0.00277 0.00198
Br2 -0.00208 -0.00086 0.00223
Br3 -0.00051 -0.00014 0.00188
Br4 -0.00027 -0.00029 0.00107
Br5 0.00153 0.00231 0.00301
Br6 -0.00010 0.00076 0.00194
Br7 0.00035 0.00118 -0.00175
Br8 0.00115 -0.00088 -0.00117
Br9 0.00101 0.00316 0.00137
Br10 -0.00032 0.00071 0.00209
Br11 0.00023 0.00115 -0.00136
Br12 -0.00001 -0.00040 -0.00043
Br13 -0.00039 -0.00052 0.00061
Br14 -0.00015 -0.00140 0.00092
Br15 0.00614 0.01921 -0.01643
Br16 0.00039 -0.00009 -0.00161
Br17 0.01620 -0.01433 -0.01304
Br18 -0.00019 0.00079 -0.00182
Br19 0.00038 0.00019 0.00099
Br20 -0.00027 0.00184 0.00097
Br21 -0.00008 -0.00042 0.00079
Br22 -0.00008 -0.00035 -0.00164
Br23 0.00019 0.00009 0.00116
Br24 -0.00002 0.00198 0.00085
Br25 0.00023 -0.00047 0.00101
Br26 0.00078 -0.00070 -0.00184
Br27 0.00132 0.00179 -0.00223
Br28 0.00088 0.00211 -0.00221
Br29 0.00016 0.00079 0.00016
Br30 0.00060 -0.00101 0.00010
Br31 0.00036 0.00144 0.00045
Br32 0.00013 -0.00004 -0.00006
Br33 -0.00016 0.00735 -0.01469
Br34 -0.02235 -0.00368 -0.02936
Br35 0.00085 -0.00083 0.00186
Br36 -0.00011 0.00042 0.00285
Br37 -0.02656 0.00111 -0.04575
Br38 0.01253 -0.00770 -0.01036
Br39 -0.00016 -0.00117 0.00154
Br40 -0.00026 0.00047 0.00252
Br41 -0.00306 0.00034 0.00232
Br42 -0.00262 -0.00111 0.00265
Y1 -0.00173 -0.00098 0.00500
Y2 -0.00091 -0.00352 -0.00405
Y3 -0.00118 0.00290 -0.00204
Y4 0.00052 0.00073 -0.00390
Y5 -0.00049 0.00245 -0.00052
Y6 0.00121 -0.00403 -0.00445
Y7 -0.00131 -0.00273 0.00597
Y8 -0.00539 -0.01991 0.01406
Y9 0.00143 -0.00033 -0.00646
Y10 0.00642 0.02096 0.12967
Y11 0.00218 0.00031 -0.00572
Y12 0.01075 -0.00923 -0.01872
Ag1 0.00214 -0.00005 -0.00459
Ag2 -0.00018 -0.00047 0.00078
Au1 0.00007 0.00006 0.00101
Au2 -0.00167 0.00066 -0.00232

Y11 moved by 0.01500 0.00003 0.00001; energy -208261.544110
K1 0.00037 0.00013 -0.00007
K2 0.00041 -0.00029 0.00017
Br1 -0.00038 0.00094 0.00009
Br2 -0.00010 -0.00080 0.00186
Br3 -0.00022 -0.00024 0.00075
Br4 0.00153 -0.00059 0.00103
Br5 -0.00298 -0.00256 -0.00142
Br6 -0.00131 0.00056 -0.00022
Br7 0.00057 -0.00019 -0.00020
Br8 0.00055 -0.00026 0.00026
Br9 -0.00191 -0.00296 0.00019
Br10 -0.00009 -0.00041 -0.00017
Br11 0.00031 0.00024 -0.00004
Br12 0.00030 -0.00006 0.00023
Br13 0.00015 -0.00053 0.00016
Br14 0.00021 -0.00060 0.00009
Br15 -0.00054 -0.00046 0.00074
Br16 -0.00008 -0.00012 -0.00052
Br17 -0.00059 0.00021 0.00009
Br18 0.00009 0.00014 -0.00017
Br19 -0.00019 -0.00008 -0.00021
Br20 -0.00046 0.00004 0.00029
Br21 0.00593 0.01061 -0.00430
Br22 0.00133 -0.00215 -0.00187
Br23 -0.00033 0.00075 -0.00064
Br24 -0.00059 0.00033 -0.00020
Br25 0.01600 0.00093 0.02329
Br26 -0.00049 -0.00177 -0.00202
Br27 0.00062 0.00000 -0.00054
Br28 0.00017 0.00033 -0.00028
Br29 -0.00099 0.00079 -0.00036
Br30 -0.00158 -0.00027 0.00030
Br31 -0.00117 0.00122 0.00009
Br32 -0.00066 -0.00208 0.00020
Br33 0.00017 0.00024 0.00073
Br34 -0.00270 0.00003 0.00159
Br35 0.00175 -0.00038 0.00067
Br36 0.02782 0.00092 0.02379
Br37 0.00005 0.00041 0.00029
Br38 -0.00046 0.00008 0.00300
Br39 0.00118 -0.00085 0.00074
Br40 0.04208 -0.01638 -0.00927
Br41 0.00727 0.00960 -0.00456
Br42 0.03183 -0.02130 -0.01329
Y1 -0.00134 -0.00001 -0.00006
Y2 0.00395 0.00059 0.00098
Y3 -0.00103 0.00156 -0.00064
Y4 0.00011 -0.00067 -0.00013
Y5 0.00939 0.01667 0.00306
Y6 0.00285 -0.00149 -0.00006
Y7 -0.00072 0.00080 0.00210
Y8 -0.00042 -0.00120 0.00001
Y9 -0.02017 0.00203 -0.01195
Y10 0.00222 -0.00015 -0.00175
Y11 -0.13340 -0.01007 -0.00015
Y12 0.01630 0.01689 -0.01200
Ag1 0.00060 0.00156 -0.00082
Ag2 -0.00059 0.00024 0.00021
Au1 0.00097 -0.00025 0.00174
Au2 -0.00161 0.00032 -0.00085

Y11 moved by -0.01500 -0.00003 -0.00001; energy -208261.544120
K1 0.00029 0.00025 0.00019
K2 -0.00103 -0.00060 0.00027
Br1 0.00120 0.00160 -0.00003
Br2 -0.00126 -0.00062 -0.00082
Br3 0.00060 -0.00047 0.00011
Br4 -0.00074 0.00043 -0.00120
Br5 0.00313 0.00291 0.00136
Br6 0.00106 -0.00028 0.00030
Br7 0.00017 0.00087 -0.00058
Br8 -0.00001 -0.00006 -0.00016
Br9 0.00212 0.00295 0.00003
Br10 -0.00041 0.00042 0.00050
Br11 0.00030 0.00060 0.00011
Br12 0.00006 0.00008 0.00025
Br13 -0.00022 0.00026 -0.00001
Br14 -0.00001 0.00004 0.00017
Br15 0.00030 0.00018 -0.00031
Br16 0.00021 -0.00006 -0.00011
Br17 0.00081 -0.00053 -0.00105
Br18 -0.00030 -0.00082 0.00050
Br19 0.00012 -0.00043 0.00004
Br20 -0.00010 -0.00021 0.00013
Br21 -0.00583 -0.01045 0.00444
Br22 -0.00122 0.00192 0.00103
Br23 0.00006 -0.00072 0.00039
Br24 -0.00009 0.00023 0.00022
Br25 -0.01601 -0.00069 -0.02439
Br26 0.00068 0.00121 0.00134
Br27 -0.00075 0.00057 0.00030
Br28 -0.00076 0.00056 0.00021
Br29 0.00092 0.00015 0.00033
Br30 0.00237 -0.00005 -0.00110
Br31 0.00076 -0.00072 0.00036
Br32 0.00082 0.00223 -0.00054
Br33 -0.00048 -0.00031 -0.00140
Br34 0.00223 -0.00033 -0.00266
Br35 -0.00129 -0.00001 0.00005
Br36 -0.02722 -0.00109 -0.02238
Br37 -0.00018 0.00014 -0.00063
Br38 0.00032 -0.00002 -0.00386
Br39 -0.00171 -0.00078 0.00007
Br40 -0.04376 0.01737 0.01068
Br41 -0.00721 -0.00978 0.00444
Br42 -0.02980 0.02042 0.01217
Y1 0.00003 0.00037 0.00017
Y2 -0.00339 -0.00134 -0.00170
Y3 -0.00023 -0.00039 -0.00018
Y4 0.00035 0.00115 0.00015
Y5 -0.00926 -0.01617 -0.00315
Y6 -0.00128 -0.00090 -0.00054
Y7 0.00052 -0.00279 -0.00077
Y8 0.00161 -0.00068 0.00080
Y9 0.02022 -0.00160 0.01052
Y10 -0.00156 0.00119 0.00354
Y11 0.13262 0.01035 -0.00006
Y12 -0.01522 -0.01635 0.01252
Ag1 -0.00056 0.00088 0.00016
Ag2 0.00027 0.00012 -0.00028
Au1 -0.00043 0.00010 0.00085
Au2 -0.00184 -0.00031 -0.00079

Y11 moved by 0.00373 0.01453 0.00000; energy -208261.544166
K1 0.00037 0.00007 0.00042
K2 -0.00005 -0.00041 -0.00022
Br1 0.00048 0.00236 0.00010
Br2 0.00027 -0.00092 -0.00055
Br3 -0.00033 -0.00027 0.00126
Br4 0.00102 0.00214 -0.00066
Br5 -0.00183 -0.00057 -0.00047
Br6 0.00003 -0.00051 -0.00044
Br7 0.00026 -0.00089 -0.00006
Br8 0.00027 -0.00047 -0.00012
Br9 -0.00198 -0.00131 0.00047
Br10 0.00064 -0.00126 -0.00047
Br11 -0.00003 -0.00024 -0.00035
Br12 0.00026 -0.00033 0.00007
Br13 -0.00025 -0.00164 0.00044
Br14 -0.00019 -0.00111 0.00032
Br15 -0.00021 -0.00009 0.00027
Br16 0.00008 -0.00047 -0.00031
Br17 -0.00024 0.00027 -0.00050
Br18 -0.00001 -0.00013 0.00015
Br19 -0.00012 -0.00057 0.00023
Br20 -0.00019 0.00006 0.00043
Br21 0.00733 0.03928 -0.02063
Br22 0.00016 -0.00186 -0.00391
Br23 -0.00004 -0.00030 0.00097
Br24 -0.00063 0.00048 -0.00008
Br25 0.00856 0.00622 0.01000
Br26 -0.00096 -0.00176 -0.00353
Br27 0.00035 0.00029 -0.00065
Br28 0.00016 0.00010 -0.00048
Br29 -0.00053 -0.00034 0.00008
Br30 -0.00191 -0.00008 0.00001
Br31 0.00012 -0.00090 0.00012
Br32 -0.00137 -0.00298 -0.00005
Br33 -0.00003 0.00051 -0.00058
Br34 -0.00233 0.00122 0.00095
Br35 -0.00021 -0.00087 -0.00069
Br36 0.00977 0.00370 0.01111
Br37 0.00002 0.00072 -0.00013
Br38 -0.00107 0.00165 0.00207
Br39 -0.00110 -0.00169 -0.00113
Br40 -0.00861 0.00786 0.00491
Br41 0.00566 0.04887 -0.01304
Br42 -0.00527 0.01324 0.00197
Y1 -0.00114 0.00072 -0.00039
Y2 0.00053 0.00394 0.00133
Y3 0.00098 0.00323 0.00078
Y4 -0.00053 0.00324 -0.00053
Y5 0.01855 0.01406 0.01621
Y6 0.00133 -0.00317 -0.00240
Y7 0.00044 0.00184 0.00420
Y8 0.00011 -0.00126 0.00116
Y9 -0.00410 0.00007 0.00863
Y10 0.00137 -0.00118 0.00023
Y11 -0.04288 -0.11930 -0.00652
Y12 0.02025 -0.01204 -0.01006
Ag1 0.00003 0.00081 -0.00011
Ag2 -0.00029 0.00189 -0.00016
Au1 0.00029 -0.00008 0.00134
Au2 -0.00129 0.00015 -0.00101

Y11 moved by -0.00373 -0.01453 0.00000; energy -208261.544161
K1 0.00028 0.00031 -0.00030
K2 -0.00058 -0.00048 0.00066
Br1 0.00034 0.00016 -0.00003
Br2 -0.00165 -0.00049 0.00161
Br3 0.00072 -0.00044 -0.00040
Br4 -0.00023 -0.00233 0.00050
Br5 0.00197 0.00095 0.00039
Br6 -0.00029 0.00080 0.00051
Br7 0.00048 0.00157 -0.00071
Br8 0.00027 0.00015 0.00022
Br9 0.00220 0.00132 -0.00025
Br10 -0.00116 0.00128 0.00080
Br11 0.00065 0.00109 0.00043
Br12 0.00010 0.00035 0.00041
Br13 0.00018 0.00138 -0.00030
Br14 0.00039 0.00055 -0.00007
Br15 -0.00004 -0.00018 0.00016
Br16 0.00005 0.00030 -0.00032
Br17 0.00046 -0.00059 -0.00046
Br18 -0.00019 -0.00055 0.00018
Br19 0.00005 0.00007 -0.00040
Br20 -0.00036 -0.00023 0.00000
Br21 -0.00836 -0.04213 0.02201
Br22 -0.00005 0.00163 0.00310
Br23 -0.00024 0.00032 -0.00122
Br24 -0.00005 0.00008 0.00010
Br25 -0.00822 -0.00567 -0.01018
Br26 0.00117 0.00120 0.00289
Br27 -0.00048 0.00028 0.00042
Br28 -0.00076 0.00079 0.00042
Br29 0.00046 0.00128 -0.00011
Br30 0.00273 -0.00027 -0.00081
Br31 -0.00051 0.00141 0.00033
Br32 0.00155 0.00313 -0.00028
Br33 -0.00028 -0.00058 -0.00010
Br34 0.00184 -0.00151 -0.00202
Br35 0.00069 0.00049 0.00142
Br36 -0.00948 -0.00414 -0.01063
Br37 -0.00014 -0.00018 -0.00021
Br38 0.00091 -0.00157 -0.00292
Br39 0.00058 0.00009 0.00194
Br40 0.00890 -0.00826 -0.00482
Br41 -0.00453 -0.04609 0.01155
Br42 0.00513 -0.01288 -0.00185
Y1 -0.00017 -0.00036 0.00048
Y2 0.00005 -0.00472 -0.00205
Y3 -0.00225 -0.00208 -0.00160
Y4 0.00102 -0.00277 0.00057
Y5 -0.01869 -0.01360 -0.01649
Y6 0.00023 0.00079 0.00181
Y7 -0.00064 -0.00384 -0.00290
Y8 0.00108 -0.00061 -0.00036
Y9 0.00409 0.00030 -0.01014
Y10 -0.00072 0.00222 0.00157
Y11 0.04260 0.12005 0.00665
Y12 -0.01916 0.01229 0.01068
Ag1 0.00001 0.00162 -0.00055
Ag2 -0.00004 -0.00154 0.00008
Au1 0.00024 -0.00006 0.00124
Au2 -0.00215 -0.00012 -0.00065

Y11 moved by 0.00168 0.00173 0.01480; energy -208261.544037
K1 0.00026 0.00046 0.00210
K2 -0.00025 -0.00086 0.00082
Br1 0.00029 0.00264 -0.00040
Br2 0.00224 -0.00254 -0.00238
Br3 -0.00005 -0.00027 0.00136
Br4 0.00295 0.00190 -0.00309
Br5 0.00175 0.00077 0.00247
Br6 0.00026 0.00026 0.00170
Br7 0.00011 0.00009 -0.00123
Br8 0.00021 -0.00094 -0.00203
Br9 0.00137 0.00128 0.00077
Br10 -0.00028 0.00051 0.00182
Br11 -0.00006 0.00033 -0.00130
Br12 0.00031 -0.00074 -0.00158
Br13 -0.00034 -0.00062 0.00018
Br14 -0.00022 -0.00113 0.00024
Br15 0.00028 0.00022 -0.00103
Br16 0.00009 -0.00023 -0.00107
Br17 0.00081 -0.00080 -0.00254
Br18 0.00011 0.00088 -0.00134
Br19 -0.00016 -0.00011 -0.00024
Br20 -0.00010 -0.00023 -0.00112
Br21 0.00152 -0.00772 0.01264
Br22 0.00018 -0.00219 -0.00166
Br23 -0.00030 0.00075 -0.00028
Br24 -0.00109 0.00012 -0.00209
Br25 0.02090 -0.00178 0.04319
Br26 -0.00053 -0.00219 -0.00125
Br27 0.00095 0.00012 -0.00138
Br28 0.00042 0.00056 -0.00105
Br29 -0.00008 0.00015 0.00055
Br30 -0.00084 -0.00106 0.00181
Br31 -0.00093 0.00053 0.00138
Br32 -0.00030 -0.00178 0.00092
Br33 -0.00046 -0.00024 -0.00195
Br34 0.00013 -0.00028 -0.00197
Br35 -0.00076 -0.00244 -0.00265
Br36 0.03498 0.00526 0.04818
Br37 -0.00037 0.00023 -0.00164
Br38 0.00098 -0.00033 -0.00221
Br39 -0.00127 -0.00428 -0.00121
Br40 -0.01455 0.00897 0.01336
Br41 -0.00256 -0.00956 0.00742
Br42 -0.01107 0.00911 0.00858
Y1 -0.00127 -0.00034 0.00403
Y2 0.00020 -0.00013 -0.00521
Y3 0.00094 0.00417 0.00354
Y4 0.00011 0.00015 -0.00151
Y5 0.00664 0.02039 -0.01266
Y6 0.00246 -0.00377 0.00088
Y7 -0.00020 0.00066 0.00537
Y8 0.00018 -0.00034 0.00560
Y9 -0.01397 0.01183 0.02187
Y10 -0.00107 0.00192 0.00617
Y11 -0.01629 -0.02182 -0.14092
Y12 -0.00892 -0.00743 0.00146
Ag1 -0.00110 0.00132 0.00168
Ag2 0.00016 0.00016 0.00010
Au1 0.00006 -0.00007 0.00090
Au2 -0.00246 0.00044 -0.00209

Y11 moved by -0.00168 -0.00173 -0.01480; energy -208261.544048
K1 0.00039 -0.00008 -0.00197
K2 -0.00038 -0.00004 -0.00038
Br1 0.00053 -0.00011 0.00047
Br2 -0.00359 0.00110 0.00340
Br3 0.00043 -0.00043 -0.00049
Br4 -0.00213 -0.00207 0.00290
Br5 -0.00159 -0.00040 -0.00253
Br6 -0.00051 0.00002 -0.00161
Br7 0.00064 0.00059 0.00045
Br8 0.00033 0.00061 0.00212
Br9 -0.00114 -0.00126 -0.00056
Br10 -0.00022 -0.00050 -0.00148
Br11 0.00067 0.00052 0.00137
Br12 0.00005 0.00076 0.00206
Br13 0.00027 0.00035 -0.00003
Br14 0.00042 0.00056 0.00002
Br15 -0.00052 -0.00050 0.00145
Br16 0.00005 0.00004 0.00043
Br17 -0.00059 0.00048 0.00157
Br18 -0.00032 -0.00157 0.00168
Br19 0.00008 -0.00040 0.00008
Br20 -0.00046 0.00006 0.00154
Br21 -0.00145 0.00813 -0.01266
Br22 -0.00007 0.00198 0.00083
Br23 0.00003 -0.00072 0.00005
Br24 0.00040 0.00044 0.00210
Br25 -0.02250 0.00169 -0.04593
Br26 0.00072 0.00163 0.00057
Br27 -0.00108 0.00046 0.00115
Br28 -0.00101 0.00034 0.00097
Br29 0.00001 0.00079 -0.00058
Br30 0.00166 0.00073 -0.00263
Br31 0.00053 -0.00003 -0.00094
Br32 0.00047 0.00195 -0.00127
Br33 0.00015 0.00018 0.00126
Br34 -0.00059 -0.00002 0.00087
Br35 0.00122 0.00204 0.00336
Br36 -0.03249 -0.00507 -0.04452
Br37 0.00025 0.00031 0.00128
Br38 -0.00114 0.00039 0.00133
Br39 0.00075 0.00263 0.00202
Br40 0.01445 -0.00902 -0.01318
Br41 0.00267 0.00928 -0.00733
Br42 0.01135 -0.00901 -0.00851
Y1 -0.00004 0.00072 -0.00392
Y2 0.00036 -0.00065 0.00449
Y3 -0.00219 -0.00299 -0.00436
Y4 0.00036 0.00033 0.00151
Y5 -0.00656 -0.01988 0.01270
Y6 -0.00088 0.00136 -0.00149
Y7 -0.00001 -0.00267 -0.00404
Y8 0.00102 -0.00154 -0.00477
Y9 0.01375 -0.01121 -0.02299
Y10 0.00172 -0.00088 -0.00435
Y11 0.01572 0.02193 0.13954
Y12 0.00985 0.00778 -0.00069
Ag1 0.00113 0.00111 -0.00233
Ag2 -0.00048 0.00019 -0.00017
Au1 0.00048 -0.00008 0.00168
Au2 -0.00098 -0.00042 0.00043

Y12 moved by 0.01500 0.00003 0.00001; energy -208261.544171
K1 0.00103 0.00029 -0.00071
K2 0.00234 0.00277 -0.00268
Br1 0.00044 0.00156 -0.00029
Br2 -0.00142 -0.00042 0.00111
Br3 0.00025 -0.00022 0.00003
Br4 -0.00016 -0.00041 0.00053
Br5 0.01625 0.00009 0.02370
Br6 -0.00082 -0.00107 -0.00161
Br7 0.00031 0.00086 -0.00063
Br8 -0.00005 -0.00004 -0.00031
Br9 0.00415 0.00672 -0.00161
Br10 0.00066 -0.00186 -0.00138
Br11 0.00019 0.00060 -0.00014
Br12 0.00000 0.00011 0.00025
Br13 0.00043 -0.00016 -0.00025
Br14 0.00081 -0.00055 -0.00030
Br15 0.00149 -0.00045 0.00164
Br16 -0.00065 -0.00015 0.00009
Br17 0.00088 0.00006 0.00085
Br18 -0.00137 -0.00050 0.00027
Br19 -0.00005 -0.00047 -0.00019
Br20 -0.00007 -0.00009 0.00013
Br21 -0.00219 -0.00293 0.00033
Br22 0.00024 -0.00062 -0.00068
Br23 -0.00002 -0.00052 0.00016
Br24 -0.00007 0.00023 0.00013
Br25 -0.00267 -0.00247 -0.00129
Br26 -0.00086 0.00002 -0.00061
Br27 0.00010 -0.00001 -0.00017
Br28 0.00001 -0.00005 0.00011
Br29 -0.00081 -0.00146 0.00054
Br30 -0.00025 0.00012 -0.00031
Br31 -0.00365 -0.00070 0.00115
Br32 -0.00102 0.00043 -0.00047
Br33 0.00098 -0.00004 -0.00028
Br34 0.03335 -0.01024 -0.00823
Br35 0.00036 0.00000 0.00080
Br36 -0.00006 -0.00023 0.00378
Br37 0.00123 0.00025 0.00042
Br38 0.02244 -0.00069 0.01801
Br39 0.00008 -0.00050 0.00129
Br40 -0.00258 0.00030 0.00256
Br41 0.03723 -0.02244 -0.01381
Br42 0.00860 0.01352 -0.00547
Y1 0.00095 -0.00039 0.00041
Y2 0.00839 0.01399 0.00210
Y3 -0.00184 0.00026 -0.00047
Y4 -0.00011 0.00185 0.00131
Y5 0.00363 0.00148 0.00084
Y6 0.00002 -0.00131 -0.00046
Y7 -0.00031 -0.00164 0.00062
Y8 0.00018 -0.00022 0.00046
Y9 0.00179 -0.00020 -0.00352
Y10 -0.01772 0.00164 -0.00763
Y11 0.01542 0.01636 -0.01330
Y12 -0.12595 -0.01101 0.00258
Ag1 0.00031 0.00123 -0.00076
Ag2 0.00119 0.00033 -0.00017
Au1 0.00100 -0.00050 0.00134
Au2 -0.00203 -0.00054 0.00019

Y12 moved by -0.01500 -0.00003 -0.00001; energy -208261.544152
K1 -0.00038 0.00009 0.00084
K2 -0.00296 -0.00363 0.00309
Br1 0.00039 0.00097 0.00036
Br2 0.00006 -0.00100 -0.00007
Br3 0.00013 -0.00049 0.00083
Br4 0.00096 0.00024 -0.00070
Br5 -0.01576 0.00049 -0.02286
Br6 0.00057 0.00136 0.00169
Br7 0.00044 -0.00018 -0.00014
Br8 0.00059 -0.00028 0.00040
Br9 -0.00398 -0.00681 0.00187
Br10 -0.00117 0.00187 0.00172
Br11 0.00042 0.00024 0.00021
Br12 0.00037 -0.00009 0.00023
Br13 -0.00050 -0.00011 0.00040
Br14 -0.00061 -0.00001 0.00055
Br15 -0.00173 0.00017 -0.00120
Br16 0.00079 -0.00003 -0.00072
Br17 -0.00066 -0.00038 -0.00182
Br18 0.00116 -0.00019 0.00006
Br19 -0.00002 -0.00003 0.00002
Br20 -0.00048 -0.00008 0.00029
Br21 0.00223 0.00313 -0.00017
Br22 -0.00014 0.00039 -0.00015
Br23 -0.00025 0.00054 -0.00040
Br24 -0.00061 0.00034 -0.00011
Br25 0.00298 0.00295 0.00107
Br26 0.00105 -0.00058 -0.00005
Br27 -0.00023 0.00058 -0.00006
Br28 -0.00060 0.00094 -0.00018
Br29 0.00075 0.00240 -0.00057
Br30 0.00105 -0.00044 -0.00052
Br31 0.00325 0.00118 -0.00071
Br32 0.00119 -0.00029 0.00013
Br33 -0.00129 -0.00003 -0.00039
Br34 -0.03230 0.00914 0.00603
Br35 0.00010 -0.00039 -0.00008
Br36 0.00042 -0.00007 -0.00324
Br37 -0.00135 0.00029 -0.00076
Br38 -0.02268 0.00066 -0.01951
Br39 -0.00061 -0.00113 -0.00048
Br40 0.00277 -0.00048 -0.00242
Br41 -0.03948 0.02349 0.01497
Br42 -0.00847 -0.01342 0.00555
Y1 -0.00225 0.00075 -0.00031
Y2 -0.00786 -0.01468 -0.00280
Y3 0.00058 0.00091 -0.00035
Y4 0.00059 -0.00137 -0.00130
Y5 -0.00351 -0.00090 -0.00092
Y6 0.00154 -0.00108 -0.00014
Y7 0.00012 -0.00035 0.00070
Y8 0.00102 -0.00166 0.00036
Y9 -0.00182 0.00065 0.00211
Y10 0.01830 -0.00059 0.00943
Y11 -0.01611 -0.01618 0.01313
Y12 0.12768 0.01102 -0.00252
Ag1 -0.00027 0.00120 0.00011
Ag2 -0.00152 0.00003 0.00009
Au1 -0.00048 0.00035 0.00124
Au2 -0.00143 0.00056 -0.00183

Y12 moved by 0.00373 0.01453 0.00000; energy -208261.544153
K1 0.00021 -0.00006 0.00021
K2 0.00334 -0.00192 -0.00366
Br1 0.00051 0.00150 -0.00008
Br2 -0.00100 -0.00025 0.00062
Br3 0.00012 -0.00059 0.00064
Br4 0.00023 -0.00008 0.00005
Br5 0.00778 0.00580 0.00919
Br6 -0.00135 -0.00117 -0.00314
Br7 0.00075 -0.00004 0.00044
Br8 -0.00006 0.00012 -0.00012
Br9 0.00462 0.04194 -0.01326
Br10 -0.00038 -0.00182 -0.00343
Br11 0.00031 0.00012 0.00040
Br12 0.00029 0.00016 0.00049
Br13 0.00039 -0.00031 -0.00046
Br14 0.00051 -0.00032 -0.00037
Br15 0.00074 0.00160 -0.00032
Br16 -0.00018 -0.00026 0.00037
Br17 0.00087 -0.00059 -0.00125
Br18 -0.00043 0.00059 0.00027
Br19 -0.00045 -0.00089 -0.00049
Br20 -0.00023 -0.00038 0.00011
Br21 -0.00190 -0.00115 0.00033
Br22 0.00087 -0.00147 -0.00124
Br23 -0.00037 -0.00120 0.00034
Br24 -0.00040 0.00007 -0.00011
Br25 -0.00188 -0.00054 -0.00060
Br26 0.00022 -0.00101 -0.00084
Br27 -0.00031 -0.00054 0.00010
Br28 -0.00033 -0.00150 0.00070
Br29 -0.00186 -0.00219 0.00005
Br30 0.00033 -0.00150 -0.00035
Br31 -0.00378 0.00010 0.00076
Br32 -0.00013 -0.00079 -0.00009
Br33 -0.00091 -0.00071 -0.00205
Br34 -0.00400 0.00670 0.00271
Br35 0.00034 0.00027 0.00049
Br36 -0.00089 0.00142 0.00286
Br37 -0.00037 -0.00025 -0.00097
Br38 0.00739 0.00365 0.00800
Br39 -0.00015 -0.00028 0.00024
Br40 -0.00223 0.00160 0.00156
Br41 -0.00660 0.01359 0.00200
Br42 0.00790 0.05363 -0.01240
Y1 -0.00072 -0.00131 -0.00173
Y2 0.01639 0.00994 0.01508
Y3 -0.00120 0.00019 0.00037
Y4 0.00108 0.00297 0.00317
Y5 0.00046 0.00466 0.00140
Y6 0.00041 -0.00105 -0.00096
Y7 -0.00082 0.00227 0.00024
Y8 0.00211 0.00162 0.00152
Y9 0.00122 -0.00118 -0.00164
Y10 -0.00340 0.00153 0.00794
Y11 0.01969 -0.01202 -0.01079
Y12 -0.04138 -0.12179 -0.00176
Ag1 0.00010 0.00117 -0.00004
Ag2 0.00000 0.00136 -0.00029
Au1 0.00024 0.00000 0.00136
Au2 -0.00170 0.00062 -0.00157

Y12 moved by -0.00373 -0.01453 0.00000; energy -208261.544142
K1 0.00044 0.00045 -0.00007
K2 -0.00394 0.00101 0.00406
Br1 0.00032 0.00103 0.00014
Br2 -0.00036 -0.00118 0.00041
Br3 0.00026 -0.00011 0.00021
Br4 0.00056 -0.00009 -0.00021
Br5 -0.00768 -0.00548 -0.00932
Br6 0.00108 0.00145 0.00319
Br7 0.00001 0.00072 -0.00120
Br8 0.00060 -0.00044 0.00021
Br9 -0.00356 -0.03879 0.01273
Br10 -0.00014 0.00183 0.00374
Br11 0.00030 0.00073 -0.00033
Br12 0.00007 -0.00014 -0.00001
Br13 -0.00045 0.00005 0.00060
Br14 -0.00031 -0.00023 0.00062
Br15 -0.00097 -0.00185 0.00074
Br16 0.00031 0.00008 -0.00100
Br17 -0.00064 0.00026 0.00027
Br18 0.00023 -0.00125 0.00006
Br19 0.00037 0.00039 0.00032
Br20 -0.00032 0.00021 0.00031
Br21 0.00194 0.00133 -0.00016
Br22 -0.00075 0.00123 0.00041
Br23 0.00010 0.00122 -0.00059
Br24 -0.00028 0.00049 0.00012
Br25 0.00222 0.00099 0.00039
Br26 -0.00002 0.00045 0.00017
Br27 0.00018 0.00110 -0.00033
Br28 -0.00026 0.00238 -0.00076
Br29 0.00178 0.00314 -0.00009
Br30 0.00046 0.00117 -0.00046
Br31 0.00334 0.00042 -0.00031
Br32 0.00030 0.00094 -0.00025
Br33 0.00060 0.00062 0.00139
Br34 0.00338 -0.00686 -0.00371
Br35 0.00013 -0.00066 0.00023
Br36 0.00127 -0.00176 -0.00233
Br37 0.00024 0.00077 0.00061
Br38 -0.00744 -0.00352 -0.00875
Br39 -0.00037 -0.00134 0.00057
Br40 0.00243 -0.00180 -0.00143
Br41 0.00695 -0.01401 -0.00218
Br42 -0.00909 -0.05696 0.01392
Y1 -0.00059 0.00165 0.00183
Y2 -0.01564 -0.01065 -0.01560
Y3 -0.00006 0.00098 -0.00119
Y4 -0.00060 -0.00249 -0.00312
Y5 -0.00035 -0.00405 -0.00148
Y6 0.00117 -0.00134 0.00036
Y7 0.00061 -0.00425 0.00107
Y8 -0.00092 -0.00346 -0.00071
Y9 -0.00125 0.00163 0.00022
Y10 0.00405 -0.00039 -0.00606
Y11 -0.02039 0.01249 0.01053
Y12 0.04257 0.12242 0.00147
Ag1 -0.00006 0.00127 -0.00061
Ag2 -0.00033 -0.00101 0.00022
Au1 0.00030 -0.00015 0.00123
Au2 -0.00176 -0.00060 -0.00008

Y12 moved by 0.00168 0.00173 0.01480; energy -208261.544131
K1 -0.00037 0.00027 0.00157
K2 -0.00253 -0.00347 -0.00044
Br1 0.00034 0.00188 -0.00138
Br2 0.00008 -0.00097 -0.00104
Br3 0.00042 -0.00055 -0.00001
Br4 0.00095 0.00045 -0.00126
Br5 0.02124 -0.00272 0.04323
Br6 -0.00067 -0.00156 -0.00134
Br7 0.00019 0.00075 0.00019
Br8 -0.00071 -0.00020 -0.00226
Br9 0.00233 -0.00218 0.00918
Br10 -0.00001 -0.00195 -0.00103
Br11 0.00034 0.00061 0.00002
Br12 0.00023 -0.00017 -0.00111
Br13 0.00073 -0.00004 -0.00092
Br14 0.00115 -0.00058 -0.00103
Br15 0.00218 0.00149 -0.00256
Br16 -0.00004 0.00034 0.00035
Br17 0.00284 -0.00262 -0.00350
Br18 -0.00055 0.00115 -0.00037
Br19 -0.00056 -0.00044 -0.00144
Br20 -0.00008 -0.00075 -0.00150
Br21 0.00108 0.00131 0.00069
Br22 0.00002 0.00038 0.00134
Br23 -0.00055 -0.00033 -0.00106
Br24 -0.00042 -0.00037 -0.00191
Br25 0.00167 0.00075 0.00221
Br26 0.00024 -0.00007 0.00137
Br27 -0.00033 -0.00061 0.00007
Br28 -0.00073 0.00001 0.00020
Br29 -0.00054 -0.00168 0.00103
Br30 -0.00036 0.00013 -0.00056
Br31 -0.00222 -0.00025 0.00319
Br32 0.00001 -0.00026 0.00026
Br33 -0.00115 -0.00366 -0.00178
Br34 -0.01198 0.00668 0.01149
Br35 -0.00013 -0.00036 -0.00108
Br36 0.00158 -0.00036 -0.00127
Br37 -0.00103 -0.00184 -0.00309
Br38 0.02905 0.00226 0.04206
Br39 -0.00077 -0.00113 -0.00113
Br40 0.00022 -0.00006 -0.00142
Br41 -0.01195 0.00851 0.00875
Br42 -0.00363 -0.00966 0.00759
Y1 0.00045 -0.00252 0.00142
Y2 0.00698 0.01901 -0.00930
Y3 -0.00082 0.00132 0.00487
Y4 0.00009 0.00185 0.00435
Y5 0.00050 0.00025 -0.00412
Y6 0.00040 -0.00141 0.00325
Y7 -0.00001 -0.00089 -0.00149
Y8 0.00185 0.00232 0.00431
Y9 -0.00137 0.00103 0.00446
Y10 -0.01161 0.01350 0.01973
Y11 -0.00868 -0.00740 0.00075
Y12 -0.01252 -0.01752 -0.12934
Ag1 -0.00004 0.00143 0.00189
Ag2 0.00069 0.00097 -0.00202
Au1 0.00017 -0.00005 0.00139
Au2 -0.00164 -0.00005 -0.00045

Y12 moved by -0.00168 -0.00173 -0.01480; energy -208261.544112
K1 0.00103 0.00011 -0.00145
K2 0.00190 0.00260 0.00090
Br1 0.00048 0.00066 0.00144
Br2 -0.00145 -0.00045 0.00209
Br3 -0.00004 -0.00016 0.00088
Br4 -0.00016 -0.00062 0.00110
Br5 -0.01922 0.00360 -0.04088
Br6 0.00042 0.00185 0.00143
Br7 0.00056 -0.00008 -0.00097
Br8 0.00126 -0.00012 0.00236
Br9 -0.00215 0.00185 -0.00886
Br10 -0.00050 0.00195 0.00137
Br11 0.00027 0.00024 0.00005
Br12 0.00014 0.00019 0.00159
Br13 -0.00079 -0.00023 0.00107
Br14 -0.00095 0.00001 0.00129
Br15 -0.00245 -0.00177 0.00300
Br16 0.00018 -0.00053 -0.00099
Br17 -0.00264 0.00232 0.00255
Br18 0.00035 -0.00184 0.00071
Br19 0.00049 -0.00006 0.00128
Br20 -0.00047 0.00059 0.00193
Br21 -0.00105 -0.00113 -0.00051
Br22 0.00008 -0.00061 -0.00218
Br23 0.00028 0.00034 0.00083
Br24 -0.00026 0.00093 0.00193
Br25 -0.00136 -0.00030 -0.00244
Br26 -0.00005 -0.00049 -0.00205
Br27 0.00020 0.00119 -0.00030
Br28 0.00014 0.00089 -0.00027
Br29 0.00047 0.00261 -0.00105
Br30 0.00116 -0.00046 -0.00025
Br31 0.00180 0.00074 -0.00274
Br32 0.00016 0.00041 -0.00061
Br33 0.00084 0.00363 0.00112
Br34 0.01182 -0.00712 -0.01267
Br35 0.00059 -0.00003 0.00181
Br36 -0.00119 0.00004 0.00184
Br37 0.00091 0.00239 0.00275
Br38 -0.03106 -0.00261 -0.04608
Br39 0.00025 -0.00050 0.00195
Br40 -0.00004 -0.00013 0.00159
Br41 0.01188 -0.00865 -0.00889
Br42 0.00371 0.00996 -0.00777
Y1 -0.00177 0.00290 -0.00131
Y2 -0.00638 -0.01968 0.00851
Y3 -0.00045 -0.00014 -0.00571
Y4 0.00040 -0.00135 -0.00435
Y5 -0.00038 0.00036 0.00405
Y6 0.00117 -0.00100 -0.00387
Y7 -0.00019 -0.00111 0.00284
Y8 -0.00066 -0.00421 -0.00350
Y9 0.00134 -0.00058 -0.00590
Y10 0.01241 -0.01261 -0.01815
Y11 0.00813 0.00778 -0.00118
Y12 0.01321 0.01810 0.13132
Ag1 0.00008 0.00100 -0.00255
Ag2 -0.00102 -0.00062 0.00195
Au1 0.00036 -0.00010 0.00120
Au2 -0.00181 0.00006 -0.00120

Ag1 moved by 0.01500 0.00003 0.00001; energy -208261.544877
K1 0.00077 0.00114 0.00111
K2 -0.00037 -0.00037 0.00022
Br1 0.00919 -0.00122 0.01232
Br2 -0.00024 0.00618 -0.00153
Br3 0.00081 -0.00109 0.00024
Br4 0.01812 -0.01630 -0.00725
Br5 0.00007 0.00030 -0.00013
Br6 0.00005 0.00006 0.00017
Br7 0.00034 0.00035 -0.00052
Br8 0.00006 -0.00010 -0.00013
Br9 0.00011 0.00003 0.00010
Br10 -0.00034 -0.00001 0.00013
Br11 0.00017 0.00063 -0.00040
Br12 0.00019 -0.00016 0.00009
Br13 -0.00045 0.00007 0.00018
Br14 -0.00035 -0.00001 0.00018
Br15 0.00034 0.00000 0.00011
Br16 0.00029 -0.00020 -0.00028
Br17 0.00221 -0.00117 0.00476
Br18 -0.00014 -0.00041 0.00004
Br19 -0.00054 -0.00125 -0.00009
Br20 -0.00071 0.00130 -0.00067
Br21 0.00030 0.00020 0.00046
Br22 0.00001 -0.00008 -0.00040
Br23 -0.00083 -0.00072 -0.00055
Br24 -0.00158 0.00012 0.00022
Br25 0.00029 0.00034 0.00009
Br26 0.00008 -0.00026 -0.00037
Br27 -0.00072 0.00027 0.00016
Br28 -0.00074 0.00019 0.00029
Br29 -0.00004 0.00039 -0.00002
Br30 0.00068 -0.00027 -0.00065
Br31 -0.00016 0.00015 0.00027
Br32 0.00028 -0.00005 -0.00028
Br33 0.00021 0.00001 0.00014
Br34 -0.00009 -0.00013 -0.00043
Br35 -0.00088 -0.00114 0.00001
Br36 -0.00075 -0.00010 0.00128
Br37 0.00087 -0.00078 0.00171
Br38 0.00003 0.00013 -0.00022
Br39 -0.00078 -0.00174 0.00040
Br40 0.00006 -0.00013 0.00139
Br41 -0.00017 -0.00016 0.00016
Br42 -0.00024 0.00011 0.00022
Y1 -0.00090 -0.00004 0.00040
Y2 0.00005 -0.00053 -0.00052
Y3 0.00032 0.00094 -0.00009
Y4 0.00087 0.00057 0.00004
Y5 -0.00077 0.00017 -0.00004
Y6 0.00365 0.00519 -0.00088
Y7 0.00057 -0.00085 0.00095
Y8 0.00301 0.00070 -0.00152
Y9 0.00295 0.00696 -0.00442
Y10 -0.00268 0.00037 -0.00085
Y11 0.00029 0.00005 -0.00134
Y12 0.00077 0.00019 0.00026
Ag1 -0.03158 0.00123 -0.00501
Ag2 -0.00023 0.00025 -0.00006
Au1 0.00022 0.00009 0.00136
Au2 -0.00192 0.00057 -0.00078

Ag1 moved by -0.01500 -0.00003 -0.00001; energy -208261.544878
K1 -0.00011 -0.00075 -0.00098
K2 -0.00025 -0.00052 0.00022
Br1 -0.00887 0.00358 -0.01304
Br2 -0.00119 -0.00753 0.00256
Br3 -0.00043 0.00039 0.00062
Br4 -0.01616 0.01539 0.00644
Br5 0.00008 0.00008 0.00006
Br6 -0.00030 0.00022 -0.00010
Br7 0.00040 0.00033 -0.00026
Br8 0.00049 -0.00022 0.00023
Br9 0.00012 -0.00003 0.00012
Br10 -0.00017 0.00002 0.00021
Br11 0.00044 0.00022 0.00047
Br12 0.00018 0.00018 0.00039
Br13 0.00038 -0.00034 -0.00003
Br14 0.00055 -0.00056 0.00007
Br15 -0.00060 -0.00028 0.00032
Br16 -0.00016 0.00002 -0.00036
Br17 -0.00208 0.00086 -0.00570
Br18 -0.00006 -0.00027 0.00029
Br19 0.00047 0.00074 -0.00007
Br20 0.00015 -0.00151 0.00114
Br21 -0.00026 -0.00002 -0.00029
Br22 0.00010 -0.00015 -0.00044
Br23 0.00056 0.00073 0.00032
Br24 0.00091 0.00045 -0.00019
Br25 0.00003 0.00012 -0.00031
Br26 0.00012 -0.00031 -0.00030
Br27 0.00059 0.00031 -0.00040
Br28 0.00015 0.00071 -0.00037
Br29 -0.00003 0.00055 -0.00001
Br30 0.00012 -0.00007 -0.00016
Br31 -0.00024 0.00036 0.00018
Br32 -0.00012 0.00020 -0.00006
Br33 -0.00052 -0.00007 -0.00082
Br34 -0.00039 -0.00018 -0.00066
Br35 0.00135 0.00075 0.00072
Br36 0.00113 -0.00022 -0.00074
Br37 -0.00103 0.00137 -0.00207
Br38 -0.00018 -0.00007 -0.00065
Br39 0.00026 0.00012 0.00042
Br40 0.00013 -0.00006 -0.00125
Br41 0.00028 0.00000 -0.00026
Br42 0.00031 0.00003 -0.00018
Y1 -0.00041 0.00040 -0.00029
Y2 0.00052 -0.00024 -0.00019
Y3 -0.00160 0.00023 -0.00075
Y4 -0.00038 -0.00008 -0.00002
Y5 0.00088 0.00043 -0.00003
Y6 -0.00206 -0.00756 0.00026
Y7 -0.00078 -0.00115 0.00038
Y8 -0.00183 -0.00263 0.00234
Y9 -0.00302 -0.00651 0.00302
Y10 0.00337 0.00069 0.00269
Y11 -0.00087 0.00032 0.00102
Y12 0.00019 0.00017 0.00044
Ag1 0.03115 0.00201 0.00569
Ag2 -0.00010 0.00011 -0.00002
Au1 0.00031 -0.00024 0.00123
Au2 -0.00153 -0.00055 -0.00087

Ag1 moved by 0.00373 0.01453 0.00000; energy -208261.544976
K1 0.00152 0.00055 0.00191
K2 -0.00025 -0.00022 0.00033
Br1 0.00479 0.00024 0.00577
Br2 -0.00179 0.02001 -0.00221
Br3 0.00040 -0.00090 -0.00010
Br4 -0.00232 0.00363 -0.00010
Br5 0.00012 0.00031 -0.00007
Br6 0.00027 -0.00006 0.00043
Br7 0.00034 0.00019 -0.00039
Br8 0.00026 -0.00034 -0.00023
Br9 0.00016 0.00001 0.00015
Br10 -0.00021 -0.00011 0.00021
Br11 0.00033 0.00020 0.00029
Br12 0.00002 -0.00045 -0.00015
Br13 -0.00012 -0.00051 0.00013
Br14 0.00020 -0.00082 0.00016
Br15 0.00021 -0.00008 -0.00066
Br16 0.00029 -0.00036 -0.00017
Br17 0.00026 -0.00005 0.00065
Br18 -0.00025 -0.00063 0.00003
Br19 -0.00055 -0.00145 -0.00016
Br20 -0.00250 0.00193 -0.00083
Br21 0.00006 0.00027 0.00002
Br22 0.00006 -0.00010 -0.00034
Br23 -0.00073 -0.00071 -0.00053
Br24 -0.00103 0.00037 0.00023
Br25 0.00021 0.00038 -0.00006
Br26 0.00000 -0.00023 -0.00038
Br27 -0.00046 0.00059 0.00007
Br28 -0.00064 0.00037 0.00030
Br29 -0.00007 0.00033 0.00005
Br30 0.00051 -0.00020 -0.00056
Br31 -0.00028 0.00017 0.00033
Br32 0.00018 -0.00006 -0.00025
Br33 0.00016 0.00050 -0.00006
Br34 -0.00026 -0.00008 -0.00069
Br35 -0.00062 -0.00021 0.00023
Br36 -0.00048 0.00050 0.00052
Br37 0.00048 0.00115 -0.00058
Br38 0.00000 0.00008 -0.00055
Br39 -0.00118 -0.00114 0.00056
Br40 -0.00026 0.00043 0.00095
Br41 -0.00001 -0.00004 -0.00003
Br42 -0.00006 0.00018 0.00006
Y1 -0.00067 0.00122 0.00049
Y2 -0.00003 -0.00051 -0.00101
Y3 -0.00004 0.00160 0.00017
Y4 0.00010 0.00182 -0.00003
Y5 -0.00016 0.00032 0.00023
Y6 0.00379 0.00269 0.00201
Y7 0.00013 -0.00117 0.00023
Y8 0.00315 -0.00347 -0.00191
Y9 0.00651 -0.00778 -0.00411
Y10 -0.00033 -0.00048 0.00179
Y11 0.00018 -0.00034 -0.00033
Y12 0.00057 0.00013 0.00054
Ag1 -0.00823 -0.01822 -0.00289
Ag2 -0.00022 0.00029 -0.00018
Au1 0.00026 0.00009 0.00132
Au2 -0.00174 0.00013 -0.00066

Ag1 moved by -0.00373 -0.01453 0.00000; energy -208261.544947
K1 -0.00086 -0.00017 -0.00177
K2 -0.00038 -0.00068 0.00011
Br1 -0.00408 0.00229 -0.00584
Br2 0.00082 -0.02007 0.00279
Br3 -0.00002 0.00019 0.00096
Br4 0.00307 -0.00373 -0.00002
Br5 0.00004 0.00006 0.00000
Br6 -0.00052 0.00034 -0.00035
Br7 0.00040 0.00049 -0.00039
Br8 0.00028 0.00002 0.00033
Br9 0.00007 0.00000 0.00007
Br10 -0.00030 0.00012 0.00013
Br11 0.00029 0.00064 -0.00023
Br12 0.00033 0.00047 0.00062
Br13 0.00005 0.00024 0.00002
Br14 0.00000 0.00026 0.00009
Br15 -0.00045 -0.00019 0.00108
Br16 -0.00016 0.00018 -0.00047
Br17 -0.00008 -0.00029 -0.00164
Br18 0.00005 -0.00004 0.00030
Br19 0.00048 0.00093 0.00000
Br20 0.00197 -0.00221 0.00131
Br21 -0.00002 -0.00008 0.00015
Br22 0.00005 -0.00013 -0.00050
Br23 0.00047 0.00073 0.00029
Br24 0.00036 0.00019 -0.00021
Br25 0.00011 0.00008 -0.00016
Br26 0.00020 -0.00034 -0.00029
Br27 0.00033 -0.00002 -0.00031
Br28 0.00006 0.00052 -0.00038
Br29 0.00001 0.00062 -0.00008
Br30 0.00030 -0.00015 -0.00025
Br31 -0.00013 0.00034 0.00012
Br32 -0.00001 0.00021 -0.00009
Br33 -0.00048 -0.00058 -0.00062
Br34 -0.00022 -0.00021 -0.00039
Br35 0.00108 -0.00018 0.00049
Br36 0.00085 -0.00082 0.00002
Br37 -0.00060 -0.00062 0.00023
Br38 -0.00015 -0.00001 -0.00031
Br39 0.00066 -0.00048 0.00025
Br40 0.00045 -0.00061 -0.00080
Br41 0.00011 -0.00012 -0.00006
Br42 0.00014 -0.00004 -0.00003
Y1 -0.00063 -0.00086 -0.00037
Y2 0.00059 -0.00027 0.00029
Y3 -0.00121 -0.00043 -0.00100
Y4 0.00037 -0.00133 0.00004
Y5 0.00027 0.00029 -0.00030
Y6 -0.00223 -0.00503 -0.00269
Y7 -0.00034 -0.00082 0.00110
Y8 -0.00200 0.00165 0.00276
Y9 -0.00653 0.00816 0.00269
Y10 0.00101 0.00149 -0.00001
Y11 -0.00077 0.00071 0.00001
Y12 0.00039 0.00023 0.00015
Ag1 0.00805 0.01933 0.00276
Ag2 -0.00011 0.00007 0.00010
Au1 0.00028 -0.00023 0.00126
Au2 -0.00171 -0.00010 -0.00099

Ag1 moved by 0.00168 0.00173 0.01480; energy -208261.544850
K1 0.00172 0.00189 -0.00085
K2 -0.00020 -0.00018 0.00058
Br1 0.01410 -0.00061 0.01695
Br2 -0.00143 -0.00382 0.00096
Br3 0.00034 -0.00106 0.00028
Br4 -0.00710 0.00554 0.00142
Br5 -0.00012 0.00019 -0.00067
Br6 -0.00016 0.00007 -0.00026
Br7 0.00039 0.00049 -0.00049
Br8 0.00037 0.00001 0.00067
Br9 -0.00001 -0.00010 -0.00033
Br10 -0.00026 -0.00010 -0.00012
Br11 0.00028 0.00087 -0.00008
Br12 0.00011 0.00015 0.00087
Br13 -0.00015 -0.00025 0.00024
Br14 -0.00020 -0.00019 0.00032
Br15 -0.00010 -0.00174 0.00029
Br16 -0.00004 -0.00002 -0.00035
Br17 0.00734 -0.00439 0.01459
Br18 -0.00029 -0.00062 0.00017
Br19 -0.00017 -0.00082 0.00044
Br20 0.00022 -0.00036 0.00190
Br21 -0.00016 0.00002 -0.00043
Br22 0.00003 -0.00023 -0.00096
Br23 -0.00052 -0.00063 -0.00014
Br24 -0.00037 0.00051 0.00179
Br25 -0.00002 0.00014 -0.00066
Br26 -0.00027 -0.00011 -0.00137
Br27 -0.00019 0.00068 -0.00006
Br28 -0.00019 0.00067 -0.00005
Br29 -0.00009 0.00049 -0.00018
Br30 0.00072 -0.00034 -0.00083
Br31 -0.00011 0.00015 -0.00013
Br32 0.00023 -0.00003 -0.00047
Br33 0.00088 0.00066 -0.00050
Br34 0.00015 -0.00082 -0.00201
Br35 0.00059 0.00001 0.00110
Br36 0.00007 -0.00015 -0.00032
Br37 0.00007 0.00106 -0.00005
Br38 0.00057 -0.00063 -0.00172
Br39 0.00003 -0.00046 0.00066
Br40 0.00057 -0.00014 -0.00068
Br41 0.00045 0.00002 -0.00053
Br42 0.00039 0.00019 -0.00043
Y1 -0.00062 -0.00015 -0.00050
Y2 0.00025 -0.00046 0.00067
Y3 -0.00042 0.00052 -0.00196
Y4 0.00036 0.00061 0.00001
Y5 -0.00011 0.00075 0.00210
Y6 0.00254 0.00513 -0.00486
Y7 0.00043 -0.00178 0.00136
Y8 -0.00136 -0.00277 -0.00145
Y9 -0.00189 -0.00276 -0.00068
Y10 -0.00588 0.00561 0.00520
Y11 -0.00067 0.00046 0.00174
Y12 0.00008 0.00057 0.00258
Ag1 -0.00849 -0.00243 -0.03412
Ag2 -0.00024 0.00010 0.00042
Au1 0.00036 0.00010 0.00147
Au2 -0.00180 0.00052 -0.00048

Ag1 moved by -0.00168 -0.00173 -0.01480; energy -208261.544859
K1 -0.00106 -0.00150 0.00097
K2 -0.00043 -0.00071 -0.00014
Br1 -0.01434 0.00294 -0.01781
Br2 0.00007 0.00230 0.00012
Br3 0.00004 0.00036 0.00058
Br4 0.00799 -0.00570 -0.00151
Br5 0.00028 0.00018 0.00060
Br6 -0.00009 0.00021 0.00034
Br7 0.00035 0.00020 -0.00029
Br8 0.00017 -0.00033 -0.00057
Br9 0.00023 0.00010 0.00056
Br10 -0.00024 0.00011 0.00045
Br11 0.00033 -0.00002 0.00015
Br12 0.00025 -0.00012 -0.00039
Br13 0.00008 -0.00002 -0.00009
Br14 0.00040 -0.00037 -0.00007
Br15 -0.00014 0.00146 0.00014
Br16 0.00018 -0.00016 -0.00028
Br17 -0.00669 0.00404 -0.01402
Br18 0.00009 -0.00006 0.00016
Br19 0.00009 0.00031 -0.00061
Br20 -0.00081 0.00016 -0.00147
Br21 0.00020 0.00017 0.00060
Br22 0.00007 0.00000 0.00013
Br23 0.00025 0.00065 -0.00010
Br24 -0.00032 0.00006 -0.00178
Br25 0.00034 0.00032 0.00044
Br26 0.00046 -0.00045 0.00070
Br27 0.00005 -0.00011 -0.00016
Br28 -0.00040 0.00023 -0.00002
Br29 0.00003 0.00045 0.00015
Br30 0.00009 0.00000 0.00002
Br31 -0.00030 0.00035 0.00058
Br32 -0.00007 0.00018 0.00014
Br33 -0.00118 -0.00073 -0.00017
Br34 -0.00063 0.00053 0.00093
Br35 -0.00012 -0.00040 -0.00037
Br36 0.00030 -0.00018 0.00087
Br37 -0.00024 -0.00051 -0.00028
Br38 -0.00072 0.00070 0.00086
Br39 -0.00055 -0.00116 0.00016
Br40 -0.00038 -0.00005 0.00083
Br41 -0.00035 -0.00018 0.00043
Br42 -0.00032 -0.00005 0.00047
Y1 -0.00069 0.00051 0.00060
Y2 0.00032 -0.00031 -0.00138
Y3 -0.00084 0.00065 0.00113
Y4 0.00012 -0.00012 0.00001
Y5 0.00022 -0.00015 -0.00218
Y6 -0.00097 -0.00755 0.00429
Y7 -0.00063 -0.00022 -0.00003
Y8 0.00257 0.00090 0.00224
Y9 0.00187 0.00322 -0.00073
Y10 0.00651 -0.00455 -0.00340
Y11 0.00009 -0.00009 -0.00206
Y12 0.00088 -0.00021 -0.00189
Ag1 0.00914 0.00519 0.03271
Ag2 -0.00009 0.00025 -0.00049
Au1 0.00017 -0.00024 0.00111
Au2 -0.00165 -0.00050 -0.00117

Ag2 moved by 0.01500 0.00003 0.00001; energy -208261.544903
K1 0.00025 0.00032 0.00003
K2 0.00174 0.00120 0.00152
Br1 0.00040 0.00130 0.00000
Br2 -0.00064 -0.00075 0.00058
Br3 0.00025 -0.00036 0.00045
Br4 0.00043 -0.00018 -0.00001
Br5 -0.00076 -0.00033 -0.00018
Br6 -0.00033 0.00036 0.00067
Br7 0.01743 -0.00692 -0.00252
Br8 0.00079 -0.00004 0.00057
Br9 -0.00101 -0.00027 -0.00037
Br10 -0.00095 0.00027 0.00063
Br11 0.00128 0.00030 0.00122
Br12 0.00076 -0.00010 0.00041
Br13 -0.00020 -0.00012 0.00022
Br14 -0.00003 -0.00032 0.00026
Br15 -0.00034 -0.00031 0.00013
Br16 0.00627 -0.00571 0.00841
Br17 0.00018 -0.00016 -0.00038
Br18 0.00104 -0.00026 0.00012
Br19 -0.00004 -0.00024 0.00002
Br20 -0.00077 0.00019 -0.00003
Br21 -0.00018 -0.00020 -0.00017
Br22 -0.00048 -0.00077 -0.00102
Br23 -0.00012 0.00006 -0.00005
Br24 -0.00051 0.00035 0.00017
Br25 0.00005 -0.00029 -0.00014
Br26 0.00005 -0.00018 -0.00090
Br27 -0.00068 -0.00046 0.00048
Br28 -0.00160 -0.00003 0.00068
Br29 0.00130 -0.00072 0.00026
Br30 0.00075 -0.00022 -0.00059
Br31 0.00435 0.01462 -0.00656
Br32 0.00123 -0.00118 0.00050
Br33 -0.00035 0.00018 -0.00056
Br34 -0.00052 -0.00028 -0.00067
Br35 0.00031 -0.00018 0.00045
Br36 0.00020 -0.00017 0.00017
Br37 -0.00021 0.00022 -0.00015
Br38 -0.00057 0.00036 -0.00053
Br39 -0.00019 -0.00074 0.00043
Br40 0.00050 -0.00025 0.00025
Br41 -0.00018 0.00052 -0.00024
Br42 -0.00010 0.00020 -0.00002
Y1 -0.00925 0.00125 -0.00328
Y2 0.00479 -0.00083 -0.00294
Y3 -0.00087 0.00060 -0.00082
Y4 0.00071 0.00008 -0.00051
Y5 -0.00007 0.00260 0.00115
Y6 0.00096 -0.00119 -0.00015
Y7 0.00239 0.00518 -0.00211
Y8 0.00188 -0.00080 -0.00007
Y9 -0.00032 0.00019 -0.00103
Y10 0.00072 0.00029 0.00090
Y11 -0.00073 0.00017 0.00022
Y12 0.00184 0.00000 0.00108
Ag1 -0.00005 0.00118 -0.00039
Ag2 -0.02802 -0.00379 0.01026
Au1 -0.00109 -0.00370 -0.00498
Au2 -0.00170 0.00009 -0.00082

Ag2 moved by -0.01500 -0.00003 -0.00001; energy -208261.544913
K1 0.00040 0.00006 0.00009
K2 -0.00239 -0.00212 -0.00112
Br1 0.00042 0.00123 0.00006
Br2 -0.00072 -0.00067 0.00046
Br3 0.00013 -0.00034 0.00041
Br4 0.00036 0.00001 -0.00016
Br5 0.00091 0.00071 0.00011
Br6 0.00008 -0.00007 -0.00060
Br7 -0.01554 0.00731 0.00111
Br8 -0.00025 -0.00028 -0.00048
Br9 0.00124 0.00028 0.00058
Br10 0.00044 -0.00026 -0.00029
Br11 -0.00067 0.00055 -0.00114
Br12 -0.00039 0.00012 0.00007
Br13 0.00013 -0.00015 -0.00007
Br14 0.00023 -0.00024 -0.00001
Br15 0.00009 0.00003 0.00030
Br16 -0.00613 0.00563 -0.00934
Br17 0.00004 -0.00016 -0.00058
Br18 -0.00124 -0.00043 0.00020
Br19 -0.00003 -0.00027 -0.00018
Br20 0.00022 -0.00035 0.00045
Br21 0.00023 0.00039 0.00034
Br22 0.00058 0.00053 0.00019
Br23 -0.00015 -0.00004 -0.00019
Br24 -0.00017 0.00022 -0.00016
Br25 0.00027 0.00075 -0.00007
Br26 0.00015 -0.00035 0.00024
Br27 0.00055 0.00103 -0.00072
Br28 0.00101 0.00093 -0.00076
Br29 -0.00141 0.00172 -0.00027
Br30 0.00005 -0.00012 -0.00022
Br31 -0.00482 -0.01449 0.00728
Br32 -0.00105 0.00133 -0.00080
Br33 0.00004 -0.00025 -0.00011
Br34 0.00005 -0.00001 -0.00041
Br35 0.00016 -0.00021 0.00027
Br36 0.00017 -0.00015 0.00038
Br37 0.00008 0.00033 -0.00019
Br38 0.00042 -0.00029 -0.00033
Br39 -0.00034 -0.00088 0.00039
Br40 -0.00031 0.00006 -0.00011
Br41 0.00029 -0.00068 0.00015
Br42 0.00018 -0.00006 0.00005
Y1 0.00790 -0.00089 0.00341
Y2 -0.00421 0.00002 0.00222
Y3 -0.00040 0.00057 0.00000
Y4 -0.00024 0.00040 0.00053
Y5 0.00016 -0.00199 -0.00124
Y6 0.00061 -0.00120 -0.00045
Y7 -0.00261 -0.00717 0.00343
Y8 -0.00068 -0.00108 0.00088
Y9 0.00030 0.00026 -0.00038
Y10 -0.00006 0.00076 0.00090
Y11 0.00014 0.00019 -0.00054
Y12 -0.00087 0.00036 -0.00039
Ag1 0.00009 0.00125 -0.00026
Ag2 0.02661 0.00474 -0.00963
Au1 0.00170 0.00350 0.00749
Au2 -0.00175 -0.00007 -0.00083

Ag2 moved by 0.00373 0.01453 0.00000; energy -208261.544907
K1 0.00046 0.00044 0.00030
K2 0.00158 -0.00023 0.00231
Br1 0.00043 0.00103 -0.00007
Br2 -0.00075 -0.00076 0.00060
Br3 0.00033 -0.00042 0.00012
Br4 0.00033 -0.00029 0.00006
Br5 -0.00110 -0.00038 0.00018
Br6 0.00004 0.00089 0.00080
Br7 0.00289 -0.00004 -0.00133
Br8 0.00031 -0.00003 -0.00004
Br9 -0.00074 0.00003 -0.00013
Br10 -0.00119 0.00081 0.00079
Br11 0.00046 0.00098 0.00045
Br12 0.00012 0.00020 0.00013
Br13 -0.00013 -0.00001 0.00014
Br14 0.00006 -0.00021 0.00015
Br15 -0.00030 -0.00039 0.00006
Br16 -0.00310 0.00059 -0.00353
Br17 0.00030 -0.00044 -0.00038
Br18 0.00026 0.00055 -0.00116
Br19 0.00006 -0.00009 -0.00001
Br20 -0.00031 -0.00009 0.00017
Br21 -0.00063 -0.00067 -0.00028
Br22 -0.00067 -0.00011 -0.00040
Br23 -0.00002 0.00021 -0.00017
Br24 -0.00031 0.00028 0.00005
Br25 -0.00044 -0.00096 -0.00017
Br26 -0.00224 0.00144 -0.00102
Br27 -0.00039 0.00010 0.00020
Br28 -0.00062 0.00077 0.00008
Br29 0.00034 0.00235 -0.00045
Br30 0.00054 -0.00066 -0.00055
Br31 0.00577 0.02320 -0.00914
Br32 0.00079 -0.00091 0.00029
Br33 -0.00018 -0.00030 -0.00016
Br34 -0.00037 -0.00063 -0.00094
Br35 0.00029 -0.00016 0.00038
Br36 0.00020 -0.00027 0.00038
Br37 -0.00014 0.00007 -0.00021
Br38 -0.00009 -0.00012 -0.00078
Br39 -0.00022 -0.00068 0.00040
Br40 0.00055 -0.00034 0.00048
Br41 0.00026 -0.00075 0.00004
Br42 -0.00005 -0.00039 0.00008
Y1 -0.00102 -0.00248 0.00139
Y2 0.00659 -0.00708 -0.00503
Y3 -0.00052 0.00044 -0.00031
Y4 0.00036 -0.00028 -0.00031
Y5 0.00252 0.00346 0.00248
Y6 0.00038 -0.00107 -0.00001
Y7 0.00301 -0.00295 -0.00161
Y8 0.00075 -0.00091 0.00010
Y9 -0.00023 0.00019 -0.00140
Y10 0.00032 0.00156 0.00142
Y11 -0.00035 0.00188 -0.00028
Y12 0.00096 0.00129 0.00116
Ag1 0.00007 0.00130 -0.00044
Ag2 -0.01051 -0.02550 0.00149
Au1 -0.00294 0.00650 0.01443
Au2 -0.00177 0.00010 -0.00080

Ag2 moved by -0.00373 -0.01453 0.00000; energy -208261.544896
K1 0.00019 -0.00005 -0.00018
K2 -0.00224 -0.00066 -0.00189
Br1 0.00040 0.00151 0.00013
Br2 -0.00062 -0.00066 0.00044
Br3 0.00005 -0.00028 0.00074
Br4 0.00046 0.00011 -0.00022
Br5 0.00125 0.00075 -0.00026
Br6 -0.00029 -0.00061 -0.00072
Br7 -0.00229 0.00075 0.00058
Br8 0.00023 -0.00030 0.00014
Br9 0.00096 -0.00003 0.00035
Br10 0.00068 -0.00079 -0.00045
Br11 0.00016 -0.00012 -0.00037
Br12 0.00025 -0.00018 0.00035
Br13 0.00006 -0.00026 0.00001
Br14 0.00014 -0.00035 0.00011
Br15 0.00005 0.00011 0.00037
Br16 0.00335 -0.00087 0.00302
Br17 -0.00007 0.00012 -0.00058
Br18 -0.00046 -0.00126 0.00149
Br19 -0.00014 -0.00041 -0.00015
Br20 -0.00025 -0.00007 0.00025
Br21 0.00066 0.00086 0.00044
Br22 0.00076 -0.00012 -0.00045
Br23 -0.00025 -0.00019 -0.00006
Br24 -0.00038 0.00029 -0.00003
Br25 0.00075 0.00142 -0.00005
Br26 0.00241 -0.00189 0.00031
Br27 0.00025 0.00048 -0.00043
Br28 0.00003 0.00013 -0.00015
Br29 -0.00042 -0.00141 0.00042
Br30 0.00027 0.00033 -0.00026
Br31 -0.00709 -0.02397 0.01057
Br32 -0.00060 0.00107 -0.00061
Br33 -0.00013 0.00023 -0.00052
Br34 -0.00010 0.00033 -0.00014
Br35 0.00017 -0.00023 0.00034
Br36 0.00016 -0.00005 0.00017
Br37 0.00001 0.00047 -0.00014
Br38 -0.00005 0.00019 -0.00008
Br39 -0.00030 -0.00094 0.00041
Br40 -0.00036 0.00015 -0.00033
Br41 -0.00015 0.00059 -0.00013
Br42 0.00012 0.00053 -0.00004
Y1 -0.00029 0.00288 -0.00129
Y2 -0.00601 0.00632 0.00430
Y3 -0.00074 0.00073 -0.00052
Y4 0.00012 0.00077 0.00032
Y5 -0.00239 -0.00286 -0.00247
Y6 0.00120 -0.00133 -0.00060
Y7 -0.00316 0.00090 0.00290
Y8 0.00046 -0.00097 0.00071
Y9 0.00021 0.00026 -0.00002
Y10 0.00033 -0.00051 0.00038
Y11 -0.00024 -0.00151 -0.00003
Y12 0.00000 -0.00092 -0.00046
Ag1 -0.00003 0.00113 -0.00022
Ag2 0.01125 0.02698 -0.00320
Au1 0.00333 -0.00651 -0.01134
Au2 -0.00168 -0.00008 -0.00084

Ag2 moved by 0.00168 0.00173 0.01480; energy -208261.544638
K1 0.00049 0.00048 0.00047
K2 0.00159 0.00132 -0.00085
Br1 0.00044 0.00118 -0.00060
Br2 -0.00061 -0.00075 0.00017
Br3 0.00054 -0.00058 -0.00021
Br4 0.00047 0.00008 -0.00040
Br5 0.00056 0.00055 0.00018
Br6 0.00042 0.00009 -0.00075
Br7 -0.00875 0.00362 0.00217
Br8 0.00095 -0.00079 -0.00110
Br9 0.00064 0.00008 0.00092
Br10 -0.00021 -0.00007 -0.00043
Br11 0.00142 0.00125 -0.00027
Br12 0.00045 -0.00056 -0.00115
Br13 0.00032 -0.00002 -0.00035
Br14 0.00050 -0.00018 -0.00032
Br15 -0.00032 -0.00044 0.00026
Br16 0.01708 -0.01046 0.02485
Br17 0.00004 -0.00007 -0.00046
Br18 -0.00013 -0.00154 0.00023
Br19 -0.00022 -0.00036 -0.00066
Br20 -0.00082 0.00020 -0.00105
Br21 -0.00030 -0.00035 0.00017
Br22 -0.00001 0.00019 0.00101
Br23 -0.00025 -0.00006 -0.00067
Br24 -0.00034 0.00017 -0.00057
Br25 0.00000 -0.00004 0.00022
Br26 -0.00025 -0.00044 0.00125
Br27 -0.00004 0.00058 -0.00009
Br28 -0.00049 0.00090 0.00002
Br29 -0.00115 0.00167 -0.00027
Br30 0.00014 -0.00080 -0.00028
Br31 -0.00538 -0.01059 0.00435
Br32 0.00275 -0.00198 0.00171
Br33 -0.00014 0.00043 -0.00034
Br34 -0.00020 -0.00001 0.00022
Br35 0.00013 -0.00029 -0.00008
Br36 0.00017 -0.00025 -0.00007
Br37 -0.00002 0.00045 -0.00024
Br38 0.00011 0.00017 0.00027
Br39 -0.00048 -0.00081 -0.00026
Br40 -0.00005 -0.00013 -0.00031
Br41 -0.00033 0.00021 0.00019
Br42 -0.00007 0.00002 0.00018
Y1 -0.00655 0.00425 0.00550
Y2 -0.00247 -0.00129 0.00046
Y3 -0.00100 0.00095 0.00169
Y4 -0.00022 0.00049 0.00182
Y5 0.00173 0.00335 -0.00280
Y6 0.00051 -0.00061 0.00214
Y7 -0.00125 -0.00360 -0.00122
Y8 0.00124 -0.00186 0.00102
Y9 -0.00003 0.00011 0.00051
Y10 0.00023 0.00020 0.00020
Y11 -0.00009 0.00020 -0.00002
Y12 0.00053 0.00007 -0.00145
Ag1 0.00000 0.00108 0.00013
Ag2 0.00684 -0.00433 -0.06444
Au1 -0.00623 0.01889 0.03029
Au2 -0.00187 0.00003 -0.00090

Ag2 moved by -0.00168 -0.00173 -0.01480; energy -208261.544640
K1 0.00017 -0.00009 -0.00034
K2 -0.00223 -0.00222 0.00129
Br1 0.00039 0.00136 0.00067
Br2 -0.00075 -0.00068 0.00087
Br3 -0.00015 -0.00012 0.00107
Br4 0.00032 -0.00025 0.00023
Br5 -0.00041 -0.00018 -0.00025
Br6 -0.00068 0.00019 0.00083
Br7 0.00969 -0.00298 -0.00288
Br8 -0.00041 0.00046 0.00118
Br9 -0.00041 -0.00007 -0.00070
Br10 -0.00030 0.00009 0.00076
Br11 -0.00081 -0.00039 0.00034
Br12 -0.00009 0.00058 0.00162
Br13 -0.00039 -0.00024 0.00049
Br14 -0.00030 -0.00038 0.00057
Br15 0.00007 0.00016 0.00017
Br16 -0.01801 0.01082 -0.02732
Br17 0.00018 -0.00025 -0.00050
Br18 -0.00008 0.00083 0.00009
Br19 0.00015 -0.00015 0.00049
Br20 0.00027 -0.00037 0.00147
Br21 0.00034 0.00053 0.00000
Br22 0.00011 -0.00042 -0.00183
Br23 -0.00002 0.00008 0.00043
Br24 -0.00034 0.00040 0.00059
Br25 0.00032 0.00050 -0.00043
Br26 0.00046 -0.00011 -0.00190
Br27 -0.00009 0.00000 -0.00015
Br28 -0.00010 -0.00001 -0.00009
Br29 0.00106 -0.00072 0.00022
Br30 0.00066 0.00046 -0.00053
Br31 0.00488 0.01095 -0.00397
Br32 -0.00247 0.00211 -0.00197
Br33 -0.00017 -0.00050 -0.00033
Br34 -0.00027 -0.00029 -0.00129
Br35 0.00034 -0.00010 0.00080
Br36 0.00020 -0.00007 0.00062
Br37 -0.00010 0.00010 -0.00011
Br38 -0.00026 -0.00010 -0.00113
Br39 -0.00004 -0.00081 0.00107
Br40 0.00024 -0.00006 0.00046
Br41 0.00044 -0.00037 -0.00028
Br42 0.00015 0.00012 -0.00015
Y1 0.00525 -0.00386 -0.00542
Y2 0.00305 0.00050 -0.00120
Y3 -0.00026 0.00023 -0.00250
Y4 0.00070 0.00000 -0.00180
Y5 -0.00162 -0.00270 0.00268
Y6 0.00106 -0.00179 -0.00274
Y7 0.00104 0.00158 0.00255
Y8 -0.00005 -0.00002 -0.00021
Y9 0.00000 0.00034 -0.00192
Y10 0.00042 0.00085 0.00160
Y11 -0.00050 0.00016 -0.00031
Y12 0.00044 0.00029 0.00213
Ag1 0.00004 0.00135 -0.00078
Ag2 -0.00577 0.00294 0.06423
Au1 0.00625 -0.01765 -0.02573
Au2 -0.00158 -0.00001 -0.00076

Au1 moved by 0.01500 0.00003 0.00001; energy -208261.543381
K1 0.00028 0.00017 0.00013
K2 -0.00045 -0.00016 0.00045
Br1 0.00048 0.00126 -0.00006
Br2 -0.00055 -0.00073 0.00046
Br3 0.00050 -0.00052 0.00095
Br4 0.00044 -0.00003 -0.00018
Br5 -0.00027 -0.00052 0.00009
Br6 0.00037 0.00107 -0.00122
Br7 0.00057 0.00013 -0.00047
Br8 0.00025 -0.00020 -0.00013
Br9 -0.00043 -0.00070 0.00000
Br10 -0.00202 0.00014 0.00055
Br11 0.00027 0.00036 0.00001
Br12 0.00020 -0.00004 0.00010
Br13 -0.00022 -0.00011 0.00010
Br14 -0.00003 -0.00031 0.00016
Br15 -0.00008 -0.00007 0.00013
Br16 0.00043 -0.00031 -0.00018
Br17 0.00021 -0.00018 -0.00058
Br18 -0.00005 -0.00034 0.00017
Br19 -0.00004 -0.00029 -0.00005
Br20 -0.00020 -0.00014 0.00010
Br21 -0.00050 -0.00063 0.00015
Br22 -0.00113 -0.00014 0.00011
Br23 0.00015 0.00000 0.00033
Br24 -0.00033 0.00027 -0.00011
Br25 -0.00016 -0.00025 0.00012
Br26 0.00057 0.00061 -0.00127
Br27 -0.00014 0.00029 -0.00011
Br28 -0.00042 0.00051 -0.00006
Br29 0.10984 -0.01702 0.03412
Br30 -0.00039 0.00139 -0.00107
Br31 0.00014 0.00139 0.00077
Br32 0.12367 -0.03438 0.01941
Br33 -0.00022 0.00016 -0.00077
Br34 -0.00022 -0.00013 -0.00055
Br35 0.00020 -0.00010 0.00020
Br36 0.00006 -0.00010 0.00027
Br37 -0.00008 0.00035 -0.00034
Br38 -0.00016 0.00008 -0.00046
Br39 -0.00039 -0.00057 -0.00006
Br40 0.00011 -0.00008 0.00008
Br41 -0.00047 0.00040 0.00009
Br42 -0.00041 0.00054 0.00014
Y1 -0.00085 0.00035 0.00012
Y2 0.00141 0.00611 -0.00347
Y3 -0.00020 0.00065 0.00024
Y4 0.00098 0.00064 -0.00032
Y5 0.00128 0.00746 -0.00329
Y6 0.00002 -0.00113 -0.00022
Y7 0.00020 -0.00077 0.00055
Y8 0.00083 -0.00087 0.00103
Y9 -0.00025 -0.00023 -0.00048
Y10 0.00010 0.00010 0.00117
Y11 0.00041 0.00002 -0.00044
Y12 0.00122 -0.00003 0.00019
Ag1 -0.00002 0.00122 -0.00023
Ag2 -0.00158 -0.00270 -0.00580
Au1 -0.23139 0.03566 -0.04211
Au2 -0.00153 0.00242 0.00152

Au1 moved by -0.01500 -0.00003 -0.00001; energy -208261.543378
K1 0.00038 0.00021 -0.00001
K2 -0.00019 -0.00073 -0.00001
Br1 0.00034 0.00127 0.00012
Br2 -0.00081 -0.00069 0.00058
Br3 -0.00012 -0.00018 -0.00010
Br4 0.00035 -0.00014 0.00001
Br5 0.00042 0.00087 -0.00016
Br6 -0.00060 -0.00083 0.00138
Br7 0.00018 0.00055 -0.00032
Br8 0.00029 -0.00012 0.00022
Br9 0.00064 0.00068 0.00022
Br10 0.00153 -0.00013 -0.00018
Br11 0.00034 0.00048 0.00005
Br12 0.00016 0.00006 0.00038
Br13 0.00015 -0.00016 0.00005
Br14 0.00023 -0.00026 0.00010
Br15 -0.00016 -0.00020 0.00030
Br16 -0.00029 0.00014 -0.00043
Br17 0.00001 -0.00014 -0.00038
Br18 -0.00016 -0.00034 0.00016
Br19 -0.00003 -0.00022 -0.00011
Br20 -0.00035 -0.00003 0.00032
Br21 0.00055 0.00084 0.00002
Br22 0.00122 -0.00009 -0.00097
Br23 -0.00042 0.00002 -0.00057
Br24 -0.00035 0.00029 0.00013
Br25 0.00047 0.00073 -0.00034
Br26 -0.00041 -0.00116 0.00057
Br27 0.00001 0.00028 -0.00013
Br28 -0.00017 0.00039 -0.00001
Br29 -0.11780 0.01889 -0.03709
Br30 0.00117 -0.00178 0.00027
Br31 -0.00046 -0.00088 -0.00035
Br32 -0.11486 0.03217 -0.01846
Br33 -0.00009 -0.00023 0.00009
Br34 -0.00025 -0.00017 -0.00054
Br35 0.00027 -0.00030 0.00052
Br36 0.00031 -0.00021 0.00029
Br37 -0.00005 0.00019 -0.00001
Br38 0.00001 -0.00002 -0.00041
Br39 -0.00013 -0.00105 0.00087
Br40 0.00007 -0.00011 0.00006
Br41 0.00057 -0.00056 -0.00018
Br42 0.00048 -0.00040 -0.00010
Y1 -0.00045 0.00000 -0.00002
Y2 -0.00089 -0.00674 0.00271
Y3 -0.00106 0.00052 -0.00107
Y4 -0.00052 -0.00016 0.00031
Y5 -0.00093 -0.00683 0.00320
Y6 0.00153 -0.00127 -0.00038
Y7 -0.00037 -0.00123 0.00080
Y8 0.00037 -0.00100 -0.00020
Y9 0.00022 0.00068 -0.00094
Y10 0.00055 0.00095 0.00063
Y11 -0.00099 0.00033 0.00011
Y12 -0.00026 0.00041 0.00050
Ag1 0.00006 0.00121 -0.00043
Ag2 0.00121 0.00302 0.00574
Au1 0.23099 -0.03447 0.04631
Au2 -0.00192 -0.00236 -0.00312

Au1 moved by 0.00373 0.01453 0.00000; energy -208261.544845
K1 0.00035 0.00021 0.00009
K2 -0.00015 -0.00035 0.00040
Br1 0.00059 0.00101 -0.00053
Br2 -0.00066 -0.00087 0.00057
Br3 0.00058 -0.00049 0.00112
Br4 0.00032 -0.00022 -0.00008
Br5 0.00002 -0.00030 -0.00002
Br6 -0.00120 0.00102 -0.00087
Br7 0.00055 0.00050 -0.00040
Br8 0.00027 -0.00016 0.00003
Br9 0.00012 0.00031 0.00005
Br10 -0.00050 0.00013 -0.00001
Br11 0.00026 0.00043 -0.00006
Br12 0.00010 0.00005 0.00014
Br13 -0.00022 -0.00004 0.00016
Br14 -0.00007 -0.00029 0.00025
Br15 -0.00013 -0.00018 0.00022
Br16 -0.00007 0.00019 -0.00025
Br17 0.00014 -0.00018 -0.00049
Br18 -0.00008 -0.00035 0.00003
Br19 0.00017 0.00002 0.00003
Br20 -0.00020 -0.00010 -0.00001
Br21 -0.00023 0.00049 0.00037
Br22 -0.00027 0.00025 -0.00120
Br23 0.00014 0.00050 -0.00005
Br24 -0.00023 0.00025 -0.00019
Br25 0.00001 0.00050 -0.00008
Br26 -0.00024 0.00031 -0.00122
Br27 -0.00003 0.00034 -0.00022
Br28 -0.00027 0.00051 -0.00014
Br29 0.01307 0.00580 0.00238
Br30 -0.00115 0.00680 -0.00151
Br31 0.00121 0.00518 0.00020
Br32 0.00785 0.00548 -0.00202
Br33 -0.00012 0.00006 -0.00045
Br34 -0.00013 -0.00026 -0.00040
Br35 0.00020 -0.00024 0.00037
Br36 0.00021 -0.00015 0.00031
Br37 -0.00004 0.00029 -0.00025
Br38 -0.00002 0.00003 -0.00041
Br39 -0.00021 -0.00083 0.00053
Br40 0.00005 -0.00017 0.00007
Br41 0.00016 -0.00001 -0.00006
Br42 0.00020 0.00006 -0.00001
Y1 -0.00066 0.00016 0.00033
Y2 0.00283 0.00002 0.00073
Y3 -0.00048 0.00048 -0.00050
Y4 0.00116 -0.00078 -0.00090
Y5 0.00443 -0.00339 -0.00064
Y6 -0.00035 -0.00138 0.00066
Y7 0.00045 -0.00119 0.00119
Y8 0.00052 -0.00093 0.00081
Y9 0.00001 0.00052 -0.00072
Y10 0.00017 0.00041 0.00085
Y11 -0.00028 0.00017 -0.00021
Y12 0.00025 0.00031 0.00035
Ag1 0.00017 0.00133 -0.00017
Ag2 -0.00393 0.00681 0.01570
Au1 -0.02317 -0.03086 -0.01744
Au2 -0.00145 0.00283 0.00355

Au1 moved by -0.00373 -0.01453 0.00000; energy -208261.544846
K1 0.00031 0.00018 0.00004
K2 -0.00048 -0.00054 0.00004
Br1 0.00023 0.00152 0.00059
Br2 -0.00071 -0.00056 0.00047
Br3 -0.00019 -0.00021 -0.00025
Br4 0.00048 0.00005 -0.00009
Br5 0.00013 0.00066 -0.00004
Br6 0.00099 -0.00075 0.00098
Br7 0.00019 0.00019 -0.00038
Br8 0.00026 -0.00016 0.00006
Br9 0.00010 -0.00032 0.00017
Br10 0.00001 -0.00013 0.00038
Br11 0.00035 0.00041 0.00013
Br12 0.00026 -0.00002 0.00034
Br13 0.00015 -0.00023 -0.00001
Br14 0.00027 -0.00027 0.00000
Br15 -0.00011 -0.00010 0.00021
Br16 0.00021 -0.00037 -0.00039
Br17 0.00008 -0.00014 -0.00047
Br18 -0.00013 -0.00033 0.00030
Br19 -0.00024 -0.00053 -0.00019
Br20 -0.00035 -0.00006 0.00043
Br21 0.00026 -0.00030 -0.00020
Br22 0.00036 -0.00047 0.00034
Br23 -0.00040 -0.00048 -0.00018
Br24 -0.00046 0.00031 0.00020
Br25 0.00030 -0.00002 -0.00014
Br26 0.00040 -0.00088 0.00055
Br27 -0.00010 0.00023 -0.00002
Br28 -0.00032 0.00039 0.00006
Br29 -0.01298 -0.00496 -0.00242
Br30 0.00189 -0.00701 0.00068
Br31 -0.00158 -0.00477 0.00022
Br32 -0.00814 -0.00541 0.00151
Br33 -0.00019 -0.00013 -0.00023
Br34 -0.00033 -0.00004 -0.00067
Br35 0.00026 -0.00015 0.00035
Br36 0.00016 -0.00017 0.00024
Br37 -0.00008 0.00025 -0.00010
Br38 -0.00012 0.00003 -0.00045
Br39 -0.00032 -0.00079 0.00028
Br40 0.00013 -0.00001 0.00007
Br41 -0.00006 -0.00015 -0.00003
Br42 -0.00012 0.00008 0.00005
Y1 -0.00064 0.00021 -0.00023
Y2 -0.00232 -0.00060 -0.00149
Y3 -0.00078 0.00070 -0.00034
Y4 -0.00072 0.00127 0.00089
Y5 -0.00414 0.00393 0.00055
Y6 0.00191 -0.00102 -0.00126
Y7 -0.00062 -0.00081 0.00016
Y8 0.00067 -0.00094 0.00001
Y9 -0.00002 -0.00007 -0.00069
Y10 0.00048 0.00063 0.00095
Y11 -0.00029 0.00019 -0.00012
Y12 0.00070 0.00007 0.00033
Ag1 -0.00013 0.00110 -0.00049
Ag2 0.00377 -0.00656 -0.01629
Au1 0.02363 0.03056 0.02038
Au2 -0.00189 -0.00251 -0.00481

Au1 moved by 0.00168 0.00173 0.01480; energy -208261.544600
K1 0.00033 0.00019 0.00017
K2 -0.00029 -0.00030 0.00044
Br1 0.00058 0.00105 -0.00038
Br2 -0.00076 -0.00068 0.00047
Br3 0.00066 -0.00080 0.00220
Br4 0.00033 -0.00016 -0.00009
Br5 -0.00005 -0.00037 0.00009
Br6 0.00143 -0.00028 0.00153
Br7 0.00058 0.00059 -0.00017
Br8 0.00026 -0.00018 -0.00003
Br9 -0.00002 -0.00031 0.00002
Br10 -0.00018 -0.00052 0.00171
Br11 0.00026 0.00038 -0.00010
Br12 0.00012 0.00003 0.00011
Br13 -0.00002 -0.00011 0.00015
Br14 0.00022 -0.00032 0.00017
Br15 -0.00010 -0.00011 0.00013
Br16 0.00010 0.00036 0.00052
Br17 0.00016 -0.00018 -0.00063
Br18 -0.00007 -0.00034 0.00000
Br19 0.00018 -0.00019 -0.00008
Br20 -0.00020 -0.00015 -0.00003
Br21 -0.00033 0.00010 0.00028
Br22 -0.00061 -0.00033 -0.00008
Br23 0.00020 0.00005 0.00001
Br24 -0.00024 0.00022 -0.00024
Br25 0.00007 0.00021 -0.00003
Br26 -0.00080 -0.00205 0.00132
Br27 -0.00004 0.00032 -0.00018
Br28 -0.00026 0.00049 -0.00014
Br29 0.03906 -0.00836 0.01996
Br30 -0.00004 0.00347 -0.00175
Br31 0.00198 0.00396 -0.00042
Br32 0.03254 -0.00973 0.00937
Br33 -0.00025 0.00003 -0.00062
Br34 -0.00018 -0.00020 -0.00058
Br35 0.00021 -0.00019 0.00031
Br36 0.00014 -0.00011 0.00042
Br37 -0.00007 0.00029 -0.00033
Br38 -0.00008 0.00001 -0.00054
Br39 -0.00042 -0.00075 0.00029
Br40 -0.00005 0.00000 0.00020
Br41 -0.00010 0.00002 0.00004
Br42 -0.00014 0.00025 0.00011
Y1 -0.00067 0.00012 0.00035
Y2 0.00038 0.00557 -0.00370
Y3 -0.00048 0.00059 -0.00030
Y4 -0.00121 0.00046 -0.00065
Y5 -0.00034 -0.00026 -0.00122
Y6 -0.00024 -0.00108 0.00057
Y7 -0.00012 -0.00095 0.00105
Y8 0.00062 -0.00086 0.00099
Y9 0.00016 0.00020 -0.00078
Y10 0.00019 0.00039 0.00123
Y11 0.00021 0.00011 -0.00063
Y12 0.00056 0.00024 0.00042
Ag1 0.00010 0.00125 -0.00013
Ag2 -0.00668 0.01477 0.02739
Au1 -0.06479 -0.00849 -0.06181
Au2 -0.00178 0.00263 0.00364

Au1 moved by -0.00168 -0.00173 -0.01480; energy -208261.544550
K1 0.00032 0.00019 -0.00004
K2 -0.00034 -0.00059 0.00000
Br1 0.00025 0.00149 0.00044
Br2 -0.00061 -0.00074 0.00057
Br3 -0.00028 0.00009 -0.00128
Br4 0.00047 -0.00002 -0.00007
Br5 0.00021 0.00073 -0.00016
Br6 -0.00164 0.00057 -0.00145
Br7 0.00016 0.00009 -0.00062
Br8 0.00028 -0.00014 0.00013
Br9 0.00024 0.00030 0.00020
Br10 -0.00029 0.00054 -0.00136
Br11 0.00035 0.00047 0.00017
Br12 0.00025 -0.00001 0.00037
Br13 -0.00005 -0.00016 0.00000
Br14 -0.00002 -0.00025 0.00009
Br15 -0.00014 -0.00017 0.00030
Br16 0.00004 -0.00055 -0.00120
Br17 0.00006 -0.00014 -0.00034
Br18 -0.00013 -0.00034 0.00033
Br19 -0.00025 -0.00032 -0.00008
Br20 -0.00035 -0.00002 0.00045
Br21 0.00037 0.00009 -0.00011
Br22 0.00069 0.00011 -0.00078
Br23 -0.00047 -0.00003 -0.00024
Br24 -0.00044 0.00035 0.00026
Br25 0.00024 0.00026 -0.00018
Br26 0.00096 0.00150 -0.00199
Br27 -0.00009 0.00025 -0.00005
Br28 -0.00034 0.00041 0.00006
Br29 -0.04025 0.00937 -0.02002
Br30 0.00083 -0.00383 0.00092
Br31 -0.00236 -0.00348 0.00087
Br32 -0.03237 0.00981 -0.01032
Br33 -0.00006 -0.00010 -0.00006
Br34 -0.00029 -0.00010 -0.00051
Br35 0.00025 -0.00021 0.00041
Br36 0.00023 -0.00021 0.00013
Br37 -0.00005 0.00026 -0.00002
Br38 -0.00007 0.00006 -0.00033
Br39 -0.00011 -0.00087 0.00052
Br40 0.00024 -0.00018 -0.00005
Br41 0.00020 -0.00018 -0.00013
Br42 0.00021 -0.00011 -0.00007
Y1 -0.00064 0.00024 -0.00025
Y2 0.00017 -0.00624 0.00293
Y3 -0.00078 0.00058 -0.00053
Y4 0.00166 0.00003 0.00066
Y5 0.00047 0.00077 0.00119
Y6 0.00180 -0.00131 -0.00116
Y7 -0.00005 -0.00106 0.00029
Y8 0.00058 -0.00101 -0.00017
Y9 -0.00018 0.00024 -0.00064
Y10 0.00046 0.00066 0.00058
Y11 -0.00079 0.00026 0.00029
Y12 0.00039 0.00013 0.00028
Ag1 -0.00006 0.00119 -0.00053
Ag2 0.00687 -0.01582 -0.02945
Au1 0.06577 0.00933 0.06662
Au2 -0.00154 -0.00217 -0.00488

Au2 moved by 0.01500 0.00003 0.00001; energy -208261.544901
K1 0.00035 0.00019 0.00010
K2 -0.00028 -0.00041 0.00026
Br1 0.00056 0.00054 0.00046
Br2 -0.00062 -0.00068 0.00051
Br3 0.01186 -0.01009 0.01248
Br4 0.00029 -0.00040 -0.00025
Br5 0.00007 0.00018 -0.00013
Br6 -0.00008 -0.00005 0.00006
Br7 0.00034 0.00030 -0.00040
Br8 0.00027 -0.00017 -0.00001
Br9 0.00013 0.00002 0.00009
Br10 -0.00034 -0.00006 0.00018
Br11 0.00028 0.00039 -0.00005
Br12 0.00013 -0.00014 0.00042
Br13 -0.00010 -0.00013 0.00008
Br14 0.00003 -0.00035 0.00022
Br15 -0.00010 -0.00012 0.00022
Br16 0.00006 -0.00011 -0.00036
Br17 0.00010 -0.00017 -0.00055
Br18 -0.00010 -0.00032 0.00013
Br19 0.00131 -0.00004 0.00014
Br20 -0.00012 -0.00035 0.00000
Br21 0.00198 -0.00008 0.00108
Br22 0.00036 -0.00038 -0.00057
Br23 0.00180 -0.00077 0.00105
Br24 -0.00014 0.00017 -0.00005
Br25 0.00135 0.00057 0.00010
Br26 0.00024 -0.00057 -0.00076
Br27 0.00002 0.00028 -0.00020
Br28 -0.00020 0.00042 -0.00011
Br29 0.00101 0.00077 0.00056
Br30 0.01023 -0.00873 0.00899
Br31 -0.00017 0.00030 0.00021
Br32 0.00055 -0.00194 -0.00090
Br33 -0.00015 -0.00003 -0.00039
Br34 -0.00018 -0.00048 -0.00005
Br35 0.00020 -0.00021 0.00034
Br36 0.00004 -0.00011 0.00037
Br37 -0.00006 0.00025 -0.00014
Br38 -0.00003 0.00003 -0.00049
Br39 -0.00031 -0.00078 0.00031
Br40 -0.00003 -0.00028 0.00016
Br41 0.00006 -0.00007 0.00000
Br42 0.00004 0.00024 -0.00009
Y1 -0.00069 0.00021 0.00021
Y2 0.00038 -0.00039 -0.00041
Y3 -0.00059 0.00068 -0.00040
Y4 0.00035 0.00142 -0.00104
Y5 -0.00168 0.00239 -0.00215
Y6 -0.00249 0.00159 -0.00175
Y7 -0.00029 -0.00080 0.00103
Y8 0.00039 -0.00077 0.00063
Y9 0.00013 0.00034 -0.00085
Y10 0.00016 0.00045 0.00088
Y11 -0.00018 0.00062 -0.00098
Y12 0.00019 0.00029 0.00044
Ag1 -0.00017 0.00125 -0.00038
Ag2 -0.00014 0.00013 -0.00018
Au1 0.00048 0.00010 0.00113
Au2 -0.02648 0.01589 -0.01921

Au2 moved by -0.01500 -0.00003 -0.00001; energy -208261.544954
K1 0.00031 0.00019 0.00002
K2 -0.00035 -0.00048 0.00018
Br1 0.00026 0.00198 -0.00041
Br2 -0.00074 -0.00075 0.00053
Br3 -0.01169 0.00960 -0.01188
Br4 0.00051 0.00022 0.00008
Br5 0.00009 0.00020 0.00006
Br6 -0.00018 0.00034 0.00002
Br7 0.00040 0.00039 -0.00037
Br8 0.00027 -0.00015 0.00010
Br9 0.00010 -0.00001 0.00013
Br10 -0.00017 0.00008 0.00016
Br11 0.00034 0.00046 0.00012
Br12 0.00025 0.00015 0.00007
Br13 0.00003 -0.00012 0.00005
Br14 0.00018 -0.00020 0.00003
Br15 -0.00014 -0.00015 0.00021
Br16 0.00008 -0.00007 -0.00027
Br17 0.00011 -0.00015 -0.00041
Br18 -0.00011 -0.00036 0.00021
Br19 -0.00139 -0.00046 -0.00032
Br20 -0.00045 0.00020 0.00043
Br21 -0.00190 0.00025 -0.00086
Br22 -0.00024 0.00014 -0.00026
Br23 -0.00211 0.00083 -0.00135
Br24 -0.00055 0.00039 0.00007
Br25 -0.00103 -0.00010 -0.00030
Br26 -0.00004 -0.00001 0.00008
Br27 -0.00015 0.00029 -0.00003
Br28 -0.00039 0.00047 0.00004
Br29 -0.00107 0.00018 -0.00059
Br30 -0.00916 0.00805 -0.00937
Br31 -0.00023 0.00022 0.00024
Br32 -0.00044 0.00211 0.00058
Br33 -0.00016 -0.00004 -0.00028
Br34 -0.00031 0.00019 -0.00104
Br35 0.00027 -0.00018 0.00038
Br36 0.00034 -0.00021 0.00018
Br37 -0.00007 0.00029 -0.00021
Br38 -0.00012 0.00005 -0.00037
Br39 -0.00021 -0.00085 0.00050
Br40 0.00022 0.00008 -0.00002
Br41 0.00004 -0.00009 -0.00009
Br42 0.00003 -0.00011 0.00013
Y1 -0.00062 0.00015 -0.00012
Y2 0.00018 -0.00040 -0.00031
Y3 -0.00070 0.00049 -0.00042
Y4 0.00012 -0.00099 0.00108
Y5 0.00175 -0.00173 0.00195
Y6 0.00418 -0.00401 0.00119
Y7 0.00008 -0.00120 0.00029
Y8 0.00082 -0.00110 0.00018
Y9 -0.00016 0.00012 -0.00056
Y10 0.00050 0.00060 0.00093
Y11 -0.00041 -0.00021 0.00064
Y12 0.00079 0.00007 0.00023
Ag1 0.00021 0.00118 -0.00027
Ag2 -0.00019 0.00022 0.00010
Au1 0.00008 -0.00026 0.00145
Au2 0.02293 -0.01576 0.01750

Au2 moved by 0.00373 0.01453 0.00000; energy -208261.544472
K1 0.00044 0.00034 0.00002
K2 -0.00017 -0.00026 0.00020
Br1 0.00075 0.00288 -0.00141
Br2 -0.00085 -0.00095 0.00051
Br3 -0.00912 0.04174 -0.05204
Br4 0.00013 -0.00010 -0.00030
Br5 -0.00011 -0.00020 0.00013
Br6 -0.00029 0.00001 -0.00030
Br7 0.00044 0.00048 -0.00038
Br8 0.00037 -0.00019 0.00016
Br9 0.00002 -0.00024 0.00007
Br10 -0.00030 -0.00012 0.00001
Br11 0.00039 0.00055 0.00018
Br12 0.00046 -0.00030 0.00068
Br13 0.00017 -0.00038 0.00006
Br14 0.00015 -0.00055 0.00015
Br15 -0.00017 -0.00030 0.00038
Br16 0.00008 -0.00007 -0.00023
Br17 0.00008 -0.00011 -0.00037
Br18 -0.00014 -0.00050 0.00029
Br19 -0.00011 -0.00023 -0.00003
Br20 -0.00073 0.00060 0.00074
Br21 0.00108 0.00039 0.00012
Br22 -0.00016 0.00009 -0.00019
Br23 0.00085 0.00010 -0.00001
Br24 -0.00055 0.00054 0.00023
Br25 0.00004 0.00022 -0.00010
Br26 -0.00023 0.00046 0.00001
Br27 -0.00015 0.00035 -0.00004
Br28 -0.00038 0.00052 0.00004
Br29 0.00099 0.00085 0.00078
Br30 -0.00677 0.04907 -0.05696
Br31 -0.00048 -0.00011 0.00023
Br32 -0.00365 0.00318 0.00112
Br33 -0.00006 0.00011 -0.00018
Br34 0.00014 -0.00067 0.00008
Br35 0.00014 -0.00044 0.00035
Br36 0.00015 -0.00023 0.00011
Br37 0.00003 0.00041 -0.00023
Br38 0.00005 0.00001 -0.00031
Br39 -0.00038 -0.00118 0.00056
Br40 -0.00034 -0.00038 -0.00018
Br41 0.00013 -0.00032 -0.00004
Br42 0.00028 -0.00010 -0.00003
Y1 -0.00092 0.00013 -0.00042
Y2 0.00094 0.00035 -0.00004
Y3 -0.00108 0.00137 -0.00055
Y4 0.00060 0.00084 0.00010
Y5 0.00278 -0.00403 0.00048
Y6 0.00345 -0.00684 -0.00043
Y7 0.00012 -0.00137 0.00030
Y8 0.00083 -0.00142 0.00006
Y9 0.00042 0.00078 -0.00026
Y10 0.00010 0.00041 0.00029
Y11 0.00004 0.00034 0.00001
Y12 -0.00012 0.00094 0.00029
Ag1 0.00052 0.00120 0.00010
Ag2 -0.00008 0.00023 -0.00008
Au1 0.00258 0.00189 0.00291
Au2 0.00758 -0.08978 0.10339

Au2 moved by -0.00373 -0.01453 0.00000; energy -208261.544486
K1 0.00021 0.00004 0.00011
K2 -0.00047 -0.00064 0.00024
Br1 0.00009 -0.00034 0.00142
Br2 -0.00052 -0.00047 0.00053
Br3 0.00995 -0.04273 0.05491
Br4 0.00066 -0.00007 0.00013
Br5 0.00028 0.00058 -0.00020
Br6 0.00003 0.00026 0.00037
Br7 0.00030 0.00020 -0.00039
Br8 0.00017 -0.00013 -0.00006
Br9 0.00021 0.00025 0.00015
Br10 -0.00021 0.00013 0.00031
Br11 0.00022 0.00030 -0.00011
Br12 -0.00008 0.00032 -0.00018
Br13 -0.00023 0.00011 0.00009
Br14 0.00006 -0.00002 0.00010
Br15 -0.00008 0.00003 0.00004
Br16 0.00006 -0.00010 -0.00039
Br17 0.00014 -0.00021 -0.00060
Br18 -0.00006 -0.00017 0.00005
Br19 0.00002 -0.00028 -0.00014
Br20 0.00018 -0.00076 -0.00032
Br21 -0.00102 -0.00021 0.00006
Br22 0.00028 -0.00033 -0.00065
Br23 -0.00114 -0.00008 -0.00024
Br24 -0.00014 0.00003 -0.00021
Br25 0.00030 0.00024 -0.00011
Br26 0.00042 -0.00104 -0.00067
Br27 0.00001 0.00022 -0.00020
Br28 -0.00021 0.00037 -0.00011
Br29 -0.00105 0.00012 -0.00081
Br30 0.00724 -0.04841 0.05356
Br31 0.00009 0.00064 0.00022
Br32 0.00378 -0.00302 -0.00145
Br33 -0.00025 -0.00018 -0.00049
Br34 -0.00063 0.00038 -0.00118
Br35 0.00033 0.00005 0.00037
Br36 0.00022 -0.00009 0.00044
Br37 -0.00016 0.00013 -0.00012
Br38 -0.00020 0.00006 -0.00055
Br39 -0.00015 -0.00045 0.00025
Br40 0.00053 0.00020 0.00033
Br41 -0.00003 0.00017 -0.00005
Br42 -0.00022 0.00025 0.00007
Y1 -0.00039 0.00022 0.00050
Y2 -0.00041 -0.00115 -0.00066
Y3 -0.00019 -0.00018 -0.00027
Y4 -0.00012 -0.00034 -0.00005
Y5 -0.00277 0.00478 -0.00054
Y6 -0.00180 0.00432 -0.00021
Y7 -0.00032 -0.00062 0.00102
Y8 0.00036 -0.00045 0.00075
Y9 -0.00044 -0.00033 -0.00116
Y10 0.00057 0.00064 0.00153
Y11 -0.00063 0.00001 -0.00035
Y12 0.00110 -0.00061 0.00040
Ag1 -0.00047 0.00123 -0.00075
Ag2 -0.00024 0.00011 -0.00002
Au1 -0.00214 -0.00235 -0.00070
Au2 -0.01104 0.08937 -0.10402

Au2 moved by 0.00168 0.00173 0.01480; energy -208261.543808
K1 0.00025 0.00008 0.00032
K2 -0.00038 -0.00060 0.00044
Br1 0.00023 0.00352 0.00105
Br2 -0.00073 -0.00069 0.00056
Br3 0.01764 -0.05675 0.09362
Br4 0.00011 -0.00053 -0.00008
Br5 0.00007 0.00081 -0.00004
Br6 -0.00011 0.00023 0.00067
Br7 0.00030 0.00029 -0.00064
Br8 0.00016 -0.00020 -0.00024
Br9 0.00016 0.00025 0.00011
Br10 -0.00032 0.00013 0.00057
Br11 0.00020 0.00032 -0.00026
Br12 -0.00027 0.00015 -0.00060
Br13 -0.00048 -0.00001 0.00026
Br14 -0.00009 -0.00028 0.00027
Br15 -0.00008 0.00003 -0.00010
Br16 0.00014 -0.00018 -0.00063
Br17 0.00022 -0.00030 -0.00084
Br18 -0.00004 -0.00019 -0.00015
Br19 0.00080 -0.00003 0.00005
Br20 -0.00010 -0.00021 -0.00014
Br21 -0.00020 -0.00014 0.00047
Br22 0.00028 -0.00023 -0.00081
Br23 -0.00173 -0.00074 0.00095
Br24 -0.00002 0.00009 -0.00047
Br25 0.00090 0.00025 -0.00002
Br26 0.00058 -0.00041 -0.00088
Br27 0.00009 0.00030 -0.00031
Br28 -0.00014 0.00045 -0.00023
Br29 0.00161 0.00118 0.00120
Br30 0.01209 -0.06084 0.08279
Br31 -0.00015 0.00049 0.00023
Br32 -0.00444 0.00425 0.00080
Br33 -0.00028 -0.00013 -0.00066
Br34 -0.00078 0.00007 -0.00156
Br35 0.00023 -0.00007 0.00034
Br36 0.00016 0.00001 0.00077
Br37 -0.00018 0.00019 -0.00052
Br38 -0.00021 0.00001 -0.00075
Br39 -0.00034 -0.00026 0.00039
Br40 0.00015 -0.00003 0.00068
Br41 -0.00011 0.00005 0.00006
Br42 -0.00037 0.00037 0.00016
Y1 -0.00045 0.00044 0.00132
Y2 0.00029 -0.00094 -0.00090
Y3 0.00023 -0.00004 -0.00004
Y4 0.00031 0.00070 -0.00145
Y5 -0.00469 0.00327 0.00117
Y6 -0.00389 0.00074 0.00028
Y7 -0.00042 -0.00072 0.00150
Y8 0.00041 -0.00070 0.00134
Y9 -0.00001 0.00000 -0.00155
Y10 0.00058 0.00085 0.00225
Y11 -0.00027 0.00007 -0.00145
Y12 0.00139 -0.00074 0.00072
Ag1 0.00011 0.00137 0.00004
Ag2 -0.00015 0.00019 -0.00013
Au1 0.00276 0.00362 0.00481
Au2 -0.02103 0.10118 -0.18473

Au2 moved by -0.00168 -0.00173 -0.01480; energy -208261.543839
K1 0.00040 0.00030 -0.00019
K2 -0.00025 -0.00030 -0.00001
Br1 0.00056 -0.00085 -0.00099
Br2 -0.00064 -0.00074 0.00048
Br3 -0.01659 0.05224 -0.08793
Br4 0.00068 0.00035 -0.00008
Br5 0.00009 -0.00044 -0.00003
Br6 -0.00014 0.00005 -0.00060
Br7 0.00045 0.00040 -0.00012
Br8 0.00038 -0.00012 0.00034
Br9 0.00006 -0.00024 0.00011
Br10 -0.00019 -0.00011 -0.00024
Br11 0.00042 0.00053 0.00033
Br12 0.00065 -0.00014 0.00110
Br13 0.00042 -0.00026 -0.00012
Br14 0.00029 -0.00028 -0.00002
Br15 -0.00017 -0.00030 0.00053
Br16 0.00000 0.00001 0.00000
Br17 0.00000 -0.00002 -0.00012
Br18 -0.00016 -0.00049 0.00049
Br19 -0.00091 -0.00049 -0.00023
Br20 -0.00046 0.00006 0.00058
Br21 0.00020 0.00031 -0.00029
Br22 -0.00017 -0.00001 -0.00003
Br23 0.00144 0.00077 -0.00124
Br24 -0.00069 0.00048 0.00050
Br25 -0.00057 0.00021 -0.00019
Br26 -0.00039 -0.00016 0.00022
Br27 -0.00022 0.00027 0.00008
Br28 -0.00046 0.00044 0.00016
Br29 -0.00171 -0.00025 -0.00125
Br30 -0.01154 0.06443 -0.08764
Br31 -0.00025 0.00002 0.00021
Br32 0.00464 -0.00414 -0.00107
Br33 -0.00003 0.00006 -0.00001
Br34 0.00029 -0.00035 0.00047
Br35 0.00024 -0.00033 0.00038
Br36 0.00021 -0.00033 -0.00023
Br37 0.00005 0.00035 0.00017
Br38 0.00006 0.00006 -0.00011
Br39 -0.00019 -0.00138 0.00042
Br40 0.00004 -0.00017 -0.00054
Br41 0.00021 -0.00021 -0.00015
Br42 0.00044 -0.00024 -0.00012
Y1 -0.00086 -0.00008 -0.00125
Y2 0.00026 0.00016 0.00019
Y3 -0.00151 0.00123 -0.00078
Y4 0.00017 -0.00022 0.00151
Y5 0.00488 -0.00257 -0.00147
Y6 0.00556 -0.00325 -0.00085
Y7 0.00022 -0.00127 -0.00019
Y8 0.00080 -0.00118 -0.00054
Y9 -0.00001 0.00045 0.00014
Y10 0.00008 0.00021 -0.00044
Y11 -0.00032 0.00031 0.00111
Y12 -0.00041 0.00109 -0.00004
Ag1 -0.00007 0.00106 -0.00069
Ag2 -0.00018 0.00015 0.00004
Au1 -0.00240 -0.00427 -0.00275
Au2 0.01726 -0.10080 0.18299
```

The force constants are Φ(iα, jβ) = −ΔF(jβ)/Δu(iα), with the forces at rest taken off. In the first cell the force on K1 changes by -0.04274 eV/Å along its shift, so its spring that way is 0.04274/0.015 = 2.850 eV/Å² from this one sense. The two senses are averaged, and symmetry supplies the other atoms.

An exact Φ is symmetric, and each row sums to zero over the atoms, since moving the whole crystal costs nothing. The raw one is asymmetric by 0.00019 eV/Å² in root mean square and 0.005 at most, and its sums miss zero by up to 7.5e-05. Both faults were taken out. That repair, weighted by the masses and applied to a mode's eigenvector, measures the mode's noise, which is taken as no less than the root-mean-square asymmetry divided by the mode's mean mass, weighted by the squared displacements. For the lowest mode its size is 5.23e-06 eV/Å²/amu, which is worth 521.47 × √5.23e-06 = 1.2 cm⁻¹. A mode whose frequency is under its own noise can't be told from zero.

Each site's own block of Φ gives the springs that hold it when all other atoms stand still, and the frequencies at which it would rattle alone:

| Site | Atoms | Principal springs (eV/Å²) | Lone frequencies (cm⁻¹) |
| --- | --- | --- | --- |
| K1 | 1 | 1.35 2.96 3.31 | 97 144 152 |
| K2 | 1 | 1.28 2.95 3.32 | 94 143 152 |
| Br1 | 1 | 0.75 2.55 6.87 | 51 93 153 |
| Br2 | 1 | 1.71 2.63 6.64 | 76 95 150 |
| Br3 | 1 | 0.78 5.05 10.94 | 51 131 193 |
| Br4 | 1 | 0.62 3.09 6.89 | 46 103 153 |
| Br5 | 1 | 0.94 4.86 5.59 | 56 129 138 |
| Br6 | 1 | 1.01 4.77 6.41 | 59 127 148 |
| Br7 | 1 | 2.45 4.92 5.43 | 91 129 136 |
| Br8 | 1 | 0.92 5.02 5.90 | 56 131 142 |
| Br9 | 1 | 2.42 4.50 5.42 | 91 124 136 |
| Br10 | 1 | 0.97 5.23 5.97 | 57 133 143 |
| Br11 | 1 | 1.11 5.10 5.79 | 61 132 140 |
| Br12 | 1 | 1.38 4.26 5.48 | 69 120 137 |
| Br13 | 1 | 0.89 4.85 6.08 | 55 128 144 |
| Br14 | 1 | 0.84 5.05 6.09 | 54 131 144 |
| Br15 | 1 | 1.77 2.43 6.59 | 78 91 150 |
| Br16 | 1 | 2.49 3.68 5.86 | 92 112 141 |
| Br17 | 1 | 2.08 2.82 5.92 | 84 98 142 |
| Br18 | 1 | 1.76 2.26 6.53 | 77 88 149 |
| Br19 | 1 | 1.01 4.28 6.37 | 59 121 147 |
| Br20 | 1 | 1.35 4.87 5.94 | 68 129 142 |
| Br21 | 1 | 0.90 5.00 6.20 | 55 130 145 |
| Br22 | 1 | 1.17 4.94 5.73 | 63 130 140 |
| Br23 | 1 | 1.03 4.78 5.85 | 59 128 141 |
| Br24 | 1 | 1.09 5.04 6.16 | 61 131 145 |
| Br25 | 1 | 1.09 4.90 5.77 | 61 129 140 |
| Br26 | 1 | 1.13 5.05 5.68 | 62 131 139 |
| Br27 | 1 | 0.93 4.34 5.91 | 56 122 142 |
| Br28 | 1 | 0.93 4.60 5.41 | 56 125 136 |
| Br29 | 1 | 0.91 4.52 9.94 | 56 124 184 |
| Br30 | 1 | 0.90 5.20 11.40 | 55 133 197 |
| Br31 | 1 | 1.47 3.43 6.11 | 71 108 144 |
| Br32 | 1 | 0.98 4.51 10.50 | 58 124 189 |
| Br33 | 1 | 1.14 4.71 5.67 | 62 127 139 |
| Br34 | 1 | 1.50 4.24 5.12 | 71 120 132 |
| Br35 | 1 | 2.36 4.73 5.51 | 90 127 137 |
| Br36 | 1 | 0.99 4.74 6.22 | 58 127 145 |
| Br37 | 1 | 1.10 5.49 6.33 | 61 137 147 |
| Br38 | 1 | 0.93 4.98 5.82 | 56 130 141 |
| Br39 | 1 | 0.96 4.00 5.95 | 57 117 142 |
| Br40 | 1 | 0.89 5.12 6.06 | 55 132 144 |
| Br41 | 1 | 0.82 5.01 5.97 | 53 131 143 |
| Br42 | 1 | 0.92 4.76 6.08 | 56 127 144 |
| Y1 | 1 | 7.23 9.13 9.80 | 149 167 173 |
| Y2 | 1 | 6.95 8.49 9.78 | 146 161 173 |
| Y3 | 1 | 7.64 8.73 9.36 | 153 163 169 |
| Y4 | 1 | 7.53 8.90 9.76 | 152 165 173 |
| Y5 | 1 | 7.03 8.11 8.95 | 147 157 165 |
| Y6 | 1 | 7.56 8.31 9.42 | 152 159 170 |
| Y7 | 1 | 7.50 8.93 9.42 | 151 165 170 |
| Y8 | 1 | 7.39 9.07 9.49 | 150 167 170 |
| Y9 | 1 | 8.06 8.51 9.56 | 157 161 171 |
| Y10 | 1 | 7.48 9.06 9.94 | 151 166 174 |
| Y11 | 1 | 7.60 9.12 9.63 | 152 167 172 |
| Y12 | 1 | 7.56 8.84 9.07 | 152 164 167 |
| Ag1 | 1 | 1.27 1.79 2.52 | 57 67 80 |
| Ag2 | 1 | 1.42 1.97 4.58 | 60 71 107 |
| Au1 | 1 | 1.65 3.95 16.46 | 48 74 151 |
| Au2 | 1 | 1.32 1.79 18.13 | 43 50 158 |

#### The modes

Dividing Φ by the square roots of the two masses gives the dynamical matrix, whose eigenvalues are the squared frequencies. Three are the crystal's rigid translations, which leaves 177 optical modes. The matrix was first split by the point group's representations, so that each mode has a label however close two frequencies lie. By symmetry the optical modes are 177A, allowed in both Raman and infrared spectra.

For the highest mode the eigenvalue is 0.2234 eV/Å²/amu, and 521.47 × √0.2234 = 246.5 cm⁻¹. These are transverse frequencies, without the field of a long polar wave. The number of atoms that take part is the inverse of the sum of the squares of their shares of the kinetic energy.

| Mode | cm⁻¹ | THz | Symmetry | Allowed in | Atoms taking part | Kinetic energy and motion |
| --- | --- | --- | --- | --- | --- | --- |
| 1 | 14.7 | 0.44 | A | Raman and infrared | 11.1 | Br 47%, Ag 27%, Au 15% |
| 2 | 18.8 | 0.56 | A | Raman and infrared | 31.4 | Br 68% |
| 3 | 20.9 | 0.63 | A | Raman and infrared | 26.1 | Br 60% |
| 4 | 21.1 | 0.63 | A | Raman and infrared | 32.1 | Br 67%, Y 16% |
| 5 | 22.1 | 0.66 | A | Raman and infrared | 31.0 | Br 65% |
| 6 | 24.2 | 0.72 | A | Raman and infrared | 18.1 | Br 54%, Ag 20% |
| 7 | 25.1 | 0.75 | A | Raman and infrared | 19.5 | Br 59%, Ag 23% |
| 8 | 25.9 | 0.78 | A | Raman and infrared | 30.2 | Br 63% |
| 9 | 26.0 | 0.78 | A | Raman and infrared | 26.5 | Br 61% |
| 10 | 27.8 | 0.83 | A | Raman and infrared | 29.8 | Br 67%, Y 17% |
| 11 | 28.1 | 0.84 | A | Raman and infrared | 28.7 | Br 66% |
| 12 | 28.8 | 0.86 | A | Raman and infrared | 43.4 | Br 65%, Y 19% |
| 13 | 29.8 | 0.89 | A | Raman and infrared | 25.4 | Br 57%, Ag 17% |
| 14 | 30.7 | 0.92 | A | Raman and infrared | 29.0 | Br 62%, Au 17% |
| 15 | 31.2 | 0.93 | A | Raman and infrared | 12.0 | Br 50%, Au 28%, Ag 16% |
| 16 | 32.8 | 0.98 | A | Raman and infrared | 21.0 | Br 62%, Ag 16% |
| 17 | 35.0 | 1.05 | A | Raman and infrared | 26.3 | Br 73%, Y 16% |
| 18 | 36.1 | 1.08 | A | Raman and infrared | 19.2 | Br 66% |
| 19 | 36.4 | 1.09 | A | Raman and infrared | 24.4 | Br 62%, Ag 20% |
| 20 | 37.1 | 1.11 | A | Raman and infrared | 17.1 | Br 64%, Ag 20% |
| 21 | 37.6 | 1.13 | A | Raman and infrared | 30.6 | Br 65% |
| 22 | 38.4 | 1.15 | A | Raman and infrared | 36.0 | Br 66%, Y 24% |
| 23 | 39.3 | 1.18 | A | Raman and infrared | 37.5 | Br 75%, Y 21% |
| 24 | 40.5 | 1.22 | A | Raman and infrared | 26.0 | Br 77% |
| 25 | 41.5 | 1.24 | A | Raman and infrared | 34.4 | Br 70%, Y 21% |
| 26 | 42.1 | 1.26 | A | Raman and infrared | 33.4 | Br 67%, Y 25% |
| 27 | 42.3 | 1.27 | A | Raman and infrared | 12.4 | Br 48%, Au 32% |
| 28 | 43.9 | 1.31 | A | Raman and infrared | 19.1 | Br 57%, Au 22%, Y 17% |
| 29 | 44.8 | 1.34 | A | Raman and infrared | 33.5 | Br 68%, Y 18% |
| 30 | 45.5 | 1.36 | A | Raman and infrared | 30.3 | Br 60%, Y 29% |
| 31 | 46.2 | 1.39 | A | Raman and infrared | 34.7 | Br 66%, Y 24% |
| 32 | 46.8 | 1.40 | A | Raman and infrared | 23.9 | Br 72%, Y 15% |
| 33 | 46.8 | 1.40 | A | Raman and infrared | 25.6 | Br 65%, Y 21% |
| 34 | 47.9 | 1.44 | A | Raman and infrared | 31.9 | Br 74% |
| 35 | 48.2 | 1.45 | A | Raman and infrared | 22.7 | Br 82% |
| 36 | 48.5 | 1.45 | A | Raman and infrared | 25.6 | Br 76%, Y 16% |
| 37 | 49.0 | 1.47 | A | Raman and infrared | 20.5 | Br 87% |
| 38 | 50.0 | 1.50 | A | Raman and infrared | 22.5 | Br 77%, Y 19% |
| 39 | 50.2 | 1.51 | A | Raman and infrared | 30.7 | Br 69%, Y 18% |
| 40 | 51.3 | 1.54 | A | Raman and infrared | 27.3 | Br 78%, Y 18% |
| 41 | 51.4 | 1.54 | A | Raman and infrared | 31.4 | Br 76%, Y 15% |
| 42 | 51.7 | 1.55 | A | Raman and infrared | 29.0 | Br 78%, Y 17% |
| 43 | 52.8 | 1.58 | A | Raman and infrared | 16.0 | Br 72% |
| 44 | 53.3 | 1.60 | A | Raman and infrared | 27.2 | Br 66%, Au 16% |
| 45 | 54.6 | 1.64 | A | Raman and infrared | 17.9 | Br 84% |
| 46 | 54.7 | 1.64 | A | Raman and infrared | 17.9 | Br 73%, Y 16% |
| 47 | 54.8 | 1.64 | A | Raman and infrared | 23.5 | Br 85% |
| 48 | 55.3 | 1.66 | A | Raman and infrared | 17.2 | Br 83% |
| 49 | 55.7 | 1.67 | A | Raman and infrared | 28.1 | Br 81% |
| 50 | 56.8 | 1.70 | A | Raman and infrared | 22.7 | Br 76% |
| 51 | 57.2 | 1.71 | A | Raman and infrared | 16.2 | Br 87% |
| 52 | 58.0 | 1.74 | A | Raman and infrared | 25.1 | Br 85% |
| 53 | 58.8 | 1.76 | A | Raman and infrared | 26.3 | Br 85% |
| 54 | 59.1 | 1.77 | A | Raman and infrared | 21.3 | Br 89% |
| 55 | 59.7 | 1.79 | A | Raman and infrared | 27.0 | Br 84% |
| 56 | 60.3 | 1.81 | A | Raman and infrared | 25.7 | Br 78% |
| 57 | 61.9 | 1.86 | A | Raman and infrared | 18.0 | Br 89% |
| 58 | 64.0 | 1.92 | A | Raman and infrared | 33.5 | Br 82% |
| 59 | 65.5 | 1.96 | A | Raman and infrared | 32.7 | Br 83% |
| 60 | 67.3 | 2.02 | A | Raman and infrared | 22.7 | Br 85% |
| 61 | 67.8 | 2.03 | A | Raman and infrared | 15.5 | Br 87% |
| 62 | 68.5 | 2.05 | A | Raman and infrared | 24.7 | Br 83% |
| 63 | 69.9 | 2.10 | A | Raman and infrared | 26.8 | Br 79% |
| 64 | 71.5 | 2.14 | A | Raman and infrared | 21.2 | Br 87% |
| 65 | 72.2 | 2.16 | A | Raman and infrared | 24.6 | Br 84% |
| 66 | 72.5 | 2.17 | A | Raman and infrared | 26.8 | Br 84% |
| 67 | 73.7 | 2.21 | A | Raman and infrared | 25.5 | Br 83% |
| 68 | 74.0 | 2.22 | A | Raman and infrared | 30.2 | Br 85% |
| 69 | 74.7 | 2.24 | A | Raman and infrared | 23.2 | Br 84% |
| 70 | 77.2 | 2.32 | A | Raman and infrared | 21.7 | Br 88% |
| 71 | 77.7 | 2.33 | A | Raman and infrared | 22.3 | Br 88% |
| 72 | 78.7 | 2.36 | A | Raman and infrared | 24.6 | Br 81% |
| 73 | 80.8 | 2.42 | A | Raman and infrared | 30.5 | Br 80%, Y 17% |
| 74 | 81.8 | 2.45 | A | Raman and infrared | 31.2 | Br 82%, Y 15% |
| 75 | 84.5 | 2.53 | A | Raman and infrared | 25.9 | Br 75%, Y 21% |
| 76 | 85.5 | 2.56 | A | Raman and infrared | 34.2 | Br 75%, Y 23% |
| 77 | 86.9 | 2.60 | A | Raman and infrared | 32.4 | Br 79%, Y 18% |
| 78 | 88.6 | 2.66 | A | Raman and infrared | 33.4 | Br 74%, Y 23% |
| 79 | 89.9 | 2.70 | A | Raman and infrared | 24.9 | Br 79%, Y 18% |
| 80 | 92.3 | 2.77 | A | Raman and infrared | 25.9 | Br 74%, Y 17% |
| 81 | 92.9 | 2.79 | A | Raman and infrared | 16.3 | Br 82% |
| 82 | 93.9 | 2.81 | A | Raman and infrared | 27.6 | Br 73%, Y 18% |
| 83 | 95.2 | 2.85 | A | Raman and infrared | 27.5 | Br 78%, Y 15% |
| 84 | 95.9 | 2.88 | A | Raman and infrared | 28.5 | Br 64%, Y 16% |
| 85 | 97.0 | 2.91 | A | Raman and infrared | 33.6 | Br 71%, Y 21% |
| 86 | 97.8 | 2.93 | A | Raman and infrared | 28.0 | Br 73%, Y 18% |
| 87 | 99.1 | 2.97 | A | Raman and infrared | 18.8 | Br 75%, Y 17% |
| 88 | 99.3 | 2.98 | A | Raman and infrared | 18.0 | Br 78%, Y 16% |
| 89 | 99.8 | 2.99 | A | Raman and infrared | 22.7 | Br 75% |
| 90 | 101.5 | 3.04 | A | Raman and infrared | 21.1 | Br 78%, Y 17% |
| 91 | 101.7 | 3.05 | A | Raman and infrared | 14.7 | Br 55%, Ag 18% |
| 92 | 114.9 | 3.44 | A | Raman and infrared | 3.6 | Br 62%, Ag 34% |
| 93 | 118.0 | 3.54 | A | Raman and infrared | 4.5 | Br 54%, K 43% |
| 94 | 119.5 | 3.58 | A | Raman and infrared | 4.5 | Br 92% |
| 95 | 120.6 | 3.62 | A | Raman and infrared | 6.7 | Br 58%, K 37% |
| 96 | 122.2 | 3.66 | A | Raman and infrared | 12.8 | Br 87% |
| 97 | 122.4 | 3.67 | A | Raman and infrared | 9.7 | Br 84% |
| 98 | 123.7 | 3.71 | A | Raman and infrared | 10.7 | Br 97% |
| 99 | 124.2 | 3.72 | A | Raman and infrared | 21.4 | Br 94% |
| 100 | 124.4 | 3.73 | A | Raman and infrared | 16.6 | Br 96% |
| 101 | 125.0 | 3.75 | A | Raman and infrared | 12.4 | Br 96% |
| 102 | 125.7 | 3.77 | A | Raman and infrared | 12.9 | Br 95% |
| 103 | 126.1 | 3.78 | A | Raman and infrared | 19.2 | Br 95% |
| 104 | 127.6 | 3.83 | A | Raman and infrared | 22.8 | Br 96% |
| 105 | 127.8 | 3.83 | A | Raman and infrared | 12.4 | Br 96% |
| 106 | 128.4 | 3.85 | A | Raman and infrared | 21.6 | Br 96% |
| 107 | 129.0 | 3.87 | A | Raman and infrared | 19.0 | Br 98% |
| 108 | 129.9 | 3.90 | A | Raman and infrared | 18.0 | Br 93% |
| 109 | 130.3 | 3.91 | A | Raman and infrared | 19.3 | Br 92% |
| 110 | 130.8 | 3.92 | A | Raman and infrared | 21.3 | Br 97% |
| 111 | 132.2 | 3.96 | A | Raman and infrared | 22.9 | Br 96% |
| 112 | 133.1 | 3.99 | A | Raman and infrared | 23.4 | Br 92% |
| 113 | 134.3 | 4.02 | A | Raman and infrared | 17.9 | Br 97% |
| 114 | 134.8 | 4.04 | A | Raman and infrared | 27.2 | Br 94% |
| 115 | 135.3 | 4.06 | A | Raman and infrared | 18.0 | Br 95% |
| 116 | 136.2 | 4.08 | A | Raman and infrared | 17.9 | Br 96% |
| 117 | 136.8 | 4.10 | A | Raman and infrared | 21.1 | Br 93% |
| 118 | 138.5 | 4.15 | A | Raman and infrared | 19.9 | Br 96% |
| 119 | 139.2 | 4.17 | A | Raman and infrared | 15.3 | Br 96% |
| 120 | 141.1 | 4.23 | A | Raman and infrared | 13.6 | Br 98% |
| 121 | 144.8 | 4.34 | A | Raman and infrared | 8.3 | Br 73%, Ag 19% |
| 122 | 150.5 | 4.51 | A | Raman and infrared | 5.7 | K 56%, Br 41% |
| 123 | 152.9 | 4.58 | A | Raman and infrared | 23.6 | Br 82% |
| 124 | 153.3 | 4.60 | A | Raman and infrared | 18.5 | Br 91% |
| 125 | 154.1 | 4.62 | A | Raman and infrared | 15.2 | Br 88% |
| 126 | 154.9 | 4.64 | A | Raman and infrared | 16.8 | Br 73%, Y 15% |
| 127 | 155.7 | 4.67 | A | Raman and infrared | 18.7 | Br 86% |
| 128 | 156.1 | 4.68 | A | Raman and infrared | 13.4 | Br 94% |
| 129 | 156.9 | 4.70 | A | Raman and infrared | 13.5 | Br 92% |
| 130 | 157.2 | 4.71 | A | Raman and infrared | 25.1 | Br 75%, K 17% |
| 131 | 157.7 | 4.73 | A | Raman and infrared | 30.8 | Br 80% |
| 132 | 158.2 | 4.74 | A | Raman and infrared | 16.9 | Br 84% |
| 133 | 159.0 | 4.77 | A | Raman and infrared | 16.5 | Br 92% |
| 134 | 160.0 | 4.80 | A | Raman and infrared | 29.0 | Br 77%, Y 16% |
| 135 | 160.8 | 4.82 | A | Raman and infrared | 19.9 | Br 86% |
| 136 | 161.7 | 4.85 | A | Raman and infrared | 18.9 | Br 64%, Y 19%, K 16% |
| 137 | 161.8 | 4.85 | A | Raman and infrared | 11.7 | Br 49%, K 27%, Y 24% |
| 138 | 163.5 | 4.90 | A | Raman and infrared | 12.4 | Br 45%, K 31%, Y 24% |
| 139 | 164.9 | 4.94 | A | Raman and infrared | 9.3 | Br 59%, K 33% |
| 140 | 165.7 | 4.97 | A | Raman and infrared | 17.4 | Br 62%, Y 22%, K 16% |
| 141 | 169.0 | 5.07 | A | Raman and infrared | 11.9 | Br 50%, Y 43% |
| 142 | 171.0 | 5.13 | A | Raman and infrared | 15.2 | Y 49%, Br 49% |
| 143 | 173.5 | 5.20 | A | Raman and infrared | 20.6 | Br 51%, Y 48% |
| 144 | 175.1 | 5.25 | A | Raman and infrared | 22.7 | Y 52%, Br 47% |
| 145 | 176.1 | 5.28 | A | Raman and infrared | 26.4 | Y 50%, Br 48% |
| 146 | 179.3 | 5.37 | A | Raman and infrared | 21.4 | Y 53%, Br 44% |
| 147 | 180.6 | 5.41 | A | Raman and infrared | 21.6 | Y 53%, Br 43% |
| 148 | 181.8 | 5.45 | A | Raman and infrared | 25.2 | Y 52%, Br 47% |
| 149 | 182.9 | 5.48 | A | Raman and infrared | 25.3 | Y 49%, Br 42% |
| 150 | 186.7 | 5.60 | A | Raman and infrared | 23.8 | Br 50%, Y 47% |
| 151 | 187.5 | 5.62 | A | Raman and infrared | 22.7 | Y 52%, Br 46% |
| 152 | 188.9 | 5.66 | A | Raman and infrared | 14.8 | Br 54%, Y 43% |
| 153 | 191.7 | 5.75 | A | Raman and infrared | 12.4 | Br 63%, Y 35% |
| 154 | 193.8 | 5.81 | A | Raman and infrared | 15.6 | Y 52%, Br 47% |
| 155 | 197.7 | 5.93 | A | Raman and infrared | 8.7 | Br 73%, Y 26% |
| 156 | 198.8 | 5.96 | A | Raman and infrared | 16.4 | Y 58%, Br 40% |
| 157 | 202.7 | 6.08 | A | Raman and infrared | 21.2 | Y 53%, Br 47% |
| 158 | 203.8 | 6.11 | A | Raman and infrared | 21.5 | Y 53%, Br 45% |
| 159 | 205.6 | 6.16 | A | Raman and infrared | 20.1 | Y 62%, Br 37% |
| 160 | 207.4 | 6.22 | A | Raman and infrared | 17.0 | Y 64%, Br 35% |
| 161 | 209.5 | 6.28 | A | Raman and infrared | 18.5 | Y 62%, Br 37% |
| 162 | 210.5 | 6.31 | A | Raman and infrared | 23.0 | Y 59%, Br 40% |
| 163 | 210.7 | 6.32 | A | Raman and infrared | 21.5 | Y 63%, Br 37% |
| 164 | 212.1 | 6.36 | A | Raman and infrared | 17.5 | Y 65%, Br 35% |
| 165 | 212.8 | 6.38 | A | Raman and infrared | 18.5 | Y 63%, Br 36% |
| 166 | 214.7 | 6.44 | A | Raman and infrared | 16.8 | Y 68%, Br 32% |
| 167 | 214.8 | 6.44 | A | Raman and infrared | 11.6 | Y 67%, Br 32% |
| 168 | 216.4 | 6.49 | A | Raman and infrared | 19.9 | Y 66%, Br 33% |
| 169 | 220.3 | 6.60 | A | Raman and infrared | 14.5 | Y 66%, Br 33% |
| 170 | 222.9 | 6.68 | A | Raman and infrared | 19.3 | Y 67%, Br 32% |
| 171 | 223.0 | 6.69 | A | Raman and infrared | 15.8 | Y 67%, Br 33% |
| 172 | 224.4 | 6.73 | A | Raman and infrared | 18.0 | Y 69%, Br 30% |
| 173 | 226.0 | 6.77 | A | Raman and infrared | 17.0 | Y 66%, Br 33% |
| 174 | 228.9 | 6.86 | A | Raman and infrared | 18.9 | Y 63%, Br 34% |
| 175 | 232.5 | 6.97 | A | Raman and infrared | 14.8 | Y 68%, Br 32% |
| 176 | 236.2 | 7.08 | A | Raman and infrared | 3.7 | Br 57%, Au 35%; stretches Au–Br |
| 177 | 246.5 | 7.39 | A | Raman and infrared | 3.2 | Br 59%, Au 38%; stretches Au–Br |

The eigenvectors of the lowest and highest modes follow, weighted by mass and of unit length, with one partner of any degenerate set:

| Atom | 15 cm⁻¹ (A) | 19 cm⁻¹ (A) | 21 cm⁻¹ (A) | 236 cm⁻¹ (A) | 246 cm⁻¹ (A) |
| --- | --- | --- | --- | --- | --- |
| K1 | -0.030 -0.046 -0.034 | 0.170 -0.196 0.041 | -0.026 0.032 -0.005 | 0.000 0.002 0.009 | 0.001 0.004 -0.006 |
| K2 | 0.086 -0.134 0.005 | -0.011 -0.064 -0.014 | -0.150 0.170 -0.069 | 0.000 0.000 0.006 | 0.001 0.005 -0.006 |
| Br1 | -0.092 -0.006 0.013 | 0.073 0.034 0.111 | 0.040 -0.046 -0.030 | 0.001 0.013 -0.005 | 0.009 0.019 -0.017 |
| Br2 | -0.056 -0.070 -0.034 | 0.206 0.080 0.022 | -0.005 -0.159 -0.017 | 0.025 -0.016 -0.018 | 0.000 -0.004 0.000 |
| Br3 | -0.028 0.029 0.071 | 0.093 0.040 0.089 | 0.088 0.044 -0.117 | -0.008 0.014 -0.011 | -0.120 0.298 -0.387 |
| Br4 | -0.055 -0.044 -0.077 | 0.135 0.070 -0.038 | 0.086 -0.138 -0.108 | 0.008 0.025 -0.012 | -0.001 -0.001 0.001 |
| Br5 | 0.133 0.049 -0.056 | -0.102 0.011 -0.035 | -0.041 0.022 -0.010 | 0.006 -0.023 0.037 | 0.000 -0.018 0.003 |
| Br6 | 0.018 0.007 -0.008 | 0.009 0.016 -0.047 | -0.010 -0.064 0.013 | 0.027 0.001 0.015 | -0.003 -0.002 -0.010 |
| Br7 | -0.067 -0.041 0.034 | -0.071 0.024 0.054 | -0.082 0.015 0.021 | 0.000 -0.004 0.003 | 0.002 0.001 0.004 |
| Br8 | 0.016 -0.014 -0.059 | 0.063 0.015 0.045 | -0.095 -0.126 0.131 | -0.009 -0.003 -0.020 | -0.001 0.002 0.005 |
| Br9 | 0.111 0.009 -0.079 | -0.026 0.017 -0.042 | -0.114 0.087 0.063 | 0.004 -0.012 0.016 | -0.003 -0.007 0.001 |
| Br10 | 0.038 -0.014 -0.076 | -0.024 0.029 0.029 | -0.064 -0.050 0.145 | -0.047 0.006 0.005 | -0.003 -0.003 -0.011 |
| Br11 | -0.039 -0.048 0.013 | -0.047 -0.039 0.012 | 0.031 -0.048 -0.028 | 0.000 0.005 -0.007 | -0.001 0.001 -0.001 |
| Br12 | -0.015 -0.053 -0.008 | 0.039 -0.131 0.026 | -0.006 -0.004 -0.018 | 0.005 -0.004 -0.009 | 0.012 -0.005 0.018 |
| Br13 | -0.044 -0.044 -0.069 | 0.078 0.042 0.052 | 0.073 -0.075 0.164 | 0.007 -0.009 -0.006 | 0.007 -0.005 -0.002 |
| Br14 | -0.045 -0.042 -0.069 | 0.128 0.050 0.039 | 0.046 -0.070 0.128 | 0.005 -0.009 -0.004 | 0.005 -0.002 -0.003 |
| Br15 | -0.012 -0.055 0.003 | 0.202 -0.152 -0.097 | -0.058 0.002 -0.074 | 0.007 0.018 -0.013 | -0.002 -0.008 0.007 |
| Br16 | -0.082 -0.100 -0.132 | -0.053 -0.076 -0.023 | -0.004 0.124 0.001 | 0.004 -0.002 0.002 | -0.002 0.002 0.004 |
| Br17 | -0.036 -0.066 -0.013 | 0.000 -0.141 -0.038 | 0.017 0.013 0.003 | 0.011 -0.008 -0.011 | -0.003 0.003 0.005 |
| Br18 | 0.070 -0.134 -0.073 | 0.028 -0.051 0.056 | -0.206 0.088 0.056 | 0.003 0.012 -0.010 | -0.002 -0.007 0.006 |
| Br19 | -0.061 -0.032 -0.013 | 0.067 -0.008 -0.016 | 0.172 -0.075 -0.001 | -0.011 0.002 -0.022 | -0.020 0.005 -0.020 |
| Br20 | -0.080 -0.010 0.001 | -0.035 -0.060 0.069 | 0.084 -0.007 -0.028 | 0.002 -0.002 -0.010 | -0.017 0.012 0.003 |
| Br21 | 0.083 0.027 -0.008 | -0.053 0.038 -0.017 | 0.044 -0.022 -0.051 | 0.011 -0.018 0.031 | -0.006 0.009 -0.021 |
| Br22 | -0.014 -0.049 -0.001 | -0.116 0.019 0.032 | -0.003 0.002 -0.021 | -0.014 -0.005 0.017 | -0.025 0.008 -0.001 |
| Br23 | -0.037 -0.021 -0.007 | 0.068 0.051 0.008 | -0.003 -0.076 0.048 | -0.002 -0.003 -0.002 | 0.005 0.009 -0.014 |
| Br24 | -0.086 -0.033 0.013 | 0.011 -0.029 0.007 | 0.065 -0.099 0.012 | -0.017 -0.001 -0.022 | -0.017 0.007 0.003 |
| Br25 | 0.071 -0.030 -0.038 | -0.184 -0.002 -0.012 | 0.067 0.025 -0.042 | 0.013 -0.037 0.067 | -0.018 0.008 -0.017 |
| Br26 | -0.058 -0.088 0.075 | -0.117 -0.031 0.032 | 0.028 0.064 -0.046 | 0.018 -0.003 0.013 | -0.024 0.014 0.002 |
| Br27 | -0.079 -0.041 0.032 | -0.052 -0.001 -0.004 | 0.045 -0.056 -0.037 | 0.003 -0.007 -0.002 | -0.005 0.006 0.001 |
| Br28 | -0.057 -0.036 -0.007 | -0.080 0.002 0.055 | 0.029 -0.049 0.022 | 0.003 0.001 -0.004 | -0.007 0.007 0.001 |
| Br29 | 0.057 0.125 0.073 | -0.074 0.013 -0.003 | -0.125 0.092 0.123 | 0.424 -0.116 0.156 | -0.016 -0.001 -0.005 |
| Br30 | 0.124 0.100 0.096 | -0.133 -0.026 0.071 | 0.051 0.130 -0.065 | 0.006 0.015 -0.027 | -0.126 0.382 -0.403 |
| Br31 | 0.162 0.192 -0.051 | -0.060 0.010 -0.003 | -0.128 0.084 -0.063 | -0.016 0.020 0.016 | -0.001 -0.005 0.000 |
| Br32 | 0.028 0.051 0.149 | -0.092 0.005 0.074 | -0.090 0.048 -0.077 | 0.504 -0.229 0.113 | -0.007 0.018 -0.008 |
| Br33 | -0.051 -0.042 0.001 | -0.021 -0.013 0.018 | 0.020 0.012 0.014 | -0.008 0.005 -0.028 | 0.002 0.001 0.004 |
| Br34 | 0.026 -0.088 -0.013 | -0.020 -0.049 0.014 | 0.003 0.145 -0.057 | -0.012 0.005 0.003 | 0.014 -0.011 0.025 |
| Br35 | -0.036 -0.038 -0.037 | 0.187 -0.026 -0.107 | -0.024 -0.090 0.042 | -0.001 -0.006 -0.009 | -0.003 -0.005 0.000 |
| Br36 | 0.003 0.003 -0.002 | 0.057 0.033 -0.170 | 0.053 -0.027 -0.019 | 0.044 0.001 0.041 | -0.005 -0.002 -0.013 |
| Br37 | -0.066 -0.023 0.023 | 0.013 -0.048 0.014 | 0.017 -0.061 -0.017 | -0.008 0.003 -0.018 | 0.005 0.003 0.007 |
| Br38 | 0.034 0.004 0.017 | 0.066 0.062 -0.135 | -0.032 -0.005 -0.020 | 0.021 -0.001 0.019 | 0.000 0.002 0.007 |
| Br39 | -0.064 -0.014 -0.012 | 0.159 0.056 -0.032 | 0.032 -0.050 0.055 | -0.014 0.002 -0.031 | 0.001 -0.010 0.001 |
| Br40 | 0.031 0.018 -0.080 | 0.013 0.072 -0.009 | 0.044 -0.009 -0.024 | -0.010 0.008 0.009 | -0.002 -0.002 -0.010 |
| Br41 | 0.099 0.035 0.016 | -0.092 0.002 -0.153 | -0.029 0.012 -0.009 | -0.012 0.011 0.012 | 0.006 -0.001 -0.004 |
| Br42 | 0.088 0.034 0.015 | -0.115 0.001 -0.164 | 0.048 0.029 -0.027 | -0.011 0.007 0.012 | 0.011 -0.007 -0.002 |
| Y1 | 0.007 -0.086 -0.011 | -0.006 -0.061 0.029 | -0.080 0.012 0.026 | -0.008 -0.017 0.011 | -0.002 -0.003 -0.024 |
| Y2 | 0.097 0.067 -0.066 | -0.068 0.006 -0.014 | -0.078 0.046 0.037 | 0.028 0.056 -0.101 | 0.009 0.017 0.007 |
| Y3 | -0.031 -0.039 -0.036 | 0.112 0.023 0.022 | 0.017 -0.093 0.077 | 0.015 0.024 0.053 | -0.010 0.012 -0.002 |
| Y4 | -0.028 -0.040 -0.039 | 0.055 0.054 -0.013 | 0.038 -0.083 0.098 | 0.004 0.026 0.043 | 0.011 0.000 0.039 |
| Y5 | 0.043 0.001 0.043 | -0.134 -0.006 0.044 | 0.010 0.055 -0.044 | -0.006 0.146 -0.096 | 0.108 -0.090 0.009 |
| Y6 | -0.085 -0.016 0.012 | 0.056 0.012 0.047 | 0.070 -0.054 -0.024 | 0.009 -0.025 0.009 | 0.060 -0.080 0.008 |
| Y7 | -0.046 -0.069 0.016 | -0.094 0.013 0.022 | 0.002 -0.028 -0.018 | -0.008 0.018 0.003 | 0.031 -0.012 0.003 |
| Y8 | -0.085 -0.025 0.010 | -0.031 -0.033 0.028 | 0.065 -0.057 0.007 | 0.012 0.007 0.057 | 0.018 -0.014 -0.003 |
| Y9 | -0.039 -0.032 -0.043 | 0.142 0.066 -0.075 | 0.038 -0.083 -0.010 | -0.050 -0.009 0.050 | 0.006 0.009 0.009 |
| Y10 | -0.023 -0.059 -0.003 | 0.062 -0.065 -0.035 | -0.006 0.014 -0.020 | -0.021 -0.012 0.049 | -0.004 -0.001 -0.029 |
| Y11 | 0.065 0.029 -0.042 | -0.074 0.018 -0.101 | 0.044 -0.010 -0.019 | -0.035 -0.020 -0.127 | 0.005 -0.005 0.040 |
| Y12 | 0.083 0.030 -0.010 | -0.056 0.015 -0.078 | -0.022 0.052 -0.031 | -0.004 -0.012 -0.074 | -0.012 0.015 -0.006 |
| Ag1 | -0.050 -0.096 -0.017 | 0.184 0.119 -0.033 | 0.138 -0.270 -0.036 | 0.002 0.001 0.004 | 0.003 0.000 0.002 |
| Ag2 | -0.084 0.496 -0.043 | -0.119 0.068 0.024 | -0.108 0.137 0.043 | -0.012 -0.003 -0.013 | 0.000 0.001 0.001 |
| Au1 | 0.055 0.170 0.251 | -0.144 0.003 0.084 | -0.152 0.182 0.050 | -0.562 0.103 -0.131 | 0.013 -0.014 0.000 |
| Au2 | 0.090 0.152 0.159 | -0.032 0.005 0.131 | 0.101 0.215 -0.099 | -0.001 -0.007 0.033 | 0.069 -0.339 0.506 |

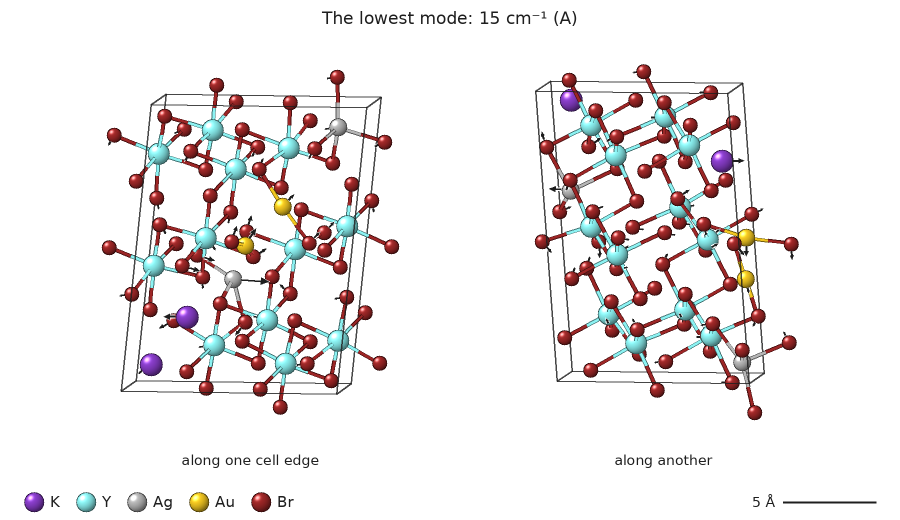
The lowest mode of ordering F2-1 (P1), at 15 cm⁻¹ (A). Its kinetic energy and motion: Br 47%, Ag 27%, Au 15%. The arrows give the atoms' displacements, much enlarged and seen along two edges of the cell. Those under 15% of the largest are left out.

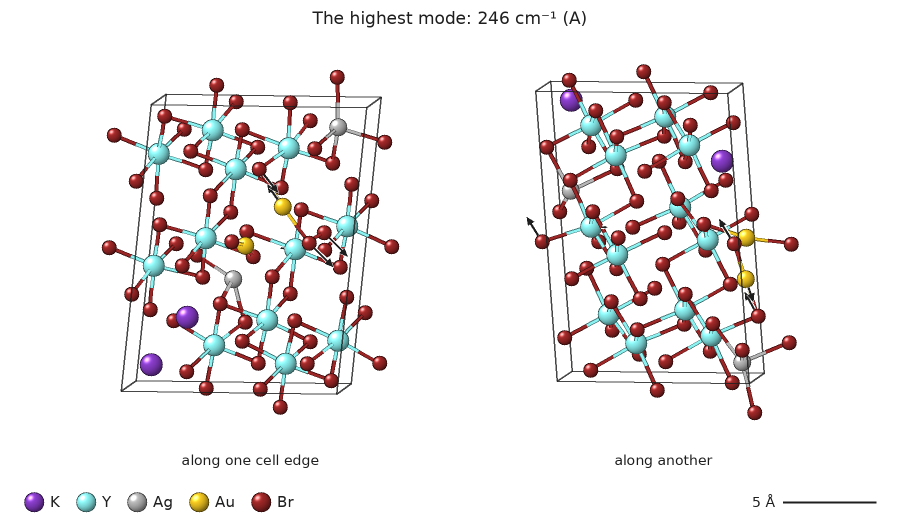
The highest mode of ordering F2-1 (P1), at 246 cm⁻¹ (A). Its kinetic energy and motion: Br 59%, Au 38%; stretches Au–Br. The arrows give the atoms' displacements, much enlarged and seen along two edges of the cell. Those under 15% of the largest are left out.

#### Convergence and error bars

To test the settings, a mode was frozen in, by 0.03 Å for the atom that moves most, in both senses. The table has its normal coordinate Q in Å √amu, and the returned forces projected on it, in eV/(Å √amu). The frequency is 521.47 times the root of (F₋ − F₊)/2Q.

| Mode | k-mesh | Cutoff (eV) | Q | F₊ | F₋ | cm⁻¹ |
| --- | --- | --- | --- | --- | --- | --- |
| 171 cm⁻¹ (A) | 2×2×2 | 500 | 0.69160 | -0.075667 | 0.073400 | 171.19 |
| 171 cm⁻¹ (A) | 4×3×3 | 500 | 0.69160 | -0.075669 | 0.073401 | 171.19 |
| 171 cm⁻¹ (A) | 2×2×2 | 650 | 0.69160 | -0.075600 | 0.073400 | 171.15 |
| 246 cm⁻¹ (A) | 2×2×2 | 500 | 0.47100 | -0.107052 | 0.104817 | 247.31 |
| 246 cm⁻¹ (A) | 4×3×3 | 500 | 0.47100 | -0.107053 | 0.104816 | 247.31 |
| 246 cm⁻¹ (A) | 2×2×2 | 650 | 0.47100 | -0.107088 | 0.104833 | 247.34 |

So the mode at 171 cm⁻¹ (A) moves by 0.00 for the finer mesh, 0.04 for the higher cutoff, 0.16 for freezing the mode in place of single atoms and 0.02 for the noise in the force constants, which add in quadrature to ±0.2 cm⁻¹.

So the mode at 246 cm⁻¹ (A) moves by 0.00 for the finer mesh, 0.03 for the higher cutoff, 0.81 for freezing the mode in place of single atoms and 0.01 for the noise in the force constants, which add in quadrature to ±0.9 cm⁻¹.

The error bars are numerical, and rounded up. They leave out the functional's own error, which is usually the larger, and all effects of temperature.

#### Against the learned potential

The search for structures calculated the same modes in its learned interatomic potential, which is neither PET-MAD nor PET-OMat, and returned the frequencies in the last column.

| Place | DFT (cm⁻¹) | Potential (cm⁻¹) |
| --- | --- | --- |
| 1 | 15 | 16 |
| 2 | 19 | 18 |
| 3 | 21 | 20 |
| 4 | 21 | 20 |
| 5 | 22 | 22 |
| 6 | 24 | 23 |
| 7 | 25 | 24 |
| 8 | 26 | 25 |
| 9 | 26 | 25 |
| 10 | 28 | 26 |
| 11 | 28 | 27 |
| 12 | 29 | 28 |
| 13 | 30 | 29 |
| 14 | 31 | 30 |
| 15 | 31 | 30 |
| 16 | 33 | 32 |
| 17 | 35 | 34 |
| 18 | 36 | 36 |
| 19 | 36 | 36 |
| 20 | 37 | 37 |
| 21 | 38 | 38 |
| 22 | 38 | 39 |
| 23 | 39 | 39 |
| 24 | 41 | 40 |
| 25 | 42 | 40 |
| 26 | 42 | 41 |
| 27 | 42 | 42 |
| 28 | 44 | 43 |
| 29 | 45 | 44 |
| 30 | 45 | 45 |
| 31 | 46 | 45 |
| 32 | 47 | 46 |
| 33 | 47 | 46 |
| 34 | 48 | 47 |
| 35 | 48 | 48 |
| 36 | 49 | 48 |
| 37 | 49 | 48 |
| 38 | 50 | 49 |
| 39 | 50 | 50 |
| 40 | 51 | 51 |
| 41 | 51 | 51 |
| 42 | 52 | 51 |
| 43 | 53 | 51 |
| 44 | 53 | 52 |
| 45 | 55 | 54 |
| 46 | 55 | 54 |
| 47 | 55 | 55 |
| 48 | 55 | 55 |
| 49 | 56 | 55 |
| 50 | 57 | 56 |
| 51 | 57 | 56 |
| 52 | 58 | 57 |
| 53 | 59 | 58 |
| 54 | 59 | 59 |
| 55 | 60 | 59 |
| 56 | 60 | 60 |
| 57 | 62 | 61 |
| 58 | 64 | 64 |
| 59 | 65 | 64 |
| 60 | 67 | 66 |
| 61 | 68 | 67 |
| 62 | 69 | 68 |
| 63 | 70 | 70 |
| 64 | 71 | 71 |
| 65 | 72 | 72 |
| 66 | 73 | 72 |
| 67 | 74 | 73 |
| 68 | 74 | 74 |
| 69 | 75 | 74 |
| 70 | 77 | 76 |
| 71 | 78 | 78 |
| 72 | 79 | 79 |
| 73 | 81 | 81 |
| 74 | 82 | 82 |
| 75 | 84 | 85 |
| 76 | 86 | 86 |
| 77 | 87 | 87 |
| 78 | 89 | 89 |
| 79 | 90 | 90 |
| 80 | 92 | 92 |
| 81 | 93 | 93 |
| 82 | 94 | 94 |
| 83 | 95 | 95 |
| 84 | 96 | 96 |
| 85 | 97 | 98 |
| 86 | 98 | 99 |
| 87 | 99 | 100 |
| 88 | 99 | 101 |
| 89 | 100 | 101 |
| 90 | 101 | 102 |
| 91 | 102 | 103 |
| 92 | 115 | 116 |
| 93 | 118 | 118 |
| 94 | 119 | 122 |
| 95 | 121 | 123 |
| 96 | 122 | 125 |
| 97 | 122 | 126 |
| 98 | 124 | 127 |
| 99 | 124 | 127 |
| 100 | 124 | 128 |
| 101 | 125 | 128 |
| 102 | 126 | 129 |
| 103 | 126 | 130 |
| 104 | 128 | 130 |
| 105 | 128 | 131 |
| 106 | 128 | 131 |
| 107 | 129 | 132 |
| 108 | 130 | 133 |
| 109 | 130 | 133 |
| 110 | 131 | 134 |
| 111 | 132 | 135 |
| 112 | 133 | 136 |
| 113 | 134 | 137 |
| 114 | 135 | 138 |
| 115 | 135 | 138 |
| 116 | 136 | 139 |
| 117 | 137 | 140 |
| 118 | 139 | 142 |
| 119 | 139 | 142 |
| 120 | 141 | 144 |
| 121 | 145 | 147 |
| 122 | 151 | 150 |
| 123 | 153 | 155 |
| 124 | 153 | 156 |
| 125 | 154 | 157 |
| 126 | 155 | 158 |
| 127 | 156 | 158 |
| 128 | 156 | 159 |
| 129 | 157 | 159 |
| 130 | 157 | 160 |
| 131 | 158 | 160 |
| 132 | 158 | 161 |
| 133 | 159 | 161 |
| 134 | 160 | 162 |
| 135 | 161 | 163 |
| 136 | 162 | 164 |
| 137 | 162 | 166 |
| 138 | 163 | 167 |
| 139 | 165 | 168 |
| 140 | 166 | 170 |
| 141 | 169 | 176 |
| 142 | 171 | 179 |
| 143 | 173 | 181 |
| 144 | 175 | 181 |
| 145 | 176 | 183 |
| 146 | 179 | 185 |
| 147 | 181 | 187 |
| 148 | 182 | 188 |
| 149 | 183 | 189 |
| 150 | 187 | 193 |
| 151 | 187 | 194 |
| 152 | 189 | 195 |
| 153 | 192 | 199 |
| 154 | 194 | 200 |
| 155 | 198 | 204 |
| 156 | 199 | 205 |
| 157 | 203 | 209 |
| 158 | 204 | 210 |
| 159 | 206 | 212 |
| 160 | 207 | 214 |
| 161 | 210 | 216 |
| 162 | 211 | 217 |
| 163 | 211 | 217 |
| 164 | 212 | 218 |
| 165 | 213 | 220 |
| 166 | 215 | 221 |
| 167 | 215 | 221 |
| 168 | 216 | 223 |
| 169 | 220 | 227 |
| 170 | 223 | 229 |
| 171 | 223 | 229 |
| 172 | 224 | 231 |
| 173 | 226 | 233 |
| 174 | 229 | 235 |
| 175 | 233 | 239 |
| 176 | 236 | 247 |
| 177 | 246 | 254 |

Paired in order of frequency, the learned potential's 177 optical modes differ from DFT's by 4 cm⁻¹ in root mean square, and by 11 at most. Above 100 cm⁻¹ the potential is 2.7% higher at the median. Its lowest is 16 cm⁻¹ and its highest 254. Each method is on its own relaxed cell.

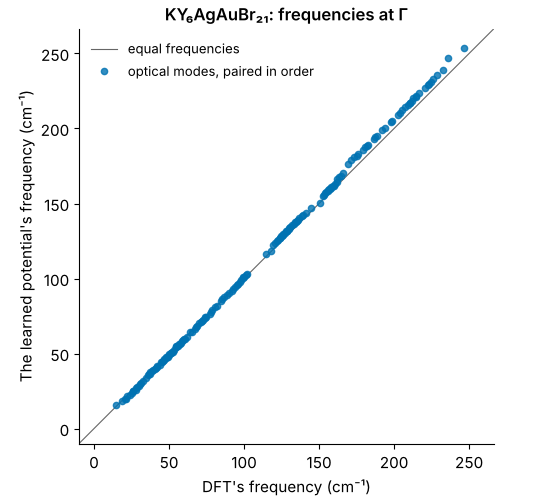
The optical frequencies at Γ of ordering F2-1 (P1), in the learned potential against DFT, paired in order of frequency and not by symmetry. An imaginary frequency is drawn as negative.

### Ordering F2-2 (P1)

#### The relaxed cell

Frequencies are curvatures of the energy at its minimum, and a low one moves a lot with a small error in the structure. So the cell and the atoms were relaxed again with the settings that give the forces: r²SCAN+rVV10 in our DFT code, with projector-augmented waves up to 500 eV and a mesh of 2×2×2 k-points through Γ. All the runs here are without spin polarisation or spin–orbit coupling. Our DFT code's steps follow, between which the energy can also shift slightly as the basis follows the cell. The aim was forces under 0.004 eV/Å and stresses under 0.01 GPa.

| Step | Energy above the lowest (meV/atom) | Largest force component (eV/Å) | Pressure (GPa) |
| --- | --- | --- | --- |
| 1 | 0.055 | 0.0191 | -0.050 |
| 2 | 0.052 | 0.0386 | 0.046 |
| 3 | 0.020 | 0.0224 | 0.003 |
| 4 | 0.001 | 0.0042 | 0.000 |
| 5 | 0.000 | 0.0015 | 0.000 |
| 6 | 0.000 | 0.0004 | 0.000 |

The volume went from 33.636 to 33.497 Å³ per atom. The total energy at rest is -3471.0252 eV per atom, which compares only with runs of the same build and settings. The space group is P1 and the point group 1. The gap on this mesh is 3.17 eV. The primitive cell that it returned, averaged over that symmetry, has these vectors, as rows in Å. They fix the Cartesian axes x, y and z of every tensor below:

```
10.8766   0.0188   0.0103
 3.0180  11.8510  -0.0013
 1.7998   1.7230  15.6004
```

| Atom | Fractional coordinates in the primitive cell |
| --- | --- |
| K1 | 0.93103 0.88139 0.93055 |
| K2 | 0.09474 0.08206 0.05396 |
| Br1 | 0.79598 0.84513 0.77733 |
| Br2 | 0.99174 0.11879 0.87019 |
| Br3 | 0.02493 0.52910 0.78540 |
| Br4 | 0.21295 0.80439 0.85499 |
| Br5 | 0.75390 0.08820 0.56997 |
| Br6 | 0.88556 0.31152 0.67141 |
| Br7 | 0.33392 0.36928 0.28811 |
| Br8 | 0.45413 0.26559 0.05442 |
| Br9 | 0.66701 0.29319 0.37082 |
| Br10 | 0.54774 0.38664 0.60253 |
| Br11 | 0.24281 0.57234 0.08835 |
| Br12 | 0.12502 0.34040 0.98266 |
| Br13 | 0.39631 0.47489 0.83078 |
| Br14 | 0.61766 0.17644 0.82485 |
| Br15 | 0.81020 0.18331 0.13420 |
| Br16 | 0.96704 0.43865 0.20987 |
| Br17 | 0.01145 0.85937 0.12290 |
| Br18 | 0.19867 0.13755 0.21562 |
| Br19 | 0.74978 0.41285 0.90547 |
| Br20 | 0.87223 0.63653 0.00806 |
| Br21 | 0.33056 0.70574 0.61765 |
| Br22 | 0.44809 0.60200 0.38807 |
| Br23 | 0.66003 0.61620 0.70335 |
| Br24 | 0.53997 0.71799 0.94019 |
| Br25 | 0.24426 0.89990 0.41359 |
| Br26 | 0.11148 0.66811 0.32177 |
| Br27 | 0.38338 0.81067 0.16491 |
| Br28 | 0.60070 0.51123 0.16135 |
| Br29 | 0.78745 0.54042 0.46544 |
| Br30 | 0.96098 0.79649 0.53016 |
| Br31 | 0.02213 0.22600 0.42990 |
| Br32 | 0.22462 0.45092 0.54087 |
| Br33 | 0.73475 0.74725 0.24486 |
| Br34 | 0.87830 0.98116 0.34516 |
| Br35 | 0.35743 0.03094 0.93763 |
| Br36 | 0.46334 0.93914 0.70561 |
| Br37 | 0.65724 0.95197 0.04547 |
| Br38 | 0.54030 0.06057 0.27284 |
| Br39 | 0.26237 0.24310 0.74682 |
| Br40 | 0.12113 0.02135 0.63864 |
| Br41 | 0.38489 0.14686 0.49351 |
| Br42 | 0.60718 0.85187 0.48467 |
| Y1 | 0.21471 0.34969 0.14131 |
| Y2 | 0.78848 0.30778 0.51675 |
| Y3 | 0.36826 0.25866 0.89419 |
| Y4 | 0.64482 0.39315 0.75837 |
| Y5 | 0.20899 0.68230 0.47932 |
| Y6 | 0.77493 0.63740 0.84711 |
| Y7 | 0.35389 0.59600 0.23253 |
| Y8 | 0.63470 0.72609 0.09452 |
| Y9 | 0.22366 0.01780 0.79445 |
| Y10 | 0.77907 0.96673 0.19081 |
| Y11 | 0.35697 0.92703 0.55760 |
| Y12 | 0.63451 0.07076 0.42712 |
| Ag1 | 0.93569 0.21241 0.26782 |
| Ag2 | 0.07601 0.43052 0.35731 |
| Au1 | 0.99812 0.50437 0.51854 |
| Au2 | 0.98968 0.65722 0.65464 |

#### Displaced cells and force constants

Each atom that symmetry doesn't relate to an earlier one was moved by 0.015 Å, in as many directions as its site's symmetry needs, and in both senses unless symmetry turns one into the other. That takes 360 cells, where there would be 360 without symmetry. Our DFT code returned these energies in eV (at zero smearing) and forces along x, y and z in eV/Å, with the shifts in Å:

```
at rest; energy -208261.511946
K1 0.00000 -0.00002 0.00002
K2 -0.00002 0.00010 -0.00010
Br1 -0.00006 0.00013 0.00019
Br2 -0.00010 -0.00001 -0.00006
Br3 0.00011 -0.00019 0.00016
Br4 0.00000 0.00011 0.00006
Br5 0.00003 -0.00002 0.00003
Br6 -0.00004 -0.00004 0.00018
Br7 0.00007 0.00007 0.00006
Br8 -0.00008 -0.00001 0.00001
Br9 0.00008 0.00013 -0.00001
Br10 -0.00007 0.00000 0.00015
Br11 -0.00002 -0.00009 -0.00011
Br12 -0.00002 -0.00009 -0.00013
Br13 0.00000 0.00009 0.00000
Br14 -0.00007 -0.00004 0.00011
Br15 -0.00003 -0.00006 -0.00023
Br16 -0.00013 0.00039 -0.00002
Br17 0.00000 -0.00018 0.00013
Br18 -0.00013 -0.00013 0.00007
Br19 -0.00005 0.00004 0.00003
Br20 -0.00004 0.00010 0.00016
Br21 0.00000 0.00001 0.00001
Br22 -0.00003 0.00000 0.00005
Br23 -0.00006 0.00004 -0.00015
Br24 0.00013 -0.00008 -0.00013
Br25 -0.00001 -0.00003 -0.00012
Br26 -0.00004 0.00005 -0.00005
Br27 -0.00008 -0.00003 0.00001
Br28 0.00004 -0.00005 0.00000
Br29 -0.00005 0.00015 0.00000
Br30 -0.00009 -0.00006 -0.00012
Br31 0.00011 -0.00003 0.00036
Br32 0.00000 0.00002 -0.00007
Br33 0.00009 0.00010 -0.00004
Br34 0.00011 0.00006 0.00002
Br35 -0.00009 -0.00001 0.00007
Br36 0.00003 0.00004 0.00000
Br37 0.00000 -0.00003 -0.00002
Br38 0.00007 -0.00014 -0.00007
Br39 -0.00005 0.00005 0.00005
Br40 -0.00002 0.00007 -0.00006
Br41 0.00017 -0.00005 -0.00005
Br42 0.00007 0.00003 -0.00001
Y1 0.00014 -0.00011 -0.00009
Y2 0.00017 -0.00008 -0.00012
Y3 0.00012 -0.00004 -0.00014
Y4 0.00010 -0.00012 -0.00007
Y5 0.00018 0.00004 0.00012
Y6 0.00002 0.00007 -0.00008
Y7 0.00009 0.00019 0.00009
Y8 0.00000 -0.00008 0.00013
Y9 -0.00002 -0.00008 0.00001
Y10 -0.00007 0.00005 -0.00011
Y11 -0.00007 -0.00006 0.00007
Y12 -0.00016 0.00008 0.00024
Ag1 0.00015 -0.00005 0.00003
Ag2 -0.00023 -0.00005 -0.00005
Au1 -0.00006 -0.00024 -0.00016
Au2 -0.00005 0.00009 -0.00023

K1 moved by 0.01500 0.00003 0.00001; energy -208261.511602
K1 -0.04585 -0.01203 0.00238
K2 0.00121 0.00207 0.00156
Br1 0.00773 0.00224 0.01069
Br2 0.00311 0.00570 -0.00234
Br3 0.00064 -0.00074 -0.00001
Br4 0.01558 -0.00734 -0.00640
Br5 0.00004 0.00002 0.00000
Br6 0.00017 -0.00012 0.00024
Br7 -0.00001 0.00007 -0.00003
Br8 -0.00040 0.00011 -0.00006
Br9 0.00010 0.00014 0.00002
Br10 -0.00011 -0.00001 0.00003
Br11 -0.00016 0.00008 -0.00047
Br12 -0.00015 -0.00023 -0.00021
Br13 -0.00035 0.00024 0.00008
Br14 -0.00055 0.00060 0.00010
Br15 0.00043 -0.00003 -0.00029
Br16 0.00006 0.00029 0.00004
Br17 0.00396 -0.00081 0.00467
Br18 -0.00020 -0.00025 -0.00009
Br19 -0.00034 -0.00069 -0.00004
Br20 0.00106 0.00294 -0.00106
Br21 0.00018 0.00014 0.00026
Br22 -0.00010 0.00005 0.00009
Br23 -0.00048 -0.00035 -0.00055
Br24 -0.00074 -0.00042 -0.00012
Br25 0.00009 0.00008 0.00005
Br26 -0.00009 0.00008 -0.00007
Br27 -0.00083 -0.00006 0.00037
Br28 -0.00052 -0.00042 0.00042
Br29 -0.00003 0.00008 0.00001
Br30 0.00011 -0.00012 -0.00032
Br31 0.00014 -0.00012 0.00041
Br32 0.00015 -0.00008 -0.00014
Br33 0.00058 0.00014 0.00065
Br34 0.00033 0.00006 0.00015
Br35 -0.00112 -0.00072 -0.00025
Br36 -0.00077 0.00018 0.00076
Br37 0.00740 -0.00311 -0.00302
Br38 0.00029 -0.00003 0.00023
Br39 -0.00078 -0.00083 0.00000
Br40 -0.00023 0.00014 0.00102
Br41 -0.00002 -0.00012 0.00013
Br42 -0.00016 0.00008 0.00017
Y1 0.00007 -0.00035 0.00013
Y2 -0.00006 -0.00009 -0.00026
Y3 0.00155 0.00019 0.00005
Y4 0.00013 -0.00028 0.00027
Y5 -0.00035 -0.00010 0.00009
Y6 0.00293 0.00572 0.00164
Y7 0.00093 0.00031 0.00024
Y8 0.00345 0.00248 -0.00284
Y9 0.00632 0.00498 -0.00492
Y10 -0.00420 -0.00001 -0.00228
Y11 0.00057 -0.00032 -0.00088
Y12 -0.00005 0.00009 0.00002
Ag1 0.00009 0.00003 0.00000
Ag2 -0.00029 -0.00004 -0.00009
Au1 -0.00010 -0.00012 -0.00012
Au2 -0.00035 0.00060 -0.00009

K1 moved by -0.01500 -0.00003 -0.00001; energy -208261.511604
K1 0.04550 0.01228 -0.00181
K2 -0.00126 -0.00185 -0.00175
Br1 -0.00802 -0.00212 -0.01068
Br2 -0.00330 -0.00561 0.00217
Br3 -0.00042 0.00035 0.00033
Br4 -0.01480 0.00722 0.00609
Br5 0.00002 -0.00007 0.00005
Br6 -0.00024 0.00004 0.00011
Br7 0.00015 0.00007 0.00015
Br8 0.00024 -0.00013 0.00009
Br9 0.00006 0.00013 -0.00003
Br10 -0.00004 0.00002 0.00028
Br11 0.00011 -0.00026 0.00025
Br12 0.00011 0.00006 -0.00004
Br13 0.00036 -0.00006 -0.00008
Br14 0.00041 -0.00069 0.00013
Br15 -0.00049 -0.00010 -0.00018
Br16 -0.00031 0.00049 -0.00007
Br17 -0.00398 0.00045 -0.00433
Br18 -0.00007 -0.00001 0.00022
Br19 0.00024 0.00077 0.00010
Br20 -0.00115 -0.00278 0.00140
Br21 -0.00019 -0.00012 -0.00025
Br22 0.00004 -0.00004 0.00000
Br23 0.00036 0.00042 0.00025
Br24 0.00100 0.00027 -0.00014
Br25 -0.00011 -0.00014 -0.00028
Br26 0.00000 0.00001 -0.00003
Br27 0.00067 0.00000 -0.00035
Br28 0.00059 0.00031 -0.00041
Br29 -0.00008 0.00022 -0.00001
Br30 -0.00029 0.00000 0.00008
Br31 0.00008 0.00006 0.00031
Br32 -0.00014 0.00011 0.00000
Br33 -0.00040 0.00007 -0.00073
Br34 -0.00011 0.00007 -0.00011
Br35 0.00094 0.00070 0.00039
Br36 0.00083 -0.00010 -0.00076
Br37 -0.00772 0.00318 0.00324
Br38 -0.00015 -0.00025 -0.00037
Br39 0.00068 0.00092 0.00010
Br40 0.00018 -0.00001 -0.00114
Br41 0.00037 0.00001 -0.00022
Br42 0.00031 -0.00001 -0.00019
Y1 0.00020 0.00013 -0.00031
Y2 0.00039 -0.00007 0.00001
Y3 -0.00130 -0.00027 -0.00033
Y4 0.00007 0.00005 -0.00041
Y5 0.00070 0.00017 0.00015
Y6 -0.00290 -0.00562 -0.00183
Y7 -0.00075 0.00007 -0.00006
Y8 -0.00346 -0.00267 0.00314
Y9 -0.00630 -0.00509 0.00486
Y10 0.00408 0.00011 0.00204
Y11 -0.00070 0.00020 0.00102
Y12 -0.00027 0.00008 0.00046
Ag1 0.00021 -0.00013 0.00005
Ag2 -0.00016 -0.00006 -0.00001
Au1 -0.00001 -0.00036 -0.00019
Au2 0.00024 -0.00041 -0.00036

K1 moved by 0.00370 0.01454 0.00000; energy -208261.511650
K1 -0.02302 -0.03484 -0.00119
K2 0.00217 0.00150 0.00201
Br1 0.00476 0.00176 0.00573
Br2 0.00641 0.01819 -0.00517
Br3 0.00018 -0.00074 -0.00056
Br4 -0.00295 0.00330 0.00097
Br5 0.00005 0.00001 0.00004
Br6 0.00009 -0.00020 0.00043
Br7 0.00002 -0.00009 0.00012
Br8 -0.00002 -0.00020 -0.00027
Br9 0.00011 0.00010 -0.00003
Br10 -0.00008 -0.00010 0.00022
Br11 0.00000 -0.00032 0.00023
Br12 0.00001 -0.00054 -0.00040
Br13 -0.00003 -0.00033 0.00003
Br14 0.00018 -0.00097 0.00018
Br15 -0.00003 -0.00031 -0.00113
Br16 -0.00003 0.00006 0.00014
Br17 0.00073 0.00016 0.00099
Br18 -0.00030 -0.00046 -0.00006
Br19 -0.00063 -0.00107 -0.00015
Br20 0.00221 0.00981 -0.00341
Br21 0.00010 0.00020 0.00001
Br22 -0.00001 0.00003 0.00017
Br23 -0.00066 -0.00063 -0.00061
Br24 -0.00076 0.00007 -0.00001
Br25 0.00008 0.00013 -0.00005
Br26 -0.00012 0.00011 -0.00003
Br27 -0.00055 0.00029 0.00025
Br28 -0.00034 -0.00013 0.00035
Br29 -0.00010 0.00001 0.00004
Br30 0.00003 -0.00007 -0.00030
Br31 0.00005 -0.00015 0.00048
Br32 0.00012 -0.00012 -0.00016
Br33 0.00042 0.00076 0.00031
Br34 0.00013 0.00014 -0.00018
Br35 -0.00067 -0.00008 -0.00001
Br36 -0.00056 0.00040 0.00044
Br37 -0.00088 0.00182 0.00096
Br38 0.00018 -0.00012 -0.00018
Br39 -0.00047 -0.00030 0.00019
Br40 -0.00033 0.00044 0.00063
Br41 0.00013 -0.00005 -0.00001
Br42 -0.00002 0.00015 0.00005
Y1 0.00009 0.00099 0.00008
Y2 0.00011 0.00002 -0.00052
Y3 -0.00010 0.00108 0.00048
Y4 0.00039 0.00158 -0.00026
Y5 -0.00014 -0.00001 0.00032
Y6 0.00559 0.00529 0.00399
Y7 0.00026 -0.00001 -0.00049
Y8 0.00349 -0.00258 -0.00295
Y9 0.00591 -0.00309 -0.00365
Y10 -0.00125 -0.00069 0.00178
Y11 0.00028 -0.00055 -0.00029
Y12 -0.00016 0.00003 0.00035
Ag1 0.00038 0.00019 0.00025
Ag2 -0.00025 0.00001 -0.00014
Au1 -0.00007 -0.00007 -0.00010
Au2 -0.00009 0.00017 0.00016

K1 moved by -0.00370 -0.01454 0.00000; energy -208261.511653
K1 0.02297 0.03443 0.00150
K2 -0.00219 -0.00130 -0.00219
Br1 -0.00494 -0.00148 -0.00542
Br2 -0.00612 -0.01728 0.00467
Br3 0.00005 0.00036 0.00089
Br4 0.00287 -0.00299 -0.00082
Br5 0.00002 -0.00005 0.00002
Br6 -0.00016 0.00012 -0.00007
Br7 0.00012 0.00023 0.00001
Br8 -0.00015 0.00018 0.00030
Br9 0.00004 0.00017 0.00002
Br10 -0.00007 0.00011 0.00009
Br11 -0.00005 0.00013 -0.00044
Br12 -0.00004 0.00037 0.00015
Br13 0.00003 0.00051 -0.00004
Br14 -0.00032 0.00088 0.00005
Br15 -0.00002 0.00018 0.00064
Br16 -0.00022 0.00072 -0.00017
Br17 -0.00075 -0.00053 -0.00077
Br18 0.00003 0.00020 0.00019
Br19 0.00053 0.00114 0.00021
Br20 -0.00257 -0.01016 0.00400
Br21 -0.00010 -0.00018 0.00000
Br22 -0.00005 -0.00003 -0.00008
Br23 0.00053 0.00070 0.00031
Br24 0.00102 -0.00023 -0.00025
Br25 -0.00009 -0.00019 -0.00019
Br26 0.00003 -0.00001 -0.00007
Br27 0.00039 -0.00035 -0.00023
Br28 0.00042 0.00002 -0.00034
Br29 -0.00001 0.00030 -0.00004
Br30 -0.00021 -0.00005 0.00006
Br31 0.00017 0.00009 0.00025
Br32 -0.00011 0.00015 0.00002
Br33 -0.00023 -0.00055 -0.00038
Br34 0.00010 -0.00001 0.00022
Br35 0.00048 0.00007 0.00014
Br36 0.00061 -0.00032 -0.00044
Br37 0.00091 -0.00193 -0.00103
Br38 -0.00004 -0.00017 0.00004
Br39 0.00038 0.00040 -0.00010
Br40 0.00028 -0.00031 -0.00075
Br41 0.00022 -0.00006 -0.00008
Br42 0.00017 -0.00008 -0.00007
Y1 0.00020 -0.00120 -0.00025
Y2 0.00022 -0.00018 0.00027
Y3 0.00035 -0.00117 -0.00076
Y4 -0.00020 -0.00182 0.00012
Y5 0.00049 0.00009 -0.00008
Y6 -0.00564 -0.00519 -0.00421
Y7 -0.00007 0.00039 0.00067
Y8 -0.00350 0.00244 0.00323
Y9 -0.00593 0.00290 0.00364
Y10 0.00110 0.00077 -0.00201
Y11 -0.00042 0.00043 0.00043
Y12 -0.00017 0.00013 0.00013
Ag1 -0.00008 -0.00029 -0.00020
Ag2 -0.00020 -0.00012 0.00004
Au1 -0.00004 -0.00041 -0.00021
Au2 -0.00002 0.00002 -0.00061

K1 moved by 0.00171 0.00164 0.01481; energy -208261.511632
K1 -0.00421 -0.00677 -0.04118
K2 0.00188 0.00213 -0.00037
Br1 0.01140 0.00204 0.01616
Br2 -0.00146 -0.00233 0.00156
Br3 0.00017 -0.00085 0.00003
Br4 -0.00544 0.00265 0.00260
Br5 -0.00017 -0.00004 -0.00054
Br6 -0.00007 -0.00008 -0.00016
Br7 0.00011 0.00018 -0.00008
Br8 0.00003 0.00009 0.00058
Br9 0.00000 0.00005 -0.00049
Br10 -0.00008 -0.00008 -0.00014
Br11 -0.00004 0.00023 -0.00034
Br12 -0.00011 0.00001 0.00047
Br13 -0.00015 0.00006 0.00018
Br14 -0.00044 0.00019 0.00035
Br15 -0.00024 -0.00128 -0.00074
Br16 -0.00020 0.00037 -0.00009
Br17 0.00625 -0.00093 0.01273
Br18 -0.00030 -0.00037 0.00003
Br19 -0.00020 -0.00044 0.00045
Br20 -0.00081 -0.00204 0.00323
Br21 -0.00010 -0.00006 -0.00039
Br22 0.00000 -0.00012 -0.00050
Br23 -0.00039 -0.00043 -0.00018
Br24 0.00011 0.00026 0.00148
Br25 -0.00013 -0.00008 -0.00059
Br26 -0.00008 0.00007 -0.00073
Br27 -0.00003 0.00035 -0.00007
Br28 0.00021 0.00024 -0.00009
Br29 -0.00013 0.00016 -0.00016
Br30 0.00021 -0.00024 -0.00049
Br31 0.00018 -0.00019 -0.00002
Br32 0.00015 -0.00012 -0.00034
Br33 0.00075 0.00069 -0.00033
Br34 0.00022 -0.00040 -0.00118
Br35 0.00019 0.00006 0.00082
Br36 0.00002 0.00000 -0.00042
Br37 -0.00294 0.00228 0.00259
Br38 0.00054 -0.00070 -0.00122
Br39 0.00022 0.00032 0.00030
Br40 0.00054 -0.00007 -0.00064
Br41 0.00055 0.00005 -0.00047
Br42 0.00041 0.00014 -0.00041
Y1 0.00008 -0.00035 -0.00046
Y2 0.00015 -0.00006 0.00097
Y3 0.00051 -0.00006 -0.00179
Y4 0.00021 -0.00005 0.00003
Y5 -0.00016 0.00042 0.00180
Y6 0.00302 0.00567 -0.00351
Y7 0.00032 -0.00034 0.00106
Y8 -0.00237 -0.00275 -0.00064
Y9 -0.00325 -0.00246 0.00019
Y10 -0.00379 0.00359 0.00613
Y11 -0.00061 0.00025 0.00166
Y12 -0.00038 0.00038 0.00215
Ag1 0.00039 0.00019 0.00056
Ag2 -0.00029 -0.00012 0.00035
Au1 0.00003 -0.00007 0.00005
Au2 -0.00028 0.00079 0.00028

K1 moved by -0.00171 -0.00164 -0.01481; energy -208261.511633
K1 0.00465 0.00695 0.04088
K2 -0.00191 -0.00192 0.00015
Br1 -0.01221 -0.00204 -0.01648
Br2 0.00124 0.00227 -0.00163
Br3 0.00005 0.00047 0.00029
Br4 0.00549 -0.00243 -0.00244
Br5 0.00023 -0.00001 0.00059
Br6 0.00000 0.00000 0.00051
Br7 0.00003 -0.00004 0.00021
Br8 -0.00019 -0.00011 -0.00055
Br9 0.00016 0.00022 0.00048
Br10 -0.00007 0.00009 0.00044
Br11 -0.00001 -0.00041 0.00013
Br12 0.00007 -0.00018 -0.00073
Br13 0.00016 0.00012 -0.00019
Br14 0.00030 -0.00027 -0.00013
Br15 0.00019 0.00114 0.00027
Br16 -0.00005 0.00041 0.00006
Br17 -0.00593 0.00059 -0.01166
Br18 0.00003 0.00011 0.00011
Br19 0.00009 0.00051 -0.00039
Br20 0.00073 0.00226 -0.00294
Br21 0.00010 0.00008 0.00040
Br22 -0.00006 0.00013 0.00059
Br23 0.00026 0.00050 -0.00012
Br24 0.00015 -0.00041 -0.00174
Br25 0.00011 0.00003 0.00035
Br26 -0.00001 0.00002 0.00064
Br27 -0.00014 -0.00041 0.00009
Br28 -0.00013 -0.00034 0.00009
Br29 0.00002 0.00015 0.00016
Br30 -0.00039 0.00013 0.00025
Br31 0.00004 0.00013 0.00074
Br32 -0.00014 0.00015 0.00020
Br33 -0.00056 -0.00047 0.00026
Br34 0.00000 0.00052 0.00122
Br35 -0.00037 -0.00007 -0.00068
Br36 0.00004 0.00008 0.00041
Br37 0.00284 -0.00231 -0.00259
Br38 -0.00039 0.00041 0.00107
Br39 -0.00031 -0.00021 -0.00021
Br40 -0.00060 0.00020 0.00052
Br41 -0.00020 -0.00016 0.00038
Br42 -0.00026 -0.00007 0.00039
Y1 0.00020 0.00014 0.00028
Y2 0.00018 -0.00009 -0.00121
Y3 -0.00026 -0.00003 0.00150
Y4 -0.00001 -0.00020 -0.00016
Y5 0.00052 -0.00035 -0.00156
Y6 -0.00300 -0.00553 0.00336
Y7 -0.00014 0.00072 -0.00089
Y8 0.00236 0.00258 0.00089
Y9 0.00320 0.00229 -0.00014
Y10 0.00361 -0.00344 -0.00627
Y11 0.00048 -0.00038 -0.00151
Y12 0.00005 -0.00022 -0.00166
Ag1 -0.00009 -0.00029 -0.00051
Ag2 -0.00016 0.00001 -0.00044
Au1 -0.00015 -0.00042 -0.00037
Au2 0.00017 -0.00061 -0.00074

K2 moved by 0.01500 0.00003 0.00001; energy -208261.511633
K1 0.00124 0.00191 0.00158
K2 -0.04166 -0.01241 0.00385
Br1 -0.00023 -0.00001 0.00006
Br2 0.00521 -0.00104 0.00631
Br3 0.00015 -0.00027 0.00020
Br4 0.00065 0.00016 0.00001
Br5 0.00009 0.00005 0.00018
Br6 -0.00013 -0.00001 0.00021
Br7 -0.00010 -0.00014 -0.00026
Br8 -0.00080 -0.00054 -0.00012
Br9 0.00002 0.00025 0.00039
Br10 -0.00014 0.00005 0.00025
Br11 -0.00017 -0.00068 -0.00015
Br12 0.00070 0.00149 -0.00095
Br13 -0.00051 -0.00033 0.00043
Br14 -0.00081 -0.00013 0.00051
Br15 0.00998 -0.00507 -0.00351
Br16 0.00064 0.00003 -0.00031
Br17 0.00446 0.00789 -0.00329
Br18 0.00603 0.00285 0.00922
Br19 -0.00019 0.00017 -0.00024
Br20 -0.00026 -0.00001 0.00012
Br21 0.00002 0.00002 0.00002
Br22 -0.00005 0.00001 -0.00014
Br23 -0.00016 0.00001 -0.00019
Br24 -0.00022 0.00007 -0.00014
Br25 0.00000 0.00003 -0.00017
Br26 0.00016 -0.00006 -0.00001
Br27 -0.00049 0.00099 -0.00013
Br28 -0.00026 0.00017 0.00006
Br29 -0.00001 0.00017 -0.00001
Br30 -0.00006 -0.00012 -0.00009
Br31 0.00028 -0.00013 0.00003
Br32 0.00005 -0.00002 -0.00005
Br33 -0.00064 -0.00064 -0.00009
Br34 -0.00013 0.00008 0.00095
Br35 0.01138 -0.00415 -0.00664
Br36 0.00028 0.00014 0.00028
Br37 -0.00105 -0.00065 -0.00030
Br38 -0.00070 0.00003 0.00053
Br39 0.00053 0.00004 0.00080
Br40 0.00021 0.00002 0.00007
Br41 -0.00005 -0.00003 0.00011
Br42 -0.00010 -0.00003 0.00014
Y1 0.00157 0.00463 0.00171
Y2 -0.00008 -0.00020 -0.00033
Y3 0.00323 0.00323 -0.00332
Y4 0.00089 -0.00001 -0.00012
Y5 -0.00009 -0.00001 0.00004
Y6 0.00016 -0.00009 0.00000
Y7 -0.00028 -0.00039 0.00059
Y8 0.00168 -0.00004 0.00021
Y9 -0.00443 -0.00002 -0.00198
Y10 0.00614 0.00317 -0.00408
Y11 -0.00002 -0.00003 -0.00011
Y12 0.00047 -0.00004 -0.00050
Ag1 -0.00194 -0.00039 -0.00104
Ag2 -0.00030 0.00007 -0.00002
Au1 -0.00012 -0.00022 -0.00017
Au2 -0.00003 0.00020 -0.00033

K2 moved by -0.01500 -0.00003 -0.00001; energy -208261.511633
K1 -0.00123 -0.00196 -0.00156
K2 0.04172 0.01258 -0.00415
Br1 0.00010 0.00027 0.00032
Br2 -0.00541 0.00103 -0.00657
Br3 0.00007 -0.00012 0.00012
Br4 -0.00066 0.00006 0.00011
Br5 -0.00002 -0.00010 -0.00012
Br6 0.00006 -0.00007 0.00014
Br7 0.00023 0.00029 0.00039
Br8 0.00064 0.00051 0.00015
Br9 0.00014 0.00002 -0.00040
Br10 0.00000 -0.00005 0.00005
Br11 0.00012 0.00050 -0.00006
Br12 -0.00074 -0.00166 0.00069
Br13 0.00052 0.00050 -0.00043
Br14 0.00067 0.00005 -0.00029
Br15 -0.01053 0.00521 0.00332
Br16 -0.00089 0.00075 0.00027
Br17 -0.00450 -0.00843 0.00366
Br18 -0.00625 -0.00300 -0.00883
Br19 0.00008 -0.00010 0.00031
Br20 0.00018 0.00021 0.00020
Br21 -0.00003 0.00001 -0.00001
Br22 -0.00001 0.00000 0.00023
Br23 0.00004 0.00006 -0.00011
Br24 0.00047 -0.00022 -0.00012
Br25 -0.00002 -0.00008 -0.00006
Br26 -0.00025 0.00016 -0.00009
Br27 0.00033 -0.00105 0.00014
Br28 0.00034 -0.00028 -0.00005
Br29 -0.00010 0.00014 0.00000
Br30 -0.00012 0.00001 -0.00015
Br31 -0.00006 0.00007 0.00069
Br32 -0.00004 0.00005 -0.00009
Br33 0.00082 0.00086 0.00001
Br34 0.00036 0.00004 -0.00091
Br35 -0.01112 0.00397 0.00636
Br36 -0.00022 -0.00006 -0.00029
Br37 0.00104 0.00059 0.00025
Br38 0.00083 -0.00032 -0.00067
Br39 -0.00062 0.00006 -0.00070
Br40 -0.00026 0.00011 -0.00019
Br41 0.00039 -0.00008 -0.00020
Br42 0.00025 0.00010 -0.00016
Y1 -0.00131 -0.00481 -0.00187
Y2 0.00042 0.00004 0.00008
Y3 -0.00297 -0.00329 0.00299
Y4 -0.00070 -0.00024 -0.00003
Y5 0.00044 0.00009 0.00020
Y6 -0.00012 0.00024 -0.00016
Y7 0.00045 0.00077 -0.00041
Y8 -0.00168 -0.00013 0.00005
Y9 0.00436 -0.00014 0.00201
Y10 -0.00634 -0.00311 0.00393
Y11 -0.00012 -0.00010 0.00026
Y12 -0.00080 0.00020 0.00099
Ag1 0.00226 0.00029 0.00110
Ag2 -0.00015 -0.00018 -0.00007
Au1 0.00000 -0.00026 -0.00015
Au2 -0.00008 -0.00002 -0.00012

K2 moved by 0.00370 0.01454 0.00000; energy -208261.511650
K1 0.00219 0.00138 0.00206
K2 -0.02222 -0.03506 -0.00172
Br1 -0.00023 -0.00019 0.00000
Br2 0.00050 0.00028 0.00058
Br3 0.00019 -0.00039 0.00022
Br4 0.00036 0.00003 -0.00125
Br5 0.00009 0.00011 0.00007
Br6 -0.00013 -0.00001 0.00019
Br7 -0.00045 -0.00057 -0.00034
Br8 -0.00104 0.00002 0.00010
Br9 0.00017 0.00027 -0.00006
Br10 -0.00005 0.00001 0.00024
Br11 -0.00066 -0.00131 -0.00027
Br12 0.00127 0.00930 -0.00343
Br13 -0.00039 -0.00003 0.00036
Br14 -0.00054 0.00022 0.00037
Br15 -0.00257 0.00365 0.00108
Br16 -0.00001 -0.00027 -0.00077
Br17 0.00830 0.01812 -0.00628
Br18 0.00460 0.00237 0.00668
Br19 -0.00005 -0.00019 0.00028
Br20 0.00003 -0.00034 -0.00013
Br21 -0.00002 0.00000 -0.00002
Br22 -0.00005 -0.00009 0.00018
Br23 -0.00013 -0.00015 -0.00012
Br24 0.00022 -0.00025 -0.00045
Br25 0.00000 0.00003 -0.00013
Br26 -0.00007 -0.00024 0.00020
Br27 0.00032 -0.00119 0.00013
Br28 0.00003 -0.00051 0.00005
Br29 -0.00004 0.00009 -0.00003
Br30 -0.00013 -0.00012 -0.00002
Br31 0.00026 -0.00014 0.00000
Br32 -0.00002 -0.00008 -0.00001
Br33 -0.00026 -0.00014 0.00012
Br34 0.00005 0.00062 0.00051
Br35 -0.00098 0.00129 0.00108
Br36 0.00015 0.00010 -0.00013
Br37 -0.00057 -0.00005 -0.00011
Br38 -0.00047 0.00033 0.00032
Br39 0.00027 0.00071 0.00048
Br40 -0.00003 0.00012 -0.00025
Br41 0.00011 0.00007 -0.00002
Br42 0.00007 0.00008 -0.00001
Y1 0.00488 0.00563 0.00420
Y2 -0.00006 -0.00001 0.00009
Y3 0.00387 -0.00190 -0.00360
Y4 0.00031 -0.00019 -0.00057
Y5 0.00022 0.00004 -0.00023
Y6 -0.00010 0.00107 0.00019
Y7 0.00049 0.00207 -0.00032
Y8 -0.00046 0.00105 0.00082
Y9 -0.00124 -0.00163 0.00199
Y10 0.00503 -0.00384 -0.00326
Y11 -0.00009 -0.00015 0.00025
Y12 0.00002 -0.00033 0.00006
Ag1 -0.00079 0.00001 0.00097
Ag2 0.00002 0.00022 0.00020
Au1 -0.00009 -0.00022 -0.00016
Au2 -0.00006 0.00028 -0.00038

K2 moved by -0.00370 -0.01454 0.00000; energy -208261.511646
K1 -0.00221 -0.00142 -0.00205
K2 0.02246 0.03551 0.00099
Br1 0.00011 0.00044 0.00038
Br2 -0.00067 -0.00030 -0.00063
Br3 0.00003 0.00000 0.00010
Br4 -0.00038 0.00018 0.00139
Br5 -0.00003 -0.00016 -0.00002
Br6 0.00006 -0.00006 0.00016
Br7 0.00059 0.00071 0.00046
Br8 0.00087 -0.00003 -0.00007
Br9 -0.00001 -0.00001 0.00004
Br10 -0.00010 0.00000 0.00007
Br11 0.00060 0.00113 0.00006
Br12 -0.00110 -0.00891 0.00294
Br13 0.00040 0.00021 -0.00037
Br14 0.00040 -0.00030 -0.00014
Br15 0.00253 -0.00383 -0.00156
Br16 -0.00025 0.00105 0.00072
Br17 -0.00888 -0.01935 0.00701
Br18 -0.00480 -0.00264 -0.00642
Br19 -0.00005 0.00027 -0.00022
Br20 -0.00011 0.00054 0.00045
Br21 0.00001 0.00002 0.00003
Br22 -0.00001 0.00010 -0.00009
Br23 0.00001 0.00023 -0.00018
Br24 0.00004 0.00010 0.00019
Br25 -0.00002 -0.00009 -0.00011
Br26 -0.00002 0.00033 -0.00030
Br27 -0.00049 0.00113 -0.00011
Br28 0.00005 0.00040 -0.00004
Br29 -0.00006 0.00022 0.00002
Br30 -0.00005 0.00000 -0.00022
Br31 -0.00004 0.00008 0.00073
Br32 0.00003 0.00011 -0.00013
Br33 0.00043 0.00035 -0.00019
Br34 0.00018 -0.00050 -0.00047
Br35 0.00074 -0.00125 -0.00090
Br36 -0.00009 -0.00003 0.00012
Br37 0.00056 -0.00002 0.00006
Br38 0.00062 -0.00062 -0.00047
Br39 -0.00036 -0.00060 -0.00038
Br40 -0.00001 0.00001 0.00012
Br41 0.00024 -0.00018 -0.00007
Br42 0.00008 -0.00001 -0.00001
Y1 -0.00453 -0.00578 -0.00431
Y2 0.00039 -0.00015 -0.00033
Y3 -0.00360 0.00179 0.00329
Y4 -0.00012 -0.00006 0.00043
Y5 0.00014 0.00003 0.00047
Y6 0.00013 -0.00092 -0.00035
Y7 -0.00030 -0.00169 0.00051
Y8 0.00046 -0.00121 -0.00055
Y9 0.00119 0.00151 -0.00195
Y10 -0.00519 0.00396 0.00305
Y11 -0.00005 0.00002 -0.00011
Y12 -0.00035 0.00049 0.00042
Ag1 0.00109 -0.00011 -0.00092
Ag2 -0.00047 -0.00033 -0.00030
Au1 -0.00002 -0.00027 -0.00016
Au2 -0.00005 -0.00010 -0.00007

K2 moved by 0.00171 0.00164 0.01481; energy -208261.511591
K1 0.00198 0.00203 -0.00025
K2 -0.00229 -0.00755 -0.04672
Br1 -0.00022 -0.00023 0.00011
Br2 0.00749 -0.00150 0.01374
Br3 0.00008 -0.00019 0.00000
Br4 0.00008 -0.00135 -0.00059
Br5 -0.00011 -0.00008 -0.00044
Br6 -0.00013 -0.00011 -0.00058
Br7 -0.00016 -0.00031 0.00006
Br8 -0.00018 0.00029 0.00158
Br9 0.00009 0.00007 -0.00052
Br10 -0.00002 -0.00013 -0.00040
Br11 -0.00017 -0.00051 0.00026
Br12 -0.00040 -0.00170 0.00290
Br13 0.00023 0.00042 -0.00011
Br14 0.00008 0.00037 0.00000
Br15 -0.00312 0.00234 0.00190
Br16 -0.00022 -0.00040 0.00000
Br17 -0.00220 -0.00371 0.00194
Br18 0.01000 0.00394 0.01709
Br19 -0.00003 0.00031 -0.00008
Br20 -0.00017 0.00020 0.00078
Br21 -0.00019 -0.00007 -0.00044
Br22 -0.00003 -0.00008 -0.00028
Br23 -0.00002 0.00015 -0.00024
Br24 0.00029 0.00002 0.00049
Br25 -0.00022 -0.00001 -0.00079
Br26 -0.00005 0.00001 -0.00039
Br27 -0.00055 0.00046 0.00027
Br28 -0.00014 -0.00005 0.00019
Br29 -0.00006 0.00014 -0.00019
Br30 0.00001 -0.00009 -0.00029
Br31 0.00037 -0.00049 -0.00049
Br32 -0.00001 0.00005 -0.00024
Br33 0.00035 0.00039 0.00020
Br34 0.00072 0.00002 -0.00047
Br35 -0.00556 0.00280 0.00454
Br36 0.00049 -0.00044 -0.00125
Br37 0.00028 0.00000 0.00078
Br38 0.00011 -0.00016 -0.00049
Br39 0.00059 0.00070 -0.00028
Br40 0.00011 -0.00034 -0.00144
Br41 0.00052 0.00007 -0.00046
Br42 0.00046 0.00015 -0.00047
Y1 0.00261 0.00514 -0.00363
Y2 -0.00010 0.00044 0.00170
Y3 -0.00224 -0.00308 -0.00088
Y4 0.00015 -0.00067 0.00079
Y5 0.00014 -0.00006 0.00127
Y6 -0.00013 0.00004 -0.00043
Y7 0.00006 -0.00005 0.00031
Y8 0.00053 -0.00018 -0.00178
Y9 -0.00366 0.00293 0.00764
Y10 -0.00310 -0.00197 -0.00014
Y11 -0.00028 0.00037 0.00218
Y12 -0.00075 0.00023 0.00186
Ag1 -0.00119 0.00138 0.00180
Ag2 -0.00014 0.00019 0.00037
Au1 0.00002 -0.00025 -0.00002
Au2 -0.00004 0.00008 0.00003

K2 moved by -0.00171 -0.00164 -0.01481; energy -208261.511592
K1 -0.00199 -0.00207 0.00030
K2 0.00195 0.00736 0.04682
Br1 0.00009 0.00049 0.00027
Br2 -0.00813 0.00153 -0.01474
Br3 0.00014 -0.00020 0.00032
Br4 -0.00009 0.00159 0.00071
Br5 0.00017 0.00004 0.00049
Br6 0.00006 0.00003 0.00093
Br7 0.00030 0.00045 0.00006
Br8 0.00001 -0.00031 -0.00156
Br9 0.00007 0.00020 0.00051
Br10 -0.00013 0.00014 0.00071
Br11 0.00012 0.00032 -0.00047
Br12 0.00036 0.00150 -0.00314
Br13 -0.00022 -0.00024 0.00010
Br14 -0.00022 -0.00045 0.00022
Br15 0.00303 -0.00245 -0.00237
Br16 -0.00004 0.00117 -0.00004
Br17 0.00221 0.00338 -0.00173
Br18 -0.00970 -0.00385 -0.01619
Br19 -0.00008 -0.00023 0.00014
Br20 0.00008 0.00000 -0.00046
Br21 0.00018 0.00009 0.00045
Br22 -0.00003 0.00008 0.00038
Br23 -0.00011 -0.00007 -0.00005
Br24 -0.00004 -0.00018 -0.00076
Br25 0.00020 -0.00004 0.00055
Br26 -0.00004 0.00008 0.00030
Br27 0.00038 -0.00052 -0.00025
Br28 0.00021 -0.00006 -0.00019
Br29 -0.00005 0.00016 0.00018
Br30 -0.00019 -0.00003 0.00006
Br31 -0.00015 0.00043 0.00121
Br32 0.00002 -0.00002 0.00010
Br33 -0.00017 -0.00019 -0.00027
Br34 -0.00049 0.00010 0.00052
Br35 0.00554 -0.00285 -0.00448
Br36 -0.00043 0.00052 0.00125
Br37 -0.00029 -0.00007 -0.00083
Br38 0.00003 -0.00012 0.00036
Br39 -0.00069 -0.00061 0.00037
Br40 -0.00016 0.00048 0.00132
Br41 -0.00018 -0.00018 0.00037
Br42 -0.00031 -0.00008 0.00045
Y1 -0.00232 -0.00534 0.00345
Y2 0.00044 -0.00059 -0.00195
Y3 0.00249 0.00300 0.00061
Y4 0.00004 0.00043 -0.00093
Y5 0.00022 0.00013 -0.00103
Y6 0.00016 0.00011 0.00027
Y7 0.00012 0.00044 -0.00013
Y8 -0.00053 0.00002 0.00205
Y9 0.00365 -0.00313 -0.00775
Y10 0.00296 0.00206 -0.00011
Y11 0.00015 -0.00049 -0.00204
Y12 0.00041 -0.00006 -0.00138
Ag1 0.00147 -0.00145 -0.00172
Ag2 -0.00031 -0.00030 -0.00047
Au1 -0.00014 -0.00024 -0.00029
Au2 -0.00007 0.00010 -0.00048

Br1 moved by 0.01500 0.00003 0.00001; energy -208261.511743
K1 0.00796 0.00306 0.01093
K2 -0.00019 -0.00004 -0.00023
Br1 -0.02691 -0.02245 -0.00139
Br2 0.00036 0.00025 -0.00016
Br3 -0.00072 -0.00348 0.00176
Br4 0.00111 0.00058 -0.00003
Br5 0.00001 0.00008 -0.00005
Br6 -0.00033 0.00025 0.00053
Br7 0.00012 0.00009 -0.00002
Br8 0.00003 -0.00002 -0.00003
Br9 0.00005 0.00018 -0.00002
Br10 0.00006 0.00037 0.00068
Br11 0.00003 -0.00003 -0.00019
Br12 0.00009 -0.00009 -0.00008
Br13 0.00038 0.00029 -0.00016
Br14 0.00033 0.00040 -0.00002
Br15 -0.00006 0.00003 -0.00027
Br16 -0.00010 0.00039 -0.00008
Br17 -0.00008 -0.00007 0.00069
Br18 -0.00009 -0.00010 0.00004
Br19 0.00171 0.00280 -0.00019
Br20 -0.00142 -0.00046 -0.00005
Br21 0.00019 0.00012 0.00013
Br22 0.00010 -0.00006 -0.00015
Br23 0.00254 0.00478 0.00111
Br24 0.00211 0.00096 -0.00452
Br25 0.00023 0.00010 -0.00004
Br26 0.00011 -0.00002 -0.00024
Br27 0.00011 -0.00008 -0.00028
Br28 0.00017 0.00005 -0.00034
Br29 -0.00029 0.00005 -0.00004
Br30 0.00049 -0.00024 -0.00179
Br31 0.00000 -0.00011 0.00036
Br32 0.00058 -0.00046 -0.00037
Br33 -0.00017 -0.00008 -0.00033
Br34 0.00001 0.00011 -0.00006
Br35 0.00005 0.00010 0.00022
Br36 0.00466 -0.00116 0.00149
Br37 -0.00035 -0.00030 -0.00001
Br38 0.00001 -0.00015 -0.00010
Br39 0.00019 0.00007 0.00012
Br40 0.00056 -0.00010 -0.00012
Br41 0.00018 -0.00010 0.00000
Br42 0.00000 -0.00004 -0.00001
Y1 -0.00003 -0.00017 0.00006
Y2 0.00046 -0.00033 -0.00046
Y3 -0.00034 -0.00020 -0.00021
Y4 -0.00108 -0.00265 -0.00059
Y5 -0.00095 0.00008 0.00064
Y6 0.00896 0.01715 -0.00822
Y7 -0.00037 0.00018 0.00062
Y8 0.00153 0.00048 0.00228
Y9 -0.00183 -0.00049 0.00073
Y10 0.00042 -0.00004 -0.00016
Y11 -0.00089 -0.00010 -0.00060
Y12 0.00008 0.00014 0.00032
Ag1 0.00016 -0.00008 0.00010
Ag2 -0.00023 0.00002 0.00014
Au1 0.00003 0.00028 0.00021
Au2 0.00027 0.00025 -0.00152

Br1 moved by -0.01500 -0.00003 -0.00001; energy -208261.511746
K1 -0.00779 -0.00297 -0.01053
K2 0.00014 0.00023 0.00002
Br1 0.02663 0.02263 0.00146
Br2 -0.00057 -0.00026 0.00005
Br3 0.00092 0.00308 -0.00143
Br4 -0.00110 -0.00036 0.00015
Br5 0.00005 -0.00013 0.00010
Br6 0.00026 -0.00032 -0.00018
Br7 0.00001 0.00004 0.00014
Br8 -0.00019 0.00000 0.00006
Br9 0.00011 0.00009 0.00000
Br10 -0.00020 -0.00036 -0.00037
Br11 -0.00008 -0.00016 -0.00002
Br12 -0.00013 -0.00009 -0.00017
Br13 -0.00037 -0.00011 0.00016
Br14 -0.00047 -0.00048 0.00025
Br15 0.00000 -0.00016 -0.00020
Br16 -0.00015 0.00039 0.00004
Br17 0.00009 -0.00028 -0.00042
Br18 -0.00018 -0.00017 0.00009
Br19 -0.00180 -0.00266 0.00025
Br20 0.00133 0.00067 0.00034
Br21 -0.00020 -0.00010 -0.00011
Br22 -0.00016 0.00007 0.00024
Br23 -0.00269 -0.00477 -0.00142
Br24 -0.00188 -0.00115 0.00431
Br25 -0.00025 -0.00016 -0.00020
Br26 -0.00020 0.00011 0.00015
Br27 -0.00027 0.00002 0.00030
Br28 -0.00009 -0.00016 0.00035
Br29 0.00019 0.00026 0.00004
Br30 -0.00067 0.00012 0.00154
Br31 0.00021 0.00005 0.00037
Br32 -0.00057 0.00049 0.00023
Br33 0.00035 0.00029 0.00025
Br34 0.00021 0.00001 0.00010
Br35 -0.00023 -0.00011 -0.00008
Br36 -0.00477 0.00130 -0.00156
Br37 0.00034 0.00023 -0.00004
Br38 0.00013 -0.00014 -0.00004
Br39 -0.00028 0.00003 -0.00003
Br40 -0.00060 0.00023 -0.00001
Br41 0.00017 -0.00001 -0.00009
Br42 0.00015 0.00011 -0.00001
Y1 0.00031 -0.00005 -0.00023
Y2 -0.00013 0.00017 0.00021
Y3 0.00059 0.00011 -0.00008
Y4 0.00127 0.00240 0.00044
Y5 0.00131 0.00000 -0.00040
Y6 -0.00870 -0.01705 0.00805
Y7 0.00055 0.00021 -0.00044
Y8 -0.00154 -0.00064 -0.00201
Y9 0.00178 0.00031 -0.00072
Y10 -0.00057 0.00015 -0.00006
Y11 0.00074 -0.00001 0.00075
Y12 -0.00041 0.00003 0.00016
Ag1 0.00014 -0.00002 -0.00004
Ag2 -0.00022 -0.00013 -0.00023
Au1 -0.00014 -0.00076 -0.00052
Au2 -0.00038 -0.00007 0.00107

Br1 moved by 0.00370 0.01454 0.00000; energy -208261.511231
K1 0.00408 0.00180 0.00434
K2 -0.00020 -0.00021 -0.00044
Br1 -0.02776 -0.09056 0.02738
Br2 0.00051 0.00076 0.00012
Br3 -0.00365 0.00481 0.00042
Br4 0.00100 -0.00007 0.00021
Br5 -0.00001 0.00101 -0.00105
Br6 -0.00014 0.00050 0.00075
Br7 0.00007 0.00013 0.00002
Br8 -0.00010 0.00016 0.00016
Br9 0.00014 0.00051 -0.00022
Br10 0.00012 0.00066 0.00089
Br11 -0.00001 -0.00004 -0.00018
Br12 -0.00025 0.00022 -0.00010
Br13 0.00047 0.00094 -0.00025
Br14 -0.00001 0.00287 -0.00001
Br15 0.00004 0.00023 -0.00026
Br16 -0.00019 0.00054 -0.00015
Br17 0.00002 -0.00016 0.00086
Br18 -0.00009 0.00006 0.00002
Br19 0.00365 0.00813 -0.00035
Br20 -0.00085 -0.00106 -0.00305
Br21 -0.00038 -0.00062 0.00007
Br22 -0.00003 -0.00006 -0.00003
Br23 0.00475 0.00579 0.00271
Br24 0.00244 -0.00151 -0.00367
Br25 -0.00036 -0.00044 -0.00036
Br26 -0.00002 -0.00009 -0.00004
Br27 0.00015 -0.00028 -0.00025
Br28 0.00025 -0.00011 -0.00027
Br29 0.00003 0.00052 0.00002
Br30 -0.00029 -0.00056 0.00101
Br31 0.00026 0.00028 0.00027
Br32 -0.00040 0.00049 0.00035
Br33 -0.00016 -0.00039 -0.00027
Br34 0.00023 0.00004 -0.00001
Br35 0.00019 0.00037 0.00023
Br36 -0.00072 -0.00007 -0.00056
Br37 -0.00022 -0.00071 0.00081
Br38 0.00001 -0.00013 -0.00019
Br39 0.00016 0.00079 0.00002
Br40 0.00030 -0.00009 -0.00041
Br41 0.00021 0.00009 -0.00023
Br42 0.00014 -0.00014 -0.00021
Y1 0.00032 -0.00043 0.00015
Y2 -0.00033 -0.00205 -0.00033
Y3 0.00094 -0.00187 -0.00070
Y4 -0.00308 -0.00522 -0.00159
Y5 0.00095 0.00084 -0.00087
Y6 0.02074 0.06912 -0.03213
Y7 -0.00024 0.00030 0.00039
Y8 0.00031 0.00226 0.00207
Y9 -0.00106 -0.00132 -0.00044
Y10 -0.00017 -0.00014 -0.00081
Y11 0.00000 0.00125 0.00170
Y12 0.00030 0.00018 0.00139
Ag1 0.00008 -0.00019 0.00012
Ag2 -0.00021 -0.00020 -0.00007
Au1 -0.00004 -0.00039 -0.00032
Au2 -0.00183 0.00349 0.00338

Br1 moved by -0.00370 -0.01454 0.00000; energy -208261.511205
K1 -0.00401 -0.00185 -0.00421
K2 0.00015 0.00041 0.00023
Br1 0.02889 0.09522 -0.02932
Br2 -0.00070 -0.00077 -0.00023
Br3 0.00394 -0.00525 -0.00011
Br4 -0.00102 0.00028 -0.00009
Br5 0.00007 -0.00105 0.00108
Br6 0.00008 -0.00057 -0.00040
Br7 0.00007 0.00001 0.00011
Br8 -0.00007 -0.00018 -0.00013
Br9 0.00001 -0.00024 0.00020
Br10 -0.00027 -0.00066 -0.00059
Br11 -0.00004 -0.00014 -0.00003
Br12 0.00022 -0.00039 -0.00015
Br13 -0.00046 -0.00076 0.00025
Br14 -0.00015 -0.00290 0.00024
Br15 -0.00010 -0.00036 -0.00020
Br16 -0.00007 0.00025 0.00012
Br17 -0.00001 -0.00020 -0.00060
Br18 -0.00018 -0.00032 0.00012
Br19 -0.00379 -0.00816 0.00040
Br20 0.00078 0.00129 0.00337
Br21 0.00037 0.00064 -0.00006
Br22 -0.00003 0.00006 0.00013
Br23 -0.00497 -0.00580 -0.00307
Br24 -0.00218 0.00138 0.00341
Br25 0.00034 0.00038 0.00012
Br26 -0.00007 0.00019 -0.00006
Br27 -0.00031 0.00022 0.00027
Br28 -0.00017 0.00001 0.00027
Br29 -0.00013 -0.00020 -0.00003
Br30 0.00010 0.00046 -0.00122
Br31 -0.00004 -0.00033 0.00045
Br32 0.00040 -0.00045 -0.00049
Br33 0.00035 0.00060 0.00020
Br34 0.00000 0.00008 0.00006
Br35 -0.00038 -0.00038 -0.00009
Br36 0.00082 0.00014 0.00057
Br37 0.00022 0.00064 -0.00086
Br38 0.00013 -0.00015 0.00005
Br39 -0.00026 -0.00069 0.00007
Br40 -0.00034 0.00022 0.00028
Br41 0.00014 -0.00020 0.00014
Br42 0.00001 0.00021 0.00019
Y1 -0.00003 0.00021 -0.00033
Y2 0.00065 0.00188 0.00010
Y3 -0.00066 0.00179 0.00041
Y4 0.00328 0.00497 0.00151
Y5 -0.00058 -0.00077 0.00109
Y6 -0.02206 -0.07311 0.03432
Y7 0.00042 0.00008 -0.00022
Y8 -0.00031 -0.00242 -0.00180
Y9 0.00099 0.00118 0.00047
Y10 0.00002 0.00025 0.00058
Y11 -0.00014 -0.00137 -0.00156
Y12 -0.00061 0.00000 -0.00090
Ag1 0.00023 0.00009 -0.00007
Ag2 -0.00025 0.00009 -0.00003
Au1 -0.00007 -0.00010 0.00000
Au2 0.00181 -0.00341 -0.00394

Br1 moved by 0.00171 0.00164 0.01481; energy -208261.511679
K1 0.01199 0.00356 0.01652
K2 -0.00019 -0.00011 -0.00019
Br1 -0.00725 0.01693 -0.03732
Br2 0.00037 0.00008 -0.00061
Br3 0.00023 0.00166 -0.00285
Br4 0.00043 0.00052 -0.00061
Br5 0.00014 -0.00064 0.00096
Br6 0.00005 -0.00006 -0.00013
Br7 0.00003 0.00002 0.00036
Br8 -0.00018 0.00001 -0.00005
Br9 0.00013 0.00007 0.00032
Br10 -0.00010 0.00006 -0.00009
Br11 0.00000 -0.00020 0.00023
Br12 0.00004 -0.00008 -0.00029
Br13 0.00013 0.00018 -0.00025
Br14 0.00003 0.00046 -0.00011
Br15 0.00008 0.00009 0.00002
Br16 -0.00002 0.00030 0.00036
Br17 0.00003 0.00007 0.00090
Br18 -0.00015 -0.00019 0.00022
Br19 -0.00126 -0.00250 0.00033
Br20 -0.00058 -0.00150 0.00317
Br21 -0.00036 -0.00017 0.00001
Br22 -0.00024 0.00021 0.00072
Br23 0.00171 0.00369 -0.00157
Br24 -0.00216 -0.00119 0.00190
Br25 -0.00019 -0.00024 0.00009
Br26 -0.00027 0.00023 0.00069
Br27 -0.00060 -0.00010 0.00049
Br28 -0.00050 -0.00030 0.00059
Br29 0.00017 0.00033 0.00011
Br30 -0.00198 0.00054 0.00356
Br31 0.00010 0.00017 0.00064
Br32 -0.00076 0.00100 0.00057
Br33 0.00032 0.00027 0.00061
Br34 0.00022 0.00018 0.00069
Br35 -0.00006 0.00009 -0.00028
Br36 0.00227 -0.00066 0.00006
Br37 0.00020 0.00023 0.00092
Br38 0.00005 0.00010 0.00059
Br39 -0.00009 0.00010 -0.00031
Br40 0.00007 -0.00004 -0.00041
Br41 0.00006 -0.00013 0.00011
Br42 -0.00006 -0.00011 0.00002
Y1 0.00014 0.00017 -0.00057
Y2 0.00020 -0.00004 -0.00029
Y3 0.00017 -0.00027 0.00058
Y4 0.00019 -0.00103 0.00220
Y5 0.00245 -0.00050 -0.00193
Y6 -0.00546 -0.01806 0.01498
Y7 0.00069 0.00024 -0.00144
Y8 0.00134 -0.00051 -0.00291
Y9 -0.00084 -0.00016 0.00198
Y10 -0.00033 -0.00084 -0.00189
Y11 -0.00017 0.00016 -0.00034
Y12 -0.00037 0.00014 -0.00101
Ag1 0.00013 0.00000 -0.00038
Ag2 -0.00025 -0.00017 -0.00060
Au1 -0.00016 -0.00093 -0.00061
Au2 0.00046 -0.00114 0.00155

Br1 moved by -0.00171 -0.00164 -0.01481; energy -208261.511675
K1 -0.01134 -0.00337 -0.01582
K2 0.00014 0.00030 -0.00001
Br1 0.00656 -0.01673 0.03735
Br2 -0.00058 -0.00009 0.00050
Br3 -0.00002 -0.00204 0.00320
Br4 -0.00044 -0.00031 0.00073
Br5 -0.00008 0.00062 -0.00094
Br6 -0.00012 -0.00002 0.00049
Br7 0.00010 0.00012 -0.00023
Br8 0.00002 -0.00003 0.00007
Br9 0.00003 0.00020 -0.00033
Br10 -0.00005 -0.00005 0.00041
Br11 -0.00005 0.00002 -0.00045
Br12 -0.00007 -0.00009 0.00003
Br13 -0.00012 0.00000 0.00025
Br14 -0.00017 -0.00054 0.00034
Br15 -0.00014 -0.00022 -0.00049
Br16 -0.00023 0.00048 -0.00040
Br17 -0.00003 -0.00043 -0.00063
Br18 -0.00012 -0.00007 -0.00008
Br19 0.00118 0.00264 -0.00027
Br20 0.00049 0.00166 -0.00282
Br21 0.00036 0.00020 0.00000
Br22 0.00018 -0.00021 -0.00064
Br23 -0.00186 -0.00365 0.00129
Br24 0.00240 0.00101 -0.00219
Br25 0.00018 0.00018 -0.00033
Br26 0.00018 -0.00014 -0.00080
Br27 0.00044 0.00004 -0.00047
Br28 0.00058 0.00019 -0.00059
Br29 -0.00028 -0.00002 -0.00012
Br30 0.00185 -0.00068 -0.00391
Br31 0.00012 -0.00023 0.00008
Br32 0.00078 -0.00098 -0.00072
Br33 -0.00014 -0.00006 -0.00069
Br34 0.00000 -0.00006 -0.00065
Br35 -0.00012 -0.00010 0.00042
Br36 -0.00223 0.00076 -0.00006
Br37 -0.00021 -0.00030 -0.00097
Br38 0.00009 -0.00038 -0.00073
Br39 0.00000 0.00000 0.00041
Br40 -0.00011 0.00017 0.00029
Br41 0.00029 0.00002 -0.00019
Br42 0.00020 0.00018 -0.00003
Y1 0.00014 -0.00038 0.00040
Y2 0.00014 -0.00012 0.00003
Y3 0.00007 0.00018 -0.00086
Y4 -0.00001 0.00078 -0.00236
Y5 -0.00213 0.00058 0.00219
Y6 0.00543 0.01805 -0.01541
Y7 -0.00051 0.00015 0.00162
Y8 -0.00133 0.00036 0.00320
Y9 0.00079 -0.00001 -0.00198
Y10 0.00018 0.00094 0.00167
Y11 0.00003 -0.00029 0.00048
Y12 0.00005 0.00002 0.00150
Ag1 0.00017 -0.00009 0.00043
Ag2 -0.00020 0.00007 0.00051
Au1 0.00005 0.00045 0.00030
Au2 -0.00057 0.00131 -0.00201

Br2 moved by 0.01500 0.00003 0.00001; energy -208261.511442
K1 0.00320 0.00558 -0.00233
K2 0.00528 -0.00065 0.00736
Br1 0.00040 0.00064 0.00056
Br2 -0.06741 0.02652 0.02029
Br3 -0.00010 -0.00014 0.00032
Br4 -0.00179 -0.00404 0.00114
Br5 0.00018 0.00019 -0.00003
Br6 0.00059 -0.00092 0.00232
Br7 0.00008 0.00010 0.00008
Br8 0.00016 0.00023 0.00046
Br9 0.00027 0.00024 -0.00003
Br10 0.00031 -0.00004 0.00038
Br11 0.00000 -0.00004 -0.00006
Br12 0.00048 0.00085 0.00074
Br13 0.00081 0.00025 -0.00021
Br14 0.00313 -0.00110 -0.00008
Br15 -0.00009 -0.00006 -0.00124
Br16 -0.00030 0.00039 -0.00001
Br17 -0.00013 -0.00002 -0.00054
Br18 -0.00026 -0.00007 0.00016
Br19 0.00058 -0.00181 0.00052
Br20 0.00032 0.00030 -0.00001
Br21 -0.00032 -0.00035 -0.00024
Br22 0.00000 -0.00008 -0.00009
Br23 0.00011 -0.00022 0.00018
Br24 0.00054 -0.00033 -0.00014
Br25 -0.00031 -0.00029 -0.00054
Br26 -0.00014 0.00001 -0.00021
Br27 0.00009 -0.00012 -0.00004
Br28 0.00023 -0.00005 -0.00010
Br29 -0.00005 0.00004 0.00017
Br30 -0.00018 -0.00011 -0.00006
Br31 0.00000 0.00008 0.00041
Br32 -0.00018 0.00004 -0.00007
Br33 0.00020 0.00026 -0.00016
Br34 0.00023 0.00007 -0.00036
Br35 0.00512 0.00064 0.00205
Br36 0.00442 -0.00226 -0.00461
Br37 0.00042 0.00027 -0.00025
Br38 0.00025 -0.00023 -0.00043
Br39 0.00598 0.00360 -0.00221
Br40 -0.00144 -0.00023 -0.00215
Br41 0.00052 0.00010 -0.00046
Br42 0.00049 0.00004 -0.00059
Y1 0.00025 -0.00024 -0.00040
Y2 -0.00032 -0.00040 -0.00099
Y3 -0.00339 -0.00263 -0.00121
Y4 -0.00174 0.00133 -0.00123
Y5 0.00069 0.00040 0.00051
Y6 -0.00011 0.00059 -0.00057
Y7 -0.00003 0.00024 0.00022
Y8 -0.00086 -0.00034 0.00022
Y9 0.04432 -0.02615 -0.02116
Y10 -0.00072 -0.00034 0.00120
Y11 0.00073 0.00072 0.00280
Y12 -0.00096 -0.00020 0.00097
Ag1 0.00052 0.00002 0.00034
Ag2 -0.00015 -0.00009 0.00001
Au1 0.00010 -0.00018 -0.00030
Au2 -0.00002 0.00001 -0.00029

Br2 moved by -0.01500 -0.00003 -0.00001; energy -208261.511455
K1 -0.00321 -0.00576 0.00241
K2 -0.00533 0.00084 -0.00741
Br1 -0.00053 -0.00039 -0.00018
Br2 0.06523 -0.02492 -0.01915
Br3 0.00033 -0.00024 0.00000
Br4 0.00174 0.00427 -0.00100
Br5 -0.00012 -0.00024 0.00008
Br6 -0.00064 0.00084 -0.00198
Br7 0.00006 0.00004 0.00005
Br8 -0.00033 -0.00024 -0.00043
Br9 -0.00011 0.00003 0.00001
Br10 -0.00045 0.00005 -0.00007
Br11 -0.00005 -0.00014 -0.00015
Br12 -0.00052 -0.00101 -0.00099
Br13 -0.00080 -0.00006 0.00021
Br14 -0.00338 0.00105 0.00029
Br15 0.00004 -0.00006 0.00077
Br16 0.00005 0.00039 -0.00003
Br17 0.00015 -0.00034 0.00079
Br18 -0.00001 -0.00019 -0.00003
Br19 -0.00068 0.00192 -0.00046
Br20 -0.00040 -0.00011 0.00032
Br21 0.00031 0.00037 0.00025
Br22 -0.00006 0.00008 0.00018
Br23 -0.00023 0.00029 -0.00048
Br24 -0.00029 0.00017 -0.00012
Br25 0.00029 0.00023 0.00030
Br26 0.00005 0.00009 0.00011
Br27 -0.00026 0.00006 0.00006
Br28 -0.00016 -0.00006 0.00010
Br29 -0.00006 0.00027 -0.00018
Br30 0.00000 -0.00001 -0.00017
Br31 0.00022 -0.00014 0.00032
Br32 0.00019 -0.00001 -0.00007
Br33 -0.00001 -0.00005 0.00009
Br34 -0.00001 0.00005 0.00040
Br35 -0.00521 -0.00068 -0.00187
Br36 -0.00432 0.00233 0.00458
Br37 -0.00043 -0.00034 0.00020
Br38 -0.00011 -0.00005 0.00029
Br39 -0.00598 -0.00345 0.00223
Br40 0.00137 0.00038 0.00205
Br41 -0.00017 -0.00021 0.00037
Br42 -0.00034 0.00003 0.00057
Y1 0.00004 0.00003 0.00024
Y2 0.00065 0.00025 0.00074
Y3 0.00369 0.00253 0.00090
Y4 0.00193 -0.00159 0.00111
Y5 -0.00034 -0.00032 -0.00026
Y6 0.00014 -0.00044 0.00041
Y7 0.00022 0.00015 -0.00004
Y8 0.00086 0.00019 0.00004
Y9 -0.04251 0.02442 0.01976
Y10 0.00055 0.00045 -0.00143
Y11 -0.00085 -0.00084 -0.00264
Y12 0.00063 0.00036 -0.00048
Ag1 -0.00022 -0.00011 -0.00029
Ag2 -0.00030 -0.00002 -0.00011
Au1 -0.00021 -0.00031 -0.00002
Au2 -0.00009 0.00018 -0.00016

Br2 moved by 0.00370 0.01454 0.00000; energy -208261.511650
K1 0.00603 0.01728 -0.00508
K2 0.00026 0.00047 0.00025
Br1 0.00030 0.00096 0.00025
Br2 0.00866 -0.04271 -0.00322
Br3 -0.00002 -0.00017 0.00016
Br4 -0.00280 0.00443 0.00092
Br5 -0.00009 -0.00025 0.00002
Br6 -0.00104 0.00095 -0.00225
Br7 0.00023 0.00025 0.00022
Br8 0.00015 -0.00005 0.00023
Br9 -0.00008 -0.00001 -0.00009
Br10 -0.00016 0.00002 -0.00001
Br11 0.00015 0.00024 -0.00004
Br12 0.00185 0.00123 0.00144
Br13 0.00001 0.00039 -0.00006
Br14 0.00012 -0.00007 0.00016
Br15 -0.00020 -0.00040 0.00016
Br16 -0.00020 0.00052 0.00015
Br17 0.00014 -0.00055 -0.00043
Br18 -0.00012 -0.00018 0.00026
Br19 -0.00094 0.00266 -0.00017
Br20 0.00030 0.00051 0.00000
Br21 0.00018 0.00020 0.00020
Br22 -0.00004 0.00009 0.00012
Br23 0.00007 0.00049 -0.00023
Br24 0.00005 0.00010 -0.00015
Br25 0.00013 0.00014 0.00012
Br26 0.00000 0.00016 -0.00003
Br27 0.00000 0.00004 -0.00005
Br28 0.00010 0.00008 -0.00007
Br29 -0.00004 0.00028 -0.00013
Br30 -0.00009 0.00005 -0.00014
Br31 0.00019 -0.00012 0.00034
Br32 0.00001 0.00019 -0.00006
Br33 0.00008 0.00008 -0.00011
Br34 0.00006 -0.00006 0.00005
Br35 0.00002 -0.00140 -0.00024
Br36 -0.00145 0.00127 0.00176
Br37 0.00009 -0.00012 -0.00022
Br38 0.00009 -0.00023 -0.00004
Br39 0.00411 0.00012 -0.00186
Br40 -0.00068 0.00041 0.00192
Br41 0.00000 -0.00028 0.00015
Br42 -0.00020 -0.00001 0.00030
Y1 -0.00044 -0.00063 -0.00144
Y2 0.00045 0.00041 0.00066
Y3 -0.00157 0.00015 -0.00081
Y4 0.00087 -0.00085 0.00036
Y5 -0.00010 -0.00045 -0.00012
Y6 -0.00050 -0.00205 0.00007
Y7 0.00003 -0.00009 0.00009
Y8 -0.00028 -0.00021 0.00057
Y9 -0.01354 0.01646 0.00777
Y10 -0.00022 0.00099 0.00018
Y11 0.00020 -0.00042 -0.00135
Y12 0.00007 0.00042 -0.00001
Ag1 0.00014 -0.00004 -0.00014
Ag2 -0.00026 -0.00008 -0.00008
Au1 -0.00004 -0.00038 -0.00011
Au2 0.00000 -0.00017 -0.00015

Br2 moved by -0.00370 -0.01454 0.00000; energy -208261.511648
K1 -0.00647 -0.01820 0.00548
K2 -0.00035 -0.00026 -0.00053
Br1 -0.00043 -0.00070 0.00012
Br2 -0.00858 0.04332 0.00289
Br3 0.00024 -0.00021 0.00016
Br4 0.00285 -0.00428 -0.00082
Br5 0.00015 0.00020 0.00004
Br6 0.00096 -0.00102 0.00256
Br7 -0.00009 -0.00011 -0.00009
Br8 -0.00031 0.00003 -0.00020
Br9 0.00023 0.00028 0.00007
Br10 0.00001 -0.00001 0.00032
Br11 -0.00020 -0.00042 -0.00017
Br12 -0.00183 -0.00135 -0.00165
Br13 -0.00001 -0.00021 0.00006
Br14 -0.00026 -0.00002 0.00007
Br15 0.00014 0.00027 -0.00063
Br16 -0.00005 0.00026 -0.00018
Br17 -0.00013 0.00019 0.00069
Br18 -0.00014 -0.00009 -0.00013
Br19 0.00080 -0.00251 0.00023
Br20 -0.00039 -0.00031 0.00032
Br21 -0.00019 -0.00017 -0.00018
Br22 -0.00002 -0.00008 -0.00002
Br23 -0.00019 -0.00041 -0.00007
Br24 0.00021 -0.00025 -0.00012
Br25 -0.00015 -0.00019 -0.00036
Br26 -0.00009 -0.00007 -0.00007
Br27 -0.00016 -0.00010 0.00007
Br28 -0.00002 -0.00018 0.00008
Br29 -0.00006 0.00003 0.00012
Br30 -0.00009 -0.00017 -0.00010
Br31 0.00003 0.00006 0.00039
Br32 0.00000 -0.00016 -0.00008
Br33 0.00010 0.00013 0.00004
Br34 0.00016 0.00018 -0.00001
Br35 -0.00024 0.00138 0.00037
Br36 0.00147 -0.00118 -0.00173
Br37 -0.00010 0.00006 0.00017
Br38 0.00005 -0.00005 -0.00010
Br39 -0.00414 -0.00003 0.00191
Br40 0.00063 -0.00026 -0.00202
Br41 0.00034 0.00017 -0.00024
Br42 0.00034 0.00008 -0.00032
Y1 0.00072 0.00042 0.00125
Y2 -0.00011 -0.00055 -0.00091
Y3 0.00182 -0.00021 0.00052
Y4 -0.00067 0.00061 -0.00049
Y5 0.00045 0.00052 0.00036
Y6 0.00054 0.00218 -0.00022
Y7 0.00015 0.00046 0.00008
Y8 0.00029 0.00004 -0.00031
Y9 0.01366 -0.01642 -0.00783
Y10 0.00007 -0.00088 -0.00040
Y11 -0.00034 0.00028 0.00147
Y12 -0.00040 -0.00025 0.00049
Ag1 0.00016 -0.00005 0.00019
Ag2 -0.00019 -0.00002 -0.00002
Au1 -0.00007 -0.00010 -0.00021
Au2 -0.00010 0.00035 -0.00030

Br2 moved by 0.00171 0.00164 0.01481; energy -208261.511654
K1 -0.00123 -0.00195 0.00155
K2 0.00705 -0.00095 0.01462
Br1 -0.00008 0.00047 -0.00034
Br2 0.01421 -0.01066 -0.03994
Br3 0.00023 -0.00017 0.00001
Br4 0.00041 0.00207 -0.00226
Br5 0.00010 -0.00005 0.00033
Br6 0.00147 -0.00211 0.00340
Br7 0.00021 0.00020 0.00034
Br8 0.00001 -0.00012 -0.00037
Br9 0.00012 0.00012 0.00048
Br10 -0.00006 -0.00001 0.00006
Br11 0.00016 0.00010 0.00008
Br12 0.00164 0.00090 0.00044
Br13 0.00003 0.00011 -0.00031
Br14 0.00023 0.00007 -0.00017
Br15 -0.00038 -0.00002 0.00110
Br16 -0.00013 0.00058 0.00028
Br17 -0.00069 -0.00059 0.00110
Br18 0.00031 0.00048 0.00073
Br19 -0.00041 0.00076 -0.00062
Br20 -0.00022 -0.00004 -0.00010
Br21 0.00026 0.00051 0.00026
Br22 -0.00004 0.00016 0.00048
Br23 -0.00012 0.00012 -0.00050
Br24 0.00003 -0.00014 -0.00050
Br25 0.00027 0.00040 0.00056
Br26 -0.00001 0.00013 0.00041
Br27 -0.00011 -0.00019 0.00009
Br28 -0.00007 -0.00010 0.00008
Br29 -0.00002 0.00003 0.00018
Br30 -0.00011 0.00005 -0.00013
Br31 0.00001 0.00001 0.00080
Br32 0.00007 0.00001 0.00000
Br33 -0.00013 -0.00016 0.00014
Br34 -0.00007 0.00015 0.00075
Br35 0.00137 -0.00055 -0.00172
Br36 -0.00225 0.00140 0.00289
Br37 -0.00025 -0.00036 0.00012
Br38 -0.00013 0.00003 0.00066
Br39 -0.00362 -0.00197 -0.00054
Br40 -0.00227 0.00244 0.00486
Br41 -0.00035 -0.00028 0.00046
Br42 -0.00065 0.00006 0.00073
Y1 -0.00057 -0.00092 -0.00099
Y2 -0.00016 -0.00010 -0.00130
Y3 -0.00013 -0.00011 0.00297
Y4 0.00009 -0.00008 0.00144
Y5 -0.00009 -0.00047 -0.00074
Y6 -0.00013 -0.00059 0.00112
Y7 0.00007 0.00023 -0.00071
Y8 0.00034 0.00047 0.00040
Y9 -0.01710 0.01218 0.01503
Y10 0.00141 0.00040 -0.00197
Y11 0.00142 -0.00160 -0.00280
Y12 0.00042 0.00014 -0.00133
Ag1 0.00000 -0.00028 -0.00077
Ag2 -0.00021 -0.00003 -0.00042
Au1 -0.00011 -0.00016 -0.00025
Au2 -0.00003 -0.00001 -0.00015

Br2 moved by -0.00171 -0.00164 -0.01481; energy -208261.511660
K1 0.00125 0.00198 -0.00155
K2 -0.00664 0.00110 -0.01398
Br1 -0.00004 -0.00021 0.00072
Br2 -0.01531 0.01075 0.03911
Br3 -0.00001 -0.00021 0.00031
Br4 -0.00044 -0.00182 0.00238
Br5 -0.00004 0.00000 -0.00027
Br6 -0.00158 0.00211 -0.00315
Br7 -0.00008 -0.00006 -0.00021
Br8 -0.00017 0.00010 0.00039
Br9 0.00004 0.00015 -0.00050
Br10 -0.00008 0.00002 0.00025
Br11 -0.00021 -0.00028 -0.00030
Br12 -0.00165 -0.00105 -0.00069
Br13 -0.00002 0.00007 0.00031
Br14 -0.00037 -0.00016 0.00040
Br15 0.00032 -0.00011 -0.00155
Br16 -0.00013 0.00021 -0.00032
Br17 0.00069 0.00022 -0.00083
Br18 -0.00057 -0.00073 -0.00059
Br19 0.00031 -0.00069 0.00067
Br20 0.00013 0.00025 0.00041
Br21 -0.00026 -0.00049 -0.00024
Br22 -0.00003 -0.00016 -0.00039
Br23 0.00000 -0.00004 0.00021
Br24 0.00022 -0.00002 0.00024
Br25 -0.00029 -0.00046 -0.00080
Br26 -0.00008 -0.00004 -0.00051
Br27 -0.00005 0.00013 -0.00007
Br28 0.00014 -0.00001 -0.00008
Br29 -0.00009 0.00028 -0.00018
Br30 -0.00007 -0.00016 -0.00011
Br31 0.00021 -0.00007 -0.00008
Br32 -0.00006 0.00002 -0.00014
Br33 0.00031 0.00037 -0.00021
Br34 0.00029 -0.00003 -0.00070
Br35 -0.00156 0.00053 0.00185
Br36 0.00228 -0.00131 -0.00287
Br37 0.00024 0.00029 -0.00017
Br38 0.00027 -0.00032 -0.00080
Br39 0.00352 0.00207 0.00065
Br40 0.00228 -0.00237 -0.00510
Br41 0.00070 0.00017 -0.00055
Br42 0.00079 0.00001 -0.00075
Y1 0.00084 0.00070 0.00082
Y2 0.00050 -0.00006 0.00105
Y3 0.00038 0.00003 -0.00323
Y4 0.00010 -0.00015 -0.00157
Y5 0.00045 0.00055 0.00097
Y6 0.00016 0.00073 -0.00128
Y7 0.00011 0.00016 0.00088
Y8 -0.00034 -0.00063 -0.00012
Y9 0.01751 -0.01256 -0.01497
Y10 -0.00155 -0.00028 0.00175
Y11 -0.00158 0.00148 0.00294
Y12 -0.00074 0.00002 0.00180
Ag1 0.00030 0.00018 0.00081
Ag2 -0.00024 -0.00008 0.00033
Au1 -0.00001 -0.00033 -0.00007
Au2 -0.00007 0.00019 -0.00031

Br3 moved by 0.01500 0.00003 0.00001; energy -208261.511538
K1 0.00053 -0.00008 0.00002
K2 0.00002 0.00017 -0.00015
Br1 -0.00086 -0.00357 0.00080
Br2 -0.00032 -0.00008 0.00010
Br3 -0.05423 0.03545 0.00090
Br4 0.00031 0.00037 0.00021
Br5 0.00003 0.00004 0.00006
Br6 0.00034 0.00085 0.00098
Br7 0.00015 0.00013 -0.00007
Br8 0.00014 -0.00003 0.00009
Br9 0.00006 0.00014 -0.00003
Br10 0.00005 0.00022 0.00059
Br11 0.00001 0.00002 -0.00028
Br12 0.00022 -0.00049 0.00066
Br13 0.00238 -0.00040 0.00007
Br14 0.00034 0.00009 0.00004
Br15 -0.00010 -0.00006 -0.00037
Br16 -0.00017 0.00043 -0.00012
Br17 -0.00006 -0.00024 0.00004
Br18 -0.00012 -0.00014 0.00005
Br19 0.00451 0.00302 -0.00266
Br20 -0.00087 -0.00023 -0.00146
Br21 0.00066 0.00043 -0.00012
Br22 0.00014 -0.00008 -0.00035
Br23 0.00404 0.00084 0.00135
Br24 0.00355 -0.00206 -0.00478
Br25 0.00000 0.00014 -0.00019
Br26 0.00010 0.00001 -0.00042
Br27 0.00026 -0.00002 -0.00049
Br28 0.00032 0.00007 -0.00037
Br29 -0.00033 0.00002 -0.00002
Br30 -0.00486 0.00108 -0.00143
Br31 0.00000 -0.00014 0.00031
Br32 0.00031 -0.00045 -0.00104
Br33 -0.00016 -0.00010 -0.00046
Br34 -0.00005 0.00017 -0.00041
Br35 0.00004 -0.00015 0.00032
Br36 0.00031 -0.00010 0.00010
Br37 -0.00022 -0.00030 -0.00027
Br38 0.00006 -0.00022 -0.00024
Br39 0.00078 -0.00197 0.00045
Br40 0.00001 0.00008 0.00000
Br41 0.00027 -0.00007 -0.00008
Br42 0.00010 0.00004 -0.00002
Y1 -0.00004 -0.00028 -0.00013
Y2 0.00046 0.00007 -0.00036
Y3 -0.00073 0.00015 -0.00088
Y4 -0.00153 -0.00222 -0.00090
Y5 -0.00094 -0.00036 0.00187
Y6 0.03364 -0.01993 -0.01025
Y7 -0.00046 0.00003 0.00095
Y8 0.00075 0.00049 0.00261
Y9 -0.00002 0.00043 -0.00033
Y10 0.00022 0.00036 0.00049
Y11 -0.00047 -0.00045 -0.00008
Y12 -0.00012 -0.00002 0.00040
Ag1 0.00019 -0.00009 0.00019
Ag2 -0.00017 0.00004 0.00024
Au1 0.00023 0.00008 0.00025
Au2 0.01131 -0.01110 0.01463

Br3 moved by -0.01500 -0.00003 -0.00001; energy -208261.511528
K1 -0.00052 0.00005 0.00002
K2 -0.00006 0.00003 -0.00006
Br1 0.00077 0.00383 -0.00045
Br2 0.00011 0.00007 -0.00021
Br3 0.05591 -0.03675 -0.00207
Br4 -0.00032 -0.00014 -0.00009
Br5 0.00004 -0.00009 -0.00001
Br6 -0.00041 -0.00094 -0.00063
Br7 -0.00001 0.00001 0.00020
Br8 -0.00030 0.00001 -0.00006
Br9 0.00010 0.00013 0.00001
Br10 -0.00019 -0.00022 -0.00029
Br11 -0.00006 -0.00020 0.00007
Br12 -0.00025 0.00031 -0.00089
Br13 -0.00227 0.00056 -0.00006
Br14 -0.00048 -0.00017 0.00019
Br15 0.00004 -0.00007 -0.00009
Br16 -0.00008 0.00035 0.00009
Br17 0.00006 -0.00012 0.00023
Br18 -0.00015 -0.00013 0.00009
Br19 -0.00467 -0.00299 0.00280
Br20 0.00080 0.00043 0.00177
Br21 -0.00068 -0.00041 0.00013
Br22 -0.00020 0.00009 0.00045
Br23 -0.00424 -0.00075 -0.00168
Br24 -0.00335 0.00193 0.00456
Br25 -0.00002 -0.00020 -0.00005
Br26 -0.00020 0.00008 0.00033
Br27 -0.00042 -0.00004 0.00051
Br28 -0.00025 -0.00019 0.00038
Br29 0.00023 0.00029 0.00001
Br30 0.00468 -0.00118 0.00119
Br31 0.00022 0.00009 0.00042
Br32 -0.00032 0.00050 0.00091
Br33 0.00034 0.00031 0.00039
Br34 0.00027 -0.00004 0.00046
Br35 -0.00022 0.00014 -0.00019
Br36 -0.00026 0.00018 -0.00011
Br37 0.00022 0.00024 0.00022
Br38 0.00008 -0.00007 0.00010
Br39 -0.00087 0.00203 -0.00036
Br40 -0.00006 0.00006 -0.00013
Br41 0.00007 -0.00004 -0.00001
Br42 0.00005 0.00003 0.00000
Y1 0.00032 0.00006 -0.00006
Y2 -0.00014 -0.00023 0.00010
Y3 0.00096 -0.00024 0.00059
Y4 0.00168 0.00200 0.00077
Y5 0.00132 0.00043 -0.00164
Y6 -0.03524 0.02138 0.01094
Y7 0.00065 0.00035 -0.00079
Y8 -0.00076 -0.00065 -0.00237
Y9 -0.00002 -0.00059 0.00035
Y10 -0.00037 -0.00025 -0.00072
Y11 0.00034 0.00033 0.00023
Y12 -0.00021 0.00019 0.00008
Ag1 0.00011 0.00000 -0.00014
Ag2 -0.00028 -0.00015 -0.00034
Au1 -0.00034 -0.00056 -0.00056
Au2 -0.01116 0.01095 -0.01452

Br3 moved by 0.00370 0.01454 0.00000; energy -208261.511523
K1 -0.00039 -0.00045 -0.00053
K2 -0.00009 -0.00006 -0.00008
Br1 -0.00348 0.00510 0.00188
Br2 -0.00011 -0.00002 0.00000
Br3 0.02185 -0.06349 0.05758
Br4 0.00023 0.00041 0.00003
Br5 0.00018 0.00020 0.00008
Br6 0.00132 0.00099 0.00138
Br7 0.00001 0.00000 0.00002
Br8 -0.00009 0.00000 -0.00011
Br9 0.00019 0.00029 0.00010
Br10 0.00002 0.00001 0.00033
Br11 -0.00011 -0.00019 -0.00019
Br12 -0.00061 0.00100 -0.00200
Br13 -0.00001 0.00037 0.00010
Br14 -0.00011 0.00027 0.00008
Br15 0.00000 0.00006 -0.00032
Br16 -0.00007 0.00034 -0.00004
Br17 0.00003 -0.00015 0.00017
Br18 -0.00010 -0.00005 -0.00003
Br19 0.00368 0.00037 -0.00177
Br20 -0.00033 0.00006 0.00156
Br21 0.00027 0.00006 -0.00009
Br22 0.00000 -0.00005 0.00005
Br23 -0.00051 -0.00094 -0.00031
Br24 -0.00075 0.00079 0.00143
Br25 0.00001 -0.00006 -0.00010
Br26 -0.00001 -0.00012 -0.00012
Br27 -0.00021 -0.00007 0.00019
Br28 -0.00003 -0.00019 0.00010
Br29 -0.00001 0.00013 0.00008
Br30 -0.00097 -0.00126 -0.00597
Br31 0.00010 0.00009 0.00047
Br32 -0.00008 -0.00024 0.00003
Br33 0.00014 0.00015 0.00007
Br34 -0.00005 0.00033 -0.00026
Br35 -0.00003 0.00026 0.00002
Br36 -0.00015 0.00016 -0.00002
Br37 0.00004 0.00002 0.00008
Br38 0.00003 -0.00009 -0.00005
Br39 -0.00116 0.00272 0.00016
Br40 -0.00005 0.00011 -0.00004
Br41 0.00016 0.00002 -0.00007
Br42 0.00005 0.00009 -0.00002
Y1 0.00024 0.00010 0.00040
Y2 -0.00020 -0.00042 -0.00092
Y3 0.00020 -0.00081 0.00007
Y4 -0.00055 -0.00008 -0.00084
Y5 -0.00021 0.00089 -0.00013
Y6 -0.01308 0.01269 0.00377
Y7 0.00018 0.00042 0.00007
Y8 -0.00011 -0.00013 -0.00069
Y9 -0.00014 -0.00090 0.00005
Y10 -0.00008 -0.00013 -0.00006
Y11 0.00000 -0.00011 0.00019
Y12 -0.00005 -0.00021 0.00018
Ag1 0.00010 -0.00011 0.00003
Ag2 -0.00021 -0.00004 -0.00016
Au1 -0.00014 -0.00032 -0.00056
Au2 -0.00477 0.04218 -0.05526

Br3 moved by -0.00370 -0.01454 0.00000; energy -208261.511528
K1 0.00040 0.00042 0.00056
K2 0.00004 0.00026 -0.00013
Br1 0.00329 -0.00476 -0.00150
Br2 -0.00010 0.00001 -0.00011
Br3 -0.02104 0.06296 -0.05536
Br4 -0.00023 -0.00020 0.00009
Br5 -0.00011 -0.00026 -0.00003
Br6 -0.00144 -0.00111 -0.00108
Br7 0.00013 0.00014 0.00011
Br8 -0.00007 -0.00002 0.00014
Br9 -0.00003 -0.00002 -0.00012
Br10 -0.00017 0.00000 -0.00002
Br11 0.00006 0.00002 -0.00002
Br12 0.00061 -0.00120 0.00180
Br13 0.00002 -0.00019 -0.00011
Br14 -0.00003 -0.00035 0.00014
Br15 -0.00006 -0.00019 -0.00015
Br16 -0.00018 0.00045 0.00001
Br17 -0.00003 -0.00021 0.00010
Br18 -0.00016 -0.00022 0.00017
Br19 -0.00386 -0.00030 0.00186
Br20 0.00025 0.00013 -0.00126
Br21 -0.00029 -0.00004 0.00011
Br22 -0.00006 0.00006 0.00005
Br23 0.00041 0.00103 0.00001
Br24 0.00103 -0.00095 -0.00171
Br25 -0.00003 0.00000 -0.00014
Br26 -0.00008 0.00021 0.00002
Br27 0.00005 0.00001 -0.00017
Br28 0.00011 0.00008 -0.00009
Br29 -0.00009 0.00019 -0.00008
Br30 0.00077 0.00118 0.00559
Br31 0.00013 -0.00015 0.00025
Br32 0.00008 0.00028 -0.00016
Br33 0.00004 0.00006 -0.00015
Br34 0.00028 -0.00020 0.00031
Br35 -0.00016 -0.00028 0.00012
Br36 0.00020 -0.00009 0.00001
Br37 -0.00005 -0.00009 -0.00013
Br38 0.00011 -0.00020 -0.00009
Br39 0.00112 -0.00271 -0.00008
Br40 0.00000 0.00002 -0.00009
Br41 0.00018 -0.00013 -0.00002
Br42 0.00009 -0.00003 0.00000
Y1 0.00003 -0.00033 -0.00061
Y2 0.00053 0.00026 0.00069
Y3 0.00003 0.00074 -0.00035
Y4 0.00074 -0.00017 0.00072
Y5 0.00057 -0.00082 0.00035
Y6 0.01302 -0.01274 -0.00390
Y7 0.00000 -0.00005 0.00011
Y8 0.00011 -0.00003 0.00096
Y9 0.00011 0.00076 -0.00004
Y10 -0.00007 0.00024 -0.00017
Y11 -0.00014 -0.00001 -0.00004
Y12 -0.00028 0.00037 0.00030
Ag1 0.00020 0.00002 0.00002
Ag2 -0.00025 -0.00007 0.00005
Au1 0.00003 -0.00017 0.00025
Au2 0.00426 -0.04164 0.05301

Br3 moved by 0.00171 0.00164 0.01481; energy -208261.511201
K1 -0.00016 -0.00077 -0.00007
K2 0.00001 0.00014 -0.00027
Br1 0.00107 0.00022 -0.00278
Br2 0.00004 -0.00006 -0.00020
Br3 -0.00049 0.05111 -0.10563
Br4 0.00018 0.00044 -0.00022
Br5 0.00014 -0.00007 0.00006
Br6 0.00115 0.00069 0.00023
Br7 0.00009 0.00007 0.00049
Br8 -0.00012 0.00005 0.00018
Br9 0.00016 0.00015 0.00010
Br10 -0.00016 -0.00014 -0.00047
Br11 0.00003 -0.00009 0.00021
Br12 0.00100 -0.00191 0.00319
Br13 0.00037 0.00003 -0.00021
Br14 -0.00007 -0.00014 -0.00008
Br15 0.00002 -0.00010 0.00007
Br16 -0.00016 0.00043 0.00036
Br17 -0.00003 -0.00003 0.00043
Br18 -0.00021 -0.00026 0.00036
Br19 -0.00404 -0.00172 -0.00002
Br20 -0.00237 0.00249 0.00483
Br21 -0.00081 -0.00048 0.00018
Br22 -0.00025 0.00012 0.00070
Br23 0.00175 -0.00015 -0.00206
Br24 -0.00099 0.00085 0.00182
Br25 -0.00042 -0.00030 -0.00008
Br26 -0.00048 0.00005 0.00070
Br27 -0.00068 -0.00002 0.00059
Br28 -0.00043 -0.00020 0.00047
Br29 0.00038 0.00051 0.00004
Br30 -0.00058 -0.00479 0.00462
Br31 0.00035 0.00038 0.00049
Br32 -0.00187 0.00144 0.00218
Br33 0.00033 0.00043 0.00060
Br34 0.00054 -0.00016 0.00095
Br35 -0.00012 0.00001 -0.00005
Br36 -0.00004 -0.00013 -0.00050
Br37 0.00017 0.00035 0.00029
Br38 0.00012 -0.00002 0.00029
Br39 -0.00034 0.00049 -0.00021
Br40 -0.00009 -0.00009 -0.00054
Br41 0.00015 -0.00005 -0.00006
Br42 0.00013 -0.00007 -0.00003
Y1 0.00004 -0.00019 -0.00132
Y2 -0.00040 -0.00053 0.00013
Y3 -0.00007 0.00014 0.00001
Y4 0.00056 0.00004 0.00285
Y5 0.00200 -0.00014 -0.00120
Y6 -0.00583 0.00319 0.00590
Y7 0.00073 0.00016 -0.00146
Y8 0.00132 -0.00122 -0.00220
Y9 -0.00013 -0.00005 0.00096
Y10 -0.00038 -0.00049 -0.00131
Y11 0.00022 0.00057 0.00078
Y12 -0.00051 0.00032 -0.00013
Ag1 0.00017 0.00003 -0.00038
Ag2 -0.00023 -0.00030 -0.00063
Au1 0.00063 0.00036 0.00155
Au2 0.00860 -0.05061 0.08555

Br3 moved by -0.00171 -0.00164 -0.01481; energy -208261.511175
K1 0.00017 0.00073 0.00011
K2 -0.00006 0.00006 0.00007
Br1 -0.00118 0.00002 0.00313
Br2 -0.00024 0.00004 0.00009
Br3 0.00125 -0.05526 0.11065
Br4 -0.00019 -0.00021 0.00034
Br5 -0.00008 0.00002 -0.00001
Br6 -0.00125 -0.00080 0.00011
Br7 0.00004 0.00007 -0.00035
Br8 -0.00004 -0.00006 -0.00016
Br9 0.00000 0.00012 -0.00011
Br10 0.00001 0.00014 0.00077
Br11 -0.00008 -0.00009 -0.00042
Br12 -0.00099 0.00165 -0.00332
Br13 -0.00036 0.00014 0.00020
Br14 -0.00007 0.00006 0.00031
Br15 -0.00007 -0.00003 -0.00054
Br16 -0.00009 0.00036 -0.00039
Br17 0.00003 -0.00033 -0.00016
Br18 -0.00006 -0.00001 -0.00022
Br19 0.00390 0.00178 0.00006
Br20 0.00221 -0.00222 -0.00439
Br21 0.00080 0.00049 -0.00017
Br22 0.00019 -0.00012 -0.00060
Br23 -0.00188 0.00024 0.00175
Br24 0.00126 -0.00102 -0.00211
Br25 0.00040 0.00024 -0.00015
Br26 0.00039 0.00004 -0.00079
Br27 0.00051 -0.00004 -0.00057
Br28 0.00051 0.00009 -0.00046
Br29 -0.00049 -0.00019 -0.00005
Br30 0.00040 0.00495 -0.00508
Br31 -0.00013 -0.00044 0.00024
Br32 0.00190 -0.00143 -0.00235
Br33 -0.00014 -0.00022 -0.00067
Br34 -0.00032 0.00028 -0.00091
Br35 -0.00007 -0.00002 0.00018
Br36 0.00009 0.00021 0.00049
Br37 -0.00018 -0.00041 -0.00034
Br38 0.00002 -0.00027 -0.00043
Br39 0.00024 -0.00038 0.00031
Br40 0.00004 0.00022 0.00042
Br41 0.00020 -0.00006 -0.00003
Br42 0.00001 0.00014 0.00002
Y1 0.00024 -0.00003 0.00113
Y2 0.00073 0.00036 -0.00037
Y3 0.00031 -0.00021 -0.00028
Y4 -0.00037 -0.00029 -0.00297
Y5 -0.00163 0.00024 0.00141
Y6 0.00588 -0.00311 -0.00609
Y7 -0.00054 0.00022 0.00163
Y8 -0.00129 0.00104 0.00246
Y9 0.00008 -0.00011 -0.00094
Y10 0.00023 0.00059 0.00108
Y11 -0.00035 -0.00069 -0.00065
Y12 0.00018 -0.00015 0.00061
Ag1 0.00013 -0.00013 0.00043
Ag2 -0.00023 0.00020 0.00053
Au1 -0.00075 -0.00086 -0.00189
Au2 -0.00922 0.05444 -0.09054

Br4 moved by 0.01500 0.00003 0.00001; energy -208261.511695
K1 0.01481 -0.00671 -0.00630
K2 0.00063 0.00031 -0.00011
Br1 0.00104 0.00089 0.00042
Br2 -0.00186 -0.00246 0.00085
Br3 0.00042 -0.00004 0.00029
Br4 -0.03330 -0.01152 0.01458
Br5 0.00011 0.00007 -0.00006
Br6 0.00005 -0.00002 0.00022
Br7 0.00005 0.00014 0.00001
Br8 -0.00001 0.00033 0.00044
Br9 0.00013 0.00017 -0.00007
Br10 0.00002 0.00001 0.00015
Br11 -0.00003 0.00005 -0.00031
Br12 -0.00025 0.00016 0.00009
Br13 0.00042 0.00031 -0.00013
Br14 0.00029 0.00009 -0.00004
Br15 -0.00006 -0.00020 -0.00029
Br16 -0.00018 0.00045 -0.00004
Br17 0.00030 -0.00054 -0.00059
Br18 -0.00019 -0.00008 0.00009
Br19 0.00018 0.00013 0.00010
Br20 0.00084 0.00012 0.00005
Br21 -0.00026 -0.00035 -0.00023
Br22 -0.00007 -0.00003 -0.00005
Br23 0.00010 0.00021 0.00004
Br24 0.00452 -0.00106 0.00147
Br25 -0.00026 -0.00021 -0.00039
Br26 -0.00010 0.00004 -0.00016
Br27 -0.00007 -0.00010 0.00000
Br28 0.00007 -0.00005 0.00000
Br29 0.00000 0.00021 0.00001
Br30 -0.00020 -0.00004 -0.00004
Br31 0.00015 0.00001 0.00033
Br32 -0.00012 0.00009 -0.00004
Br33 0.00027 0.00019 -0.00003
Br34 0.00021 -0.00004 -0.00019
Br35 0.00201 0.00393 0.00119
Br36 0.00264 0.00174 -0.00483
Br37 0.00048 0.00001 -0.00044
Br38 0.00018 -0.00026 -0.00032
Br39 0.00136 0.00189 0.00010
Br40 -0.00146 -0.00064 -0.00002
Br41 0.00024 0.00010 -0.00039
Br42 0.00025 -0.00002 -0.00033
Y1 0.00026 -0.00061 -0.00021
Y2 0.00000 -0.00021 -0.00005
Y3 -0.00085 -0.00222 -0.00048
Y4 -0.00032 -0.00026 -0.00016
Y5 0.00059 0.00013 0.00016
Y6 -0.00195 -0.00062 0.00040
Y7 0.00035 0.00026 0.00036
Y8 -0.00110 -0.00028 -0.00035
Y9 0.00967 0.01615 -0.00752
Y10 -0.00068 0.00057 0.00060
Y11 0.00157 0.00042 0.00217
Y12 -0.00058 0.00002 0.00078
Ag1 0.00020 -0.00005 0.00010
Ag2 -0.00021 -0.00010 -0.00001
Au1 -0.00002 -0.00035 -0.00024
Au2 -0.00024 -0.00014 -0.00057

Br4 moved by -0.01500 -0.00003 -0.00001; energy -208261.511691
K1 -0.01557 0.00703 0.00675
K2 -0.00068 -0.00011 -0.00008
Br1 -0.00118 -0.00064 -0.00004
Br2 0.00168 0.00244 -0.00096
Br3 -0.00021 -0.00035 0.00002
Br4 0.03405 0.01142 -0.01494
Br5 -0.00004 -0.00012 0.00011
Br6 -0.00012 -0.00006 0.00013
Br7 0.00008 -0.00001 0.00012
Br8 -0.00016 -0.00035 -0.00042
Br9 0.00003 0.00010 0.00005
Br10 -0.00017 -0.00001 0.00016
Br11 -0.00002 -0.00024 0.00010
Br12 0.00022 -0.00033 -0.00035
Br13 -0.00041 -0.00014 0.00012
Br14 -0.00044 -0.00017 0.00027
Br15 0.00000 0.00008 -0.00018
Br16 -0.00008 0.00033 0.00000
Br17 -0.00029 0.00018 0.00086
Br18 -0.00007 -0.00019 0.00005
Br19 -0.00028 -0.00006 -0.00004
Br20 -0.00092 0.00008 0.00027
Br21 0.00025 0.00037 0.00024
Br22 0.00001 0.00003 0.00014
Br23 -0.00023 -0.00014 -0.00034
Br24 -0.00412 0.00086 -0.00166
Br25 0.00024 0.00015 0.00015
Br26 0.00001 0.00006 0.00007
Br27 -0.00009 0.00004 0.00002
Br28 0.00001 -0.00006 0.00001
Br29 -0.00010 0.00010 -0.00002
Br30 0.00002 -0.00008 -0.00020
Br31 0.00007 -0.00007 0.00040
Br32 0.00013 -0.00006 -0.00010
Br33 -0.00009 0.00002 -0.00004
Br34 0.00002 0.00017 0.00023
Br35 -0.00218 -0.00389 -0.00105
Br36 -0.00253 -0.00161 0.00474
Br37 -0.00049 -0.00007 0.00040
Br38 -0.00004 -0.00003 0.00018
Br39 -0.00148 -0.00185 -0.00001
Br40 0.00142 0.00077 -0.00008
Br41 0.00010 -0.00020 0.00030
Br42 -0.00011 0.00009 0.00031
Y1 0.00002 0.00040 0.00004
Y2 0.00033 0.00005 -0.00020
Y3 0.00112 0.00214 0.00022
Y4 0.00051 0.00003 0.00002
Y5 -0.00024 -0.00006 0.00008
Y6 0.00200 0.00079 -0.00056
Y7 -0.00016 0.00012 -0.00019
Y8 0.00111 0.00012 0.00060
Y9 -0.00991 -0.01635 0.00755
Y10 0.00053 -0.00047 -0.00083
Y11 -0.00169 -0.00055 -0.00203
Y12 0.00025 0.00014 -0.00030
Ag1 0.00010 -0.00005 -0.00005
Ag2 -0.00024 0.00000 -0.00009
Au1 -0.00009 -0.00013 -0.00007
Au2 0.00013 0.00032 0.00011

Br4 moved by 0.00370 0.01454 0.00000; energy -208261.511213
K1 -0.00329 0.00320 0.00115
K2 0.00019 0.00008 -0.00154
Br1 0.00067 0.00003 0.00064
Br2 -0.00461 0.00479 0.00196
Br3 0.00043 0.00008 0.00045
Br4 -0.01999 -0.09665 0.03189
Br5 0.00002 0.00006 -0.00017
Br6 -0.00030 0.00023 0.00009
Br7 0.00014 0.00041 -0.00016
Br8 0.00009 0.00064 0.00087
Br9 0.00006 0.00021 -0.00016
Br10 -0.00007 0.00016 0.00022
Br11 -0.00011 0.00068 -0.00091
Br12 -0.00007 0.00052 0.00054
Br13 0.00016 0.00290 -0.00004
Br14 0.00034 0.00080 -0.00011
Br15 -0.00011 -0.00025 -0.00001
Br16 -0.00008 0.00062 -0.00012
Br17 0.00033 -0.00081 -0.00027
Br18 -0.00006 0.00018 0.00011
Br19 0.00015 0.00078 0.00001
Br20 0.00028 0.00007 -0.00007
Br21 -0.00003 -0.00065 0.00137
Br22 -0.00008 0.00000 -0.00011
Br23 0.00023 0.00047 0.00001
Br24 -0.00043 -0.00012 -0.00044
Br25 -0.00029 -0.00065 -0.00043
Br26 0.00004 0.00003 -0.00020
Br27 0.00000 -0.00022 -0.00015
Br28 0.00007 0.00006 -0.00017
Br29 0.00001 0.00035 -0.00005
Br30 -0.00007 -0.00013 -0.00002
Br31 0.00015 0.00015 0.00015
Br32 -0.00011 0.00033 -0.00007
Br33 -0.00010 -0.00015 -0.00031
Br34 0.00022 -0.00013 -0.00017
Br35 0.00412 0.00479 0.00269
Br36 0.00296 -0.00109 -0.00393
Br37 0.00010 -0.00048 -0.00008
Br38 0.00016 -0.00030 -0.00036
Br39 0.00436 0.00782 0.00038
Br40 -0.00085 -0.00088 -0.00435
Br41 0.00049 -0.00007 -0.00042
Br42 0.00040 -0.00020 -0.00042
Y1 -0.00022 -0.00197 -0.00040
Y2 0.00031 -0.00048 0.00043
Y3 -0.00296 -0.00484 -0.00222
Y4 0.00087 -0.00198 -0.00052
Y5 -0.00026 0.00001 -0.00053
Y6 -0.00079 -0.00116 -0.00094
Y7 0.00057 0.00031 0.00130
Y8 -0.00009 0.00090 0.00158
Y9 0.01875 0.07827 -0.02877
Y10 -0.00050 0.00101 0.00019
Y11 0.00000 0.00288 0.00240
Y12 -0.00062 0.00020 0.00098
Ag1 0.00014 -0.00013 0.00010
Ag2 -0.00031 -0.00024 0.00010
Au1 0.00004 -0.00047 -0.00025
Au2 -0.00042 0.00004 -0.00073

Br4 moved by -0.00370 -0.01454 0.00000; energy -208261.511234
K1 0.00333 -0.00330 -0.00114
K2 -0.00023 0.00015 0.00134
Br1 -0.00079 0.00024 -0.00025
Br2 0.00434 -0.00476 -0.00205
Br3 -0.00023 -0.00047 -0.00014
Br4 0.01863 0.09220 -0.02958
Br5 0.00005 -0.00011 0.00023
Br6 0.00023 -0.00031 0.00026
Br7 0.00000 -0.00027 0.00029
Br8 -0.00025 -0.00066 -0.00084
Br9 0.00010 0.00006 0.00014
Br10 -0.00007 -0.00015 0.00008
Br11 0.00007 -0.00086 0.00071
Br12 0.00003 -0.00070 -0.00079
Br13 -0.00013 -0.00278 0.00004
Br14 -0.00048 -0.00089 0.00034
Br15 0.00006 0.00012 -0.00046
Br16 -0.00018 0.00016 0.00008
Br17 -0.00031 0.00044 0.00052
Br18 -0.00021 -0.00044 0.00003
Br19 -0.00026 -0.00070 0.00006
Br20 -0.00038 0.00014 0.00039
Br21 0.00003 0.00068 -0.00136
Br22 0.00002 0.00000 0.00020
Br23 -0.00035 -0.00039 -0.00031
Br24 0.00065 -0.00003 0.00017
Br25 0.00027 0.00059 0.00019
Br26 -0.00013 0.00006 0.00010
Br27 -0.00016 0.00017 0.00017
Br28 0.00001 -0.00017 0.00017
Br29 -0.00012 -0.00005 0.00004
Br30 -0.00011 0.00001 -0.00022
Br31 0.00007 -0.00021 0.00058
Br32 0.00012 -0.00029 -0.00007
Br33 0.00028 0.00036 0.00024
Br34 0.00000 0.00025 0.00021
Br35 -0.00424 -0.00475 -0.00251
Br36 -0.00290 0.00114 0.00392
Br37 -0.00010 0.00041 0.00002
Br38 -0.00002 0.00002 0.00021
Br39 -0.00440 -0.00762 -0.00027
Br40 0.00079 0.00098 0.00422
Br41 -0.00014 -0.00004 0.00034
Br42 -0.00025 0.00027 0.00040
Y1 0.00051 0.00176 0.00021
Y2 0.00003 0.00033 -0.00067
Y3 0.00320 0.00477 0.00188
Y4 -0.00070 0.00174 0.00039
Y5 0.00061 0.00006 0.00078
Y6 0.00085 0.00128 0.00076
Y7 -0.00040 0.00006 -0.00113
Y8 0.00010 -0.00106 -0.00130
Y9 -0.01753 -0.07381 0.02660
Y10 0.00034 -0.00089 -0.00040
Y11 -0.00014 -0.00300 -0.00227
Y12 0.00029 -0.00003 -0.00050
Ag1 0.00016 0.00004 -0.00004
Ag2 -0.00014 0.00013 -0.00020
Au1 -0.00015 -0.00002 -0.00007
Au2 0.00032 0.00014 0.00028

Br4 moved by 0.00171 0.00164 0.01481; energy -208261.511831
K1 -0.00525 0.00223 0.00253
K2 0.00001 -0.00122 -0.00076
Br1 0.00002 0.00036 -0.00042
Br2 0.00031 0.00093 -0.00227
Br3 0.00032 -0.00022 -0.00008
Br4 0.00945 0.01615 -0.01840
Br5 0.00003 -0.00012 0.00025
Br6 0.00009 -0.00013 0.00000
Br7 0.00007 -0.00006 0.00038
Br8 -0.00009 0.00003 -0.00009
Br9 0.00007 0.00007 0.00019
Br10 -0.00014 -0.00002 0.00002
Br11 0.00007 -0.00047 0.00061
Br12 -0.00001 -0.00007 -0.00028
Br13 0.00013 0.00036 -0.00022
Br14 0.00008 0.00005 -0.00013
Br15 -0.00003 0.00017 -0.00011
Br16 -0.00021 0.00037 0.00020
Br17 -0.00096 0.00041 0.00120
Br18 -0.00017 -0.00018 0.00027
Br19 -0.00013 -0.00003 -0.00024
Br20 -0.00005 -0.00004 0.00001
Br21 0.00024 0.00085 0.00218
Br22 -0.00002 0.00019 0.00067
Br23 -0.00008 0.00003 -0.00051
Br24 0.00227 -0.00069 0.00013
Br25 0.00025 0.00019 0.00039
Br26 -0.00004 0.00016 0.00047
Br27 -0.00017 -0.00024 0.00011
Br28 -0.00005 -0.00018 0.00018
Br29 -0.00002 0.00011 0.00002
Br30 -0.00004 0.00004 -0.00016
Br31 0.00013 -0.00012 0.00066
Br32 0.00011 0.00006 0.00000
Br33 0.00009 0.00008 0.00023
Br34 0.00002 0.00025 0.00053
Br35 0.00161 0.00321 -0.00100
Br36 -0.00257 -0.00126 0.00208
Br37 -0.00014 0.00002 0.00022
Br38 -0.00008 0.00008 0.00049
Br39 -0.00149 -0.00232 0.00006
Br40 -0.00050 -0.00199 0.00338
Br41 -0.00030 -0.00028 0.00045
Br42 -0.00040 0.00003 0.00040
Y1 0.00042 0.00042 -0.00049
Y2 0.00009 0.00019 -0.00039
Y3 0.00033 -0.00096 0.00173
Y4 -0.00003 -0.00014 0.00070
Y5 -0.00055 -0.00058 -0.00112
Y6 -0.00037 0.00031 0.00159
Y7 -0.00012 0.00033 -0.00132
Y8 -0.00008 0.00004 -0.00060
Y9 -0.00398 -0.01442 0.01210
Y10 0.00082 -0.00091 -0.00132
Y11 0.00118 -0.00069 -0.00259
Y12 0.00033 0.00010 -0.00088
Ag1 0.00014 -0.00009 -0.00030
Ag2 -0.00017 0.00002 -0.00033
Au1 -0.00014 -0.00024 -0.00018
Au2 -0.00025 -0.00015 -0.00022

Br4 moved by -0.00171 -0.00164 -0.01481; energy -208261.511830
K1 0.00521 -0.00227 -0.00252
K2 -0.00006 0.00141 0.00056
Br1 -0.00015 -0.00010 0.00079
Br2 -0.00050 -0.00096 0.00214
Br3 -0.00011 -0.00017 0.00040
Br4 -0.00949 -0.01583 0.01843
Br5 0.00003 0.00007 -0.00020
Br6 -0.00016 0.00005 0.00036
Br7 0.00007 0.00019 -0.00025
Br8 -0.00007 -0.00005 0.00011
Br9 0.00009 0.00019 -0.00020
Br10 0.00000 0.00003 0.00029
Br11 -0.00012 0.00028 -0.00080
Br12 -0.00002 -0.00010 0.00002
Br13 -0.00012 -0.00019 0.00021
Br14 -0.00022 -0.00014 0.00036
Br15 -0.00003 -0.00029 -0.00037
Br16 -0.00005 0.00041 -0.00024
Br17 0.00095 -0.00076 -0.00092
Br18 -0.00010 -0.00009 -0.00014
Br19 0.00002 0.00010 0.00030
Br20 -0.00003 0.00024 0.00030
Br21 -0.00024 -0.00085 -0.00225
Br22 -0.00004 -0.00018 -0.00057
Br23 -0.00004 0.00005 0.00021
Br24 -0.00198 0.00052 -0.00040
Br25 -0.00027 -0.00024 -0.00062
Br26 -0.00005 -0.00007 -0.00057
Br27 0.00001 0.00018 -0.00010
Br28 0.00013 0.00007 -0.00017
Br29 -0.00009 0.00020 -0.00003
Br30 -0.00014 -0.00015 -0.00008
Br31 0.00009 0.00006 0.00006
Br32 -0.00010 -0.00003 -0.00014
Br33 0.00010 0.00013 -0.00030
Br34 0.00021 -0.00013 -0.00049
Br35 -0.00178 -0.00319 0.00112
Br36 0.00266 0.00137 -0.00207
Br37 0.00014 -0.00009 -0.00027
Br38 0.00021 -0.00036 -0.00063
Br39 0.00137 0.00237 0.00002
Br40 0.00045 0.00219 -0.00356
Br41 0.00065 0.00017 -0.00053
Br42 0.00054 0.00004 -0.00041
Y1 -0.00014 -0.00063 0.00032
Y2 0.00024 -0.00035 0.00014
Y3 -0.00007 0.00089 -0.00200
Y4 0.00023 -0.00010 -0.00083
Y5 0.00091 0.00065 0.00136
Y6 0.00040 -0.00016 -0.00174
Y7 0.00030 0.00006 0.00149
Y8 0.00008 -0.00020 0.00086
Y9 0.00395 0.01417 -0.01182
Y10 -0.00095 0.00101 0.00109
Y11 -0.00132 0.00057 0.00272
Y12 -0.00065 0.00007 0.00135
Ag1 0.00016 -0.00001 0.00035
Ag2 -0.00028 -0.00013 0.00023
Au1 0.00003 -0.00025 -0.00014
Au2 0.00015 0.00033 -0.00024

Br5 moved by 0.01500 0.00003 0.00001; energy -208261.511661
K1 0.00001 0.00000 -0.00019
K2 0.00003 0.00015 -0.00026
Br1 -0.00008 0.00009 0.00031
Br2 0.00005 -0.00017 0.00002
Br3 0.00011 -0.00004 0.00025
Br4 0.00007 0.00008 0.00005
Br5 -0.03783 -0.01728 -0.02453
Br6 0.00115 0.00328 0.00250
Br7 0.00037 0.00008 -0.00009
Br8 0.00005 -0.00003 0.00025
Br9 -0.00286 -0.00280 0.00102
Br10 -0.00130 -0.00173 -0.00002
Br11 0.00005 -0.00006 -0.00007
Br12 -0.00001 -0.00010 -0.00001
Br13 -0.00028 0.00015 0.00020
Br14 -0.00038 -0.00003 0.00034
Br15 -0.00024 -0.00025 0.00006
Br16 -0.00012 0.00034 -0.00053
Br17 -0.00032 0.00005 0.00039
Br18 0.00010 -0.00037 -0.00005
Br19 0.00000 0.00021 0.00030
Br20 -0.00010 0.00023 0.00036
Br21 0.00038 0.00047 -0.00011
Br22 0.00008 0.00003 -0.00002
Br23 -0.00010 0.00036 -0.00009
Br24 0.00009 0.00004 0.00011
Br25 0.00043 0.00039 -0.00009
Br26 0.00015 0.00011 -0.00018
Br27 -0.00006 0.00009 0.00001
Br28 0.00008 -0.00004 0.00002
Br29 0.00131 0.00373 -0.00107
Br30 0.00045 -0.00115 -0.00032
Br31 0.00403 0.00209 -0.00349
Br32 0.00037 0.00026 -0.00001
Br33 0.00017 0.00046 0.00013
Br34 -0.00174 0.00015 -0.00004
Br35 -0.00008 -0.00010 0.00015
Br36 0.00086 0.00006 -0.00077
Br37 0.00003 0.00024 0.00032
Br38 0.00183 0.00122 0.00574
Br39 -0.00010 -0.00003 0.00008
Br40 0.00190 -0.00039 -0.00012
Br41 0.00482 0.00036 -0.00003
Br42 0.00269 0.00283 -0.00014
Y1 -0.00032 0.00018 -0.00008
Y2 0.00737 0.00827 -0.00109
Y3 0.00045 0.00001 -0.00065
Y4 0.00163 -0.00133 -0.00115
Y5 -0.00063 -0.00077 0.00040
Y6 0.00015 -0.00025 -0.00047
Y7 -0.00017 0.00010 0.00019
Y8 -0.00005 -0.00049 -0.00033
Y9 -0.00074 0.00031 0.00001
Y10 0.00167 -0.00114 -0.00152
Y11 -0.00309 -0.00126 0.00219
Y12 0.01823 0.00427 0.02118
Ag1 0.00066 0.00028 0.00070
Ag2 -0.00078 -0.00082 0.00059
Au1 -0.00040 -0.00023 -0.00020
Au2 -0.00004 -0.00009 -0.00021

Br5 moved by -0.01500 -0.00003 -0.00001; energy -208261.511658
K1 -0.00001 -0.00003 0.00022
K2 -0.00008 0.00005 0.00005
Br1 -0.00005 0.00017 0.00007
Br2 -0.00026 0.00016 -0.00013
Br3 0.00011 -0.00034 0.00007
Br4 -0.00008 0.00014 0.00007
Br5 0.03834 0.01730 0.02570
Br6 -0.00120 -0.00330 -0.00213
Br7 -0.00023 0.00006 0.00021
Br8 -0.00021 0.00001 -0.00023
Br9 0.00305 0.00305 -0.00099
Br10 0.00116 0.00172 0.00031
Br11 -0.00010 -0.00012 -0.00014
Br12 -0.00003 -0.00008 -0.00025
Br13 0.00029 0.00003 -0.00021
Br14 0.00024 -0.00005 -0.00012
Br15 0.00019 0.00012 -0.00053
Br16 -0.00014 0.00044 0.00049
Br17 0.00033 -0.00041 -0.00013
Br18 -0.00037 0.00011 0.00018
Br19 -0.00011 -0.00014 -0.00024
Br20 0.00001 -0.00003 -0.00005
Br21 -0.00039 -0.00045 0.00013
Br22 -0.00014 -0.00002 0.00011
Br23 -0.00003 -0.00029 -0.00021
Br24 0.00017 -0.00020 -0.00038
Br25 -0.00045 -0.00045 -0.00015
Br26 -0.00024 -0.00002 0.00008
Br27 -0.00010 -0.00015 0.00001
Br28 -0.00001 -0.00007 -0.00002
Br29 -0.00141 -0.00344 0.00107
Br30 -0.00064 0.00102 0.00008
Br31 -0.00376 -0.00208 0.00415
Br32 -0.00036 -0.00023 -0.00014
Br33 0.00002 -0.00026 -0.00020
Br34 0.00197 -0.00002 0.00010
Br35 -0.00010 0.00009 -0.00001
Br36 -0.00082 0.00001 0.00078
Br37 -0.00003 -0.00030 -0.00037
Br38 -0.00171 -0.00151 -0.00591
Br39 0.00001 0.00013 0.00001
Br40 -0.00189 0.00051 0.00002
Br41 -0.00457 -0.00047 -0.00010
Br42 -0.00257 -0.00280 0.00010
Y1 0.00059 -0.00040 -0.00009
Y2 -0.00708 -0.00822 0.00079
Y3 -0.00020 -0.00009 0.00037
Y4 -0.00141 0.00109 0.00103
Y5 0.00098 0.00084 -0.00016
Y6 -0.00011 0.00040 0.00031
Y7 0.00035 0.00028 -0.00002
Y8 0.00005 0.00033 0.00059
Y9 0.00069 -0.00047 0.00000
Y10 -0.00183 0.00125 0.00130
Y11 0.00296 0.00115 -0.00207
Y12 -0.01898 -0.00436 -0.02174
Ag1 -0.00035 -0.00037 -0.00065
Ag2 0.00032 0.00070 -0.00069
Au1 0.00029 -0.00026 -0.00011
Au2 -0.00006 0.00027 -0.00024

Br5 moved by 0.00370 0.01454 0.00000; energy -208261.511377
K1 0.00005 0.00001 -0.00005
K2 0.00006 0.00023 -0.00022
Br1 0.00003 0.00112 -0.00051
Br2 0.00014 -0.00033 -0.00005
Br3 0.00017 0.00006 0.00011
Br4 0.00011 0.00016 -0.00005
Br5 -0.02659 -0.07203 0.00899
Br6 0.00232 0.00346 0.00391
Br7 0.00022 0.00013 -0.00012
Br8 0.00005 -0.00009 0.00014
Br9 -0.00313 -0.00080 -0.00584
Br10 -0.00309 0.00704 0.00345
Br11 0.00001 -0.00002 -0.00014
Br12 -0.00002 -0.00015 -0.00010
Br13 -0.00049 0.00002 0.00054
Br14 -0.00033 -0.00046 0.00060
Br15 -0.00023 -0.00064 0.00010
Br16 0.00002 0.00033 -0.00053
Br17 -0.00033 0.00012 0.00060
Br18 0.00001 -0.00043 -0.00006
Br19 0.00028 0.00047 0.00058
Br20 -0.00003 0.00028 0.00027
Br21 0.00033 0.00074 -0.00022
Br22 -0.00026 0.00024 0.00012
Br23 0.00030 0.00075 0.00023
Br24 0.00014 0.00008 0.00001
Br25 0.00048 0.00039 -0.00003
Br26 0.00012 0.00034 -0.00007
Br27 -0.00003 0.00020 -0.00005
Br28 0.00009 0.00024 -0.00010
Br29 0.00221 0.00721 -0.00178
Br30 -0.00166 0.00379 0.00015
Br31 0.00391 -0.00020 -0.00292
Br32 0.00028 0.00065 0.00005
Br33 0.00029 0.00060 0.00012
Br34 -0.00091 0.00101 0.00404
Br35 -0.00016 -0.00024 0.00005
Br36 0.00098 -0.00003 -0.00067
Br37 0.00020 0.00036 0.00045
Br38 0.00137 0.00128 0.00456
Br39 -0.00012 -0.00028 0.00008
Br40 0.00063 -0.00016 -0.00042
Br41 0.00278 -0.00067 -0.00045
Br42 0.00418 0.00319 0.00060
Y1 -0.00027 0.00029 0.00019
Y2 0.01514 0.04117 -0.01427
Y3 0.00037 0.00051 -0.00062
Y4 0.00055 -0.00100 -0.00387
Y5 0.00039 -0.00189 0.00001
Y6 -0.00041 -0.00109 -0.00037
Y7 0.00014 -0.00025 0.00035
Y8 -0.00025 -0.00080 -0.00007
Y9 -0.00082 0.00084 0.00075
Y10 0.00040 -0.00095 -0.00259
Y11 -0.00330 -0.00058 0.00139
Y12 0.00497 0.00626 0.00271
Ag1 0.00033 0.00087 0.00074
Ag2 -0.00083 -0.00055 0.00056
Au1 -0.00071 -0.00051 -0.00060
Au2 -0.00004 -0.00028 0.00037

Br5 moved by -0.00370 -0.01454 0.00000; energy -208261.511394
K1 -0.00004 -0.00004 0.00009
K2 -0.00011 -0.00003 0.00001
Br1 -0.00016 -0.00087 0.00091
Br2 -0.00035 0.00031 -0.00006
Br3 0.00005 -0.00044 0.00021
Br4 -0.00012 0.00006 0.00017
Br5 0.02550 0.06886 -0.00766
Br6 -0.00233 -0.00346 -0.00349
Br7 -0.00008 0.00001 0.00025
Br8 -0.00021 0.00007 -0.00011
Br9 0.00326 0.00103 0.00579
Br10 0.00287 -0.00688 -0.00309
Br11 -0.00006 -0.00016 -0.00007
Br12 -0.00001 -0.00003 -0.00015
Br13 0.00049 0.00016 -0.00054
Br14 0.00019 0.00037 -0.00038
Br15 0.00017 0.00051 -0.00057
Br16 -0.00027 0.00045 0.00049
Br17 0.00033 -0.00048 -0.00033
Br18 -0.00027 0.00017 0.00019
Br19 -0.00038 -0.00040 -0.00052
Br20 -0.00005 -0.00008 0.00005
Br21 -0.00033 -0.00071 0.00023
Br22 0.00020 -0.00023 -0.00003
Br23 -0.00042 -0.00067 -0.00053
Br24 0.00012 -0.00023 -0.00027
Br25 -0.00050 -0.00044 -0.00021
Br26 -0.00021 -0.00024 -0.00003
Br27 -0.00013 -0.00025 0.00007
Br28 -0.00002 -0.00035 0.00010
Br29 -0.00228 -0.00679 0.00176
Br30 0.00153 -0.00402 -0.00041
Br31 -0.00366 0.00011 0.00361
Br32 -0.00026 -0.00062 -0.00019
Br33 -0.00010 -0.00039 -0.00020
Br34 0.00113 -0.00087 -0.00399
Br35 -0.00002 0.00023 0.00008
Br36 -0.00093 0.00011 0.00067
Br37 -0.00021 -0.00042 -0.00049
Br38 -0.00122 -0.00157 -0.00465
Br39 0.00003 0.00038 0.00002
Br40 -0.00069 0.00029 0.00030
Br41 -0.00239 0.00057 0.00036
Br42 -0.00412 -0.00318 -0.00067
Y1 0.00054 -0.00050 -0.00036
Y2 -0.01360 -0.03836 0.01288
Y3 -0.00013 -0.00059 0.00034
Y4 -0.00034 0.00077 0.00371
Y5 -0.00004 0.00195 0.00024
Y6 0.00044 0.00123 0.00020
Y7 0.00004 0.00063 -0.00016
Y8 0.00025 0.00064 0.00034
Y9 0.00078 -0.00100 -0.00073
Y10 -0.00054 0.00104 0.00235
Y11 0.00318 0.00041 -0.00125
Y12 -0.00538 -0.00604 -0.00239
Ag1 -0.00002 -0.00096 -0.00068
Ag2 0.00038 0.00045 -0.00065
Au1 0.00058 0.00003 0.00027
Au2 -0.00007 0.00046 -0.00083

Br5 moved by 0.00171 0.00164 0.01481; energy -208261.511399
K1 -0.00002 0.00001 -0.00058
K2 0.00014 0.00013 -0.00062
Br1 -0.00013 -0.00085 0.00121
Br2 -0.00012 -0.00005 0.00026
Br3 0.00015 -0.00011 0.00018
Br4 -0.00007 -0.00007 0.00030
Br5 -0.02990 0.00560 -0.07052
Br6 0.00174 0.00361 0.00109
Br7 0.00022 -0.00004 0.00019
Br8 -0.00003 0.00011 0.00076
Br9 -0.00003 -0.00617 0.00488
Br10 -0.00112 0.00328 -0.00007
Br11 0.00002 -0.00012 0.00004
Br12 -0.00010 0.00003 0.00041
Br13 -0.00038 0.00019 0.00034
Br14 -0.00082 0.00047 0.00109
Br15 -0.00023 -0.00025 0.00035
Br16 -0.00025 0.00033 0.00000
Br17 -0.00049 0.00026 0.00086
Br18 -0.00010 -0.00039 0.00022
Br19 0.00014 0.00020 0.00053
Br20 -0.00009 0.00028 0.00074
Br21 0.00013 0.00026 -0.00038
Br22 0.00017 -0.00016 -0.00033
Br23 0.00006 0.00049 0.00003
Br24 0.00009 0.00013 0.00051
Br25 0.00015 0.00014 -0.00055
Br26 0.00005 0.00002 -0.00043
Br27 -0.00009 0.00003 0.00007
Br28 0.00008 -0.00026 0.00016
Br29 0.00002 0.00086 0.00000
Br30 0.00011 0.00034 -0.00013
Br31 -0.00048 -0.00100 -0.00052
Br32 0.00016 0.00005 -0.00018
Br33 0.00036 0.00064 0.00034
Br34 -0.00101 0.00253 0.00527
Br35 -0.00006 -0.00008 0.00041
Br36 -0.00035 -0.00015 -0.00042
Br37 0.00026 0.00041 0.00080
Br38 0.00166 0.00141 0.00656
Br39 -0.00001 0.00003 0.00026
Br40 0.00129 -0.00031 -0.00027
Br41 0.00300 -0.00014 -0.00165
Br42 0.00215 0.00235 -0.00129
Y1 0.00009 0.00011 -0.00103
Y2 -0.00326 -0.01527 0.01366
Y3 0.00096 -0.00032 -0.00172
Y4 0.00061 -0.00189 -0.00211
Y5 -0.00051 -0.00008 0.00134
Y6 0.00016 0.00019 -0.00115
Y7 -0.00016 0.00049 0.00015
Y8 -0.00013 -0.00051 -0.00112
Y9 -0.00021 -0.00001 -0.00092
Y10 0.00077 -0.00170 -0.00323
Y11 -0.00201 -0.00027 0.00303
Y12 0.02697 0.00494 0.04327
Ag1 0.00097 0.00033 -0.00024
Ag2 -0.00040 0.00009 0.00032
Au1 0.00001 -0.00035 0.00005
Au2 -0.00015 0.00023 -0.00022

Br5 moved by -0.00171 -0.00164 -0.01481; energy -208261.511386
K1 0.00002 -0.00004 0.00061
K2 -0.00019 0.00007 0.00041
Br1 0.00000 0.00107 -0.00080
Br2 -0.00009 0.00004 -0.00037
Br3 0.00007 -0.00028 0.00013
Br4 0.00006 0.00029 -0.00018
Br5 0.03205 -0.00511 0.07286
Br6 -0.00177 -0.00362 -0.00075
Br7 -0.00009 0.00018 -0.00006
Br8 -0.00014 -0.00013 -0.00073
Br9 0.00017 0.00656 -0.00498
Br10 0.00098 -0.00330 0.00033
Br11 -0.00007 -0.00007 -0.00025
Br12 0.00007 -0.00020 -0.00067
Br13 0.00039 0.00000 -0.00035
Br14 0.00066 -0.00052 -0.00083
Br15 0.00017 0.00013 -0.00082
Br16 0.00000 0.00046 -0.00002
Br17 0.00049 -0.00063 -0.00060
Br18 -0.00017 0.00013 -0.00008
Br19 -0.00025 -0.00012 -0.00047
Br20 0.00001 -0.00008 -0.00043
Br21 -0.00014 -0.00025 0.00039
Br22 -0.00023 0.00017 0.00042
Br23 -0.00019 -0.00041 -0.00034
Br24 0.00016 -0.00029 -0.00078
Br25 -0.00017 -0.00020 0.00031
Br26 -0.00015 0.00007 0.00034
Br27 -0.00007 -0.00010 -0.00005
Br28 0.00000 0.00015 -0.00015
Br29 -0.00015 -0.00062 0.00001
Br30 -0.00029 -0.00045 -0.00011
Br31 0.00066 0.00093 0.00128
Br32 -0.00015 -0.00003 0.00004
Br33 -0.00018 -0.00044 -0.00041
Br34 0.00126 -0.00247 -0.00534
Br35 -0.00012 0.00007 -0.00027
Br36 0.00040 0.00023 0.00042
Br37 -0.00027 -0.00049 -0.00085
Br38 -0.00154 -0.00172 -0.00679
Br39 -0.00008 0.00007 -0.00017
Br40 -0.00133 0.00044 0.00014
Br41 -0.00266 0.00004 0.00158
Br42 -0.00201 -0.00230 0.00128
Y1 0.00020 -0.00033 0.00084
Y2 0.00360 0.01512 -0.01369
Y3 -0.00070 0.00023 0.00143
Y4 -0.00041 0.00164 0.00200
Y5 0.00087 0.00016 -0.00110
Y6 -0.00013 -0.00003 0.00099
Y7 0.00035 -0.00010 0.00002
Y8 0.00013 0.00035 0.00137
Y9 0.00017 -0.00016 0.00093
Y10 -0.00094 0.00182 0.00303
Y11 0.00188 0.00015 -0.00287
Y12 -0.02936 -0.00531 -0.04509
Ag1 -0.00067 -0.00043 0.00028
Ag2 -0.00005 -0.00018 -0.00043
Au1 -0.00011 -0.00013 -0.00036
Au2 0.00004 -0.00004 -0.00023

Br6 moved by 0.01500 0.00003 0.00001; energy -208261.511387
K1 0.00021 0.00006 -0.00005
K2 -0.00012 0.00003 -0.00019
Br1 -0.00036 0.00009 0.00031
Br2 0.00050 -0.00120 0.00155
Br3 0.00049 0.00116 0.00120
Br4 0.00008 -0.00019 0.00020
Br5 0.00122 0.00208 0.00144
Br6 -0.07419 0.01793 -0.01549
Br7 0.00018 0.00001 -0.00010
Br8 0.00013 -0.00009 -0.00042
Br9 0.00164 0.00095 0.00157
Br10 0.00841 -0.00207 0.00423
Br11 -0.00005 -0.00014 -0.00028
Br12 0.00035 -0.00011 -0.00053
Br13 0.00486 -0.00051 -0.00231
Br14 0.00226 0.00131 -0.00200
Br15 -0.00005 0.00003 -0.00018
Br16 -0.00003 0.00033 -0.00026
Br17 -0.00010 -0.00013 0.00016
Br18 0.00006 -0.00009 -0.00015
Br19 -0.00163 -0.00053 -0.00111
Br20 -0.00018 0.00003 0.00008
Br21 0.00024 -0.00017 0.00021
Br22 0.00028 -0.00005 -0.00013
Br23 -0.00111 -0.00241 -0.00038
Br24 0.00002 -0.00013 -0.00027
Br25 0.00013 0.00005 -0.00016
Br26 0.00052 0.00020 -0.00070
Br27 0.00002 -0.00002 -0.00008
Br28 0.00015 -0.00012 -0.00008
Br29 -0.00238 -0.00003 -0.00124
Br30 -0.00007 0.00024 0.00006
Br31 -0.00131 -0.00020 -0.00106
Br32 0.00159 0.00078 -0.00068
Br33 0.00004 0.00016 -0.00016
Br34 -0.00006 0.00018 0.00012
Br35 0.00045 0.00042 0.00014
Br36 0.00041 -0.00002 0.00011
Br37 -0.00005 0.00001 -0.00010
Br38 0.00012 0.00002 0.00012
Br39 0.00112 0.00038 0.00080
Br40 0.00165 -0.00183 -0.00024
Br41 0.00050 0.00013 -0.00018
Br42 0.00042 0.00018 -0.00013
Y1 -0.00025 0.00002 0.00059
Y2 0.02394 0.00178 0.02634
Y3 -0.00234 -0.00155 0.00080
Y4 0.03536 -0.01433 -0.01422
Y5 -0.00144 -0.00121 0.00017
Y6 0.00166 0.00029 -0.00009
Y7 -0.00039 0.00044 0.00060
Y8 0.00006 -0.00005 0.00048
Y9 -0.00148 0.00029 -0.00076
Y10 0.00016 -0.00019 -0.00006
Y11 -0.00134 0.00038 0.00047
Y12 -0.00098 -0.00098 -0.00023
Ag1 0.00051 -0.00005 0.00023
Ag2 -0.00034 0.00024 0.00059
Au1 0.00042 -0.00177 0.00176
Au2 0.00007 -0.00003 -0.00029

Br6 moved by -0.01500 -0.00003 -0.00001; energy -208261.511379
K1 -0.00020 -0.00009 0.00009
K2 0.00008 0.00017 -0.00002
Br1 0.00023 0.00017 0.00007
Br2 -0.00072 0.00118 -0.00166
Br3 -0.00026 -0.00150 -0.00086
Br4 -0.00009 0.00041 -0.00008
Br5 -0.00114 -0.00213 -0.00138
Br6 0.07598 -0.01890 0.01551
Br7 -0.00004 0.00013 0.00023
Br8 -0.00029 0.00007 0.00045
Br9 -0.00145 -0.00067 -0.00154
Br10 -0.00878 0.00214 -0.00403
Br11 0.00000 -0.00004 0.00007
Br12 -0.00038 -0.00007 0.00028
Br13 -0.00489 0.00069 0.00232
Br14 -0.00241 -0.00141 0.00224
Br15 -0.00001 -0.00016 -0.00028
Br16 -0.00022 0.00045 0.00023
Br17 0.00010 -0.00023 0.00010
Br18 -0.00033 -0.00017 0.00029
Br19 0.00153 0.00060 0.00116
Br20 0.00010 0.00017 0.00024
Br21 -0.00025 0.00019 -0.00020
Br22 -0.00034 0.00005 0.00022
Br23 0.00100 0.00246 0.00007
Br24 0.00023 -0.00002 0.00000
Br25 -0.00015 -0.00010 -0.00008
Br26 -0.00061 -0.00010 0.00060
Br27 -0.00018 -0.00004 0.00010
Br28 -0.00007 0.00001 0.00009
Br29 0.00225 0.00031 0.00126
Br30 -0.00012 -0.00036 -0.00030
Br31 0.00151 0.00014 0.00178
Br32 -0.00154 -0.00073 0.00052
Br33 0.00014 0.00005 0.00009
Br34 0.00028 -0.00005 -0.00007
Br35 -0.00063 -0.00043 0.00000
Br36 -0.00035 0.00010 -0.00011
Br37 0.00004 -0.00008 0.00005
Br38 0.00002 -0.00030 -0.00025
Br39 -0.00117 -0.00029 -0.00069
Br40 -0.00168 0.00193 0.00011
Br41 -0.00015 -0.00023 0.00009
Br42 -0.00027 -0.00011 0.00011
Y1 0.00054 -0.00024 -0.00077
Y2 -0.02372 -0.00203 -0.02753
Y3 0.00257 0.00148 -0.00110
Y4 -0.03673 0.01513 0.01533
Y5 0.00179 0.00126 0.00008
Y6 -0.00160 -0.00015 -0.00007
Y7 0.00057 -0.00005 -0.00042
Y8 -0.00006 -0.00011 -0.00022
Y9 0.00143 -0.00044 0.00076
Y10 -0.00031 0.00029 -0.00017
Y11 0.00118 -0.00051 -0.00032
Y12 0.00063 0.00112 0.00069
Ag1 -0.00021 -0.00004 -0.00018
Ag2 -0.00011 -0.00034 -0.00069
Au1 -0.00055 0.00124 -0.00204
Au2 -0.00017 0.00021 -0.00016

Br6 moved by 0.00370 0.01454 0.00000; energy -208261.511782
K1 -0.00003 -0.00014 -0.00001
K2 -0.00002 0.00010 -0.00020
Br1 0.00014 0.00058 0.00012
Br2 -0.00080 0.00089 -0.00175
Br3 0.00109 0.00098 0.00097
Br4 0.00004 0.00030 -0.00002
Br5 0.00346 0.00311 0.00322
Br6 -0.00080 -0.02225 -0.01396
Br7 0.00006 -0.00005 0.00014
Br8 -0.00008 -0.00006 0.00009
Br9 0.00143 0.00118 0.00156
Br10 0.00046 -0.00218 -0.00071
Br11 -0.00005 -0.00018 -0.00005
Br12 0.00006 -0.00015 -0.00006
Br13 -0.00137 0.00050 0.00070
Br14 0.00132 -0.00079 -0.00090
Br15 -0.00003 -0.00002 -0.00010
Br16 -0.00019 0.00023 0.00016
Br17 -0.00007 -0.00005 0.00022
Br18 -0.00025 -0.00023 0.00027
Br19 -0.00018 0.00059 0.00142
Br20 0.00001 0.00023 0.00046
Br21 0.00009 0.00027 -0.00006
Br22 0.00007 0.00001 -0.00002
Br23 -0.00158 0.00442 0.00155
Br24 0.00011 0.00012 0.00026
Br25 0.00012 0.00022 -0.00016
Br26 0.00026 0.00022 -0.00045
Br27 -0.00011 0.00001 0.00005
Br28 0.00002 -0.00011 0.00006
Br29 -0.00226 0.00056 -0.00309
Br30 -0.00013 0.00004 -0.00009
Br31 -0.00083 -0.00002 0.00201
Br32 0.00096 0.00029 -0.00041
Br33 0.00017 0.00029 0.00002
Br34 0.00005 0.00033 0.00037
Br35 -0.00007 -0.00004 0.00004
Br36 -0.00009 0.00012 -0.00017
Br37 0.00007 0.00012 0.00009
Br38 0.00023 0.00018 0.00053
Br39 0.00001 0.00003 0.00004
Br40 -0.00141 0.00211 0.00001
Br41 0.00052 0.00006 -0.00017
Br42 0.00039 0.00052 -0.00009
Y1 0.00023 0.00014 -0.00044
Y2 0.00541 0.00352 0.00803
Y3 -0.00024 0.00093 -0.00015
Y4 -0.00416 0.00595 0.00426
Y5 -0.00054 -0.00086 0.00031
Y6 -0.00104 -0.00099 -0.00129
Y7 -0.00005 0.00044 0.00014
Y8 -0.00002 -0.00030 -0.00030
Y9 -0.00006 0.00004 0.00035
Y10 -0.00004 -0.00043 -0.00062
Y11 -0.00003 -0.00071 0.00026
Y12 -0.00174 -0.00114 -0.00134
Ag1 0.00024 -0.00007 -0.00042
Ag2 -0.00015 0.00063 0.00011
Au1 0.00158 0.00041 -0.00059
Au2 -0.00017 0.00013 -0.00015

Br6 moved by -0.00370 -0.01454 0.00000; energy -208261.511784
K1 0.00003 0.00010 0.00005
K2 -0.00003 0.00010 -0.00001
Br1 -0.00027 -0.00033 0.00026
Br2 0.00060 -0.00092 0.00167
Br3 -0.00083 -0.00133 -0.00061
Br4 -0.00005 -0.00008 0.00014
Br5 -0.00348 -0.00323 -0.00324
Br6 0.00048 0.02217 0.01430
Br7 0.00007 0.00019 -0.00001
Br8 -0.00008 0.00005 -0.00007
Br9 -0.00125 -0.00090 -0.00155
Br10 -0.00056 0.00219 0.00104
Br11 0.00000 0.00000 -0.00016
Br12 -0.00009 -0.00002 -0.00019
Br13 0.00142 -0.00032 -0.00072
Br14 -0.00148 0.00071 0.00114
Br15 -0.00002 -0.00011 -0.00037
Br16 -0.00006 0.00056 -0.00020
Br17 0.00008 -0.00031 0.00004
Br18 -0.00002 -0.00004 -0.00013
Br19 0.00007 -0.00052 -0.00136
Br20 -0.00009 -0.00003 -0.00014
Br21 -0.00010 -0.00025 0.00007
Br22 -0.00013 0.00000 0.00011
Br23 0.00139 -0.00424 -0.00182
Br24 0.00014 -0.00028 -0.00052
Br25 -0.00014 -0.00027 -0.00008
Br26 -0.00035 -0.00012 0.00035
Br27 -0.00005 -0.00007 -0.00003
Br28 0.00006 0.00000 -0.00006
Br29 0.00211 -0.00023 0.00304
Br30 -0.00006 -0.00016 -0.00015
Br31 0.00104 -0.00003 -0.00128
Br32 -0.00093 -0.00026 0.00026
Br33 0.00001 -0.00008 -0.00010
Br34 0.00017 -0.00021 -0.00033
Br35 -0.00011 0.00003 0.00010
Br36 0.00014 -0.00004 0.00016
Br37 -0.00008 -0.00018 -0.00014
Br38 -0.00009 -0.00046 -0.00068
Br39 -0.00010 0.00008 0.00005
Br40 0.00141 -0.00205 -0.00014
Br41 -0.00017 -0.00017 0.00008
Br42 -0.00024 -0.00045 0.00007
Y1 0.00005 -0.00035 0.00027
Y2 -0.00497 -0.00356 -0.00822
Y3 0.00048 -0.00103 -0.00013
Y4 0.00446 -0.00634 -0.00443
Y5 0.00089 0.00093 -0.00007
Y6 0.00107 0.00114 0.00113
Y7 0.00023 -0.00005 0.00004
Y8 0.00002 0.00014 0.00057
Y9 0.00002 -0.00020 -0.00033
Y10 -0.00011 0.00053 0.00040
Y11 -0.00011 0.00058 -0.00012
Y12 0.00142 0.00129 0.00184
Ag1 0.00006 -0.00003 0.00047
Ag2 -0.00030 -0.00073 -0.00020
Au1 -0.00166 -0.00088 0.00024
Au2 0.00007 0.00007 -0.00031

Br6 moved by 0.00171 0.00164 0.01481; energy -208261.511347
K1 0.00008 0.00022 -0.00036
K2 0.00000 0.00010 -0.00087
Br1 0.00029 0.00067 -0.00021
Br2 0.00202 -0.00304 0.00330
Br3 0.00105 0.00112 0.00019
Br4 0.00005 0.00001 -0.00011
Br5 0.00279 0.00368 0.00083
Br6 -0.02067 -0.01139 -0.07682
Br7 0.00011 -0.00003 0.00071
Br8 -0.00033 0.00026 0.00117
Br9 0.00474 0.00295 0.00557
Br10 0.00395 -0.00228 -0.00435
Br11 0.00009 -0.00009 0.00046
Br12 -0.00034 0.00011 0.00097
Br13 -0.00484 0.00093 0.00264
Br14 -0.00315 -0.00135 0.00208
Br15 -0.00003 0.00005 0.00035
Br16 -0.00054 0.00039 0.00090
Br17 -0.00020 -0.00006 0.00064
Br18 -0.00048 -0.00024 0.00084
Br19 0.00004 0.00333 0.00415
Br20 0.00001 0.00046 0.00092
Br21 -0.00020 0.00000 -0.00050
Br22 0.00014 -0.00007 0.00031
Br23 -0.00015 0.00361 -0.00048
Br24 0.00013 0.00045 0.00078
Br25 -0.00010 -0.00006 -0.00045
Br26 -0.00045 -0.00008 0.00040
Br27 -0.00035 -0.00017 0.00039
Br28 -0.00028 -0.00025 0.00045
Br29 0.00062 -0.00394 0.00342
Br30 -0.00011 -0.00051 -0.00055
Br31 -0.00213 0.00135 0.00447
Br32 -0.00077 -0.00057 -0.00013
Br33 0.00031 0.00018 0.00062
Br34 0.00019 0.00059 0.00062
Br35 -0.00040 -0.00042 0.00024
Br36 0.00002 -0.00015 -0.00086
Br37 0.00017 0.00003 0.00058
Br38 0.00026 0.00041 0.00078
Br39 -0.00020 -0.00020 -0.00016
Br40 -0.00036 0.00039 -0.00093
Br41 0.00075 0.00028 -0.00043
Br42 0.00072 0.00055 -0.00039
Y1 0.00082 -0.00041 -0.00268
Y2 0.02335 0.00439 0.04480
Y3 0.00247 0.00092 -0.00217
Y4 -0.00389 0.00394 0.01000
Y5 0.00099 0.00129 0.00102
Y6 -0.00154 -0.00324 -0.00064
Y7 0.00035 0.00045 -0.00145
Y8 0.00004 -0.00028 -0.00193
Y9 -0.00081 0.00097 0.00182
Y10 -0.00001 -0.00047 -0.00181
Y11 -0.00046 -0.00040 0.00191
Y12 -0.00225 -0.00274 -0.00039
Ag1 0.00035 -0.00041 -0.00134
Ag2 0.00032 0.00046 -0.00080
Au1 -0.00206 -0.00145 0.00201
Au2 -0.00012 -0.00025 0.00048

Br6 moved by -0.00171 -0.00164 -0.01481; energy -208261.511327
K1 -0.00007 -0.00025 0.00040
K2 -0.00005 0.00010 0.00067
Br1 -0.00041 -0.00042 0.00059
Br2 -0.00219 0.00294 -0.00332
Br3 -0.00081 -0.00148 0.00014
Br4 -0.00006 0.00021 0.00023
Br5 -0.00275 -0.00377 -0.00076
Br6 0.02289 0.01150 0.08005
Br7 0.00002 0.00017 -0.00058
Br8 0.00017 -0.00028 -0.00115
Br9 -0.00465 -0.00273 -0.00569
Br10 -0.00408 0.00230 0.00471
Br11 -0.00014 -0.00009 -0.00068
Br12 0.00030 -0.00028 -0.00124
Br13 0.00487 -0.00076 -0.00264
Br14 0.00300 0.00126 -0.00186
Br15 -0.00003 -0.00018 -0.00083
Br16 0.00029 0.00040 -0.00094
Br17 0.00020 -0.00030 -0.00038
Br18 0.00021 -0.00002 -0.00071
Br19 -0.00018 -0.00318 -0.00398
Br20 -0.00009 -0.00026 -0.00061
Br21 0.00019 0.00002 0.00052
Br22 -0.00020 0.00008 -0.00022
Br23 0.00003 -0.00357 0.00015
Br24 0.00012 -0.00061 -0.00105
Br25 0.00008 0.00000 0.00022
Br26 0.00035 0.00017 -0.00049
Br27 0.00019 0.00011 -0.00037
Br28 0.00035 0.00015 -0.00044
Br29 -0.00073 0.00432 -0.00348
Br30 -0.00007 0.00040 0.00032
Br31 0.00239 -0.00144 -0.00384
Br32 0.00078 0.00059 0.00000
Br33 -0.00013 0.00003 -0.00070
Br34 0.00003 -0.00048 -0.00057
Br35 0.00022 0.00040 -0.00011
Br36 0.00003 0.00023 0.00086
Br37 -0.00018 -0.00010 -0.00063
Br38 -0.00012 -0.00070 -0.00093
Br39 0.00011 0.00030 0.00025
Br40 0.00029 -0.00024 0.00081
Br41 -0.00041 -0.00040 0.00034
Br42 -0.00059 -0.00048 0.00038
Y1 -0.00054 0.00019 0.00252
Y2 -0.02492 -0.00494 -0.04804
Y3 -0.00222 -0.00101 0.00190
Y4 0.00366 -0.00399 -0.01002
Y5 -0.00063 -0.00122 -0.00079
Y6 0.00158 0.00337 0.00051
Y7 -0.00016 -0.00007 0.00163
Y8 -0.00004 0.00011 0.00220
Y9 0.00078 -0.00114 -0.00179
Y10 -0.00014 0.00058 0.00159
Y11 0.00033 0.00028 -0.00179
Y12 0.00194 0.00294 0.00085
Ag1 -0.00006 0.00032 0.00140
Ag2 -0.00077 -0.00058 0.00070
Au1 0.00200 0.00104 -0.00239
Au2 0.00001 0.00044 -0.00093

Br7 moved by 0.01500 0.00003 0.00001; energy -208261.511536
K1 -0.00008 -0.00005 0.00007
K2 -0.00019 -0.00040 -0.00027
Br1 -0.00001 0.00011 0.00015
Br2 -0.00009 0.00015 0.00007
Br3 0.00019 -0.00027 0.00018
Br4 -0.00002 0.00019 0.00005
Br5 0.00033 0.00006 0.00014
Br6 0.00008 -0.00007 0.00021
Br7 -0.05439 -0.00623 -0.01915
Br8 -0.00152 0.00000 -0.00059
Br9 0.00366 -0.00063 0.00163
Br10 0.00009 -0.00004 0.00020
Br11 -0.00265 -0.00235 0.00038
Br12 0.00092 0.00080 0.00391
Br13 -0.00014 0.00004 0.00010
Br14 -0.00023 0.00000 0.00019
Br15 0.00036 0.00036 -0.00018
Br16 0.00767 -0.00008 0.00415
Br17 0.00018 -0.00012 0.00010
Br18 0.00203 0.00366 0.00114
Br19 -0.00004 -0.00004 0.00003
Br20 0.00049 -0.00008 -0.00015
Br21 -0.00011 0.00006 0.00017
Br22 0.00089 0.00346 0.00281
Br23 -0.00005 -0.00002 -0.00016
Br24 0.00025 -0.00017 -0.00066
Br25 -0.00020 0.00020 -0.00013
Br26 -0.00205 -0.00410 0.00003
Br27 0.00188 0.00266 -0.00176
Br28 0.00442 0.00293 -0.00307
Br29 0.00000 -0.00003 -0.00013
Br30 -0.00030 0.00001 -0.00003
Br31 0.00300 0.00089 -0.00152
Br32 -0.00039 -0.00036 -0.00041
Br33 0.00049 0.00031 0.00013
Br34 0.00042 0.00005 -0.00001
Br35 -0.00016 0.00020 0.00008
Br36 -0.00002 0.00010 0.00014
Br37 0.00049 0.00049 -0.00015
Br38 0.00072 -0.00131 -0.00010
Br39 -0.00008 0.00019 0.00018
Br40 -0.00014 0.00015 0.00003
Br41 0.00012 -0.00035 0.00015
Br42 0.00008 0.00007 0.00004
Y1 0.01960 0.00361 0.01791
Y2 -0.00152 0.00037 -0.00001
Y3 0.00148 -0.00067 -0.00067
Y4 0.00009 -0.00005 -0.00021
Y5 0.00242 -0.00070 -0.00041
Y6 -0.00038 0.00034 0.00016
Y7 0.00400 0.00249 0.00058
Y8 -0.00216 -0.00148 0.00164
Y9 0.00013 -0.00039 -0.00012
Y10 -0.00096 -0.00036 -0.00001
Y11 0.00019 -0.00013 -0.00023
Y12 -0.00059 0.00040 -0.00004
Ag1 -0.00096 -0.00078 0.00040
Ag2 0.01259 -0.00301 -0.00674
Au1 0.00025 -0.00025 0.00010
Au2 -0.00007 0.00017 -0.00030

Br7 moved by -0.01500 -0.00003 -0.00001; energy -208261.511528
K1 0.00008 0.00002 -0.00004
K2 0.00014 0.00060 0.00006
Br1 -0.00012 0.00014 0.00023
Br2 -0.00011 -0.00017 -0.00018
Br3 0.00003 -0.00011 0.00013
Br4 0.00001 0.00003 0.00007
Br5 -0.00027 -0.00011 -0.00009
Br6 -0.00014 0.00000 0.00014
Br7 0.05588 0.00623 0.01967
Br8 0.00136 -0.00001 0.00063
Br9 -0.00336 0.00086 -0.00158
Br10 -0.00024 0.00005 0.00011
Br11 0.00262 0.00214 -0.00056
Br12 -0.00097 -0.00097 -0.00418
Br13 0.00015 0.00014 -0.00010
Br14 0.00009 -0.00008 0.00004
Br15 -0.00042 -0.00049 -0.00028
Br16 -0.00811 0.00089 -0.00431
Br17 -0.00017 -0.00024 0.00016
Br18 -0.00232 -0.00398 -0.00103
Br19 -0.00006 0.00011 0.00003
Br20 -0.00057 0.00028 0.00046
Br21 0.00010 -0.00004 -0.00016
Br22 -0.00094 -0.00339 -0.00268
Br23 -0.00007 0.00010 -0.00014
Br24 0.00001 0.00001 0.00040
Br25 0.00018 -0.00026 -0.00010
Br26 0.00197 0.00420 -0.00014
Br27 -0.00205 -0.00274 0.00180
Br28 -0.00426 -0.00296 0.00301
Br29 -0.00010 0.00034 0.00012
Br30 0.00012 -0.00013 -0.00021
Br31 -0.00282 -0.00098 0.00228
Br32 0.00040 0.00039 0.00027
Br33 -0.00031 -0.00010 -0.00020
Br34 -0.00020 0.00007 0.00005
Br35 -0.00003 -0.00021 0.00005
Br36 0.00007 -0.00002 -0.00014
Br37 -0.00050 -0.00056 0.00010
Br38 -0.00058 0.00101 -0.00005
Br39 -0.00001 -0.00009 -0.00009
Br40 0.00009 -0.00002 -0.00015
Br41 0.00022 0.00024 -0.00024
Br42 0.00006 0.00000 -0.00006
Y1 -0.01967 -0.00406 -0.01900
Y2 0.00185 -0.00054 -0.00025
Y3 -0.00124 0.00058 0.00038
Y4 0.00010 -0.00019 0.00007
Y5 -0.00204 0.00077 0.00066
Y6 0.00041 -0.00019 -0.00032
Y7 -0.00385 -0.00211 -0.00038
Y8 0.00217 0.00128 -0.00137
Y9 -0.00017 0.00023 0.00013
Y10 0.00080 0.00047 -0.00021
Y11 -0.00033 0.00001 0.00037
Y12 0.00026 -0.00023 0.00053
Ag1 0.00126 0.00070 -0.00035
Ag2 -0.01401 0.00329 0.00720
Au1 -0.00037 -0.00023 -0.00041
Au2 -0.00003 0.00002 -0.00016

Br7 moved by 0.00370 0.01454 0.00000; energy -208261.511396
K1 -0.00001 -0.00018 0.00016
K2 -0.00027 -0.00061 -0.00042
Br1 -0.00002 0.00017 0.00012
Br2 -0.00007 0.00021 0.00008
Br3 0.00019 -0.00030 0.00017
Br4 0.00006 0.00045 -0.00011
Br5 0.00012 0.00005 -0.00006
Br6 -0.00007 -0.00015 0.00010
Br7 -0.01988 -0.07121 0.00828
Br8 -0.00068 0.00081 0.00286
Br9 0.00020 0.00001 -0.00005
Br10 0.00011 -0.00013 0.00014
Br11 -0.00333 -0.00094 -0.00567
Br12 0.00085 0.00080 0.00342
Br13 -0.00015 -0.00017 0.00023
Br14 -0.00035 -0.00004 0.00041
Br15 0.00035 0.00037 -0.00019
Br16 0.00211 -0.00107 0.00031
Br17 -0.00024 0.00034 0.00015
Br18 0.00494 0.00529 0.00253
Br19 -0.00012 -0.00017 0.00001
Br20 0.00041 -0.00008 -0.00026
Br21 0.00025 0.00041 0.00042
Br22 0.00218 0.00352 0.00399
Br23 -0.00013 -0.00013 -0.00019
Br24 0.00032 -0.00025 -0.00076
Br25 0.00026 0.00063 0.00018
Br26 -0.00297 0.00621 0.00293
Br27 0.00355 0.00607 -0.00381
Br28 0.00369 0.00044 -0.00218
Br29 -0.00003 -0.00014 -0.00005
Br30 -0.00042 0.00001 0.00027
Br31 0.00162 0.00043 -0.00090
Br32 -0.00015 -0.00031 0.00037
Br33 0.00054 0.00064 0.00014
Br34 0.00006 0.00039 0.00007
Br35 -0.00001 0.00042 0.00012
Br36 0.00006 0.00019 0.00002
Br37 0.00058 0.00063 -0.00013
Br38 -0.00134 0.00245 0.00009
Br39 0.00013 0.00034 0.00042
Br40 -0.00006 0.00021 -0.00002
Br41 0.00003 0.00131 -0.00130
Br42 0.00017 0.00037 -0.00010
Y1 0.00552 0.00669 0.00134
Y2 -0.00069 0.00084 0.00057
Y3 0.00047 -0.00070 -0.00200
Y4 0.00023 0.00023 -0.00024
Y5 0.00092 -0.00075 -0.00303
Y6 -0.00027 0.00052 0.00041
Y7 0.00986 0.03892 -0.01220
Y8 -0.00300 -0.00053 0.00190
Y9 -0.00008 -0.00075 0.00003
Y10 0.00034 -0.00171 -0.00070
Y11 -0.00054 -0.00119 -0.00012
Y12 0.00029 -0.00033 0.00059
Ag1 -0.00100 -0.00007 0.00029
Ag2 -0.00426 0.00141 0.00179
Au1 -0.00016 -0.00014 -0.00002
Au2 -0.00010 0.00023 -0.00034

Br7 moved by -0.00370 -0.01454 0.00000; energy -208261.511407
K1 0.00002 0.00015 -0.00012
K2 0.00023 0.00080 0.00022
Br1 -0.00010 0.00008 0.00026
Br2 -0.00013 -0.00022 -0.00019
Br3 0.00003 -0.00008 0.00015
Br4 -0.00007 -0.00023 0.00023
Br5 -0.00005 -0.00010 0.00011
Br6 0.00000 0.00008 0.00025
Br7 0.01919 0.06865 -0.00696
Br8 0.00051 -0.00081 -0.00283
Br9 -0.00005 0.00026 0.00003
Br10 -0.00026 0.00013 0.00017
Br11 0.00324 0.00072 0.00541
Br12 -0.00088 -0.00098 -0.00364
Br13 0.00016 0.00035 -0.00023
Br14 0.00020 -0.00004 -0.00018
Br15 -0.00041 -0.00049 -0.00028
Br16 -0.00230 0.00186 -0.00030
Br17 0.00024 -0.00069 0.00011
Br18 -0.00536 -0.00569 -0.00248
Br19 0.00001 0.00024 0.00005
Br20 -0.00048 0.00027 0.00057
Br21 -0.00026 -0.00039 -0.00040
Br22 -0.00218 -0.00342 -0.00382
Br23 0.00000 0.00020 -0.00011
Br24 -0.00006 0.00009 0.00049
Br25 -0.00027 -0.00069 -0.00042
Br26 0.00279 -0.00602 -0.00298
Br27 -0.00365 -0.00602 0.00377
Br28 -0.00357 -0.00056 0.00216
Br29 -0.00008 0.00045 0.00004
Br30 0.00023 -0.00013 -0.00050
Br31 -0.00138 -0.00048 0.00161
Br32 0.00016 0.00032 -0.00052
Br33 -0.00035 -0.00043 -0.00022
Br34 0.00017 -0.00026 -0.00003
Br35 -0.00017 -0.00042 0.00002
Br36 0.00000 -0.00011 -0.00002
Br37 -0.00058 -0.00069 0.00008
Br38 0.00152 -0.00283 -0.00024
Br39 -0.00022 -0.00023 -0.00032
Br40 0.00001 -0.00008 -0.00010
Br41 0.00032 -0.00144 0.00124
Br42 -0.00002 -0.00030 0.00008
Y1 -0.00527 -0.00686 -0.00165
Y2 0.00101 -0.00099 -0.00080
Y3 -0.00022 0.00060 0.00170
Y4 -0.00004 -0.00047 0.00011
Y5 -0.00055 0.00084 0.00325
Y6 0.00030 -0.00037 -0.00056
Y7 -0.00882 -0.03589 0.01135
Y8 0.00296 0.00038 -0.00161
Y9 0.00004 0.00058 -0.00001
Y10 -0.00049 0.00180 0.00048
Y11 0.00040 0.00106 0.00025
Y12 -0.00061 0.00048 -0.00011
Ag1 0.00131 -0.00004 -0.00024
Ag2 0.00380 -0.00154 -0.00190
Au1 0.00005 -0.00034 -0.00029
Au2 0.00000 -0.00005 -0.00012

Br7 moved by 0.00171 0.00164 0.01481; energy -208261.511482
K1 -0.00009 0.00004 -0.00011
K2 -0.00038 -0.00035 -0.00008
Br1 -0.00013 0.00010 0.00049
Br2 -0.00008 0.00018 0.00023
Br3 -0.00001 -0.00023 0.00060
Br4 -0.00005 -0.00006 0.00038
Br5 -0.00008 -0.00016 0.00018
Br6 -0.00019 0.00006 0.00082
Br7 -0.02518 0.00451 -0.05995
Br8 -0.00088 0.00202 0.00418
Br9 0.00181 -0.00034 0.00069
Br10 -0.00010 0.00012 0.00075
Br11 0.00066 -0.00632 0.00492
Br12 0.00130 0.00116 0.00551
Br13 -0.00048 -0.00008 0.00054
Br14 -0.00061 -0.00004 0.00070
Br15 0.00021 0.00010 -0.00053
Br16 0.00200 -0.00056 -0.00217
Br17 0.00027 -0.00028 -0.00026
Br18 0.00202 0.00307 -0.00098
Br19 -0.00001 -0.00005 0.00040
Br20 0.00010 0.00005 0.00025
Br21 0.00021 0.00020 0.00035
Br22 0.00153 0.00335 0.00078
Br23 -0.00005 -0.00004 0.00017
Br24 0.00001 -0.00003 -0.00008
Br25 0.00012 0.00045 0.00001
Br26 -0.00007 0.00393 -0.00048
Br27 -0.00006 0.00009 0.00012
Br28 -0.00087 -0.00086 0.00006
Br29 -0.00005 0.00017 0.00003
Br30 -0.00028 0.00013 0.00012
Br31 -0.00172 -0.00088 0.00102
Br32 -0.00013 0.00133 0.00169
Br33 -0.00002 0.00001 -0.00043
Br34 0.00013 -0.00005 -0.00041
Br35 0.00010 0.00040 0.00044
Br36 0.00001 0.00020 0.00060
Br37 -0.00010 -0.00004 -0.00028
Br38 0.00019 -0.00020 -0.00065
Br39 0.00027 0.00038 0.00093
Br40 -0.00002 0.00022 0.00047
Br41 0.00035 -0.00169 0.00152
Br42 0.00009 0.00000 0.00002
Y1 0.01980 0.00298 0.03276
Y2 0.00064 -0.00038 -0.00147
Y3 0.00083 -0.00115 -0.00333
Y4 0.00061 -0.00011 -0.00163
Y5 0.00043 -0.00166 -0.00134
Y6 0.00020 0.00020 -0.00104
Y7 -0.00126 -0.00999 0.01199
Y8 0.00011 0.00021 0.00069
Y9 -0.00004 -0.00041 -0.00120
Y10 -0.00040 0.00008 0.00114
Y11 0.00005 0.00006 -0.00083
Y12 -0.00047 0.00080 0.00057
Ag1 -0.00038 0.00000 0.00104
Ag2 0.00037 -0.00064 0.00058
Au1 -0.00019 -0.00016 0.00006
Au2 -0.00004 0.00014 -0.00053

Br7 moved by -0.00171 -0.00164 -0.01481; energy -208261.511469
K1 0.00010 -0.00008 0.00014
K2 0.00034 0.00055 -0.00013
Br1 0.00001 0.00015 -0.00011
Br2 -0.00012 -0.00020 -0.00034
Br3 0.00022 -0.00016 -0.00028
Br4 0.00004 0.00028 -0.00026
Br5 0.00014 0.00011 -0.00013
Br6 0.00012 -0.00014 -0.00047
Br7 0.02701 -0.00394 0.06194
Br8 0.00074 -0.00208 -0.00425
Br9 -0.00162 0.00060 -0.00070
Br10 -0.00005 -0.00011 -0.00045
Br11 -0.00073 0.00628 -0.00524
Br12 -0.00135 -0.00135 -0.00585
Br13 0.00049 0.00026 -0.00054
Br14 0.00047 -0.00004 -0.00047
Br15 -0.00027 -0.00023 0.00006
Br16 -0.00225 0.00136 0.00219
Br17 -0.00027 -0.00008 0.00053
Br18 -0.00230 -0.00336 0.00113
Br19 -0.00009 0.00012 -0.00034
Br20 -0.00019 0.00015 0.00008
Br21 -0.00022 -0.00018 -0.00035
Br22 -0.00156 -0.00328 -0.00069
Br23 -0.00007 0.00012 -0.00047
Br24 0.00024 -0.00012 -0.00018
Br25 -0.00014 -0.00051 -0.00025
Br26 -0.00001 -0.00389 0.00034
Br27 -0.00014 -0.00021 -0.00007
Br28 0.00093 0.00074 -0.00003
Br29 -0.00006 0.00014 -0.00004
Br30 0.00010 -0.00025 -0.00036
Br31 0.00193 0.00081 -0.00029
Br32 0.00013 -0.00126 -0.00177
Br33 0.00020 0.00020 0.00035
Br34 0.00009 0.00017 0.00045
Br35 -0.00028 -0.00042 -0.00030
Br36 0.00005 -0.00012 -0.00060
Br37 0.00009 -0.00003 0.00023
Br38 -0.00006 -0.00008 0.00051
Br39 -0.00037 -0.00028 -0.00084
Br40 -0.00002 -0.00009 -0.00060
Br41 0.00000 0.00152 -0.00156
Br42 0.00006 0.00007 -0.00004
Y1 -0.02116 -0.00364 -0.03483
Y2 -0.00031 0.00022 0.00122
Y3 -0.00060 0.00107 0.00306
Y4 -0.00042 -0.00013 0.00149
Y5 -0.00006 0.00173 0.00161
Y6 -0.00016 -0.00006 0.00087
Y7 0.00145 0.01036 -0.01168
Y8 -0.00008 -0.00036 -0.00045
Y9 0.00000 0.00025 0.00121
Y10 0.00025 0.00003 -0.00136
Y11 -0.00018 -0.00018 0.00098
Y12 0.00014 -0.00063 -0.00007
Ag1 0.00068 -0.00009 -0.00098
Ag2 -0.00089 0.00054 -0.00072
Au1 0.00007 -0.00032 -0.00036
Au2 -0.00007 0.00003 0.00007

Br8 moved by 0.01500 0.00003 0.00001; energy -208261.511395
K1 -0.00032 0.00013 0.00015
K2 -0.00075 -0.00070 -0.00002
Br1 0.00004 0.00009 0.00008
Br2 0.00015 0.00017 -0.00001
Br3 0.00033 -0.00026 0.00010
Br4 0.00007 0.00027 0.00002
Br5 0.00017 0.00007 0.00006
Br6 0.00018 -0.00009 -0.00010
Br7 -0.00137 -0.00018 -0.00056
Br8 -0.07302 0.01874 -0.00841
Br9 0.00020 0.00028 -0.00004
Br10 -0.00003 0.00000 -0.00021
Br11 -0.00113 -0.00225 -0.00049
Br12 0.00994 -0.00238 0.00439
Br13 -0.00088 -0.00001 -0.00053
Br14 -0.00045 -0.00003 -0.00231
Br15 0.00232 -0.00019 0.00080
Br16 0.00431 -0.00128 -0.00226
Br17 0.00045 -0.00035 0.00004
Br18 0.00244 0.00179 -0.00269
Br19 0.00045 0.00060 -0.00045
Br20 0.00031 -0.00018 0.00011
Br21 -0.00006 0.00003 -0.00006
Br22 -0.00016 -0.00001 0.00002
Br23 0.00002 0.00024 -0.00028
Br24 0.00015 -0.00012 -0.00023
Br25 -0.00006 -0.00001 -0.00019
Br26 -0.00022 0.00000 -0.00010
Br27 -0.00042 -0.00009 0.00013
Br28 -0.00003 0.00045 0.00021
Br29 0.00002 0.00017 -0.00009
Br30 -0.00009 -0.00012 -0.00009
Br31 0.00033 -0.00014 -0.00022
Br32 -0.00001 -0.00001 -0.00007
Br33 0.00020 -0.00014 0.00022
Br34 0.00035 0.00006 0.00027
Br35 0.00032 0.00151 0.00106
Br36 -0.00006 0.00014 0.00009
Br37 0.00035 -0.00184 0.00041
Br38 0.00068 -0.00036 0.00091
Br39 0.00130 0.00068 0.00121
Br40 -0.00004 0.00017 0.00004
Br41 0.00002 0.00001 0.00007
Br42 -0.00003 -0.00003 0.00015
Y1 0.03588 -0.01535 -0.01550
Y2 -0.00043 -0.00007 0.00035
Y3 0.02060 0.00189 0.02388
Y4 -0.00032 -0.00099 0.00137
Y5 0.00030 0.00006 0.00027
Y6 -0.00072 -0.00032 0.00011
Y7 0.00136 0.00008 0.00004
Y8 0.00012 0.00069 -0.00005
Y9 -0.00032 -0.00078 -0.00012
Y10 -0.00145 0.00086 -0.00099
Y11 0.00021 -0.00015 0.00002
Y12 -0.00049 -0.00019 -0.00053
Ag1 -0.00087 -0.00052 0.00003
Ag2 0.00032 -0.00002 0.00047
Au1 -0.00009 -0.00023 -0.00014
Au2 -0.00005 0.00022 -0.00034

Br8 moved by -0.01500 -0.00003 -0.00001; energy -208261.511389
K1 0.00032 -0.00016 -0.00012
K2 0.00069 0.00090 -0.00018
Br1 -0.00017 0.00017 0.00030
Br2 -0.00035 -0.00018 -0.00010
Br3 -0.00011 -0.00013 0.00021
Br4 -0.00008 -0.00004 0.00010
Br5 -0.00010 -0.00012 0.00000
Br6 -0.00025 0.00002 0.00045
Br7 0.00151 0.00031 0.00068
Br8 0.07459 -0.01974 0.00792
Br9 -0.00004 -0.00001 0.00003
Br10 -0.00012 0.00001 0.00053
Br11 0.00110 0.00205 0.00026
Br12 -0.01026 0.00229 -0.00478
Br13 0.00087 0.00017 0.00057
Br14 0.00029 -0.00005 0.00252
Br15 -0.00229 0.00004 -0.00123
Br16 -0.00460 0.00207 0.00223
Br17 -0.00044 -0.00001 0.00022
Br18 -0.00273 -0.00207 0.00286
Br19 -0.00054 -0.00051 0.00049
Br20 -0.00040 0.00038 0.00021
Br21 0.00005 0.00000 0.00007
Br22 0.00010 0.00002 0.00007
Br23 -0.00015 -0.00017 -0.00002
Br24 0.00011 -0.00003 -0.00004
Br25 0.00005 -0.00005 -0.00005
Br26 0.00013 0.00009 0.00000
Br27 0.00025 0.00003 -0.00012
Br28 0.00011 -0.00054 -0.00020
Br29 -0.00013 0.00014 0.00009
Br30 -0.00009 0.00000 -0.00015
Br31 -0.00011 0.00008 0.00095
Br32 0.00002 0.00004 -0.00007
Br33 -0.00001 0.00035 -0.00030
Br34 -0.00013 0.00006 -0.00022
Br35 -0.00048 -0.00151 -0.00092
Br36 0.00012 -0.00006 -0.00009
Br37 -0.00036 0.00175 -0.00046
Br38 -0.00054 0.00007 -0.00105
Br39 -0.00136 -0.00056 -0.00107
Br40 -0.00001 -0.00003 -0.00016
Br41 0.00033 -0.00012 -0.00016
Br42 0.00017 0.00009 -0.00017
Y1 -0.03711 0.01620 0.01660
Y2 0.00077 -0.00008 -0.00060
Y3 -0.02036 -0.00208 -0.02489
Y4 0.00054 0.00074 -0.00151
Y5 0.00006 0.00001 -0.00003
Y6 0.00076 0.00046 -0.00026
Y7 -0.00115 0.00029 0.00015
Y8 -0.00012 -0.00086 0.00032
Y9 0.00026 0.00060 0.00012
Y10 0.00129 -0.00074 0.00076
Y11 -0.00035 0.00002 0.00011
Y12 0.00016 0.00035 0.00100
Ag1 0.00117 0.00043 0.00002
Ag2 -0.00077 -0.00009 -0.00057
Au1 -0.00003 -0.00025 -0.00017
Au2 -0.00005 -0.00004 -0.00012

Br8 moved by 0.00370 0.01454 0.00000; energy -208261.511802
K1 0.00004 -0.00020 0.00016
K2 -0.00071 0.00005 0.00025
Br1 -0.00005 0.00029 0.00016
Br2 0.00019 -0.00006 -0.00017
Br3 0.00014 -0.00019 0.00020
Br4 0.00034 0.00071 -0.00001
Br5 0.00004 -0.00007 0.00016
Br6 -0.00006 -0.00009 0.00039
Br7 -0.00029 0.00082 0.00183
Br8 0.00030 -0.01984 -0.01582
Br9 0.00010 0.00006 0.00015
Br10 -0.00005 -0.00006 0.00031
Br11 -0.00136 0.00518 0.00208
Br12 0.00022 -0.00271 -0.00095
Br13 -0.00033 -0.00043 -0.00187
Br14 -0.00113 -0.00037 0.00175
Br15 0.00008 -0.00013 -0.00029
Br16 -0.00182 0.00142 0.00086
Br17 -0.00020 0.00009 0.00007
Br18 0.00169 -0.00116 -0.00154
Br19 0.00000 0.00004 -0.00016
Br20 -0.00007 0.00018 -0.00001
Br21 0.00010 0.00015 0.00014
Br22 0.00007 0.00017 0.00051
Br23 -0.00010 -0.00007 -0.00013
Br24 0.00009 -0.00008 -0.00030
Br25 0.00009 0.00012 0.00004
Br26 -0.00008 0.00031 0.00043
Br27 0.00024 0.00037 -0.00019
Br28 0.00052 0.00061 -0.00008
Br29 -0.00007 0.00010 0.00008
Br30 -0.00015 0.00000 -0.00003
Br31 0.00000 -0.00018 0.00045
Br32 0.00000 0.00003 0.00003
Br33 0.00012 0.00028 -0.00019
Br34 0.00011 0.00009 0.00004
Br35 0.00264 0.00275 0.00300
Br36 0.00003 0.00025 0.00045
Br37 -0.00075 0.00241 -0.00034
Br38 -0.00002 0.00015 -0.00056
Br39 0.00138 0.00113 0.00168
Br40 0.00009 0.00029 0.00045
Br41 0.00010 -0.00013 0.00008
Br42 -0.00001 0.00004 0.00009
Y1 -0.00321 0.00577 0.00358
Y2 0.00021 0.00000 -0.00068
Y3 0.00469 0.00415 0.00794
Y4 0.00005 0.00112 -0.00028
Y5 0.00016 -0.00027 -0.00051
Y6 0.00001 -0.00003 0.00017
Y7 -0.00143 -0.00111 -0.00164
Y8 -0.00044 -0.00117 0.00091
Y9 -0.00144 -0.00109 -0.00136
Y10 0.00020 0.00012 0.00022
Y11 -0.00007 -0.00033 -0.00058
Y12 -0.00014 0.00025 -0.00008
Ag1 0.00003 0.00045 -0.00003
Ag2 0.00004 -0.00004 -0.00039
Au1 -0.00010 -0.00023 -0.00020
Au2 -0.00005 0.00008 -0.00029

Br8 moved by -0.00370 -0.01454 0.00000; energy -208261.511803
K1 -0.00004 0.00017 -0.00013
K2 0.00067 0.00014 -0.00046
Br1 -0.00008 -0.00003 0.00022
Br2 -0.00039 0.00005 0.00006
Br3 0.00008 -0.00019 0.00012
Br4 -0.00035 -0.00049 0.00013
Br5 0.00002 0.00003 -0.00011
Br6 -0.00001 0.00001 -0.00003
Br7 0.00042 -0.00068 -0.00169
Br8 -0.00065 0.01987 0.01581
Br9 0.00006 0.00021 -0.00016
Br10 -0.00009 0.00006 -0.00001
Br11 0.00125 -0.00523 -0.00225
Br12 -0.00020 0.00253 0.00071
Br13 0.00033 0.00062 0.00184
Br14 0.00098 0.00030 -0.00153
Br15 -0.00014 0.00000 -0.00018
Br16 0.00161 -0.00064 -0.00091
Br17 0.00020 -0.00045 0.00020
Br18 -0.00198 0.00091 0.00170
Br19 -0.00010 0.00004 0.00021
Br20 -0.00002 0.00002 0.00032
Br21 -0.00011 -0.00013 -0.00013
Br22 -0.00013 -0.00017 -0.00041
Br23 -0.00002 0.00014 -0.00017
Br24 0.00017 -0.00008 0.00003
Br25 -0.00011 -0.00018 -0.00028
Br26 -0.00001 -0.00021 -0.00052
Br27 -0.00040 -0.00043 0.00021
Br28 -0.00044 -0.00071 0.00009
Br29 -0.00004 0.00021 -0.00009
Br30 -0.00003 -0.00012 -0.00020
Br31 0.00022 0.00012 0.00027
Br32 0.00001 0.00000 -0.00017
Br33 0.00006 -0.00007 0.00011
Br34 0.00011 0.00003 0.00001
Br35 -0.00289 -0.00283 -0.00295
Br36 0.00002 -0.00017 -0.00046
Br37 0.00078 -0.00257 0.00029
Br38 0.00017 -0.00044 0.00044
Br39 -0.00145 -0.00102 -0.00155
Br40 -0.00014 -0.00015 -0.00058
Br41 0.00025 0.00002 -0.00017
Br42 0.00015 0.00003 -0.00011
Y1 0.00359 -0.00612 -0.00379
Y2 0.00012 -0.00016 0.00043
Y3 -0.00435 -0.00413 -0.00817
Y4 0.00014 -0.00136 0.00014
Y5 0.00019 0.00035 0.00075
Y6 0.00002 0.00018 -0.00034
Y7 0.00160 0.00150 0.00180
Y8 0.00044 0.00101 -0.00064
Y9 0.00140 0.00091 0.00139
Y10 -0.00034 -0.00001 -0.00045
Y11 -0.00006 0.00021 0.00072
Y12 -0.00019 -0.00009 0.00056
Ag1 0.00027 -0.00055 0.00008
Ag2 -0.00049 -0.00007 0.00030
Au1 -0.00001 -0.00025 -0.00012
Au2 -0.00006 0.00011 -0.00017

Br8 moved by 0.00171 0.00164 0.01481; energy -208261.511408
K1 -0.00009 -0.00030 0.00065
K2 -0.00030 0.00014 0.00151
Br1 -0.00010 0.00030 0.00011
Br2 0.00039 0.00011 -0.00050
Br3 0.00021 -0.00034 0.00034
Br4 0.00046 0.00095 -0.00018
Br5 0.00028 0.00005 0.00075
Br6 -0.00045 0.00015 0.00136
Br7 -0.00073 0.00322 0.00421
Br8 -0.01334 -0.01455 -0.06893
Br9 0.00022 0.00015 0.00067
Br10 -0.00041 0.00026 0.00145
Br11 -0.00019 0.00340 -0.00026
Br12 0.00553 -0.00257 -0.00415
Br13 -0.00164 -0.00302 0.00417
Br14 -0.00331 0.00070 0.00466
Br15 0.00034 -0.00059 -0.00037
Br16 -0.00467 0.00242 0.00258
Br17 0.00003 -0.00018 -0.00025
Br18 -0.00413 -0.00230 0.00212
Br19 -0.00066 -0.00045 -0.00023
Br20 0.00000 -0.00008 -0.00063
Br21 0.00024 0.00007 0.00061
Br22 0.00009 0.00038 0.00090
Br23 -0.00056 -0.00057 -0.00005
Br24 -0.00001 -0.00022 -0.00102
Br25 0.00020 0.00004 0.00053
Br26 -0.00008 0.00066 0.00078
Br27 0.00039 0.00052 -0.00038
Br28 0.00055 0.00086 -0.00027
Br29 -0.00009 0.00010 0.00029
Br30 -0.00024 0.00003 0.00015
Br31 -0.00043 0.00031 0.00163
Br32 0.00004 -0.00002 0.00027
Br33 0.00003 0.00017 -0.00040
Br34 0.00000 0.00002 0.00032
Br35 0.00257 0.00384 0.00088
Br36 0.00005 0.00056 0.00099
Br37 -0.00016 0.00019 -0.00070
Br38 0.00112 -0.00095 0.00188
Br39 0.00556 0.00321 0.00686
Br40 0.00014 0.00061 0.00098
Br41 -0.00022 -0.00022 0.00047
Br42 -0.00029 -0.00014 0.00055
Y1 -0.00448 0.00438 0.01082
Y2 0.00098 -0.00072 -0.00285
Y3 0.01651 0.00419 0.03668
Y4 0.00343 0.00143 -0.00249
Y5 0.00020 -0.00025 -0.00181
Y6 0.00029 0.00072 0.00092
Y7 -0.00129 -0.00276 -0.00099
Y8 -0.00038 -0.00091 0.00230
Y9 -0.00211 -0.00334 -0.00096
Y10 -0.00038 0.00105 0.00078
Y11 0.00014 -0.00034 -0.00212
Y12 -0.00042 0.00005 -0.00211
Ag1 0.00117 0.00002 -0.00064
Ag2 0.00034 -0.00045 -0.00100
Au1 -0.00025 -0.00019 -0.00030
Au2 -0.00007 0.00021 -0.00056

Br8 moved by -0.00171 -0.00164 -0.01481; energy -208261.511393
K1 0.00010 0.00027 -0.00062
K2 0.00025 0.00004 -0.00172
Br1 -0.00003 -0.00005 0.00028
Br2 -0.00060 -0.00012 0.00040
Br3 0.00001 -0.00004 -0.00002
Br4 -0.00047 -0.00074 0.00031
Br5 -0.00022 -0.00010 -0.00070
Br6 0.00038 -0.00022 -0.00101
Br7 0.00082 -0.00301 -0.00397
Br8 0.01527 0.01479 0.07173
Br9 -0.00006 0.00012 -0.00069
Br10 0.00027 -0.00025 -0.00114
Br11 0.00014 -0.00362 0.00000
Br12 -0.00555 0.00240 0.00395
Br13 0.00167 0.00326 -0.00423
Br14 0.00322 -0.00081 -0.00454
Br15 -0.00039 0.00046 -0.00010
Br16 0.00444 -0.00165 -0.00261
Br17 -0.00003 -0.00018 0.00051
Br18 0.00384 0.00204 -0.00200
Br19 0.00056 0.00052 0.00031
Br20 -0.00008 0.00028 0.00095
Br21 -0.00025 -0.00004 -0.00060
Br22 -0.00015 -0.00038 -0.00082
Br23 0.00045 0.00065 -0.00024
Br24 0.00026 0.00007 0.00077
Br25 -0.00022 -0.00010 -0.00078
Br26 0.00000 -0.00056 -0.00089
Br27 -0.00055 -0.00058 0.00040
Br28 -0.00047 -0.00096 0.00028
Br29 -0.00001 0.00021 -0.00030
Br30 0.00006 -0.00015 -0.00039
Br31 0.00065 -0.00037 -0.00091
Br32 -0.00003 0.00006 -0.00041
Br33 0.00015 0.00004 0.00032
Br34 0.00022 0.00010 -0.00028
Br35 -0.00278 -0.00390 -0.00072
Br36 0.00001 -0.00048 -0.00100
Br37 0.00015 -0.00023 0.00065
Br38 -0.00097 0.00063 -0.00198
Br39 -0.00574 -0.00316 -0.00689
Br40 -0.00019 -0.00048 -0.00110
Br41 0.00056 0.00011 -0.00057
Br42 0.00044 0.00021 -0.00057
Y1 0.00428 -0.00437 -0.01086
Y2 -0.00065 0.00056 0.00262
Y3 -0.01783 -0.00470 -0.03981
Y4 -0.00326 -0.00170 0.00234
Y5 0.00015 0.00032 0.00206
Y6 -0.00026 -0.00057 -0.00110
Y7 0.00148 0.00313 0.00121
Y8 0.00037 0.00074 -0.00204
Y9 0.00209 0.00322 0.00095
Y10 0.00024 -0.00095 -0.00098
Y11 -0.00028 0.00022 0.00228
Y12 0.00009 0.00012 0.00260
Ag1 -0.00086 -0.00012 0.00070
Ag2 -0.00078 0.00034 0.00091
Au1 0.00014 -0.00029 -0.00002
Au2 -0.00004 -0.00002 0.00011

Br9 moved by 0.01500 0.00003 0.00001; energy -208261.511629
K1 0.00002 0.00002 -0.00007
K2 -0.00008 0.00021 -0.00010
Br1 -0.00010 0.00021 0.00023
Br2 0.00009 -0.00022 -0.00001
Br3 0.00009 -0.00007 0.00023
Br4 0.00005 0.00008 0.00004
Br5 -0.00294 -0.00256 0.00052
Br6 0.00152 0.00095 0.00466
Br7 0.00351 -0.00068 0.00145
Br8 0.00004 -0.00001 0.00014
Br9 -0.04234 -0.01061 -0.02448
Br10 -0.00168 0.00000 -0.00056
Br11 0.00017 -0.00006 0.00005
Br12 0.00008 -0.00009 -0.00001
Br13 -0.00020 0.00012 0.00012
Br14 -0.00026 -0.00010 0.00026
Br15 -0.00109 -0.00135 -0.00152
Br16 0.00123 0.00101 -0.00100
Br17 -0.00023 -0.00005 0.00031
Br18 0.00005 -0.00017 -0.00006
Br19 -0.00007 0.00019 0.00020
Br20 -0.00013 0.00019 0.00029
Br21 0.00047 0.00053 -0.00013
Br22 0.00054 -0.00097 -0.00004
Br23 -0.00008 0.00025 -0.00009
Br24 0.00008 0.00000 0.00006
Br25 0.00037 0.00017 -0.00004
Br26 0.00022 0.00001 -0.00020
Br27 -0.00009 -0.00001 0.00006
Br28 0.00001 -0.00032 0.00021
Br29 0.00143 0.00225 0.00061
Br30 0.00008 0.00017 -0.00020
Br31 0.00925 -0.00059 0.00364
Br32 0.00023 0.00032 0.00004
Br33 0.00001 0.00034 0.00007
Br34 -0.00160 -0.00164 0.00043
Br35 -0.00008 -0.00008 0.00009
Br36 0.00012 -0.00005 -0.00053
Br37 -0.00008 0.00000 0.00019
Br38 0.00093 0.00300 0.00243
Br39 -0.00003 -0.00003 0.00007
Br40 0.00059 -0.00013 -0.00043
Br41 0.00383 0.00224 -0.00231
Br42 0.00233 0.00327 -0.00171
Y1 -0.00105 -0.00008 -0.00038
Y2 0.01868 0.00382 0.01984
Y3 0.00019 0.00002 -0.00043
Y4 0.00160 -0.00083 -0.00082
Y5 -0.00078 -0.00050 0.00041
Y6 0.00013 -0.00026 -0.00033
Y7 -0.00012 0.00056 -0.00007
Y8 0.00018 -0.00018 -0.00028
Y9 -0.00048 0.00027 0.00029
Y10 0.00195 -0.00053 -0.00130
Y11 -0.00230 -0.00127 0.00170
Y12 0.00505 0.00482 -0.00010
Ag1 0.00260 -0.00046 -0.00175
Ag2 -0.00141 -0.00091 0.00066
Au1 -0.00046 -0.00019 -0.00021
Au2 -0.00001 -0.00002 -0.00015

Br9 moved by -0.01500 -0.00003 -0.00001; energy -208261.511630
K1 -0.00001 -0.00005 0.00010
K2 0.00004 -0.00001 -0.00011
Br1 -0.00003 0.00005 0.00015
Br2 -0.00029 0.00020 -0.00010
Br3 0.00013 -0.00031 0.00009
Br4 -0.00005 0.00014 0.00008
Br5 0.00297 0.00254 -0.00051
Br6 -0.00156 -0.00103 -0.00429
Br7 -0.00351 0.00085 -0.00138
Br8 -0.00020 0.00000 -0.00011
Br9 0.04190 0.01089 0.02362
Br10 0.00153 0.00000 0.00084
Br11 -0.00022 -0.00012 -0.00026
Br12 -0.00012 -0.00008 -0.00025
Br13 0.00021 0.00006 -0.00013
Br14 0.00011 0.00002 -0.00004
Br15 0.00103 0.00122 0.00105
Br16 -0.00147 -0.00021 0.00094
Br17 0.00024 -0.00031 -0.00004
Br18 -0.00033 -0.00009 0.00020
Br19 -0.00004 -0.00012 -0.00014
Br20 0.00004 0.00000 0.00002
Br21 -0.00048 -0.00051 0.00014
Br22 -0.00060 0.00099 0.00014
Br23 -0.00004 -0.00018 -0.00021
Br24 0.00018 -0.00016 -0.00033
Br25 -0.00039 -0.00023 -0.00020
Br26 -0.00031 0.00008 0.00010
Br27 -0.00007 -0.00005 -0.00005
Br28 0.00007 0.00020 -0.00020
Br29 -0.00152 -0.00192 -0.00060
Br30 -0.00026 -0.00029 -0.00004
Br31 -0.00880 0.00050 -0.00282
Br32 -0.00022 -0.00029 -0.00018
Br33 0.00017 -0.00013 -0.00014
Br34 0.00181 0.00177 -0.00038
Br35 -0.00010 0.00006 0.00005
Br36 -0.00006 0.00013 0.00053
Br37 0.00008 -0.00007 -0.00024
Br38 -0.00080 -0.00333 -0.00259
Br39 -0.00006 0.00013 0.00003
Br40 -0.00064 0.00026 0.00032
Br41 -0.00354 -0.00241 0.00226
Br42 -0.00218 -0.00318 0.00168
Y1 0.00134 -0.00012 0.00021
Y2 -0.01796 -0.00375 -0.01911
Y3 0.00006 -0.00011 0.00015
Y4 -0.00140 0.00059 0.00069
Y5 0.00113 0.00057 -0.00017
Y6 -0.00010 0.00041 0.00016
Y7 0.00030 -0.00018 0.00025
Y8 -0.00018 0.00002 0.00054
Y9 0.00044 -0.00043 -0.00028
Y10 -0.00212 0.00063 0.00107
Y11 0.00215 0.00117 -0.00157
Y12 -0.00536 -0.00480 0.00061
Ag1 -0.00212 0.00027 0.00163
Ag2 0.00096 0.00080 -0.00075
Au1 0.00035 -0.00030 -0.00010
Au2 -0.00010 0.00020 -0.00030

Br9 moved by 0.00370 0.01454 0.00000; energy -208261.511463
K1 0.00001 -0.00005 -0.00008
K2 0.00008 0.00023 -0.00019
Br1 -0.00003 0.00051 0.00009
Br2 0.00005 -0.00023 -0.00005
Br3 0.00011 -0.00001 0.00018
Br4 0.00004 0.00017 -0.00001
Br5 -0.00351 -0.00083 -0.00572
Br6 0.00112 0.00105 0.00386
Br7 0.00022 -0.00006 0.00003
Br8 0.00009 -0.00012 0.00005
Br9 -0.02012 -0.06100 0.00832
Br10 -0.00059 0.00078 0.00363
Br11 -0.00002 -0.00007 -0.00020
Br12 0.00000 -0.00018 -0.00018
Br13 -0.00031 0.00006 0.00038
Br14 -0.00022 -0.00035 0.00038
Br15 -0.00045 -0.00058 0.00061
Br16 0.00068 0.00043 -0.00062
Br17 -0.00041 0.00014 0.00063
Br18 -0.00001 -0.00049 0.00003
Br19 0.00015 0.00036 0.00044
Br20 -0.00004 0.00026 0.00023
Br21 0.00062 0.00077 -0.00007
Br22 -0.00176 0.00242 0.00014
Br23 0.00008 0.00044 -0.00003
Br24 0.00015 0.00007 -0.00007
Br25 0.00047 0.00067 0.00002
Br26 -0.00009 0.00033 -0.00011
Br27 0.00000 0.00031 -0.00011
Br28 -0.00009 0.00118 -0.00112
Br29 0.00315 0.00239 0.00156
Br30 -0.00011 0.00053 -0.00016
Br31 0.00276 -0.00168 0.00034
Br32 0.00022 0.00027 -0.00002
Br33 0.00040 0.00079 0.00034
Br34 -0.00223 0.00516 0.00247
Br35 -0.00014 -0.00018 0.00005
Br36 0.00022 -0.00013 -0.00066
Br37 0.00024 0.00039 0.00041
Br38 0.00197 0.00315 0.00364
Br39 -0.00012 -0.00018 0.00003
Br40 0.00051 -0.00014 -0.00056
Br41 0.00376 0.00035 -0.00196
Br42 0.00391 0.00651 -0.00319
Y1 -0.00052 0.00064 0.00026
Y2 0.00437 0.00626 0.00086
Y3 0.00028 0.00036 -0.00042
Y4 0.00036 -0.00080 -0.00217
Y5 0.00041 -0.00172 -0.00042
Y6 -0.00011 -0.00061 -0.00016
Y7 0.00074 -0.00016 0.00075
Y8 -0.00053 -0.00125 -0.00008
Y9 -0.00039 0.00043 0.00063
Y10 0.00066 -0.00108 -0.00341
Y11 -0.00331 -0.00079 0.00200
Y12 0.01054 0.03393 -0.01171
Ag1 -0.00154 0.00164 0.00137
Ag2 -0.00097 -0.00030 0.00019
Au1 -0.00071 0.00017 -0.00048
Au2 -0.00001 -0.00019 0.00006

Br9 moved by -0.00370 -0.01454 0.00000; energy -208261.511443
K1 -0.00001 0.00001 0.00012
K2 -0.00012 -0.00004 -0.00002
Br1 -0.00010 -0.00025 0.00029
Br2 -0.00026 0.00022 -0.00006
Br3 0.00011 -0.00037 0.00014
Br4 -0.00005 0.00005 0.00013
Br5 0.00361 0.00082 0.00582
Br6 -0.00120 -0.00112 -0.00355
Br7 -0.00007 0.00019 0.00010
Br8 -0.00025 0.00011 -0.00003
Br9 0.02131 0.06405 -0.00947
Br10 0.00045 -0.00078 -0.00333
Br11 -0.00003 -0.00012 -0.00001
Br12 -0.00004 0.00001 -0.00007
Br13 0.00032 0.00011 -0.00039
Br14 0.00008 0.00027 -0.00015
Br15 0.00042 0.00049 -0.00105
Br16 -0.00094 0.00034 0.00059
Br17 0.00042 -0.00050 -0.00037
Br18 -0.00026 0.00023 0.00010
Br19 -0.00025 -0.00029 -0.00038
Br20 -0.00004 -0.00006 0.00008
Br21 -0.00063 -0.00076 0.00009
Br22 0.00165 -0.00234 -0.00005
Br23 -0.00021 -0.00037 -0.00027
Br24 0.00010 -0.00023 -0.00019
Br25 -0.00049 -0.00073 -0.00026
Br26 0.00000 -0.00024 0.00000
Br27 -0.00016 -0.00037 0.00013
Br28 0.00015 -0.00128 0.00110
Br29 -0.00317 -0.00204 -0.00151
Br30 -0.00008 -0.00065 -0.00008
Br31 -0.00262 0.00161 0.00035
Br32 -0.00021 -0.00024 -0.00012
Br33 -0.00022 -0.00058 -0.00042
Br34 0.00252 -0.00514 -0.00246
Br35 -0.00004 0.00017 0.00009
Br36 -0.00017 0.00021 0.00067
Br37 -0.00025 -0.00046 -0.00047
Br38 -0.00188 -0.00351 -0.00385
Br39 0.00003 0.00028 0.00007
Br40 -0.00057 0.00028 0.00044
Br41 -0.00346 -0.00045 0.00189
Br42 -0.00383 -0.00656 0.00322
Y1 0.00081 -0.00085 -0.00045
Y2 -0.00401 -0.00647 -0.00101
Y3 -0.00003 -0.00045 0.00013
Y4 -0.00017 0.00057 0.00204
Y5 -0.00005 0.00180 0.00066
Y6 0.00015 0.00076 -0.00001
Y7 -0.00056 0.00056 -0.00057
Y8 0.00053 0.00109 0.00035
Y9 0.00035 -0.00060 -0.00062
Y10 -0.00083 0.00117 0.00323
Y11 0.00321 0.00066 -0.00189
Y12 -0.01188 -0.03639 0.01326
Ag1 0.00189 -0.00173 -0.00134
Ag2 0.00052 0.00021 -0.00028
Au1 0.00059 -0.00063 0.00016
Au2 -0.00009 0.00037 -0.00052

Br9 moved by 0.00171 0.00164 0.01481; energy -208261.511450
K1 0.00003 -0.00005 -0.00049
K2 0.00037 -0.00003 -0.00066
Br1 -0.00007 -0.00004 0.00053
Br2 -0.00009 -0.00013 0.00045
Br3 0.00009 -0.00004 0.00026
Br4 -0.00005 -0.00002 0.00027
Br5 0.00039 -0.00658 0.00497
Br6 0.00177 0.00137 0.00634
Br7 0.00196 -0.00045 0.00075
Br8 -0.00009 0.00015 0.00070
Br9 -0.03048 0.00707 -0.06457
Br10 -0.00085 0.00242 0.00569
Br11 -0.00007 -0.00020 0.00008
Br12 -0.00010 0.00004 0.00053
Br13 -0.00059 0.00008 0.00070
Br14 -0.00057 -0.00025 0.00070
Br15 0.00064 0.00272 0.00328
Br16 -0.00127 -0.00034 0.00046
Br17 -0.00035 0.00023 0.00044
Br18 0.00015 -0.00021 -0.00012
Br19 0.00030 0.00045 0.00097
Br20 -0.00007 0.00028 0.00076
Br21 -0.00008 0.00005 -0.00031
Br22 0.00015 -0.00007 -0.00061
Br23 0.00022 0.00054 0.00024
Br24 0.00008 0.00012 0.00058
Br25 -0.00008 -0.00008 -0.00051
Br26 0.00012 -0.00010 -0.00064
Br27 -0.00007 -0.00011 0.00005
Br28 0.00028 -0.00154 0.00140
Br29 0.00128 0.00228 -0.00031
Br30 0.00018 -0.00001 -0.00021
Br31 0.00259 -0.00144 -0.00336
Br32 0.00023 0.00017 -0.00018
Br33 0.00027 0.00060 0.00011
Br34 0.00006 0.00278 -0.00060
Br35 -0.00008 -0.00009 0.00042
Br36 -0.00008 0.00005 -0.00008
Br37 0.00024 0.00023 0.00039
Br38 0.00133 0.00275 0.00036
Br39 0.00002 -0.00003 0.00042
Br40 0.00021 -0.00004 -0.00009
Br41 -0.00011 -0.00049 -0.00037
Br42 0.00024 0.00027 0.00002
Y1 0.00039 -0.00050 -0.00139
Y2 0.02218 0.00325 0.03610
Y3 0.00064 0.00002 -0.00185
Y4 0.00071 -0.00145 -0.00366
Y5 -0.00041 -0.00012 0.00152
Y6 -0.00004 -0.00035 -0.00139
Y7 -0.00039 0.00111 0.00045
Y8 0.00012 0.00007 -0.00100
Y9 -0.00011 0.00016 -0.00069
Y10 -0.00016 -0.00243 -0.00084
Y11 -0.00019 0.00011 0.00091
Y12 -0.00192 -0.01103 0.01268
Ag1 0.00205 -0.00094 -0.00022
Ag2 -0.00059 -0.00004 0.00100
Au1 -0.00025 -0.00026 -0.00021
Au2 -0.00008 0.00003 -0.00017

Br9 moved by -0.00171 -0.00164 -0.01481; energy -208261.511460
K1 -0.00002 0.00002 0.00052
K2 -0.00042 0.00022 0.00045
Br1 -0.00005 0.00029 -0.00015
Br2 -0.00011 0.00011 -0.00056
Br3 0.00013 -0.00034 0.00006
Br4 0.00005 0.00024 -0.00015
Br5 -0.00031 0.00640 -0.00482
Br6 -0.00182 -0.00143 -0.00590
Br7 -0.00185 0.00060 -0.00061
Br8 -0.00007 -0.00016 -0.00067
Br9 0.02888 -0.00718 0.06264
Br10 0.00068 -0.00236 -0.00526
Br11 0.00002 0.00002 -0.00029
Br12 0.00007 -0.00021 -0.00078
Br13 0.00059 0.00010 -0.00070
Br14 0.00042 0.00017 -0.00047
Br15 -0.00070 -0.00291 -0.00384
Br16 0.00103 0.00113 -0.00050
Br17 0.00035 -0.00059 -0.00017
Br18 -0.00043 -0.00006 0.00026
Br19 -0.00041 -0.00037 -0.00091
Br20 -0.00001 -0.00008 -0.00045
Br21 0.00008 -0.00002 0.00032
Br22 -0.00021 0.00007 0.00070
Br23 -0.00034 -0.00046 -0.00054
Br24 0.00017 -0.00028 -0.00084
Br25 0.00007 0.00003 0.00027
Br26 -0.00020 0.00019 0.00054
Br27 -0.00009 0.00005 -0.00003
Br28 -0.00022 0.00148 -0.00145
Br29 -0.00138 -0.00195 0.00030
Br30 -0.00036 -0.00011 -0.00003
Br31 -0.00239 0.00137 0.00405
Br32 -0.00022 -0.00014 0.00004
Br33 -0.00009 -0.00039 -0.00018
Br34 0.00014 -0.00262 0.00068
Br35 -0.00010 0.00007 -0.00029
Br36 0.00014 0.00003 0.00006
Br37 -0.00025 -0.00030 -0.00044
Br38 -0.00122 -0.00308 -0.00050
Br39 -0.00011 0.00013 -0.00033
Br40 -0.00025 0.00017 -0.00004
Br41 0.00049 0.00040 0.00025
Br42 -0.00006 -0.00014 -0.00007
Y1 -0.00011 0.00029 0.00121
Y2 -0.02010 -0.00299 -0.03437
Y3 -0.00038 -0.00011 0.00156
Y4 -0.00050 0.00119 0.00350
Y5 0.00075 0.00019 -0.00127
Y6 0.00007 0.00049 0.00123
Y7 0.00058 -0.00074 -0.00028
Y8 -0.00013 -0.00024 0.00126
Y9 0.00006 -0.00032 0.00071
Y10 0.00001 0.00255 0.00058
Y11 0.00002 -0.00025 -0.00074
Y12 0.00159 0.01116 -0.01235
Ag1 -0.00170 0.00084 0.00026
Ag2 0.00014 -0.00007 -0.00110
Au1 0.00013 -0.00023 -0.00010
Au2 -0.00003 0.00015 -0.00028

Br10 moved by 0.01500 0.00003 0.00001; energy -208261.511327
K1 -0.00003 -0.00001 0.00002
K2 -0.00009 0.00014 -0.00004
Br1 0.00007 0.00029 0.00013
Br2 0.00028 -0.00019 -0.00007
Br3 0.00023 -0.00013 0.00005
Br4 0.00009 0.00008 -0.00002
Br5 -0.00120 -0.00276 -0.00057
Br6 0.00867 -0.00174 0.00349
Br7 0.00023 0.00022 0.00000
Br8 -0.00003 0.00000 -0.00034
Br9 -0.00153 0.00001 -0.00056
Br10 -0.08277 0.01855 -0.00809
Br11 0.00011 0.00003 -0.00005
Br12 0.00015 -0.00013 -0.00036
Br13 -0.00052 0.00005 -0.00249
Br14 -0.00103 -0.00023 -0.00014
Br15 -0.00003 -0.00010 -0.00018
Br16 0.00002 0.00042 -0.00038
Br17 0.00004 -0.00022 0.00012
Br18 0.00006 -0.00008 -0.00023
Br19 0.00167 0.00096 0.00164
Br20 -0.00003 0.00026 0.00031
Br21 0.00038 -0.00132 0.00051
Br22 0.00065 -0.00023 0.00101
Br23 0.00093 0.00219 0.00104
Br24 0.00002 0.00005 -0.00001
Br25 0.00007 -0.00028 0.00008
Br26 0.00019 0.00001 0.00017
Br27 -0.00018 -0.00008 0.00017
Br28 -0.00010 0.00000 0.00013
Br29 0.00430 0.00271 -0.00277
Br30 0.00019 -0.00021 -0.00013
Br31 0.00505 -0.00163 -0.00310
Br32 0.00540 -0.00117 0.00098
Br33 0.00004 0.00010 -0.00008
Br34 -0.00005 0.00000 -0.00001
Br35 -0.00004 0.00018 -0.00005
Br36 0.00002 0.00001 -0.00007
Br37 -0.00004 -0.00001 -0.00007
Br38 -0.00004 -0.00016 -0.00010
Br39 0.00071 0.00073 -0.00068
Br40 0.00036 -0.00021 -0.00011
Br41 0.00021 0.00041 0.00012
Br42 -0.00022 -0.00002 0.00009
Y1 -0.00036 -0.00027 0.00034
Y2 0.03938 -0.01621 -0.01580
Y3 -0.00003 -0.00091 0.00126
Y4 0.02276 0.00171 0.02548
Y5 -0.00131 0.00078 -0.00055
Y6 -0.00053 -0.00084 -0.00021
Y7 -0.00027 -0.00011 -0.00076
Y8 0.00026 -0.00019 0.00000
Y9 -0.00081 -0.00045 0.00016
Y10 0.00003 0.00015 0.00001
Y11 0.00004 0.00062 -0.00005
Y12 0.00106 -0.00029 0.00021
Ag1 0.00044 0.00004 0.00055
Ag2 -0.00080 -0.00063 0.00015
Au1 -0.00190 0.00003 0.00015
Au2 -0.00012 0.00009 -0.00028

Br10 moved by -0.01500 -0.00003 -0.00001; energy -208261.511338
K1 0.00004 -0.00002 0.00002
K2 0.00005 0.00006 -0.00016
Br1 -0.00020 -0.00004 0.00025
Br2 -0.00049 0.00018 -0.00004
Br3 -0.00002 -0.00026 0.00027
Br4 -0.00010 0.00013 0.00014
Br5 0.00125 0.00273 0.00064
Br6 -0.00852 0.00160 -0.00303
Br7 -0.00009 -0.00008 0.00012
Br8 -0.00012 -0.00002 0.00036
Br9 0.00168 0.00026 0.00056
Br10 0.08079 -0.01764 0.00890
Br11 -0.00016 -0.00021 -0.00017
Br12 -0.00018 -0.00005 0.00010
Br13 0.00055 0.00014 0.00249
Br14 0.00091 0.00017 0.00032
Br15 -0.00002 -0.00003 -0.00029
Br16 -0.00027 0.00036 0.00034
Br17 -0.00003 -0.00014 0.00014
Br18 -0.00033 -0.00018 0.00036
Br19 -0.00180 -0.00090 -0.00162
Br20 -0.00006 -0.00006 0.00000
Br21 -0.00039 0.00135 -0.00050
Br22 -0.00071 0.00024 -0.00093
Br23 -0.00107 -0.00212 -0.00135
Br24 0.00023 -0.00021 -0.00026
Br25 -0.00008 0.00022 -0.00032
Br26 -0.00027 0.00008 -0.00028
Br27 0.00002 0.00002 -0.00015
Br28 0.00018 -0.00011 -0.00012
Br29 -0.00439 -0.00237 0.00270
Br30 -0.00038 0.00010 -0.00011
Br31 -0.00478 0.00156 0.00381
Br32 -0.00562 0.00126 -0.00117
Br33 0.00014 0.00011 0.00000
Br34 0.00027 0.00012 0.00006
Br35 -0.00014 -0.00019 0.00019
Br36 0.00004 0.00007 0.00007
Br37 0.00004 -0.00005 0.00002
Br38 0.00018 -0.00013 -0.00005
Br39 -0.00082 -0.00064 0.00080
Br40 -0.00040 0.00034 -0.00001
Br41 0.00014 -0.00054 -0.00021
Br42 0.00037 0.00009 -0.00011
Y1 0.00064 0.00006 -0.00050
Y2 -0.03735 0.01499 0.01423
Y3 0.00025 0.00082 -0.00155
Y4 -0.02243 -0.00184 -0.02473
Y5 0.00166 -0.00073 0.00079
Y6 0.00059 0.00100 0.00006
Y7 0.00044 0.00049 0.00095
Y8 -0.00026 0.00003 0.00027
Y9 0.00076 0.00030 -0.00015
Y10 -0.00018 -0.00004 -0.00023
Y11 -0.00018 -0.00073 0.00019
Y12 -0.00141 0.00046 0.00027
Ag1 -0.00013 -0.00013 -0.00050
Ag2 0.00035 0.00053 -0.00024
Au1 0.00183 -0.00053 -0.00048
Au2 0.00002 0.00009 -0.00018

Br10 moved by 0.00370 0.01454 0.00000; energy -208261.511786
K1 -0.00002 -0.00012 -0.00005
K2 0.00001 0.00010 -0.00023
Br1 0.00033 0.00074 0.00013
Br2 -0.00005 -0.00003 -0.00007
Br3 0.00035 -0.00023 -0.00002
Br4 0.00003 0.00026 -0.00001
Br5 -0.00192 0.00660 0.00246
Br6 0.00003 -0.00211 -0.00085
Br7 0.00006 -0.00001 0.00018
Br8 -0.00008 -0.00006 0.00019
Br9 -0.00031 0.00088 0.00210
Br10 -0.00261 -0.02127 -0.01656
Br11 -0.00003 -0.00015 0.00001
Br12 -0.00002 -0.00013 0.00005
Br13 -0.00103 -0.00023 0.00180
Br14 -0.00041 -0.00044 -0.00158
Br15 -0.00001 0.00001 -0.00003
Br16 -0.00021 0.00026 0.00013
Br17 -0.00007 -0.00007 0.00027
Br18 -0.00020 -0.00022 0.00026
Br19 0.00127 0.00116 0.00154
Br20 0.00010 0.00036 0.00068
Br21 -0.00051 0.00164 -0.00027
Br22 -0.00014 0.00030 -0.00046
Br23 0.00357 0.00361 0.00327
Br24 0.00009 0.00013 0.00028
Br25 0.00005 0.00013 -0.00024
Br26 0.00001 0.00008 -0.00010
Br27 -0.00015 -0.00002 0.00009
Br28 -0.00002 -0.00013 0.00011
Br29 0.00307 0.00024 -0.00179
Br30 -0.00018 0.00009 -0.00023
Br31 -0.00134 0.00098 0.00150
Br32 0.00041 -0.00019 0.00010
Br33 0.00018 0.00026 0.00009
Br34 0.00010 0.00035 0.00046
Br35 -0.00014 -0.00010 0.00009
Br36 0.00000 0.00002 -0.00015
Br37 0.00008 0.00012 0.00011
Br38 0.00018 0.00004 0.00034
Br39 0.00018 0.00011 -0.00029
Br40 -0.00006 0.00012 -0.00023
Br41 0.00063 0.00040 -0.00014
Br42 0.00039 0.00041 -0.00016
Y1 0.00023 0.00005 -0.00061
Y2 -0.00329 0.00482 0.00325
Y3 0.00010 0.00117 -0.00030
Y4 0.00544 0.00350 0.00880
Y5 0.00019 0.00003 0.00051
Y6 -0.00148 -0.00105 -0.00151
Y7 0.00009 0.00038 -0.00011
Y8 0.00004 -0.00032 -0.00048
Y9 -0.00007 -0.00020 0.00033
Y10 -0.00014 -0.00037 -0.00066
Y11 -0.00040 -0.00094 0.00065
Y12 -0.00186 -0.00115 -0.00144
Ag1 0.00033 -0.00008 -0.00038
Ag2 -0.00023 0.00040 -0.00008
Au1 -0.00038 -0.00009 -0.00063
Au2 -0.00015 0.00000 -0.00009

Br10 moved by -0.00370 -0.01454 0.00000; energy -208261.511786
K1 0.00003 0.00009 0.00009
K2 -0.00005 0.00010 0.00002
Br1 -0.00045 -0.00048 0.00025
Br2 -0.00015 0.00001 -0.00004
Br3 -0.00013 -0.00016 0.00034
Br4 -0.00004 -0.00003 0.00013
Br5 0.00207 -0.00682 -0.00246
Br6 -0.00014 0.00204 0.00119
Br7 0.00007 0.00015 -0.00005
Br8 -0.00008 0.00005 -0.00016
Br9 0.00049 -0.00061 -0.00213
Br10 0.00259 0.02127 0.01688
Br11 -0.00002 -0.00003 -0.00022
Br12 -0.00001 -0.00004 -0.00030
Br13 0.00105 0.00040 -0.00180
Br14 0.00027 0.00035 0.00183
Br15 -0.00004 -0.00013 -0.00044
Br16 -0.00004 0.00052 -0.00016
Br17 0.00007 -0.00029 -0.00001
Br18 -0.00006 -0.00004 -0.00012
Br19 -0.00140 -0.00109 -0.00151
Br20 -0.00018 -0.00016 -0.00036
Br21 0.00048 -0.00155 0.00028
Br22 0.00008 -0.00028 0.00054
Br23 -0.00359 -0.00344 -0.00348
Br24 0.00016 -0.00028 -0.00054
Br25 -0.00006 -0.00018 0.00000
Br26 -0.00010 0.00001 0.00000
Br27 -0.00001 -0.00004 -0.00007
Br28 0.00010 0.00002 -0.00010
Br29 -0.00313 0.00008 0.00175
Br30 0.00000 -0.00021 -0.00001
Br31 0.00152 -0.00103 -0.00074
Br32 -0.00038 0.00022 -0.00023
Br33 0.00000 -0.00005 -0.00016
Br34 0.00012 -0.00022 -0.00042
Br35 -0.00005 0.00009 0.00005
Br36 0.00006 0.00006 0.00014
Br37 -0.00009 -0.00019 -0.00016
Br38 -0.00004 -0.00033 -0.00049
Br39 -0.00028 -0.00001 0.00039
Br40 0.00001 0.00002 0.00011
Br41 -0.00030 -0.00052 0.00004
Br42 -0.00025 -0.00034 0.00014
Y1 0.00005 -0.00026 0.00044
Y2 0.00348 -0.00483 -0.00346
Y3 0.00015 -0.00125 0.00002
Y4 -0.00535 -0.00387 -0.00898
Y5 0.00016 0.00003 -0.00027
Y6 0.00151 0.00121 0.00133
Y7 0.00010 0.00000 0.00030
Y8 -0.00004 0.00016 0.00074
Y9 0.00002 0.00003 -0.00032
Y10 -0.00001 0.00048 0.00044
Y11 0.00027 0.00081 -0.00051
Y12 0.00154 0.00131 0.00194
Ag1 -0.00003 -0.00002 0.00043
Ag2 -0.00022 -0.00050 -0.00001
Au1 0.00027 -0.00039 0.00031
Au2 0.00004 0.00018 -0.00037

Br10 moved by 0.00171 0.00164 0.01481; energy -208261.511393
K1 -0.00013 0.00007 -0.00028
K2 0.00007 0.00017 -0.00069
Br1 0.00052 0.00083 -0.00020
Br2 0.00016 -0.00025 -0.00015
Br3 0.00059 -0.00012 -0.00055
Br4 0.00000 0.00020 -0.00010
Br5 -0.00046 0.00389 -0.00028
Br6 0.00480 -0.00235 -0.00447
Br7 0.00012 0.00005 0.00067
Br8 -0.00045 0.00024 0.00131
Br9 -0.00078 0.00388 0.00525
Br10 -0.01683 -0.01589 -0.07157
Br11 0.00020 -0.00003 0.00060
Br12 -0.00035 0.00009 0.00090
Br13 -0.00326 0.00095 0.00538
Br14 -0.00141 -0.00314 0.00424
Br15 0.00005 0.00011 0.00048
Br16 -0.00053 0.00041 0.00086
Br17 -0.00014 -0.00003 0.00056
Br18 -0.00037 -0.00030 0.00073
Br19 0.00534 0.00352 0.00669
Br20 0.00014 0.00068 0.00108
Br21 -0.00015 0.00009 -0.00052
Br22 0.00100 -0.00069 0.00169
Br23 0.00313 0.00453 0.00091
Br24 0.00014 0.00042 0.00079
Br25 -0.00006 -0.00005 -0.00047
Br26 -0.00017 0.00001 0.00018
Br27 -0.00041 -0.00019 0.00050
Br28 -0.00034 -0.00022 0.00049
Br29 -0.00388 -0.00170 0.00071
Br30 -0.00008 -0.00026 -0.00043
Br31 -0.00371 0.00152 0.00379
Br32 0.00157 -0.00058 -0.00010
Br33 0.00032 0.00021 0.00059
Br34 0.00014 0.00067 0.00066
Br35 -0.00058 -0.00055 0.00017
Br36 -0.00006 -0.00011 -0.00083
Br37 0.00019 0.00002 0.00060
Br38 0.00021 0.00028 0.00068
Br39 -0.00078 -0.00045 -0.00025
Br40 -0.00001 -0.00016 -0.00086
Br41 0.00076 0.00071 -0.00032
Br42 0.00056 0.00056 -0.00037
Y1 0.00089 -0.00046 -0.00268
Y2 -0.00542 0.00438 0.01058
Y3 0.00341 0.00164 -0.00234
Y4 0.02039 0.00417 0.03923
Y5 -0.00012 0.00104 0.00123
Y6 -0.00251 -0.00335 -0.00057
Y7 -0.00009 0.00023 -0.00208
Y8 0.00023 -0.00030 -0.00201
Y9 -0.00001 0.00059 0.00126
Y10 -0.00021 -0.00051 -0.00176
Y11 -0.00042 -0.00069 0.00197
Y12 -0.00182 -0.00308 -0.00059
Ag1 0.00057 -0.00041 -0.00118
Ag2 0.00016 0.00037 -0.00061
Au1 0.00002 -0.00061 0.00127
Au2 -0.00014 -0.00003 0.00023

Br10 moved by -0.00171 -0.00164 -0.01481; energy -208261.511403
K1 0.00013 -0.00010 0.00031
K2 -0.00012 0.00003 0.00048
Br1 -0.00064 -0.00057 0.00058
Br2 -0.00036 0.00023 0.00004
Br3 -0.00036 -0.00026 0.00086
Br4 -0.00001 0.00003 0.00021
Br5 0.00053 -0.00390 0.00038
Br6 -0.00488 0.00227 0.00477
Br7 0.00001 0.00009 -0.00054
Br8 0.00028 -0.00026 -0.00128
Br9 0.00099 -0.00371 -0.00541
Br10 0.01449 0.01564 0.06918
Br11 -0.00024 -0.00015 -0.00081
Br12 0.00031 -0.00026 -0.00115
Br13 0.00321 -0.00073 -0.00526
Br14 0.00126 0.00300 -0.00394
Br15 -0.00011 -0.00024 -0.00094
Br16 0.00028 0.00037 -0.00089
Br17 0.00014 -0.00033 -0.00030
Br18 0.00010 0.00004 -0.00059
Br19 -0.00537 -0.00339 -0.00651
Br20 -0.00022 -0.00048 -0.00076
Br21 0.00015 -0.00009 0.00054
Br22 -0.00108 0.00073 -0.00163
Br23 -0.00323 -0.00441 -0.00123
Br24 0.00011 -0.00057 -0.00105
Br25 0.00004 -0.00001 0.00023
Br26 0.00008 0.00009 -0.00027
Br27 0.00024 0.00013 -0.00048
Br28 0.00042 0.00011 -0.00048
Br29 0.00378 0.00200 -0.00069
Br30 -0.00010 0.00015 0.00019
Br31 0.00389 -0.00156 -0.00306
Br32 -0.00158 0.00061 -0.00004
Br33 -0.00013 0.00000 -0.00065
Br34 0.00008 -0.00055 -0.00060
Br35 0.00039 0.00054 -0.00004
Br36 0.00012 0.00019 0.00082
Br37 -0.00019 -0.00009 -0.00065
Br38 -0.00007 -0.00056 -0.00082
Br39 0.00068 0.00056 0.00032
Br40 -0.00004 0.00029 0.00073
Br41 -0.00043 -0.00083 0.00023
Br42 -0.00041 -0.00049 0.00035
Y1 -0.00060 0.00024 0.00250
Y2 0.00623 -0.00474 -0.01094
Y3 -0.00313 -0.00170 0.00207
Y4 -0.01848 -0.00402 -0.03667
Y5 0.00046 -0.00096 -0.00100
Y6 0.00252 0.00345 0.00043
Y7 0.00028 0.00015 0.00224
Y8 -0.00023 0.00013 0.00226
Y9 -0.00004 -0.00076 -0.00123
Y10 0.00006 0.00062 0.00153
Y11 0.00029 0.00057 -0.00183
Y12 0.00149 0.00326 0.00103
Ag1 -0.00028 0.00031 0.00123
Ag2 -0.00061 -0.00048 0.00050
Au1 -0.00013 0.00013 -0.00158
Au2 0.00003 0.00021 -0.00068

Br11 moved by 0.01500 0.00003 0.00001; energy -208261.511656
K1 -0.00013 0.00004 0.00001
K2 -0.00017 -0.00052 -0.00017
Br1 -0.00001 0.00013 0.00021
Br2 -0.00008 0.00017 0.00011
Br3 0.00015 -0.00029 0.00022
Br4 -0.00001 0.00002 0.00016
Br5 0.00010 -0.00001 0.00007
Br6 -0.00006 -0.00006 0.00030
Br7 -0.00258 -0.00265 0.00135
Br8 -0.00120 -0.00105 0.00010
Br9 0.00028 0.00009 -0.00007
Br10 0.00007 -0.00003 0.00037
Br11 -0.03867 -0.01842 -0.02679
Br12 0.00071 0.00267 0.00180
Br13 -0.00028 0.00013 0.00023
Br14 -0.00033 0.00003 0.00030
Br15 0.00047 0.00037 -0.00016
Br16 0.00462 0.00294 -0.00402
Br17 0.00070 -0.00167 -0.00024
Br18 0.00159 0.00335 -0.00190
Br19 -0.00011 -0.00004 0.00007
Br20 0.00122 -0.00019 -0.00008
Br21 0.00002 0.00026 0.00031
Br22 0.00175 0.00093 0.00570
Br23 -0.00007 -0.00005 -0.00008
Br24 0.00063 -0.00016 -0.00080
Br25 0.00003 0.00033 -0.00001
Br26 -0.00186 0.00000 0.00001
Br27 0.00268 0.00318 -0.00002
Br28 0.00607 0.00031 0.00048
Br29 -0.00002 0.00004 -0.00001
Br30 -0.00034 0.00005 0.00005
Br31 0.00019 -0.00016 -0.00029
Br32 -0.00021 -0.00006 0.00008
Br33 0.00060 0.00056 0.00006
Br34 0.00025 0.00013 -0.00005
Br35 -0.00015 0.00032 0.00011
Br36 -0.00001 0.00014 0.00021
Br37 0.00039 0.00043 -0.00016
Br38 0.00015 -0.00013 -0.00013
Br39 0.00001 0.00020 0.00031
Br40 -0.00008 0.00018 0.00013
Br41 0.00019 -0.00006 -0.00001
Br42 0.00010 0.00017 -0.00001
Y1 0.00586 0.00752 0.00029
Y2 -0.00035 0.00028 -0.00006
Y3 0.00138 -0.00112 -0.00118
Y4 0.00042 -0.00008 -0.00055
Y5 0.00192 -0.00095 -0.00121
Y6 -0.00047 0.00035 -0.00016
Y7 0.01856 0.00605 0.02218
Y8 -0.00292 -0.00147 0.00239
Y9 0.00014 -0.00032 -0.00034
Y10 -0.00080 -0.00075 0.00014
Y11 -0.00009 -0.00046 -0.00032
Y12 -0.00035 0.00005 0.00032
Ag1 -0.00049 -0.00074 0.00054
Ag2 0.00073 0.00013 0.00078
Au1 -0.00009 -0.00028 -0.00019
Au2 -0.00007 0.00018 -0.00036

Br11 moved by -0.01500 -0.00003 -0.00001; energy -208261.511658
K1 0.00014 -0.00008 0.00002
K2 0.00012 0.00072 -0.00004
Br1 -0.00012 0.00013 0.00017
Br2 -0.00013 -0.00018 -0.00022
Br3 0.00007 -0.00010 0.00010
Br4 0.00000 0.00020 -0.00005
Br5 -0.00004 -0.00004 -0.00001
Br6 -0.00001 -0.00002 0.00006
Br7 0.00269 0.00280 -0.00126
Br8 0.00104 0.00105 -0.00006
Br9 -0.00012 0.00018 0.00006
Br10 -0.00021 0.00004 -0.00006
Br11 0.03820 0.01809 0.02548
Br12 -0.00075 -0.00289 -0.00207
Br13 0.00029 0.00005 -0.00023
Br14 0.00019 -0.00011 -0.00007
Br15 -0.00053 -0.00050 -0.00031
Br16 -0.00496 -0.00224 0.00406
Br17 -0.00070 0.00134 0.00051
Br18 -0.00186 -0.00359 0.00202
Br19 0.00000 0.00012 0.00000
Br20 -0.00134 0.00040 0.00038
Br21 -0.00003 -0.00024 -0.00030
Br22 -0.00179 -0.00093 -0.00559
Br23 -0.00006 0.00013 -0.00022
Br24 -0.00037 0.00001 0.00053
Br25 -0.00004 -0.00039 -0.00023
Br26 0.00177 0.00009 -0.00012
Br27 -0.00281 -0.00319 0.00006
Br28 -0.00585 -0.00042 -0.00042
Br29 -0.00009 0.00027 0.00000
Br30 0.00016 -0.00017 -0.00029
Br31 0.00003 0.00011 0.00102
Br32 0.00022 0.00009 -0.00022
Br33 -0.00042 -0.00035 -0.00014
Br34 -0.00003 -0.00001 0.00010
Br35 -0.00003 -0.00033 0.00003
Br36 0.00006 -0.00006 -0.00021
Br37 -0.00040 -0.00050 0.00011
Br38 -0.00002 -0.00016 -0.00001
Br39 -0.00010 -0.00010 -0.00022
Br40 0.00003 -0.00005 -0.00025
Br41 0.00015 -0.00005 -0.00008
Br42 0.00005 -0.00010 -0.00001
Y1 -0.00551 -0.00787 -0.00044
Y2 0.00069 -0.00043 -0.00019
Y3 -0.00115 0.00103 0.00088
Y4 -0.00022 -0.00016 0.00041
Y5 -0.00156 0.00102 0.00146
Y6 0.00051 -0.00020 0.00000
Y7 -0.01804 -0.00539 -0.02102
Y8 0.00292 0.00129 -0.00211
Y9 -0.00019 0.00015 0.00036
Y10 0.00065 0.00086 -0.00037
Y11 -0.00005 0.00034 0.00046
Y12 0.00003 0.00011 0.00017
Ag1 0.00078 0.00066 -0.00049
Ag2 -0.00120 -0.00023 -0.00088
Au1 -0.00002 -0.00021 -0.00012
Au2 -0.00003 0.00000 -0.00010

Br11 moved by 0.00370 0.01454 0.00000; energy -208261.511398
K1 0.00013 -0.00027 0.00034
K2 -0.00062 -0.00112 -0.00034
Br1 0.00001 0.00016 0.00008
Br2 -0.00005 0.00035 0.00012
Br3 0.00023 -0.00035 0.00018
Br4 0.00013 0.00082 -0.00038
Br5 0.00008 0.00004 0.00000
Br6 -0.00009 -0.00012 0.00022
Br7 -0.00274 -0.00086 -0.00550
Br8 -0.00242 0.00541 0.00306
Br9 0.00016 0.00014 -0.00014
Br10 0.00007 -0.00010 0.00026
Br11 -0.02658 -0.06795 0.00558
Br12 0.00170 0.00298 0.00326
Br13 -0.00028 -0.00027 0.00042
Br14 -0.00054 -0.00006 0.00059
Br15 0.00050 0.00088 -0.00017
Br16 0.00407 0.00040 -0.00318
Br17 -0.00233 0.00380 0.00083
Br18 0.00287 0.00770 -0.00406
Br19 -0.00013 -0.00028 0.00007
Br20 0.00050 -0.00010 -0.00022
Br21 0.00019 0.00042 0.00042
Br22 0.00134 0.00123 0.00507
Br23 -0.00015 -0.00020 -0.00018
Br24 0.00079 -0.00024 -0.00081
Br25 0.00014 0.00050 -0.00006
Br26 -0.00128 0.00035 0.00330
Br27 0.00478 0.00388 0.00080
Br28 0.00277 -0.00092 -0.00035
Br29 -0.00007 -0.00006 -0.00002
Br30 -0.00037 0.00007 0.00023
Br31 0.00039 -0.00026 -0.00045
Br32 -0.00013 -0.00029 0.00011
Br33 0.00058 0.00042 0.00014
Br34 0.00022 0.00036 0.00013
Br35 0.00014 0.00068 0.00034
Br36 0.00003 0.00020 0.00009
Br37 0.00029 0.00066 -0.00025
Br38 -0.00028 0.00019 0.00008
Br39 0.00026 0.00044 0.00059
Br40 -0.00005 0.00023 0.00002
Br41 0.00017 0.00025 -0.00014
Br42 0.00012 0.00028 -0.00006
Y1 0.01239 0.03769 -0.01028
Y2 -0.00037 0.00049 0.00028
Y3 0.00060 -0.00102 -0.00376
Y4 0.00038 0.00035 -0.00053
Y5 0.00094 -0.00095 -0.00212
Y6 -0.00057 0.00088 0.00053
Y7 0.00642 0.00727 0.00394
Y8 -0.00336 -0.00032 0.00167
Y9 -0.00024 -0.00120 -0.00018
Y10 0.00078 -0.00216 -0.00076
Y11 -0.00025 -0.00081 -0.00002
Y12 -0.00002 -0.00035 0.00045
Ag1 -0.00107 -0.00031 0.00062
Ag2 0.00007 0.00098 0.00070
Au1 -0.00014 -0.00021 -0.00020
Au2 -0.00009 0.00023 -0.00037

Br11 moved by -0.00370 -0.01454 0.00000; energy -208261.511385
K1 -0.00013 0.00024 -0.00031
K2 0.00058 0.00133 0.00014
Br1 -0.00014 0.00009 0.00030
Br2 -0.00016 -0.00037 -0.00024
Br3 -0.00001 -0.00004 0.00014
Br4 -0.00014 -0.00060 0.00049
Br5 -0.00001 -0.00009 0.00005
Br6 0.00002 0.00005 0.00013
Br7 0.00290 0.00104 0.00565
Br8 0.00232 -0.00554 -0.00308
Br9 0.00000 0.00013 0.00012
Br10 -0.00022 0.00011 0.00005
Br11 0.02755 0.07084 -0.00712
Br12 -0.00178 -0.00322 -0.00359
Br13 0.00028 0.00046 -0.00043
Br14 0.00040 -0.00001 -0.00037
Br15 -0.00056 -0.00101 -0.00030
Br16 -0.00436 0.00040 0.00318
Br17 0.00228 -0.00407 -0.00055
Br18 -0.00319 -0.00811 0.00427
Br19 0.00002 0.00036 -0.00001
Br20 -0.00058 0.00030 0.00054
Br21 -0.00020 -0.00040 -0.00041
Br22 -0.00141 -0.00122 -0.00503
Br23 0.00003 0.00027 -0.00012
Br24 -0.00053 0.00008 0.00055
Br25 -0.00016 -0.00057 -0.00018
Br26 0.00120 -0.00027 -0.00342
Br27 -0.00482 -0.00386 -0.00072
Br28 -0.00274 0.00079 0.00036
Br29 -0.00004 0.00037 0.00001
Br30 0.00019 -0.00019 -0.00047
Br31 -0.00017 0.00021 0.00118
Br32 0.00014 0.00032 -0.00025
Br33 -0.00039 -0.00021 -0.00022
Br34 0.00000 -0.00023 -0.00009
Br35 -0.00032 -0.00070 -0.00021
Br36 0.00002 -0.00012 -0.00010
Br37 -0.00030 -0.00074 0.00020
Br38 0.00042 -0.00048 -0.00022
Br39 -0.00035 -0.00034 -0.00050
Br40 0.00000 -0.00010 -0.00014
Br41 0.00017 -0.00036 0.00005
Br42 0.00002 -0.00021 0.00005
Y1 -0.01319 -0.04083 0.01117
Y2 0.00071 -0.00066 -0.00053
Y3 -0.00036 0.00092 0.00350
Y4 -0.00018 -0.00060 0.00039
Y5 -0.00059 0.00103 0.00238
Y6 0.00060 -0.00073 -0.00070
Y7 -0.00613 -0.00696 -0.00355
Y8 0.00335 0.00021 -0.00140
Y9 0.00019 0.00104 0.00020
Y10 -0.00093 0.00228 0.00054
Y11 0.00011 0.00069 0.00016
Y12 -0.00031 0.00051 0.00003
Ag1 0.00139 0.00020 -0.00057
Ag2 -0.00053 -0.00109 -0.00080
Au1 0.00002 -0.00027 -0.00012
Au2 -0.00002 -0.00005 -0.00008

Br11 moved by 0.00171 0.00164 0.01481; energy -208261.511385
K1 -0.00035 0.00039 -0.00019
K2 -0.00015 -0.00025 0.00024
Br1 -0.00014 0.00008 0.00053
Br2 -0.00005 0.00011 0.00016
Br3 -0.00005 -0.00026 0.00051
Br4 -0.00019 -0.00058 0.00082
Br5 0.00008 -0.00006 0.00017
Br6 -0.00021 0.00005 0.00077
Br7 0.00000 -0.00610 0.00526
Br8 -0.00082 0.00283 0.00005
Br9 0.00026 -0.00001 0.00015
Br10 0.00002 0.00009 0.00087
Br11 -0.03323 0.00322 -0.07253
Br12 0.00121 0.00323 0.00072
Br13 -0.00069 0.00049 0.00070
Br14 -0.00048 0.00005 0.00047
Br15 0.00005 -0.00011 -0.00053
Br16 -0.00073 -0.00039 -0.00112
Br17 0.00026 -0.00015 -0.00053
Br18 0.00035 0.00123 -0.00042
Br19 -0.00005 0.00001 0.00029
Br20 0.00103 -0.00016 -0.00005
Br21 0.00030 0.00047 0.00078
Br22 0.00171 0.00122 0.00719
Br23 -0.00004 -0.00004 0.00020
Br24 -0.00014 -0.00018 -0.00050
Br25 0.00022 0.00053 0.00023
Br26 -0.00140 0.00173 0.00472
Br27 0.00208 0.00254 -0.00153
Br28 0.00323 -0.00017 -0.00168
Br29 -0.00012 0.00002 0.00013
Br30 -0.00051 0.00020 0.00042
Br31 0.00000 -0.00007 0.00030
Br32 -0.00027 -0.00006 0.00025
Br33 0.00031 0.00032 -0.00045
Br34 0.00013 0.00001 -0.00030
Br35 0.00000 0.00041 0.00026
Br36 0.00000 0.00023 0.00062
Br37 0.00021 0.00024 -0.00041
Br38 0.00028 -0.00036 -0.00045
Br39 0.00015 0.00020 0.00059
Br40 -0.00006 0.00025 0.00054
Br41 0.00021 -0.00029 0.00013
Br42 0.00007 0.00012 0.00005
Y1 -0.00312 -0.01552 0.01309
Y2 0.00009 0.00017 -0.00098
Y3 0.00068 -0.00172 -0.00229
Y4 0.00095 -0.00038 -0.00166
Y5 0.00135 -0.00154 -0.00313
Y6 0.00009 0.00003 -0.00129
Y7 0.02969 0.00797 0.04736
Y8 -0.00187 -0.00039 0.00309
Y9 0.00020 0.00013 -0.00115
Y10 -0.00086 0.00010 0.00114
Y11 -0.00021 -0.00055 -0.00111
Y12 -0.00040 0.00041 0.00025
Ag1 -0.00002 0.00000 0.00044
Ag2 0.00115 0.00032 -0.00031
Au1 -0.00007 -0.00031 -0.00031
Au2 -0.00010 0.00025 -0.00056

Br11 moved by -0.00171 -0.00164 -0.01481; energy -208261.511403
K1 0.00036 -0.00043 0.00022
K2 0.00010 0.00044 -0.00046
Br1 0.00001 0.00018 -0.00015
Br2 -0.00016 -0.00012 -0.00027
Br3 0.00027 -0.00012 -0.00019
Br4 0.00018 0.00082 -0.00072
Br5 -0.00001 0.00001 -0.00012
Br6 0.00015 -0.00013 -0.00042
Br7 0.00015 0.00611 -0.00504
Br8 0.00065 -0.00281 0.00002
Br9 -0.00010 0.00027 -0.00017
Br10 -0.00016 -0.00008 -0.00056
Br11 0.03104 -0.00405 0.06985
Br12 -0.00127 -0.00347 -0.00097
Br13 0.00071 -0.00033 -0.00073
Br14 0.00034 -0.00014 -0.00024
Br15 -0.00010 -0.00002 0.00006
Br16 0.00052 0.00118 0.00105
Br17 -0.00025 -0.00023 0.00079
Br18 -0.00059 -0.00142 0.00051
Br19 -0.00006 0.00007 -0.00022
Br20 -0.00112 0.00037 0.00037
Br21 -0.00031 -0.00044 -0.00077
Br22 -0.00175 -0.00120 -0.00700
Br23 -0.00008 0.00011 -0.00050
Br24 0.00040 0.00003 0.00024
Br25 -0.00023 -0.00059 -0.00047
Br26 0.00128 -0.00159 -0.00472
Br27 -0.00223 -0.00259 0.00153
Br28 -0.00315 0.00005 0.00166
Br29 0.00002 0.00028 -0.00014
Br30 0.00033 -0.00032 -0.00065
Br31 0.00023 0.00001 0.00041
Br32 0.00028 0.00009 -0.00040
Br33 -0.00012 -0.00011 0.00038
Br34 0.00009 0.00012 0.00034
Br35 -0.00018 -0.00042 -0.00011
Br36 0.00005 -0.00015 -0.00063
Br37 -0.00021 -0.00030 0.00036
Br38 -0.00014 0.00007 0.00030
Br39 -0.00024 -0.00010 -0.00049
Br40 0.00001 -0.00011 -0.00066
Br41 0.00014 0.00018 -0.00022
Br42 0.00008 -0.00005 -0.00008
Y1 0.00339 0.01529 -0.01344
Y2 0.00023 -0.00032 0.00075
Y3 -0.00045 0.00164 0.00198
Y4 -0.00077 0.00015 0.00153
Y5 -0.00098 0.00160 0.00335
Y6 -0.00005 0.00012 0.00113
Y7 -0.02742 -0.00690 -0.04470
Y8 0.00187 0.00023 -0.00284
Y9 -0.00024 -0.00030 0.00116
Y10 0.00070 0.00000 -0.00135
Y11 0.00007 0.00041 0.00126
Y12 0.00007 -0.00024 0.00024
Ag1 0.00031 -0.00011 -0.00037
Ag2 -0.00159 -0.00042 0.00023
Au1 -0.00004 -0.00017 0.00000
Au2 0.00000 -0.00007 0.00011

Br12 moved by 0.01500 0.00003 0.00001; energy -208261.511413
K1 -0.00013 0.00004 -0.00006
K2 0.00069 0.00114 -0.00069
Br1 0.00005 -0.00014 0.00026
Br2 0.00039 0.00175 0.00134
Br3 0.00035 -0.00088 0.00122
Br4 -0.00024 0.00012 0.00009
Br5 0.00004 -0.00004 -0.00006
Br6 0.00033 -0.00006 -0.00019
Br7 0.00100 0.00072 0.00121
Br8 0.01016 -0.00240 0.00478
Br9 0.00018 0.00013 -0.00011
Br10 0.00009 -0.00004 -0.00019
Br11 0.00070 0.00152 0.00089
Br12 -0.07124 0.01411 -0.01177
Br13 0.00223 0.00140 -0.00195
Br14 0.00458 -0.00073 -0.00193
Br15 0.00070 0.00040 -0.00054
Br16 -0.00126 -0.00009 -0.00238
Br17 0.00032 0.00004 -0.00008
Br18 -0.00135 -0.00063 -0.00028
Br19 0.00107 0.00025 0.00080
Br20 0.00114 -0.00108 0.00003
Br21 -0.00009 0.00000 -0.00004
Br22 -0.00002 0.00013 0.00020
Br23 0.00043 0.00044 -0.00008
Br24 0.00045 -0.00017 -0.00010
Br25 -0.00007 -0.00002 -0.00018
Br26 -0.00024 0.00009 0.00002
Br27 0.00014 0.00004 -0.00007
Br28 0.00023 0.00010 -0.00011
Br29 0.00002 0.00022 -0.00008
Br30 -0.00018 -0.00015 0.00015
Br31 0.00023 0.00005 0.00013
Br32 -0.00011 0.00013 0.00000
Br33 0.00022 0.00010 -0.00005
Br34 0.00022 0.00001 -0.00008
Br35 -0.00119 -0.00194 -0.00005
Br36 -0.00011 0.00003 -0.00005
Br37 0.00013 -0.00032 0.00010
Br38 0.00033 -0.00021 -0.00010
Br39 -0.00160 -0.00041 -0.00102
Br40 -0.00016 0.00005 -0.00006
Br41 0.00018 -0.00010 -0.00005
Br42 0.00009 0.00000 -0.00002
Y1 0.02142 0.00214 0.02381
Y2 -0.00022 -0.00005 0.00035
Y3 0.03330 -0.01374 -0.01360
Y4 -0.00220 -0.00156 0.00081
Y5 0.00054 -0.00011 0.00005
Y6 -0.00110 0.00041 -0.00079
Y7 -0.00031 -0.00056 -0.00025
Y8 -0.00098 0.00042 0.00050
Y9 0.00165 -0.00020 -0.00024
Y10 -0.00095 -0.00011 0.00005
Y11 0.00006 -0.00002 0.00021
Y12 -0.00038 0.00018 0.00033
Ag1 0.00005 -0.00033 0.00052
Ag2 0.00046 -0.00018 0.00030
Au1 -0.00002 -0.00033 -0.00020
Au2 -0.00005 0.00045 -0.00069

Br12 moved by -0.01500 -0.00003 -0.00001; energy -208261.511422
K1 0.00013 -0.00007 0.00010
K2 -0.00075 -0.00097 0.00048
Br1 -0.00018 0.00040 0.00011
Br2 -0.00060 -0.00180 -0.00148
Br3 -0.00012 0.00050 -0.00090
Br4 0.00023 0.00010 0.00003
Br5 0.00002 -0.00001 0.00011
Br6 -0.00040 -0.00002 0.00054
Br7 -0.00089 -0.00060 -0.00112
Br8 -0.01004 0.00231 -0.00462
Br9 -0.00002 0.00014 0.00009
Br10 -0.00024 0.00005 0.00050
Br11 -0.00076 -0.00171 -0.00111
Br12 0.06951 -0.01341 0.01187
Br13 -0.00221 -0.00121 0.00193
Br14 -0.00468 0.00065 0.00215
Br15 -0.00076 -0.00054 0.00008
Br16 0.00103 0.00088 0.00236
Br17 -0.00032 -0.00040 0.00035
Br18 0.00110 0.00039 0.00037
Br19 -0.00122 -0.00017 -0.00076
Br20 -0.00124 0.00130 0.00029
Br21 0.00008 0.00002 0.00005
Br22 -0.00004 -0.00013 -0.00012
Br23 -0.00055 -0.00036 -0.00022
Br24 -0.00020 0.00001 -0.00016
Br25 0.00005 -0.00004 -0.00006
Br26 0.00015 0.00000 -0.00012
Br27 -0.00031 -0.00010 0.00009
Br28 -0.00016 -0.00021 0.00012
Br29 -0.00013 0.00009 0.00008
Br30 0.00000 0.00003 -0.00039
Br31 -0.00001 -0.00011 0.00059
Br32 0.00012 -0.00010 -0.00014
Br33 -0.00004 0.00011 -0.00002
Br34 0.00001 0.00011 0.00012
Br35 0.00099 0.00194 0.00021
Br36 0.00017 0.00005 0.00005
Br37 -0.00014 0.00025 -0.00014
Br38 -0.00019 -0.00008 -0.00004
Br39 0.00150 0.00052 0.00112
Br40 0.00011 0.00008 -0.00007
Br41 0.00016 -0.00001 -0.00004
Br42 0.00005 0.00007 0.00000
Y1 -0.02108 -0.00223 -0.02323
Y2 0.00055 -0.00011 -0.00059
Y3 -0.03165 0.01273 0.01217
Y4 0.00240 0.00130 -0.00093
Y5 -0.00019 0.00018 0.00020
Y6 0.00114 -0.00027 0.00064
Y7 0.00051 0.00096 0.00044
Y8 0.00099 -0.00058 -0.00024
Y9 -0.00171 0.00004 0.00025
Y10 0.00080 0.00023 -0.00028
Y11 -0.00020 -0.00010 -0.00006
Y12 0.00005 -0.00002 0.00015
Ag1 0.00024 0.00024 -0.00047
Ag2 -0.00092 0.00008 -0.00040
Au1 -0.00010 -0.00015 -0.00012
Au2 -0.00005 -0.00027 0.00024

Br12 moved by 0.00370 0.01454 0.00000; energy -208261.511730
K1 -0.00017 -0.00042 0.00015
K2 0.00158 0.00880 -0.00284
Br1 -0.00004 0.00037 0.00018
Br2 0.00090 0.00147 0.00102
Br3 -0.00023 0.00084 -0.00143
Br4 0.00017 0.00066 -0.00001
Br5 0.00003 -0.00008 0.00012
Br6 0.00004 -0.00010 0.00028
Br7 0.00115 0.00090 0.00139
Br8 0.00013 -0.00263 -0.00079
Br9 0.00010 0.00004 0.00010
Br10 -0.00007 -0.00004 0.00025
Br11 0.00288 0.00276 0.00289
Br12 -0.00380 -0.02851 -0.01211
Br13 0.00144 -0.00073 -0.00100
Br14 -0.00138 0.00033 0.00073
Br15 0.00013 -0.00008 -0.00049
Br16 -0.00094 0.00056 0.00178
Br17 0.00034 0.00022 -0.00017
Br18 -0.00094 -0.00125 -0.00142
Br19 -0.00002 -0.00002 0.00005
Br20 -0.00094 0.00142 0.00019
Br21 0.00010 0.00016 0.00013
Br22 0.00013 0.00025 0.00061
Br23 -0.00007 -0.00002 -0.00015
Br24 -0.00005 0.00002 -0.00031
Br25 0.00009 0.00014 0.00000
Br26 -0.00009 0.00025 0.00030
Br27 0.00020 0.00047 -0.00012
Br28 0.00035 0.00007 -0.00013
Br29 -0.00008 0.00010 0.00008
Br30 -0.00008 0.00006 -0.00016
Br31 0.00002 -0.00017 0.00057
Br32 0.00003 0.00000 -0.00002
Br33 0.00021 0.00030 -0.00011
Br34 0.00010 0.00007 -0.00005
Br35 -0.00126 0.00317 0.00165
Br36 0.00000 0.00028 0.00048
Br37 0.00003 0.00015 -0.00017
Br38 0.00014 -0.00016 -0.00009
Br39 -0.00021 0.00042 0.00143
Br40 0.00001 0.00021 0.00037
Br41 0.00010 -0.00011 0.00006
Br42 -0.00001 0.00006 0.00009
Y1 0.00538 0.00541 0.00766
Y2 0.00026 0.00004 -0.00058
Y3 -0.00291 0.00679 0.00321
Y4 -0.00029 0.00089 -0.00013
Y5 0.00015 -0.00026 -0.00035
Y6 0.00021 0.00004 0.00017
Y7 -0.00128 -0.00090 -0.00138
Y8 0.00007 -0.00071 0.00042
Y9 -0.00063 -0.00132 -0.00160
Y10 -0.00040 -0.00013 0.00028
Y11 -0.00009 -0.00036 -0.00052
Y12 -0.00012 0.00022 0.00007
Ag1 0.00014 0.00041 0.00016
Ag2 -0.00022 0.00000 -0.00041
Au1 -0.00010 -0.00021 -0.00018
Au2 -0.00021 -0.00014 -0.00016

Br12 moved by -0.00370 -0.01454 0.00000; energy -208261.511730
K1 0.00018 0.00038 -0.00012
K2 -0.00180 -0.00915 0.00286
Br1 -0.00009 -0.00011 0.00020
Br2 -0.00114 -0.00153 -0.00116
Br3 0.00044 -0.00122 0.00172
Br4 -0.00018 -0.00044 0.00013
Br5 0.00004 0.00004 -0.00007
Br6 -0.00011 0.00003 0.00007
Br7 -0.00103 -0.00077 -0.00129
Br8 -0.00035 0.00262 0.00079
Br9 0.00006 0.00023 -0.00012
Br10 -0.00007 0.00005 0.00006
Br11 -0.00286 -0.00287 -0.00302
Br12 0.00416 0.02884 0.01167
Br13 -0.00141 0.00090 0.00099
Br14 0.00120 -0.00040 -0.00049
Br15 -0.00019 -0.00004 0.00002
Br16 0.00069 0.00022 -0.00181
Br17 -0.00035 -0.00059 0.00044
Br18 0.00068 0.00099 0.00156
Br19 -0.00008 0.00009 0.00000
Br20 0.00082 -0.00117 0.00013
Br21 -0.00011 -0.00014 -0.00012
Br22 -0.00019 -0.00024 -0.00051
Br23 -0.00006 0.00009 -0.00014
Br24 0.00030 -0.00018 0.00004
Br25 -0.00011 -0.00020 -0.00024
Br26 0.00000 -0.00016 -0.00039
Br27 -0.00036 -0.00053 0.00014
Br28 -0.00028 -0.00018 0.00013
Br29 -0.00002 0.00021 -0.00009
Br30 -0.00010 -0.00018 -0.00008
Br31 0.00020 0.00011 0.00015
Br32 -0.00002 0.00003 -0.00012
Br33 -0.00002 -0.00009 0.00003
Br34 0.00013 0.00005 0.00009
Br35 0.00112 -0.00325 -0.00154
Br36 0.00005 -0.00020 -0.00049
Br37 -0.00004 -0.00022 0.00012
Br38 -0.00001 -0.00012 -0.00005
Br39 0.00012 -0.00031 -0.00134
Br40 -0.00006 -0.00008 -0.00049
Br41 0.00024 0.00000 -0.00015
Br42 0.00015 0.00001 -0.00011
Y1 -0.00518 -0.00571 -0.00785
Y2 0.00008 -0.00019 0.00033
Y3 0.00306 -0.00675 -0.00347
Y4 0.00049 -0.00112 -0.00001
Y5 0.00020 0.00034 0.00059
Y6 -0.00018 0.00011 -0.00033
Y7 0.00146 0.00129 0.00154
Y8 -0.00007 0.00055 -0.00016
Y9 0.00058 0.00115 0.00162
Y10 0.00026 0.00023 -0.00051
Y11 -0.00005 0.00023 0.00066
Y12 -0.00021 -0.00006 0.00041
Ag1 0.00016 -0.00051 -0.00011
Ag2 -0.00023 -0.00010 0.00032
Au1 -0.00002 -0.00027 -0.00014
Au2 0.00011 0.00032 -0.00030

Br12 moved by 0.00171 0.00164 0.01481; energy -208261.511385
K1 -0.00011 -0.00032 0.00066
K2 -0.00059 -0.00184 0.00297
Br1 -0.00001 0.00014 0.00003
Br2 0.00089 0.00167 0.00051
Br3 0.00085 -0.00223 0.00343
Br4 0.00021 0.00079 -0.00019
Br5 0.00015 -0.00004 0.00056
Br6 -0.00040 0.00012 0.00130
Br7 0.00429 0.00282 0.00529
Br8 0.00535 -0.00251 -0.00405
Br9 0.00021 0.00003 0.00065
Br10 -0.00029 0.00023 0.00117
Br11 0.00227 0.00339 0.00060
Br12 -0.01915 -0.01147 -0.07258
Br13 -0.00285 -0.00111 0.00173
Br14 -0.00456 0.00084 0.00233
Br15 -0.00038 -0.00051 -0.00048
Br16 -0.00230 0.00247 0.00473
Br17 -0.00007 -0.00019 -0.00016
Br18 -0.00094 -0.00368 0.00332
Br19 -0.00016 -0.00027 -0.00008
Br20 -0.00012 0.00017 -0.00057
Br21 0.00017 0.00005 0.00054
Br22 0.00014 0.00051 0.00099
Br23 -0.00034 -0.00036 -0.00005
Br24 0.00008 -0.00023 -0.00096
Br25 0.00016 0.00000 0.00052
Br26 -0.00002 0.00057 0.00076
Br27 0.00051 0.00047 -0.00037
Br28 0.00055 0.00031 -0.00036
Br29 -0.00007 0.00016 0.00035
Br30 -0.00039 -0.00007 0.00048
Br31 -0.00042 0.00020 0.00153
Br32 -0.00008 0.00008 0.00024
Br33 0.00002 0.00017 -0.00034
Br34 -0.00004 0.00001 0.00029
Br35 -0.00020 0.00284 -0.00033
Br36 0.00001 0.00055 0.00087
Br37 -0.00012 -0.00003 -0.00051
Br38 0.00030 -0.00020 0.00022
Br39 -0.00012 0.00293 0.00400
Br40 0.00002 0.00041 0.00076
Br41 -0.00009 -0.00027 0.00038
Br42 -0.00019 -0.00009 0.00036
Y1 0.01894 0.00431 0.04102
Y2 0.00085 -0.00063 -0.00261
Y3 -0.00273 0.00361 0.00977
Y4 0.00220 0.00077 -0.00200
Y5 0.00056 -0.00032 -0.00188
Y6 -0.00028 0.00082 0.00116
Y7 -0.00169 -0.00251 -0.00072
Y8 -0.00036 -0.00051 0.00199
Y9 -0.00081 -0.00309 -0.00095
Y10 0.00008 0.00060 0.00035
Y11 -0.00006 -0.00026 -0.00184
Y12 -0.00012 0.00038 -0.00126
Ag1 0.00140 0.00041 -0.00078
Ag2 -0.00017 -0.00035 -0.00128
Au1 -0.00020 -0.00031 -0.00037
Au2 0.00021 0.00055 -0.00112

Br12 moved by -0.00171 -0.00164 -0.01481; energy -208261.511403
K1 0.00012 0.00028 -0.00063
K2 0.00053 0.00203 -0.00318
Br1 -0.00012 0.00011 0.00035
Br2 -0.00112 -0.00170 -0.00062
Br3 -0.00065 0.00192 -0.00321
Br4 -0.00022 -0.00057 0.00031
Br5 -0.00009 -0.00001 -0.00050
Br6 0.00033 -0.00020 -0.00093
Br7 -0.00409 -0.00264 -0.00507
Br8 -0.00552 0.00249 0.00402
Br9 -0.00005 0.00023 -0.00066
Br10 0.00014 -0.00022 -0.00085
Br11 -0.00230 -0.00354 -0.00083
Br12 0.01710 0.01096 0.06974
Br13 0.00287 0.00129 -0.00173
Br14 0.00440 -0.00092 -0.00212
Br15 0.00033 0.00039 0.00000
Br16 0.00201 -0.00164 -0.00466
Br17 0.00008 -0.00017 0.00042
Br18 0.00067 0.00336 -0.00315
Br19 0.00005 0.00034 0.00014
Br20 0.00005 0.00002 0.00088
Br21 -0.00017 -0.00003 -0.00053
Br22 -0.00020 -0.00050 -0.00089
Br23 0.00021 0.00043 -0.00024
Br24 0.00018 0.00007 0.00069
Br25 -0.00018 -0.00005 -0.00075
Br26 -0.00006 -0.00047 -0.00085
Br27 -0.00066 -0.00053 0.00038
Br28 -0.00047 -0.00041 0.00036
Br29 -0.00003 0.00015 -0.00035
Br30 0.00021 -0.00004 -0.00073
Br31 0.00063 -0.00026 -0.00080
Br32 0.00009 -0.00005 -0.00038
Br33 0.00017 0.00004 0.00026
Br34 0.00026 0.00012 -0.00025
Br35 0.00002 -0.00283 0.00050
Br36 0.00004 -0.00047 -0.00087
Br37 0.00011 -0.00004 0.00046
Br38 -0.00016 -0.00009 -0.00037
Br39 0.00006 -0.00290 -0.00401
Br40 -0.00007 -0.00028 -0.00088
Br41 0.00044 0.00015 -0.00047
Br42 0.00033 0.00016 -0.00038
Y1 -0.01706 -0.00408 -0.03843
Y2 -0.00051 0.00047 0.00235
Y3 0.00339 -0.00387 -0.01019
Y4 -0.00201 -0.00102 0.00184
Y5 -0.00021 0.00039 0.00211
Y6 0.00031 -0.00066 -0.00134
Y7 0.00186 0.00286 0.00092
Y8 0.00035 0.00035 -0.00171
Y9 0.00077 0.00293 0.00093
Y10 -0.00023 -0.00050 -0.00056
Y11 -0.00008 0.00014 0.00198
Y12 -0.00021 -0.00021 0.00174
Ag1 -0.00109 -0.00050 0.00084
Ag2 -0.00028 0.00024 0.00118
Au1 0.00009 -0.00017 0.00005
Au2 -0.00032 -0.00037 0.00067

Br13 moved by 0.01500 0.00003 0.00001; energy -208261.511491
K1 -0.00035 0.00004 -0.00010
K2 -0.00054 -0.00017 0.00021
Br1 0.00031 0.00052 0.00023
Br2 0.00070 -0.00020 -0.00011
Br3 0.00239 -0.00079 0.00032
Br4 0.00041 0.00016 0.00013
Br5 -0.00026 -0.00046 -0.00028
Br6 0.00489 -0.00274 -0.00504
Br7 -0.00007 -0.00005 -0.00040
Br8 -0.00095 -0.00012 -0.00157
Br9 -0.00013 -0.00014 -0.00055
Br10 -0.00062 -0.00093 -0.00295
Br11 -0.00031 -0.00031 -0.00076
Br12 0.00219 0.00080 -0.00336
Br13 -0.06105 0.00860 0.02491
Br14 -0.00271 -0.00495 0.00191
Br15 0.00006 -0.00006 -0.00034
Br16 0.00021 0.00022 -0.00054
Br17 0.00019 -0.00019 0.00000
Br18 0.00008 0.00010 -0.00044
Br19 0.00631 0.00108 0.00263
Br20 0.00015 0.00039 0.00065
Br21 0.00007 0.00000 0.00007
Br22 -0.00017 -0.00003 -0.00030
Br23 0.00444 0.00348 -0.00182
Br24 0.00005 0.00047 0.00038
Br25 0.00002 0.00003 -0.00012
Br26 0.00004 -0.00001 -0.00036
Br27 -0.00021 0.00006 -0.00003
Br28 -0.00013 -0.00002 0.00002
Br29 0.00011 0.00032 -0.00028
Br30 -0.00001 -0.00006 -0.00012
Br31 0.00050 -0.00030 -0.00037
Br32 0.00015 0.00003 -0.00020
Br33 0.00009 0.00015 -0.00009
Br34 0.00010 -0.00003 -0.00019
Br35 0.00189 0.00392 -0.00028
Br36 -0.00023 0.00048 0.00050
Br37 -0.00004 0.00006 -0.00007
Br38 -0.00004 -0.00019 -0.00037
Br39 0.00313 0.00499 0.00206
Br40 0.00032 0.00026 0.00052
Br41 0.00002 -0.00006 0.00000
Br42 -0.00005 0.00013 0.00001
Y1 0.00012 0.00030 0.00271
Y2 0.00019 0.00094 0.00294
Y3 0.00808 0.00530 -0.00531
Y4 0.03445 -0.01617 -0.01408
Y5 -0.00008 -0.00013 0.00042
Y6 -0.00236 -0.00258 -0.00122
Y7 0.00066 0.00041 0.00109
Y8 0.00022 -0.00041 -0.00009
Y9 -0.00166 -0.00202 -0.00094
Y10 -0.00013 0.00006 0.00028
Y11 0.00010 -0.00035 -0.00026
Y12 0.00032 0.00036 0.00090
Ag1 -0.00006 -0.00001 0.00040
Ag2 -0.00037 -0.00006 0.00030
Au1 -0.00025 -0.00041 -0.00002
Au2 -0.00018 0.00033 -0.00061

Br13 moved by -0.01500 -0.00003 -0.00001; energy -208261.511501
K1 0.00036 -0.00007 0.00014
K2 0.00049 0.00038 -0.00042
Br1 -0.00044 -0.00026 0.00015
Br2 -0.00091 0.00019 -0.00001
Br3 -0.00226 0.00043 -0.00002
Br4 -0.00042 0.00006 -0.00001
Br5 0.00032 0.00041 0.00034
Br6 -0.00488 0.00263 0.00533
Br7 0.00021 0.00019 0.00053
Br8 0.00080 0.00012 0.00155
Br9 0.00028 0.00041 0.00053
Br10 0.00045 0.00094 0.00326
Br11 0.00026 0.00012 0.00054
Br12 -0.00226 -0.00101 0.00315
Br13 0.05892 -0.00713 -0.02374
Br14 0.00252 0.00487 -0.00168
Br15 -0.00012 -0.00007 -0.00013
Br16 -0.00046 0.00056 0.00050
Br17 -0.00018 -0.00017 0.00026
Br18 -0.00034 -0.00036 0.00058
Br19 -0.00626 -0.00102 -0.00251
Br20 -0.00024 -0.00019 -0.00033
Br21 -0.00007 0.00002 -0.00005
Br22 0.00011 0.00003 0.00039
Br23 -0.00449 -0.00335 0.00147
Br24 0.00020 -0.00062 -0.00064
Br25 -0.00004 -0.00009 -0.00012
Br26 -0.00013 0.00010 0.00026
Br27 0.00005 -0.00012 0.00004
Br28 0.00021 -0.00009 -0.00001
Br29 -0.00022 -0.00001 0.00027
Br30 -0.00017 -0.00006 -0.00012
Br31 -0.00028 0.00024 0.00109
Br32 -0.00014 0.00000 0.00006
Br33 0.00009 0.00006 0.00001
Br34 0.00012 0.00016 0.00023
Br35 -0.00207 -0.00388 0.00042
Br36 0.00028 -0.00040 -0.00050
Br37 0.00003 -0.00013 0.00002
Br38 0.00018 -0.00009 0.00023
Br39 -0.00323 -0.00494 -0.00197
Br40 -0.00036 -0.00012 -0.00064
Br41 0.00033 -0.00005 -0.00009
Br42 0.00020 -0.00006 -0.00002
Y1 0.00013 -0.00051 -0.00288
Y2 0.00017 -0.00110 -0.00316
Y3 -0.00777 -0.00554 0.00508
Y4 -0.03229 0.01481 0.01276
Y5 0.00043 0.00020 -0.00018
Y6 0.00241 0.00270 0.00104
Y7 -0.00048 -0.00003 -0.00091
Y8 -0.00021 0.00024 0.00036
Y9 0.00160 0.00186 0.00094
Y10 -0.00002 0.00005 -0.00050
Y11 -0.00024 0.00023 0.00040
Y12 -0.00065 -0.00019 -0.00041
Ag1 0.00036 -0.00008 -0.00035
Ag2 -0.00009 -0.00005 -0.00040
Au1 0.00014 -0.00007 -0.00029
Au2 0.00007 -0.00015 0.00015

Br13 moved by 0.00370 0.01454 0.00000; energy -208261.511328
K1 0.00007 -0.00046 -0.00001
K2 -0.00055 0.00002 0.00034
Br1 0.00022 0.00102 0.00018
Br2 0.00024 0.00021 -0.00009
Br3 0.00022 0.00006 0.00016
Br4 0.00030 0.00294 0.00002
Br5 0.00002 -0.00021 0.00005
Br6 0.00056 -0.00013 -0.00024
Br7 -0.00002 -0.00021 -0.00018
Br8 -0.00038 -0.00053 -0.00338
Br9 0.00006 0.00004 -0.00014
Br10 -0.00026 -0.00052 0.00027
Br11 -0.00006 -0.00052 0.00017
Br12 0.00179 -0.00099 -0.00212
Br13 -0.00650 -0.08291 0.01576
Br14 -0.00546 0.00485 0.00155
Br15 0.00000 -0.00004 -0.00039
Br16 0.00006 0.00014 -0.00030
Br17 0.00004 -0.00006 0.00004
Br18 0.00003 -0.00013 -0.00024
Br19 0.00185 -0.00069 0.00069
Br20 0.00014 0.00027 0.00058
Br21 -0.00008 0.00090 -0.00100
Br22 -0.00002 -0.00007 -0.00016
Br23 0.00428 0.00106 -0.00160
Br24 0.00056 0.00060 0.00077
Br25 0.00003 0.00026 -0.00030
Br26 -0.00007 -0.00001 -0.00025
Br27 -0.00013 0.00022 -0.00001
Br28 0.00002 -0.00005 0.00005
Br29 -0.00007 0.00002 -0.00006
Br30 -0.00008 -0.00005 -0.00022
Br31 0.00019 -0.00021 0.00019
Br32 -0.00001 -0.00010 -0.00015
Br33 0.00019 0.00031 -0.00002
Br34 0.00008 0.00009 -0.00014
Br35 0.00268 0.00674 -0.00037
Br36 -0.00003 0.00054 0.00064
Br37 0.00003 0.00034 -0.00019
Br38 -0.00001 -0.00013 -0.00027
Br39 0.00408 0.00452 0.00275
Br40 0.00010 0.00052 0.00057
Br41 0.00018 0.00013 -0.00008
Br42 0.00011 0.00027 -0.00004
Y1 -0.00031 0.00148 0.00142
Y2 -0.00007 0.00053 0.00021
Y3 0.01390 0.05124 -0.01865
Y4 -0.01358 0.01626 0.00582
Y5 0.00057 0.00030 0.00121
Y6 -0.00168 -0.00157 -0.00152
Y7 0.00000 0.00022 0.00013
Y8 -0.00028 -0.00093 -0.00069
Y9 -0.00217 -0.00354 -0.00136
Y10 0.00007 -0.00018 0.00036
Y11 -0.00040 -0.00156 -0.00027
Y12 -0.00009 -0.00004 0.00048
Ag1 0.00005 0.00002 0.00023
Ag2 -0.00023 0.00007 0.00013
Au1 -0.00009 -0.00017 -0.00012
Au2 -0.00007 -0.00012 -0.00018

Br13 moved by -0.00370 -0.01454 0.00000; energy -208261.511309
K1 -0.00006 0.00043 0.00005
K2 0.00051 0.00018 -0.00056
Br1 -0.00034 -0.00077 0.00020
Br2 -0.00046 -0.00022 -0.00002
Br3 0.00001 -0.00045 0.00017
Br4 -0.00033 -0.00266 0.00011
Br5 0.00004 0.00017 0.00001
Br6 -0.00069 0.00009 0.00065
Br7 0.00015 0.00035 0.00031
Br8 0.00023 0.00053 0.00342
Br9 0.00011 0.00024 0.00014
Br10 0.00009 0.00055 0.00009
Br11 0.00001 0.00033 -0.00038
Br12 -0.00184 0.00083 0.00188
Br13 0.00764 0.08618 -0.01733
Br14 0.00542 -0.00503 -0.00134
Br15 -0.00006 -0.00009 -0.00008
Br16 -0.00032 0.00064 0.00027
Br17 -0.00004 -0.00030 0.00023
Br18 -0.00030 -0.00013 0.00038
Br19 -0.00201 0.00074 -0.00065
Br20 -0.00022 -0.00007 -0.00027
Br21 0.00007 -0.00087 0.00099
Br22 -0.00004 0.00008 0.00026
Br23 -0.00433 -0.00099 0.00126
Br24 -0.00028 -0.00074 -0.00102
Br25 -0.00005 -0.00032 0.00006
Br26 -0.00002 0.00010 0.00016
Br27 -0.00003 -0.00029 0.00003
Br28 0.00005 -0.00006 -0.00004
Br29 -0.00004 0.00029 0.00005
Br30 -0.00010 -0.00007 -0.00002
Br31 0.00002 0.00016 0.00055
Br32 0.00002 0.00013 0.00001
Br33 -0.00001 -0.00010 -0.00005
Br34 0.00015 0.00004 0.00018
Br35 -0.00290 -0.00686 0.00050
Br36 0.00009 -0.00046 -0.00065
Br37 -0.00004 -0.00040 0.00015
Br38 0.00015 -0.00015 0.00013
Br39 -0.00424 -0.00449 -0.00272
Br40 -0.00015 -0.00039 -0.00070
Br41 0.00016 -0.00023 -0.00001
Br42 0.00004 -0.00020 0.00002
Y1 0.00059 -0.00170 -0.00161
Y2 0.00042 -0.00071 -0.00050
Y3 -0.01480 -0.05449 0.01995
Y4 0.01384 -0.01631 -0.00596
Y5 -0.00020 -0.00022 -0.00096
Y6 0.00171 0.00175 0.00135
Y7 0.00018 0.00016 0.00004
Y8 0.00028 0.00077 0.00094
Y9 0.00214 0.00337 0.00141
Y10 -0.00022 0.00028 -0.00059
Y11 0.00026 0.00143 0.00042
Y12 -0.00025 0.00020 -0.00001
Ag1 0.00025 -0.00011 -0.00018
Ag2 -0.00022 -0.00017 -0.00023
Au1 -0.00002 -0.00031 -0.00019
Au2 -0.00004 0.00030 -0.00027

Br13 moved by 0.00171 0.00164 0.01481; energy -208261.511781
K1 0.00006 -0.00005 0.00018
K2 0.00029 0.00033 -0.00021
Br1 -0.00016 0.00005 -0.00002
Br2 -0.00020 -0.00001 -0.00035
Br3 0.00039 -0.00012 -0.00005
Br4 -0.00006 0.00043 -0.00014
Br5 0.00021 0.00041 0.00027
Br6 -0.00185 0.00103 0.00245
Br7 0.00014 0.00023 0.00050
Br8 -0.00074 -0.00186 0.00399
Br9 0.00018 0.00046 0.00058
Br10 -0.00257 0.00230 0.00517
Br11 0.00017 0.00022 0.00052
Br12 -0.00155 -0.00064 0.00138
Br13 0.01794 0.00197 -0.02456
Br14 0.00086 0.00109 -0.00255
Br15 -0.00006 -0.00013 -0.00007
Br16 -0.00048 0.00056 0.00044
Br17 -0.00007 -0.00020 0.00021
Br18 -0.00050 -0.00036 0.00055
Br19 0.00144 -0.00034 -0.00143
Br20 -0.00013 0.00004 -0.00010
Br21 0.00004 -0.00057 0.00083
Br22 0.00008 0.00007 0.00046
Br23 -0.00249 -0.00154 -0.00005
Br24 0.00041 -0.00009 -0.00027
Br25 0.00002 -0.00010 0.00003
Br26 -0.00011 0.00012 0.00032
Br27 -0.00006 -0.00008 0.00008
Br28 0.00003 -0.00001 0.00003
Br29 -0.00025 -0.00002 0.00015
Br30 -0.00013 -0.00007 -0.00014
Br31 -0.00037 0.00027 0.00110
Br32 -0.00010 -0.00011 -0.00019
Br33 0.00012 0.00008 0.00008
Br34 0.00011 0.00016 0.00031
Br35 -0.00119 -0.00266 0.00051
Br36 0.00008 -0.00006 -0.00023
Br37 0.00005 -0.00011 0.00006
Br38 0.00022 -0.00008 0.00035
Br39 0.00105 0.00231 -0.00113
Br40 -0.00012 0.00010 -0.00027
Br41 0.00016 -0.00002 0.00002
Br42 0.00006 0.00000 0.00006
Y1 0.00146 -0.00104 -0.00248
Y2 0.00166 -0.00131 -0.00243
Y3 -0.00309 -0.00610 0.00731
Y4 -0.01131 0.00596 0.00923
Y5 0.00009 0.00021 -0.00048
Y6 0.00064 0.00008 0.00159
Y7 -0.00019 -0.00012 -0.00098
Y8 -0.00010 0.00001 0.00007
Y9 0.00039 -0.00042 0.00152
Y10 -0.00017 0.00020 -0.00060
Y11 0.00001 0.00011 0.00003
Y12 -0.00043 -0.00031 -0.00061
Ag1 0.00033 -0.00011 -0.00040
Ag2 -0.00012 -0.00005 -0.00041
Au1 -0.00007 -0.00013 -0.00014
Au2 -0.00003 0.00005 -0.00006

Br13 moved by -0.00171 -0.00164 -0.01481; energy -208261.511780
K1 -0.00005 0.00001 -0.00014
K2 -0.00034 -0.00013 0.00000
Br1 0.00003 0.00021 0.00040
Br2 -0.00001 0.00000 0.00024
Br3 -0.00017 -0.00026 0.00037
Br4 0.00005 -0.00019 0.00026
Br5 -0.00014 -0.00046 -0.00022
Br6 0.00176 -0.00110 -0.00208
Br7 -0.00001 -0.00010 -0.00037
Br8 0.00057 0.00178 -0.00389
Br9 -0.00002 -0.00019 -0.00059
Br10 0.00250 -0.00235 -0.00499
Br11 -0.00023 -0.00040 -0.00072
Br12 0.00150 0.00045 -0.00163
Br13 -0.01817 -0.00183 0.02467
Br14 -0.00102 -0.00113 0.00278
Br15 0.00000 0.00000 -0.00040
Br16 0.00022 0.00022 -0.00048
Br17 0.00007 -0.00016 0.00006
Br18 0.00023 0.00009 -0.00041
Br19 -0.00154 0.00041 0.00149
Br20 0.00004 0.00015 0.00042
Br21 -0.00005 0.00062 -0.00084
Br22 -0.00014 -0.00007 -0.00037
Br23 0.00238 0.00162 -0.00024
Br24 -0.00015 -0.00006 0.00001
Br25 -0.00004 0.00004 -0.00027
Br26 0.00002 -0.00003 -0.00041
Br27 -0.00010 0.00002 -0.00007
Br28 0.00004 -0.00010 -0.00003
Br29 0.00015 0.00033 -0.00016
Br30 -0.00005 -0.00005 -0.00010
Br31 0.00059 -0.00033 -0.00038
Br32 0.00011 0.00014 0.00006
Br33 0.00006 0.00013 -0.00015
Br34 0.00012 -0.00003 -0.00026
Br35 0.00102 0.00269 -0.00037
Br36 -0.00002 0.00014 0.00023
Br37 -0.00006 0.00004 -0.00011
Br38 -0.00007 -0.00021 -0.00049
Br39 -0.00115 -0.00223 0.00122
Br40 0.00007 0.00004 0.00015
Br41 0.00018 -0.00008 -0.00011
Br42 0.00008 0.00007 -0.00008
Y1 -0.00117 0.00082 0.00230
Y2 -0.00134 0.00116 0.00218
Y3 0.00333 0.00613 -0.00774
Y4 0.01173 -0.00623 -0.00931
Y5 0.00027 -0.00014 0.00072
Y6 -0.00060 0.00007 -0.00176
Y7 0.00037 0.00050 0.00116
Y8 0.00010 -0.00017 0.00019
Y9 -0.00045 0.00024 -0.00151
Y10 0.00002 -0.00009 0.00038
Y11 -0.00014 -0.00024 0.00011
Y12 0.00010 0.00048 0.00109
Ag1 -0.00003 0.00002 0.00045
Ag2 -0.00033 -0.00005 0.00032
Au1 -0.00005 -0.00035 -0.00018
Au2 -0.00007 0.00013 -0.00039

Br14 moved by 0.01500 0.00003 0.00001; energy -208261.511490
K1 -0.00047 0.00036 -0.00034
K2 -0.00076 -0.00020 0.00016
Br1 0.00034 0.00010 0.00025
Br2 0.00319 -0.00065 -0.00005
Br3 0.00052 -0.00033 0.00012
Br4 0.00036 0.00044 0.00013
Br5 -0.00028 -0.00021 -0.00066
Br6 0.00232 0.00082 -0.00332
Br7 -0.00009 -0.00018 -0.00043
Br8 -0.00043 -0.00100 -0.00313
Br9 -0.00011 0.00002 -0.00047
Br10 -0.00105 -0.00011 -0.00106
Br11 -0.00029 -0.00050 -0.00044
Br12 0.00458 -0.00258 -0.00489
Br13 -0.00258 -0.00485 0.00179
Br14 -0.06038 0.00860 0.02408
Br15 0.00008 0.00000 -0.00036
Br16 0.00026 0.00012 -0.00070
Br17 0.00018 -0.00016 0.00005
Br18 0.00013 0.00010 -0.00044
Br19 0.00280 0.00474 0.00164
Br20 0.00020 0.00038 0.00071
Br21 0.00002 0.00010 -0.00004
Br22 -0.00012 -0.00004 -0.00026
Br23 0.00185 0.00378 -0.00060
Br24 -0.00020 0.00035 0.00036
Br25 0.00001 0.00003 -0.00015
Br26 0.00004 -0.00002 -0.00033
Br27 -0.00022 0.00010 -0.00001
Br28 -0.00010 -0.00008 0.00004
Br29 -0.00001 0.00035 -0.00032
Br30 0.00002 -0.00008 -0.00015
Br31 0.00044 -0.00022 -0.00020
Br32 0.00020 0.00001 -0.00016
Br33 0.00010 0.00013 -0.00005
Br34 0.00011 -0.00002 -0.00023
Br35 0.00514 0.00361 -0.00189
Br36 -0.00002 0.00043 0.00041
Br37 -0.00004 -0.00008 0.00010
Br38 -0.00008 -0.00018 -0.00041
Br39 0.00574 0.00105 0.00282
Br40 0.00024 0.00026 0.00043
Br41 -0.00001 -0.00001 -0.00002
Br42 -0.00005 0.00010 -0.00002
Y1 0.00005 0.00094 0.00294
Y2 0.00031 0.00019 0.00246
Y3 0.03454 -0.01585 -0.01334
Y4 0.00733 0.00461 -0.00460
Y5 -0.00013 -0.00006 0.00051
Y6 -0.00137 -0.00188 -0.00104
Y7 0.00043 0.00043 0.00081
Y8 0.00030 -0.00032 -0.00019
Y9 -0.00275 -0.00227 -0.00108
Y10 -0.00011 -0.00003 0.00015
Y11 0.00006 -0.00034 -0.00013
Y12 0.00056 0.00031 0.00118
Ag1 -0.00011 -0.00006 0.00037
Ag2 -0.00032 -0.00002 0.00032
Au1 -0.00020 -0.00040 0.00006
Au2 -0.00014 0.00024 -0.00037

Br14 moved by -0.01500 -0.00003 -0.00001; energy -208261.511481
K1 0.00048 -0.00039 0.00038
K2 0.00072 0.00040 -0.00038
Br1 -0.00047 0.00015 0.00013
Br2 -0.00332 0.00062 -0.00005
Br3 -0.00030 -0.00005 0.00020
Br4 -0.00037 -0.00023 -0.00001
Br5 0.00034 0.00016 0.00072
Br6 -0.00235 -0.00086 0.00362
Br7 0.00023 0.00031 0.00056
Br8 0.00030 0.00098 0.00316
Br9 0.00026 0.00024 0.00046
Br10 0.00089 0.00011 0.00140
Br11 0.00024 0.00032 0.00023
Br12 -0.00469 0.00244 0.00469
Br13 0.00264 0.00503 -0.00180
Br14 0.06249 -0.00998 -0.02505
Br15 -0.00014 -0.00013 -0.00010
Br16 -0.00051 0.00066 0.00067
Br17 -0.00018 -0.00020 0.00021
Br18 -0.00040 -0.00036 0.00058
Br19 -0.00290 -0.00461 -0.00158
Br20 -0.00029 -0.00018 -0.00039
Br21 -0.00002 -0.00008 0.00006
Br22 0.00006 0.00005 0.00035
Br23 -0.00198 -0.00376 0.00031
Br24 0.00046 -0.00051 -0.00062
Br25 -0.00003 -0.00009 -0.00008
Br26 -0.00013 0.00012 0.00023
Br27 0.00006 -0.00016 0.00003
Br28 0.00017 -0.00003 -0.00004
Br29 -0.00010 -0.00005 0.00031
Br30 -0.00020 -0.00004 -0.00009
Br31 -0.00022 0.00016 0.00093
Br32 -0.00019 0.00002 0.00001
Br33 0.00008 0.00008 -0.00002
Br34 0.00011 0.00014 0.00027
Br35 -0.00542 -0.00369 0.00209
Br36 0.00009 -0.00036 -0.00042
Br37 0.00003 0.00002 -0.00015
Br38 0.00022 -0.00011 0.00027
Br39 -0.00597 -0.00094 -0.00278
Br40 -0.00029 -0.00013 -0.00056
Br41 0.00036 -0.00010 -0.00007
Br42 0.00020 -0.00003 0.00000
Y1 0.00021 -0.00116 -0.00314
Y2 0.00006 -0.00035 -0.00271
Y3 -0.03637 0.01693 0.01424
Y4 -0.00720 -0.00472 0.00441
Y5 0.00048 0.00013 -0.00027
Y6 0.00142 0.00203 0.00089
Y7 -0.00025 -0.00005 -0.00064
Y8 -0.00030 0.00015 0.00045
Y9 0.00270 0.00214 0.00111
Y10 -0.00003 0.00013 -0.00037
Y11 -0.00020 0.00022 0.00027
Y12 -0.00089 -0.00015 -0.00071
Ag1 0.00041 -0.00004 -0.00033
Ag2 -0.00013 -0.00009 -0.00041
Au1 0.00009 -0.00009 -0.00037
Au2 0.00004 -0.00006 -0.00009

Br14 moved by 0.00370 0.01454 0.00000; energy -208261.511338
K1 0.00051 -0.00101 0.00020
K2 -0.00030 0.00030 0.00034
Br1 0.00046 0.00287 0.00034
Br2 -0.00034 0.00008 0.00015
Br3 0.00034 0.00005 0.00001
Br4 0.00021 0.00101 0.00007
Br5 -0.00003 -0.00049 0.00038
Br6 0.00187 -0.00092 -0.00200
Br7 0.00007 0.00000 -0.00007
Br8 -0.00015 -0.00060 -0.00001
Br9 -0.00002 -0.00019 -0.00029
Br10 -0.00051 -0.00038 -0.00311
Br11 -0.00002 -0.00024 -0.00010
Br12 0.00048 -0.00018 -0.00046
Br13 -0.00546 0.00507 0.00141
Br14 -0.00663 -0.08237 0.01789
Br15 -0.00011 -0.00026 -0.00043
Br16 -0.00003 0.00026 -0.00015
Br17 -0.00004 -0.00008 -0.00002
Br18 -0.00012 -0.00026 -0.00007
Br19 0.00394 0.00454 0.00244
Br20 0.00009 0.00065 0.00077
Br21 0.00006 0.00035 -0.00016
Br22 -0.00010 0.00001 -0.00017
Br23 0.00286 0.00713 -0.00078
Br24 0.00001 0.00042 0.00053
Br25 0.00011 0.00019 -0.00010
Br26 0.00000 0.00007 -0.00024
Br27 -0.00002 0.00026 -0.00009
Br28 0.00008 0.00015 -0.00006
Br29 0.00006 0.00013 -0.00014
Br30 -0.00007 0.00000 -0.00019
Br31 0.00028 -0.00029 0.00005
Br32 0.00006 0.00007 -0.00011
Br33 0.00010 0.00039 -0.00026
Br34 0.00004 0.00001 -0.00019
Br35 0.00489 0.00108 -0.00169
Br36 0.00032 0.00047 0.00074
Br37 -0.00001 0.00098 -0.00115
Br38 0.00007 -0.00023 -0.00030
Br39 0.00153 -0.00073 0.00070
Br40 0.00018 0.00020 0.00042
Br41 0.00016 -0.00007 0.00000
Br42 0.00003 0.00025 0.00001
Y1 -0.00017 0.00043 0.00028
Y2 -0.00021 0.00153 0.00138
Y3 -0.01326 0.01626 0.00504
Y4 0.01303 0.05093 -0.01898
Y5 0.00015 -0.00019 0.00064
Y6 -0.00227 -0.00361 -0.00152
Y7 0.00006 0.00002 0.00044
Y8 -0.00028 -0.00170 -0.00017
Y9 -0.00141 -0.00155 -0.00179
Y10 0.00045 0.00029 0.00098
Y11 -0.00036 -0.00088 -0.00067
Y12 -0.00023 0.00017 0.00025
Ag1 0.00016 0.00008 0.00025
Ag2 -0.00029 0.00001 0.00013
Au1 -0.00012 -0.00030 -0.00012
Au2 -0.00007 -0.00019 -0.00023

Br14 moved by -0.00370 -0.01454 0.00000; energy -208261.511355
K1 -0.00051 0.00098 -0.00017
K2 0.00025 -0.00011 -0.00055
Br1 -0.00057 -0.00267 0.00003
Br2 0.00013 -0.00008 -0.00026
Br3 -0.00011 -0.00044 0.00031
Br4 -0.00022 -0.00078 0.00005
Br5 0.00010 0.00044 -0.00033
Br6 -0.00193 0.00084 0.00234
Br7 0.00007 0.00013 0.00019
Br8 0.00001 0.00056 -0.00001
Br9 0.00018 0.00045 0.00027
Br10 0.00035 0.00037 0.00341
Br11 -0.00003 0.00005 -0.00012
Br12 -0.00047 -0.00002 0.00015
Br13 0.00536 -0.00479 -0.00139
Br14 0.00548 0.07936 -0.01613
Br15 0.00006 0.00013 -0.00004
Br16 -0.00021 0.00052 0.00010
Br17 0.00004 -0.00028 0.00028
Br18 -0.00014 0.00000 0.00020
Br19 -0.00397 -0.00439 -0.00233
Br20 -0.00017 -0.00045 -0.00044
Br21 -0.00007 -0.00033 0.00017
Br22 0.00003 0.00000 0.00026
Br23 -0.00294 -0.00694 0.00048
Br24 0.00024 -0.00058 -0.00078
Br25 -0.00013 -0.00025 -0.00014
Br26 -0.00009 0.00002 0.00014
Br27 -0.00014 -0.00032 0.00011
Br28 -0.00001 -0.00026 0.00007
Br29 -0.00017 0.00018 0.00013
Br30 -0.00011 -0.00012 -0.00005
Br31 -0.00006 0.00024 0.00067
Br32 -0.00005 -0.00004 -0.00003
Br33 0.00008 -0.00018 0.00019
Br34 0.00018 0.00011 0.00023
Br35 -0.00516 -0.00109 0.00188
Br36 -0.00028 -0.00040 -0.00075
Br37 0.00000 -0.00106 0.00112
Br38 0.00007 -0.00005 0.00015
Br39 -0.00157 0.00086 -0.00058
Br40 -0.00023 -0.00006 -0.00054
Br41 0.00019 -0.00003 -0.00009
Br42 0.00012 -0.00018 -0.00003
Y1 0.00043 -0.00062 -0.00041
Y2 0.00055 -0.00168 -0.00161
Y3 0.01345 -0.01654 -0.00533
Y4 -0.01178 -0.04821 0.01730
Y5 0.00020 0.00027 -0.00039
Y6 0.00228 0.00376 0.00132
Y7 0.00012 0.00037 -0.00025
Y8 0.00029 0.00154 0.00043
Y9 0.00137 0.00135 0.00180
Y10 -0.00060 -0.00020 -0.00121
Y11 0.00023 0.00075 0.00082
Y12 -0.00010 -0.00001 0.00024
Ag1 0.00014 -0.00017 -0.00019
Ag2 -0.00016 -0.00011 -0.00022
Au1 0.00000 -0.00018 -0.00020
Au2 -0.00004 0.00038 -0.00023

Br14 moved by 0.00171 0.00164 0.01481; energy -208261.511788
K1 0.00000 -0.00003 0.00024
K2 0.00028 0.00026 -0.00020
Br1 -0.00011 0.00034 0.00001
Br2 -0.00003 0.00004 -0.00031
Br3 0.00010 -0.00019 -0.00004
Br4 -0.00010 0.00005 -0.00014
Br5 0.00023 0.00034 0.00088
Br6 -0.00171 -0.00056 0.00190
Br7 0.00013 0.00032 0.00055
Br8 -0.00255 0.00215 0.00442
Br9 0.00020 0.00032 0.00047
Br10 -0.00043 -0.00170 0.00395
Br11 0.00013 0.00030 0.00015
Br12 -0.00158 0.00082 0.00175
Br13 0.00095 0.00122 -0.00267
Br14 0.01829 0.00283 -0.02375
Br15 -0.00007 -0.00013 -0.00013
Br16 -0.00059 0.00067 0.00057
Br17 -0.00003 -0.00020 0.00021
Br18 -0.00043 -0.00035 0.00046
Br19 0.00094 0.00215 -0.00119
Br20 -0.00008 0.00010 -0.00007
Br21 0.00003 -0.00007 0.00010
Br22 0.00010 0.00005 0.00047
Br23 -0.00120 -0.00270 0.00037
Br24 0.00021 -0.00021 -0.00039
Br25 0.00001 -0.00008 -0.00002
Br26 -0.00011 0.00012 0.00028
Br27 -0.00010 -0.00010 0.00010
Br28 -0.00001 -0.00004 0.00009
Br29 -0.00026 -0.00003 0.00021
Br30 -0.00014 -0.00008 -0.00013
Br31 -0.00027 0.00017 0.00091
Br32 -0.00008 -0.00009 -0.00004
Br33 0.00014 0.00003 0.00015
Br34 0.00011 0.00017 0.00039
Br35 -0.00268 -0.00154 0.00017
Br36 0.00020 -0.00005 -0.00017
Br37 0.00001 -0.00068 0.00084
Br38 0.00018 -0.00005 0.00036
Br39 0.00131 -0.00041 -0.00147
Br40 -0.00014 0.00004 -0.00032
Br41 0.00020 -0.00001 -0.00001
Br42 0.00010 0.00000 0.00005
Y1 0.00158 -0.00127 -0.00216
Y2 0.00144 -0.00093 -0.00245
Y3 -0.01164 0.00581 0.00924
Y4 -0.00290 -0.00658 0.00710
Y5 0.00020 0.00028 -0.00033
Y6 0.00037 -0.00010 0.00156
Y7 -0.00005 -0.00011 -0.00080
Y8 0.00008 0.00024 0.00008
Y9 0.00064 -0.00017 0.00154
Y10 -0.00029 0.00013 -0.00084
Y11 -0.00013 0.00002 0.00003
Y12 -0.00057 -0.00028 -0.00083
Ag1 0.00030 -0.00009 -0.00039
Ag2 -0.00013 -0.00009 -0.00042
Au1 -0.00005 -0.00010 -0.00018
Au2 0.00003 0.00007 -0.00011

Br14 moved by -0.00171 -0.00164 -0.01481; energy -208261.511786
K1 0.00000 0.00000 -0.00021
K2 -0.00032 -0.00006 0.00000
Br1 -0.00002 -0.00009 0.00037
Br2 -0.00017 -0.00006 0.00020
Br3 0.00012 -0.00020 0.00037
Br4 0.00009 0.00017 0.00026
Br5 -0.00016 -0.00040 -0.00086
Br6 0.00165 0.00050 -0.00155
Br7 0.00001 -0.00018 -0.00042
Br8 0.00232 -0.00211 -0.00429
Br9 -0.00004 -0.00005 -0.00048
Br10 0.00029 0.00177 -0.00371
Br11 -0.00018 -0.00048 -0.00036
Br12 0.00156 -0.00100 -0.00202
Br13 -0.00093 -0.00108 0.00266
Br14 -0.01826 -0.00288 0.02393
Br15 0.00001 0.00001 -0.00034
Br16 0.00033 0.00012 -0.00060
Br17 0.00003 -0.00016 0.00006
Br18 0.00017 0.00009 -0.00033
Br19 -0.00103 -0.00206 0.00125
Br20 0.00000 0.00010 0.00038
Br21 -0.00004 0.00009 -0.00009
Br22 -0.00017 -0.00004 -0.00038
Br23 0.00106 0.00274 -0.00067
Br24 0.00005 0.00005 0.00013
Br25 -0.00003 0.00002 -0.00022
Br26 0.00002 -0.00002 -0.00037
Br27 -0.00006 0.00004 -0.00009
Br28 0.00009 -0.00007 -0.00008
Br29 0.00016 0.00034 -0.00022
Br30 -0.00004 -0.00004 -0.00011
Br31 0.00049 -0.00023 -0.00018
Br32 0.00009 0.00012 -0.00010
Br33 0.00005 0.00018 -0.00023
Br34 0.00012 -0.00004 -0.00035
Br35 0.00249 0.00153 -0.00004
Br36 -0.00015 0.00012 0.00017
Br37 -0.00002 0.00059 -0.00086
Br38 -0.00004 -0.00024 -0.00050
Br39 -0.00141 0.00052 0.00156
Br40 0.00009 0.00010 0.00020
Br41 0.00014 -0.00010 -0.00008
Br42 0.00005 0.00007 -0.00007
Y1 -0.00128 0.00105 0.00199
Y2 -0.00111 0.00078 0.00220
Y3 0.01170 -0.00588 -0.00961
Y4 0.00312 0.00626 -0.00710
Y5 0.00016 -0.00021 0.00057
Y6 -0.00033 0.00027 -0.00172
Y7 0.00023 0.00049 0.00098
Y8 -0.00008 -0.00040 0.00018
Y9 -0.00069 0.00001 -0.00152
Y10 0.00014 -0.00002 0.00062
Y11 -0.00001 -0.00014 0.00011
Y12 0.00025 0.00045 0.00131
Ag1 0.00000 -0.00001 0.00045
Ag2 -0.00032 -0.00002 0.00033
Au1 -0.00007 -0.00038 -0.00013
Au2 -0.00013 0.00011 -0.00035

Br15 moved by 0.01500 0.00003 0.00001; energy -208261.511650
K1 0.00046 -0.00014 -0.00025
K2 0.01048 -0.00529 -0.00396
Br1 -0.00009 0.00021 0.00030
Br2 -0.00017 -0.00016 -0.00038
Br3 0.00004 -0.00014 0.00021
Br4 -0.00003 0.00003 0.00007
Br5 -0.00018 -0.00018 -0.00013
Br6 -0.00006 -0.00004 0.00018
Br7 0.00046 0.00036 0.00023
Br8 0.00219 -0.00047 0.00016
Br9 -0.00098 -0.00005 0.00082
Br10 -0.00008 0.00002 0.00024
Br11 0.00048 0.00033 -0.00013
Br12 0.00072 -0.00011 -0.00057
Br13 0.00010 0.00010 -0.00004
Br14 0.00004 -0.00016 0.00007
Br15 -0.03946 -0.01306 -0.00214
Br16 0.00262 0.00336 0.00005
Br17 -0.00218 -0.00140 0.00080
Br18 0.00539 0.00043 -0.00054
Br19 -0.00001 0.00007 0.00004
Br20 -0.00028 0.00039 0.00037
Br21 0.00004 0.00004 0.00002
Br22 0.00009 0.00003 0.00005
Br23 -0.00004 0.00009 -0.00011
Br24 0.00025 0.00022 0.00028
Br25 0.00007 0.00004 -0.00012
Br26 0.00013 0.00016 0.00000
Br27 0.00038 0.00011 -0.00017
Br28 0.00059 0.00017 -0.00017
Br29 -0.00011 0.00020 0.00004
Br30 -0.00010 -0.00006 -0.00012
Br31 -0.00048 -0.00030 -0.00061
Br32 0.00002 0.00004 -0.00006
Br33 0.00207 0.00317 -0.00031
Br34 -0.00301 -0.00246 0.00107
Br35 0.00031 -0.00002 -0.00030
Br36 0.00009 -0.00001 -0.00011
Br37 0.00189 0.00303 0.00093
Br38 0.00367 0.00123 -0.00519
Br39 0.00002 0.00004 0.00002
Br40 0.00002 0.00003 -0.00014
Br41 0.00023 -0.00019 -0.00029
Br42 0.00000 0.00010 -0.00025
Y1 -0.00255 -0.00152 0.00156
Y2 0.00016 -0.00008 -0.00047
Y3 -0.00084 0.00003 -0.00015
Y4 0.00009 -0.00007 -0.00015
Y5 0.00003 -0.00001 0.00007
Y6 0.00021 -0.00024 -0.00033
Y7 -0.00062 -0.00020 0.00012
Y8 -0.00124 -0.00231 -0.00039
Y9 -0.00018 0.00018 0.00034
Y10 0.00839 0.01082 -0.00403
Y11 -0.00040 -0.00011 0.00029
Y12 0.00196 0.00071 0.00219
Ag1 0.01000 0.00331 0.01210
Ag2 -0.00053 -0.00007 -0.00058
Au1 -0.00002 -0.00025 -0.00017
Au2 -0.00002 0.00006 -0.00023

Br15 moved by -0.01500 -0.00003 -0.00001; energy -208261.511656
K1 -0.00046 0.00011 0.00028
K2 -0.01004 0.00519 0.00348
Br1 -0.00003 0.00005 0.00008
Br2 -0.00004 0.00015 0.00028
Br3 0.00018 -0.00024 0.00011
Br4 0.00003 0.00019 0.00005
Br5 0.00025 0.00013 0.00019
Br6 -0.00001 -0.00004 0.00017
Br7 -0.00032 -0.00022 -0.00010
Br8 -0.00242 0.00047 -0.00016
Br9 0.00114 0.00031 -0.00084
Br10 -0.00007 -0.00001 0.00007
Br11 -0.00052 -0.00051 -0.00008
Br12 -0.00075 -0.00006 0.00031
Br13 -0.00009 0.00008 0.00004
Br14 -0.00018 0.00008 0.00015
Br15 0.03854 0.01317 0.00119
Br16 -0.00285 -0.00254 -0.00008
Br17 0.00217 0.00106 -0.00054
Br18 -0.00555 -0.00070 0.00067
Br19 -0.00009 0.00000 0.00002
Br20 0.00020 -0.00019 -0.00005
Br21 -0.00005 -0.00002 -0.00001
Br22 -0.00015 -0.00003 0.00004
Br23 -0.00008 -0.00001 -0.00019
Br24 0.00001 -0.00038 -0.00054
Br25 -0.00009 -0.00010 -0.00012
Br26 -0.00022 -0.00007 -0.00010
Br27 -0.00054 -0.00017 0.00019
Br28 -0.00051 -0.00027 0.00017
Br29 0.00000 0.00011 -0.00005
Br30 -0.00009 -0.00006 -0.00012
Br31 0.00069 0.00024 0.00131
Br32 -0.00002 -0.00001 -0.00008
Br33 -0.00187 -0.00292 0.00023
Br34 0.00324 0.00260 -0.00107
Br35 -0.00048 0.00001 0.00043
Br36 -0.00003 0.00009 0.00010
Br37 -0.00191 -0.00315 -0.00099
Br38 -0.00360 -0.00157 0.00515
Br39 -0.00011 0.00006 0.00007
Br40 -0.00007 0.00010 0.00002
Br41 0.00011 0.00008 0.00020
Br42 0.00014 -0.00003 0.00023
Y1 0.00283 0.00128 -0.00173
Y2 0.00017 -0.00006 0.00023
Y3 0.00109 -0.00011 -0.00012
Y4 0.00010 -0.00017 0.00002
Y5 0.00033 0.00008 0.00018
Y6 -0.00018 0.00039 0.00016
Y7 0.00081 0.00058 0.00005
Y8 0.00123 0.00215 0.00064
Y9 0.00014 -0.00034 -0.00032
Y10 -0.00845 -0.01086 0.00386
Y11 0.00026 -0.00001 -0.00015
Y12 -0.00232 -0.00055 -0.00172
Ag1 -0.00935 -0.00321 -0.01132
Ag2 0.00008 -0.00003 0.00048
Au1 -0.00009 -0.00023 -0.00015
Au2 -0.00009 0.00012 -0.00022

Br15 moved by 0.00370 0.01454 0.00000; energy -208261.511383
K1 0.00015 -0.00031 -0.00121
K2 -0.00248 0.00383 0.00135
Br1 0.00002 0.00042 0.00033
Br2 -0.00012 -0.00038 -0.00005
Br3 0.00010 -0.00005 0.00012
Br4 -0.00015 -0.00006 0.00032
Br5 -0.00020 -0.00059 -0.00012
Br6 0.00005 -0.00002 0.00028
Br7 0.00057 0.00046 0.00018
Br8 0.00038 -0.00016 -0.00044
Br9 -0.00143 -0.00013 0.00312
Br10 -0.00011 0.00009 0.00034
Br11 0.00051 0.00085 -0.00030
Br12 0.00062 -0.00023 -0.00071
Br13 0.00003 0.00012 -0.00008
Br14 0.00002 -0.00028 0.00005
Br15 -0.02169 -0.07119 0.01649
Br16 0.00411 0.00444 0.00000
Br17 -0.00380 0.00519 0.00154
Br18 0.00303 -0.00034 -0.00018
Br19 -0.00011 0.00061 -0.00056
Br20 -0.00016 0.00066 0.00068
Br21 0.00000 0.00006 -0.00004
Br22 -0.00001 0.00014 0.00009
Br23 0.00001 0.00031 -0.00021
Br24 0.00032 0.00045 0.00058
Br25 0.00000 0.00003 -0.00019
Br26 0.00000 0.00046 -0.00007
Br27 0.00036 0.00070 -0.00023
Br28 0.00025 0.00227 -0.00010
Br29 -0.00005 0.00038 0.00006
Br30 -0.00010 0.00011 -0.00019
Br31 -0.00029 -0.00034 -0.00024
Br32 0.00002 0.00016 -0.00010
Br33 0.00417 0.00766 -0.00057
Br34 -0.00173 -0.00132 -0.00478
Br35 -0.00002 -0.00037 0.00013
Br36 0.00006 -0.00003 -0.00007
Br37 0.00316 0.00342 0.00204
Br38 0.00318 -0.00132 -0.00398
Br39 -0.00016 -0.00017 -0.00009
Br40 0.00007 -0.00002 -0.00008
Br41 0.00031 -0.00038 -0.00029
Br42 0.00020 -0.00011 -0.00024
Y1 -0.00270 -0.00105 0.00107
Y2 -0.00042 -0.00030 -0.00148
Y3 -0.00038 0.00089 0.00073
Y4 0.00035 0.00000 0.00035
Y5 0.00026 -0.00025 0.00031
Y6 -0.00016 -0.00121 -0.00044
Y7 0.00037 -0.00146 -0.00002
Y8 -0.00276 -0.00431 -0.00159
Y9 -0.00013 0.00047 -0.00014
Y10 0.01505 0.04905 -0.01494
Y11 -0.00041 0.00010 0.00036
Y12 0.00060 0.00303 0.00205
Ag1 0.00207 0.00076 0.00236
Ag2 -0.00079 -0.00035 -0.00091
Au1 0.00001 -0.00031 -0.00018
Au2 -0.00005 -0.00008 -0.00008

Br15 moved by -0.00370 -0.01454 0.00000; energy -208261.511367
K1 -0.00015 0.00027 0.00125
K2 0.00243 -0.00361 -0.00156
Br1 -0.00014 -0.00017 0.00005
Br2 -0.00009 0.00037 -0.00004
Br3 0.00012 -0.00033 0.00019
Br4 0.00014 0.00028 -0.00020
Br5 0.00026 0.00054 0.00018
Br6 -0.00012 -0.00006 0.00008
Br7 -0.00044 -0.00033 -0.00005
Br8 -0.00053 0.00014 0.00047
Br9 0.00159 0.00039 -0.00314
Br10 -0.00003 -0.00008 -0.00004
Br11 -0.00057 -0.00104 0.00009
Br12 -0.00065 0.00005 0.00046
Br13 -0.00002 0.00006 0.00008
Br14 -0.00016 0.00020 0.00018
Br15 0.02278 0.07446 -0.01861
Br16 -0.00431 -0.00361 -0.00003
Br17 0.00388 -0.00564 -0.00129
Br18 -0.00333 0.00005 0.00032
Br19 0.00000 -0.00053 0.00061
Br20 0.00008 -0.00046 -0.00038
Br21 -0.00001 -0.00003 0.00005
Br22 -0.00006 -0.00014 0.00001
Br23 -0.00013 -0.00024 -0.00009
Br24 -0.00007 -0.00061 -0.00086
Br25 -0.00002 -0.00009 -0.00004
Br26 -0.00009 -0.00037 -0.00002
Br27 -0.00052 -0.00075 0.00025
Br28 -0.00020 -0.00234 0.00011
Br29 -0.00006 -0.00008 -0.00006
Br30 -0.00008 -0.00023 -0.00004
Br31 0.00051 0.00027 0.00097
Br32 -0.00001 -0.00013 -0.00004
Br33 -0.00405 -0.00757 0.00050
Br34 0.00200 0.00150 0.00483
Br35 -0.00017 0.00036 0.00002
Br36 -0.00001 0.00011 0.00007
Br37 -0.00322 -0.00354 -0.00212
Br38 -0.00306 0.00107 0.00386
Br39 0.00007 0.00027 0.00018
Br40 -0.00012 0.00015 -0.00004
Br41 0.00003 0.00027 0.00020
Br42 -0.00005 0.00018 0.00022
Y1 0.00297 0.00088 -0.00125
Y2 0.00076 0.00015 0.00124
Y3 0.00062 -0.00097 -0.00102
Y4 -0.00015 -0.00023 -0.00048
Y5 0.00009 0.00032 -0.00008
Y6 0.00019 0.00136 0.00029
Y7 -0.00017 0.00185 0.00019
Y8 0.00279 0.00416 0.00190
Y9 0.00009 -0.00065 0.00015
Y10 -0.01648 -0.05229 0.01612
Y11 0.00028 -0.00023 -0.00022
Y12 -0.00095 -0.00287 -0.00157
Ag1 -0.00162 -0.00087 -0.00208
Ag2 0.00034 0.00025 0.00081
Au1 -0.00013 -0.00017 -0.00013
Au2 -0.00006 0.00026 -0.00038

Br15 moved by 0.00171 0.00164 0.01481; energy -208261.511657
K1 0.00001 -0.00094 -0.00054
K2 -0.00277 0.00227 0.00202
Br1 -0.00009 0.00015 0.00048
Br2 -0.00110 0.00059 0.00127
Br3 -0.00004 -0.00022 0.00048
Br4 -0.00008 0.00033 0.00020
Br5 0.00028 0.00017 0.00051
Br6 0.00002 0.00009 0.00075
Br7 0.00021 0.00017 -0.00021
Br8 0.00116 -0.00037 -0.00024
Br9 -0.00148 0.00128 0.00404
Br10 -0.00002 0.00021 0.00086
Br11 0.00016 0.00010 -0.00044
Br12 -0.00018 -0.00029 -0.00042
Br13 -0.00009 -0.00004 0.00018
Br14 -0.00018 -0.00024 0.00024
Br15 -0.00809 0.00868 -0.03900
Br16 0.00244 0.00272 -0.00061
Br17 -0.00012 0.00124 -0.00152
Br18 0.00301 0.00019 -0.00088
Br19 0.00007 -0.00036 0.00086
Br20 -0.00007 0.00022 0.00012
Br21 0.00003 -0.00004 0.00018
Br22 -0.00008 -0.00001 -0.00015
Br23 -0.00002 -0.00008 0.00017
Br24 0.00013 0.00004 -0.00011
Br25 0.00002 -0.00008 0.00010
Br26 0.00011 0.00003 -0.00023
Br27 0.00016 0.00012 -0.00026
Br28 0.00034 0.00027 -0.00023
Br29 0.00005 0.00020 0.00009
Br30 -0.00008 -0.00033 0.00005
Br31 -0.00011 -0.00031 -0.00095
Br32 0.00002 -0.00003 -0.00004
Br33 -0.00037 -0.00059 0.00005
Br34 -0.00246 -0.00612 0.00680
Br35 -0.00027 -0.00003 0.00038
Br36 -0.00012 0.00024 0.00060
Br37 0.00151 0.00269 -0.00075
Br38 -0.00207 -0.00137 0.00050
Br39 -0.00006 -0.00002 0.00032
Br40 -0.00015 0.00027 0.00054
Br41 -0.00042 -0.00013 0.00032
Br42 -0.00056 -0.00023 0.00049
Y1 -0.00114 -0.00019 0.00250
Y2 -0.00105 -0.00061 -0.00168
Y3 0.00013 0.00022 -0.00079
Y4 -0.00014 -0.00004 -0.00151
Y5 0.00001 0.00035 -0.00009
Y6 0.00041 0.00044 -0.00070
Y7 -0.00033 -0.00005 0.00101
Y8 -0.00025 -0.00132 0.00148
Y9 0.00092 -0.00089 -0.00140
Y10 -0.00501 -0.01310 0.01097
Y11 0.00042 -0.00014 -0.00109
Y12 0.00229 -0.00016 -0.00163
Ag1 0.01554 0.00502 0.01798
Ag2 -0.00034 -0.00003 -0.00023
Au1 -0.00013 -0.00017 -0.00026
Au2 0.00003 0.00027 -0.00059

Br15 moved by -0.00171 -0.00164 -0.01481; energy -208261.511670
K1 0.00000 0.00092 0.00058
K2 0.00277 -0.00208 -0.00222
Br1 -0.00003 0.00011 -0.00010
Br2 0.00091 -0.00062 -0.00141
Br3 0.00026 -0.00016 -0.00017
Br4 0.00007 -0.00011 -0.00008
Br5 -0.00022 -0.00021 -0.00046
Br6 -0.00009 -0.00016 -0.00041
Br7 -0.00007 -0.00003 0.00034
Br8 -0.00134 0.00036 0.00027
Br9 0.00159 -0.00097 -0.00396
Br10 -0.00012 -0.00020 -0.00056
Br11 -0.00021 -0.00028 0.00022
Br12 0.00015 0.00012 0.00017
Br13 0.00010 0.00022 -0.00018
Br14 0.00004 0.00017 -0.00002
Br15 0.00692 -0.00925 0.03754
Br16 -0.00267 -0.00191 0.00057
Br17 0.00011 -0.00157 0.00181
Br18 -0.00325 -0.00046 0.00103
Br19 -0.00018 0.00045 -0.00082
Br20 -0.00002 -0.00001 0.00020
Br21 -0.00003 0.00006 -0.00017
Br22 0.00002 0.00001 0.00024
Br23 -0.00010 0.00016 -0.00047
Br24 0.00012 -0.00019 -0.00015
Br25 -0.00004 0.00002 -0.00034
Br26 -0.00020 0.00006 0.00013
Br27 -0.00032 -0.00018 0.00028
Br28 -0.00026 -0.00038 0.00024
Br29 -0.00016 0.00010 -0.00010
Br30 -0.00010 0.00021 -0.00029
Br31 0.00033 0.00024 0.00164
Br32 -0.00001 0.00006 -0.00010
Br33 0.00059 0.00085 -0.00011
Br34 0.00266 0.00611 -0.00664
Br35 0.00009 0.00002 -0.00024
Br36 0.00017 -0.00016 -0.00061
Br37 -0.00154 -0.00279 0.00071
Br38 0.00219 0.00107 -0.00066
Br39 -0.00003 0.00012 -0.00023
Br40 0.00010 -0.00013 -0.00067
Br41 0.00077 0.00002 -0.00041
Br42 0.00070 0.00029 -0.00051
Y1 0.00143 -0.00002 -0.00269
Y2 0.00136 0.00046 0.00145
Y3 0.00012 -0.00030 0.00051
Y4 0.00033 -0.00020 0.00139
Y5 0.00035 -0.00028 0.00033
Y6 -0.00038 -0.00031 0.00053
Y7 0.00051 0.00044 -0.00084
Y8 0.00024 0.00116 -0.00125
Y9 -0.00097 0.00074 0.00142
Y10 0.00486 0.01329 -0.01145
Y11 -0.00055 0.00001 0.00124
Y12 -0.00261 0.00032 0.00214
Ag1 -0.01411 -0.00475 -0.01685
Ag2 -0.00010 -0.00007 0.00014
Au1 0.00001 -0.00031 -0.00006
Au2 -0.00014 -0.00008 0.00013

Br16 moved by 0.01500 0.00003 0.00001; energy -208261.511405
K1 0.00018 0.00003 -0.00009
K2 0.00074 0.00003 -0.00028
Br1 -0.00004 0.00006 0.00030
Br2 -0.00028 -0.00004 -0.00003
Br3 0.00007 -0.00013 0.00012
Br4 -0.00005 0.00017 -0.00002
Br5 0.00004 0.00013 -0.00012
Br6 0.00006 -0.00013 -0.00025
Br7 0.00802 0.00033 0.00129
Br8 0.00441 -0.00293 -0.00481
Br9 0.00142 0.00062 -0.00137
Br10 0.00008 -0.00012 -0.00026
Br11 0.00481 0.00307 -0.00167
Br12 -0.00118 -0.00063 -0.00210
Br13 0.00034 0.00020 -0.00041
Br14 0.00031 -0.00004 -0.00040
Br15 0.00270 0.00357 0.00163
Br16 -0.07238 0.02387 -0.00047
Br17 -0.00047 0.00010 0.00033
Br18 -0.00233 -0.00438 0.00146
Br19 0.00005 0.00017 -0.00004
Br20 0.00046 -0.00068 0.00169
Br21 0.00003 0.00004 0.00008
Br22 0.00029 0.00023 0.00060
Br23 0.00006 0.00013 -0.00014
Br24 0.00044 -0.00010 0.00001
Br25 0.00008 0.00006 0.00001
Br26 0.00124 0.00192 0.00085
Br27 0.00064 0.00022 -0.00024
Br28 0.00332 -0.00073 -0.00015
Br29 -0.00014 0.00012 -0.00039
Br30 -0.00020 -0.00008 -0.00005
Br31 -0.00139 -0.00097 -0.00080
Br32 -0.00014 -0.00009 0.00003
Br33 0.00054 -0.00100 0.00028
Br34 0.00003 -0.00005 -0.00016
Br35 -0.00030 -0.00031 -0.00014
Br36 0.00006 -0.00002 -0.00011
Br37 0.00029 0.00000 0.00025
Br38 0.00053 -0.00034 -0.00012
Br39 -0.00031 -0.00015 -0.00040
Br40 -0.00011 0.00007 -0.00024
Br41 0.00039 -0.00008 -0.00012
Br42 0.00027 0.00011 -0.00012
Y1 0.04192 -0.01799 -0.01552
Y2 -0.00007 -0.00003 0.00143
Y3 0.00078 0.00061 0.00256
Y4 -0.00055 -0.00028 0.00063
Y5 0.00028 0.00009 -0.00069
Y6 -0.00043 -0.00017 -0.00065
Y7 -0.00304 -0.00234 -0.00060
Y8 -0.00167 0.00071 -0.00058
Y9 0.00027 0.00007 0.00040
Y10 -0.00056 -0.00105 0.00027
Y11 -0.00025 -0.00012 0.00014
Y12 -0.00096 -0.00064 0.00041
Ag1 0.00060 -0.00221 0.00038
Ag2 0.01092 0.00162 0.01916
Au1 0.00028 -0.00060 -0.00061
Au2 -0.00009 0.00007 -0.00015

Br16 moved by -0.01500 -0.00003 -0.00001; energy -208261.511420
K1 -0.00018 -0.00007 0.00012
K2 -0.00079 0.00017 0.00007
Br1 -0.00009 0.00020 0.00008
Br2 0.00007 0.00003 -0.00008
Br3 0.00016 -0.00026 0.00019
Br4 0.00004 0.00005 0.00014
Br5 0.00003 -0.00017 0.00017
Br6 -0.00013 0.00005 0.00059
Br7 -0.00775 -0.00020 -0.00113
Br8 -0.00450 0.00288 0.00479
Br9 -0.00128 -0.00036 0.00138
Br10 -0.00022 0.00013 0.00056
Br11 -0.00476 -0.00319 0.00140
Br12 0.00112 0.00047 0.00186
Br13 -0.00033 -0.00002 0.00040
Br14 -0.00045 -0.00004 0.00062
Br15 -0.00277 -0.00373 -0.00212
Br16 0.06984 -0.02180 0.00100
Br17 0.00047 -0.00047 -0.00006
Br18 0.00200 0.00412 -0.00129
Br19 -0.00016 -0.00010 0.00010
Br20 -0.00053 0.00088 -0.00137
Br21 -0.00004 -0.00002 -0.00007
Br22 -0.00036 -0.00022 -0.00050
Br23 -0.00018 -0.00006 -0.00016
Br24 -0.00019 -0.00006 -0.00028
Br25 -0.00010 -0.00012 -0.00025
Br26 -0.00136 -0.00182 -0.00094
Br27 -0.00080 -0.00027 0.00026
Br28 -0.00336 0.00066 0.00014
Br29 0.00004 0.00019 0.00038
Br30 0.00002 -0.00005 -0.00019
Br31 0.00164 0.00094 0.00148
Br32 0.00015 0.00011 -0.00017
Br33 -0.00035 0.00122 -0.00035
Br34 0.00020 0.00017 0.00021
Br35 0.00012 0.00030 0.00027
Br36 0.00000 0.00010 0.00011
Br37 -0.00030 -0.00007 -0.00030
Br38 -0.00039 0.00005 -0.00002
Br39 0.00021 0.00025 0.00048
Br40 0.00006 0.00006 0.00011
Br41 -0.00005 -0.00003 0.00003
Br42 -0.00013 -0.00004 0.00010
Y1 -0.03961 0.01647 0.01413
Y2 0.00036 -0.00012 -0.00168
Y3 -0.00052 -0.00069 -0.00281
Y4 0.00074 0.00004 -0.00075
Y5 0.00009 -0.00001 0.00095
Y6 0.00046 0.00032 0.00049
Y7 0.00326 0.00269 0.00073
Y8 0.00167 -0.00089 0.00085
Y9 -0.00031 -0.00023 -0.00038
Y10 0.00041 0.00116 -0.00050
Y11 0.00012 0.00000 0.00000
Y12 0.00063 0.00081 0.00006
Ag1 -0.00028 0.00204 -0.00030
Ag2 -0.01122 -0.00169 -0.01853
Au1 -0.00040 0.00012 0.00030
Au2 -0.00002 0.00011 -0.00030

Br16 moved by 0.00370 0.01454 0.00000; energy -208261.511691
K1 -0.00005 -0.00031 0.00002
K2 -0.00018 -0.00049 -0.00081
Br1 -0.00006 0.00026 0.00011
Br2 -0.00015 0.00011 0.00012
Br3 0.00014 -0.00024 0.00019
Br4 0.00005 0.00034 -0.00002
Br5 -0.00001 -0.00003 -0.00006
Br6 -0.00007 -0.00021 0.00009
Br7 0.00152 -0.00122 -0.00038
Br8 -0.00062 0.00073 0.00087
Br9 0.00100 0.00015 -0.00112
Br10 -0.00001 -0.00016 0.00008
Br11 0.00369 0.00004 -0.00149
Br12 -0.00077 0.00007 0.00143
Br13 -0.00008 -0.00009 0.00011
Br14 -0.00024 -0.00010 0.00030
Br15 0.00345 0.00409 0.00177
Br16 0.00472 -0.03649 -0.00236
Br17 -0.00021 0.00026 0.00020
Br18 -0.00711 0.00687 0.00149
Br19 -0.00013 -0.00015 0.00003
Br20 -0.00078 0.00098 -0.00178
Br21 0.00021 0.00024 0.00017
Br22 0.00025 0.00001 0.00035
Br23 -0.00017 -0.00012 -0.00018
Br24 0.00008 -0.00005 -0.00026
Br25 0.00024 0.00040 -0.00004
Br26 0.00275 0.00249 0.00114
Br27 0.00005 0.00048 -0.00018
Br28 0.00038 0.00010 -0.00008
Br29 -0.00034 -0.00016 0.00064
Br30 -0.00016 0.00004 0.00001
Br31 -0.00053 -0.00040 -0.00348
Br32 -0.00005 -0.00005 0.00000
Br33 -0.00039 0.00234 -0.00021
Br34 -0.00007 0.00004 -0.00023
Br35 -0.00006 0.00009 0.00025
Br36 0.00000 0.00012 0.00006
Br37 0.00025 0.00057 -0.00006
Br38 -0.00008 0.00005 -0.00028
Br39 0.00002 0.00011 0.00023
Br40 -0.00010 0.00017 -0.00007
Br41 0.00025 0.00004 -0.00012
Br42 0.00012 0.00022 -0.00009
Y1 -0.01039 0.01166 0.00528
Y2 -0.00014 0.00139 0.00044
Y3 0.00039 -0.00010 -0.00104
Y4 0.00018 0.00021 -0.00022
Y5 -0.00052 -0.00055 -0.00142
Y6 0.00026 0.00043 0.00043
Y7 -0.00182 -0.00011 -0.00020
Y8 0.00034 -0.00096 0.00055
Y9 -0.00001 -0.00047 -0.00014
Y10 -0.00061 -0.00297 0.00074
Y11 -0.00007 -0.00046 0.00006
Y12 -0.00027 -0.00033 0.00075
Ag1 0.00603 0.01165 -0.00362
Ag2 0.00006 -0.00033 0.00242
Au1 -0.00011 -0.00027 -0.00010
Au2 -0.00006 0.00010 -0.00028

Br16 moved by -0.00370 -0.01454 0.00000; energy -208261.511675
K1 0.00005 0.00028 0.00002
K2 0.00013 0.00069 0.00061
Br1 -0.00007 0.00000 0.00027
Br2 -0.00006 -0.00013 -0.00023
Br3 0.00008 -0.00015 0.00013
Br4 -0.00005 -0.00012 0.00013
Br5 0.00008 -0.00001 0.00011
Br6 0.00000 0.00014 0.00026
Br7 -0.00143 0.00134 0.00050
Br8 0.00042 -0.00073 -0.00081
Br9 -0.00085 0.00012 0.00112
Br10 -0.00014 0.00017 0.00023
Br11 -0.00369 -0.00023 0.00124
Br12 0.00074 -0.00024 -0.00168
Br13 0.00009 0.00027 -0.00011
Br14 0.00010 0.00002 -0.00007
Br15 -0.00359 -0.00430 -0.00230
Br16 -0.00454 0.03822 0.00199
Br17 0.00022 -0.00062 0.00007
Br18 0.00701 -0.00728 -0.00138
Br19 0.00003 0.00022 0.00004
Br20 0.00069 -0.00078 0.00206
Br21 -0.00021 -0.00021 -0.00015
Br22 -0.00031 -0.00001 -0.00026
Br23 0.00005 0.00019 -0.00012
Br24 0.00018 -0.00010 -0.00001
Br25 -0.00025 -0.00045 -0.00019
Br26 -0.00280 -0.00236 -0.00121
Br27 -0.00021 -0.00054 0.00019
Br28 -0.00031 -0.00020 0.00009
Br29 0.00023 0.00047 -0.00064
Br30 -0.00002 -0.00016 -0.00025
Br31 0.00078 0.00036 0.00425
Br32 0.00005 0.00008 -0.00014
Br33 0.00055 -0.00206 0.00014
Br34 0.00032 0.00010 0.00027
Br35 -0.00012 -0.00010 -0.00011
Br36 0.00005 -0.00004 -0.00007
Br37 -0.00026 -0.00064 0.00001
Br38 0.00022 -0.00033 0.00014
Br39 -0.00011 -0.00001 -0.00014
Br40 0.00005 -0.00004 -0.00005
Br41 0.00010 -0.00015 0.00003
Br42 0.00003 -0.00015 0.00007
Y1 0.01067 -0.01168 -0.00546
Y2 0.00047 -0.00153 -0.00068
Y3 -0.00015 0.00001 0.00073
Y4 0.00001 -0.00045 0.00007
Y5 0.00087 0.00062 0.00165
Y6 -0.00023 -0.00028 -0.00059
Y7 0.00201 0.00051 0.00037
Y8 -0.00034 0.00080 -0.00028
Y9 -0.00004 0.00031 0.00015
Y10 0.00045 0.00307 -0.00099
Y11 -0.00007 0.00034 0.00008
Y12 -0.00007 0.00050 -0.00026
Ag1 -0.00616 -0.01274 0.00411
Ag2 -0.00059 0.00014 -0.00259
Au1 -0.00001 -0.00020 -0.00021
Au2 -0.00005 0.00008 -0.00017

Br16 moved by 0.00171 0.00164 0.01481; energy -208261.511573
K1 0.00007 0.00010 -0.00009
K2 -0.00026 -0.00066 -0.00007
Br1 -0.00012 0.00001 0.00059
Br2 -0.00011 0.00017 0.00024
Br3 0.00000 -0.00019 0.00055
Br4 -0.00002 0.00005 0.00028
Br5 -0.00048 -0.00040 0.00011
Br6 -0.00028 0.00018 0.00105
Br7 0.00512 -0.00081 -0.00246
Br8 -0.00199 0.00130 0.00239
Br9 -0.00066 -0.00020 0.00038
Br10 -0.00041 0.00021 0.00100
Br11 -0.00318 -0.00203 -0.00077
Br12 -0.00251 0.00228 0.00451
Br13 -0.00049 -0.00008 0.00051
Br14 -0.00073 0.00000 0.00075
Br15 0.00067 0.00073 -0.00043
Br16 -0.00716 -0.00398 -0.04944
Br17 0.00011 -0.00014 -0.00013
Br18 0.00028 0.00164 -0.00220
Br19 0.00002 0.00003 0.00041
Br20 0.00128 -0.00187 0.00314
Br21 0.00015 0.00005 0.00022
Br22 0.00006 -0.00011 -0.00034
Br23 0.00006 0.00004 0.00031
Br24 0.00019 -0.00007 -0.00013
Br25 0.00021 0.00012 0.00009
Br26 0.00339 0.00296 0.00044
Br27 0.00013 0.00004 -0.00039
Br28 0.00088 -0.00011 -0.00040
Br29 -0.00061 0.00042 0.00142
Br30 -0.00012 0.00005 0.00008
Br31 -0.00217 -0.00500 0.00756
Br32 -0.00003 0.00001 -0.00002
Br33 -0.00011 0.00051 -0.00046
Br34 0.00010 0.00003 -0.00044
Br35 0.00005 0.00043 0.00038
Br36 0.00006 0.00019 0.00044
Br37 -0.00003 0.00000 -0.00030
Br38 0.00003 -0.00031 -0.00058
Br39 0.00019 0.00039 0.00078
Br40 0.00023 0.00009 0.00054
Br41 0.00017 -0.00019 -0.00003
Br42 0.00002 -0.00001 0.00002
Y1 -0.00798 0.00527 0.00920
Y2 0.00276 -0.00080 -0.00233
Y3 0.00169 -0.00120 -0.00277
Y4 0.00064 -0.00022 -0.00177
Y5 -0.00053 -0.00024 -0.00124
Y6 -0.00026 0.00002 -0.00150
Y7 -0.00053 -0.00004 0.00390
Y8 -0.00048 0.00021 0.00125
Y9 -0.00022 -0.00056 -0.00118
Y10 -0.00017 -0.00034 0.00107
Y11 -0.00033 0.00008 -0.00058
Y12 0.00017 0.00082 0.00085
Ag1 -0.00174 -0.00229 0.00107
Ag2 0.01495 0.00374 0.02546
Au1 0.00006 -0.00055 -0.00039
Au2 -0.00006 0.00020 -0.00052

Br16 moved by -0.00171 -0.00164 -0.01481; energy -208261.511582
K1 -0.00006 -0.00013 0.00012
K2 0.00021 0.00086 -0.00014
Br1 -0.00001 0.00024 -0.00021
Br2 -0.00009 -0.00018 -0.00036
Br3 0.00022 -0.00019 -0.00023
Br4 0.00002 0.00017 -0.00016
Br5 0.00054 0.00035 -0.00006
Br6 0.00021 -0.00026 -0.00070
Br7 -0.00493 0.00094 0.00258
Br8 0.00180 -0.00130 -0.00234
Br9 0.00081 0.00047 -0.00040
Br10 0.00026 -0.00021 -0.00069
Br11 0.00313 0.00185 0.00057
Br12 0.00255 -0.00252 -0.00489
Br13 0.00050 0.00026 -0.00052
Br14 0.00059 -0.00008 -0.00052
Br15 -0.00072 -0.00085 -0.00002
Br16 0.00545 0.00460 0.04758
Br17 -0.00011 -0.00022 0.00040
Br18 -0.00058 -0.00186 0.00235
Br19 -0.00013 0.00004 -0.00035
Br20 -0.00140 0.00215 -0.00293
Br21 -0.00016 -0.00003 -0.00021
Br22 -0.00013 0.00012 0.00043
Br23 -0.00018 0.00003 -0.00061
Br24 0.00006 -0.00009 -0.00013
Br25 -0.00023 -0.00018 -0.00033
Br26 -0.00343 -0.00282 -0.00054
Br27 -0.00029 -0.00010 0.00041
Br28 -0.00080 0.00000 0.00041
Br29 0.00049 -0.00010 -0.00140
Br30 -0.00006 -0.00017 -0.00031
Br31 0.00236 0.00481 -0.00671
Br32 0.00003 0.00001 -0.00013
Br33 0.00030 -0.00030 0.00038
Br34 0.00012 0.00009 0.00048
Br35 -0.00023 -0.00045 -0.00024
Br36 0.00000 -0.00011 -0.00045
Br37 0.00002 -0.00007 0.00025
Br38 0.00011 0.00003 0.00044
Br39 -0.00028 -0.00029 -0.00069
Br40 -0.00028 0.00004 -0.00066
Br41 0.00017 0.00009 -0.00006
Br42 0.00012 0.00008 -0.00004
Y1 0.00837 -0.00551 -0.00930
Y2 -0.00242 0.00063 0.00208
Y3 -0.00147 0.00113 0.00249
Y4 -0.00045 -0.00002 0.00163
Y5 0.00089 0.00033 0.00147
Y6 0.00029 0.00013 0.00135
Y7 0.00072 0.00043 -0.00373
Y8 0.00049 -0.00037 -0.00099
Y9 0.00017 0.00039 0.00120
Y10 0.00002 0.00043 -0.00129
Y11 0.00019 -0.00021 0.00073
Y12 -0.00050 -0.00066 -0.00036
Ag1 0.00205 0.00222 -0.00107
Ag2 -0.01411 -0.00371 -0.02378
Au1 -0.00017 0.00007 0.00011
Au2 -0.00005 -0.00001 0.00007

Br17 moved by 0.01500 0.00003 0.00001; energy -208261.511413
K1 0.00399 -0.00027 0.00572
K2 0.00448 0.00796 -0.00376
Br1 -0.00014 0.00017 0.00023
Br2 -0.00025 0.00016 -0.00075
Br3 0.00005 -0.00014 0.00013
Br4 0.00029 0.00037 -0.00097
Br5 -0.00029 -0.00028 -0.00040
Br6 -0.00013 -0.00009 -0.00001
Br7 0.00024 -0.00023 0.00035
Br8 0.00036 -0.00033 0.00003
Br9 -0.00015 -0.00023 -0.00029
Br10 -0.00004 -0.00008 0.00002
Br11 0.00068 -0.00266 0.00035
Br12 0.00030 0.00019 -0.00027
Br13 0.00019 0.00008 -0.00009
Br14 0.00011 -0.00013 0.00007
Br15 -0.00218 -0.00347 0.00027
Br16 -0.00060 0.00029 0.00016
Br17 -0.07071 0.02670 0.02250
Br18 0.00001 0.00032 0.00047
Br19 -0.00002 0.00009 0.00007
Br20 0.00028 0.00086 0.00089
Br21 0.00015 0.00013 0.00004
Br22 0.00038 -0.00004 0.00034
Br23 -0.00004 0.00006 -0.00014
Br24 0.00042 0.00018 0.00033
Br25 0.00012 0.00015 -0.00015
Br26 0.00035 -0.00116 0.00214
Br27 0.00373 -0.00123 -0.00015
Br28 0.00087 0.00009 -0.00022
Br29 -0.00025 0.00013 -0.00001
Br30 -0.00018 0.00006 -0.00007
Br31 -0.00004 -0.00008 0.00040
Br32 0.00002 -0.00006 0.00008
Br33 0.00677 0.00383 -0.00256
Br34 -0.00144 -0.00057 -0.00195
Br35 0.00041 0.00019 -0.00012
Br36 0.00022 -0.00003 -0.00039
Br37 0.00584 0.00055 0.00230
Br38 0.00484 -0.00325 -0.00488
Br39 0.00007 0.00020 -0.00006
Br40 0.00006 0.00002 -0.00045
Br41 0.00060 -0.00007 -0.00063
Br42 0.00043 0.00017 -0.00046
Y1 0.00020 0.00066 -0.00073
Y2 0.00055 0.00028 0.00034
Y3 -0.00068 -0.00023 -0.00005
Y4 -0.00003 -0.00007 0.00008
Y5 -0.00025 -0.00029 -0.00073
Y6 0.00005 -0.00006 -0.00032
Y7 -0.00190 0.00184 -0.00131
Y8 -0.00374 -0.00283 -0.00097
Y9 -0.00069 -0.00070 0.00129
Y10 0.04579 -0.02782 -0.01933
Y11 -0.00086 -0.00032 0.00080
Y12 0.00073 0.00081 0.00309
Ag1 0.00103 0.00007 0.00011
Ag2 0.00001 0.00032 -0.00012
Au1 0.00004 -0.00024 -0.00011
Au2 -0.00006 0.00002 -0.00013

Br17 moved by -0.01500 -0.00003 -0.00001; energy -208261.511403
K1 -0.00396 0.00023 -0.00578
K2 -0.00448 -0.00753 0.00346
Br1 0.00002 0.00009 0.00016
Br2 0.00003 -0.00018 0.00065
Br3 0.00017 -0.00024 0.00019
Br4 -0.00030 -0.00015 0.00108
Br5 0.00036 0.00023 0.00046
Br6 0.00006 0.00001 0.00036
Br7 -0.00011 0.00036 -0.00022
Br8 -0.00053 0.00031 -0.00001
Br9 0.00031 0.00050 0.00028
Br10 -0.00011 0.00009 0.00029
Br11 -0.00073 0.00244 -0.00057
Br12 -0.00034 -0.00036 0.00001
Br13 -0.00018 0.00010 0.00009
Br14 -0.00025 0.00005 0.00016
Br15 0.00215 0.00332 -0.00075
Br16 0.00034 0.00049 -0.00020
Br17 0.07281 -0.02898 -0.02347
Br18 -0.00028 -0.00058 -0.00034
Br19 -0.00008 -0.00001 -0.00001
Br20 -0.00034 -0.00067 -0.00057
Br21 -0.00016 -0.00011 -0.00003
Br22 -0.00044 0.00005 -0.00024
Br23 -0.00008 0.00002 -0.00016
Br24 -0.00016 -0.00034 -0.00060
Br25 -0.00014 -0.00021 -0.00008
Br26 -0.00046 0.00125 -0.00223
Br27 -0.00377 0.00113 0.00018
Br28 -0.00079 -0.00020 0.00022
Br29 0.00015 0.00017 0.00001
Br30 0.00000 -0.00018 -0.00017
Br31 0.00025 0.00002 0.00032
Br32 -0.00001 0.00010 -0.00022
Br33 -0.00669 -0.00367 0.00258
Br34 0.00169 0.00068 0.00198
Br35 -0.00059 -0.00020 0.00025
Br36 -0.00017 0.00011 0.00039
Br37 -0.00596 -0.00059 -0.00240
Br38 -0.00475 0.00298 0.00477
Br39 -0.00017 -0.00010 0.00015
Br40 -0.00011 0.00011 0.00033
Br41 -0.00026 -0.00004 0.00054
Br42 -0.00028 -0.00011 0.00044
Y1 0.00009 -0.00087 0.00055
Y2 -0.00022 -0.00043 -0.00059
Y3 0.00093 0.00014 -0.00022
Y4 0.00022 -0.00018 -0.00022
Y5 0.00061 0.00037 0.00097
Y6 -0.00003 0.00020 0.00014
Y7 0.00209 -0.00144 0.00147
Y8 0.00368 0.00270 0.00126
Y9 0.00066 0.00053 -0.00128
Y10 -0.04795 0.02972 0.02049
Y11 0.00073 0.00019 -0.00066
Y12 -0.00109 -0.00065 -0.00263
Ag1 -0.00072 -0.00017 -0.00006
Ag2 -0.00046 -0.00042 0.00002
Au1 -0.00015 -0.00024 -0.00021
Au2 -0.00005 0.00017 -0.00033

Br17 moved by 0.00370 0.01454 0.00000; energy -208261.511621
K1 0.00039 0.00042 0.00073
K2 0.00924 0.01915 -0.00745
Br1 0.00002 0.00013 0.00044
Br2 0.00002 -0.00037 -0.00060
Br3 0.00003 -0.00013 0.00030
Br4 -0.00028 -0.00036 0.00048
Br5 0.00017 0.00015 0.00030
Br6 -0.00001 0.00006 0.00023
Br7 0.00016 0.00050 -0.00002
Br8 -0.00013 0.00022 0.00000
Br9 0.00014 0.00033 0.00028
Br10 -0.00010 0.00011 0.00026
Br11 -0.00128 0.00353 -0.00026
Br12 0.00027 0.00033 -0.00024
Br13 0.00004 0.00021 -0.00005
Br14 -0.00001 0.00003 0.00007
Br15 -0.00179 0.00486 0.00079
Br16 0.00003 0.00073 -0.00001
Br17 0.00918 -0.04692 -0.00170
Br18 0.00025 0.00062 0.00000
Br19 0.00011 0.00034 0.00010
Br20 0.00151 0.00106 0.00142
Br21 -0.00016 -0.00015 -0.00008
Br22 -0.00013 0.00000 -0.00015
Br23 0.00010 0.00023 0.00000
Br24 0.00031 -0.00011 0.00008
Br25 -0.00012 -0.00025 -0.00012
Br26 -0.00099 0.00130 -0.00266
Br27 0.00006 -0.00008 0.00009
Br28 0.00000 0.00024 -0.00005
Br29 0.00000 0.00031 -0.00001
Br30 -0.00002 -0.00015 -0.00016
Br31 0.00014 0.00016 0.00045
Br32 0.00000 0.00011 -0.00020
Br33 0.00433 -0.00014 -0.00201
Br34 -0.00078 0.00067 0.00230
Br35 0.00006 -0.00010 -0.00016
Br36 0.00004 -0.00003 0.00005
Br37 -0.00003 -0.00160 -0.00040
Br38 -0.00140 0.00142 0.00159
Br39 -0.00006 0.00003 -0.00001
Br40 -0.00002 0.00000 -0.00002
Br41 -0.00014 -0.00009 0.00027
Br42 -0.00011 -0.00023 0.00019
Y1 -0.00059 -0.00234 0.00025
Y2 0.00000 -0.00062 -0.00047
Y3 -0.00016 -0.00021 0.00021
Y4 0.00007 -0.00041 -0.00012
Y5 0.00046 0.00058 0.00090
Y6 -0.00050 -0.00040 -0.00128
Y7 0.00103 -0.00053 0.00066
Y8 -0.00157 0.00010 -0.00053
Y9 -0.00015 0.00086 0.00016
Y10 -0.01709 0.01782 0.00887
Y11 0.00012 0.00029 -0.00020
Y12 0.00029 -0.00019 -0.00122
Ag1 -0.00051 -0.00088 -0.00079
Ag2 -0.00038 -0.00048 -0.00001
Au1 -0.00003 -0.00027 -0.00014
Au2 -0.00003 0.00012 -0.00030

Br17 moved by -0.00370 -0.01454 0.00000; energy -208261.511630
K1 -0.00035 -0.00046 -0.00064
K2 -0.00874 -0.01811 0.00680
Br1 -0.00014 0.00013 -0.00006
Br2 -0.00023 0.00036 0.00049
Br3 0.00019 -0.00025 0.00002
Br4 0.00027 0.00059 -0.00037
Br5 -0.00011 -0.00020 -0.00025
Br6 -0.00006 -0.00014 0.00012
Br7 -0.00003 -0.00036 0.00015
Br8 -0.00002 -0.00025 0.00002
Br9 0.00001 -0.00007 -0.00030
Br10 -0.00004 -0.00010 0.00005
Br11 0.00129 -0.00382 0.00004
Br12 -0.00031 -0.00050 -0.00002
Br13 -0.00003 -0.00003 0.00005
Br14 -0.00014 -0.00012 0.00016
Br15 0.00168 -0.00490 -0.00124
Br16 -0.00029 0.00005 -0.00003
Br17 -0.00949 0.04597 0.00223
Br18 -0.00052 -0.00090 0.00013
Br19 -0.00022 -0.00027 -0.00004
Br20 -0.00164 -0.00090 -0.00115
Br21 0.00015 0.00018 0.00010
Br22 0.00007 0.00000 0.00025
Br23 -0.00022 -0.00016 -0.00030
Br24 -0.00006 -0.00005 -0.00034
Br25 0.00010 0.00020 -0.00012
Br26 0.00092 -0.00121 0.00260
Br27 -0.00022 0.00003 -0.00007
Br28 0.00008 -0.00035 0.00005
Br29 -0.00011 -0.00001 0.00000
Br30 -0.00016 0.00003 -0.00008
Br31 0.00007 -0.00022 0.00028
Br32 0.00001 -0.00008 0.00006
Br33 -0.00420 0.00036 0.00197
Br34 0.00100 -0.00056 -0.00226
Br35 -0.00024 0.00009 0.00030
Br36 0.00002 0.00011 -0.00005
Br37 0.00006 0.00154 0.00036
Br38 0.00158 -0.00172 -0.00177
Br39 -0.00004 0.00007 0.00011
Br40 -0.00003 0.00013 -0.00010
Br41 0.00048 -0.00002 -0.00036
Br42 0.00026 0.00030 -0.00021
Y1 0.00087 0.00214 -0.00044
Y2 0.00034 0.00047 0.00022
Y3 0.00040 0.00013 -0.00049
Y4 0.00013 0.00017 -0.00001
Y5 -0.00011 -0.00051 -0.00066
Y6 0.00054 0.00055 0.00113
Y7 -0.00086 0.00091 -0.00049
Y8 0.00158 -0.00029 0.00080
Y9 0.00011 -0.00103 -0.00015
Y10 0.01669 -0.01790 -0.00898
Y11 -0.00026 -0.00041 0.00034
Y12 -0.00062 0.00036 0.00173
Ag1 0.00081 0.00079 0.00084
Ag2 -0.00008 0.00038 -0.00009
Au1 -0.00009 -0.00022 -0.00017
Au2 -0.00008 0.00006 -0.00015

Br17 moved by 0.00171 0.00164 0.01481; energy -208261.511682
K1 0.00465 -0.00022 0.01190
K2 -0.00206 -0.00306 0.00169
Br1 0.00048 0.00073 0.00085
Br2 -0.00075 -0.00043 0.00090
Br3 0.00000 -0.00012 0.00047
Br4 -0.00072 -0.00014 0.00118
Br5 0.00028 0.00038 0.00068
Br6 -0.00001 0.00005 0.00067
Br7 0.00007 0.00012 -0.00031
Br8 -0.00014 -0.00005 -0.00035
Br9 0.00024 0.00059 0.00023
Br10 -0.00008 0.00015 0.00057
Br11 -0.00048 0.00090 -0.00079
Br12 -0.00017 -0.00028 -0.00038
Br13 -0.00010 0.00004 0.00008
Br14 -0.00013 -0.00017 0.00020
Br15 0.00026 0.00145 -0.00196
Br16 0.00004 0.00043 -0.00029
Br17 0.01793 -0.01080 -0.03645
Br18 -0.00001 0.00016 -0.00048
Br19 0.00010 0.00020 0.00021
Br20 0.00137 0.00080 0.00056
Br21 0.00013 -0.00001 0.00036
Br22 -0.00002 0.00000 -0.00010
Br23 0.00009 0.00017 0.00010
Br24 0.00015 -0.00016 -0.00048
Br25 0.00004 -0.00005 0.00014
Br26 0.00134 -0.00248 0.00356
Br27 0.00029 0.00008 -0.00031
Br28 0.00006 -0.00001 -0.00029
Br29 -0.00003 0.00016 0.00008
Br30 -0.00016 -0.00011 0.00002
Br31 0.00019 0.00019 0.00050
Br32 0.00002 -0.00004 0.00013
Br33 -0.00373 -0.00195 -0.00056
Br34 -0.00206 0.00317 0.00472
Br35 -0.00029 -0.00029 0.00022
Br36 -0.00014 0.00019 0.00073
Br37 0.00213 -0.00072 -0.00180
Br38 -0.00197 0.00133 0.00259
Br39 -0.00025 -0.00022 0.00021
Br40 -0.00013 0.00021 0.00066
Br41 -0.00051 0.00000 0.00061
Br42 -0.00039 -0.00017 0.00045
Y1 -0.00012 -0.00081 0.00119
Y2 -0.00001 -0.00057 -0.00103
Y3 0.00043 0.00050 0.00004
Y4 0.00011 -0.00013 -0.00083
Y5 -0.00014 0.00001 -0.00088
Y6 -0.00050 -0.00072 -0.00097
Y7 0.00017 0.00016 0.00161
Y8 -0.00030 -0.00021 0.00320
Y9 0.00129 0.00050 -0.00189
Y10 -0.01760 0.01336 0.01325
Y11 0.00039 -0.00010 -0.00140
Y12 0.00131 -0.00113 -0.00228
Ag1 -0.00025 -0.00087 0.00017
Ag2 -0.00014 0.00008 0.00000
Au1 -0.00013 -0.00022 -0.00028
Au2 -0.00002 0.00012 -0.00057

Br17 moved by -0.00171 -0.00164 -0.01481; energy -208261.511675
K1 -0.00499 0.00018 -0.01267
K2 0.00200 0.00321 -0.00185
Br1 -0.00061 -0.00049 -0.00048
Br2 0.00055 0.00042 -0.00102
Br3 0.00022 -0.00026 -0.00016
Br4 0.00072 0.00036 -0.00108
Br5 -0.00021 -0.00043 -0.00062
Br6 -0.00006 -0.00013 -0.00032
Br7 0.00007 0.00002 0.00044
Br8 -0.00002 0.00004 0.00038
Br9 -0.00008 -0.00033 -0.00025
Br10 -0.00006 -0.00015 -0.00026
Br11 0.00043 -0.00108 0.00058
Br12 0.00013 0.00010 0.00013
Br13 0.00011 0.00014 -0.00008
Br14 -0.00002 0.00009 0.00003
Br15 -0.00031 -0.00161 0.00149
Br16 -0.00030 0.00035 0.00025
Br17 -0.01726 0.01044 0.03742
Br18 -0.00025 -0.00043 0.00062
Br19 -0.00020 -0.00013 -0.00015
Br20 -0.00148 -0.00062 -0.00025
Br21 -0.00014 0.00003 -0.00035
Br22 -0.00004 0.00001 0.00019
Br23 -0.00022 -0.00009 -0.00040
Br24 0.00010 0.00001 0.00023
Br25 -0.00006 -0.00001 -0.00038
Br26 -0.00140 0.00248 -0.00354
Br27 -0.00045 -0.00014 0.00033
Br28 0.00002 -0.00010 0.00030
Br29 -0.00008 0.00015 -0.00009
Br30 -0.00002 -0.00001 -0.00026
Br31 0.00003 -0.00025 0.00022
Br32 -0.00001 0.00007 -0.00027
Br33 0.00391 0.00216 0.00047
Br34 0.00223 -0.00297 -0.00457
Br35 0.00011 0.00028 -0.00007
Br36 0.00020 -0.00011 -0.00073
Br37 -0.00214 0.00065 0.00176
Br38 0.00215 -0.00164 -0.00276
Br39 0.00016 0.00032 -0.00012
Br40 0.00009 -0.00008 -0.00079
Br41 0.00085 -0.00011 -0.00070
Br42 0.00054 0.00023 -0.00047
Y1 0.00040 0.00060 -0.00137
Y2 0.00034 0.00041 0.00078
Y3 -0.00018 -0.00058 -0.00033
Y4 0.00008 -0.00011 0.00069
Y5 0.00049 0.00006 0.00113
Y6 0.00054 0.00088 0.00080
Y7 0.00002 0.00021 -0.00143
Y8 0.00030 0.00003 -0.00296
Y9 -0.00135 -0.00068 0.00192
Y10 0.01712 -0.01310 -0.01360
Y11 -0.00053 -0.00002 0.00155
Y12 -0.00161 0.00129 0.00277
Ag1 0.00055 0.00077 -0.00011
Ag2 -0.00031 -0.00018 -0.00009
Au1 0.00001 -0.00026 -0.00004
Au2 -0.00009 0.00006 0.00011

Br18 moved by 0.01500 0.00003 0.00001; energy -208261.511649
K1 -0.00006 -0.00017 -0.00013
K2 0.00609 0.00335 0.00869
Br1 -0.00002 0.00016 0.00017
Br2 -0.00023 0.00004 0.00040
Br3 0.00012 -0.00017 0.00008
Br4 -0.00006 0.00021 0.00002
Br5 0.00027 0.00006 0.00003
Br6 0.00016 -0.00020 -0.00018
Br7 0.00225 0.00487 0.00148
Br8 0.00253 0.00124 -0.00450
Br9 0.00027 0.00022 0.00024
Br10 0.00012 -0.00012 -0.00010
Br11 0.00169 0.00258 -0.00013
Br12 -0.00124 -0.00062 -0.00073
Br13 0.00021 0.00021 -0.00041
Br14 0.00019 -0.00010 -0.00022
Br15 0.00537 0.00181 0.00206
Br16 -0.00227 -0.00630 0.00141
Br17 0.00015 0.00018 0.00020
Br18 -0.03928 -0.00740 0.00170
Br19 0.00002 0.00009 -0.00004
Br20 0.00008 0.00011 0.00024
Br21 -0.00001 0.00006 0.00002
Br22 0.00011 0.00036 0.00055
Br23 -0.00001 0.00006 -0.00019
Br24 0.00027 -0.00008 -0.00013
Br25 -0.00006 0.00001 -0.00014
Br26 -0.00038 0.00033 0.00023
Br27 0.00040 0.00013 -0.00014
Br28 0.00048 0.00007 -0.00017
Br29 -0.00002 0.00000 -0.00003
Br30 -0.00016 -0.00002 -0.00010
Br31 0.00036 -0.00274 -0.00526
Br32 -0.00014 -0.00001 -0.00003
Br33 0.00048 0.00031 0.00011
Br34 0.00229 0.00084 -0.00063
Br35 -0.00046 -0.00026 -0.00008
Br36 -0.00002 0.00001 -0.00007
Br37 0.00035 0.00027 0.00022
Br38 0.00518 -0.00129 0.00108
Br39 -0.00033 -0.00012 -0.00032
Br40 -0.00017 0.00010 -0.00018
Br41 0.00021 -0.00017 -0.00010
Br42 0.00022 0.00002 -0.00006
Y1 0.00651 0.00746 -0.00512
Y2 -0.00143 0.00059 0.00064
Y3 0.00120 0.00047 0.00230
Y4 -0.00047 -0.00009 0.00049
Y5 0.00052 -0.00020 -0.00015
Y6 -0.00015 0.00001 -0.00002
Y7 -0.00102 -0.00187 -0.00042
Y8 -0.00080 -0.00022 0.00001
Y9 0.00055 -0.00009 0.00018
Y10 -0.00248 -0.00182 0.00054
Y11 0.00004 -0.00005 0.00010
Y12 -0.00157 0.00035 -0.00021
Ag1 0.01308 -0.00252 -0.00299
Ag2 0.00114 0.00018 0.00002
Au1 -0.00001 -0.00019 -0.00013
Au2 -0.00007 0.00005 -0.00013

Br18 moved by -0.01500 -0.00003 -0.00001; energy -208261.511647
K1 0.00007 0.00014 0.00016
K2 -0.00619 -0.00325 -0.00915
Br1 -0.00011 0.00009 0.00021
Br2 0.00002 -0.00005 -0.00052
Br3 0.00010 -0.00022 0.00024
Br4 0.00005 0.00001 0.00010
Br5 -0.00020 -0.00011 0.00003
Br6 -0.00023 0.00013 0.00053
Br7 -0.00210 -0.00466 -0.00135
Br8 -0.00265 -0.00122 0.00445
Br9 -0.00010 0.00005 -0.00028
Br10 -0.00027 0.00013 0.00040
Br11 -0.00175 -0.00282 -0.00008
Br12 0.00121 0.00044 0.00050
Br13 -0.00021 -0.00003 0.00040
Br14 -0.00034 0.00002 0.00044
Br15 -0.00555 -0.00197 -0.00260
Br16 0.00205 0.00714 -0.00146
Br17 -0.00014 -0.00055 0.00007
Br18 0.04012 0.00676 -0.00179
Br19 -0.00012 -0.00001 0.00010
Br20 -0.00016 0.00009 0.00007
Br21 0.00001 -0.00004 -0.00001
Br22 -0.00017 -0.00035 -0.00046
Br23 -0.00011 0.00001 -0.00010
Br24 -0.00002 -0.00008 -0.00013
Br25 0.00004 -0.00007 -0.00011
Br26 0.00029 -0.00024 -0.00033
Br27 -0.00057 -0.00019 0.00015
Br28 -0.00041 -0.00018 0.00017
Br29 -0.00008 0.00031 0.00002
Br30 -0.00002 -0.00010 -0.00014
Br31 -0.00013 0.00271 0.00605
Br32 0.00015 0.00004 -0.00011
Br33 -0.00030 -0.00010 -0.00018
Br34 -0.00210 -0.00074 0.00069
Br35 0.00028 0.00025 0.00022
Br36 0.00007 0.00007 0.00007
Br37 -0.00037 -0.00034 -0.00027
Br38 -0.00486 0.00096 -0.00117
Br39 0.00024 0.00023 0.00041
Br40 0.00012 0.00003 0.00006
Br41 0.00013 0.00006 0.00001
Br42 -0.00008 0.00005 0.00004
Y1 -0.00635 -0.00771 0.00499
Y2 0.00178 -0.00075 -0.00088
Y3 -0.00093 -0.00056 -0.00258
Y4 0.00066 -0.00016 -0.00063
Y5 -0.00016 0.00028 0.00039
Y6 0.00018 0.00013 -0.00015
Y7 0.00122 0.00225 0.00062
Y8 0.00081 0.00007 0.00025
Y9 -0.00060 -0.00007 -0.00017
Y10 0.00234 0.00195 -0.00076
Y11 -0.00018 -0.00007 0.00004
Y12 0.00124 -0.00021 0.00068
Ag1 -0.01386 0.00289 0.00347
Ag2 -0.00159 -0.00029 -0.00012
Au1 -0.00010 -0.00029 -0.00019
Au2 -0.00003 0.00013 -0.00032

Br18 moved by 0.00370 0.01454 0.00000; energy -208261.511324
K1 -0.00013 -0.00036 -0.00021
K2 0.00428 0.00270 0.00531
Br1 -0.00002 0.00032 0.00010
Br2 -0.00008 -0.00005 0.00065
Br3 0.00011 -0.00010 0.00001
Br4 0.00003 0.00043 -0.00003
Br5 -0.00014 -0.00024 -0.00018
Br6 0.00005 -0.00019 -0.00002
Br7 0.00434 0.00585 0.00267
Br8 0.00244 -0.00123 -0.00328
Br9 0.00009 -0.00020 0.00003
Br10 0.00002 -0.00013 -0.00007
Br11 0.00377 0.00768 0.00003
Br12 -0.00081 -0.00123 -0.00357
Br13 0.00028 0.00006 -0.00034
Br14 0.00022 -0.00024 -0.00019
Br15 0.00189 0.00008 0.00064
Br16 -0.00484 0.00688 0.00165
Br17 0.00047 0.00056 0.00031
Br18 -0.01716 -0.08163 0.02318
Br19 -0.00005 0.00007 -0.00011
Br20 -0.00029 0.00039 0.00011
Br21 0.00005 0.00036 -0.00019
Br22 0.00021 0.00064 0.00088
Br23 -0.00007 0.00008 -0.00026
Br24 0.00013 0.00005 -0.00003
Br25 -0.00009 0.00143 -0.00177
Br26 0.00002 0.00072 0.00058
Br27 -0.00002 0.00270 -0.00012
Br28 0.00045 0.00066 -0.00020
Br29 -0.00007 -0.00003 0.00010
Br30 -0.00005 0.00013 -0.00018
Br31 -0.00046 -0.00098 0.00076
Br32 -0.00001 0.00026 -0.00006
Br33 0.00039 0.00085 -0.00002
Br34 0.00127 0.00049 -0.00046
Br35 -0.00039 -0.00064 0.00054
Br36 -0.00005 0.00000 -0.00021
Br37 0.00034 0.00033 0.00020
Br38 -0.00001 -0.00024 -0.00031
Br39 -0.00030 -0.00037 -0.00031
Br40 -0.00001 0.00000 -0.00023
Br41 0.00024 -0.00024 -0.00019
Br42 0.00016 0.00013 -0.00018
Y1 0.01545 0.05651 -0.02814
Y2 -0.00021 0.00067 0.00026
Y3 0.00008 0.00192 0.00202
Y4 -0.00031 0.00001 0.00049
Y5 -0.00026 -0.00170 -0.00022
Y6 0.00016 -0.00016 0.00035
Y7 -0.00296 -0.00418 -0.00155
Y8 0.00064 -0.00165 -0.00036
Y9 0.00012 -0.00017 -0.00023
Y10 -0.00148 -0.00154 -0.00061
Y11 0.00042 0.00010 0.00118
Y12 -0.00062 0.00101 0.00135
Ag1 -0.00720 0.00365 0.00207
Ag2 0.00008 0.00014 -0.00144
Au1 -0.00005 -0.00024 -0.00018
Au2 -0.00004 -0.00008 -0.00003

Br18 moved by -0.00370 -0.01454 0.00000; energy -208261.511346
K1 0.00014 0.00032 0.00024
K2 -0.00440 -0.00250 -0.00567
Br1 -0.00011 -0.00006 0.00027
Br2 -0.00013 0.00004 -0.00077
Br3 0.00011 -0.00028 0.00031
Br4 -0.00004 -0.00021 0.00015
Br5 0.00021 0.00020 0.00023
Br6 -0.00012 0.00011 0.00036
Br7 -0.00411 -0.00560 -0.00249
Br8 -0.00259 0.00119 0.00329
Br9 0.00007 0.00047 -0.00004
Br10 -0.00016 0.00014 0.00037
Br11 -0.00378 -0.00776 -0.00023
Br12 0.00076 0.00102 0.00331
Br13 -0.00027 0.00012 0.00034
Br14 -0.00036 0.00016 0.00041
Br15 -0.00190 -0.00018 -0.00110
Br16 0.00449 -0.00605 -0.00166
Br17 -0.00048 -0.00091 -0.00005
Br18 0.01594 0.07798 -0.02096
Br19 -0.00005 0.00000 0.00017
Br20 0.00021 -0.00019 0.00020
Br21 -0.00006 -0.00034 0.00021
Br22 -0.00027 -0.00063 -0.00077
Br23 -0.00005 -0.00001 -0.00004
Br24 0.00013 -0.00020 -0.00023
Br25 0.00008 -0.00151 0.00157
Br26 -0.00011 -0.00063 -0.00067
Br27 -0.00011 -0.00281 0.00013
Br28 -0.00037 -0.00077 0.00020
Br29 -0.00003 0.00033 -0.00011
Br30 -0.00013 -0.00025 -0.00005
Br31 0.00069 0.00088 -0.00011
Br32 0.00002 -0.00023 -0.00008
Br33 -0.00020 -0.00064 -0.00005
Br34 -0.00105 -0.00036 0.00051
Br35 0.00020 0.00063 -0.00040
Br36 0.00010 0.00008 0.00020
Br37 -0.00034 -0.00039 -0.00025
Br38 0.00013 -0.00003 0.00016
Br39 0.00021 0.00048 0.00040
Br40 -0.00004 0.00013 0.00010
Br41 0.00011 0.00013 0.00010
Br42 -0.00001 -0.00006 0.00015
Y1 -0.01417 -0.05343 0.02600
Y2 0.00051 -0.00080 -0.00048
Y3 0.00017 -0.00200 -0.00230
Y4 0.00050 -0.00025 -0.00062
Y5 0.00062 0.00178 0.00045
Y6 -0.00013 0.00031 -0.00051
Y7 0.00313 0.00457 0.00168
Y8 -0.00066 0.00148 0.00063
Y9 -0.00017 0.00000 0.00025
Y10 0.00134 0.00160 0.00038
Y11 -0.00057 -0.00024 -0.00105
Y12 0.00029 -0.00085 -0.00086
Ag1 0.00746 -0.00379 -0.00200
Ag2 -0.00053 -0.00021 0.00134
Au1 -0.00006 -0.00024 -0.00014
Au2 -0.00006 0.00026 -0.00043

Br18 moved by 0.00171 0.00164 0.01481; energy -208261.511660
K1 -0.00017 -0.00016 -0.00004
K2 0.00960 0.00493 0.01604
Br1 -0.00008 0.00011 0.00034
Br2 -0.00002 0.00017 0.00069
Br3 0.00009 -0.00028 0.00044
Br4 0.00001 0.00019 0.00025
Br5 -0.00008 -0.00014 0.00018
Br6 -0.00023 0.00019 0.00090
Br7 0.00181 0.00342 -0.00096
Br8 -0.00231 -0.00098 0.00174
Br9 -0.00003 0.00010 -0.00015
Br10 -0.00034 0.00025 0.00078
Br11 -0.00140 -0.00277 0.00008
Br12 -0.00053 -0.00167 0.00284
Br13 -0.00045 -0.00009 0.00049
Br14 -0.00052 -0.00008 0.00051
Br15 0.00007 0.00002 -0.00080
Br16 0.00053 0.00163 -0.00227
Br17 0.00047 -0.00023 -0.00042
Br18 -0.00346 0.01239 -0.03945
Br19 -0.00004 -0.00005 0.00030
Br20 0.00005 0.00007 0.00004
Br21 0.00006 -0.00010 0.00027
Br22 -0.00002 0.00005 -0.00015
Br23 -0.00006 -0.00001 0.00005
Br24 0.00004 -0.00008 -0.00022
Br25 0.00008 -0.00121 0.00140
Br26 -0.00002 0.00002 -0.00025
Br27 -0.00003 0.00041 -0.00017
Br28 0.00013 0.00001 -0.00020
Br29 -0.00010 0.00040 0.00004
Br30 -0.00015 -0.00003 0.00000
Br31 -0.00213 0.00360 0.00718
Br32 0.00005 0.00006 0.00002
Br33 0.00002 0.00005 -0.00032
Br34 -0.00058 -0.00041 -0.00002
Br35 -0.00004 0.00015 0.00064
Br36 0.00002 0.00021 0.00056
Br37 -0.00004 -0.00005 -0.00034
Br38 0.00161 -0.00063 -0.00018
Br39 0.00014 0.00020 0.00060
Br40 0.00006 0.00018 0.00051
Br41 0.00006 -0.00020 -0.00008
Br42 -0.00004 -0.00005 0.00013
Y1 -0.00411 -0.01582 0.01432
Y2 0.00196 -0.00103 -0.00144
Y3 0.00135 -0.00045 -0.00260
Y4 0.00060 -0.00015 -0.00130
Y5 0.00035 0.00038 -0.00013
Y6 0.00006 0.00028 -0.00047
Y7 0.00032 -0.00059 0.00214
Y8 0.00001 -0.00015 0.00076
Y9 -0.00010 -0.00069 -0.00148
Y10 -0.00043 0.00056 0.00153
Y11 -0.00032 -0.00004 -0.00108
Y12 0.00000 0.00008 -0.00014
Ag1 -0.00133 -0.00070 -0.00043
Ag2 -0.00024 -0.00107 0.00012
Au1 -0.00005 -0.00036 -0.00026
Au2 -0.00005 0.00019 -0.00049

Br18 moved by -0.00171 -0.00164 -0.01481; energy -208261.511657
K1 0.00018 0.00013 0.00007
K2 -0.01021 -0.00505 -0.01698
Br1 -0.00005 0.00015 0.00004
Br2 -0.00019 -0.00018 -0.00080
Br3 0.00013 -0.00011 -0.00012
Br4 -0.00002 0.00003 -0.00013
Br5 0.00014 0.00009 -0.00013
Br6 0.00016 -0.00027 -0.00054
Br7 -0.00165 -0.00325 0.00107
Br8 0.00216 0.00099 -0.00171
Br9 0.00019 0.00017 0.00013
Br10 0.00019 -0.00024 -0.00046
Br11 0.00132 0.00254 -0.00030
Br12 0.00050 0.00154 -0.00314
Br13 0.00046 0.00027 -0.00049
Br14 0.00037 0.00000 -0.00028
Br15 -0.00011 -0.00013 0.00035
Br16 -0.00077 -0.00091 0.00223
Br17 -0.00046 -0.00013 0.00068
Br18 0.00367 -0.01249 0.04003
Br19 -0.00006 0.00012 -0.00024
Br20 -0.00013 0.00013 0.00028
Br21 -0.00007 0.00012 -0.00025
Br22 -0.00004 -0.00005 0.00024
Br23 -0.00006 0.00009 -0.00035
Br24 0.00021 -0.00008 -0.00004
Br25 -0.00009 0.00111 -0.00160
Br26 -0.00007 0.00007 0.00014
Br27 -0.00013 -0.00048 0.00018
Br28 -0.00005 -0.00012 0.00021
Br29 0.00000 -0.00009 -0.00005
Br30 -0.00004 -0.00009 -0.00024
Br31 0.00228 -0.00358 -0.00630
Br32 -0.00004 -0.00003 -0.00016
Br33 0.00017 0.00016 0.00025
Br34 0.00081 0.00054 0.00006
Br35 -0.00014 -0.00017 -0.00050
Br36 0.00004 -0.00013 -0.00056
Br37 0.00003 -0.00002 0.00029
Br38 -0.00146 0.00034 0.00003
Br39 -0.00023 -0.00009 -0.00051
Br40 -0.00011 -0.00005 -0.00063
Br41 0.00029 0.00009 -0.00001
Br42 0.00019 0.00012 -0.00015
Y1 0.00447 0.01576 -0.01428
Y2 -0.00161 0.00087 0.00119
Y3 -0.00111 0.00037 0.00230
Y4 -0.00041 -0.00009 0.00115
Y5 0.00001 -0.00030 0.00038
Y6 -0.00003 -0.00013 0.00030
Y7 -0.00012 0.00098 -0.00194
Y8 -0.00001 -0.00001 -0.00050
Y9 0.00006 0.00053 0.00149
Y10 0.00028 -0.00046 -0.00174
Y11 0.00018 -0.00009 0.00122
Y12 -0.00033 0.00009 0.00063
Ag1 0.00165 0.00059 0.00042
Ag2 -0.00021 0.00096 -0.00020
Au1 -0.00006 -0.00013 -0.00005
Au2 -0.00006 -0.00001 0.00003

Br19 moved by 0.01500 0.00003 0.00001; energy -208261.511656
K1 -0.00029 -0.00054 -0.00004
K2 -0.00016 0.00014 -0.00007
Br1 0.00169 0.00352 -0.00162
Br2 0.00053 -0.00107 -0.00038
Br3 0.00475 0.00257 -0.00475
Br4 0.00023 0.00026 -0.00006
Br5 0.00009 0.00030 0.00018
Br6 -0.00162 0.00024 0.00046
Br7 0.00008 0.00000 0.00011
Br8 0.00041 -0.00008 -0.00066
Br9 0.00006 0.00035 0.00033
Br10 0.00165 0.00094 0.00528
Br11 -0.00008 -0.00015 -0.00009
Br12 0.00115 -0.00035 -0.00033
Br13 0.00622 0.00049 0.00070
Br14 0.00277 0.00330 0.00040
Br15 0.00001 -0.00013 -0.00011
Br16 -0.00002 0.00028 0.00006
Br17 0.00003 -0.00002 0.00026
Br18 -0.00006 -0.00015 0.00007
Br19 -0.03852 -0.01723 -0.02582
Br20 0.00091 0.00349 0.00231
Br21 0.00020 0.00005 0.00008
Br22 0.00010 -0.00002 0.00024
Br23 -0.00269 -0.00290 0.00089
Br24 -0.00084 -0.00126 -0.00020
Br25 0.00009 0.00001 -0.00005
Br26 -0.00005 0.00002 0.00004
Br27 -0.00033 0.00005 0.00016
Br28 -0.00024 -0.00003 0.00019
Br29 -0.00028 -0.00003 0.00009
Br30 -0.00016 -0.00003 -0.00059
Br31 -0.00019 0.00004 0.00065
Br32 0.00017 -0.00027 -0.00023
Br33 0.00013 0.00026 0.00018
Br34 0.00004 0.00019 0.00015
Br35 0.00029 0.00043 -0.00010
Br36 0.00011 0.00006 0.00000
Br37 -0.00005 0.00028 0.00001
Br38 0.00002 -0.00004 0.00011
Br39 0.00048 0.00046 0.00019
Br40 0.00002 0.00012 -0.00006
Br41 0.00018 0.00004 -0.00002
Br42 0.00005 0.00006 0.00004
Y1 -0.00042 0.00016 -0.00009
Y2 0.00176 -0.00092 -0.00155
Y3 -0.00275 -0.00159 0.00203
Y4 0.01775 0.00499 0.02188
Y5 -0.00053 0.00032 0.00032
Y6 0.00525 0.00586 0.00052
Y7 0.00038 0.00021 -0.00031
Y8 0.00143 -0.00119 -0.00076
Y9 -0.00064 -0.00060 0.00022
Y10 0.00010 -0.00019 -0.00037
Y11 -0.00018 -0.00012 -0.00003
Y12 -0.00015 -0.00028 -0.00017
Ag1 0.00014 -0.00005 -0.00017
Ag2 -0.00022 0.00001 -0.00018
Au1 -0.00009 0.00001 0.00002
Au2 0.00126 -0.00029 0.00057

Br19 moved by -0.01500 -0.00003 -0.00001; energy -208261.511656
K1 0.00029 0.00051 0.00007
K2 0.00011 0.00006 -0.00014
Br1 -0.00182 -0.00329 0.00202
Br2 -0.00073 0.00104 0.00026
Br3 -0.00443 -0.00287 0.00495
Br4 -0.00023 -0.00004 0.00018
Br5 -0.00003 -0.00035 -0.00013
Br6 0.00155 -0.00031 -0.00009
Br7 0.00006 0.00014 0.00002
Br8 -0.00058 0.00006 0.00069
Br9 0.00010 -0.00008 -0.00035
Br10 -0.00181 -0.00093 -0.00498
Br11 0.00003 -0.00003 -0.00012
Br12 -0.00115 0.00017 0.00009
Br13 -0.00636 -0.00030 -0.00077
Br14 -0.00293 -0.00343 -0.00020
Br15 -0.00007 0.00000 -0.00036
Br16 -0.00023 0.00050 -0.00009
Br17 -0.00003 -0.00034 0.00000
Br18 -0.00021 -0.00011 0.00006
Br19 0.03872 0.01744 0.02695
Br20 -0.00098 -0.00324 -0.00197
Br21 -0.00020 -0.00003 -0.00007
Br22 -0.00016 0.00002 -0.00015
Br23 0.00259 0.00295 -0.00115
Br24 0.00110 0.00109 -0.00008
Br25 -0.00011 -0.00007 -0.00019
Br26 -0.00004 0.00007 -0.00014
Br27 0.00017 -0.00011 -0.00015
Br28 0.00031 -0.00008 -0.00019
Br29 0.00017 0.00033 -0.00009
Br30 -0.00003 -0.00009 0.00034
Br31 0.00041 -0.00010 0.00007
Br32 -0.00016 0.00030 0.00009
Br33 0.00005 -0.00005 -0.00026
Br34 0.00018 -0.00007 -0.00011
Br35 -0.00047 -0.00045 0.00024
Br36 -0.00005 0.00002 -0.00001
Br37 0.00003 -0.00035 -0.00006
Br38 0.00012 -0.00025 -0.00025
Br39 -0.00057 -0.00036 -0.00010
Br40 -0.00007 0.00001 -0.00006
Br41 0.00016 -0.00015 -0.00007
Br42 0.00009 0.00001 -0.00005
Y1 0.00069 -0.00038 -0.00009
Y2 -0.00143 0.00077 0.00129
Y3 0.00299 0.00152 -0.00234
Y4 -0.01781 -0.00548 -0.02296
Y5 0.00088 -0.00025 -0.00007
Y6 -0.00527 -0.00562 -0.00070
Y7 -0.00020 0.00017 0.00049
Y8 -0.00141 0.00103 0.00103
Y9 0.00059 0.00044 -0.00021
Y10 -0.00025 0.00030 0.00015
Y11 0.00004 0.00000 0.00017
Y12 -0.00017 0.00044 0.00065
Ag1 0.00016 -0.00004 0.00022
Ag2 -0.00023 -0.00012 0.00008
Au1 -0.00002 -0.00050 -0.00034
Au2 -0.00134 0.00046 -0.00102

Br19 moved by 0.00370 0.01454 0.00000; energy -208261.511425
K1 -0.00078 -0.00107 -0.00028
K2 0.00008 -0.00016 0.00018
Br1 0.00303 0.00851 -0.00394
Br2 -0.00174 0.00275 0.00044
Br3 0.00418 0.00006 -0.00306
Br4 0.00014 0.00087 -0.00013
Br5 0.00021 0.00045 0.00016
Br6 -0.00098 0.00073 0.00343
Br7 0.00000 -0.00013 0.00002
Br8 0.00058 -0.00016 -0.00067
Br9 0.00023 0.00048 0.00043
Br10 0.00126 0.00113 0.00464
Br11 -0.00011 -0.00041 -0.00009
Br12 0.00047 -0.00026 -0.00049
Br13 0.00260 -0.00078 -0.00020
Br14 0.00509 0.00405 0.00133
Br15 0.00002 0.00048 -0.00066
Br16 0.00003 0.00015 0.00000
Br17 0.00006 0.00016 0.00029
Br18 -0.00007 -0.00012 -0.00002
Br19 -0.02672 -0.06544 0.00637
Br20 0.00213 0.00384 0.00372
Br21 0.00009 0.00010 -0.00006
Br22 0.00009 -0.00007 0.00015
Br23 -0.00326 -0.00140 -0.00548
Br24 -0.00197 0.00550 0.00309
Br25 0.00007 0.00006 -0.00012
Br26 -0.00009 -0.00005 -0.00003
Br27 -0.00055 -0.00005 0.00049
Br28 -0.00024 -0.00042 0.00043
Br29 -0.00021 -0.00028 0.00014
Br30 0.00002 -0.00019 -0.00050
Br31 -0.00021 0.00002 0.00079
Br32 0.00016 -0.00038 -0.00023
Br33 0.00039 0.00051 0.00046
Br34 0.00013 0.00031 0.00002
Br35 0.00021 0.00070 -0.00018
Br36 -0.00028 0.00029 0.00017
Br37 0.00026 0.00065 0.00024
Br38 0.00005 0.00002 0.00003
Br39 0.00046 0.00031 0.00026
Br40 -0.00010 0.00027 0.00012
Br41 0.00021 0.00014 -0.00008
Br42 0.00008 0.00030 -0.00006
Y1 -0.00048 0.00075 0.00059
Y2 0.00079 -0.00085 -0.00255
Y3 -0.00331 -0.00034 0.00131
Y4 0.00644 0.00776 0.00422
Y5 -0.00043 0.00051 0.00062
Y6 0.01075 0.03463 -0.01101
Y7 0.00038 0.00066 -0.00033
Y8 0.00040 -0.00105 -0.00341
Y9 0.00077 -0.00186 -0.00058
Y10 -0.00034 -0.00106 -0.00033
Y11 0.00012 -0.00051 0.00015
Y12 -0.00035 -0.00058 0.00011
Ag1 0.00024 0.00000 0.00002
Ag2 -0.00020 0.00010 -0.00012
Au1 -0.00013 0.00019 -0.00008
Au2 0.00034 0.00018 0.00029

Br19 moved by -0.00370 -0.01454 0.00000; energy -208261.511439
K1 0.00077 0.00103 0.00031
K2 -0.00012 0.00035 -0.00039
Br1 -0.00311 -0.00810 0.00426
Br2 0.00157 -0.00282 -0.00056
Br3 -0.00392 -0.00047 0.00335
Br4 -0.00015 -0.00065 0.00024
Br5 -0.00015 -0.00050 -0.00011
Br6 0.00091 -0.00080 -0.00306
Br7 0.00013 0.00027 0.00011
Br8 -0.00074 0.00015 0.00070
Br9 -0.00007 -0.00021 -0.00044
Br10 -0.00139 -0.00113 -0.00427
Br11 0.00006 0.00022 -0.00012
Br12 -0.00051 0.00009 0.00023
Br13 -0.00254 0.00098 0.00020
Br14 -0.00536 -0.00423 -0.00118
Br15 -0.00007 -0.00061 0.00020
Br16 -0.00028 0.00063 -0.00004
Br17 -0.00005 -0.00051 -0.00002
Br18 -0.00020 -0.00015 0.00016
Br19 0.02573 0.06270 -0.00506
Br20 -0.00215 -0.00355 -0.00333
Br21 -0.00010 -0.00008 0.00007
Br22 -0.00015 0.00008 -0.00006
Br23 0.00311 0.00143 0.00516
Br24 0.00217 -0.00553 -0.00331
Br25 -0.00008 -0.00012 -0.00012
Br26 0.00000 0.00014 -0.00007
Br27 0.00038 -0.00001 -0.00047
Br28 0.00031 0.00031 -0.00042
Br29 0.00011 0.00059 -0.00015
Br30 -0.00020 0.00007 0.00026
Br31 0.00042 -0.00008 -0.00007
Br32 -0.00015 0.00040 0.00009
Br33 -0.00020 -0.00030 -0.00053
Br34 0.00009 -0.00018 0.00002
Br35 -0.00039 -0.00070 0.00032
Br36 0.00034 -0.00021 -0.00017
Br37 -0.00026 -0.00071 -0.00029
Br38 0.00009 -0.00031 -0.00017
Br39 -0.00055 -0.00021 -0.00017
Br40 0.00005 -0.00013 -0.00024
Br41 0.00013 -0.00025 -0.00001
Br42 0.00007 -0.00023 0.00004
Y1 0.00076 -0.00096 -0.00075
Y2 -0.00045 0.00068 0.00228
Y3 0.00357 0.00020 -0.00160
Y4 -0.00632 -0.00792 -0.00452
Y5 0.00078 -0.00043 -0.00038
Y6 -0.00980 -0.03189 0.00980
Y7 -0.00020 -0.00027 0.00050
Y8 -0.00039 0.00090 0.00365
Y9 -0.00081 0.00169 0.00060
Y10 0.00019 0.00116 0.00010
Y11 -0.00026 0.00039 0.00000
Y12 0.00002 0.00074 0.00037
Ag1 0.00006 -0.00010 0.00003
Ag2 -0.00025 -0.00020 0.00003
Au1 0.00001 -0.00067 -0.00024
Au2 -0.00045 0.00001 -0.00074

Br19 moved by 0.00171 0.00164 0.01481; energy -208261.511370
K1 -0.00018 -0.00034 0.00043
K2 -0.00030 0.00040 -0.00018
Br1 0.00020 0.00099 -0.00005
Br2 0.00025 -0.00010 -0.00069
Br3 -0.00175 -0.00110 -0.00019
Br4 0.00010 0.00016 -0.00024
Br5 0.00032 0.00055 0.00047
Br6 -0.00140 0.00176 0.00454
Br7 0.00006 0.00002 0.00043
Br8 -0.00043 -0.00010 -0.00033
Br9 0.00026 0.00057 0.00095
Br10 0.00181 0.00136 0.00733
Br11 0.00000 -0.00010 0.00014
Br12 0.00092 -0.00030 -0.00037
Br13 0.00338 0.00007 -0.00171
Br14 0.00235 0.00273 -0.00134
Br15 -0.00001 -0.00062 0.00065
Br16 -0.00017 0.00037 0.00037
Br17 0.00005 -0.00007 0.00033
Br18 -0.00019 -0.00026 0.00035
Br19 -0.03127 0.00404 -0.07410
Br20 0.00154 0.00407 0.00125
Br21 0.00015 -0.00011 0.00032
Br22 0.00004 0.00013 0.00082
Br23 -0.00010 -0.00615 0.00421
Br24 -0.00045 0.00272 -0.00016
Br25 0.00005 -0.00008 0.00010
Br26 -0.00023 0.00012 0.00055
Br27 -0.00050 0.00008 0.00035
Br28 -0.00073 0.00041 0.00075
Br29 -0.00030 -0.00007 0.00026
Br30 -0.00018 -0.00004 -0.00016
Br31 -0.00040 0.00029 0.00122
Br32 0.00001 -0.00020 -0.00002
Br33 0.00029 0.00029 0.00048
Br34 0.00006 0.00021 0.00066
Br35 0.00013 0.00032 -0.00037
Br36 0.00026 -0.00014 -0.00030
Br37 0.00011 0.00043 0.00015
Br38 0.00003 0.00007 0.00056
Br39 0.00016 0.00027 -0.00038
Br40 -0.00010 0.00005 -0.00035
Br41 0.00014 0.00001 0.00007
Br42 0.00004 -0.00012 0.00016
Y1 0.00014 -0.00016 -0.00122
Y2 0.00142 -0.00168 -0.00375
Y3 -0.00170 -0.00049 0.00299
Y4 0.02757 0.00623 0.04804
Y5 0.00012 0.00025 -0.00084
Y6 -0.00235 -0.01444 0.01399
Y7 0.00104 -0.00011 -0.00160
Y8 0.00067 -0.00192 -0.00196
Y9 -0.00077 -0.00015 0.00137
Y10 0.00018 0.00017 -0.00119
Y11 -0.00019 0.00024 -0.00014
Y12 -0.00030 -0.00036 -0.00108
Ag1 0.00005 -0.00013 -0.00072
Ag2 -0.00015 -0.00004 -0.00062
Au1 -0.00004 -0.00003 -0.00021
Au2 0.00031 0.00003 0.00001

Br19 moved by -0.00171 -0.00164 -0.01481; energy -208261.511354
K1 0.00019 0.00031 -0.00039
K2 0.00025 -0.00020 -0.00003
Br1 -0.00035 -0.00081 0.00047
Br2 -0.00046 0.00010 0.00058
Br3 0.00194 0.00070 0.00056
Br4 -0.00011 0.00006 0.00036
Br5 -0.00026 -0.00060 -0.00041
Br6 0.00135 -0.00187 -0.00426
Br7 0.00008 0.00012 -0.00031
Br8 0.00027 0.00009 0.00036
Br9 -0.00010 -0.00030 -0.00097
Br10 -0.00198 -0.00136 -0.00713
Br11 -0.00005 -0.00008 -0.00036
Br12 -0.00094 0.00013 0.00011
Br13 -0.00337 0.00012 0.00173
Br14 -0.00250 -0.00283 0.00158
Br15 -0.00005 0.00047 -0.00109
Br16 -0.00009 0.00042 -0.00041
Br17 -0.00004 -0.00029 -0.00007
Br18 -0.00007 -0.00001 -0.00022
Br19 0.03332 -0.00340 0.07689
Br20 -0.00158 -0.00380 -0.00093
Br21 -0.00016 0.00013 -0.00030
Br22 -0.00010 -0.00012 -0.00072
Br23 -0.00004 0.00634 -0.00458
Br24 0.00071 -0.00291 -0.00015
Br25 -0.00007 0.00002 -0.00033
Br26 0.00014 -0.00003 -0.00064
Br27 0.00034 -0.00014 -0.00034
Br28 0.00079 -0.00050 -0.00072
Br29 0.00020 0.00038 -0.00026
Br30 -0.00001 -0.00008 -0.00007
Br31 0.00062 -0.00034 -0.00050
Br32 0.00000 0.00024 -0.00011
Br33 -0.00011 -0.00008 -0.00056
Br34 0.00017 -0.00009 -0.00061
Br35 -0.00032 -0.00033 0.00051
Br36 -0.00021 0.00023 0.00030
Br37 -0.00012 -0.00050 -0.00021
Br38 0.00011 -0.00036 -0.00070
Br39 -0.00026 -0.00017 0.00047
Br40 0.00005 0.00008 0.00023
Br41 0.00020 -0.00012 -0.00016
Br42 0.00011 0.00018 -0.00017
Y1 0.00014 -0.00006 0.00104
Y2 -0.00112 0.00154 0.00352
Y3 0.00196 0.00041 -0.00326
Y4 -0.02951 -0.00714 -0.05093
Y5 0.00025 -0.00019 0.00106
Y6 0.00241 0.01468 -0.01401
Y7 -0.00084 0.00048 0.00178
Y8 -0.00065 0.00174 0.00225
Y9 0.00074 -0.00001 -0.00136
Y10 -0.00032 -0.00005 0.00096
Y11 0.00005 -0.00037 0.00027
Y12 -0.00003 0.00053 0.00155
Ag1 0.00025 0.00003 0.00077
Ag2 -0.00030 -0.00007 0.00052
Au1 -0.00007 -0.00046 -0.00011
Au2 -0.00043 0.00016 -0.00048

Br20 moved by 0.01500 0.00003 0.00001; energy -208261.511401
K1 0.00112 0.00221 -0.00114
K2 -0.00024 0.00022 -0.00022
Br1 -0.00144 -0.00038 -0.00012
Br2 0.00026 0.00026 -0.00031
Br3 -0.00074 -0.00028 -0.00205
Br4 0.00088 0.00023 -0.00007
Br5 -0.00002 0.00000 -0.00002
Br6 -0.00018 0.00005 0.00024
Br7 0.00060 0.00039 0.00012
Br8 0.00028 -0.00012 0.00002
Br9 0.00000 0.00016 -0.00003
Br10 -0.00006 0.00015 0.00033
Br11 0.00128 0.00014 0.00082
Br12 0.00118 -0.00131 -0.00022
Br13 0.00021 0.00022 -0.00013
Br14 0.00018 0.00003 0.00004
Br15 -0.00027 -0.00012 -0.00023
Br16 0.00036 -0.00050 0.00138
Br17 0.00031 0.00139 0.00138
Br18 -0.00002 -0.00042 0.00018
Br19 0.00090 0.00201 0.00129
Br20 -0.07230 0.01796 -0.00510
Br21 0.00007 0.00002 -0.00002
Br22 0.00017 -0.00005 -0.00030
Br23 0.00118 0.00083 0.00102
Br24 0.00969 -0.00253 0.00425
Br25 0.00001 -0.00003 -0.00022
Br26 0.00039 0.00011 -0.00035
Br27 0.00471 -0.00065 -0.00215
Br28 0.00258 0.00134 -0.00216
Br29 -0.00015 0.00018 0.00000
Br30 0.00001 0.00003 -0.00027
Br31 0.00000 -0.00011 0.00059
Br32 0.00013 0.00000 -0.00020
Br33 -0.00148 -0.00045 -0.00117
Br34 -0.00005 0.00006 0.00003
Br35 0.00007 -0.00030 0.00019
Br36 0.00019 0.00000 -0.00007
Br37 -0.00129 -0.00205 -0.00010
Br38 -0.00007 -0.00015 -0.00011
Br39 0.00009 0.00001 0.00004
Br40 0.00004 0.00001 -0.00016
Br41 0.00019 -0.00008 -0.00005
Br42 0.00008 -0.00002 -0.00002
Y1 -0.00107 0.00040 -0.00086
Y2 0.00047 -0.00021 -0.00019
Y3 -0.00088 0.00047 0.00026
Y4 -0.00034 -0.00098 -0.00033
Y5 -0.00033 0.00006 0.00055
Y6 0.01983 0.00043 0.01939
Y7 -0.00250 -0.00131 0.00098
Y8 0.03530 -0.01678 -0.01465
Y9 -0.00072 -0.00006 0.00018
Y10 0.00175 0.00003 -0.00031
Y11 -0.00020 0.00006 0.00020
Y12 -0.00002 0.00010 0.00035
Ag1 0.00031 0.00022 -0.00008
Ag2 -0.00055 -0.00012 -0.00033
Au1 0.00000 -0.00019 -0.00010
Au2 0.00015 -0.00055 0.00001

Br20 moved by -0.01500 -0.00003 -0.00001; energy -208261.511393
K1 -0.00110 -0.00218 0.00116
K2 0.00020 -0.00003 0.00001
Br1 0.00131 0.00062 0.00054
Br2 -0.00047 -0.00027 0.00019
Br3 0.00094 -0.00011 0.00236
Br4 -0.00088 0.00000 0.00018
Br5 0.00009 -0.00005 0.00007
Br6 0.00010 -0.00013 0.00012
Br7 -0.00046 -0.00025 0.00001
Br8 -0.00043 0.00011 0.00000
Br9 0.00016 0.00011 0.00001
Br10 -0.00009 -0.00014 -0.00001
Br11 -0.00128 -0.00033 -0.00101
Br12 -0.00120 0.00111 -0.00004
Br13 -0.00019 -0.00004 0.00012
Br14 -0.00031 -0.00011 0.00019
Br15 0.00021 0.00000 -0.00024
Br16 -0.00063 0.00128 -0.00141
Br17 -0.00030 -0.00171 -0.00110
Br18 -0.00025 0.00016 -0.00004
Br19 -0.00099 -0.00194 -0.00123
Br20 0.07400 -0.01888 0.00494
Br21 -0.00008 0.00000 0.00004
Br22 -0.00023 0.00006 0.00040
Br23 -0.00128 -0.00073 -0.00128
Br24 -0.00970 0.00245 -0.00464
Br25 -0.00002 -0.00002 -0.00001
Br26 -0.00048 -0.00002 0.00026
Br27 -0.00491 0.00059 0.00217
Br28 -0.00253 -0.00146 0.00219
Br29 0.00004 0.00013 -0.00001
Br30 -0.00019 -0.00015 0.00003
Br31 0.00022 0.00006 0.00014
Br32 -0.00012 0.00003 0.00006
Br33 0.00167 0.00066 0.00109
Br34 0.00028 0.00007 0.00001
Br35 -0.00025 0.00029 -0.00005
Br36 -0.00013 0.00008 0.00007
Br37 0.00129 0.00196 0.00004
Br38 0.00021 -0.00014 -0.00003
Br39 -0.00018 0.00010 0.00005
Br40 -0.00009 0.00013 0.00004
Br41 0.00016 -0.00003 -0.00004
Br42 0.00007 0.00008 0.00001
Y1 0.00135 -0.00060 0.00068
Y2 -0.00013 0.00005 -0.00007
Y3 0.00111 -0.00055 -0.00053
Y4 0.00051 0.00072 0.00017
Y5 0.00069 0.00001 -0.00032
Y6 -0.01989 -0.00036 -0.02026
Y7 0.00268 0.00170 -0.00083
Y8 -0.03675 0.01772 0.01614
Y9 0.00067 -0.00011 -0.00015
Y10 -0.00188 0.00006 0.00009
Y11 0.00006 -0.00018 -0.00006
Y12 -0.00030 0.00007 0.00013
Ag1 0.00000 -0.00032 0.00013
Ag2 0.00010 0.00002 0.00023
Au1 -0.00012 -0.00030 -0.00022
Au2 -0.00026 0.00073 -0.00047

Br20 moved by 0.00370 0.01454 0.00000; energy -208261.511717
K1 0.00316 0.01007 -0.00386
K2 -0.00018 -0.00028 0.00003
Br1 -0.00095 -0.00103 -0.00126
Br2 0.00019 0.00042 -0.00032
Br3 -0.00042 -0.00016 0.00195
Br4 0.00024 0.00010 -0.00011
Br5 0.00014 0.00013 0.00016
Br6 -0.00013 0.00013 0.00054
Br7 0.00003 0.00002 0.00006
Br8 -0.00026 0.00011 -0.00015
Br9 0.00015 0.00028 0.00014
Br10 0.00009 0.00026 0.00072
Br11 0.00000 -0.00016 -0.00009
Br12 -0.00086 0.00118 -0.00012
Br13 0.00033 0.00022 -0.00013
Br14 0.00026 0.00046 0.00001
Br15 0.00020 0.00041 -0.00021
Br16 -0.00076 0.00124 -0.00166
Br17 0.00083 0.00101 0.00098
Br18 -0.00010 0.00008 0.00004
Br19 0.00338 0.00335 0.00347
Br20 -0.00039 -0.03157 -0.00893
Br21 -0.00002 -0.00009 0.00012
Br22 -0.00004 -0.00004 0.00014
Br23 0.00099 0.00084 0.00104
Br24 0.00020 -0.00263 -0.00104
Br25 -0.00002 -0.00010 -0.00001
Br26 -0.00002 -0.00005 0.00004
Br27 -0.00164 0.00040 0.00075
Br28 0.00155 -0.00092 -0.00103
Br29 -0.00003 0.00016 0.00006
Br30 -0.00010 -0.00017 -0.00002
Br31 0.00012 0.00012 0.00040
Br32 -0.00005 0.00000 0.00003
Br33 0.00002 0.00052 0.00124
Br34 0.00021 0.00026 0.00044
Br35 -0.00006 0.00021 -0.00009
Br36 0.00008 0.00003 -0.00003
Br37 -0.00107 0.00382 0.00173
Br38 0.00003 0.00014 0.00043
Br39 0.00006 0.00025 -0.00001
Br40 -0.00005 0.00007 -0.00012
Br41 0.00009 -0.00002 0.00005
Br42 0.00000 0.00001 0.00009
Y1 0.00036 -0.00018 0.00014
Y2 0.00018 -0.00038 -0.00061
Y3 0.00013 -0.00068 0.00016
Y4 -0.00124 -0.00122 -0.00168
Y5 0.00033 0.00016 -0.00035
Y6 0.00327 0.00491 0.00404
Y7 -0.00025 0.00129 0.00000
Y8 -0.00610 0.00861 0.00542
Y9 -0.00031 -0.00032 0.00041
Y10 -0.00091 -0.00133 -0.00188
Y11 0.00000 0.00007 -0.00010
Y12 -0.00023 -0.00019 -0.00035
Ag1 0.00007 -0.00024 -0.00008
Ag2 -0.00013 0.00000 -0.00001
Au1 -0.00009 -0.00025 -0.00021
Au2 -0.00027 0.00067 -0.00034

Br20 moved by -0.00370 -0.01454 0.00000; energy -208261.511716
K1 -0.00291 -0.00958 0.00363
K2 0.00014 0.00048 -0.00023
Br1 0.00082 0.00129 0.00164
Br2 -0.00039 -0.00043 0.00021
Br3 0.00064 -0.00021 -0.00164
Br4 -0.00024 0.00012 0.00023
Br5 -0.00008 -0.00018 -0.00011
Br6 0.00007 -0.00020 -0.00019
Br7 0.00011 0.00012 0.00007
Br8 0.00010 -0.00013 0.00017
Br9 0.00001 -0.00001 -0.00015
Br10 -0.00023 -0.00025 -0.00041
Br11 -0.00005 -0.00002 -0.00012
Br12 0.00086 -0.00140 -0.00014
Br13 -0.00032 -0.00004 0.00013
Br14 -0.00040 -0.00054 0.00022
Br15 -0.00025 -0.00054 -0.00026
Br16 0.00052 -0.00047 0.00165
Br17 -0.00080 -0.00134 -0.00069
Br18 -0.00017 -0.00035 0.00010
Br19 -0.00358 -0.00336 -0.00350
Br20 -0.00009 0.03139 0.00941
Br21 0.00001 0.00011 -0.00011
Br22 -0.00002 0.00005 -0.00005
Br23 -0.00109 -0.00075 -0.00131
Br24 0.00012 0.00246 0.00079
Br25 0.00000 0.00004 -0.00023
Br26 -0.00007 0.00015 -0.00014
Br27 0.00152 -0.00046 -0.00076
Br28 -0.00150 0.00082 0.00105
Br29 -0.00008 0.00015 -0.00007
Br30 -0.00008 0.00005 -0.00022
Br31 0.00010 -0.00018 0.00033
Br32 0.00006 0.00003 -0.00017
Br33 0.00016 -0.00032 -0.00132
Br34 0.00001 -0.00014 -0.00039
Br35 -0.00012 -0.00023 0.00022
Br36 -0.00003 0.00005 0.00002
Br37 0.00102 -0.00380 -0.00175
Br38 0.00011 -0.00042 -0.00057
Br39 -0.00015 -0.00015 0.00011
Br40 0.00000 0.00006 -0.00001
Br41 0.00025 -0.00009 -0.00014
Br42 0.00014 0.00006 -0.00011
Y1 -0.00008 -0.00003 -0.00031
Y2 0.00015 0.00023 0.00036
Y3 0.00012 0.00059 -0.00044
Y4 0.00143 0.00097 0.00157
Y5 0.00002 -0.00009 0.00059
Y6 -0.00314 -0.00473 -0.00414
Y7 0.00043 -0.00093 0.00018
Y8 0.00614 -0.00894 -0.00515
Y9 0.00026 0.00016 -0.00039
Y10 0.00076 0.00145 0.00165
Y11 -0.00014 -0.00019 0.00025
Y12 -0.00010 0.00036 0.00083
Ag1 0.00024 0.00014 0.00013
Ag2 -0.00032 -0.00011 -0.00009
Au1 -0.00003 -0.00024 -0.00011
Au2 0.00017 -0.00050 -0.00012

Br20 moved by 0.00171 0.00164 0.01481; energy -208261.511459
K1 -0.00077 -0.00218 0.00311
K2 -0.00010 -0.00022 0.00056
Br1 -0.00047 -0.00323 0.00335
Br2 -0.00020 -0.00006 -0.00033
Br3 -0.00161 0.00162 0.00470
Br4 -0.00001 -0.00010 -0.00007
Br5 0.00024 0.00005 0.00059
Br6 -0.00014 0.00031 0.00096
Br7 -0.00019 -0.00026 0.00022
Br8 -0.00012 -0.00016 -0.00077
Br9 0.00021 0.00019 0.00059
Br10 0.00010 0.00053 0.00108
Br11 -0.00014 -0.00041 -0.00017
Br12 -0.00014 0.00002 -0.00085
Br13 0.00054 0.00042 -0.00038
Br14 0.00053 0.00050 -0.00024
Br15 0.00019 0.00047 -0.00035
Br16 0.00137 -0.00196 0.00308
Br17 0.00085 0.00122 0.00053
Br18 -0.00004 -0.00020 -0.00005
Br19 0.00251 0.00362 0.00105
Br20 -0.01034 -0.00991 -0.06324
Br21 0.00011 -0.00012 0.00059
Br22 -0.00024 0.00024 0.00107
Br23 0.00444 0.00309 0.00490
Br24 0.00491 -0.00265 -0.00456
Br25 0.00007 -0.00006 0.00043
Br26 -0.00045 0.00012 0.00096
Br27 -0.00458 0.00078 0.00234
Br28 -0.00304 -0.00131 0.00190
Br29 0.00002 0.00021 0.00029
Br30 -0.00045 -0.00001 0.00039
Br31 -0.00012 0.00013 0.00110
Br32 -0.00025 0.00016 0.00036
Br33 0.00027 0.00303 0.00340
Br34 0.00024 0.00042 0.00078
Br35 -0.00017 0.00010 -0.00041
Br36 0.00029 0.00001 0.00029
Br37 0.00012 0.00285 -0.00046
Br38 0.00002 0.00039 0.00075
Br39 -0.00012 0.00017 -0.00025
Br40 -0.00010 0.00011 0.00015
Br41 -0.00007 -0.00015 0.00030
Br42 -0.00020 -0.00008 0.00040
Y1 -0.00030 0.00065 0.00126
Y2 0.00042 -0.00058 -0.00196
Y3 -0.00027 -0.00052 0.00161
Y4 -0.00162 -0.00306 -0.00080
Y5 0.00104 -0.00035 -0.00232
Y6 0.01336 0.00127 0.03018
Y7 0.00232 0.00113 -0.00192
Y8 -0.00632 0.00629 0.01195
Y9 0.00005 0.00021 0.00044
Y10 -0.00101 -0.00306 -0.00102
Y11 -0.00002 0.00015 -0.00136
Y12 -0.00021 -0.00008 -0.00156
Ag1 0.00023 0.00021 -0.00040
Ag2 -0.00032 -0.00011 -0.00094
Au1 -0.00016 -0.00045 -0.00045
Au2 -0.00015 0.00061 -0.00078

Br20 moved by -0.00171 -0.00164 -0.01481; energy -208261.511442
K1 0.00078 0.00216 -0.00307
K2 0.00006 0.00042 -0.00077
Br1 0.00035 0.00355 -0.00301
Br2 -0.00001 0.00004 0.00023
Br3 0.00187 -0.00206 -0.00450
Br4 0.00000 0.00031 0.00020
Br5 -0.00018 -0.00010 -0.00054
Br6 0.00007 -0.00039 -0.00061
Br7 0.00033 0.00040 -0.00010
Br8 -0.00004 0.00014 0.00080
Br9 -0.00006 0.00007 -0.00061
Br10 -0.00025 -0.00053 -0.00078
Br11 0.00009 0.00023 -0.00005
Br12 0.00010 -0.00018 0.00059
Br13 -0.00054 -0.00024 0.00038
Br14 -0.00068 -0.00058 0.00048
Br15 -0.00024 -0.00060 -0.00013
Br16 -0.00160 0.00268 -0.00303
Br17 -0.00083 -0.00156 -0.00027
Br18 -0.00023 -0.00007 0.00019
Br19 -0.00264 -0.00358 -0.00097
Br20 0.01211 0.01022 0.06579
Br21 -0.00012 0.00014 -0.00058
Br22 0.00018 -0.00023 -0.00099
Br23 -0.00463 -0.00306 -0.00529
Br24 -0.00465 0.00250 0.00434
Br25 -0.00009 0.00000 -0.00067
Br26 0.00037 -0.00003 -0.00107
Br27 0.00444 -0.00085 -0.00232
Br28 0.00310 0.00120 -0.00190
Br29 -0.00013 0.00009 -0.00029
Br30 0.00027 -0.00011 -0.00063
Br31 0.00034 -0.00019 -0.00038
Br32 0.00026 -0.00013 -0.00050
Br33 -0.00011 -0.00276 -0.00339
Br34 -0.00001 -0.00029 -0.00075
Br35 -0.00002 -0.00011 0.00055
Br36 -0.00024 0.00007 -0.00029
Br37 -0.00012 -0.00295 0.00038
Br38 0.00012 -0.00068 -0.00090
Br39 0.00003 -0.00007 0.00034
Br40 0.00006 0.00002 -0.00027
Br41 0.00042 0.00004 -0.00039
Br42 0.00035 0.00015 -0.00042
Y1 0.00059 -0.00088 -0.00142
Y2 -0.00009 0.00043 0.00172
Y3 0.00052 0.00044 -0.00191
Y4 0.00183 0.00286 0.00064
Y5 -0.00069 0.00043 0.00258
Y6 -0.01472 -0.00136 -0.03269
Y7 -0.00214 -0.00075 0.00212
Y8 0.00586 -0.00623 -0.01158
Y9 -0.00009 -0.00037 -0.00044
Y10 0.00086 0.00316 0.00084
Y11 -0.00012 -0.00028 0.00150
Y12 -0.00012 0.00024 0.00206
Ag1 0.00007 -0.00030 0.00045
Ag2 -0.00013 0.00001 0.00085
Au1 0.00005 -0.00003 0.00014
Au2 0.00005 -0.00044 0.00033

Br21 moved by 0.01500 0.00003 0.00001; energy -208261.511629
K1 0.00019 0.00004 -0.00011
K2 0.00000 0.00008 -0.00030
Br1 0.00013 -0.00031 -0.00015
Br2 -0.00042 0.00026 0.00021
Br3 0.00078 -0.00008 -0.00074
Br4 -0.00026 0.00015 0.00033
Br5 0.00042 0.00022 0.00009
Br6 0.00021 0.00000 -0.00005
Br7 -0.00004 0.00036 0.00026
Br8 -0.00014 0.00011 0.00025
Br9 0.00055 0.00066 -0.00020
Br10 0.00031 -0.00060 0.00002
Br11 0.00000 0.00010 0.00018
Br12 -0.00010 0.00004 0.00004
Br13 0.00008 -0.00001 0.00004
Br14 -0.00005 0.00002 0.00014
Br15 0.00002 -0.00007 -0.00021
Br16 -0.00009 0.00060 0.00011
Br17 0.00015 -0.00038 0.00027
Br18 -0.00014 -0.00008 0.00013
Br19 0.00015 0.00008 0.00016
Br20 0.00004 0.00006 0.00027
Br21 -0.04203 -0.01709 -0.03153
Br22 -0.00173 0.00022 -0.00005
Br23 0.00367 -0.00080 0.00165
Br24 0.00026 -0.00008 0.00000
Br25 -0.00302 -0.00298 0.00067
Br26 0.00166 0.00156 0.00473
Br27 -0.00029 -0.00015 0.00022
Br28 -0.00024 -0.00003 0.00021
Br29 0.00036 0.00051 0.00009
Br30 0.00332 -0.00120 0.00085
Br31 0.00037 0.00022 0.00031
Br32 0.00178 0.00295 0.00056
Br33 0.00010 0.00000 0.00001
Br34 0.00069 -0.00012 -0.00021
Br35 -0.00001 0.00022 0.00035
Br36 0.00128 0.00337 0.00233
Br37 0.00001 -0.00011 0.00004
Br38 0.00015 -0.00021 -0.00058
Br39 -0.00002 0.00050 0.00015
Br40 -0.00137 -0.00066 0.00025
Br41 0.00229 0.00281 -0.00174
Br42 0.00354 0.00239 -0.00241
Y1 0.00025 -0.00049 -0.00050
Y2 -0.00063 -0.00080 0.00021
Y3 0.00022 -0.00033 -0.00059
Y4 -0.00008 0.00017 -0.00002
Y5 0.02287 0.00614 0.02620
Y6 -0.00138 0.00025 0.00013
Y7 0.00153 -0.00049 -0.00114
Y8 0.00010 0.00003 -0.00031
Y9 0.00132 -0.00163 -0.00124
Y10 -0.00054 0.00039 0.00003
Y11 0.00558 0.00576 -0.00011
Y12 -0.00243 -0.00130 0.00180
Ag1 0.00004 -0.00011 0.00004
Ag2 -0.00050 -0.00073 -0.00024
Au1 -0.00053 -0.00033 -0.00040
Au2 0.00163 0.00088 -0.00051

Br21 moved by -0.01500 -0.00003 -0.00001; energy -208261.511627
K1 -0.00018 -0.00007 0.00015
K2 -0.00005 0.00012 0.00009
Br1 -0.00026 0.00057 0.00053
Br2 0.00021 -0.00028 -0.00033
Br3 -0.00057 -0.00031 0.00108
Br4 0.00026 0.00007 -0.00022
Br5 -0.00035 -0.00027 -0.00004
Br6 -0.00028 -0.00007 0.00041
Br7 0.00017 -0.00022 -0.00013
Br8 -0.00002 -0.00013 -0.00023
Br9 -0.00039 -0.00039 0.00019
Br10 -0.00046 0.00061 0.00029
Br11 -0.00005 -0.00028 -0.00039
Br12 0.00007 -0.00022 -0.00030
Br13 -0.00007 0.00019 -0.00005
Br14 -0.00009 -0.00010 0.00009
Br15 -0.00008 -0.00005 -0.00026
Br16 -0.00016 0.00018 -0.00015
Br17 -0.00015 0.00002 -0.00001
Br18 -0.00012 -0.00019 0.00001
Br19 -0.00025 -0.00001 -0.00010
Br20 -0.00012 0.00014 0.00004
Br21 0.04256 0.01738 0.03275
Br22 0.00168 -0.00020 0.00017
Br23 -0.00366 0.00084 -0.00188
Br24 -0.00001 -0.00008 -0.00027
Br25 0.00303 0.00290 -0.00087
Br26 -0.00177 -0.00147 -0.00485
Br27 0.00013 0.00009 -0.00021
Br28 0.00031 -0.00008 -0.00020
Br29 -0.00047 -0.00021 -0.00009
Br30 -0.00358 0.00111 -0.00114
Br31 -0.00015 -0.00028 0.00041
Br32 -0.00179 -0.00296 -0.00071
Br33 0.00008 0.00021 -0.00009
Br34 -0.00047 0.00024 0.00025
Br35 -0.00017 -0.00023 -0.00021
Br36 -0.00121 -0.00323 -0.00232
Br37 -0.00002 0.00004 -0.00009
Br38 -0.00002 -0.00007 0.00044
Br39 -0.00008 -0.00040 -0.00006
Br40 0.00132 0.00077 -0.00038
Br41 -0.00195 -0.00295 0.00167
Br42 -0.00335 -0.00226 0.00235
Y1 0.00003 0.00028 0.00032
Y2 0.00097 0.00065 -0.00046
Y3 0.00003 0.00024 0.00030
Y4 0.00028 -0.00041 -0.00011
Y5 -0.02306 -0.00641 -0.02720
Y6 0.00142 -0.00011 -0.00030
Y7 -0.00136 0.00087 0.00131
Y8 -0.00009 -0.00019 0.00057
Y9 -0.00134 0.00147 0.00127
Y10 0.00039 -0.00028 -0.00025
Y11 -0.00574 -0.00577 0.00023
Y12 0.00211 0.00144 -0.00131
Ag1 0.00027 0.00002 0.00001
Ag2 0.00005 0.00063 0.00015
Au1 0.00042 -0.00015 0.00008
Au2 -0.00181 -0.00072 0.00008

Br21 moved by 0.00370 0.01454 0.00000; energy -208261.511406
K1 0.00018 0.00015 -0.00011
K2 -0.00001 0.00008 -0.00023
Br1 0.00009 -0.00064 -0.00002
Br2 -0.00053 0.00033 0.00052
Br3 0.00068 -0.00022 -0.00058
Br4 -0.00042 -0.00047 0.00106
Br5 0.00057 0.00065 0.00017
Br6 -0.00015 0.00028 0.00010
Br7 0.00009 0.00053 0.00025
Br8 -0.00008 0.00016 0.00011
Br9 0.00070 0.00090 -0.00015
Br10 -0.00126 0.00175 0.00015
Br11 0.00022 0.00030 0.00034
Br12 -0.00005 0.00010 -0.00006
Br13 0.00002 0.00095 -0.00066
Br14 0.00003 0.00029 0.00000
Br15 0.00002 -0.00003 -0.00029
Br16 -0.00009 0.00066 0.00003
Br17 0.00016 -0.00043 0.00016
Br18 -0.00009 0.00022 -0.00007
Br19 0.00004 0.00013 -0.00007
Br20 -0.00002 -0.00001 0.00007
Br21 -0.02748 -0.06776 0.00710
Br22 -0.00057 0.00097 0.00373
Br23 0.00015 0.00007 -0.00033
Br24 0.00029 -0.00017 -0.00014
Br25 -0.00382 -0.00158 -0.00588
Br26 0.00120 0.00145 0.00371
Br27 -0.00023 -0.00040 0.00029
Br28 -0.00032 -0.00006 0.00041
Br29 0.00052 0.00043 -0.00003
Br30 0.00161 -0.00142 -0.00009
Br31 0.00022 0.00062 0.00039
Br32 0.00385 0.00361 0.00171
Br33 0.00001 -0.00015 -0.00007
Br34 0.00071 -0.00013 -0.00036
Br35 0.00016 0.00042 0.00053
Br36 0.00245 0.00369 0.00395
Br37 -0.00006 -0.00022 -0.00004
Br38 0.00027 -0.00033 -0.00077
Br39 0.00026 0.00079 0.00042
Br40 -0.00234 0.00528 0.00262
Br41 0.00431 0.00639 -0.00365
Br42 0.00376 0.00065 -0.00217
Y1 0.00004 -0.00090 -0.00020
Y2 0.00039 -0.00203 -0.00051
Y3 -0.00029 -0.00113 -0.00042
Y4 0.00051 -0.00064 0.00056
Y5 0.00817 0.00834 0.00702
Y6 -0.00093 0.00091 0.00074
Y7 0.00035 -0.00042 -0.00223
Y8 0.00014 0.00037 -0.00012
Y9 0.00063 -0.00108 -0.00380
Y10 -0.00050 0.00065 0.00043
Y11 0.01115 0.03875 -0.01482
Y12 -0.00373 -0.00074 0.00223
Ag1 0.00011 -0.00025 0.00012
Ag2 -0.00055 -0.00082 -0.00037
Au1 -0.00087 0.00034 -0.00017
Au2 0.00033 0.00084 -0.00048

Br21 moved by -0.00370 -0.01454 0.00000; energy -208261.511421
K1 -0.00017 -0.00018 0.00015
K2 -0.00003 0.00012 0.00002
Br1 -0.00022 0.00089 0.00040
Br2 0.00032 -0.00034 -0.00062
Br3 -0.00047 -0.00016 0.00090
Br4 0.00041 0.00067 -0.00095
Br5 -0.00050 -0.00070 -0.00012
Br6 0.00008 -0.00035 0.00026
Br7 0.00004 -0.00038 -0.00012
Br8 -0.00008 -0.00018 -0.00008
Br9 -0.00054 -0.00063 0.00013
Br10 0.00114 -0.00180 0.00016
Br11 -0.00027 -0.00048 -0.00056
Br12 0.00001 -0.00027 -0.00020
Br13 0.00000 -0.00078 0.00067
Br14 -0.00017 -0.00037 0.00023
Br15 -0.00007 -0.00010 -0.00018
Br16 -0.00016 0.00012 -0.00006
Br17 -0.00015 0.00006 0.00011
Br18 -0.00017 -0.00049 0.00020
Br19 -0.00014 -0.00005 0.00013
Br20 -0.00007 0.00021 0.00025
Br21 0.02659 0.06483 -0.00564
Br22 0.00051 -0.00094 -0.00362
Br23 -0.00029 0.00002 0.00002
Br24 -0.00004 0.00002 -0.00013
Br25 0.00377 0.00148 0.00562
Br26 -0.00128 -0.00136 -0.00376
Br27 0.00007 0.00034 -0.00027
Br28 0.00039 -0.00005 -0.00040
Br29 -0.00063 -0.00011 0.00002
Br30 -0.00176 0.00131 -0.00014
Br31 0.00000 -0.00067 0.00033
Br32 -0.00395 -0.00367 -0.00192
Br33 0.00017 0.00035 -0.00001
Br34 -0.00048 0.00025 0.00039
Br35 -0.00035 -0.00043 -0.00039
Br36 -0.00233 -0.00353 -0.00389
Br37 0.00005 0.00015 -0.00001
Br38 -0.00013 0.00004 0.00062
Br39 -0.00035 -0.00069 -0.00033
Br40 0.00224 -0.00504 -0.00271
Br41 -0.00390 -0.00639 0.00351
Br42 -0.00357 -0.00060 0.00213
Y1 0.00024 0.00068 0.00003
Y2 -0.00005 0.00186 0.00026
Y3 0.00054 0.00104 0.00013
Y4 -0.00032 0.00038 -0.00070
Y5 -0.00795 -0.00818 -0.00701
Y6 0.00097 -0.00076 -0.00090
Y7 -0.00017 0.00079 0.00239
Y8 -0.00014 -0.00052 0.00039
Y9 -0.00066 0.00094 0.00378
Y10 0.00035 -0.00054 -0.00065
Y11 -0.01031 -0.03608 0.01375
Y12 0.00336 0.00092 -0.00172
Ag1 0.00020 0.00015 -0.00007
Ag2 0.00010 0.00070 0.00028
Au1 0.00077 -0.00084 -0.00016
Au2 -0.00042 -0.00065 0.00002

Br21 moved by 0.00171 0.00164 0.01481; energy -208261.511353
K1 0.00029 -0.00005 -0.00042
K2 0.00000 0.00007 -0.00058
Br1 0.00009 0.00004 0.00013
Br2 -0.00042 0.00031 0.00028
Br3 0.00011 -0.00026 0.00020
Br4 -0.00032 0.00153 0.00232
Br5 0.00000 -0.00013 -0.00030
Br6 0.00018 -0.00012 -0.00038
Br7 0.00022 0.00052 0.00039
Br8 -0.00015 0.00018 0.00064
Br9 0.00005 0.00022 -0.00033
Br10 0.00032 -0.00025 -0.00041
Br11 0.00030 0.00031 0.00067
Br12 -0.00007 0.00008 0.00042
Br13 0.00007 -0.00087 0.00088
Br14 -0.00011 -0.00015 0.00022
Br15 -0.00001 -0.00011 -0.00006
Br16 -0.00005 0.00058 0.00019
Br17 0.00007 -0.00032 0.00051
Br18 -0.00011 -0.00029 0.00034
Br19 0.00005 -0.00003 0.00034
Br20 -0.00006 0.00021 0.00073
Br21 -0.03729 0.00589 -0.07596
Br22 -0.00080 0.00234 0.00495
Br23 0.00202 -0.00071 0.00127
Br24 0.00014 0.00008 0.00050
Br25 0.00040 -0.00630 0.00497
Br26 0.00170 0.00179 0.00528
Br27 -0.00052 -0.00023 0.00052
Br28 -0.00050 -0.00004 0.00061
Br29 0.00022 0.00027 -0.00017
Br30 0.00196 -0.00093 -0.00162
Br31 0.00036 -0.00011 0.00006
Br32 0.00130 0.00239 -0.00066
Br33 0.00015 0.00003 0.00026
Br34 0.00032 -0.00003 -0.00005
Br35 0.00006 0.00015 0.00045
Br36 0.00139 0.00321 0.00064
Br37 0.00003 -0.00009 0.00027
Br38 0.00001 -0.00014 -0.00022
Br39 0.00005 0.00046 0.00021
Br40 -0.00052 0.00211 -0.00049
Br41 0.00043 0.00038 -0.00014
Br42 0.00008 -0.00016 -0.00046
Y1 0.00015 -0.00051 -0.00121
Y2 -0.00051 -0.00013 0.00132
Y3 0.00036 0.00014 -0.00122
Y4 -0.00033 0.00112 -0.00021
Y5 0.03131 0.00738 0.04681
Y6 -0.00061 -0.00029 -0.00146
Y7 0.00062 -0.00088 -0.00305
Y8 0.00041 -0.00005 -0.00136
Y9 0.00042 -0.00200 -0.00117
Y10 -0.00025 0.00027 -0.00061
Y11 -0.00278 -0.01634 0.01484
Y12 -0.00046 0.00006 0.00115
Ag1 0.00003 -0.00002 0.00001
Ag2 -0.00061 -0.00068 0.00007
Au1 -0.00008 0.00010 0.00004
Au2 0.00093 0.00002 0.00005

Br21 moved by -0.00171 -0.00164 -0.01481; energy -208261.511340
K1 -0.00028 0.00002 0.00046
K2 -0.00004 0.00013 0.00037
Br1 -0.00022 0.00022 0.00025
Br2 0.00022 -0.00032 -0.00039
Br3 0.00011 -0.00013 0.00013
Br4 0.00030 -0.00125 -0.00212
Br5 0.00005 0.00008 0.00035
Br6 -0.00024 0.00004 0.00072
Br7 -0.00009 -0.00039 -0.00026
Br8 -0.00001 -0.00019 -0.00061
Br9 0.00010 0.00005 0.00032
Br10 -0.00047 0.00027 0.00071
Br11 -0.00035 -0.00050 -0.00089
Br12 0.00004 -0.00026 -0.00067
Br13 -0.00006 0.00101 -0.00086
Br14 -0.00003 0.00007 0.00000
Br15 -0.00005 -0.00002 -0.00041
Br16 -0.00021 0.00020 -0.00022
Br17 -0.00007 -0.00003 -0.00024
Br18 -0.00015 0.00003 -0.00020
Br19 -0.00016 0.00011 -0.00028
Br20 -0.00002 -0.00001 -0.00042
Br21 0.03948 -0.00530 0.07822
Br22 0.00076 -0.00238 -0.00496
Br23 -0.00210 0.00077 -0.00156
Br24 0.00011 -0.00024 -0.00077
Br25 -0.00044 0.00637 -0.00532
Br26 -0.00180 -0.00171 -0.00545
Br27 0.00037 0.00017 -0.00050
Br28 0.00058 -0.00007 -0.00061
Br29 -0.00033 0.00004 0.00016
Br30 -0.00214 0.00082 0.00141
Br31 -0.00014 0.00005 0.00067
Br32 -0.00130 -0.00238 0.00053
Br33 0.00004 0.00019 -0.00033
Br34 -0.00011 0.00016 0.00010
Br35 -0.00024 -0.00017 -0.00032
Br36 -0.00130 -0.00308 -0.00066
Br37 -0.00003 0.00002 -0.00032
Br38 0.00013 -0.00014 0.00009
Br39 -0.00014 -0.00036 -0.00012
Br40 0.00048 -0.00202 0.00032
Br41 -0.00012 -0.00055 0.00008
Br42 0.00003 0.00021 0.00046
Y1 0.00013 0.00030 0.00104
Y2 0.00085 -0.00002 -0.00157
Y3 -0.00011 -0.00022 0.00094
Y4 0.00052 -0.00135 0.00009
Y5 -0.03320 -0.00797 -0.04889
Y6 0.00064 0.00043 0.00129
Y7 -0.00045 0.00127 0.00324
Y8 -0.00041 -0.00011 0.00162
Y9 -0.00046 0.00183 0.00122
Y10 0.00011 -0.00017 0.00037
Y11 0.00268 0.01628 -0.01449
Y12 0.00016 0.00013 -0.00070
Ag1 0.00028 -0.00007 0.00003
Ag2 0.00016 0.00058 -0.00017
Au1 -0.00003 -0.00058 -0.00035
Au2 -0.00102 0.00017 -0.00051

Br22 moved by 0.01500 0.00003 0.00001; energy -208261.511394
K1 -0.00006 0.00002 0.00005
K2 -0.00004 0.00008 -0.00010
Br1 0.00006 0.00010 -0.00003
Br2 -0.00007 -0.00003 -0.00006
Br3 0.00028 -0.00020 -0.00008
Br4 -0.00004 0.00007 0.00008
Br5 0.00014 -0.00029 0.00025
Br6 0.00027 -0.00002 0.00032
Br7 0.00100 0.00210 0.00131
Br8 -0.00021 0.00013 0.00014
Br9 0.00065 -0.00178 0.00032
Br10 0.00061 -0.00028 0.00116
Br11 0.00176 0.00089 0.00137
Br12 -0.00001 0.00008 0.00003
Br13 -0.00014 0.00013 0.00012
Br14 -0.00017 -0.00008 0.00027
Br15 0.00009 -0.00007 -0.00030
Br16 0.00020 0.00060 0.00002
Br17 0.00041 -0.00039 0.00011
Br18 0.00001 0.00008 0.00004
Br19 0.00008 0.00013 0.00008
Br20 0.00015 0.00004 -0.00007
Br21 -0.00171 -0.00011 -0.00058
Br22 -0.07330 0.01468 -0.01130
Br23 0.00008 0.00019 -0.00017
Br24 0.00017 -0.00007 -0.00050
Br25 -0.00107 -0.00288 -0.00066
Br26 0.00952 -0.00112 0.00316
Br27 -0.00110 -0.00030 -0.00025
Br28 -0.00055 -0.00016 -0.00263
Br29 0.00245 0.00005 0.00072
Br30 0.00359 -0.00179 -0.00116
Br31 0.00052 -0.00016 0.00030
Br32 0.00346 0.00229 -0.00311
Br33 0.00085 0.00086 -0.00075
Br34 0.00041 -0.00025 0.00000
Br35 -0.00013 0.00003 0.00003
Br36 -0.00009 0.00003 -0.00001
Br37 0.00007 0.00015 -0.00016
Br38 0.00004 -0.00017 -0.00017
Br39 -0.00010 0.00009 -0.00001
Br40 -0.00012 0.00008 -0.00011
Br41 -0.00015 -0.00008 0.00006
Br42 0.00012 0.00049 0.00012
Y1 -0.00037 -0.00108 -0.00031
Y2 -0.00149 0.00055 -0.00087
Y3 0.00040 -0.00015 -0.00026
Y4 -0.00027 -0.00037 -0.00087
Y5 0.03325 -0.01246 -0.01469
Y6 -0.00056 0.00002 0.00036
Y7 0.02322 0.00258 0.02740
Y8 -0.00020 -0.00093 0.00158
Y9 0.00005 -0.00008 0.00009
Y10 -0.00090 -0.00037 0.00010
Y11 0.00106 -0.00036 0.00005
Y12 0.00006 0.00080 0.00005
Ag1 -0.00024 0.00004 0.00018
Ag2 -0.00101 -0.00100 0.00009
Au1 -0.00112 -0.00020 -0.00074
Au2 0.00021 -0.00012 0.00001

Br22 moved by -0.01500 -0.00003 -0.00001; energy -208261.511386
K1 0.00007 -0.00005 -0.00002
K2 -0.00001 0.00011 -0.00011
Br1 -0.00019 0.00016 0.00041
Br2 -0.00013 0.00001 -0.00005
Br3 -0.00006 -0.00018 0.00040
Br4 0.00003 0.00015 0.00004
Br5 -0.00008 0.00024 -0.00020
Br6 -0.00035 -0.00006 0.00004
Br7 -0.00084 -0.00196 -0.00118
Br8 0.00005 -0.00014 -0.00011
Br9 -0.00049 0.00202 -0.00033
Br10 -0.00075 0.00029 -0.00085
Br11 -0.00179 -0.00105 -0.00153
Br12 -0.00002 -0.00025 -0.00028
Br13 0.00014 0.00005 -0.00012
Br14 0.00002 0.00000 -0.00004
Br15 -0.00015 -0.00006 -0.00017
Br16 -0.00045 0.00018 -0.00005
Br17 -0.00040 0.00003 0.00015
Br18 -0.00027 -0.00034 0.00010
Br19 -0.00018 -0.00006 -0.00001
Br20 -0.00024 0.00016 0.00039
Br21 0.00170 0.00013 0.00057
Br22 0.07491 -0.01546 0.01107
Br23 -0.00020 -0.00011 -0.00013
Br24 0.00009 -0.00008 0.00024
Br25 0.00107 0.00280 0.00041
Br26 -0.00986 0.00127 -0.00337
Br27 0.00092 0.00021 0.00031
Br28 0.00061 0.00004 0.00262
Br29 -0.00245 0.00023 -0.00069
Br30 -0.00380 0.00168 0.00092
Br31 -0.00029 0.00010 0.00042
Br32 -0.00346 -0.00229 0.00303
Br33 -0.00064 -0.00063 0.00065
Br34 -0.00018 0.00038 0.00004
Br35 -0.00005 -0.00004 0.00011
Br36 0.00014 0.00005 0.00000
Br37 -0.00008 -0.00022 0.00011
Br38 0.00009 -0.00012 0.00003
Br39 0.00001 0.00002 0.00011
Br40 0.00007 0.00005 -0.00001
Br41 0.00050 -0.00003 -0.00015
Br42 0.00002 -0.00040 -0.00013
Y1 0.00063 0.00085 0.00012
Y2 0.00182 -0.00068 0.00062
Y3 -0.00015 0.00006 -0.00003
Y4 0.00047 0.00013 0.00072
Y5 -0.03432 0.01347 0.01616
Y6 0.00060 0.00012 -0.00053
Y7 -0.02314 -0.00232 -0.02813
Y8 0.00023 0.00076 -0.00131
Y9 -0.00009 -0.00009 -0.00008
Y10 0.00074 0.00046 -0.00031
Y11 -0.00118 0.00023 0.00010
Y12 -0.00038 -0.00064 0.00044
Ag1 0.00054 -0.00013 -0.00013
Ag2 0.00055 0.00090 -0.00018
Au1 0.00098 -0.00028 0.00041
Au2 -0.00032 0.00031 -0.00047

Br22 moved by 0.00370 0.01454 0.00000; energy -208261.511778
K1 0.00003 0.00001 -0.00011
K2 -0.00002 0.00000 -0.00017
Br1 -0.00009 0.00008 0.00035
Br2 -0.00017 0.00009 0.00010
Br3 0.00007 -0.00023 0.00023
Br4 -0.00004 0.00011 0.00025
Br5 0.00008 0.00014 -0.00011
Br6 -0.00001 -0.00002 0.00014
Br7 0.00356 0.00315 0.00291
Br8 -0.00013 0.00020 0.00040
Br9 -0.00071 0.00225 -0.00018
Br10 -0.00013 0.00028 -0.00030
Br11 0.00133 0.00115 0.00124
Br12 0.00011 0.00017 0.00036
Br13 -0.00006 0.00003 0.00011
Br14 -0.00014 -0.00004 0.00020
Br15 0.00003 0.00007 -0.00028
Br16 0.00017 0.00040 -0.00014
Br17 0.00006 -0.00022 0.00012
Br18 0.00024 0.00047 0.00001
Br19 -0.00004 -0.00001 0.00017
Br20 -0.00005 0.00005 0.00034
Br21 -0.00023 0.00088 0.00206
Br22 -0.00373 -0.02219 -0.01704
Br23 -0.00005 -0.00005 0.00000
Br24 0.00014 -0.00013 0.00004
Br25 -0.00222 0.00752 0.00218
Br26 0.00055 -0.00217 -0.00080
Br27 -0.00052 -0.00050 -0.00172
Br28 -0.00108 -0.00030 0.00188
Br29 0.00014 0.00013 0.00011
Br30 -0.00105 0.00074 0.00029
Br31 0.00012 0.00010 0.00015
Br32 0.00288 -0.00010 -0.00214
Br33 0.00030 0.00018 -0.00035
Br34 0.00010 0.00016 -0.00015
Br35 -0.00001 0.00013 0.00020
Br36 0.00017 0.00023 0.00043
Br37 -0.00005 -0.00013 -0.00001
Br38 0.00003 -0.00014 -0.00023
Br39 0.00004 0.00019 0.00018
Br40 -0.00004 0.00034 0.00044
Br41 0.00049 0.00032 -0.00022
Br42 0.00053 0.00054 -0.00012
Y1 -0.00117 -0.00127 -0.00138
Y2 0.00013 0.00002 0.00025
Y3 0.00017 -0.00025 -0.00074
Y4 0.00009 0.00006 -0.00035
Y5 -0.00194 0.00494 0.00341
Y6 0.00009 0.00015 -0.00066
Y7 0.00608 0.00385 0.01013
Y8 0.00000 0.00113 -0.00006
Y9 -0.00006 -0.00042 -0.00061
Y10 -0.00014 -0.00002 0.00019
Y11 -0.00182 -0.00142 -0.00158
Y12 -0.00052 -0.00081 0.00087
Ag1 0.00016 -0.00023 0.00016
Ag2 -0.00100 0.00005 0.00030
Au1 -0.00036 0.00008 -0.00046
Au2 -0.00025 0.00025 -0.00028

Br22 moved by -0.00370 -0.01454 0.00000; energy -208261.511778
K1 -0.00002 -0.00004 0.00014
K2 -0.00002 0.00020 -0.00004
Br1 -0.00003 0.00018 0.00003
Br2 -0.00003 -0.00011 -0.00021
Br3 0.00015 -0.00016 0.00009
Br4 0.00003 0.00011 -0.00013
Br5 -0.00002 -0.00019 0.00016
Br6 -0.00006 -0.00006 0.00022
Br7 -0.00351 -0.00310 -0.00287
Br8 -0.00004 -0.00022 -0.00037
Br9 0.00091 -0.00206 0.00016
Br10 -0.00001 -0.00028 0.00062
Br11 -0.00135 -0.00132 -0.00142
Br12 -0.00014 -0.00034 -0.00062
Br13 0.00007 0.00015 -0.00011
Br14 0.00000 -0.00004 0.00003
Br15 -0.00009 -0.00019 -0.00019
Br16 -0.00042 0.00038 0.00011
Br17 -0.00006 -0.00014 0.00014
Br18 -0.00051 -0.00073 0.00013
Br19 -0.00006 0.00009 -0.00011
Br20 -0.00004 0.00015 -0.00003
Br21 0.00021 -0.00086 -0.00204
Br22 0.00354 0.02214 0.01708
Br23 -0.00007 0.00013 -0.00030
Br24 0.00012 -0.00003 -0.00031
Br25 0.00211 -0.00739 -0.00238
Br26 -0.00059 0.00227 0.00072
Br27 0.00036 0.00044 0.00172
Br28 0.00115 0.00020 -0.00188
Br29 -0.00025 0.00018 -0.00012
Br30 0.00091 -0.00087 -0.00054
Br31 0.00009 -0.00016 0.00057
Br32 -0.00291 0.00013 0.00204
Br33 -0.00011 0.00004 0.00027
Br34 0.00013 -0.00004 0.00019
Br35 -0.00017 -0.00015 -0.00006
Br36 -0.00011 -0.00015 -0.00043
Br37 0.00004 0.00006 -0.00004
Br38 0.00011 -0.00014 0.00008
Br39 -0.00013 -0.00009 -0.00008
Br40 0.00000 -0.00021 -0.00056
Br41 -0.00015 -0.00043 0.00013
Br42 -0.00037 -0.00046 0.00011
Y1 0.00145 0.00104 0.00123
Y2 0.00020 -0.00017 -0.00050
Y3 0.00008 0.00017 0.00045
Y4 0.00011 -0.00030 0.00021
Y5 0.00240 -0.00498 -0.00321
Y6 -0.00005 -0.00001 0.00050
Y7 -0.00579 -0.00334 -0.00988
Y8 0.00000 -0.00130 0.00032
Y9 0.00002 0.00026 0.00062
Y10 -0.00001 0.00012 -0.00041
Y11 0.00167 0.00130 0.00171
Y12 0.00019 0.00098 -0.00039
Ag1 0.00014 0.00014 -0.00011
Ag2 0.00055 -0.00016 -0.00040
Au1 0.00024 -0.00057 0.00015
Au2 0.00014 -0.00007 -0.00017

Br22 moved by 0.00171 0.00164 0.01481; energy -208261.511361
K1 0.00005 0.00011 -0.00055
K2 -0.00021 0.00027 -0.00044
Br1 -0.00025 0.00009 0.00089
Br2 -0.00024 0.00011 0.00040
Br3 -0.00028 -0.00010 0.00083
Br4 -0.00010 -0.00002 0.00073
Br5 -0.00002 0.00006 -0.00035
Br6 -0.00018 -0.00006 0.00047
Br7 0.00324 0.00387 0.00057
Br8 -0.00012 0.00050 0.00087
Br9 -0.00006 0.00035 -0.00066
Br10 0.00094 -0.00075 0.00184
Br11 0.00580 0.00383 0.00615
Br12 0.00015 0.00048 0.00080
Br13 -0.00036 -0.00004 0.00049
Br14 -0.00039 -0.00019 0.00061
Br15 0.00000 -0.00001 -0.00045
Br16 0.00048 0.00058 -0.00049
Br17 0.00033 -0.00048 -0.00001
Br18 0.00042 0.00066 -0.00027
Br19 0.00015 0.00010 0.00079
Br20 -0.00037 0.00027 0.00121
Br21 -0.00032 0.00392 0.00481
Br22 -0.01662 -0.01567 -0.07486
Br23 0.00006 0.00001 0.00050
Br24 -0.00023 0.00020 0.00119
Br25 -0.00057 0.00390 -0.00078
Br26 0.00505 -0.00174 -0.00413
Br27 -0.00157 -0.00333 0.00414
Br28 -0.00337 0.00097 0.00528
Br29 0.00050 0.00004 0.00020
Br30 -0.00438 0.00244 0.00142
Br31 0.00025 -0.00038 -0.00035
Br32 -0.00441 -0.00175 0.00155
Br33 -0.00060 -0.00040 -0.00035
Br34 0.00012 -0.00012 -0.00079
Br35 0.00007 -0.00003 0.00071
Br36 0.00018 0.00046 0.00077
Br37 -0.00048 -0.00058 0.00004
Br38 -0.00003 -0.00031 -0.00092
Br39 0.00018 0.00009 0.00073
Br40 -0.00007 0.00057 0.00066
Br41 0.00063 0.00050 -0.00044
Br42 0.00058 0.00087 -0.00032
Y1 -0.00198 -0.00374 -0.00036
Y2 -0.00033 0.00099 0.00094
Y3 0.00034 -0.00020 -0.00227
Y4 -0.00009 -0.00014 -0.00225
Y5 -0.00332 0.00290 0.01204
Y6 0.00081 -0.00039 -0.00281
Y7 0.02046 0.00454 0.04185
Y8 0.00329 0.00153 -0.00212
Y9 -0.00003 -0.00035 -0.00177
Y10 -0.00009 0.00088 0.00116
Y11 -0.00165 -0.00344 -0.00061
Y12 -0.00048 -0.00072 0.00219
Ag1 -0.00004 -0.00028 0.00074
Ag2 -0.00105 -0.00009 0.00139
Au1 0.00037 -0.00110 0.00006
Au2 -0.00018 0.00030 -0.00065

Br22 moved by -0.00171 -0.00164 -0.01481; energy -208261.511344
K1 -0.00004 -0.00014 0.00059
K2 0.00017 -0.00007 0.00023
Br1 0.00013 0.00016 -0.00052
Br2 0.00003 -0.00012 -0.00051
Br3 0.00050 -0.00029 -0.00051
Br4 0.00010 0.00025 -0.00061
Br5 0.00008 -0.00011 0.00040
Br6 0.00011 -0.00002 -0.00012
Br7 -0.00313 -0.00377 -0.00042
Br8 -0.00004 -0.00052 -0.00085
Br9 0.00021 -0.00005 0.00064
Br10 -0.00107 0.00073 -0.00150
Br11 -0.00594 -0.00408 -0.00648
Br12 -0.00019 -0.00066 -0.00106
Br13 0.00037 0.00022 -0.00049
Br14 0.00025 0.00011 -0.00038
Br15 -0.00005 -0.00012 -0.00002
Br16 -0.00073 0.00020 0.00046
Br17 -0.00033 0.00012 0.00028
Br18 -0.00069 -0.00093 0.00041
Br19 -0.00026 -0.00002 -0.00073
Br20 0.00029 -0.00007 -0.00089
Br21 0.00027 -0.00380 -0.00466
Br22 0.01892 0.01593 0.07781
Br23 -0.00019 0.00007 -0.00081
Br24 0.00049 -0.00036 -0.00146
Br25 0.00055 -0.00401 0.00049
Br26 -0.00512 0.00184 0.00409
Br27 0.00142 0.00333 -0.00419
Br28 0.00350 -0.00113 -0.00540
Br29 -0.00060 0.00027 -0.00020
Br30 0.00420 -0.00255 -0.00164
Br31 -0.00004 0.00032 0.00107
Br32 0.00439 0.00178 -0.00170
Br33 0.00079 0.00061 0.00029
Br34 0.00011 0.00024 0.00083
Br35 -0.00025 0.00002 -0.00057
Br36 -0.00013 -0.00038 -0.00078
Br37 0.00048 0.00051 -0.00008
Br38 0.00017 0.00003 0.00079
Br39 -0.00028 0.00001 -0.00064
Br40 0.00003 -0.00044 -0.00079
Br41 -0.00029 -0.00061 0.00034
Br42 -0.00043 -0.00080 0.00030
Y1 0.00228 0.00357 0.00016
Y2 0.00067 -0.00115 -0.00117
Y3 -0.00009 0.00011 0.00200
Y4 0.00028 -0.00010 0.00213
Y5 0.00319 -0.00262 -0.01162
Y6 -0.00078 0.00054 0.00266
Y7 -0.02210 -0.00458 -0.04463
Y8 -0.00332 -0.00171 0.00237
Y9 -0.00002 0.00018 0.00180
Y10 -0.00005 -0.00077 -0.00140
Y11 0.00151 0.00330 0.00080
Y12 0.00015 0.00088 -0.00171
Ag1 0.00035 0.00018 -0.00070
Ag2 0.00060 -0.00002 -0.00149
Au1 -0.00049 0.00061 -0.00037
Au2 0.00008 -0.00011 0.00019

Br23 moved by 0.01500 0.00003 0.00001; energy -208261.511630
K1 -0.00042 -0.00053 -0.00021
K2 -0.00012 0.00005 -0.00004
Br1 0.00257 0.00453 0.00123
Br2 0.00006 0.00009 -0.00015
Br3 0.00431 -0.00175 0.00172
Br4 0.00016 0.00037 -0.00001
Br5 0.00000 0.00036 0.00012
Br6 -0.00109 -0.00129 0.00035
Br7 0.00008 0.00000 0.00008
Br8 0.00001 -0.00008 -0.00050
Br9 0.00006 0.00029 0.00027
Br10 0.00092 0.00343 0.00288
Br11 -0.00003 -0.00018 -0.00007
Br12 0.00047 -0.00022 -0.00045
Br13 0.00443 0.00335 -0.00331
Br14 0.00186 0.00249 -0.00155
Br15 -0.00001 0.00001 -0.00021
Br16 -0.00001 0.00025 0.00011
Br17 0.00002 -0.00002 0.00027
Br18 -0.00008 -0.00015 0.00006
Br19 -0.00270 -0.00258 0.00057
Br20 0.00119 0.00086 0.00454
Br21 0.00360 -0.00067 0.00171
Br22 0.00011 -0.00003 0.00016
Br23 -0.04205 -0.01864 -0.02926
Br24 -0.00133 0.00019 0.00003
Br25 0.00018 0.00003 0.00000
Br26 0.00001 0.00001 0.00005
Br27 -0.00032 0.00001 0.00018
Br28 -0.00018 -0.00015 0.00020
Br29 -0.00044 -0.00005 -0.00030
Br30 0.00051 -0.00004 -0.00080
Br31 -0.00018 0.00005 0.00061
Br32 0.00014 -0.00033 -0.00034
Br33 0.00014 0.00028 0.00020
Br34 0.00003 0.00019 0.00011
Br35 0.00040 0.00060 -0.00012
Br36 0.00032 -0.00058 0.00002
Br37 0.00001 0.00023 0.00008
Br38 0.00002 -0.00004 0.00010
Br39 0.00035 0.00028 0.00021
Br40 0.00009 0.00005 -0.00009
Br41 0.00019 0.00001 -0.00001
Br42 0.00010 -0.00004 0.00003
Y1 -0.00022 0.00020 0.00012
Y2 0.00188 -0.00115 -0.00124
Y3 -0.00196 -0.00173 0.00138
Y4 0.00529 0.00684 -0.00034
Y5 -0.00135 0.00025 0.00067
Y6 0.02039 0.00591 0.02431
Y7 0.00021 0.00028 -0.00025
Y8 0.00130 -0.00088 -0.00100
Y9 -0.00053 -0.00048 0.00009
Y10 0.00001 -0.00032 -0.00036
Y11 -0.00015 0.00011 -0.00001
Y12 -0.00004 -0.00016 -0.00012
Ag1 0.00017 -0.00004 -0.00009
Ag2 -0.00019 0.00000 -0.00014
Au1 0.00017 -0.00005 0.00010
Au2 0.00168 0.00060 -0.00161

Br23 moved by -0.01500 -0.00003 -0.00001; energy -208261.511634
K1 0.00042 0.00049 0.00024
K2 0.00007 0.00015 -0.00017
Br1 -0.00266 -0.00420 -0.00082
Br2 -0.00027 -0.00010 0.00004
Br3 -0.00398 0.00132 -0.00133
Br4 -0.00017 -0.00015 0.00013
Br5 0.00007 -0.00040 -0.00006
Br6 0.00102 0.00122 0.00001
Br7 0.00006 0.00014 0.00005
Br8 -0.00017 0.00006 0.00053
Br9 0.00010 -0.00002 -0.00028
Br10 -0.00107 -0.00347 -0.00259
Br11 -0.00002 0.00000 -0.00014
Br12 -0.00051 0.00004 0.00019
Br13 -0.00450 -0.00325 0.00338
Br14 -0.00198 -0.00254 0.00175
Br15 -0.00005 -0.00013 -0.00026
Br16 -0.00025 0.00053 -0.00014
Br17 -0.00002 -0.00034 -0.00001
Br18 -0.00018 -0.00011 0.00007
Br19 0.00257 0.00267 -0.00054
Br20 -0.00126 -0.00066 -0.00421
Br21 -0.00373 0.00074 -0.00177
Br22 -0.00017 0.00003 -0.00007
Br23 0.04146 0.01842 0.02796
Br24 0.00158 -0.00035 -0.00031
Br25 -0.00019 -0.00009 -0.00024
Br26 -0.00010 0.00008 -0.00015
Br27 0.00016 -0.00007 -0.00017
Br28 0.00026 0.00004 -0.00020
Br29 0.00033 0.00035 0.00029
Br30 -0.00068 -0.00008 0.00054
Br31 0.00040 -0.00011 0.00012
Br32 -0.00014 0.00036 0.00019
Br33 0.00005 -0.00007 -0.00028
Br34 0.00019 -0.00007 -0.00007
Br35 -0.00058 -0.00062 0.00026
Br36 -0.00026 0.00066 -0.00002
Br37 -0.00002 -0.00030 -0.00013
Br38 0.00012 -0.00024 -0.00025
Br39 -0.00044 -0.00018 -0.00012
Br40 -0.00014 0.00009 -0.00003
Br41 0.00016 -0.00012 -0.00008
Br42 0.00005 0.00011 -0.00005
Y1 0.00050 -0.00041 -0.00029
Y2 -0.00156 0.00099 0.00098
Y3 0.00220 0.00167 -0.00166
Y4 -0.00502 -0.00711 0.00019
Y5 0.00170 -0.00017 -0.00041
Y6 -0.01997 -0.00548 -0.02343
Y7 -0.00003 0.00010 0.00042
Y8 -0.00129 0.00072 0.00127
Y9 0.00049 0.00032 -0.00008
Y10 -0.00016 0.00042 0.00014
Y11 0.00001 -0.00023 0.00015
Y12 -0.00029 0.00032 0.00061
Ag1 0.00013 -0.00005 0.00014
Ag2 -0.00026 -0.00010 0.00004
Au1 -0.00027 -0.00043 -0.00043
Au2 -0.00170 -0.00039 0.00110

Br23 moved by 0.00370 0.01454 0.00000; energy -208261.511341
K1 -0.00047 -0.00070 -0.00040
K2 -0.00007 -0.00010 0.00004
Br1 0.00527 0.00589 0.00306
Br2 -0.00031 0.00053 -0.00003
Br3 0.00189 -0.00175 0.00038
Br4 0.00020 0.00055 -0.00003
Br5 0.00034 0.00069 0.00038
Br6 -0.00264 0.00453 0.00345
Br7 0.00001 -0.00010 0.00001
Br8 0.00014 -0.00018 -0.00071
Br9 0.00028 0.00052 0.00049
Br10 0.00222 0.00380 0.00460
Br11 -0.00011 -0.00033 -0.00014
Br12 0.00049 -0.00027 -0.00062
Br13 0.00439 0.00109 -0.00276
Br14 0.00401 0.00662 -0.00402
Br15 0.00002 0.00021 -0.00038
Br16 -0.00001 0.00018 0.00003
Br17 0.00003 0.00005 0.00027
Br18 -0.00010 -0.00010 0.00001
Br19 -0.00352 -0.00128 -0.00554
Br20 0.00101 0.00089 0.00408
Br21 0.00011 0.00006 -0.00021
Br22 0.00015 -0.00013 0.00004
Br23 -0.02777 -0.07560 0.00806
Br24 -0.00042 0.00078 0.00306
Br25 0.00007 0.00007 -0.00022
Br26 -0.00009 -0.00010 -0.00013
Br27 -0.00041 -0.00002 0.00036
Br28 -0.00015 -0.00037 0.00029
Br29 -0.00037 -0.00028 0.00071
Br30 0.00038 -0.00027 -0.00064
Br31 -0.00034 0.00004 0.00091
Br32 0.00010 -0.00055 -0.00027
Br33 0.00031 0.00045 0.00037
Br34 0.00012 0.00029 0.00003
Br35 0.00062 0.00082 -0.00011
Br36 -0.00119 0.00222 -0.00003
Br37 0.00013 0.00044 0.00006
Br38 0.00007 0.00002 -0.00002
Br39 0.00051 0.00063 0.00033
Br40 -0.00033 0.00038 0.00007
Br41 0.00029 0.00029 -0.00016
Br42 0.00012 0.00082 -0.00049
Y1 -0.00022 0.00045 0.00053
Y2 0.00110 -0.00096 -0.00377
Y3 -0.00339 -0.00094 0.00188
Y4 0.01105 0.04450 -0.01462
Y5 -0.00069 0.00092 0.00129
Y6 0.00692 0.00877 0.00426
Y7 0.00028 0.00058 -0.00011
Y8 0.00033 -0.00090 -0.00206
Y9 0.00049 -0.00188 -0.00065
Y10 -0.00018 -0.00070 -0.00015
Y11 0.00052 -0.00072 0.00063
Y12 -0.00065 -0.00100 0.00001
Ag1 0.00020 -0.00007 -0.00006
Ag2 -0.00018 0.00013 -0.00011
Au1 -0.00007 0.00039 -0.00017
Au2 -0.00048 0.00065 -0.00102

Br23 moved by -0.00370 -0.01454 0.00000; energy -208261.511323
K1 0.00048 0.00068 0.00042
K2 0.00002 0.00030 -0.00025
Br1 -0.00525 -0.00550 -0.00257
Br2 0.00011 -0.00054 -0.00008
Br3 -0.00170 0.00137 -0.00007
Br4 -0.00021 -0.00034 0.00015
Br5 -0.00027 -0.00075 -0.00033
Br6 0.00263 -0.00470 -0.00314
Br7 0.00012 0.00024 0.00012
Br8 -0.00031 0.00017 0.00074
Br9 -0.00013 -0.00026 -0.00051
Br10 -0.00243 -0.00388 -0.00438
Br11 0.00006 0.00014 -0.00007
Br12 -0.00053 0.00010 0.00037
Br13 -0.00443 -0.00090 0.00279
Br14 -0.00423 -0.00683 0.00432
Br15 -0.00008 -0.00034 -0.00009
Br16 -0.00025 0.00061 -0.00006
Br17 -0.00002 -0.00041 0.00000
Br18 -0.00017 -0.00017 0.00013
Br19 0.00344 0.00140 0.00564
Br20 -0.00110 -0.00069 -0.00380
Br21 -0.00011 -0.00005 0.00024
Br22 -0.00021 0.00013 0.00005
Br23 0.02851 0.07903 -0.00985
Br24 0.00068 -0.00095 -0.00334
Br25 -0.00009 -0.00013 -0.00002
Br26 0.00000 0.00019 0.00004
Br27 0.00025 -0.00004 -0.00035
Br28 0.00023 0.00026 -0.00028
Br29 0.00026 0.00060 -0.00071
Br30 -0.00056 0.00015 0.00040
Br31 0.00056 -0.00010 -0.00018
Br32 -0.00009 0.00058 0.00012
Br33 -0.00013 -0.00025 -0.00044
Br34 0.00011 -0.00017 0.00001
Br35 -0.00081 -0.00084 0.00025
Br36 0.00122 -0.00206 0.00003
Br37 -0.00014 -0.00051 -0.00011
Br38 0.00007 -0.00031 -0.00013
Br39 -0.00061 -0.00053 -0.00024
Br40 0.00028 -0.00025 -0.00019
Br41 0.00006 -0.00040 0.00007
Br42 0.00003 -0.00074 0.00046
Y1 0.00051 -0.00067 -0.00071
Y2 -0.00078 0.00079 0.00356
Y3 0.00369 0.00084 -0.00220
Y4 -0.01182 -0.04800 0.01574
Y5 0.00105 -0.00086 -0.00105
Y6 -0.00679 -0.00869 -0.00425
Y7 -0.00010 -0.00020 0.00029
Y8 -0.00033 0.00076 0.00234
Y9 -0.00053 0.00173 0.00067
Y10 0.00003 0.00081 -0.00007
Y11 -0.00066 0.00061 -0.00049
Y12 0.00032 0.00117 0.00048
Ag1 0.00010 -0.00003 0.00011
Ag2 -0.00027 -0.00023 0.00002
Au1 -0.00004 -0.00088 -0.00015
Au2 0.00036 -0.00046 0.00057

Br23 moved by 0.00171 0.00164 0.01481; energy -208261.511377
K1 -0.00048 -0.00051 0.00001
K2 -0.00008 0.00011 -0.00017
Br1 0.00200 0.00378 -0.00128
Br2 0.00022 -0.00011 -0.00044
Br3 0.00217 -0.00105 -0.00172
Br4 0.00022 0.00030 -0.00035
Br5 0.00012 0.00046 0.00021
Br6 -0.00065 0.00216 0.00010
Br7 0.00005 0.00001 0.00038
Br8 -0.00018 0.00002 -0.00002
Br9 0.00016 0.00030 0.00045
Br10 0.00143 0.00384 0.00148
Br11 0.00003 -0.00017 0.00023
Br12 0.00016 -0.00014 -0.00013
Br13 -0.00072 -0.00055 -0.00022
Br14 0.00013 0.00044 0.00011
Br15 0.00002 -0.00010 0.00007
Br16 -0.00009 0.00032 0.00046
Br17 0.00002 0.00001 0.00039
Br18 -0.00017 -0.00023 0.00028
Br19 0.00035 -0.00608 0.00439
Br20 0.00132 0.00117 0.00588
Br21 0.00205 -0.00066 0.00141
Br22 -0.00002 0.00014 0.00070
Br23 -0.03606 0.00576 -0.07352
Br24 -0.00061 0.00188 0.00412
Br25 0.00004 -0.00015 0.00018
Br26 -0.00015 0.00012 0.00057
Br27 -0.00065 -0.00003 0.00063
Br28 -0.00049 -0.00025 0.00057
Br29 -0.00076 0.00151 0.00232
Br30 -0.00018 -0.00010 -0.00007
Br31 -0.00020 0.00025 0.00083
Br32 0.00010 -0.00011 -0.00016
Br33 0.00043 0.00050 0.00081
Br34 0.00008 0.00022 0.00053
Br35 -0.00016 0.00005 -0.00023
Br36 0.00038 -0.00030 -0.00053
Br37 0.00023 0.00044 0.00034
Br38 0.00003 0.00004 0.00051
Br39 -0.00011 -0.00007 -0.00035
Br40 0.00001 -0.00009 -0.00047
Br41 0.00013 -0.00013 0.00007
Br42 0.00003 -0.00070 0.00062
Y1 0.00013 0.00009 -0.00086
Y2 0.00096 -0.00195 -0.00168
Y3 0.00003 -0.00001 0.00062
Y4 -0.00201 -0.01603 0.01380
Y5 -0.00033 -0.00022 -0.00126
Y6 0.02917 0.00639 0.04629
Y7 0.00062 0.00024 -0.00152
Y8 0.00074 -0.00141 -0.00324
Y9 -0.00053 -0.00002 0.00143
Y10 -0.00013 -0.00046 -0.00122
Y11 -0.00033 0.00110 -0.00013
Y12 0.00004 0.00021 -0.00077
Ag1 0.00015 -0.00006 -0.00045
Ag2 -0.00010 -0.00014 -0.00055
Au1 0.00042 -0.00015 -0.00005
Au2 0.00105 0.00010 0.00055

Br23 moved by -0.00171 -0.00164 -0.01481; energy -208261.511394
K1 0.00049 0.00047 0.00003
K2 0.00003 0.00009 -0.00003
Br1 -0.00212 -0.00350 0.00164
Br2 -0.00042 0.00010 0.00032
Br3 -0.00195 0.00066 0.00201
Br4 -0.00023 -0.00008 0.00046
Br5 -0.00006 -0.00051 -0.00016
Br6 0.00057 -0.00221 0.00030
Br7 0.00008 0.00013 -0.00026
Br8 0.00002 -0.00004 0.00003
Br9 0.00000 -0.00003 -0.00046
Br10 -0.00161 -0.00390 -0.00117
Br11 -0.00008 -0.00001 -0.00045
Br12 -0.00018 -0.00003 -0.00014
Br13 0.00077 0.00075 0.00018
Br14 -0.00023 -0.00045 0.00007
Br15 -0.00008 -0.00003 -0.00054
Br16 -0.00016 0.00046 -0.00050
Br17 -0.00001 -0.00036 -0.00013
Br18 -0.00010 -0.00003 -0.00014
Br19 -0.00044 0.00603 -0.00425
Br20 -0.00139 -0.00095 -0.00548
Br21 -0.00210 0.00069 -0.00141
Br22 -0.00004 -0.00014 -0.00060
Br23 0.03390 -0.00622 0.07102
Br24 0.00085 -0.00200 -0.00431
Br25 -0.00005 0.00009 -0.00041
Br26 0.00006 -0.00003 -0.00067
Br27 0.00049 -0.00003 -0.00061
Br28 0.00056 0.00014 -0.00056
Br29 0.00068 -0.00126 -0.00244
Br30 0.00000 -0.00002 -0.00018
Br31 0.00042 -0.00031 -0.00010
Br32 -0.00009 0.00014 0.00002
Br33 -0.00025 -0.00028 -0.00088
Br34 0.00014 -0.00009 -0.00048
Br35 -0.00002 -0.00006 0.00036
Br36 -0.00032 0.00038 0.00054
Br37 -0.00024 -0.00050 -0.00039
Br38 0.00011 -0.00033 -0.00066
Br39 0.00002 0.00018 0.00044
Br40 -0.00006 0.00022 0.00036
Br41 0.00021 0.00002 -0.00016
Br42 0.00012 0.00079 -0.00066
Y1 0.00014 -0.00030 0.00070
Y2 -0.00063 0.00180 0.00140
Y3 0.00018 -0.00010 -0.00088
Y4 0.00219 0.01578 -0.01413
Y5 0.00069 0.00029 0.00150
Y6 -0.02708 -0.00563 -0.04408
Y7 -0.00043 0.00014 0.00170
Y8 -0.00072 0.00124 0.00349
Y9 0.00048 -0.00015 -0.00142
Y10 -0.00002 0.00056 0.00100
Y11 0.00020 -0.00124 0.00025
Y12 -0.00037 -0.00006 0.00125
Ag1 0.00015 -0.00003 0.00050
Ag2 -0.00036 0.00003 0.00045
Au1 -0.00054 -0.00033 -0.00028
Au2 -0.00118 0.00008 -0.00100

Br24 moved by 0.01500 0.00003 0.00001; energy -208261.511344
K1 -0.00086 -0.00071 0.00017
K2 -0.00037 0.00028 0.00008
Br1 0.00193 0.00201 -0.00257
Br2 0.00031 -0.00019 -0.00018
Br3 0.00357 -0.00199 -0.00118
Br4 0.00423 -0.00151 0.00186
Br5 -0.00001 0.00000 -0.00001
Br6 -0.00014 -0.00003 0.00019
Br7 0.00019 0.00024 -0.00008
Br8 -0.00006 -0.00006 -0.00012
Br9 0.00003 0.00017 -0.00005
Br10 -0.00018 -0.00001 0.00018
Br11 0.00047 0.00045 -0.00049
Br12 0.00031 -0.00035 -0.00019
Br13 -0.00007 0.00054 0.00024
Br14 -0.00040 -0.00008 0.00023
Br15 0.00009 0.00011 -0.00026
Br16 0.00019 0.00026 0.00003
Br17 0.00029 -0.00006 0.00011
Br18 0.00001 -0.00017 -0.00003
Br19 -0.00102 -0.00183 -0.00023
Br20 0.00979 -0.00238 0.00420
Br21 0.00013 0.00015 -0.00001
Br22 0.00001 0.00000 -0.00033
Br23 -0.00152 -0.00015 -0.00069
Br24 -0.08068 0.01908 -0.01216
Br25 0.00010 0.00006 -0.00013
Br26 0.00019 0.00003 -0.00030
Br27 -0.00040 -0.00017 -0.00276
Br28 -0.00095 -0.00022 -0.00053
Br29 -0.00010 0.00008 -0.00002
Br30 0.00009 -0.00009 -0.00037
Br31 0.00010 -0.00012 0.00037
Br32 0.00017 -0.00007 -0.00021
Br33 0.00172 0.00101 0.00151
Br34 0.00013 0.00022 0.00011
Br35 0.00026 -0.00186 0.00052
Br36 0.00033 0.00007 0.00052
Br37 0.00071 0.00160 0.00093
Br38 -0.00003 -0.00001 0.00003
Br39 0.00006 -0.00025 0.00034
Br40 0.00010 0.00006 0.00025
Br41 0.00007 -0.00009 0.00008
Br42 -0.00007 0.00010 0.00010
Y1 -0.00062 -0.00043 0.00014
Y2 0.00028 -0.00002 -0.00009
Y3 0.00027 0.00070 -0.00030
Y4 0.00116 -0.00024 -0.00028
Y5 -0.00052 0.00000 0.00060
Y6 0.03813 -0.01577 -0.01909
Y7 -0.00044 -0.00076 0.00160
Y8 0.02473 0.00280 0.02985
Y9 -0.00074 0.00098 -0.00104
Y10 -0.00057 -0.00082 -0.00024
Y11 -0.00016 -0.00029 -0.00052
Y12 0.00008 -0.00004 0.00017
Ag1 0.00009 0.00000 0.00003
Ag2 -0.00038 -0.00002 -0.00002
Au1 -0.00007 -0.00010 -0.00006
Au2 0.00005 -0.00009 0.00011

Br24 moved by -0.01500 -0.00003 -0.00001; energy -208261.511348
K1 0.00088 0.00068 -0.00014
K2 0.00032 -0.00008 -0.00029
Br1 -0.00205 -0.00173 0.00292
Br2 -0.00052 0.00018 0.00007
Br3 -0.00332 0.00160 0.00149
Br4 -0.00441 0.00180 -0.00182
Br5 0.00007 -0.00005 0.00006
Br6 0.00007 -0.00005 0.00016
Br7 -0.00005 -0.00010 0.00021
Br8 -0.00010 0.00004 0.00015
Br9 0.00013 0.00009 0.00003
Br10 0.00003 0.00001 0.00012
Br11 -0.00053 -0.00065 0.00030
Br12 -0.00034 0.00017 -0.00006
Br13 0.00008 -0.00038 -0.00025
Br14 0.00026 0.00000 -0.00001
Br15 -0.00015 -0.00024 -0.00021
Br16 -0.00044 0.00052 -0.00006
Br17 -0.00029 -0.00030 0.00016
Br18 -0.00028 -0.00010 0.00017
Br19 0.00091 0.00193 0.00030
Br20 -0.00960 0.00249 -0.00377
Br21 -0.00014 -0.00012 0.00002
Br22 -0.00007 0.00000 0.00042
Br23 0.00139 0.00023 0.00040
Br24 0.07934 -0.01837 0.01229
Br25 -0.00012 -0.00012 -0.00011
Br26 -0.00028 0.00006 0.00020
Br27 0.00026 0.00011 0.00279
Br28 0.00104 0.00013 0.00050
Br29 -0.00001 0.00023 0.00001
Br30 -0.00027 -0.00002 0.00013
Br31 0.00012 0.00006 0.00035
Br32 -0.00016 0.00010 0.00007
Br33 -0.00155 -0.00082 -0.00162
Br34 0.00009 -0.00010 -0.00007
Br35 -0.00044 0.00185 -0.00038
Br36 -0.00027 0.00001 -0.00053
Br37 -0.00074 -0.00167 -0.00099
Br38 0.00017 -0.00027 -0.00017
Br39 -0.00016 0.00035 -0.00025
Br40 -0.00015 0.00008 -0.00038
Br41 0.00027 -0.00002 -0.00017
Br42 0.00022 -0.00003 -0.00012
Y1 0.00091 0.00023 -0.00032
Y2 0.00006 -0.00013 -0.00015
Y3 -0.00002 -0.00077 0.00001
Y4 -0.00098 0.00000 0.00013
Y5 0.00087 0.00007 -0.00035
Y6 -0.03670 0.01491 0.01763
Y7 0.00059 0.00115 -0.00143
Y8 -0.02464 -0.00283 -0.02866
Y9 0.00069 -0.00116 0.00106
Y10 0.00044 0.00094 0.00003
Y11 0.00002 0.00017 0.00067
Y12 -0.00041 0.00021 0.00032
Ag1 0.00022 -0.00009 0.00002
Ag2 -0.00007 -0.00008 -0.00007
Au1 -0.00004 -0.00038 -0.00025
Au2 -0.00015 0.00027 -0.00056

Br24 moved by 0.00370 0.01454 0.00000; energy -208261.511794
K1 -0.00055 0.00005 0.00040
K2 0.00003 -0.00007 0.00005
Br1 0.00146 -0.00112 -0.00151
Br2 -0.00025 0.00019 -0.00015
Br3 -0.00099 0.00073 0.00083
Br4 0.00013 -0.00010 0.00000
Br5 0.00014 0.00011 0.00019
Br6 -0.00011 0.00018 0.00068
Br7 0.00001 -0.00004 0.00010
Br8 -0.00012 -0.00001 -0.00016
Br9 0.00014 0.00028 0.00016
Br10 0.00002 0.00018 0.00061
Br11 0.00002 -0.00010 -0.00028
Br12 -0.00003 -0.00002 -0.00029
Br13 0.00050 0.00073 -0.00008
Br14 0.00027 0.00034 -0.00008
Br15 0.00030 0.00044 -0.00021
Br16 -0.00007 0.00039 0.00000
Br17 0.00033 -0.00025 0.00002
Br18 -0.00010 -0.00001 0.00003
Br19 -0.00141 0.00531 0.00220
Br20 -0.00008 -0.00242 -0.00091
Br21 0.00003 -0.00005 0.00017
Br22 -0.00002 -0.00005 0.00024
Br23 -0.00015 0.00079 0.00150
Br24 -0.00132 -0.02054 -0.01817
Br25 0.00002 -0.00007 0.00007
Br26 -0.00009 -0.00002 0.00016
Br27 -0.00134 -0.00034 0.00206
Br28 -0.00043 -0.00056 -0.00200
Br29 -0.00006 0.00016 0.00009
Br30 -0.00012 -0.00009 -0.00005
Br31 0.00005 0.00008 0.00053
Br32 -0.00002 -0.00001 0.00001
Br33 0.00152 0.00142 0.00167
Br34 0.00029 0.00035 0.00050
Br35 -0.00110 0.00342 -0.00036
Br36 0.00013 0.00011 0.00005
Br37 0.00290 0.00282 0.00260
Br38 0.00005 0.00010 0.00038
Br39 -0.00003 0.00021 -0.00012
Br40 -0.00005 0.00008 -0.00002
Br41 0.00008 -0.00006 0.00008
Br42 -0.00003 0.00000 0.00013
Y1 0.00009 -0.00018 0.00019
Y2 0.00018 -0.00038 -0.00078
Y3 -0.00037 -0.00109 0.00062
Y4 -0.00137 -0.00146 -0.00176
Y5 0.00027 0.00008 -0.00049
Y6 -0.00320 0.00611 0.00379
Y7 0.00009 0.00154 -0.00018
Y8 0.00635 0.00404 0.01047
Y9 0.00014 0.00019 0.00029
Y10 -0.00160 -0.00123 -0.00153
Y11 -0.00006 0.00004 -0.00038
Y12 -0.00018 -0.00017 -0.00043
Ag1 0.00012 -0.00015 -0.00010
Ag2 -0.00020 -0.00003 -0.00017
Au1 -0.00007 -0.00024 -0.00022
Au2 -0.00016 0.00038 -0.00042

Br24 moved by -0.00370 -0.01454 0.00000; energy -208261.511795
K1 0.00056 -0.00008 -0.00036
K2 -0.00008 0.00027 -0.00026
Br1 -0.00157 0.00137 0.00187
Br2 0.00004 -0.00020 0.00003
Br3 0.00118 -0.00110 -0.00049
Br4 -0.00013 0.00033 0.00012
Br5 -0.00007 -0.00016 -0.00014
Br6 0.00004 -0.00026 -0.00033
Br7 0.00012 0.00018 0.00003
Br8 -0.00004 -0.00001 0.00018
Br9 0.00001 -0.00001 -0.00017
Br10 -0.00017 -0.00017 -0.00030
Br11 -0.00007 -0.00009 0.00007
Br12 -0.00001 -0.00014 0.00004
Br13 -0.00051 -0.00057 0.00007
Br14 -0.00041 -0.00042 0.00030
Br15 -0.00035 -0.00056 -0.00026
Br16 -0.00018 0.00039 -0.00004
Br17 -0.00033 -0.00011 0.00024
Br18 -0.00017 -0.00025 0.00011
Br19 0.00137 -0.00537 -0.00218
Br20 -0.00005 0.00263 0.00120
Br21 -0.00004 0.00007 -0.00016
Br22 -0.00004 0.00006 -0.00014
Br23 0.00004 -0.00071 -0.00180
Br24 0.00179 0.02034 0.01791
Br25 -0.00004 0.00001 -0.00031
Br26 0.00000 0.00011 -0.00025
Br27 0.00118 0.00027 -0.00204
Br28 0.00051 0.00045 0.00204
Br29 -0.00005 0.00015 -0.00010
Br30 -0.00006 -0.00002 -0.00019
Br31 0.00017 -0.00013 0.00020
Br32 0.00003 0.00005 -0.00015
Br33 -0.00137 -0.00122 -0.00178
Br34 -0.00007 -0.00023 -0.00046
Br35 0.00087 -0.00330 0.00050
Br36 -0.00007 -0.00003 -0.00006
Br37 -0.00283 -0.00282 -0.00258
Br38 0.00009 -0.00039 -0.00052
Br39 -0.00006 -0.00011 0.00021
Br40 0.00000 0.00005 -0.00011
Br41 0.00026 -0.00005 -0.00017
Br42 0.00017 0.00007 -0.00015
Y1 0.00020 -0.00003 -0.00037
Y2 0.00015 0.00022 0.00054
Y3 0.00062 0.00100 -0.00090
Y4 0.00157 0.00121 0.00164
Y5 0.00009 -0.00001 0.00073
Y6 0.00311 -0.00584 -0.00391
Y7 0.00009 -0.00116 0.00036
Y8 -0.00646 -0.00432 -0.01025
Y9 -0.00019 -0.00036 -0.00027
Y10 0.00145 0.00135 0.00129
Y11 -0.00008 -0.00016 0.00052
Y12 -0.00014 0.00033 0.00091
Ag1 0.00019 0.00005 0.00015
Ag2 -0.00025 -0.00008 0.00008
Au1 -0.00004 -0.00025 -0.00010
Au2 0.00005 -0.00019 -0.00003

Br24 moved by 0.00171 0.00164 0.01481; energy -208261.511333
K1 -0.00012 0.00006 0.00167
K2 -0.00006 -0.00023 0.00060
Br1 -0.00407 -0.00234 0.00259
Br2 -0.00009 -0.00001 -0.00044
Br3 -0.00433 0.00253 0.00230
Br4 0.00192 -0.00076 0.00038
Br5 0.00028 0.00007 0.00065
Br6 -0.00019 0.00042 0.00112
Br7 -0.00045 -0.00043 0.00022
Br8 -0.00018 -0.00016 -0.00089
Br9 0.00027 0.00016 0.00069
Br10 0.00005 0.00041 0.00107
Br11 -0.00064 -0.00057 -0.00040
Br12 0.00004 -0.00029 -0.00096
Br13 0.00055 0.00099 -0.00028
Br14 0.00042 0.00054 -0.00027
Br15 0.00042 0.00064 -0.00033
Br16 0.00006 0.00021 -0.00001
Br17 0.00052 -0.00008 -0.00031
Br18 -0.00012 -0.00002 -0.00005
Br19 -0.00036 0.00377 -0.00008
Br20 0.00518 -0.00245 -0.00438
Br21 0.00015 -0.00002 0.00065
Br22 -0.00039 0.00027 0.00137
Br23 -0.00002 0.00329 0.00378
Br24 -0.02019 -0.01623 -0.07903
Br25 0.00016 0.00001 0.00063
Br26 -0.00055 0.00010 0.00102
Br27 -0.00368 0.00107 0.00552
Br28 -0.00168 -0.00348 0.00463
Br29 0.00005 0.00016 0.00034
Br30 -0.00049 0.00009 0.00046
Br31 -0.00003 0.00022 0.00091
Br32 -0.00022 0.00010 0.00032
Br33 0.00552 0.00383 0.00700
Br34 0.00039 0.00063 0.00093
Br35 -0.00017 0.00023 -0.00064
Br36 0.00065 -0.00006 0.00087
Br37 0.00271 0.00374 0.00040
Br38 0.00006 0.00041 0.00085
Br39 -0.00009 0.00024 -0.00028
Br40 -0.00008 0.00014 0.00026
Br41 -0.00016 -0.00018 0.00044
Br42 -0.00031 -0.00004 0.00050
Y1 0.00020 0.00055 0.00105
Y2 0.00019 -0.00052 -0.00213
Y3 -0.00034 -0.00091 0.00195
Y4 -0.00134 -0.00347 -0.00121
Y5 0.00116 -0.00046 -0.00258
Y6 -0.00504 0.00392 0.01201
Y7 0.00367 0.00187 -0.00238
Y8 0.02389 0.00562 0.04605
Y9 -0.00020 0.00064 0.00058
Y10 -0.00236 -0.00360 -0.00088
Y11 -0.00023 -0.00010 -0.00210
Y12 -0.00008 -0.00012 -0.00185
Ag1 0.00005 -0.00005 -0.00035
Ag2 -0.00007 0.00001 -0.00066
Au1 -0.00019 -0.00044 -0.00048
Au2 0.00000 0.00010 -0.00083

Br24 moved by -0.00171 -0.00164 -0.01481; energy -208261.511353
K1 0.00013 -0.00008 -0.00163
K2 0.00001 0.00043 -0.00080
Br1 0.00397 0.00261 -0.00220
Br2 -0.00011 0.00000 0.00033
Br3 0.00455 -0.00292 -0.00200
Br4 -0.00195 0.00099 -0.00025
Br5 -0.00022 -0.00012 -0.00060
Br6 0.00012 -0.00049 -0.00076
Br7 0.00058 0.00057 -0.00010
Br8 0.00002 0.00014 0.00091
Br9 -0.00011 0.00010 -0.00071
Br10 -0.00019 -0.00040 -0.00076
Br11 0.00058 0.00039 0.00017
Br12 -0.00008 0.00012 0.00070
Br13 -0.00055 -0.00081 0.00028
Br14 -0.00056 -0.00062 0.00050
Br15 -0.00048 -0.00076 -0.00014
Br16 -0.00030 0.00057 -0.00003
Br17 -0.00051 -0.00028 0.00056
Br18 -0.00015 -0.00024 0.00018
Br19 0.00026 -0.00366 0.00019
Br20 -0.00529 0.00264 0.00463
Br21 -0.00015 0.00005 -0.00063
Br22 0.00033 -0.00026 -0.00128
Br23 -0.00007 -0.00329 -0.00418
Br24 0.01795 0.01583 0.07581
Br25 -0.00018 -0.00007 -0.00087
Br26 0.00045 -0.00001 -0.00112
Br27 0.00345 -0.00108 -0.00538
Br28 0.00175 0.00330 -0.00455
Br29 -0.00015 0.00015 -0.00034
Br30 0.00031 -0.00020 -0.00070
Br31 0.00025 -0.00028 -0.00018
Br32 0.00023 -0.00007 -0.00046
Br33 -0.00526 -0.00357 -0.00696
Br34 -0.00016 -0.00050 -0.00089
Br35 0.00000 -0.00027 0.00078
Br36 -0.00060 0.00016 -0.00088
Br37 -0.00270 -0.00378 -0.00047
Br38 0.00008 -0.00070 -0.00099
Br39 0.00000 -0.00014 0.00037
Br40 0.00003 -0.00001 -0.00038
Br41 0.00050 0.00008 -0.00053
Br42 0.00046 0.00012 -0.00052
Y1 0.00008 -0.00077 -0.00120
Y2 0.00015 0.00037 0.00187
Y3 0.00060 0.00083 -0.00224
Y4 0.00154 0.00324 0.00103
Y5 -0.00080 0.00053 0.00281
Y6 0.00563 -0.00404 -0.01239
Y7 -0.00346 -0.00147 0.00258
Y8 -0.02198 -0.00530 -0.04275
Y9 0.00015 -0.00080 -0.00059
Y10 0.00219 0.00367 0.00067
Y11 0.00010 -0.00002 0.00223
Y12 -0.00025 0.00028 0.00233
Ag1 0.00025 -0.00005 0.00040
Ag2 -0.00038 -0.00011 0.00057
Au1 0.00008 -0.00004 0.00016
Au2 -0.00011 0.00008 0.00037

Br25 moved by 0.01500 0.00003 0.00001; energy -208261.511656
K1 0.00010 0.00005 -0.00012
K2 -0.00001 0.00011 -0.00032
Br1 0.00018 -0.00030 0.00002
Br2 -0.00040 0.00022 0.00024
Br3 0.00012 -0.00018 -0.00026
Br4 -0.00026 -0.00012 0.00038
Br5 0.00048 0.00037 0.00010
Br6 0.00011 0.00006 0.00006
Br7 -0.00013 0.00039 0.00019
Br8 -0.00014 0.00011 0.00022
Br9 0.00046 0.00054 -0.00017
Br10 0.00000 0.00004 0.00009
Br11 0.00001 0.00005 0.00010
Br12 -0.00008 0.00004 0.00004
Br13 0.00003 0.00013 0.00002
Br14 -0.00005 0.00008 0.00012
Br15 0.00005 -0.00007 -0.00021
Br16 -0.00004 0.00062 0.00017
Br17 0.00014 -0.00033 0.00019
Br18 -0.00018 -0.00021 0.00017
Br19 0.00005 0.00009 0.00007
Br20 -0.00003 0.00008 0.00024
Br21 -0.00305 -0.00313 0.00110
Br22 -0.00110 -0.00193 -0.00017
Br23 0.00012 0.00007 -0.00013
Br24 0.00023 -0.00007 0.00003
Br25 -0.03857 -0.01741 -0.02209
Br26 0.00120 0.00334 0.00168
Br27 -0.00036 -0.00004 0.00016
Br28 -0.00020 0.00001 0.00017
Br29 0.00037 0.00044 0.00001
Br30 0.00496 0.00295 -0.00462
Br31 0.00039 -0.00023 0.00028
Br32 0.00089 0.00350 -0.00126
Br33 0.00003 0.00004 -0.00003
Br34 0.00199 -0.00035 0.00000
Br35 -0.00004 0.00025 0.00041
Br36 0.00223 0.00122 0.00530
Br37 0.00002 -0.00011 0.00005
Br38 0.00056 -0.00024 -0.00064
Br39 0.00003 0.00044 0.00019
Br40 -0.00176 0.00050 0.00019
Br41 0.00259 0.00248 -0.00024
Br42 0.00552 0.00069 0.00024
Y1 0.00030 -0.00041 -0.00045
Y2 -0.00045 -0.00088 0.00014
Y3 0.00011 -0.00045 -0.00054
Y4 -0.00009 -0.00020 -0.00002
Y5 0.00846 0.00634 -0.00085
Y6 -0.00062 0.00039 0.00003
Y7 0.00139 -0.00084 -0.00079
Y8 0.00027 -0.00003 -0.00025
Y9 0.00141 -0.00112 -0.00158
Y10 -0.00079 0.00034 -0.00016
Y11 0.01636 0.00526 0.02009
Y12 -0.00309 -0.00130 0.00226
Ag1 -0.00001 0.00005 0.00001
Ag2 -0.00045 -0.00078 -0.00010
Au1 -0.00034 -0.00030 -0.00021
Au2 0.00106 -0.00025 0.00047

Br25 moved by -0.01500 -0.00003 -0.00001; energy -208261.511658
K1 -0.00010 -0.00008 0.00016
K2 -0.00003 0.00009 0.00011
Br1 -0.00030 0.00055 0.00036
Br2 0.00020 -0.00023 -0.00035
Br3 0.00010 -0.00021 0.00058
Br4 0.00025 0.00034 -0.00026
Br5 -0.00041 -0.00042 -0.00004
Br6 -0.00018 -0.00014 0.00030
Br7 0.00026 -0.00026 -0.00006
Br8 -0.00003 -0.00012 -0.00020
Br9 -0.00030 -0.00027 0.00016
Br10 -0.00015 -0.00003 0.00022
Br11 -0.00006 -0.00024 -0.00032
Br12 0.00005 -0.00021 -0.00029
Br13 -0.00002 0.00006 -0.00002
Br14 -0.00009 -0.00016 0.00011
Br15 -0.00011 -0.00006 -0.00026
Br16 -0.00022 0.00016 -0.00020
Br17 -0.00013 -0.00003 0.00008
Br18 -0.00008 -0.00006 -0.00003
Br19 -0.00016 -0.00002 -0.00001
Br20 -0.00006 0.00012 0.00008
Br21 0.00301 0.00317 -0.00113
Br22 0.00104 0.00196 0.00027
Br23 -0.00025 0.00000 -0.00017
Br24 0.00002 -0.00008 -0.00029
Br25 0.03828 0.01728 0.02076
Br26 -0.00131 -0.00330 -0.00179
Br27 0.00020 -0.00002 -0.00013
Br28 0.00028 -0.00012 -0.00016
Br29 -0.00048 -0.00013 -0.00002
Br30 -0.00525 -0.00316 0.00450
Br31 -0.00017 0.00017 0.00045
Br32 -0.00088 -0.00345 0.00111
Br33 0.00016 0.00017 -0.00004
Br34 -0.00183 0.00049 0.00002
Br35 -0.00015 -0.00026 -0.00027
Br36 -0.00215 -0.00114 -0.00529
Br37 -0.00003 0.00004 -0.00010
Br38 -0.00042 -0.00004 0.00049
Br39 -0.00012 -0.00033 -0.00009
Br40 0.00170 -0.00037 -0.00033
Br41 -0.00222 -0.00256 0.00016
Br42 -0.00525 -0.00062 -0.00022
Y1 -0.00003 0.00019 0.00028
Y2 0.00078 0.00072 -0.00039
Y3 0.00014 0.00036 0.00025
Y4 0.00029 -0.00004 -0.00012
Y5 -0.00808 -0.00644 0.00114
Y6 0.00065 -0.00024 -0.00020
Y7 -0.00123 0.00122 0.00095
Y8 -0.00027 -0.00013 0.00050
Y9 -0.00145 0.00095 0.00160
Y10 0.00064 -0.00023 -0.00006
Y11 -0.01616 -0.00510 -0.01901
Y12 0.00276 0.00145 -0.00176
Ag1 0.00031 -0.00014 0.00004
Ag2 0.00000 0.00068 0.00000
Au1 0.00022 -0.00017 -0.00011
Au2 -0.00119 0.00044 -0.00093

Br25 moved by 0.00370 0.01454 0.00000; energy -208261.511448
K1 0.00013 0.00013 -0.00010
K2 0.00003 0.00015 -0.00015
Br1 0.00012 -0.00042 -0.00002
Br2 -0.00043 0.00028 0.00044
Br3 0.00027 -0.00026 -0.00022
Br4 -0.00024 -0.00052 0.00043
Br5 0.00054 0.00038 0.00013
Br6 0.00007 0.00021 0.00008
Br7 0.00024 0.00075 0.00047
Br8 -0.00008 0.00016 0.00011
Br9 0.00036 0.00088 -0.00019
Br10 -0.00030 0.00023 0.00012
Br11 0.00033 0.00039 0.00040
Br12 -0.00003 0.00011 -0.00008
Br13 0.00007 0.00037 -0.00010
Br14 -0.00001 0.00019 0.00004
Br15 0.00006 -0.00002 -0.00029
Br16 -0.00002 0.00085 0.00012
Br17 0.00021 -0.00049 0.00013
Br18 -0.00011 0.00131 -0.00123
Br19 0.00001 0.00013 -0.00002
Br20 -0.00004 0.00002 0.00015
Br21 -0.00358 -0.00155 -0.00551
Br22 -0.00302 0.00759 0.00327
Br23 0.00004 0.00013 -0.00028
Br24 0.00024 -0.00014 -0.00006
Br25 -0.02575 -0.06137 0.00857
Br26 0.00233 0.00376 0.00294
Br27 -0.00035 -0.00044 0.00059
Br28 -0.00043 -0.00011 0.00052
Br29 0.00035 0.00068 -0.00005
Br30 0.00422 0.00026 -0.00298
Br31 -0.00038 0.00182 0.00049
Br32 0.00153 0.00635 -0.00204
Br33 0.00001 -0.00023 -0.00002
Br34 0.00059 -0.00010 -0.00030
Br35 0.00013 0.00040 0.00053
Br36 0.00184 0.00145 0.00475
Br37 -0.00008 -0.00027 -0.00005
Br38 0.00068 -0.00030 -0.00060
Br39 0.00015 0.00060 0.00016
Br40 -0.00066 0.00137 0.00400
Br41 0.00424 0.00300 0.00038
Br42 0.00280 -0.00053 -0.00031
Y1 -0.00019 -0.00144 -0.00035
Y2 0.00047 -0.00198 -0.00036
Y3 -0.00010 -0.00077 -0.00026
Y4 0.00015 -0.00057 0.00023
Y5 0.01265 0.03187 -0.01290
Y6 -0.00056 0.00053 0.00036
Y7 0.00021 -0.00049 -0.00371
Y8 0.00023 0.00047 -0.00027
Y9 0.00030 -0.00088 -0.00280
Y10 -0.00077 0.00099 0.00054
Y11 0.00539 0.00707 0.00379
Y12 -0.00343 -0.00046 0.00151
Ag1 0.00037 -0.00039 0.00026
Ag2 -0.00082 -0.00135 -0.00012
Au1 -0.00054 0.00018 -0.00013
Au2 0.00052 0.00002 -0.00003

Br25 moved by -0.00370 -0.01454 0.00000; energy -208261.511435
K1 -0.00013 -0.00017 0.00013
K2 -0.00008 0.00005 -0.00006
Br1 -0.00025 0.00068 0.00040
Br2 0.00023 -0.00029 -0.00056
Br3 -0.00006 -0.00013 0.00054
Br4 0.00023 0.00074 -0.00032
Br5 -0.00048 -0.00043 -0.00007
Br6 -0.00014 -0.00029 0.00027
Br7 -0.00011 -0.00062 -0.00034
Br8 -0.00008 -0.00018 -0.00009
Br9 -0.00020 -0.00062 0.00018
Br10 0.00015 -0.00022 0.00019
Br11 -0.00038 -0.00057 -0.00062
Br12 -0.00001 -0.00028 -0.00018
Br13 -0.00006 -0.00019 0.00010
Br14 -0.00014 -0.00027 0.00019
Br15 -0.00012 -0.00011 -0.00018
Br16 -0.00024 -0.00007 -0.00016
Br17 -0.00021 0.00013 0.00013
Br18 -0.00016 -0.00156 0.00133
Br19 -0.00012 -0.00005 0.00008
Br20 -0.00004 0.00018 0.00016
Br21 0.00360 0.00162 0.00554
Br22 0.00305 -0.00776 -0.00322
Br23 -0.00016 -0.00006 -0.00002
Br24 0.00001 -0.00001 -0.00020
Br25 0.02664 0.06408 -0.01025
Br26 -0.00248 -0.00374 -0.00309
Br27 0.00019 0.00040 -0.00057
Br28 0.00051 0.00000 -0.00052
Br29 -0.00046 -0.00037 0.00004
Br30 -0.00444 -0.00036 0.00277
Br31 0.00058 -0.00184 0.00024
Br32 -0.00154 -0.00642 0.00192
Br33 0.00017 0.00044 -0.00006
Br34 -0.00036 0.00022 0.00034
Br35 -0.00032 -0.00042 -0.00039
Br36 -0.00180 -0.00136 -0.00480
Br37 0.00007 0.00020 0.00000
Br38 -0.00053 0.00001 0.00046
Br39 -0.00024 -0.00051 -0.00007
Br40 0.00062 -0.00125 -0.00412
Br41 -0.00381 -0.00305 -0.00043
Br42 -0.00270 0.00057 0.00029
Y1 0.00047 0.00124 0.00018
Y2 -0.00013 0.00184 0.00011
Y3 0.00034 0.00069 -0.00002
Y4 0.00004 0.00032 -0.00038
Y5 -0.01335 -0.03433 0.01438
Y6 0.00060 -0.00039 -0.00053
Y7 -0.00004 0.00085 0.00391
Y8 -0.00022 -0.00064 0.00054
Y9 -0.00035 0.00073 0.00283
Y10 0.00062 -0.00088 -0.00077
Y11 -0.00539 -0.00725 -0.00341
Y12 0.00309 0.00067 -0.00102
Ag1 -0.00007 0.00030 -0.00021
Ag2 0.00038 0.00125 0.00003
Au1 0.00044 -0.00067 -0.00018
Au2 -0.00063 0.00016 -0.00042

Br25 moved by 0.00171 0.00164 0.01481; energy -208261.511384
K1 0.00019 0.00004 -0.00050
K2 -0.00007 0.00011 -0.00079
Br1 0.00006 -0.00023 0.00038
Br2 -0.00058 0.00040 0.00072
Br3 0.00006 -0.00016 0.00012
Br4 -0.00032 -0.00023 0.00069
Br5 0.00016 0.00014 -0.00040
Br6 -0.00005 -0.00003 -0.00018
Br7 0.00006 0.00048 0.00022
Br8 -0.00016 0.00020 0.00069
Br9 0.00022 0.00038 -0.00045
Br10 0.00011 -0.00014 -0.00021
Br11 0.00013 0.00001 0.00030
Br12 -0.00008 0.00008 0.00052
Br13 0.00002 -0.00006 0.00016
Br14 -0.00010 0.00002 0.00020
Br15 -0.00001 -0.00014 -0.00001
Br16 0.00002 0.00051 0.00021
Br17 0.00000 -0.00022 0.00040
Br18 -0.00015 -0.00165 0.00160
Br19 0.00003 0.00003 0.00024
Br20 -0.00014 0.00023 0.00071
Br21 0.00011 -0.00656 0.00526
Br22 -0.00100 0.00318 -0.00043
Br23 0.00009 -0.00008 0.00013
Br24 0.00014 0.00011 0.00062
Br25 -0.02837 0.00609 -0.07360
Br26 0.00173 0.00353 0.00028
Br27 -0.00096 0.00070 0.00125
Br28 -0.00031 0.00006 0.00030
Br29 0.00006 0.00018 -0.00015
Br30 -0.00194 -0.00091 -0.00018
Br31 0.00034 -0.00032 -0.00004
Br32 -0.00006 0.00014 0.00008
Br33 0.00011 0.00008 0.00013
Br34 0.00139 -0.00029 -0.00017
Br35 0.00017 0.00041 0.00092
Br36 0.00234 0.00154 0.00683
Br37 0.00003 -0.00009 0.00031
Br38 -0.00008 -0.00027 -0.00055
Br39 0.00024 0.00059 0.00051
Br40 -0.00101 0.00261 0.00464
Br41 0.00208 0.00199 -0.00137
Br42 0.00286 0.00009 -0.00152
Y1 0.00046 0.00020 -0.00121
Y2 -0.00035 -0.00021 0.00127
Y3 0.00003 -0.00048 -0.00149
Y4 -0.00007 0.00017 -0.00014
Y5 -0.00285 -0.01514 0.01579
Y6 -0.00013 0.00027 -0.00112
Y7 0.00031 -0.00163 -0.00167
Y8 0.00093 -0.00045 -0.00143
Y9 0.00086 -0.00151 -0.00347
Y10 -0.00034 0.00002 -0.00096
Y11 0.02625 0.00691 0.04337
Y12 -0.00205 -0.00022 0.00308
Ag1 -0.00022 0.00032 0.00002
Ag2 -0.00045 -0.00056 0.00030
Au1 0.00011 -0.00026 -0.00011
Au2 0.00015 0.00003 -0.00011

Br25 moved by -0.00171 -0.00164 -0.01481; energy -208261.511400
K1 -0.00018 -0.00007 0.00053
K2 0.00002 0.00009 0.00058
Br1 -0.00018 0.00048 0.00000
Br2 0.00037 -0.00041 -0.00083
Br3 0.00016 -0.00022 0.00019
Br4 0.00031 0.00045 -0.00057
Br5 -0.00010 -0.00018 0.00045
Br6 -0.00002 -0.00004 0.00052
Br7 0.00008 -0.00034 -0.00009
Br8 -0.00001 -0.00022 -0.00066
Br9 -0.00006 -0.00011 0.00044
Br10 -0.00025 0.00015 0.00052
Br11 -0.00018 -0.00019 -0.00051
Br12 0.00005 -0.00026 -0.00078
Br13 0.00000 0.00024 -0.00017
Br14 -0.00004 -0.00010 0.00002
Br15 -0.00005 0.00001 -0.00046
Br16 -0.00028 0.00028 -0.00024
Br17 0.00000 -0.00014 -0.00014
Br18 -0.00012 0.00144 -0.00151
Br19 -0.00013 0.00004 -0.00018
Br20 0.00006 -0.00003 -0.00040
Br21 -0.00010 0.00645 -0.00514
Br22 0.00093 -0.00313 0.00058
Br23 -0.00021 0.00016 -0.00044
Br24 0.00012 -0.00027 -0.00089
Br25 0.02640 -0.00670 0.07113
Br26 -0.00186 -0.00350 -0.00036
Br27 0.00082 -0.00079 -0.00128
Br28 0.00039 -0.00018 -0.00028
Br29 -0.00017 0.00013 0.00014
Br30 0.00178 0.00080 -0.00010
Br31 -0.00012 0.00026 0.00076
Br32 0.00008 -0.00004 -0.00024
Br33 0.00007 0.00013 -0.00020
Br34 -0.00118 0.00041 0.00021
Br35 -0.00035 -0.00041 -0.00077
Br36 -0.00226 -0.00144 -0.00673
Br37 -0.00004 0.00002 -0.00036
Br38 0.00022 -0.00002 0.00040
Br39 -0.00033 -0.00048 -0.00041
Br40 0.00094 -0.00243 -0.00467
Br41 -0.00173 -0.00209 0.00127
Br42 -0.00271 -0.00003 0.00148
Y1 -0.00018 -0.00042 0.00103
Y2 0.00068 0.00005 -0.00152
Y3 0.00022 0.00039 0.00121
Y4 0.00026 -0.00041 0.00001
Y5 0.00317 0.01505 -0.01572
Y6 0.00015 -0.00012 0.00097
Y7 -0.00014 0.00203 0.00181
Y8 -0.00094 0.00029 0.00170
Y9 -0.00089 0.00134 0.00346
Y10 0.00020 0.00009 0.00074
Y11 -0.02445 -0.00636 -0.04097
Y12 0.00172 0.00038 -0.00261
Ag1 0.00053 -0.00042 0.00003
Ag2 0.00000 0.00046 -0.00041
Au1 -0.00023 -0.00022 -0.00020
Au2 -0.00024 0.00015 -0.00034

Br26 moved by 0.01500 0.00003 0.00001; energy -208261.511416
K1 -0.00004 -0.00008 -0.00001
K2 0.00018 0.00002 -0.00012
Br1 0.00009 0.00011 -0.00005
Br2 -0.00020 0.00007 -0.00002
Br3 0.00026 -0.00020 -0.00029
Br4 -0.00006 0.00021 0.00006
Br5 0.00023 0.00010 0.00009
Br6 0.00053 0.00014 -0.00031
Br7 -0.00197 -0.00236 0.00055
Br8 -0.00025 0.00000 -0.00001
Br9 0.00035 0.00002 0.00014
Br10 0.00016 0.00000 0.00000
Br11 -0.00184 -0.00090 -0.00115
Br12 -0.00021 -0.00008 -0.00009
Br13 0.00009 0.00004 -0.00007
Br14 0.00001 -0.00001 0.00003
Br15 0.00015 -0.00007 -0.00009
Br16 0.00116 0.00291 0.00299
Br17 0.00042 -0.00127 0.00159
Br18 -0.00046 0.00002 0.00011
Br19 -0.00006 0.00000 -0.00015
Br20 0.00039 0.00002 -0.00030
Br21 0.00170 0.00085 0.00147
Br22 0.00979 -0.00191 0.00433
Br23 0.00000 -0.00002 -0.00026
Br24 0.00036 -0.00019 -0.00066
Br25 0.00125 0.00214 0.00132
Br26 -0.07094 0.01717 -0.00502
Br27 0.00192 0.00138 -0.00182
Br28 0.00534 -0.00117 -0.00242
Br29 0.00214 0.00092 -0.00056
Br30 -0.00117 -0.00065 -0.00220
Br31 -0.00031 -0.00056 0.00084
Br32 -0.00200 -0.00069 -0.00047
Br33 0.00123 0.00034 0.00068
Br34 0.00085 -0.00077 -0.00001
Br35 -0.00011 0.00011 -0.00001
Br36 0.00012 0.00023 0.00025
Br37 0.00047 0.00037 0.00002
Br38 0.00032 -0.00019 -0.00001
Br39 -0.00008 0.00015 -0.00005
Br40 -0.00018 0.00025 0.00008
Br41 0.00045 0.00011 -0.00011
Br42 0.00035 0.00020 -0.00011
Y1 0.00215 -0.00018 -0.00066
Y2 -0.00097 -0.00135 -0.00019
Y3 0.00023 -0.00014 0.00010
Y4 -0.00035 0.00014 0.00044
Y5 0.01899 0.00234 0.01835
Y6 -0.00057 0.00029 0.00067
Y7 0.03552 -0.01193 -0.01514
Y8 -0.00252 -0.00147 0.00130
Y9 0.00017 -0.00041 0.00000
Y10 -0.00117 0.00021 -0.00047
Y11 -0.00090 -0.00122 -0.00055
Y12 -0.00100 0.00025 0.00032
Ag1 0.00005 -0.00035 0.00002
Ag2 -0.00054 -0.00227 -0.00025
Au1 0.00055 -0.00062 -0.00242
Au2 -0.00005 -0.00003 0.00030

Br26 moved by -0.01500 -0.00003 -0.00001; energy -208261.511427
K1 0.00004 0.00005 0.00004
K2 -0.00023 0.00018 -0.00008
Br1 -0.00022 0.00015 0.00043
Br2 -0.00001 -0.00008 -0.00009
Br3 -0.00004 -0.00019 0.00061
Br4 0.00006 0.00001 0.00005
Br5 -0.00017 -0.00015 -0.00004
Br6 -0.00060 -0.00021 0.00067
Br7 0.00207 0.00253 -0.00040
Br8 0.00009 -0.00002 0.00003
Br9 -0.00019 0.00025 -0.00015
Br10 -0.00030 0.00001 0.00031
Br11 0.00178 0.00072 0.00095
Br12 0.00018 -0.00009 -0.00017
Br13 -0.00008 0.00014 0.00007
Br14 -0.00015 -0.00007 0.00019
Br15 -0.00021 -0.00006 -0.00038
Br16 -0.00143 -0.00217 -0.00307
Br17 -0.00040 0.00091 -0.00133
Br18 0.00020 -0.00029 0.00002
Br19 -0.00005 0.00008 0.00021
Br20 -0.00047 0.00018 0.00061
Br21 -0.00173 -0.00084 -0.00150
Br22 -0.00960 0.00186 -0.00413
Br23 -0.00012 0.00010 -0.00004
Br24 -0.00011 0.00003 0.00039
Br25 -0.00127 -0.00220 -0.00156
Br26 0.06893 -0.01626 0.00541
Br27 -0.00207 -0.00142 0.00182
Br28 -0.00521 0.00105 0.00241
Br29 -0.00228 -0.00063 0.00057
Br30 0.00101 0.00054 0.00197
Br31 0.00054 0.00050 -0.00011
Br32 0.00202 0.00075 0.00030
Br33 -0.00109 -0.00012 -0.00078
Br34 -0.00063 0.00091 0.00005
Br35 -0.00007 -0.00012 0.00015
Br36 -0.00007 -0.00016 -0.00026
Br37 -0.00048 -0.00043 -0.00007
Br38 -0.00019 -0.00009 -0.00013
Br39 -0.00002 -0.00005 0.00014
Br40 0.00014 -0.00012 -0.00021
Br41 -0.00011 -0.00022 0.00002
Br42 -0.00021 -0.00013 0.00010
Y1 -0.00190 -0.00003 0.00048
Y2 0.00130 0.00121 -0.00006
Y3 0.00002 0.00005 -0.00038
Y4 0.00054 -0.00038 -0.00058
Y5 -0.01848 -0.00215 -0.01736
Y6 0.00060 -0.00014 -0.00082
Y7 -0.03375 0.01140 0.01406
Y8 0.00252 0.00130 -0.00102
Y9 -0.00022 0.00025 0.00002
Y10 0.00102 -0.00011 0.00025
Y11 0.00078 0.00111 0.00070
Y12 0.00068 -0.00008 0.00016
Ag1 0.00025 0.00026 0.00003
Ag2 0.00008 0.00214 0.00016
Au1 -0.00064 0.00015 0.00208
Au2 -0.00006 0.00021 -0.00076

Br26 moved by 0.00370 0.01454 0.00000; energy -208261.511730
K1 0.00003 0.00002 0.00003
K2 -0.00008 -0.00018 -0.00010
Br1 -0.00009 0.00000 0.00034
Br2 -0.00017 0.00014 0.00003
Br3 0.00011 -0.00035 0.00007
Br4 -0.00003 0.00013 0.00018
Br5 0.00014 0.00028 -0.00002
Br6 0.00025 0.00014 -0.00010
Br7 -0.00440 0.00653 0.00365
Br8 -0.00017 0.00027 0.00058
Br9 0.00011 0.00040 -0.00014
Br10 -0.00005 0.00005 0.00007
Br11 -0.00051 0.00003 0.00123
Br12 -0.00003 0.00011 0.00037
Br13 -0.00002 0.00003 0.00006
Br14 -0.00012 0.00001 0.00016
Br15 0.00013 0.00032 -0.00027
Br16 0.00196 0.00295 0.00309
Br17 -0.00107 0.00110 -0.00199
Br18 0.00006 0.00051 -0.00004
Br19 -0.00008 -0.00006 0.00007
Br20 0.00013 -0.00004 0.00012
Br21 0.00187 0.00125 0.00179
Br22 0.00118 -0.00239 -0.00033
Br23 -0.00008 -0.00011 -0.00008
Br24 0.00017 -0.00017 -0.00019
Br25 0.00355 0.00348 0.00303
Br26 -0.00085 -0.02932 -0.01198
Br27 0.00138 -0.00067 -0.00102
Br28 -0.00039 0.00021 0.00020
Br29 0.00163 0.00035 -0.00046
Br30 -0.00129 0.00022 0.00287
Br31 -0.00054 -0.00086 0.00080
Br32 -0.00208 -0.00085 -0.00194
Br33 0.00015 0.00009 -0.00006
Br34 -0.00054 0.00117 0.00002
Br35 -0.00001 0.00020 0.00016
Br36 0.00027 0.00040 0.00062
Br37 0.00001 -0.00001 -0.00008
Br38 -0.00019 0.00009 -0.00019
Br39 0.00005 0.00027 0.00013
Br40 -0.00011 0.00034 0.00037
Br41 0.00051 0.00050 -0.00018
Br42 0.00044 0.00023 -0.00016
Y1 -0.00040 -0.00119 -0.00206
Y2 -0.00018 -0.00116 0.00003
Y3 0.00014 -0.00036 -0.00068
Y4 -0.00003 0.00014 0.00004
Y5 0.00337 0.00385 0.00337
Y6 -0.00003 0.00038 -0.00032
Y7 -0.00584 0.00716 0.00600
Y8 -0.00072 0.00086 0.00046
Y9 0.00001 -0.00057 -0.00054
Y10 0.00033 -0.00040 0.00000
Y11 -0.00179 -0.00162 -0.00158
Y12 -0.00004 -0.00071 0.00056
Ag1 -0.00003 -0.00062 0.00033
Ag2 0.00287 0.00664 -0.00176
Au1 0.00137 -0.00007 -0.00425
Au2 -0.00030 0.00086 -0.00029

Br26 moved by -0.00370 -0.01454 0.00000; energy -208261.511726
K1 -0.00002 -0.00005 0.00001
K2 0.00003 0.00038 -0.00010
Br1 -0.00004 0.00026 0.00005
Br2 -0.00004 -0.00015 -0.00014
Br3 0.00011 -0.00003 0.00025
Br4 0.00002 0.00009 -0.00006
Br5 -0.00008 -0.00033 0.00007
Br6 -0.00032 -0.00021 0.00045
Br7 0.00467 -0.00655 -0.00361
Br8 0.00001 -0.00028 -0.00056
Br9 0.00005 -0.00013 0.00013
Br10 -0.00010 -0.00004 0.00023
Br11 0.00047 -0.00020 -0.00144
Br12 -0.00001 -0.00029 -0.00062
Br13 0.00003 0.00015 -0.00007
Br14 -0.00002 -0.00009 0.00006
Br15 -0.00018 -0.00045 -0.00020
Br16 -0.00228 -0.00224 -0.00322
Br17 0.00106 -0.00146 0.00223
Br18 -0.00032 -0.00078 0.00018
Br19 -0.00003 0.00014 -0.00001
Br20 -0.00022 0.00023 0.00020
Br21 -0.00190 -0.00123 -0.00181
Br22 -0.00130 0.00239 0.00040
Br23 -0.00004 0.00019 -0.00022
Br24 0.00009 0.00001 -0.00007
Br25 -0.00348 -0.00345 -0.00319
Br26 0.00116 0.03002 0.01168
Br27 -0.00153 0.00061 0.00102
Br28 0.00041 -0.00032 -0.00016
Br29 -0.00177 -0.00004 0.00046
Br30 0.00111 -0.00035 -0.00309
Br31 0.00079 0.00084 -0.00010
Br32 0.00212 0.00089 0.00183
Br33 0.00003 0.00012 -0.00002
Br34 0.00074 -0.00101 0.00003
Br35 -0.00018 -0.00021 -0.00002
Br36 -0.00021 -0.00031 -0.00062
Br37 -0.00002 -0.00006 0.00003
Br38 0.00033 -0.00038 0.00004
Br39 -0.00015 -0.00017 -0.00004
Br40 0.00006 -0.00021 -0.00049
Br41 -0.00016 -0.00061 0.00009
Br42 -0.00029 -0.00016 0.00014
Y1 0.00068 0.00096 0.00189
Y2 0.00051 0.00102 -0.00027
Y3 0.00011 0.00028 0.00040
Y4 0.00022 -0.00039 -0.00018
Y5 -0.00307 -0.00385 -0.00307
Y6 0.00006 -0.00023 0.00016
Y7 0.00595 -0.00664 -0.00580
Y8 0.00073 -0.00100 -0.00020
Y9 -0.00005 0.00041 0.00055
Y10 -0.00049 0.00051 -0.00022
Y11 0.00165 0.00150 0.00171
Y12 -0.00030 0.00088 -0.00008
Ag1 0.00033 0.00053 -0.00028
Ag2 -0.00362 -0.00740 0.00187
Au1 -0.00150 -0.00040 0.00400
Au2 0.00019 -0.00068 -0.00017

Br26 moved by 0.00171 0.00164 0.01481; energy -208261.511414
K1 -0.00001 0.00001 -0.00067
K2 0.00003 0.00030 -0.00049
Br1 -0.00025 0.00017 0.00095
Br2 -0.00027 0.00008 0.00043
Br3 -0.00025 -0.00019 0.00090
Br4 -0.00013 0.00000 0.00062
Br5 -0.00006 0.00003 -0.00035
Br6 -0.00060 -0.00025 0.00065
Br7 -0.00055 0.00361 -0.00021
Br8 -0.00016 0.00052 0.00086
Br9 -0.00004 0.00014 -0.00058
Br10 0.00017 -0.00010 0.00034
Br11 -0.00016 0.00322 0.00422
Br12 0.00003 0.00027 0.00069
Br13 -0.00029 -0.00005 0.00041
Br14 -0.00034 -0.00015 0.00048
Br15 0.00005 -0.00006 -0.00041
Br16 0.00110 0.00187 0.00089
Br17 0.00206 -0.00332 0.00363
Br18 0.00014 0.00053 -0.00023
Br19 0.00003 0.00002 0.00061
Br20 -0.00029 0.00025 0.00115
Br21 0.00512 0.00285 0.00492
Br22 0.00417 -0.00203 -0.00396
Br23 0.00004 -0.00010 0.00047
Br24 -0.00009 0.00017 0.00089
Br25 0.00221 0.00320 0.00018
Br26 -0.01218 -0.01280 -0.06936
Br27 -0.00227 -0.00132 0.00145
Br28 -0.00437 0.00093 0.00237
Br29 -0.00099 -0.00040 -0.00007
Br30 -0.00216 0.00239 0.00490
Br31 0.00025 -0.00046 -0.00038
Br32 0.00055 -0.00283 0.00242
Br33 0.00000 -0.00013 -0.00020
Br34 0.00002 0.00007 -0.00067
Br35 0.00004 0.00001 0.00061
Br36 0.00023 0.00056 0.00073
Br37 -0.00018 -0.00033 0.00009
Br38 0.00003 -0.00029 -0.00084
Br39 0.00016 0.00007 0.00070
Br40 -0.00004 0.00044 0.00052
Br41 0.00073 0.00045 -0.00043
Br42 0.00056 0.00041 -0.00038
Y1 -0.00092 -0.00327 -0.00071
Y2 0.00039 0.00107 0.00098
Y3 0.00018 -0.00021 -0.00209
Y4 0.00041 0.00006 -0.00154
Y5 0.01700 0.00529 0.03405
Y6 0.00074 -0.00030 -0.00260
Y7 -0.00559 0.00478 0.01073
Y8 0.00182 0.00089 -0.00160
Y9 0.00014 -0.00030 -0.00157
Y10 -0.00080 0.00096 0.00146
Y11 -0.00181 -0.00298 -0.00016
Y12 -0.00044 -0.00041 0.00200
Ag1 -0.00003 -0.00047 0.00074
Ag2 -0.00133 -0.00199 0.00092
Au1 -0.00139 -0.00122 0.00240
Au2 -0.00038 0.00038 -0.00084

Br26 moved by -0.00171 -0.00164 -0.01481; energy -208261.511427
K1 0.00002 -0.00004 0.00070
K2 -0.00007 -0.00011 0.00027
Br1 0.00012 0.00009 -0.00057
Br2 0.00007 -0.00009 -0.00054
Br3 0.00047 -0.00020 -0.00058
Br4 0.00012 0.00022 -0.00050
Br5 0.00013 -0.00008 0.00040
Br6 0.00053 0.00017 -0.00030
Br7 0.00066 -0.00343 0.00039
Br8 -0.00001 -0.00054 -0.00083
Br9 0.00020 0.00013 0.00056
Br10 -0.00032 0.00011 -0.00004
Br11 0.00015 -0.00349 -0.00457
Br12 -0.00007 -0.00044 -0.00094
Br13 0.00030 0.00023 -0.00042
Br14 0.00020 0.00007 -0.00025
Br15 -0.00011 -0.00007 -0.00006
Br16 -0.00136 -0.00109 -0.00090
Br17 -0.00209 0.00305 -0.00346
Br18 -0.00040 -0.00079 0.00037
Br19 -0.00014 0.00005 -0.00054
Br20 0.00020 -0.00005 -0.00083
Br21 -0.00505 -0.00278 -0.00481
Br22 -0.00424 0.00203 0.00401
Br23 -0.00016 0.00017 -0.00077
Br24 0.00035 -0.00033 -0.00114
Br25 -0.00221 -0.00323 -0.00043
Br26 0.01028 0.01254 0.06706
Br27 0.00212 0.00127 -0.00143
Br28 0.00443 -0.00104 -0.00237
Br29 0.00089 0.00071 0.00005
Br30 0.00193 -0.00243 -0.00499
Br31 -0.00003 0.00039 0.00110
Br32 -0.00053 0.00280 -0.00252
Br33 0.00019 0.00034 0.00013
Br34 0.00021 0.00005 0.00070
Br35 -0.00022 -0.00002 -0.00047
Br36 -0.00017 -0.00047 -0.00073
Br37 0.00017 0.00026 -0.00014
Br38 0.00011 0.00001 0.00069
Br39 -0.00025 0.00004 -0.00060
Br40 -0.00001 -0.00030 -0.00064
Br41 -0.00038 -0.00055 0.00034
Br42 -0.00041 -0.00033 0.00036
Y1 0.00121 0.00306 0.00049
Y2 -0.00006 -0.00123 -0.00121
Y3 0.00007 0.00013 0.00179
Y4 -0.00022 -0.00030 0.00140
Y5 -0.01522 -0.00477 -0.03156
Y6 -0.00071 0.00045 0.00242
Y7 0.00619 -0.00455 -0.01063
Y8 -0.00182 -0.00105 0.00184
Y9 -0.00018 0.00013 0.00158
Y10 0.00065 -0.00084 -0.00169
Y11 0.00166 0.00282 0.00032
Y12 0.00010 0.00057 -0.00150
Ag1 0.00033 0.00037 -0.00069
Ag2 0.00088 0.00186 -0.00103
Au1 0.00124 0.00070 -0.00268
Au2 0.00027 -0.00019 0.00038

Br27 moved by 0.01500 0.00003 0.00001; energy -208261.511522
K1 -0.00075 -0.00031 0.00019
K2 -0.00044 0.00062 -0.00058
Br1 0.00012 0.00031 -0.00038
Br2 0.00007 0.00003 -0.00011
Br3 0.00045 -0.00041 -0.00046
Br4 0.00001 0.00019 -0.00004
Br5 0.00005 0.00002 0.00001
Br6 0.00006 -0.00010 -0.00011
Br7 0.00203 0.00332 -0.00048
Br8 -0.00042 0.00040 0.00048
Br9 0.00006 0.00022 0.00000
Br10 -0.00017 -0.00004 -0.00016
Br11 0.00271 0.00415 0.00129
Br12 0.00021 0.00015 0.00042
Br13 -0.00012 0.00007 0.00004
Br14 -0.00021 0.00005 0.00009
Br15 0.00043 0.00028 -0.00008
Br16 0.00060 0.00034 0.00012
Br17 0.00371 -0.00099 0.00015
Br18 0.00035 -0.00020 0.00007
Br19 -0.00030 -0.00038 -0.00032
Br20 0.00481 -0.00277 -0.00468
Br21 -0.00022 -0.00009 -0.00041
Br22 -0.00104 -0.00019 -0.00135
Br23 -0.00030 -0.00025 -0.00067
Br24 -0.00021 -0.00129 -0.00356
Br25 -0.00028 -0.00024 -0.00096
Br26 0.00194 0.00102 -0.00260
Br27 -0.05678 0.00821 0.02275
Br28 -0.00274 -0.00497 0.00189
Br29 0.00015 0.00015 -0.00010
Br30 0.00015 -0.00018 -0.00044
Br31 0.00027 -0.00011 0.00025
Br32 0.00009 0.00009 -0.00037
Br33 0.00632 0.00118 0.00267
Br34 0.00038 0.00031 0.00041
Br35 -0.00015 -0.00001 0.00014
Br36 -0.00013 -0.00001 -0.00034
Br37 0.00436 0.00299 -0.00127
Br38 0.00005 0.00024 0.00030
Br39 -0.00005 0.00007 0.00000
Br40 -0.00003 -0.00003 -0.00034
Br41 0.00002 0.00004 -0.00006
Br42 -0.00012 0.00009 0.00003
Y1 -0.00114 -0.00201 -0.00096
Y2 -0.00005 -0.00013 0.00024
Y3 0.00038 -0.00030 -0.00045
Y4 0.00043 0.00020 0.00067
Y5 -0.00002 0.00024 0.00241
Y6 -0.00015 0.00109 0.00296
Y7 0.00808 0.00637 -0.00489
Y8 0.03133 -0.01441 -0.01165
Y9 -0.00003 -0.00015 0.00036
Y10 -0.00310 -0.00225 -0.00096
Y11 0.00066 0.00020 0.00101
Y12 -0.00003 -0.00019 0.00002
Ag1 -0.00027 -0.00003 -0.00008
Ag2 -0.00092 -0.00042 0.00006
Au1 -0.00013 -0.00020 -0.00014
Au2 -0.00001 0.00002 -0.00003

Br27 moved by -0.01500 -0.00003 -0.00001; energy -208261.511535
K1 0.00075 0.00027 -0.00015
K2 0.00039 -0.00042 0.00037
Br1 -0.00025 -0.00006 0.00076
Br2 -0.00028 -0.00004 0.00000
Br3 -0.00023 0.00003 0.00077
Br4 -0.00001 0.00003 0.00016
Br5 0.00001 -0.00007 0.00005
Br6 -0.00013 0.00002 0.00046
Br7 -0.00189 -0.00313 0.00060
Br8 0.00025 -0.00042 -0.00045
Br9 0.00009 0.00005 -0.00001
Br10 0.00003 0.00005 0.00046
Br11 -0.00277 -0.00437 -0.00151
Br12 -0.00024 -0.00032 -0.00067
Br13 0.00013 0.00011 -0.00004
Br14 0.00006 -0.00013 0.00013
Br15 -0.00049 -0.00040 -0.00039
Br16 -0.00085 0.00044 -0.00015
Br17 -0.00379 0.00064 0.00010
Br18 -0.00062 -0.00006 0.00007
Br19 0.00019 0.00045 0.00038
Br20 -0.00482 0.00293 0.00493
Br21 0.00021 0.00011 0.00042
Br22 0.00099 0.00021 0.00140
Br23 0.00018 0.00032 0.00037
Br24 0.00044 0.00114 0.00330
Br25 0.00027 0.00018 0.00072
Br26 -0.00205 -0.00096 0.00253
Br27 0.05459 -0.00704 -0.02168
Br28 0.00276 0.00486 -0.00187
Br29 -0.00026 0.00015 0.00009
Br30 -0.00033 0.00006 0.00020
Br31 -0.00006 0.00005 0.00048
Br32 -0.00008 -0.00005 0.00022
Br33 -0.00599 -0.00098 -0.00268
Br34 -0.00015 -0.00018 -0.00036
Br35 -0.00003 0.00000 0.00000
Br36 0.00019 0.00009 0.00033
Br37 -0.00429 -0.00300 0.00118
Br38 0.00008 -0.00052 -0.00044
Br39 -0.00004 0.00003 0.00009
Br40 -0.00001 0.00016 0.00022
Br41 0.00032 -0.00015 -0.00003
Br42 0.00027 -0.00002 -0.00005
Y1 0.00141 0.00180 0.00077
Y2 0.00039 -0.00002 -0.00049
Y3 -0.00013 0.00021 0.00016
Y4 -0.00024 -0.00044 -0.00080
Y5 0.00034 -0.00017 -0.00216
Y6 0.00020 -0.00094 -0.00310
Y7 -0.00784 -0.00615 0.00513
Y8 -0.02947 0.01319 0.01085
Y9 -0.00002 -0.00002 -0.00035
Y10 0.00296 0.00232 0.00072
Y11 -0.00080 -0.00032 -0.00086
Y12 -0.00029 0.00035 0.00047
Ag1 0.00057 -0.00006 0.00013
Ag2 0.00046 0.00032 -0.00016
Au1 0.00002 -0.00028 -0.00017
Au2 -0.00010 0.00016 -0.00043

Br27 moved by 0.00370 0.01454 0.00000; energy -208261.511357
K1 -0.00022 0.00025 0.00040
K2 0.00087 -0.00118 0.00030
Br1 -0.00007 -0.00006 0.00002
Br2 -0.00014 0.00009 -0.00023
Br3 0.00020 -0.00029 0.00003
Br4 -0.00006 -0.00006 -0.00014
Br5 0.00016 0.00018 0.00005
Br6 0.00000 -0.00002 -0.00003
Br7 0.00314 0.00620 -0.00081
Br8 -0.00022 0.00050 0.00063
Br9 0.00009 0.00049 -0.00012
Br10 -0.00015 0.00002 -0.00008
Br11 0.00370 0.00401 0.00204
Br12 0.00010 0.00045 0.00043
Br13 0.00006 0.00032 -0.00008
Br14 0.00002 0.00024 0.00000
Br15 0.00022 0.00071 -0.00014
Br16 0.00028 0.00083 0.00001
Br17 -0.00022 -0.00015 0.00035
Br18 0.00013 0.00259 0.00019
Br19 -0.00003 -0.00010 0.00005
Br20 0.00051 -0.00001 -0.00020
Br21 -0.00017 -0.00035 -0.00024
Br22 -0.00052 -0.00044 -0.00348
Br23 -0.00008 -0.00003 -0.00028
Br24 -0.00010 -0.00063 0.00015
Br25 -0.00009 -0.00050 0.00045
Br26 0.00180 -0.00069 -0.00199
Br27 -0.00580 -0.07895 0.01662
Br28 -0.00543 0.00519 0.00136
Br29 0.00002 0.00020 -0.00008
Br30 0.00007 -0.00030 -0.00030
Br31 0.00025 0.00012 0.00028
Br32 0.00014 -0.00007 -0.00026
Br33 0.00174 -0.00070 0.00064
Br34 0.00032 0.00028 0.00045
Br35 -0.00012 0.00109 -0.00112
Br36 0.00003 -0.00004 -0.00024
Br37 0.00378 0.00064 -0.00115
Br38 0.00033 0.00031 0.00068
Br39 -0.00006 0.00036 -0.00019
Br40 -0.00007 0.00004 -0.00029
Br41 0.00011 0.00021 -0.00005
Br42 0.00006 0.00004 0.00003
Y1 -0.00183 -0.00382 -0.00119
Y2 0.00019 -0.00033 0.00037
Y3 -0.00017 -0.00172 -0.00037
Y4 0.00005 -0.00029 0.00029
Y5 -0.00029 0.00178 0.00160
Y6 -0.00030 0.00058 0.00030
Y7 0.01283 0.04982 -0.01837
Y8 -0.01243 0.01603 0.00497
Y9 0.00046 0.00007 0.00111
Y10 -0.00149 -0.00151 -0.00175
Y11 -0.00018 0.00003 0.00004
Y12 -0.00043 -0.00073 -0.00054
Ag1 0.00026 -0.00054 -0.00014
Ag2 -0.00112 -0.00011 0.00032
Au1 -0.00008 -0.00019 -0.00011
Au2 -0.00006 0.00015 -0.00018

Br27 moved by -0.00370 -0.01454 0.00000; energy -208261.511343
K1 0.00022 -0.00027 -0.00037
K2 -0.00091 0.00138 -0.00050
Br1 -0.00006 0.00031 0.00037
Br2 -0.00006 -0.00011 0.00012
Br3 0.00001 -0.00009 0.00030
Br4 0.00006 0.00027 0.00026
Br5 -0.00009 -0.00023 0.00000
Br6 -0.00007 -0.00006 0.00039
Br7 -0.00304 -0.00615 0.00095
Br8 0.00006 -0.00052 -0.00061
Br9 0.00007 -0.00023 0.00011
Br10 0.00000 -0.00001 0.00039
Br11 -0.00381 -0.00426 -0.00230
Br12 -0.00014 -0.00062 -0.00070
Br13 -0.00005 -0.00013 0.00007
Br14 -0.00016 -0.00032 0.00022
Br15 -0.00028 -0.00084 -0.00032
Br16 -0.00055 -0.00004 -0.00005
Br17 0.00023 -0.00022 -0.00009
Br18 -0.00042 -0.00280 -0.00005
Br19 -0.00007 0.00018 0.00002
Br20 -0.00065 0.00024 0.00057
Br21 0.00016 0.00038 0.00025
Br22 0.00047 0.00047 0.00359
Br23 -0.00004 0.00011 -0.00001
Br24 0.00033 0.00050 -0.00035
Br25 0.00007 0.00044 -0.00068
Br26 -0.00191 0.00079 0.00191
Br27 0.00669 0.08188 -0.01822
Br28 0.00561 -0.00540 -0.00137
Br29 -0.00012 0.00011 0.00008
Br30 -0.00026 0.00018 0.00006
Br31 -0.00003 -0.00018 0.00045
Br32 -0.00013 0.00010 0.00012
Br33 -0.00161 0.00088 -0.00074
Br34 -0.00010 -0.00016 -0.00041
Br35 -0.00007 -0.00109 0.00123
Br36 0.00002 0.00012 0.00024
Br37 -0.00373 -0.00071 0.00107
Br38 -0.00017 -0.00059 -0.00082
Br39 -0.00004 -0.00025 0.00028
Br40 0.00003 0.00009 0.00017
Br41 0.00024 -0.00032 -0.00003
Br42 0.00008 0.00003 -0.00005
Y1 0.00213 0.00360 0.00105
Y2 0.00015 0.00017 -0.00063
Y3 0.00041 0.00162 0.00009
Y4 0.00014 0.00004 -0.00044
Y5 0.00064 -0.00171 -0.00137
Y6 0.00036 -0.00045 -0.00051
Y7 -0.01376 -0.05246 0.02017
Y8 0.01252 -0.01604 -0.00472
Y9 -0.00050 -0.00022 -0.00110
Y10 0.00134 0.00165 0.00153
Y11 0.00004 -0.00015 0.00009
Y12 0.00010 0.00090 0.00102
Ag1 0.00005 0.00044 0.00019
Ag2 0.00068 0.00000 -0.00042
Au1 -0.00004 -0.00030 -0.00021
Au2 -0.00004 0.00003 -0.00028

Br27 moved by 0.00171 0.00164 0.01481; energy -208261.511783
K1 0.00027 0.00014 -0.00006
K2 -0.00009 0.00015 0.00016
Br1 -0.00033 -0.00006 0.00066
Br2 -0.00014 -0.00004 0.00001
Br3 -0.00034 0.00009 0.00069
Br4 -0.00002 -0.00006 0.00015
Br5 0.00005 -0.00006 0.00010
Br6 -0.00012 0.00002 0.00052
Br7 -0.00116 -0.00236 0.00060
Br8 0.00000 -0.00015 -0.00025
Br9 0.00013 0.00005 0.00003
Br10 0.00007 0.00004 0.00057
Br11 0.00059 0.00152 -0.00135
Br12 -0.00006 -0.00012 -0.00037
Br13 -0.00003 0.00010 0.00007
Br14 -0.00009 -0.00009 0.00021
Br15 -0.00014 -0.00015 -0.00043
Br16 -0.00027 0.00031 -0.00036
Br17 0.00014 -0.00013 -0.00015
Br18 -0.00020 0.00008 -0.00007
Br19 0.00008 0.00043 0.00028
Br20 -0.00171 0.00116 0.00214
Br21 0.00017 0.00019 0.00041
Br22 -0.00045 -0.00178 0.00395
Br23 0.00009 0.00032 0.00036
Br24 -0.00264 0.00251 0.00500
Br25 0.00010 0.00046 0.00108
Br26 -0.00147 -0.00054 0.00123
Br27 0.01626 0.00373 -0.02422
Br28 0.00109 0.00097 -0.00263
Br29 -0.00014 0.00010 0.00008
Br30 -0.00040 0.00008 0.00016
Br31 0.00005 -0.00003 0.00037
Br32 -0.00026 -0.00006 0.00020
Br33 0.00161 -0.00026 -0.00127
Br34 0.00003 0.00001 -0.00021
Br35 -0.00007 -0.00059 0.00084
Br36 0.00014 0.00015 0.00044
Br37 -0.00210 -0.00131 -0.00005
Br38 0.00018 -0.00026 -0.00028
Br39 0.00000 -0.00003 0.00024
Br40 -0.00002 0.00019 0.00033
Br41 0.00022 -0.00011 0.00001
Br42 0.00010 0.00010 -0.00001
Y1 0.00047 -0.00014 0.00141
Y2 0.00016 0.00014 -0.00058
Y3 0.00018 0.00033 -0.00017
Y4 -0.00005 -0.00049 -0.00094
Y5 0.00157 -0.00076 -0.00203
Y6 0.00154 -0.00113 -0.00222
Y7 -0.00303 -0.00725 0.00769
Y8 -0.00985 0.00480 0.00834
Y9 -0.00021 0.00007 -0.00080
Y10 0.00060 0.00001 0.00136
Y11 -0.00050 -0.00047 -0.00098
Y12 -0.00025 0.00016 0.00028
Ag1 0.00020 -0.00002 0.00020
Ag2 0.00022 0.00023 -0.00006
Au1 -0.00005 -0.00033 -0.00021
Au2 -0.00009 0.00014 -0.00043

Br27 moved by -0.00171 -0.00164 -0.01481; energy -208261.511783
K1 -0.00027 -0.00017 0.00009
K2 0.00005 0.00004 -0.00036
Br1 0.00021 0.00032 -0.00028
Br2 -0.00007 0.00003 -0.00012
Br3 0.00057 -0.00047 -0.00037
Br4 0.00001 0.00028 -0.00003
Br5 0.00002 0.00001 -0.00005
Br6 0.00005 -0.00010 -0.00016
Br7 0.00131 0.00253 -0.00047
Br8 -0.00016 0.00013 0.00028
Br9 0.00003 0.00022 -0.00005
Br10 -0.00021 -0.00003 -0.00026
Br11 -0.00065 -0.00171 0.00114
Br12 0.00003 -0.00005 0.00012
Br13 0.00004 0.00008 -0.00008
Br14 -0.00005 0.00001 0.00002
Br15 0.00008 0.00002 -0.00004
Br16 0.00002 0.00047 0.00033
Br17 -0.00014 -0.00023 0.00042
Br18 -0.00006 -0.00033 0.00020
Br19 -0.00019 -0.00036 -0.00022
Br20 0.00160 -0.00095 -0.00181
Br21 -0.00018 -0.00017 -0.00040
Br22 0.00038 0.00172 -0.00378
Br23 -0.00021 -0.00025 -0.00066
Br24 0.00297 -0.00274 -0.00539
Br25 -0.00012 -0.00051 -0.00128
Br26 0.00137 0.00062 -0.00132
Br27 -0.01660 -0.00380 0.02432
Br28 -0.00103 -0.00104 0.00264
Br29 0.00003 0.00021 -0.00009
Br30 0.00022 -0.00020 -0.00040
Br31 0.00017 -0.00003 0.00035
Br32 0.00027 0.00009 -0.00034
Br33 -0.00142 0.00046 0.00119
Br34 0.00019 0.00011 0.00025
Br35 -0.00011 0.00060 -0.00073
Br36 -0.00008 -0.00007 -0.00044
Br37 0.00210 0.00124 0.00000
Br38 -0.00003 -0.00003 0.00013
Br39 -0.00010 0.00013 -0.00015
Br40 -0.00003 -0.00005 -0.00046
Br41 0.00012 0.00000 -0.00010
Br42 0.00004 -0.00003 -0.00001
Y1 -0.00020 -0.00010 -0.00158
Y2 0.00018 -0.00029 0.00033
Y3 0.00007 -0.00042 -0.00012
Y4 0.00025 0.00025 0.00080
Y5 -0.00121 0.00083 0.00228
Y6 -0.00152 0.00128 0.00206
Y7 0.00319 0.00770 -0.00765
Y8 0.01003 -0.00497 -0.00801
Y9 0.00016 -0.00024 0.00081
Y10 -0.00074 0.00010 -0.00158
Y11 0.00036 0.00034 0.00112
Y12 -0.00008 0.00001 0.00021
Ag1 0.00010 -0.00008 -0.00015
Ag2 -0.00067 -0.00033 -0.00004
Au1 -0.00006 -0.00016 -0.00010
Au2 -0.00002 0.00004 -0.00003

Br28 moved by 0.01500 0.00003 0.00001; energy -208261.511493
K1 -0.00055 -0.00027 0.00028
K2 -0.00032 0.00016 -0.00025
Br1 0.00007 0.00031 -0.00039
Br2 0.00009 0.00001 -0.00018
Br3 0.00039 -0.00034 -0.00033
Br4 0.00003 0.00013 -0.00004
Br5 0.00008 0.00002 0.00006
Br6 0.00008 -0.00009 -0.00015
Br7 0.00437 0.00269 -0.00162
Br8 -0.00015 0.00050 0.00048
Br9 0.00005 0.00002 0.00026
Br10 -0.00022 -0.00002 -0.00021
Br11 0.00586 0.00123 0.00227
Br12 0.00018 0.00019 0.00033
Br13 -0.00017 0.00012 0.00001
Br14 -0.00021 0.00004 0.00007
Br15 0.00052 0.00003 0.00000
Br16 0.00325 -0.00012 0.00051
Br17 0.00083 -0.00043 0.00009
Br18 0.00031 0.00017 0.00007
Br19 -0.00032 -0.00018 -0.00068
Br20 0.00254 0.00104 -0.00338
Br21 -0.00027 -0.00028 -0.00048
Br22 -0.00059 -0.00100 -0.00325
Br23 -0.00028 -0.00011 -0.00064
Br24 -0.00088 -0.00032 -0.00171
Br25 -0.00025 -0.00045 -0.00040
Br26 0.00519 -0.00171 -0.00489
Br27 -0.00280 -0.00501 0.00194
Br28 -0.06015 0.01064 0.02474
Br29 0.00014 0.00019 -0.00015
Br30 0.00023 -0.00031 -0.00061
Br31 0.00035 -0.00003 0.00030
Br32 0.00017 0.00006 -0.00039
Br33 0.00307 0.00470 0.00180
Br34 0.00039 0.00032 0.00053
Br35 -0.00014 0.00009 0.00003
Br36 -0.00009 -0.00002 -0.00029
Br37 0.00216 0.00376 -0.00027
Br38 -0.00019 0.00031 0.00040
Br39 -0.00005 0.00009 -0.00003
Br40 -0.00003 -0.00002 -0.00030
Br41 0.00001 0.00007 -0.00004
Br42 -0.00009 0.00002 0.00007
Y1 -0.00219 -0.00280 -0.00090
Y2 -0.00008 -0.00026 0.00013
Y3 0.00034 -0.00035 -0.00035
Y4 0.00065 0.00016 0.00098
Y5 -0.00004 0.00112 0.00286
Y6 0.00002 0.00048 0.00276
Y7 0.03428 -0.01697 -0.01367
Y8 0.00789 0.00484 -0.00474
Y9 -0.00010 -0.00011 0.00045
Y10 -0.00189 -0.00199 -0.00108
Y11 0.00040 0.00025 0.00069
Y12 0.00008 -0.00016 -0.00014
Ag1 -0.00030 0.00012 -0.00034
Ag2 -0.00150 -0.00039 -0.00009
Au1 -0.00015 -0.00020 -0.00011
Au2 -0.00001 0.00003 -0.00002

Br28 moved by -0.01500 -0.00003 -0.00001; energy -208261.511481
K1 0.00056 0.00023 -0.00025
K2 0.00028 0.00004 0.00004
Br1 -0.00020 -0.00005 0.00078
Br2 -0.00030 -0.00002 0.00007
Br3 -0.00018 -0.00005 0.00065
Br4 -0.00003 0.00009 0.00016
Br5 -0.00001 -0.00007 0.00000
Br6 -0.00015 0.00001 0.00051
Br7 -0.00431 -0.00260 0.00179
Br8 -0.00001 -0.00053 -0.00046
Br9 0.00011 0.00025 -0.00028
Br10 0.00007 0.00003 0.00052
Br11 -0.00605 -0.00141 -0.00253
Br12 -0.00021 -0.00037 -0.00059
Br13 0.00018 0.00006 -0.00001
Br14 0.00006 -0.00012 0.00016
Br15 -0.00058 -0.00016 -0.00047
Br16 -0.00342 0.00087 -0.00053
Br17 -0.00083 0.00007 0.00018
Br18 -0.00058 -0.00044 0.00006
Br19 0.00022 0.00025 0.00074
Br20 -0.00258 -0.00080 0.00363
Br21 0.00027 0.00031 0.00049
Br22 0.00057 0.00100 0.00334
Br23 0.00016 0.00018 0.00034
Br24 0.00111 0.00014 0.00149
Br25 0.00023 0.00039 0.00016
Br26 -0.00536 0.00181 0.00485
Br27 0.00269 0.00496 -0.00193
Br28 0.06234 -0.01216 -0.02592
Br29 -0.00025 0.00011 0.00014
Br30 -0.00041 0.00019 0.00038
Br31 -0.00013 -0.00003 0.00043
Br32 -0.00015 -0.00002 0.00025
Br33 -0.00288 -0.00444 -0.00187
Br34 -0.00017 -0.00020 -0.00048
Br35 -0.00004 -0.00010 0.00011
Br36 0.00014 0.00010 0.00029
Br37 -0.00218 -0.00387 0.00022
Br38 0.00033 -0.00059 -0.00054
Br39 -0.00004 0.00001 0.00012
Br40 -0.00002 0.00015 0.00018
Br41 0.00034 -0.00018 -0.00005
Br42 0.00024 0.00005 -0.00008
Y1 0.00246 0.00262 0.00074
Y2 0.00042 0.00011 -0.00038
Y3 -0.00010 0.00026 0.00006
Y4 -0.00046 -0.00040 -0.00112
Y5 0.00038 -0.00105 -0.00264
Y6 0.00005 -0.00034 -0.00293
Y7 -0.03612 0.01857 0.01507
Y8 -0.00791 -0.00480 0.00492
Y9 0.00005 -0.00005 -0.00045
Y10 0.00175 0.00209 0.00087
Y11 -0.00054 -0.00038 -0.00056
Y12 -0.00041 0.00032 0.00063
Ag1 0.00061 -0.00021 0.00039
Ag2 0.00106 0.00029 -0.00001
Au1 0.00004 -0.00028 -0.00021
Au2 -0.00010 0.00015 -0.00044

Br28 moved by 0.00370 0.01454 0.00000; energy -208261.511352
K1 -0.00049 -0.00006 0.00041
K2 0.00012 -0.00040 -0.00010
Br1 0.00007 0.00009 -0.00020
Br2 -0.00005 0.00013 -0.00015
Br3 0.00031 -0.00040 -0.00010
Br4 0.00001 0.00023 -0.00010
Br5 0.00006 0.00028 -0.00020
Br6 -0.00007 -0.00009 -0.00009
Br7 0.00396 0.00050 -0.00143
Br8 0.00036 0.00065 0.00090
Br9 -0.00018 0.00139 -0.00152
Br10 -0.00006 -0.00009 -0.00009
Br11 0.00183 -0.00069 0.00045
Br12 0.00018 0.00008 0.00031
Br13 -0.00001 0.00009 0.00004
Br14 -0.00012 0.00019 0.00009
Br15 0.00033 0.00218 -0.00013
Br16 0.00002 0.00060 0.00010
Br17 0.00035 0.00001 0.00012
Br18 0.00009 0.00063 0.00005
Br19 -0.00009 -0.00039 0.00034
Br20 0.00196 -0.00090 -0.00197
Br21 -0.00005 -0.00008 -0.00010
Br22 -0.00026 -0.00049 0.00027
Br23 -0.00021 -0.00029 -0.00042
Br24 -0.00029 -0.00061 -0.00379
Br25 0.00000 -0.00021 -0.00007
Br26 0.00021 0.00014 -0.00025
Br27 -0.00558 0.00530 0.00131
Br28 -0.00447 -0.08096 0.01628
Br29 -0.00011 0.00002 -0.00008
Br30 -0.00003 -0.00018 -0.00018
Br31 0.00023 0.00007 0.00012
Br32 0.00002 -0.00015 -0.00016
Br33 0.00386 0.00430 0.00239
Br34 0.00033 0.00062 0.00056
Br35 -0.00007 0.00039 -0.00009
Br36 -0.00003 0.00004 -0.00019
Br37 0.00302 0.00631 -0.00033
Br38 -0.00004 0.00039 0.00058
Br39 0.00005 0.00024 0.00006
Br40 -0.00006 0.00008 -0.00022
Br41 0.00022 0.00021 -0.00010
Br42 0.00010 0.00029 -0.00006
Y1 -0.00131 -0.00162 -0.00134
Y2 0.00061 0.00028 0.00106
Y3 -0.00013 -0.00087 -0.00099
Y4 0.00001 -0.00001 0.00001
Y5 -0.00005 0.00059 0.00045
Y6 -0.00048 0.00167 0.00154
Y7 -0.01450 0.01669 0.00627
Y8 0.01401 0.04974 -0.01853
Y9 0.00007 -0.00037 0.00053
Y10 -0.00237 -0.00352 -0.00168
Y11 -0.00002 -0.00022 0.00031
Y12 -0.00061 -0.00152 -0.00001
Ag1 0.00039 -0.00070 0.00004
Ag2 -0.00089 0.00045 0.00038
Au1 -0.00006 -0.00019 -0.00010
Au2 -0.00007 0.00015 -0.00017

Br28 moved by -0.00370 -0.01454 0.00000; energy -208261.511369
K1 0.00049 0.00003 -0.00037
K2 -0.00017 0.00060 -0.00011
Br1 -0.00019 0.00017 0.00057
Br2 -0.00015 -0.00014 0.00003
Br3 -0.00009 0.00001 0.00042
Br4 -0.00002 -0.00001 0.00022
Br5 0.00000 -0.00033 0.00025
Br6 0.00000 0.00002 0.00044
Br7 -0.00389 -0.00035 0.00159
Br8 -0.00055 -0.00068 -0.00089
Br9 0.00034 -0.00113 0.00154
Br10 -0.00009 0.00010 0.00040
Br11 -0.00182 0.00054 -0.00064
Br12 -0.00021 -0.00024 -0.00057
Br13 0.00002 0.00009 -0.00005
Br14 -0.00002 -0.00027 0.00013
Br15 -0.00036 -0.00236 -0.00034
Br16 -0.00028 0.00019 -0.00013
Br17 -0.00034 -0.00038 0.00014
Br18 -0.00036 -0.00089 0.00009
Br19 -0.00001 0.00046 -0.00028
Br20 -0.00203 0.00108 0.00227
Br21 0.00004 0.00009 0.00010
Br22 0.00022 0.00047 -0.00023
Br23 0.00009 0.00037 0.00012
Br24 0.00053 0.00043 0.00351
Br25 -0.00002 0.00014 -0.00017
Br26 -0.00024 -0.00007 0.00010
Br27 0.00532 -0.00526 -0.00128
Br28 0.00346 0.07806 -0.01477
Br29 0.00001 0.00029 0.00008
Br30 -0.00015 0.00006 -0.00006
Br31 -0.00001 -0.00012 0.00060
Br32 0.00000 0.00019 0.00002
Br33 -0.00362 -0.00402 -0.00242
Br34 -0.00010 -0.00050 -0.00051
Br35 -0.00011 -0.00040 0.00022
Br36 0.00009 0.00004 0.00018
Br37 -0.00299 -0.00628 0.00028
Br38 0.00018 -0.00067 -0.00072
Br39 -0.00015 -0.00014 0.00003
Br40 0.00002 0.00005 0.00010
Br41 0.00012 -0.00032 0.00001
Br42 0.00004 -0.00023 0.00004
Y1 0.00160 0.00137 0.00117
Y2 -0.00028 -0.00045 -0.00132
Y3 0.00039 0.00078 0.00072
Y4 0.00018 -0.00024 -0.00014
Y5 0.00039 -0.00049 -0.00017
Y6 0.00051 -0.00152 -0.00169
Y7 0.01460 -0.01652 -0.00609
Y8 -0.01288 -0.04702 0.01727
Y9 -0.00011 0.00021 -0.00050
Y10 0.00221 0.00363 0.00142
Y11 -0.00011 0.00011 -0.00016
Y12 0.00028 0.00170 0.00049
Ag1 -0.00010 0.00060 0.00001
Ag2 0.00045 -0.00057 -0.00047
Au1 -0.00005 -0.00029 -0.00022
Au2 -0.00003 0.00003 -0.00028

Br28 moved by 0.00171 0.00164 0.01481; energy -208261.511768
K1 0.00031 0.00020 -0.00008
K2 0.00002 0.00008 0.00006
Br1 -0.00038 -0.00005 0.00075
Br2 -0.00018 -0.00004 0.00002
Br3 -0.00021 -0.00004 0.00057
Br4 0.00000 -0.00005 0.00023
Br5 0.00006 -0.00009 0.00017
Br6 -0.00011 0.00003 0.00057
Br7 -0.00212 -0.00110 0.00030
Br8 0.00017 -0.00003 -0.00013
Br9 0.00025 -0.00093 0.00140
Br10 0.00004 0.00007 0.00056
Br11 0.00114 -0.00052 -0.00151
Br12 -0.00009 -0.00015 -0.00037
Br13 0.00000 0.00013 0.00003
Br14 -0.00005 -0.00009 0.00020
Br15 -0.00011 0.00013 -0.00041
Br16 0.00004 0.00032 -0.00034
Br17 -0.00011 -0.00018 -0.00014
Br18 -0.00024 -0.00018 -0.00010
Br19 0.00011 0.00036 0.00067
Br20 -0.00173 -0.00043 0.00182
Br21 0.00017 0.00034 0.00050
Br22 -0.00274 0.00248 0.00521
Br23 0.00010 0.00023 0.00029
Br24 -0.00051 -0.00205 0.00414
Br25 0.00013 0.00041 0.00008
Br26 -0.00194 0.00069 0.00206
Br27 0.00094 0.00103 -0.00263
Br28 0.01943 0.00143 -0.02635
Br29 -0.00014 0.00009 -0.00001
Br30 -0.00054 0.00024 0.00029
Br31 0.00003 -0.00005 0.00037
Br32 -0.00023 -0.00006 0.00015
Br33 0.00097 0.00196 -0.00117
Br34 0.00006 0.00004 -0.00021
Br35 -0.00003 -0.00010 0.00015
Br36 0.00014 0.00012 0.00039
Br37 -0.00129 -0.00270 0.00026
Br38 0.00012 -0.00026 -0.00033
Br39 -0.00001 0.00002 0.00018
Br40 -0.00003 0.00017 0.00024
Br41 0.00018 -0.00010 0.00001
Br42 0.00006 0.00007 0.00004
Y1 0.00065 -0.00011 0.00136
Y2 0.00004 0.00004 -0.00073
Y3 0.00002 0.00007 -0.00021
Y4 -0.00015 -0.00047 -0.00111
Y5 0.00177 -0.00124 -0.00184
Y6 0.00131 -0.00091 -0.00251
Y7 -0.01254 0.00727 0.00957
Y8 -0.00301 -0.00582 0.00763
Y9 -0.00007 0.00013 -0.00058
Y10 0.00036 -0.00010 0.00140
Y11 -0.00032 -0.00049 -0.00071
Y12 -0.00010 0.00032 0.00030
Ag1 0.00018 -0.00004 0.00026
Ag2 0.00033 0.00010 0.00000
Au1 -0.00007 -0.00032 -0.00025
Au2 -0.00008 0.00013 -0.00044

Br28 moved by -0.00171 -0.00164 -0.01481; energy -208261.511769
K1 -0.00031 -0.00023 0.00011
K2 -0.00007 0.00012 -0.00027
Br1 0.00026 0.00030 -0.00037
Br2 -0.00003 0.00003 -0.00013
Br3 0.00043 -0.00035 -0.00025
Br4 0.00000 0.00027 -0.00011
Br5 0.00001 0.00004 -0.00012
Br6 0.00004 -0.00011 -0.00021
Br7 0.00225 0.00124 -0.00017
Br8 -0.00034 0.00001 0.00016
Br9 -0.00009 0.00116 -0.00137
Br10 -0.00018 -0.00006 -0.00025
Br11 -0.00119 0.00034 0.00130
Br12 0.00006 -0.00002 0.00012
Br13 0.00001 0.00005 -0.00003
Br14 -0.00009 0.00000 0.00003
Br15 0.00005 -0.00027 -0.00005
Br16 -0.00029 0.00046 0.00031
Br17 0.00011 -0.00019 0.00041
Br18 -0.00003 -0.00008 0.00024
Br19 -0.00021 -0.00029 -0.00063
Br20 0.00167 0.00065 -0.00151
Br21 -0.00018 -0.00031 -0.00049
Br22 0.00261 -0.00241 -0.00499
Br23 -0.00022 -0.00015 -0.00059
Br24 0.00077 0.00196 -0.00449
Br25 -0.00015 -0.00046 -0.00032
Br26 0.00188 -0.00061 -0.00217
Br27 -0.00108 -0.00113 0.00264
Br28 -0.01915 -0.00153 0.02627
Br29 0.00003 0.00022 0.00000
Br30 0.00035 -0.00036 -0.00052
Br31 0.00018 -0.00001 0.00036
Br32 0.00024 0.00009 -0.00029
Br33 -0.00078 -0.00174 0.00109
Br34 0.00016 0.00008 0.00025
Br35 -0.00015 0.00009 -0.00001
Br36 -0.00009 -0.00004 -0.00039
Br37 0.00127 0.00260 -0.00032
Br38 0.00002 -0.00003 0.00018
Br39 -0.00008 0.00009 -0.00009
Br40 -0.00002 -0.00003 -0.00036
Br41 0.00016 -0.00001 -0.00010
Br42 0.00008 0.00000 -0.00006
Y1 -0.00037 -0.00011 -0.00153
Y2 0.00029 -0.00020 0.00048
Y3 0.00023 -0.00016 -0.00007
Y4 0.00035 0.00023 0.00097
Y5 -0.00140 0.00131 0.00209
Y6 -0.00128 0.00107 0.00235
Y7 0.01250 -0.00687 -0.00947
Y8 0.00303 0.00558 -0.00724
Y9 0.00003 -0.00029 0.00059
Y10 -0.00049 0.00023 -0.00162
Y11 0.00018 0.00037 0.00085
Y12 -0.00023 -0.00015 0.00019
Ag1 0.00013 -0.00006 -0.00021
Ag2 -0.00078 -0.00021 -0.00010
Au1 -0.00004 -0.00016 -0.00006
Au2 -0.00003 0.00005 -0.00002

Br29 moved by 0.01500 0.00003 0.00001; energy -208261.510971
K1 0.00003 -0.00007 -0.00006
K2 0.00002 0.00010 -0.00011
Br1 -0.00030 0.00028 0.00043
Br2 -0.00010 0.00000 -0.00002
Br3 -0.00017 -0.00008 0.00062
Br4 0.00004 0.00016 0.00008
Br5 0.00140 0.00197 -0.00026
Br6 -0.00234 -0.00171 0.00130
Br7 0.00011 0.00008 0.00006
Br8 -0.00001 -0.00004 -0.00003
Br9 0.00155 0.00300 0.00085
Br10 0.00424 0.00206 -0.00440
Br11 0.00001 -0.00012 -0.00018
Br12 0.00005 -0.00013 -0.00015
Br13 0.00017 0.00003 -0.00021
Br14 -0.00003 0.00007 -0.00012
Br15 -0.00008 -0.00004 -0.00012
Br16 -0.00021 0.00011 -0.00054
Br17 -0.00020 -0.00007 0.00017
Br18 -0.00010 -0.00016 0.00002
Br19 -0.00028 -0.00007 -0.00019
Br20 -0.00013 0.00015 0.00024
Br21 0.00041 0.00050 0.00018
Br22 0.00236 -0.00040 0.00035
Br23 -0.00044 -0.00019 -0.00081
Br24 0.00008 -0.00007 -0.00003
Br25 0.00041 0.00028 -0.00009
Br26 0.00216 0.00124 -0.00139
Br27 0.00012 -0.00001 -0.00011
Br28 0.00023 -0.00017 -0.00009
Br29 -0.13120 0.01639 -0.03645
Br30 0.00117 0.00237 -0.00010
Br31 -0.00232 -0.00346 0.00096
Br32 0.00791 0.00105 0.00444
Br33 0.00012 -0.00012 0.00037
Br34 -0.00022 0.00024 0.00010
Br35 -0.00003 0.00000 0.00010
Br36 0.00018 0.00005 0.00000
Br37 0.00001 -0.00006 0.00011
Br38 0.00018 0.00006 0.00021
Br39 0.00006 0.00005 0.00011
Br40 0.00011 0.00008 -0.00001
Br41 0.00064 -0.00006 -0.00020
Br42 0.00058 -0.00058 -0.00017
Y1 -0.00004 0.00006 0.00026
Y2 0.00270 -0.00076 0.00062
Y3 -0.00026 -0.00007 -0.00005
Y4 0.00128 -0.00017 0.00161
Y5 -0.00110 -0.00147 0.00095
Y6 0.00102 0.00011 -0.00031
Y7 -0.00100 0.00056 0.00049
Y8 -0.00027 -0.00015 -0.00031
Y9 -0.00015 -0.00009 -0.00005
Y10 0.00037 0.00016 -0.00034
Y11 -0.00106 -0.00031 0.00017
Y12 -0.00104 -0.00136 0.00001
Ag1 0.00065 -0.00018 0.00004
Ag2 0.00171 -0.00075 -0.00224
Au1 0.10983 -0.01910 0.03292
Au2 0.00116 0.00083 0.00138

Br29 moved by -0.01500 -0.00003 -0.00001; energy -208261.511010
K1 -0.00002 0.00004 0.00009
K2 -0.00007 0.00010 -0.00009
Br1 0.00018 -0.00002 -0.00005
Br2 -0.00011 -0.00002 -0.00009
Br3 0.00040 -0.00031 -0.00030
Br4 -0.00005 0.00006 0.00004
Br5 -0.00132 -0.00199 0.00031
Br6 0.00228 0.00163 -0.00096
Br7 0.00001 0.00005 0.00007
Br8 -0.00016 0.00003 0.00006
Br9 -0.00140 -0.00278 -0.00088
Br10 -0.00445 -0.00212 0.00483
Br11 -0.00006 -0.00007 -0.00004
Br12 -0.00009 -0.00004 -0.00010
Br13 -0.00016 0.00015 0.00021
Br14 -0.00011 -0.00015 0.00035
Br15 0.00003 -0.00009 -0.00035
Br16 -0.00004 0.00067 0.00050
Br17 0.00021 -0.00029 0.00009
Br18 -0.00016 -0.00010 0.00012
Br19 0.00018 0.00015 0.00025
Br20 0.00005 0.00005 0.00007
Br21 -0.00042 -0.00048 -0.00017
Br22 -0.00254 0.00043 -0.00030
Br23 0.00032 0.00026 0.00051
Br24 0.00017 -0.00008 -0.00024
Br25 -0.00044 -0.00034 -0.00015
Br26 -0.00225 -0.00114 0.00128
Br27 -0.00029 -0.00005 0.00012
Br28 -0.00016 0.00006 0.00010
Br29 0.12360 -0.01492 0.03335
Br30 -0.00134 -0.00245 -0.00013
Br31 0.00256 0.00340 -0.00024
Br32 -0.00746 -0.00113 -0.00445
Br33 0.00006 0.00032 -0.00044
Br34 0.00045 -0.00011 -0.00005
Br35 -0.00015 -0.00002 0.00004
Br36 -0.00013 0.00004 0.00000
Br37 -0.00002 -0.00001 -0.00016
Br38 -0.00004 -0.00035 -0.00036
Br39 -0.00016 0.00005 -0.00002
Br40 -0.00016 0.00006 -0.00011
Br41 -0.00029 -0.00005 0.00011
Br42 -0.00043 0.00066 0.00016
Y1 0.00033 -0.00028 -0.00044
Y2 -0.00240 0.00082 -0.00094
Y3 0.00051 -0.00002 -0.00024
Y4 -0.00113 -0.00007 -0.00177
Y5 0.00151 0.00153 -0.00071
Y6 -0.00100 0.00004 0.00014
Y7 0.00120 -0.00017 -0.00031
Y8 0.00028 -0.00001 0.00058
Y9 0.00012 -0.00007 0.00006
Y10 -0.00052 -0.00006 0.00012
Y11 0.00094 0.00018 -0.00004
Y12 0.00070 0.00153 0.00046
Ag1 -0.00035 0.00008 0.00000
Ag2 -0.00211 0.00059 0.00207
Au1 -0.10282 0.01744 -0.03017
Au2 -0.00126 -0.00063 -0.00181

Br29 moved by 0.00370 0.01454 0.00000; energy -208261.511456
K1 -0.00006 -0.00016 0.00003
K2 0.00000 0.00003 -0.00011
Br1 -0.00022 0.00055 0.00039
Br2 -0.00022 0.00015 -0.00018
Br3 -0.00009 -0.00016 0.00063
Br4 0.00006 0.00031 0.00000
Br5 0.00380 0.00652 -0.00039
Br6 -0.00075 0.00000 -0.00361
Br7 -0.00010 -0.00018 0.00012
Br8 -0.00005 -0.00008 -0.00005
Br9 0.00244 0.00253 0.00184
Br10 0.00344 -0.00002 -0.00300
Br11 -0.00013 -0.00028 -0.00022
Br12 0.00007 -0.00017 -0.00013
Br13 0.00021 -0.00010 -0.00022
Br14 0.00013 -0.00009 -0.00014
Br15 0.00000 0.00016 -0.00019
Br16 -0.00019 0.00002 0.00015
Br17 -0.00007 0.00001 0.00013
Br18 -0.00028 -0.00028 0.00032
Br19 -0.00028 -0.00038 -0.00018
Br20 -0.00004 0.00011 0.00023
Br21 0.00044 0.00031 0.00010
Br22 0.00048 -0.00010 0.00002
Br23 -0.00035 -0.00041 0.00111
Br24 0.00004 -0.00006 -0.00009
Br25 0.00037 0.00050 -0.00017
Br26 0.00124 0.00034 -0.00101
Br27 -0.00003 0.00002 -0.00008
Br28 0.00013 -0.00023 -0.00007
Br29 -0.01565 -0.06301 0.01425
Br30 0.00143 0.00223 -0.00006
Br31 -0.00316 0.00300 0.00233
Br32 0.00009 -0.00373 0.00113
Br33 -0.00004 0.00082 -0.00105
Br34 0.00004 0.00048 0.00036
Br35 -0.00009 0.00003 0.00003
Br36 0.00010 0.00012 0.00004
Br37 0.00005 0.00018 -0.00010
Br38 0.00022 0.00024 0.00046
Br39 -0.00002 0.00004 0.00002
Br40 -0.00019 0.00025 -0.00005
Br41 0.00053 0.00032 -0.00017
Br42 -0.00035 0.00361 0.00014
Y1 0.00014 0.00043 -0.00011
Y2 0.00677 0.04095 -0.01231
Y3 -0.00024 0.00007 0.00010
Y4 0.00000 0.00178 0.00170
Y5 -0.00212 -0.00069 0.00028
Y6 0.00040 0.00003 -0.00084
Y7 -0.00055 0.00094 0.00077
Y8 0.00020 0.00001 0.00050
Y9 0.00015 -0.00034 0.00020
Y10 -0.00022 -0.00102 -0.00040
Y11 -0.00003 -0.00100 -0.00019
Y12 -0.00249 -0.00247 -0.00141
Ag1 0.00028 -0.00024 -0.00087
Ag2 -0.00159 0.00179 0.00117
Au1 0.00572 0.00579 -0.00199
Au2 0.00066 0.00054 0.00082

Br29 moved by -0.00370 -0.01454 0.00000; energy -208261.511436
K1 0.00007 0.00013 0.00001
K2 -0.00005 0.00017 -0.00010
Br1 0.00010 -0.00030 -0.00001
Br2 0.00001 -0.00016 0.00006
Br3 0.00031 -0.00023 -0.00031
Br4 -0.00007 -0.00009 0.00012
Br5 -0.00379 -0.00669 0.00045
Br6 0.00071 -0.00005 0.00399
Br7 0.00024 0.00032 0.00000
Br8 -0.00012 0.00006 0.00008
Br9 -0.00232 -0.00230 -0.00189
Br10 -0.00363 0.00004 0.00335
Br11 0.00008 0.00010 0.00000
Br12 -0.00010 0.00000 -0.00012
Br13 -0.00020 0.00028 0.00022
Br14 -0.00028 0.00001 0.00037
Br15 -0.00006 -0.00029 -0.00028
Br16 -0.00007 0.00077 -0.00018
Br17 0.00007 -0.00037 0.00013
Br18 0.00001 0.00002 -0.00019
Br19 0.00018 0.00046 0.00024
Br20 -0.00004 0.00009 0.00008
Br21 -0.00046 -0.00029 -0.00009
Br22 -0.00056 0.00011 0.00007
Br23 0.00023 0.00048 -0.00141
Br24 0.00021 -0.00010 -0.00017
Br25 -0.00039 -0.00056 -0.00007
Br26 -0.00135 -0.00026 0.00092
Br27 -0.00013 -0.00008 0.00010
Br28 -0.00005 0.00012 0.00008
Br29 0.01669 0.06623 -0.01520
Br30 -0.00159 -0.00234 -0.00016
Br31 0.00346 -0.00311 -0.00164
Br32 -0.00006 0.00368 -0.00130
Br33 0.00022 -0.00061 0.00095
Br34 0.00019 -0.00036 -0.00032
Br35 -0.00009 -0.00004 0.00011
Br36 -0.00004 -0.00004 -0.00004
Br37 -0.00006 -0.00025 0.00005
Br38 -0.00008 -0.00053 -0.00061
Br39 -0.00007 0.00007 0.00008
Br40 0.00014 -0.00012 -0.00006
Br41 -0.00019 -0.00042 0.00008
Br42 0.00044 -0.00343 -0.00014
Y1 0.00015 -0.00065 -0.00007
Y2 -0.00702 -0.04399 0.01310
Y3 0.00049 -0.00016 -0.00039
Y4 0.00019 -0.00204 -0.00184
Y5 0.00250 0.00079 -0.00006
Y6 -0.00038 0.00012 0.00069
Y7 0.00075 -0.00055 -0.00059
Y8 -0.00020 -0.00017 -0.00024
Y9 -0.00019 0.00018 -0.00019
Y10 0.00006 0.00112 0.00019
Y11 -0.00009 0.00089 0.00032
Y12 0.00218 0.00265 0.00193
Ag1 0.00002 0.00014 0.00093
Ag2 0.00116 -0.00190 -0.00127
Au1 -0.00635 -0.00618 0.00160
Au2 -0.00078 -0.00036 -0.00130

Br29 moved by 0.00171 0.00164 0.01481; energy -208261.511680
K1 0.00001 0.00000 -0.00015
K2 -0.00002 0.00007 -0.00029
Br1 -0.00014 0.00023 0.00035
Br2 0.00006 -0.00016 0.00011
Br3 0.00005 -0.00010 0.00029
Br4 0.00002 0.00009 0.00008
Br5 -0.00047 -0.00063 0.00024
Br6 -0.00155 -0.00301 0.00377
Br7 -0.00007 0.00003 0.00012
Br8 -0.00016 0.00009 0.00029
Br9 0.00106 0.00204 -0.00025
Br10 -0.00200 -0.00093 0.00052
Br11 -0.00004 -0.00013 0.00001
Br12 -0.00008 0.00001 0.00021
Br13 -0.00022 0.00007 0.00014
Br14 -0.00035 -0.00010 0.00032
Br15 0.00001 0.00001 -0.00013
Br16 -0.00051 0.00106 0.00130
Br17 -0.00003 -0.00015 0.00022
Br18 -0.00017 -0.00004 0.00013
Br19 -0.00001 0.00011 0.00022
Br20 -0.00005 0.00017 0.00045
Br21 0.00017 0.00004 -0.00013
Br22 0.00092 -0.00010 0.00019
Br23 -0.00043 0.00079 0.00231
Br24 0.00010 0.00003 0.00021
Br25 0.00009 0.00001 -0.00026
Br26 -0.00027 -0.00014 -0.00023
Br27 -0.00015 -0.00008 0.00009
Br28 -0.00008 -0.00013 0.00001
Br29 -0.04786 0.01801 -0.03239
Br30 0.00077 0.00111 -0.00044
Br31 -0.00012 0.00088 -0.00067
Br32 0.00039 0.00073 -0.00264
Br33 0.00028 -0.00058 0.00117
Br34 0.00004 0.00014 -0.00002
Br35 -0.00008 -0.00003 0.00016
Br36 0.00004 -0.00002 -0.00018
Br37 0.00002 -0.00006 0.00014
Br38 0.00008 -0.00005 -0.00002
Br39 -0.00002 0.00002 0.00014
Br40 0.00012 -0.00003 -0.00023
Br41 0.00031 -0.00008 -0.00017
Br42 0.00014 0.00031 -0.00018
Y1 0.00077 -0.00046 -0.00073
Y2 -0.00061 -0.00898 0.00574
Y3 0.00034 -0.00007 -0.00069
Y4 0.00143 -0.00063 -0.00079
Y5 -0.00015 0.00026 0.00106
Y6 0.00003 -0.00023 -0.00086
Y7 0.00019 0.00028 -0.00019
Y8 -0.00006 -0.00011 -0.00047
Y9 -0.00024 0.00011 0.00005
Y10 0.00004 0.00002 -0.00030
Y11 -0.00052 0.00005 0.00067
Y12 -0.00010 -0.00036 0.00095
Ag1 0.00017 -0.00046 -0.00014
Ag2 0.00019 -0.00031 -0.00007
Au1 0.04791 -0.00952 0.01969
Au2 0.00084 0.00093 0.00128

Br29 moved by -0.00171 -0.00164 -0.01481; energy -208261.511679
K1 0.00000 -0.00003 0.00019
K2 -0.00003 0.00013 0.00008
Br1 0.00002 0.00003 0.00003
Br2 -0.00026 0.00014 -0.00023
Br3 0.00017 -0.00029 0.00003
Br4 -0.00003 0.00014 0.00003
Br5 0.00056 0.00062 -0.00018
Br6 0.00149 0.00289 -0.00338
Br7 0.00021 0.00011 0.00001
Br8 0.00000 -0.00011 -0.00027
Br9 -0.00092 -0.00182 0.00024
Br10 0.00185 0.00095 -0.00024
Br11 -0.00001 -0.00006 -0.00022
Br12 0.00005 -0.00018 -0.00047
Br13 0.00024 0.00010 -0.00014
Br14 0.00021 0.00002 -0.00010
Br15 -0.00007 -0.00014 -0.00034
Br16 0.00027 -0.00030 -0.00138
Br17 0.00004 -0.00021 0.00004
Br18 -0.00010 -0.00023 0.00001
Br19 -0.00010 -0.00003 -0.00016
Br20 -0.00004 0.00003 -0.00014
Br21 -0.00018 -0.00002 0.00015
Br22 -0.00102 0.00012 -0.00011
Br23 0.00029 -0.00068 -0.00251
Br24 0.00016 -0.00019 -0.00048
Br25 -0.00010 -0.00007 0.00003
Br26 0.00017 0.00024 0.00014
Br27 -0.00001 0.00002 -0.00007
Br28 0.00015 0.00002 0.00000
Br29 0.04660 -0.01769 0.03260
Br30 -0.00096 -0.00122 0.00020
Br31 0.00034 -0.00093 0.00142
Br32 -0.00031 -0.00074 0.00243
Br33 -0.00010 0.00082 -0.00129
Br34 0.00018 -0.00001 0.00007
Br35 -0.00010 0.00002 -0.00002
Br36 0.00002 0.00010 0.00017
Br37 -0.00003 -0.00001 -0.00020
Br38 0.00006 -0.00024 -0.00013
Br39 -0.00007 0.00008 -0.00005
Br40 -0.00017 0.00016 0.00011
Br41 0.00004 -0.00003 0.00008
Br42 0.00000 -0.00025 0.00016
Y1 -0.00050 0.00025 0.00056
Y2 0.00095 0.00900 -0.00619
Y3 -0.00009 -0.00002 0.00041
Y4 -0.00123 0.00038 0.00068
Y5 0.00052 -0.00019 -0.00084
Y6 0.00000 0.00038 0.00071
Y7 0.00000 0.00011 0.00038
Y8 0.00007 -0.00004 0.00075
Y9 0.00019 -0.00028 -0.00003
Y10 -0.00019 0.00008 0.00007
Y11 0.00039 -0.00017 -0.00053
Y12 -0.00024 0.00053 -0.00049
Ag1 0.00013 0.00037 0.00019
Ag2 -0.00066 0.00022 -0.00001
Au1 -0.04689 0.00885 -0.02002
Au2 -0.00095 -0.00074 -0.00173

Br30 moved by 0.01500 0.00003 0.00001; energy -208261.511499
K1 0.00021 0.00006 0.00029
K2 0.00000 0.00005 0.00000
Br1 0.00052 -0.00023 -0.00178
Br2 -0.00019 0.00002 -0.00007
Br3 -0.00465 0.00012 0.00018
Br4 -0.00011 0.00016 0.00012
Br5 0.00058 -0.00178 0.00036
Br6 -0.00001 -0.00008 0.00016
Br7 -0.00015 -0.00021 -0.00007
Br8 -0.00008 -0.00007 -0.00013
Br9 0.00025 0.00008 0.00025
Br10 0.00021 -0.00016 0.00015
Br11 -0.00027 -0.00032 -0.00048
Br12 -0.00011 -0.00006 -0.00042
Br13 0.00008 0.00008 -0.00005
Br14 0.00004 -0.00004 0.00005
Br15 -0.00003 -0.00007 -0.00023
Br16 -0.00023 0.00035 -0.00003
Br17 -0.00008 -0.00009 0.00006
Br18 -0.00020 -0.00007 0.00001
Br19 -0.00012 0.00017 -0.00006
Br20 0.00006 0.00006 -0.00021
Br21 0.00347 0.00087 0.00160
Br22 0.00370 -0.00196 -0.00453
Br23 0.00054 0.00037 -0.00035
Br24 0.00031 -0.00015 -0.00055
Br25 0.00512 0.00316 -0.00299
Br26 -0.00115 -0.00091 -0.00188
Br27 0.00016 0.00008 -0.00035
Br28 0.00035 -0.00008 -0.00048
Br29 0.00121 0.00139 0.00059
Br30 -0.05984 0.03915 0.00737
Br31 0.00010 0.00026 0.00059
Br32 -0.00150 -0.00178 0.00083
Br33 0.00012 0.00021 -0.00020
Br34 0.00015 -0.00068 0.00113
Br35 -0.00009 0.00003 0.00004
Br36 0.00020 0.00028 0.00038
Br37 0.00004 0.00002 -0.00013
Br38 0.00023 -0.00013 0.00007
Br39 -0.00005 0.00013 0.00008
Br40 0.00015 0.00066 0.00037
Br41 0.00053 0.00009 -0.00013
Br42 0.00413 -0.00088 0.00043
Y1 0.00040 0.00009 0.00029
Y2 -0.00007 -0.00010 -0.00031
Y3 0.00011 -0.00010 0.00008
Y4 -0.00026 -0.00038 0.00002
Y5 0.04094 -0.02606 -0.01139
Y6 -0.00059 -0.00090 0.00107
Y7 0.00088 0.00082 0.00244
Y8 -0.00049 -0.00019 0.00092
Y9 0.00010 -0.00024 -0.00008
Y10 -0.00012 -0.00016 -0.00024
Y11 -0.00196 -0.00214 -0.00072
Y12 -0.00067 0.00005 -0.00036
Ag1 0.00023 -0.00001 -0.00010
Ag2 0.00015 0.00009 -0.00040
Au1 -0.00061 -0.00154 -0.00043
Au2 0.00835 -0.00729 0.00923

Br30 moved by -0.01500 -0.00003 -0.00001; energy -208261.511510
K1 -0.00020 -0.00009 -0.00025
K2 -0.00005 0.00015 -0.00020
Br1 -0.00063 0.00047 0.00214
Br2 -0.00001 -0.00003 -0.00004
Br3 0.00490 -0.00051 0.00016
Br4 0.00010 0.00006 0.00000
Br5 -0.00051 0.00176 -0.00031
Br6 -0.00006 0.00000 0.00020
Br7 0.00028 0.00035 0.00020
Br8 -0.00008 0.00005 0.00016
Br9 -0.00009 0.00019 -0.00026
Br10 -0.00036 0.00017 0.00016
Br11 0.00022 0.00014 0.00026
Br12 0.00007 -0.00011 0.00016
Br13 -0.00007 0.00010 0.00004
Br14 -0.00018 -0.00004 0.00018
Br15 -0.00002 -0.00006 -0.00025
Br16 -0.00002 0.00043 -0.00001
Br17 0.00009 -0.00027 0.00021
Br18 -0.00006 -0.00019 0.00012
Br19 0.00002 -0.00009 0.00012
Br20 -0.00014 0.00013 0.00052
Br21 -0.00342 -0.00085 -0.00156
Br22 -0.00369 0.00195 0.00457
Br23 -0.00065 -0.00030 0.00005
Br24 -0.00005 0.00000 0.00028
Br25 -0.00508 -0.00317 0.00266
Br26 0.00103 0.00101 0.00179
Br27 -0.00032 -0.00014 0.00036
Br28 -0.00028 -0.00003 0.00049
Br29 -0.00131 -0.00109 -0.00060
Br30 0.05794 -0.03816 -0.00605
Br31 0.00013 -0.00031 0.00014
Br32 0.00147 0.00180 -0.00095
Br33 0.00006 0.00000 0.00012
Br34 0.00005 0.00081 -0.00109
Br35 -0.00010 -0.00004 0.00009
Br36 -0.00014 -0.00019 -0.00038
Br37 -0.00005 -0.00009 0.00008
Br38 -0.00010 -0.00015 -0.00022
Br39 -0.00005 -0.00002 0.00001
Br40 -0.00020 -0.00051 -0.00048
Br41 -0.00019 -0.00019 0.00004
Br42 -0.00416 0.00099 -0.00048
Y1 -0.00011 -0.00030 -0.00046
Y2 0.00038 -0.00007 0.00005
Y3 0.00014 0.00001 -0.00037
Y4 0.00045 0.00014 -0.00016
Y5 -0.03869 0.02452 0.01083
Y6 0.00060 0.00105 -0.00122
Y7 -0.00068 -0.00044 -0.00224
Y8 0.00049 0.00003 -0.00064
Y9 -0.00014 0.00007 0.00010
Y10 -0.00002 0.00027 0.00003
Y11 0.00186 0.00199 0.00086
Y12 0.00035 0.00011 0.00083
Ag1 0.00007 -0.00009 0.00015
Ag2 -0.00060 -0.00020 0.00030
Au1 0.00052 0.00110 0.00013
Au2 -0.00869 0.00787 -0.01036

Br30 moved by 0.00370 0.01454 0.00000; energy -208261.511388
K1 0.00000 0.00001 -0.00009
K2 -0.00008 0.00004 -0.00010
Br1 -0.00009 -0.00043 0.00037
Br2 -0.00017 0.00012 0.00004
Br3 0.00005 -0.00162 -0.00449
Br4 -0.00001 0.00005 0.00017
Br5 -0.00092 0.00378 0.00016
Br6 0.00026 -0.00002 -0.00031
Br7 0.00008 0.00005 0.00020
Br8 -0.00014 0.00006 0.00006
Br9 0.00034 0.00065 0.00002
Br10 -0.00015 0.00015 -0.00005
Br11 0.00002 -0.00004 0.00003
Br12 -0.00012 0.00006 -0.00022
Br13 0.00002 0.00010 -0.00002
Br14 -0.00006 0.00003 0.00007
Br15 -0.00003 0.00011 -0.00052
Br16 -0.00017 0.00049 0.00008
Br17 0.00010 -0.00028 0.00007
Br18 -0.00011 0.00006 0.00006
Br19 -0.00004 -0.00006 0.00004
Br20 0.00007 -0.00004 0.00012
Br21 -0.00028 -0.00086 -0.00021
Br22 -0.00081 0.00075 0.00144
Br23 0.00011 -0.00009 -0.00022
Br24 0.00014 -0.00012 -0.00009
Br25 0.00425 0.00030 -0.00196
Br26 -0.00090 0.00025 0.00188
Br27 -0.00014 -0.00022 0.00010
Br28 -0.00013 -0.00012 0.00021
Br29 0.00256 0.00213 0.00082
Br30 0.02262 -0.08232 0.06252
Br31 0.00062 0.00094 0.00072
Br32 -0.00261 0.00205 0.00063
Br33 -0.00002 -0.00006 -0.00013
Br34 -0.00111 0.00281 -0.00435
Br35 -0.00001 0.00013 0.00015
Br36 0.00011 0.00011 0.00027
Br37 -0.00009 -0.00013 -0.00010
Br38 0.00003 -0.00010 -0.00021
Br39 0.00004 0.00027 0.00006
Br40 0.00081 0.00069 0.00067
Br41 0.00018 0.00036 -0.00009
Br42 0.00008 0.00037 0.00010
Y1 0.00022 -0.00044 -0.00027
Y2 -0.00127 -0.00219 0.00046
Y3 0.00022 -0.00027 -0.00019
Y4 -0.00001 0.00017 0.00024
Y5 -0.01936 0.01607 0.00587
Y6 -0.00035 0.00103 -0.00070
Y7 0.00013 0.00030 -0.00071
Y8 0.00004 0.00023 0.00007
Y9 -0.00024 -0.00044 -0.00078
Y10 0.00018 0.00042 0.00065
Y11 -0.00072 -0.00041 -0.00094
Y12 -0.00012 -0.00113 0.00039
Ag1 -0.00006 -0.00044 -0.00008
Ag2 -0.00021 -0.00034 -0.00068
Au1 0.00156 0.00617 0.00256
Au2 -0.00427 0.05084 -0.06379

Br30 moved by -0.00370 -0.01454 0.00000; energy -208261.511386
K1 0.00001 -0.00004 0.00013
K2 0.00003 0.00015 -0.00011
Br1 -0.00003 0.00067 0.00000
Br2 -0.00003 -0.00013 -0.00015
Br3 0.00021 0.00122 0.00497
Br4 0.00000 0.00017 -0.00005
Br5 0.00093 -0.00369 -0.00010
Br6 -0.00033 -0.00005 0.00067
Br7 0.00006 0.00009 -0.00007
Br8 -0.00002 -0.00007 -0.00004
Br9 -0.00018 -0.00038 -0.00004
Br10 0.00001 -0.00014 0.00036
Br11 -0.00007 -0.00014 -0.00024
Br12 0.00009 -0.00024 -0.00003
Br13 -0.00001 0.00008 0.00002
Br14 -0.00008 -0.00010 0.00016
Br15 -0.00002 -0.00023 0.00004
Br16 -0.00008 0.00030 -0.00012
Br17 -0.00009 -0.00008 0.00019
Br18 -0.00015 -0.00032 0.00008
Br19 -0.00006 0.00014 0.00002
Br20 -0.00016 0.00024 0.00020
Br21 0.00025 0.00087 0.00022
Br22 0.00073 -0.00074 -0.00133
Br23 -0.00023 0.00017 -0.00008
Br24 0.00012 -0.00003 -0.00018
Br25 -0.00420 -0.00037 0.00170
Br26 0.00080 -0.00014 -0.00197
Br27 -0.00002 0.00015 -0.00008
Br28 0.00020 0.00001 -0.00020
Br29 -0.00273 -0.00187 -0.00085
Br30 -0.02338 0.08311 -0.06526
Br31 -0.00040 -0.00099 0.00001
Br32 0.00266 -0.00205 -0.00077
Br33 0.00020 0.00026 0.00005
Br34 0.00128 -0.00265 0.00427
Br35 -0.00017 -0.00014 -0.00001
Br36 -0.00005 -0.00003 -0.00027
Br37 0.00008 0.00005 0.00005
Br38 0.00011 -0.00018 0.00006
Br39 -0.00013 -0.00016 0.00004
Br40 -0.00082 -0.00054 -0.00077
Br41 0.00016 -0.00047 0.00000
Br42 0.00007 -0.00030 -0.00011
Y1 0.00006 0.00022 0.00009
Y2 0.00160 0.00202 -0.00071
Y3 0.00003 0.00018 -0.00010
Y4 0.00021 -0.00043 -0.00038
Y5 0.01997 -0.01581 -0.00571
Y6 0.00038 -0.00088 0.00056
Y7 0.00006 0.00008 0.00087
Y8 -0.00004 -0.00039 0.00019
Y9 0.00019 0.00028 0.00078
Y10 -0.00031 -0.00030 -0.00084
Y11 0.00058 0.00031 0.00107
Y12 -0.00018 0.00128 0.00009
Ag1 0.00036 0.00034 0.00014
Ag2 -0.00025 0.00022 0.00059
Au1 -0.00170 -0.00686 -0.00292
Au2 0.00452 -0.05164 0.06590

Br30 moved by 0.00171 0.00164 0.01481; energy -208261.511208
K1 -0.00018 -0.00014 -0.00030
K2 0.00000 0.00018 -0.00028
Br1 -0.00168 0.00161 0.00382
Br2 -0.00006 -0.00003 -0.00006
Br3 -0.00159 -0.00600 0.00536
Br4 0.00007 0.00019 0.00002
Br5 -0.00021 0.00057 0.00004
Br6 0.00018 -0.00006 -0.00034
Br7 0.00014 0.00041 0.00026
Br8 -0.00006 0.00007 0.00026
Br9 0.00005 0.00017 -0.00006
Br10 -0.00007 -0.00010 -0.00016
Br11 0.00013 0.00021 0.00036
Br12 0.00023 -0.00017 0.00042
Br13 0.00001 -0.00001 -0.00002
Br14 -0.00009 -0.00009 0.00010
Br15 -0.00003 -0.00012 -0.00009
Br16 -0.00007 0.00051 0.00017
Br17 0.00006 -0.00024 0.00026
Br18 -0.00012 -0.00018 0.00019
Br19 -0.00052 -0.00023 0.00006
Br20 -0.00017 0.00023 0.00063
Br21 0.00125 -0.00024 -0.00148
Br22 -0.00084 0.00061 0.00140
Br23 -0.00066 -0.00031 0.00000
Br24 -0.00010 0.00005 0.00043
Br25 -0.00358 -0.00150 0.00012
Br26 -0.00227 0.00350 0.00473
Br27 -0.00038 -0.00014 0.00032
Br28 -0.00044 0.00000 0.00044
Br29 0.00036 0.00053 -0.00019
Br30 0.00401 0.05922 -0.10709
Br31 0.00001 -0.00027 0.00042
Br32 0.00131 -0.00005 -0.00096
Br33 0.00007 0.00008 0.00008
Br34 0.00122 -0.00368 0.00540
Br35 -0.00009 -0.00006 0.00011
Br36 -0.00008 -0.00006 -0.00035
Br37 0.00003 -0.00003 0.00020
Br38 -0.00001 -0.00010 -0.00005
Br39 -0.00001 -0.00008 0.00004
Br40 0.00048 0.00037 -0.00008
Br41 0.00011 -0.00013 -0.00012
Br42 0.00065 -0.00012 -0.00006
Y1 -0.00008 -0.00048 -0.00086
Y2 0.00011 -0.00004 0.00023
Y3 -0.00010 0.00020 -0.00044
Y4 0.00025 0.00045 0.00054
Y5 -0.00786 0.00473 0.00517
Y6 0.00157 -0.00017 -0.00091
Y7 0.00126 -0.00056 -0.00150
Y8 0.00039 -0.00013 -0.00087
Y9 -0.00007 0.00000 0.00017
Y10 -0.00013 0.00009 -0.00030
Y11 0.00055 0.00003 0.00189
Y12 0.00008 -0.00022 0.00016
Ag1 0.00016 -0.00004 0.00000
Ag2 -0.00045 -0.00045 0.00006
Au1 -0.00077 -0.00040 -0.00096
Au2 0.00803 -0.05736 0.08371

Br30 moved by -0.00171 -0.00164 -0.01481; energy -208261.511228
K1 0.00019 0.00011 0.00034
K2 -0.00005 0.00002 0.00008
Br1 0.00153 -0.00132 -0.00338
Br2 -0.00014 0.00001 -0.00005
Br3 0.00183 0.00539 -0.00480
Br4 -0.00008 0.00003 0.00010
Br5 0.00029 -0.00063 0.00001
Br6 -0.00025 -0.00002 0.00069
Br7 0.00000 -0.00028 -0.00013
Br8 -0.00011 -0.00009 -0.00024
Br9 0.00011 0.00010 0.00005
Br10 -0.00008 0.00011 0.00047
Br11 -0.00018 -0.00039 -0.00057
Br12 -0.00026 0.00000 -0.00068
Br13 0.00000 0.00019 0.00001
Br14 -0.00006 0.00001 0.00013
Br15 -0.00003 0.00000 -0.00038
Br16 -0.00018 0.00027 -0.00020
Br17 -0.00005 -0.00012 0.00001
Br18 -0.00015 -0.00009 -0.00005
Br19 0.00041 0.00031 0.00000
Br20 0.00009 -0.00003 -0.00032
Br21 -0.00125 0.00026 0.00150
Br22 0.00075 -0.00059 -0.00128
Br23 0.00053 0.00038 -0.00030
Br24 0.00036 -0.00020 -0.00069
Br25 0.00359 0.00145 -0.00034
Br26 0.00225 -0.00352 -0.00497
Br27 0.00022 0.00009 -0.00030
Br28 0.00052 -0.00011 -0.00043
Br29 -0.00047 -0.00023 0.00018
Br30 -0.00424 -0.05569 0.10306
Br31 0.00021 0.00022 0.00031
Br32 -0.00131 0.00009 0.00084
Br33 0.00011 0.00013 -0.00015
Br34 -0.00104 0.00397 -0.00556
Br35 -0.00009 0.00005 0.00003
Br36 0.00013 0.00014 0.00035
Br37 -0.00004 -0.00004 -0.00025
Br38 0.00015 -0.00019 -0.00009
Br39 -0.00008 0.00018 0.00005
Br40 -0.00052 -0.00022 -0.00004
Br41 0.00024 0.00002 0.00003
Br42 -0.00051 0.00019 0.00005
Y1 0.00036 0.00027 0.00068
Y2 0.00022 -0.00012 -0.00048
Y3 0.00034 -0.00028 0.00016
Y4 -0.00006 -0.00070 -0.00067
Y5 0.00811 -0.00453 -0.00485
Y6 -0.00154 0.00030 0.00076
Y7 -0.00110 0.00095 0.00168
Y8 -0.00039 -0.00003 0.00113
Y9 0.00003 -0.00017 -0.00016
Y10 -0.00001 0.00002 0.00008
Y11 -0.00068 -0.00016 -0.00176
Y12 -0.00040 0.00038 0.00033
Ag1 0.00014 -0.00006 0.00005
Ag2 0.00000 0.00035 -0.00016
Au1 0.00067 -0.00002 0.00066
Au2 -0.00801 0.05384 -0.08048

Br31 moved by 0.01500 0.00003 0.00001; energy -208261.511474
K1 0.00003 -0.00009 0.00009
K2 0.00015 0.00021 0.00012
Br1 -0.00017 0.00031 0.00017
Br2 -0.00021 0.00010 -0.00015
Br3 0.00000 -0.00018 0.00042
Br4 0.00003 0.00014 0.00008
Br5 0.00389 0.00287 -0.00130
Br6 -0.00143 -0.00064 -0.00187
Br7 0.00300 0.00088 -0.00223
Br8 0.00014 -0.00018 -0.00053
Br9 0.00902 0.00062 0.00139
Br10 0.00481 -0.00271 -0.00394
Br11 0.00005 0.00017 -0.00026
Br12 0.00010 -0.00021 -0.00066
Br13 0.00039 0.00008 -0.00053
Br14 0.00026 0.00005 -0.00031
Br15 -0.00062 -0.00033 -0.00037
Br16 -0.00165 0.00009 -0.00208
Br17 -0.00014 -0.00011 0.00022
Br18 0.00008 -0.00079 -0.00211
Br19 -0.00035 -0.00021 -0.00042
Br20 -0.00015 0.00014 -0.00006
Br21 0.00026 0.00006 0.00022
Br22 0.00037 -0.00008 0.00015
Br23 -0.00035 -0.00035 -0.00038
Br24 0.00012 -0.00013 -0.00026
Br25 0.00026 -0.00059 0.00014
Br26 -0.00047 -0.00053 0.00020
Br27 0.00009 0.00007 -0.00008
Br28 0.00028 0.00001 -0.00011
Br29 -0.00248 -0.00263 0.00035
Br30 -0.00011 0.00047 -0.00027
Br31 -0.06280 0.01800 0.02261
Br32 0.00145 0.00109 0.00059
Br33 0.00016 0.00024 0.00006
Br34 0.00121 0.00167 0.00065
Br35 -0.00002 0.00004 -0.00003
Br36 0.00026 0.00002 0.00009
Br37 0.00004 0.00003 0.00003
Br38 0.00037 0.00016 0.00057
Br39 0.00001 0.00012 -0.00010
Br40 0.00034 -0.00036 0.00081
Br41 0.00328 -0.00075 0.00000
Br42 0.00070 0.00037 -0.00023
Y1 -0.00033 -0.00019 0.00172
Y2 0.03848 -0.01751 -0.02180
Y3 -0.00050 -0.00008 0.00079
Y4 0.00070 0.00072 0.00261
Y5 -0.00038 -0.00060 0.00019
Y6 0.00053 0.00023 0.00027
Y7 -0.00065 -0.00110 0.00009
Y8 -0.00007 -0.00024 0.00027
Y9 -0.00023 -0.00029 -0.00017
Y10 -0.00004 -0.00002 -0.00092
Y11 -0.00109 0.00043 -0.00042
Y12 -0.00353 -0.00299 -0.00047
Ag1 0.00513 0.00157 0.00761
Ag2 0.00164 0.00246 -0.00177
Au1 0.00014 0.00071 0.00154
Au2 0.00002 -0.00021 -0.00018

Br31 moved by -0.01500 -0.00003 -0.00001; energy -208261.511461
K1 -0.00003 0.00006 -0.00006
K2 -0.00019 -0.00001 -0.00034
Br1 0.00004 -0.00005 0.00021
Br2 0.00001 -0.00012 0.00005
Br3 0.00022 -0.00021 -0.00010
Br4 -0.00004 0.00008 0.00004
Br5 -0.00389 -0.00296 0.00140
Br6 0.00139 0.00056 0.00223
Br7 -0.00282 -0.00073 0.00232
Br8 -0.00030 0.00016 0.00056
Br9 -0.00903 -0.00033 -0.00146
Br10 -0.00502 0.00274 0.00427
Br11 -0.00011 -0.00036 0.00005
Br12 -0.00014 0.00004 0.00041
Br13 -0.00038 0.00010 0.00053
Br14 -0.00040 -0.00013 0.00055
Br15 0.00056 0.00020 -0.00011
Br16 0.00137 0.00068 0.00210
Br17 0.00015 -0.00025 0.00005
Br18 -0.00040 0.00053 0.00224
Br19 0.00024 0.00029 0.00048
Br20 0.00007 0.00006 0.00038
Br21 -0.00027 -0.00003 -0.00021
Br22 -0.00044 0.00009 -0.00006
Br23 0.00023 0.00043 0.00009
Br24 0.00014 -0.00002 0.00000
Br25 -0.00029 0.00053 -0.00038
Br26 0.00038 0.00062 -0.00031
Br27 -0.00024 -0.00013 0.00010
Br28 -0.00020 -0.00011 0.00011
Br29 0.00240 0.00294 -0.00036
Br30 -0.00007 -0.00059 0.00004
Br31 0.06487 -0.01933 -0.02300
Br32 -0.00143 -0.00104 -0.00072
Br33 0.00002 -0.00003 -0.00013
Br34 -0.00097 -0.00156 -0.00062
Br35 -0.00016 -0.00005 0.00018
Br36 -0.00021 0.00006 -0.00009
Br37 -0.00005 -0.00009 -0.00008
Br38 -0.00023 -0.00046 -0.00072
Br39 -0.00010 -0.00002 0.00019
Br40 -0.00040 0.00049 -0.00093
Br41 -0.00283 0.00060 -0.00007
Br42 -0.00056 -0.00031 0.00021
Y1 0.00066 -0.00002 -0.00190
Y2 -0.03982 0.01855 0.02302
Y3 0.00075 -0.00001 -0.00109
Y4 -0.00051 -0.00097 -0.00277
Y5 0.00075 0.00066 0.00006
Y6 -0.00050 -0.00008 -0.00044
Y7 0.00084 0.00146 0.00011
Y8 0.00007 0.00007 -0.00001
Y9 0.00019 0.00013 0.00017
Y10 -0.00013 0.00012 0.00069
Y11 0.00096 -0.00054 0.00056
Y12 0.00317 0.00319 0.00099
Ag1 -0.00483 -0.00171 -0.00784
Ag2 -0.00209 -0.00237 0.00159
Au1 -0.00027 -0.00122 -0.00188
Au2 -0.00013 0.00039 -0.00027

Br31 moved by 0.00370 0.01454 0.00000; energy -208261.511642
K1 -0.00008 -0.00013 -0.00010
K2 -0.00008 0.00004 -0.00048
Br1 -0.00017 0.00050 0.00036
Br2 -0.00002 -0.00010 -0.00004
Br3 -0.00003 -0.00004 0.00062
Br4 0.00004 0.00029 -0.00005
Br5 0.00299 0.00003 -0.00140
Br6 -0.00055 -0.00014 0.00104
Br7 0.00170 0.00049 -0.00147
Br8 -0.00013 -0.00017 0.00023
Br9 0.00181 -0.00125 -0.00081
Br10 -0.00038 0.00072 0.00066
Br11 -0.00014 -0.00023 -0.00015
Br12 0.00009 -0.00027 -0.00003
Br13 -0.00016 -0.00003 0.00020
Br14 -0.00017 -0.00024 0.00025
Br15 -0.00044 -0.00037 -0.00048
Br16 -0.00144 0.00018 -0.00525
Br17 -0.00008 0.00004 0.00035
Br18 -0.00271 -0.00054 0.00338
Br19 -0.00006 0.00001 0.00022
Br20 -0.00015 0.00028 0.00025
Br21 0.00030 0.00061 -0.00012
Br22 -0.00006 0.00014 -0.00027
Br23 -0.00006 -0.00001 0.00006
Br24 0.00004 0.00004 0.00007
Br25 -0.00013 0.00168 -0.00052
Br26 -0.00068 -0.00083 -0.00027
Br27 -0.00012 0.00016 -0.00003
Br28 0.00009 0.00006 -0.00005
Br29 -0.00404 0.00341 0.00094
Br30 0.00018 0.00097 -0.00054
Br31 0.00215 -0.04254 0.00092
Br32 0.00216 0.00147 0.00060
Br33 0.00030 0.00049 0.00005
Br34 0.00287 0.00246 0.00059
Br35 -0.00018 -0.00013 0.00011
Br36 -0.00003 0.00008 -0.00016
Br37 0.00018 0.00020 0.00018
Br38 0.00028 -0.00009 0.00016
Br39 -0.00009 -0.00014 0.00011
Br40 -0.00076 0.00072 -0.00149
Br41 0.00044 0.00011 -0.00017
Br42 0.00029 0.00060 -0.00022
Y1 0.00000 0.00234 -0.00031
Y2 -0.01282 0.01117 0.00937
Y3 0.00011 0.00028 -0.00058
Y4 0.00040 0.00007 -0.00087
Y5 -0.00130 -0.00245 0.00165
Y6 0.00044 -0.00029 -0.00068
Y7 0.00015 -0.00043 0.00046
Y8 0.00014 -0.00054 -0.00013
Y9 0.00021 0.00022 0.00062
Y10 -0.00076 -0.00066 -0.00159
Y11 0.00038 -0.00114 0.00051
Y12 -0.00215 -0.00040 0.00026
Ag1 0.00099 0.00053 0.00003
Ag2 0.01028 0.01925 -0.00968
Au1 0.00086 0.00396 0.00362
Au2 0.00011 -0.00041 0.00009

Br31 moved by -0.00370 -0.01454 0.00000; energy -208261.511648
K1 0.00008 0.00010 0.00014
K2 0.00003 0.00015 0.00027
Br1 0.00004 -0.00024 0.00003
Br2 -0.00019 0.00009 -0.00007
Br3 0.00025 -0.00034 -0.00030
Br4 -0.00005 -0.00007 0.00017
Br5 -0.00297 -0.00007 0.00148
Br6 0.00048 0.00006 -0.00070
Br7 -0.00155 -0.00035 0.00158
Br8 -0.00003 0.00015 -0.00021
Br9 -0.00160 0.00154 0.00079
Br10 0.00029 -0.00073 -0.00039
Br11 0.00009 0.00005 -0.00006
Br12 -0.00012 0.00010 -0.00023
Br13 0.00017 0.00021 -0.00021
Br14 0.00003 0.00016 -0.00002
Br15 0.00038 0.00024 0.00001
Br16 0.00115 0.00060 0.00515
Br17 0.00008 -0.00040 -0.00009
Br18 0.00245 0.00030 -0.00325
Br19 -0.00005 0.00006 -0.00016
Br20 0.00007 -0.00008 0.00007
Br21 -0.00031 -0.00058 0.00013
Br22 0.00000 -0.00014 0.00036
Br23 -0.00007 0.00008 -0.00035
Br24 0.00022 -0.00019 -0.00034
Br25 0.00013 -0.00180 0.00028
Br26 0.00056 0.00089 0.00017
Br27 -0.00004 -0.00022 0.00005
Br28 -0.00002 -0.00017 0.00006
Br29 0.00383 -0.00302 -0.00092
Br30 -0.00036 -0.00108 0.00029
Br31 -0.00262 0.04139 0.00057
Br32 -0.00210 -0.00142 -0.00072
Br33 -0.00012 -0.00029 -0.00013
Br34 -0.00271 -0.00239 -0.00058
Br35 0.00000 0.00012 0.00003
Br36 0.00009 0.00000 0.00016
Br37 -0.00019 -0.00027 -0.00023
Br38 -0.00014 -0.00019 -0.00030
Br39 0.00000 0.00025 -0.00001
Br40 0.00072 -0.00059 0.00139
Br41 -0.00010 -0.00022 0.00008
Br42 -0.00014 -0.00053 0.00020
Y1 0.00029 -0.00257 0.00012
Y2 0.01317 -0.01157 -0.00965
Y3 0.00013 -0.00037 0.00030
Y4 -0.00021 -0.00031 0.00075
Y5 0.00166 0.00253 -0.00138
Y6 -0.00040 0.00044 0.00051
Y7 0.00005 0.00082 -0.00029
Y8 -0.00013 0.00038 0.00039
Y9 -0.00025 -0.00039 -0.00061
Y10 0.00062 0.00077 0.00139
Y11 -0.00052 0.00101 -0.00038
Y12 0.00183 0.00054 0.00024
Ag1 -0.00067 -0.00060 0.00002
Ag2 -0.01005 -0.01809 0.00882
Au1 -0.00094 -0.00433 -0.00384
Au2 -0.00022 0.00058 -0.00055

Br31 moved by 0.00171 0.00164 0.01481; energy -208261.511647
K1 0.00005 0.00007 -0.00039
K2 -0.00034 -0.00019 -0.00091
Br1 -0.00009 0.00009 0.00050
Br2 -0.00006 -0.00005 0.00038
Br3 0.00003 -0.00005 0.00035
Br4 -0.00003 -0.00008 0.00038
Br5 -0.00307 -0.00214 -0.00046
Br6 -0.00165 0.00196 0.00424
Br7 -0.00137 -0.00062 0.00066
Br8 -0.00064 0.00020 0.00130
Br9 0.00424 -0.00080 -0.00394
Br10 -0.00310 0.00186 0.00346
Br11 -0.00067 -0.00075 -0.00003
Br12 -0.00022 0.00015 0.00100
Br13 -0.00071 0.00007 0.00080
Br14 -0.00061 -0.00023 0.00072
Br15 -0.00105 -0.00048 -0.00140
Br16 -0.00151 -0.00325 0.00683
Br17 0.00002 -0.00007 0.00029
Br18 -0.00592 0.00160 0.00733
Br19 0.00021 0.00038 0.00080
Br20 0.00016 0.00010 0.00086
Br21 0.00000 0.00012 -0.00029
Br22 -0.00006 -0.00019 -0.00066
Br23 0.00016 0.00049 0.00023
Br24 0.00012 0.00009 0.00040
Br25 -0.00008 0.00027 -0.00055
Br26 0.00032 0.00024 -0.00088
Br27 -0.00018 -0.00006 0.00003
Br28 0.00000 -0.00026 0.00002
Br29 -0.00011 0.00215 -0.00119
Br30 0.00016 0.00041 -0.00018
Br31 0.01791 -0.00874 -0.04160
Br32 0.00053 0.00063 -0.00029
Br33 0.00021 0.00015 0.00007
Br34 0.00292 0.00247 -0.00060
Br35 0.00002 0.00002 0.00059
Br36 0.00005 0.00005 -0.00003
Br37 0.00007 -0.00003 0.00018
Br38 -0.00002 -0.00024 -0.00058
Br39 0.00009 0.00007 0.00053
Br40 0.00123 -0.00131 0.00189
Br41 0.00091 -0.00003 -0.00039
Br42 0.00035 0.00019 -0.00044
Y1 0.00307 0.00098 -0.00264
Y2 -0.01542 0.00897 0.01310
Y3 0.00071 -0.00014 -0.00233
Y4 0.00135 -0.00134 -0.00323
Y5 -0.00058 -0.00075 0.00156
Y6 -0.00013 -0.00042 -0.00153
Y7 0.00037 0.00133 0.00107
Y8 -0.00013 0.00016 -0.00065
Y9 -0.00050 -0.00004 -0.00122
Y10 -0.00056 -0.00022 -0.00099
Y11 -0.00056 0.00003 0.00131
Y12 -0.00034 -0.00016 0.00401
Ag1 0.00739 0.00235 0.01081
Ag2 -0.00354 -0.00525 0.00195
Au1 0.00065 0.00028 -0.00013
Au2 -0.00004 -0.00004 -0.00012

Br31 moved by -0.00171 -0.00164 -0.01481; energy -208261.511630
K1 -0.00004 -0.00010 0.00042
K2 0.00030 0.00038 0.00070
Br1 -0.00004 0.00016 -0.00012
Br2 -0.00015 0.00003 -0.00049
Br3 0.00019 -0.00034 -0.00003
Br4 0.00003 0.00030 -0.00026
Br5 0.00312 0.00209 0.00051
Br6 0.00153 -0.00198 -0.00379
Br7 0.00151 0.00076 -0.00052
Br8 0.00048 -0.00021 -0.00128
Br9 -0.00409 0.00107 0.00396
Br10 0.00297 -0.00186 -0.00314
Br11 0.00063 0.00057 -0.00018
Br12 0.00019 -0.00033 -0.00126
Br13 0.00071 0.00011 -0.00080
Br14 0.00047 0.00015 -0.00049
Br15 0.00104 0.00039 0.00096
Br16 0.00129 0.00414 -0.00697
Br17 -0.00002 -0.00029 -0.00002
Br18 0.00581 -0.00193 -0.00739
Br19 -0.00031 -0.00030 -0.00074
Br20 -0.00024 0.00010 -0.00055
Br21 -0.00001 -0.00010 0.00030
Br22 0.00000 0.00019 0.00075
Br23 -0.00028 -0.00042 -0.00053
Br24 0.00013 -0.00025 -0.00067
Br25 0.00006 -0.00033 0.00031
Br26 -0.00041 -0.00015 0.00079
Br27 0.00002 0.00000 -0.00001
Br28 0.00007 0.00016 -0.00002
Br29 0.00002 -0.00185 0.00117
Br30 -0.00034 -0.00053 -0.00005
Br31 -0.01673 0.00864 0.04336
Br32 -0.00052 -0.00060 0.00014
Br33 -0.00003 0.00007 -0.00014
Br34 -0.00273 -0.00239 0.00066
Br35 -0.00020 -0.00003 -0.00045
Br36 0.00001 0.00003 0.00003
Br37 -0.00007 -0.00004 -0.00023
Br38 0.00016 -0.00004 0.00043
Br39 -0.00019 0.00003 -0.00044
Br40 -0.00126 0.00140 -0.00196
Br41 -0.00057 -0.00008 0.00030
Br42 -0.00020 -0.00012 0.00042
Y1 -0.00281 -0.00121 0.00247
Y2 0.01524 -0.00891 -0.01331
Y3 -0.00046 0.00006 0.00205
Y4 -0.00113 0.00108 0.00308
Y5 0.00094 0.00083 -0.00132
Y6 0.00017 0.00057 0.00137
Y7 -0.00019 -0.00094 -0.00091
Y8 0.00013 -0.00032 0.00091
Y9 0.00046 -0.00012 0.00124
Y10 0.00040 0.00030 0.00078
Y11 0.00042 -0.00016 -0.00117
Y12 0.00002 0.00031 -0.00353
Ag1 -0.00774 -0.00264 -0.01179
Ag2 0.00311 0.00521 -0.00199
Au1 -0.00076 -0.00078 -0.00021
Au2 -0.00007 0.00023 -0.00034

Br32 moved by 0.01500 0.00003 0.00001; energy -208261.510933
K1 0.00015 0.00006 0.00014
K2 0.00002 0.00006 -0.00012
Br1 0.00051 -0.00043 -0.00060
Br2 -0.00029 0.00004 0.00002
Br3 0.00043 -0.00036 -0.00176
Br4 -0.00013 0.00002 0.00019
Br5 0.00040 0.00016 0.00012
Br6 0.00153 0.00052 -0.00084
Br7 -0.00033 0.00001 -0.00001
Br8 -0.00009 -0.00001 0.00005
Br9 0.00031 0.00030 0.00017
Br10 0.00556 -0.00102 0.00126
Br11 -0.00024 -0.00018 -0.00035
Br12 -0.00013 -0.00003 -0.00020
Br13 0.00015 0.00004 -0.00012
Br14 0.00012 -0.00003 0.00001
Br15 -0.00001 -0.00005 -0.00022
Br16 -0.00027 0.00038 -0.00002
Br17 0.00002 -0.00019 0.00015
Br18 -0.00028 -0.00011 0.00012
Br19 0.00012 0.00016 0.00000
Br20 0.00008 0.00001 -0.00010
Br21 0.00179 0.00363 0.00073
Br22 0.00345 0.00214 -0.00510
Br23 0.00008 0.00010 -0.00007
Br24 0.00030 -0.00014 -0.00037
Br25 0.00087 0.00132 -0.00044
Br26 -0.00207 -0.00161 0.00091
Br27 0.00000 0.00009 -0.00029
Br28 0.00020 -0.00008 -0.00025
Br29 0.00743 -0.00170 -0.00041
Br30 -0.00158 -0.00238 0.00163
Br31 0.00156 0.00181 0.00052
Br32 -0.13374 0.03011 -0.01916
Br33 0.00018 0.00015 -0.00006
Br34 0.00040 0.00002 0.00016
Br35 -0.00006 -0.00004 0.00020
Br36 0.00021 0.00025 0.00034
Br37 0.00005 -0.00002 -0.00005
Br38 0.00022 -0.00018 -0.00012
Br39 -0.00009 -0.00010 0.00046
Br40 -0.00027 0.00025 0.00013
Br41 0.00065 -0.00079 -0.00027
Br42 0.00050 -0.00005 -0.00015
Y1 0.00063 -0.00005 -0.00005
Y2 -0.00085 -0.00125 0.00063
Y3 -0.00018 -0.00016 -0.00055
Y4 -0.00062 0.00001 0.00002
Y5 0.00306 -0.00372 0.00079
Y6 -0.00110 -0.00004 0.00072
Y7 0.00161 0.00026 0.00190
Y8 -0.00042 -0.00009 0.00056
Y9 0.00032 0.00011 -0.00037
Y10 -0.00029 0.00003 -0.00015
Y11 -0.00084 -0.00138 -0.00005
Y12 -0.00131 0.00019 0.00036
Ag1 0.00009 -0.00010 -0.00022
Ag2 0.00059 0.00068 0.00194
Au1 0.11154 -0.02251 0.02293
Au2 0.00007 -0.00410 -0.00466

Br32 moved by -0.01500 -0.00003 -0.00001; energy -208261.510891
K1 -0.00014 -0.00009 -0.00010
K2 -0.00007 0.00014 -0.00009
Br1 -0.00063 0.00068 0.00097
Br2 0.00008 -0.00006 -0.00013
Br3 -0.00020 -0.00003 0.00209
Br4 0.00012 0.00020 -0.00007
Br5 -0.00033 -0.00021 -0.00007
Br6 -0.00161 -0.00062 0.00122
Br7 0.00046 0.00013 0.00014
Br8 -0.00007 0.00000 -0.00003
Br9 -0.00015 -0.00003 -0.00019
Br10 -0.00545 0.00097 -0.00088
Br11 0.00019 0.00000 0.00013
Br12 0.00009 -0.00014 -0.00005
Br13 -0.00014 0.00014 0.00012
Br14 -0.00027 -0.00005 0.00022
Br15 -0.00005 -0.00008 -0.00025
Br16 0.00002 0.00041 -0.00001
Br17 -0.00002 -0.00017 0.00012
Br18 0.00001 -0.00015 0.00001
Br19 -0.00022 -0.00008 0.00006
Br20 -0.00016 0.00019 0.00041
Br21 -0.00178 -0.00354 -0.00071
Br22 -0.00347 -0.00207 0.00507
Br23 -0.00020 -0.00002 -0.00022
Br24 -0.00004 -0.00001 0.00010
Br25 -0.00091 -0.00141 0.00021
Br26 0.00196 0.00170 -0.00101
Br27 -0.00016 -0.00015 0.00030
Br28 -0.00012 -0.00003 0.00026
Br29 -0.00797 0.00208 0.00023
Br30 0.00139 0.00230 -0.00188
Br31 -0.00132 -0.00186 0.00019
Br32 0.14203 -0.03232 0.02045
Br33 0.00001 0.00006 -0.00001
Br34 -0.00017 0.00010 -0.00011
Br35 -0.00012 0.00002 -0.00006
Br36 -0.00016 -0.00017 -0.00034
Br37 -0.00005 -0.00004 0.00000
Br38 -0.00008 -0.00011 -0.00002
Br39 0.00000 0.00021 -0.00037
Br40 0.00022 -0.00012 -0.00025
Br41 -0.00031 0.00068 0.00018
Br42 -0.00035 0.00012 0.00013
Y1 -0.00034 -0.00017 -0.00014
Y2 0.00113 0.00112 -0.00087
Y3 0.00043 0.00008 0.00025
Y4 0.00080 -0.00026 -0.00017
Y5 -0.00264 0.00351 -0.00044
Y6 0.00112 0.00018 -0.00087
Y7 -0.00139 0.00012 -0.00170
Y8 0.00042 -0.00007 -0.00029
Y9 -0.00036 -0.00027 0.00038
Y10 0.00014 0.00007 -0.00007
Y11 0.00071 0.00125 0.00021
Y12 0.00097 -0.00002 0.00013
Ag1 0.00021 0.00000 0.00027
Ag2 -0.00104 -0.00080 -0.00208
Au1 -0.11983 0.02440 -0.02459
Au2 -0.00016 0.00429 0.00422

Br32 moved by 0.00370 0.01454 0.00000; energy -208261.511442
K1 -0.00005 -0.00011 -0.00006
K2 -0.00005 0.00001 -0.00006
Br1 -0.00038 0.00058 0.00096
Br2 -0.00013 0.00018 -0.00007
Br3 -0.00028 -0.00038 0.00116
Br4 0.00004 0.00038 0.00009
Br5 0.00036 0.00059 0.00000
Br6 0.00109 0.00020 -0.00075
Br7 -0.00039 -0.00017 0.00138
Br8 -0.00011 0.00001 -0.00001
Br9 0.00044 0.00036 0.00014
Br10 0.00012 -0.00015 -0.00004
Br11 -0.00015 -0.00040 -0.00020
Br12 0.00007 -0.00011 -0.00009
Br13 0.00005 -0.00004 -0.00015
Br14 -0.00003 0.00002 -0.00002
Br15 0.00000 0.00008 -0.00029
Br16 -0.00026 0.00035 0.00000
Br17 -0.00007 -0.00007 0.00008
Br18 -0.00019 0.00013 0.00010
Br19 -0.00029 -0.00025 -0.00012
Br20 -0.00003 0.00007 0.00024
Br21 0.00333 0.00384 0.00189
Br22 0.00306 -0.00016 -0.00314
Br23 -0.00036 -0.00043 -0.00016
Br24 0.00009 -0.00011 -0.00009
Br25 0.00360 0.00589 -0.00112
Br26 -0.00125 -0.00107 -0.00242
Br27 0.00001 -0.00010 -0.00013
Br28 0.00012 -0.00024 -0.00011
Br29 0.00291 -0.00429 0.00094
Br30 -0.00222 0.00187 0.00018
Br31 0.00149 0.00161 0.00075
Br32 -0.00421 -0.06878 0.01975
Br33 0.00012 0.00011 -0.00002
Br34 0.00004 0.00035 -0.00005
Br35 -0.00005 0.00027 -0.00008
Br36 0.00021 0.00046 0.00053
Br37 0.00000 0.00000 -0.00002
Br38 0.00010 -0.00006 -0.00001
Br39 -0.00028 0.00139 -0.00203
Br40 -0.00017 0.00041 0.00037
Br41 -0.00028 0.00392 0.00038
Br42 0.00041 0.00048 -0.00017
Y1 -0.00003 -0.00024 -0.00074
Y2 -0.00134 -0.00146 -0.00016
Y3 0.00036 0.00010 0.00048
Y4 -0.00020 0.00087 0.00102
Y5 0.00490 0.04610 -0.01603
Y6 0.00072 0.00063 -0.00080
Y7 0.00047 0.00171 0.00122
Y8 -0.00021 -0.00002 0.00017
Y9 -0.00021 -0.00130 -0.00033
Y10 0.00005 -0.00013 0.00001
Y11 -0.00239 -0.00298 -0.00120
Y12 -0.00003 -0.00080 0.00001
Ag1 0.00002 -0.00030 -0.00037
Ag2 -0.00094 -0.00008 -0.00137
Au1 -0.00555 0.00875 -0.00208
Au2 -0.00203 0.00254 0.00272

Br32 moved by -0.00370 -0.01454 0.00000; energy -208261.511456
K1 0.00006 0.00008 0.00010
K2 0.00000 0.00019 -0.00015
Br1 0.00026 -0.00032 -0.00058
Br2 -0.00008 -0.00019 -0.00004
Br3 0.00050 -0.00001 -0.00085
Br4 -0.00005 -0.00016 0.00003
Br5 -0.00030 -0.00064 0.00005
Br6 -0.00114 -0.00027 0.00109
Br7 0.00053 0.00031 -0.00126
Br8 -0.00005 -0.00003 0.00004
Br9 -0.00027 -0.00008 -0.00015
Br10 -0.00025 0.00015 0.00035
Br11 0.00010 0.00022 -0.00001
Br12 -0.00010 -0.00006 -0.00016
Br13 -0.00004 0.00022 0.00014
Br14 -0.00011 -0.00010 0.00025
Br15 -0.00005 -0.00020 -0.00018
Br16 0.00001 0.00044 -0.00003
Br17 0.00007 -0.00029 0.00019
Br18 -0.00008 -0.00039 0.00004
Br19 0.00019 0.00033 0.00018
Br20 -0.00005 0.00013 0.00007
Br21 -0.00327 -0.00375 -0.00184
Br22 -0.00309 0.00016 0.00321
Br23 0.00024 0.00050 -0.00013
Br24 0.00017 -0.00005 -0.00017
Br25 -0.00356 -0.00584 0.00087
Br26 0.00113 0.00113 0.00232
Br27 -0.00017 0.00004 0.00015
Br28 -0.00004 0.00013 0.00012
Br29 -0.00301 0.00459 -0.00098
Br30 0.00199 -0.00197 -0.00041
Br31 -0.00127 -0.00165 -0.00003
Br32 0.00316 0.06602 -0.01877
Br33 0.00006 0.00010 -0.00005
Br34 0.00019 -0.00023 0.00009
Br35 -0.00013 -0.00028 0.00022
Br36 -0.00016 -0.00037 -0.00052
Br37 0.00000 -0.00007 -0.00003
Br38 0.00004 -0.00023 -0.00013
Br39 0.00019 -0.00130 0.00217
Br40 0.00012 -0.00027 -0.00049
Br41 0.00068 -0.00416 -0.00049
Br42 -0.00026 -0.00042 0.00015
Y1 0.00031 0.00002 0.00056
Y2 0.00165 0.00129 -0.00008
Y3 -0.00012 -0.00020 -0.00077
Y4 0.00038 -0.00112 -0.00116
Y5 -0.00423 -0.04315 0.01502
Y6 -0.00070 -0.00048 0.00064
Y7 -0.00028 -0.00133 -0.00105
Y8 0.00020 -0.00014 0.00010
Y9 0.00017 0.00115 0.00034
Y10 -0.00020 0.00024 -0.00023
Y11 0.00223 0.00285 0.00131
Y12 -0.00031 0.00095 0.00048
Ag1 0.00029 0.00020 0.00042
Ag2 0.00049 -0.00003 0.00128
Au1 0.00608 -0.00930 0.00193
Au2 0.00188 -0.00235 -0.00315

Br32 moved by 0.00171 0.00164 0.01481; energy -208261.511750
K1 -0.00006 -0.00009 -0.00023
K2 0.00000 0.00014 -0.00028
Br1 -0.00034 0.00064 0.00083
Br2 -0.00012 0.00003 0.00002
Br3 -0.00089 0.00012 0.00247
Br4 0.00002 0.00013 0.00014
Br5 0.00017 0.00017 -0.00010
Br6 -0.00036 -0.00015 0.00000
Br7 -0.00034 0.00056 0.00188
Br8 -0.00008 0.00010 0.00034
Br9 0.00024 0.00020 -0.00010
Br10 0.00151 -0.00020 0.00008
Br11 0.00009 0.00001 0.00016
Br12 0.00005 -0.00005 0.00017
Br13 -0.00011 0.00003 -0.00013
Br14 -0.00013 -0.00005 0.00013
Br15 -0.00002 -0.00008 -0.00021
Br16 -0.00006 0.00044 0.00003
Br17 0.00014 -0.00034 0.00032
Br18 -0.00012 -0.00010 0.00016
Br19 -0.00022 -0.00011 0.00009
Br20 -0.00016 0.00023 0.00057
Br21 0.00115 0.00245 -0.00058
Br22 -0.00240 -0.00119 0.00138
Br23 -0.00035 -0.00014 -0.00019
Br24 0.00000 0.00003 0.00025
Br25 -0.00071 -0.00099 0.00022
Br26 -0.00073 -0.00202 0.00247
Br27 -0.00036 -0.00015 0.00029
Br28 -0.00025 -0.00009 0.00023
Br29 0.00530 -0.00038 -0.00299
Br30 0.00043 0.00044 -0.00099
Br31 0.00104 0.00081 0.00007
Br32 -0.03191 0.01976 -0.02495
Br33 0.00012 0.00006 0.00012
Br34 0.00018 0.00005 -0.00017
Br35 -0.00005 -0.00006 0.00026
Br36 0.00003 0.00011 -0.00002
Br37 0.00001 -0.00005 0.00011
Br38 0.00006 -0.00018 -0.00020
Br39 0.00018 -0.00157 0.00236
Br40 -0.00005 0.00009 -0.00011
Br41 0.00022 0.00065 -0.00013
Br42 0.00020 -0.00003 -0.00013
Y1 -0.00014 -0.00041 -0.00088
Y2 -0.00004 -0.00090 0.00085
Y3 -0.00005 -0.00011 -0.00066
Y4 0.00042 0.00011 0.00022
Y5 -0.00102 -0.01138 0.00661
Y6 0.00126 -0.00016 -0.00118
Y7 0.00110 -0.00007 -0.00116
Y8 0.00027 -0.00012 -0.00064
Y9 0.00009 -0.00007 -0.00012
Y10 -0.00023 0.00029 -0.00015
Y11 0.00003 -0.00031 0.00100
Y12 -0.00061 0.00016 0.00073
Ag1 0.00005 -0.00012 -0.00002
Ag2 0.00016 0.00026 0.00132
Au1 0.02839 -0.00789 0.01027
Au2 -0.00098 0.00151 0.00024

Br32 moved by -0.00171 -0.00164 -0.01481; energy -208261.511755
K1 0.00007 0.00006 0.00027
K2 -0.00004 0.00006 0.00007
Br1 0.00022 -0.00038 -0.00045
Br2 -0.00008 -0.00004 -0.00013
Br3 0.00108 -0.00050 -0.00210
Br4 -0.00003 0.00009 -0.00002
Br5 -0.00010 -0.00022 0.00015
Br6 0.00030 0.00008 0.00034
Br7 0.00050 -0.00045 -0.00182
Br8 -0.00008 -0.00011 -0.00031
Br9 -0.00009 0.00007 0.00009
Br10 -0.00161 0.00020 0.00023
Br11 -0.00014 -0.00020 -0.00037
Br12 -0.00008 -0.00012 -0.00042
Br13 0.00012 0.00015 0.00013
Br14 -0.00001 -0.00003 0.00010
Br15 -0.00004 -0.00005 -0.00026
Br16 -0.00019 0.00035 -0.00005
Br17 -0.00014 -0.00002 -0.00006
Br18 -0.00015 -0.00017 -0.00002
Br19 0.00012 0.00019 -0.00003
Br20 0.00007 -0.00003 -0.00026
Br21 -0.00115 -0.00240 0.00058
Br22 0.00236 0.00120 -0.00128
Br23 0.00022 0.00022 -0.00011
Br24 0.00025 -0.00019 -0.00051
Br25 0.00067 0.00089 -0.00047
Br26 0.00064 0.00217 -0.00260
Br27 0.00019 0.00009 -0.00027
Br28 0.00033 -0.00002 -0.00022
Br29 -0.00547 0.00069 0.00296
Br30 -0.00061 -0.00057 0.00075
Br31 -0.00082 -0.00088 0.00065
Br32 0.03177 -0.01965 0.02423
Br33 0.00007 0.00014 -0.00019
Br34 0.00004 0.00007 0.00021
Br35 -0.00013 0.00005 -0.00012
Br36 0.00003 -0.00003 0.00001
Br37 -0.00002 -0.00001 -0.00016
Br38 0.00008 -0.00011 0.00006
Br39 -0.00026 0.00161 -0.00219
Br40 0.00000 0.00004 -0.00001
Br41 0.00013 -0.00076 0.00005
Br42 -0.00005 0.00010 0.00012
Y1 0.00042 0.00019 0.00070
Y2 0.00036 0.00076 -0.00108
Y3 0.00030 0.00002 0.00037
Y4 -0.00023 -0.00036 -0.00037
Y5 0.00139 0.01140 -0.00619
Y6 -0.00122 0.00030 0.00101
Y7 -0.00093 0.00046 0.00132
Y8 -0.00027 -0.00004 0.00089
Y9 -0.00014 -0.00008 0.00014
Y10 0.00008 -0.00018 -0.00007
Y11 -0.00015 0.00019 -0.00084
Y12 0.00028 0.00001 -0.00024
Ag1 0.00026 0.00002 0.00007
Ag2 -0.00067 -0.00038 -0.00147
Au1 -0.02831 0.00745 -0.01008
Au2 0.00086 -0.00134 -0.00075

Br33 moved by 0.01500 0.00003 0.00001; energy -208261.511669
K1 0.00050 0.00020 0.00060
K2 -0.00076 -0.00007 0.00026
Br1 -0.00033 -0.00007 0.00048
Br2 0.00000 -0.00005 -0.00029
Br3 -0.00014 -0.00007 0.00042
Br4 0.00018 -0.00013 0.00006
Br5 0.00011 0.00016 0.00027
Br6 -0.00008 0.00006 0.00040
Br7 0.00047 0.00043 -0.00013
Br8 0.00003 0.00000 -0.00006
Br9 0.00000 0.00047 0.00015
Br10 -0.00012 0.00011 0.00038
Br11 0.00048 0.00028 0.00001
Br12 0.00012 0.00000 -0.00023
Br13 0.00001 0.00019 0.00002
Br14 -0.00006 -0.00003 0.00016
Br15 0.00194 0.00368 -0.00136
Br16 0.00032 -0.00021 -0.00021
Br17 0.00681 0.00255 -0.00487
Br18 0.00026 0.00007 -0.00007
Br19 -0.00001 0.00033 0.00019
Br20 -0.00162 0.00043 0.00051
Br21 0.00001 -0.00007 0.00007
Br22 0.00071 0.00002 -0.00074
Br23 -0.00002 0.00025 0.00017
Br24 0.00175 0.00100 0.00503
Br25 -0.00007 -0.00010 -0.00008
Br26 0.00114 -0.00019 -0.00025
Br27 0.00601 0.00014 0.00078
Br28 0.00300 0.00303 0.00019
Br29 -0.00002 0.00001 0.00020
Br30 -0.00006 -0.00018 -0.00013
Br31 0.00018 0.00017 0.00046
Br32 0.00009 0.00003 -0.00006
Br33 -0.03694 -0.01905 -0.01985
Br34 0.00093 0.00241 0.00160
Br35 0.00001 -0.00008 0.00010
Br36 0.00010 0.00007 0.00023
Br37 -0.00287 -0.00276 0.00082
Br38 -0.00110 -0.00090 0.00007
Br39 0.00002 0.00006 0.00012
Br40 -0.00003 0.00009 0.00009
Br41 -0.00011 0.00002 0.00015
Br42 -0.00027 0.00004 0.00013
Y1 -0.00049 -0.00070 0.00027
Y2 0.00025 -0.00033 -0.00051
Y3 -0.00003 0.00000 -0.00012
Y4 0.00010 -0.00046 -0.00052
Y5 -0.00045 0.00029 0.00000
Y6 0.00157 -0.00085 -0.00158
Y7 -0.00301 -0.00114 0.00227
Y8 0.01442 0.00449 0.01839
Y9 -0.00035 0.00017 -0.00019
Y10 0.00711 0.00774 -0.00173
Y11 0.00032 -0.00003 -0.00040
Y12 0.00095 -0.00099 -0.00072
Ag1 -0.00031 -0.00057 -0.00015
Ag2 -0.00044 0.00009 -0.00006
Au1 -0.00015 -0.00020 -0.00027
Au2 -0.00002 0.00016 -0.00041

Br33 moved by -0.01500 -0.00003 -0.00001; energy -208261.511665
K1 -0.00049 -0.00023 -0.00056
K2 0.00071 0.00026 -0.00047
Br1 0.00020 0.00032 -0.00009
Br2 -0.00021 0.00003 0.00018
Br3 0.00036 -0.00031 -0.00010
Br4 -0.00019 0.00035 0.00006
Br5 -0.00004 -0.00021 -0.00022
Br6 0.00001 -0.00013 -0.00005
Br7 -0.00033 -0.00029 0.00026
Br8 -0.00019 -0.00002 0.00009
Br9 0.00016 -0.00021 -0.00016
Br10 -0.00002 -0.00010 -0.00007
Br11 -0.00054 -0.00046 -0.00022
Br12 -0.00015 -0.00017 -0.00003
Br13 0.00000 -0.00002 -0.00002
Br14 -0.00008 -0.00005 0.00007
Br15 -0.00199 -0.00383 0.00090
Br16 -0.00057 0.00098 0.00018
Br17 -0.00666 -0.00282 0.00502
Br18 -0.00052 -0.00034 0.00021
Br19 -0.00010 -0.00026 -0.00013
Br20 0.00154 -0.00023 -0.00018
Br21 -0.00002 0.00010 -0.00006
Br22 -0.00078 -0.00003 0.00085
Br23 -0.00011 -0.00018 -0.00046
Br24 -0.00151 -0.00116 -0.00530
Br25 0.00006 0.00004 -0.00015
Br26 -0.00119 0.00028 0.00016
Br27 -0.00632 -0.00019 -0.00083
Br28 -0.00295 -0.00319 -0.00021
Br29 -0.00008 0.00030 -0.00021
Br30 -0.00012 0.00006 -0.00011
Br31 0.00004 -0.00023 0.00027
Br32 -0.00008 0.00001 -0.00008
Br33 0.03731 0.01921 0.02075
Br34 -0.00070 -0.00225 -0.00154
Br35 -0.00019 0.00007 0.00004
Br36 -0.00004 0.00001 -0.00024
Br37 0.00288 0.00267 -0.00083
Br38 0.00124 0.00060 -0.00023
Br39 -0.00011 0.00004 -0.00003
Br40 -0.00001 0.00005 -0.00021
Br41 0.00046 -0.00013 -0.00024
Br42 0.00041 0.00003 -0.00016
Y1 0.00077 0.00049 -0.00044
Y2 0.00008 0.00018 0.00027
Y3 0.00028 -0.00008 -0.00017
Y4 0.00009 0.00022 0.00038
Y5 0.00080 -0.00022 0.00024
Y6 -0.00154 0.00100 0.00141
Y7 0.00319 0.00154 -0.00210
Y8 -0.01461 -0.00487 -0.01891
Y9 0.00030 -0.00033 0.00021
Y10 -0.00727 -0.00738 0.00145
Y11 -0.00046 -0.00009 0.00055
Y12 -0.00127 0.00115 0.00122
Ag1 0.00062 0.00047 0.00021
Ag2 -0.00001 -0.00019 -0.00003
Au1 0.00003 -0.00028 -0.00005
Au2 -0.00008 0.00002 -0.00005

Br33 moved by 0.00370 0.01454 0.00000; energy -208261.511451
K1 0.00016 0.00069 0.00065
K2 -0.00094 0.00000 0.00037
Br1 -0.00031 -0.00037 0.00050
Br2 0.00007 -0.00008 -0.00038
Br3 -0.00015 -0.00007 0.00056
Br4 0.00013 -0.00022 0.00005
Br5 0.00040 0.00043 0.00053
Br6 0.00000 0.00016 0.00028
Br7 0.00036 0.00064 -0.00015
Br8 -0.00029 0.00023 0.00006
Br9 0.00029 0.00085 0.00043
Br10 -0.00009 0.00019 0.00030
Br11 0.00054 0.00020 0.00006
Br12 0.00001 0.00013 -0.00011
Br13 0.00005 0.00031 -0.00005
Br14 -0.00004 0.00024 0.00002
Br15 0.00342 0.00779 -0.00233
Br16 -0.00108 0.00269 0.00017
Br17 0.00533 -0.00071 -0.00341
Br18 0.00016 0.00061 -0.00012
Br19 0.00011 0.00048 0.00020
Br20 -0.00098 0.00075 0.00309
Br21 -0.00010 -0.00023 -0.00002
Br22 0.00087 -0.00010 -0.00071
Br23 0.00012 0.00040 0.00026
Br24 0.00141 0.00128 0.00458
Br25 -0.00008 -0.00037 -0.00009
Br26 0.00047 -0.00008 -0.00035
Br27 0.00251 -0.00103 -0.00015
Br28 0.00513 0.00370 0.00099
Br29 -0.00026 0.00089 -0.00069
Br30 0.00002 -0.00027 -0.00014
Br31 0.00025 0.00038 0.00037
Br32 0.00007 0.00001 -0.00011
Br33 -0.02805 -0.06160 0.00908
Br34 0.00176 0.00257 0.00276
Br35 -0.00009 0.00001 -0.00005
Br36 0.00010 0.00001 0.00016
Br37 -0.00298 -0.00087 -0.00617
Br38 -0.00185 0.00578 0.00285
Br39 -0.00002 0.00012 0.00003
Br40 -0.00006 0.00004 0.00002
Br41 -0.00034 -0.00007 0.00048
Br42 -0.00036 -0.00021 0.00075
Y1 0.00065 -0.00176 -0.00026
Y2 -0.00018 -0.00121 -0.00051
Y3 0.00024 -0.00044 0.00009
Y4 -0.00012 -0.00080 -0.00026
Y5 -0.00049 0.00090 0.00061
Y6 0.00069 -0.00075 -0.00248
Y7 -0.00358 0.00007 0.00151
Y8 0.00504 0.00722 0.00312
Y9 -0.00027 0.00031 0.00009
Y10 0.01283 0.03332 -0.01189
Y11 0.00035 0.00042 -0.00045
Y12 -0.00003 -0.00096 -0.00335
Ag1 -0.00090 -0.00129 -0.00045
Ag2 -0.00002 -0.00037 0.00030
Au1 0.00014 -0.00019 -0.00016
Au2 -0.00004 0.00025 -0.00042

Br33 moved by -0.00370 -0.01454 0.00000; energy -208261.511461
K1 -0.00015 -0.00071 -0.00062
K2 0.00088 0.00020 -0.00057
Br1 0.00018 0.00062 -0.00011
Br2 -0.00028 0.00007 0.00027
Br3 0.00037 -0.00032 -0.00023
Br4 -0.00013 0.00044 0.00007
Br5 -0.00033 -0.00047 -0.00048
Br6 -0.00007 -0.00023 0.00007
Br7 -0.00023 -0.00050 0.00028
Br8 0.00013 -0.00025 -0.00004
Br9 -0.00013 -0.00057 -0.00044
Br10 -0.00006 -0.00018 0.00001
Br11 -0.00059 -0.00038 -0.00027
Br12 -0.00004 -0.00030 -0.00015
Br13 -0.00004 -0.00013 0.00005
Br14 -0.00010 -0.00032 0.00021
Br15 -0.00343 -0.00779 0.00183
Br16 0.00086 -0.00196 -0.00022
Br17 -0.00528 0.00031 0.00364
Br18 -0.00042 -0.00088 0.00026
Br19 -0.00021 -0.00040 -0.00014
Br20 0.00089 -0.00054 -0.00276
Br21 0.00009 0.00026 0.00003
Br22 -0.00094 0.00011 0.00081
Br23 -0.00024 -0.00032 -0.00056
Br24 -0.00115 -0.00144 -0.00478
Br25 0.00007 0.00031 -0.00015
Br26 -0.00056 0.00018 0.00025
Br27 -0.00262 0.00099 0.00017
Br28 -0.00518 -0.00390 -0.00105
Br29 0.00016 -0.00058 0.00070
Br30 -0.00020 0.00015 -0.00010
Br31 -0.00003 -0.00043 0.00035
Br32 -0.00006 0.00002 -0.00003
Br33 0.02717 0.05914 -0.00795
Br34 -0.00150 -0.00240 -0.00268
Br35 -0.00009 -0.00002 0.00019
Br36 -0.00004 0.00007 -0.00016
Br37 0.00294 0.00076 0.00608
Br38 0.00193 -0.00593 -0.00295
Br39 -0.00007 -0.00002 0.00006
Br40 0.00001 0.00009 -0.00014
Br41 0.00068 -0.00004 -0.00056
Br42 0.00051 0.00026 -0.00077
Y1 -0.00037 0.00154 0.00009
Y2 0.00051 0.00104 0.00025
Y3 0.00001 0.00036 -0.00037
Y4 0.00031 0.00056 0.00012
Y5 0.00084 -0.00083 -0.00036
Y6 -0.00064 0.00088 0.00229
Y7 0.00377 0.00027 -0.00134
Y8 -0.00512 -0.00732 -0.00304
Y9 0.00022 -0.00047 -0.00008
Y10 -0.01184 -0.03069 0.01068
Y11 -0.00050 -0.00054 0.00060
Y12 -0.00029 0.00114 0.00380
Ag1 0.00119 0.00119 0.00049
Ag2 -0.00043 0.00026 -0.00039
Au1 -0.00026 -0.00029 -0.00015
Au2 -0.00007 -0.00007 -0.00004

Br33 moved by 0.00171 0.00164 0.01481; energy -208261.511401
K1 0.00074 0.00026 -0.00026
K2 -0.00024 0.00025 0.00020
Br1 -0.00040 -0.00011 0.00095
Br2 -0.00020 -0.00006 0.00008
Br3 -0.00036 0.00005 0.00089
Br4 0.00003 -0.00023 0.00036
Br5 0.00024 0.00016 0.00044
Br6 -0.00016 0.00008 0.00087
Br7 0.00030 0.00030 -0.00040
Br8 0.00016 -0.00020 -0.00035
Br9 0.00020 0.00060 0.00014
Br10 -0.00012 0.00017 0.00080
Br11 0.00018 0.00013 -0.00052
Br12 -0.00002 -0.00012 -0.00042
Br13 -0.00004 0.00015 0.00011
Br14 -0.00008 -0.00023 0.00032
Br15 0.00025 0.00062 -0.00039
Br16 0.00011 0.00035 -0.00044
Br17 -0.00138 -0.00139 -0.00074
Br18 0.00008 -0.00005 -0.00026
Br19 0.00018 0.00056 0.00051
Br20 -0.00139 0.00177 0.00383
Br21 0.00004 -0.00006 0.00030
Br22 -0.00056 -0.00014 -0.00033
Br23 0.00020 0.00045 0.00070
Br24 0.00194 0.00152 0.00743
Br25 -0.00002 -0.00005 0.00005
Br26 0.00083 -0.00020 -0.00033
Br27 0.00338 -0.00009 -0.00146
Br28 0.00267 0.00262 -0.00141
Br29 0.00033 -0.00092 0.00127
Br30 -0.00023 -0.00015 0.00001
Br31 0.00023 0.00010 0.00046
Br32 -0.00001 0.00004 0.00008
Br33 -0.02522 0.00572 -0.07074
Br34 0.00132 0.00267 0.00042
Br35 0.00009 -0.00019 0.00036
Br36 0.00003 0.00025 0.00083
Br37 -0.00047 -0.00668 0.00504
Br38 -0.00045 0.00252 -0.00015
Br39 0.00004 0.00002 0.00031
Br40 -0.00013 0.00025 0.00055
Br41 -0.00022 0.00010 0.00025
Br42 -0.00088 0.00118 0.00153
Y1 -0.00055 -0.00037 0.00129
Y2 0.00034 0.00021 -0.00110
Y3 -0.00007 0.00035 -0.00033
Y4 0.00008 -0.00055 -0.00148
Y5 0.00019 -0.00012 -0.00089
Y6 0.00143 -0.00151 -0.00381
Y7 -0.00189 -0.00021 0.00342
Y8 0.02350 0.00585 0.04377
Y9 -0.00008 0.00015 -0.00122
Y10 -0.00387 -0.01345 0.01300
Y11 0.00107 -0.00049 -0.00157
Y12 -0.00007 -0.00183 -0.00135
Ag1 -0.00002 -0.00035 0.00045
Ag2 -0.00050 0.00032 -0.00002
Au1 -0.00048 -0.00025 -0.00039
Au2 -0.00005 0.00023 -0.00062

Br33 moved by -0.00171 -0.00164 -0.01481; energy -208261.511388
K1 -0.00074 -0.00029 0.00028
K2 0.00020 -0.00005 -0.00041
Br1 0.00028 0.00037 -0.00058
Br2 -0.00001 0.00005 -0.00019
Br3 0.00058 -0.00044 -0.00057
Br4 -0.00004 0.00045 -0.00024
Br5 -0.00018 -0.00021 -0.00039
Br6 0.00009 -0.00016 -0.00052
Br7 -0.00016 -0.00017 0.00053
Br8 -0.00032 0.00018 0.00038
Br9 -0.00004 -0.00033 -0.00016
Br10 -0.00003 -0.00016 -0.00049
Br11 -0.00023 -0.00031 0.00031
Br12 -0.00002 -0.00005 0.00017
Br13 0.00005 0.00002 -0.00011
Br14 -0.00006 0.00015 -0.00010
Br15 -0.00033 -0.00083 -0.00006
Br16 -0.00037 0.00044 0.00041
Br17 0.00134 0.00102 0.00105
Br18 -0.00035 -0.00021 0.00040
Br19 -0.00029 -0.00049 -0.00045
Br20 0.00133 -0.00160 -0.00358
Br21 -0.00004 0.00009 -0.00030
Br22 0.00049 0.00015 0.00042
Br23 -0.00032 -0.00038 -0.00101
Br24 -0.00171 -0.00170 -0.00781
Br25 0.00000 0.00000 -0.00029
Br26 -0.00092 0.00029 0.00023
Br27 -0.00355 0.00004 0.00151
Br28 -0.00261 -0.00275 0.00144
Br29 -0.00043 0.00118 -0.00123
Br30 0.00005 0.00003 -0.00025
Br31 -0.00001 -0.00016 0.00027
Br32 0.00002 -0.00001 -0.00022
Br33 0.02741 -0.00490 0.07322
Br34 -0.00107 -0.00250 -0.00039
Br35 -0.00027 0.00018 -0.00022
Br36 0.00003 -0.00017 -0.00083
Br37 0.00045 0.00675 -0.00518
Br38 0.00060 -0.00285 -0.00004
Br39 -0.00013 0.00008 -0.00022
Br40 0.00008 -0.00011 -0.00067
Br41 0.00057 -0.00021 -0.00035
Br42 0.00101 -0.00107 -0.00149
Y1 0.00084 0.00016 -0.00147
Y2 -0.00001 -0.00035 0.00086
Y3 0.00032 -0.00043 0.00004
Y4 0.00012 0.00031 0.00134
Y5 0.00017 0.00019 0.00114
Y6 -0.00142 0.00168 0.00367
Y7 0.00208 0.00059 -0.00324
Y8 -0.02542 -0.00667 -0.04616
Y9 0.00005 -0.00032 0.00123
Y10 0.00373 0.01361 -0.01305
Y11 -0.00120 0.00036 0.00172
Y12 -0.00025 0.00198 0.00187
Ag1 0.00032 0.00025 -0.00039
Ag2 0.00005 -0.00042 -0.00007
Au1 0.00036 -0.00023 0.00008
Au2 -0.00006 -0.00005 0.00016

Br34 moved by 0.01500 0.00003 0.00001; energy -208261.511431
K1 0.00023 -0.00006 0.00010
K2 -0.00027 0.00010 0.00054
Br1 -0.00017 0.00027 0.00030
Br2 0.00001 -0.00009 -0.00024
Br3 -0.00005 -0.00032 0.00063
Br4 0.00009 0.00020 -0.00006
Br5 -0.00182 -0.00061 -0.00085
Br6 -0.00021 -0.00006 0.00028
Br7 0.00038 -0.00007 0.00006
Br8 0.00016 -0.00007 -0.00012
Br9 -0.00162 -0.00188 0.00037
Br10 -0.00023 0.00004 0.00020
Br11 0.00011 -0.00001 -0.00011
Br12 0.00009 -0.00013 -0.00029
Br13 0.00000 0.00006 0.00000
Br14 -0.00007 -0.00011 0.00012
Br15 -0.00316 -0.00122 -0.00231
Br16 -0.00021 0.00020 0.00000
Br17 -0.00158 -0.00069 -0.00179
Br18 0.00208 0.00051 -0.00097
Br19 -0.00012 0.00007 -0.00002
Br20 -0.00021 0.00024 0.00029
Br21 0.00058 0.00048 0.00010
Br22 0.00026 -0.00009 0.00003
Br23 -0.00014 0.00006 -0.00017
Br24 0.00015 0.00011 0.00013
Br25 0.00194 -0.00003 0.00098
Br26 0.00070 -0.00081 -0.00014
Br27 0.00019 0.00012 -0.00012
Br28 0.00032 0.00010 -0.00010
Br29 -0.00039 0.00016 -0.00004
Br30 -0.00004 -0.00130 0.00114
Br31 0.00120 0.00260 0.00283
Br32 0.00029 -0.00013 -0.00002
Br33 0.00092 0.00159 0.00092
Br34 -0.06843 0.01813 -0.01186
Br35 -0.00001 -0.00009 0.00002
Br36 0.00023 -0.00003 -0.00041
Br37 0.00153 0.00081 0.00163
Br38 0.00794 -0.00214 0.00381
Br39 -0.00007 -0.00003 -0.00005
Br40 0.00046 0.00000 -0.00049
Br41 0.00549 -0.00075 -0.00220
Br42 0.00351 0.00166 -0.00268
Y1 -0.00064 -0.00079 0.00033
Y2 0.00205 -0.00016 -0.00071
Y3 -0.00001 0.00020 0.00003
Y4 0.00026 -0.00010 -0.00001
Y5 -0.00105 0.00038 -0.00027
Y6 0.00043 -0.00022 -0.00028
Y7 -0.00082 0.00040 0.00044
Y8 -0.00068 -0.00119 -0.00039
Y9 -0.00038 0.00004 0.00046
Y10 0.02202 0.00261 0.02127
Y11 -0.00290 -0.00149 0.00103
Y12 0.03241 -0.01383 -0.01174
Ag1 -0.00037 -0.00271 0.00126
Ag2 -0.00046 -0.00024 0.00013
Au1 -0.00005 -0.00013 -0.00009
Au2 0.00012 0.00045 -0.00088

Br34 moved by -0.01500 -0.00003 -0.00001; energy -208261.511419
K1 -0.00022 0.00002 -0.00007
K2 0.00023 0.00010 -0.00074
Br1 0.00004 -0.00002 0.00009
Br2 -0.00022 0.00008 0.00013
Br3 0.00027 -0.00006 -0.00031
Br4 -0.00010 0.00002 0.00018
Br5 0.00189 0.00055 0.00088
Br6 0.00014 -0.00002 0.00007
Br7 -0.00024 0.00020 0.00006
Br8 -0.00032 0.00005 0.00014
Br9 0.00179 0.00212 -0.00040
Br10 0.00008 -0.00003 0.00011
Br11 -0.00016 -0.00017 -0.00010
Br12 -0.00012 -0.00004 0.00003
Br13 0.00001 0.00012 0.00000
Br14 -0.00007 0.00003 0.00011
Br15 0.00310 0.00105 0.00191
Br16 -0.00005 0.00057 -0.00003
Br17 0.00156 0.00033 0.00206
Br18 -0.00231 -0.00076 0.00108
Br19 0.00001 0.00000 0.00008
Br20 0.00012 -0.00004 0.00003
Br21 -0.00059 -0.00046 -0.00009
Br22 -0.00032 0.00009 0.00006
Br23 0.00002 0.00001 -0.00012
Br24 0.00011 -0.00026 -0.00039
Br25 -0.00188 -0.00005 -0.00118
Br26 -0.00078 0.00089 0.00004
Br27 -0.00034 -0.00018 0.00014
Br28 -0.00024 -0.00021 0.00010
Br29 0.00028 0.00015 0.00003
Br30 -0.00014 0.00120 -0.00141
Br31 -0.00097 -0.00261 -0.00208
Br32 -0.00028 0.00016 -0.00013
Br33 -0.00072 -0.00137 -0.00099
Br34 0.07048 -0.01893 0.01163
Br35 -0.00017 0.00008 0.00012
Br36 -0.00017 0.00011 0.00042
Br37 -0.00152 -0.00087 -0.00164
Br38 -0.00800 0.00191 -0.00405
Br39 -0.00003 0.00013 0.00015
Br40 -0.00051 0.00013 0.00037
Br41 -0.00519 0.00063 0.00212
Br42 -0.00341 -0.00161 0.00270
Y1 0.00092 0.00055 -0.00049
Y2 -0.00169 0.00000 0.00047
Y3 0.00025 -0.00028 -0.00032
Y4 -0.00007 -0.00014 -0.00013
Y5 0.00141 -0.00030 0.00051
Y6 -0.00039 0.00037 0.00011
Y7 0.00099 -0.00002 -0.00025
Y8 0.00066 0.00102 0.00064
Y9 0.00034 -0.00021 -0.00045
Y10 -0.02234 -0.00264 -0.02235
Y11 0.00276 0.00137 -0.00091
Y12 -0.03425 0.01506 0.01333
Ag1 0.00068 0.00263 -0.00121
Ag2 0.00001 0.00013 -0.00022
Au1 -0.00006 -0.00035 -0.00023
Au2 -0.00023 -0.00028 0.00043

Br34 moved by 0.00370 0.01454 0.00000; energy -208261.511750
K1 0.00006 0.00005 -0.00042
K2 -0.00007 0.00066 -0.00005
Br1 -0.00004 0.00013 0.00033
Br2 -0.00007 -0.00015 0.00000
Br3 0.00017 0.00001 0.00002
Br4 -0.00008 -0.00003 0.00025
Br5 -0.00036 0.00075 0.00216
Br6 0.00004 0.00020 0.00069
Br7 0.00013 0.00036 -0.00007
Br8 -0.00002 0.00001 -0.00007
Br9 -0.00205 0.00528 0.00234
Br10 -0.00017 0.00031 0.00074
Br11 0.00007 0.00020 -0.00020
Br12 -0.00004 -0.00008 -0.00022
Br13 -0.00009 0.00013 0.00010
Br14 -0.00015 -0.00009 0.00023
Br15 -0.00327 -0.00114 -0.00643
Br16 -0.00026 0.00034 -0.00003
Br17 -0.00099 0.00047 0.00265
Br18 0.00119 0.00026 -0.00077
Br19 0.00006 0.00026 0.00013
Br20 -0.00009 0.00034 0.00052
Br21 -0.00003 -0.00002 -0.00003
Br22 -0.00026 0.00016 -0.00012
Br23 0.00005 0.00024 -0.00004
Br24 0.00028 0.00022 0.00044
Br25 0.00005 -0.00008 -0.00014
Br26 -0.00067 0.00111 -0.00011
Br27 0.00022 0.00016 -0.00012
Br28 0.00036 0.00048 -0.00012
Br29 0.00003 0.00053 0.00000
Br30 -0.00079 0.00254 -0.00377
Br31 0.00197 0.00267 0.00298
Br32 0.00004 0.00027 -0.00009
Br33 0.00252 0.00236 0.00224
Br34 0.00086 -0.02736 -0.01054
Br35 -0.00004 -0.00015 0.00019
Br36 0.00005 -0.00007 -0.00001
Br37 0.00164 0.00101 0.00185
Br38 0.00057 -0.00252 -0.00100
Br39 -0.00005 -0.00002 0.00015
Br40 0.00016 -0.00009 -0.00003
Br41 -0.00144 0.00037 0.00060
Br42 0.00231 -0.00072 -0.00156
Y1 -0.00015 -0.00091 0.00041
Y2 -0.00051 -0.00147 -0.00215
Y3 0.00021 0.00016 -0.00025
Y4 0.00012 -0.00049 -0.00070
Y5 0.00045 -0.00016 0.00031
Y6 -0.00005 -0.00032 -0.00059
Y7 0.00025 -0.00061 0.00045
Y8 -0.00139 -0.00151 -0.00134
Y9 -0.00010 0.00021 -0.00039
Y10 0.00436 0.00494 0.00614
Y11 -0.00070 0.00121 0.00025
Y12 -0.00588 0.00800 0.00595
Ag1 0.00246 0.00305 -0.00081
Ag2 -0.00045 -0.00072 0.00026
Au1 0.00001 -0.00037 -0.00018
Au2 -0.00044 -0.00037 -0.00001

Br34 moved by -0.00370 -0.01454 0.00000; energy -208261.511749
K1 -0.00005 -0.00008 0.00046
K2 0.00002 -0.00046 -0.00016
Br1 -0.00009 0.00013 0.00005
Br2 -0.00014 0.00014 -0.00011
Br3 0.00005 -0.00040 0.00030
Br4 0.00008 0.00025 -0.00013
Br5 0.00040 -0.00080 -0.00210
Br6 -0.00011 -0.00028 -0.00033
Br7 0.00000 -0.00022 0.00020
Br8 -0.00014 -0.00002 0.00009
Br9 0.00213 -0.00488 -0.00230
Br10 0.00002 -0.00030 -0.00043
Br11 -0.00013 -0.00039 -0.00001
Br12 0.00000 -0.00009 -0.00004
Br13 0.00010 0.00005 -0.00010
Br14 0.00001 0.00001 0.00000
Br15 0.00317 0.00099 0.00587
Br16 -0.00001 0.00043 0.00000
Br17 0.00100 -0.00082 -0.00240
Br18 -0.00143 -0.00052 0.00089
Br19 -0.00016 -0.00018 -0.00006
Br20 0.00001 -0.00014 -0.00020
Br21 0.00003 0.00004 0.00004
Br22 0.00020 -0.00015 0.00021
Br23 -0.00017 -0.00016 -0.00026
Br24 -0.00003 -0.00038 -0.00071
Br25 -0.00007 0.00003 -0.00009
Br26 0.00060 -0.00106 0.00001
Br27 -0.00038 -0.00022 0.00014
Br28 -0.00028 -0.00059 0.00013
Br29 -0.00014 -0.00022 -0.00001
Br30 0.00063 -0.00268 0.00359
Br31 -0.00169 -0.00266 -0.00218
Br32 -0.00003 -0.00024 -0.00005
Br33 -0.00239 -0.00219 -0.00237
Br34 -0.00088 0.02716 0.01068
Br35 -0.00014 0.00014 -0.00005
Br36 0.00001 0.00015 0.00001
Br37 -0.00163 -0.00108 -0.00187
Br38 -0.00039 0.00223 0.00088
Br39 -0.00004 0.00012 -0.00005
Br40 -0.00021 0.00022 -0.00009
Br41 0.00183 -0.00048 -0.00071
Br42 -0.00218 0.00079 0.00156
Y1 0.00044 0.00069 -0.00058
Y2 0.00084 0.00133 0.00188
Y3 0.00004 -0.00024 -0.00004
Y4 0.00007 0.00024 0.00056
Y5 -0.00009 0.00023 -0.00007
Y6 0.00008 0.00047 0.00042
Y7 -0.00006 0.00099 -0.00026
Y8 0.00139 0.00134 0.00162
Y9 0.00005 -0.00037 0.00040
Y10 -0.00446 -0.00474 -0.00642
Y11 0.00055 -0.00134 -0.00010
Y12 0.00556 -0.00796 -0.00544
Ag1 -0.00198 -0.00285 0.00069
Ag2 0.00000 0.00061 -0.00035
Au1 -0.00013 -0.00011 -0.00013
Au2 0.00034 0.00056 -0.00045

Br34 moved by 0.00171 0.00164 0.01481; energy -208261.511366
K1 0.00016 -0.00025 -0.00121
K2 0.00087 0.00043 -0.00067
Br1 -0.00015 0.00012 0.00089
Br2 -0.00047 0.00010 0.00069
Br3 -0.00033 -0.00036 0.00119
Br4 -0.00021 -0.00004 0.00062
Br5 -0.00027 0.00418 0.00513
Br6 0.00005 0.00032 0.00078
Br7 0.00007 0.00015 -0.00038
Br8 0.00019 -0.00006 0.00028
Br9 0.00010 0.00292 -0.00068
Br10 -0.00013 0.00050 0.00080
Br11 -0.00008 0.00008 -0.00044
Br12 -0.00011 -0.00013 0.00014
Br13 -0.00022 -0.00002 0.00033
Br14 -0.00033 -0.00020 0.00054
Br15 0.00041 -0.00538 0.00602
Br16 -0.00033 0.00016 -0.00044
Br17 -0.00217 0.00263 0.00475
Br18 -0.00046 -0.00037 -0.00004
Br19 0.00008 0.00003 0.00066
Br20 -0.00005 0.00056 0.00093
Br21 -0.00018 -0.00028 -0.00001
Br22 -0.00005 -0.00016 -0.00076
Br23 0.00003 0.00005 0.00035
Br24 0.00023 0.00044 0.00080
Br25 0.00015 -0.00036 -0.00018
Br26 -0.00009 0.00010 -0.00074
Br27 0.00036 0.00034 -0.00033
Br28 0.00059 0.00043 -0.00035
Br29 0.00000 0.00052 -0.00010
Br30 0.00095 -0.00461 0.00553
Br31 0.00104 0.00093 0.00010
Br32 0.00017 -0.00008 -0.00026
Br33 0.00198 0.00285 0.00028
Br34 -0.01632 -0.00912 -0.07502
Br35 0.00010 -0.00015 0.00071
Br36 -0.00014 0.00024 0.00082
Br37 0.00438 0.00251 0.00510
Br38 0.00417 -0.00260 -0.00384
Br39 0.00009 0.00004 0.00060
Br40 -0.00028 0.00020 0.00082
Br41 -0.00412 0.00067 0.00197
Br42 -0.00290 -0.00129 0.00155
Y1 0.00004 0.00014 0.00049
Y2 -0.00116 -0.00287 -0.00020
Y3 0.00016 0.00026 -0.00163
Y4 0.00016 -0.00029 -0.00183
Y5 -0.00035 0.00073 0.00167
Y6 0.00062 -0.00025 -0.00212
Y7 -0.00020 -0.00035 0.00188
Y8 -0.00168 -0.00290 -0.00065
Y9 0.00033 -0.00033 -0.00212
Y10 0.01921 0.00578 0.03688
Y11 0.00163 0.00066 -0.00135
Y12 -0.00450 0.00552 0.01078
Ag1 -0.00129 -0.00230 0.00214
Ag2 -0.00033 -0.00042 0.00072
Au1 -0.00005 -0.00008 -0.00016
Au2 0.00064 0.00063 -0.00143

Br34 moved by -0.00171 -0.00164 -0.01481; energy -208261.511352
K1 -0.00015 0.00022 0.00125
K2 -0.00092 -0.00023 0.00046
Br1 0.00002 0.00013 -0.00051
Br2 0.00026 -0.00011 -0.00080
Br3 0.00055 -0.00003 -0.00086
Br4 0.00020 0.00026 -0.00051
Br5 0.00030 -0.00412 -0.00492
Br6 -0.00012 -0.00040 -0.00044
Br7 0.00006 -0.00001 0.00051
Br8 -0.00035 0.00004 -0.00024
Br9 0.00007 -0.00269 0.00063
Br10 -0.00001 -0.00049 -0.00050
Br11 0.00003 -0.00027 0.00023
Br12 0.00007 -0.00004 -0.00039
Br13 0.00022 0.00020 -0.00033
Br14 0.00019 0.00013 -0.00032
Br15 -0.00045 0.00538 -0.00657
Br16 0.00008 0.00062 0.00040
Br17 0.00222 -0.00306 -0.00460
Br18 0.00017 0.00009 0.00019
Br19 -0.00019 0.00004 -0.00060
Br20 -0.00003 -0.00036 -0.00061
Br21 0.00017 0.00030 0.00002
Br22 -0.00001 0.00017 0.00086
Br23 -0.00016 0.00003 -0.00066
Br24 0.00002 -0.00060 -0.00107
Br25 -0.00017 0.00030 -0.00006
Br26 -0.00001 0.00000 0.00065
Br27 -0.00052 -0.00041 0.00035
Br28 -0.00052 -0.00054 0.00036
Br29 -0.00011 -0.00022 0.00009
Br30 -0.00110 0.00436 -0.00560
Br31 -0.00082 -0.00099 0.00059
Br32 -0.00016 0.00011 0.00012
Br33 -0.00181 -0.00267 -0.00034
Br34 0.01853 0.00959 0.07743
Br35 -0.00028 0.00014 -0.00058
Br36 0.00019 -0.00016 -0.00083
Br37 -0.00445 -0.00262 -0.00524
Br38 -0.00402 0.00232 0.00375
Br39 -0.00018 0.00006 -0.00051
Br40 0.00023 -0.00007 -0.00095
Br41 0.00449 -0.00078 -0.00206
Br42 0.00304 0.00136 -0.00157
Y1 0.00025 -0.00034 -0.00068
Y2 0.00148 0.00271 0.00000
Y3 0.00009 -0.00036 0.00134
Y4 0.00004 0.00005 0.00170
Y5 0.00070 -0.00067 -0.00141
Y6 -0.00058 0.00040 0.00196
Y7 0.00039 0.00074 -0.00172
Y8 0.00170 0.00277 0.00090
Y9 -0.00038 0.00017 0.00215
Y10 -0.02102 -0.00620 -0.03959
Y11 -0.00178 -0.00079 0.00151
Y12 0.00382 -0.00520 -0.01025
Ag1 0.00163 0.00229 -0.00209
Ag2 -0.00012 0.00032 -0.00081
Au1 -0.00007 -0.00040 -0.00016
Au2 -0.00073 -0.00046 0.00096

Br35 moved by 0.01500 0.00003 0.00001; energy -208261.511568
K1 -0.00103 -0.00034 0.00046
K2 0.01101 -0.00356 -0.00641
Br1 0.00008 0.00039 0.00017
Br2 0.00501 -0.00117 0.00094
Br3 0.00024 -0.00016 0.00011
Br4 0.00208 0.00387 0.00111
Br5 0.00004 -0.00010 0.00006
Br6 0.00050 -0.00015 -0.00019
Br7 0.00000 0.00016 0.00026
Br8 0.00031 0.00277 0.00239
Br9 0.00009 0.00007 0.00001
Br10 -0.00002 -0.00006 -0.00034
Br11 -0.00008 0.00016 -0.00004
Br12 -0.00111 -0.00104 -0.00001
Br13 0.00198 0.00246 -0.00161
Br14 0.00526 0.00385 -0.00358
Br15 0.00037 -0.00009 -0.00046
Br16 -0.00034 0.00047 0.00014
Br17 0.00050 -0.00015 -0.00013
Br18 -0.00050 -0.00034 0.00019
Br19 0.00033 0.00025 0.00019
Br20 0.00012 0.00009 0.00006
Br21 0.00008 0.00026 0.00012
Br22 -0.00007 0.00009 0.00021
Br23 0.00043 0.00065 -0.00034
Br24 0.00047 -0.00118 -0.00014
Br25 0.00005 0.00019 0.00011
Br26 -0.00007 0.00014 0.00008
Br27 -0.00014 -0.00004 0.00003
Br28 -0.00001 -0.00002 0.00007
Br29 0.00000 0.00014 0.00000
Br30 -0.00009 0.00002 -0.00013
Br31 0.00018 -0.00014 0.00048
Br32 0.00004 0.00005 -0.00004
Br33 0.00019 0.00008 0.00014
Br34 0.00020 0.00009 0.00020
Br35 -0.05015 -0.00921 -0.01530
Br36 -0.00135 0.00019 -0.00012
Br37 0.00460 -0.00131 0.00298
Br38 0.00017 -0.00011 0.00010
Br39 -0.00267 -0.00252 0.00067
Br40 0.00111 0.00071 0.00434
Br41 -0.00008 -0.00015 0.00015
Br42 -0.00019 0.00006 0.00018
Y1 0.00188 -0.00080 -0.00092
Y2 -0.00019 0.00018 0.00004
Y3 0.00486 0.00588 0.00029
Y4 -0.00200 -0.00181 0.00156
Y5 0.00007 -0.00031 -0.00013
Y6 -0.00056 -0.00028 0.00007
Y7 0.00021 0.00001 -0.00023
Y8 0.00016 0.00042 0.00006
Y9 0.01795 0.00256 0.01446
Y10 -0.00111 -0.00019 -0.00064
Y11 0.00133 -0.00089 -0.00101
Y12 -0.00001 0.00014 -0.00013
Ag1 0.00021 -0.00001 -0.00002
Ag2 -0.00017 -0.00003 -0.00014
Au1 -0.00009 -0.00026 -0.00017
Au2 -0.00009 0.00003 -0.00022

Br35 moved by -0.01500 -0.00003 -0.00001; energy -208261.511566
K1 0.00103 0.00032 -0.00042
K2 -0.01149 0.00394 0.00659
Br1 -0.00020 -0.00013 0.00021
Br2 -0.00533 0.00119 -0.00109
Br3 -0.00002 -0.00023 0.00020
Br4 -0.00211 -0.00370 -0.00101
Br5 0.00002 0.00005 -0.00001
Br6 -0.00057 0.00008 0.00054
Br7 0.00013 -0.00003 -0.00013
Br8 -0.00048 -0.00275 -0.00235
Br9 0.00007 0.00019 -0.00002
Br10 -0.00013 0.00006 0.00064
Br11 0.00003 -0.00034 -0.00018
Br12 0.00107 0.00085 -0.00026
Br13 -0.00199 -0.00231 0.00163
Br14 -0.00530 -0.00383 0.00372
Br15 -0.00042 -0.00004 -0.00001
Br16 0.00008 0.00031 -0.00018
Br17 -0.00049 -0.00021 0.00039
Br18 0.00023 0.00008 -0.00005
Br19 -0.00043 -0.00018 -0.00013
Br20 -0.00020 0.00011 0.00025
Br21 -0.00008 -0.00023 -0.00011
Br22 0.00001 -0.00009 -0.00011
Br23 -0.00055 -0.00058 0.00005
Br24 -0.00022 0.00102 -0.00013
Br25 -0.00006 -0.00025 -0.00035
Br26 -0.00002 -0.00005 -0.00018
Br27 -0.00002 -0.00002 -0.00002
Br28 0.00009 -0.00009 -0.00006
Br29 -0.00011 0.00016 0.00000
Br30 -0.00010 -0.00014 -0.00011
Br31 0.00004 0.00008 0.00025
Br32 -0.00003 -0.00002 -0.00010
Br33 -0.00001 0.00013 -0.00021
Br34 0.00003 0.00003 -0.00016
Br35 0.05078 0.00925 0.01593
Br36 0.00141 -0.00010 0.00014
Br37 -0.00444 0.00119 -0.00292
Br38 -0.00003 -0.00018 -0.00024
Br39 0.00261 0.00260 -0.00054
Br40 -0.00118 -0.00058 -0.00449
Br41 0.00042 0.00004 -0.00024
Br42 0.00034 0.00001 -0.00020
Y1 -0.00158 0.00060 0.00076
Y2 0.00053 -0.00034 -0.00028
Y3 -0.00467 -0.00598 -0.00057
Y4 0.00220 0.00154 -0.00169
Y5 0.00029 0.00039 0.00037
Y6 0.00059 0.00043 -0.00023
Y7 -0.00002 0.00037 0.00041
Y8 -0.00016 -0.00058 0.00021
Y9 -0.01846 -0.00292 -0.01536
Y10 0.00096 0.00030 0.00041
Y11 -0.00147 0.00076 0.00115
Y12 -0.00032 0.00002 0.00061
Ag1 0.00009 -0.00008 0.00007
Ag2 -0.00028 -0.00007 0.00005
Au1 -0.00003 -0.00022 -0.00015
Au2 -0.00001 0.00015 -0.00024

Br35 moved by 0.00370 0.01454 0.00000; energy -208261.511345
K1 -0.00094 0.00000 0.00025
K2 -0.00116 0.00143 0.00125
Br1 0.00007 0.00054 0.00023
Br2 0.00184 -0.00185 -0.00023
Br3 0.00000 0.00012 0.00014
Br4 0.00423 0.00481 0.00256
Br5 -0.00006 -0.00026 0.00000
Br6 0.00051 -0.00021 -0.00035
Br7 0.00025 0.00046 0.00045
Br8 0.00149 0.00312 0.00400
Br9 0.00002 -0.00004 -0.00006
Br10 0.00012 -0.00015 -0.00051
Br11 0.00027 0.00059 0.00022
Br12 -0.00220 0.00340 0.00251
Br13 0.00430 0.00658 -0.00414
Br14 0.00480 0.00108 -0.00274
Br15 0.00006 -0.00044 -0.00028
Br16 -0.00047 0.00058 0.00047
Br17 0.00031 -0.00031 -0.00022
Br18 -0.00047 -0.00076 0.00034
Br19 0.00047 0.00068 0.00027
Br20 -0.00029 0.00039 0.00024
Br21 0.00023 0.00044 0.00012
Br22 0.00000 0.00016 0.00004
Br23 0.00065 0.00087 -0.00029
Br24 -0.00156 0.00340 -0.00010
Br25 0.00025 0.00037 0.00027
Br26 0.00006 0.00025 -0.00004
Br27 -0.00010 0.00105 -0.00068
Br28 0.00012 0.00033 -0.00013
Br29 -0.00003 0.00018 -0.00003
Br30 -0.00006 0.00009 -0.00019
Br31 0.00017 -0.00020 0.00043
Br32 -0.00002 0.00031 -0.00014
Br33 0.00004 0.00013 -0.00017
Br34 0.00005 -0.00006 -0.00005
Br35 -0.02186 -0.07762 0.01106
Br36 -0.00025 0.00092 0.00356
Br37 -0.00014 -0.00033 -0.00020
Br38 0.00022 -0.00026 -0.00004
Br39 -0.00363 -0.00008 -0.00646
Br40 0.00097 0.00063 0.00360
Br41 -0.00002 -0.00039 0.00024
Br42 -0.00029 0.00002 0.00042
Y1 0.00101 -0.00123 -0.00342
Y2 -0.00015 0.00042 0.00041
Y3 0.01075 0.04863 -0.01096
Y4 -0.00340 -0.00090 0.00201
Y5 -0.00019 -0.00069 0.00011
Y6 0.00054 -0.00164 -0.00084
Y7 -0.00049 -0.00103 0.00006
Y8 0.00086 -0.00071 0.00081
Y9 0.00331 0.00726 -0.00151
Y10 -0.00040 0.00082 0.00038
Y11 0.00010 -0.00091 -0.00212
Y12 0.00009 0.00050 -0.00004
Ag1 0.00027 0.00008 -0.00008
Ag2 -0.00023 -0.00007 -0.00015
Au1 0.00005 -0.00033 -0.00017
Au2 -0.00006 -0.00020 -0.00010

Br35 moved by -0.00370 -0.01454 0.00000; energy -208261.511363
K1 0.00094 -0.00004 -0.00022
K2 0.00116 -0.00126 -0.00149
Br1 -0.00020 -0.00028 0.00015
Br2 -0.00200 0.00184 0.00013
Br3 0.00022 -0.00050 0.00017
Br4 -0.00436 -0.00468 -0.00253
Br5 0.00012 0.00021 0.00005
Br6 -0.00057 0.00013 0.00070
Br7 -0.00012 -0.00032 -0.00032
Br8 -0.00161 -0.00307 -0.00390
Br9 0.00014 0.00030 0.00004
Br10 -0.00026 0.00016 0.00081
Br11 -0.00032 -0.00076 -0.00043
Br12 0.00212 -0.00351 -0.00273
Br13 -0.00422 -0.00628 0.00407
Br14 -0.00488 -0.00118 0.00293
Br15 -0.00011 0.00030 -0.00020
Br16 0.00022 0.00020 -0.00050
Br17 -0.00031 -0.00004 0.00048
Br18 0.00020 0.00049 -0.00021
Br19 -0.00057 -0.00061 -0.00021
Br20 0.00021 -0.00019 0.00008
Br21 -0.00024 -0.00041 -0.00012
Br22 -0.00006 -0.00015 0.00005
Br23 -0.00077 -0.00079 -0.00001
Br24 0.00187 -0.00369 -0.00016
Br25 -0.00027 -0.00043 -0.00051
Br26 -0.00015 -0.00015 -0.00006
Br27 -0.00006 -0.00112 0.00071
Br28 -0.00004 -0.00044 0.00014
Br29 -0.00008 0.00012 0.00003
Br30 -0.00012 -0.00021 -0.00005
Br31 0.00005 0.00014 0.00030
Br32 0.00003 -0.00028 0.00000
Br33 0.00014 0.00008 0.00009
Br34 0.00017 0.00018 0.00009
Br35 0.02070 0.07429 -0.00971
Br36 0.00030 -0.00083 -0.00355
Br37 0.00011 0.00027 0.00013
Br38 -0.00008 -0.00002 -0.00010
Br39 0.00349 0.00015 0.00650
Br40 -0.00101 -0.00050 -0.00368
Br41 0.00037 0.00028 -0.00033
Br42 0.00043 0.00005 -0.00043
Y1 -0.00071 0.00103 0.00322
Y2 0.00048 -0.00057 -0.00065
Y3 -0.00956 -0.04537 0.00971
Y4 0.00354 0.00067 -0.00211
Y5 0.00054 0.00076 0.00014
Y6 -0.00051 0.00178 0.00068
Y7 0.00067 0.00140 0.00011
Y8 -0.00086 0.00053 -0.00055
Y9 -0.00341 -0.00742 0.00140
Y10 0.00025 -0.00071 -0.00059
Y11 -0.00024 0.00077 0.00224
Y12 -0.00042 -0.00034 0.00052
Ag1 0.00003 -0.00017 0.00013
Ag2 -0.00022 -0.00003 0.00005
Au1 -0.00016 -0.00015 -0.00015
Au2 -0.00004 0.00038 -0.00036

Br35 moved by 0.00171 0.00164 0.01481; energy -208261.511509
K1 -0.00051 -0.00004 0.00087
K2 -0.00571 0.00259 0.00448
Br1 0.00011 0.00033 -0.00019
Br2 0.00250 -0.00111 -0.00190
Br3 0.00036 -0.00027 0.00002
Br4 0.00176 0.00333 -0.00100
Br5 0.00010 -0.00009 0.00036
Br6 0.00014 -0.00011 0.00026
Br7 0.00010 0.00017 0.00049
Br8 0.00111 0.00339 0.00104
Br9 0.00009 0.00008 0.00035
Br10 -0.00017 0.00003 0.00016
Br11 0.00004 0.00028 0.00009
Br12 -0.00048 0.00187 -0.00043
Br13 0.00029 0.00063 -0.00006
Br14 -0.00105 -0.00091 -0.00003
Br15 -0.00035 0.00004 0.00008
Br16 -0.00039 0.00065 0.00036
Br17 -0.00010 -0.00038 0.00026
Br18 -0.00035 0.00031 0.00064
Br19 -0.00013 -0.00009 -0.00033
Br20 0.00006 -0.00006 -0.00032
Br21 0.00031 0.00048 0.00034
Br22 -0.00007 0.00017 0.00069
Br23 -0.00013 0.00004 -0.00044
Br24 0.00041 -0.00033 -0.00084
Br25 0.00036 0.00042 0.00071
Br26 -0.00011 0.00019 0.00050
Br27 -0.00002 -0.00114 0.00086
Br28 0.00000 -0.00016 0.00009
Br29 -0.00001 0.00010 0.00009
Br30 -0.00011 0.00005 -0.00009
Br31 0.00002 0.00001 0.00090
Br32 0.00013 -0.00013 0.00012
Br33 0.00012 -0.00002 0.00026
Br34 0.00007 0.00019 0.00067
Br35 -0.02137 0.00534 -0.05678
Br36 -0.00039 0.00229 0.00524
Br37 0.00330 -0.00103 0.00188
Br38 0.00007 0.00002 0.00063
Br39 0.00062 -0.00683 0.00496
Br40 0.00123 0.00093 0.00537
Br41 -0.00034 -0.00027 0.00049
Br42 -0.00052 0.00003 0.00069
Y1 0.00093 -0.00187 -0.00164
Y2 0.00016 0.00000 -0.00098
Y3 -0.00101 -0.01023 0.01084
Y4 -0.00005 0.00012 0.00061
Y5 0.00000 -0.00038 -0.00095
Y6 -0.00045 0.00010 0.00129
Y7 0.00040 0.00056 -0.00110
Y8 -0.00036 0.00107 0.00034
Y9 0.01892 0.00159 0.02773
Y10 -0.00026 -0.00018 -0.00166
Y11 0.00046 -0.00148 -0.00318
Y12 0.00035 0.00014 -0.00138
Ag1 0.00042 -0.00022 -0.00055
Ag2 -0.00017 -0.00007 -0.00047
Au1 -0.00023 -0.00019 -0.00021
Au2 -0.00008 0.00005 -0.00022

Br35 moved by -0.00171 -0.00164 -0.01481; energy -208261.511499
K1 0.00052 0.00001 -0.00083
K2 0.00546 -0.00235 -0.00462
Br1 -0.00024 -0.00007 0.00057
Br2 -0.00270 0.00111 0.00181
Br3 -0.00014 -0.00011 0.00030
Br4 -0.00177 -0.00313 0.00114
Br5 -0.00004 0.00004 -0.00031
Br6 -0.00022 0.00004 0.00010
Br7 0.00004 -0.00003 -0.00036
Br8 -0.00124 -0.00335 -0.00101
Br9 0.00007 0.00019 -0.00036
Br10 0.00002 -0.00002 0.00016
Br11 -0.00009 -0.00046 -0.00030
Br12 0.00045 -0.00206 0.00014
Br13 -0.00032 -0.00052 0.00010
Br14 0.00088 0.00081 0.00028
Br15 0.00029 -0.00017 -0.00055
Br16 0.00014 0.00013 -0.00040
Br17 0.00011 0.00002 0.00001
Br18 0.00008 -0.00056 -0.00051
Br19 0.00002 0.00016 0.00039
Br20 -0.00014 0.00025 0.00063
Br21 -0.00031 -0.00046 -0.00033
Br22 0.00001 -0.00016 -0.00059
Br23 0.00000 0.00003 0.00014
Br24 -0.00016 0.00018 0.00057
Br25 -0.00038 -0.00048 -0.00095
Br26 0.00002 -0.00010 -0.00060
Br27 -0.00014 0.00105 -0.00081
Br28 0.00007 0.00005 -0.00009
Br29 -0.00009 0.00020 -0.00009
Br30 -0.00007 -0.00017 -0.00014
Br31 0.00020 -0.00006 -0.00018
Br32 -0.00012 0.00016 -0.00026
Br33 0.00006 0.00023 -0.00034
Br34 0.00016 -0.00006 -0.00062
Br35 0.02291 -0.00496 0.05847
Br36 0.00046 -0.00227 -0.00538
Br37 -0.00323 0.00094 -0.00191
Br38 0.00007 -0.00031 -0.00077
Br39 -0.00074 0.00708 -0.00496
Br40 -0.00129 -0.00081 -0.00556
Br41 0.00069 0.00016 -0.00058
Br42 0.00067 0.00004 -0.00071
Y1 -0.00064 0.00165 0.00149
Y2 0.00018 -0.00016 0.00072
Y3 0.00124 0.01003 -0.01098
Y4 0.00027 -0.00034 -0.00077
Y5 0.00036 0.00046 0.00119
Y6 0.00049 0.00005 -0.00145
Y7 -0.00022 -0.00017 0.00128
Y8 0.00036 -0.00122 -0.00007
Y9 -0.02050 -0.00208 -0.02932
Y10 0.00011 0.00028 0.00143
Y11 -0.00061 0.00137 0.00334
Y12 -0.00068 0.00002 0.00186
Ag1 -0.00011 0.00012 0.00060
Ag2 -0.00028 -0.00004 0.00038
Au1 0.00012 -0.00029 -0.00011
Au2 -0.00003 0.00014 -0.00023

Br36 moved by 0.01500 0.00003 0.00001; energy -208261.511312
K1 -0.00080 -0.00041 0.00014
K2 0.00023 0.00016 0.00032
Br1 0.00475 -0.00191 0.00218
Br2 0.00425 -0.00261 -0.00255
Br3 0.00040 -0.00045 0.00009
Br4 0.00257 0.00246 -0.00313
Br5 0.00088 0.00076 -0.00055
Br6 0.00034 -0.00025 0.00015
Br7 0.00003 0.00011 0.00004
Br8 -0.00017 0.00002 0.00004
Br9 0.00017 0.00031 -0.00015
Br10 -0.00008 -0.00002 0.00006
Br11 -0.00006 -0.00008 -0.00013
Br12 -0.00016 -0.00007 -0.00013
Br13 -0.00025 0.00010 0.00008
Br14 -0.00013 0.00029 0.00026
Br15 0.00003 -0.00004 -0.00039
Br16 -0.00010 0.00036 0.00001
Br17 0.00020 -0.00022 -0.00006
Br18 -0.00018 -0.00020 0.00007
Br19 0.00003 -0.00030 0.00029
Br20 0.00012 0.00012 0.00041
Br21 0.00125 0.00217 0.00099
Br22 -0.00014 0.00018 0.00020
Br23 0.00023 -0.00128 0.00031
Br24 0.00043 -0.00005 0.00046
Br25 0.00219 0.00130 0.00184
Br26 0.00005 0.00027 0.00012
Br27 -0.00024 0.00002 0.00014
Br28 -0.00008 -0.00009 0.00014
Br29 0.00010 0.00019 -0.00002
Br30 0.00008 -0.00002 -0.00025
Br31 0.00035 -0.00015 0.00037
Br32 0.00019 0.00016 -0.00011
Br33 0.00016 0.00016 -0.00005
Br34 0.00031 0.00003 -0.00017
Br35 -0.00147 0.00006 -0.00021
Br36 -0.08419 0.01595 -0.01319
Br37 0.00009 0.00007 -0.00005
Br38 0.00008 -0.00010 -0.00039
Br39 -0.00110 -0.00164 -0.00029
Br40 0.00723 -0.00179 0.00305
Br41 -0.00122 -0.00041 -0.00010
Br42 -0.00062 -0.00040 -0.00331
Y1 0.00024 -0.00010 -0.00005
Y2 -0.00062 -0.00056 -0.00001
Y3 0.00097 -0.00047 -0.00023
Y4 0.00012 0.00056 -0.00025
Y5 -0.00082 -0.00121 -0.00001
Y6 -0.00070 0.00145 -0.00117
Y7 0.00032 0.00006 -0.00009
Y8 -0.00011 -0.00027 -0.00050
Y9 0.03811 -0.01425 -0.01618
Y10 -0.00051 0.00000 0.00018
Y11 0.02827 0.00305 0.03024
Y12 -0.00043 -0.00100 0.00185
Ag1 0.00007 -0.00004 0.00005
Ag2 -0.00024 -0.00005 -0.00005
Au1 -0.00017 -0.00015 -0.00019
Au2 -0.00022 0.00023 -0.00015

Br36 moved by -0.01500 -0.00003 -0.00001; energy -208261.511302
K1 0.00080 0.00039 -0.00011
K2 -0.00028 0.00004 -0.00053
Br1 -0.00469 0.00208 -0.00172
Br2 -0.00450 0.00262 0.00245
Br3 -0.00017 0.00006 0.00023
Br4 -0.00260 -0.00226 0.00329
Br5 -0.00079 -0.00079 0.00057
Br6 -0.00041 0.00018 0.00020
Br7 0.00011 0.00003 0.00009
Br8 0.00001 -0.00004 -0.00002
Br9 -0.00001 -0.00004 0.00013
Br10 -0.00007 0.00003 0.00024
Br11 0.00001 -0.00011 -0.00008
Br12 0.00012 -0.00010 -0.00013
Br13 0.00026 0.00008 -0.00008
Br14 -0.00002 -0.00035 -0.00003
Br15 -0.00009 -0.00009 -0.00008
Br16 -0.00015 0.00042 -0.00005
Br17 -0.00019 -0.00014 0.00033
Br18 -0.00009 -0.00006 0.00006
Br19 -0.00013 0.00038 -0.00023
Br20 -0.00020 0.00008 -0.00009
Br21 -0.00125 -0.00215 -0.00098
Br22 0.00008 -0.00017 -0.00010
Br23 -0.00035 0.00135 -0.00061
Br24 -0.00017 -0.00010 -0.00072
Br25 -0.00220 -0.00135 -0.00204
Br26 -0.00014 -0.00017 -0.00022
Br27 0.00008 -0.00008 -0.00012
Br28 0.00015 -0.00002 -0.00013
Br29 -0.00021 0.00012 0.00001
Br30 -0.00026 -0.00010 0.00001
Br31 -0.00012 0.00009 0.00035
Br32 -0.00018 -0.00013 -0.00003
Br33 0.00002 0.00005 -0.00002
Br34 -0.00009 0.00009 0.00021
Br35 0.00129 -0.00008 0.00034
Br36 0.08611 -0.01666 0.01299
Br37 -0.00009 -0.00014 0.00000
Br38 0.00006 -0.00018 0.00025
Br39 0.00101 0.00172 0.00037
Br40 -0.00748 0.00198 -0.00326
Br41 0.00156 0.00028 0.00006
Br42 0.00075 0.00047 0.00328
Y1 0.00004 -0.00011 -0.00013
Y2 0.00095 0.00039 -0.00023
Y3 -0.00071 0.00038 -0.00005
Y4 0.00008 -0.00081 0.00011
Y5 0.00115 0.00127 0.00024
Y6 0.00074 -0.00128 0.00100
Y7 -0.00013 0.00032 0.00026
Y8 0.00011 0.00011 0.00075
Y9 -0.03970 0.01511 0.01748
Y10 0.00037 0.00011 -0.00041
Y11 -0.02869 -0.00335 -0.03124
Y12 0.00013 0.00116 -0.00135
Ag1 0.00023 -0.00006 0.00000
Ag2 -0.00021 -0.00005 -0.00005
Au1 0.00005 -0.00033 -0.00013
Au2 0.00012 -0.00005 -0.00031

Br36 moved by 0.00370 0.01454 0.00000; energy -208261.511789
K1 -0.00006 0.00021 -0.00004
K2 0.00013 0.00016 -0.00048
Br1 -0.00010 -0.00016 0.00009
Br2 -0.00123 0.00113 0.00070
Br3 0.00004 -0.00009 -0.00003
Br4 0.00225 -0.00083 -0.00203
Br5 0.00027 0.00009 -0.00030
Br6 0.00000 0.00001 -0.00002
Br7 0.00011 0.00022 0.00019
Br8 0.00000 0.00019 0.00050
Br9 0.00001 0.00003 -0.00001
Br10 -0.00011 -0.00001 -0.00001
Br11 0.00007 0.00005 0.00005
Br12 -0.00006 0.00016 0.00035
Br13 0.00037 0.00048 -0.00017
Br14 0.00030 0.00038 -0.00001
Br15 -0.00006 -0.00012 -0.00006
Br16 -0.00018 0.00048 0.00013
Br17 -0.00002 -0.00024 0.00025
Br18 -0.00017 -0.00018 0.00024
Br19 -0.00001 0.00020 -0.00011
Br20 -0.00004 0.00011 0.00020
Br21 0.00345 0.00330 0.00262
Br22 -0.00007 0.00024 0.00047
Br23 -0.00058 0.00197 -0.00055
Br24 0.00023 -0.00001 -0.00010
Br25 0.00168 0.00142 0.00158
Br26 0.00017 0.00041 0.00044
Br27 -0.00017 -0.00009 0.00016
Br28 -0.00005 -0.00005 0.00012
Br29 -0.00001 0.00024 -0.00007
Br30 0.00018 -0.00003 -0.00028
Br31 0.00015 -0.00002 0.00037
Br32 0.00025 0.00042 -0.00007
Br33 0.00014 0.00008 0.00016
Br34 0.00009 -0.00003 0.00019
Br35 -0.00030 0.00085 0.00213
Br36 -0.00522 -0.02035 -0.01909
Br37 0.00005 -0.00010 0.00014
Br38 0.00011 -0.00025 0.00008
Br39 -0.00128 0.00571 0.00254
Br40 -0.00013 -0.00207 -0.00139
Br41 -0.00045 -0.00020 -0.00271
Br42 -0.00141 -0.00036 0.00261
Y1 0.00019 -0.00038 -0.00076
Y2 0.00008 -0.00026 0.00020
Y3 -0.00143 -0.00130 -0.00187
Y4 -0.00034 -0.00104 0.00063
Y5 -0.00160 -0.00143 -0.00117
Y6 0.00002 0.00038 0.00027
Y7 0.00011 -0.00007 -0.00060
Y8 -0.00002 0.00002 -0.00033
Y9 -0.00280 0.00475 0.00326
Y10 -0.00009 0.00015 -0.00064
Y11 0.00795 0.00465 0.01236
Y12 -0.00026 0.00162 0.00022
Ag1 0.00016 -0.00001 -0.00009
Ag2 -0.00025 -0.00018 -0.00012
Au1 -0.00001 -0.00024 -0.00011
Au2 -0.00005 0.00003 -0.00002

Br36 moved by -0.00370 -0.01454 0.00000; energy -208261.511787
K1 0.00006 -0.00025 0.00008
K2 -0.00018 0.00004 0.00028
Br1 -0.00004 0.00042 0.00029
Br2 0.00106 -0.00116 -0.00084
Br3 0.00018 -0.00029 0.00035
Br4 -0.00229 0.00105 0.00217
Br5 -0.00019 -0.00014 0.00034
Br6 -0.00007 -0.00008 0.00037
Br7 0.00002 -0.00008 -0.00007
Br8 -0.00016 -0.00020 -0.00047
Br9 0.00014 0.00024 -0.00001
Br10 -0.00004 0.00002 0.00032
Br11 -0.00011 -0.00023 -0.00026
Br12 0.00003 -0.00033 -0.00060
Br13 -0.00036 -0.00030 0.00017
Br14 -0.00044 -0.00045 0.00025
Br15 0.00000 -0.00001 -0.00041
Br16 -0.00008 0.00030 -0.00017
Br17 0.00002 -0.00012 0.00002
Br18 -0.00009 -0.00009 -0.00011
Br19 -0.00009 -0.00012 0.00018
Br20 -0.00004 0.00009 0.00012
Br21 -0.00355 -0.00336 -0.00268
Br22 0.00001 -0.00023 -0.00038
Br23 0.00049 -0.00197 0.00025
Br24 0.00002 -0.00015 -0.00016
Br25 -0.00167 -0.00147 -0.00178
Br26 -0.00026 -0.00032 -0.00054
Br27 0.00001 0.00003 -0.00014
Br28 0.00012 -0.00006 -0.00011
Br29 -0.00010 0.00007 0.00007
Br30 -0.00036 -0.00008 0.00004
Br31 0.00007 -0.00004 0.00036
Br32 -0.00024 -0.00039 -0.00007
Br33 0.00005 0.00013 -0.00024
Br34 0.00013 0.00016 -0.00015
Br35 0.00011 -0.00086 -0.00198
Br36 0.00511 0.02041 0.01915
Br37 -0.00006 0.00003 -0.00019
Br38 0.00003 -0.00004 -0.00023
Br39 0.00113 -0.00546 -0.00239
Br40 0.00012 0.00219 0.00128
Br41 0.00078 0.00009 0.00259
Br42 0.00155 0.00045 -0.00264
Y1 0.00009 0.00017 0.00058
Y2 0.00025 0.00010 -0.00045
Y3 0.00167 0.00122 0.00157
Y4 0.00053 0.00080 -0.00077
Y5 0.00196 0.00150 0.00143
Y6 0.00002 -0.00022 -0.00044
Y7 0.00007 0.00045 0.00078
Y8 0.00002 -0.00018 0.00059
Y9 0.00290 -0.00503 -0.00330
Y10 -0.00006 -0.00004 0.00042
Y11 -0.00801 -0.00463 -0.01224
Y12 -0.00006 -0.00145 0.00027
Ag1 0.00014 -0.00008 0.00014
Ag2 -0.00021 0.00007 0.00002
Au1 -0.00010 -0.00025 -0.00020
Au2 -0.00006 0.00015 -0.00043

Br36 moved by 0.00171 0.00164 0.01481; energy -208261.511332
K1 0.00068 0.00023 -0.00050
K2 0.00030 -0.00009 -0.00137
Br1 0.00186 -0.00104 0.00033
Br2 -0.00439 0.00283 0.00290
Br3 0.00023 -0.00025 -0.00037
Br4 -0.00426 -0.00259 0.00247
Br5 -0.00063 -0.00044 -0.00033
Br6 0.00011 -0.00025 -0.00070
Br7 0.00021 0.00007 0.00067
Br8 0.00001 0.00046 0.00100
Br9 -0.00044 -0.00041 0.00003
Br10 -0.00014 -0.00013 -0.00068
Br11 0.00019 -0.00003 0.00051
Br12 -0.00009 0.00045 0.00074
Br13 0.00051 0.00066 -0.00036
Br14 0.00038 0.00069 -0.00018
Br15 -0.00013 -0.00011 0.00039
Br16 -0.00024 0.00049 0.00045
Br17 -0.00037 -0.00004 0.00089
Br18 -0.00021 -0.00033 0.00068
Br19 -0.00004 0.00020 -0.00029
Br20 -0.00010 0.00010 0.00048
Br21 0.00278 0.00397 0.00041
Br22 -0.00005 0.00048 0.00083
Br23 -0.00008 0.00012 -0.00069
Br24 0.00068 -0.00015 0.00075
Br25 0.00555 0.00376 0.00597
Br26 0.00024 0.00067 0.00066
Br27 -0.00043 -0.00019 0.00053
Br28 -0.00027 -0.00018 0.00046
Br29 -0.00004 0.00021 -0.00019
Br30 0.00032 0.00013 -0.00056
Br31 0.00022 -0.00022 0.00034
Br32 0.00038 0.00052 -0.00018
Br33 0.00033 0.00021 0.00077
Br34 -0.00028 0.00014 0.00089
Br35 -0.00039 0.00380 0.00527
Br36 -0.01945 -0.01691 -0.07818
Br37 0.00016 -0.00003 0.00069
Br38 -0.00023 0.00009 0.00111
Br39 -0.00027 0.00376 0.00022
Br40 0.00410 -0.00251 -0.00469
Br41 -0.00101 -0.00392 0.00491
Br42 -0.00371 0.00151 0.00697
Y1 0.00029 -0.00032 -0.00216
Y2 0.00016 0.00040 0.00113
Y3 -0.00140 -0.00334 -0.00130
Y4 -0.00042 -0.00087 0.00190
Y5 -0.00225 -0.00342 0.00004
Y6 -0.00050 0.00101 0.00063
Y7 0.00025 0.00003 -0.00193
Y8 -0.00021 -0.00008 -0.00212
Y9 -0.00625 0.00352 0.01113
Y10 0.00044 -0.00049 -0.00246
Y11 0.02472 0.00597 0.04403
Y12 0.00340 0.00199 -0.00155
Ag1 0.00018 0.00006 -0.00050
Ag2 -0.00035 -0.00003 -0.00029
Au1 -0.00005 -0.00019 0.00002
Au2 -0.00001 0.00000 0.00037

Br36 moved by -0.00171 -0.00164 -0.01481; energy -208261.511316
K1 -0.00068 -0.00026 0.00054
K2 -0.00034 0.00028 0.00117
Br1 -0.00197 0.00129 0.00004
Br2 0.00420 -0.00285 -0.00300
Br3 -0.00001 -0.00014 0.00069
Br4 0.00423 0.00280 -0.00236
Br5 0.00070 0.00038 0.00040
Br6 -0.00018 0.00017 0.00106
Br7 -0.00007 0.00007 -0.00054
Br8 -0.00017 -0.00047 -0.00098
Br9 0.00060 0.00068 -0.00004
Br10 0.00000 0.00014 0.00099
Br11 -0.00024 -0.00015 -0.00072
Br12 0.00005 -0.00062 -0.00100
Br13 -0.00050 -0.00049 0.00035
Br14 -0.00051 -0.00077 0.00040
Br15 0.00007 -0.00002 -0.00086
Br16 -0.00001 0.00029 -0.00049
Br17 0.00038 -0.00032 -0.00062
Br18 -0.00006 0.00007 -0.00054
Br19 -0.00007 -0.00012 0.00034
Br20 0.00002 0.00010 -0.00017
Br21 -0.00280 -0.00397 -0.00037
Br22 -0.00001 -0.00048 -0.00074
Br23 -0.00005 -0.00003 0.00039
Br24 -0.00042 -0.00002 -0.00100
Br25 -0.00564 -0.00387 -0.00631
Br26 -0.00033 -0.00059 -0.00076
Br27 0.00027 0.00013 -0.00051
Br28 0.00034 0.00007 -0.00046
Br29 -0.00007 0.00010 0.00019
Br30 -0.00051 -0.00025 0.00032
Br31 0.00000 0.00016 0.00039
Br32 -0.00037 -0.00049 0.00004
Br33 -0.00015 0.00000 -0.00085
Br34 0.00051 -0.00002 -0.00085
Br35 0.00017 -0.00372 -0.00498
Br36 0.02209 0.01732 0.08107
Br37 -0.00017 -0.00004 -0.00075
Br38 0.00037 -0.00037 -0.00126
Br39 0.00017 -0.00369 -0.00017
Br40 -0.00413 0.00265 0.00462
Br41 0.00135 0.00389 -0.00508
Br42 0.00393 -0.00151 -0.00717
Y1 -0.00001 0.00010 0.00199
Y2 0.00018 -0.00054 -0.00140
Y3 0.00166 0.00324 0.00106
Y4 0.00061 0.00062 -0.00203
Y5 0.00262 0.00353 0.00018
Y6 0.00055 -0.00087 -0.00078
Y7 -0.00007 0.00036 0.00211
Y8 0.00021 -0.00008 0.00240
Y9 0.00572 -0.00346 -0.01099
Y10 -0.00060 0.00059 0.00224
Y11 -0.02695 -0.00662 -0.04675
Y12 -0.00375 -0.00184 0.00201
Ag1 0.00013 -0.00015 0.00055
Ag2 -0.00010 -0.00007 0.00019
Au1 -0.00007 -0.00029 -0.00034
Au2 -0.00010 0.00018 -0.00083

Br37 moved by 0.01500 0.00003 0.00001; energy -208261.511591
K1 0.00772 -0.00294 -0.00359
K2 -0.00107 -0.00022 0.00035
Br1 -0.00041 -0.00001 0.00045
Br2 0.00032 -0.00002 -0.00035
Br3 -0.00011 -0.00009 0.00036
Br4 0.00048 0.00009 -0.00014
Br5 0.00006 0.00018 0.00027
Br6 -0.00008 0.00005 0.00035
Br7 0.00056 0.00054 -0.00014
Br8 0.00028 -0.00088 -0.00009
Br9 0.00000 0.00041 0.00022
Br10 -0.00011 0.00011 0.00034
Br11 0.00037 0.00011 0.00004
Br12 0.00012 -0.00008 -0.00026
Br13 -0.00003 0.00014 0.00005
Br14 -0.00010 -0.00004 0.00013
Br15 0.00188 0.00277 0.00079
Br16 0.00017 0.00059 -0.00010
Br17 0.00598 -0.00175 0.00181
Br18 0.00023 0.00013 -0.00004
Br19 -0.00009 0.00032 0.00012
Br20 -0.00134 -0.00063 0.00052
Br21 0.00001 -0.00005 0.00004
Br22 0.00004 -0.00007 -0.00044
Br23 -0.00005 0.00017 0.00008
Br24 0.00085 0.00268 0.00221
Br25 0.00001 -0.00011 -0.00007
Br26 0.00043 -0.00006 -0.00027
Br27 0.00421 0.00270 -0.00289
Br28 0.00221 0.00252 -0.00184
Br29 -0.00004 0.00021 0.00002
Br30 -0.00004 -0.00016 -0.00008
Br31 0.00015 0.00015 0.00041
Br32 0.00006 0.00000 -0.00006
Br33 -0.00280 -0.00221 0.00005
Br34 0.00165 0.00137 0.00419
Br35 0.00435 -0.00127 0.00294
Br36 0.00012 0.00008 0.00015
Br37 -0.04733 -0.00901 -0.02236
Br38 -0.00140 0.00004 -0.00028
Br39 0.00006 0.00001 0.00023
Br40 0.00005 0.00007 0.00013
Br41 -0.00009 -0.00003 0.00013
Br42 -0.00015 -0.00007 0.00018
Y1 -0.00045 -0.00051 0.00021
Y2 0.00016 -0.00045 -0.00049
Y3 0.00029 0.00042 -0.00014
Y4 0.00018 -0.00038 -0.00043
Y5 -0.00019 0.00028 0.00018
Y6 0.00159 -0.00077 -0.00121
Y7 -0.00220 -0.00115 0.00168
Y8 0.00514 0.00563 0.00025
Y9 -0.00095 -0.00027 -0.00045
Y10 0.01905 0.00280 0.01883
Y11 0.00005 0.00000 -0.00030
Y12 0.00117 -0.00057 -0.00075
Ag1 -0.00049 -0.00058 -0.00034
Ag2 -0.00038 -0.00009 -0.00002
Au1 -0.00008 -0.00023 -0.00018
Au2 -0.00001 0.00015 -0.00039

Br37 moved by -0.01500 -0.00003 -0.00001; energy -208261.511594
K1 -0.00740 0.00275 0.00337
K2 0.00102 0.00041 -0.00055
Br1 0.00028 0.00027 -0.00007
Br2 -0.00053 0.00000 0.00024
Br3 0.00033 -0.00030 -0.00003
Br4 -0.00049 0.00013 0.00025
Br5 0.00000 -0.00023 -0.00022
Br6 0.00001 -0.00013 0.00001
Br7 -0.00043 -0.00040 0.00027
Br8 -0.00044 0.00087 0.00011
Br9 0.00016 -0.00014 -0.00023
Br10 -0.00003 -0.00010 -0.00003
Br11 -0.00042 -0.00029 -0.00025
Br12 -0.00016 -0.00009 0.00000
Br13 0.00004 0.00004 -0.00005
Br14 -0.00004 -0.00004 0.00010
Br15 -0.00192 -0.00287 -0.00124
Br16 -0.00042 0.00020 0.00006
Br17 -0.00584 0.00135 -0.00149
Br18 -0.00049 -0.00039 0.00017
Br19 -0.00001 -0.00024 -0.00006
Br20 0.00125 0.00085 -0.00020
Br21 -0.00002 0.00007 -0.00003
Br22 -0.00010 0.00007 0.00053
Br23 -0.00007 -0.00010 -0.00037
Br24 -0.00060 -0.00288 -0.00249
Br25 -0.00003 0.00005 -0.00016
Br26 -0.00052 0.00016 0.00017
Br27 -0.00445 -0.00284 0.00297
Br28 -0.00213 -0.00260 0.00182
Br29 -0.00007 0.00010 -0.00003
Br30 -0.00014 0.00004 -0.00016
Br31 0.00006 -0.00021 0.00032
Br32 -0.00005 0.00003 -0.00008
Br33 0.00296 0.00245 -0.00017
Br34 -0.00140 -0.00124 -0.00413
Br35 -0.00470 0.00130 -0.00291
Br36 -0.00006 0.00000 -0.00016
Br37 0.04671 0.00895 0.02166
Br38 0.00153 -0.00034 0.00012
Br39 -0.00015 0.00009 -0.00014
Br40 -0.00010 0.00006 -0.00026
Br41 0.00044 -0.00008 -0.00022
Br42 0.00030 0.00014 -0.00020
Y1 0.00074 0.00029 -0.00038
Y2 0.00017 0.00030 0.00024
Y3 -0.00004 -0.00050 -0.00015
Y4 0.00001 0.00013 0.00029
Y5 0.00054 -0.00020 0.00006
Y6 -0.00157 0.00092 0.00103
Y7 0.00238 0.00156 -0.00150
Y8 -0.00510 -0.00587 0.00003
Y9 0.00090 0.00011 0.00047
Y10 -0.01881 -0.00249 -0.01811
Y11 -0.00019 -0.00013 0.00044
Y12 -0.00149 0.00074 0.00124
Ag1 0.00079 0.00048 0.00039
Ag2 -0.00007 -0.00002 -0.00007
Au1 -0.00003 -0.00026 -0.00013
Au2 -0.00009 0.00004 -0.00007

Br37 moved by 0.00370 0.01454 0.00000; energy -208261.511437
K1 -0.00119 0.00195 0.00147
K2 -0.00089 0.00017 0.00010
Br1 -0.00040 -0.00050 0.00061
Br2 0.00030 -0.00017 -0.00046
Br3 -0.00020 -0.00004 0.00060
Br4 0.00015 -0.00035 0.00012
Br5 0.00030 0.00035 0.00046
Br6 0.00000 0.00012 0.00026
Br7 0.00069 0.00071 -0.00011
Br8 -0.00176 0.00275 0.00007
Br9 0.00009 0.00062 0.00026
Br10 -0.00006 0.00018 0.00023
Br11 0.00052 0.00054 0.00008
Br12 -0.00026 0.00017 -0.00015
Br13 0.00008 0.00045 -0.00011
Br14 -0.00013 0.00099 -0.00062
Br15 0.00346 0.00337 0.00209
Br16 -0.00002 0.00104 -0.00007
Br17 0.00198 -0.00227 -0.00002
Br18 0.00025 0.00022 -0.00004
Br19 0.00024 0.00071 0.00040
Br20 -0.00229 0.00418 0.00282
Br21 -0.00007 -0.00016 -0.00001
Br22 0.00017 -0.00015 -0.00061
Br23 0.00020 0.00048 0.00029
Br24 0.00186 0.00299 0.00366
Br25 -0.00008 -0.00026 -0.00013
Br26 0.00046 -0.00005 -0.00043
Br27 0.00387 0.00060 -0.00228
Br28 0.00423 0.00588 -0.00403
Br29 -0.00007 0.00039 -0.00004
Br30 -0.00002 -0.00019 -0.00010
Br31 0.00018 0.00023 0.00035
Br32 0.00003 0.00005 -0.00009
Br33 -0.00323 -0.00060 -0.00626
Br34 0.00129 0.00122 0.00335
Br35 -0.00017 -0.00032 -0.00002
Br36 0.00015 -0.00004 0.00004
Br37 -0.01969 -0.06435 0.00734
Br38 -0.00029 0.00097 0.00358
Br39 -0.00008 0.00008 -0.00005
Br40 -0.00003 -0.00001 -0.00009
Br41 -0.00020 -0.00006 0.00038
Br42 -0.00013 -0.00035 0.00028
Y1 0.00062 -0.00179 -0.00050
Y2 -0.00003 -0.00081 -0.00033
Y3 0.00085 -0.00048 0.00052
Y4 -0.00042 -0.00132 -0.00026
Y5 -0.00014 0.00050 0.00049
Y6 0.00080 -0.00100 -0.00354
Y7 -0.00335 -0.00043 0.00211
Y8 0.00962 0.03802 -0.00951
Y9 -0.00042 0.00067 0.00031
Y10 0.00416 0.00638 0.00111
Y11 0.00014 0.00038 -0.00023
Y12 -0.00001 -0.00056 -0.00202
Ag1 -0.00070 -0.00076 -0.00075
Ag2 -0.00034 -0.00024 0.00006
Au1 0.00002 -0.00025 -0.00016
Au2 -0.00005 0.00023 -0.00040

Br37 moved by -0.00370 -0.01454 0.00000; energy -208261.511422
K1 0.00118 -0.00196 -0.00143
K2 0.00084 0.00004 -0.00031
Br1 0.00028 0.00078 -0.00023
Br2 -0.00050 0.00016 0.00035
Br3 0.00043 -0.00034 -0.00028
Br4 -0.00017 0.00057 0.00001
Br5 -0.00024 -0.00040 -0.00041
Br6 -0.00007 -0.00020 0.00009
Br7 -0.00057 -0.00058 0.00024
Br8 0.00155 -0.00268 -0.00004
Br9 0.00006 -0.00035 -0.00027
Br10 -0.00008 -0.00017 0.00008
Br11 -0.00058 -0.00072 -0.00029
Br12 0.00022 -0.00034 -0.00011
Br13 -0.00008 -0.00027 0.00011
Br14 -0.00001 -0.00107 0.00083
Br15 -0.00345 -0.00345 -0.00249
Br16 -0.00023 -0.00025 0.00004
Br17 -0.00204 0.00191 0.00026
Br18 -0.00052 -0.00048 0.00017
Br19 -0.00035 -0.00063 -0.00035
Br20 0.00225 -0.00406 -0.00255
Br21 0.00007 0.00019 0.00003
Br22 -0.00023 0.00016 0.00071
Br23 -0.00032 -0.00040 -0.00059
Br24 -0.00165 -0.00321 -0.00399
Br25 0.00006 0.00021 -0.00011
Br26 -0.00055 0.00015 0.00034
Br27 -0.00407 -0.00064 0.00232
Br28 -0.00423 -0.00609 0.00410
Br29 -0.00003 -0.00008 0.00004
Br30 -0.00016 0.00007 -0.00014
Br31 0.00004 -0.00029 0.00038
Br32 -0.00002 -0.00001 -0.00005
Br33 0.00344 0.00084 0.00623
Br34 -0.00108 -0.00110 -0.00336
Br35 0.00002 0.00030 0.00018
Br36 -0.00010 0.00012 -0.00004
Br37 0.02073 0.06730 -0.00853
Br38 0.00043 -0.00127 -0.00373
Br39 -0.00002 0.00002 0.00014
Br40 -0.00002 0.00014 -0.00003
Br41 0.00055 -0.00005 -0.00047
Br42 0.00028 0.00042 -0.00030
Y1 -0.00034 0.00159 0.00032
Y2 0.00036 0.00066 0.00008
Y3 -0.00060 0.00042 -0.00080
Y4 0.00062 0.00109 0.00013
Y5 0.00050 -0.00043 -0.00026
Y6 -0.00078 0.00114 0.00341
Y7 0.00358 0.00080 -0.00196
Y8 -0.01060 -0.04112 0.01075
Y9 0.00038 -0.00084 -0.00030
Y10 -0.00427 -0.00630 -0.00119
Y11 -0.00028 -0.00050 0.00037
Y12 -0.00032 0.00073 0.00252
Ag1 0.00099 0.00067 0.00079
Ag2 -0.00011 0.00014 -0.00016
Au1 -0.00014 -0.00023 -0.00015
Au2 -0.00005 -0.00005 -0.00006

Br37 moved by 0.00171 0.00164 0.01481; energy -208261.511431
K1 -0.00251 0.00174 0.00260
K2 -0.00049 0.00006 0.00079
Br1 -0.00011 0.00088 0.00110
Br2 -0.00024 -0.00017 0.00006
Br3 -0.00019 0.00000 0.00055
Br4 -0.00036 0.00011 0.00033
Br5 0.00040 0.00043 0.00084
Br6 -0.00011 0.00012 0.00080
Br7 0.00006 0.00011 -0.00021
Br8 0.00020 -0.00022 -0.00067
Br9 0.00028 0.00061 0.00039
Br10 -0.00012 0.00018 0.00079
Br11 -0.00006 -0.00020 -0.00042
Br12 0.00009 -0.00023 -0.00062
Br13 -0.00003 -0.00003 0.00009
Br14 0.00004 -0.00110 0.00099
Br15 0.00147 0.00245 -0.00094
Br16 0.00018 0.00038 -0.00033
Br17 0.00306 -0.00153 -0.00169
Br18 0.00019 0.00010 -0.00032
Br19 0.00002 0.00040 0.00023
Br20 -0.00049 0.00230 -0.00010
Br21 0.00005 -0.00005 0.00029
Br22 -0.00013 0.00002 -0.00001
Br23 0.00008 0.00016 0.00027
Br24 0.00131 0.00288 0.00056
Br25 0.00005 -0.00011 0.00022
Br26 0.00010 -0.00004 0.00000
Br27 -0.00046 -0.00053 -0.00031
Br28 0.00047 0.00062 -0.00029
Br29 0.00007 0.00008 0.00016
Br30 -0.00018 -0.00013 0.00013
Br31 0.00017 0.00021 0.00054
Br32 -0.00002 0.00003 0.00006
Br33 0.00030 -0.00669 0.00505
Br34 0.00199 0.00180 0.00562
Br35 0.00316 -0.00105 0.00196
Br36 0.00002 0.00021 0.00072
Br37 -0.02897 0.00517 -0.06704
Br38 -0.00058 0.00240 0.00495
Br39 0.00000 -0.00010 0.00037
Br40 -0.00005 0.00021 0.00064
Br41 -0.00043 -0.00004 0.00061
Br42 -0.00043 -0.00015 0.00052
Y1 -0.00045 -0.00016 0.00139
Y2 0.00007 -0.00057 -0.00131
Y3 -0.00023 0.00118 0.00001
Y4 0.00038 0.00015 -0.00125
Y5 0.00020 0.00017 -0.00069
Y6 0.00059 -0.00178 -0.00168
Y7 -0.00021 0.00033 0.00088
Y8 -0.00200 -0.01138 0.01252
Y9 -0.00019 -0.00022 -0.00167
Y10 0.02403 0.00310 0.03800
Y11 0.00041 -0.00008 -0.00153
Y12 0.00038 -0.00112 -0.00294
Ag1 -0.00038 -0.00062 0.00001
Ag2 -0.00027 -0.00005 -0.00010
Au1 -0.00021 -0.00026 -0.00031
Au2 0.00005 0.00005 -0.00063

Br37 moved by -0.00171 -0.00164 -0.01481; energy -208261.511443
K1 0.00264 -0.00180 -0.00262
K2 0.00044 0.00014 -0.00100
Br1 -0.00001 -0.00064 -0.00074
Br2 0.00004 0.00016 -0.00017
Br3 0.00040 -0.00039 -0.00022
Br4 0.00036 0.00011 -0.00021
Br5 -0.00034 -0.00047 -0.00078
Br6 0.00004 -0.00020 -0.00044
Br7 0.00008 0.00004 0.00033
Br8 -0.00036 0.00019 0.00070
Br9 -0.00013 -0.00034 -0.00040
Br10 -0.00002 -0.00017 -0.00048
Br11 0.00001 0.00002 0.00021
Br12 -0.00012 0.00006 0.00037
Br13 0.00004 0.00021 -0.00010
Br14 -0.00019 0.00105 -0.00079
Br15 -0.00152 -0.00256 0.00046
Br16 -0.00044 0.00041 0.00029
Br17 -0.00305 0.00116 0.00193
Br18 -0.00045 -0.00036 0.00045
Br19 -0.00012 -0.00032 -0.00016
Br20 0.00039 -0.00208 0.00045
Br21 -0.00006 0.00007 -0.00029
Br22 0.00007 -0.00002 0.00009
Br23 -0.00020 -0.00009 -0.00057
Br24 -0.00109 -0.00309 -0.00082
Br25 -0.00007 0.00005 -0.00046
Br26 -0.00018 0.00013 -0.00011
Br27 0.00033 0.00049 0.00030
Br28 -0.00036 -0.00067 0.00025
Br29 -0.00018 0.00023 -0.00017
Br30 0.00000 0.00001 -0.00037
Br31 0.00005 -0.00027 0.00018
Br32 0.00003 0.00001 -0.00020
Br33 -0.00010 0.00676 -0.00502
Br34 -0.00175 -0.00166 -0.00549
Br35 -0.00342 0.00106 -0.00184
Br36 0.00003 -0.00013 -0.00072
Br37 0.02709 -0.00567 0.06501
Br38 0.00070 -0.00262 -0.00499
Br39 -0.00009 0.00021 -0.00028
Br40 0.00000 -0.00008 -0.00076
Br41 0.00077 -0.00007 -0.00070
Br42 0.00057 0.00022 -0.00054
Y1 0.00073 -0.00006 -0.00156
Y2 0.00026 0.00041 0.00107
Y3 0.00048 -0.00127 -0.00031
Y4 -0.00020 -0.00040 0.00111
Y5 0.00015 -0.00009 0.00094
Y6 -0.00056 0.00194 0.00149
Y7 0.00036 0.00004 -0.00067
Y8 0.00200 0.01127 -0.01241
Y9 0.00014 0.00006 0.00168
Y10 -0.02240 -0.00256 -0.03620
Y11 -0.00054 -0.00004 0.00167
Y12 -0.00069 0.00127 0.00341
Ag1 0.00067 0.00052 0.00004
Ag2 -0.00019 -0.00006 0.00001
Au1 0.00010 -0.00022 -0.00001
Au2 -0.00015 0.00014 0.00018

Br38 moved by 0.01500 0.00003 0.00001; energy -208261.511335
K1 0.00022 0.00004 0.00045
K2 -0.00079 -0.00027 0.00007
Br1 -0.00012 0.00008 0.00018
Br2 0.00008 -0.00003 -0.00027
Br3 0.00010 -0.00023 0.00022
Br4 0.00011 0.00017 -0.00011
Br5 0.00180 0.00085 0.00133
Br6 0.00001 0.00012 0.00035
Br7 0.00072 -0.00156 0.00030
Br8 0.00053 -0.00026 0.00103
Br9 0.00094 0.00191 0.00099
Br10 -0.00018 0.00014 0.00029
Br11 0.00006 -0.00047 0.00014
Br12 0.00024 -0.00007 0.00008
Br13 -0.00011 0.00003 0.00016
Br14 -0.00022 0.00000 0.00024
Br15 0.00362 0.00224 -0.00310
Br16 0.00033 0.00013 -0.00008
Br17 0.00482 -0.00294 -0.00220
Br18 0.00479 -0.00145 0.00117
Br19 -0.00010 0.00003 0.00000
Br20 -0.00018 0.00010 0.00013
Br21 0.00008 0.00019 -0.00008
Br22 -0.00005 -0.00003 -0.00005
Br23 -0.00011 0.00005 -0.00018
Br24 0.00003 -0.00007 -0.00013
Br25 0.00048 0.00046 -0.00038
Br26 0.00021 -0.00029 -0.00008
Br27 -0.00010 0.00022 0.00009
Br28 -0.00021 -0.00010 0.00009
Br29 0.00005 0.00028 -0.00002
Br30 0.00008 -0.00014 -0.00021
Br31 0.00041 0.00011 0.00022
Br32 0.00015 0.00000 -0.00009
Br33 -0.00108 -0.00152 -0.00024
Br34 0.00818 -0.00151 0.00346
Br35 0.00001 0.00012 0.00004
Br36 0.00004 0.00008 -0.00031
Br37 -0.00147 -0.00002 -0.00049
Br38 -0.08179 0.02205 -0.01034
Br39 0.00006 0.00012 0.00009
Br40 0.00017 0.00002 -0.00025
Br41 -0.00038 -0.00047 -0.00332
Br42 -0.00115 -0.00017 -0.00034
Y1 -0.00101 0.00102 -0.00087
Y2 -0.00046 -0.00102 -0.00035
Y3 -0.00016 -0.00028 -0.00097
Y4 0.00035 -0.00020 -0.00022
Y5 -0.00046 -0.00028 0.00029
Y6 0.00014 0.00009 0.00000
Y7 0.00016 0.00091 -0.00014
Y8 0.00085 -0.00034 0.00012
Y9 -0.00043 -0.00018 0.00033
Y10 0.03981 -0.01896 -0.01746
Y11 -0.00050 -0.00104 0.00138
Y12 0.02363 0.00293 0.02922
Ag1 -0.00133 -0.00070 0.00024
Ag2 -0.00070 0.00009 0.00013
Au1 -0.00016 -0.00017 -0.00016
Au2 0.00000 0.00020 -0.00037

Br38 moved by -0.01500 -0.00003 -0.00001; energy -208261.511341
K1 -0.00021 -0.00007 -0.00042
K2 0.00074 0.00046 -0.00027
Br1 0.00000 0.00018 0.00020
Br2 -0.00029 0.00002 0.00016
Br3 0.00012 -0.00015 0.00010
Br4 -0.00012 0.00005 0.00022
Br5 -0.00176 -0.00092 -0.00132
Br6 -0.00008 -0.00020 0.00000
Br7 -0.00058 0.00171 -0.00017
Br8 -0.00069 0.00024 -0.00101
Br9 -0.00080 -0.00164 -0.00101
Br10 0.00004 -0.00014 0.00001
Br11 -0.00011 0.00029 -0.00036
Br12 -0.00027 -0.00010 -0.00034
Br13 0.00012 0.00015 -0.00017
Br14 0.00008 -0.00008 -0.00002
Br15 -0.00364 -0.00234 0.00257
Br16 -0.00058 0.00066 0.00005
Br17 -0.00477 0.00256 0.00246
Br18 -0.00525 0.00125 -0.00109
Br19 0.00000 0.00004 0.00006
Br20 0.00010 0.00010 0.00019
Br21 -0.00009 -0.00017 0.00009
Br22 0.00000 0.00004 0.00014
Br23 -0.00002 0.00002 -0.00012
Br24 0.00022 -0.00008 -0.00013
Br25 -0.00050 -0.00053 0.00016
Br26 -0.00030 0.00038 -0.00001
Br27 -0.00006 -0.00030 -0.00007
Br28 0.00029 -0.00001 -0.00008
Br29 -0.00016 0.00003 0.00002
Br30 -0.00026 0.00002 -0.00003
Br31 -0.00020 -0.00017 0.00051
Br32 -0.00014 0.00002 -0.00005
Br33 0.00126 0.00176 0.00018
Br34 -0.00776 0.00157 -0.00332
Br35 -0.00019 -0.00013 0.00009
Br36 0.00002 0.00000 0.00030
Br37 0.00146 -0.00004 0.00045
Br38 0.08023 -0.02133 0.01056
Br39 -0.00016 -0.00002 0.00000
Br40 -0.00022 0.00011 0.00013
Br41 0.00075 0.00037 0.00325
Br42 0.00131 0.00026 0.00027
Y1 0.00129 -0.00125 0.00070
Y2 0.00082 0.00088 0.00011
Y3 0.00041 0.00020 0.00069
Y4 -0.00016 -0.00004 0.00009
Y5 0.00082 0.00036 -0.00005
Y6 -0.00010 0.00005 -0.00016
Y7 0.00002 -0.00052 0.00031
Y8 -0.00087 0.00019 0.00014
Y9 0.00039 0.00002 -0.00031
Y10 -0.03844 0.01786 0.01601
Y11 0.00033 0.00092 -0.00124
Y12 -0.02384 -0.00263 -0.02783
Ag1 0.00165 0.00059 -0.00020
Ag2 0.00025 -0.00020 -0.00023
Au1 0.00005 -0.00032 -0.00016
Au2 -0.00011 -0.00002 -0.00008

Br38 moved by 0.00370 0.01454 0.00000; energy -208261.511783
K1 0.00016 0.00000 -0.00043
K2 -0.00004 0.00044 -0.00015
Br1 -0.00008 0.00013 0.00042
Br2 -0.00014 -0.00008 0.00008
Br3 0.00003 -0.00013 0.00029
Br4 -0.00009 -0.00001 0.00026
Br5 0.00177 0.00128 0.00160
Br6 0.00013 0.00028 0.00071
Br7 -0.00092 0.00264 -0.00012
Br8 -0.00014 0.00028 -0.00054
Br9 0.00339 0.00315 0.00250
Br10 -0.00012 0.00022 0.00058
Br11 0.00001 0.00015 -0.00030
Br12 -0.00002 -0.00009 -0.00012
Br13 -0.00007 0.00010 0.00010
Br14 -0.00014 -0.00011 0.00025
Br15 0.00224 -0.00104 -0.00213
Br16 -0.00020 0.00056 -0.00020
Br17 -0.00186 0.00149 0.00111
Br18 0.00002 -0.00029 -0.00002
Br19 0.00004 0.00018 0.00021
Br20 -0.00008 0.00038 0.00064
Br21 -0.00005 -0.00011 0.00001
Br22 -0.00006 0.00000 -0.00014
Br23 0.00002 0.00018 0.00000
Br24 0.00023 0.00014 0.00037
Br25 0.00001 -0.00004 -0.00028
Br26 -0.00003 0.00022 -0.00023
Br27 0.00028 0.00039 -0.00017
Br28 0.00041 0.00035 -0.00019
Br29 0.00017 0.00052 0.00003
Br30 -0.00004 -0.00004 -0.00010
Br31 0.00048 -0.00002 0.00020
Br32 0.00000 0.00011 -0.00012
Br33 -0.00091 0.00567 0.00194
Br34 0.00010 -0.00219 -0.00113
Br35 -0.00003 -0.00010 0.00024
Br36 0.00007 -0.00007 0.00016
Br37 -0.00018 0.00104 0.00217
Br38 0.00119 -0.02252 -0.01884
Br39 -0.00001 0.00001 0.00022
Br40 -0.00001 -0.00001 0.00016
Br41 -0.00126 -0.00038 0.00237
Br42 -0.00045 -0.00016 -0.00279
Y1 0.00012 -0.00003 0.00036
Y2 -0.00132 -0.00139 -0.00152
Y3 0.00011 0.00014 -0.00051
Y4 0.00014 -0.00039 -0.00076
Y5 0.00013 -0.00005 0.00040
Y6 0.00006 -0.00025 -0.00080
Y7 -0.00033 -0.00084 0.00090
Y8 -0.00162 -0.00159 -0.00160
Y9 -0.00003 0.00007 -0.00061
Y10 -0.00572 0.00638 0.00473
Y11 -0.00021 0.00143 -0.00010
Y12 0.00546 0.00440 0.01087
Ag1 -0.00046 0.00007 0.00037
Ag2 -0.00008 -0.00030 0.00009
Au1 -0.00002 -0.00025 -0.00019
Au2 -0.00004 0.00009 -0.00027

Br38 moved by -0.00370 -0.01454 0.00000; energy -208261.511787
K1 -0.00016 -0.00003 0.00046
K2 0.00000 -0.00024 -0.00006
Br1 -0.00004 0.00013 -0.00004
Br2 -0.00006 0.00007 -0.00019
Br3 0.00019 -0.00026 0.00002
Br4 0.00008 0.00023 -0.00014
Br5 -0.00174 -0.00134 -0.00158
Br6 -0.00020 -0.00036 -0.00036
Br7 0.00101 -0.00240 0.00026
Br8 -0.00003 -0.00029 0.00054
Br9 -0.00315 -0.00282 -0.00244
Br10 -0.00003 -0.00022 -0.00027
Br11 -0.00006 -0.00033 0.00008
Br12 -0.00002 -0.00009 -0.00013
Br13 0.00008 0.00008 -0.00011
Br14 0.00000 0.00003 -0.00003
Br15 -0.00227 0.00091 0.00164
Br16 -0.00005 0.00022 0.00017
Br17 0.00182 -0.00183 -0.00083
Br18 -0.00028 0.00003 0.00016
Br19 -0.00014 -0.00010 -0.00014
Br20 0.00000 -0.00018 -0.00033
Br21 0.00005 0.00013 0.00000
Br22 0.00000 0.00001 0.00024
Br23 -0.00014 -0.00011 -0.00029
Br24 0.00003 -0.00030 -0.00064
Br25 -0.00003 -0.00002 0.00004
Br26 -0.00006 -0.00012 0.00013
Br27 -0.00045 -0.00046 0.00018
Br28 -0.00034 -0.00046 0.00020
Br29 -0.00028 -0.00021 -0.00003
Br30 -0.00014 -0.00007 -0.00014
Br31 -0.00027 -0.00004 0.00053
Br32 0.00001 -0.00008 -0.00002
Br33 0.00115 -0.00561 -0.00206
Br34 0.00008 0.00232 0.00116
Br35 -0.00015 0.00009 -0.00010
Br36 -0.00001 0.00015 -0.00016
Br37 0.00018 -0.00111 -0.00224
Br38 -0.00096 0.02221 0.01872
Br39 -0.00008 0.00009 -0.00013
Br40 -0.00004 0.00014 -0.00028
Br41 0.00161 0.00026 -0.00246
Br42 0.00061 0.00022 0.00280
Y1 0.00016 -0.00019 -0.00053
Y2 0.00165 0.00125 0.00125
Y3 0.00014 -0.00022 0.00023
Y4 0.00005 0.00015 0.00062
Y5 0.00022 0.00012 -0.00016
Y6 -0.00003 0.00039 0.00064
Y7 0.00051 0.00122 -0.00072
Y8 0.00164 0.00142 0.00188
Y9 -0.00001 -0.00023 0.00062
Y10 0.00553 -0.00613 -0.00496
Y11 0.00006 -0.00155 0.00024
Y12 -0.00587 -0.00436 -0.01041
Ag1 0.00077 -0.00016 -0.00032
Ag2 -0.00037 0.00020 -0.00019
Au1 -0.00010 -0.00024 -0.00013
Au2 -0.00007 0.00010 -0.00018

Br38 moved by 0.00171 0.00164 0.01481; energy -208261.511327
K1 0.00034 -0.00020 -0.00115
K2 0.00050 0.00036 -0.00062
Br1 -0.00010 0.00000 0.00089
Br2 -0.00045 0.00010 0.00070
Br3 -0.00007 -0.00012 0.00055
Br4 -0.00025 -0.00013 0.00068
Br5 0.00617 0.00345 0.00603
Br6 0.00017 0.00058 0.00102
Br7 -0.00001 0.00038 -0.00053
Br8 0.00092 -0.00074 0.00192
Br9 0.00301 0.00382 0.00014
Br10 -0.00011 0.00047 0.00092
Br11 -0.00007 0.00007 -0.00049
Br12 -0.00002 -0.00010 0.00019
Br13 -0.00031 -0.00004 0.00049
Br14 -0.00043 -0.00019 0.00063
Br15 -0.00456 -0.00267 0.00078
Br16 -0.00015 0.00019 -0.00053
Br17 -0.00458 0.00271 0.00294
Br18 0.00142 -0.00079 -0.00002
Br19 0.00013 0.00011 0.00065
Br20 -0.00010 0.00065 0.00099
Br21 -0.00051 -0.00057 -0.00003
Br22 -0.00013 -0.00014 -0.00082
Br23 0.00012 0.00007 0.00043
Br24 0.00023 0.00038 0.00079
Br25 -0.00052 -0.00038 -0.00053
Br26 0.00004 -0.00010 -0.00083
Br27 0.00032 0.00071 -0.00033
Br28 0.00052 0.00053 -0.00038
Br29 0.00026 0.00068 -0.00003
Br30 0.00007 -0.00024 -0.00011
Br31 0.00082 0.00006 -0.00026
Br32 -0.00003 0.00010 -0.00021
Br33 0.00002 0.00353 -0.00020
Br34 0.00468 -0.00228 -0.00387
Br35 0.00010 -0.00002 0.00077
Br36 -0.00028 0.00027 0.00118
Br37 -0.00034 0.00382 0.00469
Br38 -0.01819 -0.01750 -0.07996
Br39 0.00024 0.00016 0.00085
Br40 -0.00032 0.00021 0.00091
Br41 -0.00371 0.00148 0.00633
Br42 -0.00128 -0.00414 0.00512
Y1 -0.00034 0.00065 0.00073
Y2 -0.00205 -0.00347 -0.00039
Y3 -0.00014 -0.00007 -0.00248
Y4 0.00038 -0.00034 -0.00207
Y5 0.00025 0.00057 0.00127
Y6 0.00018 -0.00021 -0.00211
Y7 -0.00028 -0.00066 0.00216
Y8 -0.00156 -0.00338 -0.00089
Y9 0.00042 -0.00040 -0.00247
Y10 -0.00552 0.00486 0.00997
Y11 0.00325 0.00165 -0.00175
Y12 0.02236 0.00633 0.04647
Ag1 -0.00005 0.00021 0.00200
Ag2 -0.00033 -0.00034 0.00066
Au1 -0.00005 -0.00022 -0.00024
Au2 -0.00008 0.00022 -0.00054

Br38 moved by -0.00171 -0.00164 -0.01481; energy -208261.511346
K1 -0.00034 0.00017 0.00118
K2 -0.00054 -0.00016 0.00041
Br1 -0.00003 0.00025 -0.00051
Br2 0.00024 -0.00012 -0.00081
Br3 0.00029 -0.00026 -0.00023
Br4 0.00025 0.00034 -0.00056
Br5 -0.00601 -0.00345 -0.00587
Br6 -0.00024 -0.00065 -0.00067
Br7 0.00015 -0.00026 0.00066
Br8 -0.00110 0.00075 -0.00194
Br9 -0.00283 -0.00352 -0.00017
Br10 -0.00003 -0.00046 -0.00061
Br11 0.00003 -0.00026 0.00028
Br12 -0.00001 -0.00007 -0.00044
Br13 0.00032 0.00022 -0.00050
Br14 0.00028 0.00011 -0.00040
Br15 0.00451 0.00254 -0.00123
Br16 -0.00010 0.00060 0.00049
Br17 0.00455 -0.00305 -0.00268
Br18 -0.00170 0.00053 0.00016
Br19 -0.00024 -0.00003 -0.00059
Br20 0.00002 -0.00046 -0.00067
Br21 0.00050 0.00059 0.00004
Br22 0.00007 0.00014 0.00090
Br23 -0.00024 0.00001 -0.00073
Br24 0.00003 -0.00054 -0.00105
Br25 0.00050 0.00033 0.00028
Br26 -0.00013 0.00019 0.00073
Br27 -0.00049 -0.00078 0.00034
Br28 -0.00045 -0.00064 0.00039
Br29 -0.00037 -0.00037 0.00002
Br30 -0.00025 0.00012 -0.00014
Br31 -0.00059 -0.00012 0.00098
Br32 0.00004 -0.00007 0.00007
Br33 0.00017 -0.00329 0.00017
Br34 -0.00447 0.00239 0.00386
Br35 -0.00028 0.00001 -0.00063
Br36 0.00034 -0.00019 -0.00119
Br37 0.00037 -0.00398 -0.00488
Br38 0.01602 0.01689 0.07676
Br39 -0.00033 -0.00005 -0.00076
Br40 0.00027 -0.00008 -0.00103
Br41 0.00398 -0.00153 -0.00626
Br42 0.00142 0.00412 -0.00506
Y1 0.00061 -0.00086 -0.00092
Y2 0.00237 0.00328 0.00016
Y3 0.00039 -0.00002 0.00218
Y4 -0.00018 0.00009 0.00192
Y5 0.00011 -0.00051 -0.00101
Y6 -0.00015 0.00036 0.00194
Y7 0.00046 0.00105 -0.00198
Y8 0.00156 0.00323 0.00111
Y9 -0.00047 0.00024 0.00247
Y10 0.00580 -0.00498 -0.01026
Y11 -0.00337 -0.00175 0.00191
Y12 -0.02083 -0.00565 -0.04300
Ag1 0.00036 -0.00030 -0.00194
Ag2 -0.00013 0.00023 -0.00075
Au1 -0.00007 -0.00026 -0.00007
Au2 -0.00003 -0.00004 0.00008

Br39 moved by 0.01500 0.00003 0.00001; energy -208261.511648
K1 -0.00073 -0.00027 0.00039
K2 0.00055 0.00028 0.00046
Br1 0.00017 0.00029 0.00010
Br2 0.00582 0.00268 -0.00461
Br3 0.00093 -0.00156 -0.00008
Br4 0.00141 0.00429 -0.00202
Br5 -0.00003 -0.00009 0.00008
Br6 0.00109 -0.00027 -0.00009
Br7 0.00003 0.00026 0.00037
Br8 0.00125 0.00112 0.00547
Br9 0.00010 0.00005 0.00006
Br10 0.00070 0.00005 -0.00068
Br11 0.00003 0.00021 0.00005
Br12 -0.00157 0.00014 -0.00006
Br13 0.00320 0.00361 0.00038
Br14 0.00585 0.00007 0.00083
Br15 0.00004 -0.00020 -0.00024
Br16 -0.00039 0.00052 0.00024
Br17 0.00012 -0.00022 -0.00009
Br18 -0.00042 -0.00033 0.00031
Br19 0.00048 0.00043 0.00014
Br20 0.00009 0.00017 0.00006
Br21 0.00003 0.00032 0.00006
Br22 -0.00008 0.00010 0.00028
Br23 0.00033 0.00052 -0.00032
Br24 0.00024 -0.00009 -0.00019
Br25 0.00007 0.00016 0.00014
Br26 -0.00007 0.00016 0.00015
Br27 -0.00009 -0.00004 0.00006
Br28 0.00003 0.00005 0.00003
Br29 0.00006 0.00015 0.00001
Br30 -0.00009 0.00003 -0.00009
Br31 0.00017 -0.00009 0.00051
Br32 -0.00004 -0.00022 0.00019
Br33 0.00016 0.00012 0.00004
Br34 0.00009 0.00006 0.00016
Br35 -0.00274 -0.00300 0.00137
Br36 -0.00103 -0.00091 0.00002
Br37 0.00010 -0.00009 0.00001
Br38 0.00018 -0.00014 0.00020
Br39 -0.03969 -0.01683 -0.02735
Br40 0.00066 0.00243 0.00196
Br41 -0.00017 -0.00003 0.00018
Br42 -0.00022 0.00010 0.00021
Y1 0.00184 -0.00108 -0.00149
Y2 -0.00048 0.00017 -0.00023
Y3 0.01857 0.00498 0.02333
Y4 -0.00303 -0.00148 0.00218
Y5 0.00020 -0.00015 -0.00022
Y6 -0.00072 -0.00048 0.00022
Y7 0.00011 -0.00010 -0.00037
Y8 -0.00015 -0.00003 0.00014
Y9 0.00629 0.00526 0.00033
Y10 -0.00047 0.00027 -0.00026
Y11 0.00125 -0.00127 -0.00099
Y12 0.00024 0.00010 -0.00029
Ag1 0.00023 -0.00004 -0.00017
Ag2 -0.00018 -0.00006 -0.00024
Au1 -0.00020 -0.00014 -0.00031
Au2 -0.00010 0.00005 -0.00030

Br39 moved by -0.01500 -0.00003 -0.00001; energy -208261.511650
K1 0.00073 0.00024 -0.00036
K2 -0.00060 -0.00008 -0.00067
Br1 -0.00030 -0.00003 0.00028
Br2 -0.00615 -0.00278 0.00461
Br3 -0.00072 0.00120 0.00040
Br4 -0.00143 -0.00406 0.00213
Br5 0.00009 0.00004 -0.00002
Br6 -0.00120 0.00020 0.00043
Br7 0.00011 -0.00012 -0.00025
Br8 -0.00140 -0.00114 -0.00544
Br9 0.00006 0.00021 -0.00008
Br10 -0.00083 -0.00003 0.00098
Br11 -0.00008 -0.00039 -0.00026
Br12 0.00153 -0.00032 -0.00020
Br13 -0.00316 -0.00338 -0.00035
Br14 -0.00586 -0.00016 -0.00054
Br15 -0.00009 0.00007 -0.00022
Br16 0.00014 0.00026 -0.00028
Br17 -0.00012 -0.00014 0.00035
Br18 0.00015 0.00006 -0.00017
Br19 -0.00058 -0.00035 -0.00008
Br20 -0.00018 0.00003 0.00026
Br21 -0.00003 -0.00030 -0.00005
Br22 0.00002 -0.00010 -0.00018
Br23 -0.00046 -0.00044 0.00002
Br24 0.00002 -0.00006 -0.00007
Br25 -0.00008 -0.00021 -0.00038
Br26 -0.00002 -0.00007 -0.00025
Br27 -0.00008 -0.00002 -0.00004
Br28 0.00004 -0.00016 -0.00002
Br29 -0.00016 0.00015 -0.00002
Br30 -0.00009 -0.00015 -0.00014
Br31 0.00005 0.00003 0.00022
Br32 0.00005 0.00024 -0.00032
Br33 0.00002 0.00009 -0.00011
Br34 0.00013 0.00006 -0.00012
Br35 0.00254 0.00301 -0.00127
Br36 0.00108 0.00101 -0.00001
Br37 -0.00011 0.00002 -0.00006
Br38 -0.00004 -0.00015 -0.00035
Br39 0.03932 0.01691 0.02632
Br40 -0.00072 -0.00234 -0.00210
Br41 0.00052 -0.00008 -0.00027
Br42 0.00037 -0.00003 -0.00023
Y1 -0.00155 0.00087 0.00132
Y2 0.00082 -0.00032 -0.00001
Y3 -0.01806 -0.00484 -0.02266
Y4 0.00323 0.00122 -0.00230
Y5 0.00015 0.00022 0.00046
Y6 0.00076 0.00062 -0.00039
Y7 0.00008 0.00048 0.00055
Y8 0.00015 -0.00013 0.00012
Y9 -0.00631 -0.00563 -0.00029
Y10 0.00033 -0.00016 0.00004
Y11 -0.00141 0.00115 0.00112
Y12 -0.00057 0.00006 0.00077
Ag1 0.00007 -0.00005 0.00022
Ag2 -0.00027 -0.00005 0.00014
Au1 0.00009 -0.00035 -0.00001
Au2 -0.00001 0.00014 -0.00015

Br39 moved by 0.00370 0.01454 0.00000; energy -208261.511465
K1 -0.00102 -0.00022 0.00048
K2 0.00010 0.00080 0.00061
Br1 0.00001 0.00091 0.00013
Br2 0.00477 -0.00012 -0.00346
Br3 -0.00166 0.00272 0.00040
Br4 0.00213 0.00832 -0.00374
Br5 -0.00006 -0.00034 0.00006
Br6 0.00057 -0.00020 -0.00015
Br7 0.00019 0.00036 0.00042
Br8 0.00084 0.00119 0.00428
Br9 0.00001 -0.00009 -0.00003
Br10 0.00078 -0.00009 -0.00061
Br11 0.00013 0.00033 0.00002
Br12 -0.00085 0.00045 0.00274
Br13 0.00566 0.00428 0.00144
Br14 0.00231 -0.00106 -0.00017
Br15 -0.00002 -0.00031 -0.00028
Br16 -0.00038 0.00053 0.00039
Br17 0.00018 -0.00025 -0.00020
Br18 -0.00037 -0.00056 0.00033
Br19 0.00048 0.00029 0.00021
Br20 -0.00005 0.00033 0.00024
Br21 0.00043 0.00071 0.00030
Br22 -0.00001 0.00016 0.00012
Br23 0.00026 0.00067 -0.00039
Br24 -0.00013 0.00015 0.00005
Br25 0.00038 0.00048 0.00037
Br26 0.00004 0.00027 -0.00002
Br27 -0.00006 0.00027 -0.00009
Br28 0.00008 0.00015 -0.00005
Br29 -0.00002 0.00014 -0.00003
Br30 -0.00002 0.00016 -0.00027
Br31 0.00019 -0.00026 0.00043
Br32 -0.00016 0.00135 -0.00173
Br33 0.00012 0.00017 -0.00006
Br34 0.00003 0.00001 0.00006
Br35 -0.00320 -0.00022 -0.00618
Br36 -0.00184 0.00574 0.00316
Br37 -0.00002 -0.00001 -0.00017
Br38 0.00017 -0.00020 0.00010
Br39 -0.02555 -0.05923 0.00429
Br40 0.00148 0.00239 0.00312
Br41 -0.00018 -0.00034 0.00047
Br42 -0.00043 0.00000 0.00053
Y1 0.00071 -0.00095 -0.00227
Y2 -0.00049 0.00078 0.00033
Y3 0.00634 0.00741 0.00460
Y4 -0.00349 -0.00010 0.00146
Y5 -0.00043 -0.00112 -0.00005
Y6 0.00061 -0.00151 -0.00046
Y7 -0.00013 -0.00041 0.00001
Y8 0.00017 -0.00053 0.00034
Y9 0.01112 0.02756 -0.00727
Y10 -0.00033 0.00044 0.00009
Y11 0.00009 -0.00132 -0.00343
Y12 0.00031 0.00053 -0.00032
Ag1 0.00026 0.00006 -0.00010
Ag2 -0.00018 0.00000 -0.00010
Au1 0.00016 -0.00030 -0.00020
Au2 -0.00001 -0.00038 0.00025

Br39 moved by -0.00370 -0.01454 0.00000; energy -208261.511450
K1 0.00104 0.00018 -0.00045
K2 -0.00016 -0.00060 -0.00081
Br1 -0.00014 -0.00065 0.00025
Br2 -0.00503 0.00013 0.00339
Br3 0.00183 -0.00303 -0.00007
Br4 -0.00217 -0.00825 0.00392
Br5 0.00012 0.00030 -0.00001
Br6 -0.00064 0.00013 0.00051
Br7 -0.00006 -0.00023 -0.00029
Br8 -0.00101 -0.00121 -0.00431
Br9 0.00015 0.00036 0.00002
Br10 -0.00092 0.00010 0.00091
Br11 -0.00018 -0.00052 -0.00024
Br12 0.00082 -0.00063 -0.00301
Br13 -0.00552 -0.00400 -0.00136
Br14 -0.00250 0.00096 0.00040
Br15 -0.00003 0.00019 -0.00019
Br16 0.00013 0.00025 -0.00043
Br17 -0.00018 -0.00011 0.00046
Br18 0.00011 0.00030 -0.00020
Br19 -0.00058 -0.00022 -0.00015
Br20 -0.00003 -0.00013 0.00008
Br21 -0.00044 -0.00070 -0.00030
Br22 -0.00005 -0.00015 -0.00003
Br23 -0.00038 -0.00061 0.00010
Br24 0.00039 -0.00031 -0.00031
Br25 -0.00040 -0.00054 -0.00061
Br26 -0.00013 -0.00018 -0.00008
Br27 -0.00010 -0.00033 0.00011
Br28 0.00000 -0.00026 0.00006
Br29 -0.00008 0.00017 0.00002
Br30 -0.00016 -0.00028 0.00003
Br31 0.00002 0.00020 0.00029
Br32 0.00016 -0.00131 0.00154
Br33 0.00006 0.00004 -0.00002
Br34 0.00020 0.00011 -0.00002
Br35 0.00305 0.00023 0.00636
Br36 0.00196 -0.00580 -0.00321
Br37 0.00001 -0.00006 0.00012
Br38 -0.00003 -0.00008 -0.00024
Br39 0.02645 0.06190 -0.00515
Br40 -0.00156 -0.00230 -0.00330
Br41 0.00053 0.00024 -0.00056
Br42 0.00058 0.00007 -0.00056
Y1 -0.00044 0.00075 0.00212
Y2 0.00083 -0.00094 -0.00058
Y3 -0.00604 -0.00758 -0.00474
Y4 0.00368 -0.00010 -0.00160
Y5 0.00079 0.00120 0.00030
Y6 -0.00058 0.00167 0.00029
Y7 0.00031 0.00080 0.00017
Y8 -0.00017 0.00037 -0.00009
Y9 -0.01220 -0.03011 0.00805
Y10 0.00018 -0.00034 -0.00031
Y11 -0.00024 0.00118 0.00360
Y12 -0.00063 -0.00037 0.00081
Ag1 0.00004 -0.00015 0.00015
Ag2 -0.00028 -0.00011 0.00000
Au1 -0.00027 -0.00018 -0.00012
Au2 -0.00010 0.00056 -0.00070

Br39 moved by 0.00171 0.00164 0.01481; energy -208261.511354
K1 -0.00023 0.00009 0.00035
K2 0.00078 0.00044 -0.00040
Br1 0.00004 0.00019 -0.00019
Br2 -0.00120 -0.00114 -0.00105
Br3 0.00039 0.00002 -0.00014
Br4 0.00042 0.00176 -0.00059
Br5 0.00005 -0.00004 0.00024
Br6 0.00086 -0.00027 -0.00015
Br7 0.00021 0.00046 0.00096
Br8 0.00126 0.00159 0.00762
Br9 0.00009 0.00008 0.00037
Br10 -0.00064 -0.00016 -0.00019
Br11 0.00026 0.00047 0.00037
Br12 -0.00132 0.00169 0.00418
Br13 0.00290 0.00315 -0.00148
Br14 0.00347 -0.00021 -0.00170
Br15 -0.00005 -0.00023 0.00005
Br16 -0.00061 0.00072 0.00080
Br17 -0.00007 -0.00023 0.00026
Br18 -0.00055 -0.00047 0.00074
Br19 0.00020 0.00028 -0.00040
Br20 -0.00003 0.00007 -0.00013
Br21 0.00016 0.00047 0.00016
Br22 -0.00009 0.00018 0.00075
Br23 0.00017 0.00040 -0.00063
Br24 0.00040 -0.00030 -0.00045
Br25 0.00018 0.00013 0.00039
Br26 -0.00013 0.00019 0.00062
Br27 -0.00012 -0.00023 0.00023
Br28 -0.00003 0.00002 0.00014
Br29 0.00002 0.00011 0.00009
Br30 -0.00005 -0.00002 -0.00014
Br31 -0.00002 0.00004 0.00087
Br32 0.00039 -0.00206 0.00220
Br33 0.00017 0.00008 0.00023
Br34 0.00000 0.00018 0.00059
Br35 -0.00006 -0.00712 0.00515
Br36 -0.00061 0.00322 0.00032
Br37 0.00019 -0.00018 0.00028
Br38 0.00014 0.00002 0.00075
Br39 -0.03397 0.00300 -0.07691
Br40 0.00109 0.00284 0.00099
Br41 -0.00061 0.00051 0.00087
Br42 -0.00036 0.00013 0.00038
Y1 0.00148 -0.00177 -0.00391
Y2 0.00019 -0.00028 -0.00117
Y3 0.03032 0.00662 0.05109
Y4 -0.00204 -0.00055 0.00337
Y5 0.00027 0.00044 -0.00085
Y6 -0.00081 -0.00015 0.00131
Y7 0.00005 -0.00019 -0.00140
Y8 -0.00018 0.00028 -0.00013
Y9 -0.00263 -0.01243 0.01158
Y10 -0.00025 0.00018 -0.00120
Y11 0.00029 -0.00192 -0.00196
Y12 0.00086 -0.00022 -0.00146
Ag1 0.00035 -0.00007 -0.00059
Ag2 -0.00024 -0.00010 -0.00067
Au1 -0.00057 0.00002 -0.00021
Au2 -0.00017 0.00025 -0.00018

Br39 moved by -0.00171 -0.00164 -0.01481; energy -208261.511368
K1 0.00022 -0.00013 -0.00030
K2 -0.00083 -0.00024 0.00021
Br1 -0.00017 0.00007 0.00057
Br2 0.00104 0.00115 0.00090
Br3 -0.00016 -0.00042 0.00046
Br4 -0.00041 -0.00146 0.00067
Br5 0.00002 -0.00001 -0.00019
Br6 -0.00094 0.00019 0.00051
Br7 -0.00007 -0.00032 -0.00083
Br8 -0.00141 -0.00159 -0.00748
Br9 0.00007 0.00019 -0.00038
Br10 0.00050 0.00017 0.00050
Br11 -0.00031 -0.00065 -0.00059
Br12 0.00127 -0.00183 -0.00436
Br13 -0.00288 -0.00294 0.00146
Br14 -0.00361 0.00011 0.00190
Br15 -0.00001 0.00010 -0.00052
Br16 0.00036 0.00007 -0.00083
Br17 0.00007 -0.00013 0.00000
Br18 0.00028 0.00020 -0.00061
Br19 -0.00030 -0.00021 0.00046
Br20 -0.00005 0.00013 0.00044
Br21 -0.00016 -0.00045 -0.00014
Br22 0.00003 -0.00017 -0.00066
Br23 -0.00029 -0.00032 0.00034
Br24 -0.00014 0.00014 0.00018
Br25 -0.00020 -0.00019 -0.00063
Br26 0.00004 -0.00010 -0.00072
Br27 -0.00004 0.00017 -0.00021
Br28 0.00011 -0.00012 -0.00013
Br29 -0.00013 0.00020 -0.00010
Br30 -0.00013 -0.00009 -0.00010
Br31 0.00024 -0.00010 -0.00015
Br32 -0.00039 0.00216 -0.00242
Br33 0.00001 0.00013 -0.00030
Br34 0.00022 -0.00006 -0.00055
Br35 -0.00011 0.00697 -0.00493
Br36 0.00066 -0.00311 -0.00028
Br37 -0.00019 0.00011 -0.00033
Br38 0.00001 -0.00031 -0.00090
Br39 0.03162 -0.00353 0.07425
Br40 -0.00116 -0.00276 -0.00110
Br41 0.00097 -0.00064 -0.00099
Br42 0.00051 -0.00006 -0.00039
Y1 -0.00117 0.00154 0.00371
Y2 0.00014 0.00012 0.00091
Y3 -0.02790 -0.00609 -0.04854
Y4 0.00223 0.00030 -0.00352
Y5 0.00008 -0.00038 0.00108
Y6 0.00084 0.00029 -0.00147
Y7 0.00013 0.00056 0.00158
Y8 0.00018 -0.00044 0.00041
Y9 0.00260 0.01224 -0.01171
Y10 0.00010 -0.00006 0.00098
Y11 -0.00044 0.00180 0.00207
Y12 -0.00120 0.00039 0.00194
Ag1 -0.00004 -0.00003 0.00064
Ag2 -0.00021 0.00000 0.00057
Au1 0.00047 -0.00050 -0.00011
Au2 0.00007 -0.00007 -0.00028

Br40 moved by 0.01500 0.00003 0.00001; energy -208261.511338
K1 -0.00020 -0.00027 0.00065
K2 0.00021 0.00003 0.00002
Br1 0.00051 0.00030 0.00020
Br2 -0.00150 -0.00032 -0.00216
Br3 0.00015 -0.00023 0.00009
Br4 -0.00144 -0.00036 -0.00023
Br5 0.00189 0.00018 0.00109
Br6 0.00162 -0.00189 -0.00013
Br7 -0.00005 0.00007 0.00008
Br8 -0.00010 0.00012 0.00017
Br9 0.00069 0.00054 0.00011
Br10 0.00030 -0.00013 0.00014
Br11 -0.00008 -0.00010 -0.00013
Br12 -0.00015 -0.00001 -0.00007
Br13 0.00034 0.00013 -0.00014
Br14 0.00019 0.00010 -0.00005
Br15 0.00002 0.00002 -0.00037
Br16 -0.00021 0.00033 0.00025
Br17 0.00009 -0.00020 0.00001
Br18 -0.00027 -0.00008 0.00016
Br19 0.00000 -0.00005 -0.00004
Br20 0.00003 0.00006 0.00008
Br21 -0.00135 -0.00198 -0.00011
Br22 -0.00013 0.00001 0.00001
Br23 0.00005 -0.00030 -0.00009
Br24 0.00025 -0.00013 -0.00019
Br25 -0.00174 -0.00024 -0.00087
Br26 -0.00020 0.00000 -0.00004
Br27 -0.00009 -0.00008 0.00002
Br28 0.00003 -0.00010 0.00001
Br29 0.00008 -0.00005 0.00015
Br30 0.00008 0.00072 0.00028
Br31 0.00048 -0.00088 0.00167
Br32 -0.00024 -0.00008 -0.00006
Br33 0.00008 0.00007 -0.00014
Br34 0.00060 0.00013 -0.00030
Br35 0.00105 0.00072 0.00112
Br36 0.00748 -0.00200 0.00357
Br37 0.00007 -0.00006 -0.00005
Br38 0.00026 -0.00018 -0.00039
Br39 0.00064 0.00145 0.00095
Br40 -0.08134 0.02706 -0.00766
Br41 0.00360 0.00166 -0.00286
Br42 0.00517 -0.00021 -0.00235
Y1 0.00046 -0.00018 -0.00020
Y2 -0.00143 0.00070 -0.00118
Y3 -0.00036 -0.00086 -0.00037
Y4 -0.00117 0.00052 0.00064
Y5 0.00151 -0.00006 0.00015
Y6 -0.00039 0.00017 0.00002
Y7 0.00022 0.00024 0.00014
Y8 -0.00008 0.00007 0.00022
Y9 0.02480 0.00017 0.02638
Y10 -0.00046 0.00005 0.00021
Y11 0.04320 -0.02249 -0.01832
Y12 -0.00300 -0.00160 0.00090
Ag1 -0.00002 -0.00021 -0.00031
Ag2 0.00005 0.00027 -0.00027
Au1 -0.00003 -0.00026 -0.00033
Au2 -0.00017 -0.00026 -0.00006

Br40 moved by -0.01500 -0.00003 -0.00001; energy -208261.511349
K1 0.00020 0.00024 -0.00062
K2 -0.00026 0.00017 -0.00022
Br1 -0.00064 -0.00006 0.00019
Br2 0.00132 0.00031 0.00205
Br3 0.00008 -0.00016 0.00023
Br4 0.00144 0.00061 0.00030
Br5 -0.00190 -0.00022 -0.00108
Br6 -0.00171 0.00186 0.00050
Br7 0.00019 0.00007 0.00005
Br8 -0.00007 -0.00014 -0.00015
Br9 -0.00054 -0.00027 -0.00013
Br10 -0.00046 0.00014 0.00017
Br11 0.00003 -0.00008 -0.00008
Br12 0.00012 -0.00016 -0.00019
Br13 -0.00034 0.00005 0.00014
Br14 -0.00034 -0.00018 0.00028
Br15 -0.00008 -0.00015 -0.00010
Br16 -0.00004 0.00045 -0.00029
Br17 -0.00008 -0.00016 0.00025
Br18 0.00001 -0.00018 -0.00003
Br19 -0.00010 0.00013 0.00010
Br20 -0.00011 0.00014 0.00024
Br21 0.00133 0.00203 0.00014
Br22 0.00007 0.00000 0.00008
Br23 -0.00017 0.00038 -0.00021
Br24 0.00000 -0.00002 -0.00007
Br25 0.00172 0.00019 0.00064
Br26 0.00012 0.00009 -0.00006
Br27 -0.00007 0.00002 0.00000
Br28 0.00004 -0.00001 0.00000
Br29 -0.00019 0.00036 -0.00016
Br30 -0.00027 -0.00087 -0.00053
Br31 -0.00026 0.00083 -0.00096
Br32 0.00025 0.00010 -0.00008
Br33 0.00010 0.00014 0.00006
Br34 -0.00038 -0.00001 0.00034
Br35 -0.00125 -0.00075 -0.00102
Br36 -0.00723 0.00202 -0.00349
Br37 -0.00008 -0.00001 0.00000
Br38 -0.00013 -0.00011 0.00024
Br39 -0.00075 -0.00135 -0.00087
Br40 0.07932 -0.02570 0.00799
Br41 -0.00323 -0.00174 0.00274
Br42 -0.00499 0.00029 0.00232
Y1 -0.00018 -0.00003 0.00003
Y2 0.00177 -0.00088 0.00095
Y3 0.00063 0.00079 0.00011
Y4 0.00139 -0.00076 -0.00079
Y5 -0.00118 0.00014 0.00009
Y6 0.00043 -0.00001 -0.00019
Y7 -0.00003 0.00014 0.00004
Y8 0.00008 -0.00024 0.00005
Y9 -0.02469 -0.00026 -0.02546
Y10 0.00031 0.00006 -0.00043
Y11 -0.04167 0.02103 0.01714
Y12 0.00270 0.00175 -0.00040
Ag1 0.00032 0.00012 0.00036
Ag2 -0.00050 -0.00038 0.00017
Au1 -0.00009 -0.00022 0.00002
Au2 0.00006 0.00045 -0.00040

Br40 moved by 0.00370 0.01454 0.00000; energy -208261.511797
K1 0.00003 0.00028 0.00000
K2 -0.00001 0.00015 -0.00048
Br1 -0.00008 0.00006 0.00012
Br2 -0.00075 0.00032 0.00178
Br3 0.00013 -0.00016 -0.00001
Br4 -0.00103 -0.00077 -0.00188
Br5 0.00006 -0.00009 -0.00001
Br6 -0.00147 0.00208 0.00035
Br7 0.00012 0.00019 0.00019
Br8 0.00001 0.00022 0.00055
Br9 0.00004 0.00007 -0.00004
Br10 -0.00024 0.00009 -0.00005
Br11 0.00007 0.00004 0.00004
Br12 -0.00006 0.00008 0.00021
Br13 0.00027 0.00051 -0.00007
Br14 0.00019 0.00007 0.00001
Br15 -0.00005 -0.00012 -0.00006
Br16 -0.00014 0.00048 0.00006
Br17 -0.00002 -0.00024 0.00026
Br18 -0.00013 -0.00019 0.00021
Br19 0.00001 0.00020 -0.00003
Br20 -0.00008 0.00011 0.00019
Br21 -0.00101 0.00479 0.00148
Br22 -0.00004 0.00028 0.00050
Br23 -0.00005 0.00027 -0.00032
Br24 0.00015 -0.00007 -0.00007
Br25 -0.00001 0.00112 0.00198
Br26 0.00009 0.00027 0.00027
Br27 -0.00017 -0.00005 0.00014
Br28 -0.00005 -0.00003 0.00011
Br29 -0.00001 0.00028 -0.00008
Br30 0.00051 0.00060 0.00014
Br31 -0.00022 0.00053 -0.00069
Br32 0.00012 0.00029 -0.00010
Br33 0.00011 0.00006 0.00012
Br34 0.00017 -0.00006 0.00010
Br35 0.00080 0.00057 0.00105
Br36 0.00000 -0.00211 -0.00127
Br37 0.00002 -0.00012 0.00012
Br38 0.00007 -0.00022 0.00001
Br39 0.00246 0.00217 0.00259
Br40 0.00584 -0.02196 -0.01635
Br41 0.00233 -0.00090 -0.00153
Br42 -0.00236 0.00052 0.00116
Y1 0.00019 -0.00034 -0.00065
Y2 0.00024 -0.00005 0.00032
Y3 -0.00098 -0.00093 -0.00162
Y4 0.00024 -0.00073 0.00024
Y5 -0.00144 -0.00154 -0.00113
Y6 -0.00006 -0.00005 0.00018
Y7 0.00003 -0.00009 -0.00054
Y8 0.00009 0.00000 -0.00019
Y9 0.00418 0.00461 0.00715
Y10 -0.00004 0.00018 -0.00056
Y11 -0.00722 0.00865 0.00617
Y12 -0.00044 0.00145 0.00021
Ag1 0.00016 0.00002 -0.00001
Ag2 -0.00027 -0.00019 -0.00009
Au1 -0.00002 -0.00037 -0.00008
Au2 -0.00022 -0.00022 -0.00004

Br40 moved by -0.00370 -0.01454 0.00000; energy -208261.511796
K1 -0.00002 -0.00031 0.00004
K2 -0.00004 0.00005 0.00027
Br1 -0.00005 0.00020 0.00026
Br2 0.00055 -0.00034 -0.00188
Br3 0.00009 -0.00023 0.00033
Br4 0.00103 0.00099 0.00202
Br5 0.00000 0.00004 0.00006
Br6 0.00135 -0.00208 0.00002
Br7 0.00001 -0.00005 -0.00007
Br8 -0.00017 -0.00024 -0.00053
Br9 0.00012 0.00020 0.00002
Br10 0.00010 -0.00008 0.00036
Br11 -0.00012 -0.00022 -0.00025
Br12 0.00003 -0.00026 -0.00047
Br13 -0.00026 -0.00033 0.00007
Br14 -0.00033 -0.00015 0.00021
Br15 0.00000 -0.00001 -0.00041
Br16 -0.00011 0.00030 -0.00009
Br17 0.00002 -0.00012 0.00001
Br18 -0.00013 -0.00007 -0.00007
Br19 -0.00012 -0.00013 0.00009
Br20 0.00000 0.00009 0.00013
Br21 0.00106 -0.00489 -0.00150
Br22 -0.00002 -0.00027 -0.00041
Br23 -0.00007 -0.00020 0.00002
Br24 0.00011 -0.00009 -0.00019
Br25 0.00001 -0.00118 -0.00223
Br26 -0.00018 -0.00017 -0.00037
Br27 0.00001 -0.00001 -0.00012
Br28 0.00012 -0.00008 -0.00010
Br29 -0.00010 0.00002 0.00008
Br30 -0.00071 -0.00074 -0.00040
Br31 0.00043 -0.00058 0.00139
Br32 -0.00011 -0.00026 -0.00004
Br33 0.00008 0.00015 -0.00019
Br34 0.00005 0.00019 -0.00005
Br35 -0.00101 -0.00060 -0.00094
Br36 0.00001 0.00220 0.00125
Br37 -0.00003 0.00005 -0.00017
Br38 0.00007 -0.00007 -0.00015
Br39 -0.00250 -0.00203 -0.00244
Br40 -0.00573 0.02201 0.01638
Br41 -0.00196 0.00079 0.00142
Br42 0.00247 -0.00046 -0.00116
Y1 0.00009 0.00012 0.00047
Y2 0.00009 -0.00011 -0.00056
Y3 0.00123 0.00086 0.00132
Y4 -0.00004 0.00049 -0.00038
Y5 0.00181 0.00161 0.00138
Y6 0.00010 0.00019 -0.00034
Y7 0.00016 0.00047 0.00072
Y8 -0.00009 -0.00016 0.00046
Y9 -0.00435 -0.00485 -0.00724
Y10 -0.00010 -0.00007 0.00034
Y11 0.00705 -0.00860 -0.00605
Y12 0.00013 -0.00127 0.00028
Ag1 0.00015 -0.00011 0.00006
Ag2 -0.00018 0.00008 0.00000
Au1 -0.00010 -0.00011 -0.00024
Au2 0.00012 0.00040 -0.00042

Br40 moved by 0.00171 0.00164 0.01481; energy -208261.511383
K1 0.00106 0.00043 -0.00068
K2 0.00013 -0.00013 -0.00152
Br1 -0.00007 -0.00020 -0.00012
Br2 -0.00240 0.00257 0.00496
Br3 0.00018 -0.00018 -0.00036
Br4 -0.00021 -0.00444 0.00379
Br5 0.00013 -0.00036 -0.00004
Br6 -0.00022 0.00015 -0.00070
Br7 0.00015 0.00010 0.00061
Br8 0.00003 0.00053 0.00106
Br9 -0.00024 -0.00026 0.00007
Br10 -0.00011 -0.00016 -0.00065
Br11 0.00017 -0.00005 0.00049
Br12 -0.00003 0.00038 0.00069
Br13 0.00064 0.00065 -0.00036
Br14 0.00047 0.00035 -0.00027
Br15 -0.00011 -0.00007 0.00039
Br16 -0.00031 0.00043 0.00064
Br17 -0.00038 -0.00005 0.00089
Br18 -0.00026 -0.00027 0.00069
Br19 -0.00004 0.00023 -0.00030
Br20 -0.00014 0.00006 0.00037
Br21 0.00007 0.00304 -0.00056
Br22 -0.00009 0.00056 0.00077
Br23 -0.00008 0.00017 -0.00059
Br24 0.00046 -0.00012 0.00015
Br25 0.00010 0.00411 0.00417
Br26 0.00010 0.00047 0.00051
Br27 -0.00037 -0.00020 0.00047
Br28 -0.00021 -0.00016 0.00036
Br29 0.00001 0.00014 -0.00017
Br30 0.00041 0.00071 -0.00019
Br31 0.00096 -0.00170 0.00234
Br32 0.00019 0.00043 -0.00019
Br33 0.00024 0.00014 0.00056
Br34 -0.00027 0.00019 0.00093
Br35 0.00450 0.00275 0.00499
Br36 0.00377 -0.00253 -0.00464
Br37 0.00020 -0.00013 0.00068
Br38 -0.00010 0.00012 0.00088
Br39 0.00230 0.00319 0.00091
Br40 -0.01506 -0.01489 -0.07297
Br41 -0.00371 -0.00147 0.00203
Br42 -0.00448 0.00056 0.00243
Y1 0.00051 -0.00031 -0.00213
Y2 -0.00023 0.00079 0.00139
Y3 -0.00166 -0.00303 -0.00120
Y4 -0.00037 -0.00070 0.00174
Y5 -0.00135 -0.00328 0.00012
Y6 -0.00032 0.00037 0.00073
Y7 0.00010 0.00003 -0.00178
Y8 0.00002 0.00017 -0.00148
Y9 0.02100 0.00305 0.04116
Y10 0.00031 -0.00047 -0.00232
Y11 -0.00739 0.00767 0.01339
Y12 0.00212 0.00095 -0.00142
Ag1 0.00007 -0.00007 -0.00075
Ag2 -0.00013 0.00022 -0.00040
Au1 -0.00003 -0.00028 -0.00001
Au2 -0.00002 -0.00017 0.00046

Br40 moved by -0.00171 -0.00164 -0.01481; energy -208261.511399
K1 -0.00104 -0.00046 0.00072
K2 -0.00018 0.00032 0.00130
Br1 -0.00006 0.00046 0.00050
Br2 0.00215 -0.00253 -0.00496
Br3 0.00004 -0.00020 0.00067
Br4 0.00020 0.00459 -0.00362
Br5 -0.00007 0.00031 0.00010
Br6 0.00016 -0.00024 0.00104
Br7 -0.00001 0.00004 -0.00047
Br8 -0.00019 -0.00054 -0.00103
Br9 0.00040 0.00052 -0.00008
Br10 -0.00004 0.00016 0.00095
Br11 -0.00022 -0.00014 -0.00070
Br12 -0.00001 -0.00055 -0.00094
Br13 -0.00062 -0.00046 0.00035
Br14 -0.00061 -0.00043 0.00049
Br15 0.00005 -0.00006 -0.00086
Br16 0.00006 0.00035 -0.00067
Br17 0.00038 -0.00031 -0.00062
Br18 0.00000 0.00001 -0.00055
Br19 -0.00007 -0.00015 0.00035
Br20 0.00005 0.00013 -0.00006
Br21 -0.00008 -0.00297 0.00059
Br22 0.00003 -0.00055 -0.00067
Br23 -0.00005 -0.00010 0.00029
Br24 -0.00020 -0.00004 -0.00042
Br25 -0.00009 -0.00427 -0.00452
Br26 -0.00019 -0.00037 -0.00060
Br27 0.00021 0.00013 -0.00045
Br28 0.00028 0.00005 -0.00035
Br29 -0.00012 0.00016 0.00017
Br30 -0.00060 -0.00084 -0.00005
Br31 -0.00076 0.00169 -0.00168
Br32 -0.00017 -0.00040 0.00005
Br33 -0.00005 0.00007 -0.00063
Br34 0.00049 -0.00007 -0.00088
Br35 -0.00461 -0.00272 -0.00477
Br36 -0.00373 0.00261 0.00459
Br37 -0.00020 0.00006 -0.00072
Br38 0.00024 -0.00040 -0.00102
Br39 -0.00237 -0.00305 -0.00083
Br40 0.01281 0.01498 0.07022
Br41 0.00406 0.00137 -0.00211
Br42 0.00459 -0.00048 -0.00245
Y1 -0.00023 0.00009 0.00195
Y2 0.00056 -0.00094 -0.00165
Y3 0.00189 0.00291 0.00093
Y4 0.00055 0.00046 -0.00186
Y5 0.00171 0.00337 0.00008
Y6 0.00035 -0.00023 -0.00087
Y7 0.00009 0.00036 0.00194
Y8 -0.00003 -0.00032 0.00174
Y9 -0.01932 -0.00296 -0.03845
Y10 -0.00045 0.00058 0.00208
Y11 0.00772 -0.00803 -0.01331
Y12 -0.00244 -0.00078 0.00188
Ag1 0.00023 -0.00002 0.00080
Ag2 -0.00032 -0.00032 0.00030
Au1 -0.00008 -0.00020 -0.00030
Au2 -0.00009 0.00035 -0.00091

Br41 moved by 0.01500 0.00003 0.00001; energy -208261.511454
K1 -0.00019 -0.00001 0.00042
K2 -0.00025 0.00009 0.00028
Br1 -0.00006 0.00016 0.00007
Br2 0.00024 -0.00027 -0.00060
Br3 0.00021 -0.00023 0.00013
Br4 0.00007 0.00041 -0.00046
Br5 0.00477 0.00145 0.00220
Br6 0.00029 0.00024 0.00070
Br7 0.00002 -0.00007 0.00027
Br8 -0.00023 -0.00005 -0.00036
Br9 0.00379 0.00294 -0.00106
Br10 -0.00004 0.00048 0.00070
Br11 0.00000 -0.00010 -0.00008
Br12 0.00000 -0.00016 -0.00039
Br13 -0.00015 0.00014 0.00000
Br14 -0.00026 0.00000 0.00016
Br15 0.00003 0.00007 -0.00086
Br16 0.00009 0.00041 -0.00005
Br17 0.00043 -0.00061 -0.00056
Br18 -0.00009 -0.00007 -0.00006
Br19 -0.00004 0.00008 0.00000
Br20 -0.00003 0.00001 -0.00008
Br21 0.00212 0.00374 -0.00037
Br22 -0.00036 0.00042 0.00051
Br23 -0.00005 0.00015 -0.00021
Br24 0.00003 -0.00015 -0.00045
Br25 0.00239 0.00350 0.00115
Br26 0.00023 0.00033 0.00045
Br27 -0.00023 -0.00006 0.00008
Br28 -0.00013 0.00004 0.00002
Br29 0.00041 0.00041 0.00005
Br30 0.00027 -0.00014 -0.00022
Br31 0.00312 -0.00052 0.00081
Br32 0.00049 -0.00059 -0.00001
Br33 -0.00019 -0.00035 -0.00036
Br34 0.00550 -0.00300 -0.00465
Br35 -0.00034 -0.00015 -0.00041
Br36 -0.00135 -0.00023 -0.00103
Br37 -0.00027 -0.00036 -0.00056
Br38 -0.00052 -0.00147 -0.00374
Br39 -0.00039 -0.00023 -0.00068
Br40 0.00336 0.00138 -0.00449
Br41 -0.06623 0.01679 0.02768
Br42 -0.00275 -0.00522 0.00166
Y1 0.00003 -0.00017 0.00014
Y2 -0.00265 -0.00264 -0.00112
Y3 0.00079 0.00021 0.00088
Y4 0.00018 -0.00042 -0.00044
Y5 -0.00154 -0.00187 -0.00091
Y6 -0.00008 0.00002 0.00037
Y7 0.00035 0.00004 -0.00032
Y8 0.00044 0.00024 0.00085
Y9 0.00053 0.00025 0.00290
Y10 -0.00001 0.00140 0.00275
Y11 0.00704 0.00191 -0.00308
Y12 0.04304 -0.01802 -0.01671
Ag1 -0.00076 -0.00047 0.00018
Ag2 -0.00048 0.00014 -0.00037
Au1 -0.00056 0.00000 -0.00029
Au2 -0.00002 0.00019 -0.00039

Br41 moved by -0.01500 -0.00003 -0.00001; energy -208261.511461
K1 0.00020 -0.00002 -0.00038
K2 0.00020 0.00011 -0.00049
Br1 -0.00007 0.00009 0.00031
Br2 -0.00045 0.00026 0.00049
Br3 0.00001 -0.00015 0.00019
Br4 -0.00007 -0.00019 0.00058
Br5 -0.00461 -0.00149 -0.00212
Br6 -0.00036 -0.00031 -0.00034
Br7 0.00012 0.00020 -0.00013
Br8 0.00007 0.00003 0.00038
Br9 -0.00357 -0.00263 0.00102
Br10 -0.00011 -0.00046 -0.00039
Br11 -0.00004 -0.00009 -0.00014
Br12 -0.00003 -0.00001 0.00013
Br13 0.00016 0.00004 0.00000
Br14 0.00012 -0.00007 0.00006
Br15 -0.00009 -0.00019 0.00039
Br16 -0.00034 0.00037 0.00001
Br17 -0.00043 0.00025 0.00082
Br18 -0.00017 -0.00019 0.00020
Br19 -0.00006 0.00000 0.00006
Br20 -0.00006 0.00018 0.00040
Br21 -0.00212 -0.00367 0.00038
Br22 0.00030 -0.00041 -0.00041
Br23 -0.00008 -0.00008 -0.00009
Br24 0.00023 -0.00001 0.00018
Br25 -0.00241 -0.00359 -0.00138
Br26 -0.00032 -0.00023 -0.00054
Br27 0.00007 0.00000 -0.00006
Br28 0.00020 -0.00015 -0.00002
Br29 -0.00052 -0.00010 -0.00006
Br30 -0.00045 0.00002 -0.00002
Br31 -0.00298 0.00048 -0.00010
Br32 -0.00047 0.00062 -0.00013
Br33 0.00037 0.00055 0.00028
Br34 -0.00519 0.00309 0.00463
Br35 0.00016 0.00013 0.00055
Br36 0.00142 0.00034 0.00098
Br37 0.00026 0.00029 0.00051
Br38 0.00062 0.00119 0.00360
Br39 0.00030 0.00033 0.00077
Br40 -0.00348 -0.00131 0.00446
Br41 0.06414 -0.01547 -0.02649
Br42 0.00284 0.00529 -0.00166
Y1 0.00025 -0.00004 -0.00031
Y2 0.00299 0.00245 0.00085
Y3 -0.00054 -0.00030 -0.00115
Y4 0.00002 0.00018 0.00031
Y5 0.00188 0.00195 0.00113
Y6 0.00012 0.00013 -0.00052
Y7 -0.00016 0.00035 0.00050
Y8 -0.00044 -0.00040 -0.00058
Y9 -0.00062 -0.00041 -0.00289
Y10 -0.00011 -0.00129 -0.00295
Y11 -0.00718 -0.00220 0.00328
Y12 -0.04092 0.01693 0.01587
Ag1 0.00105 0.00037 -0.00012
Ag2 0.00002 -0.00025 0.00028
Au1 0.00045 -0.00049 -0.00003
Au2 -0.00008 0.00000 -0.00007

Br41 moved by 0.00370 0.01454 0.00000; energy -208261.511409
K1 -0.00011 0.00001 0.00022
K2 -0.00005 0.00021 0.00010
Br1 -0.00011 0.00029 0.00008
Br2 0.00013 -0.00034 -0.00040
Br3 0.00012 -0.00013 0.00015
Br4 0.00016 0.00014 -0.00030
Br5 0.00157 -0.00040 0.00049
Br6 0.00022 0.00010 0.00061
Br7 -0.00024 0.00150 -0.00161
Br8 -0.00006 -0.00011 -0.00024
Br9 0.00326 0.00064 -0.00095
Br10 0.00040 0.00047 0.00096
Br11 -0.00002 0.00021 -0.00036
Br12 -0.00006 -0.00015 -0.00039
Br13 -0.00004 0.00028 0.00001
Br14 -0.00007 -0.00006 0.00017
Br15 -0.00015 -0.00033 -0.00042
Br16 -0.00010 0.00049 -0.00017
Br17 0.00009 -0.00031 0.00003
Br18 -0.00024 -0.00028 -0.00008
Br19 0.00005 0.00022 0.00006
Br20 -0.00006 0.00012 0.00000
Br21 0.00328 0.00655 -0.00057
Br22 -0.00014 0.00049 0.00066
Br23 0.00000 0.00039 -0.00028
Br24 0.00007 -0.00009 -0.00033
Br25 0.00300 0.00323 0.00163
Br26 0.00018 0.00063 0.00048
Br27 -0.00003 0.00021 -0.00006
Br28 0.00012 0.00020 -0.00007
Br29 0.00005 0.00058 -0.00006
Br30 0.00013 0.00031 -0.00027
Br31 0.00021 0.00017 0.00054
Br32 -0.00062 0.00416 0.00026
Br33 0.00010 -0.00004 0.00003
Br34 0.00073 -0.00008 -0.00037
Br35 -0.00025 -0.00035 -0.00021
Br36 -0.00063 -0.00008 -0.00402
Br37 -0.00004 -0.00012 -0.00014
Br38 -0.00049 -0.00067 0.00060
Br39 -0.00011 -0.00031 0.00046
Br40 0.00246 -0.00086 -0.00260
Br41 0.00033 -0.07342 0.01331
Br42 -0.00558 0.00535 0.00135
Y1 0.00059 0.00019 0.00104
Y2 -0.00141 -0.00134 -0.00154
Y3 0.00004 0.00012 -0.00008
Y4 -0.00023 -0.00085 -0.00094
Y5 -0.00221 -0.00343 -0.00134
Y6 0.00011 -0.00022 0.00040
Y7 -0.00034 -0.00140 -0.00018
Y8 -0.00001 -0.00026 0.00041
Y9 -0.00037 0.00160 0.00167
Y10 -0.00014 0.00067 0.00008
Y11 0.00960 0.04189 -0.01360
Y12 -0.01347 0.01505 0.00561
Ag1 -0.00015 0.00028 0.00041
Ag2 0.00018 -0.00074 0.00002
Au1 0.00034 -0.00025 -0.00013
Au2 0.00000 -0.00014 -0.00011

Br41 moved by -0.00370 -0.01454 0.00000; energy -208261.511396
K1 0.00012 -0.00004 -0.00019
K2 0.00001 -0.00002 -0.00031
Br1 -0.00002 -0.00003 0.00030
Br2 -0.00034 0.00032 0.00029
Br3 0.00010 -0.00026 0.00017
Br4 -0.00017 0.00008 0.00042
Br5 -0.00155 0.00032 -0.00046
Br6 -0.00029 -0.00018 -0.00026
Br7 0.00037 -0.00134 0.00170
Br8 -0.00010 0.00009 0.00027
Br9 -0.00306 -0.00039 0.00091
Br10 -0.00053 -0.00045 -0.00064
Br11 -0.00003 -0.00039 0.00014
Br12 0.00002 -0.00002 0.00013
Br13 0.00005 -0.00011 -0.00001
Br14 -0.00007 -0.00002 0.00006
Br15 0.00009 0.00019 -0.00005
Br16 -0.00016 0.00029 0.00013
Br17 -0.00009 -0.00004 0.00025
Br18 -0.00003 0.00001 0.00022
Br19 -0.00015 -0.00014 0.00000
Br20 -0.00002 0.00008 0.00031
Br21 -0.00333 -0.00663 0.00059
Br22 0.00008 -0.00048 -0.00058
Br23 -0.00012 -0.00032 -0.00002
Br24 0.00019 -0.00007 0.00007
Br25 -0.00306 -0.00333 -0.00190
Br26 -0.00028 -0.00054 -0.00059
Br27 -0.00013 -0.00027 0.00008
Br28 -0.00004 -0.00031 0.00008
Br29 -0.00016 -0.00028 0.00005
Br30 -0.00032 -0.00042 0.00003
Br31 0.00001 -0.00024 0.00018
Br32 0.00058 -0.00399 -0.00038
Br33 0.00009 0.00025 -0.00010
Br34 -0.00057 0.00024 0.00047
Br35 0.00007 0.00034 0.00035
Br36 0.00071 0.00018 0.00404
Br37 0.00004 0.00006 0.00010
Br38 0.00060 0.00042 -0.00068
Br39 0.00001 0.00041 -0.00036
Br40 -0.00253 0.00101 0.00250
Br41 0.00106 0.07587 -0.01482
Br42 0.00585 -0.00540 -0.00139
Y1 -0.00030 -0.00039 -0.00122
Y2 0.00174 0.00123 0.00129
Y3 0.00021 -0.00020 -0.00021
Y4 0.00042 0.00061 0.00079
Y5 0.00258 0.00351 0.00162
Y6 -0.00008 0.00036 -0.00057
Y7 0.00052 0.00177 0.00037
Y8 0.00000 0.00009 -0.00015
Y9 0.00032 -0.00177 -0.00167
Y10 0.00001 -0.00059 -0.00035
Y11 -0.01071 -0.04476 0.01507
Y12 0.01313 -0.01468 -0.00509
Ag1 0.00045 -0.00037 -0.00035
Ag2 -0.00062 0.00064 -0.00011
Au1 -0.00045 -0.00023 -0.00019
Au2 -0.00010 0.00031 -0.00034

Br41 moved by 0.00171 0.00164 0.01481; energy -208261.511765
K1 0.00015 -0.00002 -0.00037
K2 0.00010 0.00009 -0.00048
Br1 -0.00002 -0.00005 0.00033
Br2 -0.00046 0.00024 0.00038
Br3 0.00009 -0.00020 0.00015
Br4 -0.00032 -0.00016 0.00054
Br5 0.00065 -0.00036 -0.00131
Br6 -0.00011 -0.00009 -0.00009
Br7 0.00022 -0.00111 0.00154
Br8 0.00002 0.00008 0.00045
Br9 -0.00150 -0.00095 -0.00010
Br10 0.00015 -0.00004 0.00002
Br11 0.00001 -0.00016 0.00005
Br12 -0.00003 0.00001 0.00024
Br13 0.00003 0.00007 0.00007
Br14 -0.00006 0.00000 0.00015
Br15 -0.00027 -0.00027 0.00011
Br16 -0.00018 0.00034 -0.00001
Br17 -0.00053 0.00024 0.00073
Br18 -0.00020 -0.00028 0.00003
Br19 -0.00001 0.00002 0.00014
Br20 -0.00005 0.00019 0.00045
Br21 -0.00112 -0.00213 0.00035
Br22 0.00003 -0.00011 -0.00022
Br23 -0.00002 -0.00004 -0.00004
Br24 0.00023 0.00001 0.00028
Br25 0.00034 0.00110 -0.00115
Br26 -0.00006 0.00001 -0.00031
Br27 -0.00011 -0.00001 0.00007
Br28 0.00004 -0.00008 0.00006
Br29 -0.00015 0.00014 -0.00010
Br30 -0.00012 -0.00005 -0.00021
Br31 0.00041 -0.00019 0.00009
Br32 -0.00025 0.00092 -0.00015
Br33 0.00026 0.00053 0.00017
Br34 -0.00150 0.00101 0.00171
Br35 0.00006 0.00019 0.00049
Br36 -0.00024 -0.00272 0.00481
Br37 0.00014 0.00031 0.00050
Br38 -0.00325 0.00293 0.00591
Br39 0.00013 0.00046 0.00090
Br40 -0.00223 -0.00073 0.00174
Br41 0.02119 0.00042 -0.02680
Br42 0.00076 0.00133 -0.00243
Y1 -0.00004 0.00002 -0.00077
Y2 0.00058 -0.00003 0.00131
Y3 -0.00019 -0.00039 -0.00120
Y4 0.00000 -0.00006 -0.00014
Y5 0.00062 -0.00007 0.00154
Y6 -0.00007 0.00030 -0.00063
Y7 0.00017 0.00045 0.00018
Y8 -0.00023 -0.00049 -0.00069
Y9 0.00108 -0.00104 -0.00215
Y10 0.00146 -0.00145 -0.00200
Y11 -0.00224 -0.00467 0.00632
Y12 -0.01353 0.00654 0.00955
Ag1 0.00046 0.00017 0.00006
Ag2 -0.00033 0.00002 0.00016
Au1 0.00007 -0.00026 -0.00007
Au2 -0.00005 0.00009 -0.00013

Br41 moved by -0.00171 -0.00164 -0.01481; energy -208261.511766
K1 -0.00014 -0.00001 0.00041
K2 -0.00015 0.00010 0.00027
Br1 -0.00011 0.00031 0.00005
Br2 0.00025 -0.00025 -0.00049
Br3 0.00013 -0.00018 0.00017
Br4 0.00031 0.00038 -0.00042
Br5 -0.00058 0.00031 0.00136
Br6 0.00004 0.00001 0.00044
Br7 -0.00009 0.00129 -0.00146
Br8 -0.00018 -0.00010 -0.00042
Br9 0.00166 0.00122 0.00008
Br10 -0.00029 0.00005 0.00029
Br11 -0.00006 -0.00002 -0.00026
Br12 -0.00001 -0.00018 -0.00049
Br13 -0.00002 0.00011 -0.00007
Br14 -0.00008 -0.00008 0.00007
Br15 0.00022 0.00014 -0.00057
Br16 -0.00007 0.00044 -0.00003
Br17 0.00054 -0.00060 -0.00046
Br18 -0.00007 0.00001 0.00011
Br19 -0.00009 0.00005 -0.00008
Br20 -0.00003 0.00001 -0.00014
Br21 0.00112 0.00219 -0.00033
Br22 -0.00009 0.00012 0.00032
Br23 -0.00011 0.00012 -0.00025
Br24 0.00002 -0.00017 -0.00054
Br25 -0.00036 -0.00117 0.00092
Br26 -0.00003 0.00008 0.00021
Br27 -0.00006 -0.00005 -0.00005
Br28 0.00003 -0.00003 -0.00005
Br29 0.00005 0.00017 0.00010
Br30 -0.00006 -0.00007 -0.00003
Br31 -0.00020 0.00013 0.00063
Br32 0.00026 -0.00089 0.00000
Br33 -0.00008 -0.00032 -0.00024
Br34 0.00170 -0.00087 -0.00165
Br35 -0.00025 -0.00020 -0.00035
Br36 0.00031 0.00271 -0.00471
Br37 -0.00015 -0.00039 -0.00055
Br38 0.00349 -0.00330 -0.00621
Br39 -0.00023 -0.00035 -0.00077
Br40 0.00215 0.00085 -0.00186
Br41 -0.02099 -0.00059 0.02674
Br42 -0.00063 -0.00122 0.00241
Y1 0.00032 -0.00023 0.00059
Y2 -0.00025 -0.00012 -0.00156
Y3 0.00043 0.00030 0.00091
Y4 0.00020 -0.00019 0.00000
Y5 -0.00028 0.00012 -0.00130
Y6 0.00011 -0.00015 0.00046
Y7 0.00002 -0.00007 -0.00001
Y8 0.00023 0.00033 0.00095
Y9 -0.00112 0.00087 0.00216
Y10 -0.00163 0.00157 0.00177
Y11 0.00208 0.00465 -0.00629
Y12 0.01334 -0.00636 -0.00893
Ag1 -0.00016 -0.00026 -0.00001
Ag2 -0.00012 -0.00013 -0.00026
Au1 -0.00018 -0.00022 -0.00024
Au2 -0.00006 0.00009 -0.00032

Br42 moved by 0.01500 0.00003 0.00001; energy -208261.511504
K1 -0.00023 -0.00005 0.00039
K2 -0.00020 0.00014 0.00030
Br1 -0.00014 0.00021 0.00006
Br2 0.00031 -0.00039 -0.00079
Br3 0.00014 -0.00022 0.00022
Br4 0.00018 0.00040 -0.00046
Br5 0.00266 0.00361 0.00143
Br6 0.00031 0.00020 0.00077
Br7 0.00008 0.00016 0.00007
Br8 -0.00018 -0.00007 -0.00034
Br9 0.00233 0.00354 -0.00049
Br10 -0.00037 0.00041 0.00063
Br11 0.00000 -0.00005 -0.00012
Br12 0.00000 -0.00017 -0.00038
Br13 -0.00012 0.00016 0.00000
Br14 -0.00020 -0.00005 0.00015
Br15 -0.00010 0.00008 -0.00088
Br16 0.00007 0.00039 -0.00009
Br17 0.00036 -0.00046 -0.00035
Br18 0.00002 -0.00008 -0.00007
Br19 -0.00007 0.00005 0.00000
Br20 -0.00004 0.00003 -0.00011
Br21 0.00341 0.00290 -0.00067
Br22 0.00002 0.00045 0.00050
Br23 -0.00004 0.00008 -0.00020
Br24 -0.00002 -0.00014 -0.00050
Br25 0.00531 0.00143 0.00190
Br26 0.00024 0.00035 0.00037
Br27 -0.00027 0.00001 0.00006
Br28 -0.00013 0.00002 0.00000
Br29 0.00045 -0.00038 0.00007
Br30 0.00413 -0.00112 0.00012
Br31 0.00074 0.00003 0.00056
Br32 0.00042 0.00025 -0.00002
Br33 -0.00025 -0.00026 -0.00091
Br34 0.00361 0.00152 -0.00358
Br35 -0.00035 -0.00031 -0.00047
Br36 -0.00063 -0.00131 -0.00364
Br37 -0.00023 -0.00019 -0.00049
Br38 -0.00117 -0.00039 -0.00124
Br39 -0.00034 -0.00040 -0.00031
Br40 0.00502 -0.00369 -0.00479
Br41 -0.00260 -0.00523 0.00154
Br42 -0.05866 0.00951 0.02449
Y1 -0.00003 -0.00020 0.00035
Y2 -0.00132 -0.00213 -0.00134
Y3 0.00053 0.00029 0.00062
Y4 0.00027 -0.00039 -0.00038
Y5 -0.00287 -0.00235 -0.00069
Y6 0.00010 0.00000 0.00027
Y7 0.00018 -0.00012 -0.00033
Y8 0.00067 0.00016 0.00114
Y9 0.00012 0.00093 0.00315
Y10 0.00014 0.00060 0.00247
Y11 0.03261 -0.01296 -0.01332
Y12 0.00752 0.00552 -0.00390
Ag1 -0.00045 -0.00053 0.00034
Ag2 -0.00042 -0.00015 -0.00013
Au1 -0.00050 0.00004 -0.00034
Au2 -0.00003 0.00033 -0.00063

Br42 moved by -0.01500 -0.00003 -0.00001; energy -208261.511492
K1 0.00024 0.00002 -0.00036
K2 0.00015 0.00006 -0.00051
Br1 0.00001 0.00004 0.00032
Br2 -0.00052 0.00038 0.00068
Br3 0.00008 -0.00016 0.00010
Br4 -0.00019 -0.00018 0.00059
Br5 -0.00259 -0.00362 -0.00138
Br6 -0.00038 -0.00028 -0.00042
Br7 0.00006 -0.00003 0.00006
Br8 0.00002 0.00005 0.00037
Br9 -0.00218 -0.00332 0.00048
Br10 0.00022 -0.00040 -0.00033
Br11 -0.00005 -0.00013 -0.00010
Br12 -0.00004 0.00000 0.00013
Br13 0.00013 0.00002 0.00000
Br14 0.00006 -0.00003 0.00007
Br15 0.00004 -0.00021 0.00041
Br16 -0.00032 0.00040 0.00006
Br17 -0.00036 0.00010 0.00061
Br18 -0.00028 -0.00018 0.00021
Br19 -0.00003 0.00003 0.00007
Br20 -0.00005 0.00017 0.00043
Br21 -0.00348 -0.00291 0.00071
Br22 -0.00008 -0.00045 -0.00042
Br23 -0.00009 0.00000 -0.00010
Br24 0.00028 -0.00001 0.00024
Br25 -0.00545 -0.00150 -0.00217
Br26 -0.00033 -0.00026 -0.00047
Br27 0.00011 -0.00007 -0.00004
Br28 0.00020 -0.00013 0.00000
Br29 -0.00056 0.00068 -0.00007
Br30 -0.00416 0.00097 -0.00033
Br31 -0.00052 -0.00009 0.00016
Br32 -0.00042 -0.00023 -0.00012
Br33 0.00043 0.00047 0.00084
Br34 -0.00332 -0.00134 0.00355
Br35 0.00017 0.00030 0.00061
Br36 0.00073 0.00138 0.00362
Br37 0.00022 0.00012 0.00044
Br38 0.00129 0.00008 0.00115
Br39 0.00025 0.00050 0.00041
Br40 -0.00516 0.00388 0.00473
Br41 0.00299 0.00513 -0.00164
Br42 0.06082 -0.01066 -0.02571
Y1 0.00030 -0.00002 -0.00052
Y2 0.00167 0.00197 0.00111
Y3 -0.00028 -0.00038 -0.00091
Y4 -0.00007 0.00015 0.00024
Y5 0.00322 0.00246 0.00095
Y6 -0.00007 0.00015 -0.00044
Y7 0.00000 0.00051 0.00050
Y8 -0.00067 -0.00033 -0.00088
Y9 -0.00019 -0.00110 -0.00317
Y10 -0.00025 -0.00050 -0.00270
Y11 -0.03479 0.01387 0.01467
Y12 -0.00788 -0.00517 0.00433
Ag1 0.00075 0.00043 -0.00029
Ag2 -0.00003 0.00004 0.00004
Au1 0.00039 -0.00052 0.00003
Au2 -0.00007 -0.00015 0.00017

Br42 moved by 0.00370 0.01454 0.00000; energy -208261.511339
K1 -0.00002 0.00008 0.00019
K2 -0.00013 0.00017 0.00011
Br1 -0.00015 0.00000 0.00004
Br2 0.00001 -0.00015 -0.00021
Br3 0.00012 -0.00014 0.00006
Br4 -0.00001 -0.00004 -0.00005
Br5 0.00342 0.00338 0.00209
Br6 0.00019 0.00047 0.00077
Br7 0.00010 0.00042 -0.00001
Br8 -0.00016 0.00000 -0.00025
Br9 0.00378 0.00677 -0.00092
Br10 -0.00020 0.00050 0.00076
Br11 0.00011 0.00013 -0.00006
Br12 -0.00004 -0.00008 -0.00031
Br13 0.00007 0.00031 -0.00007
Br14 -0.00004 0.00015 0.00006
Br15 0.00002 -0.00019 -0.00064
Br16 0.00000 0.00056 -0.00011
Br17 0.00023 -0.00055 -0.00017
Br18 -0.00011 -0.00002 -0.00006
Br19 -0.00003 0.00030 -0.00016
Br20 -0.00009 0.00007 -0.00002
Br21 0.00307 0.00078 -0.00060
Br22 0.00040 0.00050 0.00088
Br23 -0.00013 0.00084 -0.00096
Br24 0.00015 -0.00014 -0.00030
Br25 0.00198 -0.00036 0.00046
Br26 0.00018 0.00028 0.00038
Br27 -0.00008 -0.00003 0.00008
Br28 -0.00002 0.00023 0.00001
Br29 -0.00051 0.00364 -0.00005
Br30 0.00002 0.00025 -0.00018
Br31 0.00060 0.00046 0.00048
Br32 0.00003 0.00055 -0.00016
Br33 0.00002 -0.00022 0.00088
Br34 0.00256 -0.00075 -0.00223
Br35 -0.00014 -0.00011 -0.00008
Br36 -0.00055 -0.00061 0.00063
Br37 -0.00016 -0.00043 -0.00027
Br38 -0.00045 -0.00035 -0.00439
Br39 -0.00006 -0.00011 0.00005
Br40 0.00102 -0.00034 -0.00078
Br41 -0.00568 0.00539 0.00146
Br42 -0.00538 -0.08276 0.01467
Y1 0.00019 -0.00043 0.00041
Y2 -0.00215 -0.00366 -0.00180
Y3 0.00017 -0.00014 0.00022
Y4 -0.00019 -0.00156 -0.00035
Y5 -0.00158 -0.00160 -0.00111
Y6 0.00036 0.00024 0.00093
Y7 -0.00024 -0.00066 -0.00089
Y8 -0.00018 -0.00004 -0.00005
Y9 -0.00019 0.00046 0.00044
Y10 -0.00043 0.00226 0.00128
Y11 -0.01256 0.01458 0.00574
Y12 0.01305 0.05275 -0.01605
Ag1 -0.00045 -0.00011 0.00042
Ag2 -0.00016 -0.00057 -0.00016
Au1 0.00033 -0.00030 -0.00001
Au2 0.00012 -0.00006 -0.00001

Br42 moved by -0.00370 -0.01454 0.00000; energy -208261.511354
K1 0.00002 -0.00011 -0.00016
K2 0.00009 0.00003 -0.00031
Br1 0.00003 0.00027 0.00034
Br2 -0.00020 0.00013 0.00009
Br3 0.00010 -0.00024 0.00026
Br4 0.00001 0.00027 0.00016
Br5 -0.00331 -0.00338 -0.00200
Br6 -0.00025 -0.00055 -0.00041
Br7 0.00003 -0.00028 0.00013
Br8 0.00000 -0.00002 0.00027
Br9 -0.00356 -0.00640 0.00090
Br10 0.00005 -0.00049 -0.00044
Br11 -0.00016 -0.00032 -0.00015
Br12 0.00001 -0.00010 0.00005
Br13 -0.00006 -0.00014 0.00007
Br14 -0.00010 -0.00024 0.00017
Br15 -0.00008 0.00006 0.00017
Br16 -0.00024 0.00022 0.00007
Br17 -0.00022 0.00019 0.00043
Br18 -0.00016 -0.00024 0.00020
Br19 -0.00007 -0.00022 0.00022
Br20 0.00001 0.00013 0.00033
Br21 -0.00313 -0.00075 0.00064
Br22 -0.00049 -0.00051 -0.00080
Br23 0.00001 -0.00078 0.00068
Br24 0.00010 -0.00001 0.00004
Br25 -0.00195 0.00034 -0.00068
Br26 -0.00027 -0.00018 -0.00048
Br27 -0.00008 -0.00003 -0.00006
Br28 0.00009 -0.00033 0.00000
Br29 0.00045 -0.00345 0.00004
Br30 -0.00021 -0.00036 -0.00006
Br31 -0.00037 -0.00052 0.00025
Br32 -0.00001 -0.00051 0.00002
Br33 0.00017 0.00043 -0.00096
Br34 -0.00232 0.00086 0.00225
Br35 -0.00005 0.00009 0.00021
Br36 0.00063 0.00065 -0.00070
Br37 0.00015 0.00036 0.00022
Br38 0.00057 0.00005 0.00423
Br39 -0.00004 0.00020 0.00004
Br40 -0.00101 0.00043 0.00061
Br41 0.00591 -0.00540 -0.00153
Br42 0.00434 0.07976 -0.01322
Y1 0.00009 0.00022 -0.00058
Y2 0.00246 0.00351 0.00151
Y3 0.00008 0.00007 -0.00050
Y4 0.00039 0.00132 0.00020
Y5 0.00193 0.00164 0.00135
Y6 -0.00033 -0.00011 -0.00109
Y7 0.00043 0.00104 0.00108
Y8 0.00018 -0.00012 0.00033
Y9 0.00012 -0.00060 -0.00038
Y10 0.00028 -0.00215 -0.00149
Y11 0.01240 -0.01487 -0.00563
Y12 -0.01224 -0.04938 0.01514
Ag1 0.00075 0.00002 -0.00037
Ag2 -0.00030 0.00047 0.00006
Au1 -0.00045 -0.00018 -0.00031
Au2 -0.00023 0.00023 -0.00044

Br42 moved by 0.00171 0.00164 0.01481; energy -208261.511765
K1 0.00016 0.00001 -0.00035
K2 0.00010 0.00007 -0.00051
Br1 -0.00008 -0.00009 0.00021
Br2 -0.00063 0.00041 0.00062
Br3 0.00010 -0.00020 0.00013
Br4 -0.00031 -0.00022 0.00048
Br5 0.00052 0.00135 -0.00097
Br6 -0.00010 -0.00002 -0.00007
Br7 0.00012 0.00001 0.00009
Br8 0.00006 0.00005 0.00049
Br9 -0.00099 -0.00170 0.00040
Br10 -0.00001 -0.00008 -0.00009
Br11 -0.00001 -0.00012 -0.00003
Br12 -0.00003 0.00001 0.00019
Br13 0.00002 0.00009 0.00006
Br14 -0.00009 0.00001 0.00017
Br15 -0.00026 -0.00024 0.00021
Br16 -0.00020 0.00036 0.00001
Br17 -0.00038 0.00007 0.00053
Br18 -0.00017 -0.00027 0.00021
Br19 -0.00001 0.00001 0.00017
Br20 -0.00006 0.00019 0.00051
Br21 -0.00171 -0.00124 -0.00014
Br22 0.00015 -0.00005 -0.00013
Br23 -0.00003 -0.00037 0.00045
Br24 0.00023 0.00003 0.00030
Br25 0.00090 -0.00030 -0.00136
Br26 -0.00010 -0.00003 -0.00031
Br27 -0.00006 0.00001 0.00002
Br28 0.00009 -0.00008 0.00005
Br29 -0.00023 0.00069 -0.00017
Br30 0.00073 -0.00012 -0.00021
Br31 0.00000 -0.00013 0.00000
Br32 -0.00009 -0.00003 -0.00017
Br33 0.00020 0.00076 0.00138
Br34 -0.00196 -0.00081 0.00143
Br35 0.00007 0.00034 0.00064
Br36 -0.00341 0.00341 0.00691
Br37 0.00014 0.00016 0.00039
Br38 -0.00039 -0.00291 0.00472
Br39 0.00014 0.00050 0.00032
Br40 -0.00177 0.00146 0.00195
Br41 0.00093 0.00107 -0.00246
Br42 0.01930 -0.00032 -0.02653
Y1 0.00010 0.00014 -0.00060
Y2 0.00041 -0.00031 0.00130
Y3 -0.00013 -0.00050 -0.00105
Y4 0.00012 0.00001 -0.00006
Y5 0.00082 0.00010 0.00156
Y6 -0.00014 0.00027 -0.00072
Y7 -0.00002 0.00025 0.00013
Y8 -0.00038 -0.00043 -0.00095
Y9 0.00152 -0.00138 -0.00225
Y10 0.00125 -0.00104 -0.00211
Y11 -0.01222 0.00573 0.00886
Y12 -0.00232 -0.00464 0.00643
Ag1 0.00043 0.00028 -0.00001
Ag2 -0.00023 -0.00003 0.00010
Au1 0.00006 -0.00027 -0.00006
Au2 -0.00016 0.00010 -0.00010

Br42 moved by -0.00171 -0.00164 -0.01481; energy -208261.511765
K1 -0.00016 -0.00004 0.00039
K2 -0.00015 0.00013 0.00031
Br1 -0.00005 0.00034 0.00017
Br2 0.00042 -0.00042 -0.00073
Br3 0.00012 -0.00019 0.00019
Br4 0.00030 0.00044 -0.00036
Br5 -0.00045 -0.00139 0.00102
Br6 0.00003 -0.00006 0.00043
Br7 0.00001 0.00013 0.00004
Br8 -0.00022 -0.00007 -0.00046
Br9 0.00113 0.00192 -0.00042
Br10 -0.00013 0.00009 0.00039
Br11 -0.00004 -0.00006 -0.00018
Br12 -0.00001 -0.00018 -0.00044
Br13 -0.00001 0.00009 -0.00007
Br14 -0.00005 -0.00009 0.00006
Br15 0.00021 0.00012 -0.00068
Br16 -0.00005 0.00042 -0.00004
Br17 0.00039 -0.00043 -0.00027
Br18 -0.00010 0.00001 -0.00007
Br19 -0.00010 0.00007 -0.00011
Br20 -0.00002 0.00000 -0.00020
Br21 0.00170 0.00127 0.00015
Br22 -0.00021 0.00005 0.00022
Br23 -0.00010 0.00043 -0.00073
Br24 0.00003 -0.00018 -0.00057
Br25 -0.00093 0.00025 0.00113
Br26 0.00001 0.00012 0.00021
Br27 -0.00010 -0.00007 0.00000
Br28 -0.00002 -0.00003 -0.00004
Br29 0.00012 -0.00038 0.00017
Br30 -0.00091 0.00000 -0.00003
Br31 0.00021 0.00007 0.00072
Br32 0.00011 0.00006 0.00003
Br33 -0.00001 -0.00058 -0.00151
Br34 0.00220 0.00095 -0.00139
Br35 -0.00025 -0.00035 -0.00050
Br36 0.00338 -0.00323 -0.00673
Br37 -0.00015 -0.00023 -0.00044
Br38 0.00053 0.00272 -0.00497
Br39 -0.00024 -0.00039 -0.00023
Br40 0.00174 -0.00134 -0.00209
Br41 -0.00057 -0.00122 0.00236
Br42 -0.01889 0.00045 0.02645
Y1 0.00018 -0.00035 0.00043
Y2 -0.00007 0.00017 -0.00154
Y3 0.00038 0.00042 0.00077
Y4 0.00007 -0.00025 -0.00007
Y5 -0.00047 -0.00003 -0.00132
Y6 0.00017 -0.00012 0.00056
Y7 0.00020 0.00014 0.00005
Y8 0.00039 0.00027 0.00121
Y9 -0.00154 0.00121 0.00226
Y10 -0.00141 0.00115 0.00188
Y11 0.01187 -0.00583 -0.00882
Y12 0.00199 0.00462 -0.00582
Ag1 -0.00013 -0.00038 0.00006
Ag2 -0.00022 -0.00008 -0.00020
Au1 -0.00018 -0.00021 -0.00026
Au2 0.00005 0.00008 -0.00036

Y1 moved by 0.01500 0.00003 0.00001; energy -208261.511073
K1 -0.00006 -0.00005 -0.00004
K2 0.00142 0.00459 0.00173
Br1 -0.00024 0.00035 0.00019
Br2 0.00000 -0.00064 -0.00072
Br3 -0.00007 -0.00004 0.00006
Br4 0.00012 -0.00030 0.00037
Br5 -0.00042 -0.00032 0.00006
Br6 -0.00043 0.00016 0.00088
Br7 0.01986 0.00075 0.01891
Br8 0.03720 -0.01329 -0.00778
Br9 -0.00112 -0.00025 0.00042
Br10 -0.00057 0.00022 0.00094
Br11 0.00561 0.01172 -0.00537
Br12 0.02120 -0.00009 0.01538
Br13 0.00001 -0.00037 0.00138
Br14 -0.00015 -0.00033 0.00160
Br15 -0.00272 -0.00230 -0.00098
Br16 0.03961 -0.02020 -0.01007
Br17 0.00006 -0.00095 -0.00005
Br18 0.00634 0.01362 -0.00657
Br19 -0.00061 -0.00046 0.00015
Br20 -0.00125 0.00063 -0.00021
Br21 0.00011 -0.00013 0.00002
Br22 -0.00053 -0.00122 -0.00192
Br23 -0.00042 -0.00025 -0.00008
Br24 -0.00064 0.00006 0.00000
Br25 0.00016 -0.00041 0.00023
Br26 0.00198 -0.00104 -0.00125
Br27 -0.00136 -0.00176 0.00068
Br28 -0.00229 -0.00098 0.00089
Br29 -0.00024 0.00019 0.00066
Br30 0.00016 -0.00004 -0.00038
Br31 -0.00038 -0.00004 0.00340
Br32 0.00049 -0.00029 -0.00038
Br33 -0.00054 0.00079 -0.00074
Br34 -0.00067 -0.00005 0.00002
Br35 0.00164 0.00044 0.00061
Br36 0.00013 0.00006 0.00014
Br37 -0.00060 0.00061 -0.00062
Br38 -0.00109 0.00013 -0.00046
Br39 0.00165 0.00021 0.00117
Br40 0.00030 0.00004 0.00027
Br41 0.00006 0.00044 -0.00027
Br42 -0.00009 0.00012 -0.00004
Y1 -0.11642 -0.00975 0.00474
Y2 0.00268 -0.00047 -0.00232
Y3 -0.01763 0.00065 -0.01213
Y4 0.00192 0.00051 -0.00189
Y5 -0.00093 0.00123 0.00083
Y6 0.00186 0.00015 0.00047
Y7 0.00719 0.01319 0.00488
Y8 0.00326 -0.00084 0.00031
Y9 -0.00114 0.00059 -0.00046
Y10 0.00237 0.00060 0.00065
Y11 -0.00067 -0.00034 -0.00035
Y12 0.00197 0.00015 0.00091
Ag1 0.00368 0.00493 -0.00253
Ag2 -0.00944 0.00050 -0.00495
Au1 -0.00027 -0.00027 -0.00035
Au2 -0.00008 -0.00017 -0.00004

Y1 moved by -0.01500 -0.00003 -0.00001; energy -208261.511068
K1 0.00007 0.00002 0.00007
K2 -0.00145 -0.00442 -0.00194
Br1 0.00011 -0.00010 0.00020
Br2 -0.00021 0.00062 0.00060
Br3 0.00029 -0.00035 0.00026
Br4 -0.00013 0.00052 -0.00026
Br5 0.00049 0.00028 -0.00001
Br6 0.00036 -0.00024 -0.00053
Br7 -0.01942 -0.00042 -0.01796
Br8 -0.03577 0.01230 0.00667
Br9 0.00128 0.00051 -0.00044
Br10 0.00042 -0.00021 -0.00063
Br11 -0.00576 -0.01187 0.00517
Br12 -0.02133 -0.00019 -0.01622
Br13 0.00001 0.00055 -0.00137
Br14 0.00001 0.00025 -0.00138
Br15 0.00265 0.00219 0.00050
Br16 -0.04194 0.02226 0.01118
Br17 -0.00007 0.00060 0.00032
Br18 -0.00651 -0.01380 0.00666
Br19 0.00050 0.00053 -0.00008
Br20 0.00117 -0.00043 0.00053
Br21 -0.00011 0.00015 -0.00001
Br22 0.00047 0.00123 0.00202
Br23 0.00030 0.00032 -0.00021
Br24 0.00089 -0.00022 -0.00026
Br25 -0.00017 0.00035 -0.00046
Br26 -0.00208 0.00112 0.00115
Br27 0.00120 0.00169 -0.00067
Br28 0.00238 0.00085 -0.00089
Br29 0.00013 0.00011 -0.00067
Br30 -0.00035 -0.00008 0.00014
Br31 0.00060 0.00000 -0.00267
Br32 -0.00048 0.00032 0.00024
Br33 0.00073 -0.00058 0.00066
Br34 0.00089 0.00017 0.00002
Br35 -0.00181 -0.00044 -0.00047
Br36 -0.00007 0.00002 -0.00014
Br37 0.00059 -0.00068 0.00057
Br38 0.00122 -0.00041 0.00030
Br39 -0.00173 -0.00011 -0.00107
Br40 -0.00034 0.00010 -0.00040
Br41 0.00028 -0.00054 0.00018
Br42 0.00024 -0.00005 0.00002
Y1 0.11698 0.00899 -0.00515
Y2 -0.00235 0.00031 0.00208
Y3 0.01780 -0.00073 0.01183
Y4 -0.00173 -0.00076 0.00175
Y5 0.00129 -0.00115 -0.00059
Y6 -0.00183 0.00000 -0.00065
Y7 -0.00703 -0.01270 -0.00470
Y8 -0.00328 0.00070 -0.00005
Y9 0.00109 -0.00075 0.00047
Y10 -0.00251 -0.00052 -0.00087
Y11 0.00052 0.00022 0.00050
Y12 -0.00230 0.00001 -0.00041
Ag1 -0.00333 -0.00506 0.00257
Ag2 0.00901 -0.00061 0.00489
Au1 0.00015 -0.00022 0.00003
Au2 -0.00002 0.00035 -0.00041

Y1 moved by 0.00370 0.01454 0.00000; energy -208261.510919
K1 -0.00025 0.00113 -0.00034
K2 0.00486 0.00572 0.00443
Br1 -0.00017 -0.00012 0.00050
Br2 -0.00020 -0.00066 -0.00094
Br3 -0.00010 0.00010 0.00005
Br4 -0.00046 -0.00174 0.00090
Br5 0.00020 0.00022 0.00018
Br6 0.00000 0.00022 0.00002
Br7 0.00859 0.00602 0.00676
Br8 -0.00644 0.00675 0.00324
Br9 -0.00020 0.00078 -0.00037
Br10 -0.00036 0.00025 0.00000
Br11 0.00933 0.04168 -0.02208
Br12 0.00736 0.00497 0.00709
Br13 0.00040 0.00147 -0.00079
Br14 0.00093 0.00015 -0.00081
Br15 -0.00204 -0.00124 -0.00028
Br16 -0.00668 0.01095 0.00280
Br17 0.00077 -0.00281 -0.00043
Br18 0.00824 0.05462 -0.02281
Br19 0.00007 0.00070 -0.00011
Br20 0.00014 0.00003 0.00079
Br21 -0.00035 -0.00072 -0.00027
Br22 -0.00109 -0.00122 -0.00383
Br23 0.00015 0.00046 -0.00003
Br24 -0.00038 -0.00004 0.00059
Br25 -0.00026 -0.00139 0.00044
Br26 0.00039 -0.00127 -0.00334
Br27 -0.00224 -0.00369 0.00073
Br28 -0.00318 -0.00110 0.00062
Br29 0.00007 0.00066 -0.00026
Br30 0.00016 -0.00043 -0.00053
Br31 -0.00010 0.00243 0.00192
Br32 0.00018 -0.00020 -0.00044
Br33 -0.00064 -0.00123 -0.00024
Br34 -0.00073 -0.00060 0.00040
Br35 -0.00034 -0.00087 -0.00134
Br36 0.00006 -0.00023 -0.00015
Br37 -0.00054 -0.00147 0.00001
Br38 0.00088 -0.00027 0.00047
Br39 -0.00058 -0.00053 -0.00113
Br40 -0.00002 -0.00015 -0.00015
Br41 0.00008 0.00037 0.00000
Br42 -0.00005 -0.00025 0.00027
Y1 -0.03765 -0.13156 0.00204
Y2 0.00129 -0.00163 0.00000
Y3 -0.00300 0.00036 0.00758
Y4 0.00001 -0.00124 0.00074
Y5 0.00058 0.00320 0.00313
Y6 0.00038 -0.00143 -0.00208
Y7 0.01682 0.01236 0.01832
Y8 0.00180 0.00368 -0.00043
Y9 0.00079 0.00273 0.00094
Y10 -0.00060 0.00516 0.00113
Y11 -0.00047 0.00031 -0.00071
Y12 0.00005 -0.00134 -0.00174
Ag1 0.00714 -0.00636 -0.00252
Ag2 -0.00253 -0.00143 0.00214
Au1 0.00000 -0.00029 -0.00004
Au2 -0.00006 0.00001 -0.00001

Y1 moved by -0.00370 -0.01454 0.00000; energy -208261.510919
K1 0.00025 -0.00116 0.00037
K2 -0.00497 -0.00558 -0.00470
Br1 0.00004 0.00037 -0.00012
Br2 0.00000 0.00064 0.00083
Br3 0.00032 -0.00049 0.00027
Br4 0.00045 0.00194 -0.00078
Br5 -0.00014 -0.00028 -0.00013
Br6 -0.00006 -0.00030 0.00033
Br7 -0.00850 -0.00594 -0.00666
Br8 0.00614 -0.00661 -0.00313
Br9 0.00036 -0.00051 0.00036
Br10 0.00021 -0.00024 0.00030
Br11 -0.00831 -0.03886 0.02073
Br12 -0.00733 -0.00510 -0.00731
Br13 -0.00038 -0.00128 0.00077
Br14 -0.00106 -0.00024 0.00103
Br15 0.00200 0.00110 -0.00019
Br16 0.00661 -0.01041 -0.00287
Br17 -0.00075 0.00243 0.00069
Br18 -0.00951 -0.05835 0.02488
Br19 -0.00018 -0.00062 0.00017
Br20 -0.00022 0.00017 -0.00047
Br21 0.00034 0.00074 0.00028
Br22 0.00102 0.00122 0.00389
Br23 -0.00027 -0.00038 -0.00027
Br24 0.00063 -0.00012 -0.00084
Br25 0.00024 0.00133 -0.00068
Br26 -0.00048 0.00138 0.00321
Br27 0.00207 0.00364 -0.00071
Br28 0.00322 0.00100 -0.00061
Br29 -0.00018 -0.00035 0.00026
Br30 -0.00034 0.00031 0.00029
Br31 0.00032 -0.00251 -0.00120
Br32 -0.00017 0.00024 0.00029
Br33 0.00082 0.00144 0.00016
Br34 0.00096 0.00072 -0.00036
Br35 0.00015 0.00083 0.00148
Br36 0.00000 0.00031 0.00014
Br37 0.00053 0.00140 -0.00005
Br38 -0.00075 -0.00001 -0.00062
Br39 0.00047 0.00061 0.00121
Br40 -0.00003 0.00028 0.00002
Br41 0.00026 -0.00048 -0.00009
Br42 0.00020 0.00032 -0.00029
Y1 0.03773 0.13178 -0.00317
Y2 -0.00095 0.00148 -0.00025
Y3 0.00323 -0.00038 -0.00778
Y4 0.00018 0.00099 -0.00087
Y5 -0.00023 -0.00313 -0.00287
Y6 -0.00034 0.00156 0.00190
Y7 -0.01643 -0.01185 -0.01794
Y8 -0.00178 -0.00384 0.00069
Y9 -0.00083 -0.00287 -0.00093
Y10 0.00044 -0.00505 -0.00136
Y11 0.00033 -0.00043 0.00086
Y12 -0.00038 0.00152 0.00224
Ag1 -0.00685 0.00631 0.00257
Ag2 0.00207 0.00130 -0.00227
Au1 -0.00011 -0.00020 -0.00027
Au2 -0.00004 0.00017 -0.00044

Y1 moved by 0.00171 0.00164 0.01481; energy -208261.511008
K1 0.00019 0.00022 -0.00043
K2 0.00242 0.00499 -0.00358
Br1 0.00005 0.00033 -0.00030
Br2 -0.00042 -0.00142 -0.00094
Br3 0.00004 0.00037 -0.00113
Br4 -0.00016 -0.00041 -0.00019
Br5 0.00002 0.00025 -0.00092
Br6 0.00061 -0.00053 -0.00240
Br7 0.02173 -0.00210 0.03547
Br8 -0.01336 0.00736 0.01153
Br9 -0.00035 0.00061 -0.00132
Br10 0.00027 -0.00059 -0.00236
Br11 0.00179 -0.00568 0.01154
Br12 0.02502 0.00227 0.03745
Br13 0.00280 0.00104 -0.00277
Br14 0.00303 -0.00045 -0.00223
Br15 0.00113 0.00038 0.00201
Br16 -0.01206 0.00898 0.00932
Br17 -0.00054 -0.00003 0.00135
Br18 -0.00358 -0.01895 0.01448
Br19 -0.00009 0.00075 -0.00118
Br20 -0.00088 0.00056 0.00158
Br21 -0.00044 -0.00010 -0.00110
Br22 -0.00040 -0.00152 -0.00065
Br23 0.00013 0.00064 -0.00100
Br24 0.00024 0.00016 0.00103
Br25 -0.00038 -0.00039 -0.00108
Br26 -0.00038 -0.00207 -0.00085
Br27 -0.00128 -0.00152 0.00185
Br28 -0.00133 -0.00133 0.00180
Br29 0.00029 0.00011 -0.00065
Br30 0.00033 -0.00038 -0.00097
Br31 0.00184 -0.00043 -0.00187
Br32 0.00011 -0.00071 -0.00086
Br33 0.00030 -0.00025 0.00125
Br34 0.00035 0.00038 0.00056
Br35 -0.00080 -0.00322 -0.00116
Br36 0.00009 -0.00068 -0.00201
Br37 0.00017 -0.00063 0.00142
Br38 -0.00072 0.00052 0.00080
Br39 -0.00134 -0.00188 -0.00343
Br40 -0.00011 -0.00050 -0.00201
Br41 0.00037 0.00113 -0.00088
Br42 0.00047 0.00041 -0.00059
Y1 -0.00925 -0.01414 -0.12376
Y2 -0.00186 0.00107 0.00554
Y3 -0.01138 0.00973 0.01864
Y4 -0.00260 -0.00027 0.00564
Y5 0.00007 0.00199 0.00406
Y6 0.00029 -0.00206 0.00085
Y7 0.00453 0.01591 -0.01189
Y8 0.00140 0.00122 -0.00485
Y9 0.00064 0.00317 0.00398
Y10 0.00031 -0.00022 -0.00397
Y11 -0.00032 -0.00047 0.00391
Y12 0.00035 -0.00190 0.00190
Ag1 -0.00275 -0.00208 -0.00016
Ag2 -0.00453 0.00286 0.00401
Au1 -0.00001 -0.00001 0.00035
Au2 -0.00005 -0.00049 0.00116

Y1 moved by -0.00171 -0.00164 -0.01481; energy -208261.511004
K1 -0.00018 -0.00026 0.00047
K2 -0.00247 -0.00482 0.00342
Br1 -0.00018 -0.00007 0.00068
Br2 0.00021 0.00142 0.00083
Br3 0.00019 -0.00077 0.00146
Br4 0.00016 0.00064 0.00030
Br5 0.00005 -0.00030 0.00097
Br6 -0.00068 0.00045 0.00276
Br7 -0.02000 0.00267 -0.03329
Br8 0.01349 -0.00753 -0.01157
Br9 0.00051 -0.00034 0.00132
Br10 -0.00042 0.00060 0.00267
Br11 -0.00190 0.00524 -0.01162
Br12 -0.02669 -0.00289 -0.04055
Br13 -0.00281 -0.00086 0.00277
Br14 -0.00319 0.00038 0.00247
Br15 -0.00120 -0.00051 -0.00249
Br16 0.01171 -0.00817 -0.00935
Br17 0.00054 -0.00033 -0.00109
Br18 0.00324 0.01859 -0.01458
Br19 -0.00002 -0.00068 0.00124
Br20 0.00081 -0.00037 -0.00127
Br21 0.00043 0.00012 0.00111
Br22 0.00034 0.00152 0.00075
Br23 -0.00026 -0.00057 0.00070
Br24 0.00002 -0.00032 -0.00130
Br25 0.00036 0.00033 0.00085
Br26 0.00029 0.00216 0.00076
Br27 0.00112 0.00145 -0.00182
Br28 0.00140 0.00121 -0.00179
Br29 -0.00039 0.00020 0.00064
Br30 -0.00051 0.00026 0.00073
Br31 -0.00161 0.00037 0.00262
Br32 -0.00010 0.00074 0.00072
Br33 -0.00012 0.00047 -0.00133
Br34 -0.00013 -0.00026 -0.00051
Br35 0.00061 0.00323 0.00130
Br36 -0.00003 0.00077 0.00201
Br37 -0.00018 0.00056 -0.00148
Br38 0.00085 -0.00080 -0.00094
Br39 0.00125 0.00199 0.00353
Br40 0.00006 0.00064 0.00189
Br41 -0.00003 -0.00124 0.00079
Br42 -0.00033 -0.00034 0.00057
Y1 0.00942 0.01441 0.12472
Y2 0.00219 -0.00124 -0.00581
Y3 0.01179 -0.00995 -0.01913
Y4 0.00280 0.00003 -0.00579
Y5 0.00030 -0.00191 -0.00384
Y6 -0.00026 0.00222 -0.00100
Y7 -0.00433 -0.01546 0.01197
Y8 -0.00141 -0.00138 0.00514
Y9 -0.00069 -0.00335 -0.00397
Y10 -0.00045 0.00033 0.00374
Y11 0.00018 0.00034 -0.00378
Y12 -0.00067 0.00206 -0.00143
Ag1 0.00310 0.00200 0.00018
Ag2 0.00401 -0.00292 -0.00408
Au1 -0.00010 -0.00047 -0.00067
Au2 -0.00006 0.00068 -0.00162

Y2 moved by 0.01500 0.00003 0.00001; energy -208261.511058
K1 -0.00022 -0.00002 0.00003
K2 -0.00028 -0.00007 -0.00033
Br1 0.00023 -0.00046 0.00025
Br2 -0.00059 0.00040 -0.00038
Br3 0.00041 -0.00065 -0.00040
Br4 -0.00017 0.00030 -0.00002
Br5 0.00729 0.01294 -0.00574
Br6 0.02388 -0.00068 0.02237
Br7 -0.00162 -0.00037 0.00079
Br8 -0.00068 0.00019 0.00088
Br9 0.01824 -0.00029 0.01892
Br10 0.03743 -0.01276 -0.00811
Br11 -0.00054 -0.00051 -0.00007
Br12 -0.00040 0.00010 0.00058
Br13 0.00002 -0.00017 0.00154
Br14 0.00006 -0.00046 0.00143
Br15 -0.00003 -0.00067 -0.00139
Br16 -0.00034 0.00013 0.00266
Br17 0.00039 -0.00046 -0.00006
Br18 -0.00174 -0.00009 0.00205
Br19 0.00153 0.00027 0.00110
Br20 0.00026 0.00003 0.00039
Br21 -0.00080 0.00043 -0.00064
Br22 -0.00168 0.00039 -0.00030
Br23 0.00165 0.00056 0.00039
Br24 0.00024 -0.00009 -0.00012
Br25 -0.00062 0.00043 -0.00062
Br26 -0.00118 -0.00002 0.00032
Br27 -0.00030 0.00005 0.00002
Br28 -0.00021 0.00047 -0.00015
Br29 0.00248 0.00660 -0.00178
Br30 -0.00031 -0.00149 0.00001
Br31 0.04016 -0.02399 -0.01781
Br32 -0.00097 -0.00129 -0.00001
Br33 0.00018 -0.00028 0.00017
Br34 0.00199 -0.00112 -0.00141
Br35 -0.00045 -0.00024 0.00013
Br36 -0.00076 0.00015 0.00007
Br37 -0.00001 -0.00023 -0.00010
Br38 -0.00057 -0.00152 -0.00209
Br39 -0.00070 -0.00046 0.00020
Br40 -0.00163 0.00055 -0.00033
Br41 -0.00265 -0.00095 0.00080
Br42 -0.00143 -0.00197 0.00063
Y1 0.00265 0.00040 -0.00248
Y2 -0.11858 0.00131 0.00336
Y3 0.00190 0.00055 -0.00200
Y4 -0.01868 0.00029 -0.01187
Y5 0.00469 0.00133 0.00025
Y6 -0.00126 0.00071 -0.00022
Y7 0.00269 0.00038 0.00064
Y8 -0.00044 -0.00031 -0.00001
Y9 0.00204 -0.00013 0.00060
Y10 -0.00086 0.00150 0.00070
Y11 0.00321 -0.00059 -0.00011
Y12 0.00885 0.01482 0.00499
Ag1 -0.00518 -0.00022 -0.00351
Ag2 0.00290 0.00446 -0.00350
Au1 0.00065 0.00203 -0.00035
Au2 -0.00011 0.00079 -0.00034

Y2 moved by -0.01500 -0.00003 -0.00001; energy -208261.511052
K1 0.00023 -0.00001 0.00000
K2 0.00023 0.00027 0.00012
Br1 -0.00036 0.00071 0.00013
Br2 0.00039 -0.00042 0.00027
Br3 -0.00019 0.00026 0.00072
Br4 0.00016 -0.00008 0.00013
Br5 -0.00715 -0.01312 0.00579
Br6 -0.02380 0.00073 -0.02124
Br7 0.00175 0.00051 -0.00065
Br8 0.00052 -0.00021 -0.00086
Br9 -0.01841 0.00037 -0.01980
Br10 -0.03929 0.01374 0.00960
Br11 0.00049 0.00033 -0.00014
Br12 0.00037 -0.00028 -0.00084
Br13 -0.00001 0.00035 -0.00154
Br14 -0.00020 0.00038 -0.00121
Br15 -0.00002 0.00055 0.00092
Br16 0.00009 0.00065 -0.00269
Br17 -0.00038 0.00010 0.00032
Br18 0.00147 -0.00017 -0.00192
Br19 -0.00164 -0.00019 -0.00104
Br20 -0.00034 0.00016 -0.00007
Br21 0.00079 -0.00042 0.00065
Br22 0.00163 -0.00039 0.00041
Br23 -0.00178 -0.00049 -0.00070
Br24 0.00002 -0.00007 -0.00014
Br25 0.00061 -0.00049 0.00038
Br26 0.00109 0.00011 -0.00041
Br27 0.00014 -0.00011 0.00001
Br28 0.00029 -0.00058 0.00016
Br29 -0.00260 -0.00644 0.00185
Br30 0.00013 0.00136 -0.00025
Br31 -0.03815 0.02273 0.01708
Br32 0.00101 0.00130 -0.00012
Br33 0.00001 0.00049 -0.00025
Br34 -0.00176 0.00124 0.00145
Br35 0.00027 0.00023 0.00001
Br36 0.00081 -0.00007 -0.00008
Br37 0.00000 0.00017 0.00005
Br38 0.00071 0.00124 0.00194
Br39 0.00061 0.00057 -0.00011
Br40 0.00157 -0.00041 0.00020
Br41 0.00299 0.00086 -0.00089
Br42 0.00157 0.00204 -0.00065
Y1 -0.00237 -0.00062 0.00230
Y2 0.11894 -0.00080 -0.00333
Y3 -0.00165 -0.00063 0.00172
Y4 0.01898 -0.00056 0.01174
Y5 -0.00433 -0.00123 0.00000
Y6 0.00129 -0.00057 0.00006
Y7 -0.00251 0.00001 -0.00048
Y8 0.00045 0.00015 0.00027
Y9 -0.00209 -0.00002 -0.00057
Y10 0.00071 -0.00139 -0.00092
Y11 -0.00333 0.00046 0.00026
Y12 -0.00917 -0.01477 -0.00451
Ag1 0.00547 0.00013 0.00357
Ag2 -0.00337 -0.00455 0.00341
Au1 -0.00084 -0.00248 0.00001
Au2 0.00000 -0.00061 -0.00012

Y2 moved by 0.00370 0.01454 0.00000; energy -208261.511090
K1 -0.00006 0.00008 0.00002
K2 -0.00020 0.00016 0.00035
Br1 -0.00023 -0.00191 0.00048
Br2 -0.00054 0.00065 -0.00018
Br3 0.00034 -0.00068 -0.00039
Br4 -0.00017 -0.00022 0.00036
Br5 0.00916 0.03937 -0.02082
Br6 0.00762 0.00282 0.00950
Br7 0.00010 0.00076 -0.00019
Br8 -0.00022 0.00012 -0.00041
Br9 0.00827 0.00551 0.00682
Br10 -0.00563 0.00531 0.00317
Br11 0.00019 0.00030 0.00005
Br12 -0.00008 0.00007 -0.00051
Br13 0.00099 0.00040 -0.00098
Br14 0.00021 0.00139 -0.00059
Br15 -0.00004 -0.00044 -0.00102
Br16 -0.00014 0.00178 -0.00023
Br17 0.00044 -0.00088 -0.00036
Br18 0.00012 0.00045 -0.00052
Br19 -0.00047 -0.00045 -0.00112
Br20 -0.00009 -0.00019 -0.00024
Br21 -0.00090 -0.00165 0.00007
Br22 0.00015 0.00005 0.00095
Br23 -0.00067 -0.00043 -0.00167
Br24 0.00021 -0.00039 -0.00054
Br25 -0.00093 -0.00163 -0.00009
Br26 -0.00158 -0.00075 0.00140
Br27 -0.00019 -0.00025 0.00025
Br28 -0.00021 0.00049 0.00006
Br29 0.00005 0.04593 -0.01441
Br30 -0.00016 -0.00251 0.00018
Br31 -0.00779 0.01015 0.00513
Br32 -0.00137 -0.00139 -0.00062
Br33 -0.00013 -0.00105 0.00044
Br34 0.00050 -0.00161 -0.00289
Br35 0.00007 0.00036 0.00008
Br36 -0.00062 0.00000 0.00053
Br37 -0.00036 -0.00072 -0.00041
Br38 -0.00100 -0.00157 -0.00364
Br39 0.00003 0.00072 -0.00023
Br40 0.00034 0.00002 0.00065
Br41 -0.00298 -0.00094 0.00056
Br42 -0.00227 -0.00354 0.00048
Y1 0.00038 -0.00145 0.00066
Y2 -0.02758 -0.11057 -0.01154
Y3 0.00025 -0.00119 0.00101
Y4 -0.00339 -0.00039 0.00809
Y5 0.00314 0.00591 -0.00048
Y6 0.00074 0.00284 0.00176
Y7 0.00097 -0.00144 -0.00208
Y8 -0.00027 0.00012 -0.00005
Y9 0.00049 -0.00161 -0.00218
Y10 0.00043 0.00338 0.00282
Y11 0.00166 0.00383 -0.00022
Y12 0.01749 0.01218 0.01748
Ag1 -0.00131 -0.00030 0.00228
Ag2 0.00144 -0.00498 -0.00170
Au1 0.00610 -0.00107 0.00556
Au2 -0.00026 0.00106 -0.00089

Y2 moved by -0.00370 -0.01454 0.00000; energy -208261.511089
K1 0.00007 -0.00011 0.00001
K2 0.00015 0.00004 -0.00056
Br1 0.00011 0.00217 -0.00011
Br2 0.00034 -0.00067 0.00007
Br3 -0.00011 0.00030 0.00071
Br4 0.00016 0.00044 -0.00024
Br5 -0.01031 -0.04253 0.02203
Br6 -0.00779 -0.00298 -0.00927
Br7 0.00004 -0.00062 0.00032
Br8 0.00006 -0.00014 0.00044
Br9 -0.00806 -0.00520 -0.00678
Br10 0.00569 -0.00550 -0.00297
Br11 -0.00024 -0.00047 -0.00026
Br12 0.00005 -0.00024 0.00025
Br13 -0.00099 -0.00022 0.00099
Br14 -0.00036 -0.00148 0.00083
Br15 -0.00002 0.00030 0.00055
Br16 -0.00012 -0.00099 0.00018
Br17 -0.00044 0.00052 0.00063
Br18 -0.00038 -0.00071 0.00064
Br19 0.00038 0.00054 0.00119
Br20 0.00001 0.00039 0.00055
Br21 0.00089 0.00167 -0.00006
Br22 -0.00021 -0.00004 -0.00085
Br23 0.00055 0.00053 0.00136
Br24 0.00005 0.00024 0.00028
Br25 0.00091 0.00156 -0.00015
Br26 0.00147 0.00083 -0.00149
Br27 0.00003 0.00019 -0.00023
Br28 0.00028 -0.00059 -0.00005
Br29 0.00043 -0.04263 0.01339
Br30 -0.00003 0.00240 -0.00043
Br31 0.00786 -0.00995 -0.00433
Br32 0.00140 0.00141 0.00048
Br33 0.00032 0.00126 -0.00050
Br34 -0.00028 0.00172 0.00296
Br35 -0.00025 -0.00038 0.00005
Br36 0.00068 0.00008 -0.00054
Br37 0.00036 0.00065 0.00037
Br38 0.00115 0.00129 0.00352
Br39 -0.00012 -0.00062 0.00032
Br40 -0.00039 0.00011 -0.00078
Br41 0.00334 0.00082 -0.00065
Br42 0.00242 0.00360 -0.00050
Y1 -0.00011 0.00122 -0.00083
Y2 0.02866 0.11072 0.01134
Y3 0.00000 0.00111 -0.00131
Y4 0.00360 0.00007 -0.00831
Y5 -0.00274 -0.00582 0.00072
Y6 -0.00072 -0.00271 -0.00191
Y7 -0.00078 0.00180 0.00224
Y8 0.00026 -0.00028 0.00031
Y9 -0.00054 0.00146 0.00220
Y10 -0.00057 -0.00327 -0.00306
Y11 -0.00180 -0.00395 0.00037
Y12 -0.01802 -0.01212 -0.01719
Ag1 0.00162 0.00022 -0.00219
Ag2 -0.00191 0.00482 0.00162
Au1 -0.00617 0.00059 -0.00581
Au2 0.00014 -0.00089 0.00043

Y2 moved by 0.00171 0.00164 0.01481; energy -208261.510947
K1 -0.00016 -0.00038 0.00117
K2 -0.00027 0.00035 0.00175
Br1 -0.00039 -0.00029 0.00012
Br2 -0.00105 0.00112 -0.00129
Br3 -0.00007 -0.00105 0.00041
Br4 0.00004 0.00064 -0.00025
Br5 0.00086 -0.00777 0.01230
Br6 0.03041 0.00196 0.04782
Br7 0.00004 0.00078 -0.00134
Br8 0.00032 -0.00066 -0.00267
Br9 0.02094 -0.00342 0.03482
Br10 -0.01237 0.00673 0.01146
Br11 0.00002 0.00031 -0.00101
Br12 0.00041 -0.00063 -0.00258
Br13 0.00314 -0.00031 -0.00259
Br14 0.00254 0.00096 -0.00257
Br15 -0.00037 -0.00145 -0.00180
Br16 0.00139 0.00071 -0.00222
Br17 0.00055 -0.00075 -0.00085
Br18 0.00051 0.00012 -0.00125
Br19 -0.00136 -0.00211 -0.00325
Br20 -0.00008 -0.00042 -0.00164
Br21 0.00016 -0.00061 0.00142
Br22 -0.00088 0.00060 0.00119
Br23 -0.00107 -0.00344 -0.00130
Br24 0.00018 -0.00080 -0.00210
Br25 0.00010 -0.00048 0.00124
Br26 -0.00038 0.00012 0.00122
Br27 0.00025 0.00037 -0.00050
Br28 0.00024 0.00119 -0.00077
Br29 0.00094 -0.00756 0.00569
Br30 -0.00029 0.00019 0.00023
Br31 -0.01930 0.01432 0.01343
Br32 0.00051 -0.00049 0.00078
Br33 -0.00031 -0.00035 -0.00087
Br34 -0.00026 -0.00213 -0.00025
Br35 0.00006 0.00052 -0.00085
Br36 -0.00001 0.00035 0.00129
Br37 -0.00040 -0.00024 -0.00121
Br38 -0.00033 -0.00177 -0.00076
Br39 -0.00020 0.00057 -0.00105
Br40 -0.00118 0.00083 0.00156
Br41 -0.00140 -0.00142 0.00177
Br42 -0.00153 -0.00191 0.00181
Y1 -0.00179 0.00047 0.00565
Y2 -0.01000 -0.02499 -0.13111
Y3 -0.00235 -0.00023 0.00554
Y4 -0.01209 0.01112 0.02131
Y5 0.00130 0.00093 -0.00401
Y6 0.00147 0.00342 0.00335
Y7 0.00074 -0.00232 0.00112
Y8 -0.00032 -0.00065 0.00395
Y9 0.00146 -0.00269 0.00005
Y10 0.00028 0.00294 0.00303
Y11 0.00180 0.00116 -0.00507
Y12 0.00577 0.01728 -0.01130
Ag1 -0.00239 0.00216 0.00485
Ag2 -0.00210 -0.00404 0.00021
Au1 -0.00172 0.00260 -0.00328
Au2 0.00001 0.00054 -0.00079

Y2 moved by -0.00171 -0.00164 -0.01481; energy -208261.510956
K1 0.00016 0.00034 -0.00113
K2 0.00023 -0.00016 -0.00196
Br1 0.00026 0.00054 0.00026
Br2 0.00084 -0.00113 0.00117
Br3 0.00029 0.00066 -0.00009
Br4 -0.00005 -0.00041 0.00037
Br5 -0.00073 0.00795 -0.01245
Br6 -0.02857 -0.00162 -0.04441
Br7 0.00009 -0.00064 0.00146
Br8 -0.00048 0.00065 0.00269
Br9 -0.02249 0.00329 -0.03695
Br10 0.01197 -0.00660 -0.01106
Br11 -0.00007 -0.00050 0.00079
Br12 -0.00044 0.00046 0.00233
Br13 -0.00311 0.00048 0.00257
Br14 -0.00266 -0.00104 0.00279
Br15 0.00032 0.00133 0.00134
Br16 -0.00165 0.00008 0.00217
Br17 -0.00054 0.00039 0.00111
Br18 -0.00078 -0.00039 0.00138
Br19 0.00125 0.00218 0.00330
Br20 -0.00001 0.00062 0.00196
Br21 -0.00017 0.00064 -0.00141
Br22 0.00083 -0.00061 -0.00110
Br23 0.00095 0.00349 0.00100
Br24 0.00007 0.00064 0.00184
Br25 -0.00011 0.00042 -0.00148
Br26 0.00029 -0.00003 -0.00133
Br27 -0.00041 -0.00043 0.00052
Br28 -0.00016 -0.00131 0.00077
Br29 -0.00103 0.00763 -0.00552
Br30 0.00012 -0.00030 -0.00047
Br31 0.02003 -0.01459 -0.01277
Br32 -0.00048 0.00052 -0.00091
Br33 0.00049 0.00056 0.00080
Br34 0.00048 0.00226 0.00029
Br35 -0.00024 -0.00053 0.00099
Br36 0.00006 -0.00027 -0.00129
Br37 0.00039 0.00018 0.00116
Br38 0.00047 0.00149 0.00060
Br39 0.00011 -0.00047 0.00115
Br40 0.00112 -0.00068 -0.00167
Br41 0.00175 0.00132 -0.00187
Br42 0.00168 0.00199 -0.00183
Y1 0.00208 -0.00068 -0.00581
Y2 0.00999 0.02486 0.12957
Y3 0.00259 0.00015 -0.00582
Y4 0.01211 -0.01120 -0.02118
Y5 -0.00097 -0.00086 0.00426
Y6 -0.00142 -0.00326 -0.00352
Y7 -0.00057 0.00271 -0.00093
Y8 0.00032 0.00049 -0.00368
Y9 -0.00149 0.00251 -0.00005
Y10 -0.00044 -0.00284 -0.00324
Y11 -0.00193 -0.00129 0.00520
Y12 -0.00612 -0.01721 0.01189
Ag1 0.00272 -0.00225 -0.00477
Ag2 0.00164 0.00393 -0.00028
Au1 0.00155 -0.00310 0.00293
Au2 -0.00012 -0.00036 0.00033

Y3 moved by 0.01500 0.00003 0.00001; energy -208261.511019
K1 0.00143 -0.00061 0.00031
K2 0.00307 0.00314 -0.00318
Br1 -0.00053 0.00107 0.00019
Br2 -0.00366 -0.00084 0.00020
Br3 -0.00073 0.00011 0.00003
Br4 -0.00099 -0.00283 0.00070
Br5 0.00036 0.00015 0.00081
Br6 -0.00249 0.00022 0.00281
Br7 0.00142 0.00008 0.00062
Br8 0.02043 -0.00051 0.01538
Br9 0.00015 0.00028 0.00049
Br10 -0.00021 0.00001 0.00349
Br11 0.00124 0.00007 0.00029
Br12 0.03171 -0.01100 -0.00518
Br13 0.00788 0.01294 -0.00561
Br14 0.03647 -0.02343 -0.01387
Br15 -0.00099 -0.00033 -0.00009
Br16 0.00052 0.00050 0.00149
Br17 -0.00080 -0.00026 0.00055
Br18 0.00093 -0.00044 0.00122
Br19 -0.00292 -0.00279 -0.00117
Br20 -0.00103 0.00036 -0.00016
Br21 0.00009 -0.00044 0.00028
Br22 0.00025 -0.00003 0.00024
Br23 -0.00214 -0.00310 0.00036
Br24 0.00028 -0.00063 -0.00057
Br25 -0.00002 -0.00025 -0.00019
Br26 0.00006 0.00004 -0.00001
Br27 0.00018 -0.00040 0.00008
Br28 0.00026 -0.00038 -0.00009
Br29 -0.00044 -0.00012 0.00029
Br30 -0.00010 0.00004 -0.00035
Br31 -0.00052 0.00012 0.00101
Br32 -0.00030 0.00034 -0.00025
Br33 -0.00006 0.00027 -0.00024
Br34 -0.00002 0.00019 0.00006
Br35 0.00472 0.00937 -0.00269
Br36 0.00087 -0.00178 -0.00146
Br37 0.00016 0.00068 -0.00048
Br38 -0.00022 -0.00009 -0.00031
Br39 0.01814 0.00169 0.02678
Br40 -0.00052 -0.00095 -0.00170
Br41 0.00084 -0.00032 -0.00041
Br42 0.00048 -0.00002 -0.00031
Y1 -0.01754 0.00119 -0.00988
Y2 0.00194 -0.00040 -0.00280
Y3 -0.12376 -0.01305 0.00292
Y4 0.01643 0.01659 -0.01442
Y5 -0.00023 -0.00016 -0.00016
Y6 0.00323 0.00139 0.00102
Y7 -0.00052 0.00081 -0.00007
Y8 -0.00019 -0.00077 0.00013
Y9 0.00701 0.01363 0.00270
Y10 0.00165 -0.00026 0.00030
Y11 -0.00045 0.00157 0.00127
Y12 -0.00135 -0.00015 0.00004
Ag1 0.00069 0.00024 -0.00033
Ag2 -0.00053 0.00002 -0.00044
Au1 0.00037 -0.00019 -0.00018
Au2 0.00002 -0.00058 0.00056

Y3 moved by -0.01500 -0.00003 -0.00001; energy -208261.511019
K1 -0.00142 0.00057 -0.00027
K2 -0.00313 -0.00298 0.00301
Br1 0.00041 -0.00081 0.00019
Br2 0.00344 0.00086 -0.00030
Br3 0.00096 -0.00050 0.00030
Br4 0.00098 0.00305 -0.00058
Br5 -0.00029 -0.00020 -0.00076
Br6 0.00242 -0.00030 -0.00245
Br7 -0.00129 0.00006 -0.00050
Br8 -0.02055 0.00058 -0.01485
Br9 0.00001 -0.00001 -0.00050
Br10 0.00007 -0.00001 -0.00317
Br11 -0.00129 -0.00026 -0.00051
Br12 -0.03323 0.01168 0.00598
Br13 -0.00795 -0.01277 0.00557
Br14 -0.03446 0.02215 0.01289
Br15 0.00094 0.00020 -0.00039
Br16 -0.00078 0.00028 -0.00152
Br17 0.00081 -0.00009 -0.00028
Br18 -0.00120 0.00018 -0.00109
Br19 0.00281 0.00284 0.00125
Br20 0.00095 -0.00016 0.00047
Br21 -0.00010 0.00046 -0.00027
Br22 -0.00031 0.00003 -0.00014
Br23 0.00201 0.00316 -0.00065
Br24 -0.00001 0.00046 0.00030
Br25 0.00000 0.00019 -0.00004
Br26 -0.00015 0.00006 -0.00009
Br27 -0.00034 0.00034 -0.00006
Br28 -0.00018 0.00027 0.00010
Br29 0.00033 0.00043 -0.00030
Br30 -0.00008 -0.00016 0.00011
Br31 0.00074 -0.00018 -0.00029
Br32 0.00031 -0.00031 0.00011
Br33 0.00025 -0.00005 0.00016
Br34 0.00024 -0.00006 -0.00001
Br35 -0.00481 -0.00929 0.00277
Br36 -0.00081 0.00186 0.00145
Br37 -0.00017 -0.00074 0.00043
Br38 0.00036 -0.00020 0.00017
Br39 -0.01849 -0.00181 -0.02766
Br40 0.00046 0.00109 0.00157
Br41 -0.00049 0.00020 0.00032
Br42 -0.00033 0.00009 0.00029
Y1 0.01789 -0.00142 0.00971
Y2 -0.00161 0.00025 0.00254
Y3 0.12335 0.01328 -0.00236
Y4 -0.01612 -0.01664 0.01409
Y5 0.00059 0.00023 0.00040
Y6 -0.00321 -0.00122 -0.00118
Y7 0.00070 -0.00043 0.00025
Y8 0.00018 0.00060 0.00014
Y9 -0.00701 -0.01387 -0.00271
Y10 -0.00180 0.00037 -0.00051
Y11 0.00031 -0.00169 -0.00113
Y12 0.00101 0.00031 0.00044
Ag1 -0.00038 -0.00033 0.00038
Ag2 0.00008 -0.00013 0.00034
Au1 -0.00048 -0.00029 -0.00013
Au2 -0.00012 0.00076 -0.00102

Y3 moved by 0.00370 0.01454 0.00000; energy -208261.510929
K1 0.00057 0.00091 -0.00007
K2 0.00390 -0.00178 -0.00391
Br1 -0.00033 -0.00143 0.00018
Br2 -0.00346 0.00059 0.00014
Br3 0.00010 -0.00094 0.00037
Br4 -0.00234 -0.00489 0.00003
Br5 0.00016 0.00055 -0.00011
Br6 -0.00211 0.00139 0.00180
Br7 -0.00020 -0.00042 -0.00075
Br8 0.00684 0.00347 0.00742
Br9 0.00016 0.00056 0.00013
Br10 -0.00096 0.00144 0.00256
Br11 -0.00075 -0.00074 -0.00146
Br12 -0.00478 0.00708 0.00250
Br13 0.00773 0.05646 -0.01444
Br14 -0.00732 0.01490 0.00216
Br15 -0.00020 0.00078 -0.00005
Br16 0.00066 0.00021 -0.00083
Br17 -0.00037 -0.00033 0.00080
Br18 0.00062 0.00161 -0.00030
Br19 -0.00228 -0.00054 -0.00055
Br20 0.00020 -0.00060 -0.00036
Br21 -0.00026 -0.00111 0.00040
Br22 -0.00007 -0.00019 -0.00003
Br23 -0.00222 -0.00120 0.00026
Br24 0.00087 -0.00144 -0.00104
Br25 -0.00040 -0.00072 -0.00045
Br26 -0.00011 -0.00025 -0.00017
Br27 -0.00026 -0.00172 0.00059
Br28 -0.00020 -0.00088 0.00021
Br29 -0.00017 0.00021 0.00003
Br30 -0.00015 -0.00024 0.00009
Br31 -0.00008 0.00035 0.00039
Br32 -0.00019 0.00028 -0.00018
Br33 0.00009 -0.00026 0.00033
Br34 0.00031 0.00023 0.00029
Br35 0.00631 0.04610 -0.01573
Br36 -0.00017 -0.00157 -0.00340
Br37 0.00048 -0.00042 0.00107
Br38 -0.00023 0.00011 -0.00015
Br39 0.00924 0.00682 0.01176
Br40 -0.00094 -0.00088 -0.00320
Br41 0.00058 -0.00002 -0.00051
Br42 0.00050 -0.00017 -0.00055
Y1 -0.00356 0.00038 0.00700
Y2 0.00118 -0.00146 -0.00089
Y3 -0.04298 -0.12888 0.00136
Y4 0.02065 -0.01333 -0.01108
Y5 0.00006 0.00023 -0.00064
Y6 0.00054 0.00455 0.00143
Y7 0.00162 0.00258 0.00095
Y8 -0.00075 0.00331 -0.00041
Y9 0.01489 0.01040 0.01538
Y10 -0.00027 -0.00148 -0.00204
Y11 0.00072 0.00270 0.00320
Y12 -0.00078 -0.00028 0.00094
Ag1 0.00003 -0.00037 0.00014
Ag2 -0.00023 -0.00008 0.00018
Au1 0.00013 -0.00035 -0.00016
Au2 -0.00001 0.00077 -0.00062

Y3 moved by -0.00370 -0.01454 0.00000; energy -208261.510929
K1 -0.00057 -0.00094 0.00011
K2 -0.00397 0.00200 0.00373
Br1 0.00020 0.00169 0.00020
Br2 0.00329 -0.00062 -0.00024
Br3 0.00013 0.00055 -0.00005
Br4 0.00235 0.00510 0.00010
Br5 -0.00009 -0.00060 0.00017
Br6 0.00204 -0.00145 -0.00144
Br7 0.00034 0.00057 0.00089
Br8 -0.00709 -0.00356 -0.00748
Br9 0.00000 -0.00029 -0.00014
Br10 0.00080 -0.00142 -0.00224
Br11 0.00070 0.00058 0.00124
Br12 0.00486 -0.00739 -0.00282
Br13 -0.00655 -0.05294 0.01292
Br14 0.00699 -0.01474 -0.00186
Br15 0.00015 -0.00092 -0.00042
Br16 -0.00092 0.00058 0.00081
Br17 0.00038 -0.00003 -0.00054
Br18 -0.00090 -0.00189 0.00045
Br19 0.00215 0.00062 0.00061
Br20 -0.00029 0.00080 0.00068
Br21 0.00025 0.00113 -0.00038
Br22 0.00000 0.00020 0.00012
Br23 0.00210 0.00128 -0.00056
Br24 -0.00063 0.00128 0.00077
Br25 0.00038 0.00066 0.00022
Br26 0.00002 0.00035 0.00007
Br27 0.00010 0.00167 -0.00058
Br28 0.00028 0.00078 -0.00020
Br29 0.00007 0.00010 -0.00004
Br30 -0.00003 0.00012 -0.00033
Br31 0.00030 -0.00040 0.00034
Br32 0.00020 -0.00024 0.00004
Br33 0.00009 0.00047 -0.00041
Br34 -0.00009 -0.00011 -0.00025
Br35 -0.00743 -0.04957 0.01688
Br36 0.00023 0.00164 0.00342
Br37 -0.00050 0.00035 -0.00113
Br38 0.00038 -0.00040 0.00001
Br39 -0.00927 -0.00662 -0.01161
Br40 0.00090 0.00101 0.00310
Br41 -0.00024 -0.00009 0.00043
Br42 -0.00036 0.00024 0.00054
Y1 0.00386 -0.00067 -0.00725
Y2 -0.00084 0.00130 0.00064
Y3 0.04315 0.12898 -0.00090
Y4 -0.02034 0.01297 0.01087
Y5 0.00029 -0.00016 0.00087
Y6 -0.00050 -0.00440 -0.00159
Y7 -0.00144 -0.00222 -0.00077
Y8 0.00076 -0.00348 0.00069
Y9 -0.01511 -0.01062 -0.01557
Y10 0.00012 0.00160 0.00183
Y11 -0.00085 -0.00282 -0.00308
Y12 0.00045 0.00045 -0.00047
Ag1 0.00028 0.00027 -0.00009
Ag2 -0.00022 -0.00003 -0.00028
Au1 -0.00024 -0.00013 -0.00016
Au2 -0.00009 -0.00059 0.00016

Y3 moved by 0.00171 0.00164 0.01481; energy -208261.510925
K1 0.00038 0.00062 -0.00171
K2 -0.00243 -0.00257 -0.00089
Br1 -0.00020 -0.00052 0.00098
Br2 -0.00183 -0.00042 0.00325
Br3 -0.00069 0.00014 0.00036
Br4 -0.00070 -0.00270 0.00223
Br5 -0.00043 -0.00031 -0.00140
Br6 0.00047 -0.00011 -0.00154
Br7 -0.00036 -0.00174 -0.00292
Br8 0.02732 0.00265 0.03884
Br9 -0.00019 -0.00001 -0.00160
Br10 0.00120 -0.00035 -0.00161
Br11 -0.00101 -0.00360 -0.00187
Br12 -0.01062 0.00646 0.01044
Br13 -0.00363 -0.01107 0.00822
Br14 -0.01137 0.00840 0.00923
Br15 -0.00015 0.00091 -0.00095
Br16 0.00269 -0.00121 -0.00275
Br17 -0.00003 0.00013 0.00038
Br18 0.00246 0.00163 -0.00279
Br19 0.00161 0.00066 0.00265
Br20 0.00029 0.00025 0.00177
Br21 -0.00046 -0.00032 -0.00094
Br22 -0.00012 -0.00060 -0.00201
Br23 0.00102 0.00133 0.00033
Br24 0.00007 0.00054 0.00176
Br25 -0.00044 -0.00015 -0.00146
Br26 0.00020 -0.00060 -0.00196
Br27 -0.00038 -0.00041 0.00011
Br28 -0.00017 -0.00100 0.00006
Br29 -0.00001 0.00036 -0.00056
Br30 0.00012 -0.00018 -0.00043
Br31 0.00097 -0.00066 -0.00181
Br32 -0.00043 0.00081 -0.00065
Br33 0.00010 0.00030 -0.00022
Br34 0.00030 -0.00006 -0.00143
Br35 0.00155 -0.00428 0.00997
Br36 -0.00001 -0.00202 -0.00149
Br37 0.00007 0.00066 0.00014
Br38 -0.00081 -0.00028 -0.00232
Br39 0.02418 -0.00035 0.04951
Br40 -0.00040 -0.00156 -0.00144
Br41 0.00128 -0.00026 -0.00128
Br42 0.00092 0.00018 -0.00111
Y1 -0.01375 0.01098 0.01903
Y2 -0.00141 0.00139 0.00528
Y3 -0.01231 -0.01534 -0.13465
Y4 -0.00962 -0.00761 0.00163
Y5 -0.00005 -0.00041 0.00376
Y6 0.00036 -0.00005 -0.00464
Y7 0.00133 0.00318 0.00445
Y8 -0.00020 -0.00017 -0.00182
Y9 0.00593 0.01923 -0.00990
Y10 0.00086 -0.00210 0.00157
Y11 -0.00019 0.00162 0.00463
Y12 -0.00059 0.00071 0.00557
Ag1 -0.00088 0.00013 0.00201
Ag2 -0.00053 0.00032 0.00187
Au1 0.00075 -0.00057 0.00002
Au2 -0.00004 0.00000 0.00015

Y3 moved by -0.00171 -0.00164 -0.01481; energy -208261.510930
K1 -0.00037 -0.00065 0.00173
K2 0.00238 0.00276 0.00067
Br1 0.00007 0.00077 -0.00060
Br2 0.00164 0.00042 -0.00337
Br3 0.00092 -0.00054 -0.00004
Br4 0.00069 0.00294 -0.00212
Br5 0.00049 0.00026 0.00145
Br6 -0.00052 0.00003 0.00187
Br7 0.00050 0.00187 0.00304
Br8 -0.02589 -0.00223 -0.03592
Br9 0.00035 0.00028 0.00158
Br10 -0.00136 0.00036 0.00189
Br11 0.00096 0.00339 0.00164
Br12 0.01034 -0.00651 -0.01063
Br13 0.00363 0.01112 -0.00802
Br14 0.01140 -0.00851 -0.00898
Br15 0.00009 -0.00103 0.00048
Br16 -0.00292 0.00198 0.00270
Br17 0.00003 -0.00049 -0.00012
Br18 -0.00271 -0.00188 0.00291
Br19 -0.00170 -0.00058 -0.00257
Br20 -0.00037 -0.00005 -0.00144
Br21 0.00045 0.00034 0.00095
Br22 0.00006 0.00060 0.00210
Br23 -0.00113 -0.00124 -0.00063
Br24 0.00019 -0.00069 -0.00201
Br25 0.00043 0.00009 0.00122
Br26 -0.00029 0.00069 0.00186
Br27 0.00022 0.00035 -0.00009
Br28 0.00024 0.00089 -0.00006
Br29 -0.00010 -0.00005 0.00055
Br30 -0.00030 0.00006 0.00019
Br31 -0.00075 0.00060 0.00252
Br32 0.00045 -0.00078 0.00051
Br33 0.00008 -0.00009 0.00015
Br34 -0.00008 0.00019 0.00147
Br35 -0.00168 0.00463 -0.00997
Br36 0.00007 0.00212 0.00149
Br37 -0.00008 -0.00071 -0.00019
Br38 0.00094 0.00000 0.00217
Br39 -0.02641 -0.00016 -0.05242
Br40 0.00036 0.00169 0.00131
Br41 -0.00093 0.00016 0.00119
Br42 -0.00077 -0.00011 0.00109
Y1 0.01387 -0.01106 -0.01899
Y2 0.00175 -0.00155 -0.00550
Y3 0.01329 0.01509 0.13404
Y4 0.00977 0.00735 -0.00167
Y5 0.00041 0.00049 -0.00351
Y6 -0.00034 0.00019 0.00447
Y7 -0.00114 -0.00278 -0.00426
Y8 0.00020 0.00001 0.00207
Y9 -0.00601 -0.01949 0.00999
Y10 -0.00100 0.00219 -0.00180
Y11 0.00004 -0.00175 -0.00448
Y12 0.00026 -0.00055 -0.00507
Ag1 0.00118 -0.00022 -0.00195
Ag2 0.00008 -0.00042 -0.00196
Au1 -0.00087 0.00009 -0.00034
Au2 -0.00007 0.00019 -0.00061

Y4 moved by 0.01500 0.00003 0.00001; energy -208261.511011
K1 0.00003 0.00029 0.00009
K2 0.00077 0.00012 -0.00014
Br1 -0.00123 -0.00286 0.00075
Br2 -0.00195 0.00126 0.00001
Br3 -0.00149 -0.00046 0.00084
Br4 -0.00042 0.00102 -0.00012
Br5 0.00155 0.00005 0.00036
Br6 0.03682 -0.01413 -0.00689
Br7 0.00006 0.00021 0.00057
Br8 -0.00052 0.00006 0.00343
Br9 0.00158 0.00003 0.00044
Br10 0.02246 -0.00022 0.01695
Br11 0.00029 0.00012 0.00070
Br12 -0.00233 0.00011 0.00224
Br13 0.03237 -0.02196 -0.01242
Br14 0.00722 0.01099 -0.00498
Br15 -0.00003 0.00020 -0.00050
Br16 -0.00077 0.00064 0.00058
Br17 -0.00012 -0.00018 0.00016
Br18 -0.00070 -0.00041 0.00067
Br19 0.01787 0.00223 0.02716
Br20 -0.00046 -0.00117 -0.00140
Br21 -0.00018 0.00048 -0.00045
Br22 -0.00040 0.00009 -0.00011
Br23 0.00504 0.01054 -0.00402
Br24 0.00120 -0.00187 -0.00152
Br25 -0.00020 0.00008 -0.00028
Br26 -0.00049 0.00003 0.00032
Br27 0.00026 -0.00016 -0.00017
Br28 0.00059 -0.00028 -0.00029
Br29 0.00115 -0.00025 0.00125
Br30 -0.00045 -0.00008 0.00008
Br31 0.00072 0.00013 0.00152
Br32 -0.00070 -0.00010 0.00035
Br33 0.00009 -0.00012 -0.00004
Br34 0.00028 0.00004 0.00006
Br35 -0.00218 -0.00305 0.00048
Br36 0.00004 -0.00041 -0.00047
Br37 0.00008 -0.00059 0.00032
Br38 0.00032 -0.00016 0.00018
Br39 -0.00317 -0.00284 -0.00144
Br40 -0.00130 0.00054 -0.00042
Br41 0.00025 -0.00041 -0.00011
Br42 0.00024 -0.00031 0.00004
Y1 0.00197 -0.00066 -0.00296
Y2 -0.01870 0.00113 -0.01029
Y3 0.01634 0.01683 -0.01363
Y4 -0.12466 -0.01411 0.00184
Y5 0.00280 0.00018 0.00023
Y6 0.00753 0.01599 0.00277
Y7 -0.00066 -0.00004 -0.00039
Y8 -0.00057 0.00163 0.00123
Y9 0.00377 0.00061 0.00112
Y10 -0.00063 -0.00014 -0.00058
Y11 0.00002 -0.00069 0.00011
Y12 -0.00070 0.00091 0.00014
Ag1 0.00025 -0.00007 -0.00030
Ag2 0.00017 -0.00010 -0.00061
Au1 0.00087 0.00089 -0.00219
Au2 0.00003 0.00042 -0.00030

Y4 moved by -0.01500 -0.00003 -0.00001; energy -208261.511005
K1 -0.00003 -0.00032 -0.00006
K2 -0.00082 0.00008 -0.00007
Br1 0.00111 0.00312 -0.00038
Br2 0.00173 -0.00126 -0.00013
Br3 0.00173 0.00005 -0.00053
Br4 0.00041 -0.00080 0.00024
Br5 -0.00148 -0.00009 -0.00030
Br6 -0.03525 0.01310 0.00606
Br7 0.00007 -0.00007 -0.00045
Br8 0.00035 -0.00007 -0.00342
Br9 -0.00141 0.00024 -0.00046
Br10 -0.02275 0.00012 -0.01729
Br11 -0.00034 -0.00030 -0.00092
Br12 0.00229 -0.00028 -0.00251
Br13 -0.03439 0.02328 0.01360
Br14 -0.00728 -0.01104 0.00523
Br15 -0.00002 -0.00033 0.00003
Br16 0.00052 0.00014 -0.00062
Br17 0.00013 -0.00018 0.00010
Br18 0.00043 0.00014 -0.00054
Br19 -0.01770 -0.00193 -0.02616
Br20 0.00038 0.00137 0.00172
Br21 0.00017 -0.00047 0.00047
Br22 0.00034 -0.00008 0.00020
Br23 -0.00526 -0.01054 0.00378
Br24 -0.00095 0.00172 0.00126
Br25 0.00018 -0.00014 0.00004
Br26 0.00040 0.00006 -0.00042
Br27 -0.00042 0.00010 0.00019
Br28 -0.00052 0.00017 0.00030
Br29 -0.00126 0.00055 -0.00125
Br30 0.00027 -0.00004 -0.00032
Br31 -0.00050 -0.00019 -0.00080
Br32 0.00072 0.00013 -0.00049
Br33 0.00009 0.00033 -0.00004
Br34 -0.00005 0.00008 -0.00002
Br35 0.00201 0.00305 -0.00035
Br36 0.00000 0.00050 0.00047
Br37 -0.00009 0.00053 -0.00037
Br38 -0.00018 -0.00012 -0.00033
Br39 0.00308 0.00297 0.00152
Br40 0.00125 -0.00040 0.00031
Br41 0.00009 0.00030 0.00003
Br42 -0.00010 0.00038 -0.00006
Y1 -0.00169 0.00045 0.00280
Y2 0.01897 -0.00126 0.01005
Y3 -0.01621 -0.01711 0.01354
Y4 0.12534 0.01364 -0.00255
Y5 -0.00245 -0.00011 0.00000
Y6 -0.00753 -0.01576 -0.00292
Y7 0.00085 0.00042 0.00056
Y8 0.00057 -0.00180 -0.00097
Y9 -0.00380 -0.00080 -0.00111
Y10 0.00048 0.00025 0.00036
Y11 -0.00015 0.00057 0.00002
Y12 0.00038 -0.00074 0.00035
Ag1 0.00006 -0.00002 0.00035
Ag2 -0.00063 0.00000 0.00051
Au1 -0.00099 -0.00138 0.00187
Au2 -0.00014 -0.00023 -0.00016

Y4 moved by 0.00370 0.01454 0.00000; energy -208261.510928
K1 -0.00015 0.00180 -0.00006
K2 0.00029 0.00001 -0.00065
Br1 -0.00280 -0.00508 0.00022
Br2 0.00085 -0.00078 -0.00005
Br3 -0.00234 0.00032 0.00066
Br4 -0.00024 -0.00149 0.00021
Br5 -0.00076 -0.00061 -0.00142
Br6 -0.00549 0.00647 0.00306
Br7 0.00014 0.00044 0.00016
Br8 -0.00102 0.00146 0.00232
Br9 -0.00024 -0.00041 -0.00106
Br10 0.00725 0.00325 0.00786
Br11 0.00009 0.00043 -0.00022
Br12 -0.00197 0.00132 0.00134
Br13 -0.00670 0.01449 0.00224
Br14 0.00565 0.04954 -0.01258
Br15 0.00002 0.00010 -0.00024
Br16 -0.00044 0.00083 0.00001
Br17 0.00003 -0.00048 0.00015
Br18 -0.00024 -0.00008 0.00017
Br19 0.00936 0.00705 0.01182
Br20 -0.00097 -0.00110 -0.00295
Br21 0.00023 -0.00045 0.00114
Br22 -0.00036 0.00027 -0.00001
Br23 0.00841 0.04885 -0.02309
Br24 0.00028 -0.00183 -0.00362
Br25 -0.00013 -0.00043 0.00019
Br26 0.00010 0.00025 0.00017
Br27 0.00031 -0.00031 -0.00041
Br28 0.00044 -0.00006 -0.00045
Br29 0.00019 0.00199 -0.00040
Br30 -0.00043 0.00030 0.00048
Br31 0.00108 -0.00001 -0.00064
Br32 -0.00004 0.00095 0.00014
Br33 -0.00023 -0.00055 -0.00036
Br34 0.00017 -0.00031 -0.00009
Br35 -0.00224 -0.00113 0.00062
Br36 0.00071 -0.00117 -0.00080
Br37 -0.00023 -0.00131 0.00048
Br38 0.00005 -0.00040 -0.00019
Br39 -0.00212 -0.00034 -0.00062
Br40 0.00029 -0.00059 -0.00071
Br41 -0.00010 -0.00080 0.00011
Br42 -0.00015 -0.00143 0.00031
Y1 0.00121 -0.00152 -0.00087
Y2 -0.00408 -0.00008 0.00834
Y3 0.02021 -0.01305 -0.01075
Y4 -0.04408 -0.12884 -0.00066
Y5 0.00050 -0.00173 -0.00239
Y6 0.01775 0.01448 0.01678
Y7 -0.00040 -0.00008 0.00065
Y8 0.00054 0.00271 0.00334
Y9 0.00005 0.00443 0.00179
Y10 -0.00055 0.00047 -0.00076
Y11 -0.00075 0.00318 -0.00023
Y12 0.00142 0.00249 0.00143
Ag1 0.00014 -0.00004 0.00030
Ag2 -0.00021 -0.00047 0.00004
Au1 0.00062 -0.00135 -0.00016
Au2 0.00108 0.00043 -0.00008

Y4 moved by -0.00370 -0.01454 0.00000; energy -208261.510933
K1 0.00016 -0.00183 0.00010
K2 -0.00033 0.00019 0.00045
Br1 0.00266 0.00534 0.00016
Br2 -0.00107 0.00077 -0.00006
Br3 0.00254 -0.00069 -0.00034
Br4 0.00024 0.00171 -0.00009
Br5 0.00082 0.00053 0.00148
Br6 0.00528 -0.00637 -0.00265
Br7 0.00000 -0.00030 -0.00003
Br8 0.00087 -0.00149 -0.00231
Br9 0.00039 0.00066 0.00103
Br10 -0.00731 -0.00316 -0.00747
Br11 -0.00014 -0.00061 0.00001
Br12 0.00194 -0.00150 -0.00161
Br13 0.00689 -0.01455 -0.00232
Br14 -0.00685 -0.05275 0.01430
Br15 -0.00008 -0.00023 -0.00023
Br16 0.00019 -0.00004 -0.00005
Br17 -0.00002 0.00012 0.00011
Br18 -0.00003 -0.00019 -0.00003
Br19 -0.00950 -0.00708 -0.01178
Br20 0.00088 0.00130 0.00324
Br21 -0.00023 0.00047 -0.00112
Br22 0.00030 -0.00026 0.00010
Br23 -0.00755 -0.04541 0.02146
Br24 -0.00003 0.00167 0.00333
Br25 0.00012 0.00037 -0.00042
Br26 -0.00018 -0.00015 -0.00027
Br27 -0.00047 0.00025 0.00042
Br28 -0.00037 -0.00004 0.00045
Br29 -0.00030 -0.00166 0.00039
Br30 0.00025 -0.00041 -0.00072
Br31 -0.00085 -0.00005 0.00135
Br32 0.00006 -0.00091 -0.00028
Br33 0.00042 0.00076 0.00028
Br34 0.00005 0.00043 0.00014
Br35 0.00205 0.00111 -0.00049
Br36 -0.00064 0.00124 0.00080
Br37 0.00022 0.00125 -0.00053
Br38 0.00009 0.00011 0.00004
Br39 0.00204 0.00043 0.00072
Br40 -0.00033 0.00072 0.00059
Br41 0.00044 0.00069 -0.00020
Br42 0.00029 0.00149 -0.00033
Y1 -0.00093 0.00131 0.00071
Y2 0.00440 0.00000 -0.00850
Y3 -0.02008 0.01308 0.01054
Y4 0.04414 0.12814 -0.00001
Y5 -0.00015 0.00177 0.00262
Y6 -0.01747 -0.01418 -0.01671
Y7 0.00058 0.00046 -0.00046
Y8 -0.00054 -0.00288 -0.00306
Y9 -0.00010 -0.00459 -0.00177
Y10 0.00040 -0.00036 0.00054
Y11 0.00060 -0.00329 0.00035
Y12 -0.00175 -0.00230 -0.00096
Ag1 0.00016 -0.00005 -0.00024
Ag2 -0.00024 0.00036 -0.00013
Au1 -0.00073 0.00086 -0.00015
Au2 -0.00120 -0.00026 -0.00036

Y4 moved by 0.00171 0.00164 0.01481; energy -208261.510898
K1 0.00032 -0.00006 0.00010
K2 0.00004 -0.00041 0.00075
Br1 -0.00098 -0.00217 0.00274
Br2 -0.00132 0.00075 0.00151
Br3 -0.00113 -0.00075 0.00335
Br4 -0.00016 -0.00043 0.00088
Br5 -0.00099 -0.00366 -0.00164
Br6 -0.01199 0.00760 0.01070
Br7 -0.00006 -0.00002 -0.00140
Br8 0.00121 -0.00041 -0.00194
Br9 -0.00057 -0.00189 -0.00336
Br10 0.02659 0.00291 0.03589
Br11 -0.00045 -0.00036 -0.00155
Br12 0.00041 -0.00019 -0.00174
Br13 -0.01125 0.00917 0.00889
Br14 -0.00317 -0.01063 0.00760
Br15 -0.00011 0.00042 -0.00175
Br16 0.00047 0.00014 -0.00170
Br17 0.00014 -0.00030 -0.00063
Br18 0.00036 0.00028 -0.00120
Br19 0.02570 0.00017 0.05218
Br20 -0.00043 -0.00174 -0.00084
Br21 0.00005 0.00063 -0.00013
Br22 -0.00088 -0.00004 -0.00206
Br23 0.00101 -0.00927 0.01281
Br24 0.00004 -0.00212 -0.00155
Br25 0.00001 0.00024 -0.00021
Br26 0.00043 0.00005 -0.00152
Br27 0.00072 0.00012 -0.00103
Br28 0.00117 -0.00027 -0.00122
Br29 0.00173 0.00170 -0.00102
Br30 -0.00007 0.00027 0.00052
Br31 0.00292 -0.00151 -0.00293
Br32 0.00004 0.00120 0.00015
Br33 -0.00039 -0.00007 -0.00142
Br34 0.00019 -0.00063 -0.00168
Br35 0.00108 0.00129 0.00049
Br36 -0.00008 0.00063 0.00176
Br37 -0.00037 -0.00033 -0.00106
Br38 -0.00006 -0.00084 -0.00197
Br39 0.00165 0.00075 0.00291
Br40 0.00061 0.00017 0.00154
Br41 -0.00022 -0.00095 0.00002
Br42 -0.00024 -0.00036 0.00009
Y1 -0.00138 0.00097 0.00534
Y2 -0.01354 0.01128 0.02114
Y3 -0.01025 -0.00765 0.00156
Y4 -0.01367 -0.01670 -0.13789
Y5 0.00093 -0.00244 0.00100
Y6 0.00697 0.02100 -0.01330
Y7 -0.00055 0.00073 0.00530
Y8 -0.00020 0.00152 0.00482
Y9 0.00039 -0.00031 -0.00494
Y10 -0.00020 0.00004 0.00338
Y11 -0.00032 -0.00008 -0.00161
Y12 0.00149 0.00334 0.00427
Ag1 0.00000 0.00039 0.00224
Ag2 -0.00067 -0.00017 0.00163
Au1 -0.00016 -0.00140 -0.00058
Au2 -0.00078 0.00044 -0.00169

Y4 moved by -0.00171 -0.00164 -0.01481; energy -208261.510899
K1 -0.00032 0.00003 -0.00007
K2 -0.00008 0.00060 -0.00096
Br1 0.00085 0.00241 -0.00236
Br2 0.00110 -0.00075 -0.00162
Br3 0.00134 0.00035 -0.00302
Br4 0.00015 0.00066 -0.00077
Br5 0.00105 0.00364 0.00170
Br6 0.01221 -0.00780 -0.01042
Br7 0.00020 0.00016 0.00154
Br8 -0.00136 0.00040 0.00199
Br9 0.00073 0.00216 0.00336
Br10 -0.02848 -0.00331 -0.03836
Br11 0.00041 0.00018 0.00134
Br12 -0.00046 0.00002 0.00150
Br13 0.01106 -0.00896 -0.00891
Br14 0.00303 0.01066 -0.00755
Br15 0.00005 -0.00055 0.00127
Br16 -0.00072 0.00064 0.00167
Br17 -0.00014 -0.00005 0.00089
Br18 -0.00063 -0.00054 0.00134
Br19 -0.02371 0.00055 -0.04920
Br20 0.00034 0.00194 0.00116
Br21 -0.00006 -0.00061 0.00014
Br22 0.00082 0.00005 0.00216
Br23 -0.00116 0.00909 -0.01291
Br24 0.00022 0.00195 0.00129
Br25 -0.00003 -0.00029 -0.00003
Br26 -0.00052 0.00004 0.00142
Br27 -0.00088 -0.00018 0.00105
Br28 -0.00109 0.00015 0.00122
Br29 -0.00187 -0.00140 0.00102
Br30 -0.00011 -0.00039 -0.00076
Br31 -0.00272 0.00147 0.00368
Br32 -0.00001 -0.00117 -0.00029
Br33 0.00057 0.00028 0.00135
Br34 0.00003 0.00076 0.00173
Br35 -0.00127 -0.00132 -0.00034
Br36 0.00013 -0.00055 -0.00178
Br37 0.00037 0.00026 0.00102
Br38 0.00020 0.00055 0.00183
Br39 -0.00176 -0.00066 -0.00283
Br40 -0.00065 -0.00004 -0.00166
Br41 0.00057 0.00085 -0.00011
Br42 0.00039 0.00043 -0.00012
Y1 0.00166 -0.00118 -0.00554
Y2 0.01406 -0.01159 -0.02168
Y3 0.01054 0.00758 -0.00193
Y4 0.01329 0.01651 0.13806
Y5 -0.00058 0.00252 -0.00075
Y6 -0.00691 -0.02075 0.01304
Y7 0.00073 -0.00035 -0.00513
Y8 0.00021 -0.00167 -0.00457
Y9 -0.00042 0.00015 0.00496
Y10 0.00005 0.00006 -0.00361
Y11 0.00018 -0.00005 0.00177
Y12 -0.00183 -0.00319 -0.00380
Ag1 0.00031 -0.00048 -0.00219
Ag2 0.00022 0.00007 -0.00173
Au1 0.00005 0.00092 0.00028
Au2 0.00066 -0.00026 0.00123

Y5 moved by 0.01500 0.00003 0.00001; energy -208261.511055
K1 -0.00052 -0.00021 -0.00024
K2 -0.00029 0.00021 -0.00012
Br1 -0.00119 0.00121 0.00251
Br2 0.00041 -0.00042 -0.00034
Br3 -0.00102 -0.00030 0.00214
Br4 0.00041 -0.00044 -0.00067
Br5 -0.00077 0.00041 -0.00062
Br6 -0.00165 -0.00036 0.00122
Br7 0.00230 0.00026 0.00003
Br8 0.00004 -0.00005 0.00002
Br9 -0.00088 0.00061 -0.00053
Br10 -0.00156 0.00040 -0.00002
Br11 0.00171 0.00026 0.00083
Br12 0.00034 -0.00021 0.00023
Br13 -0.00025 0.00055 -0.00012
Br14 -0.00038 0.00001 0.00016
Br15 -0.00018 0.00006 -0.00040
Br16 -0.00003 -0.00035 -0.00067
Br17 -0.00043 0.00022 -0.00018
Br18 0.00021 -0.00068 0.00026
Br19 -0.00076 -0.00040 0.00009
Br20 -0.00056 0.00039 0.00105
Br21 0.02325 0.00266 0.03040
Br22 0.03448 -0.01126 -0.00647
Br23 -0.00159 -0.00047 -0.00043
Br24 -0.00057 0.00019 0.00091
Br25 0.00820 0.01138 -0.00539
Br26 0.01862 -0.00145 0.01401
Br27 -0.00026 -0.00046 0.00149
Br28 -0.00017 -0.00023 0.00165
Br29 -0.00137 -0.00188 0.00003
Br30 0.03875 -0.02968 -0.00901
Br31 -0.00045 -0.00141 -0.00018
Br32 0.00283 0.00418 -0.00211
Br33 -0.00053 -0.00042 0.00010
Br34 -0.00111 0.00065 -0.00043
Br35 -0.00020 -0.00035 -0.00006
Br36 -0.00095 -0.00155 -0.00218
Br37 -0.00037 -0.00027 0.00007
Br38 -0.00057 -0.00003 0.00006
Br39 -0.00002 -0.00059 0.00022
Br40 0.00132 -0.00196 -0.00155
Br41 -0.00153 -0.00210 0.00083
Br42 -0.00297 -0.00101 0.00111
Y1 -0.00097 0.00060 -0.00014
Y2 0.00467 0.00180 0.00029
Y3 -0.00028 -0.00006 -0.00033
Y4 0.00272 -0.00046 0.00044
Y5 -0.11892 0.00393 -0.01054
Y6 0.00453 0.00017 -0.00348
Y7 -0.01807 -0.00029 -0.01178
Y8 0.00209 0.00036 -0.00194
Y9 -0.00054 0.00214 0.00149
Y10 0.00185 0.00013 0.00035
Y11 0.00952 0.01730 0.00294
Y12 0.00332 -0.00021 0.00024
Ag1 0.00014 0.00001 0.00027
Ag2 0.00010 0.00297 0.00134
Au1 0.00119 0.00426 -0.00171
Au2 -0.00107 0.00226 -0.00514

Y5 moved by -0.01500 -0.00003 -0.00001; energy -208261.511047
K1 0.00053 0.00018 0.00028
K2 0.00024 -0.00001 -0.00008
Br1 0.00107 -0.00095 -0.00214
Br2 -0.00062 0.00041 0.00023
Br3 0.00125 -0.00008 -0.00182
Br4 -0.00042 0.00066 0.00079
Br5 0.00084 -0.00045 0.00068
Br6 0.00159 0.00029 -0.00088
Br7 -0.00215 -0.00011 0.00010
Br8 -0.00020 0.00004 0.00000
Br9 0.00104 -0.00034 0.00052
Br10 0.00141 -0.00039 0.00031
Br11 -0.00175 -0.00044 -0.00104
Br12 -0.00038 0.00004 -0.00049
Br13 0.00026 -0.00037 0.00011
Br14 0.00024 -0.00009 0.00006
Br15 0.00012 -0.00019 -0.00007
Br16 -0.00022 0.00113 0.00063
Br17 0.00043 -0.00058 0.00045
Br18 -0.00047 0.00042 -0.00013
Br19 0.00065 0.00048 -0.00003
Br20 0.00047 -0.00019 -0.00074
Br21 -0.02269 -0.00232 -0.02917
Br22 -0.03306 0.01041 0.00550
Br23 0.00146 0.00054 0.00013
Br24 0.00082 -0.00035 -0.00117
Br25 -0.00832 -0.01131 0.00515
Br26 -0.01887 0.00143 -0.01466
Br27 0.00010 0.00040 -0.00146
Br28 0.00024 0.00012 -0.00164
Br29 0.00124 0.00223 -0.00005
Br30 -0.04090 0.03115 0.00963
Br31 0.00067 0.00136 0.00092
Br32 -0.00286 -0.00392 0.00191
Br33 0.00072 0.00063 -0.00017
Br34 0.00134 -0.00053 0.00048
Br35 0.00002 0.00034 0.00020
Br36 0.00101 0.00163 0.00218
Br37 0.00036 0.00020 -0.00011
Br38 0.00071 -0.00026 -0.00020
Br39 -0.00007 0.00069 -0.00012
Br40 -0.00138 0.00209 0.00143
Br41 0.00188 0.00199 -0.00093
Br42 0.00313 0.00106 -0.00113
Y1 0.00125 -0.00082 -0.00003
Y2 -0.00434 -0.00199 -0.00054
Y3 0.00053 -0.00003 0.00004
Y4 -0.00253 0.00022 -0.00056
Y5 0.11968 -0.00513 0.01021
Y6 -0.00450 -0.00002 0.00332
Y7 0.01818 0.00068 0.01195
Y8 -0.00209 -0.00052 0.00220
Y9 0.00050 -0.00230 -0.00148
Y10 -0.00200 -0.00003 -0.00058
Y11 -0.00966 -0.01731 -0.00278
Y12 -0.00366 0.00039 0.00024
Ag1 0.00017 -0.00010 -0.00022
Ag2 -0.00053 -0.00307 -0.00144
Au1 -0.00136 -0.00490 0.00145
Au2 0.00088 -0.00209 0.00478

Y5 moved by 0.00370 0.01454 0.00000; energy -208261.511068
K1 -0.00026 -0.00008 0.00034
K2 -0.00014 0.00014 -0.00020
Br1 -0.00031 0.00119 0.00014
Br2 0.00038 -0.00068 -0.00061
Br3 -0.00056 0.00073 0.00041
Br4 0.00019 -0.00007 -0.00073
Br5 -0.00094 -0.00164 0.00002
Br6 -0.00162 -0.00071 0.00186
Br7 -0.00009 -0.00051 -0.00145
Br8 -0.00002 -0.00034 -0.00024
Br9 -0.00067 -0.00137 -0.00005
Br10 0.00029 -0.00008 0.00102
Br11 -0.00055 -0.00076 -0.00122
Br12 -0.00007 -0.00038 -0.00034
Br13 -0.00022 0.00050 0.00013
Br14 -0.00024 -0.00024 0.00040
Br15 -0.00011 -0.00031 0.00007
Br16 -0.00006 -0.00039 -0.00039
Br17 -0.00043 0.00055 0.00000
Br18 -0.00028 -0.00196 0.00067
Br19 0.00005 0.00032 0.00018
Br20 -0.00015 0.00029 -0.00002
Br21 0.01174 0.00730 0.01345
Br22 -0.00433 0.00554 0.00187
Br23 -0.00024 0.00075 -0.00058
Br24 -0.00008 0.00004 -0.00036
Br25 0.00871 0.03562 -0.02105
Br26 0.00676 0.00301 0.00781
Br27 0.00007 0.00156 -0.00062
Br28 0.00104 0.00018 -0.00100
Br29 -0.00183 -0.00072 0.00043
Br30 -0.01485 0.01452 0.00253
Br31 -0.00063 -0.00270 -0.00022
Br32 -0.00303 0.04507 -0.01576
Br33 0.00018 0.00078 -0.00027
Br34 0.00014 -0.00007 0.00059
Br35 -0.00046 -0.00073 -0.00027
Br36 -0.00141 -0.00152 -0.00369
Br37 0.00014 0.00032 0.00005
Br38 -0.00040 -0.00012 0.00053
Br39 -0.00022 -0.00122 0.00063
Br40 0.00021 -0.00198 -0.00352
Br41 -0.00210 -0.00356 0.00062
Br42 -0.00302 -0.00125 0.00071
Y1 0.00102 0.00295 0.00135
Y2 0.00250 0.00593 0.00010
Y3 -0.00016 0.00020 -0.00063
Y4 0.00089 -0.00198 -0.00219
Y5 -0.02496 -0.11446 -0.00965
Y6 0.00106 -0.00087 0.00027
Y7 -0.00319 -0.00026 0.00787
Y8 0.00025 -0.00126 0.00101
Y9 0.00046 0.00305 0.00356
Y10 0.00044 -0.00168 -0.00209
Y11 0.01820 0.01478 0.01643
Y12 0.00170 0.00399 -0.00040
Ag1 0.00000 0.00116 0.00014
Ag2 0.00182 0.00247 0.00244
Au1 0.00774 -0.00479 -0.00211
Au2 0.00164 -0.00426 0.00202

Y5 moved by -0.00370 -0.01454 0.00000; energy -208261.511065
K1 0.00026 0.00005 -0.00031
K2 0.00009 0.00005 -0.00001
Br1 0.00018 -0.00093 0.00024
Br2 -0.00058 0.00067 0.00049
Br3 0.00077 -0.00112 -0.00008
Br4 -0.00020 0.00030 0.00085
Br5 0.00101 0.00160 0.00003
Br6 0.00157 0.00063 -0.00152
Br7 0.00023 0.00062 0.00159
Br8 -0.00014 0.00032 0.00026
Br9 0.00083 0.00164 0.00004
Br10 -0.00044 0.00009 -0.00072
Br11 0.00049 0.00056 0.00100
Br12 0.00003 0.00021 0.00008
Br13 0.00023 -0.00033 -0.00013
Br14 0.00010 0.00016 -0.00017
Br15 0.00005 0.00018 -0.00054
Br16 -0.00020 0.00117 0.00036
Br17 0.00043 -0.00090 0.00027
Br18 0.00001 0.00168 -0.00052
Br19 -0.00016 -0.00025 -0.00012
Br20 0.00006 -0.00009 0.00034
Br21 -0.01170 -0.00736 -0.01338
Br22 0.00413 -0.00543 -0.00168
Br23 0.00011 -0.00068 0.00029
Br24 0.00033 -0.00020 0.00010
Br25 -0.00770 -0.03302 0.01958
Br26 -0.00681 -0.00287 -0.00787
Br27 -0.00023 -0.00161 0.00063
Br28 -0.00096 -0.00029 0.00099
Br29 0.00172 0.00104 -0.00045
Br30 0.01455 -0.01483 -0.00271
Br31 0.00086 0.00265 0.00094
Br32 0.00270 -0.04796 0.01684
Br33 0.00000 -0.00057 0.00020
Br34 0.00009 0.00019 -0.00054
Br35 0.00028 0.00072 0.00040
Br36 0.00146 0.00159 0.00367
Br37 -0.00014 -0.00038 -0.00010
Br38 0.00054 -0.00017 -0.00067
Br39 0.00012 0.00132 -0.00055
Br40 -0.00027 0.00211 0.00337
Br41 0.00243 0.00345 -0.00071
Br42 0.00314 0.00132 -0.00073
Y1 -0.00073 -0.00314 -0.00154
Y2 -0.00219 -0.00610 -0.00035
Y3 0.00041 -0.00028 0.00035
Y4 -0.00070 0.00176 0.00207
Y5 0.02478 0.11477 0.00947
Y6 -0.00101 0.00102 -0.00045
Y7 0.00337 0.00069 -0.00763
Y8 -0.00025 0.00109 -0.00074
Y9 -0.00051 -0.00322 -0.00352
Y10 -0.00059 0.00177 0.00186
Y11 -0.01810 -0.01477 -0.01609
Y12 -0.00202 -0.00383 0.00087
Ag1 0.00030 -0.00125 -0.00010
Ag2 -0.00227 -0.00254 -0.00255
Au1 -0.00802 0.00428 0.00186
Au2 -0.00174 0.00444 -0.00251

Y5 moved by 0.00171 0.00164 0.01481; energy -208261.511029
K1 -0.00010 0.00017 0.00169
K2 -0.00014 -0.00022 0.00108
Br1 0.00033 -0.00079 -0.00161
Br2 0.00038 -0.00046 -0.00100
Br3 0.00168 -0.00079 -0.00107
Br4 0.00010 -0.00064 -0.00127
Br5 0.00013 -0.00036 0.00117
Br6 -0.00032 0.00004 0.00134
Br7 -0.00028 -0.00303 -0.00119
Br8 0.00009 -0.00072 -0.00189
Br9 0.00019 -0.00061 0.00137
Br10 -0.00083 0.00060 0.00137
Br11 -0.00124 -0.00208 -0.00302
Br12 -0.00007 -0.00059 -0.00205
Br13 0.00025 0.00121 -0.00074
Br14 0.00027 0.00037 -0.00039
Br15 -0.00010 0.00013 -0.00044
Br16 -0.00091 -0.00111 -0.00123
Br17 -0.00092 0.00094 -0.00093
Br18 -0.00038 -0.00065 -0.00004
Br19 0.00009 0.00050 -0.00097
Br20 0.00033 -0.00044 -0.00222
Br21 0.03073 0.00184 0.05010
Br22 -0.01266 0.00685 0.01247
Br23 0.00033 0.00113 -0.00178
Br24 0.00051 -0.00078 -0.00273
Br25 0.00064 -0.00889 0.01461
Br26 0.01924 -0.00115 0.03184
Br27 0.00217 0.00104 -0.00245
Br28 0.00284 -0.00042 -0.00220
Br29 0.00044 -0.00016 0.00091
Br30 -0.00929 0.00764 0.00466
Br31 0.00004 0.00108 0.00151
Br32 0.00053 -0.01031 0.00593
Br33 -0.00007 0.00066 -0.00111
Br34 -0.00038 0.00039 0.00160
Br35 -0.00039 -0.00007 -0.00102
Br36 -0.00033 -0.00156 -0.00051
Br37 0.00004 0.00035 -0.00087
Br38 0.00013 0.00011 0.00109
Br39 -0.00039 -0.00024 -0.00079
Br40 0.00015 -0.00164 -0.00041
Br41 -0.00124 -0.00188 0.00178
Br42 -0.00135 -0.00125 0.00182
Y1 0.00083 0.00317 0.00362
Y2 0.00096 0.00012 -0.00414
Y3 -0.00022 -0.00072 0.00352
Y4 0.00054 -0.00295 0.00088
Y5 -0.02367 -0.01967 -0.11901
Y6 -0.00254 0.00116 0.00690
Y7 -0.00978 0.00871 0.01840
Y8 -0.00208 -0.00012 0.00552
Y9 -0.00009 0.00211 0.00302
Y10 0.00115 -0.00238 -0.00023
Y11 0.00503 0.01793 -0.01343
Y12 0.00127 0.00161 -0.00415
Ag1 0.00038 0.00041 -0.00059
Ag2 0.00218 0.00493 -0.00268
Au1 -0.00250 -0.00024 -0.00146
Au2 -0.00167 0.00171 0.00142

Y5 moved by -0.00171 -0.00164 -0.01481; energy -208261.511025
K1 0.00010 -0.00020 -0.00166
K2 0.00009 0.00042 -0.00129
Br1 -0.00046 0.00104 0.00199
Br2 -0.00058 0.00044 0.00089
Br3 -0.00144 0.00040 0.00139
Br4 -0.00011 0.00085 0.00138
Br5 -0.00007 0.00031 -0.00113
Br6 0.00024 -0.00012 -0.00098
Br7 0.00042 0.00319 0.00132
Br8 -0.00025 0.00071 0.00192
Br9 -0.00004 0.00088 -0.00139
Br10 0.00068 -0.00058 -0.00105
Br11 0.00120 0.00192 0.00282
Br12 0.00003 0.00042 0.00180
Br13 -0.00025 -0.00102 0.00074
Br14 -0.00041 -0.00044 0.00062
Br15 0.00005 -0.00026 -0.00003
Br16 0.00067 0.00191 0.00120
Br17 0.00093 -0.00131 0.00120
Br18 0.00012 0.00039 0.00017
Br19 -0.00019 -0.00042 0.00103
Br20 -0.00042 0.00064 0.00254
Br21 -0.02852 -0.00116 -0.04758
Br22 0.01296 -0.00702 -0.01247
Br23 -0.00044 -0.00105 0.00148
Br24 -0.00026 0.00062 0.00247
Br25 -0.00068 0.00872 -0.01467
Br26 -0.02075 0.00082 -0.03420
Br27 -0.00235 -0.00111 0.00248
Br28 -0.00278 0.00032 0.00222
Br29 -0.00056 0.00046 -0.00092
Br30 0.00911 -0.00781 -0.00496
Br31 0.00018 -0.00115 -0.00079
Br32 -0.00057 0.01048 -0.00624
Br33 0.00025 -0.00045 0.00104
Br34 0.00061 -0.00027 -0.00156
Br35 0.00021 0.00006 0.00117
Br36 0.00039 0.00165 0.00052
Br37 -0.00005 -0.00042 0.00082
Br38 0.00001 -0.00040 -0.00125
Br39 0.00030 0.00035 0.00088
Br40 -0.00020 0.00176 0.00030
Br41 0.00158 0.00176 -0.00187
Br42 0.00149 0.00131 -0.00183
Y1 -0.00056 -0.00340 -0.00380
Y2 -0.00060 -0.00027 0.00389
Y3 0.00047 0.00062 -0.00382
Y4 -0.00033 0.00269 -0.00103
Y5 0.02281 0.01974 0.11933
Y6 0.00257 -0.00100 -0.00706
Y7 0.01013 -0.00847 -0.01846
Y8 0.00209 -0.00004 -0.00526
Y9 0.00006 -0.00227 -0.00302
Y10 -0.00131 0.00250 0.00002
Y11 -0.00514 -0.01800 0.01349
Y12 -0.00160 -0.00145 0.00465
Ag1 -0.00008 -0.00051 0.00065
Ag2 -0.00265 -0.00506 0.00262
Au1 0.00244 -0.00024 0.00110
Au2 0.00147 -0.00149 -0.00181

Y6 moved by 0.01500 0.00003 0.00001; energy -208261.511077
K1 0.00291 0.00508 0.00218
K2 0.00012 -0.00005 -0.00025
Br1 0.00866 0.02003 -0.00856
Br2 -0.00022 -0.00052 -0.00013
Br3 0.03539 -0.02305 -0.00771
Br4 -0.00198 -0.00025 -0.00006
Br5 0.00016 -0.00050 0.00021
Br6 0.00160 -0.00155 -0.00143
Br7 -0.00033 -0.00012 0.00031
Br8 -0.00082 0.00018 0.00036
Br9 0.00019 -0.00003 -0.00006
Br10 -0.00063 -0.00140 -0.00218
Br11 -0.00051 -0.00057 0.00007
Br12 -0.00114 0.00040 -0.00035
Br13 -0.00239 -0.00105 0.00103
Br14 -0.00147 -0.00203 0.00085
Br15 0.00017 -0.00030 0.00017
Br16 -0.00057 0.00076 -0.00029
Br17 0.00005 -0.00073 -0.00034
Br18 -0.00029 0.00006 0.00011
Br19 0.00526 0.00935 -0.00404
Br20 0.01989 -0.00160 0.01256
Br21 -0.00141 -0.00061 -0.00040
Br22 -0.00061 0.00022 0.00089
Br23 0.01993 0.00188 0.02531
Br24 0.03679 -0.01239 -0.00784
Br25 -0.00064 -0.00047 -0.00014
Br26 -0.00063 0.00015 0.00074
Br27 -0.00026 -0.00032 0.00161
Br28 0.00002 -0.00055 0.00136
Br29 0.00096 0.00030 -0.00013
Br30 -0.00069 -0.00028 0.00154
Br31 0.00063 0.00027 0.00012
Br32 -0.00111 0.00103 0.00121
Br33 0.00164 0.00039 0.00119
Br34 0.00052 -0.00011 0.00060
Br35 -0.00066 0.00068 -0.00042
Br36 -0.00069 0.00022 -0.00046
Br37 0.00157 0.00037 0.00032
Br38 0.00019 -0.00013 0.00008
Br39 -0.00079 0.00085 -0.00079
Br40 -0.00044 0.00009 -0.00035
Br41 0.00007 0.00007 -0.00014
Br42 0.00016 0.00037 -0.00021
Y1 0.00199 -0.00021 -0.00001
Y2 -0.00111 0.00100 0.00138
Y3 0.00335 -0.00033 -0.00014
Y4 0.00763 0.01612 0.00430
Y5 0.00469 -0.00004 -0.00297
Y6 -0.11582 -0.01397 -0.00058
Y7 0.00207 0.00087 -0.00209
Y8 -0.01833 0.00094 -0.01143
Y9 0.00143 -0.00091 0.00119
Y10 -0.00112 0.00044 -0.00072
Y11 0.00143 -0.00008 0.00119
Y12 -0.00083 0.00002 -0.00009
Ag1 -0.00009 -0.00022 -0.00020
Ag2 -0.00013 -0.00029 -0.00039
Au1 -0.00069 -0.00136 -0.00110
Au2 -0.00305 0.00390 -0.00488

Y6 moved by -0.01500 -0.00003 -0.00001; energy -208261.511076
K1 -0.00291 -0.00506 -0.00214
K2 -0.00017 0.00025 0.00004
Br1 -0.00899 -0.01980 0.00894
Br2 0.00002 0.00050 0.00002
Br3 -0.03349 0.02139 0.00718
Br4 0.00197 0.00045 0.00018
Br5 -0.00010 0.00045 -0.00016
Br6 -0.00167 0.00148 0.00178
Br7 0.00046 0.00026 -0.00018
Br8 0.00066 -0.00019 -0.00033
Br9 -0.00003 0.00030 0.00004
Br10 0.00048 0.00141 0.00248
Br11 0.00047 0.00039 -0.00029
Br12 0.00111 -0.00057 0.00009
Br13 0.00239 0.00125 -0.00103
Br14 0.00132 0.00196 -0.00062
Br15 -0.00022 0.00017 -0.00064
Br16 0.00032 0.00002 0.00025
Br17 -0.00004 0.00037 0.00060
Br18 0.00003 -0.00032 0.00002
Br19 -0.00526 -0.00925 0.00407
Br20 -0.01986 0.00188 -0.01172
Br21 0.00140 0.00063 0.00041
Br22 0.00055 -0.00022 -0.00080
Br23 -0.02044 -0.00204 -0.02664
Br24 -0.03802 0.01316 0.00876
Br25 0.00062 0.00041 -0.00010
Br26 0.00054 -0.00006 -0.00083
Br27 0.00009 0.00026 -0.00158
Br28 0.00005 0.00045 -0.00137
Br29 -0.00106 0.00001 0.00012
Br30 0.00051 0.00017 -0.00179
Br31 -0.00041 -0.00033 0.00061
Br32 0.00112 -0.00100 -0.00134
Br33 -0.00146 -0.00018 -0.00127
Br34 -0.00030 0.00023 -0.00055
Br35 0.00048 -0.00069 0.00055
Br36 0.00075 -0.00015 0.00047
Br37 -0.00159 -0.00044 -0.00037
Br38 -0.00005 -0.00016 -0.00022
Br39 0.00069 -0.00074 0.00088
Br40 0.00039 0.00004 0.00023
Br41 0.00027 -0.00018 0.00005
Br42 -0.00001 -0.00031 0.00020
Y1 -0.00171 0.00000 -0.00016
Y2 0.00144 -0.00116 -0.00163
Y3 -0.00309 0.00022 -0.00015
Y4 -0.00742 -0.01647 -0.00447
Y5 -0.00433 0.00012 0.00321
Y6 0.11600 0.01463 0.00065
Y7 -0.00188 -0.00048 0.00226
Y8 0.01839 -0.00110 0.01169
Y9 -0.00148 0.00076 -0.00118
Y10 0.00097 -0.00034 0.00050
Y11 -0.00156 -0.00004 -0.00106
Y12 0.00051 0.00015 0.00057
Ag1 0.00039 0.00013 0.00025
Ag2 -0.00032 0.00019 0.00029
Au1 0.00058 0.00088 0.00079
Au2 0.00291 -0.00368 0.00442

Y6 moved by 0.00370 0.01454 0.00000; energy -208261.510812
K1 0.00624 0.00510 0.00502
K2 -0.00015 0.00109 -0.00027
Br1 0.01929 0.07408 -0.03017
Br2 0.00036 -0.00237 -0.00053
Br3 -0.01142 0.01222 0.00174
Br4 -0.00118 -0.00102 0.00046
Br5 -0.00025 -0.00122 0.00034
Br6 0.00058 -0.00153 -0.00335
Br7 0.00022 0.00040 0.00018
Br8 -0.00064 0.00003 0.00077
Br9 -0.00022 -0.00051 -0.00032
Br10 -0.00109 -0.00124 -0.00354
Br11 0.00012 0.00053 -0.00022
Br12 0.00003 -0.00009 0.00051
Br13 -0.00313 -0.00120 0.00066
Br14 -0.00230 -0.00373 0.00068
Br15 -0.00028 -0.00132 0.00040
Br16 -0.00047 0.00089 -0.00016
Br17 -0.00011 -0.00076 -0.00070
Br18 -0.00023 -0.00030 0.00031
Br19 0.00633 0.03285 -0.01888
Br20 0.00519 0.00439 0.00382
Br21 -0.00018 0.00065 -0.00056
Br22 -0.00022 0.00015 -0.00020
Br23 0.01042 0.00790 0.01069
Br24 -0.00544 0.00648 0.00232
Br25 0.00014 0.00024 -0.00001
Br26 0.00002 0.00032 -0.00027
Br27 0.00085 0.00016 -0.00091
Br28 0.00043 0.00130 -0.00083
Br29 0.00023 0.00013 -0.00033
Br30 -0.00119 0.00108 0.00003
Br31 0.00039 -0.00036 -0.00015
Br32 -0.00038 0.00085 -0.00003
Br33 -0.00041 -0.00040 -0.00112
Br34 -0.00007 -0.00030 -0.00009
Br35 -0.00057 -0.00145 0.00019
Br36 0.00118 0.00005 0.00066
Br37 -0.00043 -0.00078 -0.00158
Br38 0.00012 -0.00046 -0.00028
Br39 -0.00076 -0.00120 -0.00015
Br40 -0.00004 -0.00007 0.00017
Br41 0.00010 -0.00030 0.00019
Br42 0.00002 0.00031 0.00012
Y1 0.00067 -0.00163 -0.00201
Y2 0.00047 0.00281 0.00315
Y3 0.00216 0.00404 -0.00085
Y4 0.01717 0.01422 0.01845
Y5 0.00138 -0.00095 0.00052
Y6 -0.04244 -0.14563 0.00722
Y7 -0.00004 -0.00086 0.00094
Y8 -0.00258 0.00012 0.00810
Y9 -0.00077 0.00411 0.00094
Y10 0.00101 0.00272 0.00125
Y11 -0.00054 -0.00169 -0.00181
Y12 -0.00040 0.00044 -0.00045
Ag1 -0.00002 -0.00014 -0.00014
Ag2 -0.00028 -0.00008 0.00020
Au1 -0.00021 -0.00101 -0.00032
Au2 0.00330 -0.00706 0.00021

Y6 moved by -0.00370 -0.01454 0.00000; energy -208261.510818
K1 -0.00616 -0.00509 -0.00492
K2 0.00011 -0.00090 0.00006
Br1 -0.01804 -0.06955 0.02821
Br2 -0.00059 0.00237 0.00042
Br3 0.01164 -0.01243 -0.00145
Br4 0.00116 0.00125 -0.00034
Br5 0.00031 0.00117 -0.00028
Br6 -0.00065 0.00146 0.00373
Br7 -0.00009 -0.00027 -0.00005
Br8 0.00049 -0.00005 -0.00076
Br9 0.00038 0.00078 0.00031
Br10 0.00096 0.00126 0.00388
Br11 -0.00017 -0.00072 0.00001
Br12 -0.00007 -0.00009 -0.00078
Br13 0.00317 0.00138 -0.00066
Br14 0.00217 0.00365 -0.00046
Br15 0.00022 0.00120 -0.00087
Br16 0.00022 -0.00011 0.00012
Br17 0.00011 0.00041 0.00097
Br18 -0.00003 0.00004 -0.00018
Br19 -0.00732 -0.03542 0.02003
Br20 -0.00535 -0.00420 -0.00360
Br21 0.00017 -0.00062 0.00057
Br22 0.00016 -0.00014 0.00030
Br23 -0.01052 -0.00772 -0.01099
Br24 0.00583 -0.00674 -0.00266
Br25 -0.00016 -0.00030 -0.00023
Br26 -0.00011 -0.00023 0.00017
Br27 -0.00103 -0.00022 0.00094
Br28 -0.00036 -0.00143 0.00085
Br29 -0.00034 0.00017 0.00033
Br30 0.00101 -0.00119 -0.00028
Br31 -0.00017 0.00030 0.00089
Br32 0.00039 -0.00082 -0.00011
Br33 0.00060 0.00063 0.00106
Br34 0.00029 0.00043 0.00013
Br35 0.00039 0.00145 -0.00006
Br36 -0.00111 0.00003 -0.00065
Br37 0.00043 0.00074 0.00152
Br38 0.00002 0.00018 0.00013
Br39 0.00067 0.00131 0.00025
Br40 -0.00001 0.00021 -0.00029
Br41 0.00025 0.00019 -0.00028
Br42 0.00013 -0.00024 -0.00014
Y1 -0.00040 0.00144 0.00185
Y2 -0.00013 -0.00296 -0.00342
Y3 -0.00194 -0.00413 0.00058
Y4 -0.01723 -0.01464 -0.01884
Y5 -0.00104 0.00103 -0.00027
Y6 0.04206 0.14412 -0.00579
Y7 0.00023 0.00125 -0.00078
Y8 0.00259 -0.00034 -0.00792
Y9 0.00074 -0.00429 -0.00093
Y10 -0.00116 -0.00264 -0.00146
Y11 0.00039 0.00155 0.00194
Y12 0.00007 -0.00028 0.00092
Ag1 0.00033 0.00005 0.00019
Ag2 -0.00017 -0.00002 -0.00030
Au1 0.00009 0.00053 0.00001
Au2 -0.00344 0.00723 -0.00061

Y6 moved by 0.00171 0.00164 0.01481; energy -208261.510979
K1 0.00267 0.00475 -0.00331
K2 0.00005 0.00045 -0.00052
Br1 -0.00519 -0.02186 0.01593
Br2 -0.00055 -0.00004 0.00111
Br3 -0.00866 0.00586 0.00618
Br4 0.00017 -0.00103 0.00181
Br5 -0.00037 -0.00039 -0.00093
Br6 0.00017 -0.00156 -0.00080
Br7 0.00029 0.00053 -0.00093
Br8 -0.00003 0.00023 0.00110
Br9 -0.00018 0.00003 -0.00133
Br10 -0.00036 -0.00167 -0.00080
Br11 -0.00013 0.00059 -0.00138
Br12 -0.00082 0.00039 0.00121
Br13 -0.00167 -0.00133 0.00210
Br14 -0.00139 -0.00182 0.00213
Br15 -0.00028 -0.00054 -0.00068
Br16 -0.00077 0.00115 -0.00149
Br17 -0.00023 -0.00147 -0.00073
Br18 -0.00009 0.00029 -0.00034
Br19 0.00180 -0.00596 0.01254
Br20 0.02252 -0.00025 0.03208
Br21 0.00006 0.00081 -0.00157
Br22 0.00034 -0.00067 -0.00262
Br23 0.02539 -0.00085 0.04468
Br24 -0.01565 0.00822 0.01286
Br25 0.00006 0.00039 -0.00121
Br26 0.00065 -0.00035 -0.00256
Br27 0.00302 -0.00039 -0.00241
Br28 0.00290 0.00098 -0.00284
Br29 -0.00016 -0.00056 -0.00073
Br30 0.00086 -0.00088 -0.00083
Br31 0.00054 -0.00073 -0.00113
Br32 0.00065 -0.00074 -0.00104
Br33 -0.00130 -0.00199 -0.00340
Br34 -0.00006 -0.00047 -0.00191
Br35 -0.00005 -0.00092 0.00149
Br36 -0.00098 0.00069 0.00079
Br37 -0.00101 -0.00336 -0.00127
Br38 0.00017 -0.00093 -0.00204
Br39 0.00011 -0.00049 0.00136
Br40 0.00004 0.00029 0.00070
Br41 0.00060 0.00031 -0.00067
Br42 0.00043 0.00103 -0.00080
Y1 0.00092 -0.00247 0.00080
Y2 -0.00006 0.00225 0.00362
Y3 0.00172 0.00166 -0.00506
Y4 0.00546 0.01921 -0.01285
Y5 -0.00266 0.00114 0.00713
Y6 -0.01476 -0.01084 -0.12763
Y7 -0.00268 -0.00001 0.00615
Y8 -0.01091 0.01056 0.02025
Y9 0.00097 0.00083 -0.00439
Y10 0.00078 0.00365 0.00385
Y11 0.00036 -0.00230 0.00184
Y12 -0.00036 -0.00045 0.00403
Ag1 0.00005 -0.00047 0.00137
Ag2 -0.00019 0.00024 0.00207
Au1 -0.00015 0.00061 0.00067
Au2 -0.00206 0.00065 0.00037

Y6 moved by -0.00171 -0.00164 -0.01481; energy -208261.510982
K1 -0.00265 -0.00475 0.00329
K2 -0.00010 -0.00025 0.00031
Br1 0.00510 0.02215 -0.01526
Br2 0.00034 0.00003 -0.00122
Br3 0.00894 -0.00624 -0.00586
Br4 -0.00017 0.00125 -0.00169
Br5 0.00044 0.00034 0.00098
Br6 -0.00024 0.00150 0.00115
Br7 -0.00015 -0.00038 0.00106
Br8 -0.00013 -0.00024 -0.00107
Br9 0.00034 0.00024 0.00131
Br10 0.00022 0.00168 0.00110
Br11 0.00008 -0.00077 0.00116
Br12 0.00078 -0.00055 -0.00146
Br13 0.00169 0.00152 -0.00211
Br14 0.00125 0.00176 -0.00190
Br15 0.00022 0.00041 0.00021
Br16 0.00051 -0.00036 0.00145
Br17 0.00023 0.00110 0.00099
Br18 -0.00017 -0.00055 0.00048
Br19 -0.00185 0.00626 -0.01262
Br20 -0.02122 0.00070 -0.02937
Br21 -0.00008 -0.00079 0.00158
Br22 -0.00040 0.00067 0.00271
Br23 -0.02754 0.00035 -0.04753
Br24 0.01548 -0.00817 -0.01298
Br25 -0.00009 -0.00045 0.00097
Br26 -0.00074 0.00044 0.00245
Br27 -0.00316 0.00032 0.00242
Br28 -0.00281 -0.00109 0.00283
Br29 0.00005 0.00087 0.00073
Br30 -0.00106 0.00077 0.00057
Br31 -0.00032 0.00067 0.00185
Br32 -0.00064 0.00077 0.00090
Br33 0.00148 0.00219 0.00331
Br34 0.00028 0.00059 0.00195
Br35 -0.00013 0.00091 -0.00134
Br36 0.00103 -0.00062 -0.00080
Br37 0.00101 0.00327 0.00122
Br38 -0.00003 0.00064 0.00189
Br39 -0.00020 0.00058 -0.00126
Br40 -0.00009 -0.00016 -0.00083
Br41 -0.00025 -0.00042 0.00057
Br42 -0.00028 -0.00097 0.00078
Y1 -0.00063 0.00224 -0.00098
Y2 0.00038 -0.00241 -0.00386
Y3 -0.00147 -0.00174 0.00475
Y4 -0.00530 -0.01954 0.01279
Y5 0.00302 -0.00107 -0.00690
Y6 0.01580 0.01079 0.12711
Y7 0.00285 0.00039 -0.00596
Y8 0.01075 -0.01058 -0.01975
Y9 -0.00102 -0.00099 0.00440
Y10 -0.00092 -0.00353 -0.00406
Y11 -0.00050 0.00219 -0.00168
Y12 0.00004 0.00062 -0.00353
Ag1 0.00025 0.00037 -0.00132
Ag2 -0.00026 -0.00035 -0.00216
Au1 0.00004 -0.00109 -0.00099
Au2 0.00200 -0.00051 -0.00078

Y7 moved by 0.01500 0.00003 0.00001; energy -208261.510987
K1 0.00085 -0.00006 0.00016
K2 -0.00038 0.00060 -0.00015
Br1 -0.00053 -0.00009 0.00087
Br2 -0.00023 -0.00004 -0.00006
Br3 -0.00044 0.00004 0.00084
Br4 0.00025 0.00055 -0.00023
Br5 -0.00023 0.00009 -0.00021
Br6 -0.00051 -0.00006 0.00049
Br7 0.00402 0.00878 -0.00274
Br8 0.00118 -0.00189 -0.00133
Br9 -0.00013 0.00086 -0.00056
Br10 -0.00043 0.00009 0.00000
Br11 0.01811 0.00161 0.02604
Br12 -0.00043 -0.00140 -0.00174
Br13 0.00058 -0.00015 -0.00033
Br14 0.00028 -0.00016 -0.00006
Br15 -0.00074 0.00039 -0.00063
Br16 -0.00329 -0.00078 -0.00015
Br17 -0.00199 0.00129 0.00028
Br18 -0.00126 -0.00299 0.00074
Br19 0.00024 0.00026 0.00092
Br20 -0.00263 0.00041 0.00268
Br21 0.00143 -0.00009 0.00039
Br22 0.02323 0.00029 0.01927
Br23 0.00006 0.00021 0.00035
Br24 -0.00039 0.00005 0.00353
Br25 0.00130 -0.00024 -0.00003
Br26 0.03377 -0.01442 -0.00777
Br27 0.00784 0.01173 -0.00539
Br28 0.03631 -0.02462 -0.01470
Br29 -0.00115 -0.00023 0.00026
Br30 0.00069 -0.00022 0.00100
Br31 -0.00064 0.00021 0.00071
Br32 0.00151 0.00003 0.00078
Br33 -0.00300 -0.00291 -0.00135
Br34 -0.00079 0.00045 -0.00022
Br35 0.00002 -0.00064 0.00044
Br36 0.00025 0.00000 0.00013
Br37 -0.00229 -0.00304 0.00028
Br38 0.00014 -0.00060 -0.00041
Br39 -0.00003 -0.00018 0.00002
Br40 0.00010 -0.00003 -0.00006
Br41 0.00043 -0.00057 0.00006
Br42 0.00016 -0.00033 -0.00009
Y1 0.00726 0.01524 0.00189
Y2 0.00277 0.00016 0.00021
Y3 -0.00049 0.00169 0.00100
Y4 -0.00067 -0.00043 -0.00059
Y5 -0.01791 0.00127 -0.00796
Y6 0.00199 -0.00057 -0.00304
Y7 -0.12800 -0.01131 0.00176
Y8 0.01661 0.01612 -0.01388
Y9 -0.00053 -0.00025 -0.00034
Y10 0.00404 0.00097 0.00046
Y11 -0.00038 0.00093 0.00019
Y12 -0.00051 -0.00056 0.00042
Ag1 0.00140 0.00022 0.00017
Ag2 0.00322 0.00385 -0.00154
Au1 0.00010 0.00029 -0.00018
Au2 -0.00010 0.00020 -0.00061

Y7 moved by -0.01500 -0.00003 -0.00001; energy -208261.510986
K1 -0.00084 0.00003 -0.00013
K2 0.00035 -0.00040 -0.00006
Br1 0.00040 0.00035 -0.00049
Br2 0.00002 0.00002 -0.00005
Br3 0.00066 -0.00042 -0.00052
Br4 -0.00026 -0.00033 0.00035
Br5 0.00029 -0.00014 0.00026
Br6 0.00045 -0.00002 -0.00014
Br7 -0.00382 -0.00859 0.00284
Br8 -0.00134 0.00188 0.00136
Br9 0.00029 -0.00059 0.00053
Br10 0.00028 -0.00008 0.00031
Br11 -0.01850 -0.00206 -0.02724
Br12 0.00039 0.00123 0.00148
Br13 -0.00057 0.00033 0.00032
Br14 -0.00042 0.00008 0.00028
Br15 0.00069 -0.00052 0.00016
Br16 0.00301 0.00158 0.00012
Br17 0.00201 -0.00167 -0.00001
Br18 0.00098 0.00273 -0.00060
Br19 -0.00034 -0.00018 -0.00086
Br20 0.00256 -0.00021 -0.00236
Br21 -0.00145 0.00012 -0.00038
Br22 -0.02316 -0.00017 -0.01849
Br23 -0.00018 -0.00013 -0.00065
Br24 0.00065 -0.00022 -0.00379
Br25 -0.00132 0.00018 -0.00022
Br26 -0.03550 0.01536 0.00884
Br27 -0.00806 -0.01178 0.00535
Br28 -0.03411 0.02329 0.01347
Br29 0.00104 0.00054 -0.00027
Br30 -0.00087 0.00011 -0.00124
Br31 0.00085 -0.00027 0.00002
Br32 -0.00149 0.00001 -0.00093
Br33 0.00318 0.00309 0.00129
Br34 0.00102 -0.00033 0.00026
Br35 -0.00021 0.00063 -0.00030
Br36 -0.00020 0.00008 -0.00014
Br37 0.00228 0.00296 -0.00032
Br38 0.00000 0.00031 0.00026
Br39 -0.00006 0.00028 0.00007
Br40 -0.00015 0.00017 -0.00006
Br41 -0.00008 0.00046 -0.00015
Br42 -0.00001 0.00040 0.00007
Y1 -0.00696 -0.01552 -0.00208
Y2 -0.00243 -0.00031 -0.00045
Y3 0.00073 -0.00178 -0.00128
Y4 0.00085 0.00019 0.00045
Y5 0.01835 -0.00121 0.00821
Y6 -0.00196 0.00072 0.00287
Y7 0.12771 0.01212 -0.00096
Y8 -0.01650 -0.01611 0.01397
Y9 0.00049 0.00009 0.00035
Y10 -0.00421 -0.00084 -0.00067
Y11 0.00024 -0.00106 -0.00005
Y12 0.00016 0.00072 0.00007
Ag1 -0.00109 -0.00032 -0.00011
Ag2 -0.00364 -0.00397 0.00145
Au1 -0.00020 -0.00077 -0.00015
Au2 0.00000 -0.00002 0.00016

Y7 moved by 0.00370 0.01454 0.00000; energy -208261.511024
K1 0.00033 -0.00026 -0.00045
K2 -0.00068 0.00225 -0.00052
Br1 -0.00019 0.00019 0.00039
Br2 -0.00009 -0.00030 0.00000
Br3 -0.00018 0.00014 0.00029
Br4 0.00012 0.00033 0.00010
Br5 -0.00012 -0.00041 0.00031
Br6 0.00008 0.00014 0.00047
Br7 0.00281 0.03768 -0.01442
Br8 0.00013 -0.00175 -0.00304
Br9 0.00038 -0.00014 0.00077
Br10 -0.00045 0.00028 0.00016
Br11 0.01001 0.00612 0.01245
Br12 -0.00084 -0.00132 -0.00296
Br13 0.00036 0.00001 -0.00041
Br14 0.00025 -0.00031 -0.00022
Br15 -0.00058 -0.00151 -0.00036
Br16 -0.00333 0.00040 -0.00004
Br17 0.00111 -0.00094 0.00008
Br18 -0.00239 -0.00471 0.00012
Br19 0.00004 0.00055 -0.00009
Br20 -0.00214 0.00166 0.00171
Br21 -0.00030 -0.00045 -0.00082
Br22 0.00800 0.00301 0.00852
Br23 0.00005 0.00045 -0.00003
Br24 -0.00093 0.00155 0.00235
Br25 -0.00068 -0.00048 -0.00174
Br26 -0.00272 0.00606 0.00265
Br27 0.00846 0.05407 -0.01563
Br28 -0.00859 0.01516 0.00316
Br29 0.00003 0.00071 0.00004
Br30 0.00071 -0.00014 -0.00064
Br31 -0.00131 -0.00028 0.00173
Br32 0.00044 0.00151 -0.00029
Br33 -0.00198 -0.00040 -0.00064
Br34 0.00009 -0.00070 -0.00050
Br35 -0.00023 -0.00133 0.00067
Br36 -0.00004 -0.00020 -0.00009
Br37 -0.00188 -0.00105 0.00038
Br38 0.00078 -0.00146 -0.00094
Br39 -0.00032 -0.00054 -0.00023
Br40 0.00006 -0.00025 -0.00019
Br41 0.00009 -0.00172 0.00042
Br42 -0.00021 -0.00083 0.00014
Y1 0.01431 0.01255 0.01326
Y2 0.00099 -0.00168 -0.00234
Y3 0.00057 0.00263 0.00274
Y4 -0.00031 -0.00041 0.00038
Y5 -0.00476 -0.00005 0.00660
Y6 0.00116 -0.00131 -0.00095
Y7 -0.04273 -0.11624 -0.00150
Y8 0.01938 -0.01349 -0.01023
Y9 -0.00047 0.00030 -0.00066
Y10 0.00013 0.00475 0.00172
Y11 0.00159 0.00252 0.00127
Y12 -0.00089 0.00308 0.00000
Ag1 0.00086 0.00108 0.00004
Ag2 0.00574 -0.00397 -0.00265
Au1 0.00022 -0.00035 -0.00029
Au2 0.00010 -0.00019 -0.00005

Y7 moved by -0.00370 -0.01454 0.00000; energy -208261.511020
K1 -0.00032 0.00022 0.00049
K2 0.00063 -0.00205 0.00030
Br1 0.00007 0.00007 -0.00001
Br2 -0.00012 0.00029 -0.00011
Br3 0.00040 -0.00052 0.00003
Br4 -0.00013 -0.00010 0.00002
Br5 0.00018 0.00036 -0.00026
Br6 -0.00015 -0.00022 -0.00011
Br7 -0.00351 -0.04028 0.01559
Br8 -0.00029 0.00173 0.00309
Br9 -0.00023 0.00041 -0.00079
Br10 0.00030 -0.00028 0.00014
Br11 -0.01006 -0.00620 -0.01269
Br12 0.00082 0.00115 0.00273
Br13 -0.00035 0.00017 0.00041
Br14 -0.00039 0.00023 0.00045
Br15 0.00053 0.00138 -0.00011
Br16 0.00310 0.00036 0.00001
Br17 -0.00109 0.00058 0.00018
Br18 0.00214 0.00444 0.00003
Br19 -0.00015 -0.00048 0.00015
Br20 0.00205 -0.00145 -0.00139
Br21 0.00030 0.00049 0.00085
Br22 -0.00815 -0.00309 -0.00850
Br23 -0.00018 -0.00037 -0.00027
Br24 0.00118 -0.00169 -0.00260
Br25 0.00066 0.00045 0.00148
Br26 0.00281 -0.00615 -0.00284
Br27 -0.00747 -0.05093 0.01406
Br28 0.00851 -0.01499 -0.00310
Br29 -0.00014 -0.00041 -0.00004
Br30 -0.00090 0.00003 0.00041
Br31 0.00154 0.00022 -0.00102
Br32 -0.00043 -0.00150 0.00015
Br33 0.00215 0.00062 0.00056
Br34 0.00013 0.00082 0.00054
Br35 0.00005 0.00132 -0.00053
Br36 0.00009 0.00028 0.00008
Br37 0.00188 0.00099 -0.00042
Br38 -0.00065 0.00118 0.00079
Br39 0.00023 0.00064 0.00033
Br40 -0.00011 0.00039 0.00007
Br41 0.00026 0.00162 -0.00052
Br42 0.00036 0.00090 -0.00017
Y1 -0.01422 -0.01286 -0.01364
Y2 -0.00066 0.00155 0.00211
Y3 -0.00032 -0.00272 -0.00304
Y4 0.00050 0.00017 -0.00052
Y5 0.00514 0.00005 -0.00643
Y6 -0.00112 0.00145 0.00078
Y7 0.04275 0.11620 0.00263
Y8 -0.01929 0.01322 0.01043
Y9 0.00042 -0.00046 0.00067
Y10 -0.00027 -0.00465 -0.00194
Y11 -0.00173 -0.00266 -0.00111
Y12 0.00057 -0.00293 0.00050
Ag1 -0.00057 -0.00117 0.00001
Ag2 -0.00621 0.00393 0.00256
Au1 -0.00033 -0.00014 -0.00003
Au2 -0.00020 0.00037 -0.00041

Y7 moved by 0.00171 0.00164 0.01481; energy -208261.510909
K1 0.00026 -0.00067 0.00101
K2 0.00037 -0.00017 0.00007
Br1 0.00041 0.00029 -0.00134
Br2 0.00002 -0.00007 -0.00086
Br3 0.00089 -0.00038 -0.00139
Br4 0.00030 0.00134 -0.00153
Br5 0.00010 0.00018 0.00007
Br6 0.00044 -0.00010 -0.00135
Br7 0.00125 -0.00680 0.01118
Br8 0.00000 -0.00210 -0.00135
Br9 -0.00007 0.00089 0.00034
Br10 -0.00099 0.00005 -0.00192
Br11 0.02296 -0.00117 0.04602
Br12 -0.00048 -0.00174 -0.00121
Br13 0.00108 -0.00014 -0.00124
Br14 0.00071 0.00009 -0.00093
Br15 -0.00012 -0.00030 0.00065
Br16 -0.00141 0.00018 0.00386
Br17 -0.00142 0.00079 0.00171
Br18 -0.00100 -0.00240 0.00239
Br19 -0.00041 -0.00021 -0.00152
Br20 0.00040 -0.00002 -0.00155
Br21 -0.00112 -0.00210 -0.00284
Br22 0.03120 0.00382 0.04387
Br23 -0.00037 -0.00003 -0.00165
Br24 0.00146 -0.00054 -0.00213
Br25 -0.00082 -0.00379 -0.00154
Br26 -0.01195 0.00919 0.01085
Br27 -0.00342 -0.01151 0.00823
Br28 -0.01199 0.00947 0.00922
Br29 0.00025 0.00078 -0.00037
Br30 0.00239 -0.00148 -0.00179
Br31 -0.00013 0.00035 0.00150
Br32 0.00197 0.00089 -0.00155
Br33 0.00175 0.00069 0.00277
Br34 0.00037 0.00029 0.00168
Br35 -0.00041 -0.00016 -0.00100
Br36 -0.00013 -0.00065 -0.00193
Br37 0.00116 0.00127 0.00045
Br38 -0.00007 0.00055 0.00180
Br39 -0.00053 0.00000 -0.00143
Br40 0.00005 -0.00063 -0.00187
Br41 -0.00022 -0.00047 0.00018
Br42 -0.00036 -0.00100 0.00019
Y1 0.00705 0.01987 -0.01274
Y2 0.00105 -0.00259 0.00087
Y3 -0.00005 0.00132 0.00455
Y4 -0.00049 0.00050 0.00514
Y5 -0.01377 0.01109 0.01886
Y6 -0.00184 0.00129 0.00573
Y7 -0.01413 -0.01643 -0.13682
Y8 -0.01031 -0.00726 0.00213
Y9 -0.00027 -0.00070 0.00386
Y10 0.00063 -0.00068 -0.00482
Y11 0.00165 0.00354 0.00392
Y12 -0.00017 0.00009 -0.00185
Ag1 0.00066 0.00041 -0.00187
Ag2 -0.00241 -0.00298 -0.00166
Au1 -0.00014 0.00024 0.00027
Au2 0.00016 -0.00020 0.00066

Y7 moved by -0.00171 -0.00164 -0.01481; energy -208261.510909
K1 -0.00026 0.00064 -0.00097
K2 -0.00041 0.00036 -0.00028
Br1 -0.00053 -0.00003 0.00172
Br2 -0.00022 0.00006 0.00074
Br3 -0.00067 -0.00001 0.00170
Br4 -0.00031 -0.00112 0.00165
Br5 -0.00003 -0.00023 -0.00001
Br6 -0.00051 0.00002 0.00170
Br7 -0.00109 0.00717 -0.01120
Br8 -0.00016 0.00210 0.00137
Br9 0.00022 -0.00061 -0.00035
Br10 0.00084 -0.00004 0.00223
Br11 -0.02506 0.00032 -0.04889
Br12 0.00045 0.00156 0.00095
Br13 -0.00107 0.00033 0.00124
Br14 -0.00085 -0.00017 0.00116
Br15 0.00006 0.00017 -0.00112
Br16 0.00117 0.00061 -0.00391
Br17 0.00143 -0.00117 -0.00145
Br18 0.00073 0.00215 -0.00226
Br19 0.00030 0.00028 0.00158
Br20 -0.00047 0.00022 0.00184
Br21 0.00111 0.00212 0.00284
Br22 -0.02939 -0.00337 -0.04074
Br23 0.00024 0.00010 0.00135
Br24 -0.00121 0.00038 0.00184
Br25 0.00080 0.00370 0.00128
Br26 0.01157 -0.00899 -0.01089
Br27 0.00328 0.01139 -0.00804
Br28 0.01227 -0.00962 -0.00918
Br29 -0.00037 -0.00047 0.00037
Br30 -0.00255 0.00135 0.00154
Br31 0.00034 -0.00041 -0.00077
Br32 -0.00193 -0.00085 0.00140
Br33 -0.00156 -0.00048 -0.00283
Br34 -0.00015 -0.00016 -0.00163
Br35 0.00023 0.00015 0.00113
Br36 0.00018 0.00073 0.00192
Br37 -0.00115 -0.00133 -0.00051
Br38 0.00021 -0.00084 -0.00194
Br39 0.00044 0.00010 0.00152
Br40 -0.00010 0.00076 0.00175
Br41 0.00056 0.00035 -0.00027
Br42 0.00050 0.00106 -0.00021
Y1 -0.00681 -0.02017 0.01265
Y2 -0.00071 0.00243 -0.00112
Y3 0.00029 -0.00141 -0.00483
Y4 0.00069 -0.00075 -0.00527
Y5 0.01396 -0.01089 -0.01838
Y6 0.00188 -0.00114 -0.00587
Y7 0.01465 0.01678 0.13619
Y8 0.01027 0.00708 -0.00178
Y9 0.00023 0.00055 -0.00384
Y10 -0.00079 0.00079 0.00459
Y11 -0.00177 -0.00364 -0.00377
Y12 -0.00016 0.00007 0.00231
Ag1 -0.00036 -0.00051 0.00191
Ag2 0.00199 0.00287 0.00154
Au1 0.00002 -0.00072 -0.00059
Au2 -0.00027 0.00038 -0.00112

Y8 moved by 0.01500 0.00003 0.00001; energy -208261.511016
K1 0.00346 0.00271 -0.00310
K2 0.00165 -0.00080 0.00033
Br1 0.00147 0.00006 0.00137
Br2 -0.00096 -0.00008 0.00040
Br3 0.00087 -0.00050 0.00142
Br4 -0.00111 0.00030 0.00009
Br5 -0.00002 -0.00027 -0.00008
Br6 0.00003 -0.00008 0.00021
Br7 -0.00209 -0.00245 0.00068
Br8 0.00004 -0.00049 -0.00033
Br9 0.00026 -0.00046 0.00016
Br10 0.00019 -0.00003 0.00035
Br11 -0.00294 -0.00280 -0.00137
Br12 -0.00100 0.00024 -0.00041
Br13 0.00022 -0.00026 -0.00009
Br14 0.00023 -0.00041 0.00020
Br15 -0.00126 -0.00262 -0.00006
Br16 -0.00180 0.00117 -0.00041
Br17 -0.00371 -0.00088 0.00033
Br18 -0.00094 0.00074 0.00008
Br19 0.00136 0.00009 0.00053
Br20 0.03675 -0.01589 -0.00903
Br21 0.00009 0.00013 0.00040
Br22 -0.00025 0.00006 0.00341
Br23 0.00123 0.00004 0.00044
Br24 0.02477 0.00020 0.01989
Br25 0.00026 0.00014 0.00077
Br26 -0.00257 -0.00006 0.00209
Br27 0.02937 -0.02008 -0.01075
Br28 0.00795 0.01184 -0.00526
Br29 -0.00033 0.00043 -0.00007
Br30 -0.00058 0.00011 0.00032
Br31 0.00004 0.00013 0.00022
Br32 -0.00041 -0.00009 0.00026
Br33 0.01471 0.00177 0.02332
Br34 -0.00055 -0.00120 -0.00147
Br35 0.00007 0.00083 -0.00040
Br36 -0.00009 0.00004 -0.00020
Br37 0.00508 0.00916 -0.00365
Br38 0.00093 -0.00205 -0.00155
Br39 -0.00020 0.00026 -0.00014
Br40 -0.00010 0.00018 -0.00004
Br41 0.00061 -0.00017 -0.00032
Br42 0.00074 -0.00032 -0.00044
Y1 0.00341 0.00091 0.00084
Y2 -0.00028 -0.00024 -0.00038
Y3 -0.00006 -0.00077 -0.00024
Y4 -0.00047 0.00059 -0.00028
Y5 0.00226 -0.00023 -0.00219
Y6 -0.01838 0.00210 -0.00911
Y7 0.01659 0.01580 -0.01390
Y8 -0.12384 -0.01174 0.00182
Y9 0.00142 -0.00078 0.00045
Y10 0.00798 0.01433 0.00351
Y11 -0.00136 -0.00033 -0.00013
Y12 -0.00041 0.00176 0.00148
Ag1 0.00059 -0.00016 0.00030
Ag2 0.00107 0.00003 0.00027
Au1 0.00025 -0.00037 -0.00010
Au2 -0.00024 0.00046 -0.00047

Y8 moved by -0.01500 -0.00003 -0.00001; energy -208261.511014
K1 -0.00344 -0.00272 0.00310
K2 -0.00171 0.00101 -0.00055
Br1 -0.00160 0.00019 -0.00099
Br2 0.00075 0.00007 -0.00051
Br3 -0.00065 0.00011 -0.00111
Br4 0.00110 -0.00008 0.00003
Br5 0.00008 0.00022 0.00013
Br6 -0.00010 0.00000 0.00014
Br7 0.00223 0.00260 -0.00056
Br8 -0.00021 0.00048 0.00035
Br9 -0.00010 0.00073 -0.00018
Br10 -0.00034 0.00003 -0.00005
Br11 0.00289 0.00264 0.00114
Br12 0.00097 -0.00041 0.00016
Br13 -0.00022 0.00044 0.00009
Br14 -0.00037 0.00034 0.00002
Br15 0.00121 0.00249 -0.00041
Br16 0.00154 -0.00038 0.00036
Br17 0.00372 0.00048 -0.00008
Br18 0.00067 -0.00101 0.00006
Br19 -0.00146 -0.00001 -0.00046
Br20 -0.03528 0.01505 0.00818
Br21 -0.00010 -0.00011 -0.00039
Br22 0.00019 -0.00005 -0.00333
Br23 -0.00135 0.00003 -0.00073
Br24 -0.02463 -0.00049 -0.02086
Br25 -0.00028 -0.00019 -0.00102
Br26 0.00248 0.00015 -0.00220
Br27 -0.03146 0.02111 0.01184
Br28 -0.00783 -0.01200 0.00532
Br29 0.00022 -0.00013 0.00006
Br30 0.00040 -0.00023 -0.00056
Br31 0.00018 -0.00019 0.00050
Br32 0.00043 0.00012 -0.00041
Br33 -0.01433 -0.00136 -0.02260
Br34 0.00078 0.00133 0.00152
Br35 -0.00025 -0.00085 0.00054
Br36 0.00014 0.00004 0.00020
Br37 -0.00515 -0.00921 0.00362
Br38 -0.00080 0.00177 0.00141
Br39 0.00011 -0.00016 0.00023
Br40 0.00006 -0.00005 -0.00008
Br41 -0.00027 0.00006 0.00023
Br42 -0.00060 0.00039 0.00042
Y1 -0.00312 -0.00114 -0.00102
Y2 0.00061 0.00008 0.00013
Y3 0.00032 0.00069 -0.00004
Y4 0.00067 -0.00083 0.00014
Y5 -0.00191 0.00031 0.00244
Y6 0.01836 -0.00194 0.00895
Y7 -0.01652 -0.01560 0.01426
Y8 0.12433 0.01155 -0.00176
Y9 -0.00146 0.00062 -0.00045
Y10 -0.00818 -0.01415 -0.00371
Y11 0.00123 0.00021 0.00028
Y12 0.00008 -0.00160 -0.00101
Ag1 -0.00030 0.00006 -0.00025
Ag2 -0.00152 -0.00013 -0.00036
Au1 -0.00036 -0.00012 -0.00022
Au2 0.00014 -0.00028 0.00001

Y8 moved by 0.00370 0.01454 0.00000; energy -208261.510997
K1 0.00337 -0.00250 -0.00331
K2 0.00043 0.00099 -0.00022
Br1 0.00086 0.00232 -0.00025
Br2 -0.00057 -0.00008 0.00064
Br3 0.00085 -0.00047 -0.00069
Br4 -0.00047 0.00119 0.00009
Br5 -0.00037 -0.00071 -0.00031
Br6 0.00001 -0.00028 0.00001
Br7 -0.00181 -0.00067 0.00066
Br8 0.00071 -0.00142 -0.00082
Br9 0.00003 -0.00116 0.00032
Br10 -0.00011 -0.00022 0.00003
Br11 -0.00208 -0.00069 -0.00057
Br12 0.00022 -0.00076 -0.00059
Br13 -0.00026 -0.00077 0.00019
Br14 -0.00022 -0.00170 0.00065
Br15 -0.00250 -0.00438 -0.00076
Br16 0.00023 -0.00050 0.00020
Br17 -0.00361 0.00054 0.00027
Br18 -0.00047 -0.00145 0.00018
Br19 -0.00078 -0.00066 -0.00144
Br20 -0.00791 0.00940 0.00468
Br21 0.00013 0.00046 0.00007
Br22 -0.00090 0.00144 0.00240
Br23 -0.00052 -0.00060 -0.00115
Br24 0.00897 0.00353 0.00957
Br25 0.00010 0.00055 -0.00033
Br26 -0.00201 0.00129 0.00144
Br27 -0.00589 0.01422 0.00138
Br28 0.00602 0.04856 -0.01192
Br29 -0.00018 0.00033 -0.00006
Br30 -0.00032 0.00032 -0.00008
Br31 -0.00006 -0.00042 0.00062
Br32 -0.00011 0.00005 -0.00003
Br33 0.00817 0.00657 0.01054
Br34 -0.00113 -0.00140 -0.00289
Br35 0.00044 -0.00054 0.00111
Br36 -0.00019 0.00019 -0.00004
Br37 0.00729 0.04190 -0.01740
Br38 0.00003 -0.00206 -0.00350
Br39 -0.00004 -0.00036 0.00040
Br40 0.00011 0.00014 0.00016
Br41 0.00059 -0.00033 -0.00052
Br42 0.00048 -0.00007 -0.00049
Y1 0.00019 0.00410 0.00107
Y2 -0.00016 0.00014 -0.00074
Y3 -0.00060 0.00335 -0.00058
Y4 0.00162 0.00244 0.00099
Y5 0.00112 -0.00132 -0.00040
Y6 -0.00354 0.00059 0.00798
Y7 0.01978 -0.01321 -0.01028
Y8 -0.04177 -0.11987 -0.00445
Y9 -0.00024 -0.00157 -0.00164
Y10 0.01611 0.01253 0.01612
Y11 -0.00068 -0.00041 0.00080
Y12 0.00074 0.00281 0.00333
Ag1 0.00053 0.00149 0.00039
Ag2 0.00022 -0.00035 -0.00077
Au1 0.00011 -0.00026 -0.00010
Au2 0.00004 -0.00028 0.00004

Y8 moved by -0.00370 -0.01454 0.00000; energy -208261.511000
K1 -0.00334 0.00244 0.00332
K2 -0.00047 -0.00080 0.00001
Br1 -0.00098 -0.00204 0.00062
Br2 0.00036 0.00007 -0.00074
Br3 -0.00062 0.00007 0.00099
Br4 0.00046 -0.00096 0.00002
Br5 0.00044 0.00066 0.00036
Br6 -0.00008 0.00020 0.00034
Br7 0.00194 0.00080 -0.00053
Br8 -0.00085 0.00139 0.00085
Br9 0.00013 0.00143 -0.00034
Br10 -0.00004 0.00023 0.00028
Br11 0.00204 0.00050 0.00036
Br12 -0.00025 0.00058 0.00034
Br13 0.00027 0.00094 -0.00019
Br14 0.00008 0.00161 -0.00042
Br15 0.00243 0.00425 0.00028
Br16 -0.00050 0.00128 -0.00024
Br17 0.00358 -0.00089 -0.00002
Br18 0.00020 0.00118 -0.00005
Br19 0.00067 0.00071 0.00151
Br20 0.00777 -0.00902 -0.00433
Br21 -0.00013 -0.00044 -0.00006
Br22 0.00085 -0.00144 -0.00232
Br23 0.00039 0.00066 0.00084
Br24 -0.00863 -0.00361 -0.00977
Br25 -0.00012 -0.00061 0.00009
Br26 0.00193 -0.00120 -0.00155
Br27 0.00589 -0.01449 -0.00142
Br28 -0.00710 -0.05171 0.01339
Br29 0.00008 -0.00002 0.00005
Br30 0.00014 -0.00044 -0.00016
Br31 0.00028 0.00035 0.00010
Br32 0.00012 -0.00002 -0.00011
Br33 -0.00802 -0.00644 -0.01064
Br34 0.00134 0.00152 0.00291
Br35 -0.00060 0.00052 -0.00095
Br36 0.00024 -0.00011 0.00004
Br37 -0.00630 -0.03894 0.01634
Br38 0.00011 0.00177 0.00333
Br39 -0.00005 0.00046 -0.00031
Br40 -0.00015 -0.00001 -0.00028
Br41 -0.00024 0.00022 0.00043
Br42 -0.00033 0.00014 0.00047
Y1 0.00008 -0.00430 -0.00125
Y2 0.00050 -0.00029 0.00051
Y3 0.00084 -0.00342 0.00027
Y4 -0.00142 -0.00266 -0.00113
Y5 -0.00077 0.00139 0.00064
Y6 0.00356 -0.00037 -0.00806
Y7 -0.01970 0.01370 0.01052
Y8 0.04169 0.11955 0.00402
Y9 0.00019 0.00138 0.00164
Y10 -0.01606 -0.01233 -0.01615
Y11 0.00054 0.00028 -0.00065
Y12 -0.00107 -0.00265 -0.00282
Ag1 -0.00023 -0.00159 -0.00034
Ag2 -0.00067 0.00024 0.00068
Au1 -0.00022 -0.00023 -0.00022
Au2 -0.00015 0.00046 -0.00049

Y8 moved by 0.00171 0.00164 0.01481; energy -208261.510908
K1 -0.00227 -0.00245 -0.00078
K2 0.00025 0.00080 -0.00207
Br1 0.00228 0.00180 -0.00321
Br2 -0.00014 0.00041 0.00026
Br3 0.00271 -0.00171 -0.00227
Br4 -0.00062 0.00183 -0.00078
Br5 -0.00047 -0.00021 -0.00120
Br6 0.00032 -0.00060 -0.00189
Br7 0.00115 0.00118 0.00043
Br8 -0.00017 0.00063 0.00199
Br9 -0.00032 -0.00018 -0.00102
Br10 -0.00018 -0.00061 -0.00190
Br11 0.00170 0.00060 0.00233
Br12 0.00029 0.00007 0.00158
Br13 -0.00023 -0.00081 0.00006
Br14 -0.00037 -0.00048 0.00019
Br15 -0.00092 -0.00242 0.00133
Br16 -0.00094 0.00097 0.00111
Br17 -0.00183 -0.00056 0.00342
Br18 -0.00036 -0.00068 0.00078
Br19 -0.00089 -0.00340 -0.00172
Br20 -0.01288 0.00898 0.01238
Br21 -0.00041 -0.00008 -0.00137
Br22 0.00129 -0.00038 -0.00173
Br23 -0.00112 -0.00199 -0.00323
Br24 0.03114 0.00332 0.04187
Br25 -0.00034 -0.00027 -0.00155
Br26 0.00066 0.00022 -0.00154
Br27 -0.00931 0.00759 0.00778
Br28 -0.00330 -0.01036 0.00789
Br29 -0.00054 0.00069 -0.00063
Br30 0.00061 -0.00026 -0.00113
Br31 0.00022 -0.00036 -0.00038
Br32 0.00037 -0.00006 -0.00084
Br33 0.02159 -0.00024 0.04754
Br34 -0.00059 -0.00159 -0.00100
Br35 -0.00009 0.00071 0.00028
Br36 -0.00062 -0.00026 -0.00217
Br37 0.00130 -0.00517 0.01144
Br38 0.00013 -0.00230 -0.00138
Br39 -0.00005 0.00024 -0.00023
Br40 0.00007 -0.00027 -0.00162
Br41 0.00096 0.00001 -0.00104
Br42 0.00117 -0.00046 -0.00125
Y1 0.00062 -0.00016 -0.00482
Y2 -0.00005 -0.00022 0.00363
Y3 0.00003 -0.00028 -0.00207
Y4 0.00129 0.00321 0.00427
Y5 -0.00159 0.00128 0.00532
Y6 -0.01334 0.01131 0.02003
Y7 -0.00999 -0.00699 0.00198
Y8 -0.01364 -0.01928 -0.13647
Y9 0.00059 -0.00249 0.00237
Y10 0.00696 0.01975 -0.01090
Y11 -0.00063 0.00079 0.00524
Y12 -0.00002 0.00171 0.00447
Ag1 0.00037 0.00014 0.00019
Ag2 -0.00038 -0.00058 0.00066
Au1 0.00061 0.00002 0.00048
Au2 -0.00007 -0.00005 0.00092

Y8 moved by -0.00171 -0.00164 -0.01481; energy -208261.510900
K1 0.00227 0.00243 0.00083
K2 -0.00030 -0.00060 0.00187
Br1 -0.00243 -0.00155 0.00361
Br2 -0.00006 -0.00042 -0.00038
Br3 -0.00251 0.00134 0.00260
Br4 0.00062 -0.00161 0.00090
Br5 0.00054 0.00016 0.00126
Br6 -0.00039 0.00053 0.00224
Br7 -0.00102 -0.00105 -0.00030
Br8 0.00000 -0.00065 -0.00197
Br9 0.00048 0.00044 0.00101
Br10 0.00004 0.00062 0.00221
Br11 -0.00176 -0.00079 -0.00255
Br12 -0.00032 -0.00025 -0.00184
Br13 0.00024 0.00100 -0.00007
Br14 0.00023 0.00041 0.00003
Br15 0.00086 0.00228 -0.00179
Br16 0.00068 -0.00017 -0.00114
Br17 0.00182 0.00019 -0.00314
Br18 0.00009 0.00042 -0.00065
Br19 0.00078 0.00350 0.00179
Br20 0.01311 -0.00895 -0.01215
Br21 0.00040 0.00010 0.00139
Br22 -0.00134 0.00039 0.00185
Br23 0.00100 0.00207 0.00294
Br24 -0.03281 -0.00398 -0.04525
Br25 0.00033 0.00021 0.00132
Br26 -0.00076 -0.00013 0.00147
Br27 0.00901 -0.00763 -0.00779
Br28 0.00336 0.01034 -0.00807
Br29 0.00043 -0.00038 0.00062
Br30 -0.00080 0.00014 0.00090
Br31 0.00000 0.00030 0.00111
Br32 -0.00036 0.00009 0.00070
Br33 -0.01952 0.00109 -0.04482
Br34 0.00081 0.00172 0.00105
Br35 -0.00009 -0.00073 -0.00014
Br36 0.00068 0.00033 0.00218
Br37 -0.00134 0.00484 -0.01134
Br38 0.00001 0.00200 0.00124
Br39 -0.00004 -0.00014 0.00032
Br40 -0.00012 0.00040 0.00150
Br41 -0.00062 -0.00012 0.00095
Br42 -0.00103 0.00052 0.00123
Y1 -0.00032 -0.00005 0.00465
Y2 0.00038 0.00006 -0.00388
Y3 0.00023 0.00020 0.00181
Y4 -0.00111 -0.00346 -0.00442
Y5 0.00194 -0.00120 -0.00510
Y6 0.01352 -0.01130 -0.02041
Y7 0.01020 0.00738 -0.00189
Y8 0.01341 0.01934 0.13749
Y9 -0.00064 0.00233 -0.00235
Y10 -0.00707 -0.01954 0.01058
Y11 0.00048 -0.00091 -0.00511
Y12 -0.00030 -0.00154 -0.00400
Ag1 -0.00007 -0.00024 -0.00015
Ag2 -0.00006 0.00048 -0.00076
Au1 -0.00072 -0.00050 -0.00079
Au2 -0.00004 0.00023 -0.00138

Y9 moved by 0.01500 0.00003 0.00001; energy -208261.510966
K1 0.00629 0.00445 -0.00444
K2 -0.00442 -0.00004 -0.00328
Br1 -0.00187 -0.00046 -0.00036
Br2 0.04233 -0.02430 -0.01910
Br3 0.00011 -0.00032 0.00007
Br4 0.00986 0.01647 -0.00692
Br5 -0.00068 -0.00066 -0.00001
Br6 -0.00149 0.00030 -0.00049
Br7 0.00021 -0.00003 0.00004
Br8 -0.00037 -0.00140 -0.00193
Br9 -0.00038 -0.00013 -0.00001
Br10 -0.00086 0.00016 0.00025
Br11 0.00014 -0.00036 0.00013
Br12 0.00166 -0.00115 -0.00101
Br13 -0.00163 -0.00173 0.00081
Br14 -0.00279 -0.00079 0.00118
Br15 -0.00019 -0.00014 0.00074
Br16 0.00016 0.00033 -0.00025
Br17 -0.00068 -0.00014 0.00154
Br18 0.00045 -0.00013 -0.00008
Br19 -0.00067 0.00100 -0.00077
Br20 -0.00074 -0.00001 0.00032
Br21 0.00133 0.00034 0.00026
Br22 0.00004 -0.00006 0.00004
Br23 -0.00058 0.00069 -0.00067
Br24 -0.00059 0.00028 -0.00027
Br25 0.00142 -0.00006 0.00060
Br26 0.00015 0.00003 0.00009
Br27 -0.00008 0.00047 -0.00024
Br28 -0.00003 0.00006 -0.00005
Br29 -0.00019 0.00036 -0.00023
Br30 0.00003 -0.00031 -0.00016
Br31 -0.00010 0.00026 -0.00013
Br32 0.00035 -0.00027 0.00004
Br33 -0.00023 -0.00006 -0.00005
Br34 -0.00025 0.00008 0.00042
Br35 0.01835 -0.00108 0.01851
Br36 0.03971 -0.01326 -0.00969
Br37 -0.00093 -0.00021 -0.00007
Br38 -0.00034 -0.00005 0.00041
Br39 0.00620 0.01055 -0.00449
Br40 0.02463 -0.00186 0.01735
Br41 0.00075 -0.00056 0.00106
Br42 0.00023 -0.00016 0.00154
Y1 -0.00097 0.00102 0.00060
Y2 0.00223 -0.00008 0.00112
Y3 0.00714 0.01374 0.00362
Y4 0.00389 -0.00099 0.00000
Y5 -0.00034 0.00068 0.00004
Y6 0.00148 -0.00108 0.00089
Y7 -0.00042 -0.00014 -0.00006
Y8 0.00144 -0.00067 0.00066
Y9 -0.13063 -0.00092 0.01574
Y10 0.00205 0.00025 -0.00114
Y11 -0.02102 0.00123 -0.01065
Y12 0.00163 0.00106 -0.00127
Ag1 -0.00014 -0.00005 -0.00004
Ag2 -0.00047 -0.00021 0.00001
Au1 -0.00033 -0.00025 0.00011
Au2 0.00015 0.00032 -0.00030

Y9 moved by -0.01500 -0.00003 -0.00001; energy -208261.510965
K1 -0.00633 -0.00454 0.00454
K2 0.00437 0.00023 0.00306
Br1 0.00174 0.00075 0.00074
Br2 -0.04450 0.02584 0.02039
Br3 0.00011 -0.00006 0.00025
Br4 -0.00971 -0.01617 0.00701
Br5 0.00074 0.00061 0.00007
Br6 0.00142 -0.00037 0.00085
Br7 -0.00008 0.00017 0.00009
Br8 0.00021 0.00138 0.00196
Br9 0.00054 0.00040 0.00000
Br10 0.00071 -0.00015 0.00006
Br11 -0.00019 0.00017 -0.00034
Br12 -0.00170 0.00097 0.00075
Br13 0.00164 0.00190 -0.00082
Br14 0.00266 0.00069 -0.00096
Br15 0.00013 0.00001 -0.00121
Br16 -0.00041 0.00045 0.00021
Br17 0.00068 -0.00022 -0.00128
Br18 -0.00071 -0.00013 0.00022
Br19 0.00057 -0.00093 0.00083
Br20 0.00065 0.00022 -0.00001
Br21 -0.00133 -0.00031 -0.00024
Br22 -0.00010 0.00006 0.00006
Br23 0.00045 -0.00061 0.00037
Br24 0.00084 -0.00043 0.00000
Br25 -0.00143 0.00000 -0.00084
Br26 -0.00024 0.00007 -0.00019
Br27 -0.00008 -0.00053 0.00025
Br28 0.00011 -0.00017 0.00006
Br29 0.00008 -0.00006 0.00022
Br30 -0.00021 0.00019 -0.00008
Br31 0.00032 -0.00032 0.00086
Br32 -0.00034 0.00030 -0.00018
Br33 0.00041 0.00027 -0.00003
Br34 0.00047 0.00004 -0.00037
Br35 -0.01807 0.00123 -0.01751
Br36 -0.03808 0.01242 0.00855
Br37 0.00092 0.00014 0.00002
Br38 0.00048 -0.00023 -0.00056
Br39 -0.00639 -0.01037 0.00459
Br40 -0.02489 0.00191 -0.01824
Br41 -0.00041 0.00044 -0.00114
Br42 -0.00008 0.00023 -0.00156
Y1 0.00126 -0.00122 -0.00078
Y2 -0.00189 -0.00008 -0.00138
Y3 -0.00688 -0.01371 -0.00387
Y4 -0.00370 0.00076 -0.00013
Y5 0.00070 -0.00060 0.00020
Y6 -0.00144 0.00120 -0.00104
Y7 0.00060 0.00052 0.00024
Y8 -0.00144 0.00051 -0.00039
Y9 0.13079 -0.00016 -0.01616
Y10 -0.00219 -0.00015 0.00092
Y11 0.02077 -0.00134 0.01080
Y12 -0.00196 -0.00090 0.00174
Ag1 0.00045 -0.00005 0.00010
Ag2 0.00002 0.00010 -0.00011
Au1 0.00022 -0.00023 -0.00042
Au2 -0.00025 -0.00014 -0.00016

Y9 moved by 0.00370 0.01454 0.00000; energy -208261.510858
K1 0.00643 -0.00313 -0.00351
K2 -0.00105 -0.00153 0.00224
Br1 -0.00089 -0.00118 0.00016
Br2 -0.01393 0.01636 0.00754
Br3 0.00061 -0.00119 0.00021
Br4 0.01741 0.07377 -0.02439
Br5 0.00023 0.00064 -0.00005
Br6 -0.00004 0.00007 0.00101
Br7 -0.00020 -0.00054 -0.00017
Br8 -0.00082 -0.00119 -0.00353
Br9 0.00030 0.00050 0.00014
Br10 -0.00063 0.00002 0.00088
Br11 -0.00021 -0.00122 0.00030
Br12 0.00029 -0.00155 -0.00316
Br13 -0.00228 -0.00333 0.00042
Br14 -0.00289 -0.00113 0.00063
Br15 0.00018 0.00041 -0.00087
Br16 0.00009 -0.00005 -0.00051
Br17 -0.00076 0.00092 0.00101
Br18 0.00000 -0.00021 -0.00056
Br19 -0.00071 -0.00137 0.00000
Br20 -0.00019 -0.00018 0.00050
Br21 -0.00117 -0.00055 -0.00156
Br22 -0.00001 -0.00035 -0.00017
Br23 -0.00057 -0.00151 0.00002
Br24 0.00098 0.00002 0.00042
Br25 -0.00066 -0.00060 -0.00117
Br26 -0.00032 -0.00037 -0.00014
Br27 -0.00014 0.00025 0.00009
Br28 -0.00001 -0.00031 0.00023
Br29 -0.00010 -0.00005 0.00016
Br30 -0.00021 -0.00045 0.00001
Br31 -0.00015 0.00040 0.00026
Br32 0.00028 -0.00133 0.00008
Br33 0.00025 0.00039 0.00013
Br34 0.00014 0.00032 -0.00017
Br35 0.00701 0.00635 0.00523
Br36 -0.00470 0.00544 0.00193
Br37 -0.00042 0.00072 -0.00024
Br38 -0.00012 0.00006 -0.00028
Br39 0.00726 0.03135 -0.01723
Br40 0.00632 0.00429 0.00678
Br41 0.00064 0.00143 -0.00092
Br42 0.00110 0.00027 -0.00105
Y1 0.00051 0.00280 0.00293
Y2 0.00063 -0.00161 -0.00220
Y3 0.01524 0.01051 0.01756
Y4 0.00172 0.00400 -0.00084
Y5 0.00219 0.00280 0.00171
Y6 -0.00044 0.00421 0.00065
Y7 -0.00019 0.00053 -0.00059
Y8 -0.00031 -0.00152 -0.00187
Y9 -0.03225 -0.14094 0.00100
Y10 0.00080 -0.00153 0.00039
Y11 -0.00304 0.00007 0.00976
Y12 -0.00042 -0.00112 0.00109
Ag1 0.00008 -0.00002 0.00042
Ag2 -0.00024 -0.00005 -0.00009
Au1 -0.00065 0.00028 -0.00010
Au2 0.00003 0.00089 -0.00052

Y9 moved by -0.00370 -0.01454 0.00000; energy -208261.510849
K1 -0.00646 0.00313 0.00356
K2 0.00100 0.00172 -0.00247
Br1 0.00077 0.00143 0.00023
Br2 0.01369 -0.01663 -0.00763
Br3 -0.00038 0.00079 0.00011
Br4 -0.01872 -0.07835 0.02666
Br5 -0.00017 -0.00069 0.00010
Br6 -0.00003 -0.00015 -0.00065
Br7 0.00033 0.00068 0.00030
Br8 0.00065 0.00116 0.00353
Br9 -0.00014 -0.00023 -0.00016
Br10 0.00048 -0.00001 -0.00057
Br11 0.00016 0.00104 -0.00052
Br12 -0.00032 0.00138 0.00288
Br13 0.00228 0.00351 -0.00042
Br14 0.00272 0.00105 -0.00041
Br15 -0.00024 -0.00054 0.00040
Br16 -0.00034 0.00083 0.00047
Br17 0.00077 -0.00129 -0.00075
Br18 -0.00027 -0.00005 0.00069
Br19 0.00060 0.00144 0.00006
Br20 0.00010 0.00038 -0.00019
Br21 0.00116 0.00055 0.00159
Br22 -0.00005 0.00035 0.00027
Br23 0.00045 0.00158 -0.00032
Br24 -0.00074 -0.00017 -0.00069
Br25 0.00063 0.00052 0.00092
Br26 0.00023 0.00046 0.00004
Br27 -0.00002 -0.00031 -0.00007
Br28 0.00008 0.00020 -0.00023
Br29 -0.00001 0.00036 -0.00017
Br30 0.00003 0.00032 -0.00024
Br31 0.00037 -0.00046 0.00046
Br32 -0.00027 0.00135 -0.00022
Br33 -0.00007 -0.00018 -0.00021
Br34 0.00008 -0.00020 0.00021
Br35 -0.00725 -0.00641 -0.00515
Br36 0.00456 -0.00525 -0.00181
Br37 0.00041 -0.00079 0.00019
Br38 0.00026 -0.00034 0.00013
Br39 -0.00636 -0.02879 0.01651
Br40 -0.00627 -0.00413 -0.00680
Br41 -0.00028 -0.00153 0.00083
Br42 -0.00094 -0.00020 0.00101
Y1 -0.00023 -0.00302 -0.00308
Y2 -0.00029 0.00143 0.00194
Y3 -0.01480 -0.01049 -0.01764
Y4 -0.00150 -0.00424 0.00069
Y5 -0.00184 -0.00270 -0.00148
Y6 0.00047 -0.00405 -0.00082
Y7 0.00038 -0.00015 0.00077
Y8 0.00032 0.00137 0.00215
Y9 0.03259 0.14309 -0.00272
Y10 -0.00095 0.00165 -0.00061
Y11 0.00288 -0.00010 -0.00954
Y12 0.00008 0.00128 -0.00059
Ag1 0.00022 -0.00008 -0.00037
Ag2 -0.00021 -0.00006 -0.00001
Au1 0.00053 -0.00076 -0.00022
Au2 -0.00014 -0.00070 0.00006

Y9 moved by 0.00171 0.00164 0.01481; energy -208261.510953
K1 -0.00355 -0.00247 0.00021
K2 -0.00253 0.00244 0.00758
Br1 0.00040 -0.00072 0.00210
Br2 -0.01834 0.01289 0.01498
Br3 -0.00017 -0.00018 0.00113
Br4 -0.00454 -0.01616 0.01216
Br5 0.00000 0.00075 -0.00099
Br6 -0.00091 0.00054 0.00204
Br7 -0.00007 0.00004 -0.00116
Br8 -0.00030 -0.00163 -0.00134
Br9 0.00034 0.00071 -0.00079
Br10 -0.00005 0.00031 0.00144
Br11 -0.00037 -0.00035 -0.00114
Br12 -0.00007 -0.00192 -0.00128
Br13 -0.00132 -0.00163 0.00187
Br14 -0.00171 -0.00178 0.00209
Br15 0.00031 -0.00025 -0.00165
Br16 0.00031 0.00009 -0.00130
Br17 0.00113 -0.00022 -0.00168
Br18 0.00011 -0.00044 -0.00149
Br19 0.00003 -0.00069 0.00137
Br20 0.00004 0.00043 0.00059
Br21 -0.00125 -0.00356 -0.00081
Br22 0.00006 -0.00069 -0.00170
Br23 -0.00008 -0.00078 0.00131
Br24 -0.00088 0.00052 0.00056
Br25 -0.00152 -0.00255 -0.00318
Br26 -0.00007 -0.00055 -0.00156
Br27 0.00026 0.00109 -0.00096
Br28 0.00047 0.00034 -0.00066
Br29 -0.00013 0.00037 0.00001
Br30 -0.00018 -0.00089 0.00015
Br31 -0.00010 0.00071 -0.00097
Br32 -0.00031 -0.00040 -0.00010
Br33 -0.00012 0.00026 -0.00123
Br34 0.00054 -0.00042 -0.00209
Br35 0.01775 -0.00445 0.03048
Br36 -0.01363 0.00704 0.01153
Br37 -0.00059 0.00046 -0.00172
Br38 0.00033 -0.00082 -0.00248
Br39 0.00152 -0.00368 0.01030
Br40 0.02750 0.00107 0.03762
Br41 0.00312 0.00104 -0.00263
Br42 0.00331 -0.00033 -0.00255
Y1 -0.00038 0.00139 0.00422
Y2 0.00098 -0.00262 0.00000
Y3 0.00509 0.01745 -0.00979
Y4 0.00170 0.00180 -0.00539
Y5 0.00181 0.00362 0.00278
Y6 0.00127 0.00109 -0.00451
Y7 -0.00033 -0.00039 0.00395
Y8 0.00054 -0.00208 0.00245
Y9 0.00107 -0.01823 -0.13192
Y10 -0.00088 0.00132 0.00502
Y11 -0.01219 0.01325 0.02223
Y12 -0.00299 -0.00028 0.00548
Ag1 0.00011 0.00018 0.00183
Ag2 -0.00041 -0.00050 0.00101
Au1 0.00008 -0.00024 -0.00022
Au2 -0.00022 0.00071 -0.00119

Y9 moved by -0.00171 -0.00164 -0.01481; energy -208261.510945
K1 0.00357 0.00243 -0.00021
K2 0.00243 -0.00220 -0.00769
Br1 -0.00053 0.00097 -0.00173
Br2 0.01775 -0.01270 -0.01510
Br3 0.00039 -0.00021 -0.00082
Br4 0.00453 0.01653 -0.01235
Br5 0.00007 -0.00080 0.00105
Br6 0.00085 -0.00062 -0.00169
Br7 0.00021 0.00010 0.00129
Br8 0.00014 0.00161 0.00137
Br9 -0.00019 -0.00045 0.00077
Br10 -0.00009 -0.00030 -0.00114
Br11 0.00032 0.00017 0.00093
Br12 0.00004 0.00174 0.00103
Br13 0.00133 0.00180 -0.00187
Br14 0.00156 0.00169 -0.00186
Br15 -0.00036 0.00012 0.00118
Br16 -0.00056 0.00069 0.00127
Br17 -0.00112 -0.00014 0.00195
Br18 -0.00038 0.00017 0.00163
Br19 -0.00014 0.00077 -0.00131
Br20 -0.00013 -0.00023 -0.00027
Br21 0.00125 0.00361 0.00082
Br22 -0.00012 0.00070 0.00179
Br23 -0.00005 0.00085 -0.00162
Br24 0.00113 -0.00067 -0.00082
Br25 0.00151 0.00251 0.00295
Br26 -0.00002 0.00065 0.00147
Br27 -0.00043 -0.00114 0.00098
Br28 -0.00040 -0.00045 0.00067
Br29 0.00002 -0.00006 -0.00002
Br30 0.00001 0.00078 -0.00039
Br31 0.00033 -0.00078 0.00170
Br32 0.00032 0.00044 -0.00004
Br33 0.00030 -0.00005 0.00116
Br34 -0.00031 0.00055 0.00214
Br35 -0.01643 0.00475 -0.02860
Br36 0.01398 -0.00711 -0.01160
Br37 0.00058 -0.00053 0.00168
Br38 -0.00020 0.00054 0.00235
Br39 -0.00171 0.00351 -0.01009
Br40 -0.02933 -0.00121 -0.04050
Br41 -0.00280 -0.00115 0.00256
Br42 -0.00319 0.00041 0.00256
Y1 0.00066 -0.00160 -0.00440
Y2 -0.00065 0.00248 -0.00024
Y3 -0.00481 -0.01745 0.00944
Y4 -0.00152 -0.00204 0.00527
Y5 -0.00147 -0.00357 -0.00254
Y6 -0.00123 -0.00095 0.00435
Y7 0.00051 0.00077 -0.00378
Y8 -0.00053 0.00191 -0.00220
Y9 -0.00079 0.01815 0.13348
Y10 0.00074 -0.00122 -0.00525
Y11 0.01223 -0.01358 -0.02243
Y12 0.00268 0.00045 -0.00501
Ag1 0.00019 -0.00028 -0.00178
Ag2 -0.00004 0.00040 -0.00111
Au1 -0.00020 -0.00024 -0.00009
Au2 0.00011 -0.00053 0.00075

Y10 moved by 0.01500 0.00003 0.00001; energy -208261.510919
K1 -0.00414 -0.00017 -0.00322
K2 0.00624 0.00379 -0.00433
Br1 0.00043 -0.00010 -0.00010
Br2 -0.00074 0.00001 0.00151
Br3 0.00040 -0.00027 -0.00018
Br4 -0.00060 -0.00017 0.00105
Br5 0.00177 0.00002 0.00068
Br6 0.00020 -0.00007 0.00022
Br7 -0.00081 0.00071 -0.00023
Br8 -0.00145 0.00062 -0.00021
Br9 0.00211 0.00037 -0.00036
Br10 0.00003 -0.00009 0.00001
Br11 -0.00075 0.00097 -0.00093
Br12 -0.00089 -0.00020 0.00014
Br13 -0.00005 0.00025 -0.00010
Br14 -0.00011 0.00051 -0.00016
Br15 0.00837 0.01419 -0.00780
Br16 -0.00061 -0.00004 -0.00001
Br17 0.04793 -0.03040 -0.02027
Br18 -0.00253 -0.00098 0.00008
Br19 0.00012 -0.00028 0.00030
Br20 0.00178 -0.00122 -0.00086
Br21 -0.00046 -0.00031 -0.00009
Br22 -0.00085 0.00014 0.00011
Br23 0.00002 -0.00009 -0.00020
Br24 -0.00038 -0.00152 -0.00222
Br25 -0.00072 -0.00056 -0.00025
Br26 -0.00115 0.00075 -0.00073
Br27 -0.00312 -0.00071 0.00111
Br28 -0.00179 -0.00196 0.00086
Br29 0.00039 -0.00011 0.00009
Br30 -0.00014 0.00021 -0.00021
Br31 0.00016 -0.00075 -0.00005
Br32 -0.00021 0.00020 -0.00022
Br33 0.00731 0.01097 -0.00593
Br34 0.02240 -0.00096 0.01833
Br35 -0.00112 -0.00008 0.00001
Br36 -0.00041 0.00014 0.00056
Br37 0.01874 -0.00059 0.02094
Br38 0.03841 -0.01535 -0.00803
Br39 -0.00045 -0.00011 -0.00007
Br40 -0.00041 0.00020 0.00035
Br41 0.00022 -0.00015 0.00152
Br42 0.00027 -0.00038 0.00135
Y1 0.00258 -0.00125 0.00014
Y2 -0.00061 0.00064 0.00026
Y3 0.00185 -0.00069 0.00066
Y4 -0.00045 -0.00047 -0.00009
Y5 0.00210 0.00007 0.00115
Y6 -0.00103 0.00146 0.00075
Y7 0.00422 -0.00065 0.00042
Y8 0.00808 0.01445 0.00470
Y9 0.00209 0.00028 -0.00109
Y10 -0.13697 0.00675 0.01240
Y11 0.00205 0.00072 -0.00139
Y12 -0.01966 0.00009 -0.01146
Ag1 0.00289 0.00297 0.00120
Ag2 0.00001 -0.00034 -0.00002
Au1 -0.00025 -0.00035 -0.00025
Au2 -0.00029 -0.00008 0.00019

Y10 moved by -0.01500 -0.00003 -0.00001; energy -208261.510923
K1 0.00414 0.00014 0.00326
K2 -0.00623 -0.00355 0.00406
Br1 -0.00056 0.00036 0.00049
Br2 0.00054 -0.00002 -0.00162
Br3 -0.00018 -0.00011 0.00050
Br4 0.00060 0.00039 -0.00093
Br5 -0.00172 -0.00006 -0.00063
Br6 -0.00027 -0.00001 0.00013
Br7 0.00095 -0.00058 0.00036
Br8 0.00130 -0.00064 0.00024
Br9 -0.00196 -0.00011 0.00035
Br10 -0.00018 0.00010 0.00029
Br11 0.00070 -0.00115 0.00072
Br12 0.00086 0.00003 -0.00040
Br13 0.00006 -0.00007 0.00010
Br14 -0.00003 -0.00059 0.00039
Br15 -0.00848 -0.01419 0.00730
Br16 0.00036 0.00082 -0.00003
Br17 -0.04582 0.02827 0.01918
Br18 0.00229 0.00070 0.00005
Br19 -0.00023 0.00035 -0.00024
Br20 -0.00186 0.00143 0.00117
Br21 0.00046 0.00033 0.00010
Br22 0.00079 -0.00014 -0.00002
Br23 -0.00014 0.00017 -0.00010
Br24 0.00063 0.00137 0.00196
Br25 0.00071 0.00051 0.00001
Br26 0.00105 -0.00065 0.00063
Br27 0.00295 0.00067 -0.00110
Br28 0.00186 0.00185 -0.00085
Br29 -0.00050 0.00041 -0.00010
Br30 -0.00004 -0.00032 -0.00004
Br31 0.00006 0.00070 0.00078
Br32 0.00022 -0.00017 0.00008
Br33 -0.00707 -0.01091 0.00586
Br34 -0.02198 0.00121 -0.01760
Br35 0.00094 0.00007 0.00014
Br36 0.00047 -0.00006 -0.00057
Br37 -0.01914 0.00032 -0.02187
Br38 -0.03982 0.01617 0.00897
Br39 0.00035 0.00021 0.00016
Br40 0.00036 -0.00006 -0.00047
Br41 0.00012 0.00004 -0.00160
Br42 -0.00012 0.00045 -0.00138
Y1 -0.00231 0.00105 -0.00031
Y2 0.00095 -0.00080 -0.00051
Y3 -0.00161 0.00060 -0.00096
Y4 0.00065 0.00023 -0.00005
Y5 -0.00175 0.00000 -0.00089
Y6 0.00106 -0.00132 -0.00092
Y7 -0.00403 0.00102 -0.00024
Y8 -0.00808 -0.01471 -0.00446
Y9 -0.00214 -0.00044 0.00110
Y10 0.13637 -0.00582 -0.01200
Y11 -0.00219 -0.00084 0.00154
Y12 0.01942 0.00007 0.01195
Ag1 -0.00263 -0.00308 -0.00118
Ag2 -0.00047 0.00024 -0.00008
Au1 0.00014 -0.00013 -0.00007
Au2 0.00019 0.00026 -0.00065

Y10 moved by 0.00370 0.01454 0.00000; energy -208261.510984
K1 -0.00107 -0.00077 0.00276
K2 0.00458 -0.00369 -0.00296
Br1 -0.00004 -0.00011 -0.00073
Br2 -0.00065 0.00104 0.00060
Br3 0.00048 -0.00048 -0.00046
Br4 0.00035 0.00086 -0.00078
Br5 -0.00068 -0.00071 -0.00132
Br6 -0.00021 -0.00047 -0.00025
Br7 -0.00055 -0.00142 0.00024
Br8 0.00036 0.00002 0.00087
Br9 0.00003 -0.00077 -0.00237
Br10 0.00005 -0.00047 -0.00040
Br11 -0.00098 -0.00185 0.00005
Br12 -0.00040 -0.00025 0.00052
Br13 0.00000 -0.00010 0.00014
Br14 -0.00016 0.00036 0.00010
Br15 0.01315 0.05319 -0.02228
Br16 -0.00133 -0.00247 0.00004
Br17 -0.01628 0.01765 0.00868
Br18 -0.00256 -0.00144 0.00091
Br19 -0.00024 -0.00109 0.00035
Br20 0.00040 -0.00162 -0.00298
Br21 0.00020 0.00044 0.00010
Br22 -0.00063 0.00007 0.00091
Br23 -0.00040 -0.00066 -0.00055
Br24 -0.00084 -0.00150 -0.00398
Br25 0.00009 0.00070 -0.00031
Br26 -0.00016 -0.00027 0.00070
Br27 -0.00303 -0.00122 0.00061
Br28 -0.00238 -0.00361 0.00062
Br29 0.00016 -0.00100 0.00010
Br30 -0.00031 0.00042 -0.00013
Br31 0.00006 -0.00091 0.00009
Br32 -0.00007 -0.00012 0.00014
Br33 0.00860 0.03163 -0.01845
Br34 0.00809 0.00396 0.00953
Br35 -0.00058 0.00081 -0.00024
Br36 -0.00013 0.00017 -0.00040
Br37 0.00723 0.00556 0.00713
Br38 -0.00806 0.00669 0.00349
Br39 0.00006 0.00035 0.00008
Br40 -0.00013 0.00023 -0.00049
Br41 0.00148 0.00022 -0.00132
Br42 0.00065 0.00200 -0.00103
Y1 0.00129 0.00457 -0.00091
Y2 0.00136 0.00306 0.00232
Y3 0.00025 -0.00167 -0.00186
Y4 -0.00023 0.00025 -0.00012
Y5 0.00073 -0.00169 -0.00183
Y6 0.00013 0.00301 0.00331
Y7 0.00197 0.00446 -0.00114
Y8 0.01566 0.01239 0.01787
Y9 0.00070 -0.00164 0.00114
Y10 -0.02765 -0.12545 -0.01345
Y11 -0.00017 -0.00147 0.00126
Y12 -0.00376 0.00025 0.01053
Ag1 0.00637 0.00347 0.00563
Ag2 0.00002 0.00137 -0.00001
Au1 -0.00057 -0.00024 -0.00026
Au2 -0.00024 -0.00005 0.00022

Y10 moved by -0.00370 -0.01454 0.00000; energy -208261.510987
K1 0.00108 0.00075 -0.00271
K2 -0.00461 0.00385 0.00274
Br1 -0.00009 0.00035 0.00111
Br2 0.00044 -0.00104 -0.00070
Br3 -0.00026 0.00009 0.00078
Br4 -0.00035 -0.00064 0.00090
Br5 0.00076 0.00068 0.00139
Br6 0.00014 0.00039 0.00061
Br7 0.00068 0.00156 -0.00012
Br8 -0.00051 -0.00003 -0.00084
Br9 0.00014 0.00107 0.00235
Br10 -0.00019 0.00048 0.00070
Br11 0.00093 0.00166 -0.00026
Br12 0.00036 0.00008 -0.00077
Br13 0.00001 0.00028 -0.00015
Br14 0.00002 -0.00044 0.00013
Br15 -0.01191 -0.04980 0.02038
Br16 0.00104 0.00325 -0.00007
Br17 0.01639 -0.01779 -0.00846
Br18 0.00228 0.00118 -0.00077
Br19 0.00014 0.00117 -0.00028
Br20 -0.00048 0.00181 0.00332
Br21 -0.00021 -0.00042 -0.00009
Br22 0.00058 -0.00007 -0.00083
Br23 0.00027 0.00073 0.00026
Br24 0.00111 0.00135 0.00375
Br25 -0.00011 -0.00077 0.00007
Br26 0.00007 0.00036 -0.00080
Br27 0.00289 0.00115 -0.00059
Br28 0.00247 0.00349 -0.00061
Br29 -0.00027 0.00132 -0.00011
Br30 0.00013 -0.00054 -0.00011
Br31 0.00017 0.00085 0.00064
Br32 0.00008 0.00015 -0.00029
Br33 -0.00955 -0.03405 0.01937
Br34 -0.00790 -0.00389 -0.00954
Br35 0.00040 -0.00081 0.00038
Br36 0.00019 -0.00009 0.00039
Br37 -0.00721 -0.00560 -0.00711
Br38 0.00831 -0.00712 -0.00369
Br39 -0.00015 -0.00025 0.00002
Br40 0.00008 -0.00009 0.00037
Br41 -0.00115 -0.00033 0.00124
Br42 -0.00050 -0.00194 0.00102
Y1 -0.00099 -0.00479 0.00074
Y2 -0.00103 -0.00323 -0.00256
Y3 0.00000 0.00157 0.00156
Y4 0.00042 -0.00050 -0.00003
Y5 -0.00038 0.00178 0.00208
Y6 -0.00010 -0.00285 -0.00349
Y7 -0.00181 -0.00407 0.00132
Y8 -0.01585 -0.01264 -0.01781
Y9 -0.00074 0.00147 -0.00113
Y10 0.02725 0.12481 0.01391
Y11 0.00003 0.00136 -0.00113
Y12 0.00343 -0.00015 -0.01010
Ag1 -0.00605 -0.00359 -0.00554
Ag2 -0.00046 -0.00148 -0.00008
Au1 0.00046 -0.00024 -0.00005
Au2 0.00013 0.00024 -0.00067

Y10 moved by 0.00171 0.00164 0.01481; energy -208261.510977
K1 -0.00260 0.00234 0.00618
K2 -0.00292 -0.00222 -0.00009
Br1 -0.00006 -0.00061 -0.00164
Br2 0.00108 0.00007 -0.00185
Br3 0.00078 -0.00033 -0.00119
Br4 0.00069 0.00030 -0.00125
Br5 -0.00129 -0.00227 -0.00281
Br6 0.00002 -0.00062 -0.00152
Br7 0.00002 -0.00067 0.00137
Br8 -0.00101 0.00060 0.00100
Br9 -0.00091 -0.00305 -0.00054
Br10 0.00007 -0.00065 -0.00152
Br11 0.00006 -0.00093 0.00114
Br12 0.00002 0.00025 0.00036
Br13 0.00038 0.00047 -0.00058
Br14 0.00018 0.00110 -0.00079
Br15 -0.00179 -0.00798 0.01014
Br16 0.00008 0.00082 0.00104
Br17 -0.01736 0.01333 0.01357
Br18 0.00003 -0.00102 0.00180
Br19 -0.00032 -0.00027 -0.00094
Br20 -0.00003 -0.00195 -0.00100
Br21 0.00012 0.00055 -0.00055
Br22 0.00003 0.00028 0.00138
Br23 -0.00034 -0.00003 -0.00128
Br24 -0.00015 -0.00177 -0.00136
Br25 -0.00011 0.00069 -0.00108
Br26 -0.00052 0.00028 0.00157
Br27 -0.00150 -0.00168 0.00189
Br28 -0.00135 -0.00195 0.00191
Br29 -0.00022 -0.00024 -0.00011
Br30 -0.00026 0.00082 -0.00039
Br31 -0.00069 -0.00151 -0.00035
Br32 -0.00006 0.00014 -0.00011
Br33 0.00020 -0.00624 0.01166
Br34 0.02527 0.00159 0.03956
Br35 -0.00075 0.00070 -0.00153
Br36 0.00027 -0.00056 -0.00232
Br37 0.01979 -0.00312 0.03691
Br38 -0.01413 0.00850 0.01061
Br39 -0.00022 0.00031 -0.00106
Br40 0.00025 -0.00045 -0.00225
Br41 0.00316 -0.00054 -0.00222
Br42 0.00272 0.00098 -0.00239
Y1 0.00122 0.00140 -0.00422
Y2 0.00103 0.00314 0.00292
Y3 0.00068 -0.00235 0.00161
Y4 -0.00045 -0.00065 0.00353
Y5 0.00087 -0.00229 0.00004
Y6 -0.00067 0.00206 0.00424
Y7 0.00122 0.00232 -0.00499
Y8 0.00601 0.01807 -0.01029
Y9 -0.00078 0.00055 0.00521
Y10 -0.00270 -0.03062 -0.12713
Y11 -0.00245 -0.00012 0.00496
Y12 -0.01086 0.01144 0.01934
Ag1 0.00070 0.00391 -0.00507
Ag2 -0.00019 0.00057 -0.00088
Au1 0.00008 -0.00041 0.00010
Au2 -0.00033 -0.00047 0.00124

Y10 moved by -0.00171 -0.00164 -0.01481; energy -208261.510983
K1 0.00265 -0.00242 -0.00622
K2 0.00287 0.00241 -0.00009
Br1 -0.00006 0.00088 0.00202
Br2 -0.00129 -0.00009 0.00174
Br3 -0.00056 -0.00006 0.00151
Br4 -0.00070 -0.00007 0.00136
Br5 0.00135 0.00221 0.00285
Br6 -0.00009 0.00055 0.00187
Br7 0.00012 0.00081 -0.00124
Br8 0.00086 -0.00063 -0.00098
Br9 0.00107 0.00329 0.00053
Br10 -0.00022 0.00066 0.00182
Br11 -0.00011 0.00074 -0.00135
Br12 -0.00005 -0.00042 -0.00062
Br13 -0.00037 -0.00029 0.00057
Br14 -0.00031 -0.00119 0.00102
Br15 0.00171 0.00763 -0.01036
Br16 -0.00032 -0.00004 -0.00107
Br17 0.01761 -0.01382 -0.01322
Br18 -0.00029 0.00076 -0.00166
Br19 0.00021 0.00035 0.00100
Br20 -0.00005 0.00216 0.00131
Br21 -0.00013 -0.00052 0.00056
Br22 -0.00010 -0.00027 -0.00128
Br23 0.00022 0.00010 0.00098
Br24 0.00041 0.00161 0.00108
Br25 0.00009 -0.00075 0.00084
Br26 0.00042 -0.00018 -0.00166
Br27 0.00134 0.00162 -0.00188
Br28 0.00143 0.00185 -0.00191
Br29 0.00011 0.00055 0.00011
Br30 0.00007 -0.00092 0.00014
Br31 0.00090 0.00145 0.00107
Br32 0.00007 -0.00011 -0.00003
Br33 0.00005 0.00668 -0.01193
Br34 -0.02338 -0.00097 -0.03698
Br35 0.00057 -0.00071 0.00166
Br36 -0.00021 0.00063 0.00231
Br37 -0.02155 0.00261 -0.03915
Br38 0.01405 -0.00865 -0.01076
Br39 0.00012 -0.00021 0.00115
Br40 -0.00030 0.00058 0.00212
Br41 -0.00279 0.00042 0.00211
Br42 -0.00255 -0.00091 0.00236
Y1 -0.00095 -0.00161 0.00405
Y2 -0.00069 -0.00328 -0.00317
Y3 -0.00045 0.00227 -0.00188
Y4 0.00065 0.00041 -0.00366
Y5 -0.00051 0.00235 0.00019
Y6 0.00070 -0.00191 -0.00438
Y7 -0.00104 -0.00193 0.00515
Y8 -0.00603 -0.01832 0.01064
Y9 0.00074 -0.00071 -0.00519
Y10 0.00272 0.03060 0.12624
Y11 0.00230 0.00000 -0.00480
Y12 0.01036 -0.01108 -0.01860
Ag1 -0.00042 -0.00400 0.00507
Ag2 -0.00026 -0.00067 0.00077
Au1 -0.00019 -0.00007 -0.00042
Au2 0.00022 0.00065 -0.00169

Y11 moved by 0.01500 0.00003 0.00001; energy -208261.510921
K1 0.00064 0.00018 -0.00063
K2 0.00003 0.00006 -0.00032
Br1 -0.00088 0.00041 0.00015
Br2 0.00069 0.00007 0.00136
Br3 -0.00030 -0.00001 0.00048
Br4 0.00163 -0.00022 0.00117
Br5 -0.00299 -0.00261 -0.00130
Br6 -0.00129 0.00032 -0.00012
Br7 0.00033 -0.00048 0.00021
Br8 0.00020 -0.00008 0.00020
Br9 -0.00214 -0.00267 0.00045
Br10 0.00004 -0.00037 -0.00017
Br11 -0.00005 -0.00027 -0.00023
Br12 0.00012 -0.00015 -0.00013
Br13 0.00018 -0.00030 0.00010
Br14 0.00006 -0.00038 0.00007
Br15 -0.00036 -0.00034 0.00033
Br16 -0.00031 0.00044 -0.00026
Br17 -0.00080 0.00022 0.00065
Br18 -0.00003 0.00035 -0.00025
Br19 -0.00017 0.00026 -0.00010
Br20 -0.00017 0.00020 0.00021
Br21 0.00568 0.00967 -0.00451
Br22 0.00110 -0.00209 -0.00146
Br23 -0.00014 0.00067 -0.00048
Br24 0.00004 -0.00005 -0.00029
Br25 0.01607 0.00128 0.02309
Br26 -0.00089 -0.00152 -0.00154
Br27 0.00065 -0.00033 -0.00048
Br28 0.00051 -0.00013 -0.00030
Br29 -0.00106 0.00044 -0.00038
Br30 -0.00201 -0.00023 0.00075
Br31 -0.00092 0.00069 -0.00009
Br32 -0.00078 -0.00218 0.00035
Br33 0.00048 0.00045 0.00103
Br34 -0.00272 0.00014 0.00207
Br35 0.00130 -0.00019 0.00047
Br36 0.02867 0.00114 0.02327
Br37 0.00012 0.00015 0.00042
Br38 -0.00035 -0.00018 0.00334
Br39 0.00128 -0.00012 0.00028
Br40 0.04152 -0.01747 -0.00996
Br41 0.00726 0.00866 -0.00402
Br42 0.03484 -0.02194 -0.01432
Y1 -0.00045 -0.00037 -0.00023
Y2 0.00343 0.00089 0.00128
Y3 -0.00025 0.00087 -0.00031
Y4 0.00018 -0.00084 -0.00025
Y5 0.00978 0.01632 0.00237
Y6 0.00152 -0.00079 0.00028
Y7 -0.00022 0.00199 0.00167
Y8 -0.00129 -0.00038 -0.00024
Y9 -0.02089 0.00218 -0.01016
Y10 0.00205 -0.00059 -0.00269
Y11 -0.13656 -0.00776 0.00098
Y12 0.01625 0.01696 -0.01205
Ag1 0.00112 0.00017 0.00017
Ag2 -0.00033 0.00012 0.00019
Au1 0.00060 -0.00044 0.00036
Au2 0.00001 0.00020 -0.00042

Y11 moved by -0.01500 -0.00003 -0.00001; energy -208261.510926
K1 -0.00063 -0.00021 0.00066
K2 -0.00007 0.00013 0.00011
Br1 0.00075 -0.00015 0.00023
Br2 -0.00090 -0.00008 -0.00147
Br3 0.00051 -0.00037 -0.00016
Br4 -0.00164 0.00045 -0.00106
Br5 0.00305 0.00254 0.00136
Br6 0.00122 -0.00040 0.00047
Br7 -0.00019 0.00062 -0.00008
Br8 -0.00036 0.00007 -0.00017
Br9 0.00230 0.00293 -0.00046
Br10 -0.00018 0.00038 0.00048
Br11 0.00000 0.00009 0.00001
Br12 -0.00015 -0.00003 -0.00013
Br13 -0.00017 0.00047 -0.00010
Br14 -0.00020 0.00030 0.00015
Br15 0.00030 0.00021 -0.00079
Br16 0.00006 0.00034 0.00023
Br17 0.00080 -0.00058 -0.00038
Br18 -0.00024 -0.00062 0.00039
Br19 0.00006 -0.00019 0.00016
Br20 0.00009 0.00000 0.00010
Br21 -0.00564 -0.00968 0.00449
Br22 -0.00115 0.00210 0.00155
Br23 0.00002 -0.00059 0.00018
Br24 0.00022 -0.00011 0.00003
Br25 -0.01646 -0.00160 -0.02426
Br26 0.00079 0.00161 0.00144
Br27 -0.00081 0.00027 0.00049
Br28 -0.00044 0.00002 0.00030
Br29 0.00095 -0.00013 0.00037
Br30 0.00182 0.00013 -0.00098
Br31 0.00114 -0.00076 0.00082
Br32 0.00078 0.00220 -0.00049
Br33 -0.00029 -0.00024 -0.00110
Br34 0.00295 -0.00002 -0.00202
Br35 -0.00149 0.00018 -0.00033
Br36 -0.02831 -0.00088 -0.02234
Br37 -0.00013 -0.00022 -0.00047
Br38 0.00049 -0.00012 -0.00347
Br39 -0.00137 0.00022 -0.00019
Br40 -0.04333 0.01884 0.01108
Br41 -0.00694 -0.00879 0.00392
Br42 -0.03259 0.02094 0.01311
Y1 0.00074 0.00016 0.00006
Y2 -0.00310 -0.00103 -0.00152
Y3 0.00050 -0.00096 0.00002
Y4 0.00001 0.00059 0.00012
Y5 -0.00940 -0.01634 -0.00214
Y6 -0.00148 0.00094 -0.00044
Y7 0.00041 -0.00160 -0.00149
Y8 0.00129 0.00022 0.00050
Y9 0.02090 -0.00236 0.01015
Y10 -0.00220 0.00070 0.00246
Y11 0.13595 0.00755 -0.00068
Y12 -0.01646 -0.01660 0.01237
Ag1 -0.00081 -0.00026 -0.00012
Ag2 -0.00012 -0.00022 -0.00029
Au1 -0.00071 -0.00005 -0.00068
Au2 -0.00012 -0.00003 -0.00002

Y11 moved by 0.00370 0.01454 0.00000; energy -208261.511013
K1 -0.00009 -0.00039 0.00024
K2 0.00002 0.00000 0.00027
Br1 -0.00031 0.00151 0.00026
Br2 0.00084 -0.00053 -0.00124
Br3 -0.00037 -0.00010 0.00089
Br4 0.00086 0.00283 -0.00065
Br5 -0.00189 -0.00086 -0.00035
Br6 0.00008 -0.00070 -0.00020
Br7 0.00006 -0.00117 0.00035
Br8 -0.00009 -0.00028 -0.00017
Br9 -0.00165 -0.00098 0.00046
Br10 0.00060 -0.00113 -0.00051
Br11 -0.00042 -0.00079 -0.00049
Br12 0.00005 -0.00040 -0.00029
Br13 -0.00023 -0.00143 0.00038
Br14 -0.00031 -0.00086 0.00029
Br15 -0.00016 0.00005 -0.00018
Br16 -0.00023 0.00002 0.00011
Br17 -0.00044 0.00033 0.00020
Br18 -0.00010 0.00016 -0.00001
Br19 -0.00014 -0.00035 0.00035
Br20 0.00004 0.00023 0.00035
Br21 0.00644 0.03694 -0.02111
Br22 -0.00003 -0.00180 -0.00344
Br23 0.00008 -0.00051 0.00097
Br24 -0.00012 0.00009 -0.00020
Br25 0.00898 0.00625 0.01096
Br26 -0.00137 -0.00161 -0.00298
Br27 0.00035 -0.00008 -0.00054
Br28 0.00046 -0.00032 -0.00050
Br29 -0.00054 -0.00066 0.00014
Br30 -0.00255 0.00004 0.00040
Br31 0.00033 -0.00105 0.00042
Br32 -0.00145 -0.00312 0.00023
Br33 0.00022 0.00066 -0.00024
Br34 -0.00198 0.00172 0.00122
Br35 -0.00054 -0.00068 -0.00106
Br36 0.01010 0.00409 0.01098
Br37 0.00009 0.00044 0.00002
Br38 -0.00100 0.00159 0.00236
Br39 -0.00089 -0.00093 -0.00149
Br40 -0.01063 0.00947 0.00592
Br41 0.00436 0.04636 -0.01120
Br42 -0.00474 0.01288 0.00183
Y1 -0.00028 0.00026 -0.00055
Y2 0.00046 0.00418 0.00104
Y3 0.00160 0.00253 0.00103
Y4 -0.00049 0.00309 -0.00042
Y5 0.01914 0.01450 0.01512
Y6 0.00037 -0.00175 -0.00201
Y7 0.00097 0.00298 0.00362
Y8 -0.00058 -0.00043 0.00093
Y9 -0.00394 0.00021 0.01049
Y10 0.00120 -0.00171 -0.00072
Y11 -0.04073 -0.11779 -0.00998
Y12 0.02018 -0.01206 -0.01003
Ag1 0.00051 -0.00032 -0.00052
Ag2 -0.00022 0.00159 -0.00001
Au1 -0.00016 -0.00023 -0.00015
Au2 0.00024 -0.00001 -0.00062

Y11 moved by -0.00370 -0.01454 0.00000; energy -208261.511013
K1 0.00010 0.00036 -0.00021
K2 -0.00007 0.00020 -0.00048
Br1 0.00018 -0.00127 0.00012
Br2 -0.00106 0.00052 0.00114
Br3 0.00059 -0.00028 -0.00057
Br4 -0.00088 -0.00264 0.00077
Br5 0.00194 0.00082 0.00040
Br6 -0.00016 0.00063 0.00055
Br7 0.00007 0.00131 -0.00022
Br8 -0.00007 0.00026 0.00020
Br9 0.00181 0.00125 -0.00048
Br10 -0.00076 0.00114 0.00081
Br11 0.00037 0.00060 0.00028
Br12 -0.00009 0.00023 0.00004
Br13 0.00024 0.00161 -0.00039
Br14 0.00017 0.00079 -0.00007
Br15 0.00010 -0.00017 -0.00028
Br16 -0.00002 0.00076 -0.00015
Br17 0.00045 -0.00069 0.00006
Br18 -0.00017 -0.00042 0.00014
Br19 0.00003 0.00042 -0.00029
Br20 -0.00013 -0.00003 -0.00004
Br21 -0.00746 -0.03982 0.02237
Br22 -0.00002 0.00180 0.00357
Br23 -0.00021 0.00059 -0.00128
Br24 0.00037 -0.00024 -0.00006
Br25 -0.00903 -0.00623 -0.01124
Br26 0.00129 0.00171 0.00291
Br27 -0.00052 0.00002 0.00056
Br28 -0.00039 0.00021 0.00051
Br29 0.00043 0.00096 -0.00014
Br30 0.00239 -0.00017 -0.00064
Br31 -0.00010 0.00099 0.00030
Br32 0.00147 0.00314 -0.00036
Br33 -0.00003 -0.00045 0.00017
Br34 0.00219 -0.00158 -0.00117
Br35 0.00036 0.00068 0.00121
Br36 -0.01011 -0.00411 -0.01102
Br37 -0.00010 -0.00050 -0.00006
Br38 0.00112 -0.00186 -0.00249
Br39 0.00080 0.00105 0.00157
Br40 0.01062 -0.00956 -0.00606
Br41 -0.00302 -0.04359 0.00984
Br42 0.00466 -0.01260 -0.00176
Y1 0.00055 -0.00048 0.00036
Y2 -0.00012 -0.00434 -0.00129
Y3 -0.00136 -0.00264 -0.00131
Y4 0.00070 -0.00335 0.00030
Y5 -0.01904 -0.01457 -0.01507
Y6 -0.00034 0.00191 0.00185
Y7 -0.00079 -0.00260 -0.00346
Y8 0.00058 0.00027 -0.00067
Y9 0.00391 -0.00045 -0.01055
Y10 -0.00135 0.00182 0.00049
Y11 0.04100 0.11800 0.01038
Y12 -0.02037 0.01211 0.01045
Ag1 -0.00021 0.00022 0.00057
Ag2 -0.00023 -0.00169 -0.00009
Au1 0.00004 -0.00025 -0.00017
Au2 -0.00033 0.00020 0.00016

Y11 moved by 0.00171 0.00164 0.01481; energy -208261.510897
K1 -0.00089 -0.00017 0.00169
K2 -0.00020 0.00032 0.00202
Br1 -0.00083 0.00214 -0.00034
Br2 0.00278 -0.00219 -0.00302
Br3 -0.00014 -0.00001 0.00099
Br4 0.00232 0.00224 -0.00303
Br5 0.00166 0.00047 0.00249
Br6 0.00026 0.00001 0.00190
Br7 -0.00021 -0.00023 -0.00075
Br8 -0.00010 -0.00070 -0.00212
Br9 0.00131 0.00135 0.00055
Br10 -0.00010 0.00047 0.00190
Br11 -0.00045 -0.00018 -0.00131
Br12 0.00014 -0.00077 -0.00200
Br13 -0.00033 -0.00038 0.00008
Br14 -0.00029 -0.00088 0.00019
Br15 0.00015 0.00016 -0.00140
Br16 -0.00008 0.00033 -0.00069
Br17 0.00061 -0.00055 -0.00132
Br18 -0.00009 0.00107 -0.00124
Br19 -0.00017 0.00012 -0.00014
Br20 0.00008 -0.00009 -0.00124
Br21 0.00111 -0.00927 0.01336
Br22 0.00005 -0.00204 -0.00099
Br23 -0.00013 0.00062 -0.00030
Br24 -0.00049 -0.00037 -0.00222
Br25 0.02074 -0.00075 0.04206
Br26 -0.00088 -0.00180 -0.00052
Br27 0.00095 -0.00032 -0.00122
Br28 0.00074 0.00000 -0.00094
Br29 -0.00009 -0.00020 0.00060
Br30 -0.00131 -0.00088 0.00201
Br31 -0.00044 0.00049 0.00156
Br32 -0.00036 -0.00176 0.00106
Br33 -0.00033 -0.00022 -0.00152
Br34 0.00060 0.00019 -0.00121
Br35 -0.00108 -0.00206 -0.00295
Br36 0.03501 0.00570 0.04603
Br37 -0.00034 -0.00018 -0.00152
Br38 0.00120 -0.00045 -0.00144
Br39 -0.00107 -0.00340 -0.00164
Br40 -0.01524 0.01035 0.01391
Br41 -0.00192 -0.00811 0.00670
Br42 -0.01130 0.00892 0.00845
Y1 -0.00038 -0.00078 0.00382
Y2 0.00030 0.00023 -0.00496
Y3 0.00144 0.00324 0.00407
Y4 0.00008 -0.00013 -0.00180
Y5 0.00595 0.01889 -0.01347
Y6 0.00130 -0.00241 0.00160
Y7 0.00027 0.00184 0.00433
Y8 -0.00038 0.00065 0.00531
Y9 -0.01298 0.01280 0.02264
Y10 -0.00120 0.00138 0.00448
Y11 -0.01546 -0.02474 -0.13737
Y12 -0.00941 -0.00746 0.00060
Ag1 0.00038 -0.00069 0.00055
Ag2 0.00010 0.00019 -0.00007
Au1 -0.00030 -0.00022 -0.00066
Au2 -0.00055 0.00022 -0.00154

Y11 moved by -0.00171 -0.00164 -0.01481; energy -208261.510900
K1 0.00089 0.00014 -0.00166
K2 0.00015 -0.00012 -0.00223
Br1 0.00070 -0.00188 0.00072
Br2 -0.00296 0.00217 0.00289
Br3 0.00035 -0.00038 -0.00066
Br4 -0.00230 -0.00202 0.00313
Br5 -0.00159 -0.00052 -0.00243
Br6 -0.00033 -0.00009 -0.00155
Br7 0.00034 0.00037 0.00088
Br8 -0.00007 0.00068 0.00214
Br9 -0.00114 -0.00107 -0.00057
Br10 -0.00004 -0.00046 -0.00159
Br11 0.00040 0.00000 0.00109
Br12 -0.00018 0.00059 0.00174
Br13 0.00034 0.00056 -0.00008
Br14 0.00014 0.00079 0.00004
Br15 -0.00021 -0.00029 0.00092
Br16 -0.00017 0.00045 0.00065
Br17 -0.00060 0.00019 0.00158
Br18 -0.00017 -0.00134 0.00138
Br19 0.00007 -0.00004 0.00021
Br20 -0.00017 0.00029 0.00155
Br21 -0.00111 0.00945 -0.01355
Br22 -0.00011 0.00207 0.00108
Br23 0.00001 -0.00054 0.00000
Br24 0.00074 0.00021 0.00195
Br25 -0.02266 0.00005 -0.04469
Br26 0.00079 0.00188 0.00041
Br27 -0.00112 0.00027 0.00124
Br28 -0.00067 -0.00010 0.00095
Br29 -0.00002 0.00051 -0.00061
Br30 0.00114 0.00077 -0.00226
Br31 0.00066 -0.00056 -0.00084
Br32 0.00036 0.00181 -0.00121
Br33 0.00051 0.00043 0.00144
Br34 -0.00036 -0.00007 0.00124
Br35 0.00089 0.00204 0.00308
Br36 -0.03282 -0.00505 -0.04309
Br37 0.00033 0.00011 0.00146
Br38 -0.00108 0.00017 0.00128
Br39 0.00097 0.00348 0.00173
Br40 0.01488 -0.01005 -0.01400
Br41 0.00227 0.00787 -0.00663
Br42 0.01162 -0.00888 -0.00840
Y1 0.00066 0.00057 -0.00399
Y2 0.00003 -0.00038 0.00471
Y3 -0.00118 -0.00331 -0.00435
Y4 0.00011 -0.00012 0.00164
Y5 -0.00562 -0.01890 0.01382
Y6 -0.00126 0.00254 -0.00177
Y7 -0.00010 -0.00146 -0.00414
Y8 0.00039 -0.00081 -0.00503
Y9 0.01277 -0.01276 -0.02232
Y10 0.00105 -0.00128 -0.00468
Y11 0.01538 0.02442 0.13650
Y12 0.00904 0.00762 -0.00003
Ag1 -0.00008 0.00060 -0.00049
Ag2 -0.00055 -0.00029 -0.00003
Au1 0.00019 -0.00027 0.00034
Au2 0.00045 -0.00004 0.00109

Y12 moved by 0.01500 0.00003 0.00001; energy -208261.510925
K1 0.00011 -0.00004 -0.00021
K2 0.00061 0.00012 -0.00077
Br1 0.00018 0.00054 -0.00010
Br2 -0.00090 0.00044 0.00057
Br3 0.00016 -0.00008 -0.00021
Br4 -0.00042 -0.00025 0.00064
Br5 0.01885 0.00071 0.02689
Br6 -0.00084 -0.00147 -0.00169
Br7 -0.00035 0.00063 -0.00025
Br8 -0.00041 0.00010 -0.00022
Br9 0.00525 0.01045 -0.00352
Br10 0.00117 -0.00208 -0.00144
Br11 -0.00022 0.00011 -0.00035
Br12 -0.00023 0.00002 -0.00007
Br13 0.00049 0.00005 -0.00033
Br14 0.00065 -0.00029 -0.00036
Br15 0.00212 0.00020 0.00197
Br16 -0.00092 0.00049 0.00040
Br17 0.00092 0.00005 0.00148
Br18 -0.00154 -0.00024 0.00042
Br19 -0.00004 -0.00015 -0.00009
Br20 0.00010 -0.00001 0.00011
Br21 -0.00227 -0.00306 0.00029
Br22 0.00018 -0.00042 -0.00025
Br23 0.00006 -0.00050 0.00010
Br24 0.00037 -0.00016 -0.00007
Br25 -0.00293 -0.00264 -0.00140
Br26 -0.00088 0.00039 -0.00026
Br27 0.00005 -0.00034 -0.00006
Br28 0.00028 -0.00058 0.00010
Br29 -0.00092 -0.00204 0.00041
Br30 -0.00061 0.00011 0.00016
Br31 -0.00324 -0.00124 0.00071
Br32 -0.00113 0.00044 -0.00044
Br33 0.00120 -0.00005 -0.00006
Br34 0.03423 -0.01480 -0.00694
Br35 0.00006 0.00022 0.00054
Br36 -0.00026 0.00002 0.00365
Br37 0.00132 -0.00022 0.00038
Br38 0.02374 -0.00039 0.01876
Br39 0.00035 0.00043 0.00099
Br40 -0.00288 0.00051 0.00253
Br41 0.04089 -0.02381 -0.01513
Br42 0.00777 0.01119 -0.00430
Y1 0.00228 -0.00043 0.00021
Y2 0.00917 0.01603 0.00311
Y3 -0.00105 -0.00038 -0.00039
Y4 -0.00045 0.00165 0.00149
Y5 0.00367 0.00106 0.00105
Y6 -0.00065 0.00000 -0.00020
Y7 -0.00024 -0.00047 0.00019
Y8 -0.00024 0.00093 0.00020
Y9 0.00178 -0.00080 -0.00298
Y10 -0.01966 0.00134 -0.00869
Y11 0.01624 0.01657 -0.01295
Y12 -0.13572 -0.00954 -0.00104
Ag1 0.00338 0.00264 -0.00293
Ag2 0.00101 0.00017 -0.00020
Au1 0.00075 -0.00069 -0.00016
Au2 -0.00038 -0.00043 0.00068

Y12 moved by -0.01500 -0.00003 -0.00001; energy -208261.510926
K1 -0.00011 0.00001 0.00024
K2 -0.00066 0.00007 0.00056
Br1 -0.00031 -0.00028 0.00048
Br2 0.00069 -0.00045 -0.00068
Br3 0.00007 -0.00030 0.00052
Br4 0.00041 0.00047 -0.00053
Br5 -0.01836 -0.00052 -0.02580
Br6 0.00077 0.00139 0.00205
Br7 0.00049 -0.00050 0.00039
Br8 0.00024 -0.00012 0.00025
Br9 -0.00514 -0.01011 0.00352
Br10 -0.00132 0.00208 0.00175
Br11 0.00017 -0.00029 0.00013
Br12 0.00020 -0.00019 -0.00019
Br13 -0.00048 0.00013 0.00032
Br14 -0.00080 0.00021 0.00059
Br15 -0.00217 -0.00033 -0.00244
Br16 0.00067 0.00029 -0.00044
Br17 -0.00091 -0.00041 -0.00121
Br18 0.00127 -0.00002 -0.00027
Br19 -0.00006 0.00023 0.00015
Br20 -0.00018 0.00020 0.00021
Br21 0.00226 0.00310 -0.00029
Br22 -0.00025 0.00043 0.00034
Br23 -0.00018 0.00057 -0.00040
Br24 -0.00012 0.00000 -0.00020
Br25 0.00291 0.00260 0.00116
Br26 0.00079 -0.00030 0.00017
Br27 -0.00021 0.00028 0.00008
Br28 -0.00020 0.00047 -0.00010
Br29 0.00082 0.00235 -0.00042
Br30 0.00042 -0.00022 -0.00041
Br31 0.00347 0.00116 0.00002
Br32 0.00115 -0.00042 0.00030
Br33 -0.00101 0.00026 -0.00001
Br34 -0.03242 0.01395 0.00597
Br35 -0.00025 -0.00023 -0.00041
Br36 0.00031 0.00007 -0.00367
Br37 -0.00132 0.00015 -0.00043
Br38 -0.02376 -0.00003 -0.01961
Br39 -0.00045 -0.00033 -0.00091
Br40 0.00283 -0.00037 -0.00266
Br41 -0.04310 0.02498 0.01636
Br42 -0.00761 -0.01112 0.00431
Y1 -0.00200 0.00022 -0.00039
Y2 -0.00885 -0.01609 -0.00334
Y3 0.00131 0.00029 0.00011
Y4 0.00064 -0.00190 -0.00163
Y5 -0.00331 -0.00101 -0.00081
Y6 0.00068 0.00015 0.00004
Y7 0.00044 0.00086 -0.00001
Y8 0.00025 -0.00109 0.00007
Y9 -0.00182 0.00064 0.00300
Y10 0.01942 -0.00122 0.00848
Y11 -0.01648 -0.01688 0.01324
Y12 0.13631 0.00926 0.00066
Ag1 -0.00309 -0.00272 0.00298
Ag2 -0.00146 -0.00027 0.00010
Au1 -0.00087 0.00021 -0.00016
Au2 0.00028 0.00061 -0.00113

Y12 moved by 0.00370 0.01454 0.00000; energy -208261.511019
K1 0.00004 -0.00008 0.00026
K2 0.00002 -0.00028 -0.00007
Br1 0.00005 0.00031 0.00016
Br2 -0.00057 0.00050 0.00014
Br3 0.00002 -0.00043 0.00034
Br4 -0.00016 0.00015 0.00021
Br5 0.00877 0.00518 0.01047
Br6 -0.00125 -0.00135 -0.00286
Br7 0.00028 -0.00027 0.00070
Br8 -0.00043 0.00026 -0.00008
Br9 0.00650 0.03801 -0.01659
Br10 -0.00013 -0.00165 -0.00320
Br11 -0.00010 -0.00046 0.00020
Br12 0.00002 0.00006 0.00016
Br13 0.00040 -0.00011 -0.00048
Br14 0.00033 -0.00007 -0.00039
Br15 0.00111 0.00281 -0.00031
Br16 -0.00103 0.00017 0.00092
Br17 0.00094 -0.00059 -0.00076
Br18 -0.00021 0.00070 0.00002
Br19 -0.00040 -0.00058 -0.00033
Br20 0.00001 -0.00020 0.00002
Br21 -0.00189 -0.00125 0.00025
Br22 0.00073 -0.00118 -0.00077
Br23 -0.00026 -0.00112 0.00018
Br24 0.00007 -0.00032 -0.00028
Br25 -0.00205 -0.00090 -0.00055
Br26 -0.00009 -0.00071 -0.00051
Br27 -0.00031 -0.00086 0.00018
Br28 -0.00013 -0.00174 0.00046
Br29 -0.00167 -0.00259 0.00006
Br30 -0.00025 -0.00121 -0.00021
Br31 -0.00373 -0.00003 0.00053
Br32 -0.00017 -0.00078 0.00000
Br33 -0.00067 -0.00073 -0.00170
Br34 -0.00572 0.00815 0.00405
Br35 0.00000 0.00046 0.00020
Br36 -0.00109 0.00183 0.00269
Br37 -0.00031 -0.00057 -0.00098
Br38 0.00864 0.00354 0.00983
Br39 0.00007 0.00059 -0.00007
Br40 -0.00235 0.00194 0.00142
Br41 -0.00629 0.01297 0.00219
Br42 0.00650 0.05086 -0.01104
Y1 0.00074 -0.00164 -0.00181
Y2 0.01680 0.01243 0.01510
Y3 -0.00039 -0.00044 0.00048
Y4 0.00075 0.00251 0.00320
Y5 0.00074 0.00428 0.00145
Y6 -0.00021 0.00043 -0.00067
Y7 -0.00063 0.00320 -0.00016
Y8 0.00156 0.00249 0.00130
Y9 0.00138 -0.00170 -0.00104
Y10 -0.00491 0.00060 0.00881
Y11 0.02020 -0.01210 -0.01061
Y12 -0.04272 -0.11660 -0.00664
Ag1 0.00364 -0.00369 -0.00268
Ag2 0.00012 0.00128 -0.00011
Au1 -0.00021 -0.00013 -0.00014
Au2 -0.00007 0.00065 -0.00096

Y12 moved by -0.00370 -0.01454 0.00000; energy -208261.511015
K1 -0.00003 0.00005 -0.00023
K2 -0.00007 0.00047 -0.00013
Br1 -0.00018 -0.00005 0.00021
Br2 0.00036 -0.00052 -0.00026
Br3 0.00020 0.00004 -0.00002
Br4 0.00016 0.00007 -0.00009
Br5 -0.00873 -0.00530 -0.01046
Br6 0.00117 0.00126 0.00319
Br7 -0.00013 0.00041 -0.00057
Br8 0.00026 -0.00027 0.00010
Br9 -0.00531 -0.03502 0.01551
Br10 -0.00003 0.00166 0.00347
Br11 0.00005 0.00028 -0.00041
Br12 -0.00006 -0.00023 -0.00041
Br13 -0.00038 0.00029 0.00048
Br14 -0.00047 -0.00001 0.00061
Br15 -0.00116 -0.00291 -0.00017
Br16 0.00077 0.00061 -0.00095
Br17 -0.00092 0.00021 0.00101
Br18 -0.00006 -0.00096 0.00011
Br19 0.00029 0.00065 0.00039
Br20 -0.00009 0.00040 0.00029
Br21 0.00188 0.00126 -0.00024
Br22 -0.00078 0.00118 0.00087
Br23 0.00014 0.00120 -0.00048
Br24 0.00019 0.00016 0.00001
Br25 0.00205 0.00084 0.00032
Br26 0.00000 0.00080 0.00041
Br27 0.00014 0.00079 -0.00016
Br28 0.00020 0.00162 -0.00045
Br29 0.00155 0.00290 -0.00008
Br30 0.00006 0.00110 -0.00003
Br31 0.00392 -0.00002 0.00019
Br32 0.00018 0.00081 -0.00014
Br33 0.00085 0.00092 0.00164
Br34 0.00585 -0.00784 -0.00396
Br35 -0.00019 -0.00047 -0.00006
Br36 0.00116 -0.00176 -0.00271
Br37 0.00030 0.00049 0.00092
Br38 -0.00842 -0.00375 -0.00991
Br39 -0.00017 -0.00049 0.00016
Br40 0.00231 -0.00182 -0.00155
Br41 0.00688 -0.01335 -0.00237
Br42 -0.00753 -0.05415 0.01236
Y1 -0.00045 0.00141 0.00163
Y2 -0.01625 -0.01250 -0.01516
Y3 0.00064 0.00035 -0.00076
Y4 -0.00056 -0.00276 -0.00331
Y5 -0.00039 -0.00420 -0.00121
Y6 0.00025 -0.00028 0.00051
Y7 0.00080 -0.00280 0.00032
Y8 -0.00156 -0.00263 -0.00104
Y9 -0.00142 0.00154 0.00105
Y10 0.00474 -0.00042 -0.00898
Y11 -0.02046 0.01209 0.01082
Y12 0.04228 0.11728 0.00663
Ag1 -0.00333 0.00356 0.00273
Ag2 -0.00057 -0.00139 0.00002
Au1 0.00010 -0.00036 -0.00018
Au2 -0.00003 -0.00047 0.00050

Y12 moved by 0.00171 0.00164 0.01481; energy -208261.510936
K1 -0.00020 0.00014 0.00194
K2 -0.00070 0.00006 0.00155
Br1 0.00005 0.00134 -0.00123
Br2 0.00049 -0.00035 -0.00158
Br3 0.00026 -0.00031 -0.00023
Br4 0.00048 0.00070 -0.00112
Br5 0.02481 -0.00189 0.04676
Br6 -0.00069 -0.00181 -0.00072
Br7 -0.00023 0.00051 0.00041
Br8 -0.00089 -0.00011 -0.00227
Br9 0.00083 -0.00760 0.01192
Br10 0.00000 -0.00209 -0.00098
Br11 0.00002 0.00008 -0.00012
Br12 0.00006 -0.00026 -0.00158
Br13 0.00074 0.00015 -0.00101
Br14 0.00097 -0.00030 -0.00114
Br15 0.00220 0.00163 -0.00231
Br16 -0.00012 0.00084 0.00066
Br17 0.00300 -0.00242 -0.00245
Br18 -0.00070 0.00119 -0.00038
Br19 -0.00049 -0.00008 -0.00128
Br20 0.00009 -0.00057 -0.00161
Br21 0.00111 0.00122 0.00063
Br22 -0.00012 0.00052 0.00182
Br23 -0.00043 -0.00029 -0.00104
Br24 0.00007 -0.00078 -0.00215
Br25 0.00148 0.00042 0.00225
Br26 -0.00005 0.00030 0.00158
Br27 -0.00031 -0.00089 0.00016
Br28 -0.00034 -0.00045 0.00017
Br29 -0.00053 -0.00199 0.00097
Br30 -0.00075 0.00014 -0.00016
Br31 -0.00134 0.00006 0.00425
Br32 0.00000 -0.00031 0.00041
Br33 -0.00085 -0.00339 -0.00135
Br34 -0.00996 0.00864 0.01087
Br35 -0.00043 -0.00013 -0.00143
Br36 0.00147 -0.00018 -0.00129
Br37 -0.00090 -0.00217 -0.00292
Br38 0.03025 0.00367 0.04226
Br39 -0.00052 -0.00030 -0.00147
Br40 0.00010 0.00012 -0.00136
Br41 -0.01312 0.00888 0.00885
Br42 -0.00252 -0.00786 0.00644
Y1 0.00104 -0.00250 0.00158
Y2 0.00749 0.01922 -0.01213
Y3 -0.00024 0.00066 0.00516
Y4 0.00002 0.00157 0.00434
Y5 0.00055 -0.00004 -0.00397
Y6 -0.00040 -0.00051 0.00372
Y7 0.00016 0.00017 -0.00199
Y8 0.00137 0.00311 0.00405
Y9 -0.00121 0.00091 0.00490
Y10 -0.01382 0.01359 0.01883
Y11 -0.00839 -0.00734 0.00020
Y12 -0.01758 -0.02041 -0.13207
Ag1 -0.00156 -0.00275 -0.00140
Ag2 0.00040 0.00042 -0.00180
Au1 -0.00025 -0.00016 -0.00017
Au2 0.00009 -0.00003 0.00005

Y12 moved by -0.00171 -0.00164 -0.01481; energy -208261.510925
K1 0.00021 -0.00017 -0.00191
K2 0.00065 0.00014 -0.00176
Br1 -0.00017 -0.00107 0.00161
Br2 -0.00070 0.00034 0.00147
Br3 -0.00005 -0.00007 0.00055
Br4 -0.00049 -0.00048 0.00124
Br5 -0.02270 0.00238 -0.04423
Br6 0.00062 0.00174 0.00108
Br7 0.00037 -0.00038 -0.00029
Br8 0.00074 0.00009 0.00230
Br9 -0.00070 0.00766 -0.01176
Br10 -0.00015 0.00208 0.00128
Br11 -0.00007 -0.00026 -0.00010
Br12 -0.00009 0.00009 0.00132
Br13 -0.00073 0.00003 0.00101
Br14 -0.00111 0.00021 0.00136
Br15 -0.00229 -0.00177 0.00184
Br16 -0.00013 -0.00006 -0.00070
Br17 -0.00302 0.00208 0.00273
Br18 0.00044 -0.00146 0.00052
Br19 0.00039 0.00015 0.00135
Br20 -0.00017 0.00077 0.00193
Br21 -0.00113 -0.00121 -0.00061
Br22 0.00006 -0.00052 -0.00174
Br23 0.00031 0.00036 0.00075
Br24 0.00018 0.00063 0.00189
Br25 -0.00152 -0.00049 -0.00250
Br26 -0.00005 -0.00021 -0.00169
Br27 0.00015 0.00083 -0.00015
Br28 0.00042 0.00034 -0.00017
Br29 0.00043 0.00229 -0.00097
Br30 0.00055 -0.00024 -0.00009
Br31 0.00155 -0.00013 -0.00351
Br32 0.00001 0.00034 -0.00055
Br33 0.00103 0.00363 0.00128
Br34 0.01039 -0.00861 -0.01083
Br35 0.00025 0.00011 0.00158
Br36 -0.00139 0.00027 0.00130
Br37 0.00089 0.00212 0.00288
Br38 -0.03204 -0.00450 -0.04544
Br39 0.00043 0.00040 0.00157
Br40 -0.00016 0.00002 0.00126
Br41 0.01332 -0.00898 -0.00904
Br42 0.00268 0.00812 -0.00665
Y1 -0.00077 0.00230 -0.00175
Y2 -0.00712 -0.01930 0.01181
Y3 0.00048 -0.00074 -0.00545
Y4 0.00018 -0.00181 -0.00448
Y5 -0.00019 0.00012 0.00422
Y6 0.00043 0.00065 -0.00390
Y7 0.00003 0.00021 0.00219
Y8 -0.00138 -0.00328 -0.00379
Y9 0.00115 -0.00107 -0.00491
Y10 0.01384 -0.01368 -0.01933
Y11 0.00831 0.00723 -0.00016
Y12 0.01692 0.02076 0.13357
Ag1 0.00185 0.00266 0.00148
Ag2 -0.00086 -0.00053 0.00171
Au1 0.00013 -0.00032 -0.00015
Au2 -0.00020 0.00021 -0.00050

Ag1 moved by 0.01500 0.00003 0.00001; energy -208261.511720
K1 -0.00006 0.00024 0.00024
K2 -0.00213 -0.00033 -0.00115
Br1 -0.00005 0.00005 0.00018
Br2 0.00027 -0.00012 -0.00024
Br3 0.00015 -0.00026 0.00018
Br4 0.00005 0.00009 0.00004
Br5 0.00054 0.00003 0.00079
Br6 0.00032 -0.00004 0.00034
Br7 -0.00104 -0.00084 -0.00024
Br8 -0.00110 0.00013 0.00114
Br9 0.00238 -0.00218 0.00191
Br10 0.00021 0.00012 0.00054
Br11 -0.00065 -0.00120 -0.00008
Br12 -0.00011 -0.00007 0.00114
Br13 -0.00021 0.00004 0.00021
Br14 -0.00033 0.00003 0.00029
Br15 0.00946 -0.00072 0.01338
Br16 0.00028 0.00665 -0.00270
Br17 0.00088 -0.00109 -0.00028
Br18 0.01387 -0.01139 -0.00199
Br19 -0.00006 0.00014 -0.00008
Br20 0.00011 -0.00003 0.00023
Br21 -0.00012 -0.00001 -0.00010
Br22 -0.00042 0.00011 -0.00012
Br23 -0.00004 0.00008 -0.00016
Br24 0.00006 -0.00010 -0.00022
Br25 -0.00017 0.00024 -0.00051
Br26 -0.00014 -0.00012 -0.00020
Br27 -0.00050 0.00018 0.00009
Br28 -0.00042 0.00031 0.00004
Br29 0.00045 0.00016 -0.00005
Br30 -0.00001 -0.00030 -0.00009
Br31 0.00509 -0.00041 0.00766
Br32 -0.00005 -0.00011 -0.00016
Br33 -0.00038 -0.00086 -0.00005
Br34 -0.00043 0.00245 -0.00164
Br35 -0.00003 0.00010 0.00032
Br36 -0.00005 0.00007 0.00003
Br37 -0.00065 -0.00075 -0.00040
Br38 -0.00142 -0.00039 -0.00007
Br39 0.00003 0.00014 0.00022
Br40 -0.00019 0.00012 -0.00013
Br41 -0.00073 -0.00013 0.00038
Br42 -0.00053 -0.00043 0.00039
Y1 0.00362 0.00622 -0.00415
Y2 -0.00513 -0.00023 -0.00206
Y3 0.00066 -0.00031 -0.00121
Y4 0.00019 -0.00015 -0.00023
Y5 0.00016 -0.00012 0.00037
Y6 -0.00022 -0.00005 -0.00014
Y7 0.00133 0.00062 0.00041
Y8 0.00045 0.00020 0.00027
Y9 -0.00032 -0.00008 0.00000
Y10 0.00270 0.00578 -0.00050
Y11 0.00089 0.00006 0.00018
Y12 0.00307 0.00281 -0.00216
Ag1 -0.03034 -0.00621 -0.01010
Ag2 0.00103 0.00163 0.00077
Au1 -0.00021 -0.00008 -0.00017
Au2 0.00000 0.00027 -0.00036

Ag1 moved by -0.01500 -0.00003 -0.00001; energy -208261.511718
K1 0.00007 -0.00027 -0.00021
K2 0.00207 0.00053 0.00095
Br1 -0.00007 0.00021 0.00020
Br2 -0.00047 0.00010 0.00013
Br3 0.00007 -0.00013 0.00014
Br4 -0.00005 0.00013 0.00007
Br5 -0.00048 -0.00007 -0.00075
Br6 -0.00040 -0.00004 0.00001
Br7 0.00118 0.00097 0.00037
Br8 0.00094 -0.00015 -0.00112
Br9 -0.00234 0.00255 -0.00186
Br10 -0.00036 -0.00011 -0.00023
Br11 0.00061 0.00102 -0.00013
Br12 0.00008 -0.00011 -0.00139
Br13 0.00022 0.00014 -0.00021
Br14 0.00019 -0.00011 -0.00006
Br15 -0.00989 0.00039 -0.01458
Br16 -0.00058 -0.00573 0.00261
Br17 -0.00087 0.00073 0.00054
Br18 -0.01309 0.01060 0.00173
Br19 -0.00004 -0.00006 0.00014
Br20 -0.00020 0.00023 0.00008
Br21 0.00011 0.00003 0.00011
Br22 0.00036 -0.00011 0.00021
Br23 -0.00008 -0.00001 -0.00014
Br24 0.00019 -0.00006 -0.00004
Br25 0.00015 -0.00029 0.00027
Br26 0.00005 0.00021 0.00011
Br27 0.00034 -0.00024 -0.00007
Br28 0.00049 -0.00042 -0.00003
Br29 -0.00056 0.00015 0.00004
Br30 -0.00017 0.00018 -0.00015
Br31 -0.00487 0.00042 -0.00662
Br32 0.00007 0.00014 0.00002
Br33 0.00055 0.00107 -0.00003
Br34 0.00064 -0.00241 0.00173
Br35 -0.00015 -0.00011 -0.00018
Br36 0.00011 0.00001 -0.00004
Br37 0.00064 0.00067 0.00035
Br38 0.00156 0.00012 -0.00007
Br39 -0.00013 -0.00004 -0.00013
Br40 0.00015 0.00002 0.00001
Br41 0.00108 0.00003 -0.00047
Br42 0.00067 0.00050 -0.00042
Y1 -0.00339 -0.00641 0.00398
Y2 0.00552 0.00007 0.00183
Y3 -0.00041 0.00022 0.00093
Y4 0.00000 -0.00009 0.00010
Y5 0.00019 0.00019 -0.00013
Y6 0.00026 0.00019 -0.00002
Y7 -0.00115 -0.00023 -0.00024
Y8 -0.00044 -0.00036 -0.00001
Y9 0.00027 -0.00009 0.00002
Y10 -0.00282 -0.00564 0.00027
Y11 -0.00103 -0.00019 -0.00003
Y12 -0.00340 -0.00271 0.00266
Ag1 0.03014 0.00662 0.01087
Ag2 -0.00149 -0.00173 -0.00088
Au1 0.00009 -0.00040 -0.00015
Au2 -0.00010 -0.00009 -0.00010

Ag1 moved by 0.00370 0.01454 0.00000; energy -208261.511797
K1 0.00006 0.00027 0.00027
K2 -0.00087 0.00014 0.00104
Br1 -0.00009 -0.00002 0.00025
Br2 0.00005 -0.00005 -0.00034
Br3 0.00008 -0.00026 0.00026
Br4 0.00001 0.00001 0.00003
Br5 0.00047 0.00082 0.00046
Br6 0.00005 -0.00005 -0.00013
Br7 -0.00093 0.00002 0.00010
Br8 -0.00079 0.00065 0.00035
Br9 0.00031 0.00131 -0.00056
Br10 0.00008 -0.00002 -0.00010
Br11 -0.00086 -0.00045 0.00004
Br12 -0.00032 0.00045 0.00060
Br13 -0.00002 0.00014 -0.00003
Br14 -0.00014 0.00010 0.00010
Br15 0.00544 -0.00018 0.00753
Br16 -0.00195 0.01512 -0.00426
Br17 0.00034 -0.00127 -0.00069
Br18 0.00054 0.00156 -0.00119
Br19 -0.00006 0.00012 -0.00008
Br20 0.00026 -0.00019 0.00043
Br21 -0.00010 -0.00018 0.00003
Br22 -0.00005 -0.00017 -0.00021
Br23 -0.00005 0.00003 -0.00016
Br24 0.00015 -0.00019 -0.00015
Br25 0.00004 -0.00034 0.00018
Br26 -0.00037 -0.00049 -0.00041
Br27 -0.00017 -0.00047 0.00011
Br28 0.00009 -0.00065 0.00008
Br29 -0.00005 0.00000 -0.00039
Br30 -0.00003 -0.00051 -0.00006
Br31 0.00293 0.00001 0.00443
Br32 -0.00006 -0.00025 -0.00013
Br33 -0.00053 -0.00125 -0.00015
Br34 -0.00263 0.00413 -0.00265
Br35 -0.00004 0.00014 -0.00005
Br36 0.00002 0.00008 0.00010
Br37 -0.00068 -0.00080 -0.00055
Br38 -0.00092 0.00007 0.00022
Br39 -0.00002 0.00018 0.00006
Br40 -0.00022 0.00018 -0.00010
Br41 -0.00046 0.00035 0.00027
Br42 -0.00054 -0.00003 0.00046
Y1 0.00587 -0.00615 -0.00281
Y2 -0.00130 -0.00034 0.00158
Y3 0.00053 -0.00050 -0.00022
Y4 0.00010 -0.00012 0.00032
Y5 0.00023 0.00118 0.00050
Y6 -0.00021 -0.00001 -0.00049
Y7 0.00066 0.00135 0.00047
Y8 0.00000 0.00156 0.00019
Y9 -0.00010 -0.00005 0.00023
Y10 0.00352 0.00428 0.00299
Y11 0.00038 -0.00035 -0.00052
Y12 0.00321 -0.00349 -0.00282
Ag1 -0.01353 -0.01708 -0.00667
Ag2 0.00267 0.00136 0.00281
Au1 -0.00001 -0.00006 -0.00003
Au2 0.00002 0.00037 -0.00048

Ag1 moved by -0.00370 -0.01454 0.00000; energy -208261.511801
K1 -0.00006 -0.00030 -0.00024
K2 0.00082 0.00006 -0.00125
Br1 -0.00004 0.00028 0.00013
Br2 -0.00026 0.00003 0.00022
Br3 0.00014 -0.00012 0.00006
Br4 -0.00002 0.00020 0.00009
Br5 -0.00041 -0.00088 -0.00041
Br6 -0.00012 -0.00002 0.00049
Br7 0.00105 0.00013 0.00003
Br8 0.00063 -0.00066 -0.00032
Br9 -0.00014 -0.00107 0.00056
Br10 -0.00023 0.00003 0.00042
Br11 0.00081 0.00027 -0.00025
Br12 0.00028 -0.00062 -0.00086
Br13 0.00003 0.00004 0.00002
Br14 0.00000 -0.00018 0.00012
Br15 -0.00564 0.00006 -0.00820
Br16 0.00198 -0.01337 0.00381
Br17 -0.00033 0.00090 0.00096
Br18 -0.00087 -0.00178 0.00135
Br19 -0.00004 -0.00004 0.00014
Br20 -0.00034 0.00039 -0.00011
Br21 0.00009 0.00020 -0.00002
Br22 -0.00002 0.00018 0.00030
Br23 -0.00007 0.00005 -0.00014
Br24 0.00010 0.00003 -0.00011
Br25 -0.00006 0.00028 -0.00042
Br26 0.00027 0.00059 0.00031
Br27 0.00001 0.00041 -0.00009
Br28 -0.00001 0.00054 -0.00007
Br29 -0.00005 0.00032 0.00038
Br30 -0.00015 0.00040 -0.00018
Br31 -0.00270 -0.00011 -0.00357
Br32 0.00007 0.00028 -0.00001
Br33 0.00071 0.00145 0.00009
Br34 0.00281 -0.00429 0.00288
Br35 -0.00014 -0.00015 0.00019
Br36 0.00004 0.00000 -0.00011
Br37 0.00066 0.00072 0.00051
Br38 0.00107 -0.00036 -0.00036
Br39 -0.00007 -0.00008 0.00004
Br40 0.00018 -0.00005 -0.00002
Br41 0.00081 -0.00047 -0.00036
Br42 0.00069 0.00009 -0.00048
Y1 -0.00557 0.00587 0.00264
Y2 0.00166 0.00016 -0.00187
Y3 -0.00028 0.00041 -0.00006
Y4 0.00010 -0.00013 -0.00046
Y5 0.00013 -0.00112 -0.00025
Y6 0.00024 0.00015 0.00032
Y7 -0.00047 -0.00097 -0.00030
Y8 -0.00001 -0.00171 0.00007
Y9 0.00005 -0.00011 -0.00021
Y10 -0.00368 -0.00410 -0.00330
Y11 -0.00052 0.00024 0.00067
Y12 -0.00359 0.00372 0.00333
Ag1 0.01377 0.01629 0.00704
Ag2 -0.00309 -0.00147 -0.00286
Au1 -0.00011 -0.00042 -0.00029
Au2 -0.00013 -0.00019 0.00003

Ag1 moved by 0.00171 0.00164 0.01481; energy -208261.511711
K1 -0.00002 0.00027 0.00058
K2 -0.00135 0.00129 0.00167
Br1 0.00000 0.00018 -0.00022
Br2 0.00026 -0.00027 -0.00090
Br3 0.00027 -0.00024 -0.00024
Br4 0.00007 0.00015 -0.00028
Br5 0.00080 0.00063 -0.00025
Br6 0.00021 -0.00054 -0.00118
Br7 0.00023 0.00016 0.00099
Br8 -0.00024 0.00002 -0.00052
Br9 -0.00142 0.00189 -0.00014
Br10 0.00049 -0.00053 -0.00105
Br11 0.00034 0.00025 0.00021
Br12 0.00043 -0.00002 -0.00081
Br13 0.00035 0.00021 -0.00047
Br14 0.00024 0.00012 -0.00035
Br15 0.01247 -0.00095 0.01750
Br16 0.00004 -0.00152 0.00079
Br17 0.00020 -0.00123 0.00023
Br18 -0.00209 0.00202 -0.00059
Br19 -0.00024 0.00010 -0.00072
Br20 -0.00010 -0.00002 -0.00021
Br21 -0.00001 0.00008 -0.00002
Br22 0.00009 0.00009 0.00070
Br23 -0.00017 -0.00002 -0.00060
Br24 0.00013 -0.00022 -0.00051
Br25 -0.00003 0.00021 -0.00015
Br26 -0.00010 0.00028 0.00058
Br27 -0.00023 -0.00020 0.00023
Br28 -0.00036 0.00001 0.00028
Br29 0.00001 -0.00079 -0.00011
Br30 -0.00021 -0.00021 -0.00011
Br31 0.00878 -0.00191 0.01257
Br32 -0.00025 -0.00037 -0.00006
Br33 -0.00020 -0.00056 0.00043
Br34 0.00096 -0.00034 0.00166
Br35 -0.00012 -0.00008 -0.00049
Br36 0.00004 -0.00008 -0.00050
Br37 -0.00050 -0.00087 -0.00002
Br38 0.00004 0.00015 0.00187
Br39 -0.00023 0.00000 -0.00053
Br40 -0.00039 0.00013 -0.00082
Br41 0.00017 0.00033 0.00001
Br42 0.00026 0.00031 -0.00002
Y1 -0.00144 -0.00219 -0.00040
Y2 -0.00398 0.00305 0.00476
Y3 -0.00014 0.00009 0.00175
Y4 -0.00022 0.00024 0.00217
Y5 0.00042 0.00021 -0.00047
Y6 -0.00025 -0.00006 0.00125
Y7 0.00040 0.00034 -0.00175
Y8 0.00031 0.00043 0.00026
Y9 -0.00013 0.00034 0.00180
Y10 0.00175 0.00640 -0.00557
Y11 0.00021 -0.00067 0.00058
Y12 -0.00241 -0.00210 -0.00120
Ag1 -0.01404 -0.00677 -0.02930
Ag2 0.00102 0.00279 -0.00217
Au1 -0.00007 -0.00011 -0.00010
Au2 -0.00007 0.00011 -0.00001

Ag1 moved by -0.00171 -0.00164 -0.01481; energy -208261.511710
K1 0.00003 -0.00030 -0.00054
K2 0.00132 -0.00111 -0.00190
Br1 -0.00013 0.00007 0.00060
Br2 -0.00046 0.00026 0.00079
Br3 -0.00005 -0.00014 0.00056
Br4 -0.00008 0.00007 0.00040
Br5 -0.00072 -0.00068 0.00031
Br6 -0.00028 0.00047 0.00153
Br7 -0.00009 -0.00002 -0.00086
Br8 0.00008 -0.00004 0.00054
Br9 0.00147 -0.00158 0.00015
Br10 -0.00063 0.00054 0.00136
Br11 -0.00038 -0.00043 -0.00042
Br12 -0.00046 -0.00016 0.00055
Br13 -0.00034 -0.00003 0.00047
Br14 -0.00039 -0.00020 0.00057
Br15 -0.01356 0.00051 -0.01899
Br16 -0.00027 0.00226 -0.00079
Br17 -0.00019 0.00087 0.00003
Br18 0.00180 -0.00224 0.00077
Br19 0.00014 -0.00003 0.00078
Br20 0.00001 0.00022 0.00053
Br21 0.00000 -0.00006 0.00003
Br22 -0.00015 -0.00008 -0.00060
Br23 0.00005 0.00010 0.00030
Br24 0.00012 0.00006 0.00024
Br25 0.00001 -0.00026 -0.00009
Br26 0.00001 -0.00019 -0.00067
Br27 0.00007 0.00014 -0.00021
Br28 0.00043 -0.00012 -0.00027
Br29 -0.00012 0.00109 0.00011
Br30 0.00002 0.00009 -0.00013
Br31 -0.00796 0.00201 -0.01083
Br32 0.00026 0.00040 -0.00008
Br33 0.00038 0.00077 -0.00051
Br34 -0.00077 0.00043 -0.00163
Br35 -0.00006 0.00007 0.00062
Br36 0.00001 0.00016 0.00050
Br37 0.00049 0.00081 -0.00003
Br38 0.00010 -0.00044 -0.00202
Br39 0.00013 0.00011 0.00062
Br40 0.00034 0.00000 0.00069
Br41 0.00017 -0.00044 -0.00010
Br42 -0.00012 -0.00024 0.00001
Y1 0.00170 0.00197 0.00024
Y2 0.00428 -0.00321 -0.00502
Y3 0.00039 -0.00018 -0.00203
Y4 0.00041 -0.00048 -0.00231
Y5 -0.00007 -0.00014 0.00071
Y6 0.00029 0.00021 -0.00141
Y7 -0.00022 0.00005 0.00192
Y8 -0.00031 -0.00059 0.00001
Y9 0.00008 -0.00051 -0.00178
Y10 -0.00188 -0.00630 0.00538
Y11 -0.00035 0.00055 -0.00044
Y12 0.00210 0.00226 0.00166
Ag1 0.01491 0.00684 0.02932
Ag2 -0.00146 -0.00287 0.00205
Au1 -0.00004 -0.00037 -0.00022
Au2 -0.00004 0.00008 -0.00045

Ag2 moved by 0.01500 0.00003 0.00001; energy -208261.511756
K1 -0.00006 -0.00003 -0.00004
K2 -0.00010 0.00037 -0.00004
Br1 -0.00007 0.00015 0.00016
Br2 -0.00003 -0.00006 -0.00004
Br3 0.00017 -0.00019 0.00015
Br4 0.00001 0.00002 0.00012
Br5 -0.00052 -0.00051 -0.00003
Br6 -0.00015 0.00007 0.00073
Br7 0.01382 -0.00767 -0.00022
Br8 0.00047 0.00012 0.00050
Br9 -0.00110 -0.00033 -0.00019
Br10 -0.00065 0.00015 0.00060
Br11 0.00094 -0.00003 0.00116
Br12 0.00067 -0.00026 -0.00013
Br13 -0.00013 0.00012 0.00012
Br14 -0.00016 -0.00008 0.00022
Br15 -0.00034 -0.00057 -0.00027
Br16 0.01088 -0.00210 0.01340
Br17 0.00023 -0.00039 0.00022
Br18 0.00124 -0.00017 -0.00011
Br19 -0.00005 0.00006 0.00011
Br20 -0.00037 0.00028 0.00008
Br21 -0.00028 -0.00026 -0.00033
Br22 -0.00081 -0.00061 -0.00063
Br23 -0.00002 0.00008 -0.00003
Br24 -0.00002 -0.00001 0.00003
Br25 -0.00023 -0.00059 -0.00026
Br26 -0.00036 0.00355 -0.00152
Br27 -0.00077 -0.00078 0.00062
Br28 -0.00124 -0.00042 0.00076
Br29 0.00183 -0.00172 0.00042
Br30 0.00029 -0.00014 -0.00038
Br31 0.00196 0.00990 -0.00425
Br32 0.00083 -0.00094 0.00037
Br33 -0.00012 0.00037 -0.00032
Br34 -0.00012 -0.00011 -0.00004
Br35 -0.00004 -0.00002 0.00012
Br36 0.00001 0.00002 -0.00013
Br37 -0.00015 -0.00011 -0.00004
Br38 -0.00041 0.00013 -0.00015
Br39 -0.00001 0.00009 0.00002
Br40 0.00025 -0.00005 0.00002
Br41 -0.00008 0.00042 -0.00018
Br42 -0.00012 0.00015 0.00000
Y1 -0.00911 -0.00012 -0.00333
Y2 0.00332 0.00081 -0.00249
Y3 -0.00019 0.00003 -0.00042
Y4 0.00050 -0.00021 -0.00055
Y5 0.00049 0.00208 0.00230
Y6 0.00011 -0.00001 -0.00004
Y7 0.00351 0.00549 -0.00312
Y8 0.00130 0.00004 -0.00019
Y9 -0.00027 -0.00003 -0.00015
Y10 0.00017 0.00024 -0.00012
Y11 -0.00018 -0.00003 0.00041
Y12 0.00107 0.00012 0.00073
Ag1 0.00141 0.00261 0.00084
Ag2 -0.02517 -0.00699 0.00042
Au1 -0.00204 -0.00213 -0.00472
Au2 0.00001 0.00019 -0.00015

Ag2 moved by -0.01500 -0.00003 -0.00001; energy -208261.511767
K1 0.00007 0.00000 0.00008
K2 0.00005 -0.00017 -0.00017
Br1 -0.00006 0.00011 0.00022
Br2 -0.00018 0.00005 -0.00007
Br3 0.00005 -0.00020 0.00017
Br4 -0.00002 0.00020 0.00000
Br5 0.00058 0.00046 0.00009
Br6 0.00008 -0.00015 -0.00038
Br7 -0.01278 0.00742 -0.00009
Br8 -0.00063 -0.00014 -0.00048
Br9 0.00126 0.00061 0.00017
Br10 0.00051 -0.00014 -0.00029
Br11 -0.00099 -0.00016 -0.00137
Br12 -0.00071 0.00008 -0.00012
Br13 0.00014 0.00006 -0.00012
Br14 0.00002 0.00000 0.00000
Br15 0.00028 0.00044 -0.00020
Br16 -0.01129 0.00287 -0.01405
Br17 -0.00023 0.00004 0.00005
Br18 -0.00150 -0.00010 0.00024
Br19 -0.00005 0.00001 -0.00005
Br20 0.00028 -0.00008 0.00023
Br21 0.00027 0.00028 0.00034
Br22 0.00075 0.00060 0.00073
Br23 -0.00010 0.00000 -0.00027
Br24 0.00028 -0.00014 -0.00030
Br25 0.00022 0.00054 0.00002
Br26 0.00028 -0.00333 0.00141
Br27 0.00061 0.00072 -0.00061
Br28 0.00132 0.00031 -0.00075
Br29 -0.00199 0.00209 -0.00042
Br30 -0.00047 0.00002 0.00014
Br31 -0.00174 -0.01017 0.00514
Br32 -0.00082 0.00096 -0.00049
Br33 0.00030 -0.00016 0.00025
Br34 0.00034 0.00024 0.00009
Br35 -0.00014 0.00001 0.00002
Br36 0.00004 0.00006 0.00012
Br37 0.00015 0.00004 -0.00001
Br38 0.00055 -0.00041 0.00000
Br39 -0.00009 0.00001 0.00007
Br40 -0.00030 0.00019 -0.00014
Br41 0.00042 -0.00053 0.00008
Br42 0.00027 -0.00009 -0.00001
Y1 0.00934 -0.00008 0.00317
Y2 -0.00296 -0.00102 0.00224
Y3 0.00043 -0.00012 0.00014
Y4 -0.00030 -0.00004 0.00042
Y5 -0.00015 -0.00199 -0.00208
Y6 -0.00007 0.00016 -0.00012
Y7 -0.00336 -0.00508 0.00331
Y8 -0.00130 -0.00021 0.00046
Y9 0.00022 -0.00013 0.00017
Y10 -0.00031 -0.00014 -0.00010
Y11 0.00003 -0.00010 -0.00027
Y12 -0.00139 0.00004 -0.00025
Ag1 -0.00111 -0.00270 -0.00079
Ag2 0.02397 0.00740 0.00050
Au1 0.00202 0.00157 0.00426
Au2 -0.00011 -0.00001 -0.00030

Ag2 moved by 0.00370 0.01454 0.00000; energy -208261.511723
K1 0.00000 0.00004 -0.00007
K2 0.00008 0.00041 0.00011
Br1 0.00001 -0.00003 0.00007
Br2 -0.00012 -0.00004 -0.00002
Br3 0.00022 -0.00019 -0.00009
Br4 -0.00005 -0.00008 0.00017
Br5 -0.00084 -0.00046 0.00026
Br6 0.00021 0.00060 0.00072
Br7 0.00026 0.00048 -0.00042
Br8 0.00009 0.00003 -0.00026
Br9 -0.00104 -0.00002 0.00006
Br10 -0.00078 0.00063 0.00068
Br11 0.00039 0.00092 0.00044
Br12 0.00003 -0.00005 -0.00041
Br13 -0.00004 0.00022 0.00001
Br14 -0.00006 0.00000 0.00010
Br15 -0.00012 -0.00049 -0.00019
Br16 0.00424 -0.00082 0.00690
Br17 0.00042 -0.00075 0.00030
Br18 0.00043 -0.00004 -0.00101
Br19 0.00001 0.00018 0.00004
Br20 -0.00019 0.00022 0.00008
Br21 -0.00073 -0.00065 -0.00056
Br22 -0.00115 0.00020 -0.00009
Br23 -0.00001 0.00022 -0.00023
Br24 0.00012 -0.00005 -0.00003
Br25 -0.00077 -0.00129 -0.00046
Br26 -0.00218 0.00877 -0.00297
Br27 -0.00061 -0.00018 0.00047
Br28 -0.00061 0.00045 0.00032
Br29 -0.00024 0.00168 -0.00031
Br30 0.00015 -0.00039 -0.00056
Br31 0.00260 0.01991 -0.00781
Br32 0.00093 -0.00042 0.00029
Br33 0.00018 -0.00017 0.00028
Br34 -0.00012 -0.00060 -0.00027
Br35 -0.00006 -0.00004 0.00007
Br36 0.00002 -0.00009 0.00000
Br37 -0.00008 -0.00023 0.00000
Br38 0.00010 -0.00037 -0.00036
Br39 -0.00004 0.00012 -0.00001
Br40 0.00036 -0.00018 0.00021
Br41 0.00030 -0.00068 0.00006
Br42 -0.00007 -0.00043 0.00008
Y1 -0.00160 -0.00160 0.00205
Y2 0.00532 -0.00584 -0.00445
Y3 0.00012 -0.00007 0.00015
Y4 0.00015 -0.00054 -0.00026
Y5 0.00318 0.00229 0.00507
Y6 -0.00019 0.00008 0.00024
Y7 0.00476 -0.00345 -0.00348
Y8 0.00040 -0.00037 -0.00045
Y9 -0.00023 -0.00002 -0.00046
Y10 -0.00031 0.00160 0.00036
Y11 0.00007 0.00155 0.00020
Y12 0.00034 0.00138 0.00067
Ag1 0.00208 0.00161 0.00269
Ag2 -0.01298 -0.02718 -0.01062
Au1 -0.00227 0.00416 0.01272
Au2 -0.00007 0.00008 -0.00004

Ag2 moved by -0.00370 -0.01454 0.00000; energy -208261.511723
K1 0.00001 -0.00007 0.00010
K2 -0.00013 -0.00021 -0.00032
Br1 -0.00014 0.00029 0.00031
Br2 -0.00008 0.00003 -0.00009
Br3 0.00000 -0.00019 0.00042
Br4 0.00004 0.00030 -0.00006
Br5 0.00090 0.00040 -0.00021
Br6 -0.00028 -0.00068 -0.00037
Br7 -0.00021 -0.00030 0.00055
Br8 -0.00025 -0.00005 0.00028
Br9 0.00120 0.00029 -0.00008
Br10 0.00063 -0.00063 -0.00037
Br11 -0.00043 -0.00109 -0.00065
Br12 -0.00006 -0.00013 0.00015
Br13 0.00004 -0.00004 -0.00002
Br14 -0.00008 -0.00008 0.00013
Br15 0.00007 0.00035 -0.00028
Br16 -0.00441 0.00170 -0.00694
Br17 -0.00041 0.00039 -0.00003
Br18 -0.00070 -0.00025 0.00115
Br19 -0.00012 -0.00011 0.00002
Br20 0.00010 -0.00001 0.00024
Br21 0.00072 0.00067 0.00056
Br22 0.00107 -0.00019 0.00018
Br23 -0.00012 -0.00014 -0.00007
Br24 0.00013 -0.00011 -0.00023
Br25 0.00075 0.00123 0.00021
Br26 0.00226 -0.00805 0.00270
Br27 0.00045 0.00012 -0.00045
Br28 0.00068 -0.00055 -0.00031
Br29 0.00012 -0.00139 0.00030
Br30 -0.00032 0.00028 0.00031
Br31 -0.00296 -0.02120 0.00931
Br32 -0.00090 0.00046 -0.00042
Br33 0.00001 0.00039 -0.00035
Br34 0.00035 0.00072 0.00031
Br35 -0.00012 0.00002 0.00007
Br36 0.00003 0.00017 0.00000
Br37 0.00007 0.00017 -0.00005
Br38 0.00005 0.00008 0.00021
Br39 -0.00005 -0.00002 0.00011
Br40 -0.00041 0.00031 -0.00033
Br41 0.00004 0.00056 -0.00015
Br42 0.00021 0.00050 -0.00010
Y1 0.00187 0.00141 -0.00222
Y2 -0.00499 0.00573 0.00421
Y3 0.00013 -0.00002 -0.00043
Y4 0.00005 0.00030 0.00011
Y5 -0.00281 -0.00224 -0.00474
Y6 0.00023 0.00007 -0.00041
Y7 -0.00453 0.00377 0.00363
Y8 -0.00040 0.00020 0.00070
Y9 0.00019 -0.00014 0.00047
Y10 0.00015 -0.00149 -0.00059
Y11 -0.00020 -0.00167 -0.00005
Y12 -0.00068 -0.00121 -0.00018
Ag1 -0.00179 -0.00170 -0.00267
Ag2 0.01300 0.02756 0.00954
Au1 0.00206 -0.00464 -0.01268
Au2 -0.00003 0.00010 -0.00041

Ag2 moved by 0.00171 0.00164 0.01481; energy -208261.511479
K1 -0.00004 -0.00009 0.00041
K2 0.00001 0.00041 0.00032
Br1 0.00013 0.00005 -0.00039
Br2 -0.00004 -0.00006 -0.00043
Br3 0.00041 -0.00037 -0.00046
Br4 0.00003 0.00022 -0.00022
Br5 0.00051 0.00034 0.00030
Br6 0.00062 0.00004 -0.00053
Br7 -0.00562 0.00310 0.00109
Br8 0.00050 -0.00048 -0.00094
Br9 0.00055 0.00014 0.00094
Br10 -0.00001 0.00001 -0.00032
Br11 0.00092 0.00059 -0.00036
Br12 0.00039 -0.00056 -0.00139
Br13 0.00033 0.00020 -0.00041
Br14 0.00028 0.00005 -0.00031
Br15 -0.00059 -0.00090 -0.00027
Br16 0.01929 -0.00219 0.02381
Br17 0.00000 -0.00020 0.00021
Br18 0.00011 -0.00156 0.00025
Br19 -0.00017 0.00001 -0.00052
Br20 -0.00036 0.00024 -0.00074
Br21 -0.00030 -0.00037 0.00008
Br22 -0.00009 0.00029 0.00137
Br23 -0.00014 0.00002 -0.00063
Br24 0.00014 -0.00020 -0.00071
Br25 -0.00016 -0.00028 0.00020
Br26 -0.00051 -0.00051 0.00072
Br27 -0.00009 0.00023 0.00005
Br28 -0.00018 0.00041 0.00011
Br29 -0.00205 0.00195 0.00001
Br30 -0.00038 -0.00066 0.00002
Br31 -0.00109 -0.00589 0.00214
Br32 0.00220 -0.00199 0.00139
Br33 0.00007 0.00045 -0.00004
Br34 0.00024 0.00024 0.00070
Br35 -0.00018 -0.00009 -0.00033
Br36 0.00002 -0.00005 -0.00025
Br37 0.00000 0.00005 -0.00010
Br38 0.00021 -0.00005 0.00056
Br39 -0.00023 0.00006 -0.00057
Br40 -0.00017 0.00004 -0.00035
Br41 -0.00016 0.00006 0.00018
Br42 -0.00004 -0.00010 0.00017
Y1 -0.00571 0.00321 0.00409
Y2 -0.00239 -0.00148 -0.00009
Y3 -0.00029 0.00030 0.00180
Y4 -0.00042 0.00005 0.00159
Y5 0.00192 0.00268 -0.00221
Y6 -0.00034 0.00041 0.00208
Y7 -0.00057 -0.00204 -0.00176
Y8 0.00047 -0.00092 0.00081
Y9 -0.00001 -0.00013 0.00100
Y10 -0.00005 0.00027 -0.00089
Y11 0.00017 0.00010 0.00007
Y12 -0.00014 0.00020 -0.00141
Ag1 0.00129 0.00304 -0.00210
Ag2 -0.00297 -0.01459 -0.06109
Au1 -0.00500 0.01620 0.03363
Au2 -0.00033 0.00012 -0.00028

Ag2 moved by -0.00171 -0.00164 -0.01481; energy -208261.511485
K1 0.00005 0.00006 -0.00038
K2 -0.00005 -0.00021 -0.00052
Br1 -0.00025 0.00021 0.00077
Br2 -0.00017 0.00005 0.00031
Br3 -0.00019 -0.00001 0.00078
Br4 -0.00004 0.00000 0.00034
Br5 -0.00045 -0.00039 -0.00025
Br6 -0.00069 -0.00012 0.00089
Br7 0.00581 -0.00296 -0.00087
Br8 -0.00066 0.00045 0.00096
Br9 -0.00039 0.00013 -0.00096
Br10 -0.00014 0.00001 0.00063
Br11 -0.00097 -0.00076 0.00014
Br12 -0.00043 0.00038 0.00112
Br13 -0.00032 -0.00002 0.00040
Br14 -0.00042 -0.00013 0.00053
Br15 0.00054 0.00077 -0.00019
Br16 -0.02080 0.00288 -0.02553
Br17 0.00000 -0.00016 0.00006
Br18 -0.00039 0.00129 -0.00011
Br19 0.00007 0.00006 0.00058
Br20 0.00028 -0.00004 0.00105
Br21 0.00029 0.00038 -0.00007
Br22 0.00003 -0.00029 -0.00126
Br23 0.00001 0.00006 0.00033
Br24 0.00012 0.00005 0.00045
Br25 0.00015 0.00022 -0.00043
Br26 0.00045 0.00060 -0.00078
Br27 -0.00007 -0.00029 -0.00004
Br28 0.00026 -0.00052 -0.00010
Br29 0.00191 -0.00164 -0.00003
Br30 0.00020 0.00054 -0.00026
Br31 0.00125 0.00576 -0.00143
Br32 -0.00213 0.00199 -0.00150
Br33 0.00012 -0.00024 -0.00003
Br34 -0.00001 -0.00012 -0.00065
Br35 -0.00001 0.00007 0.00047
Br36 0.00003 0.00013 0.00024
Br37 -0.00001 -0.00012 0.00005
Br38 -0.00007 -0.00023 -0.00070
Br39 0.00013 0.00004 0.00065
Br40 0.00013 0.00009 0.00023
Br41 0.00050 -0.00017 -0.00027
Br42 0.00019 0.00017 -0.00019
Y1 0.00600 -0.00342 -0.00427
Y2 0.00274 0.00130 -0.00017
Y3 0.00054 -0.00038 -0.00206
Y4 0.00061 -0.00029 -0.00172
Y5 -0.00156 -0.00256 0.00241
Y6 0.00037 -0.00026 -0.00224
Y7 0.00073 0.00242 0.00194
Y8 -0.00047 0.00076 -0.00054
Y9 -0.00003 -0.00004 -0.00099
Y10 -0.00010 -0.00016 0.00067
Y11 -0.00031 -0.00022 0.00007
Y12 -0.00018 -0.00004 0.00189
Ag1 -0.00099 -0.00315 0.00216
Ag2 0.00414 0.01342 0.06014
Au1 0.00445 -0.01540 -0.03148
Au2 0.00023 0.00006 -0.00017

Au1 moved by 0.01500 0.00003 0.00001; energy -208261.510292
K1 -0.00004 -0.00002 0.00012
K2 -0.00008 0.00008 -0.00002
Br1 0.00002 0.00012 0.00007
Br2 0.00005 -0.00003 -0.00012
Br3 0.00040 -0.00035 0.00084
Br4 0.00003 0.00020 -0.00004
Br5 -0.00031 -0.00061 0.00019
Br6 0.00047 0.00148 -0.00206
Br7 0.00038 -0.00012 -0.00008
Br8 -0.00011 -0.00005 -0.00018
Br9 -0.00033 -0.00045 -0.00010
Br10 -0.00193 0.00014 0.00045
Br11 -0.00006 -0.00016 -0.00011
Br12 0.00002 -0.00014 -0.00027
Br13 -0.00019 0.00011 0.00001
Br14 -0.00022 -0.00006 0.00015
Br15 0.00001 0.00000 -0.00032
Br16 0.00021 0.00026 0.00008
Br17 0.00010 -0.00017 0.00005
Br18 -0.00009 -0.00013 0.00007
Br19 -0.00008 -0.00002 0.00006
Br20 0.00002 0.00005 0.00005
Br21 -0.00048 -0.00071 0.00012
Br22 -0.00109 -0.00004 0.00059
Br23 0.00016 -0.00003 0.00032
Br24 0.00012 -0.00009 -0.00027
Br25 -0.00029 -0.00045 0.00013
Br26 0.00052 0.00138 -0.00161
Br27 -0.00015 -0.00003 0.00002
Br28 -0.00006 -0.00003 0.00000
Br29 0.10271 -0.02012 0.03649
Br30 -0.00068 0.00176 -0.00099
Br31 0.00034 0.00087 0.00096
Br32 0.11989 -0.03667 0.01990
Br33 0.00000 0.00034 -0.00048
Br34 0.00012 0.00013 0.00002
Br35 -0.00012 0.00011 -0.00011
Br36 -0.00008 0.00011 0.00001
Br37 -0.00003 0.00006 -0.00019
Br38 -0.00003 -0.00007 -0.00006
Br39 -0.00019 0.00031 -0.00049
Br40 0.00000 0.00010 -0.00004
Br41 -0.00033 0.00048 0.00008
Br42 -0.00037 0.00054 0.00010
Y1 -0.00006 0.00000 -0.00003
Y2 0.00087 0.00613 -0.00256
Y3 0.00055 0.00004 0.00062
Y4 0.00101 0.00033 -0.00035
Y5 0.00158 0.00786 -0.00340
Y6 -0.00063 0.00008 -0.00010
Y7 0.00026 0.00044 -0.00003
Y8 0.00030 0.00001 0.00077
Y9 -0.00029 -0.00062 0.00024
Y10 -0.00027 -0.00043 0.00010
Y11 0.00059 -0.00034 -0.00023
Y12 0.00064 -0.00028 0.00000
Ag1 0.00000 0.00004 0.00002
Ag2 -0.00228 -0.00174 -0.00432
Au1 -0.22071 0.03747 -0.04688
Au2 0.00023 0.00296 0.00285

Au1 moved by -0.01500 -0.00003 -0.00001; energy -208261.510301
K1 0.00005 -0.00001 -0.00008
K2 0.00003 0.00012 -0.00019
Br1 -0.00015 0.00013 0.00031
Br2 -0.00026 0.00002 0.00001
Br3 -0.00018 -0.00004 -0.00052
Br4 -0.00004 0.00002 0.00016
Br5 0.00037 0.00054 -0.00014
Br6 -0.00050 -0.00162 0.00251
Br7 -0.00024 0.00026 0.00020
Br8 -0.00005 0.00003 0.00021
Br9 0.00048 0.00069 0.00007
Br10 0.00180 -0.00014 -0.00011
Br11 0.00001 -0.00002 -0.00010
Br12 -0.00006 -0.00003 0.00002
Br13 0.00020 0.00007 -0.00001
Br14 0.00008 -0.00002 0.00008
Br15 -0.00006 -0.00013 -0.00015
Br16 -0.00047 0.00053 -0.00011
Br17 -0.00009 -0.00019 0.00022
Br18 -0.00018 -0.00013 0.00007
Br19 -0.00002 0.00010 0.00000
Br20 -0.00010 0.00014 0.00027
Br21 0.00047 0.00074 -0.00010
Br22 0.00101 0.00005 -0.00053
Br23 -0.00028 0.00011 -0.00061
Br24 0.00014 -0.00007 0.00000
Br25 0.00027 0.00041 -0.00038
Br26 -0.00067 -0.00128 0.00149
Br27 -0.00001 -0.00003 -0.00001
Br28 0.00013 -0.00008 0.00001
Br29 -0.10993 0.02155 -0.03967
Br30 0.00046 -0.00192 0.00075
Br31 -0.00006 -0.00090 -0.00024
Br32 -0.11154 0.03426 -0.01870
Br33 0.00018 -0.00012 0.00040
Br34 0.00011 -0.00001 0.00002
Br35 -0.00006 -0.00012 0.00025
Br36 0.00014 -0.00003 -0.00001
Br37 0.00002 -0.00012 0.00014
Br38 0.00017 -0.00021 -0.00009
Br39 0.00010 -0.00021 0.00059
Br40 -0.00006 0.00003 -0.00008
Br41 0.00068 -0.00059 -0.00017
Br42 0.00052 -0.00048 -0.00012
Y1 0.00036 -0.00022 -0.00015
Y2 -0.00061 -0.00616 0.00227
Y3 -0.00030 -0.00013 -0.00091
Y4 -0.00085 -0.00058 0.00019
Y5 -0.00096 -0.00774 0.00363
Y6 0.00065 0.00007 -0.00006
Y7 -0.00004 -0.00006 0.00022
Y8 -0.00030 -0.00017 -0.00049
Y9 0.00025 0.00046 -0.00023
Y10 0.00012 0.00053 -0.00032
Y11 -0.00072 0.00020 0.00036
Y12 -0.00097 0.00046 0.00049
Ag1 0.00030 -0.00014 0.00003
Ag2 0.00177 0.00165 0.00428
Au1 0.21923 -0.03674 0.04830
Au2 -0.00034 -0.00275 -0.00326

Au1 moved by 0.00370 0.01454 0.00000; energy -208261.511694
K1 0.00011 0.00013 0.00018
K2 -0.00002 0.00011 -0.00009
Br1 0.00047 -0.00015 -0.00055
Br2 0.00000 -0.00017 0.00002
Br3 0.00049 -0.00038 0.00091
Br4 -0.00010 -0.00007 0.00007
Br5 -0.00004 -0.00045 -0.00001
Br6 -0.00135 0.00135 -0.00153
Br7 0.00013 0.00013 0.00010
Br8 -0.00008 -0.00001 0.00001
Br9 0.00003 0.00037 -0.00009
Br10 -0.00025 0.00011 -0.00017
Br11 -0.00007 -0.00007 -0.00018
Br12 -0.00010 -0.00005 -0.00023
Br13 -0.00021 0.00020 0.00012
Br14 -0.00026 -0.00007 0.00028
Br15 -0.00003 -0.00011 -0.00018
Br16 -0.00039 0.00041 -0.00027
Br17 0.00003 -0.00020 0.00013
Br18 -0.00008 -0.00015 -0.00005
Br19 0.00019 0.00039 0.00018
Br20 0.00003 0.00007 -0.00008
Br21 -0.00021 0.00044 0.00031
Br22 -0.00026 0.00031 -0.00070
Br23 0.00018 0.00061 -0.00003
Br24 0.00026 -0.00011 -0.00038
Br25 -0.00014 0.00032 -0.00012
Br26 -0.00029 0.00062 -0.00136
Br27 -0.00006 0.00001 -0.00008
Br28 0.00005 -0.00001 -0.00008
Br29 0.00858 0.00542 0.00125
Br30 -0.00155 0.00731 -0.00113
Br31 0.00110 0.00407 0.00048
Br32 0.00562 0.00606 -0.00194
Br33 0.00011 0.00020 -0.00017
Br34 0.00022 -0.00008 0.00019
Br35 -0.00012 -0.00006 0.00009
Br36 0.00009 0.00004 0.00004
Br37 0.00000 -0.00003 -0.00009
Br38 0.00012 -0.00015 -0.00005
Br39 0.00002 0.00003 0.00017
Br40 -0.00004 -0.00005 -0.00008
Br41 0.00028 0.00000 -0.00005
Br42 0.00023 0.00003 -0.00003
Y1 0.00007 -0.00012 0.00016
Y2 0.00250 0.00013 0.00195
Y3 0.00028 -0.00014 -0.00027
Y4 0.00141 -0.00139 -0.00126
Y5 0.00504 -0.00373 -0.00065
Y6 -0.00124 -0.00042 0.00093
Y7 0.00066 0.00001 0.00051
Y8 -0.00005 -0.00004 0.00056
Y9 -0.00009 0.00031 0.00001
Y10 -0.00024 -0.00004 -0.00022
Y11 -0.00009 -0.00007 0.00004
Y12 -0.00041 0.00023 0.00028
Ag1 0.00027 0.00012 0.00012
Ag2 -0.00250 0.00441 0.01388
Au1 -0.01838 -0.02981 -0.01629
Au2 0.00007 0.00416 0.00543

Au1 moved by -0.00370 -0.01454 0.00000; energy -208261.511703
K1 -0.00010 -0.00016 -0.00015
K2 -0.00003 0.00008 -0.00012
Br1 -0.00059 0.00040 0.00092
Br2 -0.00021 0.00016 -0.00013
Br3 -0.00027 -0.00001 -0.00059
Br4 0.00009 0.00029 0.00004
Br5 0.00010 0.00038 0.00007
Br6 0.00133 -0.00145 0.00193
Br7 0.00000 0.00001 0.00003
Br8 -0.00009 -0.00001 0.00001
Br9 0.00013 -0.00012 0.00007
Br10 0.00013 -0.00012 0.00050
Br11 0.00002 -0.00012 -0.00004
Br12 0.00006 -0.00012 -0.00003
Br13 0.00022 -0.00002 -0.00012
Br14 0.00012 -0.00001 -0.00005
Br15 -0.00003 -0.00001 -0.00029
Br16 0.00014 0.00037 0.00023
Br17 -0.00002 -0.00016 0.00013
Br18 -0.00019 -0.00011 0.00019
Br19 -0.00029 -0.00032 -0.00012
Br20 -0.00011 0.00013 0.00039
Br21 0.00020 -0.00042 -0.00029
Br22 0.00018 -0.00030 0.00077
Br23 -0.00030 -0.00054 -0.00026
Br24 0.00000 -0.00005 0.00011
Br25 0.00012 -0.00035 -0.00013
Br26 0.00016 -0.00055 0.00126
Br27 -0.00011 -0.00007 0.00010
Br28 0.00002 -0.00010 0.00009
Br29 -0.00845 -0.00528 -0.00126
Br30 0.00131 -0.00728 0.00088
Br31 -0.00085 -0.00418 0.00022
Br32 -0.00602 -0.00606 0.00162
Br33 0.00007 0.00001 0.00009
Br34 0.00001 0.00020 -0.00014
Br35 -0.00007 0.00005 0.00005
Br36 -0.00003 0.00004 -0.00004
Br37 -0.00001 -0.00004 0.00003
Br38 0.00002 -0.00014 -0.00009
Br39 -0.00011 0.00007 -0.00007
Br40 -0.00002 0.00018 -0.00005
Br41 0.00006 -0.00011 -0.00004
Br42 -0.00008 0.00003 0.00001
Y1 0.00022 -0.00009 -0.00034
Y2 -0.00224 -0.00012 -0.00225
Y3 -0.00003 0.00006 -0.00002
Y4 -0.00125 0.00116 0.00110
Y5 -0.00447 0.00375 0.00087
Y6 0.00125 0.00056 -0.00109
Y7 -0.00045 0.00036 -0.00030
Y8 0.00005 -0.00012 -0.00028
Y9 0.00006 -0.00047 0.00001
Y10 0.00008 0.00014 -0.00001
Y11 -0.00004 -0.00006 0.00010
Y12 0.00007 -0.00004 0.00020
Ag1 0.00003 -0.00021 -0.00007
Ag2 0.00213 -0.00447 -0.01428
Au1 0.01814 0.02897 0.01604
Au2 -0.00005 -0.00361 -0.00543

Au1 moved by 0.00171 0.00164 0.01481; energy -208261.511360
K1 0.00004 0.00005 0.00025
K2 -0.00004 0.00010 0.00004
Br1 0.00037 -0.00016 -0.00038
Br2 -0.00022 0.00006 -0.00014
Br3 0.00058 -0.00075 0.00206
Br4 -0.00010 0.00003 0.00005
Br5 -0.00005 -0.00056 0.00030
Br6 0.00176 -0.00064 0.00187
Br7 0.00036 0.00013 0.00022
Br8 -0.00007 -0.00005 -0.00014
Br9 -0.00001 -0.00021 -0.00004
Br10 0.00007 -0.00053 0.00160
Br11 -0.00007 -0.00012 -0.00026
Br12 -0.00006 -0.00010 -0.00035
Br13 0.00010 0.00010 0.00002
Br14 0.00011 -0.00006 0.00009
Br15 -0.00003 -0.00009 -0.00033
Br16 -0.00057 0.00054 -0.00027
Br17 0.00007 -0.00018 0.00000
Br18 -0.00009 -0.00016 -0.00005
Br19 0.00015 0.00011 -0.00003
Br20 0.00003 0.00003 -0.00017
Br21 -0.00031 0.00005 0.00027
Br22 -0.00073 -0.00013 0.00030
Br23 0.00025 0.00002 0.00000
Br24 0.00024 -0.00017 -0.00049
Br25 -0.00010 0.00001 -0.00005
Br26 -0.00224 -0.00339 0.00287
Br27 -0.00007 0.00002 -0.00006
Br28 0.00008 0.00000 -0.00011
Br29 0.04049 -0.01073 0.02065
Br30 -0.00060 0.00377 -0.00141
Br31 0.00193 0.00386 -0.00009
Br32 0.03411 -0.01040 0.00942
Br33 -0.00002 0.00016 -0.00032
Br34 0.00019 0.00001 0.00003
Br35 -0.00011 -0.00001 0.00001
Br36 0.00000 0.00010 0.00018
Br37 -0.00003 -0.00002 -0.00020
Br38 0.00007 -0.00017 -0.00015
Br39 -0.00020 0.00007 -0.00002
Br40 -0.00020 0.00018 0.00009
Br41 0.00001 0.00006 0.00006
Br42 -0.00013 0.00028 0.00010
Y1 -0.00007 0.00006 0.00046
Y2 0.00030 0.00636 -0.00385
Y3 0.00015 -0.00004 0.00009
Y4 -0.00169 0.00028 -0.00048
Y5 -0.00072 -0.00139 -0.00116
Y6 -0.00112 0.00009 0.00096
Y7 0.00017 0.00006 0.00057
Y8 0.00008 -0.00002 0.00086
Y9 0.00021 -0.00009 -0.00007
Y10 -0.00020 -0.00008 0.00018
Y11 0.00050 -0.00021 -0.00051
Y12 -0.00012 0.00009 0.00022
Ag1 0.00014 0.00011 0.00008
Ag2 -0.00497 0.01377 0.03144
Au1 -0.06756 -0.00457 -0.07010
Au2 -0.00003 0.00446 0.00592

Au1 moved by -0.00171 -0.00164 -0.01481; energy -208261.511351
K1 -0.00004 -0.00008 -0.00021
K2 -0.00001 0.00010 -0.00025
Br1 -0.00049 0.00041 0.00075
Br2 0.00001 -0.00007 0.00003
Br3 -0.00036 0.00035 -0.00169
Br4 0.00009 0.00019 0.00007
Br5 0.00011 0.00050 -0.00024
Br6 -0.00178 0.00058 -0.00151
Br7 -0.00022 0.00001 -0.00010
Br8 -0.00010 0.00004 0.00017
Br9 0.00017 0.00046 0.00003
Br10 -0.00018 0.00054 -0.00128
Br11 0.00002 -0.00006 0.00005
Br12 0.00003 -0.00008 0.00010
Br13 -0.00009 0.00008 -0.00002
Br14 -0.00025 -0.00002 0.00014
Br15 -0.00002 -0.00004 -0.00014
Br16 0.00033 0.00022 0.00020
Br17 -0.00006 -0.00018 0.00027
Br18 -0.00017 -0.00010 0.00019
Br19 -0.00026 -0.00003 0.00009
Br20 -0.00011 0.00017 0.00048
Br21 0.00029 -0.00003 -0.00025
Br22 0.00064 0.00014 -0.00023
Br23 -0.00037 0.00006 -0.00029
Br24 0.00002 0.00001 0.00022
Br25 0.00008 -0.00006 -0.00019
Br26 0.00214 0.00352 -0.00297
Br27 -0.00009 -0.00008 0.00008
Br28 -0.00001 -0.00011 0.00012
Br29 -0.04197 0.01115 -0.02087
Br30 0.00039 -0.00391 0.00115
Br31 -0.00169 -0.00396 0.00083
Br32 -0.03402 0.01037 -0.01020
Br33 0.00021 0.00005 0.00024
Br34 0.00004 0.00011 0.00001
Br35 -0.00007 0.00000 0.00013
Br36 0.00006 -0.00002 -0.00018
Br37 0.00002 -0.00004 0.00014
Br38 0.00007 -0.00012 0.00001
Br39 0.00010 0.00003 0.00012
Br40 0.00015 -0.00005 -0.00021
Br41 0.00033 -0.00017 -0.00015
Br42 0.00027 -0.00021 -0.00012
Y1 0.00035 -0.00028 -0.00063
Y2 0.00001 -0.00640 0.00355
Y3 0.00009 -0.00005 -0.00038
Y4 0.00186 -0.00052 0.00033
Y5 0.00110 0.00136 0.00146
Y6 0.00114 0.00006 -0.00111
Y7 0.00006 0.00031 -0.00039
Y8 -0.00007 -0.00014 -0.00059
Y9 -0.00025 -0.00007 0.00008
Y10 0.00005 0.00019 -0.00039
Y11 -0.00063 0.00008 0.00064
Y12 -0.00021 0.00008 0.00027
Ag1 0.00016 -0.00021 -0.00003
Ag2 0.00489 -0.01513 -0.03402
Au1 0.06817 0.00476 0.07259
Au2 0.00008 -0.00372 -0.00586

Au2 moved by 0.01500 0.00003 0.00001; energy -208261.511770
K1 -0.00029 0.00002 -0.00018
K2 0.00000 0.00009 -0.00009
Br1 0.00027 -0.00183 0.00087
Br2 -0.00007 0.00004 -0.00005
Br3 0.01126 -0.00757 0.00855
Br4 -0.00019 -0.00023 -0.00009
Br5 0.00004 -0.00001 -0.00007
Br6 0.00009 -0.00019 0.00012
Br7 0.00005 0.00002 0.00009
Br8 -0.00008 -0.00001 -0.00001
Br9 0.00013 0.00017 -0.00004
Br10 -0.00014 -0.00007 0.00008
Br11 -0.00005 -0.00012 -0.00015
Br12 -0.00001 -0.00026 0.00017
Br13 -0.00012 0.00011 0.00003
Br14 -0.00016 -0.00003 0.00020
Br15 0.00001 -0.00007 -0.00015
Br16 -0.00016 0.00039 -0.00001
Br17 -0.00001 -0.00015 0.00017
Br18 -0.00015 -0.00012 0.00007
Br19 0.00125 0.00011 0.00024
Br20 0.00016 -0.00018 0.00007
Br21 0.00174 -0.00005 0.00082
Br22 0.00024 -0.00027 -0.00008
Br23 0.00160 -0.00081 0.00085
Br24 0.00022 -0.00021 -0.00008
Br25 0.00111 0.00028 -0.00007
Br26 -0.00004 -0.00021 -0.00035
Br27 -0.00004 -0.00005 -0.00003
Br28 0.00008 -0.00009 -0.00003
Br29 0.00116 0.00059 0.00072
Br30 0.00854 -0.00692 0.00796
Br31 0.00018 0.00012 0.00035
Br32 0.00008 -0.00202 -0.00078
Br33 0.00012 0.00011 -0.00004
Br34 0.00028 -0.00038 0.00074
Br35 -0.00013 -0.00001 0.00005
Br36 -0.00014 0.00009 0.00005
Br37 0.00003 -0.00005 0.00007
Br38 0.00013 -0.00014 -0.00010
Br39 -0.00009 0.00011 -0.00008
Br40 -0.00013 -0.00009 0.00000
Br41 0.00020 -0.00001 -0.00004
Br42 0.00009 0.00021 -0.00014
Y1 0.00011 -0.00011 -0.00009
Y2 0.00011 -0.00028 -0.00003
Y3 0.00018 -0.00002 -0.00014
Y4 0.00017 0.00101 -0.00092
Y5 -0.00082 0.00205 -0.00164
Y6 -0.00291 0.00427 -0.00224
Y7 0.00004 0.00036 0.00029
Y8 -0.00018 0.00006 0.00012
Y9 0.00017 -0.00003 -0.00018
Y10 -0.00031 -0.00008 -0.00034
Y11 0.00000 0.00023 -0.00048
Y12 -0.00049 0.00015 0.00041
Ag1 0.00020 0.00002 0.00000
Ag2 -0.00016 -0.00009 -0.00034
Au1 0.00025 -0.00024 -0.00024
Au2 -0.02343 0.01236 -0.01380

Au2 moved by -0.01500 -0.00003 -0.00001; energy -208261.511772
K1 0.00030 -0.00006 0.00022
K2 -0.00005 0.00011 -0.00012
Br1 -0.00039 0.00207 -0.00053
Br2 -0.00013 -0.00005 -0.00007
Br3 -0.01120 0.00742 -0.00852
Br4 0.00018 0.00044 0.00020
Br5 0.00002 -0.00003 0.00013
Br6 -0.00016 0.00012 0.00024
Br7 0.00009 0.00011 0.00004
Br8 -0.00008 -0.00001 0.00003
Br9 0.00003 0.00011 0.00003
Br10 0.00000 0.00009 0.00023
Br11 0.00000 -0.00006 -0.00006
Br12 -0.00001 0.00007 -0.00041
Br13 0.00013 0.00008 -0.00004
Br14 0.00002 -0.00004 0.00002
Br15 -0.00006 -0.00006 -0.00032
Br16 -0.00009 0.00039 -0.00002
Br17 0.00001 -0.00021 0.00010
Br18 -0.00011 -0.00015 0.00006
Br19 -0.00136 -0.00004 -0.00020
Br20 -0.00025 0.00038 0.00026
Br21 -0.00170 0.00005 -0.00077
Br22 -0.00029 0.00027 0.00018
Br23 -0.00178 0.00092 -0.00121
Br24 0.00002 0.00006 -0.00019
Br25 -0.00113 -0.00034 -0.00015
Br26 -0.00005 0.00030 0.00025
Br27 -0.00013 -0.00001 0.00005
Br28 -0.00001 -0.00002 0.00003
Br29 -0.00126 -0.00028 -0.00072
Br30 -0.00849 0.00643 -0.00776
Br31 0.00004 -0.00017 0.00038
Br32 -0.00014 0.00207 0.00066
Br33 0.00006 0.00010 -0.00004
Br34 -0.00007 0.00051 -0.00071
Br35 -0.00005 0.00000 0.00009
Br36 0.00020 -0.00001 -0.00006
Br37 -0.00004 -0.00002 -0.00012
Br38 0.00001 -0.00014 -0.00004
Br39 0.00000 -0.00001 0.00017
Br40 0.00009 0.00021 -0.00013
Br41 0.00014 -0.00010 -0.00004
Br42 0.00006 -0.00014 0.00012
Y1 0.00017 -0.00011 -0.00010
Y2 0.00022 0.00010 -0.00022
Y3 0.00004 -0.00007 -0.00014
Y4 0.00001 -0.00130 0.00081
Y5 0.00115 -0.00192 0.00174
Y6 0.00306 -0.00417 0.00212
Y7 0.00014 0.00003 -0.00012
Y8 0.00019 -0.00023 0.00014
Y9 -0.00022 -0.00012 0.00020
Y10 0.00017 0.00018 0.00013
Y11 -0.00013 -0.00032 0.00061
Y12 0.00018 0.00002 0.00006
Ag1 0.00010 -0.00011 0.00005
Ag2 -0.00028 -0.00002 0.00023
Au1 -0.00033 -0.00024 -0.00008
Au2 0.02318 -0.01206 0.01331

Au2 moved by 0.00370 0.01454 0.00000; energy -208261.511273
K1 0.00042 -0.00006 0.00060
K2 0.00009 0.00026 -0.00014
Br1 0.00018 0.00307 -0.00125
Br2 -0.00018 -0.00023 -0.00012
Br3 -0.00763 0.04239 -0.05188
Br4 -0.00027 0.00003 -0.00019
Br5 -0.00014 -0.00034 0.00019
Br6 -0.00013 -0.00003 -0.00017
Br7 0.00014 0.00018 0.00011
Br8 0.00005 -0.00005 0.00011
Br9 -0.00001 -0.00011 -0.00003
Br10 -0.00009 -0.00011 0.00002
Br11 0.00006 0.00002 0.00002
Br12 0.00034 -0.00045 0.00040
Br13 0.00021 -0.00018 -0.00003
Br14 0.00006 -0.00037 0.00013
Br15 -0.00005 -0.00022 -0.00002
Br16 -0.00016 0.00041 0.00009
Br17 -0.00007 -0.00013 0.00017
Br18 -0.00018 -0.00029 0.00019
Br19 -0.00010 0.00023 0.00004
Br20 -0.00061 0.00078 0.00064
Br21 0.00121 0.00054 -0.00001
Br22 -0.00017 0.00014 0.00021
Br23 0.00082 0.00026 0.00000
Br24 -0.00003 0.00022 -0.00012
Br25 -0.00006 0.00006 -0.00013
Br26 -0.00017 0.00077 0.00008
Br27 -0.00013 0.00004 0.00005
Br28 -0.00001 0.00001 0.00003
Br29 0.00096 0.00054 0.00088
Br30 -0.00551 0.05198 -0.05914
Br31 -0.00015 -0.00040 0.00031
Br32 -0.00406 0.00300 0.00124
Br33 0.00017 0.00025 0.00008
Br34 0.00050 -0.00060 0.00074
Br35 -0.00016 -0.00028 0.00006
Br36 0.00012 -0.00004 -0.00008
Br37 0.00006 0.00009 -0.00006
Br38 0.00019 -0.00017 0.00004
Br39 -0.00010 -0.00040 0.00023
Br40 -0.00040 -0.00020 -0.00024
Br41 0.00027 -0.00029 -0.00003
Br42 0.00031 -0.00012 -0.00003
Y1 -0.00012 -0.00013 -0.00064
Y2 0.00081 0.00065 0.00019
Y3 -0.00052 0.00082 -0.00025
Y4 0.00043 0.00044 0.00001
Y5 0.00200 -0.00427 0.00159
Y6 0.00302 -0.00703 0.00040
Y7 0.00019 -0.00007 -0.00013
Y8 0.00031 -0.00051 0.00000
Y9 0.00025 0.00067 0.00046
Y10 -0.00029 -0.00008 -0.00068
Y11 0.00006 -0.00013 0.00006
Y12 -0.00074 0.00077 0.00014
Ag1 0.00033 0.00020 -0.00002
Ag2 -0.00011 -0.00010 -0.00011
Au1 0.00272 0.00274 0.00292
Au2 0.00610 -0.09419 0.10308

Au2 moved by -0.00370 -0.01454 0.00000; energy -208261.511273
K1 -0.00041 0.00003 -0.00056
K2 -0.00014 -0.00006 -0.00007
Br1 -0.00029 -0.00279 0.00160
Br2 -0.00003 0.00022 0.00001
Br3 0.00825 -0.04318 0.05434
Br4 0.00026 0.00019 0.00030
Br5 0.00021 0.00031 -0.00014
Br6 0.00005 -0.00007 0.00052
Br7 0.00000 -0.00004 0.00003
Br8 -0.00021 0.00004 -0.00009
Br9 0.00017 0.00039 0.00002
Br10 -0.00006 0.00012 0.00027
Br11 -0.00010 -0.00020 -0.00023
Br12 -0.00036 0.00027 -0.00064
Br13 -0.00020 0.00036 0.00003
Br14 -0.00020 0.00028 0.00009
Br15 -0.00001 0.00010 -0.00045
Br16 -0.00010 0.00038 -0.00012
Br17 0.00008 -0.00024 0.00009
Br18 -0.00009 0.00003 -0.00005
Br19 -0.00002 -0.00016 0.00001
Br20 0.00053 -0.00057 -0.00032
Br21 -0.00119 -0.00053 0.00004
Br22 0.00012 -0.00015 -0.00013
Br23 -0.00097 -0.00018 -0.00031
Br24 0.00028 -0.00037 -0.00014
Br25 0.00006 -0.00012 -0.00010
Br26 0.00007 -0.00070 -0.00018
Br27 -0.00003 -0.00010 -0.00003
Br28 0.00008 -0.00012 -0.00003
Br29 -0.00105 -0.00021 -0.00088
Br30 0.00506 -0.05096 0.05611
Br31 0.00039 0.00038 0.00042
Br32 0.00402 -0.00295 -0.00137
Br33 0.00001 -0.00004 -0.00015
Br34 -0.00029 0.00073 -0.00072
Br35 -0.00002 0.00027 0.00008
Br36 -0.00007 0.00012 0.00008
Br37 -0.00007 -0.00016 0.00001
Br38 -0.00005 -0.00011 -0.00018
Br39 0.00001 0.00050 -0.00014
Br40 0.00034 0.00033 0.00012
Br41 0.00007 0.00019 -0.00006
Br42 -0.00016 0.00020 0.00002
Y1 0.00040 -0.00009 0.00044
Y2 -0.00051 -0.00086 -0.00042
Y3 0.00075 -0.00088 -0.00003
Y4 -0.00023 -0.00067 -0.00012
Y5 -0.00175 0.00452 -0.00132
Y6 -0.00288 0.00706 -0.00059
Y7 0.00000 0.00046 0.00030
Y8 -0.00031 0.00034 0.00026
Y9 -0.00029 -0.00083 -0.00045
Y10 0.00016 0.00019 0.00048
Y11 -0.00020 -0.00001 0.00007
Y12 0.00043 -0.00063 0.00033
Ag1 -0.00003 -0.00030 0.00006
Ag2 -0.00034 -0.00001 -0.00001
Au1 -0.00294 -0.00361 -0.00371
Au2 -0.00621 0.09395 -0.10238

Au2 moved by 0.00171 0.00164 0.01481; energy -208261.510672
K1 0.00016 0.00034 0.00052
K2 -0.00011 -0.00001 0.00017
Br1 -0.00133 0.00444 0.00155
Br2 -0.00017 0.00006 0.00001
Br3 0.01483 -0.05676 0.09009
Br4 -0.00039 -0.00036 0.00011
Br5 0.00003 0.00055 -0.00003
Br6 -0.00010 0.00005 0.00083
Br7 0.00001 -0.00002 -0.00020
Br8 -0.00017 -0.00005 -0.00029
Br9 0.00015 0.00038 0.00000
Br10 -0.00013 0.00014 0.00057
Br11 -0.00014 -0.00020 -0.00040
Br12 -0.00043 0.00004 -0.00090
Br13 -0.00036 0.00020 0.00019
Br14 -0.00020 -0.00004 0.00025
Br15 -0.00003 0.00007 -0.00058
Br16 -0.00006 0.00032 -0.00030
Br17 0.00009 -0.00027 -0.00020
Br18 -0.00005 0.00003 -0.00021
Br19 0.00083 0.00039 0.00016
Br20 0.00015 -0.00002 -0.00035
Br21 -0.00003 -0.00013 0.00041
Br22 0.00022 -0.00013 -0.00038
Br23 -0.00116 -0.00048 0.00092
Br24 0.00044 -0.00033 -0.00073
Br25 0.00078 0.00003 -0.00008
Br26 0.00046 -0.00009 -0.00070
Br27 0.00011 -0.00002 -0.00021
Br28 0.00024 -0.00004 -0.00023
Br29 0.00172 0.00091 0.00140
Br30 0.00971 -0.06145 0.08067
Br31 0.00013 0.00026 0.00042
Br32 -0.00483 0.00427 0.00060
Br33 -0.00007 -0.00002 -0.00038
Br34 -0.00048 0.00035 -0.00101
Br35 -0.00009 0.00009 0.00005
Br36 0.00010 0.00022 0.00056
Br37 -0.00015 -0.00015 -0.00039
Br38 -0.00006 -0.00016 -0.00035
Br39 -0.00013 0.00051 0.00005
Br40 0.00009 0.00018 0.00057
Br41 0.00003 0.00008 0.00005
Br42 -0.00030 0.00035 0.00012
Y1 0.00028 0.00006 0.00119
Y2 0.00012 -0.00066 -0.00055
Y3 0.00083 -0.00053 0.00021
Y4 0.00007 0.00020 -0.00158
Y5 -0.00456 0.00333 0.00181
Y6 -0.00444 0.00117 0.00073
Y7 -0.00028 0.00046 0.00098
Y8 -0.00021 0.00021 0.00125
Y9 -0.00004 -0.00027 -0.00088
Y10 0.00030 0.00038 0.00119
Y11 -0.00024 -0.00038 -0.00124
Y12 0.00065 -0.00081 0.00052
Ag1 0.00005 -0.00025 0.00028
Ag2 -0.00014 0.00011 -0.00017
Au1 0.00319 0.00458 0.00491
Au2 -0.01488 0.09887 -0.18098

Au2 moved by -0.00171 -0.00164 -0.01481; energy -208261.510677
K1 -0.00015 -0.00037 -0.00048
K2 0.00007 0.00021 -0.00038
Br1 0.00114 -0.00400 -0.00121
Br2 -0.00003 -0.00008 -0.00013
Br3 -0.01414 0.05262 -0.08519
Br4 0.00038 0.00058 0.00000
Br5 0.00004 -0.00060 0.00008
Br6 0.00003 -0.00012 -0.00049
Br7 0.00013 0.00016 0.00034
Br8 0.00001 0.00003 0.00032
Br9 0.00001 -0.00011 -0.00001
Br10 -0.00002 -0.00013 -0.00028
Br11 0.00010 0.00001 0.00020
Br12 0.00041 -0.00022 0.00067
Br13 0.00037 -0.00003 -0.00020
Br14 0.00006 -0.00004 -0.00003
Br15 -0.00003 -0.00020 0.00011
Br16 -0.00019 0.00046 0.00027
Br17 -0.00009 -0.00009 0.00046
Br18 -0.00022 -0.00029 0.00035
Br19 -0.00096 -0.00032 -0.00011
Br20 -0.00024 0.00023 0.00068
Br21 -0.00002 0.00013 -0.00038
Br22 -0.00027 0.00012 0.00047
Br23 0.00102 0.00056 -0.00126
Br24 -0.00020 0.00019 0.00048
Br25 -0.00078 -0.00008 -0.00015
Br26 -0.00056 0.00017 0.00061
Br27 -0.00028 -0.00004 0.00023
Br28 -0.00017 -0.00007 0.00024
Br29 -0.00186 -0.00062 -0.00142
Br30 -0.00999 0.06524 -0.08481
Br31 0.00009 -0.00031 0.00030
Br32 0.00484 -0.00426 -0.00066
Br33 0.00026 0.00023 0.00031
Br34 0.00069 -0.00021 0.00103
Br35 -0.00009 -0.00011 0.00008
Br36 -0.00005 -0.00015 -0.00057
Br37 0.00014 0.00009 0.00034
Br38 0.00019 -0.00013 0.00021
Br39 0.00004 -0.00041 0.00003
Br40 -0.00014 -0.00004 -0.00070
Br41 0.00032 -0.00019 -0.00014
Br42 0.00044 -0.00029 -0.00013
Y1 -0.00001 -0.00029 -0.00140
Y2 0.00020 0.00049 0.00031
Y3 -0.00060 0.00046 -0.00048
Y4 0.00012 -0.00044 0.00149
Y5 0.00501 -0.00315 -0.00180
Y6 0.00461 -0.00115 -0.00087
Y7 0.00047 -0.00007 -0.00082
Y8 0.00022 -0.00038 -0.00100
Y9 0.00000 0.00012 0.00091
Y10 -0.00044 -0.00027 -0.00140
Y11 0.00011 0.00027 0.00137
Y12 -0.00096 0.00096 -0.00005
Ag1 0.00025 0.00014 -0.00023
Ag2 -0.00031 -0.00023 0.00005
Au1 -0.00351 -0.00568 -0.00586
Au2 0.01455 -0.09832 0.18069
```

The force constants are Φ(iα, jβ) = −ΔF(jβ)/Δu(iα), with the forces at rest taken off. In the first cell the force on K1 changes by -0.04587 eV/Å along its shift, so its spring that way is 0.04587/0.015 = 3.058 eV/Å² from this one sense. The two senses are averaged, and symmetry supplies the other atoms.

An exact Φ is symmetric, and each row sums to zero over the atoms, since moving the whole crystal costs nothing. The raw one is asymmetric by 0.00019 eV/Å² in root mean square and 0.0049 at most, and its sums miss zero by up to 0.0015. Both faults were taken out. That repair, weighted by the masses and applied to a mode's eigenvector, measures the mode's noise, which is taken as no less than the root-mean-square asymmetry divided by the mode's mean mass, weighted by the squared displacements. For the lowest mode its size is 6.87e-06 eV/Å²/amu, which is worth 521.47 × √6.87e-06 = 1.4 cm⁻¹. A mode whose frequency is under its own noise can't be told from zero.

Each site's own block of Φ gives the springs that hold it when all other atoms stand still, and the frequencies at which it would rattle alone:

| Site | Atoms | Principal springs (eV/Å²) | Lone frequencies (cm⁻¹) |
| --- | --- | --- | --- |
| K1 | 1 | 1.66 2.80 3.53 | 108 140 157 |
| K2 | 1 | 1.57 3.15 3.44 | 104 148 155 |
| Br1 | 1 | 0.91 2.35 7.26 | 56 89 157 |
| Br2 | 1 | 1.83 2.49 6.26 | 79 92 146 |
| Br3 | 1 | 0.75 4.91 10.71 | 51 129 191 |
| Br4 | 1 | 0.60 2.34 7.17 | 45 89 156 |
| Br5 | 1 | 1.01 5.02 5.81 | 59 131 141 |
| Br6 | 1 | 1.15 4.68 6.12 | 63 126 144 |
| Br7 | 1 | 2.25 4.73 5.46 | 87 127 136 |
| Br8 | 1 | 0.93 4.83 5.44 | 56 128 136 |
| Br9 | 1 | 1.29 4.38 5.48 | 66 122 137 |
| Br10 | 1 | 1.05 4.88 5.88 | 60 129 141 |
| Br11 | 1 | 0.96 5.05 5.72 | 57 131 139 |
| Br12 | 1 | 1.66 4.41 5.47 | 75 122 136 |
| Br13 | 1 | 0.88 4.88 6.12 | 55 129 144 |
| Br14 | 1 | 0.82 4.93 5.95 | 53 130 142 |
| Br15 | 1 | 1.80 2.74 5.55 | 78 97 137 |
| Br16 | 1 | 2.07 3.27 5.62 | 84 106 138 |
| Br17 | 1 | 1.68 2.63 6.76 | 76 95 152 |
| Br18 | 1 | 2.15 2.60 6.13 | 86 94 144 |
| Br19 | 1 | 1.01 4.72 5.94 | 59 127 142 |
| Br20 | 1 | 1.80 4.41 5.41 | 78 123 136 |
| Br21 | 1 | 0.87 4.88 6.40 | 54 129 148 |
| Br22 | 1 | 1.14 4.86 5.69 | 62 129 139 |
| Br23 | 1 | 0.97 5.48 6.11 | 58 137 144 |
| Br24 | 1 | 0.96 5.09 6.04 | 57 132 143 |
| Br25 | 1 | 1.11 4.62 5.67 | 62 125 139 |
| Br26 | 1 | 1.65 4.71 5.12 | 75 127 132 |
| Br27 | 1 | 0.87 4.54 5.86 | 55 124 141 |
| Br28 | 1 | 0.91 4.91 5.98 | 56 129 143 |
| Br29 | 1 | 0.93 4.66 9.71 | 56 126 182 |
| Br30 | 1 | 0.89 5.44 11.57 | 55 136 198 |
| Br31 | 1 | 1.83 2.77 5.87 | 79 97 141 |
| Br32 | 1 | 1.00 4.57 10.49 | 58 125 189 |
| Br33 | 1 | 1.01 4.58 5.52 | 59 125 137 |
| Br34 | 1 | 1.49 4.67 5.66 | 71 126 139 |
| Br35 | 1 | 2.14 4.55 5.62 | 85 124 138 |
| Br36 | 1 | 1.00 5.17 6.34 | 58 133 147 |
| Br37 | 1 | 1.77 4.55 5.57 | 78 124 138 |
| Br38 | 1 | 0.98 5.37 6.05 | 58 135 143 |
| Br39 | 1 | 1.02 4.51 5.96 | 59 124 142 |
| Br40 | 1 | 0.88 4.99 6.11 | 55 130 144 |
| Br41 | 1 | 0.86 4.78 6.18 | 54 128 145 |
| Br42 | 1 | 0.94 4.85 6.00 | 57 128 143 |
| Y1 | 1 | 7.44 8.45 9.23 | 151 161 168 |
| Y2 | 1 | 7.17 7.87 9.24 | 148 155 168 |
| Y3 | 1 | 7.54 9.04 9.39 | 152 166 170 |
| Y4 | 1 | 7.53 9.31 9.42 | 152 169 170 |
| Y5 | 1 | 6.93 8.25 8.65 | 146 159 163 |
| Y6 | 1 | 7.32 8.57 10.21 | 150 162 177 |
| Y7 | 1 | 7.29 9.01 9.23 | 149 166 168 |
| Y8 | 1 | 7.33 8.89 9.32 | 150 165 169 |
| Y9 | 1 | 7.80 9.73 10.02 | 154 172 175 |
| Y10 | 1 | 7.39 8.57 10.39 | 150 162 178 |
| Y11 | 1 | 7.50 9.16 9.58 | 151 167 171 |
| Y12 | 1 | 7.52 8.91 9.44 | 152 165 170 |
| Ag1 | 1 | 0.88 1.25 2.79 | 47 56 84 |
| Ag2 | 1 | 1.14 2.06 4.22 | 54 72 103 |
| Au1 | 1 | 1.74 4.03 15.96 | 49 75 148 |
| Au2 | 1 | 1.39 1.93 17.82 | 44 52 157 |

#### The modes

Dividing Φ by the square roots of the two masses gives the dynamical matrix, whose eigenvalues are the squared frequencies. Three are the crystal's rigid translations, which leaves 177 optical modes. The matrix was first split by the point group's representations, so that each mode has a label however close two frequencies lie. By symmetry the optical modes are 177A, allowed in both Raman and infrared spectra.

For the highest mode the eigenvalue is 0.2224 eV/Å²/amu, and 521.47 × √0.2224 = 245.9 cm⁻¹. These are transverse frequencies, without the field of a long polar wave. The number of atoms that take part is the inverse of the sum of the squares of their shares of the kinetic energy.

| Mode | cm⁻¹ | THz | Symmetry | Allowed in | Atoms taking part | Kinetic energy and motion |
| --- | --- | --- | --- | --- | --- | --- |
| 1 | 12.4 | 0.37 | A | Raman and infrared | 11.3 | Br 70%, K 24% |
| 2 | 16.1 | 0.48 | A | Raman and infrared | 14.0 | Br 71%, K 19% |
| 3 | 16.9 | 0.51 | A | Raman and infrared | 18.7 | Br 56%, Ag 19% |
| 4 | 20.0 | 0.60 | A | Raman and infrared | 12.5 | Br 54%, Ag 31% |
| 5 | 21.0 | 0.63 | A | Raman and infrared | 23.0 | Br 62%, Ag 18% |
| 6 | 22.3 | 0.67 | A | Raman and infrared | 16.7 | Br 56%, Ag 23% |
| 7 | 24.2 | 0.73 | A | Raman and infrared | 24.1 | Br 61% |
| 8 | 25.5 | 0.77 | A | Raman and infrared | 18.4 | Br 61%, Au 17% |
| 9 | 26.8 | 0.80 | A | Raman and infrared | 28.1 | Br 57%, Y 15% |
| 10 | 27.9 | 0.84 | A | Raman and infrared | 40.1 | Br 69%, Y 18% |
| 11 | 28.3 | 0.85 | A | Raman and infrared | 45.8 | Br 67%, Y 21% |
| 12 | 28.8 | 0.86 | A | Raman and infrared | 28.3 | Br 63% |
| 13 | 29.5 | 0.89 | A | Raman and infrared | 20.1 | Br 66% |
| 14 | 30.3 | 0.91 | A | Raman and infrared | 22.0 | Br 56%, Au 21% |
| 15 | 30.8 | 0.92 | A | Raman and infrared | 13.2 | Br 58%, Au 22% |
| 16 | 33.6 | 1.01 | A | Raman and infrared | 20.1 | Br 57%, Ag 18% |
| 17 | 34.0 | 1.02 | A | Raman and infrared | 15.6 | Br 58%, Ag 22% |
| 18 | 34.5 | 1.03 | A | Raman and infrared | 29.4 | Br 64% |
| 19 | 35.4 | 1.06 | A | Raman and infrared | 33.1 | Br 67%, Y 21% |
| 20 | 36.6 | 1.10 | A | Raman and infrared | 22.9 | Br 62%, Y 17%, Ag 15% |
| 21 | 37.8 | 1.13 | A | Raman and infrared | 25.4 | Br 70%, Y 16% |
| 22 | 38.9 | 1.17 | A | Raman and infrared | 31.9 | Br 74%, Y 21% |
| 23 | 39.3 | 1.18 | A | Raman and infrared | 35.1 | Br 73%, Y 19% |
| 24 | 39.7 | 1.19 | A | Raman and infrared | 28.6 | Br 62%, Ag 15% |
| 25 | 41.1 | 1.23 | A | Raman and infrared | 34.4 | Br 63%, Y 19% |
| 26 | 42.1 | 1.26 | A | Raman and infrared | 38.8 | Br 57%, Y 26% |
| 27 | 43.1 | 1.29 | A | Raman and infrared | 22.8 | Br 54%, Au 20%, Y 20% |
| 28 | 43.8 | 1.31 | A | Raman and infrared | 23.6 | Br 64%, Y 18% |
| 29 | 44.7 | 1.34 | A | Raman and infrared | 20.2 | Br 74% |
| 30 | 45.5 | 1.36 | A | Raman and infrared | 28.5 | Br 69%, Y 20% |
| 31 | 45.8 | 1.37 | A | Raman and infrared | 28.6 | Br 69%, Y 25% |
| 32 | 46.0 | 1.38 | A | Raman and infrared | 34.6 | Br 73%, Y 15% |
| 33 | 47.0 | 1.41 | A | Raman and infrared | 26.0 | Br 74%, Y 17% |
| 34 | 47.3 | 1.42 | A | Raman and infrared | 33.2 | Br 70%, Y 16% |
| 35 | 47.9 | 1.44 | A | Raman and infrared | 27.1 | Br 72%, Y 20% |
| 36 | 48.2 | 1.44 | A | Raman and infrared | 20.2 | Br 75% |
| 37 | 48.8 | 1.46 | A | Raman and infrared | 16.9 | Br 84% |
| 38 | 49.2 | 1.47 | A | Raman and infrared | 41.2 | Br 68%, Y 24% |
| 39 | 50.1 | 1.50 | A | Raman and infrared | 18.1 | Br 72% |
| 40 | 50.8 | 1.52 | A | Raman and infrared | 33.3 | Br 67%, Y 18% |
| 41 | 51.1 | 1.53 | A | Raman and infrared | 32.5 | Br 79% |
| 42 | 51.3 | 1.54 | A | Raman and infrared | 26.2 | Br 77%, Y 19% |
| 43 | 52.6 | 1.58 | A | Raman and infrared | 30.2 | Br 74% |
| 44 | 53.4 | 1.60 | A | Raman and infrared | 27.7 | Br 79% |
| 45 | 53.6 | 1.61 | A | Raman and infrared | 18.3 | Br 73% |
| 46 | 54.2 | 1.63 | A | Raman and infrared | 23.8 | Br 84% |
| 47 | 55.0 | 1.65 | A | Raman and infrared | 17.0 | Br 87% |
| 48 | 55.5 | 1.66 | A | Raman and infrared | 19.2 | Br 80%, Y 16% |
| 49 | 56.5 | 1.69 | A | Raman and infrared | 34.9 | Br 77% |
| 50 | 57.1 | 1.71 | A | Raman and infrared | 30.7 | Br 80% |
| 51 | 57.7 | 1.73 | A | Raman and infrared | 22.8 | Br 82% |
| 52 | 58.8 | 1.76 | A | Raman and infrared | 15.3 | Br 78% |
| 53 | 59.4 | 1.78 | A | Raman and infrared | 28.5 | Br 85% |
| 54 | 60.3 | 1.81 | A | Raman and infrared | 30.6 | Br 85% |
| 55 | 61.3 | 1.84 | A | Raman and infrared | 19.2 | Br 87% |
| 56 | 62.6 | 1.88 | A | Raman and infrared | 13.1 | Br 78%, Au 16% |
| 57 | 63.4 | 1.90 | A | Raman and infrared | 24.9 | Br 84% |
| 58 | 64.4 | 1.93 | A | Raman and infrared | 19.5 | Br 83% |
| 59 | 65.9 | 1.97 | A | Raman and infrared | 15.4 | Br 83% |
| 60 | 67.0 | 2.01 | A | Raman and infrared | 36.7 | Br 86% |
| 61 | 68.0 | 2.04 | A | Raman and infrared | 29.1 | Br 82% |
| 62 | 69.2 | 2.07 | A | Raman and infrared | 27.1 | Br 85% |
| 63 | 71.4 | 2.14 | A | Raman and infrared | 24.4 | Br 86% |
| 64 | 72.1 | 2.16 | A | Raman and infrared | 20.9 | Br 85% |
| 65 | 72.8 | 2.18 | A | Raman and infrared | 22.8 | Br 86% |
| 66 | 73.0 | 2.19 | A | Raman and infrared | 26.0 | Br 83% |
| 67 | 73.6 | 2.21 | A | Raman and infrared | 32.7 | Br 83% |
| 68 | 75.4 | 2.26 | A | Raman and infrared | 24.7 | Br 89% |
| 69 | 77.5 | 2.32 | A | Raman and infrared | 26.7 | Br 89% |
| 70 | 78.0 | 2.34 | A | Raman and infrared | 19.1 | Br 82% |
| 71 | 79.2 | 2.37 | A | Raman and infrared | 17.6 | Br 87% |
| 72 | 80.4 | 2.41 | A | Raman and infrared | 23.7 | Br 84% |
| 73 | 81.4 | 2.44 | A | Raman and infrared | 24.7 | Br 85% |
| 74 | 81.8 | 2.45 | A | Raman and infrared | 20.6 | Br 85% |
| 75 | 82.6 | 2.48 | A | Raman and infrared | 14.7 | Br 82% |
| 76 | 84.5 | 2.53 | A | Raman and infrared | 23.8 | Br 78%, Y 19% |
| 77 | 86.1 | 2.58 | A | Raman and infrared | 32.8 | Br 75%, Y 19% |
| 78 | 87.7 | 2.63 | A | Raman and infrared | 24.9 | Br 79%, Y 18% |
| 79 | 89.6 | 2.69 | A | Raman and infrared | 25.4 | Br 78%, Y 18% |
| 80 | 90.9 | 2.72 | A | Raman and infrared | 27.7 | Br 74%, Y 17% |
| 81 | 91.3 | 2.74 | A | Raman and infrared | 18.9 | Br 82% |
| 82 | 91.9 | 2.76 | A | Raman and infrared | 19.9 | Br 82%, Y 16% |
| 83 | 93.4 | 2.80 | A | Raman and infrared | 25.8 | Br 77%, Y 18% |
| 84 | 95.1 | 2.85 | A | Raman and infrared | 15.3 | Br 61% |
| 85 | 96.2 | 2.88 | A | Raman and infrared | 20.1 | Br 81%, Y 16% |
| 86 | 97.2 | 2.92 | A | Raman and infrared | 32.1 | Br 77%, Y 21% |
| 87 | 97.9 | 2.94 | A | Raman and infrared | 19.1 | Br 78%, Y 19% |
| 88 | 99.2 | 2.98 | A | Raman and infrared | 34.3 | Br 72%, Y 26% |
| 89 | 99.5 | 2.98 | A | Raman and infrared | 36.5 | Br 72%, Y 24% |
| 90 | 101.1 | 3.03 | A | Raman and infrared | 20.4 | Br 84%, Y 16% |
| 91 | 102.2 | 3.06 | A | Raman and infrared | 9.6 | Br 68% |
| 92 | 108.8 | 3.26 | A | Raman and infrared | 5.0 | Br 78%, Ag 19% |
| 93 | 113.6 | 3.40 | A | Raman and infrared | 6.3 | Br 79%, Ag 16% |
| 94 | 119.3 | 3.58 | A | Raman and infrared | 7.0 | Br 59%, Ag 34% |
| 95 | 122.9 | 3.69 | A | Raman and infrared | 14.8 | Br 88% |
| 96 | 123.5 | 3.70 | A | Raman and infrared | 13.9 | Br 95% |
| 97 | 124.0 | 3.72 | A | Raman and infrared | 14.5 | Br 97% |
| 98 | 124.7 | 3.74 | A | Raman and infrared | 20.3 | Br 95% |
| 99 | 125.1 | 3.75 | A | Raman and infrared | 16.0 | Br 95% |
| 100 | 125.8 | 3.77 | A | Raman and infrared | 15.2 | Br 75%, K 23% |
| 101 | 126.3 | 3.79 | A | Raman and infrared | 22.1 | Br 93% |
| 102 | 126.6 | 3.80 | A | Raman and infrared | 17.7 | Br 91% |
| 103 | 126.9 | 3.80 | A | Raman and infrared | 27.6 | Br 93% |
| 104 | 127.8 | 3.83 | A | Raman and infrared | 21.9 | Br 95% |
| 105 | 128.0 | 3.84 | A | Raman and infrared | 17.1 | Br 95% |
| 106 | 128.7 | 3.86 | A | Raman and infrared | 18.5 | Br 95% |
| 107 | 129.0 | 3.87 | A | Raman and infrared | 18.6 | Br 86% |
| 108 | 129.2 | 3.87 | A | Raman and infrared | 20.0 | Br 84% |
| 109 | 130.5 | 3.91 | A | Raman and infrared | 20.4 | Br 83%, K 15% |
| 110 | 131.2 | 3.93 | A | Raman and infrared | 19.9 | Br 87% |
| 111 | 131.9 | 3.95 | A | Raman and infrared | 21.7 | Br 95% |
| 112 | 133.4 | 4.00 | A | Raman and infrared | 21.8 | Br 95% |
| 113 | 134.2 | 4.02 | A | Raman and infrared | 19.6 | Br 93% |
| 114 | 134.6 | 4.04 | A | Raman and infrared | 25.9 | Br 92% |
| 115 | 135.4 | 4.06 | A | Raman and infrared | 26.3 | Br 88% |
| 116 | 135.8 | 4.07 | A | Raman and infrared | 32.7 | Br 90% |
| 117 | 136.3 | 4.08 | A | Raman and infrared | 20.8 | Br 96% |
| 118 | 138.2 | 4.14 | A | Raman and infrared | 22.6 | Br 94% |
| 119 | 139.7 | 4.19 | A | Raman and infrared | 23.2 | Br 96% |
| 120 | 140.2 | 4.20 | A | Raman and infrared | 17.7 | Br 96% |
| 121 | 141.2 | 4.23 | A | Raman and infrared | 15.0 | Br 84% |
| 122 | 150.2 | 4.50 | A | Raman and infrared | 3.4 | K 56%, Br 40% |
| 123 | 151.2 | 4.53 | A | Raman and infrared | 9.5 | Br 85% |
| 124 | 152.7 | 4.58 | A | Raman and infrared | 18.9 | Br 86% |
| 125 | 154.8 | 4.64 | A | Raman and infrared | 26.4 | Br 84% |
| 126 | 155.8 | 4.67 | A | Raman and infrared | 29.3 | Br 87% |
| 127 | 156.1 | 4.68 | A | Raman and infrared | 19.1 | Br 93% |
| 128 | 156.4 | 4.69 | A | Raman and infrared | 27.3 | Br 73% |
| 129 | 156.6 | 4.69 | A | Raman and infrared | 27.4 | Br 80% |
| 130 | 156.8 | 4.70 | A | Raman and infrared | 18.2 | Br 79%, K 18% |
| 131 | 157.6 | 4.72 | A | Raman and infrared | 29.0 | Br 80% |
| 132 | 158.3 | 4.75 | A | Raman and infrared | 28.9 | Br 87% |
| 133 | 158.9 | 4.76 | A | Raman and infrared | 23.7 | Br 96% |
| 134 | 159.2 | 4.77 | A | Raman and infrared | 13.1 | Br 73%, K 20% |
| 135 | 160.1 | 4.80 | A | Raman and infrared | 28.1 | Br 76%, Y 16% |
| 136 | 161.0 | 4.83 | A | Raman and infrared | 25.1 | Br 69%, Y 29% |
| 137 | 161.4 | 4.84 | A | Raman and infrared | 24.4 | Br 73%, Y 23% |
| 138 | 162.0 | 4.86 | A | Raman and infrared | 25.0 | Br 60%, Y 28% |
| 139 | 163.6 | 4.91 | A | Raman and infrared | 12.0 | Br 59%, K 29% |
| 140 | 168.0 | 5.04 | A | Raman and infrared | 6.9 | K 50%, Br 37% |
| 141 | 168.5 | 5.05 | A | Raman and infrared | 11.7 | Br 49%, Y 44% |
| 142 | 170.5 | 5.11 | A | Raman and infrared | 17.6 | Br 50%, Y 49% |
| 143 | 171.9 | 5.15 | A | Raman and infrared | 22.5 | Y 48%, Br 48% |
| 144 | 174.3 | 5.23 | A | Raman and infrared | 23.5 | Br 53%, Y 43% |
| 145 | 175.3 | 5.26 | A | Raman and infrared | 17.7 | Y 53%, Br 46% |
| 146 | 178.5 | 5.35 | A | Raman and infrared | 25.7 | Y 51%, Br 42% |
| 147 | 179.3 | 5.38 | A | Raman and infrared | 22.7 | Y 53%, Br 43% |
| 148 | 181.0 | 5.43 | A | Raman and infrared | 20.6 | Y 51%, Br 47% |
| 149 | 181.7 | 5.45 | A | Raman and infrared | 10.5 | Y 51%, Br 46% |
| 150 | 183.3 | 5.50 | A | Raman and infrared | 17.7 | Y 51%, Br 45% |
| 151 | 186.6 | 5.59 | A | Raman and infrared | 23.9 | Y 50%, Br 47% |
| 152 | 187.5 | 5.62 | A | Raman and infrared | 24.2 | Br 47%, Y 46% |
| 153 | 190.8 | 5.72 | A | Raman and infrared | 6.9 | Br 70%, Y 27% |
| 154 | 192.7 | 5.78 | A | Raman and infrared | 13.2 | Y 56%, Br 43% |
| 155 | 196.2 | 5.88 | A | Raman and infrared | 10.8 | Br 58%, Y 41% |
| 156 | 200.8 | 6.02 | A | Raman and infrared | 15.5 | Br 54%, Y 45% |
| 157 | 201.8 | 6.05 | A | Raman and infrared | 15.6 | Y 56%, Br 41% |
| 158 | 203.7 | 6.11 | A | Raman and infrared | 22.3 | Y 61%, Br 38% |
| 159 | 205.1 | 6.15 | A | Raman and infrared | 18.5 | Y 56%, Br 43% |
| 160 | 206.7 | 6.20 | A | Raman and infrared | 17.5 | Y 61%, Br 37% |
| 161 | 208.3 | 6.24 | A | Raman and infrared | 21.5 | Y 63%, Br 36% |
| 162 | 209.6 | 6.28 | A | Raman and infrared | 18.0 | Y 63%, Br 36% |
| 163 | 211.5 | 6.34 | A | Raman and infrared | 23.0 | Y 61%, Br 37% |
| 164 | 212.6 | 6.37 | A | Raman and infrared | 12.7 | Y 67%, Br 33% |
| 165 | 213.3 | 6.39 | A | Raman and infrared | 15.9 | Y 66%, Br 34% |
| 166 | 214.5 | 6.43 | A | Raman and infrared | 16.4 | Y 66%, Br 33% |
| 167 | 216.3 | 6.48 | A | Raman and infrared | 12.1 | Y 67%, Br 33% |
| 168 | 217.6 | 6.52 | A | Raman and infrared | 17.0 | Y 66%, Br 33% |
| 169 | 219.0 | 6.56 | A | Raman and infrared | 16.6 | Y 65%, Br 34% |
| 170 | 221.8 | 6.65 | A | Raman and infrared | 17.8 | Y 69%, Br 30% |
| 171 | 223.8 | 6.71 | A | Raman and infrared | 18.8 | Y 69%, Br 30% |
| 172 | 224.7 | 6.74 | A | Raman and infrared | 12.3 | Y 64%, Br 34% |
| 173 | 226.3 | 6.79 | A | Raman and infrared | 9.0 | Y 64%, Br 35% |
| 174 | 230.1 | 6.90 | A | Raman and infrared | 11.7 | Y 62%, Br 34% |
| 175 | 232.9 | 6.98 | A | Raman and infrared | 12.1 | Y 49%, Br 40% |
| 176 | 235.6 | 7.06 | A | Raman and infrared | 7.6 | Br 49%, Y 29%, Au 22%; stretches Au–Br |
| 177 | 245.9 | 7.37 | A | Raman and infrared | 3.3 | Br 59%, Au 36%; stretches Au–Br |

The eigenvectors of the lowest and highest modes follow, weighted by mass and of unit length, with one partner of any degenerate set:

| Atom | 12 cm⁻¹ (A) | 16 cm⁻¹ (A) | 17 cm⁻¹ (A) | 236 cm⁻¹ (A) | 246 cm⁻¹ (A) |
| --- | --- | --- | --- | --- | --- |
| K1 | 0.224 -0.345 0.095 | -0.073 0.086 0.007 | -0.052 -0.013 0.005 | -0.019 -0.006 -0.021 | 0.004 -0.001 0.008 |
| K2 | -0.124 0.197 -0.081 | -0.254 0.321 -0.096 | -0.065 -0.039 -0.021 | 0.002 -0.007 -0.005 | 0.002 0.005 -0.007 |
| Br1 | -0.009 0.014 0.201 | 0.076 -0.034 -0.092 | -0.053 -0.013 0.000 | -0.026 -0.131 0.065 | 0.016 0.039 -0.030 |
| Br2 | -0.177 -0.298 -0.081 | -0.128 0.062 -0.172 | -0.071 -0.044 -0.039 | -0.054 0.035 0.040 | 0.007 -0.006 -0.004 |
| Br3 | -0.025 0.054 0.018 | -0.030 -0.067 -0.071 | 0.012 0.038 0.023 | -0.003 -0.003 0.008 | -0.103 0.286 -0.365 |
| Br4 | 0.200 -0.194 -0.261 | -0.094 0.024 0.110 | -0.098 -0.036 -0.058 | -0.024 -0.088 0.040 | 0.000 -0.002 0.000 |
| Br5 | -0.022 0.011 -0.026 | 0.060 -0.029 0.039 | 0.162 0.036 -0.030 | -0.022 0.027 -0.075 | 0.002 -0.018 0.007 |
| Br6 | -0.020 -0.008 0.000 | 0.029 0.012 -0.034 | 0.047 0.020 0.011 | -0.031 0.007 -0.001 | 0.000 -0.002 -0.010 |
| Br7 | 0.021 0.003 -0.006 | 0.024 -0.026 -0.020 | -0.139 -0.028 0.036 | -0.006 0.003 -0.016 | 0.002 0.001 0.005 |
| Br8 | -0.007 -0.024 -0.018 | 0.010 0.047 -0.018 | -0.067 -0.037 0.008 | 0.039 0.001 0.041 | -0.002 0.002 0.005 |
| Br9 | 0.003 0.025 -0.016 | -0.056 -0.044 0.052 | 0.097 0.031 -0.027 | -0.009 0.007 -0.032 | -0.002 -0.006 0.002 |
| Br10 | -0.016 0.003 -0.030 | 0.024 -0.035 0.004 | 0.060 -0.022 -0.043 | 0.086 -0.007 0.031 | -0.006 -0.002 -0.013 |
| Br11 | 0.026 0.030 0.014 | -0.002 0.071 0.027 | -0.114 -0.056 0.015 | -0.012 -0.002 -0.024 | -0.002 0.000 -0.001 |
| Br12 | 0.024 0.105 -0.028 | 0.054 0.216 -0.076 | -0.059 -0.053 -0.011 | -0.016 0.010 0.010 | 0.012 -0.007 0.019 |
| Br13 | -0.035 -0.031 -0.017 | 0.018 -0.009 -0.042 | -0.016 -0.049 -0.023 | -0.014 0.016 0.017 | 0.006 -0.005 -0.003 |
| Br14 | -0.076 -0.036 -0.070 | -0.015 -0.023 0.022 | -0.045 -0.042 -0.011 | -0.013 0.016 0.016 | 0.005 0.000 -0.004 |
| Br15 | -0.102 0.114 0.047 | -0.263 0.161 0.187 | -0.084 -0.064 -0.036 | -0.004 0.004 -0.003 | 0.000 -0.002 0.004 |
| Br16 | 0.040 0.000 0.042 | 0.000 0.007 -0.024 | -0.124 -0.076 -0.064 | 0.012 -0.008 -0.010 | -0.001 0.001 0.004 |
| Br17 | 0.189 0.153 0.109 | 0.044 0.245 -0.035 | -0.088 -0.058 0.001 | -0.025 0.019 0.017 | -0.003 0.002 0.004 |
| Br18 | -0.023 -0.009 -0.081 | -0.053 0.000 -0.151 | -0.071 -0.091 -0.030 | 0.005 0.006 -0.003 | -0.001 -0.007 0.006 |
| Br19 | -0.024 -0.081 -0.020 | -0.010 0.031 0.015 | -0.007 -0.036 -0.007 | 0.035 -0.033 0.103 | -0.019 0.012 -0.028 |
| Br20 | -0.074 -0.204 0.082 | 0.029 0.059 -0.044 | -0.067 -0.016 0.009 | 0.009 -0.007 0.017 | -0.019 0.013 0.002 |
| Br21 | 0.041 0.026 -0.026 | -0.014 -0.066 0.045 | 0.141 0.007 -0.025 | -0.015 0.010 -0.030 | -0.004 0.008 -0.017 |
| Br22 | -0.011 0.000 0.040 | 0.056 -0.034 0.003 | 0.021 -0.067 -0.060 | -0.011 0.005 -0.039 | -0.026 0.009 0.000 |
| Br23 | -0.037 0.001 0.030 | 0.013 -0.032 -0.018 | -0.004 -0.046 -0.003 | 0.016 0.002 0.030 | 0.000 0.013 -0.021 |
| Br24 | -0.040 -0.047 0.079 | 0.042 0.078 -0.057 | -0.063 -0.038 -0.029 | -0.005 0.001 0.014 | -0.016 0.007 0.000 |
| Br25 | -0.008 0.007 -0.025 | 0.097 -0.024 0.041 | 0.179 -0.017 -0.038 | -0.026 0.034 -0.087 | -0.018 0.007 -0.012 |
| Br26 | -0.007 -0.008 0.029 | 0.058 0.017 -0.030 | 0.005 0.047 0.034 | -0.004 0.000 -0.018 | -0.018 0.013 0.005 |
| Br27 | 0.065 0.027 0.072 | 0.045 -0.009 0.035 | -0.107 -0.072 -0.028 | 0.004 0.006 -0.005 | -0.007 0.007 0.001 |
| Br28 | 0.015 0.012 0.068 | 0.028 -0.008 -0.056 | -0.090 -0.068 -0.066 | 0.006 -0.008 -0.004 | -0.008 0.007 0.002 |
| Br29 | -0.010 0.018 0.018 | 0.025 -0.043 -0.051 | 0.083 0.098 0.064 | -0.315 0.122 -0.138 | -0.015 -0.002 -0.005 |
| Br30 | 0.002 0.055 0.022 | 0.044 -0.030 -0.048 | 0.205 0.121 0.057 | -0.019 0.015 0.002 | -0.122 0.409 -0.413 |
| Br31 | 0.005 0.006 -0.004 | 0.008 -0.035 -0.039 | 0.119 0.128 -0.049 | 0.036 -0.030 -0.033 | -0.002 -0.004 0.000 |
| Br32 | -0.019 0.038 0.057 | 0.029 -0.046 -0.064 | 0.074 0.061 0.075 | -0.413 0.227 -0.107 | -0.008 0.021 -0.009 |
| Br33 | 0.101 0.016 -0.022 | 0.082 -0.052 -0.050 | -0.107 -0.037 0.005 | 0.002 0.004 0.002 | 0.002 0.003 0.003 |
| Br34 | 0.004 0.031 -0.020 | -0.013 -0.007 0.026 | 0.042 -0.016 -0.044 | 0.016 -0.011 -0.014 | 0.019 -0.016 0.037 |
| Br35 | -0.105 -0.006 0.049 | -0.194 0.104 0.165 | -0.071 -0.032 -0.005 | 0.009 0.011 0.024 | -0.003 -0.006 -0.001 |
| Br36 | 0.062 0.109 -0.081 | -0.025 -0.077 0.146 | 0.009 -0.007 0.063 | -0.084 0.005 -0.047 | 0.000 -0.004 -0.012 |
| Br37 | 0.167 -0.089 -0.124 | -0.066 0.060 0.051 | -0.092 -0.032 0.019 | 0.002 -0.002 0.012 | 0.005 0.002 0.007 |
| Br38 | -0.011 -0.031 -0.043 | -0.096 -0.128 0.148 | -0.005 0.004 0.076 | -0.050 0.002 -0.050 | 0.001 0.002 0.009 |
| Br39 | -0.133 0.016 0.054 | 0.019 -0.050 -0.006 | -0.058 -0.019 0.003 | 0.034 -0.014 0.090 | 0.000 -0.010 0.000 |
| Br40 | 0.019 0.008 -0.054 | 0.007 -0.054 0.033 | 0.056 0.003 -0.079 | 0.025 -0.016 -0.003 | -0.003 -0.003 -0.010 |
| Br41 | -0.013 0.024 -0.075 | 0.030 -0.049 0.138 | 0.141 0.047 0.080 | 0.021 -0.026 -0.019 | 0.006 -0.004 -0.003 |
| Br42 | 0.013 0.017 -0.049 | 0.060 -0.049 0.149 | 0.163 0.049 0.078 | 0.017 -0.017 -0.017 | 0.009 -0.007 -0.001 |
| Y1 | 0.026 0.018 -0.001 | 0.021 0.051 -0.023 | -0.088 -0.075 0.008 | -0.024 0.008 0.041 | -0.003 -0.001 -0.026 |
| Y2 | -0.002 0.006 -0.012 | 0.017 -0.033 -0.016 | 0.120 0.056 -0.025 | -0.074 -0.058 0.137 | 0.011 0.017 0.000 |
| Y3 | -0.024 -0.035 -0.007 | -0.007 0.014 -0.006 | -0.049 -0.037 -0.007 | -0.039 -0.055 -0.151 | -0.007 0.013 0.000 |
| Y4 | -0.043 -0.030 -0.020 | 0.027 -0.033 -0.002 | -0.005 -0.053 -0.005 | -0.050 -0.060 -0.178 | 0.011 -0.004 0.052 |
| Y5 | -0.012 0.030 0.023 | 0.051 -0.030 -0.018 | 0.120 0.018 0.005 | 0.018 -0.169 0.092 | 0.111 -0.099 -0.004 |
| Y6 | -0.073 -0.036 0.049 | 0.029 0.008 -0.040 | -0.036 -0.025 -0.003 | 0.049 0.170 -0.125 | 0.050 -0.107 0.038 |
| Y7 | 0.014 0.029 0.033 | 0.058 -0.012 0.001 | -0.069 -0.090 -0.016 | 0.016 0.000 0.065 | 0.030 -0.009 0.005 |
| Y8 | 0.017 0.001 0.039 | 0.006 0.013 -0.027 | -0.096 -0.043 -0.014 | -0.004 0.013 -0.007 | 0.022 -0.014 -0.004 |
| Y9 | 0.004 -0.059 -0.042 | -0.041 -0.016 0.063 | -0.056 -0.034 -0.020 | 0.115 0.057 -0.147 | -0.001 0.017 0.017 |
| Y10 | 0.025 0.039 -0.046 | -0.060 0.028 0.058 | -0.079 -0.047 0.009 | 0.040 -0.040 -0.035 | -0.010 -0.008 -0.031 |
| Y11 | 0.023 0.024 -0.050 | 0.033 -0.069 0.105 | 0.120 0.026 -0.004 | 0.050 0.061 0.176 | 0.005 -0.001 0.029 |
| Y12 | -0.003 0.025 -0.049 | 0.002 -0.054 0.091 | 0.110 0.046 0.016 | 0.025 0.044 0.155 | -0.017 0.014 -0.010 |
| Ag1 | 0.016 -0.012 -0.003 | 0.004 -0.008 0.012 | -0.049 -0.093 -0.012 | 0.002 0.004 0.006 | 0.001 0.003 -0.003 |
| Ag2 | 0.049 0.003 0.062 | 0.036 -0.031 -0.064 | -0.228 0.343 -0.074 | 0.011 0.000 0.008 | 0.000 -0.001 0.001 |
| Au1 | -0.025 0.052 0.056 | 0.047 -0.062 -0.095 | 0.131 0.156 0.123 | 0.443 -0.095 0.117 | 0.012 -0.016 -0.001 |
| Au2 | -0.032 0.102 0.041 | 0.008 -0.088 -0.105 | 0.186 0.163 0.080 | 0.000 -0.005 -0.007 | 0.054 -0.341 0.492 |

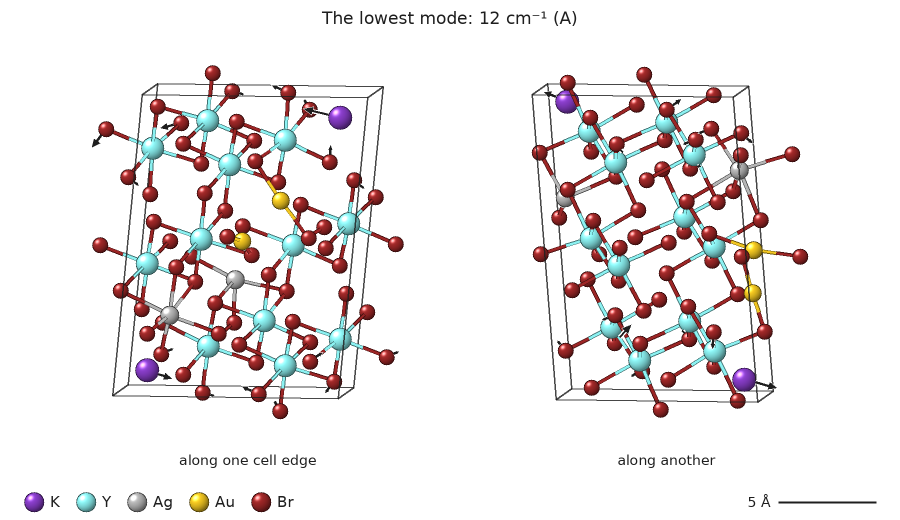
The lowest mode of ordering F2-2 (P1), at 12 cm⁻¹ (A). Its kinetic energy and motion: Br 70%, K 24%. The arrows give the atoms' displacements, much enlarged and seen along two edges of the cell. Those under 15% of the largest are left out.

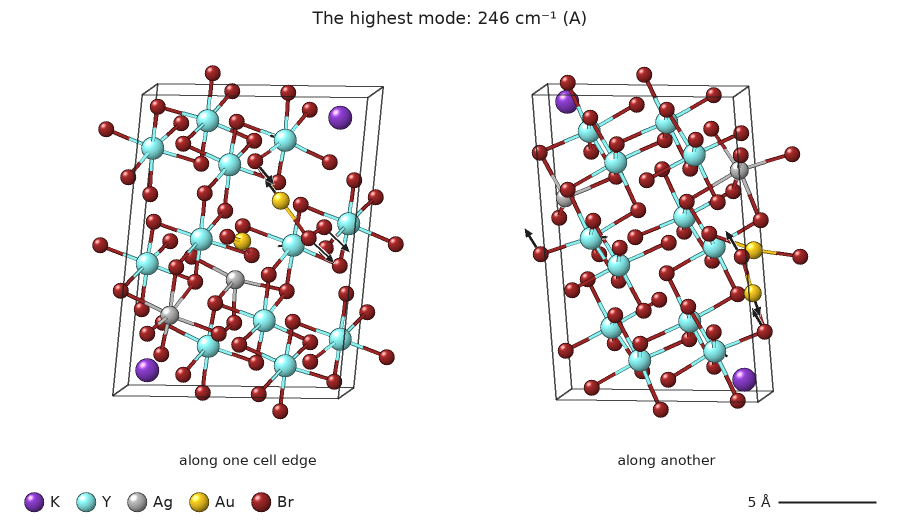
The highest mode of ordering F2-2 (P1), at 246 cm⁻¹ (A). Its kinetic energy and motion: Br 59%, Au 36%; stretches Au–Br. The arrows give the atoms' displacements, much enlarged and seen along two edges of the cell. Those under 15% of the largest are left out.

#### Convergence and error bars

To test the settings, a mode was frozen in, by 0.03 Å for the atom that moves most, in both senses. The table has its normal coordinate Q in Å √amu, and the returned forces projected on it, in eV/(Å √amu). The frequency is 521.47 times the root of (F₋ − F₊)/2Q.

| Mode | k-mesh | Cutoff (eV) | Q | F₊ | F₋ | cm⁻¹ |
| --- | --- | --- | --- | --- | --- | --- |
| 171 cm⁻¹ (A) | 2×2×2 | 500 | 0.71839 | -0.078174 | 0.075844 | 170.73 |
| 171 cm⁻¹ (A) | 4×3×3 | 500 | 0.71839 | -0.078177 | 0.075843 | 170.73 |
| 171 cm⁻¹ (A) | 2×2×2 | 650 | 0.71839 | -0.078103 | 0.075844 | 170.69 |
| 246 cm⁻¹ (A) | 2×2×2 | 500 | 0.45160 | -0.099093 | 0.102952 | 246.64 |
| 246 cm⁻¹ (A) | 4×3×3 | 500 | 0.45160 | -0.099090 | 0.102955 | 246.64 |
| 246 cm⁻¹ (A) | 2×2×2 | 650 | 0.45160 | -0.099123 | 0.102975 | 246.67 |

So the mode at 171 cm⁻¹ (A) moves by 0.00 for the finer mesh, 0.04 for the higher cutoff, 0.21 for freezing the mode in place of single atoms and 0.02 for the noise in the force constants, which add in quadrature to ±0.3 cm⁻¹.

So the mode at 246 cm⁻¹ (A) moves by 0.00 for the finer mesh, 0.03 for the higher cutoff, 0.72 for freezing the mode in place of single atoms and 0.01 for the noise in the force constants, which add in quadrature to ±0.8 cm⁻¹.

The error bars are numerical, and rounded up. They leave out the functional's own error, which is usually the larger, and all effects of temperature.

#### Against the learned potential

The search for structures calculated the same modes in its learned interatomic potential, which is neither PET-MAD nor PET-OMat, and returned the frequencies in the last column.

| Place | DFT (cm⁻¹) | Potential (cm⁻¹) |
| --- | --- | --- |
| 1 | 12 | 9 |
| 2 | 16 | 15 |
| 3 | 17 | 15 |
| 4 | 20 | 18 |
| 5 | 21 | 20 |
| 6 | 22 | 21 |
| 7 | 24 | 22 |
| 8 | 26 | 23 |
| 9 | 27 | 25 |
| 10 | 28 | 27 |
| 11 | 28 | 27 |
| 12 | 29 | 27 |
| 13 | 30 | 28 |
| 14 | 30 | 29 |
| 15 | 31 | 30 |
| 16 | 34 | 32 |
| 17 | 34 | 33 |
| 18 | 35 | 33 |
| 19 | 35 | 35 |
| 20 | 37 | 36 |
| 21 | 38 | 37 |
| 22 | 39 | 38 |
| 23 | 39 | 39 |
| 24 | 40 | 39 |
| 25 | 41 | 40 |
| 26 | 42 | 42 |
| 27 | 43 | 42 |
| 28 | 44 | 42 |
| 29 | 45 | 44 |
| 30 | 45 | 45 |
| 31 | 46 | 45 |
| 32 | 46 | 46 |
| 33 | 47 | 46 |
| 34 | 47 | 47 |
| 35 | 48 | 47 |
| 36 | 48 | 48 |
| 37 | 49 | 48 |
| 38 | 49 | 49 |
| 39 | 50 | 49 |
| 40 | 51 | 50 |
| 41 | 51 | 51 |
| 42 | 51 | 51 |
| 43 | 53 | 51 |
| 44 | 53 | 52 |
| 45 | 54 | 53 |
| 46 | 54 | 53 |
| 47 | 55 | 54 |
| 48 | 55 | 54 |
| 49 | 57 | 55 |
| 50 | 57 | 56 |
| 51 | 58 | 57 |
| 52 | 59 | 58 |
| 53 | 59 | 58 |
| 54 | 60 | 59 |
| 55 | 61 | 60 |
| 56 | 63 | 61 |
| 57 | 63 | 62 |
| 58 | 64 | 64 |
| 59 | 66 | 65 |
| 60 | 67 | 66 |
| 61 | 68 | 68 |
| 62 | 69 | 69 |
| 63 | 71 | 71 |
| 64 | 72 | 72 |
| 65 | 73 | 73 |
| 66 | 73 | 73 |
| 67 | 74 | 74 |
| 68 | 75 | 75 |
| 69 | 78 | 77 |
| 70 | 78 | 78 |
| 71 | 79 | 79 |
| 72 | 80 | 80 |
| 73 | 81 | 81 |
| 74 | 82 | 82 |
| 75 | 83 | 83 |
| 76 | 85 | 85 |
| 77 | 86 | 87 |
| 78 | 88 | 88 |
| 79 | 90 | 90 |
| 80 | 91 | 91 |
| 81 | 91 | 92 |
| 82 | 92 | 93 |
| 83 | 93 | 94 |
| 84 | 95 | 95 |
| 85 | 96 | 97 |
| 86 | 97 | 98 |
| 87 | 98 | 99 |
| 88 | 99 | 101 |
| 89 | 99 | 101 |
| 90 | 101 | 102 |
| 91 | 102 | 103 |
| 92 | 109 | 111 |
| 93 | 114 | 116 |
| 94 | 119 | 123 |
| 95 | 123 | 125 |
| 96 | 123 | 126 |
| 97 | 124 | 127 |
| 98 | 125 | 127 |
| 99 | 125 | 128 |
| 100 | 126 | 129 |
| 101 | 126 | 129 |
| 102 | 127 | 129 |
| 103 | 127 | 130 |
| 104 | 128 | 130 |
| 105 | 128 | 131 |
| 106 | 129 | 131 |
| 107 | 129 | 132 |
| 108 | 129 | 132 |
| 109 | 131 | 133 |
| 110 | 131 | 134 |
| 111 | 132 | 135 |
| 112 | 133 | 136 |
| 113 | 134 | 137 |
| 114 | 135 | 137 |
| 115 | 135 | 138 |
| 116 | 136 | 139 |
| 117 | 136 | 139 |
| 118 | 138 | 141 |
| 119 | 140 | 143 |
| 120 | 140 | 143 |
| 121 | 141 | 144 |
| 122 | 150 | 150 |
| 123 | 151 | 155 |
| 124 | 153 | 156 |
| 125 | 155 | 157 |
| 126 | 156 | 158 |
| 127 | 156 | 159 |
| 128 | 156 | 159 |
| 129 | 157 | 159 |
| 130 | 157 | 160 |
| 131 | 158 | 160 |
| 132 | 158 | 161 |
| 133 | 159 | 161 |
| 134 | 159 | 161 |
| 135 | 160 | 163 |
| 136 | 161 | 165 |
| 137 | 161 | 166 |
| 138 | 162 | 167 |
| 139 | 164 | 167 |
| 140 | 168 | 170 |
| 141 | 169 | 177 |
| 142 | 171 | 177 |
| 143 | 172 | 179 |
| 144 | 174 | 181 |
| 145 | 175 | 182 |
| 146 | 179 | 185 |
| 147 | 179 | 186 |
| 148 | 181 | 188 |
| 149 | 182 | 188 |
| 150 | 183 | 189 |
| 151 | 187 | 193 |
| 152 | 187 | 195 |
| 153 | 191 | 199 |
| 154 | 193 | 199 |
| 155 | 196 | 204 |
| 156 | 201 | 207 |
| 157 | 202 | 208 |
| 158 | 204 | 210 |
| 159 | 205 | 211 |
| 160 | 207 | 213 |
| 161 | 208 | 215 |
| 162 | 210 | 216 |
| 163 | 211 | 218 |
| 164 | 213 | 219 |
| 165 | 213 | 220 |
| 166 | 214 | 221 |
| 167 | 216 | 223 |
| 168 | 218 | 224 |
| 169 | 219 | 225 |
| 170 | 222 | 228 |
| 171 | 224 | 230 |
| 172 | 225 | 231 |
| 173 | 226 | 234 |
| 174 | 230 | 236 |
| 175 | 233 | 241 |
| 176 | 236 | 247 |
| 177 | 246 | 254 |

Paired in order of frequency, the learned potential's 177 optical modes differ from DFT's by 4 cm⁻¹ in root mean square, and by 11 at most. Above 100 cm⁻¹ the potential is 2.5% higher at the median. Its lowest is 9 cm⁻¹ and its highest 254. Each method is on its own relaxed cell.

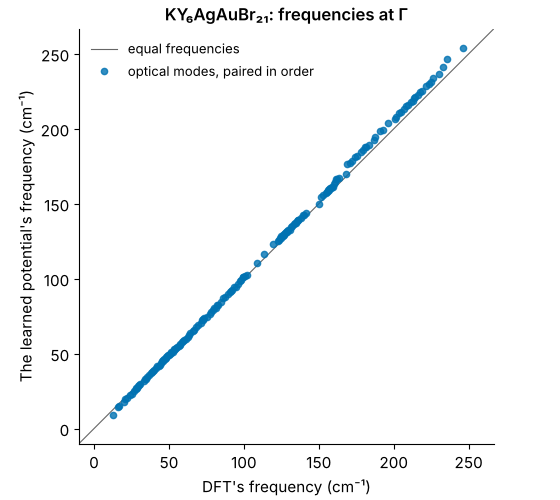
The optical frequencies at Γ of ordering F2-2 (P1), in the learned potential against DFT, paired in order of frequency and not by symmetry. An imaginary frequency is drawn as negative.

```
Our DFT code, r²SCAN+rVV10, a relaxation of the cell and the atoms: 60 atoms (P1 at rest), 2×2×2 k-points, 500 eV, 9 s on one NVIDIA H100 GPU
Our DFT code, r²SCAN+rVV10, the forces and stress at rest: 60 atoms (P1 at rest), 2×2×2 k-points, 500 eV, 4 s on one NVIDIA H100 GPU
Our DFT code, r²SCAN+rVV10, the forces of a displaced cell: 60 atoms (P1 at rest), 2×2×2 k-points, 500 eV, 4 s (median of 360 runs) on one NVIDIA H100 GPU
Our DFT code, r²SCAN+rVV10, the forces of a frozen mode: 60 atoms (P1 at rest), 2×2×2 k-points, 500 eV, 4 s (median of 4 runs) on one NVIDIA H100 GPU
Our DFT code, r²SCAN+rVV10, the forces of a frozen mode: 60 atoms (P1 at rest), 4×3×3 k-points, 500 eV, 7 s (median of 4 runs) on one NVIDIA H100 GPU
Our DFT code, r²SCAN+rVV10, the forces of a frozen mode: 60 atoms (P1 at rest), 2×2×2 k-points, 650 eV, 5 s (median of 4 runs) on one NVIDIA H100 GPU
Our DFT code, r²SCAN+rVV10, a relaxation of the cell and the atoms: 60 atoms (P1 at rest), 2×2×2 k-points, 500 eV, 11 s on one NVIDIA H100 GPU
Our DFT code, r²SCAN+rVV10, the forces and stress at rest: 60 atoms (P1 at rest), 2×2×2 k-points, 500 eV, 4 s on one NVIDIA H100 GPU
Our DFT code, r²SCAN+rVV10, the forces of a displaced cell: 60 atoms (P1 at rest), 2×2×2 k-points, 500 eV, 4 s (median of 360 runs) on one NVIDIA H100 GPU
Our DFT code, r²SCAN+rVV10, the forces of a frozen mode: 60 atoms (P1 at rest), 2×2×2 k-points, 500 eV, 4 s (median of 4 runs) on one NVIDIA H100 GPU
Our DFT code, r²SCAN+rVV10, the forces of a frozen mode: 60 atoms (P1 at rest), 4×3×3 k-points, 500 eV, 8 s (median of 4 runs) on one NVIDIA H100 GPU
Our DFT code, r²SCAN+rVV10, the forces of a frozen mode: 60 atoms (P1 at rest), 2×2×2 k-points, 650 eV, 5 s (median of 4 runs) on one NVIDIA H100 GPU
```

### Limits

Only Γ was calculated, so these modes say nothing of distortions that enlarge the cell. They are harmonic, at 0 K.

## Permittivity and Born charges: polymorph F2 of KY6AgAuBr21

Polymorph F2 of KY6AgAuBr21 has several orderings, and each that is calculated stands for those nearest to it. At 300 K, ordering F2-1 (P1) stands for 68% and ordering F2-2 (P1) stands for 32% of the polymorph.

### Ordering F2-1 (P1)

#### The electrons' response

A steady field polarises the electrons while the nuclei stay where they are. Density-functional perturbation theory gives that response, local fields included, here in r²SCAN in our DFT code, starting from a mesh of 2×2×2 k-points. The cell is the one that was relaxed for the vibrations, in r²SCAN+rVV10, and the axes are its Cartesian ones. The gap in this run is 3.11 eV.

It returned the following, as our script lays it out, with the sites numbered from 0 in the order K1, K2, Br1, Br2, Br3, Br4, Br5, Br6, Br7, Br8, Br9, Br10, Br11, Br12, Br13, Br14, Br15, Br16, Br17, Br18, Br19, Br20, Br21, Br22, Br23, Br24, Br25, Br26, Br27, Br28, Br29, Br30, Br31, Br32, Br33, Br34, Br35, Br36, Br37, Br38, Br39, Br40, Br41, Br42, Y1, Y2, Y3, Y4, Y5, Y6, Y7, Y8, Y9, Y10, Y11, Y12, Ag1, Ag2, Au1, Au2.

```
  ε∞ (high-frequency dielectric tensor):
        3.371410     0.144209    -0.085011
        0.144209     3.312695     0.100977
       -0.085011     0.100977     3.461738
  Born effective charges Z* (e; rows j = field, columns β = displacement):
    site 0:
          1.214794     0.162136    -0.045315
          0.194236     1.060213     0.091823
         -0.050617     0.055481     1.127202
    site 1:
          1.240595     0.173009    -0.006467
          0.194083     1.075308     0.091935
         -0.041945     0.042684     1.120790
    site 2:
         -0.924992    -0.556111     0.016014
         -0.460583    -1.567425    -0.037879
         -0.005230    -0.104513    -0.983680
    site 3:
         -1.321698     0.171337     0.427524
          0.037846    -1.029302    -0.075694
          0.397406    -0.112477    -0.986846
    site 4:
         -0.760245     0.296336     0.271005
          0.255647    -0.550795    -0.007504
          0.472564    -0.135938    -1.075904
    site 5:
         -1.034398    -0.285872     0.348568
         -0.199295    -1.424488     0.267567
          0.303145     0.335409    -0.845656
    site 6:
         -1.023482    -0.612571    -0.405162
         -0.636980    -1.454754    -0.151564
         -0.383333    -0.176898    -1.008541
    site 7:
         -1.126653     0.120447     0.171970
          0.081512    -0.662041    -0.334618
          0.165757    -0.387771    -1.575950
    site 8:
         -1.049340    -0.461365    -0.008953
         -0.355941    -1.158749    -0.083753
         -0.130832    -0.004747    -1.150368
    site 9:
         -0.957061     0.201942     0.062483
          0.267776    -0.771385    -0.539735
          0.074903    -0.521213    -1.750013
    site 10:
         -1.061674    -0.488956    -0.328510
         -0.493044    -1.347173    -0.080880
         -0.302198    -0.118687    -1.057806
    site 11:
         -1.247085     0.192829     0.060463
          0.196384    -0.694051    -0.424742
          0.035526    -0.433680    -1.586930
    site 12:
         -0.900561    -0.568784    -0.321339
         -0.563133    -1.275971    -0.156093
         -0.306686    -0.146598    -1.155941
    site 13:
         -1.049131     0.086499     0.075985
          0.104180    -0.765017    -0.416317
          0.035900    -0.409017    -1.648746
    site 14:
         -1.422093    -0.233931     0.574401
         -0.223519    -1.124269     0.197727
          0.607836     0.211315    -0.794516
    site 15:
         -1.409494    -0.236938     0.580947
         -0.214834    -1.132198     0.207579
          0.625946     0.228894    -0.800444
    site 16:
         -0.941136    -0.378736     0.148520
         -0.388077    -1.491597     0.239111
          0.162184     0.248057    -0.916830
    site 17:
         -1.212917     0.232254     0.187547
          0.276776    -0.868493    -0.195437
          0.259576    -0.278105    -1.213519
    site 18:
         -1.251738     0.274156     0.339344
          0.285647    -0.919729    -0.248532
          0.368191    -0.372520    -1.273773
    site 19:
         -0.932038    -0.375724     0.184243
         -0.387717    -1.438230     0.212204
          0.177459     0.224243    -0.989420
    site 20:
         -0.998898    -0.545821    -0.377240
         -0.554246    -1.289757    -0.126404
         -0.364814    -0.164909    -1.125707
    site 21:
         -1.131600     0.166787     0.142123
          0.100330    -0.747110    -0.337541
          0.166455    -0.371816    -1.615294
    site 22:
         -1.095692    -0.632842    -0.320691
         -0.609522    -1.331886    -0.071618
         -0.339368    -0.100889    -0.996577
    site 23:
         -1.160865     0.166489     0.114005
          0.177425    -0.658905    -0.452340
          0.080115    -0.414542    -1.642700
    site 24:
         -1.091128    -0.612462    -0.220206
         -0.545636    -1.302151    -0.055414
         -0.256917    -0.075581    -1.069002
    site 25:
         -1.034071     0.126843     0.098679
          0.170818    -0.639369    -0.493330
          0.122325    -0.453522    -1.712200
    site 26:
         -0.968410    -0.586108    -0.329657
         -0.616997    -1.366489    -0.106230
         -0.321113    -0.140076    -1.051592
    site 27:
         -1.138542     0.060192     0.211146
          0.021213    -0.735902    -0.350087
          0.232187    -0.346571    -1.612151
    site 28:
         -1.372922    -0.143325     0.573181
         -0.135624    -1.175212     0.283432
          0.608677     0.295288    -0.879904
    site 29:
         -1.435258    -0.094360     0.565319
         -0.097917    -1.166344     0.285770
          0.604272     0.286909    -0.884931
    site 30:
         -1.045952    -0.470440     0.059283
         -0.254761    -0.989448     0.139847
         -0.015755     0.089260    -0.428826
    site 31:
         -0.834564     0.188936     0.285918
          0.127907    -0.763982     0.176738
          0.366607    -0.086585    -0.685893
    site 32:
         -1.419679     0.066214     0.522363
         -0.171402    -0.993597    -0.054480
          0.475398    -0.228840    -1.042752
    site 33:
         -0.891018    -0.312660     0.090954
         -0.049119    -1.026720     0.047468
          0.144861    -0.039687    -0.470714
    site 34:
         -0.903227    -0.516647    -0.315495
         -0.531412    -1.285008    -0.107155
         -0.276363    -0.097309    -1.208916
    site 35:
         -1.091563     0.072924     0.084517
          0.121751    -0.806680    -0.372589
          0.075813    -0.396009    -1.626937
    site 36:
         -1.002882    -0.477517    -0.256312
         -0.493430    -1.334647    -0.036903
         -0.261981    -0.078029    -1.037338
    site 37:
         -1.078927     0.113069     0.042290
          0.147803    -0.654698    -0.442001
          0.033556    -0.403617    -1.657581
    site 38:
         -0.951719    -0.463955    -0.235270
         -0.431485    -1.297034    -0.105331
         -0.243844    -0.059288    -1.105974
    site 39:
         -0.955673     0.190513     0.025230
          0.251447    -0.759347    -0.522348
          0.045268    -0.493388    -1.754062
    site 40:
         -1.024715    -0.523961    -0.443563
         -0.581666    -1.346635    -0.132222
         -0.406283    -0.112213    -1.148165
    site 41:
         -1.037730     0.219474     0.087261
          0.233516    -0.650876    -0.397244
          0.078060    -0.385522    -1.557221
    site 42:
         -1.397398    -0.158582     0.576675
         -0.152459    -1.202927     0.231470
          0.602978     0.226097    -0.817092
    site 43:
         -1.387432    -0.204240     0.592093
         -0.198676    -1.200822     0.206310
          0.600654     0.201273    -0.811514
    site 44:
          2.862699     0.274647    -0.366477
          0.176661     3.507840     0.533041
         -0.365682     0.725962     3.807068
    site 45:
          3.645342     0.665952    -0.420111
          0.615773     3.382637     0.351367
         -0.236034     0.682408     3.271341
    site 46:
          3.430073     0.584190    -0.185211
          0.573736     3.213124     0.365089
         -0.189967     0.237202     3.568395
    site 47:
          3.509714     0.666694    -0.302007
          0.622052     3.119369     0.267184
         -0.338793     0.280844     3.491522
    site 48:
          3.572368     0.708873    -0.487765
          0.656571     3.298447     0.385382
         -0.485240     0.597959     3.433053
    site 49:
          3.212360     0.582445    -0.391753
          0.404007     3.421546     0.561864
         -0.642683     0.857521     3.691871
    site 50:
          3.400492     0.607166    -0.394643
          0.553665     2.952355     0.285270
         -0.470240     0.149358     3.748427
    site 51:
          3.340136     0.481745    -0.347519
          0.523809     3.027024     0.283060
         -0.392766     0.259702     3.712633
    site 52:
          3.224803     0.420039    -0.376557
          0.410942     3.283497     0.265140
         -0.335578     0.279628     3.416127
    site 53:
          2.968852     0.250209    -0.240848
          0.205540     3.574704     0.504715
         -0.394499     0.723757     3.630769
    site 54:
          3.403037     0.626615    -0.330618
          0.593213     3.207543     0.334603
         -0.288272     0.334741     3.491220
    site 55:
          3.447628     0.525086    -0.180973
          0.482742     3.264641     0.400353
         -0.219871     0.267302     3.536195
    site 56:
          1.273228     0.182382    -0.123495
          0.265996     0.977533     0.079493
         -0.054392     0.009383     1.361503
    site 57:
          1.116581     0.239646    -0.174438
          0.175799     1.045565     0.012741
         -0.153461     0.010169     1.366640
    site 58:
          1.126482    -0.146067     0.244520
         -0.116254     0.369590     0.031513
          0.211215     0.103223     0.239569
    site 59:
          0.086414    -0.010100     0.172024
         -0.043073     0.620280    -0.423808
          0.139922    -0.313519     0.743603
  Z* charge neutrality: 0.01662526 e pre-enforcement
  ε∞ is read to err by 0.003013, Z* by 0.006922 e
```

This build chooses its own k-points for the field. Its relative estimates, times the values, put the error of ε∞ at 0.00301 and that of the charges at 0.00692 e.

The principal values of the electronic permittivity ε∞ are 3.141, 3.489 and 3.516, with a mean of 3.382. Their square roots, 1.772, 1.868 and 1.875, are the refractive indices well below the gap and above the vibrations.

#### Born charges

A Born charge Z*(αβ) is the dipole along α that appears for each Å that the atom moves along β, which is also the force along β in a field along α. The charges have to sum to zero over the cell. Our DFT code's raw ones missed that by 0.017 e, which it took off itself. The printed tensors come to the following in e, for one atom of each site:

| Site | Atoms | Mean | Principal values of the symmetric part |
| --- | --- | --- | --- |
| K1 | 1 | 1.134 | 0.91 1.16 1.33 |
| K2 | 1 | 1.146 | 0.93 1.15 1.36 |
| Br1 | 1 | -1.159 | -1.85 -0.98 -0.64 |
| Br2 | 1 | -1.113 | -1.63 -1.00 -0.71 |
| Br3 | 1 | -0.796 | -1.38 -0.69 -0.32 |
| Br4 | 1 | -1.102 | -1.74 -0.98 -0.59 |
| Br5 | 1 | -1.162 | -2.03 -0.99 -0.47 |
| Br6 | 1 | -1.122 | -1.76 -1.07 -0.53 |
| Br7 | 1 | -1.119 | -1.53 -1.14 -0.69 |
| Br8 | 1 | -1.159 | -2.01 -1.01 -0.47 |
| Br9 | 1 | -1.156 | -1.82 -1.05 -0.60 |
| Br10 | 1 | -1.176 | -1.79 -1.26 -0.49 |
| Br11 | 1 | -1.111 | -1.83 -1.06 -0.45 |
| Br12 | 1 | -1.154 | -1.82 -1.05 -0.59 |
| Br13 | 1 | -1.114 | -1.90 -1.01 -0.43 |
| Br14 | 1 | -1.114 | -1.90 -1.02 -0.42 |
| Br15 | 1 | -1.117 | -1.78 -0.83 -0.74 |
| Br16 | 1 | -1.098 | -1.60 -0.99 -0.70 |
| Br17 | 1 | -1.148 | -1.81 -0.91 -0.72 |
| Br18 | 1 | -1.120 | -1.75 -0.90 -0.71 |
| Br19 | 1 | -1.138 | -1.88 -1.04 -0.50 |
| Br20 | 1 | -1.165 | -1.80 -1.09 -0.61 |
| Br21 | 1 | -1.141 | -1.93 -1.00 -0.49 |
| Br22 | 1 | -1.154 | -1.84 -1.15 -0.47 |
| Br23 | 1 | -1.154 | -1.84 -1.06 -0.57 |
| Br24 | 1 | -1.129 | -1.92 -1.02 -0.44 |
| Br25 | 1 | -1.129 | -1.90 -1.02 -0.46 |
| Br26 | 1 | -1.162 | -1.81 -1.07 -0.61 |
| Br27 | 1 | -1.143 | -1.88 -1.10 -0.45 |
| Br28 | 1 | -1.162 | -1.89 -1.14 -0.46 |
| Br29 | 1 | -0.821 | -1.39 -0.67 -0.40 |
| Br30 | 1 | -0.761 | -1.12 -0.78 -0.38 |
| Br31 | 1 | -1.152 | -1.77 -1.05 -0.64 |
| Br32 | 1 | -0.796 | -1.16 -0.79 -0.44 |
| Br33 | 1 | -1.132 | -1.77 -1.14 -0.49 |
| Br34 | 1 | -1.175 | -1.80 -1.08 -0.65 |
| Br35 | 1 | -1.125 | -1.74 -1.05 -0.58 |
| Br36 | 1 | -1.130 | -1.82 -1.09 -0.48 |
| Br37 | 1 | -1.118 | -1.68 -1.08 -0.60 |
| Br38 | 1 | -1.156 | -1.98 -1.02 -0.47 |
| Br39 | 1 | -1.173 | -1.93 -1.10 -0.48 |
| Br40 | 1 | -1.082 | -1.74 -1.06 -0.45 |
| Br41 | 1 | -1.139 | -1.86 -1.12 -0.43 |
| Br42 | 1 | -1.133 | -1.88 -1.09 -0.43 |
| Y1 | 1 | 3.393 | 2.52 3.34 4.32 |
| Y2 | 1 | 3.433 | 2.42 3.70 4.18 |
| Y3 | 1 | 3.404 | 2.60 3.69 3.92 |
| Y4 | 1 | 3.374 | 2.47 3.64 4.01 |
| Y5 | 1 | 3.435 | 2.31 3.85 4.14 |
| Y6 | 1 | 3.442 | 2.29 3.75 4.29 |
| Y7 | 1 | 3.367 | 2.42 3.62 4.07 |
| Y8 | 1 | 3.360 | 2.50 3.64 3.94 |
| Y9 | 1 | 3.308 | 2.59 3.63 3.70 |
| Y10 | 1 | 3.391 | 2.59 3.36 4.22 |
| Y11 | 1 | 3.367 | 2.48 3.70 3.92 |
| Y12 | 1 | 3.416 | 2.67 3.69 3.89 |
| Ag1 | 1 | 1.204 | 0.84 1.33 1.44 |
| Ag2 | 1 | 1.176 | 0.84 1.22 1.47 |
| Au1 | 1 | 0.579 | 0.14 0.40 1.20 |
| Au2 | 1 | 0.483 | 0.04 0.33 1.07 |

The mean Born charges are +1.14 on K (nominally +1), -1.11 on Br (nominally -1), +3.39 on Y (nominally +3), +1.19 on Ag (nominally +1) and +0.53 on Au (nominally +1). A Born charge differs from the ion's own charge because electrons shift along the bonds as their lengths change. The nominal charges are only those assumed for the formula, and needn't be the ions' own.

#### The lattice's part

In a slow field the ions move too, along the modes that were calculated for the vibrations at Γ. A mode with the mass-weighted eigenvector e has the dipole p(α) = Σ Z*(αβ) e(β)/√m, summed over the atoms, and adds 4π(e²/4πε₀) p(α) p(β)/(V ω²) to the permittivity, where e²/4πε₀ = 14.400 eV Å.

For the mode that adds most, at 171 cm⁻¹ (A), |p|² is 1.05448 e²/amu, ω² is 0.10757 eV/Å²/amu and V is 2002.45 Å³. So it adds 4π × 14.400 × 1.05448/(2002.45 × 0.10757) = 0.886 to the trace, or 0.295 to the mean. All the real modes that carry a dipole follow.

| cm⁻¹ | Symmetry | Dipole p (e/√amu) | Δε xx | yy | zz | yz | xz | xy | Mean |
| --- | --- | --- | --- | --- | --- | --- | --- | --- | --- |
| 14.7 | A | 0.0144 0.0104 0.0081 | 0.024 | 0.012 | 0.008 | 0.010 | 0.013 | 0.017 | 0.014 |
| 18.8 | A | 0.0019 -0.0146 0.0038 | 0.000 | 0.015 | 0.001 | -0.004 | 0.000 | -0.002 | 0.005 |
| 20.9 | A | -0.0115 0.0267 -0.0002 | 0.008 | 0.040 | 0.000 | 0.000 | 0.000 | -0.017 | 0.016 |
| 21.1 | A | 0.0110 0.0111 0.0043 | 0.007 | 0.007 | 0.001 | 0.003 | 0.003 | 0.007 | 0.005 |
| 22.1 | A | 0.0222 -0.0115 -0.0021 | 0.025 | 0.007 | 0.000 | 0.001 | -0.002 | -0.013 | 0.011 |
| 24.2 | A | 0.0270 0.0165 -0.0095 | 0.031 | 0.011 | 0.004 | -0.007 | -0.011 | 0.019 | 0.015 |
| 25.1 | A | 0.0088 0.0135 -0.0012 | 0.003 | 0.007 | 0.000 | -0.001 | 0.000 | 0.005 | 0.003 |
| 25.9 | A | 0.0212 0.0183 -0.0014 | 0.016 | 0.012 | 0.000 | -0.001 | -0.001 | 0.014 | 0.010 |
| 26.0 | A | 0.0058 0.0026 -0.0012 | 0.001 | 0.000 | 0.000 | 0.000 | 0.000 | 0.001 | 0.001 |
| 27.8 | A | -0.0071 -0.0090 -0.0032 | 0.002 | 0.003 | 0.000 | 0.001 | 0.001 | 0.002 | 0.001 |
| 28.1 | A | -0.0338 0.0087 0.0151 | 0.036 | 0.002 | 0.007 | 0.004 | -0.016 | -0.009 | 0.015 |
| 28.8 | A | 0.0030 0.0098 -0.0112 | 0.000 | 0.003 | 0.004 | -0.003 | -0.001 | 0.001 | 0.002 |
| 29.8 | A | -0.0084 -0.0369 -0.0117 | 0.002 | 0.038 | 0.004 | 0.012 | 0.003 | 0.009 | 0.014 |
| 30.7 | A | -0.0337 0.0117 -0.0015 | 0.030 | 0.004 | 0.000 | 0.000 | 0.001 | -0.010 | 0.011 |
| 31.2 | A | 0.0109 -0.0124 -0.0374 | 0.003 | 0.004 | 0.035 | 0.012 | -0.010 | -0.003 | 0.014 |
| 32.8 | A | -0.0463 -0.0405 0.0184 | 0.049 | 0.037 | 0.008 | -0.017 | -0.019 | 0.043 | 0.031 |
| 35.0 | A | -0.0181 0.0027 0.0386 | 0.007 | 0.000 | 0.030 | 0.002 | -0.014 | -0.001 | 0.012 |
| 36.1 | A | -0.0145 -0.0054 0.0124 | 0.004 | 0.001 | 0.003 | -0.001 | -0.003 | 0.001 | 0.002 |
| 36.4 | A | -0.0061 0.0174 0.0004 | 0.001 | 0.006 | 0.000 | 0.000 | 0.000 | -0.002 | 0.002 |
| 37.1 | A | 0.0120 0.0089 0.0024 | 0.003 | 0.001 | 0.000 | 0.000 | 0.001 | 0.002 | 0.001 |
| 37.6 | A | -0.0091 -0.0088 0.0279 | 0.001 | 0.001 | 0.014 | -0.004 | -0.004 | 0.001 | 0.005 |
| 38.4 | A | 0.0375 -0.0032 -0.0148 | 0.024 | 0.000 | 0.004 | 0.001 | -0.009 | -0.002 | 0.009 |
| 39.3 | A | 0.0032 0.0037 0.0067 | 0.000 | 0.000 | 0.001 | 0.000 | 0.000 | 0.000 | 0.000 |
| 40.5 | A | -0.0200 -0.0282 0.0398 | 0.006 | 0.012 | 0.024 | -0.017 | -0.012 | 0.008 | 0.014 |
| 41.5 | A | 0.0045 -0.0152 0.0019 | 0.000 | 0.003 | 0.000 | 0.000 | 0.000 | -0.001 | 0.001 |
| 42.1 | A | 0.0123 -0.0121 -0.0152 | 0.002 | 0.002 | 0.003 | 0.003 | -0.003 | -0.002 | 0.002 |
| 42.3 | A | 0.0248 0.0246 0.0075 | 0.008 | 0.008 | 0.001 | 0.003 | 0.003 | 0.008 | 0.006 |
| 43.9 | A | 0.0275 0.0020 0.0128 | 0.010 | 0.000 | 0.002 | 0.000 | 0.004 | 0.001 | 0.004 |
| 44.8 | A | 0.0169 0.0037 -0.0297 | 0.004 | 0.000 | 0.011 | -0.001 | -0.006 | 0.001 | 0.005 |
| 45.5 | A | 0.0131 0.0223 0.0006 | 0.002 | 0.006 | 0.000 | 0.000 | 0.000 | 0.003 | 0.003 |
| 46.2 | A | 0.0291 -0.0085 -0.0574 | 0.010 | 0.001 | 0.038 | 0.006 | -0.019 | -0.003 | 0.016 |
| 46.8 | A | -0.0043 -0.0012 0.0046 | 0.000 | 0.000 | 0.000 | 0.000 | 0.000 | 0.000 | 0.000 |
| 46.8 | A | 0.0170 -0.0245 -0.0499 | 0.003 | 0.007 | 0.028 | 0.014 | -0.010 | -0.005 | 0.013 |
| 47.9 | A | 0.0019 0.0145 -0.0686 | 0.000 | 0.002 | 0.050 | -0.011 | -0.001 | 0.000 | 0.018 |
| 48.2 | A | 0.0333 0.0112 0.0174 | 0.012 | 0.001 | 0.003 | 0.002 | 0.006 | 0.004 | 0.005 |
| 48.5 | A | 0.0488 -0.0123 -0.0249 | 0.025 | 0.002 | 0.006 | 0.003 | -0.013 | -0.006 | 0.011 |
| 49.0 | A | -0.0178 0.0117 -0.0066 | 0.003 | 0.001 | 0.000 | -0.001 | 0.001 | -0.002 | 0.002 |
| 50.0 | A | 0.0073 -0.0208 -0.0004 | 0.001 | 0.004 | 0.000 | 0.000 | 0.000 | -0.001 | 0.002 |
| 50.2 | A | 0.0163 0.0007 -0.0069 | 0.003 | 0.000 | 0.000 | 0.000 | -0.001 | 0.000 | 0.001 |
| 51.3 | A | -0.0071 -0.0110 -0.0003 | 0.000 | 0.001 | 0.000 | 0.000 | 0.000 | 0.001 | 0.001 |
| 51.4 | A | 0.0231 -0.0100 -0.0387 | 0.005 | 0.001 | 0.014 | 0.004 | -0.008 | -0.002 | 0.007 |
| 51.7 | A | 0.0212 -0.0028 -0.0219 | 0.004 | 0.000 | 0.004 | 0.001 | -0.004 | -0.001 | 0.003 |
| 52.8 | A | 0.0051 0.0186 -0.0105 | 0.000 | 0.003 | 0.001 | -0.002 | 0.000 | 0.001 | 0.001 |
| 53.3 | A | -0.0212 -0.0199 0.0117 | 0.004 | 0.003 | 0.001 | -0.002 | -0.002 | 0.004 | 0.003 |
| 54.6 | A | 0.0225 0.0361 0.0047 | 0.004 | 0.011 | 0.000 | 0.001 | 0.001 | 0.007 | 0.005 |
| 54.7 | A | 0.0028 0.0457 0.0342 | 0.000 | 0.017 | 0.010 | 0.013 | 0.001 | 0.001 | 0.009 |
| 54.8 | A | -0.0056 -0.0153 -0.0088 | 0.000 | 0.002 | 0.001 | 0.001 | 0.000 | 0.001 | 0.001 |
| 55.3 | A | -0.0081 0.0259 -0.0023 | 0.001 | 0.005 | 0.000 | 0.000 | 0.000 | -0.002 | 0.002 |
| 55.7 | A | 0.0726 -0.0154 -0.0047 | 0.042 | 0.002 | 0.000 | 0.001 | -0.003 | -0.009 | 0.015 |
| 56.8 | A | 0.0095 0.0087 -0.0260 | 0.001 | 0.001 | 0.005 | -0.002 | -0.002 | 0.001 | 0.002 |
| 57.2 | A | -0.0160 0.0194 0.0173 | 0.002 | 0.003 | 0.002 | 0.003 | -0.002 | -0.002 | 0.002 |
| 58.0 | A | -0.0007 0.0069 -0.0176 | 0.000 | 0.000 | 0.002 | -0.001 | 0.000 | 0.000 | 0.001 |
| 58.8 | A | 0.0196 -0.0113 -0.0177 | 0.003 | 0.001 | 0.002 | 0.001 | -0.002 | -0.002 | 0.002 |
| 59.1 | A | -0.0340 0.0023 0.0535 | 0.008 | 0.000 | 0.020 | 0.001 | -0.013 | -0.001 | 0.009 |
| 59.7 | A | -0.0148 0.0049 0.0269 | 0.002 | 0.000 | 0.005 | 0.001 | -0.003 | -0.001 | 0.002 |
| 60.3 | A | 0.0011 0.0185 0.0086 | 0.000 | 0.002 | 0.000 | 0.001 | 0.000 | 0.000 | 0.001 |
| 61.9 | A | -0.0169 0.0287 0.0179 | 0.002 | 0.005 | 0.002 | 0.003 | -0.002 | -0.003 | 0.003 |
| 64.0 | A | -0.0541 -0.0286 0.0388 | 0.018 | 0.005 | 0.009 | -0.007 | -0.013 | 0.009 | 0.010 |
| 65.5 | A | -0.1067 -0.0385 0.0526 | 0.065 | 0.008 | 0.016 | -0.012 | -0.032 | 0.024 | 0.030 |
| 67.3 | A | -0.0202 0.0177 0.0836 | 0.002 | 0.002 | 0.038 | 0.008 | -0.009 | -0.002 | 0.014 |
| 67.8 | A | 0.0016 0.0335 0.0560 | 0.000 | 0.006 | 0.017 | 0.010 | 0.000 | 0.000 | 0.008 |
| 68.5 | A | -0.0662 -0.0663 0.0307 | 0.023 | 0.023 | 0.005 | -0.011 | -0.011 | 0.023 | 0.017 |
| 69.9 | A | 0.0902 0.0801 0.0354 | 0.041 | 0.032 | 0.006 | 0.014 | 0.016 | 0.036 | 0.026 |
| 71.5 | A | -0.0468 0.0779 0.1586 | 0.011 | 0.029 | 0.121 | 0.059 | -0.036 | -0.018 | 0.054 |
| 72.2 | A | -0.0177 -0.0665 -0.0397 | 0.001 | 0.021 | 0.007 | 0.012 | 0.003 | 0.006 | 0.010 |
| 72.5 | A | 0.0152 -0.0126 -0.0050 | 0.001 | 0.001 | 0.000 | 0.000 | 0.000 | -0.001 | 0.001 |
| 73.7 | A | 0.0758 0.1501 0.0952 | 0.026 | 0.102 | 0.041 | 0.065 | 0.033 | 0.051 | 0.056 |
| 74.0 | A | -0.0124 -0.1476 -0.1378 | 0.001 | 0.098 | 0.085 | 0.091 | 0.008 | 0.008 | 0.061 |
| 74.7 | A | -0.0324 -0.0252 0.0120 | 0.005 | 0.003 | 0.001 | -0.001 | -0.002 | 0.004 | 0.003 |
| 77.2 | A | -0.0677 -0.0867 -0.0080 | 0.019 | 0.031 | 0.000 | 0.003 | 0.002 | 0.024 | 0.017 |
| 77.7 | A | 0.0870 0.0704 -0.0120 | 0.031 | 0.020 | 0.001 | -0.003 | -0.004 | 0.025 | 0.017 |
| 78.7 | A | 0.0778 0.0274 -0.0505 | 0.024 | 0.003 | 0.010 | -0.005 | -0.016 | 0.008 | 0.012 |
| 80.8 | A | -0.0294 0.0058 0.0652 | 0.003 | 0.000 | 0.016 | 0.001 | -0.007 | -0.001 | 0.006 |
| 81.8 | A | 0.0003 0.0036 -0.0161 | 0.000 | 0.000 | 0.001 | 0.000 | 0.000 | 0.000 | 0.000 |
| 84.5 | A | -0.1262 -0.0639 0.0652 | 0.055 | 0.014 | 0.015 | -0.014 | -0.028 | 0.028 | 0.028 |
| 85.5 | A | -0.0975 -0.0044 0.0296 | 0.032 | 0.000 | 0.003 | 0.000 | -0.010 | 0.001 | 0.012 |
| 86.9 | A | 0.0338 0.0127 0.0560 | 0.004 | 0.001 | 0.010 | 0.002 | 0.006 | 0.001 | 0.005 |
| 88.6 | A | 0.0381 0.0405 -0.0156 | 0.005 | 0.005 | 0.001 | -0.002 | -0.002 | 0.005 | 0.003 |
| 89.9 | A | 0.0095 0.0085 0.0336 | 0.000 | 0.000 | 0.003 | 0.001 | 0.001 | 0.000 | 0.001 |
| 92.3 | A | -0.0912 -0.0465 0.0386 | 0.024 | 0.006 | 0.004 | -0.005 | -0.010 | 0.012 | 0.012 |
| 92.9 | A | -0.0482 -0.0783 0.1101 | 0.007 | 0.017 | 0.035 | -0.025 | -0.015 | 0.011 | 0.020 |
| 93.9 | A | -0.0068 -0.0089 -0.0293 | 0.000 | 0.000 | 0.002 | 0.001 | 0.001 | 0.000 | 0.001 |
| 95.2 | A | 0.0261 0.0396 -0.0021 | 0.002 | 0.004 | 0.000 | 0.000 | 0.000 | 0.003 | 0.002 |
| 95.9 | A | 0.0332 0.0314 -0.0161 | 0.003 | 0.003 | 0.001 | -0.001 | -0.001 | 0.003 | 0.002 |
| 97.0 | A | 0.0016 -0.0254 0.0056 | 0.000 | 0.002 | 0.000 | 0.000 | 0.000 | 0.000 | 0.001 |
| 97.8 | A | 0.0140 0.0487 -0.0139 | 0.001 | 0.006 | 0.000 | -0.002 | -0.001 | 0.002 | 0.002 |
| 99.1 | A | 0.0318 0.0217 -0.0236 | 0.003 | 0.001 | 0.001 | -0.001 | -0.002 | 0.002 | 0.002 |
| 99.3 | A | -0.0087 0.0561 0.0498 | 0.000 | 0.008 | 0.006 | 0.007 | -0.001 | -0.001 | 0.005 |
| 99.8 | A | -0.0279 0.0446 -0.0069 | 0.002 | 0.005 | 0.000 | -0.001 | 0.000 | -0.003 | 0.002 |
| 101.5 | A | -0.0672 0.0391 0.0548 | 0.011 | 0.004 | 0.007 | 0.005 | -0.009 | -0.006 | 0.007 |
| 101.7 | A | -0.0199 -0.0137 0.0106 | 0.001 | 0.000 | 0.000 | 0.000 | -0.001 | 0.001 | 0.001 |
| 114.9 | A | -0.1155 -0.1666 -0.1805 | 0.025 | 0.052 | 0.061 | 0.056 | 0.039 | 0.036 | 0.046 |
| 118.0 | A | -0.0915 0.0290 -0.0080 | 0.015 | 0.001 | 0.000 | 0.000 | 0.001 | -0.005 | 0.005 |
| 119.5 | A | 0.0514 -0.0384 -0.1021 | 0.005 | 0.003 | 0.018 | 0.007 | -0.009 | -0.003 | 0.008 |
| 120.6 | A | -0.1382 0.1127 0.0153 | 0.032 | 0.021 | 0.000 | 0.003 | -0.004 | -0.026 | 0.018 |
| 122.2 | A | 0.1063 0.0823 0.0019 | 0.019 | 0.011 | 0.000 | 0.000 | 0.000 | 0.014 | 0.010 |
| 122.4 | A | 0.1261 0.0982 -0.0665 | 0.026 | 0.016 | 0.007 | -0.011 | -0.014 | 0.020 | 0.016 |
| 123.7 | A | -0.0001 0.0685 0.0290 | 0.000 | 0.008 | 0.001 | 0.003 | 0.000 | 0.000 | 0.003 |
| 124.2 | A | -0.0032 -0.0532 -0.0903 | 0.000 | 0.005 | 0.013 | 0.008 | 0.000 | 0.000 | 0.006 |
| 124.4 | A | 0.0284 0.1930 0.1495 | 0.001 | 0.059 | 0.035 | 0.046 | 0.007 | 0.009 | 0.032 |
| 125.0 | A | 0.0121 0.0330 0.0033 | 0.000 | 0.002 | 0.000 | 0.000 | 0.000 | 0.001 | 0.001 |
| 125.7 | A | 0.0089 -0.0063 -0.0888 | 0.000 | 0.000 | 0.012 | 0.001 | -0.001 | 0.000 | 0.004 |
| 126.1 | A | -0.1747 -0.1557 -0.0434 | 0.047 | 0.038 | 0.003 | 0.010 | 0.012 | 0.042 | 0.029 |
| 127.6 | A | 0.0141 0.0929 0.0620 | 0.000 | 0.013 | 0.006 | 0.009 | 0.001 | 0.002 | 0.006 |
| 127.8 | A | 0.0363 -0.1036 -0.1861 | 0.002 | 0.016 | 0.052 | 0.029 | -0.010 | -0.006 | 0.023 |
| 128.4 | A | -0.0957 -0.0242 0.0723 | 0.014 | 0.001 | 0.008 | -0.003 | -0.010 | 0.003 | 0.007 |
| 129.0 | A | 0.0520 0.0889 0.0982 | 0.004 | 0.012 | 0.014 | 0.013 | 0.008 | 0.007 | 0.010 |
| 129.9 | A | -0.0387 -0.1266 -0.0693 | 0.002 | 0.023 | 0.007 | 0.013 | 0.004 | 0.007 | 0.011 |
| 130.3 | A | -0.1712 -0.1335 0.0159 | 0.042 | 0.026 | 0.000 | -0.003 | -0.004 | 0.033 | 0.023 |
| 130.8 | A | 0.0756 0.0833 0.0209 | 0.008 | 0.010 | 0.001 | 0.003 | 0.002 | 0.009 | 0.006 |
| 132.2 | A | -0.0318 -0.0713 -0.0890 | 0.001 | 0.007 | 0.011 | 0.009 | 0.004 | 0.003 | 0.007 |
| 133.1 | A | 0.1076 0.0264 -0.1922 | 0.016 | 0.001 | 0.051 | -0.007 | -0.029 | 0.004 | 0.023 |
| 134.3 | A | -0.0995 -0.0471 0.0968 | 0.013 | 0.003 | 0.013 | -0.006 | -0.013 | 0.006 | 0.010 |
| 134.8 | A | -0.0307 -0.0544 -0.0274 | 0.001 | 0.004 | 0.001 | 0.002 | 0.001 | 0.002 | 0.002 |
| 135.3 | A | 0.0290 -0.0146 0.0225 | 0.001 | 0.000 | 0.001 | 0.000 | 0.001 | -0.001 | 0.001 |
| 136.2 | A | 0.1508 0.0020 -0.1801 | 0.030 | 0.000 | 0.043 | 0.000 | -0.036 | 0.000 | 0.024 |
| 136.8 | A | -0.0350 -0.0270 0.0072 | 0.002 | 0.001 | 0.000 | 0.000 | 0.000 | 0.001 | 0.001 |
| 138.5 | A | -0.0144 -0.0268 -0.0693 | 0.000 | 0.001 | 0.006 | 0.002 | 0.001 | 0.000 | 0.002 |
| 139.2 | A | 0.0630 -0.0322 -0.1763 | 0.005 | 0.001 | 0.039 | 0.007 | -0.014 | -0.003 | 0.015 |
| 141.1 | A | -0.0012 -0.0057 -0.0007 | 0.000 | 0.000 | 0.000 | 0.000 | 0.000 | 0.000 | 0.000 |
| 144.8 | A | 0.0264 0.0684 0.2197 | 0.001 | 0.005 | 0.057 | 0.018 | 0.007 | 0.002 | 0.021 |
| 150.5 | A | -0.0966 0.1114 0.3352 | 0.010 | 0.013 | 0.122 | 0.040 | -0.035 | -0.012 | 0.048 |
| 152.9 | A | 0.0448 -0.0053 -0.1037 | 0.002 | 0.000 | 0.011 | 0.001 | -0.005 | 0.000 | 0.004 |
| 153.3 | A | 0.0811 0.1223 0.0566 | 0.007 | 0.016 | 0.003 | 0.007 | 0.005 | 0.010 | 0.009 |
| 154.1 | A | 0.0274 -0.0163 -0.1076 | 0.001 | 0.000 | 0.012 | 0.002 | -0.003 | 0.000 | 0.004 |
| 154.9 | A | -0.1266 -0.0104 0.1915 | 0.016 | 0.000 | 0.038 | -0.002 | -0.025 | 0.001 | 0.018 |
| 155.7 | A | -0.0063 0.0200 0.0438 | 0.000 | 0.000 | 0.002 | 0.001 | 0.000 | 0.000 | 0.001 |
| 156.1 | A | 0.0973 0.0928 0.0036 | 0.010 | 0.009 | 0.000 | 0.000 | 0.000 | 0.009 | 0.006 |
| 156.9 | A | -0.1929 -0.0795 0.1747 | 0.037 | 0.006 | 0.030 | -0.014 | -0.034 | 0.015 | 0.025 |
| 157.2 | A | -0.0754 -0.0209 0.0542 | 0.006 | 0.000 | 0.003 | -0.001 | -0.004 | 0.002 | 0.003 |
| 157.7 | A | 0.1354 0.1483 0.0013 | 0.018 | 0.022 | 0.000 | 0.000 | 0.000 | 0.020 | 0.013 |
| 158.2 | A | 0.1003 0.0797 -0.0391 | 0.010 | 0.006 | 0.002 | -0.003 | -0.004 | 0.008 | 0.006 |
| 159.0 | A | 0.0425 0.0462 0.0528 | 0.002 | 0.002 | 0.003 | 0.002 | 0.002 | 0.002 | 0.002 |
| 160.0 | A | -0.0090 -0.0127 -0.0394 | 0.000 | 0.000 | 0.001 | 0.000 | 0.000 | 0.000 | 0.001 |
| 160.8 | A | -0.0981 -0.0630 0.0784 | 0.009 | 0.004 | 0.006 | -0.005 | -0.007 | 0.006 | 0.006 |
| 161.7 | A | 0.1457 0.0808 -0.0773 | 0.020 | 0.006 | 0.006 | -0.006 | -0.011 | 0.011 | 0.011 |
| 161.8 | A | -0.2050 -0.0480 0.0927 | 0.039 | 0.002 | 0.008 | -0.004 | -0.018 | 0.009 | 0.017 |
| 163.5 | A | 0.0975 0.0237 -0.0444 | 0.009 | 0.001 | 0.002 | -0.001 | -0.004 | 0.002 | 0.004 |
| 164.9 | A | 0.3449 0.3031 0.0965 | 0.107 | 0.083 | 0.008 | 0.026 | 0.030 | 0.094 | 0.066 |
| 165.7 | A | 0.0860 0.0408 -0.0202 | 0.007 | 0.001 | 0.000 | -0.001 | -0.002 | 0.003 | 0.003 |
| 169.0 | A | 0.4856 0.6452 0.2947 | 0.203 | 0.358 | 0.075 | 0.164 | 0.123 | 0.270 | 0.212 |
| 171.0 | A | -0.3558 0.3325 0.9041 | 0.106 | 0.093 | 0.687 | 0.253 | -0.270 | -0.099 | 0.295 |
| 173.5 | A | 0.0435 -0.1939 -0.3125 | 0.002 | 0.031 | 0.080 | 0.049 | -0.011 | -0.007 | 0.037 |
| 175.1 | A | 0.0626 -0.0431 0.0022 | 0.003 | 0.001 | 0.000 | 0.000 | 0.000 | -0.002 | 0.002 |
| 176.1 | A | 0.0903 0.3881 0.4585 | 0.006 | 0.119 | 0.167 | 0.141 | 0.033 | 0.028 | 0.097 |
| 179.3 | A | 0.2565 0.1328 -0.2592 | 0.050 | 0.013 | 0.051 | -0.026 | -0.051 | 0.026 | 0.038 |
| 180.6 | A | -0.4355 -0.2021 0.3531 | 0.143 | 0.031 | 0.094 | -0.054 | -0.116 | 0.066 | 0.089 |
| 181.8 | A | -0.4317 -0.4962 -0.1244 | 0.139 | 0.183 | 0.012 | 0.046 | 0.040 | 0.159 | 0.111 |
| 182.9 | A | -0.5406 -0.1726 0.2463 | 0.215 | 0.022 | 0.045 | -0.031 | -0.098 | 0.069 | 0.094 |
| 186.7 | A | 0.0813 0.1777 0.1202 | 0.005 | 0.022 | 0.010 | 0.015 | 0.007 | 0.010 | 0.012 |
| 187.5 | A | -0.0241 -0.1435 -0.1034 | 0.000 | 0.014 | 0.007 | 0.010 | 0.002 | 0.002 | 0.007 |
| 188.9 | A | 0.0047 0.1649 0.1039 | 0.000 | 0.019 | 0.007 | 0.012 | 0.000 | 0.001 | 0.009 |
| 191.7 | A | -0.0951 -0.1507 -0.0622 | 0.006 | 0.015 | 0.003 | 0.006 | 0.004 | 0.010 | 0.008 |
| 193.8 | A | -0.1219 0.2366 0.2972 | 0.010 | 0.037 | 0.058 | 0.046 | -0.024 | -0.019 | 0.035 |
| 197.7 | A | -0.0650 -0.0104 0.0137 | 0.003 | 0.000 | 0.000 | 0.000 | -0.001 | 0.000 | 0.001 |
| 198.8 | A | 0.2887 0.1638 -0.1930 | 0.052 | 0.017 | 0.023 | -0.020 | -0.035 | 0.029 | 0.031 |
| 202.7 | A | 0.1379 -0.0583 -0.0777 | 0.011 | 0.002 | 0.004 | 0.003 | -0.006 | -0.005 | 0.006 |
| 203.8 | A | 0.2597 0.1852 0.0052 | 0.040 | 0.020 | 0.000 | 0.001 | 0.001 | 0.028 | 0.020 |
| 205.6 | A | 0.2305 -0.0458 -0.0839 | 0.031 | 0.001 | 0.004 | 0.002 | -0.011 | -0.006 | 0.012 |
| 207.4 | A | 0.1223 -0.0028 0.0711 | 0.009 | 0.000 | 0.003 | 0.000 | 0.005 | 0.000 | 0.004 |
| 209.5 | A | -0.0333 0.1284 -0.1359 | 0.001 | 0.009 | 0.010 | -0.010 | 0.003 | -0.002 | 0.007 |
| 210.5 | A | 0.2160 -0.1138 0.0708 | 0.026 | 0.007 | 0.003 | -0.004 | 0.008 | -0.014 | 0.012 |
| 210.7 | A | -0.0323 0.1345 -0.1560 | 0.001 | 0.010 | 0.013 | -0.012 | 0.003 | -0.002 | 0.008 |
| 212.1 | A | -0.0883 -0.0959 0.0732 | 0.004 | 0.005 | 0.003 | -0.004 | -0.004 | 0.005 | 0.004 |
| 212.8 | A | 0.0190 0.0560 0.0286 | 0.000 | 0.002 | 0.000 | 0.001 | 0.000 | 0.001 | 0.001 |
| 214.7 | A | 0.2508 -0.3687 0.2828 | 0.034 | 0.072 | 0.043 | -0.056 | 0.038 | -0.049 | 0.050 |
| 214.8 | A | 0.0714 -0.1636 0.1506 | 0.003 | 0.014 | 0.012 | -0.013 | 0.006 | -0.006 | 0.010 |
| 216.4 | A | 0.4234 -0.4178 0.3766 | 0.094 | 0.092 | 0.074 | -0.083 | 0.084 | -0.093 | 0.087 |
| 220.3 | A | 0.1806 -0.1397 0.1120 | 0.017 | 0.010 | 0.006 | -0.008 | 0.010 | -0.013 | 0.011 |
| 222.9 | A | 0.0198 0.0466 -0.0051 | 0.000 | 0.001 | 0.000 | 0.000 | 0.000 | 0.000 | 0.000 |
| 223.0 | A | 0.1399 -0.2070 0.1441 | 0.010 | 0.021 | 0.010 | -0.015 | 0.010 | -0.014 | 0.014 |
| 224.4 | A | 0.0710 -0.0494 -0.0053 | 0.002 | 0.001 | 0.000 | 0.000 | 0.000 | -0.002 | 0.001 |
| 226.0 | A | -0.0726 0.0539 -0.0559 | 0.003 | 0.001 | 0.002 | -0.001 | 0.002 | -0.002 | 0.002 |
| 228.9 | A | -0.0368 0.1486 -0.1415 | 0.001 | 0.010 | 0.009 | -0.010 | 0.002 | -0.003 | 0.007 |
| 232.5 | A | -0.0698 -0.0550 0.1199 | 0.002 | 0.001 | 0.007 | -0.003 | -0.004 | 0.002 | 0.003 |
| 236.2 | A | -0.1338 0.0849 -0.0429 | 0.008 | 0.003 | 0.001 | -0.002 | 0.003 | -0.005 | 0.004 |
| 246.5 | A | 0.1066 -0.1352 0.0871 | 0.005 | 0.007 | 0.003 | -0.005 | 0.004 | -0.006 | 0.005 |

With ε∞, the static permittivity is:

```
 6.095   1.158  -0.795
 1.158   5.873   0.964
-0.795   0.964   6.531
```

Its principal values are 4.16, 7.11 and 7.22, with a mean of 6.17, of which the lattice gives 45%. It is the value at fixed cell shape, harmonic and at 0 K.

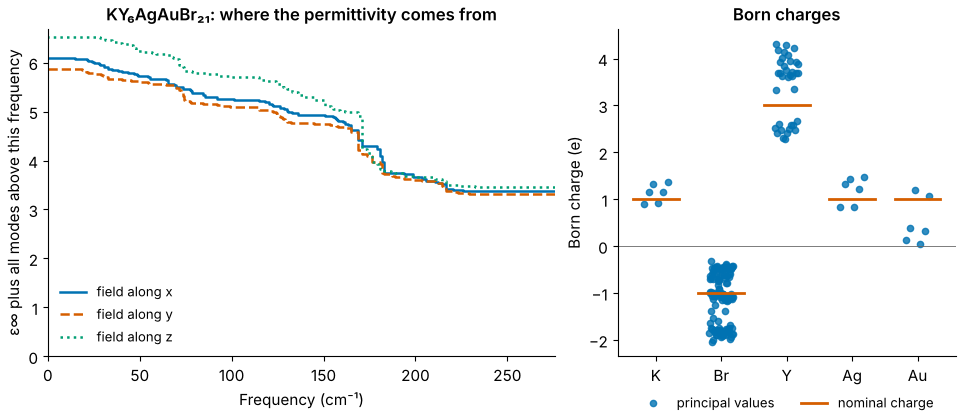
Left: the diagonal entries of the permittivity of ordering F2-1 (P1), as ε∞ plus what each real polar mode adds, summed from the highest mode down, so that they reach the static values at zero frequency. Right: the three principal values of the Born charge of each site, by element.

#### Longitudinal modes

A long longitudinal wave of polarisation carries its own field, which stiffens it. For a wave along the unit vector q, the dynamical matrix gains 4π(e²/4πε₀) (q·p)(q·p)′/(V q·ε∞·q) between any two polar modes. The table has the polar modes' frequencies in cm⁻¹, in order, without that field and for waves along each axis. A row needn't be one mode throughout, since the field mixes them.

| No field | q along x | q along y | q along z |
| --- | --- | --- | --- |
| 14.7 | 14.7 | 14.7 | 14.7 |
| 18.8 | 18.8 | 18.8 | 18.8 |
| 20.9 | 20.9 | 20.9 | 20.9 |
| 21.1 | 21.1 | 21.1 | 21.1 |
| 22.1 | 22.1 | 22.1 | 22.1 |
| 24.2 | 24.2 | 24.2 | 24.2 |
| 25.1 | 25.1 | 25.1 | 25.1 |
| 25.9 | 25.9 | 25.9 | 25.9 |
| 26.0 | 26.0 | 26.0 | 26.0 |
| 27.8 | 27.8 | 27.8 | 27.8 |
| 28.1 | 28.2 | 28.1 | 28.1 |
| 28.8 | 28.8 | 28.8 | 28.8 |
| 29.8 | 29.8 | 29.9 | 29.8 |
| 30.7 | 30.7 | 30.7 | 30.7 |
| 31.2 | 31.2 | 31.2 | 31.3 |
| 32.8 | 33.0 | 32.9 | 32.8 |
| 35.0 | 35.0 | 35.0 | 35.1 |
| 36.1 | 36.2 | 36.1 | 36.1 |
| 36.4 | 36.4 | 36.4 | 36.4 |
| 37.1 | 37.1 | 37.1 | 37.1 |
| 37.6 | 37.6 | 37.6 | 37.6 |
| 38.4 | 38.4 | 38.4 | 38.4 |
| 39.3 | 39.3 | 39.3 | 39.3 |
| 40.5 | 40.6 | 40.6 | 40.6 |
| 41.5 | 41.5 | 41.5 | 41.5 |
| 42.1 | 42.1 | 42.1 | 42.1 |
| 42.3 | 42.3 | 42.3 | 42.3 |
| 43.9 | 43.9 | 43.9 | 43.9 |
| 44.8 | 44.8 | 44.8 | 44.8 |
| 45.5 | 45.5 | 45.5 | 45.5 |
| 46.2 | 46.3 | 46.3 | 46.3 |
| 46.8 | 46.8 | 46.8 | 46.8 |
| 46.8 | 46.8 | 46.8 | 46.9 |
| 47.9 | 47.9 | 47.9 | 48.1 |
| 48.2 | 48.3 | 48.2 | 48.3 |
| 48.5 | 48.6 | 48.5 | 48.6 |
| 49.0 | 49.0 | 49.0 | 49.0 |
| 50.0 | 50.0 | 50.0 | 50.0 |
| 50.2 | 50.3 | 50.2 | 50.2 |
| 51.3 | 51.3 | 51.3 | 51.3 |
| 51.4 | 51.4 | 51.4 | 51.4 |
| 51.7 | 51.7 | 51.7 | 51.7 |
| 52.8 | 52.8 | 52.8 | 52.8 |
| 53.3 | 53.3 | 53.3 | 53.3 |
| 54.6 | 54.6 | 54.6 | 54.6 |
| 54.7 | 54.7 | 54.8 | 54.8 |
| 54.8 | 54.8 | 54.9 | 54.8 |
| 55.3 | 55.3 | 55.3 | 55.3 |
| 55.7 | 55.9 | 55.7 | 55.7 |
| 56.8 | 56.8 | 56.8 | 56.8 |
| 57.2 | 57.2 | 57.2 | 57.2 |
| 58.0 | 58.0 | 58.0 | 58.0 |
| 58.8 | 58.9 | 58.9 | 58.9 |
| 59.1 | 59.1 | 59.1 | 59.1 |
| 59.7 | 59.7 | 59.7 | 59.7 |
| 60.3 | 60.3 | 60.3 | 60.3 |
| 61.9 | 61.9 | 61.9 | 61.9 |
| 64.0 | 64.1 | 64.1 | 64.1 |
| 65.5 | 65.8 | 65.5 | 65.5 |
| 67.3 | 67.3 | 67.3 | 67.4 |
| 67.8 | 67.8 | 67.9 | 67.9 |
| 68.5 | 68.6 | 68.6 | 68.6 |
| 69.9 | 70.2 | 70.1 | 69.9 |
| 71.5 | 71.5 | 71.6 | 71.9 |
| 72.2 | 72.2 | 72.3 | 72.3 |
| 72.5 | 72.5 | 72.5 | 72.5 |
| 73.7 | 73.9 | 73.8 | 73.8 |
| 74.0 | 74.0 | 74.6 | 74.7 |
| 74.7 | 74.7 | 75.2 | 74.9 |
| 77.2 | 77.3 | 77.4 | 77.2 |
| 77.7 | 77.9 | 78.1 | 77.7 |
| 78.7 | 78.9 | 78.8 | 78.8 |
| 80.8 | 80.8 | 80.8 | 80.9 |
| 81.8 | 81.8 | 81.8 | 81.8 |
| 84.5 | 84.8 | 84.6 | 84.6 |
| 85.5 | 85.9 | 85.5 | 85.6 |
| 86.9 | 86.9 | 86.9 | 87.0 |
| 88.6 | 88.7 | 88.7 | 88.6 |
| 89.9 | 89.9 | 89.9 | 89.9 |
| 92.3 | 92.5 | 92.3 | 92.3 |
| 92.9 | 93.0 | 93.1 | 93.2 |
| 93.9 | 93.9 | 93.9 | 93.9 |
| 95.2 | 95.2 | 95.2 | 95.2 |
| 95.9 | 96.0 | 96.0 | 95.9 |
| 97.0 | 97.0 | 97.0 | 97.0 |
| 97.8 | 97.8 | 97.9 | 97.8 |
| 99.1 | 99.1 | 99.1 | 99.1 |
| 99.3 | 99.3 | 99.3 | 99.3 |
| 99.8 | 99.8 | 99.8 | 99.8 |
| 101.5 | 101.5 | 101.5 | 101.5 |
| 101.7 | 101.7 | 101.7 | 101.7 |
| 114.9 | 115.1 | 115.3 | 115.3 |
| 118.0 | 118.1 | 118.0 | 118.0 |
| 119.5 | 119.5 | 119.5 | 119.6 |
| 120.6 | 120.8 | 120.7 | 120.6 |
| 122.2 | 122.3 | 122.2 | 122.2 |
| 122.4 | 122.8 | 122.6 | 122.5 |
| 123.7 | 123.7 | 123.8 | 123.7 |
| 124.2 | 124.2 | 124.2 | 124.2 |
| 124.4 | 124.5 | 124.9 | 124.7 |
| 125.0 | 125.0 | 125.1 | 125.0 |
| 125.7 | 125.7 | 125.7 | 125.8 |
| 126.1 | 126.5 | 126.5 | 126.1 |
| 127.6 | 127.6 | 127.7 | 127.6 |
| 127.8 | 127.8 | 128.1 | 128.2 |
| 128.4 | 128.5 | 128.4 | 128.5 |
| 129.0 | 129.0 | 129.1 | 129.1 |
| 129.9 | 130.0 | 130.1 | 130.0 |
| 130.3 | 130.6 | 130.6 | 130.3 |
| 130.8 | 131.0 | 131.2 | 130.8 |
| 132.2 | 132.2 | 132.4 | 132.3 |
| 133.1 | 133.3 | 133.1 | 133.5 |
| 134.3 | 134.4 | 134.3 | 134.4 |
| 134.8 | 134.8 | 134.8 | 134.8 |
| 135.3 | 135.3 | 135.3 | 135.3 |
| 136.2 | 136.5 | 136.2 | 136.6 |
| 136.8 | 136.8 | 136.8 | 136.8 |
| 138.5 | 138.5 | 138.5 | 138.6 |
| 139.2 | 139.2 | 139.2 | 139.6 |
| 141.1 | 141.1 | 141.1 | 141.1 |
| 144.8 | 144.8 | 144.9 | 145.3 |
| 150.5 | 150.6 | 150.7 | 151.4 |
| 152.9 | 152.9 | 152.9 | 153.0 |
| 153.3 | 153.3 | 153.4 | 153.3 |
| 154.1 | 154.2 | 154.2 | 154.2 |
| 154.9 | 155.0 | 154.9 | 155.2 |
| 155.7 | 155.7 | 155.7 | 155.7 |
| 156.1 | 156.2 | 156.2 | 156.1 |
| 156.9 | 157.1 | 156.9 | 157.1 |
| 157.2 | 157.3 | 157.2 | 157.3 |
| 157.7 | 157.9 | 157.9 | 157.7 |
| 158.2 | 158.3 | 158.3 | 158.2 |
| 159.0 | 159.0 | 159.0 | 159.0 |
| 160.0 | 160.0 | 160.1 | 160.1 |
| 160.8 | 160.8 | 160.8 | 160.8 |
| 161.7 | 161.7 | 161.7 | 161.7 |
| 161.8 | 162.2 | 161.9 | 161.9 |
| 163.5 | 163.5 | 163.5 | 163.5 |
| 164.9 | 165.5 | 165.4 | 165.0 |
| 165.7 | 165.9 | 165.7 | 165.7 |
| 169.0 | 170.1 | 170.4 | 169.2 |
| 171.0 | 173.1 | 172.8 | 173.1 |
| 173.5 | 173.6 | 174.2 | 175.0 |
| 175.1 | 175.1 | 175.1 | 175.1 |
| 176.1 | 176.2 | 178.0 | 178.6 |
| 179.3 | 179.4 | 179.4 | 179.9 |
| 180.6 | 181.1 | 180.8 | 181.7 |
| 181.8 | 182.3 | 182.8 | 182.5 |
| 182.9 | 186.7 | 186.0 | 186.5 |
| 186.7 | 187.5 | 187.2 | 187.3 |
| 187.5 | 188.9 | 188.5 | 188.7 |
| 188.9 | 191.3 | 190.8 | 191.3 |
| 191.7 | 192.9 | 192.6 | 192.0 |
| 193.8 | 194.8 | 196.8 | 197.6 |
| 197.7 | 197.8 | 197.7 | 197.8 |
| 198.8 | 200.6 | 200.1 | 202.0 |
| 202.7 | 202.9 | 202.8 | 203.6 |
| 203.8 | 204.7 | 204.7 | 203.8 |
| 205.6 | 206.9 | 205.6 | 205.9 |
| 207.4 | 208.3 | 207.4 | 207.5 |
| 209.5 | 209.5 | 209.7 | 209.8 |
| 210.5 | 210.7 | 210.6 | 210.5 |
| 210.7 | 211.4 | 211.0 | 211.3 |
| 212.1 | 212.3 | 212.2 | 212.2 |
| 212.8 | 212.8 | 212.8 | 212.8 |
| 214.7 | 214.8 | 214.8 | 214.8 |
| 214.8 | 215.2 | 215.5 | 215.4 |
| 216.4 | 219.8 | 219.9 | 220.0 |
| 220.3 | 222.5 | 222.0 | 222.4 |
| 222.9 | 222.9 | 222.9 | 222.9 |
| 223.0 | 224.3 | 224.4 | 224.4 |
| 224.4 | 225.8 | 225.9 | 225.8 |
| 226.0 | 228.8 | 227.8 | 227.4 |
| 228.9 | 231.1 | 232.1 | 231.2 |
| 232.5 | 233.3 | 234.0 | 235.2 |
| 236.2 | 238.1 | 237.2 | 236.7 |
| 246.5 | 247.1 | 247.4 | 246.9 |

The Lyddane–Sachs–Teller relation checks the bookkeeping: the product of the squared frequencies with the field, over that without it, has to equal ε(0)/ε∞ along q. Along x the product is 1.808, and 6.095/3.371 = 1.808. Along y the product is 1.773, and 5.873/3.313 = 1.773. Along z the product is 1.887, and 6.531/3.462 = 1.887.

Over all directions the highest polar vibration reaches 248 cm⁻¹, against 246 without the field.

#### Error bars

The mean of ε∞ is 3.38 ± 0.01. Worked out again, it changes by 0.003 with ε∞ raised by the program's estimate of its error.

The mean static permittivity is 6.17 ± 0.02. Worked out again, it changes by 0.007 with every frequency raised by 0.10%, as the tests moved the first frozen mode, with its noise added in quadrature; by 0.010 with the Born charges raised by the program's estimate of their error; by 0.003 with ε∞ raised by the program's estimate of its error. In quadrature those give 0.012.

The error bars are numerical, and rounded up. They leave out the functional's own error, which is usually the larger, and all effects of temperature.

### Ordering F2-2 (P1)

#### The electrons' response

A steady field polarises the electrons while the nuclei stay where they are. Density-functional perturbation theory gives that response, local fields included, here in r²SCAN in our DFT code, starting from a mesh of 2×2×2 k-points. The cell is the one that was relaxed for the vibrations, in r²SCAN+rVV10, and the axes are its Cartesian ones. The gap in this run is 3.19 eV.

It returned the following, as our script lays it out, with the sites numbered from 0 in the order K1, K2, Br1, Br2, Br3, Br4, Br5, Br6, Br7, Br8, Br9, Br10, Br11, Br12, Br13, Br14, Br15, Br16, Br17, Br18, Br19, Br20, Br21, Br22, Br23, Br24, Br25, Br26, Br27, Br28, Br29, Br30, Br31, Br32, Br33, Br34, Br35, Br36, Br37, Br38, Br39, Br40, Br41, Br42, Y1, Y2, Y3, Y4, Y5, Y6, Y7, Y8, Y9, Y10, Y11, Y12, Ag1, Ag2, Au1, Au2.

```
  ε∞ (high-frequency dielectric tensor):
        3.361336     0.140566    -0.082481
        0.140566     3.308148     0.103439
       -0.082481     0.103439     3.428635
  Born effective charges Z* (e; rows j = field, columns β = displacement):
    site 0:
          1.179162     0.181403    -0.136625
          0.231246     0.970241     0.075808
         -0.108563     0.022070     1.241377
    site 1:
          1.078233     0.142349    -0.163007
          0.147859     1.002934     0.063180
         -0.150801     0.027305     1.279435
    site 2:
         -0.794226    -0.236071     0.190361
         -0.249595    -1.577000     0.064620
          0.205293     0.099369    -1.104000
    site 3:
         -1.329482     0.272678     0.379595
          0.289725    -0.940490    -0.221252
          0.340252    -0.193635    -1.076394
    site 4:
         -0.806823     0.310525     0.275033
          0.236966    -0.558048     0.019045
          0.480447    -0.103876    -1.083675
    site 5:
         -0.868742    -0.291063     0.201863
         -0.305370    -1.558867     0.321489
          0.210311     0.325184    -0.878322
    site 6:
         -1.011422    -0.599915    -0.358187
         -0.628115    -1.402418    -0.103418
         -0.356461    -0.148289    -0.971654
    site 7:
         -1.182773     0.085947     0.226536
          0.028127    -0.659959    -0.322090
          0.263370    -0.348565    -1.619529
    site 8:
         -1.075701    -0.437471    -0.043690
         -0.372954    -1.157954    -0.108524
         -0.121280    -0.083356    -1.105148
    site 9:
         -1.026371     0.195402     0.163646
          0.222701    -0.688639    -0.488390
          0.118029    -0.486192    -1.847790
    site 10:
         -1.122790    -0.508259    -0.189331
         -0.464110    -1.290916    -0.116600
         -0.194589    -0.105231    -1.107511
    site 11:
         -1.250687     0.179618     0.084471
          0.196790    -0.670945    -0.439119
          0.065206    -0.404697    -1.619877
    site 12:
         -0.937509    -0.545628    -0.356546
         -0.568162    -1.323823    -0.125506
         -0.360831    -0.145984    -1.097018
    site 13:
         -1.017020     0.110272     0.125157
          0.125825    -0.703406    -0.366673
          0.089216    -0.371792    -1.746307
    site 14:
         -1.368216    -0.213480     0.613008
         -0.222560    -1.096493     0.222652
          0.627937     0.219235    -0.859930
    site 15:
         -1.360878    -0.169406     0.595380
         -0.167101    -1.147126     0.254615
          0.624714     0.235721    -0.866222
    site 16:
         -1.016104    -0.559866     0.028044
         -0.472555    -1.466348     0.119780
          0.008072     0.032953    -0.904342
    site 17:
         -1.299261     0.082316     0.226258
          0.047959    -0.909626    -0.114874
          0.341534    -0.183919    -1.123135
    site 18:
         -1.353694     0.289917     0.358888
          0.340975    -0.979962    -0.212152
          0.336110    -0.216722    -1.014686
    site 19:
         -1.058076    -0.342198     0.279087
         -0.247398    -1.385342     0.196321
          0.264105     0.260892    -0.941467
    site 20:
         -0.912270    -0.488079    -0.361930
         -0.517022    -1.273526    -0.132671
         -0.307834    -0.104791    -1.167847
    site 21:
         -1.058994     0.133576     0.129612
          0.152364    -0.715546    -0.399106
          0.150284    -0.408254    -1.676296
    site 22:
         -1.126813    -0.665801    -0.346490
         -0.628016    -1.337540    -0.063230
         -0.333543    -0.087807    -0.929281
    site 23:
         -1.159683     0.162963     0.081595
          0.164978    -0.652143    -0.452527
          0.067998    -0.403824    -1.622589
    site 24:
         -0.977853    -0.542446    -0.237649
         -0.505003    -1.275762    -0.074979
         -0.254327    -0.060825    -1.062353
    site 25:
         -0.931025     0.139295     0.109699
          0.197489    -0.656966    -0.527344
          0.119777    -0.519533    -1.862412
    site 26:
         -1.016484    -0.614581    -0.352353
         -0.638451    -1.384644    -0.092708
         -0.304731    -0.114810    -1.019520
    site 27:
         -1.212041    -0.053242     0.197006
         -0.123897    -0.797737    -0.337274
          0.279311    -0.291150    -1.495250
    site 28:
         -1.375808    -0.171899     0.596695
         -0.158408    -1.170208     0.270144
          0.640627     0.259600    -0.878065
    site 29:
         -1.415515    -0.187104     0.631839
         -0.210316    -1.089440     0.228767
          0.664605     0.232602    -0.866913
    site 30:
         -1.031286    -0.437190     0.043052
         -0.245651    -1.011088     0.112020
         -0.045196     0.060842    -0.422521
    site 31:
         -0.826447     0.189761     0.314556
          0.101111    -0.763494     0.136389
          0.367791    -0.106579    -0.619606
    site 32:
         -1.302387     0.023669     0.418788
         -0.138775    -1.028420    -0.184475
          0.414677    -0.362676    -1.200006
    site 33:
         -0.887311    -0.270688     0.094651
         -0.018816    -1.038672     0.071279
          0.132007    -0.017517    -0.483681
    site 34:
         -0.972595    -0.576345    -0.396562
         -0.573363    -1.336445    -0.151594
         -0.400137    -0.188172    -1.180584
    site 35:
         -1.169381     0.051850     0.072977
          0.019540    -0.888959    -0.248588
          0.039778    -0.303490    -1.473216
    site 36:
         -0.945292    -0.415743    -0.235773
         -0.443526    -1.311439    -0.044855
         -0.263032    -0.063204    -1.121775
    site 37:
         -1.011609     0.098292     0.002779
          0.160083    -0.686191    -0.486604
          0.022695    -0.438142    -1.599329
    site 38:
         -0.982702    -0.492456    -0.274797
         -0.493873    -1.296128    -0.088878
         -0.308278    -0.145658    -1.133516
    site 39:
         -1.058425     0.185940     0.024110
          0.233283    -0.749193    -0.483556
          0.020802    -0.457251    -1.561686
    site 40:
         -0.942988    -0.478221    -0.427750
         -0.529066    -1.307916    -0.155013
         -0.412035    -0.135124    -1.214562
    site 41:
         -1.047975     0.230945     0.032381
          0.247036    -0.689346    -0.430533
          0.037820    -0.379646    -1.511014
    site 42:
         -1.430956    -0.163270     0.567557
         -0.146901    -1.181041     0.204724
          0.585226     0.228343    -0.776661
    site 43:
         -1.413868    -0.222897     0.586854
         -0.192083    -1.205970     0.188256
          0.596642     0.202499    -0.790926
    site 44:
          3.039045     0.404018    -0.480469
          0.284109     3.302356     0.379672
         -0.470147     0.547806     3.862807
    site 45:
          3.510767     0.755131    -0.430426
          0.616215     3.457789     0.472686
         -0.373849     0.736557     3.348553
    site 46:
          3.288687     0.514935    -0.308446
          0.513469     3.112589     0.339093
         -0.270258     0.245739     3.846729
    site 47:
          3.406194     0.563205    -0.356919
          0.594344     3.052049     0.263714
         -0.446011     0.273717     3.613271
    site 48:
          3.667410     0.724343    -0.422129
          0.714035     3.323591     0.411042
         -0.490316     0.553843     3.244015
    site 49:
          2.972897     0.289649    -0.345721
          0.249859     3.228201     0.453317
         -0.717742     0.564353     3.892026
    site 50:
          3.545685     0.599762    -0.409063
          0.674365     2.934420     0.227780
         -0.461851     0.169908     3.655337
    site 51:
          3.342099     0.541540    -0.284149
          0.532256     3.097469     0.374918
         -0.290146     0.356906     3.877636
    site 52:
          2.948642     0.212855    -0.187011
          0.175642     3.498602     0.456734
         -0.187265     0.417493     3.379332
    site 53:
          3.282838     0.477407    -0.185681
          0.274709     3.684980     0.559923
         -0.063777     0.801623     3.220602
    site 54:
          3.457209     0.667731    -0.243131
          0.595997     3.245051     0.355206
         -0.239911     0.333636     3.323904
    site 55:
          3.603349     0.592848    -0.258245
          0.578311     3.136118     0.281750
         -0.236543     0.178460     3.293393
    site 56:
          1.436945     0.286330    -0.058044
          0.341263     1.104363     0.138983
         -0.078566     0.073246     1.261191
    site 57:
          1.147218     0.292632    -0.110623
          0.264736     1.120261     0.092856
         -0.095417     0.075400     1.196698
    site 58:
          1.078947    -0.182289     0.227575
         -0.178478     0.403746     0.028242
          0.208081     0.089017     0.328410
    site 59:
          0.104156    -0.123499     0.081696
         -0.113804     0.690413    -0.412470
          0.020718    -0.243607     0.771900
  Z* charge neutrality: 0.01478440 e pre-enforcement
  ε∞ is read to err by 0.002747, Z* by 0.006045 e
```

This build chooses its own k-points for the field. Its relative estimates, times the values, put the error of ε∞ at 0.00275 and that of the charges at 0.00605 e.

The principal values of the electronic permittivity ε∞ are 3.133, 3.477 and 3.488, with a mean of 3.366. Their square roots, 1.770, 1.865 and 1.868, are the refractive indices well below the gap and above the vibrations.

#### Born charges

A Born charge Z*(αβ) is the dipole along α that appears for each Å that the atom moves along β, which is also the force along β in a field along α. The charges have to sum to zero over the cell. Our DFT code's raw ones missed that by 0.015 e, which it took off itself. The printed tensors come to the following in e, for one atom of each site:

| Site | Atoms | Mean | Principal values of the symmetric part |
| --- | --- | --- | --- |
| K1 | 1 | 1.130 | 0.82 1.21 1.37 |
| K2 | 1 | 1.120 | 0.85 1.14 1.37 |
| Br1 | 1 | -1.158 | -1.68 -1.14 -0.66 |
| Br2 | 1 | -1.115 | -1.74 -0.82 -0.79 |
| Br3 | 1 | -0.816 | -1.39 -0.72 -0.33 |
| Br4 | 1 | -1.102 | -1.82 -0.82 -0.67 |
| Br5 | 1 | -1.128 | -1.95 -0.97 -0.46 |
| Br6 | 1 | -1.154 | -1.82 -1.09 -0.55 |
| Br7 | 1 | -1.113 | -1.56 -1.07 -0.71 |
| Br8 | 1 | -1.188 | -2.07 -1.03 -0.47 |
| Br9 | 1 | -1.174 | -1.77 -1.06 -0.70 |
| Br10 | 1 | -1.181 | -1.81 -1.25 -0.48 |
| Br11 | 1 | -1.119 | -1.86 -1.04 -0.46 |
| Br12 | 1 | -1.156 | -1.89 -1.01 -0.57 |
| Br13 | 1 | -1.108 | -1.90 -0.99 -0.44 |
| Br14 | 1 | -1.125 | -1.88 -1.06 -0.44 |
| Br15 | 1 | -1.129 | -1.81 -0.90 -0.67 |
| Br16 | 1 | -1.111 | -1.54 -0.98 -0.81 |
| Br17 | 1 | -1.116 | -1.76 -0.81 -0.78 |
| Br18 | 1 | -1.128 | -1.71 -0.95 -0.72 |
| Br19 | 1 | -1.118 | -1.77 -1.09 -0.49 |
| Br20 | 1 | -1.150 | -1.86 -1.03 -0.55 |
| Br21 | 1 | -1.131 | -1.96 -0.96 -0.47 |
| Br22 | 1 | -1.145 | -1.81 -1.16 -0.47 |
| Br23 | 1 | -1.105 | -1.73 -1.05 -0.53 |
| Br24 | 1 | -1.150 | -2.08 -0.94 -0.43 |
| Br25 | 1 | -1.140 | -1.94 -1.01 -0.47 |
| Br26 | 1 | -1.168 | -1.70 -1.18 -0.63 |
| Br27 | 1 | -1.141 | -1.91 -1.08 -0.44 |
| Br28 | 1 | -1.124 | -1.95 -1.00 -0.43 |
| Br29 | 1 | -0.822 | -1.37 -0.69 -0.40 |
| Br30 | 1 | -0.737 | -1.11 -0.75 -0.34 |
| Br31 | 1 | -1.177 | -1.70 -1.17 -0.66 |
| Br32 | 1 | -0.803 | -1.14 -0.82 -0.45 |
| Br33 | 1 | -1.163 | -1.95 -1.07 -0.47 |
| Br34 | 1 | -1.177 | -1.59 -1.16 -0.78 |
| Br35 | 1 | -1.126 | -1.66 -1.12 -0.60 |
| Br36 | 1 | -1.099 | -1.80 -1.03 -0.47 |
| Br37 | 1 | -1.137 | -1.77 -1.07 -0.57 |
| Br38 | 1 | -1.123 | -1.79 -1.10 -0.48 |
| Br39 | 1 | -1.155 | -1.87 -1.11 -0.48 |
| Br40 | 1 | -1.083 | -1.70 -1.10 -0.45 |
| Br41 | 1 | -1.130 | -1.86 -1.11 -0.42 |
| Br42 | 1 | -1.137 | -1.89 -1.10 -0.43 |
| Y1 | 1 | 3.401 | 2.49 3.53 4.19 |
| Y2 | 1 | 3.439 | 2.30 3.81 4.20 |
| Y3 | 1 | 3.416 | 2.55 3.72 3.98 |
| Y4 | 1 | 3.357 | 2.44 3.66 3.97 |
| Y5 | 1 | 3.412 | 2.29 3.70 4.24 |
| Y6 | 1 | 3.364 | 2.44 3.38 4.27 |
| Y7 | 1 | 3.378 | 2.40 3.60 4.13 |
| Y8 | 1 | 3.439 | 2.51 3.77 4.04 |
| Y9 | 1 | 3.276 | 2.70 3.24 3.88 |
| Y10 | 1 | 3.396 | 2.58 3.37 4.23 |
| Y11 | 1 | 3.342 | 2.50 3.53 3.99 |
| Y12 | 1 | 3.344 | 2.59 3.44 4.01 |
| Ag1 | 1 | 1.267 | 0.87 1.30 1.63 |
| Ag2 | 1 | 1.155 | 0.81 1.24 1.41 |
| Au1 | 1 | 0.604 | 0.21 0.43 1.17 |
| Au2 | 1 | 0.522 | 0.08 0.41 1.08 |

The mean Born charges are +1.13 on K (nominally +1), -1.10 on Br (nominally -1), +3.38 on Y (nominally +3), +1.21 on Ag (nominally +1) and +0.56 on Au (nominally +1). A Born charge differs from the ion's own charge because electrons shift along the bonds as their lengths change. The nominal charges are only those assumed for the formula, and needn't be the ions' own.

#### The lattice's part

In a slow field the ions move too, along the modes that were calculated for the vibrations at Γ. A mode with the mass-weighted eigenvector e has the dipole p(α) = Σ Z*(αβ) e(β)/√m, summed over the atoms, and adds 4π(e²/4πε₀) p(α) p(β)/(V ω²) to the permittivity, where e²/4πε₀ = 14.400 eV Å.

For the mode that adds most, at 171 cm⁻¹ (A), |p|² is 1.13067 e²/amu, ω² is 0.10693 eV/Å²/amu and V is 2009.84 Å³. So it adds 4π × 14.400 × 1.13067/(2009.84 × 0.10693) = 0.952 to the trace, or 0.317 to the mean. All the real modes that carry a dipole follow.

| cm⁻¹ | Symmetry | Dipole p (e/√amu) | Δε xx | yy | zz | yz | xz | xy | Mean |
| --- | --- | --- | --- | --- | --- | --- | --- | --- | --- |
| 12.4 | A | 0.0065 0.0027 0.0057 | 0.007 | 0.001 | 0.005 | 0.002 | 0.006 | 0.003 | 0.004 |
| 16.1 | A | -0.0087 0.0176 -0.0026 | 0.007 | 0.030 | 0.001 | -0.004 | 0.002 | -0.015 | 0.012 |
| 16.9 | A | -0.0087 0.0046 0.0038 | 0.007 | 0.002 | 0.001 | 0.001 | -0.003 | -0.003 | 0.003 |
| 20.0 | A | 0.0339 0.0092 -0.0043 | 0.071 | 0.005 | 0.001 | -0.002 | -0.009 | 0.019 | 0.026 |
| 21.0 | A | -0.0179 -0.0012 0.0080 | 0.018 | 0.000 | 0.004 | -0.001 | -0.008 | 0.001 | 0.007 |
| 22.3 | A | -0.0103 -0.0316 -0.0112 | 0.005 | 0.049 | 0.006 | 0.017 | 0.006 | 0.016 | 0.020 |
| 24.2 | A | 0.0031 -0.0135 -0.0108 | 0.000 | 0.008 | 0.005 | 0.006 | -0.001 | -0.002 | 0.004 |
| 25.5 | A | -0.0172 -0.0168 0.0026 | 0.011 | 0.011 | 0.000 | -0.002 | -0.002 | 0.011 | 0.007 |
| 26.8 | A | -0.0254 -0.0139 0.0226 | 0.022 | 0.007 | 0.017 | -0.011 | -0.020 | 0.012 | 0.015 |
| 27.9 | A | -0.0008 0.0092 0.0166 | 0.000 | 0.003 | 0.009 | 0.005 | 0.000 | 0.000 | 0.004 |
| 28.3 | A | 0.0048 0.0055 -0.0021 | 0.001 | 0.001 | 0.000 | 0.000 | 0.000 | 0.001 | 0.001 |
| 28.8 | A | -0.0035 -0.0158 0.0126 | 0.000 | 0.007 | 0.005 | -0.006 | -0.001 | 0.002 | 0.004 |
| 29.5 | A | -0.0281 -0.0081 0.0158 | 0.022 | 0.002 | 0.007 | -0.004 | -0.012 | 0.006 | 0.010 |
| 30.3 | A | -0.0204 0.0066 0.0056 | 0.011 | 0.001 | 0.001 | 0.001 | -0.003 | -0.004 | 0.004 |
| 30.8 | A | -0.0259 -0.0089 0.0147 | 0.017 | 0.002 | 0.006 | -0.003 | -0.010 | 0.006 | 0.008 |
| 33.6 | A | -0.0019 -0.0283 -0.0099 | 0.000 | 0.017 | 0.002 | 0.006 | 0.000 | 0.001 | 0.007 |
| 34.0 | A | 0.0280 0.0087 0.0096 | 0.017 | 0.002 | 0.002 | 0.002 | 0.006 | 0.005 | 0.007 |
| 34.5 | A | -0.0484 -0.0126 0.0159 | 0.048 | 0.003 | 0.005 | -0.004 | -0.016 | 0.013 | 0.019 |
| 35.4 | A | -0.0293 -0.0121 0.0406 | 0.017 | 0.003 | 0.032 | -0.010 | -0.023 | 0.007 | 0.017 |
| 36.6 | A | 0.0014 0.0032 -0.0055 | 0.000 | 0.000 | 0.001 | 0.000 | 0.000 | 0.000 | 0.000 |
| 37.8 | A | -0.0079 0.0056 0.0235 | 0.001 | 0.001 | 0.009 | 0.002 | -0.003 | -0.001 | 0.004 |
| 38.9 | A | 0.0305 0.0093 -0.0439 | 0.015 | 0.001 | 0.031 | -0.007 | -0.022 | 0.005 | 0.016 |
| 39.3 | A | 0.0056 0.0017 0.0172 | 0.001 | 0.000 | 0.005 | 0.000 | 0.002 | 0.000 | 0.002 |
| 39.7 | A | 0.0279 -0.0274 -0.0393 | 0.012 | 0.012 | 0.024 | 0.017 | -0.017 | -0.012 | 0.016 |
| 41.1 | A | -0.0144 0.0040 0.0388 | 0.003 | 0.000 | 0.022 | 0.002 | -0.008 | -0.001 | 0.008 |
| 42.1 | A | 0.0066 0.0154 -0.0230 | 0.001 | 0.003 | 0.007 | -0.005 | -0.002 | 0.001 | 0.004 |
| 43.1 | A | 0.0059 -0.0136 0.0053 | 0.000 | 0.002 | 0.000 | -0.001 | 0.000 | -0.001 | 0.001 |
| 43.8 | A | -0.0179 -0.0197 -0.0098 | 0.004 | 0.005 | 0.001 | 0.002 | 0.002 | 0.005 | 0.003 |
| 44.7 | A | 0.0342 0.0039 -0.0548 | 0.014 | 0.000 | 0.037 | -0.003 | -0.023 | 0.002 | 0.017 |
| 45.5 | A | -0.0058 0.0032 -0.0454 | 0.000 | 0.000 | 0.024 | -0.002 | 0.003 | 0.000 | 0.008 |
| 45.8 | A | 0.0017 0.0221 -0.0178 | 0.000 | 0.006 | 0.004 | -0.005 | 0.000 | 0.000 | 0.003 |
| 46.0 | A | -0.0470 -0.0135 0.0239 | 0.026 | 0.002 | 0.007 | -0.004 | -0.013 | 0.007 | 0.011 |
| 47.0 | A | 0.0322 -0.0135 0.0093 | 0.011 | 0.002 | 0.001 | -0.001 | 0.003 | -0.005 | 0.005 |
| 47.3 | A | 0.0244 0.0059 -0.0348 | 0.006 | 0.000 | 0.013 | -0.002 | -0.009 | 0.002 | 0.007 |
| 47.9 | A | 0.0141 -0.0380 -0.0310 | 0.002 | 0.015 | 0.010 | 0.013 | -0.005 | -0.006 | 0.009 |
| 48.2 | A | 0.0034 -0.0178 0.0017 | 0.000 | 0.003 | 0.000 | 0.000 | 0.000 | -0.001 | 0.001 |
| 48.8 | A | 0.0255 0.0054 -0.0229 | 0.007 | 0.000 | 0.005 | -0.001 | -0.006 | 0.001 | 0.004 |
| 49.2 | A | -0.0090 0.0202 -0.0142 | 0.001 | 0.004 | 0.002 | -0.003 | 0.001 | -0.002 | 0.002 |
| 50.1 | A | 0.0177 -0.0191 -0.0040 | 0.003 | 0.004 | 0.000 | 0.001 | -0.001 | -0.003 | 0.002 |
| 50.8 | A | 0.0219 -0.0129 -0.0267 | 0.005 | 0.002 | 0.007 | 0.003 | -0.006 | -0.003 | 0.004 |
| 51.1 | A | 0.0057 -0.0255 0.0211 | 0.000 | 0.006 | 0.004 | -0.005 | 0.001 | -0.001 | 0.004 |
| 51.3 | A | -0.0002 0.0058 0.0359 | 0.000 | 0.000 | 0.012 | 0.002 | 0.000 | 0.000 | 0.004 |
| 52.6 | A | -0.0304 -0.0226 0.0113 | 0.008 | 0.005 | 0.001 | -0.002 | -0.003 | 0.006 | 0.005 |
| 53.4 | A | -0.0271 0.0053 -0.0217 | 0.006 | 0.000 | 0.004 | -0.001 | 0.005 | -0.001 | 0.004 |
| 53.6 | A | -0.0378 0.0149 0.0512 | 0.012 | 0.002 | 0.022 | 0.006 | -0.016 | -0.005 | 0.012 |
| 54.2 | A | 0.0068 -0.0164 0.0038 | 0.000 | 0.002 | 0.000 | -0.001 | 0.000 | -0.001 | 0.001 |
| 55.0 | A | -0.0122 -0.0103 0.0007 | 0.001 | 0.001 | 0.000 | 0.000 | 0.000 | 0.001 | 0.001 |
| 55.5 | A | -0.0056 0.0304 0.0284 | 0.000 | 0.007 | 0.006 | 0.007 | -0.001 | -0.001 | 0.005 |
| 56.5 | A | 0.0478 0.0037 -0.0138 | 0.017 | 0.000 | 0.001 | 0.000 | -0.005 | 0.001 | 0.006 |
| 57.1 | A | -0.0390 -0.0145 -0.0121 | 0.011 | 0.002 | 0.001 | 0.001 | 0.004 | 0.004 | 0.005 |
| 57.7 | A | -0.0205 -0.0043 0.0308 | 0.003 | 0.000 | 0.007 | -0.001 | -0.005 | 0.001 | 0.003 |
| 58.8 | A | -0.0072 0.0344 0.0204 | 0.000 | 0.008 | 0.003 | 0.005 | -0.001 | -0.002 | 0.004 |
| 59.4 | A | 0.0028 -0.0262 -0.0007 | 0.000 | 0.005 | 0.000 | 0.000 | 0.000 | -0.001 | 0.002 |
| 60.3 | A | -0.0427 0.0049 0.0334 | 0.012 | 0.000 | 0.008 | 0.001 | -0.010 | -0.001 | 0.007 |
| 61.3 | A | 0.0000 0.0343 0.0027 | 0.000 | 0.008 | 0.000 | 0.001 | 0.000 | 0.000 | 0.003 |
| 62.6 | A | 0.0119 0.0215 0.0170 | 0.001 | 0.003 | 0.002 | 0.002 | 0.001 | 0.002 | 0.002 |
| 63.4 | A | -0.0173 0.0295 -0.0140 | 0.002 | 0.005 | 0.001 | -0.003 | 0.001 | -0.003 | 0.003 |
| 64.4 | A | -0.0691 -0.0259 0.0478 | 0.028 | 0.004 | 0.014 | -0.007 | -0.020 | 0.011 | 0.015 |
| 65.9 | A | -0.1131 -0.0452 0.0572 | 0.072 | 0.012 | 0.018 | -0.015 | -0.037 | 0.029 | 0.034 |
| 67.0 | A | 0.0328 0.0013 -0.0690 | 0.006 | 0.000 | 0.026 | 0.000 | -0.012 | 0.000 | 0.011 |
| 68.0 | A | -0.0233 0.0073 0.0372 | 0.003 | 0.000 | 0.007 | 0.001 | -0.005 | -0.001 | 0.003 |
| 69.2 | A | -0.0120 -0.0872 -0.0884 | 0.001 | 0.039 | 0.040 | 0.039 | 0.005 | 0.005 | 0.027 |
| 71.4 | A | -0.0446 0.0185 0.0610 | 0.010 | 0.002 | 0.018 | 0.005 | -0.013 | -0.004 | 0.010 |
| 72.1 | A | 0.0038 0.0593 0.1057 | 0.000 | 0.017 | 0.053 | 0.030 | 0.002 | 0.001 | 0.023 |
| 72.8 | A | 0.0910 0.1152 0.0407 | 0.038 | 0.061 | 0.008 | 0.022 | 0.017 | 0.048 | 0.036 |
| 73.0 | A | 0.0071 -0.1066 -0.1470 | 0.000 | 0.052 | 0.099 | 0.072 | -0.005 | -0.003 | 0.051 |
| 73.6 | A | 0.0129 0.1068 0.0970 | 0.001 | 0.052 | 0.043 | 0.047 | 0.006 | 0.006 | 0.032 |
| 75.4 | A | 0.0642 0.0323 -0.0239 | 0.018 | 0.004 | 0.002 | -0.003 | -0.007 | 0.009 | 0.008 |
| 77.5 | A | -0.0058 -0.0581 -0.0476 | 0.000 | 0.014 | 0.009 | 0.011 | 0.001 | 0.001 | 0.008 |
| 78.0 | A | -0.0649 0.0168 0.0329 | 0.017 | 0.001 | 0.004 | 0.002 | -0.009 | -0.004 | 0.007 |
| 79.2 | A | -0.0360 -0.0097 0.0087 | 0.005 | 0.000 | 0.000 | 0.000 | -0.001 | 0.001 | 0.002 |
| 80.4 | A | -0.0814 -0.1172 -0.0299 | 0.025 | 0.052 | 0.003 | 0.013 | 0.009 | 0.036 | 0.027 |
| 81.4 | A | -0.0110 0.0317 0.0440 | 0.000 | 0.004 | 0.007 | 0.005 | -0.002 | -0.001 | 0.004 |
| 81.8 | A | -0.0121 -0.0816 -0.0372 | 0.001 | 0.024 | 0.005 | 0.011 | 0.002 | 0.004 | 0.010 |
| 82.6 | A | -0.0641 -0.1176 -0.0060 | 0.015 | 0.050 | 0.000 | 0.003 | 0.001 | 0.027 | 0.021 |
| 84.5 | A | 0.1163 0.0161 -0.1236 | 0.046 | 0.001 | 0.052 | -0.007 | -0.049 | 0.006 | 0.033 |
| 86.1 | A | -0.0223 -0.0455 -0.0758 | 0.002 | 0.007 | 0.019 | 0.011 | 0.006 | 0.003 | 0.009 |
| 87.7 | A | 0.1122 0.0085 -0.0908 | 0.040 | 0.000 | 0.026 | -0.002 | -0.032 | 0.003 | 0.022 |
| 89.6 | A | -0.0063 0.0265 0.0228 | 0.000 | 0.002 | 0.002 | 0.002 | 0.000 | -0.001 | 0.001 |
| 90.9 | A | 0.0377 0.0737 -0.0612 | 0.004 | 0.016 | 0.011 | -0.013 | -0.007 | 0.008 | 0.010 |
| 91.3 | A | 0.0048 0.0116 0.0261 | 0.000 | 0.000 | 0.002 | 0.001 | 0.000 | 0.000 | 0.001 |
| 91.9 | A | 0.0656 0.0441 -0.0626 | 0.012 | 0.006 | 0.011 | -0.008 | -0.012 | 0.008 | 0.010 |
| 93.4 | A | -0.0992 -0.0200 0.1088 | 0.028 | 0.001 | 0.033 | -0.006 | -0.030 | 0.006 | 0.021 |
| 95.1 | A | 0.0179 0.0717 -0.0192 | 0.001 | 0.014 | 0.001 | -0.004 | -0.001 | 0.003 | 0.005 |
| 96.2 | A | -0.0299 -0.0006 0.0081 | 0.002 | 0.000 | 0.000 | 0.000 | -0.001 | 0.000 | 0.001 |
| 97.2 | A | -0.0244 0.0164 0.0394 | 0.002 | 0.001 | 0.004 | 0.002 | -0.002 | -0.001 | 0.002 |
| 97.9 | A | -0.0687 -0.0137 0.0327 | 0.012 | 0.000 | 0.003 | -0.001 | -0.006 | 0.002 | 0.005 |
| 99.2 | A | -0.0213 -0.0340 -0.0064 | 0.001 | 0.003 | 0.000 | 0.001 | 0.000 | 0.002 | 0.001 |
| 99.5 | A | -0.0303 -0.0009 -0.0026 | 0.002 | 0.000 | 0.000 | 0.000 | 0.000 | 0.000 | 0.001 |
| 101.1 | A | 0.0185 -0.0009 -0.0379 | 0.001 | 0.000 | 0.003 | 0.000 | -0.002 | 0.000 | 0.001 |
| 102.2 | A | 0.0706 0.0122 -0.0450 | 0.012 | 0.000 | 0.005 | -0.001 | -0.007 | 0.002 | 0.006 |
| 108.8 | A | -0.2721 -0.1748 0.0684 | 0.153 | 0.063 | 0.010 | -0.025 | -0.039 | 0.098 | 0.075 |
| 113.6 | A | -0.0870 -0.1470 -0.0867 | 0.014 | 0.041 | 0.014 | 0.024 | 0.014 | 0.024 | 0.023 |
| 119.3 | A | 0.0429 0.1065 0.2199 | 0.003 | 0.020 | 0.083 | 0.040 | 0.016 | 0.008 | 0.035 |
| 122.9 | A | 0.0450 0.0588 0.0315 | 0.003 | 0.006 | 0.002 | 0.003 | 0.002 | 0.004 | 0.003 |
| 123.5 | A | -0.0319 -0.0735 -0.0415 | 0.002 | 0.009 | 0.003 | 0.005 | 0.002 | 0.004 | 0.004 |
| 124.0 | A | -0.0219 -0.0450 -0.0494 | 0.001 | 0.003 | 0.004 | 0.004 | 0.002 | 0.002 | 0.003 |
| 124.7 | A | -0.0299 -0.0674 -0.0139 | 0.001 | 0.007 | 0.000 | 0.001 | 0.001 | 0.003 | 0.003 |
| 125.1 | A | 0.0220 -0.1158 -0.1318 | 0.001 | 0.021 | 0.027 | 0.024 | -0.005 | -0.004 | 0.016 |
| 125.8 | A | 0.0472 -0.0022 0.0140 | 0.003 | 0.000 | 0.000 | 0.000 | 0.001 | 0.000 | 0.001 |
| 126.3 | A | -0.0448 -0.1097 0.0123 | 0.003 | 0.018 | 0.000 | -0.002 | -0.001 | 0.008 | 0.007 |
| 126.6 | A | -0.0701 -0.1278 -0.1265 | 0.008 | 0.025 | 0.024 | 0.025 | 0.014 | 0.014 | 0.019 |
| 126.9 | A | 0.0266 0.0100 0.0027 | 0.001 | 0.000 | 0.000 | 0.000 | 0.000 | 0.000 | 0.000 |
| 127.8 | A | -0.0552 -0.1226 -0.1315 | 0.005 | 0.023 | 0.026 | 0.024 | 0.011 | 0.010 | 0.018 |
| 128.0 | A | 0.0257 0.0217 -0.0026 | 0.001 | 0.001 | 0.000 | 0.000 | 0.000 | 0.001 | 0.001 |
| 128.7 | A | 0.0833 -0.0748 -0.1459 | 0.010 | 0.008 | 0.031 | 0.016 | -0.018 | -0.009 | 0.017 |
| 129.0 | A | 0.0272 0.0205 0.0797 | 0.001 | 0.001 | 0.009 | 0.002 | 0.003 | 0.001 | 0.004 |
| 129.2 | A | 0.0810 -0.1137 -0.1187 | 0.010 | 0.019 | 0.021 | 0.020 | -0.014 | -0.013 | 0.016 |
| 130.5 | A | 0.0265 -0.0750 -0.0915 | 0.001 | 0.008 | 0.012 | 0.010 | -0.003 | -0.003 | 0.007 |
| 131.2 | A | 0.0415 0.0550 -0.1125 | 0.002 | 0.004 | 0.018 | -0.009 | -0.007 | 0.003 | 0.008 |
| 131.9 | A | -0.0492 0.0481 0.1689 | 0.003 | 0.003 | 0.040 | 0.011 | -0.012 | -0.003 | 0.016 |
| 133.4 | A | 0.0503 -0.0254 -0.1119 | 0.003 | 0.001 | 0.017 | 0.004 | -0.008 | -0.002 | 0.007 |
| 134.2 | A | -0.0904 -0.0799 0.0541 | 0.011 | 0.009 | 0.004 | -0.006 | -0.007 | 0.010 | 0.008 |
| 134.6 | A | 0.0751 -0.0315 -0.0220 | 0.008 | 0.001 | 0.001 | 0.001 | -0.002 | -0.003 | 0.003 |
| 135.4 | A | 0.0061 0.1314 0.1379 | 0.000 | 0.023 | 0.025 | 0.024 | 0.001 | 0.001 | 0.016 |
| 135.8 | A | 0.2049 0.1373 0.0218 | 0.056 | 0.025 | 0.001 | 0.004 | 0.006 | 0.037 | 0.027 |
| 136.3 | A | -0.0323 0.0128 0.0996 | 0.001 | 0.000 | 0.013 | 0.002 | -0.004 | -0.001 | 0.005 |
| 138.2 | A | 0.0916 0.0425 -0.0631 | 0.011 | 0.002 | 0.005 | -0.003 | -0.007 | 0.005 | 0.006 |
| 139.7 | A | -0.0778 -0.0443 -0.0537 | 0.008 | 0.002 | 0.004 | 0.003 | 0.005 | 0.004 | 0.005 |
| 140.2 | A | -0.0182 -0.0701 -0.0725 | 0.000 | 0.006 | 0.007 | 0.006 | 0.002 | 0.002 | 0.004 |
| 141.2 | A | -0.0083 0.0388 0.0726 | 0.000 | 0.002 | 0.006 | 0.003 | -0.001 | 0.000 | 0.003 |
| 150.2 | A | -0.0274 -0.1555 -0.2993 | 0.001 | 0.026 | 0.097 | 0.051 | 0.009 | 0.005 | 0.041 |
| 151.2 | A | -0.0039 -0.0396 0.0117 | 0.000 | 0.002 | 0.000 | 0.000 | 0.000 | 0.000 | 0.001 |
| 152.7 | A | 0.1215 0.1132 -0.0141 | 0.016 | 0.013 | 0.000 | -0.002 | -0.002 | 0.014 | 0.010 |
| 154.8 | A | -0.0743 -0.0730 -0.0694 | 0.006 | 0.005 | 0.005 | 0.005 | 0.005 | 0.006 | 0.005 |
| 155.8 | A | -0.0075 -0.0017 -0.0008 | 0.000 | 0.000 | 0.000 | 0.000 | 0.000 | 0.000 | 0.000 |
| 156.1 | A | 0.0117 -0.0338 -0.0620 | 0.000 | 0.001 | 0.004 | 0.002 | -0.001 | 0.000 | 0.002 |
| 156.4 | A | 0.1055 0.0976 0.0675 | 0.011 | 0.010 | 0.005 | 0.007 | 0.007 | 0.010 | 0.008 |
| 156.6 | A | 0.1825 0.1373 -0.0234 | 0.033 | 0.019 | 0.001 | -0.003 | -0.004 | 0.025 | 0.018 |
| 156.8 | A | 0.2239 0.2185 0.0601 | 0.050 | 0.048 | 0.004 | 0.013 | 0.013 | 0.049 | 0.034 |
| 157.6 | A | 0.0260 -0.0264 0.0188 | 0.001 | 0.001 | 0.000 | 0.000 | 0.000 | -0.001 | 0.001 |
| 158.3 | A | 0.0223 -0.0244 -0.1313 | 0.000 | 0.001 | 0.017 | 0.003 | -0.003 | -0.001 | 0.006 |
| 158.9 | A | 0.0643 0.0498 0.0295 | 0.004 | 0.002 | 0.001 | 0.001 | 0.002 | 0.003 | 0.002 |
| 159.2 | A | -0.2589 -0.1339 0.1798 | 0.065 | 0.017 | 0.031 | -0.023 | -0.045 | 0.033 | 0.038 |
| 160.1 | A | 0.0300 0.1217 0.1847 | 0.001 | 0.014 | 0.033 | 0.021 | 0.005 | 0.003 | 0.016 |
| 161.0 | A | -0.0152 0.0355 0.0747 | 0.000 | 0.001 | 0.005 | 0.003 | -0.001 | -0.001 | 0.002 |
| 161.4 | A | 0.0529 0.0206 0.0570 | 0.003 | 0.000 | 0.003 | 0.001 | 0.003 | 0.001 | 0.002 |
| 162.0 | A | 0.0998 0.0995 -0.0156 | 0.009 | 0.009 | 0.000 | -0.001 | -0.001 | 0.009 | 0.006 |
| 163.6 | A | -0.2567 -0.0578 0.2479 | 0.060 | 0.003 | 0.056 | -0.013 | -0.058 | 0.014 | 0.040 |
| 168.0 | A | 0.1183 -0.0958 -0.2297 | 0.012 | 0.008 | 0.046 | 0.019 | -0.024 | -0.010 | 0.022 |
| 168.5 | A | -0.6144 -0.3110 0.4399 | 0.325 | 0.083 | 0.167 | -0.118 | -0.233 | 0.165 | 0.192 |
| 170.5 | A | 0.2839 0.7523 0.6958 | 0.068 | 0.476 | 0.408 | 0.441 | 0.166 | 0.180 | 0.317 |
| 171.9 | A | 0.0762 0.0201 -0.0846 | 0.005 | 0.000 | 0.006 | -0.001 | -0.005 | 0.001 | 0.004 |
| 174.3 | A | 0.0616 -0.4057 -0.6450 | 0.003 | 0.133 | 0.335 | 0.211 | -0.032 | -0.020 | 0.157 |
| 175.3 | A | 0.1449 0.2129 0.2220 | 0.017 | 0.036 | 0.039 | 0.038 | 0.026 | 0.025 | 0.031 |
| 178.5 | A | -0.4553 -0.0742 0.4930 | 0.159 | 0.004 | 0.187 | -0.028 | -0.172 | 0.026 | 0.117 |
| 179.3 | A | 0.4745 0.2758 -0.1811 | 0.171 | 0.058 | 0.025 | -0.038 | -0.065 | 0.100 | 0.085 |
| 181.0 | A | 0.1068 0.1849 0.2371 | 0.009 | 0.026 | 0.042 | 0.033 | 0.019 | 0.015 | 0.025 |
| 181.7 | A | -0.3257 -0.0305 0.1433 | 0.079 | 0.001 | 0.015 | -0.003 | -0.035 | 0.007 | 0.032 |
| 183.3 | A | 0.0011 0.2084 0.1347 | 0.000 | 0.032 | 0.013 | 0.020 | 0.000 | 0.000 | 0.015 |
| 186.6 | A | 0.2100 0.1758 -0.1514 | 0.031 | 0.022 | 0.016 | -0.019 | -0.022 | 0.026 | 0.023 |
| 187.5 | A | 0.3000 0.3067 -0.0467 | 0.063 | 0.066 | 0.002 | -0.010 | -0.010 | 0.064 | 0.043 |
| 190.8 | A | 0.0008 0.0325 0.0401 | 0.000 | 0.001 | 0.001 | 0.001 | 0.000 | 0.000 | 0.001 |
| 192.7 | A | -0.0477 -0.0427 0.1022 | 0.001 | 0.001 | 0.007 | -0.003 | -0.003 | 0.001 | 0.003 |
| 196.2 | A | 0.1581 0.1194 -0.0440 | 0.016 | 0.009 | 0.001 | -0.003 | -0.004 | 0.012 | 0.009 |
| 200.8 | A | 0.0533 -0.1063 -0.1403 | 0.002 | 0.007 | 0.012 | 0.009 | -0.005 | -0.003 | 0.007 |
| 201.8 | A | 0.1642 -0.0518 -0.2077 | 0.016 | 0.002 | 0.026 | 0.006 | -0.021 | -0.005 | 0.015 |
| 203.7 | A | -0.2621 -0.0729 -0.0612 | 0.041 | 0.003 | 0.002 | 0.003 | 0.009 | 0.011 | 0.015 |
| 205.1 | A | -0.3469 -0.0285 -0.0457 | 0.070 | 0.000 | 0.001 | 0.001 | 0.009 | 0.006 | 0.024 |
| 206.7 | A | -0.0400 0.0014 -0.1664 | 0.001 | 0.000 | 0.016 | 0.000 | 0.004 | 0.000 | 0.006 |
| 208.3 | A | 0.0623 -0.0542 -0.0921 | 0.002 | 0.002 | 0.005 | 0.003 | -0.003 | -0.002 | 0.003 |
| 209.6 | A | -0.0009 -0.0566 0.0727 | 0.000 | 0.002 | 0.003 | -0.002 | 0.000 | 0.000 | 0.002 |
| 211.5 | A | -0.0634 -0.1030 0.1170 | 0.002 | 0.006 | 0.007 | -0.007 | -0.004 | 0.004 | 0.005 |
| 212.6 | A | -0.0567 -0.0037 -0.1038 | 0.002 | 0.000 | 0.006 | 0.000 | 0.003 | 0.000 | 0.003 |
| 213.3 | A | 0.1785 -0.3463 0.2900 | 0.017 | 0.065 | 0.045 | -0.054 | 0.028 | -0.033 | 0.042 |
| 214.5 | A | -0.3420 0.1871 -0.0716 | 0.062 | 0.019 | 0.003 | -0.007 | 0.013 | -0.034 | 0.028 |
| 216.3 | A | 0.0211 -0.0835 0.1231 | 0.000 | 0.004 | 0.008 | -0.005 | 0.001 | -0.001 | 0.004 |
| 217.6 | A | 0.1642 -0.1588 0.0952 | 0.014 | 0.013 | 0.005 | -0.008 | 0.008 | -0.013 | 0.011 |
| 219.0 | A | -0.3908 0.5127 -0.3687 | 0.078 | 0.134 | 0.069 | -0.097 | 0.074 | -0.102 | 0.094 |
| 221.8 | A | -0.1336 0.1633 -0.0836 | 0.009 | 0.013 | 0.003 | -0.007 | 0.006 | -0.011 | 0.009 |
| 223.8 | A | -0.0518 0.0005 -0.0341 | 0.001 | 0.000 | 0.001 | 0.000 | 0.001 | 0.000 | 0.001 |
| 224.7 | A | -0.0090 -0.0998 0.0353 | 0.000 | 0.005 | 0.001 | -0.002 | 0.000 | 0.000 | 0.002 |
| 226.3 | A | 0.0541 -0.0849 0.0257 | 0.001 | 0.003 | 0.000 | -0.001 | 0.001 | -0.002 | 0.002 |
| 230.1 | A | -0.1276 0.0196 0.1058 | 0.008 | 0.000 | 0.005 | 0.001 | -0.006 | -0.001 | 0.004 |
| 232.9 | A | 0.0722 -0.2124 0.1296 | 0.002 | 0.020 | 0.008 | -0.012 | 0.004 | -0.007 | 0.010 |
| 235.6 | A | 0.1355 -0.0237 -0.0194 | 0.008 | 0.000 | 0.000 | 0.000 | -0.001 | -0.001 | 0.003 |
| 245.9 | A | 0.0950 -0.1498 0.0959 | 0.004 | 0.009 | 0.004 | -0.006 | 0.004 | -0.006 | 0.005 |

With ε∞, the static permittivity is:

```
 6.120   1.177  -0.900
 1.177   5.804   0.957
-0.900   0.957   6.561
```

Its principal values are 4.08, 7.14 and 7.27, with a mean of 6.16, of which the lattice gives 45%. It is the value at fixed cell shape, harmonic and at 0 K.

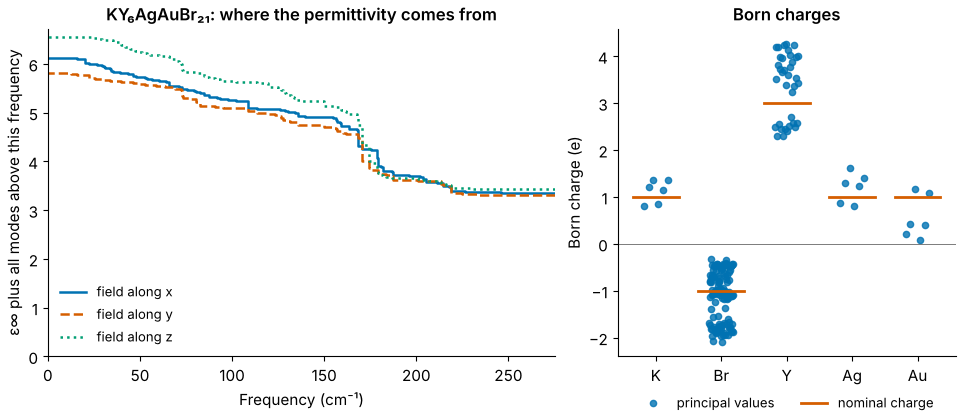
Left: the diagonal entries of the permittivity of ordering F2-2 (P1), as ε∞ plus what each real polar mode adds, summed from the highest mode down, so that they reach the static values at zero frequency. Right: the three principal values of the Born charge of each site, by element.

#### Longitudinal modes

A long longitudinal wave of polarisation carries its own field, which stiffens it. For a wave along the unit vector q, the dynamical matrix gains 4π(e²/4πε₀) (q·p)(q·p)′/(V q·ε∞·q) between any two polar modes. The table has the polar modes' frequencies in cm⁻¹, in order, without that field and for waves along each axis. A row needn't be one mode throughout, since the field mixes them.

| No field | q along x | q along y | q along z |
| --- | --- | --- | --- |
| 12.4 | 12.4 | 12.4 | 12.4 |
| 16.1 | 16.1 | 16.1 | 16.1 |
| 16.9 | 16.9 | 16.9 | 16.9 |
| 20.0 | 20.1 | 20.0 | 20.0 |
| 21.0 | 21.1 | 21.0 | 21.0 |
| 22.3 | 22.4 | 22.4 | 22.4 |
| 24.2 | 24.2 | 24.2 | 24.2 |
| 25.5 | 25.6 | 25.6 | 25.5 |
| 26.8 | 26.8 | 26.8 | 26.8 |
| 27.9 | 27.9 | 27.9 | 27.9 |
| 28.3 | 28.3 | 28.3 | 28.3 |
| 28.8 | 28.8 | 28.8 | 28.8 |
| 29.5 | 29.6 | 29.5 | 29.5 |
| 30.3 | 30.3 | 30.3 | 30.3 |
| 30.8 | 30.9 | 30.8 | 30.9 |
| 33.6 | 33.6 | 33.6 | 33.6 |
| 34.0 | 34.0 | 34.0 | 34.0 |
| 34.5 | 34.7 | 34.5 | 34.5 |
| 35.4 | 35.4 | 35.4 | 35.5 |
| 36.6 | 36.6 | 36.6 | 36.6 |
| 37.8 | 37.8 | 37.8 | 37.8 |
| 38.9 | 39.0 | 38.9 | 39.0 |
| 39.3 | 39.3 | 39.3 | 39.4 |
| 39.7 | 39.8 | 39.8 | 39.8 |
| 41.1 | 41.1 | 41.1 | 41.2 |
| 42.1 | 42.1 | 42.1 | 42.1 |
| 43.1 | 43.1 | 43.1 | 43.1 |
| 43.8 | 43.8 | 43.8 | 43.8 |
| 44.7 | 44.8 | 44.7 | 44.8 |
| 45.5 | 45.5 | 45.5 | 45.5 |
| 45.8 | 45.8 | 45.8 | 45.8 |
| 46.0 | 46.1 | 46.0 | 46.1 |
| 47.0 | 47.0 | 47.0 | 47.0 |
| 47.3 | 47.3 | 47.3 | 47.4 |
| 47.9 | 47.9 | 48.0 | 48.0 |
| 48.2 | 48.2 | 48.2 | 48.2 |
| 48.8 | 48.9 | 48.8 | 48.9 |
| 49.2 | 49.2 | 49.2 | 49.2 |
| 50.1 | 50.1 | 50.1 | 50.1 |
| 50.8 | 50.8 | 50.8 | 50.8 |
| 51.1 | 51.1 | 51.1 | 51.1 |
| 51.3 | 51.3 | 51.3 | 51.4 |
| 52.6 | 52.6 | 52.6 | 52.6 |
| 53.4 | 53.5 | 53.4 | 53.4 |
| 53.6 | 53.7 | 53.6 | 53.7 |
| 54.2 | 54.2 | 54.2 | 54.2 |
| 55.0 | 55.0 | 55.0 | 55.0 |
| 55.5 | 55.5 | 55.5 | 55.5 |
| 56.5 | 56.6 | 56.5 | 56.5 |
| 57.1 | 57.2 | 57.1 | 57.1 |
| 57.7 | 57.7 | 57.7 | 57.7 |
| 58.8 | 58.8 | 58.8 | 58.8 |
| 59.4 | 59.4 | 59.4 | 59.4 |
| 60.3 | 60.3 | 60.3 | 60.3 |
| 61.3 | 61.3 | 61.3 | 61.3 |
| 62.6 | 62.6 | 62.6 | 62.6 |
| 63.4 | 63.4 | 63.4 | 63.4 |
| 64.4 | 64.5 | 64.4 | 64.4 |
| 65.9 | 66.3 | 65.9 | 65.9 |
| 67.0 | 67.1 | 67.0 | 67.1 |
| 68.0 | 68.0 | 68.0 | 68.0 |
| 69.2 | 69.2 | 69.4 | 69.3 |
| 71.4 | 71.5 | 71.4 | 71.5 |
| 72.1 | 72.1 | 72.1 | 72.2 |
| 72.8 | 73.0 | 72.9 | 72.8 |
| 73.0 | 73.1 | 73.3 | 73.4 |
| 73.6 | 73.6 | 74.2 | 74.3 |
| 75.4 | 75.5 | 75.4 | 75.4 |
| 77.5 | 77.5 | 77.6 | 77.6 |
| 78.0 | 78.1 | 78.0 | 78.1 |
| 79.2 | 79.2 | 79.2 | 79.2 |
| 80.4 | 80.6 | 80.7 | 80.4 |
| 81.4 | 81.4 | 81.4 | 81.5 |
| 81.8 | 81.8 | 81.9 | 81.8 |
| 82.6 | 82.7 | 83.2 | 82.6 |
| 84.5 | 84.9 | 84.6 | 84.9 |
| 86.1 | 86.2 | 86.2 | 86.3 |
| 87.7 | 88.0 | 87.7 | 87.9 |
| 89.6 | 89.6 | 89.6 | 89.6 |
| 90.9 | 90.9 | 91.0 | 90.9 |
| 91.3 | 91.3 | 91.3 | 91.3 |
| 91.9 | 92.0 | 92.0 | 92.0 |
| 93.4 | 93.6 | 93.4 | 93.7 |
| 95.1 | 95.1 | 95.2 | 95.1 |
| 96.2 | 96.2 | 96.2 | 96.2 |
| 97.2 | 97.2 | 97.2 | 97.3 |
| 97.9 | 98.0 | 97.9 | 97.9 |
| 99.2 | 99.3 | 99.3 | 99.2 |
| 99.5 | 99.5 | 99.5 | 99.5 |
| 101.1 | 101.1 | 101.1 | 101.1 |
| 102.2 | 102.3 | 102.2 | 102.2 |
| 108.8 | 110.2 | 109.3 | 108.9 |
| 113.6 | 113.7 | 113.9 | 113.7 |
| 119.3 | 119.3 | 119.5 | 119.9 |
| 122.9 | 123.0 | 123.0 | 122.9 |
| 123.5 | 123.5 | 123.6 | 123.5 |
| 124.0 | 124.0 | 124.1 | 124.1 |
| 124.7 | 124.7 | 124.8 | 124.7 |
| 125.1 | 125.1 | 125.3 | 125.3 |
| 125.8 | 125.8 | 125.8 | 125.8 |
| 126.3 | 126.4 | 126.4 | 126.3 |
| 126.6 | 126.7 | 126.9 | 126.7 |
| 126.9 | 126.9 | 126.9 | 126.9 |
| 127.8 | 127.8 | 128.0 | 127.9 |
| 128.0 | 128.0 | 128.1 | 128.0 |
| 128.7 | 128.8 | 128.8 | 128.9 |
| 129.0 | 129.0 | 129.0 | 129.1 |
| 129.2 | 129.3 | 129.5 | 129.5 |
| 130.5 | 130.5 | 130.6 | 130.6 |
| 131.2 | 131.2 | 131.3 | 131.3 |
| 131.9 | 131.9 | 131.9 | 132.3 |
| 133.4 | 133.4 | 133.4 | 133.6 |
| 134.2 | 134.2 | 134.2 | 134.2 |
| 134.6 | 134.7 | 134.6 | 134.6 |
| 135.4 | 135.4 | 135.6 | 135.7 |
| 135.8 | 136.2 | 136.2 | 135.8 |
| 136.3 | 136.5 | 136.3 | 136.5 |
| 138.2 | 138.4 | 138.2 | 138.3 |
| 139.7 | 139.8 | 139.7 | 139.7 |
| 140.2 | 140.2 | 140.3 | 140.3 |
| 141.2 | 141.2 | 141.2 | 141.3 |
| 150.2 | 150.2 | 150.4 | 150.9 |
| 151.2 | 151.2 | 151.2 | 151.2 |
| 152.7 | 152.8 | 152.8 | 152.7 |
| 154.8 | 154.8 | 154.8 | 154.8 |
| 155.8 | 155.8 | 155.8 | 155.8 |
| 156.1 | 156.1 | 156.1 | 156.1 |
| 156.4 | 156.5 | 156.5 | 156.5 |
| 156.6 | 156.7 | 156.6 | 156.6 |
| 156.8 | 157.3 | 157.3 | 156.8 |
| 157.6 | 157.6 | 157.6 | 157.6 |
| 158.3 | 158.3 | 158.3 | 158.4 |
| 158.9 | 158.9 | 158.9 | 158.9 |
| 159.2 | 159.8 | 159.4 | 159.4 |
| 160.1 | 160.1 | 160.3 | 160.4 |
| 161.0 | 161.0 | 161.0 | 161.0 |
| 161.4 | 161.4 | 161.4 | 161.4 |
| 162.0 | 162.0 | 162.0 | 162.0 |
| 163.6 | 164.1 | 163.7 | 163.9 |
| 168.0 | 168.0 | 168.0 | 168.0 |
| 168.5 | 170.0 | 168.8 | 169.0 |
| 170.5 | 171.8 | 171.9 | 171.8 |
| 171.9 | 172.8 | 173.2 | 172.5 |
| 174.3 | 174.4 | 175.1 | 175.2 |
| 175.3 | 175.5 | 178.0 | 177.3 |
| 178.5 | 178.9 | 178.6 | 179.3 |
| 179.3 | 180.9 | 180.6 | 180.7 |
| 181.0 | 181.2 | 181.7 | 181.6 |
| 181.7 | 183.3 | 182.5 | 183.2 |
| 183.3 | 185.3 | 185.1 | 186.3 |
| 186.6 | 186.9 | 186.8 | 187.5 |
| 187.5 | 190.8 | 190.7 | 190.7 |
| 190.8 | 192.6 | 192.6 | 192.4 |
| 192.7 | 193.7 | 194.1 | 196.1 |
| 196.2 | 197.2 | 197.2 | 197.5 |
| 200.8 | 200.9 | 201.2 | 201.1 |
| 201.8 | 202.1 | 201.9 | 203.5 |
| 203.7 | 204.2 | 203.9 | 204.3 |
| 205.1 | 206.6 | 205.2 | 205.2 |
| 206.7 | 208.0 | 206.7 | 207.5 |
| 208.3 | 208.9 | 208.3 | 208.7 |
| 209.6 | 209.6 | 209.6 | 209.7 |
| 211.5 | 211.5 | 211.5 | 211.6 |
| 212.6 | 212.6 | 212.6 | 212.7 |
| 213.3 | 213.5 | 214.1 | 214.4 |
| 214.5 | 216.2 | 215.2 | 215.3 |
| 216.3 | 216.3 | 216.4 | 216.7 |
| 217.6 | 217.8 | 217.7 | 217.7 |
| 219.0 | 221.6 | 221.5 | 221.7 |
| 221.8 | 223.8 | 223.8 | 223.8 |
| 223.8 | 224.7 | 224.5 | 224.7 |
| 224.7 | 226.2 | 226.1 | 226.3 |
| 226.3 | 228.7 | 229.7 | 228.4 |
| 230.1 | 232.1 | 230.2 | 231.3 |
| 232.9 | 233.7 | 235.5 | 235.3 |
| 235.6 | 238.0 | 237.4 | 235.9 |
| 245.9 | 246.4 | 247.1 | 246.4 |

The Lyddane–Sachs–Teller relation checks the bookkeeping: the product of the squared frequencies with the field, over that without it, has to equal ε(0)/ε∞ along q. Along x the product is 1.821, and 6.120/3.361 = 1.821. Along y the product is 1.755, and 5.804/3.308 = 1.755. Along z the product is 1.914, and 6.561/3.429 = 1.914.

Over all directions the highest polar vibration reaches 248 cm⁻¹, against 246 without the field.

#### Error bars

The mean of ε∞ is 3.37 ± 0.01. Worked out again, it changes by 0.003 with ε∞ raised by the program's estimate of its error.

The mean static permittivity is 6.16 ± 0.02. Worked out again, it changes by 0.008 with every frequency raised by 0.12%, as the tests moved the first frozen mode, with its noise added in quadrature; by 0.009 with the Born charges raised by the program's estimate of their error; by 0.003 with ε∞ raised by the program's estimate of its error. In quadrature those give 0.012.

The error bars are numerical, and rounded up. They leave out the functional's own error, which is usually the larger, and all effects of temperature.

Weighted over these orderings, which stand for 100% of the polymorph, the mean of ε∞ is 3.38 ± 0.01, with a spread among them of 0.01, and that of the static permittivity is 6.2 ± 0.1, with a spread among them of 0.0.

```
Our DFT code, r²SCAN, ε∞ and the Born charges: 60 atoms (P1 at rest), 2×2×2 k-points, 500 eV, 8 s on one NVIDIA H100 GPU
Our DFT code, r²SCAN, ε∞ and the Born charges: 60 atoms (P1 at rest), 2×2×2 k-points, 500 eV, 8 s on one NVIDIA H100 GPU
```

### Limits

The static value is harmonic, at 0 K and fixed cell shape, and leaves out any conduction by ions or electrons.

## Piezoelectricity, polarisation and second harmonics: polymorph F2 of KY6AgAuBr21

Polymorph F2 of KY6AgAuBr21 has several orderings, and each that is calculated stands for those nearest to it. At 300 K, ordering F2-1 (P1) stands for 68% and ordering F2-2 (P1) stands for 32% of the polymorph.

### Ordering F2-1 (P1)

#### Strained cells

The point group 1 has no inversion centre, so a strain can polarise the crystal. The relaxed cell was strained in each of the six ways, in both senses, with the atoms held at their fractional places. Each cell gave its polarisation as a Berry phase, its stress and its forces, in r²SCAN+rVV10 in our DFT code, on a mesh of 3×3×2 k-points. Shears are engineering strains, and a positive stress is a tension. The phases are along the cell's three vectors, in cycles, and only their changes mean anything. For each cell our DFT code printed the axis, the mesh, and the electronic, ionic and total phases, and returned the stress in GPa, as xx, yy, zz, yz, xz and xy, and the forces in eV/Å:

```
strain xx +1%
b1 3×3×2 -0.47475725 279.48684928 279.01209203
b2 3×3×2 -0.15210258 259.95670298 259.80460040
b3 3×3×2 -0.56982290 260.37048804 259.80066514
stress 0.6493 0.2373 0.2922 0.0488 -0.0275 -0.0758
K1 -0.01591 -0.00329 -0.00300
K2 0.01574 0.00413 0.00260
Br1 0.01038 -0.02465 0.03288
Br2 0.08714 -0.05750 -0.03092
Br3 -0.07238 0.04040 0.01429
Br4 -0.01787 0.04685 0.00532
Br5 -0.01360 0.01212 -0.03830
Br6 -0.10709 0.02747 -0.01704
Br7 -0.05076 0.01557 -0.01935
Br8 -0.09959 0.02773 -0.00433
Br9 0.03418 -0.01696 0.01603
Br10 0.10994 -0.02441 0.00287
Br11 0.00823 -0.00942 0.04270
Br12 0.10215 -0.02076 0.00780
Br13 0.06327 -0.05133 -0.02180
Br14 -0.06915 0.05065 0.02280
Br15 -0.00148 -0.02884 0.01457
Br16 0.08511 -0.05006 -0.00435
Br17 -0.07707 0.04510 0.01390
Br18 0.00314 0.02939 -0.01382
Br19 -0.01809 0.01017 -0.04650
Br20 -0.10510 0.03741 -0.00422
Br21 -0.02221 0.00900 -0.03994
Br22 -0.10682 0.02011 -0.00556
Br23 0.02520 -0.00921 0.03825
Br24 0.10637 -0.01746 0.00546
Br25 0.01189 -0.01358 0.04099
Br26 0.10682 -0.03439 0.00596
Br27 0.05802 -0.04806 -0.01309
Br28 -0.06375 0.05250 0.01422
Br29 0.17962 -0.05103 0.05768
Br30 0.07347 -0.04937 -0.01674
Br31 -0.07555 0.05403 0.02922
Br32 -0.18649 0.06126 -0.04577
Br33 -0.00947 0.00896 -0.04199
Br34 -0.10504 0.02020 -0.00384
Br35 -0.03466 0.01354 -0.01403
Br36 -0.11189 0.01648 -0.01306
Br37 0.02054 -0.00939 0.03649
Br38 0.09640 -0.02380 0.00922
Br39 0.01816 -0.00883 0.04445
Br40 0.11576 -0.03211 0.00567
Br41 0.06825 -0.05041 -0.02291
Br42 -0.05375 0.04857 0.02117
Y1 -0.00631 0.00693 0.01020
Y2 0.00625 -0.00345 -0.00416
Y3 0.03415 -0.00094 -0.02216
Y4 -0.02665 -0.00127 0.01874
Y5 0.00127 0.02497 0.00130
Y6 -0.00624 -0.01902 -0.00490
Y7 0.02331 -0.00348 -0.00342
Y8 -0.01818 -0.00773 0.00320
Y9 -0.01367 0.01828 0.00819
Y10 0.01247 -0.01268 -0.02257
Y11 0.01485 0.00887 -0.00470
Y12 -0.03180 0.00297 0.01299
Ag1 0.01395 -0.00658 -0.02170
Ag2 0.00520 -0.00663 -0.01840
Au1 0.00950 -0.00743 -0.01059
Au2 -0.00016 -0.00959 -0.00599

strain xx -1%
b1 3×3×2 -0.47401949 279.48684928 279.01282979
b2 3×3×2 -0.15355286 259.95670298 259.80315012
b3 3×3×2 -0.57112883 260.37048804 259.79935921
stress -0.6950 -0.2493 -0.3132 -0.0548 0.0338 0.0908
K1 0.01845 0.00338 0.00323
K2 -0.01849 -0.00482 -0.00233
Br1 -0.01120 0.02660 -0.03483
Br2 -0.09314 0.05918 0.03534
Br3 0.07665 -0.04406 -0.01589
Br4 0.02193 -0.04850 -0.00732
Br5 0.01434 -0.01143 0.03940
Br6 0.11106 -0.02972 0.01537
Br7 0.05537 -0.01521 0.01737
Br8 0.10333 -0.03050 0.00258
Br9 -0.03519 0.01683 -0.01596
Br10 -0.11436 0.02706 -0.00008
Br11 -0.00812 0.01022 -0.04397
Br12 -0.10604 0.02304 -0.00559
Br13 -0.06978 0.05345 0.02547
Br14 0.07646 -0.05381 -0.02603
Br15 -0.00017 0.02916 -0.01339
Br16 -0.08862 0.05290 0.00525
Br17 0.08099 -0.04837 -0.01668
Br18 -0.00191 -0.03065 0.01353
Br19 0.01846 -0.01029 0.04801
Br20 0.10930 -0.04079 0.00254
Br21 0.02317 -0.00819 0.04134
Br22 0.11133 -0.02272 0.00221
Br23 -0.02660 0.00873 -0.03973
Br24 -0.11137 0.02031 -0.00292
Br25 -0.01201 0.01388 -0.04264
Br26 -0.11202 0.03671 -0.00429
Br27 -0.06424 0.05114 0.01539
Br28 0.06951 -0.05453 -0.01695
Br29 -0.20298 0.05490 -0.06543
Br30 -0.07760 0.05220 0.01849
Br31 0.07993 -0.05623 -0.03203
Br32 0.21142 -0.06687 0.04990
Br33 0.00977 -0.00895 0.04259
Br34 0.10938 -0.02276 0.00081
Br35 0.03656 -0.01363 0.01475
Br36 0.11699 -0.01911 0.01168
Br37 -0.02131 0.00970 -0.03779
Br38 -0.09965 0.02598 -0.00854
Br39 -0.01918 0.00689 -0.04518
Br40 -0.12023 0.03502 -0.00328
Br41 -0.07497 0.05292 0.02629
Br42 0.05917 -0.05051 -0.02459
Y1 0.00455 -0.00718 -0.01069
Y2 -0.00533 0.00339 0.00489
Y3 -0.03890 0.00323 0.02348
Y4 0.02995 0.00099 -0.02090
Y5 0.00002 -0.02668 -0.00144
Y6 0.00928 0.01804 0.00432
Y7 -0.02488 0.00215 0.00514
Y8 0.02076 0.00566 -0.00275
Y9 0.01274 -0.01957 -0.01115
Y10 -0.01156 0.01473 0.02539
Y11 -0.01663 -0.00860 0.00542
Y12 0.03534 -0.00370 -0.01377
Ag1 -0.01552 0.01131 0.02403
Ag2 -0.00892 0.00784 0.02081
Au1 -0.01146 0.01058 0.01712
Au2 -0.00384 0.00928 0.00399

strain yy +1%
b1 3×3×2 -0.47467607 279.48684928 279.01217320
b2 3×3×2 -0.15383536 259.95670298 259.80286762
b3 3×3×2 -0.57090240 260.37048804 259.79958564
stress 0.2355 0.6723 0.2255 -0.0947 -0.0542 0.0707
K1 -0.01091 -0.00298 0.01199
K2 0.01005 -0.00091 -0.01407
Br1 -0.03187 -0.13498 0.04876
Br2 0.03186 -0.07131 -0.01558
Br3 -0.03807 0.05900 -0.04848
Br4 0.00846 0.15423 -0.03942
Br5 0.01977 0.08738 -0.04272
Br6 -0.02251 0.01440 0.00293
Br7 0.00332 0.08054 -0.03122
Br8 -0.02935 0.01989 0.00664
Br9 -0.00743 -0.08370 0.03032
Br10 0.02830 -0.01265 -0.00313
Br11 -0.01960 -0.07506 0.04302
Br12 0.01800 -0.01588 0.00254
Br13 0.00370 -0.12705 0.01775
Br14 -0.00657 0.12676 -0.01677
Br15 -0.02503 -0.11976 0.05609
Br16 0.02417 -0.06091 0.00209
Br17 -0.02444 0.06045 0.00181
Br18 0.02544 0.11723 -0.05640
Br19 0.00733 0.07300 -0.03596
Br20 -0.02449 0.01837 0.00292
Br21 0.01052 0.08330 -0.04309
Br22 -0.02427 0.01066 0.00339
Br23 -0.01133 -0.08344 0.04375
Br24 0.02522 -0.01000 -0.00318
Br25 -0.01483 -0.08609 0.04092
Br26 0.02397 -0.01985 -0.00254
Br27 0.00058 -0.13305 0.02526
Br28 -0.00570 0.12044 -0.02095
Br29 0.00771 -0.08867 0.03791
Br30 0.03733 -0.08169 0.05985
Br31 -0.01445 0.06358 0.00667
Br32 -0.02224 0.10482 -0.03115
Br33 0.01723 0.06920 -0.04394
Br34 -0.01800 0.01669 -0.00054
Br35 0.00916 0.09099 -0.03563
Br36 -0.02315 0.01015 0.00166
Br37 -0.01139 -0.09105 0.04333
Br38 0.02507 -0.01745 -0.00600
Br39 -0.00800 -0.06293 0.03612
Br40 0.02629 -0.01364 -0.00458
Br41 0.00776 -0.11683 0.01929
Br42 -0.00036 0.12913 -0.02104
Y1 -0.00408 -0.00713 0.03578
Y2 -0.01224 -0.01646 -0.02487
Y3 0.00742 -0.01436 -0.02358
Y4 0.00143 0.00887 0.01628
Y5 0.00777 0.00994 0.01794
Y6 0.02660 0.04144 -0.02929
Y7 0.00126 -0.00705 -0.03193
Y8 0.01126 0.03351 0.02138
Y9 -0.02061 -0.04644 0.05428
Y10 0.00637 0.01122 -0.04265
Y11 -0.00787 -0.01490 -0.02262
Y12 -0.01097 0.00262 0.03570
Ag1 0.01742 0.01643 -0.01855
Ag2 -0.01703 -0.01212 0.02891
Au1 0.01590 -0.00820 -0.02025
Au2 0.00011 0.00228 -0.02515

strain yy -1%
b1 3×3×2 -0.47406338 279.48684928 279.01278589
b2 3×3×2 -0.15180245 259.95670298 259.80490053
b3 3×3×2 -0.57008549 260.37048804 259.80040255
stress -0.2512 -0.7288 -0.2384 0.1113 0.0619 -0.0835
K1 0.01241 0.00357 -0.01215
K2 -0.01141 0.00016 0.01477
Br1 0.03723 0.14884 -0.05277
Br2 -0.03251 0.07433 0.01574
Br3 0.03922 -0.05978 0.05075
Br4 -0.01020 -0.16595 0.04434
Br5 -0.02391 -0.09600 0.04491
Br6 0.02240 -0.01441 -0.00336
Br7 -0.00556 -0.08839 0.03274
Br8 0.03038 -0.02050 -0.00712
Br9 0.01119 0.09334 -0.03187
Br10 -0.02933 0.01276 0.00379
Br11 0.02377 0.08356 -0.04508
Br12 -0.01696 0.01743 -0.00214
Br13 -0.00025 0.13554 -0.02128
Br14 0.00358 -0.13615 0.02064
Br15 0.02797 0.12789 -0.06033
Br16 -0.02374 0.06273 -0.00345
Br17 0.02433 -0.06281 -0.00212
Br18 -0.02854 -0.12545 0.06118
Br19 -0.01006 -0.08140 0.03776
Br20 0.02403 -0.01909 -0.00289
Br21 -0.01404 -0.09188 0.04586
Br22 0.02472 -0.01099 -0.00467
Br23 0.01494 0.09198 -0.04692
Br24 -0.02627 0.01061 0.00361
Br25 0.01849 0.09519 -0.04351
Br26 -0.02399 0.02030 0.00221
Br27 0.00233 0.14189 -0.02973
Br28 0.00246 -0.12685 0.02474
Br29 -0.00625 0.09764 -0.04149
Br30 -0.03703 0.08271 -0.06322
Br31 0.01282 -0.06554 -0.00526
Br32 0.02161 -0.11394 0.03465
Br33 -0.02075 -0.07644 0.04565
Br34 0.01689 -0.01868 -0.00047
Br35 -0.01233 -0.10123 0.03889
Br36 0.02376 -0.01062 -0.00149
Br37 0.01476 0.10112 -0.04646
Br38 -0.02555 0.01778 0.00568
Br39 0.01062 0.06859 -0.03696
Br40 -0.02625 0.01386 0.00508
Br41 -0.00483 0.12425 -0.02334
Br42 -0.00305 -0.13759 0.02504
Y1 0.00276 0.00660 -0.03780
Y2 0.01460 0.01632 0.02526
Y3 -0.00893 0.01687 0.02315
Y4 -0.00119 -0.00793 -0.01632
Y5 -0.00897 -0.00776 -0.01842
Y6 -0.02769 -0.04765 0.02981
Y7 -0.00130 0.00590 0.03431
Y8 -0.01110 -0.03806 -0.02072
Y9 0.02154 0.05132 -0.05920
Y10 -0.00636 -0.01110 0.04659
Y11 0.00806 0.01589 0.02291
Y12 0.01235 -0.00369 -0.03674
Ag1 -0.01924 -0.01790 0.01943
Ag2 0.01812 0.01393 -0.03094
Au1 -0.01601 0.00719 0.02328
Au2 -0.00376 -0.00229 0.02547

strain zz +1%
b1 3×3×2 -0.47335678 279.48684928 279.01349250
b2 3×3×2 -0.15291298 259.95670298 259.80379000
b3 3×3×2 -0.57134342 260.37048804 259.79914462
stress 0.2921 0.2258 0.6750 0.0160 0.0995 0.0059
K1 0.01086 0.00877 -0.01963
K2 -0.01558 -0.01234 0.01229
Br1 0.00890 -0.02809 0.03653
Br2 0.02781 -0.02789 0.00441
Br3 -0.04180 0.10348 -0.13221
Br4 -0.00817 0.03055 -0.00640
Br5 -0.03831 0.01546 -0.09580
Br6 -0.06817 0.00300 -0.06932
Br7 -0.04058 0.02292 -0.06924
Br8 -0.06212 0.00365 -0.06163
Br9 0.04241 -0.01801 0.06836
Br10 0.06362 -0.00648 0.05635
Br11 0.03606 -0.00934 0.11300
Br12 0.06065 -0.00124 0.05196
Br13 0.01562 -0.02768 -0.00621
Br14 -0.01684 0.02747 0.00523
Br15 0.00609 -0.02361 0.04619
Br16 0.04415 -0.02662 0.02062
Br17 -0.03316 0.02076 -0.00851
Br18 -0.00327 0.02715 -0.04379
Br19 -0.04734 0.00709 -0.11030
Br20 -0.04959 0.01656 -0.05908
Br21 -0.04421 0.01467 -0.10242
Br22 -0.06590 -0.00195 -0.06806
Br23 0.04024 -0.01487 0.09159
Br24 0.06889 0.00279 0.07253
Br25 0.03686 -0.01385 0.10550
Br26 0.05208 -0.00909 0.06200
Br27 0.01120 -0.03105 -0.00164
Br28 -0.01469 0.03001 0.00358
Br29 0.02045 -0.01760 0.02403
Br30 0.03329 -0.10608 0.11292
Br31 -0.01946 0.03894 -0.00705
Br32 -0.01390 0.02727 -0.01035
Br33 -0.03298 0.01251 -0.11348
Br34 -0.05719 0.00082 -0.03889
Br35 -0.03918 0.01687 -0.06536
Br36 -0.07118 -0.00087 -0.07089
Br37 0.03865 -0.02082 0.08841
Br38 0.06478 -0.00039 0.07278
Br39 0.04610 -0.01014 0.10334
Br40 0.06538 -0.00743 0.05476
Br41 0.01690 -0.02884 -0.00580
Br42 -0.01434 0.02936 0.00610
Y1 -0.00217 -0.02141 -0.02717
Y2 0.00258 0.00937 0.05084
Y3 -0.02323 0.00492 0.02777
Y4 0.02753 -0.00796 -0.02985
Y5 0.02865 -0.00272 -0.03624
Y6 -0.01625 0.00492 0.03917
Y7 -0.01338 0.00894 0.02722
Y8 0.01161 -0.00929 -0.03960
Y9 0.00045 -0.00496 -0.04622
Y10 -0.00744 0.00924 0.00870
Y11 -0.01144 0.01578 0.05132
Y12 0.00986 -0.01037 -0.04375
Ag1 -0.00136 -0.00270 0.00639
Ag2 -0.02240 0.01855 -0.00072
Au1 0.00045 -0.01809 -0.03990
Au2 0.00353 -0.01007 0.00569

strain zz -1%
b1 3×3×2 -0.47537967 279.48684928 279.01146961
b2 3×3×2 -0.15273306 259.95670298 259.80396992
b3 3×3×2 -0.56960905 260.37048804 259.80087899
stress -0.3133 -0.2381 -0.7238 -0.0204 -0.1187 -0.0072
K1 -0.01056 -0.00899 0.02166
K2 0.01576 0.01228 -0.01336
Br1 -0.00951 0.03046 -0.03792
Br2 -0.03024 0.02656 -0.00552
Br3 0.04419 -0.11367 0.14505
Br4 0.00947 -0.03067 0.00607
Br5 0.04297 -0.01374 0.10094
Br6 0.07257 -0.00152 0.07643
Br7 0.04528 -0.02145 0.07274
Br8 0.06667 -0.00288 0.06948
Br9 -0.04620 0.01685 -0.07191
Br10 -0.06850 0.00584 -0.06293
Br11 -0.04030 0.00820 -0.11951
Br12 -0.06428 -0.00020 -0.05707
Br13 -0.01603 0.02775 0.00674
Br14 0.01750 -0.02846 -0.00530
Br15 -0.00779 0.02297 -0.04671
Br16 -0.04644 0.02761 -0.02553
Br17 0.03466 -0.02112 0.01281
Br18 0.00433 -0.02783 0.04493
Br19 0.05216 -0.00595 0.11559
Br20 0.05250 -0.01593 0.06689
Br21 0.04871 -0.01323 0.10772
Br22 0.07074 0.00284 0.07504
Br23 -0.04438 0.01359 -0.09621
Br24 -0.07445 -0.00340 -0.08016
Br25 -0.04099 0.01274 -0.11117
Br26 -0.05550 0.00700 -0.06997
Br27 -0.01152 0.03205 0.00181
Br28 0.01427 -0.02967 -0.00396
Br29 -0.02064 0.01820 -0.02425
Br30 -0.03354 0.11464 -0.12305
Br31 0.01993 -0.03902 0.00936
Br32 0.01440 -0.02697 0.01047
Br33 0.03734 -0.01088 0.11950
Br34 0.06029 0.00043 0.04269
Br35 0.04322 -0.01593 0.06926
Br36 0.07643 0.00144 0.07853
Br37 -0.04350 0.02017 -0.09326
Br38 -0.06945 -0.00068 -0.08195
Br39 -0.05153 0.00695 -0.10777
Br40 -0.06937 0.00659 -0.06203
Br41 -0.01729 0.02925 0.00609
Br42 0.01483 -0.02963 -0.00655
Y1 0.00137 0.02365 0.02937
Y2 -0.00371 -0.01160 -0.05542
Y3 0.02253 -0.00449 -0.03171
Y4 -0.02781 0.00922 0.03227
Y5 -0.02881 0.00457 0.03876
Y6 0.01784 -0.00775 -0.04415
Y7 0.01341 -0.01135 -0.02779
Y8 -0.01015 0.00812 0.04213
Y9 0.00091 0.00614 0.05006
Y10 0.00866 -0.00936 -0.00855
Y11 0.01040 -0.01652 -0.05442
Y12 -0.00856 0.01176 0.04822
Ag1 0.00139 0.00555 -0.01106
Ag2 0.02564 -0.02216 0.00074
Au1 -0.00109 0.02052 0.04644
Au2 -0.00822 0.01110 -0.00860

strain yz +2%
b1 3×3×2 -0.47514037 279.48684928 279.01170891
b2 3×3×2 -0.15373508 259.95670298 259.80296789
b3 3×3×2 -0.57009645 260.37048804 259.80039159
stress 0.0963 -0.2180 0.0226 0.4043 0.0167 -0.1164
K1 0.02451 0.02335 0.01410
K2 -0.02409 -0.02426 -0.01824
Br1 0.03061 0.08080 -0.03504
Br2 0.03277 -0.02306 -0.01855
Br3 0.00262 -0.09632 0.19600
Br4 -0.03285 -0.08641 0.04968
Br5 -0.02357 -0.07826 0.02450
Br6 -0.03808 0.01077 -0.00341
Br7 -0.02427 -0.07140 0.03100
Br8 -0.04296 0.00736 -0.00298
Br9 0.02350 0.06348 -0.03055
Br10 0.03868 -0.00940 -0.00471
Br11 0.04459 0.08551 -0.01471
Br12 0.03605 0.00019 0.00103
Br13 0.04251 0.04159 -0.05219
Br14 -0.04113 -0.04245 0.05372
Br15 0.04944 0.10281 -0.05031
Br16 0.03517 -0.00369 -0.04098
Br17 -0.04701 0.01499 0.02479
Br18 -0.04914 -0.10204 0.05702
Br19 -0.02737 -0.06356 0.02025
Br20 -0.02994 0.01250 0.00636
Br21 -0.02323 -0.08073 0.02607
Br22 -0.03280 0.00439 -0.01542
Br23 0.02037 0.07934 -0.03197
Br24 0.04024 -0.00064 0.01583
Br25 0.03220 0.07754 -0.02893
Br26 0.03122 -0.00980 0.00402
Br27 0.03850 0.05687 -0.05957
Br28 -0.03645 -0.04514 0.05637
Br29 -0.00590 0.06666 -0.03659
Br30 -0.00253 0.10950 -0.20431
Br31 -0.04662 0.00148 0.03991
Br32 0.00000 -0.05678 0.03782
Br33 -0.04291 -0.08667 0.02408
Br34 -0.03880 0.00255 -0.00376
Br35 -0.02672 -0.07361 0.03606
Br36 -0.03386 0.00184 -0.00637
Br37 0.03301 0.08726 -0.03094
Br38 0.03850 -0.00619 0.00643
Br39 0.02619 0.06544 -0.01516
Br40 0.03846 -0.01501 -0.00423
Br41 0.03988 0.04435 -0.05697
Br42 -0.04194 -0.04515 0.05525
Y1 0.02035 0.04552 -0.06648
Y2 0.00292 -0.00681 0.04420
Y3 -0.03777 -0.00718 0.03396
Y4 0.04430 0.00305 -0.04427
Y5 0.00909 0.00887 -0.02405
Y6 -0.03639 -0.03909 0.01919
Y7 -0.05882 -0.03315 0.05623
Y8 0.05216 0.00600 -0.05427
Y9 0.01021 0.06785 -0.04703
Y10 -0.01447 -0.06026 0.04605
Y11 -0.04651 -0.00798 0.06199
Y12 0.03791 0.02458 -0.04738
Ag1 0.00202 -0.01085 -0.00011
Ag2 0.01596 0.04886 0.04251
Au1 0.01313 -0.03016 -0.03367
Au2 -0.00093 -0.02924 -0.00127

strain yz -2%
b1 3×3×2 -0.47361675 279.48684928 279.01323253
b2 3×3×2 -0.15201348 259.95670298 259.80468950
b3 3×3×2 -0.57087901 260.37048804 259.79960903
stress -0.1105 0.1933 -0.0497 -0.3917 -0.0148 0.1089
K1 -0.02547 -0.02507 -0.01561
K2 0.02495 0.02547 0.02070
Br1 -0.02777 -0.07454 0.03304
Br2 -0.03528 0.02257 0.02076
Br3 0.00206 0.08373 -0.17338
Br4 0.03165 0.07990 -0.04771
Br5 0.02322 0.07553 -0.02313
Br6 0.03925 -0.01149 0.00228
Br7 0.02402 0.06820 -0.03058
Br8 0.04560 -0.00940 0.00207
Br9 -0.02298 -0.06119 0.02935
Br10 -0.04155 0.01081 0.00542
Br11 -0.04294 -0.08064 0.01251
Br12 -0.03664 0.00056 -0.00025
Br13 -0.04147 -0.03829 0.05152
Br14 0.04016 0.03766 -0.05254
Br15 -0.04750 -0.09595 0.04570
Br16 -0.03742 0.00484 0.04063
Br17 0.04961 -0.01680 -0.02707
Br18 0.04609 0.09397 -0.05048
Br19 0.02607 0.05903 -0.01807
Br20 0.03046 -0.01349 -0.00716
Br21 0.02203 0.07657 -0.02346
Br22 0.03453 -0.00527 0.01452
Br23 -0.01917 -0.07432 0.02892
Br24 -0.04239 0.00172 -0.01590
Br25 -0.03019 -0.07259 0.02615
Br26 -0.03181 0.00942 -0.00468
Br27 -0.03642 -0.04976 0.05774
Br28 0.03389 0.03986 -0.05479
Br29 0.00714 -0.06135 0.03459
Br30 0.00067 -0.09535 0.18076
Br31 0.04500 -0.00421 -0.03826
Br32 -0.00075 0.05255 -0.03704
Br33 0.04116 0.08180 -0.02155
Br34 0.03916 -0.00304 0.00208
Br35 0.02677 0.07014 -0.03357
Br36 0.03587 -0.00331 0.00655
Br37 -0.03190 -0.08200 0.02878
Br38 -0.04037 0.00790 -0.00602
Br39 -0.02635 -0.06351 0.01398
Br40 -0.03957 0.01559 0.00615
Br41 -0.03839 -0.03937 0.05554
Br42 0.04080 0.04087 -0.05420
Y1 -0.02007 -0.04069 0.06379
Y2 -0.00144 0.00430 -0.04500
Y3 0.03756 0.00774 -0.03518
Y4 -0.04564 -0.00245 0.04599
Y5 -0.01250 -0.00852 0.02527
Y6 0.03938 0.03743 -0.02128
Y7 0.05916 0.02969 -0.05318
Y8 -0.05219 -0.00737 0.05376
Y9 -0.00994 -0.06469 0.04420
Y10 0.01401 0.05855 -0.04316
Y11 0.04724 0.00750 -0.06215
Y12 -0.03722 -0.02246 0.04735
Ag1 -0.00253 0.01209 -0.00032
Ag2 -0.01168 -0.04875 -0.05010
Au1 -0.01453 0.03172 0.04142
Au2 -0.00349 0.02820 0.00431

strain xz +2%
b1 3×3×2 -0.47301438 279.48684928 279.01383490
b2 3×3×2 -0.15314914 259.95670298 259.80355383
b3 3×3×2 -0.56971018 260.37048804 259.80077786
stress -0.0849 -0.1232 0.1932 0.0095 0.5233 0.1201
K1 -0.00749 0.02781 0.02418
K2 0.00685 -0.02763 -0.03277
Br1 0.04469 0.02858 0.00939
Br2 -0.08350 0.04790 0.07290
Br3 0.06240 -0.01097 -0.07319
Br4 0.00605 -0.05136 0.01119
Br5 -0.07316 -0.01814 -0.07572
Br6 -0.00885 -0.03770 -0.12745
Br7 -0.04018 -0.03149 -0.05282
Br8 0.00798 -0.03942 -0.12114
Br9 0.03195 0.01790 0.08162
Br10 -0.01007 0.03762 0.12555
Br11 0.08688 0.04198 0.07338
Br12 0.00794 0.03413 0.10745
Br13 -0.06024 0.04760 0.03031
Br14 0.05911 -0.04818 -0.02758
Br15 0.02648 0.05625 0.00761
Br16 -0.04294 0.03961 0.06656
Br17 0.05882 -0.04687 -0.03803
Br18 -0.02714 -0.05656 0.00042
Br19 -0.09043 -0.02822 -0.08392
Br20 0.01555 -0.02707 -0.10213
Br21 -0.07082 -0.02099 -0.08063
Br22 -0.00634 -0.02896 -0.12678
Br23 0.06885 0.02194 0.06758
Br24 0.00241 0.03500 0.13045
Br25 0.07934 0.02963 0.06835
Br26 -0.01278 0.03155 0.09856
Br27 -0.03876 0.04207 0.02166
Br28 0.04038 -0.04188 -0.02199
Br29 0.12933 0.00396 0.01789
Br30 -0.06385 0.00893 0.04976
Br31 0.06857 -0.06079 -0.06193
Br32 -0.07298 0.00215 0.00094
Br33 -0.08311 -0.04054 -0.06607
Br34 0.00401 -0.03668 -0.10099
Br35 -0.02879 -0.02541 -0.07241
Br36 -0.01359 -0.03041 -0.13536
Br37 0.07215 0.03006 0.05955
Br38 0.00492 0.03320 0.12601
Br39 0.08556 0.02009 0.08943
Br40 -0.00595 0.03636 0.12252
Br41 -0.05811 0.04717 0.02687
Br42 0.05870 -0.04899 -0.03179
Y1 0.02792 0.03071 -0.01679
Y2 -0.04994 -0.00520 0.03659
Y3 -0.08958 -0.05128 -0.01425
Y4 0.08968 0.06556 0.01444
Y5 0.04599 0.01590 0.05359
Y6 -0.04294 -0.03530 -0.03264
Y7 -0.04204 -0.05545 -0.00580
Y8 0.03583 0.05832 -0.00221
Y9 0.06203 0.02832 -0.04164
Y10 -0.06132 -0.02561 -0.00938
Y11 -0.05562 -0.06564 0.01909
Y12 0.06469 0.05102 -0.00913
Ag1 -0.04914 -0.00008 -0.01252
Ag2 -0.00734 0.02062 -0.05188
Au1 -0.05102 0.01002 0.00587
Au2 -0.00702 -0.00516 0.00921

strain xz -2%
b1 3×3×2 -0.47581897 279.48684928 279.01103031
b2 3×3×2 -0.15252581 259.95670298 259.80417716
b3 3×3×2 -0.57120482 260.37048804 259.79928322
stress 0.0379 0.1086 -0.2435 -0.0225 -0.5325 -0.1170
K1 0.00554 -0.02790 -0.01991
K2 -0.00480 0.02726 0.02948
Br1 -0.04743 -0.02717 -0.01506
Br2 0.07337 -0.04499 -0.07199
Br3 -0.05802 0.00860 0.07197
Br4 -0.00417 0.04933 -0.01173
Br5 0.07947 0.02071 0.08615
Br6 0.02035 0.03708 0.13489
Br7 0.04832 0.03353 0.05828
Br8 0.00264 0.03711 0.12652
Br9 -0.04159 -0.01832 -0.08807
Br10 -0.00212 -0.03631 -0.13189
Br11 -0.08979 -0.04343 -0.08321
Br12 -0.01842 -0.03365 -0.11167
Br13 0.05490 -0.04533 -0.02864
Br14 -0.05389 0.04491 0.02665
Br15 -0.02702 -0.05645 -0.01028
Br16 0.03591 -0.03623 -0.06794
Br17 -0.05166 0.04358 0.03490
Br18 0.02706 0.05550 0.00291
Br19 0.09715 0.03011 0.09645
Br20 -0.00666 0.02421 0.10729
Br21 0.07776 0.02350 0.09274
Br22 0.01712 0.02794 0.13168
Br23 -0.07524 -0.02434 -0.07885
Br24 -0.01480 -0.03357 -0.13672
Br25 -0.08447 -0.03135 -0.07932
Br26 0.00266 -0.03001 -0.10397
Br27 0.03409 -0.03870 -0.02077
Br28 -0.03635 0.03987 0.02104
Br29 -0.13547 -0.00171 -0.01845
Br30 0.06138 -0.00904 -0.04899
Br31 -0.06018 0.05557 0.06161
Br32 0.07223 -0.00320 -0.00214
Br33 0.08595 0.04249 0.07505
Br34 0.00637 0.03570 0.10317
Br35 0.03903 0.02611 0.07929
Br36 0.02685 0.02943 0.14376
Br37 -0.07653 -0.03161 -0.07037
Br38 -0.01522 -0.03151 -0.13290
Br39 -0.09310 -0.02424 -0.10063
Br40 -0.00451 -0.03424 -0.12860
Br41 0.05285 -0.04409 -0.02571
Br42 -0.05271 0.04621 0.02955
Y1 -0.03116 -0.02890 0.01797
Y2 0.05212 0.00509 -0.03762
Y3 0.09217 0.05302 0.01305
Y4 -0.09123 -0.06505 -0.01437
Y5 -0.05297 -0.01524 -0.05454
Y6 0.05198 0.03485 0.03180
Y7 0.04227 0.05294 0.00490
Y8 -0.03382 -0.05958 0.00559
Y9 -0.06608 -0.03046 0.04182
Y10 0.06543 0.02697 0.01249
Y11 0.05428 0.06507 -0.02131
Y12 -0.06646 -0.05071 0.01217
Ag1 0.05015 0.00486 0.01722
Ag2 0.00586 -0.01973 0.05637
Au1 0.05778 -0.01037 -0.00073
Au2 0.00284 0.00587 -0.01035

strain xy +2%
b1 3×3×2 -0.47287357 279.48684928 279.01397571
b2 3×3×2 -0.15315408 259.95670298 259.80354889
b3 3×3×2 -0.57140463 260.37048804 259.79908341
stress -0.1797 0.1389 0.0059 -0.1139 0.1249 0.4174
K1 0.00121 -0.02283 0.02656
K2 0.00077 0.01991 -0.02573
Br1 -0.03111 -0.07604 0.04419
Br2 -0.08451 0.05420 0.04044
Br3 0.07291 -0.08149 0.00655
Br4 0.06050 0.03844 -0.03501
Br5 0.01550 0.04286 -0.02710
Br6 0.05370 -0.04531 -0.03555
Br7 0.02001 0.02364 -0.02447
Br8 0.06550 -0.05277 -0.04285
Br9 -0.02341 -0.03034 0.02352
Br10 -0.05397 0.05568 0.03833
Br11 -0.01563 -0.04174 0.04600
Br12 -0.04585 0.03637 0.03508
Br13 -0.09547 -0.00101 0.04219
Br14 0.09430 -0.00584 -0.03934
Br15 -0.04983 -0.04714 0.05455
Br16 -0.10021 0.05022 0.03885
Br17 0.09546 -0.04902 -0.04955
Br18 0.05309 0.04866 -0.05414
Br19 0.01658 0.02357 -0.03158
Br20 0.07124 -0.04566 -0.03373
Br21 0.00679 0.03591 -0.03098
Br22 0.04461 -0.04588 -0.03603
Br23 -0.00953 -0.04015 0.03034
Br24 -0.04306 0.04289 0.04081
Br25 -0.02394 -0.02832 0.03446
Br26 -0.06317 0.04209 0.03322
Br27 -0.09419 0.00062 0.03879
Br28 0.09858 -0.01415 -0.03717
Br29 -0.05662 -0.02191 0.00768
Br30 -0.07576 0.06566 0.00135
Br31 0.07832 -0.01454 -0.05192
Br32 0.10706 0.01034 0.00316
Br33 0.01478 0.03308 -0.04303
Br34 0.04677 -0.03482 -0.03775
Br35 0.01789 0.03271 -0.03065
Br36 0.03963 -0.04132 -0.03285
Br37 -0.01043 -0.03926 0.02999
Br38 -0.05626 0.04374 0.03707
Br39 -0.01046 -0.02254 0.02687
Br40 -0.06954 0.05484 0.03796
Br41 -0.09481 0.01234 0.04047
Br42 0.08931 0.00505 -0.04407
Y1 0.02071 -0.01031 0.03362
Y2 -0.03561 -0.05242 -0.01290
Y3 -0.02719 -0.01743 -0.05190
Y4 0.02192 0.03744 0.05603
Y5 0.09044 0.02703 0.02589
Y6 -0.04842 0.04691 -0.04912
Y7 -0.01882 -0.01889 -0.06563
Y8 0.00638 0.05578 0.05820
Y9 0.06063 -0.01965 0.02362
Y10 -0.03869 0.02215 -0.02931
Y11 -0.00218 -0.05338 -0.05975
Y12 0.02964 0.00747 0.05404
Ag1 -0.03700 0.01566 -0.00896
Ag2 -0.01512 -0.03003 0.02921
Au1 -0.05214 0.00833 -0.01255
Au2 -0.01128 0.01060 -0.00545

strain xy -2%
b1 3×3×2 -0.47589188 279.48684928 279.01095740
b2 3×3×2 -0.15254293 259.95670298 259.80416005
b3 3×3×2 -0.56953939 260.37048804 259.80094865
stress 0.1530 -0.1692 -0.0201 0.1113 -0.1123 -0.4180
K1 0.00321 0.02540 -0.02848
K2 -0.00532 -0.02309 0.02839
Br1 0.03202 0.08404 -0.04710
Br2 0.07727 -0.05141 -0.03520
Br3 -0.06528 0.07744 -0.00964
Br4 -0.05769 -0.04242 0.03447
Br5 -0.01687 -0.04674 0.02814
Br6 -0.04940 0.04416 0.03141
Br7 -0.01902 -0.02513 0.02407
Br8 -0.05945 0.05052 0.03863
Br9 0.02452 0.03276 -0.02301
Br10 0.04758 -0.05470 -0.03432
Br11 0.01827 0.04645 -0.04795
Br12 0.04314 -0.03505 -0.03176
Br13 0.09170 0.00645 -0.04070
Br14 -0.09004 -0.00059 0.03801
Br15 0.04883 0.05239 -0.05579
Br16 0.09463 -0.04316 -0.03748
Br17 -0.08934 0.04151 0.04656
Br18 -0.05310 -0.05510 0.05642
Br19 -0.01786 -0.02780 0.03204
Br20 -0.06692 0.04339 0.02969
Br21 -0.00804 -0.03935 0.03203
Br22 -0.04034 0.04517 0.03186
Br23 0.01074 0.04394 -0.03165
Br24 0.03875 -0.04229 -0.03810
Br25 0.02554 0.03276 -0.03561
Br26 0.05958 -0.04156 -0.02998
Br27 0.08952 0.00645 -0.03748
Br28 -0.09394 0.00877 0.03507
Br29 0.05738 0.02439 -0.00788
Br30 0.06763 -0.06274 0.00155
Br31 -0.07531 0.01079 0.05107
Br32 -0.10342 -0.01034 -0.00272
Br33 -0.01683 -0.03635 0.04441
Br34 -0.04442 0.03366 0.03404
Br35 -0.01807 -0.03563 0.03123
Br36 -0.03531 0.04103 0.03076
Br37 0.01065 0.04283 -0.03147
Br38 0.05160 -0.04215 -0.03390
Br39 0.01145 0.02442 -0.02705
Br40 0.06451 -0.05377 -0.03376
Br41 0.09038 -0.00658 -0.03886
Br42 -0.08574 -0.01072 0.04272
Y1 -0.02187 0.00606 -0.03538
Y2 0.03819 0.05509 0.01180
Y3 0.02381 0.01778 0.05283
Y4 -0.02147 -0.03671 -0.05668
Y5 -0.08694 -0.03400 -0.02580
Y6 0.04746 -0.04679 0.05101
Y7 0.01689 0.01817 0.06930
Y8 -0.00522 -0.05904 -0.05866
Y9 -0.05971 0.01619 -0.02771
Y10 0.03861 -0.01624 0.03365
Y11 0.00314 0.05442 0.06024
Y12 -0.02629 -0.00712 -0.05595
Ag1 0.03406 -0.01428 0.01018
Ag2 0.01656 0.03400 -0.03078
Au1 0.04783 -0.00940 0.01537
Au2 0.00775 -0.01017 0.00389
```

A change of one cycle is a polarisation of one electron's charge times that vector over the volume. For the strain zz the phases change by 0.00202, -0.00018, -0.00173 over 2%. Multiplying by the unstrained vectors, dividing by 2002.45 Å³ and by the strain, and taking 1 e/Å² as 16.022 C/m² gives 0.007, -0.002, -0.011 C/m² along x, y and z. Here and below a 3×6 matrix has the polarisation along x, y and z as rows and the strains xx, yy, zz, yz, xz and xy as columns. With the atoms held, and averaged over the symmetry, the piezoelectric tensor e in C/m² is:

```
-0.001  -0.006   0.007  -0.004   0.006   0.006
 0.008  -0.010  -0.002  -0.004  -0.001  -0.002
 0.008  -0.005  -0.011   0.002   0.005  -0.006
```

Real atoms don't stay put. The strain's forces on them, Λ, shift them by Φ⁻¹Λ, where Φ is the force constants, and the Born charges turn those shifts into a polarisation. The shifts, in Å for a strain of 1, are the following for one atom of each site, along x, y and z:

| Site | xx | yy | zz | yz | xz | xy |
| --- | --- | --- | --- | --- | --- | --- |
| K1 | -1.98 0.23 0.13 | 0.59 0.33 0.42 | -0.53 0.49 -2.85 | 0.44 -0.23 1.05 | 0.32 -0.17 0.74 | 1.54 -2.13 1.56 |
| K2 | 1.56 -0.32 -0.78 | -0.76 -0.78 -0.53 | 0.38 -1.80 2.09 | -0.43 0.49 -0.88 | 0.00 0.00 -0.35 | -1.38 2.22 -1.14 |
| Br1 | 0.76 -1.28 2.54 | 0.54 -2.92 0.86 | -0.32 0.10 4.48 | 0.52 0.50 -1.33 | 1.53 0.01 -0.74 | -0.60 -0.80 1.27 |
| Br2 | 2.17 0.44 -1.22 | 0.47 -1.32 -0.38 | 0.16 -0.46 -0.51 | 0.38 -0.14 0.45 | 0.37 0.84 1.56 | 0.76 1.11 1.10 |
| Br3 | -3.94 -1.39 -0.18 | -1.36 -0.41 -0.93 | -0.91 1.46 -0.77 | -0.50 -0.06 1.21 | 1.16 -0.75 -1.09 | -0.86 -1.91 -0.66 |
| Br4 | 1.19 1.46 0.59 | 1.82 3.03 0.26 | 0.32 0.78 -1.14 | -0.34 -0.17 1.33 | 0.37 0.06 1.28 | 1.62 1.06 -0.58 |
| Br5 | -0.74 -0.34 -0.98 | 0.91 1.14 -0.43 | 1.16 -1.01 -3.33 | -0.21 -1.18 0.26 | -1.99 0.23 -0.16 | -0.48 0.06 0.82 |
| Br6 | -3.98 -1.23 0.35 | -0.69 0.38 0.63 | -0.38 -0.72 -1.44 | -0.10 -0.22 -0.06 | 0.12 -0.44 -1.77 | -0.13 -0.70 0.17 |
| Br7 | -0.20 -0.16 0.81 | -0.05 1.16 -0.40 | -1.29 -0.29 -1.28 | -0.52 -0.76 0.57 | -0.60 -0.68 -0.31 | 0.67 0.27 -0.87 |
| Br8 | -0.99 0.86 0.62 | -0.63 0.54 0.31 | -0.10 0.06 -0.88 | -0.22 0.04 0.04 | 0.35 -1.05 -1.26 | -0.05 -0.96 -0.51 |
| Br9 | 1.45 -0.66 -1.55 | -0.69 -1.30 0.46 | 0.55 0.21 1.31 | 0.39 0.27 -0.27 | -0.40 0.89 0.86 | -1.09 -0.03 1.14 |
| Br10 | 1.04 0.90 -1.67 | 0.00 -0.17 0.48 | 0.69 -0.92 0.66 | 0.42 -0.25 -0.46 | 0.20 1.56 1.42 | -0.33 1.35 1.06 |
| Br11 | 0.26 0.54 1.38 | -0.98 -1.41 0.00 | -0.28 0.16 2.36 | 1.16 0.58 -0.28 | 1.97 -0.19 0.18 | -0.26 -0.60 -0.69 |
| Br12 | 2.42 1.06 0.45 | -0.31 -0.82 -0.15 | 1.17 1.09 0.32 | 0.32 0.37 0.13 | 0.57 0.19 1.16 | -0.74 -0.40 0.61 |
| Br13 | 0.05 0.12 -1.03 | -1.17 -1.97 -0.12 | 0.80 -0.42 -0.75 | 0.25 0.19 -1.84 | 0.24 0.24 1.22 | -1.41 0.11 0.75 |
| Br14 | -1.86 0.59 0.38 | 1.04 2.70 1.13 | -0.12 0.07 0.43 | -0.17 0.23 1.34 | 1.12 0.05 -1.16 | 1.17 0.18 0.03 |
| Br15 | -0.54 -0.26 0.09 | -0.32 -2.52 0.02 | 0.42 -0.08 2.49 | 0.55 0.35 -0.49 | 0.19 0.64 0.55 | -0.09 -0.79 0.22 |
| Br16 | 2.82 -0.03 1.95 | -0.93 -1.75 0.29 | -0.60 -1.47 -1.17 | 0.77 0.34 -1.13 | -0.11 0.62 -0.43 | 0.29 1.22 1.98 |
| Br17 | -3.35 -0.02 -2.35 | 0.28 1.67 -0.61 | -0.76 0.48 -0.70 | -0.81 -0.15 0.86 | -0.02 -0.45 0.16 | 0.00 -1.00 -1.46 |
| Br18 | 0.21 0.04 -0.51 | 0.13 2.36 -0.15 | -0.60 -1.27 -2.99 | -0.58 -0.20 0.70 | 0.01 -0.35 -0.30 | 0.42 1.10 0.10 |
| Br19 | -2.26 -0.90 -0.69 | -0.47 1.89 0.87 | 0.10 -1.65 -2.56 | -0.94 -0.07 -0.02 | -0.40 0.18 -0.50 | 0.00 0.17 0.71 |
| Br20 | -4.26 -2.08 1.61 | 0.26 0.79 0.53 | -1.08 -1.05 -0.06 | -0.11 0.21 -0.65 | 0.67 -0.08 -1.38 | 0.26 -1.01 0.08 |
| Br21 | 0.03 0.65 -0.24 | 0.45 1.45 -0.82 | 0.63 -0.11 -2.83 | -0.84 -0.88 0.75 | -1.59 -0.85 -0.06 | 0.49 0.35 -0.97 |
| Br22 | -0.94 -0.52 0.99 | -0.23 -0.22 -0.44 | -0.11 0.51 -1.87 | 0.03 0.01 -0.09 | -0.56 -0.28 -0.90 | 0.51 -0.46 -1.51 |
| Br23 | -0.17 0.02 0.49 | -0.89 -1.12 1.13 | -0.41 0.55 2.95 | 0.46 0.86 -1.07 | 1.63 0.85 0.11 | -0.94 -0.15 1.01 |
| Br24 | 0.58 0.51 -0.40 | 0.65 0.51 0.42 | -0.33 -0.96 2.14 | 0.37 0.48 -0.30 | 0.98 0.72 0.73 | -0.15 1.02 1.32 |
| Br25 | 1.76 0.93 0.55 | -0.08 -1.91 -0.56 | -0.06 1.42 2.42 | 0.75 0.64 0.10 | 0.15 -0.19 0.69 | -0.51 0.52 -0.40 |
| Br26 | 3.41 1.63 -0.68 | -0.09 -1.28 -0.34 | -0.01 -0.17 1.01 | 0.43 -0.23 -0.01 | -0.31 -0.15 1.21 | 0.06 1.44 -0.35 |
| Br27 | 0.66 -0.48 0.59 | -0.90 -2.92 -0.37 | -0.44 -0.89 -0.21 | 0.24 -0.16 -1.53 | -0.29 0.11 0.43 | -1.35 0.09 -0.05 |
| Br28 | -1.37 0.14 0.35 | 0.94 2.43 0.29 | -0.60 -0.01 0.80 | 0.20 0.02 1.08 | 0.68 -0.07 -0.77 | 1.43 0.23 -0.15 |
| Br29 | 2.23 -0.86 0.35 | -0.55 -2.08 1.03 | -0.04 0.68 2.43 | 0.33 0.06 -0.78 | 0.82 -0.17 -0.65 | -0.88 -1.14 0.56 |
| Br30 | 2.79 0.24 0.11 | 0.02 -1.62 -0.25 | 0.57 -1.83 0.66 | 0.05 -0.91 -1.82 | -1.40 0.37 0.34 | -0.24 0.23 0.46 |
| Br31 | -2.23 -0.92 0.51 | -0.18 1.88 0.23 | 0.92 2.79 -0.94 | -0.45 0.38 -0.10 | -0.51 -0.89 -1.00 | -1.06 -1.79 -0.51 |
| Br32 | -1.41 1.09 -1.33 | 0.46 2.26 -0.71 | 0.74 0.48 -1.59 | -0.02 -0.43 1.19 | -0.48 -0.46 0.50 | 0.75 0.70 -1.90 |
| Br33 | -0.44 -0.50 -0.87 | 0.83 1.40 0.23 | -0.24 -0.91 -1.95 | -1.01 -0.79 0.16 | -1.89 0.32 -0.20 | 0.39 0.75 0.54 |
| Br34 | -2.61 -0.96 -0.73 | -0.01 0.81 0.27 | -0.98 -1.90 -0.26 | -0.32 -0.02 -0.14 | -0.60 -0.33 -0.95 | 0.58 0.35 -0.39 |
| Br35 | -1.27 1.35 1.46 | 0.91 1.79 -0.35 | -0.12 -0.06 -1.86 | -0.40 -0.29 0.62 | 0.54 -0.88 -0.68 | 1.19 0.18 -0.92 |
| Br36 | -0.72 0.04 0.75 | 0.15 0.14 -0.71 | -0.36 0.62 -1.06 | -0.55 0.09 0.66 | -0.35 -1.09 -1.51 | 0.52 -0.86 -1.16 |
| Br37 | -1.87 0.19 0.48 | -0.66 -1.12 0.90 | -1.20 0.29 3.06 | 0.83 0.93 -0.66 | 1.28 0.73 -0.12 | -0.50 0.09 0.89 |
| Br38 | 1.00 -0.12 -0.49 | 0.48 -0.03 -0.13 | 0.47 0.21 1.02 | 0.15 -0.30 0.15 | -0.30 0.95 1.20 | 0.06 1.10 0.57 |
| Br39 | 1.30 0.99 0.78 | 0.17 -1.12 -0.08 | 0.34 1.33 2.55 | 0.31 0.79 -0.04 | 1.62 -0.27 0.39 | 0.27 0.03 -0.60 |
| Br40 | 4.28 1.71 -0.59 | 0.68 -0.14 -0.41 | 1.00 1.32 0.65 | -0.07 0.05 0.50 | -0.53 -0.02 2.29 | 0.02 0.95 0.25 |
| Br41 | 1.99 -0.12 -0.56 | -0.98 -2.10 -0.53 | 0.78 0.09 -0.29 | 0.11 -0.19 -1.02 | -1.36 -0.06 0.99 | -1.40 -0.01 -0.14 |
| Br42 | 0.24 0.31 0.70 | 0.94 2.31 -0.18 | -0.29 0.64 0.42 | -0.38 -0.15 1.97 | -0.46 -0.21 -1.10 | 1.01 0.04 -0.84 |
| Y1 | 0.65 0.47 0.87 | -0.43 0.41 -0.21 | 0.06 -0.79 -0.45 | 0.43 0.09 -0.13 | 0.74 -0.02 -0.07 | -0.19 0.34 -0.17 |
| Y2 | -0.93 -0.41 -0.63 | -0.61 -0.22 0.50 | 0.32 -0.06 -0.02 | -0.11 -0.59 0.08 | -0.75 -0.10 -0.25 | -0.68 -0.70 0.72 |
| Y3 | 0.40 0.65 0.58 | -0.21 -0.07 0.04 | 0.48 0.53 0.84 | -0.28 0.29 0.21 | 0.40 -0.64 -0.21 | -0.16 -0.04 -0.50 |
| Y4 | -1.73 0.24 -0.51 | 0.04 0.70 0.59 | 0.28 -0.90 -1.13 | 0.41 0.12 -0.71 | 0.83 0.89 0.01 | -0.13 0.34 1.08 |
| Y5 | 1.21 1.27 -0.27 | 0.35 0.14 -0.60 | 1.01 0.24 -1.24 | 0.63 -0.18 -0.21 | -0.88 -0.25 0.57 | 0.77 0.75 -0.95 |
| Y6 | -1.44 -1.08 0.77 | -0.14 -0.52 0.68 | -0.83 -0.27 1.70 | -0.46 0.44 -0.57 | 1.03 -0.03 -0.50 | -0.60 -0.39 0.51 |
| Y7 | 0.89 -0.40 0.58 | -0.38 -0.97 -0.46 | -0.39 -0.18 0.41 | -0.04 -0.38 0.18 | -0.03 -0.55 0.11 | -0.48 -0.14 -1.10 |
| Y8 | -1.53 0.16 0.25 | 0.67 0.63 0.54 | -0.41 -0.76 0.00 | 0.53 0.28 -0.61 | 0.53 0.60 -0.23 | 0.61 0.52 0.91 |
| Y9 | 1.54 1.18 0.27 | 1.04 0.67 -0.39 | 0.31 0.69 -0.76 | 0.00 0.33 0.44 | 0.48 0.00 0.64 | 0.89 0.75 -0.29 |
| Y10 | -1.28 -0.42 -1.09 | 0.05 -0.39 0.29 | -0.36 -0.29 0.67 | -0.33 -0.09 0.25 | -0.46 0.19 0.05 | 0.19 -0.07 0.17 |
| Y11 | 1.79 0.12 -0.03 | -0.18 -0.44 -0.62 | 0.24 1.04 0.66 | -0.57 -0.12 0.94 | -1.16 -0.84 0.15 | -0.04 -0.14 -0.84 |
| Y12 | -0.06 -0.09 -0.62 | 0.08 0.58 0.12 | 0.04 -0.27 -0.91 | 0.18 -0.22 0.01 | -0.59 0.63 0.25 | 0.14 0.23 0.56 |
| Ag1 | 1.61 0.15 -1.91 | 0.84 0.88 -0.60 | 1.10 -0.53 1.65 | -0.57 -0.60 0.09 | -0.83 0.75 0.00 | 0.25 1.37 -1.17 |
| Ag2 | 1.67 -3.88 1.15 | -0.21 0.00 0.23 | -1.49 4.32 -1.64 | -0.27 1.79 0.22 | -1.62 0.56 -1.01 | 0.61 -3.77 1.04 |
| Au1 | 0.54 -0.12 -1.29 | 0.04 -0.10 -0.47 | 0.60 0.05 -0.53 | 0.09 -0.39 0.13 | -0.10 -0.54 0.18 | -0.11 -0.23 -1.11 |
| Au2 | -0.41 -0.74 -0.25 | -0.68 -1.27 -0.87 | 0.03 -0.67 -0.23 | -0.16 -0.87 -0.48 | -0.36 -0.14 -0.30 | -0.63 -1.02 -0.28 |

They add this to e, in C/m²:

```
 0.028   0.009   0.021   0.003  -0.042   0.006
-0.017   0.008   0.003   0.004  -0.008  -0.006
-0.045  -0.006  -0.022  -0.007   0.004  -0.009
```

So the whole tensor is:

```
 0.027   0.004   0.028  -0.001  -0.036   0.011
-0.009  -0.002   0.001   0.000  -0.009  -0.008
-0.036  -0.011  -0.032  -0.004   0.009  -0.015
```

Its largest entry has a size of 0.04 ± 0.01 C/m². None of the tests changes it in these digits.

The same shifts lower the elastic constants by ΛᵀΦ⁻¹Λ/V, from a mean of 69.1 GPa for C₁₁, C₂₂ and C₃₃ with the atoms held to 20.4. At zero field, in GPa, they are:

```
18.0   9.0   9.2   0.5  -0.2   2.5
 9.0  19.7  10.0   3.0   1.1   1.1
 9.2  10.0  23.5   3.1  -1.9   1.3
 0.5   3.0   3.1   7.3  -0.1   1.5
-0.2   1.1  -1.9  -0.1   5.8  -0.3
 2.5   1.1   1.3   1.5  -0.3   6.7
```

The response to a stress is d = e C⁻¹, in pC/N:

```
 1.25  -0.19   0.31  -0.53  -5.95   1.07
-0.50   0.23   0.04   0.15  -1.73  -1.10
-1.72   0.64  -0.80  -0.09   1.06  -1.48
```

Over all directions, the largest longitudinal coefficient, the charge on two faces for a force across them, is 4.3 ± 0.1 pC/N, along (0.80, 0.13, -0.59). Worked out again, it changes by 0.04 with every frequency raised by 0.10%, as the tests moved the first frozen mode, with its noise added in quadrature; by 0.01 with the Born charges raised by the program's estimate of their error. In quadrature those give 0.04. The strained cells' mesh, cutoff and step weren't tested, and aren't in these error bars. In Kelvin's form, which doubles the shear constants, the lowest eigenvalue of the elastic constants is 7.4 GPa.

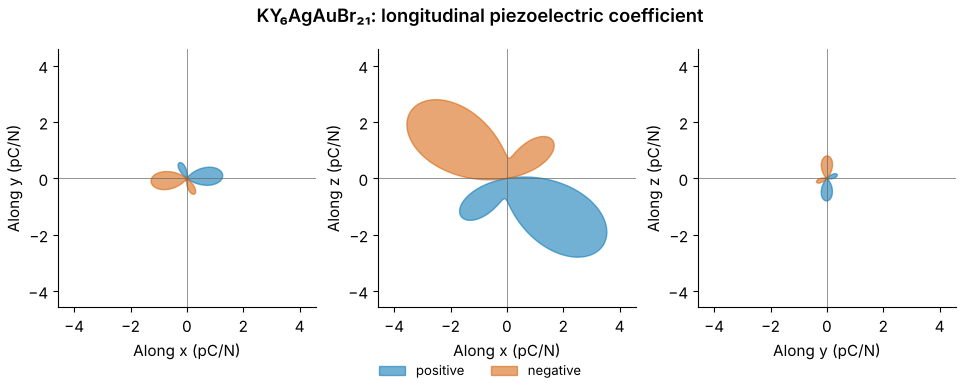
The longitudinal piezoelectric coefficient of ordering F2-1 (P1) in the three Cartesian planes. The distance from the centre is its size along that direction, and the colour its sign. A plane that looks empty has almost none.

#### Polarisation

The point group 1 is polar. A polarisation has a meaning only against a non-polar reference, and the nearest centrosymmetric arrangement that was found in this cell needs an atom to move by 1.63 Å, so none is given.

#### Second harmonics

Third-order perturbation theory in r²SCAN gives the electrons' static second-order susceptibility, half of which is the second-harmonic tensor. In pm/V, with the harmonic's polarisation as rows and the pump's pairs xx, yy, zz, yz, xz and xy as columns, it returned the susceptibility:

```
 0.0435   0.2322   0.1328   0.2399   0.0632   0.0782
 0.0782   0.5868  -0.0765   0.0516   0.2399   0.2322
 0.0632   0.0516  -0.2144  -0.0765   0.1328   0.2399
```

Halved and averaged over the symmetry, that is:

```
 0.022   0.116   0.066   0.120   0.032   0.039
 0.039   0.293  -0.038   0.026   0.120   0.116
 0.032   0.026  -0.107  -0.038   0.066   0.120
```

The largest static second-harmonic coefficient is d₂₂ = 0.293 ± 0.003 pm/V, and the root mean square for a powder is 0.195. That error bar is the program's own estimate, and leaves out the cutoff and the relaxation's tolerance, which can matter more. These are the limits at long wavelength. The indices' dispersion, which decides whether the phases can be matched, isn't included.

### Ordering F2-2 (P1)

#### Strained cells

The point group 1 has no inversion centre, so a strain can polarise the crystal. The relaxed cell was strained in each of the six ways, in both senses, with the atoms held at their fractional places. Each cell gave its polarisation as a Berry phase, its stress and its forces, in r²SCAN+rVV10 in our DFT code, on a mesh of 3×3×2 k-points. Shears are engineering strains, and a positive stress is a tension. The phases are along the cell's three vectors, in cycles, and only their changes mean anything. For each cell our DFT code printed the axis, the mesh, and the electronic, ionic and total phases, and returned the stress in GPa, as xx, yy, zz, yz, xz and xy, and the forces in eV/Å:

```
strain xx +1%
b1 3×3×2 0.09828972 278.89253013 278.99081984
b2 3×3×2 0.23006634 253.57282001 253.80288634
b3 3×3×2 0.19876333 253.62605508 253.82481841
stress 0.6458 0.2358 0.2931 0.0488 -0.0273 -0.0782
K1 0.01441 -0.00697 -0.01753
K2 -0.00695 -0.00057 0.00353
Br1 -0.01401 -0.02300 0.01977
Br2 0.09019 -0.04547 -0.03028
Br3 -0.07485 0.03833 0.01222
Br4 -0.00210 0.03718 0.00489
Br5 -0.01758 0.01041 -0.03988
Br6 -0.10510 0.02740 -0.01460
Br7 -0.04827 0.01887 -0.02483
Br8 -0.10529 0.02573 -0.00372
Br9 0.02778 -0.01676 0.03319
Br10 0.10568 -0.02071 0.00317
Br11 0.01859 -0.00837 0.04117
Br12 0.10082 -0.02417 0.00803
Br13 0.06401 -0.05103 -0.02077
Br14 -0.06676 0.04946 0.02168
Br15 0.02004 -0.02682 0.02552
Br16 0.10050 -0.04872 0.00002
Br17 -0.09460 0.05247 0.03041
Br18 -0.01624 0.03448 -0.01110
Br19 -0.01681 0.01018 -0.04326
Br20 -0.10443 0.03247 -0.00319
Br21 -0.02367 0.00627 -0.04201
Br22 -0.10532 0.01903 -0.00743
Br23 0.02130 -0.00656 0.03847
Br24 0.10214 -0.02098 0.00255
Br25 0.01100 -0.01226 0.04159
Br26 0.09864 -0.03513 0.00962
Br27 0.05758 -0.04870 -0.01706
Br28 -0.06335 0.05435 0.02126
Br29 0.16975 -0.05515 0.06018
Br30 0.07289 -0.05084 -0.01825
Br31 -0.08261 0.04612 0.01462
Br32 -0.17647 0.06534 -0.04733
Br33 -0.00977 0.01322 -0.04161
Br34 -0.09989 0.03294 -0.00925
Br35 -0.03217 0.01631 -0.01729
Br36 -0.10921 0.01622 -0.00713
Br37 0.02787 -0.01486 0.02495
Br38 0.10572 -0.02370 0.00432
Br39 0.01569 -0.00973 0.04351
Br40 0.11606 -0.03434 0.00128
Br41 0.07107 -0.05357 -0.02350
Br42 -0.05533 0.04898 0.02109
Y1 -0.00928 0.00470 0.00470
Y2 0.00017 -0.00958 -0.00902
Y3 0.02629 -0.00136 -0.01901
Y4 -0.02403 0.00036 0.01330
Y5 -0.00043 0.02593 0.00756
Y6 -0.00034 -0.01381 -0.00461
Y7 0.02596 -0.00894 -0.01309
Y8 -0.02289 -0.00687 0.00686
Y9 -0.01949 0.01728 0.01174
Y10 0.02319 -0.01736 -0.01551
Y11 0.02110 0.01093 -0.00454
Y12 -0.03211 0.00362 0.01983
Ag1 0.01213 0.00051 -0.00704
Ag2 0.00098 -0.00713 -0.01900
Au1 0.01672 -0.00419 -0.01283
Au2 0.00106 -0.01141 -0.00637

strain xx -1%
b1 3×3×2 0.09940540 278.89253013 278.99193553
b2 3×3×2 0.22909915 253.57282001 253.80191915
b3 3×3×2 0.19749846 253.62605508 253.82355355
stress -0.6893 -0.2487 -0.3154 -0.0557 0.0339 0.0937
K1 -0.01598 0.00776 0.01896
K2 0.00739 0.00055 -0.00405
Br1 0.01455 0.02268 -0.01965
Br2 -0.09477 0.04843 0.03329
Br3 0.07959 -0.04168 -0.01435
Br4 0.00395 -0.03762 -0.00646
Br5 0.01833 -0.01006 0.04123
Br6 0.10972 -0.03006 0.01300
Br7 0.05189 -0.01929 0.02454
Br8 0.10962 -0.02843 0.00149
Br9 -0.02898 0.01696 -0.03405
Br10 -0.10967 0.02306 -0.00029
Br11 -0.01939 0.00791 -0.04277
Br12 -0.10542 0.02646 -0.00638
Br13 -0.07004 0.05365 0.02393
Br14 0.07302 -0.05206 -0.02467
Br15 -0.02253 0.02694 -0.02658
Br16 -0.10703 0.05278 0.00193
Br17 0.09938 -0.05647 -0.03313
Br18 0.01899 -0.03571 0.01008
Br19 0.01732 -0.00996 0.04479
Br20 0.10883 -0.03502 0.00159
Br21 0.02455 -0.00545 0.04335
Br22 0.10924 -0.02121 0.00531
Br23 -0.02208 0.00608 -0.03996
Br24 -0.10544 0.02303 -0.00054
Br25 -0.01133 0.01188 -0.04331
Br26 -0.10413 0.03766 -0.00759
Br27 -0.06360 0.05101 0.02003
Br28 0.06936 -0.05722 -0.02447
Br29 -0.19046 0.05891 -0.06820
Br30 -0.07780 0.05390 0.02051
Br31 0.08781 -0.04859 -0.01628
Br32 0.19975 -0.07117 0.05178
Br33 0.01041 -0.01294 0.04285
Br34 0.10461 -0.03556 0.00750
Br35 0.03345 -0.01639 0.01740
Br36 0.11312 -0.01819 0.00495
Br37 -0.02899 0.01487 -0.02514
Br38 -0.10917 0.02589 -0.00216
Br39 -0.01642 0.00976 -0.04491
Br40 -0.12057 0.03746 0.00071
Br41 -0.07785 0.05645 0.02708
Br42 0.06118 -0.05109 -0.02465
Y1 0.01053 -0.00636 -0.00594
Y2 0.00084 0.01037 0.00992
Y3 -0.02820 0.00213 0.02023
Y4 0.02581 -0.00123 -0.01468
Y5 0.00224 -0.02826 -0.00764
Y6 0.00014 0.01540 0.00457
Y7 -0.02699 0.01036 0.01448
Y8 0.02498 0.00624 -0.00751
Y9 0.01907 -0.01883 -0.01280
Y10 -0.02373 0.01893 0.01627
Y11 -0.02333 -0.01104 0.00607
Y12 0.03460 -0.00460 -0.02156
Ag1 -0.01394 0.00083 0.00848
Ag2 -0.00405 0.00805 0.02128
Au1 -0.02082 0.00684 0.01659
Au2 -0.00157 0.01123 0.00552

strain yy +1%
b1 3×3×2 0.09865364 278.89253013 278.99118376
b2 3×3×2 0.22890536 253.57282001 253.80172536
b3 3×3×2 0.19754349 253.62605508 253.82359857
stress 0.2352 0.6741 0.2253 -0.0990 -0.0545 0.0678
K1 0.00398 0.00518 -0.00793
K2 -0.00690 -0.00136 0.01267
Br1 -0.03210 -0.14912 0.05159
Br2 0.02515 -0.05708 -0.01327
Br3 -0.03636 0.06059 -0.05401
Br4 0.02751 0.15572 -0.05038
Br5 0.01819 0.08846 -0.04147
Br6 -0.02012 0.01102 0.00073
Br7 -0.00281 0.08362 -0.02722
Br8 -0.02397 0.01183 0.00327
Br9 -0.01064 -0.07942 0.03393
Br10 0.02755 -0.01476 -0.00366
Br11 -0.01619 -0.08422 0.04230
Br12 0.01510 -0.02465 0.00242
Br13 0.00130 -0.13245 0.02015
Br14 -0.00505 0.13061 -0.02076
Br15 -0.01273 -0.10886 0.04868
Br16 0.03374 -0.04861 0.00462
Br17 -0.02677 0.06023 0.01256
Br18 0.00728 0.12816 -0.04535
Br19 0.01250 0.07680 -0.04075
Br20 -0.01736 0.02807 -0.00084
Br21 0.00832 0.07884 -0.04479
Br22 -0.02424 0.01485 0.00571
Br23 -0.00889 -0.09540 0.04442
Br24 0.02407 -0.01064 -0.00437
Br25 -0.01138 -0.08004 0.04241
Br26 0.02443 -0.02609 0.00135
Br27 0.00443 -0.13070 0.02257
Br28 -0.00329 0.12422 -0.01822
Br29 0.01063 -0.09749 0.03563
Br30 0.03752 -0.08907 0.05878
Br31 -0.02470 0.05378 0.00085
Br32 -0.02553 0.10668 -0.03129
Br33 0.01508 0.07297 -0.04134
Br34 -0.02505 0.02107 -0.00103
Br35 0.01009 0.09538 -0.03540
Br36 -0.02682 0.01403 0.00273
Br37 -0.01066 -0.08295 0.03516
Br38 0.02804 -0.01635 -0.00545
Br39 -0.01371 -0.06803 0.03577
Br40 0.02626 -0.01430 -0.00362
Br41 0.00985 -0.11177 0.01720
Br42 -0.00501 0.12479 -0.01710
Y1 -0.00743 -0.01104 0.03586
Y2 -0.00978 -0.01183 -0.02327
Y3 0.00646 -0.01811 -0.03058
Y4 0.00178 0.02606 0.02692
Y5 0.00257 0.00780 0.01743
Y6 0.01402 0.03932 -0.04581
Y7 -0.00052 -0.00278 -0.03137
Y8 -0.00236 0.01171 0.02811
Y9 -0.01224 -0.05141 0.05067
Y10 0.01191 0.00394 -0.02103
Y11 -0.00819 -0.01478 -0.01648
Y12 0.00305 -0.00569 0.01964
Ag1 0.01107 0.00952 -0.00900
Ag2 -0.00718 -0.01100 0.01683
Au1 0.01702 -0.00151 -0.02105
Au2 -0.00094 0.00629 -0.02409

strain yy -1%
b1 3×3×2 0.09907280 278.89253013 278.99160293
b2 3×3×2 0.23026655 253.57282001 253.80308656
b3 3×3×2 0.19868833 253.62605508 253.82474341
stress -0.2494 -0.7325 -0.2392 0.1157 0.0623 -0.0807
K1 -0.00434 -0.00609 0.00813
K2 0.00734 0.00140 -0.01323
Br1 0.03531 0.16017 -0.05629
Br2 -0.02449 0.05945 0.01237
Br3 0.03727 -0.06124 0.05620
Br4 -0.03113 -0.16758 0.05615
Br5 -0.02200 -0.09725 0.04398
Br6 0.02002 -0.01119 -0.00069
Br7 0.00034 -0.09183 0.02946
Br8 0.02406 -0.01190 -0.00364
Br9 0.01414 0.08759 -0.03610
Br10 -0.02837 0.01535 0.00427
Br11 0.01984 0.09285 -0.04487
Br12 -0.01422 0.02646 -0.00303
Br13 0.00208 0.14126 -0.02426
Br14 0.00191 -0.13922 0.02511
Br15 0.01589 0.11796 -0.05315
Br16 -0.03369 0.05239 -0.00593
Br17 0.02607 -0.06245 -0.01152
Br18 -0.00975 -0.13762 0.05024
Br19 -0.01574 -0.08522 0.04311
Br20 0.01645 -0.02961 0.00152
Br21 -0.01166 -0.08727 0.04753
Br22 0.02465 -0.01541 -0.00599
Br23 0.01240 0.10544 -0.04780
Br24 -0.02401 0.01032 0.00463
Br25 0.01438 0.08804 -0.04505
Br26 -0.02429 0.02846 -0.00131
Br27 -0.00164 0.13897 -0.02666
Br28 0.00033 -0.13231 0.02206
Br29 -0.00902 0.10694 -0.03894
Br30 -0.03842 0.09051 -0.06165
Br31 0.02425 -0.05652 0.00092
Br32 0.02471 -0.11582 0.03507
Br33 -0.01832 -0.08046 0.04337
Br34 0.02524 -0.02220 0.00086
Br35 -0.01409 -0.10549 0.03792
Br36 0.02721 -0.01418 -0.00320
Br37 0.01432 0.09172 -0.03732
Br38 -0.02830 0.01626 0.00579
Br39 0.01711 0.07598 -0.03736
Br40 -0.02645 0.01473 0.00387
Br41 -0.00674 0.11911 -0.02099
Br42 0.00190 -0.13318 0.02062
Y1 0.00756 0.01076 -0.03831
Y2 0.01138 0.01038 0.02348
Y3 -0.00621 0.02018 0.03132
Y4 -0.00203 -0.02788 -0.02742
Y5 -0.00307 -0.00558 -0.01780
Y6 -0.01501 -0.04095 0.04838
Y7 0.00083 0.00337 0.03243
Y8 0.00212 -0.01331 -0.02890
Y9 0.01293 0.05579 -0.05429
Y10 -0.01282 -0.00543 0.02187
Y11 0.00885 0.01480 0.01684
Y12 -0.00381 0.00728 -0.01972
Ag1 -0.01184 -0.01177 0.00970
Ag2 0.00732 0.01161 -0.01785
Au1 -0.01775 -0.00019 0.02062
Au2 0.00097 -0.00634 0.02542

strain zz +1%
b1 3×3×2 0.10025100 278.89253013 278.99278113
b2 3×3×2 0.22930077 253.57282001 253.80212077
b3 3×3×2 0.19719094 253.62605508 253.82324602
stress 0.2942 0.2258 0.6659 0.0155 0.1013 0.0072
K1 -0.00777 -0.00235 0.01139
K2 0.00468 0.00737 -0.01682
Br1 0.01039 -0.03813 0.03958
Br2 0.03785 -0.01931 -0.00226
Br3 -0.03697 0.10082 -0.12387
Br4 0.00445 0.02978 -0.01943
Br5 -0.04110 0.01294 -0.10341
Br6 -0.06543 0.00651 -0.06708
Br7 -0.04069 0.01908 -0.07699
Br8 -0.06440 0.00157 -0.06072
Br9 0.04245 -0.01848 0.07999
Br10 0.06441 -0.00187 0.05743
Br11 0.04266 -0.01211 0.10669
Br12 0.05732 -0.00247 0.05951
Br13 0.01513 -0.03022 -0.00557
Br14 -0.01617 0.02913 0.00414
Br15 0.01246 -0.02445 0.04502
Br16 0.04158 -0.02223 0.02605
Br17 -0.03047 0.01687 0.00224
Br18 -0.02202 0.02680 -0.03126
Br19 -0.04238 0.01344 -0.11166
Br20 -0.05301 0.00991 -0.04506
Br21 -0.04574 0.01338 -0.10079
Br22 -0.06792 -0.00067 -0.06703
Br23 0.04028 -0.01857 0.09334
Br24 0.07098 -0.00047 0.07345
Br25 0.03578 -0.01304 0.10205
Br26 0.04083 -0.01422 0.04977
Br27 0.01244 -0.03056 -0.00200
Br28 -0.01717 0.03016 0.00761
Br29 0.02627 -0.01947 0.02324
Br30 0.02725 -0.10439 0.10764
Br31 -0.02725 0.03979 -0.01435
Br32 -0.01678 0.02947 -0.00832
Br33 -0.03769 0.01065 -0.10358
Br34 -0.04933 0.01005 -0.05503
Br35 -0.03318 0.02103 -0.06733
Br36 -0.07151 -0.00139 -0.07255
Br37 0.03363 -0.01984 0.08456
Br38 0.06562 -0.00106 0.07497
Br39 0.04517 -0.00801 0.10621
Br40 0.06541 -0.01022 0.05067
Br41 0.01799 -0.02795 -0.00724
Br42 -0.01501 0.03058 0.00535
Y1 0.00815 -0.01447 -0.03700
Y2 -0.00007 -0.00101 0.05300
Y3 -0.02031 0.00671 0.01630
Y4 0.02122 -0.00691 -0.02945
Y5 0.03419 -0.00115 -0.02605
Y6 -0.02048 0.01328 0.01101
Y7 -0.00729 0.00607 0.03468
Y8 0.01264 -0.01054 -0.03820
Y9 -0.00504 -0.01045 -0.04015
Y10 -0.00512 0.01354 0.02557
Y11 -0.01059 0.01644 0.05490
Y12 0.00992 -0.01286 -0.04280
Ag1 -0.00283 -0.00276 -0.00084
Ag2 -0.02479 0.00753 0.01507
Au1 -0.00281 -0.01358 -0.04895
Au2 0.00018 -0.00772 0.00437

strain zz -1%
b1 3×3×2 0.09746586 278.89253013 278.98999598
b2 3×3×2 0.22988777 253.57282001 253.80270778
b3 3×3×2 0.19909676 253.62605508 253.82515184
stress -0.3142 -0.2388 -0.7149 -0.0208 -0.1206 -0.0087
K1 0.00804 0.00245 -0.01374
K2 -0.00477 -0.00781 0.01871
Br1 -0.01224 0.03845 -0.04008
Br2 -0.03961 0.01946 0.00005
Br3 0.03856 -0.11050 0.13548
Br4 -0.00428 -0.02949 0.02008
Br5 0.04571 -0.01157 0.10854
Br6 0.06979 -0.00563 0.07477
Br7 0.04474 -0.01766 0.08138
Br8 0.06851 -0.00050 0.06868
Br9 -0.04687 0.01771 -0.08433
Br10 -0.06912 0.00104 -0.06441
Br11 -0.04734 0.01034 -0.11260
Br12 -0.06133 0.00078 -0.06677
Br13 -0.01545 0.03081 0.00600
Br14 0.01635 -0.02958 -0.00409
Br15 -0.01416 0.02402 -0.04756
Br16 -0.04429 0.02309 -0.02978
Br17 0.03156 -0.01717 0.00025
Br18 0.02372 -0.02687 0.03217
Br19 0.04721 -0.01179 0.11804
Br20 0.05645 -0.00870 0.05182
Br21 0.05004 -0.01219 0.10528
Br22 0.07268 0.00164 0.07482
Br23 -0.04473 0.01740 -0.09839
Br24 -0.07561 -0.00066 -0.08169
Br25 -0.03999 0.01147 -0.10698
Br26 -0.04408 0.01309 -0.05550
Br27 -0.01287 0.03095 0.00232
Br28 0.01755 -0.03081 -0.00801
Br29 -0.02652 0.01948 -0.02334
Br30 -0.02793 0.11270 -0.11677
Br31 0.02898 -0.04010 0.01821
Br32 0.01702 -0.02934 0.00835
Br33 0.04263 -0.00885 0.10952
Br34 0.05304 -0.00857 0.06063
Br35 0.03658 -0.01994 0.07131
Br36 0.07626 0.00246 0.07939
Br37 -0.03762 0.01856 -0.08934
Br38 -0.06997 -0.00040 -0.08298
Br39 -0.05050 0.00635 -0.11239
Br40 -0.06963 0.00969 -0.05781
Br41 -0.01815 0.02846 0.00763
Br42 0.01566 -0.03112 -0.00587
Y1 -0.00755 0.01545 0.04048
Y2 -0.00056 0.00007 -0.05735
Y3 0.02130 -0.00763 -0.01880
Y4 -0.02164 0.00739 0.03146
Y5 -0.03450 0.00234 0.02810
Y6 0.02122 -0.01391 -0.01358
Y7 0.00738 -0.00637 -0.03796
Y8 -0.01245 0.01115 0.04059
Y9 0.00593 0.01116 0.04443
Y10 0.00486 -0.01460 -0.02811
Y11 0.00998 -0.01758 -0.05736
Y12 -0.00996 0.01418 0.04671
Ag1 0.00346 0.00279 -0.00011
Ag2 0.02794 -0.01036 -0.01809
Au1 0.00168 0.01575 0.05434
Au2 -0.00111 0.00904 -0.00575

strain yz +2%
b1 3×3×2 0.09915919 278.89253013 278.99168932
b2 3×3×2 0.22789986 253.57282001 253.80071987
b3 3×3×2 0.19836384 253.62605508 253.82441893
stress 0.0982 -0.2271 0.0226 0.3956 0.0172 -0.1161
K1 -0.01563 -0.01175 -0.00217
K2 0.02140 0.02583 0.00854
Br1 0.04017 0.10570 -0.05390
Br2 0.04614 -0.02035 -0.02296
Br3 -0.00071 -0.10139 0.18646
Br4 -0.03528 -0.09685 0.05621
Br5 -0.02809 -0.07630 0.02309
Br6 -0.03955 0.00468 -0.00013
Br7 -0.02312 -0.06781 0.02714
Br8 -0.03631 0.00463 -0.00859
Br9 0.02435 0.06824 -0.03038
Br10 0.03783 -0.00834 0.00526
Br11 0.03190 0.08570 -0.02155
Br12 0.03439 0.00397 -0.00078
Br13 0.04004 0.04324 -0.05659
Br14 -0.03907 -0.04834 0.05554
Br15 0.03262 0.06623 -0.04514
Br16 0.02121 -0.01197 -0.01981
Br17 -0.05395 0.01720 0.02502
Br18 -0.03771 -0.09245 0.05180
Br19 -0.03244 -0.08291 0.02597
Br20 -0.04018 -0.00052 0.01099
Br21 -0.02720 -0.08251 0.02655
Br22 -0.03312 0.00631 -0.01159
Br23 0.02631 0.08757 -0.03695
Br24 0.03883 -0.00328 0.01009
Br25 0.03397 0.07546 -0.02721
Br26 0.03093 -0.01090 0.00413
Br27 0.03923 0.05472 -0.05706
Br28 -0.04340 -0.03732 0.05662
Br29 -0.01454 0.06742 -0.03707
Br30 0.00441 0.10563 -0.19494
Br31 -0.03898 0.01069 0.02936
Br32 0.00403 -0.05843 0.03900
Br33 -0.03365 -0.07358 0.02438
Br34 -0.02570 0.01479 -0.00449
Br35 -0.02780 -0.07563 0.03956
Br36 -0.03942 0.00125 -0.00763
Br37 0.02873 0.06905 -0.02921
Br38 0.04278 -0.00644 0.00496
Br39 0.03099 0.06809 -0.01285
Br40 0.03629 -0.01548 -0.00994
Br41 0.04505 0.04120 -0.05694
Br42 -0.04256 -0.04541 0.05920
Y1 0.01800 0.03328 -0.05629
Y2 0.00376 -0.01211 0.02382
Y3 -0.04100 -0.01660 0.04416
Y4 0.05011 0.01577 -0.04380
Y5 0.00853 0.01475 -0.01896
Y6 -0.03542 -0.05010 0.05555
Y7 -0.04213 -0.03755 0.04753
Y8 0.04380 0.01019 -0.05864
Y9 0.01625 0.07723 -0.05283
Y10 -0.01454 -0.02820 0.02135
Y11 -0.04243 0.00434 0.05942
Y12 0.02861 0.01572 -0.04656
Ag1 -0.00152 -0.00428 0.00237
Ag2 0.00740 0.03745 0.02842
Au1 0.01255 -0.02042 -0.02464
Au2 0.00482 -0.03914 -0.00290

strain yz -2%
b1 3×3×2 0.09852182 278.89253013 278.99105195
b2 3×3×2 0.23116042 253.57282001 253.80398042
b3 3×3×2 0.19789878 253.62605508 253.82395387
stress -0.1104 0.2016 -0.0494 -0.3830 -0.0149 0.1090
K1 0.01646 0.01196 0.00243
K2 -0.02186 -0.02617 -0.01024
Br1 -0.03669 -0.09685 0.05002
Br2 -0.04761 0.02169 0.02505
Br3 0.00428 0.08866 -0.16375
Br4 0.03302 0.09020 -0.05336
Br5 0.02706 0.07255 -0.02076
Br6 0.04058 -0.00586 -0.00052
Br7 0.02231 0.06410 -0.02547
Br8 0.03775 -0.00559 0.00798
Br9 -0.02328 -0.06397 0.02899
Br10 -0.04000 0.00900 -0.00459
Br11 -0.03096 -0.08125 0.01898
Br12 -0.03477 -0.00295 0.00139
Br13 -0.03860 -0.03807 0.05544
Br14 0.03744 0.04261 -0.05379
Br15 -0.03163 -0.06268 0.04222
Br16 -0.02216 0.01292 0.02016
Br17 0.05488 -0.01955 -0.02699
Br18 0.03562 0.08454 -0.04856
Br19 0.03091 0.07785 -0.02363
Br20 0.04058 -0.00060 -0.01176
Br21 0.02607 0.07796 -0.02372
Br22 0.03485 -0.00719 0.01087
Br23 -0.02532 -0.08265 0.03467
Br24 -0.04024 0.00445 -0.01034
Br25 -0.03242 -0.07092 0.02359
Br26 -0.03198 0.00979 -0.00433
Br27 -0.03768 -0.04886 0.05548
Br28 0.04209 0.03202 -0.05550
Br29 0.01542 -0.06337 0.03617
Br30 -0.00639 -0.09013 0.17171
Br31 0.03985 -0.01307 -0.02704
Br32 -0.00517 0.05422 -0.03837
Br33 0.03300 0.07034 -0.02244
Br34 0.02705 -0.01406 0.00331
Br35 0.02712 0.07255 -0.03817
Br36 0.04141 -0.00258 0.00802
Br37 -0.02798 -0.06582 0.02740
Br38 -0.04467 0.00767 -0.00474
Br39 -0.03056 -0.06502 0.01189
Br40 -0.03803 0.01668 0.01149
Br41 -0.04365 -0.03688 0.05599
Br42 0.04174 0.04114 -0.05833
Y1 -0.01785 -0.02980 0.05348
Y2 -0.00204 0.01281 -0.02452
Y3 0.04139 0.01490 -0.04328
Y4 -0.05074 -0.01547 0.04346
Y5 -0.01182 -0.01461 0.02091
Y6 0.03646 0.04564 -0.05428
Y7 0.04235 0.03716 -0.04626
Y8 -0.04475 -0.00891 0.05786
Y9 -0.01570 -0.07439 0.05189
Y10 0.01455 0.02856 -0.02310
Y11 0.04433 -0.00474 -0.06016
Y12 -0.03008 -0.01508 0.04821
Ag1 0.00206 0.00400 -0.00189
Ag2 -0.00627 -0.03710 -0.03485
Au1 -0.01370 0.01976 0.02772
Au2 -0.00600 0.03847 0.00794

strain xz +2%
b1 3×3×2 0.09943607 278.89253013 278.99196620
b2 3×3×2 0.22962172 253.57282001 253.80244173
b3 3×3×2 0.19914486 253.62605508 253.82519994
stress -0.0849 -0.1244 0.1962 0.0095 0.5253 0.1223
K1 -0.03521 -0.01416 -0.01422
K2 0.00475 0.02559 0.01005
Br1 0.03972 0.04970 0.00719
Br2 -0.07123 0.05055 0.07755
Br3 0.06152 -0.01199 -0.05904
Br4 0.01145 -0.04223 0.01657
Br5 -0.07745 -0.02336 -0.07868
Br6 -0.00130 -0.03665 -0.11764
Br7 -0.04957 -0.02952 -0.05963
Br8 0.00451 -0.03332 -0.11986
Br9 0.06791 0.02011 0.05148
Br10 -0.01016 0.03535 0.12299
Br11 0.08397 0.02823 0.08280
Br12 0.00699 0.03146 0.10179
Br13 -0.05785 0.04826 0.03042
Br14 0.05621 -0.04557 -0.02721
Br15 0.02372 0.02827 0.01383
Br16 -0.04953 0.02971 0.07925
Br17 0.07156 -0.05919 -0.06556
Br18 -0.02796 -0.05409 -0.01031
Br19 -0.08574 -0.02988 -0.07934
Br20 0.00182 -0.03738 -0.09294
Br21 -0.07319 -0.02378 -0.08328
Br22 -0.00666 -0.02972 -0.13191
Br23 0.07090 0.02793 0.07249
Br24 -0.00187 0.03399 0.13541
Br25 0.08057 0.03265 0.06775
Br26 -0.00968 0.04115 0.08983
Br27 -0.04937 0.04436 0.02662
Br28 0.05562 -0.05464 -0.02708
Br29 0.13405 -0.00018 0.02560
Br30 -0.06735 0.01954 0.03604
Br31 0.07620 -0.04031 -0.04358
Br32 -0.07413 0.00016 -0.00432
Br33 -0.08265 -0.03352 -0.07337
Br34 0.00596 -0.03286 -0.10918
Br35 -0.03369 -0.02579 -0.06594
Br36 -0.00021 -0.03414 -0.14012
Br37 0.04494 0.02164 0.07064
Br38 -0.00581 0.03805 0.13196
Br39 0.08779 0.02518 0.08650
Br40 -0.00714 0.03551 0.12155
Br41 -0.05594 0.05196 0.02726
Br42 0.05937 -0.04805 -0.03378
Y1 0.03480 0.03704 -0.01070
Y2 -0.03697 -0.01142 0.01667
Y3 -0.08211 -0.05076 -0.01150
Y4 0.07331 0.06368 0.00469
Y5 0.05131 0.01344 0.06075
Y6 -0.04435 -0.05080 -0.03512
Y7 -0.06793 -0.04739 0.00403
Y8 0.05411 0.06008 -0.00563
Y9 0.05633 0.03153 -0.03137
Y10 -0.05699 -0.00525 -0.00415
Y11 -0.05758 -0.06842 0.01872
Y12 0.07425 0.04618 -0.00042
Ag1 -0.03130 -0.00218 -0.01447
Ag2 -0.02259 -0.00018 -0.04916
Au1 -0.05389 0.01020 0.00408
Au2 -0.00625 -0.00476 0.00502

strain xz -2%
b1 3×3×2 0.09818757 278.89253013 278.99071770
b2 3×3×2 0.22954208 253.57282001 253.80236208
b3 3×3×2 0.19717719 253.62605508 253.82323227
stress 0.0379 0.1090 -0.2478 -0.0231 -0.5350 -0.1189
K1 0.03736 0.01536 0.01518
K2 -0.00661 -0.02635 -0.00871
Br1 -0.04148 -0.04974 -0.01149
Br2 0.06266 -0.04669 -0.07753
Br3 -0.05718 0.01073 0.05721
Br4 -0.01085 0.04086 -0.01648
Br5 0.08457 0.02563 0.09015
Br6 0.01268 0.03514 0.12388
Br7 0.05742 0.03097 0.06768
Br8 0.00544 0.03155 0.12425
Br9 -0.07343 -0.02140 -0.06079
Br10 -0.00179 -0.03386 -0.12859
Br11 -0.09011 -0.03108 -0.09415
Br12 -0.01665 -0.03046 -0.10667
Br13 0.05214 -0.04516 -0.02863
Br14 -0.05073 0.04251 0.02600
Br15 -0.02732 -0.02823 -0.01858
Br16 0.04096 -0.02600 -0.08370
Br17 -0.06434 0.05513 0.06569
Br18 0.02933 0.05383 0.01349
Br19 0.09092 0.03220 0.09078
Br20 0.00812 0.03524 0.09728
Br21 0.08055 0.02664 0.09539
Br22 0.01771 0.02880 0.13789
Br23 -0.07641 -0.03006 -0.08401
Br24 -0.00915 -0.03278 -0.14116
Br25 -0.08605 -0.03515 -0.07876
Br26 -0.00088 -0.03892 -0.09424
Br27 0.04403 -0.04151 -0.02514
Br28 -0.04995 0.05105 0.02535
Br29 -0.14275 0.00232 -0.02738
Br30 0.06348 -0.01966 -0.03457
Br31 -0.06775 0.03543 0.04210
Br32 0.07388 -0.00151 0.00378
Br33 0.08732 0.03596 0.08353
Br34 0.00425 0.03128 0.11518
Br35 0.04188 0.02654 0.07267
Br36 0.01375 0.03355 0.14762
Br37 -0.05229 -0.02296 -0.07904
Br38 -0.00535 -0.03729 -0.13926
Br39 -0.09367 -0.02728 -0.09809
Br40 -0.00437 -0.03303 -0.12799
Br41 0.05127 -0.04875 -0.02610
Br42 -0.05370 0.04524 0.03171
Y1 -0.03871 -0.03692 0.01226
Y2 0.03887 0.01307 -0.01740
Y3 0.08473 0.05088 0.01234
Y4 -0.07396 -0.06394 -0.00443
Y5 -0.05816 -0.01371 -0.06184
Y6 0.05077 0.05078 0.03526
Y7 0.06978 0.04860 -0.00485
Y8 -0.05454 -0.05943 0.00783
Y9 -0.05893 -0.03308 0.03327
Y10 0.05920 0.00589 0.00428
Y11 0.05637 0.06719 -0.02103
Y12 -0.07630 -0.04635 0.00141
Ag1 0.03335 0.00347 0.01773
Ag2 0.02257 0.00149 0.05544
Au1 0.06244 -0.01170 -0.00126
Au2 0.00562 0.00568 -0.00479

strain xy +2%
b1 3×3×2 0.09990523 278.89253013 278.99243536
b2 3×3×2 0.22937677 253.57282001 253.80219678
b3 3×3×2 0.19777437 253.62605508 253.82382945
stress -0.1841 0.1334 0.0085 -0.1140 0.1267 0.4052
K1 -0.01836 0.00809 -0.01707
K2 0.00432 -0.01571 0.02300
Br1 -0.03222 -0.06417 0.04417
Br2 -0.09245 0.04874 0.04730
Br3 0.07108 -0.07980 0.00753
Br4 0.06092 0.05921 -0.03807
Br5 0.01464 0.03861 -0.03187
Br6 0.05168 -0.04135 -0.03640
Br7 0.01760 0.01757 -0.01851
Br8 0.05681 -0.04474 -0.03384
Br9 -0.01625 -0.03583 0.01569
Br10 -0.04813 0.05328 0.03549
Br11 -0.01298 -0.04005 0.03313
Br12 -0.05539 0.03026 0.03271
Br13 -0.09617 -0.00193 0.04202
Br14 0.09472 -0.01037 -0.03821
Br15 -0.04143 -0.04120 0.04978
Br16 -0.07009 0.04882 0.03662
Br17 0.10937 -0.04895 -0.05507
Br18 0.03750 0.03492 -0.03808
Br19 0.01647 0.02963 -0.03129
Br20 0.07004 -0.03854 -0.03693
Br21 0.00250 0.03254 -0.03595
Br22 0.04397 -0.04863 -0.03650
Br23 -0.00702 -0.03401 0.03218
Br24 -0.04733 0.04068 0.04025
Br25 -0.01910 -0.02164 0.03762
Br26 -0.04491 0.03939 0.04270
Br27 -0.09303 0.00477 0.03990
Br28 0.09607 -0.00785 -0.04448
Br29 -0.06199 -0.02383 0.00134
Br30 -0.07894 0.06877 0.00860
Br31 0.06461 -0.02524 -0.04209
Br32 0.10943 0.00425 0.00349
Br33 0.02006 0.03176 -0.03826
Br34 0.04942 -0.04201 -0.04078
Br35 0.02656 0.03443 -0.02905
Br36 0.03948 -0.04488 -0.03997
Br37 -0.02493 -0.03556 0.03108
Br38 -0.05736 0.05303 0.04206
Br39 -0.01533 -0.02794 0.03027
Br40 -0.07210 0.05798 0.03579
Br41 -0.10046 0.01376 0.04491
Br42 0.09265 0.00517 -0.04486
Y1 0.03373 0.01223 0.02717
Y2 -0.03999 -0.04304 -0.00839
Y3 -0.02377 -0.01835 -0.05496
Y4 0.02114 0.04000 0.05855
Y5 0.08927 0.01922 0.02141
Y6 -0.04646 0.02469 -0.05607
Y7 -0.02844 -0.00259 -0.05414
Y8 0.01247 0.03329 0.05658
Y9 0.05111 -0.03575 0.03501
Y10 -0.04763 0.01996 -0.01952
Y11 -0.00384 -0.05987 -0.05561
Y12 0.03145 0.01631 0.04886
Ag1 -0.02286 0.00530 -0.00759
Ag2 -0.01519 -0.01354 0.00559
Au1 -0.04499 0.01033 -0.01922
Au2 -0.00995 0.01039 -0.00803

strain xy -2%
b1 3×3×2 0.09777177 278.89253013 278.99030190
b2 3×3×2 0.22975920 253.57282001 253.80257920
b3 3×3×2 0.19850711 253.62605508 253.82456219
stress 0.1592 -0.1633 -0.0231 0.1110 -0.1145 -0.4058
K1 0.01740 -0.00857 0.01817
K2 -0.00213 0.01684 -0.02517
Br1 0.03286 0.06958 -0.04497
Br2 0.08539 -0.04329 -0.04367
Br3 -0.06365 0.07656 -0.01049
Br4 -0.05985 -0.06316 0.03826
Br5 -0.01594 -0.04293 0.03283
Br6 -0.04770 0.04077 0.03289
Br7 -0.01761 -0.02002 0.01895
Br8 -0.05267 0.04376 0.03047
Br9 0.01838 0.03987 -0.01697
Br10 0.04327 -0.05277 -0.03194
Br11 0.01390 0.04292 -0.03457
Br12 0.05232 -0.02881 -0.02993
Br13 0.09207 0.00831 -0.04027
Br14 -0.09002 0.00405 0.03650
Br15 0.03980 0.04586 -0.05198
Br16 0.06402 -0.04462 -0.03487
Br17 -0.10145 0.04159 0.05169
Br18 -0.03745 -0.03944 0.03894
Br19 -0.01759 -0.03225 0.03226
Br20 -0.06616 0.03639 0.03390
Br21 -0.00377 -0.03599 0.03696
Br22 -0.03995 0.04831 0.03320
Br23 0.00770 0.03716 -0.03330
Br24 0.04382 -0.04019 -0.03718
Br25 0.02032 0.02547 -0.03911
Br26 0.04201 -0.03853 -0.04028
Br27 0.08852 0.00163 -0.03834
Br28 -0.09179 0.00111 0.04271
Br29 0.06158 0.02513 -0.00185
Br30 0.06945 -0.06502 -0.00470
Br31 -0.05954 0.02289 0.04180
Br32 -0.10521 -0.00458 -0.00269
Br33 -0.02158 -0.03563 0.03985
Br34 -0.04513 0.03998 0.03768
Br35 -0.02703 -0.03709 0.02906
Br36 -0.03528 0.04457 0.03673
Br37 0.02557 0.03910 -0.03101
Br38 0.05163 -0.05195 -0.03809
Br39 0.01694 0.03137 -0.03134
Br40 0.06641 -0.05623 -0.03139
Br41 0.09643 -0.00842 -0.04338
Br42 -0.08893 -0.01079 0.04329
Y1 -0.03360 -0.01484 -0.02801
Y2 0.04228 0.04712 0.00831
Y3 0.02204 0.01872 0.05680
Y4 -0.02023 -0.04130 -0.06048
Y5 -0.08486 -0.02725 -0.02124
Y6 0.04430 -0.02171 0.05723
Y7 0.02670 0.00465 0.05724
Y8 -0.01181 -0.03410 -0.05776
Y9 -0.04993 0.03062 -0.03802
Y10 0.04562 -0.01524 0.02125
Y11 0.00543 0.05960 0.05621
Y12 -0.03168 -0.01659 -0.04979
Ag1 0.02168 -0.00639 0.00841
Ag2 0.01464 0.01502 -0.00554
Au1 0.04024 -0.01137 0.01932
Au2 0.00984 -0.00985 0.00741
```

A change of one cycle is a polarisation of one electron's charge times that vector over the volume. For the strain zz the phases change by 0.00279, -0.00059, -0.00191 over 2%. Multiplying by the unstrained vectors, dividing by 2009.84 Å³ and by the strain, and taking 1 e/Å² as 16.022 C/m² gives 0.010, -0.004, -0.012 C/m² along x, y and z. Here and below a 3×6 matrix has the polarisation along x, y and z as rows and the strains xx, yy, zz, yz, xz and xy as columns. With the atoms held, and averaged over the symmetry, the piezoelectric tensor e in C/m² is:

```
-0.003  -0.004   0.010   0.000   0.003   0.004
 0.005  -0.007  -0.004  -0.008   0.001  -0.001
 0.008  -0.007  -0.012   0.001   0.006  -0.002
```

Real atoms don't stay put. The strain's forces on them, Λ, shift them by Φ⁻¹Λ, where Φ is the force constants, and the Born charges turn those shifts into a polarisation. The shifts, in Å for a strain of 1, are the following for one atom of each site, along x, y and z:

| Site | xx | yy | zz | yz | xz | xy |
| --- | --- | --- | --- | --- | --- | --- |
| K1 | 0.81 -2.10 -1.92 | -1.96 2.43 -1.47 | 5.59 -7.55 4.21 | -2.60 3.36 -1.18 | -3.24 5.04 -2.29 | -2.21 3.25 -2.23 |
| K2 | 0.44 -0.15 1.11 | 1.83 -1.31 1.29 | -5.29 7.85 -4.55 | 0.68 -0.61 1.39 | 3.09 -4.60 1.87 | 3.08 -3.46 1.97 |
| Br1 | -2.10 -0.81 0.47 | -0.26 -3.43 -1.43 | 0.48 0.73 6.16 | 1.72 -0.59 -2.78 | 0.39 0.50 -1.62 | -1.66 -0.91 -0.64 |
| Br2 | 1.87 -0.77 0.62 | 0.79 0.03 0.87 | -3.01 -4.71 -2.82 | 1.98 2.03 0.34 | 3.04 3.74 2.46 | 1.38 2.32 2.15 |
| Br3 | -4.89 -1.69 -0.16 | -1.17 -0.49 -1.22 | -1.77 1.69 -0.71 | -0.52 -1.76 0.71 | 0.85 -0.59 -1.20 | -1.10 -2.50 -0.58 |
| Br4 | 1.45 0.78 1.31 | 0.27 4.15 1.51 | 2.73 -2.23 -6.20 | -1.56 0.80 3.29 | -0.46 2.00 3.54 | 0.29 1.77 1.10 |
| Br5 | -1.53 -0.72 -0.62 | 0.58 1.05 -0.07 | -0.05 -1.33 -2.76 | -0.10 -1.31 0.13 | -1.44 0.20 -0.27 | -0.25 0.10 0.65 |
| Br6 | -4.36 -1.57 0.53 | -0.54 0.08 0.39 | -0.83 -0.46 -1.42 | -0.06 -0.76 -0.05 | 0.14 -0.65 -1.27 | -0.15 -0.61 0.13 |
| Br7 | 0.32 0.53 0.19 | 0.30 1.21 -0.26 | -0.64 -0.24 -1.55 | -0.81 -0.31 0.48 | -1.45 -0.99 -0.05 | 0.78 0.27 -0.75 |
| Br8 | -0.94 0.28 0.28 | -0.33 0.27 -0.12 | -0.08 -0.19 -1.46 | -0.20 0.50 0.38 | 0.01 -0.60 -0.83 | 0.36 -0.93 -0.94 |
| Br9 | -0.34 -0.49 0.03 | -0.88 -1.70 0.55 | -0.60 0.26 2.34 | 0.28 0.37 -0.29 | 1.02 0.54 0.14 | -0.92 -0.35 0.87 |
| Br10 | 0.44 0.89 -1.45 | -0.01 -0.45 0.59 | 0.26 -0.44 0.51 | 0.52 -0.53 0.17 | 0.40 1.34 1.39 | -0.26 1.43 1.14 |
| Br11 | 1.73 0.66 0.66 | -0.56 -1.65 0.15 | 0.71 1.31 3.04 | 0.18 0.95 -0.43 | 0.87 -0.87 0.31 | 0.20 -0.71 -0.93 |
| Br12 | 2.40 0.42 0.40 | -0.41 -1.66 0.18 | 1.85 3.98 -0.20 | 0.36 0.15 0.11 | -0.16 -1.38 1.54 | -0.83 -1.28 0.77 |
| Br13 | -0.23 -0.14 -0.77 | -1.03 -2.06 -0.26 | 0.13 -0.60 -1.07 | 0.54 -0.02 -1.73 | 0.18 0.80 1.23 | -1.65 0.07 0.44 |
| Br14 | -2.15 0.26 -0.14 | 1.11 2.74 0.84 | -1.28 -0.05 -0.64 | 0.51 0.03 2.24 | 1.84 0.68 -0.33 | 1.59 0.29 0.03 |
| Br15 | 2.40 0.26 1.70 | 0.87 -2.94 0.85 | -2.21 2.26 5.24 | 0.21 0.25 -0.96 | 1.69 -1.56 -1.12 | 1.12 -1.09 0.41 |
| Br16 | 3.54 0.79 0.40 | -0.16 -1.10 -0.32 | 1.37 -0.83 0.02 | 0.12 0.39 -0.89 | -1.05 0.33 0.23 | 0.08 1.22 0.41 |
| Br17 | -1.83 0.10 -0.80 | -0.34 0.67 -0.86 | 3.61 4.56 2.09 | -2.35 -0.41 -0.58 | -2.80 -3.33 -2.45 | -0.72 -1.83 -2.10 |
| Br18 | 0.76 1.09 0.30 | 0.51 2.85 0.81 | -1.09 -0.74 -4.55 | -0.72 0.15 1.28 | -0.38 -0.59 0.78 | 1.37 1.07 0.68 |
| Br19 | -2.70 -0.67 -0.67 | 0.01 1.96 0.57 | -0.40 -1.78 -2.98 | -0.77 -0.22 0.59 | -0.66 0.93 -0.35 | -0.37 0.78 1.07 |
| Br20 | -3.33 -0.72 -0.11 | 0.76 2.25 -0.42 | -1.87 -3.74 0.38 | 0.08 0.94 -0.59 | 0.72 1.56 -1.90 | 1.29 1.27 -0.89 |
| Br21 | -0.46 0.56 -0.02 | -0.06 1.65 -0.35 | 0.71 0.18 -2.68 | -0.80 -1.31 0.96 | -1.34 -1.00 -0.08 | 0.12 0.19 -0.78 |
| Br22 | -0.93 0.32 0.71 | 0.05 0.23 -0.36 | -0.02 0.34 -0.47 | 0.17 0.26 -0.64 | -0.60 -0.82 -1.33 | 0.48 -0.62 -1.38 |
| Br23 | -1.38 -0.13 0.12 | -0.85 -1.38 0.69 | -0.89 0.66 2.67 | 1.32 0.23 -1.09 | 1.63 1.13 -0.08 | -1.06 0.11 0.99 |
| Br24 | 0.37 0.36 0.13 | 0.77 0.58 0.10 | -0.62 -0.83 3.03 | 0.87 0.61 -1.29 | 0.56 0.65 0.72 | -0.03 1.02 1.35 |
| Br25 | 0.56 1.07 0.91 | -0.13 -1.78 -0.20 | -0.15 1.49 2.22 | 1.29 0.82 0.53 | 0.88 -0.18 0.73 | -0.93 0.27 -0.26 |
| Br26 | 3.22 0.52 -0.26 | 0.30 -1.17 -0.40 | 0.69 0.29 1.17 | 0.55 0.58 -0.25 | -0.13 0.64 0.83 | -0.07 0.41 -0.11 |
| Br27 | 1.29 0.32 -0.05 | -0.90 -2.81 -0.32 | 1.64 -0.43 1.44 | -0.45 0.04 -2.42 | -1.47 -0.55 0.15 | -1.17 0.08 0.12 |
| Br28 | -0.10 1.11 0.87 | 1.37 2.24 0.17 | 0.23 0.05 1.91 | -0.39 0.15 0.48 | 0.22 -0.62 -1.17 | 1.66 0.25 -0.29 |
| Br29 | 2.60 -1.36 0.66 | -0.37 -2.57 0.60 | -0.32 -0.40 1.42 | 0.33 -0.13 -0.98 | 0.99 0.04 -0.32 | -0.81 -0.94 0.56 |
| Br30 | 2.16 -0.23 0.26 | -0.43 -2.21 -0.82 | -0.04 -1.55 0.85 | 0.39 -1.25 -1.55 | -0.94 0.45 -0.14 | -0.39 -0.14 0.73 |
| Br31 | -3.18 -0.45 -0.45 | -0.32 1.98 -0.12 | -0.81 1.27 -1.87 | -0.41 0.22 0.26 | 0.35 -0.67 -0.19 | -0.48 -0.65 -0.53 |
| Br32 | -0.95 0.74 -0.98 | 0.79 2.03 -0.91 | 0.25 0.87 -0.76 | 0.21 -0.78 0.13 | -0.32 -0.49 0.09 | 0.87 0.37 -1.57 |
| Br33 | -0.28 0.45 -1.00 | 0.38 1.35 0.40 | 2.13 -1.41 -2.48 | -1.68 -0.47 0.01 | -2.89 0.04 0.29 | 0.55 0.53 0.65 |
| Br34 | -2.95 -1.10 0.13 | 0.08 0.59 0.67 | -0.86 -1.33 -0.14 | -0.30 -0.01 -0.53 | -0.16 -0.69 -1.40 | 0.32 -0.64 -0.03 |
| Br35 | -0.41 0.73 0.97 | 1.41 1.67 -0.87 | -2.82 0.76 -0.31 | -0.13 -0.26 1.17 | 2.24 -0.91 -1.59 | 2.10 -0.25 -1.60 |
| Br36 | -1.26 -0.10 0.75 | -0.56 0.14 -0.12 | 0.78 2.42 -2.05 | -0.43 -1.16 1.57 | -0.11 -1.75 -1.21 | -0.43 -1.63 -0.85 |
| Br37 | 1.54 -0.10 -1.26 | -1.01 -0.91 1.43 | 2.68 -1.39 0.87 | -0.82 1.52 -0.07 | -1.52 1.37 1.72 | -1.32 0.48 1.51 |
| Br38 | 1.82 0.57 -1.39 | 0.66 -0.20 0.02 | -0.34 -1.71 1.09 | -0.17 0.03 0.41 | 0.22 1.53 1.21 | 0.41 1.55 0.44 |
| Br39 | 0.24 0.59 1.02 | 0.03 -1.01 -0.41 | -1.46 1.54 3.04 | 1.87 0.05 -0.34 | 3.29 -0.15 -0.38 | 0.41 -0.39 -0.89 |
| Br40 | 3.60 1.62 -0.05 | 0.08 -0.12 -0.09 | 1.32 1.61 -0.14 | 0.33 -0.18 1.02 | -0.22 -0.40 2.75 | -0.54 0.72 0.54 |
| Br41 | 1.00 -0.46 -1.02 | -0.87 -2.19 -0.35 | 0.25 0.10 -1.45 | 0.56 -0.41 -0.24 | -0.46 -0.11 1.39 | -1.47 -0.19 0.23 |
| Br42 | -0.86 0.08 0.46 | 0.42 1.98 0.38 | -0.40 0.24 0.24 | -0.02 -0.31 2.34 | -0.11 -0.27 -1.15 | 0.58 -0.05 -0.73 |
| Y1 | 1.25 0.80 0.26 | 0.09 0.19 -0.24 | 1.07 0.07 -0.74 | 0.10 0.35 -0.09 | -0.38 -0.54 0.24 | 0.33 0.16 -0.35 |
| Y2 | -1.68 -0.85 -0.25 | -0.76 -0.51 0.44 | -0.41 -0.70 0.46 | -0.18 -0.56 0.12 | -0.12 -0.03 -0.14 | -0.74 -0.53 0.62 |
| Y3 | 0.22 0.23 0.26 | -0.35 -0.11 -0.28 | 0.06 0.32 0.38 | 0.03 0.17 0.49 | 0.50 -0.10 -0.01 | -0.21 -0.19 -0.76 |
| Y4 | -2.10 0.03 -0.46 | 0.33 0.71 0.53 | -0.39 -0.84 -1.24 | 0.88 -0.06 -0.23 | 0.83 1.41 0.02 | 0.07 0.65 1.14 |
| Y5 | 0.89 1.07 -0.10 | 0.43 0.13 -0.46 | 0.76 0.63 -0.80 | 0.93 -0.24 -0.38 | -0.48 -0.30 0.30 | 0.60 0.35 -0.81 |
| Y6 | -2.33 -0.75 -0.06 | -0.05 -0.44 0.20 | -1.80 0.10 1.44 | 0.45 -0.15 -0.46 | 0.90 0.41 -0.48 | -0.42 -0.14 0.39 |
| Y7 | 1.28 0.38 0.13 | -0.05 -1.01 -0.35 | 0.62 0.33 1.42 | -0.39 -0.06 -0.21 | -0.63 -1.33 -0.11 | -0.19 -0.22 -1.16 |
| Y8 | -0.53 0.91 -0.11 | 0.60 0.55 0.38 | 0.27 -0.81 0.36 | 0.07 0.27 -0.96 | -0.06 0.27 -0.07 | 0.76 0.41 0.93 |
| Y9 | 0.95 0.61 0.91 | 0.31 1.17 -0.06 | 0.38 -0.12 -1.28 | 0.49 0.22 0.92 | 1.19 0.74 0.65 | 0.34 0.70 0.02 |
| Y10 | 0.06 0.04 -0.99 | 0.35 -0.70 0.71 | 0.13 0.01 0.82 | -0.99 0.14 0.01 | -0.61 -0.60 -0.03 | 0.33 -0.24 0.24 |
| Y11 | 1.03 0.15 0.14 | -0.53 -0.20 -0.17 | 0.44 1.16 0.38 | -0.17 -0.41 1.54 | -0.71 -0.88 0.34 | -0.52 -0.23 -0.75 |
| Y12 | -0.63 -0.36 -0.48 | 0.11 -0.08 0.34 | -0.17 -0.59 -1.23 | 0.28 -0.42 -0.04 | 0.06 0.41 0.17 | -0.03 0.01 0.74 |
| Ag1 | 1.94 0.30 -0.27 | -0.25 1.17 0.27 | 1.06 -1.05 1.46 | -0.78 0.66 -0.20 | -1.03 0.34 -0.31 | -0.20 1.56 -0.32 |
| Ag2 | 2.49 -2.15 0.27 | 0.00 0.08 -0.53 | -0.96 1.89 -0.60 | -0.86 1.13 -0.42 | -2.05 0.75 -0.83 | 0.44 -1.31 0.09 |
| Au1 | 1.00 -0.60 -1.00 | 0.36 -0.40 -0.87 | 0.25 -0.28 -1.27 | 0.25 -0.65 -0.51 | 0.05 -0.36 0.20 | 0.02 -0.20 -0.77 |
| Au2 | -1.25 -1.14 -0.15 | -0.78 -1.54 -1.25 | -0.91 -0.62 -0.23 | 0.09 -1.99 -0.69 | -0.16 0.04 -0.58 | -0.78 -1.47 -0.10 |

They add this to e, in C/m²:

```
 0.040   0.002   0.021  -0.005  -0.046   0.012
-0.019   0.005   0.006   0.012  -0.016  -0.002
-0.053   0.002  -0.015  -0.007  -0.004  -0.009
```

So the whole tensor is:

```
 0.037  -0.002   0.031  -0.005  -0.043   0.016
-0.013  -0.002   0.002   0.004  -0.015  -0.004
-0.046  -0.005  -0.027  -0.006   0.002  -0.011
```

Its largest entry has a size of 0.05 ± 0.01 C/m². None of the tests changes it in these digits.

The same shifts lower the elastic constants by ΛᵀΦ⁻¹Λ/V, from a mean of 68.7 GPa for C₁₁, C₂₂ and C₃₃ with the atoms held to 19.9. At zero field, in GPa, they are:

```
18.1   9.0   9.2   0.0  -0.7   2.2
 9.0  19.3  10.1   2.5   0.8   0.8
 9.2  10.1  22.2   3.5  -1.3   1.5
 0.0   2.5   3.5   6.9  -0.1   1.1
-0.7   0.8  -1.3  -0.1   5.3  -0.9
 2.2   0.8   1.5   1.1  -0.9   6.5
```

The response to a stress is d = e C⁻¹, in pC/N:

```
 1.71  -0.96   0.81  -1.06  -7.36   0.98
-1.02   0.41   0.13   0.48  -3.20  -0.84
-2.98   1.60  -0.52  -1.08  -0.42  -0.62
```

Over all directions, the largest longitudinal coefficient, the charge on two faces for a force across them, is 5.2 ± 0.1 pC/N, along (0.84, 0.09, -0.54). Worked out again, it changes by 0.07 with every frequency raised by 0.12%, as the tests moved the first frozen mode, with its noise added in quadrature; by 0.01 with the Born charges raised by the program's estimate of their error. In quadrature those give 0.07. The strained cells' mesh, cutoff and step weren't tested, and aren't in these error bars. In Kelvin's form, which doubles the shear constants, the lowest eigenvalue of the elastic constants is 7.2 GPa.

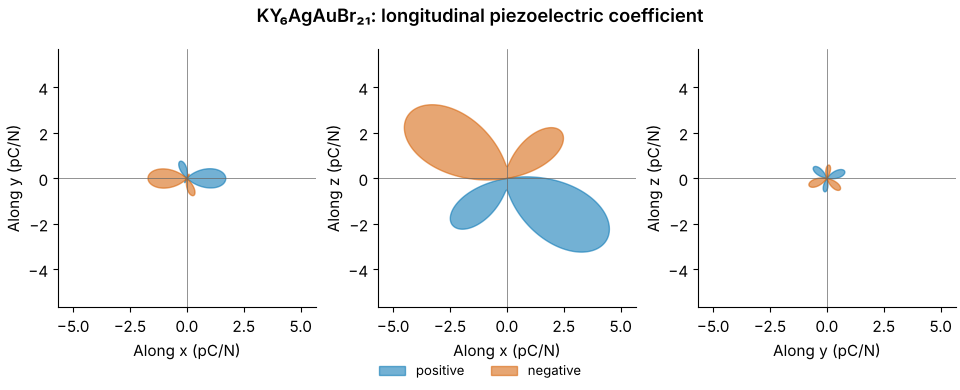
The longitudinal piezoelectric coefficient of ordering F2-2 (P1) in the three Cartesian planes. The distance from the centre is its size along that direction, and the colour its sign. A plane that looks empty has almost none.

#### Polarisation

The point group 1 is polar. A polarisation has a meaning only against a non-polar reference, and the nearest centrosymmetric arrangement that was found in this cell needs an atom to move by 4.12 Å, so none is given.

#### Second harmonics

Third-order perturbation theory in r²SCAN gives the electrons' static second-order susceptibility, half of which is the second-harmonic tensor. In pm/V, with the harmonic's polarisation as rows and the pump's pairs xx, yy, zz, yz, xz and xy as columns, it returned the susceptibility:

```
 0.2363  -0.0090  -0.1539   0.0864   0.3242   0.0285
 0.0285   0.5540   0.1367  -0.0298   0.0864  -0.0090
 0.3242  -0.0298   0.3260   0.1367  -0.1539   0.0864
```

Halved and averaged over the symmetry, that is:

```
 0.118  -0.004  -0.077   0.043   0.162   0.014
 0.014   0.277   0.068  -0.015   0.043  -0.004
 0.162  -0.015   0.163   0.068  -0.077   0.043
```

The largest static second-harmonic coefficient is d₂₂ = 0.277 ± 0.004 pm/V, and the root mean square for a powder is 0.207. That error bar is the program's own estimate, and leaves out the cutoff and the relaxation's tolerance, which can matter more. These are the limits at long wavelength. The indices' dispersion, which decides whether the phases can be matched, isn't included.

These values belong to single orderings and aren't averaged. A disordered crystal that holds each ordering and its inverse equally has no net piezoelectricity, polarisation or second harmonic.

The error bars are numerical, and rounded up. They leave out the functional's own error, which is usually the larger, and all effects of temperature.

These are this log's own runs. The modes and the unstrained crystal's tensors are from those of the earlier logs, whose wall times name their builds.

```
Our DFT code, r²SCAN+rVV10, the stress and forces of a strained cell: 60 atoms (P1 at rest), 3×3×2 k-points, 500 eV, 42 s (median of 12 runs) on one NVIDIA H100 GPU
Our DFT code, r²SCAN+rVV10, the stress and forces of a strained cell: 60 atoms (P1 at rest), 3×3×2 k-points, 500 eV, 42 s (median of 12 runs) on one NVIDIA H100 GPU
```

### Limits

All values are at 0 K, for a single domain.
